# Simulated properties of Si3SnGeO9, polymorph F1 (part 3 of 5)

The nominal charges in Si3SnGeO9 are Si +4, Sn +2, Ge +4 and O -2. A structure search gave the polymorphs and their orderings their names. Our DFT code, like VASP, is a plane-wave DFT code. These logs supplement a report on the compound, whose other calculations supply the inputs that aren't derived here.

F1-28, an ordering of polymorph F1, as relaxed in r²SCAN+rVV10 with no U, in fractional coordinates:
P1; a 4.975, b 8.229, c 19.475, α 95.2, β 93.2, γ 92.9
Si 0.296 0.870 0.354
Si 0.258 0.666 0.610
Si 0.747 0.335 0.391
Si 0.232 0.295 0.604
Si 0.789 0.710 0.398
Si 0.259 0.177 0.450
Si 0.747 0.821 0.551
Si 0.318 0.365 0.849
Si 0.662 0.634 0.148
Si 0.742 0.840 0.893
Si 0.169 0.785 0.103
Si 0.813 0.210 0.894
Sn 0.695 0.585 0.745
Sn 0.304 0.413 0.257
Sn 0.693 0.063 0.246
Sn 0.304 0.931 0.757
Ge 0.722 0.133 0.651
Ge 0.252 0.159 0.106
Ge 0.256 0.673 0.949
Ge 0.740 0.332 0.047
O 0.006 0.781 0.601
O 0.515 0.305 0.444
O 0.338 0.995 0.424
O 0.546 0.307 0.633
O 0.181 0.190 0.529
O 0.835 0.810 0.473
O 0.999 0.220 0.402
O 0.490 0.692 0.556
O 0.659 0.002 0.575
O 0.480 0.715 0.368
O 0.984 0.796 0.346
O 0.063 0.201 0.659
O 0.140 0.478 0.597
O 0.861 0.523 0.404
O 0.621 0.290 0.313
O 0.389 0.711 0.688
O 0.642 0.044 0.724
O 0.370 0.956 0.287
O 0.005 0.304 0.108
O 0.530 0.816 0.952
O 0.368 0.484 0.921
O 0.477 0.790 0.136
O 0.129 0.669 0.030
O 0.869 0.326 0.966
O 0.985 0.715 0.893
O 0.481 0.177 0.041
O 0.610 0.516 0.075
O 0.503 0.210 0.863
O 0.008 0.288 0.840
O 0.973 0.706 0.156
O 0.086 0.967 0.089
O 0.876 0.024 0.905
O 0.587 0.798 0.817
O 0.410 0.198 0.188
O 0.594 0.545 0.214
O 0.390 0.452 0.782
Si has 4 O at 1.58–1.65 Å; Sn has 3 O at 2.03–2.24 Å; Ge has 4 O at 1.71–1.77 Å.
By those neighbours, the Si polyhedra share corners with one another and form chains and sheets; the Sn polyhedra share edges with one another and form isolated groups; the Ge polyhedra share corners with one another and form isolated groups and chains. All the bonds between cations and anions together form a three-dimensional network.

F1-1, one ordering of polymorph F1, as relaxed in r²SCAN+rVV10 with no U, in fractional coordinates:
P-1; a 4.986, b 8.206, c 19.466, α 95.3, β 93.0, γ 92.9
Si 2i 0.292 0.869 0.353
Si 2i 0.261 0.664 0.609
Si 2i 0.215 0.289 0.603
Si 2i 0.250 0.176 0.449
Si 2i 0.342 0.363 0.851
Si 2i 0.164 0.787 0.103
Sn 2i 0.701 0.587 0.743
Sn 2i 0.691 0.065 0.246
Ge 2i 0.254 0.161 0.104
Ge 2i 0.256 0.664 0.952
O 2i 0.011 0.780 0.598
O 2i 0.504 0.306 0.444
O 2i 0.332 0.995 0.423
O 2i 0.522 0.285 0.633
O 2i 0.170 0.184 0.528
O 2i 0.982 0.794 0.345
O 2i 0.146 0.476 0.595
O 2i 0.615 0.292 0.313
O 2i 0.633 0.044 0.714
O 2i 0.006 0.307 0.108
O 2i 0.515 0.819 0.960
O 2i 0.392 0.481 0.923
O 2i 0.470 0.792 0.136
O 2i 0.119 0.665 0.033
O 2i 0.034 0.287 0.843
O 2i 0.087 0.969 0.087
O 2i 0.589 0.800 0.813
O 2i 0.589 0.549 0.215
Si has 4 O at 1.58–1.65 Å; Sn has 3 O at 2.03–2.23 Å; Ge has 4 O at 1.73–1.76 Å.
By those neighbours, the Si polyhedra share corners with one another and form chains and sheets; the Sn polyhedra share edges with one another and form isolated groups; the Ge polyhedra share corners with one another and form chains. All the bonds between cations and anions together form a three-dimensional network.

F1-127, an ordering of polymorph F1, as relaxed in r²SCAN+rVV10 with no U, in fractional coordinates:
P1; a 4.969, b 8.223, c 19.441, α 95.5, β 93.2, γ 92.9
Si 0.313 0.865 0.349
Si 0.743 0.340 0.391
Si 0.197 0.292 0.602
Si 0.806 0.711 0.395
Si 0.745 0.829 0.546
Si 0.307 0.365 0.852
Si 0.699 0.629 0.150
Si 0.255 0.163 0.109
Si 0.742 0.840 0.892
Si 0.203 0.787 0.106
Si 0.797 0.210 0.898
Si 0.744 0.322 0.052
Sn 0.691 0.576 0.747
Sn 0.302 0.429 0.256
Sn 0.691 0.081 0.244
Sn 0.292 0.923 0.758
Ge 0.691 0.134 0.649
Ge 0.256 0.666 0.605
Ge 0.258 0.175 0.449
Ge 0.258 0.677 0.951
O 0.000 0.804 0.601
O 0.528 0.321 0.451
O 0.370 0.986 0.420
O 0.511 0.308 0.632
O 0.144 0.172 0.531
O 0.849 0.819 0.469
O 0.984 0.213 0.393
O 0.503 0.687 0.546
O 0.630 0.004 0.572
O 0.497 0.709 0.362
O 0.001 0.793 0.342
O 0.028 0.209 0.660
O 0.100 0.471 0.588
O 0.878 0.524 0.404
O 0.592 0.297 0.315
O 0.395 0.706 0.690
O 0.615 0.045 0.722
O 0.383 0.951 0.282
O 0.002 0.277 0.100
O 0.529 0.822 0.953
O 0.367 0.486 0.923
O 0.514 0.783 0.135
O 0.144 0.676 0.033
O 0.834 0.313 0.973
O 0.985 0.714 0.895
O 0.486 0.194 0.055
O 0.662 0.503 0.079
O 0.489 0.208 0.865
O 0.993 0.297 0.846
O 0.008 0.707 0.159
O 0.140 0.974 0.096
O 0.876 0.024 0.904
O 0.588 0.794 0.817
O 0.385 0.206 0.187
O 0.623 0.542 0.216
O 0.379 0.449 0.785
Si has 4 O at 1.58–1.64 Å; Sn has 3 O at 2.04–2.25 Å; Ge has 4 O at 1.70–1.78 Å.
By those neighbours, the Si polyhedra share corners with one another and form isolated groups, chains and sheets; the Sn polyhedra share edges with one another and form isolated groups; no two Ge share an anion. All the bonds between cations and anions together form a three-dimensional network.

A calculation below may use another cell or other axes, or relax the structure again.

## Permittivity and Born charges: polymorph F1 of Si3SnGeO9

Polymorph F1 of Si3SnGeO9 has several orderings, and each that is calculated stands for those nearest to it. At 300 K, ordering F1-28 (P1) stands for 66%, ordering F1-1 (P-1) stands for 17% and ordering F1-127 (P1) stands for 13% of the polymorph. Orderings that stand for the other 5% weren't taken further.

### Ordering F1-28 (P1)

#### The electrons' response

A steady field polarises the electrons while the nuclei stay where they are. Density-functional perturbation theory gives that response, local fields included, here in r²SCAN in our DFT code, starting from a mesh of 4×3×1 k-points. The cell is the one that was relaxed for the vibrations, in r²SCAN+rVV10, and the axes are its Cartesian ones. The gap in this run is 3.44 eV.

It returned the following, as our script lays it out, with the sites numbered from 0 in the order O1, O2, O3, O4, O5, O6, O7, O8, O9, O10, O11, O12, O13, O14, O15, O16, O17, O18, O19, O20, O21, O22, O23, O24, O25, O26, O27, O28, O29, O30, O31, O32, O33, O34, O35, O36, Si1, Si2, Si3, Si4, Si5, Si6, Si7, Si8, Si9, Si10, Si11, Si12, Ge1, Ge2, Ge3, Ge4, Sn1, Sn2, Sn3, Sn4.

```
  ε∞ (high-frequency dielectric tensor):
        2.813086     0.038392    -0.016773
        0.038392     2.846740    -0.013675
       -0.016773    -0.013675     2.771601
  Born effective charges Z* (e; rows j = field, columns β = displacement):
    site 0:
         -2.464297     0.687309    -0.638451
          0.673421    -1.445254     0.297982
         -0.613710     0.275359    -1.650600
    site 1:
         -2.134152    -0.635265     0.500605
         -0.597715    -1.376773     0.219523
          0.625767     0.317259    -1.696407
    site 2:
         -1.170078     0.217732     0.172722
          0.207162    -2.090286    -0.633485
          0.148307    -0.661550    -1.894912
    site 3:
         -2.169651     0.344082    -0.371607
          0.516168    -1.880075     0.086533
         -0.503920    -0.104259    -1.375955
    site 4:
         -1.145380    -0.024619     0.183276
         -0.008574    -1.130040    -0.186292
          0.232353    -0.411985    -3.290672
    site 5:
         -1.146569    -0.002611     0.192127
          0.006539    -1.153737    -0.223007
          0.310911    -0.420488    -3.307803
    site 6:
         -2.469631     0.680044    -0.643725
          0.647933    -1.408549     0.315962
         -0.653401     0.322628    -1.710475
    site 7:
         -2.131606    -0.628172     0.493137
         -0.622602    -1.432065     0.215101
          0.598902     0.261266    -1.633580
    site 8:
         -1.159090     0.221060     0.137159
          0.242451    -2.110182    -0.587836
          0.167054    -0.751168    -1.820556
    site 9:
         -2.122644     0.493651    -0.356543
          0.564016    -1.923836     0.102695
         -0.495900    -0.040297    -1.381587
    site 10:
         -2.386099    -0.621580     0.380639
         -0.673484    -1.700985     0.374625
          0.317246     0.292596    -1.407407
    site 11:
         -2.347809    -0.651444     0.493662
         -0.610309    -1.683596     0.473508
          0.267390     0.308355    -1.382303
    site 12:
         -1.198935    -0.027536     0.011537
          0.032710    -2.980794    -0.105204
         -0.037745    -0.302847    -1.214191
    site 13:
         -1.158608    -0.060579     0.022491
         -0.037920    -2.987966    -0.144555
         -0.014669    -0.372732    -1.260310
    site 14:
         -1.716018     0.443295    -0.463378
          0.581971    -1.778438    -0.421882
         -0.555157    -0.219147    -2.305693
    site 15:
         -1.683884     0.461862    -0.452071
          0.629295    -1.837418    -0.420037
         -0.518854    -0.192223    -2.239145
    site 16:
         -1.991012    -0.525918     0.670518
         -0.836149    -1.687282     0.704126
          0.676045     0.594716    -1.567476
    site 17:
         -1.953936    -0.514333     0.762375
         -0.801150    -1.728300     0.855047
          0.707360     0.685053    -1.770572
    site 18:
         -2.403053     0.660910    -0.617364
          0.615734    -1.382749     0.292227
         -0.558982     0.281664    -1.508937
    site 19:
         -2.105288    -0.558066     0.569145
         -0.617571    -1.340912     0.265136
          0.493480     0.226894    -1.573161
    site 20:
         -1.167225     0.195438     0.206494
          0.165205    -2.018451    -0.716444
          0.101787    -0.515770    -1.790038
    site 21:
         -2.121475     0.477157    -0.383808
          0.555100    -2.003662     0.034208
         -0.497858    -0.119276    -1.329327
    site 22:
         -1.160258     0.022629     0.189995
          0.003588    -1.251985    -0.215763
          0.254593    -0.450314    -2.810283
    site 23:
         -1.189020    -0.007607     0.201417
         -0.050981    -1.185300    -0.159686
          0.222283    -0.473002    -2.869039
    site 24:
         -2.456373     0.729032    -0.492816
          0.659775    -1.462433     0.256505
         -0.601365     0.307883    -1.554360
    site 25:
         -2.095435    -0.637117     0.450525
         -0.556655    -1.333704     0.204128
          0.525450     0.284806    -1.463207
    site 26:
         -1.225183     0.246492     0.209658
          0.204146    -2.036041    -0.708462
          0.086482    -0.455428    -1.724988
    site 27:
         -2.124448     0.468780    -0.381632
          0.530964    -1.977262     0.029157
         -0.502613    -0.144821    -1.386354
    site 28:
         -2.388098    -0.629917     0.449393
         -0.689185    -1.694142     0.289603
          0.360937     0.181037    -1.403356
    site 29:
         -2.383883    -0.627464     0.477741
         -0.718135    -1.735194     0.291656
          0.375653     0.169866    -1.336529
    site 30:
         -1.173345    -0.144290     0.053383
         -0.008712    -2.930160    -0.000335
         -0.017285    -0.323650    -1.133574
    site 31:
         -1.202538    -0.103105     0.056110
         -0.135477    -2.967806    -0.043461
         -0.034538    -0.302764    -1.198398
    site 32:
         -1.709523     0.530029    -0.466867
          0.687681    -1.821124    -0.266592
         -0.587840    -0.074368    -2.312755
    site 33:
         -1.647663     0.520122    -0.440608
          0.673239    -1.745620    -0.255116
         -0.535254    -0.079595    -2.209121
    site 34:
         -1.731759    -0.600488     0.764727
         -0.854103    -1.943372     0.952684
          0.644211     0.703944    -1.710790
    site 35:
         -1.835781    -0.619262     0.727041
         -0.859398    -1.899757     0.848265
          0.639301     0.677724    -1.667524
    site 36:
          3.343450    -0.009949    -0.400003
          0.090337     3.683461    -0.249156
         -0.204462    -0.228099     3.266753
    site 37:
          3.461338    -0.060359     0.037512
          0.411258     3.298500     0.042479
          0.199662    -0.022672     3.451067
    site 38:
          3.467087    -0.017656     0.052866
          0.401614     3.217591     0.030855
          0.203978    -0.024884     3.606174
    site 39:
          3.257672     0.404779    -0.358922
         -0.211418     3.452952    -0.347693
          0.221597     0.501773     3.631183
    site 40:
          3.247988     0.207936    -0.240319
         -0.088645     3.593972    -0.218757
          0.129120     0.505491     3.732651
    site 41:
          3.439674     0.020553     0.205606
         -0.228633     3.033308    -0.019982
         -0.293367    -0.080391     4.157501
    site 42:
          3.423675     0.025530     0.221299
         -0.274146     3.110709    -0.031728
         -0.406184     0.089365     4.015521
    site 43:
          3.285087     0.005114    -0.443371
          0.176712     3.736549    -0.097102
         -0.214490    -0.196624     3.139817
    site 44:
          3.285882    -0.056870    -0.488667
          0.201663     3.818727    -0.077090
         -0.206887    -0.210417     3.061302
    site 45:
          3.517125    -0.131992    -0.247678
          0.452028     3.229543    -0.102488
          0.321931    -0.038205     3.316174
    site 46:
          3.214018     0.216228    -0.310925
         -0.247610     3.620831    -0.306486
          0.152057     0.657467     3.338537
    site 47:
          3.251618     0.171622    -0.311979
         -0.080168     3.502601    -0.247145
          0.218436     0.656159     3.555353
    site 48:
          3.378012    -0.068178    -0.346140
          0.056362     3.615708    -0.231241
         -0.160184    -0.130487     3.136244
    site 49:
          3.478256    -0.119125    -0.221268
          0.425811     3.175794    -0.089062
          0.253562    -0.066725     3.214622
    site 50:
          3.488759     0.022500     0.226325
         -0.215843     3.089970    -0.027425
         -0.281904    -0.183624     3.683763
    site 51:
          3.551971     0.190773     0.432687
         -0.237250     3.033133    -0.077332
         -0.354022    -0.205772     3.535256
    site 52:
          2.637434    -0.074348    -0.105510
         -0.036724     2.715124     0.070510
         -0.128391    -0.102446     2.024428
    site 53:
          2.560641    -0.071960    -0.158059
         -0.018811     2.632620    -0.074147
         -0.183898    -0.100528     2.048326
    site 54:
          2.643485    -0.240718    -0.122083
         -0.069586     2.685527    -0.011247
         -0.115179    -0.168601     2.008360
    site 55:
          2.736575    -0.194131    -0.088375
         -0.025929     2.818630     0.043726
         -0.177798    -0.126147     1.968351
  Z* charge neutrality: 0.02008162 e pre-enforcement
  ε∞ is read to err by 0.006526, Z* by 0.004185 e
```

This build chooses its own k-points for the field. Its relative estimates, times the values, put the error of ε∞ at 0.00653 and that of the charges at 0.00419 e.

The principal values of the electronic permittivity ε∞ are 2.766, 2.790 and 2.876, with a mean of 2.810. Their square roots, 1.663, 1.670 and 1.696, are the refractive indices well below the gap and above the vibrations.

#### Born charges

A Born charge Z*(αβ) is the dipole along α that appears for each Å that the atom moves along β, which is also the force along β in a field along α. The charges have to sum to zero over the cell. Our DFT code's raw ones missed that by 0.02 e, which it took off itself. The printed tensors come to the following in e, for one atom of each site:

| Site | Atoms | Mean | Principal values of the symmetric part |
| --- | --- | --- | --- |
| O1 | 1 | -1.853 | -3.13 -1.33 -1.10 |
| O2 | 1 | -1.736 | -2.82 -1.36 -1.03 |
| O3 | 1 | -1.718 | -2.69 -1.34 -1.12 |
| O4 | 1 | -1.809 | -2.59 -1.71 -1.13 |
| O5 | 1 | -1.855 | -3.35 -1.16 -1.06 |
| O6 | 1 | -1.869 | -3.38 -1.15 -1.08 |
| O7 | 1 | -1.863 | -3.15 -1.35 -1.09 |
| O8 | 1 | -1.732 | -2.80 -1.35 -1.05 |
| O9 | 1 | -1.697 | -2.70 -1.28 -1.11 |
| O10 | 1 | -1.809 | -2.66 -1.64 -1.13 |
| O11 | 1 | -1.831 | -2.92 -1.39 -1.18 |
| O12 | 1 | -1.805 | -2.91 -1.39 -1.11 |
| O13 | 1 | -1.798 | -3.00 -1.21 -1.18 |
| O14 | 1 | -1.802 | -3.03 -1.22 -1.16 |
| O15 | 1 | -1.933 | -2.60 -2.23 -0.97 |
| O16 | 1 | -1.920 | -2.52 -2.28 -0.96 |
| O17 | 1 | -1.749 | -3.10 -1.17 -0.97 |
| O18 | 1 | -1.818 | -3.26 -1.22 -0.97 |
| O19 | 1 | -1.765 | -3.00 -1.22 -1.08 |
| O20 | 1 | -1.673 | -2.72 -1.28 -1.02 |
| O21 | 1 | -1.659 | -2.57 -1.28 -1.13 |
| O22 | 1 | -1.818 | -2.66 -1.75 -1.05 |
| O23 | 1 | -1.741 | -2.91 -1.20 -1.12 |
| O24 | 1 | -1.748 | -2.95 -1.22 -1.08 |
| O25 | 1 | -1.824 | -3.06 -1.30 -1.11 |
| O26 | 1 | -1.631 | -2.67 -1.22 -1.00 |
| O27 | 1 | -1.662 | -2.54 -1.28 -1.17 |
| O28 | 1 | -1.829 | -2.63 -1.77 -1.09 |
| O29 | 1 | -1.829 | -2.93 -1.30 -1.26 |
| O30 | 1 | -1.819 | -2.95 -1.32 -1.18 |
| O31 | 1 | -1.746 | -2.95 -1.18 -1.11 |
| O32 | 1 | -1.790 | -2.99 -1.21 -1.17 |
| O33 | 1 | -1.948 | -2.66 -2.22 -0.96 |
| O34 | 1 | -1.867 | -2.54 -2.14 -0.92 |
| O35 | 1 | -1.795 | -3.31 -1.10 -0.97 |
| O36 | 1 | -1.801 | -3.26 -1.13 -1.00 |
| Si1 | 1 | 3.431 | 2.97 3.47 3.85 |
| Si2 | 1 | 3.404 | 3.17 3.40 3.64 |
| Si3 | 1 | 3.430 | 3.11 3.48 3.71 |
| Si4 | 1 | 3.447 | 3.20 3.48 3.66 |
| Si5 | 1 | 3.525 | 3.22 3.53 3.82 |
| Si6 | 1 | 3.543 | 3.01 3.46 4.16 |
| Si7 | 1 | 3.517 | 3.07 3.45 4.03 |
| Si8 | 1 | 3.387 | 2.87 3.46 3.83 |
| Si9 | 1 | 3.389 | 2.80 3.48 3.88 |
| Si10 | 1 | 3.354 | 3.13 3.35 3.59 |
| Si11 | 1 | 3.391 | 3.16 3.30 3.71 |
| Si12 | 1 | 3.437 | 3.21 3.36 3.74 |
| Ge1 | 1 | 3.377 | 2.94 3.49 3.70 |
| Ge2 | 1 | 3.290 | 3.07 3.26 3.54 |
| Ge3 | 1 | 3.421 | 3.05 3.51 3.70 |
| Ge4 | 1 | 3.373 | 3.00 3.52 3.61 |
| Sn1 | 1 | 2.459 | 2.00 2.63 2.75 |
| Sn2 | 1 | 2.414 | 1.98 2.60 2.65 |
| Sn3 | 1 | 2.446 | 1.97 2.55 2.82 |
| Sn4 | 1 | 2.508 | 1.94 2.68 2.90 |

The mean Born charges are -1.79 on O (nominally -2), +3.44 on Si (nominally +4), +3.37 on Ge (nominally +4) and +2.46 on Sn (nominally +2). A Born charge differs from the ion's own charge because electrons shift along the bonds as their lengths change. The nominal charges are only those assumed for the formula, and needn't be the ions' own.

#### The lattice's part

In a slow field the ions move too, along the modes that were calculated for the vibrations at Γ. A mode with the mass-weighted eigenvector e has the dipole p(α) = Σ Z*(αβ) e(β)/√m, summed over the atoms, and adds 4π(e²/4πε₀) p(α) p(β)/(V ω²) to the permittivity, where e²/4πε₀ = 14.400 eV Å.

For the mode that adds most, at 73 cm⁻¹ (A), |p|² is 0.04916 e²/amu, ω² is 0.01933 eV/Å²/amu and V is 793.97 Å³. So it adds 4π × 14.400 × 0.04916/(793.97 × 0.01933) = 0.580 to the trace, or 0.193 to the mean. All the real modes that carry a dipole follow.

| cm⁻¹ | Symmetry | Dipole p (e/√amu) | Δε xx | yy | zz | yz | xz | xy | Mean |
| --- | --- | --- | --- | --- | --- | --- | --- | --- | --- |
| 31.7 | A | 0.0001 0.0028 -0.0029 | 0.000 | 0.000 | 0.001 | 0.000 | 0.000 | 0.000 | 0.000 |
| 38.1 | A | -0.0055 -0.0076 -0.0062 | 0.001 | 0.002 | 0.002 | 0.002 | 0.001 | 0.002 | 0.002 |
| 42.9 | A | 0.0013 0.0160 -0.0014 | 0.000 | 0.009 | 0.000 | -0.001 | 0.000 | 0.001 | 0.003 |
| 43.4 | A | -0.0027 -0.0225 -0.0053 | 0.000 | 0.017 | 0.001 | 0.004 | 0.000 | 0.002 | 0.006 |
| 47.3 | A | -0.0100 0.0088 0.0032 | 0.003 | 0.002 | 0.000 | 0.001 | -0.001 | -0.002 | 0.002 |
| 52.1 | A | 0.0012 0.0027 -0.0015 | 0.000 | 0.000 | 0.000 | 0.000 | 0.000 | 0.000 | 0.000 |
| 56.5 | A | -0.0158 -0.0149 0.0043 | 0.005 | 0.004 | 0.000 | -0.001 | -0.001 | 0.005 | 0.003 |
| 61.5 | A | -0.0067 -0.0043 -0.0141 | 0.001 | 0.000 | 0.003 | 0.001 | 0.002 | 0.000 | 0.001 |
| 66.3 | A | 0.0024 0.1194 -0.0467 | 0.000 | 0.201 | 0.031 | -0.079 | -0.002 | 0.004 | 0.077 |
| 68.4 | A | -0.0026 0.0331 0.0182 | 0.000 | 0.015 | 0.004 | 0.008 | -0.001 | -0.001 | 0.006 |
| 72.5 | A | -0.0171 0.2191 0.0293 | 0.003 | 0.566 | 0.010 | 0.076 | -0.006 | -0.044 | 0.193 |
| 74.0 | A | -0.0010 -0.0339 -0.0119 | 0.000 | 0.013 | 0.002 | 0.005 | 0.000 | 0.000 | 0.005 |
| 75.6 | A | 0.0055 0.0447 0.0009 | 0.000 | 0.022 | 0.000 | 0.000 | 0.000 | 0.003 | 0.007 |
| 83.8 | A | 0.0072 -0.0524 0.0051 | 0.000 | 0.024 | 0.000 | -0.002 | 0.000 | -0.003 | 0.008 |
| 88.5 | A | 0.0060 0.0088 0.0026 | 0.000 | 0.001 | 0.000 | 0.000 | 0.000 | 0.000 | 0.000 |
| 90.6 | A | -0.0244 0.0183 -0.0056 | 0.004 | 0.003 | 0.000 | -0.001 | 0.001 | -0.003 | 0.002 |
| 94.9 | A | 0.0221 0.0037 0.0110 | 0.003 | 0.000 | 0.001 | 0.000 | 0.002 | 0.001 | 0.001 |
| 103.2 | A | 0.1601 -0.1253 -0.0583 | 0.149 | 0.091 | 0.020 | 0.042 | -0.054 | -0.117 | 0.087 |
| 106.6 | A | 0.0121 -0.0438 -0.0396 | 0.001 | 0.010 | 0.009 | 0.009 | -0.003 | -0.003 | 0.007 |
| 109.8 | A | 0.0551 -0.0094 0.0133 | 0.016 | 0.000 | 0.001 | -0.001 | 0.004 | -0.003 | 0.006 |
| 114.7 | A | 0.1040 -0.0011 0.1514 | 0.051 | 0.000 | 0.108 | -0.001 | 0.074 | -0.001 | 0.053 |
| 121.5 | A | -0.0241 0.0600 -0.0575 | 0.002 | 0.015 | 0.014 | -0.014 | 0.006 | -0.006 | 0.010 |
| 122.3 | A | -0.0971 -0.0889 -0.1913 | 0.039 | 0.033 | 0.152 | 0.070 | 0.077 | 0.036 | 0.075 |
| 126.7 | A | -0.0665 -0.0474 -0.0370 | 0.017 | 0.009 | 0.005 | 0.007 | 0.009 | 0.012 | 0.010 |
| 134.0 | A | -0.0650 -0.0011 -0.0902 | 0.015 | 0.000 | 0.028 | 0.000 | 0.020 | 0.000 | 0.014 |
| 138.3 | A | -0.0228 0.0240 -0.0110 | 0.002 | 0.002 | 0.000 | -0.001 | 0.001 | -0.002 | 0.001 |
| 140.7 | A | 0.0927 -0.1487 0.2768 | 0.027 | 0.069 | 0.240 | -0.129 | 0.080 | -0.043 | 0.112 |
| 144.4 | A | -0.0253 0.0389 0.0149 | 0.002 | 0.004 | 0.001 | 0.002 | -0.001 | -0.003 | 0.002 |
| 149.2 | A | 0.0439 -0.1238 0.0895 | 0.005 | 0.043 | 0.022 | -0.031 | 0.011 | -0.015 | 0.023 |
| 150.8 | A | 0.0585 -0.0425 0.1224 | 0.009 | 0.005 | 0.041 | -0.014 | 0.020 | -0.007 | 0.018 |
| 153.1 | A | -0.0265 -0.0666 -0.0796 | 0.002 | 0.012 | 0.017 | 0.014 | 0.006 | 0.005 | 0.010 |
| 164.0 | A | 0.0028 0.0105 -0.0347 | 0.000 | 0.000 | 0.003 | -0.001 | 0.000 | 0.000 | 0.001 |
| 165.2 | A | 0.0621 -0.0064 -0.0788 | 0.009 | 0.000 | 0.014 | 0.001 | -0.011 | -0.001 | 0.008 |
| 166.4 | A | -0.0535 0.0262 0.0526 | 0.006 | 0.002 | 0.006 | 0.003 | -0.006 | -0.003 | 0.005 |
| 170.0 | A | -0.0082 0.1148 0.1733 | 0.000 | 0.028 | 0.064 | 0.043 | -0.003 | -0.002 | 0.031 |
| 173.3 | A | -0.0445 0.0403 -0.0097 | 0.004 | 0.003 | 0.000 | -0.001 | 0.001 | -0.004 | 0.003 |
| 174.3 | A | 0.0671 -0.0760 -0.0832 | 0.009 | 0.012 | 0.014 | 0.013 | -0.011 | -0.010 | 0.012 |
| 181.3 | A | 0.0046 -0.0042 0.0652 | 0.000 | 0.000 | 0.008 | -0.001 | 0.001 | 0.000 | 0.003 |
| 189.9 | A | 0.0017 -0.0798 0.1000 | 0.000 | 0.011 | 0.017 | -0.014 | 0.000 | 0.000 | 0.009 |
| 196.2 | A | 0.0393 -0.0196 -0.0159 | 0.002 | 0.001 | 0.000 | 0.001 | -0.001 | -0.001 | 0.001 |
| 214.5 | A | 0.0721 -0.0898 0.2089 | 0.007 | 0.011 | 0.059 | -0.025 | 0.020 | -0.009 | 0.026 |
| 216.3 | A | -0.0055 -0.0396 0.0348 | 0.000 | 0.002 | 0.002 | -0.002 | 0.000 | 0.000 | 0.001 |
| 218.0 | A | 0.0497 0.0510 0.0303 | 0.003 | 0.003 | 0.001 | 0.002 | 0.002 | 0.003 | 0.003 |
| 228.8 | A | -0.0638 0.0889 0.0646 | 0.005 | 0.009 | 0.005 | 0.007 | -0.005 | -0.007 | 0.006 |
| 232.3 | A | 0.2501 -0.0519 -0.1927 | 0.072 | 0.003 | 0.043 | 0.011 | -0.055 | -0.015 | 0.039 |
| 236.9 | A | 0.0276 -0.1021 -0.1370 | 0.001 | 0.012 | 0.021 | 0.015 | -0.004 | -0.003 | 0.011 |
| 240.1 | A | 0.0135 -0.0554 0.0294 | 0.000 | 0.003 | 0.001 | -0.002 | 0.000 | -0.001 | 0.001 |
| 242.5 | A | 0.2666 0.3181 -0.1345 | 0.075 | 0.107 | 0.019 | -0.045 | -0.038 | 0.089 | 0.067 |
| 251.5 | A | 0.0124 0.1347 0.2532 | 0.000 | 0.018 | 0.063 | 0.033 | 0.003 | 0.002 | 0.027 |
| 254.5 | A | 0.1668 0.1103 -0.0040 | 0.027 | 0.012 | 0.000 | 0.000 | -0.001 | 0.018 | 0.013 |
| 258.3 | A | 0.2382 -0.3488 -0.3359 | 0.053 | 0.113 | 0.105 | 0.109 | -0.074 | -0.077 | 0.090 |
| 263.9 | A | 0.0466 0.1009 0.2759 | 0.002 | 0.009 | 0.068 | 0.025 | 0.011 | 0.004 | 0.026 |
| 267.3 | A | -0.2121 -0.2460 -0.1096 | 0.039 | 0.052 | 0.010 | 0.023 | 0.020 | 0.045 | 0.034 |
| 271.6 | A | 0.1316 -0.0676 0.1676 | 0.015 | 0.004 | 0.024 | -0.010 | 0.019 | -0.007 | 0.014 |
| 278.6 | A | -0.0793 0.0596 0.0485 | 0.005 | 0.003 | 0.002 | 0.002 | -0.003 | -0.004 | 0.003 |
| 283.9 | A | -0.1291 0.0690 0.0266 | 0.013 | 0.004 | 0.001 | 0.001 | -0.003 | -0.007 | 0.006 |
| 289.0 | A | 0.1307 0.0884 -0.0865 | 0.013 | 0.006 | 0.006 | -0.006 | -0.008 | 0.009 | 0.008 |
| 292.0 | A | -0.0960 -0.0547 -0.0331 | 0.007 | 0.002 | 0.001 | 0.001 | 0.002 | 0.004 | 0.003 |
| 293.4 | A | -0.0688 0.0608 -0.1194 | 0.003 | 0.003 | 0.010 | -0.005 | 0.006 | -0.003 | 0.005 |
| 304.3 | A | -0.0541 0.1386 -0.1556 | 0.002 | 0.013 | 0.016 | -0.014 | 0.006 | -0.005 | 0.010 |
| 305.9 | A | 0.0747 -0.0303 -0.0931 | 0.004 | 0.001 | 0.006 | 0.002 | -0.005 | -0.001 | 0.003 |
| 311.2 | A | 0.2778 -0.0606 -0.1278 | 0.049 | 0.002 | 0.010 | 0.005 | -0.023 | -0.011 | 0.021 |
| 316.4 | A | -0.0344 -0.0043 -0.1748 | 0.001 | 0.000 | 0.019 | 0.000 | 0.004 | 0.000 | 0.007 |
| 322.3 | A | 0.0237 0.1494 0.0060 | 0.000 | 0.013 | 0.000 | 0.001 | 0.000 | 0.002 | 0.005 |
| 328.5 | A | -0.1271 -0.1514 0.0966 | 0.009 | 0.013 | 0.005 | -0.008 | -0.007 | 0.011 | 0.009 |
| 333.1 | A | -0.2306 0.0930 0.1812 | 0.030 | 0.005 | 0.018 | 0.009 | -0.023 | -0.012 | 0.018 |
| 337.1 | A | 0.1110 0.2374 0.0738 | 0.007 | 0.031 | 0.003 | 0.010 | 0.004 | 0.014 | 0.013 |
| 339.1 | A | 0.3201 0.0504 0.1282 | 0.055 | 0.001 | 0.009 | 0.003 | 0.022 | 0.009 | 0.022 |
| 343.4 | A | 0.0374 0.3085 -0.0489 | 0.001 | 0.050 | 0.001 | -0.008 | -0.001 | 0.006 | 0.017 |
| 350.1 | A | -0.2701 0.0438 0.1266 | 0.037 | 0.001 | 0.008 | 0.003 | -0.017 | -0.006 | 0.015 |
| 354.4 | A | -0.0172 0.0847 -0.0785 | 0.000 | 0.004 | 0.003 | -0.003 | 0.001 | -0.001 | 0.002 |
| 361.8 | A | -0.1000 -0.0806 0.0377 | 0.005 | 0.003 | 0.001 | -0.001 | -0.002 | 0.004 | 0.003 |
| 365.1 | A | 0.2189 0.1515 -0.1970 | 0.022 | 0.011 | 0.018 | -0.014 | -0.020 | 0.015 | 0.017 |
| 371.8 | A | 0.1509 0.0572 -0.0555 | 0.010 | 0.001 | 0.001 | -0.001 | -0.004 | 0.004 | 0.004 |
| 377.7 | A | -0.0860 0.0660 0.0065 | 0.003 | 0.002 | 0.000 | 0.000 | 0.000 | -0.002 | 0.002 |
| 382.4 | A | 0.1013 0.1870 -0.0740 | 0.004 | 0.015 | 0.002 | -0.006 | -0.003 | 0.008 | 0.007 |
| 385.9 | A | -0.3063 0.6678 0.0625 | 0.039 | 0.186 | 0.002 | 0.017 | -0.008 | -0.085 | 0.075 |
| 391.8 | A | 0.0878 -0.1763 0.0380 | 0.003 | 0.013 | 0.001 | -0.003 | 0.001 | -0.006 | 0.005 |
| 394.9 | A | -0.0512 0.3846 -0.1906 | 0.001 | 0.059 | 0.014 | -0.029 | 0.004 | -0.008 | 0.025 |
| 398.0 | A | 0.0935 0.1189 -0.1046 | 0.003 | 0.006 | 0.004 | -0.005 | -0.004 | 0.004 | 0.004 |
| 401.2 | A | 0.0509 -0.2410 0.3200 | 0.001 | 0.022 | 0.039 | -0.030 | 0.006 | -0.005 | 0.021 |
| 402.6 | A | -0.1223 -0.1954 0.0094 | 0.006 | 0.015 | 0.000 | -0.001 | 0.000 | 0.009 | 0.007 |
| 408.9 | A | 0.0173 0.3008 -0.0739 | 0.000 | 0.034 | 0.002 | -0.008 | 0.000 | 0.002 | 0.012 |
| 414.9 | A | -0.2840 -0.1619 0.0289 | 0.029 | 0.009 | 0.000 | -0.002 | -0.003 | 0.017 | 0.013 |
| 419.4 | A | -0.3082 -0.0469 0.1798 | 0.033 | 0.001 | 0.011 | -0.003 | -0.020 | 0.005 | 0.015 |
| 421.5 | A | -0.1735 0.1631 -0.0053 | 0.010 | 0.009 | 0.000 | 0.000 | 0.000 | -0.010 | 0.007 |
| 425.2 | A | -0.6224 0.0389 0.3812 | 0.133 | 0.001 | 0.050 | 0.005 | -0.081 | -0.008 | 0.061 |
| 426.6 | A | 0.0922 -0.1832 0.0177 | 0.003 | 0.011 | 0.000 | -0.001 | 0.001 | -0.006 | 0.005 |
| 428.3 | A | -0.1612 -0.1467 0.1634 | 0.009 | 0.007 | 0.009 | -0.008 | -0.009 | 0.008 | 0.008 |
| 434.1 | A | 0.0035 0.4792 -0.1491 | 0.000 | 0.076 | 0.007 | -0.023 | 0.000 | 0.001 | 0.028 |
| 439.5 | A | 0.1390 0.4000 -0.2180 | 0.006 | 0.051 | 0.015 | -0.028 | -0.010 | 0.018 | 0.024 |
| 443.6 | A | 0.1805 0.3518 -0.2124 | 0.010 | 0.039 | 0.014 | -0.024 | -0.012 | 0.020 | 0.021 |
| 448.1 | A | 0.0613 0.1342 0.2567 | 0.001 | 0.006 | 0.020 | 0.011 | 0.005 | 0.003 | 0.009 |
| 451.8 | A | -0.5528 -0.2920 -0.0788 | 0.093 | 0.026 | 0.002 | 0.007 | 0.013 | 0.049 | 0.040 |
| 453.7 | A | 0.3372 -0.2605 0.2006 | 0.034 | 0.020 | 0.012 | -0.016 | 0.020 | -0.026 | 0.022 |
| 460.7 | A | 0.2578 -0.0951 -0.3907 | 0.019 | 0.003 | 0.045 | 0.011 | -0.029 | -0.007 | 0.022 |
| 465.6 | A | 0.1014 0.1947 0.2127 | 0.003 | 0.011 | 0.013 | 0.012 | 0.006 | 0.006 | 0.009 |
| 469.0 | A | 1.1183 -0.5012 -0.0873 | 0.352 | 0.071 | 0.002 | 0.012 | -0.028 | -0.158 | 0.142 |
| 477.3 | A | -0.0852 -0.8006 -0.1724 | 0.002 | 0.174 | 0.008 | 0.038 | 0.004 | 0.019 | 0.061 |
| 482.8 | A | -0.1189 -0.4278 0.1984 | 0.004 | 0.049 | 0.010 | -0.023 | -0.006 | 0.014 | 0.021 |
| 494.5 | A | 0.1073 0.0369 0.1735 | 0.003 | 0.000 | 0.008 | 0.002 | 0.005 | 0.001 | 0.004 |
| 502.6 | A | 0.1970 -0.3521 -0.1769 | 0.010 | 0.030 | 0.008 | 0.015 | -0.009 | -0.017 | 0.016 |
| 523.6 | A | -0.2624 0.3247 0.0150 | 0.016 | 0.024 | 0.000 | 0.001 | -0.001 | -0.019 | 0.013 |
| 540.8 | A | 0.2283 -0.2425 0.2248 | 0.011 | 0.012 | 0.011 | -0.012 | 0.011 | -0.012 | 0.011 |
| 545.5 | A | 0.4273 -0.2189 0.7291 | 0.038 | 0.010 | 0.111 | -0.033 | 0.065 | -0.019 | 0.053 |
| 550.7 | A | -0.3026 0.0984 0.3042 | 0.019 | 0.002 | 0.019 | 0.006 | -0.019 | -0.006 | 0.013 |
| 557.1 | A | -0.1570 0.0616 0.3818 | 0.005 | 0.001 | 0.029 | 0.005 | -0.012 | -0.002 | 0.012 |
| 568.3 | A | 0.0214 0.1390 -0.1157 | 0.000 | 0.004 | 0.003 | -0.003 | 0.000 | 0.001 | 0.002 |
| 597.1 | A | 0.0816 0.3775 0.3752 | 0.001 | 0.025 | 0.024 | 0.025 | 0.005 | 0.005 | 0.017 |
| 601.7 | A | 0.1894 -0.1387 0.0466 | 0.006 | 0.003 | 0.000 | -0.001 | 0.002 | -0.004 | 0.003 |
| 615.1 | A | 0.1651 -0.0340 -0.0019 | 0.004 | 0.000 | 0.000 | 0.000 | 0.000 | -0.001 | 0.002 |
| 630.6 | A | -0.0684 0.0497 0.0261 | 0.001 | 0.000 | 0.000 | 0.000 | 0.000 | -0.001 | 0.000 |
| 649.4 | A | -0.0871 0.1004 -0.2679 | 0.001 | 0.001 | 0.011 | -0.004 | 0.003 | -0.001 | 0.004 |
| 662.2 | A | -0.1058 -0.0279 -0.2720 | 0.002 | 0.000 | 0.010 | 0.001 | 0.004 | 0.000 | 0.004 |
| 665.0 | A | -0.0198 -0.4242 0.0619 | 0.000 | 0.025 | 0.001 | -0.004 | 0.000 | 0.001 | 0.009 |
| 680.8 | A | -0.0191 0.3685 0.3609 | 0.000 | 0.018 | 0.017 | 0.018 | -0.001 | -0.001 | 0.012 |
| 697.2 | A | 0.1704 0.1817 0.1522 | 0.004 | 0.004 | 0.003 | 0.004 | 0.003 | 0.004 | 0.004 |
| 727.5 | A | -0.0431 -0.0456 -0.1256 | 0.000 | 0.000 | 0.002 | 0.001 | 0.001 | 0.000 | 0.001 |
| 740.0 | A | -0.3923 -0.4245 -0.6198 | 0.017 | 0.020 | 0.043 | 0.030 | 0.028 | 0.019 | 0.027 |
| 743.6 | A | 0.1575 -0.0627 0.1207 | 0.003 | 0.000 | 0.002 | -0.001 | 0.002 | -0.001 | 0.002 |
| 750.3 | A | 0.1766 0.1555 0.3948 | 0.003 | 0.003 | 0.017 | 0.007 | 0.008 | 0.003 | 0.008 |
| 757.4 | A | 0.0802 0.0777 0.0800 | 0.001 | 0.001 | 0.001 | 0.001 | 0.001 | 0.001 | 0.001 |
| 777.1 | A | -0.1250 -0.2077 -0.2897 | 0.002 | 0.004 | 0.009 | 0.006 | 0.004 | 0.003 | 0.005 |
| 787.8 | A | 0.2559 0.2044 0.9534 | 0.007 | 0.004 | 0.091 | 0.019 | 0.024 | 0.005 | 0.034 |
| 792.1 | A | -0.3920 0.3104 -0.4817 | 0.015 | 0.010 | 0.023 | -0.015 | 0.019 | -0.012 | 0.016 |
| 797.9 | A | 0.0027 -0.2094 0.0890 | 0.000 | 0.004 | 0.001 | -0.002 | 0.000 | 0.000 | 0.002 |
| 800.5 | A | 0.0940 -0.4444 0.0814 | 0.001 | 0.019 | 0.001 | -0.003 | 0.001 | -0.004 | 0.007 |
| 804.3 | A | -0.2305 0.1823 -0.3656 | 0.005 | 0.003 | 0.013 | -0.006 | 0.008 | -0.004 | 0.007 |
| 810.9 | A | -0.0166 -0.1128 0.0993 | 0.000 | 0.001 | 0.001 | -0.001 | 0.000 | 0.000 | 0.001 |
| 816.2 | A | 0.0217 0.3698 0.1255 | 0.000 | 0.013 | 0.001 | 0.004 | 0.000 | 0.001 | 0.005 |
| 844.1 | A | -0.7660 -0.2495 0.2222 | 0.051 | 0.005 | 0.004 | -0.005 | -0.015 | 0.017 | 0.020 |
| 868.7 | A | 0.5580 0.5066 -0.4126 | 0.026 | 0.021 | 0.014 | -0.017 | -0.019 | 0.023 | 0.020 |
| 889.8 | A | 0.3191 -0.7528 0.2230 | 0.008 | 0.044 | 0.004 | -0.013 | 0.006 | -0.019 | 0.019 |
| 920.2 | A | -0.4962 -0.1049 -1.4798 | 0.018 | 0.001 | 0.160 | 0.011 | 0.054 | 0.004 | 0.060 |
| 941.3 | A | 0.3900 -0.0534 -0.3087 | 0.011 | 0.000 | 0.007 | 0.001 | -0.008 | -0.001 | 0.006 |
| 942.9 | A | 1.0177 -0.0362 0.1577 | 0.072 | 0.000 | 0.002 | 0.000 | 0.011 | -0.003 | 0.025 |
| 949.5 | A | -0.3834 -0.6620 0.2284 | 0.010 | 0.030 | 0.004 | -0.010 | -0.006 | 0.017 | 0.015 |
| 956.2 | A | 0.0217 0.3781 0.2869 | 0.000 | 0.010 | 0.006 | 0.007 | 0.000 | 0.001 | 0.005 |
| 967.7 | A | -0.3545 0.2997 0.1351 | 0.008 | 0.006 | 0.001 | 0.003 | -0.003 | -0.007 | 0.005 |
| 981.1 | A | 0.8121 -0.7353 -0.1576 | 0.042 | 0.035 | 0.002 | 0.007 | -0.008 | -0.038 | 0.026 |
| 993.0 | A | 0.4474 0.8561 -0.5853 | 0.013 | 0.046 | 0.022 | -0.031 | -0.016 | 0.024 | 0.027 |
| 999.9 | A | 1.0994 -0.0540 -0.2173 | 0.075 | 0.000 | 0.003 | 0.001 | -0.015 | -0.004 | 0.026 |
| 1006.3 | A | 0.1432 1.0163 0.5224 | 0.001 | 0.063 | 0.017 | 0.032 | 0.005 | 0.009 | 0.027 |
| 1014.4 | A | -1.0034 -0.1236 0.5412 | 0.061 | 0.001 | 0.018 | -0.004 | -0.033 | 0.007 | 0.026 |
| 1017.7 | A | 0.9847 -0.2964 0.0259 | 0.058 | 0.005 | 0.000 | 0.000 | 0.002 | -0.017 | 0.021 |
| 1033.2 | A | 0.1832 0.3065 -1.7571 | 0.002 | 0.005 | 0.179 | -0.031 | -0.019 | 0.003 | 0.062 |
| 1038.5 | A | 0.0004 0.1144 -0.5477 | 0.000 | 0.001 | 0.017 | -0.004 | 0.000 | 0.000 | 0.006 |
| 1041.8 | A | -1.0381 -0.4845 0.1609 | 0.062 | 0.013 | 0.001 | -0.004 | -0.010 | 0.029 | 0.025 |
| 1043.4 | A | -0.4471 0.0291 -0.2040 | 0.011 | 0.000 | 0.002 | 0.000 | 0.005 | -0.001 | 0.005 |
| 1052.6 | A | 1.1058 0.0500 0.1375 | 0.068 | 0.000 | 0.001 | 0.000 | 0.009 | 0.003 | 0.023 |
| 1056.2 | A | 0.2117 -1.2617 -0.0378 | 0.002 | 0.088 | 0.000 | 0.003 | 0.000 | -0.015 | 0.030 |
| 1058.1 | A | 0.0718 -1.1386 -0.0333 | 0.000 | 0.072 | 0.000 | 0.002 | 0.000 | -0.005 | 0.024 |
| 1068.2 | A | -0.2560 -0.6092 -0.3580 | 0.004 | 0.020 | 0.007 | 0.012 | 0.005 | 0.008 | 0.010 |
| 1070.2 | A | -0.0884 0.0121 -0.0488 | 0.000 | 0.000 | 0.000 | 0.000 | 0.000 | 0.000 | 0.000 |
| 1079.9 | A | -0.1990 -0.3755 -0.4677 | 0.002 | 0.007 | 0.012 | 0.009 | 0.005 | 0.004 | 0.007 |
| 1087.4 | A | -0.1171 -0.2478 0.1512 | 0.001 | 0.003 | 0.001 | -0.002 | -0.001 | 0.002 | 0.002 |
| 1091.1 | A | -0.5050 -0.9362 0.8258 | 0.013 | 0.046 | 0.035 | -0.040 | -0.022 | 0.025 | 0.031 |
| 1108.9 | A | 0.1611 0.0440 0.1781 | 0.001 | 0.000 | 0.002 | 0.000 | 0.001 | 0.000 | 0.001 |
| 1119.4 | A | 0.3483 0.1091 0.0433 | 0.006 | 0.001 | 0.000 | 0.000 | 0.001 | 0.002 | 0.002 |
| 1123.0 | A | 0.2085 -0.0364 -0.1910 | 0.002 | 0.000 | 0.002 | 0.000 | -0.002 | 0.000 | 0.001 |
| 1130.2 | A | -0.1236 0.5297 0.1799 | 0.001 | 0.014 | 0.002 | 0.005 | -0.001 | -0.003 | 0.005 |
| 1145.5 | A | -0.0498 -0.6767 0.0340 | 0.000 | 0.022 | 0.000 | -0.001 | 0.000 | 0.002 | 0.007 |
| 1156.1 | A | -0.0154 -0.2943 -0.1909 | 0.000 | 0.004 | 0.002 | 0.003 | 0.000 | 0.000 | 0.002 |
| 1171.1 | A | 0.0244 -0.2459 -0.3218 | 0.000 | 0.003 | 0.005 | 0.004 | 0.000 | 0.000 | 0.002 |
| 1199.0 | A | -0.0433 0.1676 1.0963 | 0.000 | 0.001 | 0.052 | 0.008 | -0.002 | 0.000 | 0.018 |

With ε∞, the static permittivity is:

```
 5.382  -0.231  -0.054
-0.231   6.327   0.024
-0.054   0.024   5.494
```

Its principal values are 5.32, 5.50 and 6.38, with a mean of 5.73, of which the lattice gives 51%. It is the value at fixed cell shape, harmonic and at 0 K.

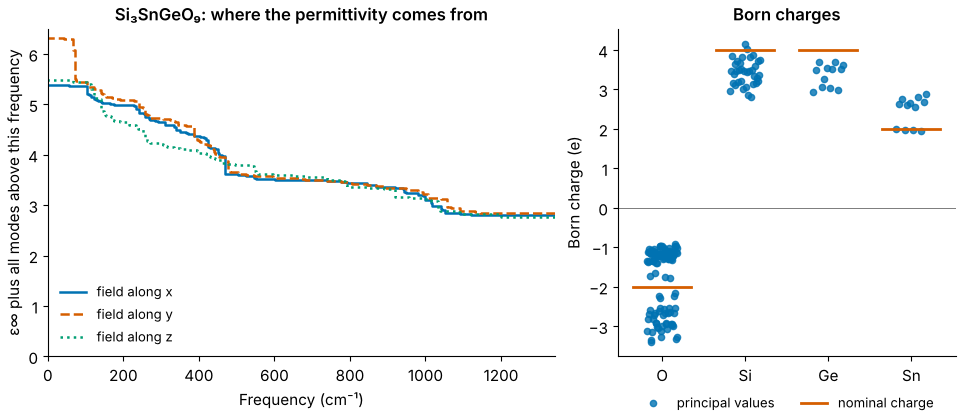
Left: the diagonal entries of the permittivity of ordering F1-28 (P1), as ε∞ plus what each real polar mode adds, summed from the highest mode down, so that they reach the static values at zero frequency. Right: the three principal values of the Born charge of each site, by element.

#### Longitudinal modes

A long longitudinal wave of polarisation carries its own field, which stiffens it. For a wave along the unit vector q, the dynamical matrix gains 4π(e²/4πε₀) (q·p)(q·p)′/(V q·ε∞·q) between any two polar modes. The table has the polar modes' frequencies in cm⁻¹, in order, without that field and for waves along each axis. A row needn't be one mode throughout, since the field mixes them.

| No field | q along x | q along y | q along z |
| --- | --- | --- | --- |
| 31.7 | 31.7 | 31.7 | 31.7 |
| 38.1 | 38.1 | 38.1 | 38.1 |
| 42.9 | 42.9 | 43.0 | 42.9 |
| 43.4 | 43.4 | 43.5 | 43.4 |
| 47.3 | 47.3 | 47.3 | 47.3 |
| 52.1 | 52.1 | 52.1 | 52.1 |
| 56.5 | 56.5 | 56.5 | 56.5 |
| 61.5 | 61.5 | 61.5 | 61.5 |
| 66.3 | 66.3 | 66.9 | 66.5 |
| 68.4 | 68.4 | 68.4 | 68.4 |
| 72.5 | 72.5 | 73.9 | 72.6 |
| 74.0 | 74.0 | 75.3 | 74.0 |
| 75.6 | 75.6 | 76.9 | 75.6 |
| 83.8 | 83.8 | 84.1 | 83.8 |
| 88.5 | 88.5 | 88.5 | 88.5 |
| 90.6 | 90.6 | 90.6 | 90.6 |
| 94.9 | 94.9 | 94.9 | 94.9 |
| 103.2 | 104.5 | 104.1 | 103.4 |
| 106.6 | 106.6 | 106.7 | 106.6 |
| 109.8 | 109.9 | 109.8 | 109.8 |
| 114.7 | 115.3 | 114.7 | 115.5 |
| 121.5 | 121.5 | 121.6 | 121.5 |
| 122.3 | 122.7 | 122.7 | 123.9 |
| 126.7 | 126.9 | 126.8 | 126.8 |
| 134.0 | 134.2 | 134.0 | 134.3 |
| 138.3 | 138.3 | 138.3 | 138.3 |
| 140.7 | 141.1 | 141.5 | 143.7 |
| 144.4 | 144.4 | 144.5 | 144.4 |
| 149.2 | 149.3 | 149.8 | 149.5 |
| 150.8 | 151.0 | 150.9 | 151.7 |
| 153.1 | 153.2 | 153.4 | 153.7 |
| 164.0 | 164.0 | 164.0 | 164.0 |
| 165.2 | 165.3 | 165.2 | 165.4 |
| 166.4 | 166.5 | 166.4 | 166.5 |
| 170.0 | 170.0 | 170.5 | 171.3 |
| 173.3 | 173.4 | 173.4 | 173.4 |
| 174.3 | 174.5 | 174.6 | 174.7 |
| 181.3 | 181.3 | 181.3 | 181.5 |
| 189.9 | 189.9 | 190.1 | 190.3 |
| 196.2 | 196.2 | 196.2 | 196.2 |
| 214.5 | 214.6 | 214.7 | 215.6 |
| 216.3 | 216.3 | 216.3 | 216.4 |
| 218.0 | 218.0 | 218.0 | 218.0 |
| 228.8 | 228.8 | 228.9 | 228.9 |
| 232.3 | 233.5 | 232.3 | 233.1 |
| 236.9 | 236.9 | 237.1 | 237.4 |
| 240.1 | 240.1 | 240.1 | 240.1 |
| 242.5 | 244.1 | 244.4 | 242.9 |
| 251.5 | 251.5 | 251.8 | 252.6 |
| 254.5 | 255.0 | 254.7 | 254.5 |
| 258.3 | 259.6 | 260.8 | 260.5 |
| 263.9 | 263.9 | 264.2 | 266.2 |
| 267.3 | 268.3 | 269.2 | 268.3 |
| 271.6 | 272.1 | 271.8 | 273.2 |
| 278.6 | 278.7 | 278.7 | 278.7 |
| 283.9 | 284.2 | 284.0 | 283.9 |
| 289.0 | 289.3 | 289.2 | 289.2 |
| 292.0 | 292.2 | 292.1 | 292.1 |
| 293.4 | 293.5 | 293.5 | 293.8 |
| 304.3 | 304.3 | 304.6 | 304.8 |
| 305.9 | 306.0 | 305.9 | 306.2 |
| 311.2 | 312.6 | 311.3 | 311.6 |
| 316.4 | 316.4 | 316.4 | 317.2 |
| 322.3 | 322.3 | 322.6 | 322.3 |
| 328.5 | 328.7 | 328.9 | 328.7 |
| 333.1 | 333.8 | 333.2 | 333.8 |
| 337.1 | 337.3 | 337.9 | 337.3 |
| 339.1 | 341.0 | 339.2 | 339.5 |
| 343.4 | 343.4 | 345.0 | 343.5 |
| 350.1 | 351.4 | 350.1 | 350.4 |
| 354.4 | 354.4 | 354.5 | 354.5 |
| 361.8 | 361.9 | 361.8 | 361.8 |
| 365.1 | 365.9 | 365.4 | 365.9 |
| 371.8 | 372.1 | 371.8 | 371.8 |
| 377.7 | 377.8 | 377.8 | 377.7 |
| 382.4 | 382.5 | 382.5 | 382.4 |
| 385.9 | 387.2 | 389.7 | 385.9 |
| 391.8 | 391.9 | 392.2 | 391.8 |
| 394.9 | 395.0 | 397.1 | 395.4 |
| 398.0 | 398.1 | 398.5 | 398.1 |
| 401.2 | 401.2 | 401.9 | 402.5 |
| 402.6 | 402.7 | 403.9 | 403.0 |
| 408.9 | 408.9 | 410.6 | 409.0 |
| 414.9 | 415.4 | 415.4 | 414.9 |
| 419.4 | 420.0 | 419.4 | 419.7 |
| 421.5 | 421.7 | 421.9 | 421.5 |
| 425.2 | 426.6 | 425.2 | 426.6 |
| 426.6 | 428.0 | 426.9 | 427.0 |
| 428.3 | 430.7 | 428.6 | 429.2 |
| 434.1 | 434.1 | 436.0 | 434.5 |
| 439.5 | 439.7 | 441.2 | 440.2 |
| 443.6 | 443.9 | 445.9 | 444.3 |
| 448.1 | 448.2 | 448.5 | 449.2 |
| 451.8 | 453.0 | 452.6 | 451.9 |
| 453.7 | 455.7 | 455.5 | 454.4 |
| 460.7 | 461.2 | 460.9 | 463.1 |
| 465.6 | 465.6 | 465.8 | 467.0 |
| 469.0 | 477.2 | 471.0 | 469.3 |
| 477.3 | 482.6 | 481.5 | 477.9 |
| 482.8 | 493.6 | 494.4 | 483.7 |
| 494.5 | 497.8 | 496.3 | 495.0 |
| 502.6 | 505.9 | 510.0 | 503.1 |
| 523.6 | 525.5 | 527.5 | 523.6 |
| 540.8 | 541.4 | 542.2 | 541.0 |
| 545.5 | 548.3 | 547.4 | 549.3 |
| 550.7 | 554.9 | 551.1 | 553.5 |
| 557.1 | 559.5 | 557.3 | 562.5 |
| 568.3 | 568.3 | 568.8 | 568.8 |
| 597.1 | 597.2 | 599.5 | 599.5 |
| 601.7 | 602.5 | 602.4 | 601.8 |
| 615.1 | 615.6 | 615.1 | 615.1 |
| 630.6 | 630.7 | 630.6 | 630.6 |
| 649.4 | 649.6 | 649.6 | 650.3 |
| 662.2 | 662.4 | 662.2 | 663.1 |
| 665.0 | 665.0 | 667.3 | 665.1 |
| 680.8 | 680.8 | 682.9 | 682.4 |
| 697.2 | 697.6 | 697.8 | 697.5 |
| 727.5 | 727.6 | 727.6 | 727.7 |
| 740.0 | 741.4 | 742.0 | 742.7 |
| 743.6 | 744.1 | 743.7 | 744.0 |
| 750.3 | 750.7 | 750.6 | 752.1 |
| 757.4 | 757.5 | 757.5 | 757.5 |
| 777.1 | 777.2 | 777.5 | 777.5 |
| 787.8 | 788.2 | 788.1 | 790.9 |
| 792.1 | 793.7 | 792.9 | 797.6 |
| 797.9 | 797.9 | 798.2 | 799.1 |
| 800.5 | 800.5 | 802.4 | 800.7 |
| 804.3 | 804.9 | 805.0 | 807.8 |
| 810.9 | 810.9 | 811.0 | 811.2 |
| 816.2 | 816.2 | 817.9 | 816.5 |
| 844.1 | 848.6 | 844.6 | 844.6 |
| 868.7 | 871.4 | 870.6 | 870.0 |
| 889.8 | 890.6 | 894.9 | 890.1 |
| 920.2 | 921.6 | 920.3 | 935.6 |
| 941.3 | 941.4 | 941.3 | 942.4 |
| 942.9 | 947.7 | 943.0 | 944.3 |
| 949.5 | 952.4 | 951.8 | 950.4 |
| 956.2 | 956.2 | 957.4 | 957.4 |
| 967.7 | 968.4 | 968.2 | 967.9 |
| 981.1 | 984.0 | 983.5 | 981.3 |
| 993.0 | 993.6 | 996.6 | 994.9 |
| 999.9 | 1004.7 | 999.9 | 1000.2 |
| 1006.3 | 1006.5 | 1013.4 | 1007.7 |
| 1014.4 | 1016.0 | 1014.9 | 1015.8 |
| 1017.7 | 1028.9 | 1019.2 | 1017.7 |
| 1033.2 | 1033.5 | 1033.7 | 1038.0 |
| 1038.5 | 1038.5 | 1038.5 | 1041.7 |
| 1041.8 | 1043.1 | 1042.8 | 1043.3 |
| 1043.4 | 1047.8 | 1043.4 | 1052.5 |
| 1052.6 | 1056.1 | 1052.6 | 1056.1 |
| 1056.2 | 1058.0 | 1057.2 | 1058.0 |
| 1058.1 | 1067.7 | 1066.6 | 1063.6 |
| 1068.2 | 1070.1 | 1070.2 | 1070.1 |
| 1070.2 | 1079.2 | 1077.7 | 1072.3 |
| 1079.9 | 1085.9 | 1083.2 | 1083.0 |
| 1087.4 | 1087.9 | 1087.8 | 1087.6 |
| 1091.1 | 1107.4 | 1108.8 | 1107.6 |
| 1108.9 | 1113.4 | 1116.6 | 1115.9 |
| 1119.4 | 1122.2 | 1120.2 | 1119.6 |
| 1123.0 | 1129.4 | 1123.1 | 1125.0 |
| 1130.2 | 1139.4 | 1136.1 | 1131.8 |
| 1145.5 | 1145.9 | 1154.2 | 1145.6 |
| 1156.1 | 1156.1 | 1166.6 | 1156.7 |
| 1171.1 | 1171.1 | 1178.3 | 1172.5 |
| 1199.0 | 1199.0 | 1200.1 | 1222.8 |

The Lyddane–Sachs–Teller relation checks the bookkeeping: the product of the squared frequencies with the field, over that without it, has to equal ε(0)/ε∞ along q. Along x the product is 1.913, and 5.382/2.813 = 1.913. Along y the product is 2.223, and 6.327/2.847 = 2.223. Along z the product is 1.982, and 5.494/2.772 = 1.982.

Over all directions the highest polar vibration reaches 1223 cm⁻¹, against 1199 without the field.

#### Error bars

The mean of ε∞ is 2.81 ± 0.01. Worked out again, it changes by 0.007 with ε∞ raised by the program's estimate of its error.

The mean static permittivity is 5.73 ± 0.03. Worked out again, it changes by 0.026 with every frequency raised by 0.30%, as the tests moved the first frozen mode, with its noise added in quadrature; by 0.006 with the Born charges raised by the program's estimate of their error; by 0.007 with ε∞ raised by the program's estimate of its error. In quadrature those give 0.028.

The error bars are numerical, and rounded up. They leave out the functional's own error, which is usually the larger, and all effects of temperature.

### Ordering F1-1 (P-1)

#### The electrons' response

A steady field polarises the electrons while the nuclei stay where they are. Density-functional perturbation theory gives that response, local fields included, here in r²SCAN in our DFT code, starting from a mesh of 4×3×1 k-points. The cell is the one that was relaxed for the vibrations, in r²SCAN+rVV10, and the axes are its Cartesian ones. The gap in this run is 3.31 eV.

It returned the following, as our script lays it out, with the sites numbered from 0 in the order O1, O2, O3, O4, O5, O6, O7, O8, O9, O10, O11, O12, O13, O14, O15, O16, O17, O18, O19, O20, O21, O22, O23, O24, O25, O26, O27, O28, O29, O30, O31, O32, O33, O34, O35, O36, Si1, Si2, Si3, Si4, Si5, Si6, Si7, Si8, Si9, Si10, Si11, Si12, Ge1, Ge2, Ge3, Ge4, Sn1, Sn2, Sn3, Sn4.

```
  ε∞ (high-frequency dielectric tensor):
        2.813238     0.034308    -0.014915
        0.034308     2.844205    -0.008672
       -0.014915    -0.008672     2.780744
  Born effective charges Z* (e; rows j = field, columns β = displacement):
    site 0:
         -2.477305     0.683417    -0.637598
          0.652872    -1.414053     0.303215
         -0.650950     0.319820    -1.709211
    site 1:
         -2.135886    -0.639250     0.491611
         -0.599458    -1.382046     0.201200
          0.619529     0.309779    -1.692651
    site 2:
         -1.178100     0.222738     0.186731
          0.213304    -2.092777    -0.643651
          0.165182    -0.670410    -1.894814
    site 3:
         -2.126840     0.484216    -0.370277
          0.555346    -1.914579     0.110492
         -0.508270    -0.043576    -1.390543
    site 4:
         -1.138287    -0.020329     0.166367
         -0.014887    -1.148077    -0.194527
          0.269535    -0.383190    -3.295185
    site 5:
         -1.138287    -0.020329     0.166367
         -0.014887    -1.148077    -0.194527
          0.269535    -0.383190    -3.295185
    site 6:
         -2.477305     0.683417    -0.637598
          0.652872    -1.414053     0.303215
         -0.650950     0.319820    -1.709211
    site 7:
         -2.135886    -0.639250     0.491611
         -0.599458    -1.382046     0.201200
          0.619529     0.309779    -1.692651
    site 8:
         -1.178100     0.222738     0.186731
          0.213304    -2.092777    -0.643651
          0.165182    -0.670410    -1.894814
    site 9:
         -2.126840     0.484216    -0.370277
          0.555346    -1.914579     0.110492
         -0.508270    -0.043576    -1.390543
    site 10:
         -2.388413    -0.614772     0.397568
         -0.670423    -1.694620     0.371017
          0.327222     0.282486    -1.415365
    site 11:
         -2.388413    -0.614772     0.397568
         -0.670423    -1.694620     0.371017
          0.327222     0.282486    -1.415365
    site 12:
         -1.155145    -0.073763     0.014812
         -0.052627    -2.965889    -0.134449
         -0.025278    -0.356288    -1.266741
    site 13:
         -1.155145    -0.073763     0.014812
         -0.052627    -2.965889    -0.134449
         -0.025278    -0.356288    -1.266741
    site 14:
         -1.722308     0.450908    -0.463528
          0.588072    -1.765289    -0.417667
         -0.554302    -0.217840    -2.326042
    site 15:
         -1.722308     0.450908    -0.463528
          0.588072    -1.765289    -0.417667
         -0.554302    -0.217840    -2.326042
    site 16:
         -1.957490    -0.523632     0.753565
         -0.813202    -1.747254     0.844341
          0.696425     0.679295    -1.752528
    site 17:
         -1.957490    -0.523632     0.753565
         -0.813202    -1.747254     0.844341
          0.696425     0.679295    -1.752528
    site 18:
         -2.406105     0.663658    -0.611474
          0.621316    -1.396081     0.278129
         -0.554463     0.282282    -1.501402
    site 19:
         -2.105163    -0.639483     0.436175
         -0.559797    -1.343475     0.192536
          0.513849     0.275205    -1.440532
    site 20:
         -1.245359     0.243555     0.213292
          0.216301    -2.036856    -0.703463
          0.093242    -0.442575    -1.721487
    site 21:
         -2.129742     0.471454    -0.391568
          0.549228    -1.989939     0.042563
         -0.505991    -0.118260    -1.336178
    site 22:
         -1.210034    -0.017688     0.191899
         -0.031865    -1.287141    -0.194659
          0.263906    -0.460328    -2.734097
    site 23:
         -1.210034    -0.017688     0.191899
         -0.031865    -1.287141    -0.194659
          0.263906    -0.460328    -2.734097
    site 24:
         -2.406105     0.663658    -0.611474
          0.621316    -1.396081     0.278129
         -0.554463     0.282282    -1.501402
    site 25:
         -2.105163    -0.639483     0.436175
         -0.559797    -1.343475     0.192536
          0.513849     0.275205    -1.440532
    site 26:
         -1.245359     0.243555     0.213292
          0.216301    -2.036856    -0.703463
          0.093242    -0.442575    -1.721487
    site 27:
         -2.129742     0.471454    -0.391568
          0.549228    -1.989939     0.042563
         -0.505991    -0.118260    -1.336178
    site 28:
         -2.382433    -0.620715     0.496306
         -0.707140    -1.731071     0.276340
          0.385472     0.149323    -1.348117
    site 29:
         -2.382433    -0.620715     0.496306
         -0.707140    -1.731071     0.276340
          0.385472     0.149323    -1.348117
    site 30:
         -1.171959    -0.152308     0.045872
         -0.041492    -2.915004     0.021412
         -0.032372    -0.317633    -1.134595
    site 31:
         -1.171959    -0.152308     0.045872
         -0.041492    -2.915004     0.021412
         -0.032372    -0.317633    -1.134595
    site 32:
         -1.649680     0.530584    -0.441872
          0.681327    -1.734197    -0.244941
         -0.529281    -0.069923    -2.220774
    site 33:
         -1.649680     0.530584    -0.441872
          0.681327    -1.734197    -0.244941
         -0.529281    -0.069923    -2.220774
    site 34:
         -1.733581    -0.612284     0.753074
         -0.866818    -1.967591     0.944803
          0.633070     0.698425    -1.691010
    site 35:
         -1.733581    -0.612284     0.753074
         -0.866818    -1.967591     0.944803
          0.633070     0.698425    -1.691010
    site 36:
          3.344150    -0.012864    -0.409466
          0.088764     3.688770    -0.253577
         -0.205450    -0.223761     3.266402
    site 37:
          3.344150    -0.012864    -0.409466
          0.088764     3.688770    -0.253577
         -0.205450    -0.223761     3.266402
    site 38:
          3.468064    -0.015001     0.051087
          0.400859     3.216085     0.056879
          0.201090    -0.018288     3.613142
    site 39:
          3.468064    -0.015001     0.051087
          0.400859     3.216085     0.056879
          0.201090    -0.018288     3.613142
    site 40:
          3.253712     0.218572    -0.230197
         -0.074627     3.560740    -0.247424
          0.128866     0.513196     3.732814
    site 41:
          3.253712     0.218572    -0.230197
         -0.074627     3.560740    -0.247424
          0.128866     0.513196     3.732814
    site 42:
          3.449301     0.027412     0.199823
         -0.228496     3.046899     0.001787
         -0.308667    -0.098042     4.148216
    site 43:
          3.449301     0.027412     0.199823
         -0.228496     3.046899     0.001787
         -0.308667    -0.098042     4.148216
    site 44:
          3.281252    -0.042688    -0.491572
          0.203189     3.821766    -0.086670
         -0.205491    -0.211429     3.062980
    site 45:
          3.281252    -0.042688    -0.491572
          0.203189     3.821766    -0.086670
         -0.205491    -0.211429     3.062980
    site 46:
          3.225505     0.211371    -0.342908
         -0.219653     3.586777    -0.331580
          0.153539     0.670371     3.326590
    site 47:
          3.225505     0.211371    -0.342908
         -0.219653     3.586777    -0.331580
          0.153539     0.670371     3.326590
    site 48:
          3.475278    -0.117602    -0.216035
          0.429005     3.191103    -0.068276
          0.252266    -0.052417     3.208156
    site 49:
          3.475278    -0.117602    -0.216035
          0.429005     3.191103    -0.068276
          0.252266    -0.052417     3.208156
    site 50:
          3.587552     0.198189     0.456002
         -0.250291     3.076459    -0.059633
         -0.350672    -0.244653     3.456332
    site 51:
          3.587552     0.198189     0.456002
         -0.250291     3.076459    -0.059633
         -0.350672    -0.244653     3.456332
    site 52:
          2.575079    -0.065047    -0.139695
         -0.006607     2.636835    -0.063135
         -0.167239    -0.094113     2.052280
    site 53:
          2.575079    -0.065047    -0.139695
         -0.006607     2.636835    -0.063135
         -0.167239    -0.094113     2.052280
    site 54:
          2.653937    -0.238646    -0.107994
         -0.062199     2.700505    -0.001065
         -0.104765    -0.157458     2.004361
    site 55:
          2.653937    -0.238646    -0.107994
         -0.062199     2.700505    -0.001065
         -0.104765    -0.157458     2.004361
  Z* charge neutrality: 0.01988145 e pre-enforcement
  ε∞ is read to err by 0.007117, Z* by 0.001924 e
```

This build chooses its own k-points for the field. Its relative estimates, times the values, put the error of ε∞ at 0.00712 and that of the charges at 0.00192 e.

The principal values of the electronic permittivity ε∞ are 2.774, 2.795 and 2.869, with a mean of 2.813. Their square roots, 1.666, 1.672 and 1.694, are the refractive indices well below the gap and above the vibrations.

#### Born charges

A Born charge Z*(αβ) is the dipole along α that appears for each Å that the atom moves along β, which is also the force along β in a field along α. The charges have to sum to zero over the cell. Our DFT code's raw ones missed that by 0.02 e, which it took off itself. The printed tensors come to the following in e, for one atom of each site:

| Site | Atoms | Mean | Principal values of the symmetric part |
| --- | --- | --- | --- |
| O1 | 2 | -1.867 | -3.15 -1.35 -1.09 |
| O2 | 2 | -1.737 | -2.82 -1.37 -1.03 |
| O3 | 2 | -1.722 | -2.71 -1.33 -1.13 |
| O4 | 2 | -1.811 | -2.66 -1.65 -1.13 |
| O5 | 2 | -1.861 | -3.35 -1.16 -1.07 |
| O11 | 2 | -1.833 | -2.92 -1.38 -1.19 |
| O13 | 2 | -1.796 | -3.00 -1.23 -1.15 |
| O15 | 2 | -1.938 | -2.62 -2.23 -0.97 |
| O17 | 2 | -1.819 | -3.26 -1.22 -0.98 |
| O19 | 2 | -1.768 | -3.00 -1.22 -1.08 |
| O20 | 2 | -1.630 | -2.66 -1.21 -1.01 |
| O21 | 2 | -1.668 | -2.53 -1.29 -1.18 |
| O22 | 2 | -1.819 | -2.66 -1.74 -1.06 |
| O23 | 2 | -1.744 | -2.83 -1.27 -1.12 |
| O29 | 2 | -1.821 | -2.94 -1.34 -1.18 |
| O31 | 2 | -1.741 | -2.93 -1.17 -1.12 |
| O33 | 2 | -1.868 | -2.55 -2.14 -0.92 |
| O35 | 2 | -1.797 | -3.31 -1.10 -0.98 |
| Si1 | 2 | 3.433 | 2.96 3.48 3.86 |
| Si3 | 2 | 3.432 | 3.11 3.47 3.72 |
| Si5 | 2 | 3.516 | 3.22 3.52 3.81 |
| Si7 | 2 | 3.548 | 3.02 3.47 4.15 |
| Si9 | 2 | 3.389 | 2.80 3.47 3.89 |
| Si11 | 2 | 3.380 | 3.15 3.32 3.68 |
| Ge1 | 2 | 3.292 | 3.09 3.24 3.54 |
| Ge3 | 2 | 3.373 | 3.02 3.48 3.62 |
| Sn1 | 2 | 2.421 | 2.00 2.61 2.65 |
| Sn3 | 2 | 2.453 | 1.97 2.56 2.83 |

The mean Born charges are -1.79 on O (nominally -2), +3.45 on Si (nominally +4), +3.33 on Ge (nominally +4) and +2.44 on Sn (nominally +2). A Born charge differs from the ion's own charge because electrons shift along the bonds as their lengths change. The nominal charges are only those assumed for the formula, and needn't be the ions' own.

#### The lattice's part

In a slow field the ions move too, along the modes that were calculated for the vibrations at Γ. A mode with the mass-weighted eigenvector e has the dipole p(α) = Σ Z*(αβ) e(β)/√m, summed over the atoms, and adds 4π(e²/4πε₀) p(α) p(β)/(V ω²) to the permittivity, where e²/4πε₀ = 14.400 eV Å.

For the mode that adds most, at 73 cm⁻¹ (Au), |p|² is 0.05600 e²/amu, ω² is 0.01956 eV/Å²/amu and V is 793.35 Å³. So it adds 4π × 14.400 × 0.05600/(793.35 × 0.01956) = 0.653 to the trace, or 0.218 to the mean. All the real modes that carry a dipole follow.

| cm⁻¹ | Symmetry | Dipole p (e/√amu) | Δε xx | yy | zz | yz | xz | xy | Mean |
| --- | --- | --- | --- | --- | --- | --- | --- | --- | --- |
| 36.7 | Au | -0.0011 -0.0056 -0.0057 | 0.000 | 0.001 | 0.001 | 0.001 | 0.000 | 0.000 | 0.001 |
| 44.5 | Au | -0.0033 0.0237 0.0083 | 0.000 | 0.018 | 0.002 | 0.006 | -0.001 | -0.002 | 0.007 |
| 61.6 | Au | -0.0116 -0.0119 -0.0287 | 0.002 | 0.002 | 0.013 | 0.006 | 0.005 | 0.002 | 0.006 |
| 66.8 | Au | 0.0013 0.0349 -0.0555 | 0.000 | 0.017 | 0.043 | -0.027 | -0.001 | 0.001 | 0.020 |
| 72.9 | Au | -0.0150 0.2354 0.0187 | 0.003 | 0.646 | 0.004 | 0.051 | -0.003 | -0.041 | 0.218 |
| 76.6 | Au | 0.0206 -0.0892 0.0054 | 0.004 | 0.084 | 0.000 | -0.005 | 0.001 | -0.019 | 0.030 |
| 84.9 | Au | 0.0031 -0.0406 0.0155 | 0.000 | 0.014 | 0.002 | -0.005 | 0.000 | -0.001 | 0.005 |
| 104.0 | Au | 0.1739 -0.1026 -0.0335 | 0.174 | 0.060 | 0.006 | 0.020 | -0.033 | -0.102 | 0.080 |
| 110.4 | Au | -0.0531 0.0653 0.0050 | 0.014 | 0.022 | 0.000 | 0.002 | -0.001 | -0.018 | 0.012 |
| 116.7 | Au | -0.1277 -0.0080 -0.2502 | 0.074 | 0.000 | 0.285 | 0.009 | 0.145 | 0.005 | 0.120 |
| 125.4 | Au | 0.1102 0.1102 0.1367 | 0.048 | 0.048 | 0.074 | 0.059 | 0.059 | 0.048 | 0.057 |
| 139.3 | Au | 0.0562 -0.1657 0.1255 | 0.010 | 0.088 | 0.050 | -0.066 | 0.023 | -0.030 | 0.049 |
| 144.8 | Au | 0.0315 -0.0295 0.2519 | 0.003 | 0.003 | 0.188 | -0.022 | 0.023 | -0.003 | 0.064 |
| 147.9 | Au | 0.0969 -0.0837 0.2401 | 0.027 | 0.020 | 0.163 | -0.057 | 0.066 | -0.023 | 0.070 |
| 167.3 | Au | -0.0453 0.1281 0.1343 | 0.005 | 0.036 | 0.040 | 0.038 | -0.013 | -0.013 | 0.027 |
| 170.2 | Au | -0.0584 -0.0442 -0.0224 | 0.007 | 0.004 | 0.001 | 0.002 | 0.003 | 0.006 | 0.004 |
| 175.0 | Au | 0.0651 -0.0807 -0.1079 | 0.009 | 0.013 | 0.024 | 0.018 | -0.014 | -0.011 | 0.015 |
| 192.3 | Au | 0.0046 0.1091 0.0234 | 0.000 | 0.020 | 0.001 | 0.004 | 0.000 | 0.001 | 0.007 |
| 214.2 | Au | -0.0717 0.0163 -0.1523 | 0.007 | 0.000 | 0.031 | -0.003 | 0.015 | -0.002 | 0.013 |
| 221.4 | Au | -0.0137 0.1551 -0.1683 | 0.000 | 0.030 | 0.036 | -0.033 | 0.003 | -0.003 | 0.022 |
| 231.3 | Au | -0.3310 0.0845 0.2134 | 0.127 | 0.008 | 0.053 | 0.021 | -0.082 | -0.032 | 0.063 |
| 239.4 | Au | 0.0465 -0.0228 0.0685 | 0.002 | 0.001 | 0.005 | -0.002 | 0.003 | -0.001 | 0.003 |
| 244.3 | Au | -0.2515 -0.3837 0.1136 | 0.066 | 0.153 | 0.013 | -0.045 | -0.030 | 0.100 | 0.077 |
| 259.6 | Au | -0.1099 0.1991 0.4138 | 0.011 | 0.036 | 0.158 | 0.076 | -0.042 | -0.020 | 0.068 |
| 263.4 | Au | 0.4231 0.2117 0.1614 | 0.160 | 0.040 | 0.023 | 0.031 | 0.061 | 0.080 | 0.074 |
| 270.4 | Au | 0.0130 -0.0529 0.1806 | 0.000 | 0.002 | 0.028 | -0.008 | 0.002 | -0.001 | 0.010 |
| 279.7 | Au | -0.0230 0.1505 0.0864 | 0.000 | 0.018 | 0.006 | 0.010 | -0.002 | -0.003 | 0.008 |
| 295.6 | Au | -0.1189 -0.0004 0.2303 | 0.010 | 0.000 | 0.038 | 0.000 | -0.019 | 0.000 | 0.016 |
| 307.0 | Au | -0.0008 -0.1136 0.1144 | 0.000 | 0.008 | 0.009 | -0.009 | 0.000 | 0.000 | 0.006 |
| 315.7 | Au | 0.2943 -0.0839 -0.1595 | 0.054 | 0.004 | 0.016 | 0.008 | -0.029 | -0.015 | 0.025 |
| 316.8 | Au | 0.0698 0.2325 -0.3475 | 0.003 | 0.033 | 0.075 | -0.050 | -0.015 | 0.010 | 0.037 |
| 330.0 | Au | -0.2022 -0.2019 -0.0515 | 0.023 | 0.023 | 0.002 | 0.006 | 0.006 | 0.023 | 0.016 |
| 339.1 | Au | -0.1807 -0.3040 -0.1102 | 0.018 | 0.050 | 0.007 | 0.018 | 0.011 | 0.030 | 0.025 |
| 345.5 | Au | -0.0872 0.2909 -0.0074 | 0.004 | 0.044 | 0.000 | -0.001 | 0.000 | -0.013 | 0.016 |
| 364.8 | Au | -0.2322 -0.0051 0.0068 | 0.025 | 0.000 | 0.000 | 0.000 | -0.001 | 0.001 | 0.008 |
| 373.4 | Au | 0.2099 0.0192 -0.2504 | 0.020 | 0.000 | 0.028 | -0.002 | -0.023 | 0.002 | 0.016 |
| 386.0 | Au | 0.4260 -0.9830 0.0329 | 0.076 | 0.402 | 0.000 | -0.013 | 0.006 | -0.174 | 0.159 |
| 391.6 | Au | -0.2337 0.1803 0.0761 | 0.022 | 0.013 | 0.002 | 0.006 | -0.007 | -0.017 | 0.013 |
| 399.3 | Au | -0.0606 0.2240 0.0631 | 0.001 | 0.020 | 0.002 | 0.006 | -0.001 | -0.005 | 0.007 |
| 412.1 | Au | 0.0631 -0.3280 0.0528 | 0.001 | 0.039 | 0.001 | -0.006 | 0.001 | -0.008 | 0.014 |
| 414.6 | Au | -0.4299 -0.3282 0.4354 | 0.067 | 0.039 | 0.068 | -0.052 | -0.068 | 0.051 | 0.058 |
| 426.8 | Au | -0.1689 -0.2205 0.1405 | 0.010 | 0.017 | 0.007 | -0.011 | -0.008 | 0.013 | 0.011 |
| 437.5 | Au | 0.2641 0.2243 -0.2645 | 0.023 | 0.016 | 0.023 | -0.019 | -0.023 | 0.019 | 0.021 |
| 448.7 | Au | 0.5258 0.3144 0.0945 | 0.085 | 0.030 | 0.003 | 0.009 | 0.015 | 0.051 | 0.039 |
| 455.1 | Au | 0.3312 0.4882 -0.5738 | 0.033 | 0.071 | 0.099 | -0.084 | -0.057 | 0.048 | 0.068 |
| 466.8 | Au | -0.7157 0.3723 0.3961 | 0.146 | 0.039 | 0.045 | 0.042 | -0.081 | -0.076 | 0.077 |
| 468.6 | Au | -1.1629 0.4557 -0.0567 | 0.382 | 0.059 | 0.001 | -0.007 | 0.019 | -0.150 | 0.147 |
| 479.3 | Au | -0.1918 -0.8774 -0.0802 | 0.010 | 0.208 | 0.002 | 0.019 | 0.004 | 0.045 | 0.073 |
| 491.2 | Au | -0.3164 0.3348 -0.1896 | 0.026 | 0.029 | 0.009 | -0.016 | 0.015 | -0.027 | 0.021 |
| 502.2 | Au | -0.0091 0.4525 0.4399 | 0.000 | 0.050 | 0.048 | 0.049 | -0.001 | -0.001 | 0.033 |
| 547.1 | Au | -0.6002 0.2523 -0.4423 | 0.075 | 0.013 | 0.041 | -0.023 | 0.055 | -0.031 | 0.043 |
| 550.1 | Au | 0.0760 -0.0819 -0.3903 | 0.001 | 0.001 | 0.031 | 0.007 | -0.006 | -0.001 | 0.011 |
| 571.1 | Au | 0.1371 -0.1835 -0.6944 | 0.004 | 0.006 | 0.092 | 0.024 | -0.018 | -0.005 | 0.034 |
| 594.8 | Au | 0.1769 0.4451 0.4151 | 0.005 | 0.035 | 0.030 | 0.032 | 0.013 | 0.014 | 0.023 |
| 603.8 | Au | 0.2186 -0.2389 -0.0008 | 0.008 | 0.010 | 0.000 | 0.000 | 0.000 | -0.009 | 0.006 |
| 663.7 | Au | 0.1424 -0.1745 0.2622 | 0.003 | 0.004 | 0.010 | -0.006 | 0.005 | -0.003 | 0.006 |
| 676.0 | Au | 0.0335 -0.2124 0.0727 | 0.000 | 0.006 | 0.001 | -0.002 | 0.000 | -0.001 | 0.002 |
| 743.9 | Au | -0.3251 -0.4936 -0.5740 | 0.012 | 0.027 | 0.037 | 0.032 | 0.021 | 0.018 | 0.025 |
| 771.4 | Au | -0.4647 -0.2637 -0.9524 | 0.023 | 0.007 | 0.095 | 0.026 | 0.046 | 0.013 | 0.041 |
| 780.4 | Au | 0.4860 -0.0048 1.1451 | 0.024 | 0.000 | 0.134 | -0.001 | 0.057 | 0.000 | 0.053 |
| 790.7 | Au | -0.3434 0.3939 -0.1788 | 0.012 | 0.015 | 0.003 | -0.007 | 0.006 | -0.013 | 0.010 |
| 800.3 | Au | 0.1415 -0.6210 0.3074 | 0.002 | 0.037 | 0.009 | -0.018 | 0.004 | -0.009 | 0.016 |
| 807.0 | Au | -0.1222 -0.0986 -0.0496 | 0.001 | 0.001 | 0.000 | 0.000 | 0.001 | 0.001 | 0.001 |
| 825.7 | Au | 0.1222 0.4050 0.2525 | 0.001 | 0.015 | 0.006 | 0.009 | 0.003 | 0.004 | 0.007 |
| 839.8 | Au | -1.0888 -0.3415 0.2308 | 0.104 | 0.010 | 0.005 | -0.007 | -0.022 | 0.033 | 0.040 |
| 888.9 | Au | -0.4127 1.0875 -0.3395 | 0.013 | 0.093 | 0.009 | -0.029 | 0.011 | -0.035 | 0.038 |
| 930.7 | Au | 0.3396 0.3488 1.1775 | 0.008 | 0.009 | 0.099 | 0.029 | 0.029 | 0.008 | 0.039 |
| 989.5 | Au | -0.5608 1.0390 0.7386 | 0.020 | 0.068 | 0.035 | 0.049 | -0.026 | -0.037 | 0.041 |
| 1000.7 | Au | -1.5403 -0.4044 0.5246 | 0.147 | 0.010 | 0.017 | -0.013 | -0.050 | 0.039 | 0.058 |
| 1016.7 | Au | -1.3555 0.2404 0.2604 | 0.110 | 0.003 | 0.004 | 0.004 | -0.021 | -0.020 | 0.039 |
| 1027.2 | Au | 0.2058 -0.6158 1.7512 | 0.002 | 0.022 | 0.180 | -0.063 | 0.021 | -0.007 | 0.068 |
| 1038.6 | Au | 0.8718 0.8608 -0.7116 | 0.044 | 0.043 | 0.029 | -0.035 | -0.036 | 0.043 | 0.038 |
| 1046.1 | Au | -0.7902 0.2351 0.0022 | 0.035 | 0.003 | 0.000 | 0.000 | 0.000 | -0.011 | 0.013 |
| 1051.8 | Au | 1.2268 0.2644 0.4230 | 0.084 | 0.004 | 0.010 | 0.006 | 0.029 | 0.018 | 0.033 |
| 1061.7 | Au | 0.0706 -2.1039 -0.1196 | 0.000 | 0.244 | 0.001 | 0.014 | 0.000 | -0.008 | 0.082 |
| 1075.6 | Au | 0.1276 0.4471 0.2601 | 0.001 | 0.011 | 0.004 | 0.006 | 0.002 | 0.003 | 0.005 |
| 1091.5 | Au | 0.7102 0.8035 -0.9622 | 0.026 | 0.034 | 0.048 | -0.040 | -0.036 | 0.030 | 0.036 |
| 1113.8 | Au | -0.3098 -0.0743 0.3372 | 0.005 | 0.000 | 0.006 | -0.001 | -0.005 | 0.001 | 0.004 |
| 1130.0 | Au | -0.2955 -0.1298 -0.3055 | 0.004 | 0.001 | 0.005 | 0.002 | 0.004 | 0.002 | 0.003 |
| 1160.1 | Au | -0.0103 -0.6031 -0.3410 | 0.000 | 0.017 | 0.005 | 0.009 | 0.000 | 0.000 | 0.007 |
| 1196.0 | Au | -0.0075 0.2167 1.2081 | 0.000 | 0.002 | 0.063 | 0.011 | 0.000 | 0.000 | 0.022 |

With ε∞, the static permittivity is:

```
 5.381  -0.205   0.004
-0.205   6.180  -0.022
 0.004  -0.022   5.521
```

Its principal values are 5.33, 5.52 and 6.23, with a mean of 5.69, of which the lattice gives 51%. It is the value at fixed cell shape, harmonic and at 0 K.

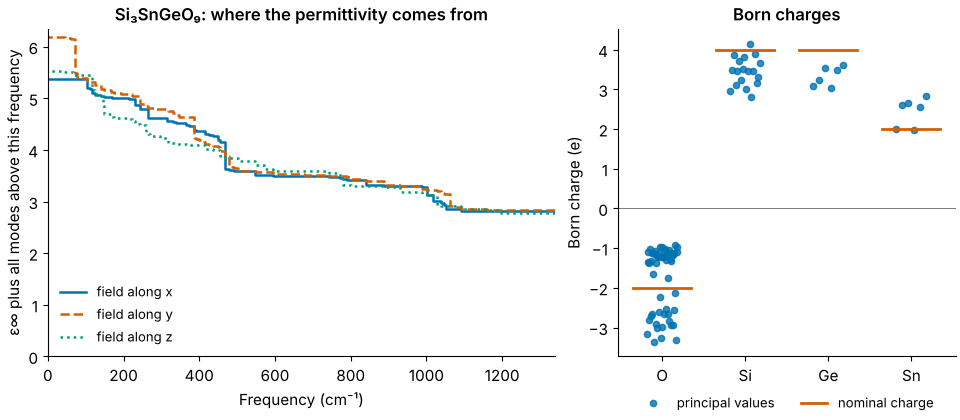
Left: the diagonal entries of the permittivity of ordering F1-1 (P-1), as ε∞ plus what each real polar mode adds, summed from the highest mode down, so that they reach the static values at zero frequency. Right: the three principal values of the Born charge of each site, by element.

#### Longitudinal modes

A long longitudinal wave of polarisation carries its own field, which stiffens it. For a wave along the unit vector q, the dynamical matrix gains 4π(e²/4πε₀) (q·p)(q·p)′/(V q·ε∞·q) between any two polar modes. The table has the polar modes' frequencies in cm⁻¹, in order, without that field and for waves along each axis. A row needn't be one mode throughout, since the field mixes them.

| No field | q along x | q along y | q along z |
| --- | --- | --- | --- |
| 36.7 | 36.7 | 36.7 | 36.7 |
| 44.5 | 44.5 | 44.5 | 44.5 |
| 61.6 | 61.6 | 61.6 | 61.7 |
| 66.8 | 66.8 | 66.9 | 67.1 |
| 72.9 | 73.0 | 75.6 | 73.0 |
| 76.6 | 76.6 | 78.5 | 76.6 |
| 84.9 | 84.9 | 85.1 | 84.9 |
| 104.0 | 105.5 | 104.6 | 104.0 |
| 110.4 | 110.5 | 110.6 | 110.4 |
| 116.7 | 117.6 | 116.7 | 119.1 |
| 125.4 | 126.0 | 125.9 | 126.3 |
| 139.3 | 139.4 | 140.5 | 139.7 |
| 144.8 | 144.8 | 144.8 | 146.1 |
| 147.9 | 148.3 | 148.2 | 152.3 |
| 167.3 | 167.4 | 167.9 | 168.2 |
| 170.2 | 170.3 | 170.3 | 170.2 |
| 175.0 | 175.1 | 175.2 | 175.5 |
| 192.3 | 192.3 | 192.7 | 192.3 |
| 214.2 | 214.3 | 214.2 | 214.8 |
| 221.4 | 221.4 | 221.9 | 222.1 |
| 231.3 | 233.6 | 231.5 | 232.6 |
| 239.4 | 239.5 | 239.5 | 239.6 |
| 244.3 | 245.8 | 247.4 | 244.6 |
| 259.6 | 259.8 | 260.4 | 262.3 |
| 263.4 | 268.0 | 264.7 | 265.4 |
| 270.4 | 270.4 | 270.5 | 271.8 |
| 279.7 | 279.7 | 280.2 | 279.9 |
| 295.6 | 295.9 | 295.6 | 296.9 |
| 307.0 | 307.0 | 307.2 | 307.3 |
| 315.7 | 316.7 | 315.7 | 315.8 |
| 316.8 | 317.5 | 317.7 | 320.5 |
| 330.0 | 330.8 | 330.6 | 330.1 |
| 339.1 | 339.7 | 340.2 | 339.4 |
| 345.5 | 345.7 | 346.9 | 345.5 |
| 364.8 | 365.5 | 364.8 | 364.8 |
| 373.4 | 373.9 | 373.4 | 374.5 |
| 386.0 | 388.0 | 391.3 | 386.0 |
| 391.6 | 392.7 | 396.8 | 391.7 |
| 399.3 | 399.4 | 401.8 | 399.4 |
| 412.1 | 412.1 | 413.1 | 412.1 |
| 414.6 | 416.7 | 418.1 | 417.4 |
| 426.8 | 427.1 | 427.8 | 427.2 |
| 437.5 | 438.0 | 438.2 | 438.4 |
| 448.7 | 450.4 | 449.6 | 448.8 |
| 455.1 | 455.8 | 457.7 | 459.4 |
| 466.8 | 467.3 | 467.4 | 468.5 |
| 468.6 | 479.0 | 471.0 | 470.6 |
| 479.3 | 489.2 | 489.0 | 479.4 |
| 491.2 | 502.2 | 497.0 | 491.8 |
| 502.2 | 508.7 | 517.0 | 505.5 |
| 547.1 | 550.1 | 548.7 | 548.3 |
| 550.1 | 557.3 | 550.5 | 553.0 |
| 571.1 | 571.8 | 571.9 | 578.7 |
| 594.8 | 595.4 | 598.2 | 598.5 |
| 603.8 | 604.9 | 605.6 | 603.8 |
| 663.7 | 664.0 | 664.1 | 664.5 |
| 676.0 | 676.0 | 676.6 | 676.0 |
| 743.9 | 744.9 | 746.4 | 746.0 |
| 771.4 | 773.0 | 772.0 | 774.4 |
| 780.4 | 782.7 | 780.4 | 790.4 |
| 790.7 | 792.1 | 791.8 | 797.0 |
| 800.3 | 800.6 | 804.3 | 805.8 |
| 807.0 | 807.1 | 807.2 | 807.3 |
| 825.7 | 825.8 | 827.4 | 826.9 |
| 839.8 | 851.5 | 841.0 | 840.6 |
| 888.9 | 890.6 | 899.3 | 889.8 |
| 930.7 | 931.6 | 931.9 | 941.9 |
| 989.5 | 990.3 | 995.0 | 992.3 |
| 1000.7 | 1007.8 | 1002.3 | 1002.4 |
| 1016.7 | 1026.4 | 1017.0 | 1016.9 |
| 1027.2 | 1029.1 | 1028.6 | 1036.6 |
| 1038.6 | 1041.8 | 1041.3 | 1046.1 |
| 1046.1 | 1048.2 | 1046.3 | 1050.0 |
| 1051.8 | 1061.6 | 1051.9 | 1061.2 |
| 1061.7 | 1075.3 | 1074.9 | 1066.6 |
| 1075.6 | 1083.5 | 1087.2 | 1076.9 |
| 1091.5 | 1110.9 | 1113.7 | 1108.2 |
| 1113.8 | 1125.3 | 1129.1 | 1119.7 |
| 1130.0 | 1143.6 | 1137.9 | 1133.2 |
| 1160.1 | 1160.1 | 1175.4 | 1161.8 |
| 1196.0 | 1196.0 | 1197.8 | 1223.7 |

The Lyddane–Sachs–Teller relation checks the bookkeeping: the product of the squared frequencies with the field, over that without it, has to equal ε(0)/ε∞ along q. Along x the product is 1.913, and 5.381/2.813 = 1.913. Along y the product is 2.173, and 6.180/2.844 = 2.173. Along z the product is 1.985, and 5.521/2.781 = 1.985.

Over all directions the highest polar vibration reaches 1224 cm⁻¹, against 1196 without the field.

#### Error bars

The mean of ε∞ is 2.81 ± 0.01. Worked out again, it changes by 0.007 with ε∞ raised by the program's estimate of its error.

The mean static permittivity is 5.69 ± 0.02. Worked out again, it changes by 0.018 with every frequency raised by 0.20%, as the tests moved the first frozen mode, with its noise added in quadrature; by 0.003 with the Born charges raised by the program's estimate of their error; by 0.007 with ε∞ raised by the program's estimate of its error. In quadrature those give 0.020.

The error bars are numerical, and rounded up. They leave out the functional's own error, which is usually the larger, and all effects of temperature.

### Ordering F1-127 (P1)

#### The electrons' response

A steady field polarises the electrons while the nuclei stay where they are. Density-functional perturbation theory gives that response, local fields included, here in r²SCAN in our DFT code, starting from a mesh of 4×3×1 k-points. The cell is the one that was relaxed for the vibrations, in r²SCAN+rVV10, and the axes are its Cartesian ones. The gap in this run is 3.57 eV.

It printed the following, with the sites numbered from 0 in the order O1, O2, O3, O4, O5, O6, O7, O8, O9, O10, O11, O12, O13, O14, O15, O16, O17, O18, O19, O20, O21, O22, O23, O24, O25, O26, O27, O28, O29, O30, O31, O32, O33, O34, O35, O36, Si1, Si2, Si3, Si4, Si5, Si6, Si7, Si8, Si9, Si10, Si11, Si12, Ge1, Ge2, Ge3, Ge4, Sn1, Sn2, Sn3, Sn4.

```
  ε∞ (high-frequency dielectric tensor):
        2.808306     0.041297    -0.017723
        0.041297     2.851284    -0.013385
       -0.017723    -0.013385     2.774506
  Born effective charges Z* (e; rows j = field, columns β = displacement):
    site 0:
        -2.41617    0.59608   -0.74215
         0.65739   -1.39748    0.32148
        -0.54635    0.23413   -1.57250
    site 1:
        -2.09893   -0.54862    0.58492
        -0.60775   -1.32163    0.26594
         0.52305    0.24166   -1.61802
    site 2:
        -1.14768    0.19742    0.20714
         0.14970   -2.01387   -0.72415
         0.09289   -0.56185   -1.83118
    site 3:
        -2.18292    0.35547   -0.38604
         0.52126   -1.89568    0.08494
        -0.51018   -0.11717   -1.33094
    site 4:
        -1.14330    0.00878    0.19693
        -0.00483   -1.20036   -0.19149
         0.19108   -0.49388   -2.90756
    site 5:
        -1.22222   -0.03502    0.22423
        -0.00708   -1.19821   -0.21081
         0.36453   -0.38533   -3.07896
    site 6:
        -2.45885    0.74013   -0.50340
         0.64717   -1.44318    0.26279
        -0.61876    0.31345   -1.58199
    site 7:
        -2.10800   -0.71897    0.35058
        -0.56833   -1.45917    0.15114
         0.57876    0.29352   -1.46141
    site 8:
        -1.24957    0.27030    0.13066
         0.31987   -2.11946   -0.57330
         0.18154   -0.63204   -1.72986
    site 9:
        -2.10832    0.46301   -0.37996
         0.53105   -2.00560    0.02605
        -0.50558   -0.12806   -1.39179
    site 10:
        -2.40266   -0.63389    0.45028
        -0.70323   -1.70553    0.32048
         0.33581    0.21878   -1.35785
    site 11:
        -2.33077   -0.65570    0.54069
        -0.62574   -1.70338    0.44128
         0.31498    0.23536   -1.35833
    site 12:
        -1.16272   -0.07384    0.00411
         0.09331   -2.91560    0.00729
        -0.04405   -0.33608   -1.13640
    site 13:
        -1.21044   -0.10207    0.06613
        -0.10037   -2.96156   -0.06785
        -0.01772   -0.28668   -1.20856
    site 14:
        -1.70794    0.51518   -0.46508
         0.64956   -1.78603   -0.29336
        -0.58923   -0.13030   -2.32614
    site 15:
        -1.61827    0.48301   -0.41907
         0.66097   -1.79458   -0.36093
        -0.47359   -0.12551   -2.12893
    site 16:
        -1.86713   -0.55324    0.68678
        -0.87555   -1.79346    0.80766
         0.67593    0.62358   -1.54952
    site 17:
        -1.82847   -0.59622    0.73327
        -0.84596   -1.87189    0.85740
         0.63699    0.67354   -1.71063
    site 18:
        -2.46537    0.68052   -0.63308
         0.66668   -1.43022    0.31195
        -0.62791    0.31193   -1.66991
    site 19:
        -2.08610   -0.54353    0.58937
        -0.60310   -1.31371    0.25712
         0.53339    0.24000   -1.64875
    site 20:
        -1.14022    0.19828    0.20822
         0.13736   -2.01411   -0.72654
         0.09318   -0.57792   -1.81508
    site 21:
        -2.13510    0.49395   -0.37038
         0.55714   -1.90187    0.10158
        -0.50978   -0.05577   -1.39056
    site 22:
        -1.11423    0.01019    0.17928
        -0.03425   -1.12776   -0.15667
         0.17303   -0.46526   -3.06880
    site 23:
        -1.15721   -0.00724    0.18602
         0.00304   -1.16734   -0.19685
         0.30349   -0.35616   -3.18318
    site 24:
        -2.46878    0.72877   -0.50190
         0.64099   -1.43642    0.26780
        -0.62463    0.31890   -1.60114
    site 25:
        -2.13291   -0.64477    0.47900
        -0.60881   -1.39897    0.20850
         0.59136    0.29651   -1.64151
    site 26:
        -1.18549    0.21827    0.18385
         0.21670   -2.10274   -0.64417
         0.16767   -0.63186   -1.86344
    site 27:
        -2.10308    0.47159   -0.37232
         0.53600   -2.00161    0.04252
        -0.49493   -0.11823   -1.37579
    site 28:
        -2.41518   -0.62922    0.42908
        -0.70768   -1.70928    0.34155
         0.32581    0.23226   -1.34724
    site 29:
        -2.37022   -0.62620    0.40007
        -0.66869   -1.68565    0.34915
         0.35350    0.26781   -1.45946
    site 30:
        -1.14481   -0.06394    0.01181
        -0.07766   -2.98101   -0.11200
        -0.03819   -0.37625   -1.25029
    site 31:
        -1.22175   -0.09795    0.07735
        -0.07617   -2.96252   -0.08717
         0.00080   -0.30196   -1.21669
    site 32:
        -1.75421    0.50289   -0.47878
         0.64549   -1.79259   -0.30148
        -0.61367   -0.11829   -2.32635
    site 33:
        -1.67968    0.46755   -0.44976
         0.62637   -1.80762   -0.39668
        -0.53689   -0.19333   -2.29753
    site 34:
        -1.94538   -0.54549    0.75246
        -0.81848   -1.76799    0.84639
         0.69521    0.68577   -1.74640
    site 35:
        -1.86174   -0.58385    0.74059
        -0.83873   -1.83574    0.84153
         0.64514    0.66679   -1.69594
    site 36:
         3.26729   -0.01595   -0.46572
         0.16765    3.75220   -0.11051
        -0.16988   -0.17365    3.19931
    site 37:
         3.52430   -0.15541   -0.23957
         0.45909    3.19419   -0.09255
         0.30488   -0.05853    3.37050
    site 38:
         3.19525    0.37611   -0.43403
        -0.32435    3.45164   -0.46327
         0.25394    0.68485    3.36043
    site 39:
         3.28820    0.22050   -0.28768
        -0.10435    3.57423   -0.22612
         0.12862    0.49623    3.58942
    site 40:
         3.53371    0.23263    0.47603
        -0.34360    3.10320   -0.07366
        -0.49876   -0.03475    3.64653
    site 41:
         3.28590   -0.03833   -0.46614
         0.17315    3.72529   -0.10906
        -0.16103   -0.16061    3.16909
    site 42:
         3.35028    0.00566   -0.38946
         0.10073    3.68847   -0.24555
        -0.24725   -0.26398    3.23897
    site 43:
         3.44795   -0.00679    0.04107
         0.39631    3.25052    0.02101
         0.22280   -0.00269    3.54611
    site 44:
         3.54172   -0.15052   -0.24813
         0.45715    3.17591   -0.09473
         0.30223   -0.05058    3.38117
    site 45:
         3.21196    0.17379   -0.26628
        -0.05944    3.50378   -0.26381
         0.23217    0.64642    3.70511
    site 46:
         3.27638    0.22934   -0.23723
        -0.13360    3.59746   -0.21237
         0.11372    0.49393    3.61000
    site 47:
         3.46463    0.02779    0.21680
        -0.22592    3.09353   -0.01383
        -0.32308   -0.11554    4.00688
    site 48:
         3.37200   -0.09414   -0.37310
         0.08657    3.72258   -0.22268
        -0.21185   -0.15591    3.01281
    site 49:
         3.40350   -0.03392    0.02561
         0.38729    3.28564    0.01350
         0.16357   -0.02505    3.27579
    site 50:
         3.45345    0.00892    0.21108
        -0.21964    3.02594   -0.01391
        -0.25965   -0.14710    3.82349
    site 51:
         3.42492    0.02157    0.18758
        -0.19740    2.99816   -0.02364
        -0.27801   -0.12875    3.90027
    site 52:
         2.64297   -0.13481   -0.06911
        -0.03173    2.68722    0.05276
        -0.07545   -0.14853    2.00345
    site 53:
         2.65880   -0.17410   -0.14891
        -0.06294    2.74491    0.02291
        -0.16405   -0.09694    2.03781
    site 54:
         2.64340   -0.10783   -0.11968
        -0.03181    2.67465   -0.01419
        -0.14067   -0.09891    2.01236
    site 55:
         2.65920   -0.12614   -0.12403
         0.01923    2.77427   -0.00140
        -0.21892   -0.12195    1.98916
  Z* charge neutrality: 2.063e-2 e pre-enforcement
  solved inside a basis spanned on kpoints, on 8×4×2 k-points, taken by the longest dipole's decay: ε∞ is read to err by 2.1e-2, Z* by 9.4e-2 e
```

From the change between its meshes, our DFT code puts the error of ε∞ at 0.021 and that of the charges at 0.094 e.

The principal values of the electronic permittivity ε∞ are 2.767, 2.787 and 2.880, with a mean of 2.811. Their square roots, 1.663, 1.669 and 1.697, are the refractive indices well below the gap and above the vibrations.

#### Born charges

A Born charge Z*(αβ) is the dipole along α that appears for each Å that the atom moves along β, which is also the force along β in a field along α. The charges have to sum to zero over the cell. Our DFT code's raw ones missed that by 0.021 e, which it took off itself. The printed tensors come to the following in e, for one atom of each site:

| Site | Atoms | Mean | Principal values of the symmetric part |
| --- | --- | --- | --- |
| O1 | 1 | -1.795 | -3.05 -1.24 -1.10 |
| O2 | 1 | -1.680 | -2.74 -1.29 -1.01 |
| O3 | 1 | -1.664 | -2.61 -1.27 -1.11 |
| O4 | 1 | -1.803 | -2.60 -1.72 -1.09 |
| O5 | 1 | -1.750 | -2.99 -1.16 -1.09 |
| O6 | 1 | -1.833 | -3.17 -1.23 -1.10 |
| O7 | 1 | -1.828 | -3.08 -1.32 -1.09 |
| O8 | 1 | -1.676 | -2.71 -1.26 -1.05 |
| O9 | 1 | -1.700 | -2.64 -1.31 -1.16 |
| O10 | 1 | -1.835 | -2.63 -1.78 -1.09 |
| O11 | 1 | -1.822 | -2.95 -1.31 -1.21 |
| O12 | 1 | -1.797 | -2.92 -1.32 -1.15 |
| O13 | 1 | -1.738 | -2.93 -1.17 -1.11 |
| O14 | 1 | -1.794 | -2.98 -1.23 -1.16 |
| O15 | 1 | -1.940 | -2.65 -2.22 -0.95 |
| O16 | 1 | -1.847 | -2.41 -2.21 -0.92 |
| O17 | 1 | -1.737 | -3.15 -1.12 -0.93 |
| O18 | 1 | -1.804 | -3.25 -1.14 -1.02 |
| O19 | 1 | -1.855 | -3.14 -1.33 -1.10 |
| O20 | 1 | -1.683 | -2.74 -1.31 -1.00 |
| O21 | 1 | -1.656 | -2.61 -1.25 -1.11 |
| O22 | 1 | -1.809 | -2.66 -1.65 -1.12 |
| O23 | 1 | -1.770 | -3.13 -1.13 -1.05 |
| O24 | 1 | -1.836 | -3.25 -1.16 -1.10 |
| O25 | 1 | -1.835 | -3.08 -1.33 -1.09 |
| O26 | 1 | -1.724 | -2.79 -1.35 -1.03 |
| O27 | 1 | -1.717 | -2.68 -1.33 -1.13 |
| O28 | 1 | -1.827 | -2.63 -1.75 -1.09 |
| O29 | 1 | -1.824 | -2.96 -1.33 -1.19 |
| O30 | 1 | -1.838 | -2.92 -1.36 -1.23 |
| O31 | 1 | -1.792 | -3.02 -1.22 -1.14 |
| O32 | 1 | -1.800 | -2.99 -1.26 -1.16 |
| O33 | 1 | -1.958 | -2.68 -2.22 -0.98 |
| O34 | 1 | -1.928 | -2.57 -2.26 -0.95 |
| O35 | 1 | -1.820 | -3.27 -1.20 -0.99 |
| O36 | 1 | -1.798 | -3.24 -1.15 -1.00 |
| Si1 | 1 | 3.406 | 2.91 3.47 3.84 |
| Si2 | 1 | 3.363 | 3.11 3.40 3.58 |
| Si3 | 1 | 3.336 | 3.14 3.34 3.53 |
| Si4 | 1 | 3.484 | 3.24 3.49 3.72 |
| Si5 | 1 | 3.428 | 3.09 3.54 3.65 |
| Si6 | 1 | 3.393 | 2.90 3.47 3.80 |
| Si7 | 1 | 3.426 | 2.93 3.47 3.88 |
| Si8 | 1 | 3.415 | 3.12 3.45 3.68 |
| Si9 | 1 | 3.366 | 3.10 3.40 3.60 |
| Si10 | 1 | 3.474 | 3.19 3.41 3.82 |
| Si11 | 1 | 3.495 | 3.25 3.49 3.74 |
| Si12 | 1 | 3.522 | 3.06 3.49 4.02 |
| Ge1 | 1 | 3.369 | 2.82 3.51 3.78 |
| Ge2 | 1 | 3.322 | 3.13 3.28 3.55 |
| Ge3 | 1 | 3.434 | 2.99 3.48 3.83 |
| Ge4 | 1 | 3.441 | 2.97 3.44 3.91 |
| Sn1 | 1 | 2.445 | 1.99 2.59 2.75 |
| Sn2 | 1 | 2.481 | 2.00 2.61 2.83 |
| Sn3 | 1 | 2.443 | 1.98 2.62 2.73 |
| Sn4 | 1 | 2.474 | 1.94 2.69 2.80 |

The mean Born charges are -1.79 on O (nominally -2), +3.43 on Si (nominally +4), +3.39 on Ge (nominally +4) and +2.46 on Sn (nominally +2). A Born charge differs from the ion's own charge because electrons shift along the bonds as their lengths change. The nominal charges are only those assumed for the formula, and needn't be the ions' own.

#### The lattice's part

In a slow field the ions move too, along the modes that were calculated for the vibrations at Γ. A mode with the mass-weighted eigenvector e has the dipole p(α) = Σ Z*(αβ) e(β)/√m, summed over the atoms, and adds 4π(e²/4πε₀) p(α) p(β)/(V ω²) to the permittivity, where e²/4πε₀ = 14.400 eV Å.

For the mode that adds most, at 71 cm⁻¹ (A), |p|² is 0.03275 e²/amu, ω² is 0.01877 eV/Å²/amu and V is 793.37 Å³. So it adds 4π × 14.400 × 0.03275/(793.37 × 0.01877) = 0.398 to the trace, or 0.133 to the mean. All the real modes that carry a dipole follow.

| cm⁻¹ | Symmetry | Dipole p (e/√amu) | Δε xx | yy | zz | yz | xz | xy | Mean |
| --- | --- | --- | --- | --- | --- | --- | --- | --- | --- |
| 31.2 | A | -0.0037 0.0002 -0.0001 | 0.001 | 0.000 | 0.000 | 0.000 | 0.000 | 0.000 | 0.000 |
| 38.0 | A | -0.0055 -0.0041 -0.0006 | 0.001 | 0.001 | 0.000 | 0.000 | 0.000 | 0.001 | 0.001 |
| 42.4 | A | -0.0038 -0.0140 -0.0017 | 0.000 | 0.007 | 0.000 | 0.001 | 0.000 | 0.002 | 0.002 |
| 44.5 | A | -0.0030 0.0066 0.0059 | 0.000 | 0.001 | 0.001 | 0.001 | -0.001 | -0.001 | 0.001 |
| 47.4 | A | 0.0044 0.0082 -0.0001 | 0.001 | 0.002 | 0.000 | 0.000 | 0.000 | 0.001 | 0.001 |
| 52.6 | A | -0.0017 0.0192 0.0015 | 0.000 | 0.008 | 0.000 | 0.001 | 0.000 | -0.001 | 0.003 |
| 55.4 | A | 0.0116 -0.0089 -0.0072 | 0.003 | 0.002 | 0.001 | 0.001 | -0.002 | -0.002 | 0.002 |
| 59.8 | A | 0.0106 0.0153 -0.0181 | 0.002 | 0.004 | 0.006 | -0.005 | -0.003 | 0.003 | 0.004 |
| 65.1 | A | 0.0124 0.0961 -0.0422 | 0.002 | 0.135 | 0.026 | -0.059 | -0.008 | 0.017 | 0.054 |
| 68.7 | A | -0.0113 -0.0380 -0.0275 | 0.002 | 0.019 | 0.010 | 0.014 | 0.004 | 0.006 | 0.010 |
| 71.4 | A | -0.0111 0.1791 0.0233 | 0.002 | 0.390 | 0.007 | 0.051 | -0.003 | -0.024 | 0.133 |
| 74.6 | A | -0.0087 0.1417 0.0102 | 0.001 | 0.224 | 0.001 | 0.016 | -0.001 | -0.014 | 0.075 |
| 76.3 | A | -0.0128 0.1002 -0.0085 | 0.002 | 0.107 | 0.001 | -0.009 | 0.001 | -0.014 | 0.036 |
| 84.4 | A | 0.0067 -0.0057 -0.0196 | 0.000 | 0.000 | 0.003 | 0.001 | -0.001 | 0.000 | 0.001 |
| 88.9 | A | -0.0085 -0.0053 0.0050 | 0.001 | 0.000 | 0.000 | 0.000 | 0.000 | 0.000 | 0.000 |
| 91.3 | A | -0.0419 0.0273 0.0072 | 0.013 | 0.006 | 0.000 | 0.001 | -0.002 | -0.008 | 0.006 |
| 93.5 | A | 0.0226 -0.0050 -0.0021 | 0.004 | 0.000 | 0.000 | 0.000 | 0.000 | -0.001 | 0.001 |
| 101.7 | A | 0.1357 -0.1037 -0.0506 | 0.110 | 0.064 | 0.015 | 0.031 | -0.041 | -0.084 | 0.063 |
| 107.5 | A | -0.0786 0.0294 -0.0160 | 0.033 | 0.005 | 0.001 | -0.003 | 0.007 | -0.012 | 0.013 |
| 111.0 | A | -0.0847 0.0802 0.0289 | 0.036 | 0.032 | 0.004 | 0.012 | -0.012 | -0.034 | 0.024 |
| 117.3 | A | -0.1155 -0.0325 -0.1221 | 0.060 | 0.005 | 0.067 | 0.018 | 0.064 | 0.017 | 0.044 |
| 121.8 | A | 0.0619 0.0560 0.2035 | 0.016 | 0.013 | 0.173 | 0.048 | 0.053 | 0.015 | 0.067 |
| 123.2 | A | 0.0472 0.0203 0.0514 | 0.009 | 0.002 | 0.011 | 0.004 | 0.010 | 0.004 | 0.007 |
| 124.5 | A | 0.0848 0.0492 0.1396 | 0.029 | 0.010 | 0.078 | 0.028 | 0.047 | 0.017 | 0.039 |
| 133.4 | A | -0.0659 0.0637 -0.1363 | 0.015 | 0.014 | 0.065 | -0.030 | 0.031 | -0.015 | 0.031 |
| 136.8 | A | -0.0373 0.0574 -0.0235 | 0.005 | 0.011 | 0.002 | -0.004 | 0.003 | -0.007 | 0.006 |
| 141.3 | A | 0.0072 -0.0884 0.0887 | 0.000 | 0.024 | 0.024 | -0.024 | 0.002 | -0.002 | 0.016 |
| 145.4 | A | 0.1007 -0.1335 0.2457 | 0.030 | 0.052 | 0.177 | -0.096 | 0.073 | -0.039 | 0.086 |
| 148.5 | A | 0.0380 -0.0429 0.0864 | 0.004 | 0.005 | 0.021 | -0.010 | 0.009 | -0.005 | 0.010 |
| 151.7 | A | 0.0101 -0.0824 0.0673 | 0.000 | 0.018 | 0.012 | -0.015 | 0.002 | -0.002 | 0.010 |
| 158.2 | A | -0.0113 -0.0039 -0.0302 | 0.000 | 0.000 | 0.002 | 0.000 | 0.001 | 0.000 | 0.001 |
| 160.9 | A | 0.0283 -0.0622 -0.0732 | 0.002 | 0.009 | 0.013 | 0.011 | -0.005 | -0.004 | 0.008 |
| 164.4 | A | 0.0058 -0.0397 -0.0569 | 0.000 | 0.004 | 0.007 | 0.005 | -0.001 | -0.001 | 0.004 |
| 167.8 | A | -0.0366 0.0243 0.0941 | 0.003 | 0.001 | 0.020 | 0.005 | -0.008 | -0.002 | 0.008 |
| 168.3 | A | 0.0451 -0.0746 -0.1267 | 0.004 | 0.012 | 0.035 | 0.021 | -0.012 | -0.007 | 0.017 |
| 170.9 | A | -0.0070 0.0504 0.0941 | 0.000 | 0.005 | 0.019 | 0.010 | -0.001 | -0.001 | 0.008 |
| 173.8 | A | 0.0178 -0.0296 -0.0751 | 0.001 | 0.002 | 0.012 | 0.005 | -0.003 | -0.001 | 0.005 |
| 182.6 | A | 0.0171 0.1211 0.0462 | 0.001 | 0.027 | 0.004 | 0.010 | 0.001 | 0.004 | 0.011 |
| 192.5 | A | -0.0619 -0.0197 -0.0827 | 0.006 | 0.001 | 0.011 | 0.003 | 0.009 | 0.002 | 0.006 |
| 199.4 | A | 0.1022 -0.0395 0.0765 | 0.016 | 0.002 | 0.009 | -0.005 | 0.012 | -0.006 | 0.009 |
| 206.9 | A | 0.0223 0.0150 0.0445 | 0.001 | 0.000 | 0.003 | 0.001 | 0.001 | 0.000 | 0.001 |
| 216.9 | A | 0.0564 0.0392 -0.0621 | 0.004 | 0.002 | 0.005 | -0.003 | -0.005 | 0.003 | 0.004 |
| 225.3 | A | 0.0604 0.0770 -0.3433 | 0.004 | 0.007 | 0.144 | -0.032 | -0.025 | 0.006 | 0.052 |
| 227.3 | A | -0.0357 -0.1539 -0.0427 | 0.002 | 0.028 | 0.002 | 0.008 | 0.002 | 0.007 | 0.011 |
| 230.8 | A | -0.0323 -0.1646 0.1449 | 0.001 | 0.032 | 0.024 | -0.028 | -0.005 | 0.006 | 0.019 |
| 233.8 | A | -0.0436 -0.0612 0.0727 | 0.002 | 0.004 | 0.006 | -0.005 | -0.004 | 0.003 | 0.004 |
| 238.2 | A | -0.0320 0.2473 0.2207 | 0.001 | 0.067 | 0.053 | 0.060 | -0.008 | -0.009 | 0.040 |
| 242.9 | A | -0.2499 0.0292 0.1165 | 0.066 | 0.001 | 0.014 | 0.004 | -0.031 | -0.008 | 0.027 |
| 249.3 | A | 0.0294 -0.1463 -0.2126 | 0.001 | 0.021 | 0.045 | 0.031 | -0.006 | -0.004 | 0.022 |
| 255.7 | A | 0.0652 0.1127 -0.0526 | 0.004 | 0.012 | 0.003 | -0.006 | -0.003 | 0.007 | 0.006 |
| 260.0 | A | 0.2923 0.1159 -0.1946 | 0.078 | 0.012 | 0.035 | -0.021 | -0.052 | 0.031 | 0.042 |
| 263.6 | A | 0.0490 0.3225 0.2131 | 0.002 | 0.093 | 0.041 | 0.061 | 0.009 | 0.014 | 0.045 |
| 266.0 | A | 0.1502 -0.0748 -0.0517 | 0.020 | 0.005 | 0.002 | 0.003 | -0.007 | -0.010 | 0.009 |
| 270.4 | A | -0.0669 -0.1897 -0.0453 | 0.004 | 0.031 | 0.002 | 0.007 | 0.003 | 0.011 | 0.012 |
| 281.6 | A | -0.1142 0.3181 0.2183 | 0.010 | 0.079 | 0.037 | 0.054 | -0.019 | -0.028 | 0.042 |
| 284.6 | A | -0.2576 0.0491 0.2644 | 0.051 | 0.002 | 0.054 | 0.010 | -0.052 | -0.010 | 0.035 |
| 291.8 | A | 0.1268 -0.0051 0.0439 | 0.012 | 0.000 | 0.001 | 0.000 | 0.004 | 0.000 | 0.004 |
| 293.8 | A | 0.1309 -0.0935 0.0071 | 0.012 | 0.006 | 0.000 | 0.000 | 0.001 | -0.009 | 0.006 |
| 297.4 | A | -0.1860 0.0086 -0.1404 | 0.024 | 0.000 | 0.014 | -0.001 | 0.018 | -0.001 | 0.013 |
| 308.7 | A | 0.0497 -0.0649 -0.1616 | 0.002 | 0.003 | 0.017 | 0.007 | -0.005 | -0.002 | 0.007 |
| 310.6 | A | 0.2789 -0.0502 0.0987 | 0.050 | 0.002 | 0.006 | -0.003 | 0.018 | -0.009 | 0.019 |
| 314.1 | A | -0.2400 -0.0225 -0.0222 | 0.036 | 0.000 | 0.000 | 0.000 | 0.003 | 0.003 | 0.012 |
| 319.9 | A | -0.3087 -0.2549 -0.0965 | 0.058 | 0.039 | 0.006 | 0.015 | 0.018 | 0.048 | 0.034 |
| 326.5 | A | 0.2218 -0.0240 -0.1712 | 0.029 | 0.000 | 0.017 | 0.002 | -0.022 | -0.003 | 0.015 |
| 330.9 | A | -0.0864 0.0223 0.0116 | 0.004 | 0.000 | 0.000 | 0.000 | -0.001 | -0.001 | 0.002 |
| 334.5 | A | -0.1182 0.0845 -0.0947 | 0.008 | 0.004 | 0.005 | -0.004 | 0.006 | -0.006 | 0.006 |
| 336.0 | A | 0.0026 0.2715 -0.1390 | 0.000 | 0.040 | 0.011 | -0.021 | 0.000 | 0.000 | 0.017 |
| 342.9 | A | -0.2338 0.0954 0.0797 | 0.029 | 0.005 | 0.003 | 0.004 | -0.010 | -0.012 | 0.012 |
| 346.9 | A | 0.0429 0.3076 -0.1673 | 0.001 | 0.049 | 0.014 | -0.027 | -0.004 | 0.007 | 0.021 |
| 355.4 | A | -0.1408 0.1799 0.0777 | 0.010 | 0.016 | 0.003 | 0.007 | -0.005 | -0.012 | 0.010 |
| 360.1 | A | 0.1886 0.0337 -0.1253 | 0.017 | 0.001 | 0.008 | -0.002 | -0.011 | 0.003 | 0.008 |
| 365.6 | A | 0.1416 0.0905 -0.0296 | 0.009 | 0.004 | 0.000 | -0.001 | -0.002 | 0.006 | 0.005 |
| 367.9 | A | 0.1871 0.3246 -0.0300 | 0.016 | 0.048 | 0.000 | -0.004 | -0.003 | 0.028 | 0.022 |
| 369.3 | A | 0.0493 0.2995 0.1195 | 0.001 | 0.041 | 0.006 | 0.016 | 0.003 | 0.007 | 0.016 |
| 372.0 | A | 0.0077 -0.0520 -0.0437 | 0.000 | 0.001 | 0.001 | 0.001 | 0.000 | 0.000 | 0.001 |
| 378.7 | A | -0.1931 -0.0462 0.1216 | 0.016 | 0.001 | 0.006 | -0.002 | -0.010 | 0.004 | 0.008 |
| 380.8 | A | 0.2213 0.1510 -0.1239 | 0.021 | 0.010 | 0.007 | -0.008 | -0.012 | 0.014 | 0.012 |
| 384.3 | A | -0.0642 0.0697 0.0081 | 0.002 | 0.002 | 0.000 | 0.000 | 0.000 | -0.002 | 0.001 |
| 390.9 | A | -0.0018 -0.1707 -0.0304 | 0.000 | 0.012 | 0.000 | 0.002 | 0.000 | 0.000 | 0.004 |
| 395.3 | A | -0.2183 0.2585 -0.0607 | 0.019 | 0.027 | 0.001 | -0.006 | 0.005 | -0.022 | 0.016 |
| 404.2 | A | 0.0721 0.2485 -0.0551 | 0.002 | 0.023 | 0.001 | -0.005 | -0.002 | 0.007 | 0.009 |
| 407.3 | A | 0.2403 -0.0934 0.0426 | 0.022 | 0.003 | 0.001 | -0.001 | 0.004 | -0.008 | 0.009 |
| 411.6 | A | 0.0479 0.1261 0.0319 | 0.001 | 0.006 | 0.000 | 0.001 | 0.001 | 0.002 | 0.002 |
| 416.4 | A | 0.3307 -0.4477 0.3068 | 0.039 | 0.072 | 0.034 | -0.049 | 0.036 | -0.053 | 0.048 |
| 418.0 | A | -0.2619 0.3144 -0.0869 | 0.024 | 0.035 | 0.003 | -0.010 | 0.008 | -0.029 | 0.021 |
| 422.7 | A | 0.0349 0.0374 0.0485 | 0.000 | 0.000 | 0.001 | 0.001 | 0.001 | 0.000 | 0.001 |
| 423.1 | A | 0.0734 -0.2858 -0.0455 | 0.002 | 0.028 | 0.001 | 0.005 | -0.001 | -0.007 | 0.010 |
| 426.9 | A | 0.4562 -0.1513 -0.3010 | 0.071 | 0.008 | 0.031 | 0.016 | -0.047 | -0.023 | 0.036 |
| 429.4 | A | 0.4302 0.4602 -0.5137 | 0.062 | 0.071 | 0.089 | -0.080 | -0.074 | 0.067 | 0.074 |
| 431.5 | A | 0.2132 0.3308 -0.3528 | 0.015 | 0.036 | 0.041 | -0.039 | -0.025 | 0.023 | 0.031 |
| 435.7 | A | -0.2572 0.1828 0.1465 | 0.022 | 0.011 | 0.007 | 0.009 | -0.012 | -0.015 | 0.013 |
| 438.0 | A | 0.2066 -0.4076 -0.0579 | 0.014 | 0.054 | 0.001 | 0.008 | -0.004 | -0.027 | 0.023 |
| 442.0 | A | 0.1144 -0.3818 0.1379 | 0.004 | 0.046 | 0.006 | -0.017 | 0.005 | -0.014 | 0.019 |
| 443.3 | A | 0.6070 -0.3802 -0.1915 | 0.116 | 0.046 | 0.012 | 0.023 | -0.037 | -0.073 | 0.058 |
| 454.6 | A | -0.3833 -0.2275 -0.3751 | 0.044 | 0.016 | 0.042 | 0.026 | 0.043 | 0.026 | 0.034 |
| 457.9 | A | -0.2699 -0.3154 0.1131 | 0.022 | 0.029 | 0.004 | -0.011 | -0.009 | 0.025 | 0.018 |
| 467.9 | A | 0.8958 -0.3331 0.0091 | 0.227 | 0.031 | 0.000 | -0.001 | 0.002 | -0.085 | 0.086 |
| 473.2 | A | 0.1622 0.7424 0.1881 | 0.007 | 0.153 | 0.010 | 0.039 | 0.008 | 0.033 | 0.057 |
| 475.1 | A | 0.0084 -0.6530 0.0430 | 0.000 | 0.117 | 0.001 | -0.008 | 0.000 | -0.002 | 0.039 |
| 482.6 | A | 0.2552 0.0244 -0.3373 | 0.017 | 0.000 | 0.030 | -0.002 | -0.023 | 0.002 | 0.016 |
| 495.9 | A | -0.0577 -0.0143 0.3855 | 0.001 | 0.000 | 0.037 | -0.001 | -0.006 | 0.000 | 0.013 |
| 497.4 | A | 0.1591 -0.0354 -0.0483 | 0.006 | 0.000 | 0.001 | 0.000 | -0.002 | -0.001 | 0.002 |
| 512.7 | A | -0.0205 -0.0629 0.2351 | 0.000 | 0.001 | 0.013 | -0.003 | -0.001 | 0.000 | 0.005 |
| 540.0 | A | -0.3764 0.3475 -0.2462 | 0.030 | 0.026 | 0.013 | -0.018 | 0.020 | -0.028 | 0.023 |
| 542.6 | A | 0.4567 -0.3030 0.1015 | 0.044 | 0.019 | 0.002 | -0.006 | 0.010 | -0.029 | 0.022 |
| 552.7 | A | 0.0488 -0.0420 0.3183 | 0.000 | 0.000 | 0.021 | -0.003 | 0.003 | 0.000 | 0.007 |
| 557.7 | A | -0.2798 -0.0227 0.1387 | 0.016 | 0.000 | 0.004 | -0.001 | -0.008 | 0.001 | 0.007 |
| 583.1 | A | -0.2439 -0.0480 0.0893 | 0.011 | 0.000 | 0.001 | -0.001 | -0.004 | 0.002 | 0.004 |
| 589.4 | A | -0.0814 0.0074 0.0176 | 0.001 | 0.000 | 0.000 | 0.000 | 0.000 | 0.000 | 0.000 |
| 626.8 | A | -0.1074 0.0858 -0.3006 | 0.002 | 0.001 | 0.014 | -0.004 | 0.005 | -0.001 | 0.006 |
| 647.7 | A | 0.0916 -0.0017 0.3823 | 0.001 | 0.000 | 0.022 | 0.000 | 0.005 | 0.000 | 0.008 |
| 649.3 | A | -0.1527 -0.1913 -0.1414 | 0.003 | 0.005 | 0.003 | 0.004 | 0.003 | 0.004 | 0.004 |
| 655.7 | A | -0.0344 -0.1972 -0.2934 | 0.000 | 0.006 | 0.012 | 0.008 | 0.001 | 0.001 | 0.006 |
| 670.2 | A | -0.1199 -0.6653 -0.6985 | 0.002 | 0.061 | 0.067 | 0.064 | 0.012 | 0.011 | 0.043 |
| 672.5 | A | -0.0645 0.1315 -0.1791 | 0.001 | 0.002 | 0.004 | -0.003 | 0.002 | -0.001 | 0.002 |
| 680.3 | A | -0.0677 -0.1635 -0.3449 | 0.001 | 0.004 | 0.016 | 0.008 | 0.003 | 0.001 | 0.007 |
| 685.8 | A | -0.0673 0.1279 0.1294 | 0.001 | 0.002 | 0.002 | 0.002 | -0.001 | -0.001 | 0.002 |
| 688.0 | A | 0.3324 -0.0715 0.1891 | 0.014 | 0.001 | 0.005 | -0.002 | 0.008 | -0.003 | 0.007 |
| 697.8 | A | -0.0389 0.2390 -0.0974 | 0.000 | 0.007 | 0.001 | -0.003 | 0.000 | -0.001 | 0.003 |
| 733.9 | A | -0.0090 0.0068 0.0674 | 0.000 | 0.000 | 0.001 | 0.000 | 0.000 | 0.000 | 0.000 |
| 750.6 | A | 0.3308 0.1455 0.4646 | 0.012 | 0.002 | 0.024 | 0.007 | 0.017 | 0.005 | 0.013 |
| 752.2 | A | -0.0487 -0.0233 -0.1079 | 0.000 | 0.000 | 0.001 | 0.000 | 0.001 | 0.000 | 0.001 |
| 775.1 | A | -0.2521 -0.3332 -0.6224 | 0.007 | 0.011 | 0.040 | 0.021 | 0.016 | 0.009 | 0.019 |
| 778.0 | A | 0.1943 0.0898 0.4627 | 0.004 | 0.001 | 0.022 | 0.004 | 0.009 | 0.002 | 0.009 |
| 785.4 | A | -0.1794 -0.0299 -0.4514 | 0.003 | 0.000 | 0.020 | 0.001 | 0.008 | 0.001 | 0.008 |
| 790.7 | A | 0.3775 -0.1657 0.4908 | 0.014 | 0.003 | 0.024 | -0.008 | 0.018 | -0.006 | 0.014 |
| 799.0 | A | -0.0744 0.0343 -0.1122 | 0.001 | 0.000 | 0.001 | 0.000 | 0.001 | 0.000 | 0.001 |
| 802.2 | A | -0.0052 -0.6977 -0.1298 | 0.000 | 0.047 | 0.002 | 0.009 | 0.000 | 0.000 | 0.016 |
| 803.8 | A | 0.1351 -0.0715 0.1174 | 0.002 | 0.000 | 0.001 | -0.001 | 0.002 | -0.001 | 0.001 |
| 809.9 | A | 0.0079 -0.1521 0.2420 | 0.000 | 0.002 | 0.006 | -0.003 | 0.000 | 0.000 | 0.003 |
| 883.9 | A | 0.2756 0.4658 -1.2809 | 0.006 | 0.017 | 0.130 | -0.047 | -0.028 | 0.010 | 0.051 |
| 925.1 | A | -0.9502 -0.2222 -1.0035 | 0.065 | 0.004 | 0.073 | 0.016 | 0.069 | 0.015 | 0.047 |
| 938.7 | A | 0.7945 -0.2449 0.0772 | 0.044 | 0.004 | 0.000 | -0.001 | 0.004 | -0.014 | 0.016 |
| 940.5 | A | -0.0830 0.2396 0.1098 | 0.000 | 0.004 | 0.001 | 0.002 | -0.001 | -0.001 | 0.002 |
| 948.4 | A | -0.3512 -0.0076 0.1762 | 0.009 | 0.000 | 0.002 | 0.000 | -0.004 | 0.000 | 0.004 |
| 958.3 | A | 0.6265 0.8101 -0.3283 | 0.027 | 0.044 | 0.007 | -0.018 | -0.014 | 0.034 | 0.026 |
| 959.5 | A | -0.1024 -0.1796 0.0346 | 0.001 | 0.002 | 0.000 | 0.000 | 0.000 | 0.001 | 0.001 |
| 963.0 | A | -1.0034 -0.5761 0.0589 | 0.067 | 0.022 | 0.000 | -0.002 | -0.004 | 0.039 | 0.030 |
| 979.0 | A | 0.0958 -1.1512 0.2678 | 0.001 | 0.086 | 0.005 | -0.020 | 0.002 | -0.007 | 0.030 |
| 982.7 | A | 1.3356 -0.9703 -0.4314 | 0.115 | 0.060 | 0.012 | 0.027 | -0.037 | -0.083 | 0.062 |
| 984.3 | A | 0.3396 -0.4576 -0.1079 | 0.007 | 0.013 | 0.001 | 0.003 | -0.002 | -0.010 | 0.007 |
| 990.4 | A | 0.3335 -0.4994 0.4095 | 0.007 | 0.016 | 0.011 | -0.013 | 0.009 | -0.011 | 0.011 |
| 1003.1 | A | -0.1655 0.2503 0.9089 | 0.002 | 0.004 | 0.051 | 0.014 | -0.009 | -0.003 | 0.019 |
| 1012.4 | A | 1.0377 0.5297 0.0965 | 0.065 | 0.017 | 0.001 | 0.003 | 0.006 | 0.033 | 0.028 |
| 1012.9 | A | 0.0471 -0.0270 -0.2694 | 0.000 | 0.000 | 0.004 | 0.000 | -0.001 | 0.000 | 0.002 |
| 1016.4 | A | 0.5729 0.2129 0.3709 | 0.020 | 0.003 | 0.008 | 0.005 | 0.013 | 0.007 | 0.010 |
| 1019.8 | A | -1.1885 0.0879 0.0277 | 0.084 | 0.000 | 0.000 | 0.000 | -0.002 | -0.006 | 0.028 |
| 1023.0 | A | -0.1508 -0.0606 0.9256 | 0.001 | 0.000 | 0.051 | -0.003 | -0.008 | 0.001 | 0.017 |
| 1035.1 | A | 0.0899 -0.6162 0.8482 | 0.000 | 0.022 | 0.042 | -0.030 | 0.004 | -0.003 | 0.021 |
| 1037.1 | A | -0.9318 -0.8001 0.6583 | 0.050 | 0.037 | 0.025 | -0.030 | -0.035 | 0.043 | 0.037 |
| 1048.0 | A | 0.7968 -0.2864 -0.3438 | 0.036 | 0.005 | 0.007 | 0.006 | -0.015 | -0.013 | 0.016 |
| 1050.6 | A | 0.3910 0.3539 0.5376 | 0.009 | 0.007 | 0.016 | 0.011 | 0.012 | 0.008 | 0.011 |
| 1060.1 | A | 0.0697 -1.2181 0.2242 | 0.000 | 0.082 | 0.003 | -0.015 | 0.001 | -0.005 | 0.028 |
| 1072.8 | A | 0.2055 0.3271 -0.6592 | 0.002 | 0.006 | 0.023 | -0.012 | -0.007 | 0.004 | 0.010 |
| 1083.7 | A | -0.1041 0.0524 0.7605 | 0.001 | 0.000 | 0.031 | 0.002 | -0.004 | 0.000 | 0.010 |
| 1090.0 | A | 0.4065 0.3903 -0.5208 | 0.009 | 0.008 | 0.014 | -0.011 | -0.011 | 0.008 | 0.010 |
| 1095.4 | A | -0.1870 -0.2868 0.4695 | 0.002 | 0.004 | 0.011 | -0.007 | -0.005 | 0.003 | 0.006 |
| 1102.9 | A | -0.0800 -0.2927 0.4273 | 0.000 | 0.004 | 0.009 | -0.006 | -0.002 | 0.001 | 0.005 |
| 1110.4 | A | 0.1941 1.2720 0.7353 | 0.002 | 0.081 | 0.027 | 0.047 | 0.007 | 0.012 | 0.037 |
| 1118.7 | A | -0.2347 0.2882 0.6068 | 0.003 | 0.004 | 0.018 | 0.009 | -0.007 | -0.003 | 0.008 |
| 1136.1 | A | 0.0307 0.0136 0.0516 | 0.000 | 0.000 | 0.000 | 0.000 | 0.000 | 0.000 | 0.000 |
| 1148.8 | A | -0.1612 0.0094 -0.3439 | 0.001 | 0.000 | 0.006 | 0.000 | 0.003 | 0.000 | 0.002 |
| 1155.0 | A | -0.0524 0.2916 -0.4853 | 0.000 | 0.004 | 0.011 | -0.007 | 0.001 | -0.001 | 0.005 |
| 1161.5 | A | -0.0415 0.3233 0.2980 | 0.000 | 0.005 | 0.004 | 0.004 | -0.001 | -0.001 | 0.003 |
| 1180.7 | A | -0.0105 0.0517 0.3467 | 0.000 | 0.000 | 0.005 | 0.001 | 0.000 | 0.000 | 0.002 |

With ε∞, the static permittivity is:

```
 5.375  -0.226  -0.075
-0.226   6.341   0.044
-0.075   0.044   5.517
```

Its principal values are 5.31, 5.53 and 6.40, with a mean of 5.74, of which the lattice gives 51%. It is the value at fixed cell shape, harmonic and at 0 K.

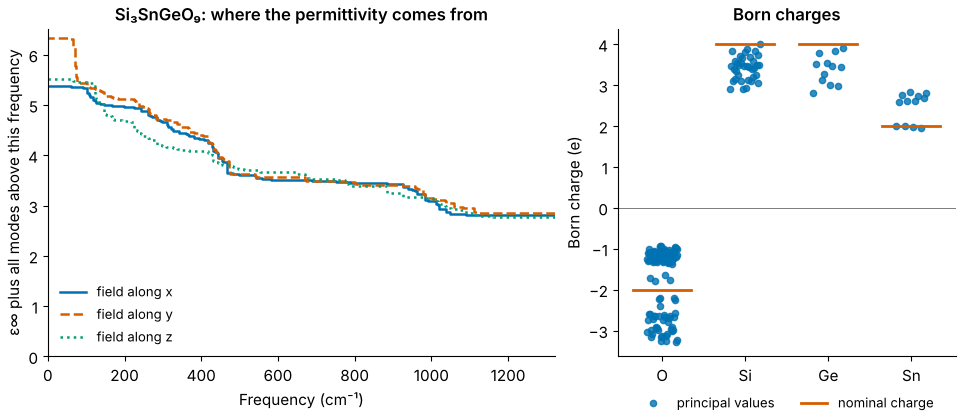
Left: the diagonal entries of the permittivity of ordering F1-127 (P1), as ε∞ plus what each real polar mode adds, summed from the highest mode down, so that they reach the static values at zero frequency. Right: the three principal values of the Born charge of each site, by element.

#### Longitudinal modes

A long longitudinal wave of polarisation carries its own field, which stiffens it. For a wave along the unit vector q, the dynamical matrix gains 4π(e²/4πε₀) (q·p)(q·p)′/(V q·ε∞·q) between any two polar modes. The table has the polar modes' frequencies in cm⁻¹, in order, without that field and for waves along each axis. A row needn't be one mode throughout, since the field mixes them.

| No field | q along x | q along y | q along z |
| --- | --- | --- | --- |
| 31.2 | 31.2 | 31.2 | 31.2 |
| 38.0 | 38.0 | 38.0 | 38.0 |
| 42.4 | 42.4 | 42.4 | 42.4 |
| 44.5 | 44.5 | 44.5 | 44.5 |
| 47.4 | 47.4 | 47.4 | 47.4 |
| 52.6 | 52.6 | 52.6 | 52.6 |
| 55.4 | 55.4 | 55.4 | 55.4 |
| 59.8 | 59.8 | 59.8 | 59.8 |
| 65.1 | 65.1 | 65.6 | 65.3 |
| 68.7 | 68.7 | 68.7 | 68.7 |
| 71.4 | 71.5 | 72.7 | 71.5 |
| 74.6 | 74.6 | 75.6 | 74.6 |
| 76.3 | 76.3 | 78.8 | 76.3 |
| 84.4 | 84.4 | 84.4 | 84.4 |
| 88.9 | 88.9 | 88.9 | 88.9 |
| 91.3 | 91.4 | 91.4 | 91.3 |
| 93.5 | 93.5 | 93.5 | 93.5 |
| 101.7 | 102.6 | 102.4 | 101.8 |
| 107.5 | 107.8 | 107.5 | 107.5 |
| 111.0 | 111.4 | 111.4 | 111.1 |
| 117.3 | 118.0 | 117.4 | 117.7 |
| 121.8 | 121.9 | 121.9 | 122.8 |
| 123.2 | 123.3 | 123.2 | 123.4 |
| 124.5 | 124.9 | 124.6 | 125.9 |
| 133.4 | 133.6 | 133.5 | 134.2 |
| 136.8 | 136.8 | 136.9 | 136.8 |
| 141.3 | 141.3 | 141.6 | 141.5 |
| 145.4 | 145.8 | 146.1 | 147.5 |
| 148.5 | 148.6 | 148.6 | 149.4 |
| 151.7 | 151.7 | 152.0 | 152.0 |
| 158.2 | 158.2 | 158.2 | 158.2 |
| 160.9 | 160.9 | 161.0 | 161.1 |
| 164.4 | 164.4 | 164.4 | 164.5 |
| 167.8 | 167.8 | 167.8 | 167.9 |
| 168.3 | 168.4 | 168.5 | 169.1 |
| 170.9 | 170.9 | 171.0 | 171.4 |
| 173.8 | 173.8 | 173.8 | 174.1 |
| 182.6 | 182.6 | 183.1 | 182.7 |
| 192.5 | 192.6 | 192.5 | 192.7 |
| 199.4 | 199.6 | 199.4 | 199.5 |
| 206.9 | 206.9 | 206.9 | 207.0 |
| 216.9 | 217.0 | 216.9 | 217.0 |
| 225.3 | 225.4 | 225.4 | 227.2 |
| 227.3 | 227.3 | 227.7 | 227.9 |
| 230.8 | 230.9 | 231.4 | 231.6 |
| 233.8 | 233.8 | 233.9 | 234.0 |
| 238.2 | 238.3 | 239.6 | 239.6 |
| 242.9 | 244.2 | 243.0 | 243.4 |
| 249.3 | 249.3 | 249.7 | 250.6 |
| 255.7 | 255.8 | 255.9 | 255.8 |
| 260.0 | 261.6 | 260.2 | 260.8 |
| 263.6 | 263.7 | 265.4 | 265.1 |
| 266.0 | 266.6 | 266.4 | 266.3 |
| 270.4 | 270.5 | 271.4 | 270.5 |
| 281.6 | 281.8 | 283.9 | 282.3 |
| 284.6 | 285.8 | 284.8 | 287.1 |
| 291.8 | 292.0 | 291.8 | 291.8 |
| 293.8 | 294.1 | 294.0 | 293.8 |
| 297.4 | 298.1 | 297.4 | 298.0 |
| 308.7 | 308.8 | 308.8 | 309.3 |
| 310.6 | 311.6 | 310.7 | 311.0 |
| 314.1 | 315.2 | 314.1 | 314.2 |
| 319.9 | 321.8 | 321.0 | 320.1 |
| 326.5 | 327.7 | 326.5 | 327.1 |
| 330.9 | 331.1 | 330.9 | 330.9 |
| 334.5 | 334.8 | 334.6 | 334.7 |
| 336.0 | 336.0 | 337.1 | 336.5 |
| 342.9 | 343.9 | 343.0 | 343.0 |
| 346.9 | 347.0 | 348.4 | 347.6 |
| 355.4 | 355.7 | 355.9 | 355.6 |
| 360.1 | 360.6 | 360.1 | 360.4 |
| 365.6 | 365.8 | 365.6 | 365.6 |
| 367.9 | 368.5 | 368.5 | 368.0 |
| 369.3 | 369.4 | 371.4 | 369.6 |
| 372.0 | 372.0 | 372.2 | 372.0 |
| 378.7 | 379.1 | 378.7 | 378.9 |
| 380.8 | 381.7 | 381.2 | 381.1 |
| 384.3 | 384.4 | 384.4 | 384.3 |
| 390.9 | 390.9 | 391.3 | 391.0 |
| 395.3 | 395.9 | 396.1 | 395.4 |
| 404.2 | 404.3 | 404.8 | 404.2 |
| 407.3 | 407.8 | 407.4 | 407.3 |
| 411.6 | 411.6 | 411.7 | 411.6 |
| 416.4 | 417.0 | 417.2 | 417.3 |
| 418.0 | 418.9 | 419.5 | 418.2 |
| 422.7 | 422.7 | 422.7 | 422.8 |
| 423.1 | 423.2 | 423.9 | 423.2 |
| 426.9 | 427.8 | 427.0 | 427.3 |
| 429.4 | 430.9 | 430.5 | 430.7 |
| 431.5 | 432.7 | 433.2 | 435.0 |
| 435.7 | 436.4 | 436.0 | 437.4 |
| 438.0 | 438.5 | 439.5 | 438.3 |
| 442.0 | 442.0 | 442.6 | 442.3 |
| 443.3 | 448.1 | 448.3 | 444.6 |
| 454.6 | 456.0 | 455.2 | 457.1 |
| 457.9 | 459.1 | 459.4 | 459.0 |
| 467.9 | 473.0 | 468.5 | 467.9 |
| 473.2 | 475.1 | 474.2 | 473.8 |
| 475.1 | 481.0 | 482.6 | 475.1 |
| 482.6 | 492.8 | 495.9 | 484.6 |
| 495.9 | 496.1 | 497.3 | 497.4 |
| 497.4 | 500.2 | 502.9 | 499.2 |
| 512.7 | 512.7 | 513.0 | 513.9 |
| 540.0 | 540.9 | 541.2 | 540.8 |
| 542.6 | 549.1 | 547.5 | 542.8 |
| 552.7 | 552.8 | 552.8 | 554.3 |
| 557.7 | 560.8 | 557.7 | 558.2 |
| 583.1 | 584.6 | 583.2 | 583.3 |
| 589.4 | 589.6 | 589.4 | 589.4 |
| 626.8 | 627.0 | 626.9 | 627.7 |
| 647.7 | 647.8 | 647.7 | 648.7 |
| 649.3 | 649.7 | 649.7 | 649.7 |
| 655.7 | 655.7 | 656.1 | 656.6 |
| 670.2 | 670.4 | 672.4 | 672.3 |
| 672.5 | 672.6 | 676.3 | 675.5 |
| 680.3 | 680.4 | 681.1 | 682.7 |
| 685.8 | 685.8 | 686.1 | 686.1 |
| 688.0 | 689.5 | 688.1 | 688.9 |
| 697.8 | 697.8 | 698.8 | 697.9 |
| 733.9 | 733.9 | 733.9 | 734.0 |
| 750.6 | 751.7 | 750.8 | 751.9 |
| 752.2 | 752.3 | 752.2 | 752.7 |
| 775.1 | 775.6 | 776.1 | 776.5 |
| 778.0 | 778.4 | 778.1 | 780.5 |
| 785.4 | 785.7 | 785.4 | 787.2 |
| 790.7 | 792.3 | 790.9 | 795.0 |
| 799.0 | 799.1 | 799.0 | 799.3 |
| 802.2 | 802.2 | 803.8 | 802.5 |
| 803.8 | 804.0 | 807.2 | 804.1 |
| 809.9 | 809.9 | 810.6 | 810.8 |
| 883.9 | 884.3 | 885.6 | 896.0 |
| 925.1 | 928.5 | 925.3 | 934.7 |
| 938.7 | 940.5 | 938.9 | 938.8 |
| 940.5 | 941.8 | 940.8 | 940.8 |
| 948.4 | 949.0 | 948.4 | 948.7 |
| 958.3 | 959.2 | 959.4 | 959.3 |
| 959.5 | 959.6 | 960.3 | 959.6 |
| 963.0 | 968.1 | 964.9 | 963.1 |
| 979.0 | 979.0 | 980.9 | 979.4 |
| 982.7 | 984.2 | 984.0 | 983.7 |
| 984.3 | 989.6 | 989.2 | 984.4 |
| 990.4 | 995.0 | 999.5 | 991.3 |
| 1003.1 | 1003.2 | 1004.4 | 1007.4 |
| 1012.4 | 1012.9 | 1012.9 | 1012.4 |
| 1012.9 | 1014.6 | 1015.0 | 1013.4 |
| 1016.4 | 1017.3 | 1017.5 | 1017.1 |
| 1019.8 | 1023.0 | 1019.9 | 1019.8 |
| 1023.0 | 1031.4 | 1023.1 | 1027.5 |
| 1035.1 | 1035.1 | 1035.8 | 1036.3 |
| 1037.1 | 1044.4 | 1042.9 | 1044.8 |
| 1048.0 | 1050.2 | 1048.5 | 1048.8 |
| 1050.6 | 1060.1 | 1051.5 | 1057.1 |
| 1060.1 | 1072.1 | 1071.4 | 1061.4 |
| 1072.8 | 1083.1 | 1080.0 | 1076.3 |
| 1083.7 | 1085.9 | 1083.8 | 1087.4 |
| 1090.0 | 1094.8 | 1091.7 | 1093.0 |
| 1095.4 | 1102.7 | 1096.3 | 1099.3 |
| 1102.9 | 1108.1 | 1103.3 | 1105.2 |
| 1110.4 | 1115.4 | 1118.3 | 1115.8 |
| 1118.7 | 1129.5 | 1136.1 | 1135.9 |
| 1136.1 | 1136.2 | 1147.7 | 1138.7 |
| 1148.8 | 1150.1 | 1148.8 | 1150.7 |
| 1155.0 | 1155.1 | 1158.1 | 1159.8 |
| 1161.5 | 1161.6 | 1172.8 | 1171.4 |
| 1180.7 | 1180.7 | 1180.9 | 1188.7 |

The Lyddane–Sachs–Teller relation checks the bookkeeping: the product of the squared frequencies with the field, over that without it, has to equal ε(0)/ε∞ along q. Along x the product is 1.914, and 5.375/2.808 = 1.914. Along y the product is 2.224, and 6.341/2.851 = 2.224. Along z the product is 1.988, and 5.517/2.775 = 1.988.

Over all directions the highest polar vibration reaches 1189 cm⁻¹, against 1181 without the field.

#### Error bars

The response was calculated again on the same structure in HSE06, from a mesh of 3×2×1, to see how much rests on the functional. That run printed:

```
  ε∞ (high-frequency dielectric tensor):
        2.735226     0.039133    -0.017926
        0.039133     2.774546    -0.012268
       -0.017926    -0.012268     2.701162
  Born effective charges Z* (e; rows j = field, columns β = displacement):
    site 0:
        -2.41382    0.59679   -0.73072
         0.65373   -1.40735    0.31782
        -0.54750    0.24067   -1.58197
    site 1:
        -2.09617   -0.54484    0.57497
        -0.60148   -1.33329    0.26675
         0.52139    0.24403   -1.62491
    site 2:
        -1.15917    0.20100    0.20355
         0.15295   -2.01980   -0.71859
         0.09475   -0.56000   -1.83142
    site 3:
        -2.18109    0.35992   -0.38283
         0.52018   -1.89005    0.08210
        -0.50050   -0.11385   -1.33938
    site 4:
        -1.15322    0.00747    0.20143
        -0.00169   -1.20753   -0.18811
         0.19744   -0.48487   -2.90298
    site 5:
        -1.22233   -0.03216    0.22542
        -0.00167   -1.20241   -0.20812
         0.36317   -0.38473   -3.07235
    site 6:
        -2.45763    0.73476   -0.50346
         0.64230   -1.45094    0.26166
        -0.61533    0.31836   -1.58566
    site 7:
        -2.10837   -0.70974    0.35174
        -0.56570   -1.46522    0.15724
         0.57398    0.29454   -1.47560
    site 8:
        -1.25649    0.26966    0.13262
         0.31557   -2.12165   -0.57534
         0.17998   -0.62437   -1.73473
    site 9:
        -2.11303    0.46527   -0.37801
         0.53329   -1.99174    0.03084
        -0.49691   -0.11936   -1.38928
    site 10:
        -2.40275   -0.62833    0.45155
        -0.69732   -1.70588    0.31262
         0.33683    0.21440   -1.35664
    site 11:
        -2.33096   -0.64443    0.53599
        -0.61461   -1.70582    0.42873
         0.31338    0.23253   -1.36349
    site 12:
        -1.17269   -0.07275    0.00899
         0.09017   -2.90505    0.00540
        -0.04115   -0.33313   -1.15299
    site 13:
        -1.21479   -0.10090    0.06551
        -0.09801   -2.95826   -0.06811
        -0.01900   -0.28928   -1.21529
    site 14:
        -1.74300    0.53764   -0.46982
         0.65765   -1.80667   -0.30077
        -0.58620   -0.13955   -2.34764
    site 15:
        -1.66471    0.51210   -0.42414
         0.67508   -1.82035   -0.36378
        -0.47328   -0.13238   -2.15793
    site 16:
        -1.91886   -0.56667    0.69990
        -0.88034   -1.81099    0.80570
         0.68416    0.62737   -1.56418
    site 17:
        -1.86765   -0.60828    0.73908
        -0.85286   -1.88873    0.85977
         0.64726    0.68141   -1.71979
    site 18:
        -2.46926    0.68098   -0.62984
         0.66458   -1.43436    0.31087
        -0.62644    0.31707   -1.66403
    site 19:
        -2.08349   -0.53952    0.57909
        -0.59643   -1.32546    0.25790
         0.53104    0.24250   -1.65250
    site 20:
        -1.15233    0.20177    0.20409
         0.14081   -2.02061   -0.72038
         0.09467   -0.57432   -1.81508
    site 21:
        -2.14049    0.49828   -0.36584
         0.56256   -1.89466    0.10371
        -0.49850   -0.04751   -1.38583
    site 22:
        -1.12532    0.00804    0.18318
        -0.02963   -1.13888   -0.15498
         0.17951   -0.45624   -3.05638
    site 23:
        -1.16011   -0.00612    0.18743
         0.00723   -1.17156   -0.19370
         0.30432   -0.35694   -3.17520
    site 24:
        -2.46682    0.72354   -0.50229
         0.63571   -1.44413    0.26625
        -0.62104    0.32324   -1.60375
    site 25:
        -2.13737   -0.64312    0.47655
        -0.60634   -1.40388    0.21176
         0.58832    0.29835   -1.64035
    site 26:
        -1.18979    0.22045    0.18336
         0.21625   -2.10718   -0.64818
         0.16529   -0.62905   -1.85727
    site 27:
        -2.10731    0.47321   -0.37021
         0.53843   -1.98698    0.04790
        -0.48643   -0.10970   -1.37394
    site 28:
        -2.41528   -0.62452    0.43153
        -0.70266   -1.70948    0.33381
         0.32757    0.22810   -1.34792
    site 29:
        -2.36990   -0.62291    0.40223
        -0.66497   -1.68853    0.33912
         0.35085    0.26202   -1.45107
    site 30:
        -1.15150   -0.06529    0.01447
        -0.07522   -2.98417   -0.10926
        -0.03836   -0.37440   -1.25347
    site 31:
        -1.22505   -0.09570    0.07644
        -0.07387   -2.95926   -0.08774
        -0.00082   -0.30598   -1.22284
    site 32:
        -1.78879    0.52362   -0.48276
         0.65103   -1.80974   -0.31065
        -0.60918   -0.12892   -2.34365
    site 33:
        -1.71783    0.49089   -0.45616
         0.63369   -1.82776   -0.40248
        -0.53698   -0.20099   -2.31608
    site 34:
        -1.98598   -0.55679    0.76177
        -0.82357   -1.78172    0.84639
         0.70323    0.68925   -1.75354
    site 35:
        -1.90184   -0.59546    0.74760
        -0.84559   -1.85213    0.84382
         0.65517    0.67378   -1.70659
    site 36:
         3.28107   -0.03694   -0.44993
         0.17507    3.75119   -0.10143
        -0.16661   -0.17532    3.20066
    site 37:
         3.52702   -0.14746   -0.23361
         0.45658    3.20709   -0.08630
         0.30504   -0.06297    3.38822
    site 38:
         3.20747    0.36391   -0.43074
        -0.32766    3.45866   -0.45045
         0.23997    0.67502    3.36982
    site 39:
         3.30170    0.22162   -0.29322
        -0.11971    3.58116   -0.22744
         0.12306    0.50156    3.58615
    site 40:
         3.53055    0.22797    0.46036
        -0.33929    3.11346   -0.07233
        -0.49566   -0.03852    3.66240
    site 41:
         3.29978   -0.05790   -0.45022
         0.18154    3.72405   -0.10050
        -0.15865   -0.16411    3.17246
    site 42:
         3.35959   -0.01774   -0.37995
         0.11138    3.69253   -0.22317
        -0.23692   -0.25938    3.23717
    site 43:
         3.46420   -0.00806    0.03233
         0.39745    3.26082    0.02245
         0.22864   -0.01226    3.55235
    site 44:
         3.54365   -0.14315   -0.24298
         0.45576    3.19039   -0.08662
         0.30198   -0.05399    3.39662
    site 45:
         3.23011    0.17921   -0.27327
        -0.08055    3.52093   -0.26681
         0.22169    0.63892    3.68768
    site 46:
         3.28950    0.22954   -0.24665
        -0.14904    3.60299   -0.21552
         0.10861    0.50211    3.61061
    site 47:
         3.47263    0.03411    0.22121
        -0.22908    3.10555   -0.01663
        -0.33019   -0.11428    3.99932
    site 48:
         3.38916   -0.10859   -0.36220
         0.08950    3.73135   -0.20229
        -0.20273   -0.15089    3.03837
    site 49:
         3.42400   -0.03272    0.01649
         0.38094    3.29921    0.01139
         0.16739   -0.03382    3.31318
    site 50:
         3.46864    0.01523    0.21214
        -0.22150    3.05135   -0.02227
        -0.26737   -0.14769    3.83488
    site 51:
         3.44145    0.02739    0.19098
        -0.20110    3.02401   -0.02853
        -0.28483   -0.13172    3.90720
    site 52:
         2.69939   -0.14724   -0.08329
        -0.03947    2.69923    0.03946
        -0.09518   -0.15586    2.01370
    site 53:
         2.71459   -0.18642   -0.15919
        -0.07005    2.75193    0.01534
        -0.18068   -0.10335    2.04656
    site 54:
         2.69918   -0.12051   -0.13212
        -0.03863    2.68842   -0.02116
        -0.15806   -0.10850    2.02077
    site 55:
         2.72151   -0.14007   -0.13856
         0.00858    2.77788   -0.00718
        -0.23419   -0.12704    1.99759
  Z* charge neutrality: 3.381e-6 e pre-enforcement
```

Its mean ε∞ is 2.7370, and its Born charges differ from the first run's by at most 0.063 e. Our DFT code warns that this run's mesh is coarse for a field.

The mean of ε∞ is 2.81 ± 0.03. Worked out again, it changes by 0.021 with ε∞ raised by the program's estimate of its error. With the field's response in HSE06 instead it is 2.74, which the error bar leaves out.

The mean static permittivity is 5.74 ± 0.15. Worked out again, it changes by 0.023 with every frequency raised by 0.25%, as the tests moved the first frozen mode, with its noise added in quadrature; by 0.139 with the Born charges raised by the program's estimate of their error; by 0.021 with ε∞ raised by the program's estimate of its error. In quadrature those give 0.143. With the field's response in HSE06 instead it is 5.70, which the error bar leaves out.

The error bars are numerical, and rounded up. They leave out the functional's own error, which is usually the larger, and all effects of temperature.

Weighted over these orderings, which stand for 95% of the polymorph, the mean of ε∞ is 2.81 ± 0.01, with a spread among them of 0.00, and that of the static permittivity is 5.7 ± 0.1, with a spread among them of 0.0.

```
Our DFT code, r²SCAN, ε∞ and the Born charges: 56 atoms (P1 at rest), 4×3×1 k-points, 500 eV, 5 s on one NVIDIA H100 GPU
Our DFT code, r²SCAN, ε∞ and the Born charges: 56 atoms (P-1 at rest), 4×3×1 k-points, 500 eV, 4 s on one NVIDIA H100 GPU
Our DFT code, r²SCAN, ε∞ and the Born charges: 56 atoms (P1 at rest), 4×3×1 k-points, 500 eV, 89 s on one NVIDIA GB200 GPU
Our DFT code, HSE06, ε∞ and the Born charges: 56 atoms (P1 at rest), 3×2×1 k-points, 500 eV, 33.7 min on 16 CPU threads
```

### Limits

The static value is harmonic, at 0 K and fixed cell shape, and leaves out any conduction by ions or electrons.

## Piezoelectricity, polarisation and second harmonics: polymorph F1 of Si3SnGeO9

Polymorph F1 of Si3SnGeO9 has several orderings, and each that is calculated stands for those nearest to it. At 300 K, ordering F1-28 (P1) stands for 66%, ordering F1-1 (P-1) stands for 17% and ordering F1-127 (P1) stands for 13% of the polymorph. Orderings that stand for the other 5% weren't taken further.

### Ordering F1-28 (P1)

#### Strained cells

The point group 1 has no inversion centre, so a strain can polarise the crystal. The relaxed cell was strained in each of the six ways, in both senses, with the atoms held at their fractional places. Each cell gave its polarisation as a Berry phase, its stress and its forces, in r²SCAN+rVV10 in our DFT code, on a mesh of 6×4×2 k-points. Shears are engineering strains, and a positive stress is a tension. The phases are along the cell's three vectors, in cycles, and only their changes mean anything. For each cell our DFT code printed the axis, the mesh, and the electronic, ionic and total phases, and returned the stress in GPa, as xx, yy, zz, yz, xz and xy, and the forces in eV/Å:

```
strain xx +1%
b1 6×4×2 0.36078557 187.63514979 187.99593535
b2 6×4×2 -0.89717054 180.88518153 179.98801099
b3 6×4×2 0.42068061 185.58164631 186.00232692
stress 2.9990 1.0077 0.7920 -0.3525 0.1246 0.1293
O1 0.02160 -0.09066 -0.09827
O2 -0.01305 -0.10567 -0.12266
O3 -0.06662 0.04682 0.02119
O4 -0.32501 -0.06481 -0.09813
O5 0.06031 0.00820 -0.05067
O6 -0.06200 -0.00618 0.05124
O7 -0.01647 0.08790 0.09488
O8 0.01564 0.10573 0.12262
O9 0.06473 -0.05457 -0.01970
O10 0.27938 0.06113 0.10399
O11 0.22121 0.02650 0.12770
O12 -0.22273 -0.02302 -0.10430
O13 0.08927 0.00496 0.00981
O14 -0.07216 -0.01188 -0.00876
O15 0.02258 0.00478 0.02657
O16 -0.03021 -0.00187 -0.02825
O17 -0.07715 -0.03843 0.01184
O18 0.06680 0.02995 -0.01863
O19 0.01520 -0.09281 -0.11146
O20 -0.01261 -0.09929 -0.12740
O21 -0.06731 0.05342 0.03617
O22 -0.26000 -0.07917 -0.11095
O23 0.06988 -0.00018 -0.06397
O24 -0.07170 -0.00125 0.06252
O25 -0.06168 0.09827 0.10079
O26 0.01115 0.09847 0.12474
O27 0.07567 -0.05869 -0.03388
O28 0.26699 0.07139 0.10525
O29 0.21890 0.03357 0.13565
O30 -0.22879 -0.03194 -0.13468
O31 0.09121 0.03119 0.02490
O32 -0.08124 -0.02964 -0.01598
O33 0.05833 0.00518 0.04885
O34 -0.03385 -0.00558 -0.03978
O35 -0.04964 -0.02971 0.01525
O36 0.05603 0.03377 -0.00837
Si1 -0.16886 -0.20851 -0.03330
Si2 -0.00908 0.19560 -0.14000
Si3 0.00696 -0.20137 0.14525
Si4 0.21331 -0.09090 0.23230
Si5 -0.19743 0.13303 -0.24660
Si6 -0.00047 0.20023 -0.15903
Si7 -0.00278 -0.19266 0.14899
Si8 -0.16893 -0.21549 -0.03285
Si9 0.18652 0.21598 0.02378
Si10 0.01431 -0.17862 0.08807
Si11 0.17376 -0.11399 0.26329
Si12 -0.19112 0.12455 -0.25967
Ge1 0.20272 0.18388 0.02400
Ge2 -0.00585 0.15585 -0.09411
Ge3 0.00855 0.16143 -0.11053
Ge4 -0.00353 -0.14346 0.11541
Sn1 -0.18902 -0.02901 0.03310
Sn2 0.17886 0.02370 -0.03734
Sn3 -0.19829 -0.02146 0.04786
Sn4 0.19771 0.02531 -0.03674

strain xx -1%
b1 6×4×2 0.36196092 187.63514979 187.99711070
b2 6×4×2 -0.89617048 180.88518153 179.98901105
b3 6×4×2 0.42035383 185.58164631 186.00200014
stress -3.1761 -1.0872 -0.8594 0.3769 -0.1451 -0.1505
O1 -0.02565 0.10105 0.10735
O2 0.01412 0.11349 0.13113
O3 0.06635 -0.04471 -0.02162
O4 0.35600 0.07203 0.10843
O5 -0.06129 -0.00684 0.05131
O6 0.06316 0.00525 -0.05235
O7 0.01997 -0.09808 -0.10436
O8 -0.01616 -0.11359 -0.13094
O9 -0.06395 0.05031 0.01673
O10 -0.30829 -0.06293 -0.11538
O11 -0.25055 -0.03546 -0.13309
O12 0.25814 0.03487 0.10835
O13 -0.08855 -0.00519 -0.01160
O14 0.07128 0.01279 0.01058
O15 -0.01752 -0.00731 -0.02174
O16 0.02502 0.00327 0.02392
O17 0.08664 0.04393 -0.01336
O18 -0.07701 -0.03708 0.02575
O19 -0.01748 0.10327 0.12359
O20 0.01832 0.10908 0.13707
O21 0.06968 -0.05705 -0.03855
O22 0.28647 0.08388 0.12288
O23 -0.07328 -0.00032 0.07128
O24 0.07398 0.00008 -0.07051
O25 0.06218 -0.10691 -0.11283
O26 -0.01164 -0.10679 -0.13692
O27 -0.07818 0.06318 0.03644
O28 -0.29603 -0.07452 -0.11699
O29 -0.24580 -0.04367 -0.14275
O30 0.25853 0.04202 0.14107
O31 -0.09263 -0.03592 -0.02563
O32 0.08114 0.03120 0.01646
O33 -0.05546 -0.00528 -0.04604
O34 0.03284 0.00606 0.03883
O35 0.05751 0.03946 -0.02256
O36 -0.06460 -0.04378 0.01598
Si1 0.19819 0.22627 0.03287
Si2 0.01179 -0.21400 0.14805
Si3 -0.01067 0.21974 -0.15521
Si4 -0.24403 0.09496 -0.24619
Si5 0.22542 -0.14300 0.26169
Si6 0.00060 -0.21464 0.16895
Si7 0.00301 0.20669 -0.15971
Si8 0.19903 0.23693 0.02858
Si9 -0.21872 -0.23969 -0.01980
Si10 -0.01884 0.19431 -0.09434
Si11 -0.19890 0.11992 -0.28242
Si12 0.21886 -0.13156 0.27853
Ge1 -0.23622 -0.19986 -0.02515
Ge2 0.00830 -0.16803 0.10174
Ge3 -0.00809 -0.17582 0.11805
Ge4 0.00301 0.15545 -0.12143
Sn1 0.20008 0.03050 -0.03452
Sn2 -0.18946 -0.02336 0.04108
Sn3 0.21043 0.02479 -0.05150
Sn4 -0.21108 -0.02940 0.04080

strain yy +1%
b1 6×4×2 0.36223600 187.63514979 187.99738579
b2 6×4×2 -0.89669599 180.88518153 179.98848554
b3 6×4×2 0.42062563 185.58164631 186.00227195
stress 1.0086 3.0054 0.7172 0.1537 -0.0828 -0.1857
O1 0.07340 -0.11924 0.00266
O2 -0.11117 -0.16612 0.00596
O3 -0.11030 0.28083 0.01531
O4 0.11848 -0.23857 0.03748
O5 0.01088 0.07383 0.07021
O6 -0.00997 -0.06842 -0.06279
O7 -0.06680 0.11148 -0.00712
O8 0.11177 0.16947 -0.00510
O9 0.11962 -0.31345 -0.02599
O10 -0.13956 0.24833 -0.03311
O11 0.00935 -0.05924 0.07384
O12 0.00913 0.08596 -0.08074
O13 0.21836 -0.01212 0.08137
O14 -0.19732 0.03143 -0.07606
O15 0.01041 -0.01104 -0.02984
O16 -0.01151 0.00341 0.03595
O17 -0.01050 0.04311 -0.07792
O18 0.00978 -0.07615 0.09060
O19 0.09465 -0.13505 -0.00646
O20 -0.10335 -0.14277 -0.00840
O21 -0.11643 0.20380 0.01374
O22 0.14140 -0.24721 0.02722
O23 0.00617 0.09998 0.08524
O24 -0.01163 -0.09892 -0.08731
O25 -0.08829 0.14156 0.00695
O26 0.11593 0.17335 0.01143
O27 0.12399 -0.18656 -0.01146
O28 -0.14008 0.24342 -0.02932
O29 0.01984 -0.04449 0.06386
O30 -0.01496 0.05073 -0.06755
O31 0.21168 -0.11500 0.11223
O32 -0.19716 0.05377 -0.10393
O33 0.00928 0.00587 -0.04162
O34 -0.00412 0.01305 0.04673
O35 -0.01712 0.06368 -0.09288
O36 0.01564 -0.06537 0.09544
Si1 0.11881 -0.02006 0.05079
Si2 -0.16334 -0.29461 -0.06226
Si3 0.15892 0.29860 0.06201
Si4 -0.14938 0.31588 -0.00002
Si5 0.13096 -0.33977 0.00055
Si6 0.19240 -0.18020 -0.16607
Si7 -0.19929 0.18585 0.15731
Si8 0.11950 -0.01679 0.02595
Si9 -0.12105 0.01004 -0.01786
Si10 0.18395 0.26810 0.04863
Si11 -0.12199 0.31057 -0.05678
Si12 0.11338 -0.32858 0.05217
Ge1 -0.12345 0.04494 -0.05610
Ge2 -0.20158 -0.22368 -0.05289
Ge3 0.21310 -0.14684 -0.13797
Ge4 -0.23260 0.11747 0.12854
Sn1 -0.12283 0.01651 0.04570
Sn2 0.12110 -0.01818 -0.05659
Sn3 -0.10964 0.05218 0.04047
Sn4 0.11353 -0.04878 -0.03422

strain yy -1%
b1 6×4×2 0.36055097 187.63514979 187.99570076
b2 6×4×2 -0.89663030 180.88518153 179.98855123
b3 6×4×2 0.42040714 185.58164631 186.00205345
stress -1.0862 -3.1963 -0.7744 -0.1780 0.0867 0.2055
O1 -0.08029 0.12658 -0.00323
O2 0.11938 0.17284 -0.00756
O3 0.11952 -0.30713 -0.02346
O4 -0.13332 0.25731 -0.04395
O5 -0.01101 -0.07444 -0.07234
O6 0.01041 0.06921 0.06418
O7 0.07364 -0.11885 0.00754
O8 -0.11914 -0.17629 0.00669
O9 -0.12935 0.33856 0.03062
O10 0.15409 -0.26190 0.03723
O11 -0.00893 0.06132 -0.07357
O12 -0.00597 -0.08567 0.08194
O13 -0.24272 0.01189 -0.09224
O14 0.21981 -0.03382 0.08660
O15 -0.00754 0.01572 0.03747
O16 0.00810 -0.00770 -0.04327
O17 0.01262 -0.04353 0.08387
O18 -0.01353 0.07476 -0.09251
O19 -0.10276 0.14510 0.01000
O20 0.11395 0.15088 0.00994
O21 0.12877 -0.22855 -0.02229
O22 -0.15578 0.26138 -0.03109
O23 -0.00838 -0.10325 -0.08212
O24 0.01327 0.10035 0.08357
O25 0.09141 -0.14849 -0.01020
O26 -0.12491 -0.18366 -0.01600
O27 -0.13679 0.20927 0.01937
O28 0.15334 -0.25667 0.03317
O29 -0.01903 0.04493 -0.06383
O30 0.01525 -0.05107 0.06736
O31 -0.23749 0.12163 -0.12498
O32 0.22013 -0.05997 0.11583
O33 -0.00688 -0.00185 0.04861
O34 0.00421 -0.01776 -0.05179
O35 0.02258 -0.05732 0.09247
O36 -0.02067 0.05994 -0.09486
Si1 -0.13026 0.02742 -0.05619
Si2 0.17905 0.32775 0.06447
Si3 -0.17559 -0.33335 -0.06568
Si4 0.16566 -0.35328 0.00577
Si5 -0.14623 0.38042 -0.00718
Si6 -0.21223 0.20600 0.17609
Si7 0.21946 -0.21195 -0.16748
Si8 -0.12873 0.02740 -0.03400
Si9 0.13034 -0.02288 0.02508
Si10 -0.20204 -0.29829 -0.05238
Si11 0.13617 -0.34873 0.06585
Si12 -0.12582 0.37039 -0.06104
Ge1 0.13380 -0.05545 0.06065
Ge2 0.22162 0.24771 0.05827
Ge3 -0.23159 0.16368 0.14666
Ge4 0.25368 -0.12923 -0.13469
Sn1 0.13182 -0.02008 -0.04845
Sn2 -0.13070 0.02278 0.06267
Sn3 0.11727 -0.05705 -0.04344
Sn4 -0.12165 0.05299 0.03784

strain zz +1%
b1 6×4×2 0.36143486 187.63514979 187.99658465
b2 6×4×2 -0.89614969 180.88518153 179.98903183
b3 6×4×2 0.42058957 185.58164631 186.00223589
stress 0.7934 0.7166 3.1881 0.1239 -0.1957 0.1267
O1 -0.07316 0.02345 -0.11956
O2 0.11934 0.04384 -0.16909
O3 -0.02704 -0.10799 -0.26045
O4 -0.05431 -0.03446 -0.02403
O5 0.12596 0.16383 -0.06723
O6 -0.13483 -0.16235 0.04024
O7 0.06862 -0.02123 0.10823
O8 -0.12084 -0.04533 0.17483
O9 0.04159 0.10323 0.22858
O10 0.06224 0.03259 0.03376
O11 -0.09756 -0.06280 0.17146
O12 0.09606 0.08402 -0.18699
O13 0.01846 -0.00380 0.03357
O14 -0.01595 0.00225 -0.03148
O15 0.09658 0.04966 0.35807
O16 -0.10020 -0.04828 -0.34906
O17 0.07622 0.16326 -0.29699
O18 -0.07375 -0.17227 0.34080
O19 -0.09556 0.02388 -0.14538
O20 0.13443 0.04904 -0.21607
O21 -0.03230 -0.10891 -0.28279
O22 -0.06963 -0.03748 -0.04260
O23 0.12566 0.18478 0.00939
O24 -0.14060 -0.16822 -0.01304
O25 0.07578 -0.03060 0.11972
O26 -0.12412 -0.03828 0.18021
O27 0.03599 0.10504 0.28346
O28 0.06379 0.03334 0.02807
O29 -0.10940 -0.06187 0.18664
O30 0.11122 0.06450 -0.18414
O31 0.01841 -0.01197 0.03374
O32 -0.02091 0.00947 -0.03443
O33 0.11908 0.04984 0.30862
O34 -0.10928 -0.03709 -0.26098
O35 0.06147 0.17773 -0.33437
O36 -0.07155 -0.17918 0.33803
Si1 0.10351 0.31585 -0.04116
Si2 0.21466 0.10814 0.22660
Si3 -0.21140 -0.11314 -0.23009
Si4 -0.04798 -0.23675 -0.25920
Si5 0.04342 0.22342 0.28710
Si6 -0.17397 -0.01235 0.30638
Si7 0.18953 0.01206 -0.29973
Si8 0.10651 0.31535 -0.02620
Si9 -0.10532 -0.31622 0.03829
Si10 -0.23826 -0.10581 -0.19455
Si11 -0.03250 -0.22258 -0.22531
Si12 0.04955 0.22302 0.22686
Ge1 -0.11688 -0.29847 0.02551
Ge2 0.23836 0.09174 0.19739
Ge3 -0.21236 -0.03233 0.22803
Ge4 0.21857 0.01945 -0.21328
Sn1 -0.07926 0.02989 0.04439
Sn2 0.08376 -0.02494 -0.05790
Sn3 -0.08024 0.03069 0.03621
Sn4 0.07039 -0.03868 -0.02806

strain zz -1%
b1 6×4×2 0.36130428 187.63514979 187.99645406
b2 6×4×2 -0.89718447 180.88518153 179.98799706
b3 6×4×2 0.42043801 185.58164631 186.00208432
stress -0.8580 -0.7753 -3.4061 -0.1483 0.2093 -0.1466
O1 0.07679 -0.02405 0.12455
O2 -0.12594 -0.04651 0.17467
O3 0.02694 0.12286 0.27978
O4 0.05349 0.03767 0.02136
O5 -0.14104 -0.17919 0.08026
O6 0.15095 0.17860 -0.04948
O7 -0.07156 0.02136 -0.11306
O8 0.12841 0.04798 -0.18052
O9 -0.04240 -0.12012 -0.25034
O10 -0.06206 -0.03195 -0.03274
O11 0.10247 0.06532 -0.17472
O12 -0.09758 -0.08535 0.19265
O13 -0.01709 0.00187 -0.03558
O14 0.01457 -0.00010 0.03371
O15 -0.10437 -0.05389 -0.38820
O16 0.10782 0.05169 0.37859
O17 -0.08228 -0.17813 0.31962
O18 0.07805 0.18447 -0.36002
O19 0.10181 -0.02336 0.15515
O20 -0.14054 -0.05051 0.22712
O21 0.03566 0.11857 0.30252
O22 0.06979 0.03784 0.04148
O23 -0.14277 -0.20479 0.00237
O24 0.15806 0.18429 0.00061
O25 -0.08456 0.03332 -0.12752
O26 0.13317 0.03925 -0.19232
O27 -0.03976 -0.11423 -0.30354
O28 -0.06484 -0.03256 -0.02684
O29 0.11652 0.06359 -0.19195
O30 -0.11707 -0.06623 0.18869
O31 -0.01943 0.00680 -0.03475
O32 0.02042 -0.00715 0.03528
O33 -0.12950 -0.05161 -0.33282
O34 0.12199 0.03802 0.28634
O35 -0.06398 -0.18654 0.35102
O36 0.07504 0.18874 -0.35439
Si1 -0.11106 -0.34448 0.04016
Si2 -0.23603 -0.11762 -0.26102
Si3 0.23127 0.12283 0.26376
Si4 0.05474 0.25741 0.28698
Si5 -0.05029 -0.24433 -0.31967
Si6 0.19033 0.01320 -0.34803
Si7 -0.20775 -0.01299 0.33790
Si8 -0.11245 -0.34125 0.01865
Si9 0.11117 0.34016 -0.03081
Si10 0.26215 0.11411 0.21840
Si11 0.03818 0.24088 0.24752
Si12 -0.05614 -0.24138 -0.24874
Ge1 0.12432 0.32617 -0.02596
Ge2 -0.26132 -0.09773 -0.22023
Ge3 0.23367 0.03292 -0.25611
Ge4 -0.24071 -0.01793 0.24080
Sn1 0.08491 -0.03429 -0.04580
Sn2 -0.08996 0.02976 0.06219
Sn3 0.08523 -0.03332 -0.03664
Sn4 -0.07545 0.04190 0.02971

strain yz +2%
b1 6×4×2 0.36095574 187.63514979 187.99610552
b2 6×4×2 -0.89547418 180.88518153 179.98970735
b3 6×4×2 0.42062572 185.58164631 186.00227204
stress -0.7574 0.2933 0.2154 1.9493 0.3643 -0.1891
O1 0.05161 -0.04584 0.07022
O2 -0.03430 -0.02025 0.02051
O3 -0.07303 -0.02951 -0.20906
O4 -0.03306 0.04284 -0.08510
O5 0.00822 0.16432 0.37899
O6 -0.00702 -0.15099 -0.37205
O7 -0.04139 0.03185 -0.06447
O8 0.03466 0.02221 -0.02013
O9 0.08203 -0.00640 0.17514
O10 0.01081 -0.03372 0.09459
O11 0.19575 0.21356 -0.14111
O12 -0.18032 -0.22801 0.19832
O13 0.00661 0.19027 0.01087
O14 -0.01198 -0.17881 -0.01086
O15 0.04454 0.01276 0.08577
O16 -0.04831 -0.00430 -0.08596
O17 -0.07323 -0.21197 0.35262
O18 0.06422 0.26065 -0.38170
O19 0.07130 -0.07004 0.06178
O20 -0.06737 -0.06168 0.03980
O21 -0.08340 -0.04546 -0.22501
O22 -0.01538 0.00921 -0.09927
O23 -0.02953 0.20364 0.43426
O24 0.00707 -0.20406 -0.38944
O25 -0.08134 0.07162 -0.07373
O26 0.06049 0.05871 -0.01318
O27 0.08839 0.04588 0.22043
O28 0.01557 -0.02167 0.09208
O29 0.18471 0.19186 -0.13260
O30 -0.18990 -0.20634 0.14038
O31 0.00038 0.26036 -0.02421
O32 0.00510 -0.24499 -0.00240
O33 0.05563 -0.00841 0.08741
O34 -0.04578 0.04254 -0.05712
O35 -0.04984 -0.25756 0.39089
O36 0.06440 0.26411 -0.39605
Si1 -0.18687 0.07286 0.67205
Si2 -0.04461 -0.12481 0.15863
Si3 0.03701 0.13439 -0.17604
Si4 0.15900 -0.00175 -0.50532
Si5 -0.14290 0.00017 0.48052
Si6 0.12365 -0.35336 0.00777
Si7 -0.12362 0.33438 -0.00761
Si8 -0.18744 0.03429 0.67353
Si9 0.17970 -0.00711 -0.67251
Si10 0.07635 0.09431 -0.15064
Si11 0.17671 -0.11021 -0.47588
Si12 -0.14951 0.10245 0.46918
Ge1 0.16750 -0.08653 -0.63936
Ge2 -0.09155 -0.10577 0.12073
Ge3 0.19629 -0.29528 -0.03920
Ge4 -0.18166 0.26545 0.01369
Sn1 0.06919 0.11801 0.01836
Sn2 -0.07995 -0.14167 -0.00556
Sn3 0.08059 0.10737 0.02428
Sn4 -0.06425 -0.09357 -0.03723

strain yz -2%
b1 6×4×2 0.36180522 187.63514979 187.99695501
b2 6×4×2 -0.89785157 180.88518153 179.98732996
b3 6×4×2 0.42040021 185.58164631 186.00204652
stress 0.7006 -0.3694 -0.3287 -1.9697 -0.3471 0.1790
O1 -0.05021 0.04669 -0.06919
O2 0.03256 0.01827 -0.02297
O3 0.08185 0.04050 0.23865
O4 0.02718 -0.03468 0.08035
O5 -0.01328 -0.17402 -0.40743
O6 0.01148 0.15904 0.39822
O7 0.04029 -0.03306 0.06279
O8 -0.03216 -0.01989 0.02286
O9 -0.09097 -0.00508 -0.20606
O10 -0.00572 0.02894 -0.09084
O11 -0.18467 -0.20576 0.13495
O12 0.17163 0.21891 -0.18758
O13 -0.00867 -0.18967 -0.01111
O14 0.01374 0.17865 0.01091
O15 -0.04601 -0.00833 -0.07524
O16 0.04910 -0.00047 0.07494
O17 0.06546 0.19651 -0.32326
O18 -0.05893 -0.24405 0.35477
O19 -0.06981 0.07174 -0.05906
O20 0.06695 0.06139 -0.04017
O21 0.09555 0.04933 0.25335
O22 0.01108 -0.00433 0.09665
O23 0.02344 -0.21859 -0.45957
O24 -0.00071 0.21793 0.41483
O25 0.07468 -0.07015 0.06955
O26 -0.05916 -0.05931 0.01198
O27 -0.10075 -0.04926 -0.24780
O28 -0.01178 0.01694 -0.08867
O29 -0.17319 -0.18473 0.12541
O30 0.17967 0.19860 -0.13304
O31 -0.00517 -0.25979 0.02594
O32 -0.00191 0.24252 0.00079
O33 -0.05741 0.01255 -0.07468
O34 0.04874 -0.04815 0.04518
O35 0.04663 0.24429 -0.36452
O36 -0.05931 -0.25045 0.36978
Si1 0.17206 -0.11313 -0.67525
Si2 0.04100 0.12458 -0.16744
Si3 -0.03444 -0.13370 0.18384
Si4 -0.14267 0.02634 0.52167
Si5 0.12747 -0.02077 -0.49955
Si6 -0.12794 0.37187 -0.00346
Si7 0.12719 -0.35049 0.00257
Si8 0.17344 -0.07006 -0.67698
Si9 -0.16676 0.04064 0.67314
Si10 -0.07217 -0.09546 0.15587
Si11 -0.16043 0.13054 0.49779
Si12 0.13359 -0.12364 -0.49017
Ge1 -0.15267 0.11897 0.64075
Ge2 0.09028 0.11119 -0.12484
Ge3 -0.19832 0.31015 0.04331
Ge4 0.18686 -0.27979 -0.01687
Sn1 -0.05405 -0.12495 -0.02478
Sn2 0.06369 0.14881 0.01661
Sn3 -0.06657 -0.11643 -0.03125
Sn4 0.05022 0.10227 0.04434

strain xz +2%
b1 6×4×2 0.36135262 187.63514979 187.99650241
b2 6×4×2 -0.89626153 180.88518153 179.98892000
b3 6×4×2 0.42047068 185.58164631 186.00211700
stress 0.2130 -0.1959 -0.4594 0.3648 2.1402 -0.7367
O1 -0.25449 0.05270 -0.17244
O2 -0.33835 -0.07176 0.24984
O3 -0.01607 -0.08663 -0.09447
O4 -0.19221 -0.05646 -0.14364
O5 -0.08288 0.02423 0.30746
O6 0.08526 -0.02582 -0.33307
O7 0.24420 -0.04515 0.16356
O8 0.34133 0.07034 -0.25199
O9 -0.00478 0.09531 0.12205
O10 0.20180 0.04026 0.13612
O11 0.34153 0.21159 -0.18139
O12 -0.28682 -0.19379 0.19638
O13 0.05141 -0.01492 0.05152
O14 -0.04435 0.00967 -0.04138
O15 0.10473 0.03491 0.19100
O16 -0.10792 -0.03840 -0.19683
O17 0.01611 -0.05503 0.13258
O18 -0.01779 0.04641 -0.12920
O19 -0.28796 0.08196 -0.20166
O20 -0.37359 -0.10393 0.29914
O21 -0.00586 -0.10317 -0.10951
O22 -0.22207 -0.04893 -0.15324
O23 -0.08524 -0.01145 0.31610
O24 0.08837 -0.01239 -0.35463
O25 0.25842 -0.07951 0.15108
O26 0.34685 0.09543 -0.26641
O27 0.00815 0.11007 0.11663
O28 0.20485 0.04866 0.14387
O29 0.36061 0.20436 -0.20079
O30 -0.36097 -0.20935 0.20032
O31 0.07459 -0.02809 0.04496
O32 -0.05779 0.03521 -0.05336
O33 0.13820 0.04377 0.24902
O34 -0.08888 -0.03915 -0.22038
O35 0.01717 -0.02989 0.10813
O36 -0.00849 0.04363 -0.12996
Si1 -0.00355 -0.21391 0.21331
Si2 -0.32729 -0.05047 0.46458
Si3 0.34211 0.04605 -0.46083
Si4 0.44054 0.17481 -0.10864
Si5 -0.47545 -0.16451 0.09979
Si6 -0.32369 0.15429 -0.37503
Si7 0.29631 -0.15046 0.41115
Si8 0.02019 -0.21705 0.20922
Si9 -0.02600 0.20694 -0.19765
Si10 0.23376 0.07301 -0.51889
Si11 0.50850 0.20592 -0.07823
Si12 -0.50745 -0.17606 0.10997
Ge1 -0.00030 0.19281 -0.23739
Ge2 -0.23828 -0.09792 0.51707
Ge3 -0.21151 0.22468 -0.45708
Ge4 0.21788 -0.21589 0.47239
Sn1 0.07531 0.11610 -0.14883
Sn2 -0.08497 -0.12357 0.16015
Sn3 0.09270 0.12882 -0.15805
Sn4 -0.07588 -0.10829 0.13756

strain xz -2%
b1 6×4×2 0.36139291 187.63514979 187.99654270
b2 6×4×2 -0.89709388 180.88518153 179.98808764
b3 6×4×2 0.42056516 185.58164631 186.00221147
stress -0.3251 0.1432 0.3503 -0.3463 -2.1381 0.7177
O1 0.27938 -0.06056 0.18936
O2 0.30904 0.06280 -0.22871
O3 0.01659 0.08935 0.09207
O4 0.21148 0.06265 0.14980
O5 0.07691 -0.02500 -0.29122
O6 -0.07750 0.02607 0.31449
O7 -0.26762 0.05242 -0.17961
O8 -0.31098 -0.06160 0.23051
O9 0.00549 -0.09919 -0.12314
O10 -0.22296 -0.04039 -0.14516
O11 -0.32773 -0.19981 0.16816
O12 0.28071 0.18475 -0.18421
O13 -0.04901 0.01297 -0.05346
O14 0.04182 -0.00739 0.04378
O15 -0.10331 -0.03923 -0.20118
O16 0.10680 0.04223 0.20846
O17 -0.00913 0.05202 -0.12555
O18 0.00663 -0.04722 0.12865
O19 0.31457 -0.08637 0.22716
O20 0.34661 0.09707 -0.27072
O21 0.01018 0.09932 0.10542
O22 0.24671 0.05084 0.16413
O23 0.07121 0.00852 -0.28674
O24 -0.07501 0.01289 0.32497
O25 -0.28652 0.08898 -0.17180
O26 -0.31894 -0.09118 0.23554
O27 -0.01291 -0.10550 -0.11253
O28 -0.22854 -0.04977 -0.15326
O29 -0.34346 -0.19280 0.18369
O30 0.34518 0.19797 -0.18303
O31 -0.07554 0.02259 -0.04572
O32 0.05698 -0.03271 0.05415
O33 -0.14386 -0.04790 -0.26508
O34 0.09369 0.04242 0.23543
O35 -0.00650 0.03614 -0.11136
O36 -0.00062 -0.04710 0.13151
Si1 0.00271 0.20754 -0.20596
Si2 0.28822 0.03695 -0.46300
Si3 -0.30547 -0.03165 0.45678
Si4 -0.44872 -0.16264 0.09284
Si5 0.47852 0.14758 -0.08304
Si6 0.35162 -0.16244 0.37675
Si7 -0.32657 0.15858 -0.41170
Si8 -0.01825 0.21451 -0.20664
Si9 0.02348 -0.20653 0.19565
Si10 -0.19235 -0.06098 0.51741
Si11 -0.51242 -0.19090 0.05346
Si12 0.51089 0.16030 -0.08784
Ge1 -0.00018 -0.18760 0.22851
Ge2 0.20070 0.08977 -0.51168
Ge3 0.24684 -0.23078 0.45242
Ge4 -0.25289 0.22206 -0.47058
Sn1 -0.05850 -0.11742 0.15114
Sn2 0.06681 0.12356 -0.15838
Sn3 -0.07390 -0.12720 0.15977
Sn4 0.05959 0.10899 -0.14070

strain xy +2%
b1 6×4×2 0.36007649 187.63514979 187.99522628
b2 6×4×2 -0.89572308 180.88518153 179.98945845
b3 6×4×2 0.42036198 185.58164631 186.00200829
stress 0.1995 -0.4562 0.2433 -0.1776 -0.7275 2.5584
O1 -0.22338 0.16392 0.04113
O2 -0.23187 -0.20106 -0.06265
O3 0.09385 -0.23269 -0.07115
O4 -0.22690 0.19208 -0.07336
O5 0.04290 0.05019 -0.00035
O6 -0.03873 -0.04899 0.00243
O7 0.21549 -0.15571 -0.03237
O8 0.22843 0.19768 0.06743
O9 -0.12405 0.25656 0.08494
O10 0.23309 -0.25671 0.05288
O11 0.03346 0.02373 0.18414
O12 -0.00113 0.02619 -0.17238
O13 0.00138 0.57270 0.01981
O14 -0.01812 -0.51752 -0.02512
O15 0.03362 0.03519 0.05066
O16 -0.03644 -0.03457 -0.05120
O17 -0.04212 -0.04287 -0.06592
O18 0.01531 0.03038 0.06932
O19 -0.23187 0.20617 0.05994
O20 -0.20241 -0.17267 -0.09722
O21 0.08470 -0.25161 -0.08627
O22 -0.26828 0.25321 -0.06157
O23 0.04673 0.03472 -0.03392
O24 -0.04482 -0.04877 0.01010
O25 0.24721 -0.21108 -0.07283
O26 0.21435 0.21019 0.08037
O27 -0.10030 0.27206 0.09297
O28 0.24828 -0.24929 0.06022
O29 0.05064 0.04561 0.17612
O30 -0.04737 -0.04041 -0.17938
O31 0.02545 0.55853 0.01371
O32 -0.04950 -0.51650 -0.00957
O33 0.03224 0.03443 0.05009
O34 -0.02631 -0.01282 -0.04452
O35 -0.02536 -0.04657 -0.06233
O36 0.02904 0.04505 0.07117
Si1 -0.44773 0.24644 -0.23885
Si2 0.40238 -0.38377 -0.10795
Si3 -0.40866 0.38332 0.09440
Si4 -0.16155 -0.35358 0.16680
Si5 0.25390 0.30887 -0.15369
Si6 0.40358 0.36907 0.14538
Si7 -0.38691 -0.38060 -0.15033
Si8 -0.44996 0.23942 -0.25138
Si9 0.45800 -0.23720 0.24455
Si10 -0.36502 0.42753 0.14216
Si11 -0.21916 -0.29609 0.18753
Si12 0.24174 0.26644 -0.16216
Ge1 0.38033 -0.24772 0.21339
Ge2 0.31530 -0.46740 -0.14580
Ge3 0.32068 0.41037 0.22138
Ge4 -0.27938 -0.45265 -0.19891
Sn1 -0.01702 -0.27324 0.08704
Sn2 0.01337 0.26982 -0.08959
Sn3 0.00233 -0.25661 0.09014
Sn4 0.00652 0.25881 -0.07942

strain xy -2%
b1 6×4×2 0.36266405 187.63514979 187.99781383
b2 6×4×2 -0.89760511 180.88518153 179.98757642
b3 6×4×2 0.42068175 185.58164631 186.00232807
stress -0.3593 0.3257 -0.3025 0.1899 0.7270 -2.5569
O1 0.19547 -0.14246 -0.04212
O2 0.26302 0.22595 0.05991
O3 -0.08789 0.22011 0.06707
O4 0.21191 -0.16648 0.06527
O5 -0.04460 -0.04709 0.00066
O6 0.04026 0.04622 -0.00398
O7 -0.18837 0.13457 0.03358
O8 -0.25894 -0.22224 -0.06484
O9 0.11826 -0.24360 -0.08374
O10 -0.21161 0.22895 -0.04684
O11 -0.04689 -0.02539 -0.19614
O12 0.01476 -0.02473 0.18334
O13 -0.00828 -0.57609 -0.02641
O14 0.02242 0.52462 0.03139
O15 -0.02492 -0.03759 -0.04241
O16 0.02741 0.03661 0.04278
O17 0.05721 0.04845 0.06653
O18 -0.02982 -0.03736 -0.06451
O19 0.20243 -0.17779 -0.05350
O20 0.23444 0.19875 0.10144
O21 -0.07399 0.23064 0.07810
O22 0.24625 -0.22471 0.05624
O23 -0.05128 -0.03375 0.04131
O24 0.04785 0.04594 -0.01813
O25 -0.22086 0.18728 0.06646
O26 -0.24255 -0.23954 -0.08792
O27 0.08744 -0.24833 -0.08384
O28 -0.22750 0.22151 -0.05467
O29 -0.06572 -0.05073 -0.18789
O30 0.06211 0.04423 0.19082
O31 -0.03772 -0.57341 -0.02346
O32 0.05733 0.53107 0.01695
O33 -0.02642 -0.03675 -0.04109
O34 0.02234 0.01490 0.03778
O35 0.04178 0.06115 0.05238
O36 -0.04665 -0.05919 -0.06219
Si1 0.44590 -0.21170 0.23504
Si2 -0.37033 0.37142 0.11546
Si3 0.37685 -0.36976 -0.10459
Si4 0.17250 0.34599 -0.17531
Si5 -0.26639 -0.30801 0.16289
Si6 -0.43626 -0.38411 -0.13256
Si7 0.42076 0.39291 0.13740
Si8 0.45147 -0.20164 0.24331
Si9 -0.45897 0.19871 -0.23658
Si10 0.32953 -0.41698 -0.14830
Si11 0.23200 0.28945 -0.19686
Si12 -0.25175 -0.26421 0.17227
Ge1 -0.38193 0.22089 -0.20955
Ge2 -0.27860 0.46071 0.15308
Ge3 -0.35336 -0.42141 -0.21151
Ge4 0.31535 0.46288 0.19141
Sn1 0.04675 0.27303 -0.09378
Sn2 -0.04145 -0.26896 0.10002
Sn3 0.02340 0.25202 -0.09365
Sn4 -0.03415 -0.25498 0.08347
```

A change of one cycle is a polarisation of one electron's charge times that vector over the volume. For the strain yz the phases change by -0.00085, 0.00238, 0.00023 over 4%. Multiplying by the unstrained vectors, dividing by 793.97 Å³ and by the strain, and taking 1 e/Å² as 16.022 C/m² gives -0.003, 0.010, 0.002 C/m² along x, y and z. Here and below a 3×6 matrix has the polarisation along x, y and z as rows and the strains xx, yy, zz, yz, xz and xy as columns. With the atoms held, and averaged over the symmetry, the piezoelectric tensor e in C/m² is:

```
-0.006   0.008   0.000  -0.003   0.000  -0.007
-0.009  -0.001   0.008   0.010   0.004   0.008
 0.006   0.004   0.003   0.002  -0.001  -0.003
```

Real atoms don't stay put. The strain's forces on them, Λ, shift them by Φ⁻¹Λ, where Φ is the force constants, and the Born charges turn those shifts into a polarisation. The shifts, in Å for a strain of 1, are the following for one atom of each site, along x, y and z:

| Site | xx | yy | zz | yz | xz | xy |
| --- | --- | --- | --- | --- | --- | --- |
| O1 | 1.54 -0.10 -2.17 | -2.96 -5.04 1.95 | 1.93 0.84 -0.09 | -1.56 -0.47 1.34 | 1.17 0.43 -0.32 | -1.40 2.10 1.50 |
| O2 | -1.41 -1.75 -1.87 | 3.62 0.11 0.19 | -3.05 3.04 -3.63 | 1.15 -0.85 -0.63 | -2.26 1.25 -1.00 | 1.03 -1.89 -1.00 |
| O3 | -2.78 -1.21 0.33 | -0.89 3.46 -0.63 | -0.28 1.87 1.09 | -0.55 -0.42 1.39 | -0.22 0.64 -0.45 | 0.91 -2.24 1.94 |
| O4 | -1.08 -0.71 1.67 | 1.33 -3.41 -0.49 | 0.33 -0.82 -1.87 | 0.77 -0.26 -1.15 | -0.50 -0.42 -1.14 | -1.67 1.29 0.65 |
| O5 | 2.09 -0.82 1.06 | 0.46 3.30 -1.42 | 0.28 3.00 -1.47 | -0.22 1.44 -0.19 | -1.19 0.10 0.26 | 0.03 1.77 -0.56 |
| O6 | -1.25 0.34 -0.97 | -0.29 -3.42 1.61 | -0.41 -2.85 2.07 | 0.17 -1.32 0.42 | 1.43 -0.27 -0.21 | -0.08 -1.68 0.52 |
| O7 | -1.35 -0.04 2.64 | 3.63 6.04 -1.88 | -3.01 -0.79 0.97 | 1.15 0.52 -1.10 | -1.51 -0.79 0.52 | 1.45 -1.79 -1.56 |
| O8 | 1.56 1.98 1.71 | -2.95 -0.07 0.33 | 1.94 -2.09 3.71 | -1.57 1.29 0.52 | 1.95 -1.13 0.71 | -0.98 2.16 1.07 |
| O9 | 3.70 1.46 -0.71 | 0.69 -3.09 0.63 | 0.07 -1.26 -0.44 | 0.60 0.79 -1.26 | 0.27 -0.74 0.44 | -0.72 2.49 -2.04 |
| O10 | 1.63 1.37 -1.68 | -1.44 4.04 0.90 | -0.61 1.41 2.75 | -0.79 0.54 1.30 | 1.15 0.39 0.91 | 1.72 -1.12 -0.88 |
| O11 | 1.65 -3.01 -0.03 | -1.32 2.77 1.56 | -0.96 1.96 3.95 | -0.76 1.71 0.56 | 1.63 -0.33 -0.57 | 1.23 -1.31 1.26 |
| O12 | -1.11 2.66 0.38 | 0.99 -2.15 -1.49 | 0.73 -1.74 -3.47 | 0.84 -1.46 -0.32 | -1.04 0.09 0.60 | -1.15 1.72 -1.08 |
| O13 | 3.05 0.70 -1.41 | 1.95 -1.72 3.84 | -0.19 0.07 2.23 | -0.13 0.07 1.11 | 0.08 0.16 0.94 | -1.08 2.10 -1.06 |
| O14 | -2.95 -0.83 0.79 | -2.41 2.22 -4.59 | -0.17 0.25 -1.94 | 0.08 0.14 -0.99 | 0.23 -0.31 -0.74 | 1.12 -1.81 0.75 |
| O15 | 1.90 -1.00 -0.47 | 0.12 -0.60 -0.85 | 0.58 0.37 -0.77 | 0.59 0.44 -0.75 | 0.85 -0.08 -0.54 | 0.95 0.46 -0.73 |
| O16 | -1.50 0.48 0.36 | -0.21 0.13 1.03 | -0.75 -0.11 1.00 | -0.57 0.00 0.67 | -0.62 0.27 0.42 | -1.12 -0.52 0.76 |
| O17 | 1.77 -1.09 -1.19 | 1.54 -0.91 -0.01 | 0.66 0.34 -2.62 | 0.22 -1.17 -0.82 | -1.49 0.39 0.39 | 0.94 -0.90 -2.02 |
| O18 | -2.36 1.04 0.53 | -1.88 1.05 -0.32 | -1.03 0.46 3.35 | -0.09 1.80 1.22 | 2.18 -0.38 -0.36 | -0.95 0.82 1.79 |
| O19 | 1.26 -0.26 -1.62 | -4.34 -5.29 1.57 | 4.47 1.29 -1.76 | -2.12 -0.70 0.89 | 0.72 0.22 -0.08 | -1.45 1.55 1.11 |
| O20 | -1.90 -0.80 -0.87 | 3.85 -0.99 0.40 | -3.04 2.53 -3.96 | 2.11 -1.95 0.23 | -1.97 1.19 -0.50 | 0.93 -1.36 -1.05 |
| O21 | -2.65 -0.30 0.19 | -0.64 1.68 -0.13 | -0.55 1.54 -0.17 | 0.10 -1.29 1.04 | -0.12 1.07 -1.04 | 0.56 -2.35 2.00 |
| O22 | -1.55 -1.70 1.57 | 1.05 -2.97 -0.08 | 0.54 -1.92 -2.15 | 0.23 0.09 -1.33 | -1.09 -0.45 -0.40 | -1.73 1.06 0.39 |
| O23 | 1.28 -1.07 0.98 | 1.14 2.00 -1.32 | 0.33 1.71 -1.73 | -0.26 0.72 -0.38 | -0.79 -0.18 0.29 | -0.34 2.23 -0.71 |
| O24 | -1.61 1.12 -0.78 | -0.76 -2.44 1.44 | -0.35 -1.54 0.72 | 0.30 -1.28 0.35 | 0.54 0.18 -0.32 | 0.27 -2.25 0.84 |
| O25 | -1.86 0.48 2.15 | 4.09 5.12 -1.27 | -2.99 -1.01 0.29 | 2.10 0.19 -1.03 | -1.03 -0.16 0.13 | 1.35 -1.98 -1.41 |
| O26 | 1.34 0.75 0.86 | -4.36 1.01 -0.83 | 4.46 -3.90 4.19 | -2.08 1.55 -0.24 | 1.82 -1.09 0.77 | -0.88 0.97 1.02 |
| O27 | 2.03 0.35 -0.07 | 0.47 -1.66 -0.16 | 0.53 -2.60 -0.35 | 0.11 1.03 -1.20 | -0.15 -0.98 0.92 | -0.52 2.13 -1.83 |
| O28 | 1.40 1.90 -1.58 | -0.74 2.78 0.22 | -0.26 1.23 1.24 | -0.05 -0.32 0.99 | 0.70 0.53 0.53 | 1.76 -1.20 -0.45 |
| O29 | 1.41 -2.36 0.43 | -0.64 1.38 1.24 | -0.59 1.18 2.44 | -0.09 0.67 0.51 | 1.18 0.06 -0.55 | 1.24 -1.41 1.26 |
| O30 | -1.62 2.30 -0.34 | 0.96 -2.13 -1.28 | 0.81 -1.83 -3.42 | 0.25 -0.95 -0.58 | -1.54 0.09 0.50 | -1.20 1.16 -1.14 |
| O31 | 2.97 0.16 -1.10 | 1.26 -2.20 2.48 | 0.74 -0.11 1.71 | -0.65 0.17 -0.33 | -0.04 0.06 0.64 | -1.60 1.97 0.13 |
| O32 | -3.22 0.00 1.15 | -1.68 1.69 -2.16 | -0.32 0.08 -1.62 | 0.73 -0.54 -0.02 | -0.17 0.08 -0.74 | 1.42 -2.01 0.35 |
| O33 | 0.55 0.02 -0.07 | 0.93 -0.17 0.03 | 0.19 1.28 -1.40 | 0.85 -0.11 0.17 | 0.32 0.07 -0.27 | 1.15 0.25 -0.80 |
| O34 | -0.60 0.01 -0.06 | -0.56 0.13 -0.30 | -0.24 -1.54 1.51 | -0.78 -0.01 -0.21 | -0.42 -0.13 0.36 | -1.14 -0.17 0.82 |
| O35 | 2.31 -0.98 -0.26 | 1.50 -1.29 -0.47 | 1.27 -1.02 -2.78 | -0.48 -0.90 -1.04 | -1.98 0.41 0.90 | 0.73 -0.52 -1.83 |
| O36 | -2.62 1.18 0.38 | -1.46 0.86 0.29 | -1.05 0.57 2.17 | 0.38 0.85 0.86 | 1.78 -0.46 -1.01 | -0.89 0.45 1.89 |
| Si1 | -0.68 -0.70 -0.04 | -1.33 2.61 0.50 | -0.63 1.28 2.85 | -0.56 0.89 1.29 | 1.27 0.03 -0.02 | 0.47 -0.76 0.98 |
| Si2 | 0.98 1.09 -0.53 | -1.26 -1.85 1.66 | 0.79 -0.26 1.88 | -0.98 0.10 1.05 | 0.53 -0.03 0.54 | -0.90 1.32 0.58 |
| Si3 | -0.69 -1.31 0.42 | 1.43 2.13 -1.67 | -1.47 0.64 -1.50 | 0.75 0.18 -1.00 | -0.54 -0.02 -0.53 | 0.88 -1.11 -0.61 |
| Si4 | 0.73 0.22 0.61 | 1.06 -0.87 0.27 | 0.34 -0.04 -1.38 | 0.52 0.08 -0.26 | -0.40 -0.03 0.18 | -1.22 1.59 -0.53 |
| Si5 | -0.27 -0.30 -0.69 | -1.30 1.32 -0.21 | -0.62 0.38 2.03 | -0.49 0.16 0.44 | 0.91 -0.10 -0.16 | 1.27 -1.39 0.44 |
| Si6 | -0.96 -0.71 0.23 | 1.79 3.10 -1.00 | -1.65 1.88 -0.57 | 0.48 0.00 -0.04 | -1.45 0.29 -0.27 | 1.21 -0.85 -0.21 |
| Si7 | 1.41 0.64 -0.21 | -1.48 -2.69 1.20 | 1.00 -1.37 1.12 | -0.72 0.24 0.18 | 1.37 -0.43 0.26 | -1.15 1.06 0.17 |
| Si8 | -0.84 -0.14 0.05 | -0.81 1.42 0.48 | -0.49 1.06 1.51 | 0.05 -0.03 0.97 | 0.92 0.25 -0.43 | 0.47 -0.93 1.13 |
| Si9 | 0.53 0.25 0.01 | 0.96 -1.78 -0.55 | 0.69 -1.70 -2.28 | 0.08 -0.17 -1.18 | -1.26 -0.20 0.36 | -0.49 0.79 -1.07 |
| Si10 | -1.39 -0.42 0.71 | 2.04 1.56 -0.66 | -1.61 0.65 -1.87 | 1.48 -0.53 -0.27 | -0.63 0.32 -0.48 | 1.01 -1.17 -0.72 |
| Si11 | 0.27 -0.29 0.55 | 1.09 -1.18 0.02 | 0.66 -0.70 -1.72 | 0.04 0.08 -0.81 | -0.67 -0.15 0.23 | -1.41 1.47 -0.41 |
| Si12 | -0.52 0.38 -0.43 | -0.83 0.73 0.08 | -0.42 0.41 1.00 | 0.08 -0.43 0.65 | 0.36 0.25 -0.23 | 1.39 -1.60 0.57 |
| Ge1 | 1.13 0.85 -0.18 | 1.00 -2.08 -0.56 | 0.28 -0.77 -2.19 | 0.65 -0.60 -1.17 | -0.78 -0.07 -0.07 | -0.31 0.84 -1.07 |
| Ge2 | 0.92 0.69 -0.64 | -2.29 -1.83 0.60 | 2.52 -0.98 1.72 | -1.46 0.09 0.25 | 0.35 -0.27 0.65 | -0.95 0.89 0.77 |
| Ge3 | -1.48 -0.01 0.10 | 2.38 1.80 -0.72 | -1.85 1.23 -1.24 | 1.28 -0.86 0.00 | -1.31 0.53 -0.54 | 1.28 -0.53 -0.14 |
| Ge4 | 0.94 0.10 0.05 | -2.55 -2.06 0.62 | 2.57 -1.82 0.55 | -1.19 0.45 -0.13 | 1.08 -0.47 0.58 | -1.30 0.23 0.17 |
| Sn1 | -3.03 -0.48 -0.34 | -1.07 -0.15 1.02 | -1.29 -0.20 1.17 | 0.61 0.80 0.58 | 0.68 1.06 -1.64 | -0.70 -2.10 -0.06 |
| Sn2 | 3.22 0.20 0.76 | 1.09 -0.24 -1.12 | 1.35 0.38 -1.54 | -0.73 -0.81 -0.72 | -0.65 -1.05 1.83 | 0.59 2.05 -0.02 |
| Sn3 | -2.68 -1.64 -0.61 | -1.54 0.00 0.11 | -0.98 -1.39 2.15 | 0.28 0.78 0.22 | 1.21 0.75 -1.74 | -0.92 -1.53 0.28 |
| Sn4 | 2.43 1.28 0.28 | 1.59 -0.14 -0.09 | 0.79 1.43 -1.43 | -0.14 -0.41 -0.04 | -0.89 -0.42 1.51 | 0.88 1.61 -0.12 |

They add this to e, in C/m²:

```
 0.013  -0.018   0.007   0.002  -0.003   0.015
 0.003  -0.004   0.007  -0.004   0.010  -0.025
-0.020  -0.009   0.016   0.002   0.007   0.007
```

So the whole tensor is:

```
 0.007  -0.009   0.007   0.000  -0.003   0.008
-0.006  -0.005   0.015   0.006   0.013  -0.017
-0.014  -0.005   0.019   0.004   0.006   0.004
```

Its largest entry has a size of 0.02 ± 0.01 C/m². None of the tests changes it in these digits.

The same shifts lower the elastic constants by ΛᵀΦ⁻¹Λ/V, from a mean of 316.2 GPa for C₁₁, C₂₂ and C₃₃ with the atoms held to 62.0. At zero field, in GPa, they are:

```
 83.5   19.3   12.1  -11.6   -2.3   -3.1
 19.3   59.5    8.6   -3.7   -5.0   -0.2
 12.1    8.6   42.9    0.3   -3.7   -8.4
-11.6   -3.7    0.3   29.0    4.1   -4.2
 -2.3   -5.0   -3.7    4.1   24.2   -7.5
 -3.1   -0.2   -8.4   -4.2   -7.5   31.8
```

The response to a stress is d = e C⁻¹, in pC/N:

```
 0.12  -0.23   0.25   0.06  -0.02   0.34
-0.11  -0.06   0.37   0.02   0.48  -0.34
-0.22  -0.07   0.63   0.03   0.41   0.37
```

Over all directions, the largest longitudinal coefficient, the charge on two faces for a force across them, is 0.8 ± 0.1 pC/N, along (0.28, 0.23, 0.93). Worked out again, it changes by 0.06 with every frequency raised by 0.30%, as the tests moved the first frozen mode, with its noise added in quadrature. The strained cells' mesh, cutoff and step weren't tested, and aren't in these error bars. In Kelvin's form, which doubles the shear constants, the lowest eigenvalue of the elastic constants is 29.1 GPa.

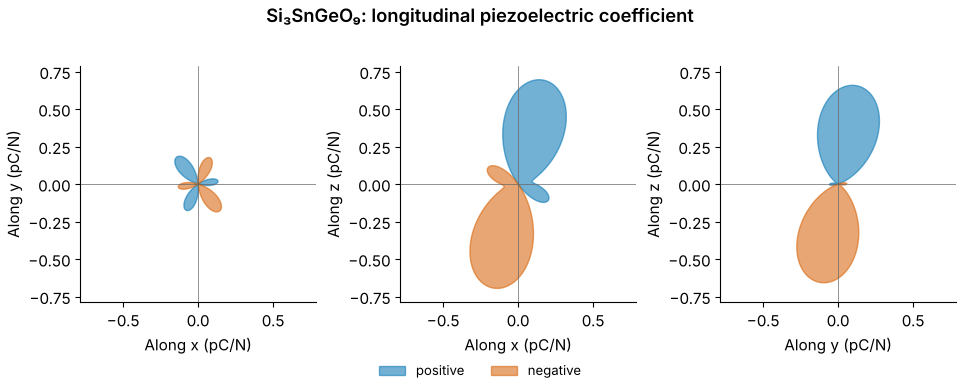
The longitudinal piezoelectric coefficient of ordering F1-28 (P1) in the three Cartesian planes. The distance from the centre is its size along that direction, and the colour its sign. A plane that looks empty has almost none.

#### Polarisation

The point group 1 is polar. A polarisation has a meaning only against a non-polar reference, and the nearest centrosymmetric arrangement that was found in this cell needs an atom to move by 3.71 Å, so none is given.

#### Second harmonics

Third-order perturbation theory in r²SCAN gives the electrons' static second-order susceptibility, half of which is the second-harmonic tensor. In pm/V, with the harmonic's polarisation as rows and the pump's pairs xx, yy, zz, yz, xz and xy as columns, it returned the susceptibility:

```
-0.0665  -0.2667   0.0360   0.0028   0.2323  -0.0479
-0.0479  -0.0302  -0.1238   0.1808   0.0028  -0.2667
 0.2323   0.1808   0.0571  -0.1238   0.0360   0.0028
```

Halved and averaged over the symmetry, that is:

```
-0.033  -0.133   0.018   0.001   0.116  -0.024
-0.024  -0.015  -0.062   0.090   0.001  -0.133
 0.116   0.090   0.029  -0.062   0.018   0.001
```

The largest static second-harmonic coefficient is d₁₂ = -0.1334 ± 0.0002 pm/V, and the root mean square for a powder is 0.146. That error bar is the program's own estimate, and leaves out the cutoff and the relaxation's tolerance, which can matter more. These are the limits at long wavelength. The indices' dispersion, which decides whether the phases can be matched, isn't included.

### Ordering F1-127 (P1)

#### Strained cells

The point group 1 has no inversion centre, so a strain can polarise the crystal. The relaxed cell was strained in each of the six ways, in both senses, with the atoms held at their fractional places. Each cell gave its polarisation as a Berry phase, its stress and its forces, in r²SCAN+rVV10 in our DFT code, on a mesh of 6×4×2 k-points. Shears are engineering strains, and a positive stress is a tension. The phases are along the cell's three vectors, in cycles, and only their changes mean anything. For each cell our DFT code printed the axis, the mesh, and the electronic, ionic and total phases, and returned the stress in GPa, as xx, yy, zz, yz, xz and xy, and the forces in eV/Å:

```
strain xx +1%
b1 6×4×2 -0.37493146 182.37316963 181.99823817
b2 6×4×2 -0.55897113 184.57894527 184.01997414
b3 6×4×2 -0.57676748 194.58320911 194.00644163
stress 2.9966 1.0165 0.7985 -0.3477 0.1281 0.1341
O1 -0.01980 -0.09003 -0.11690
O2 -0.00559 -0.10221 -0.12889
O3 -0.06720 0.05408 0.03339
O4 -0.31942 -0.07480 -0.09856
O5 0.06733 0.00323 -0.06545
O6 -0.07503 -0.00422 0.06210
O7 -0.05203 0.09992 0.10163
O8 0.01570 0.10600 0.12630
O9 0.08317 -0.06469 -0.02439
O10 0.26319 0.07125 0.10764
O11 0.23061 0.02896 0.12628
O12 -0.21976 -0.02929 -0.11568
O13 0.09621 0.01978 0.02319
O14 -0.08467 -0.02595 -0.01495
O15 0.05191 0.00387 0.04538
O16 -0.01926 -0.00439 -0.02583
O17 -0.07357 -0.03937 0.01388
O18 0.05845 0.03542 -0.01301
O19 0.02761 -0.08658 -0.09713
O20 -0.00763 -0.10442 -0.12834
O21 -0.06821 0.05335 0.02942
O22 -0.28072 -0.06155 -0.10062
O23 0.06056 0.00415 -0.05743
O24 -0.06278 -0.00557 0.04832
O25 -0.05227 0.10081 0.10019
O26 0.02282 0.10359 0.12255
O27 0.06832 -0.04726 -0.02708
O28 0.26667 0.06964 0.10722
O29 0.23751 0.02389 0.11738
O30 -0.21141 -0.03265 -0.13606
O31 0.06749 0.01744 0.01021
O32 -0.08778 -0.02167 -0.01409
O33 0.05349 0.00477 0.04286
O34 -0.02765 -0.00385 -0.02841
O35 -0.06619 -0.03216 0.01677
O36 0.06072 0.03760 -0.01420
Si1 -0.18519 -0.21280 -0.02267
Si2 0.01086 -0.17935 0.09710
Si3 0.20927 -0.08705 0.23799
Si4 -0.17990 0.12281 -0.25682
Si5 0.00483 -0.16068 0.13492
Si6 -0.18922 -0.20590 -0.01805
Si7 0.15736 0.21187 0.03521
Si8 -0.01348 0.20284 -0.12978
Si9 0.01024 -0.17956 0.09726
Si10 0.20511 -0.13459 0.25015
Si11 -0.17959 0.11895 -0.25002
Si12 -0.00437 -0.19753 0.14873
Ge1 0.20230 0.19302 0.02467
Ge2 -0.00293 0.16862 -0.12711
Ge3 0.00505 0.16490 -0.12245
Ge4 0.00610 0.16599 -0.12403
Sn1 -0.19238 -0.02519 0.04023
Sn2 0.19949 0.02511 -0.04459
Sn3 -0.18962 -0.02597 0.03606
Sn4 0.19529 0.02742 -0.03448

strain xx -1%
b1 6×4×2 -0.37394216 182.37316963 181.99922747
b2 6×4×2 -0.55737306 184.57894527 184.02157221
b3 6×4×2 -0.57760962 194.58320911 194.00559949
stress -3.1639 -1.0919 -0.8521 0.3777 -0.1495 -0.1472
O1 0.01855 0.09826 0.12670
O2 0.00743 0.11032 0.13874
O3 0.06711 -0.05414 -0.03235
O4 0.35245 0.07992 0.11042
O5 -0.06795 -0.00265 0.06705
O6 0.07560 0.00424 -0.06227
O7 0.05414 -0.10841 -0.11116
O8 -0.01401 -0.11255 -0.13719
O9 -0.08361 0.06645 0.02416
O10 -0.29163 -0.07516 -0.11923
O11 -0.26010 -0.03843 -0.13150
O12 0.24823 0.03890 0.12160
O13 -0.09606 -0.01878 -0.02394
O14 0.08528 0.02568 0.01595
O15 -0.05006 -0.00461 -0.04266
O16 0.01690 0.00512 0.02222
O17 0.08067 0.04477 -0.01748
O18 -0.06617 -0.04240 0.01891
O19 -0.03065 0.09496 0.10685
O20 0.01004 0.11299 0.13695
O21 0.06799 -0.05489 -0.03158
O22 0.31254 0.06393 0.11360
O23 -0.06178 -0.00368 0.05970
O24 0.06364 0.00511 -0.05066
O25 0.05529 -0.11014 -0.11084
O26 -0.02466 -0.11249 -0.13336
O27 -0.06845 0.04810 0.02785
O28 -0.29594 -0.07265 -0.12197
O29 -0.26760 -0.03204 -0.12518
O30 0.23803 0.04150 0.14533
O31 -0.06824 -0.01762 -0.01004
O32 0.08826 0.02234 0.01380
O33 -0.05042 -0.00947 -0.04502
O34 0.02493 0.00755 0.02942
O35 0.07297 0.03707 -0.01889
O36 -0.06665 -0.04202 0.01557
Si1 0.21601 0.23406 0.01921
Si2 -0.01490 0.19509 -0.10659
Si3 -0.24019 0.08888 -0.25489
Si4 0.20690 -0.12976 0.27477
Si5 -0.00516 0.17219 -0.14392
Si6 0.22019 0.22506 0.02349
Si7 -0.18439 -0.23171 -0.04004
Si8 0.02093 -0.21933 0.14376
Si9 -0.01833 0.19395 -0.10644
Si10 -0.23564 0.14316 -0.27146
Si11 0.20710 -0.12728 0.27233
Si12 0.00328 0.21346 -0.15844
Ge1 -0.23278 -0.21073 -0.02751
Ge2 0.00160 -0.18387 0.13839
Ge3 -0.00433 -0.17981 0.13197
Ge4 -0.00440 -0.17863 0.13410
Sn1 0.20296 0.03183 -0.03820
Sn2 -0.20736 -0.03013 0.04188
Sn3 0.19831 0.02780 -0.04129
Sn4 -0.20584 -0.02933 0.03942

strain yy +1%
b1 6×4×2 -0.37436104 182.37316963 181.99880859
b2 6×4×2 -0.55746349 184.57894527 184.02148178
b3 6×4×2 -0.57693408 194.58320911 194.00627503
stress 1.0192 3.0063 0.7200 0.1600 -0.0817 -0.1774
O1 0.08624 -0.12141 0.00184
O2 -0.10891 -0.15105 -0.00395
O3 -0.11944 0.21106 0.01400
O4 0.12135 -0.23719 0.03524
O5 0.01003 0.10549 0.09067
O6 -0.01457 -0.08262 -0.07149
O7 -0.08961 0.14541 0.00413
O8 0.12589 0.20645 0.00443
O9 0.13273 -0.26961 -0.02533
O10 -0.13983 0.24660 -0.02860
O11 0.00871 -0.06096 0.06925
O12 -0.00702 0.06319 -0.07609
O13 0.21971 -0.08299 0.11279
O14 -0.20955 0.04683 -0.08911
O15 0.01119 -0.00016 -0.03948
O16 -0.00423 0.01515 0.04415
O17 -0.01600 0.03556 -0.07897
O18 0.01823 -0.06240 0.09021
O19 0.06513 -0.10921 0.00110
O20 -0.10995 -0.15250 -0.00400
O21 -0.12095 0.21117 0.01088
O22 0.14010 -0.24191 0.03369
O23 0.01064 0.09001 0.07415
O24 -0.00904 -0.06981 -0.06178
O25 -0.08949 0.14503 0.00176
O26 0.10888 0.16165 -0.00011
O27 0.10995 -0.26727 -0.02067
O28 -0.13851 0.25466 -0.03082
O29 -0.00135 -0.07272 0.07055
O30 -0.02146 0.04053 -0.06847
O31 0.18351 -0.03781 0.09481
O32 -0.21663 0.03820 -0.07460
O33 0.01135 0.00069 -0.03719
O34 -0.00781 0.00585 0.03738
O35 -0.01082 0.07355 -0.09161
O36 0.02032 -0.05785 0.08445
Si1 0.12249 -0.01465 0.03300
Si2 0.18574 0.27087 0.04769
Si3 -0.13833 0.29537 -0.04977
Si4 0.12612 -0.33052 0.02369
Si5 -0.22603 0.13397 0.13678
Si6 0.12664 -0.01982 0.04601
Si7 -0.11299 0.01820 -0.04829
Si8 -0.15721 -0.29370 -0.05921
Si9 0.18273 0.27511 0.04472
Si10 -0.11882 0.33910 -0.03163
Si11 0.13440 -0.32834 0.00571
Si12 -0.19068 0.17059 0.16376
Ge1 -0.11560 0.04393 -0.04315
Ge2 -0.19359 -0.24190 -0.06348
Ge3 0.21646 -0.15134 -0.14444
Ge4 0.21841 -0.15503 -0.14328
Sn1 -0.11800 0.02574 0.04503
Sn2 0.11596 -0.04622 -0.04264
Sn3 -0.12356 0.02602 0.04778
Sn4 0.11708 -0.03703 -0.04148

strain yy -1%
b1 6×4×2 -0.37452605 182.37316963 181.99864357
b2 6×4×2 -0.55888051 184.57894527 184.02006476
b3 6×4×2 -0.57744494 194.58320911 194.00576417
stress -1.0891 -3.1918 -0.7633 -0.1787 0.0847 0.2048
O1 -0.09349 0.12783 -0.00203
O2 0.11693 0.15818 0.00529
O3 0.12963 -0.23284 -0.01932
O4 -0.13352 0.25254 -0.03999
O5 -0.00966 -0.10801 -0.09368
O6 0.01424 0.08456 0.07446
O7 0.09561 -0.15259 -0.00440
O8 -0.13472 -0.21607 -0.00587
O9 -0.14395 0.29451 0.03172
O10 0.15289 -0.26091 0.03280
O11 -0.00779 0.06235 -0.06899
O12 0.00579 -0.06442 0.07741
O13 -0.24459 0.08994 -0.12554
O14 0.23460 -0.05369 0.09981
O15 -0.01026 0.00437 0.04627
O16 0.00347 -0.01986 -0.05097
O17 0.01776 -0.03485 0.08238
O18 -0.02210 0.06017 -0.09143
O19 -0.07012 0.11453 -0.00088
O20 0.11833 0.15994 0.00433
O21 0.13113 -0.23456 -0.01930
O22 -0.15210 0.25556 -0.03596
O23 -0.01145 -0.09186 -0.07537
O24 0.00893 0.07101 0.06177
O25 0.09612 -0.15280 -0.00309
O26 -0.11668 -0.16907 -0.00113
O27 -0.11928 0.29485 0.02919
O28 0.15118 -0.26882 0.03197
O29 0.00359 0.07554 -0.07386
O30 0.02095 -0.04230 0.07075
O31 -0.20622 0.04224 -0.10556
O32 0.24227 -0.04297 0.08233
O33 -0.00926 -0.00042 0.03875
O34 0.00683 -0.00843 -0.03951
O35 0.01162 -0.07424 0.09808
O36 -0.02206 0.05836 -0.09021
Si1 -0.13360 0.02544 -0.03980
Si2 -0.20448 -0.30109 -0.05413
Si3 0.15245 -0.33140 0.05786
Si4 -0.13958 0.37189 -0.03034
Si5 0.24878 -0.15050 -0.14485
Si6 -0.13930 0.02950 -0.04423
Si7 0.12412 -0.02709 0.04873
Si8 0.17614 0.33021 0.06769
Si9 -0.20506 -0.30711 -0.05064
Si10 0.13082 -0.38179 0.03541
Si11 -0.14845 0.36754 -0.00566
Si12 0.20833 -0.19342 -0.17415
Ge1 0.12715 -0.05534 0.04620
Ge2 0.20974 0.26711 0.07043
Ge3 -0.23614 0.16811 0.15468
Ge4 -0.23726 0.17453 0.15383
Sn1 0.12575 -0.02520 -0.04346
Sn2 -0.11990 0.04878 0.03977
Sn3 0.12999 -0.02992 -0.05450
Sn4 -0.12411 0.04200 0.04695

strain zz +1%
b1 6×4×2 -0.37383854 182.37316963 181.99933109
b2 6×4×2 -0.55838283 184.57894527 184.02056244
b3 6×4×2 -0.57765120 194.58320911 194.00555791
stress 0.7972 0.7149 3.2023 0.1167 -0.1976 0.1311
O1 -0.09527 0.02230 -0.15404
O2 0.13466 0.04553 -0.21289
O3 -0.03944 -0.10981 -0.27840
O4 -0.05336 -0.03634 -0.02311
O5 0.13373 0.18663 -0.01684
O6 -0.13443 -0.16350 0.03382
O7 0.07714 -0.02689 0.11478
O8 -0.11501 -0.04072 0.14849
O9 0.04123 0.09636 0.22648
O10 0.06797 0.03509 0.03880
O11 -0.10471 -0.06473 0.17270
O12 0.10365 0.08179 -0.20732
O13 0.02017 -0.00574 0.03855
O14 -0.01947 0.00811 -0.02888
O15 0.11647 0.04924 0.31492
O16 -0.09665 -0.03224 -0.29033
O17 0.06854 0.16305 -0.29669
O18 -0.06828 -0.17862 0.34597
O19 -0.06940 0.02677 -0.11501
O20 0.13556 0.04301 -0.21891
O21 -0.04358 -0.11141 -0.27857
O22 -0.05647 -0.03215 -0.02237
O23 0.14587 0.17947 0.00107
O24 -0.11832 -0.16853 0.04007
O25 0.07778 -0.02681 0.11375
O26 -0.11907 -0.04755 0.17291
O27 0.02439 0.10459 0.25812
O28 0.06826 0.03623 0.03613
O29 -0.09770 -0.06467 0.16151
O30 0.10470 0.06102 -0.18510
O31 0.01644 -0.00206 0.03844
O32 -0.01874 0.00885 -0.02660
O33 0.11826 0.05310 0.31048
O34 -0.09921 -0.04730 -0.34902
O35 0.07325 0.17203 -0.33587
O36 -0.07051 -0.17506 0.34799
Si1 0.10976 0.31866 -0.03462
Si2 -0.24041 -0.10733 -0.19724
Si3 -0.05077 -0.23769 -0.21424
Si4 0.03526 0.22382 0.25461
Si5 0.20917 0.01847 -0.25005
Si6 0.11204 0.31564 -0.03889
Si7 -0.10202 -0.31424 0.03434
Si8 0.21437 0.10991 0.23410
Si9 -0.24498 -0.11049 -0.18769
Si10 -0.05847 -0.22163 -0.25495
Si11 0.02983 0.21981 0.28072
Si12 0.18084 0.02508 -0.28545
Ge1 -0.11019 -0.29480 0.03350
Ge2 0.21795 0.08697 0.22868
Ge3 -0.20486 -0.03191 0.25395
Ge4 -0.20441 -0.03181 0.26372
Sn1 -0.08037 0.03218 0.04175
Sn2 0.07995 -0.03253 -0.04040
Sn3 -0.07799 0.02985 0.04209
Sn4 0.07685 -0.03701 -0.03896

strain zz -1%
b1 6×4×2 -0.37501137 182.37316963 181.99815826
b2 6×4×2 -0.55795654 184.57894527 184.02098873
b3 6×4×2 -0.57671225 194.58320911 194.00649686
stress -0.8536 -0.7688 -3.4073 -0.1339 0.2110 -0.1433
O1 0.10124 -0.02426 0.16089
O2 -0.14368 -0.04819 0.22354
O3 0.04103 0.12313 0.30095
O4 0.05496 0.03660 0.02188
O5 -0.14891 -0.20495 0.02652
O6 0.14943 0.18069 -0.04078
O7 -0.08320 0.02929 -0.11976
O8 0.12316 0.04321 -0.15576
O9 -0.04276 -0.10778 -0.24597
O10 -0.06959 -0.03525 -0.03749
O11 0.11074 0.06696 -0.17640
O12 -0.11155 -0.08579 0.21496
O13 -0.01953 0.00540 -0.03949
O14 0.01966 -0.00759 0.03017
O15 -0.12793 -0.05164 -0.34011
O16 0.10749 0.03331 0.31798
O17 -0.07506 -0.17756 0.31707
O18 0.07271 0.19149 -0.36516
O19 0.07408 -0.02922 0.12035
O20 -0.14445 -0.04525 0.22899
O21 0.04551 0.12309 0.29744
O22 0.05836 0.03196 0.02294
O23 -0.16320 -0.19787 0.00700
O24 0.13253 0.18626 -0.05084
O25 -0.08316 0.02851 -0.11990
O26 0.12606 0.04953 -0.18129
O27 -0.02430 -0.11633 -0.27730
O28 -0.07047 -0.03562 -0.03776
O29 0.10393 0.06784 -0.16801
O30 -0.11119 -0.06397 0.19231
O31 -0.01673 0.00070 -0.03877
O32 0.01874 -0.00735 0.02671
O33 -0.12856 -0.05976 -0.33984
O34 0.10941 0.05267 0.38416
O35 -0.08066 -0.18662 0.35929
O36 0.07737 0.19064 -0.37247
Si1 -0.11774 -0.34478 0.02997
Si2 0.26390 0.11588 0.21917
Si3 0.05687 0.25623 0.23314
Si4 -0.04018 -0.24280 -0.28162
Si5 -0.22927 -0.01822 0.28241
Si6 -0.12175 -0.34315 0.04477
Si7 0.10945 0.34095 -0.03781
Si8 -0.23219 -0.11729 -0.26238
Si9 0.26494 0.11794 0.20870
Si10 0.06490 0.24053 0.27642
Si11 -0.03374 -0.24028 -0.30606
Si12 -0.19965 -0.02552 0.32410
Ge1 0.11884 0.32161 -0.03432
Ge2 -0.24128 -0.09412 -0.25710
Ge3 0.22512 0.03214 -0.28383
Ge4 0.22578 0.03442 -0.29402
Sn1 0.08515 -0.03143 -0.03862
Sn2 -0.08095 0.03389 0.03525
Sn3 0.08094 -0.03388 -0.04693
Sn4 -0.08060 0.04160 0.04271

strain yz +2%
b1 6×4×2 -0.37627175 182.37316963 181.99689788
b2 6×4×2 -0.55668786 184.57894527 184.02225741
b3 6×4×2 -0.57706657 194.58320911 194.00614254
stress -0.7491 0.3029 0.2008 1.9463 0.3664 -0.1825
O1 0.05734 -0.06056 0.07218
O2 -0.05903 -0.05522 0.03393
O3 -0.09825 -0.04857 -0.23013
O4 -0.03336 0.02601 -0.08373
O5 -0.00819 0.21531 0.43958
O6 0.01508 -0.16642 -0.36980
O7 -0.07062 0.05988 -0.06396
O8 0.04007 0.03250 -0.00186
O9 0.07863 -0.01132 0.16565
O10 0.01298 -0.02040 0.09597
O11 0.18716 0.20101 -0.14302
O12 -0.18460 -0.22883 0.19400
O13 -0.00235 0.26181 -0.01875
O14 -0.00158 -0.20879 -0.00398
O15 0.05006 -0.00119 0.08342
O16 -0.04190 0.03686 -0.04994
O17 -0.06085 -0.21126 0.35266
O18 0.06227 0.25907 -0.39814
O19 0.05474 -0.04835 0.07705
O20 -0.05636 -0.05585 0.02857
O21 -0.10427 -0.05323 -0.23075
O22 -0.01306 0.03463 -0.09238
O23 0.00418 0.18813 0.42322
O24 0.01419 -0.14940 -0.38807
O25 -0.06715 0.05411 -0.06294
O26 0.04892 0.03501 -0.03110
O27 0.06629 0.01834 0.19909
O28 0.01768 -0.02426 0.09780
O29 0.18493 0.20512 -0.14720
O30 -0.19348 -0.20444 0.13499
O31 0.00130 0.22453 0.01131
O32 -0.00500 -0.17114 -0.00426
O33 0.05516 0.00101 0.09320
O34 -0.04897 -0.00393 -0.08524
O35 -0.06721 -0.26404 0.38643
O36 0.06109 0.25453 -0.39326
Si1 -0.17017 0.04619 0.68186
Si2 0.06475 0.09818 -0.15375
Si3 0.18042 -0.09446 -0.50558
Si4 -0.15893 0.04611 0.47423
Si5 -0.14652 0.29370 -0.00274
Si6 -0.16501 0.06284 0.67961
Si7 0.19982 -0.06819 -0.66944
Si8 -0.05038 -0.13063 0.17318
Si9 0.05028 0.09188 -0.16101
Si10 0.13703 -0.06071 -0.47850
Si11 -0.15596 0.00833 0.47443
Si12 -0.14722 0.35344 0.01655
Ge1 0.17537 -0.05005 -0.63429
Ge2 -0.07924 -0.12668 0.11750
Ge3 0.18420 -0.30275 -0.04174
Ge4 0.17968 -0.29979 -0.04722
Sn1 0.07743 0.11340 0.02081
Sn2 -0.07182 -0.11050 -0.02482
Sn3 0.07103 0.12016 0.02010
Sn4 -0.07061 -0.11115 -0.02975

strain yz -2%
b1 6×4×2 -0.37253917 182.37316963 182.00063045
b2 6×4×2 -0.55965676 184.57894527 184.01928851
b3 6×4×2 -0.57732400 194.58320911 194.00588511
stress 0.7009 -0.3737 -0.3004 -1.9613 -0.3502 0.1806
O1 -0.05554 0.06003 -0.07239
O2 0.05594 0.05335 -0.03449
O3 0.10861 0.05664 0.26174
O4 0.03077 -0.02134 0.08124
O5 0.00280 -0.23096 -0.47122
O6 -0.01147 0.17799 0.40006
O7 0.06695 -0.05853 0.06267
O8 -0.03871 -0.03095 0.00331
O9 -0.08885 0.00658 -0.19366
O10 -0.00939 0.01517 -0.09209
O11 -0.17558 -0.19285 0.13649
O12 0.17160 0.21785 -0.18204
O13 -0.00108 -0.25654 0.01942
O14 0.00537 0.20558 0.00237
O15 -0.05319 0.00577 -0.07126
O16 0.04433 -0.04299 0.03737
O17 0.05318 0.19613 -0.32507
O18 -0.05665 -0.24266 0.37011
O19 -0.05114 0.04728 -0.07444
O20 0.05391 0.05412 -0.03035
O21 0.11478 0.06062 0.25909
O22 0.01018 -0.02922 0.09053
O23 -0.01051 -0.20009 -0.45071
O24 -0.01109 0.15782 0.41285
O25 0.06432 -0.05340 0.06063
O26 -0.04637 -0.03386 0.03111
O27 -0.07550 -0.02485 -0.22817
O28 -0.01466 0.01934 -0.09692
O29 -0.17222 -0.19567 0.13756
O30 0.18203 0.19674 -0.12568
O31 -0.00482 -0.22248 -0.00984
O32 0.00839 0.16938 0.00112
O33 -0.05751 -0.00031 -0.08713
O34 0.05213 0.00168 0.07950
O35 0.05859 0.24497 -0.35461
O36 -0.05354 -0.23649 0.36112
Si1 0.15432 -0.08193 -0.68402
Si2 -0.06103 -0.09878 0.15716
Si3 -0.16296 0.11813 0.52415
Si4 0.14491 -0.06624 -0.49312
Si5 0.15251 -0.30989 -0.00235
Si6 0.14760 -0.09922 -0.67343
Si7 -0.18494 0.10677 0.66748
Si8 0.04972 0.13268 -0.17534
Si9 -0.05005 -0.09328 0.16521
Si10 -0.12149 0.08103 0.49417
Si11 0.14278 -0.02923 -0.48684
Si12 0.14971 -0.37163 -0.02280
Ge1 -0.16035 0.08110 0.63265
Ge2 0.07550 0.13085 -0.12050
Ge3 -0.18704 0.31681 0.04642
Ge4 -0.18181 0.31569 0.05213
Sn1 -0.06328 -0.11628 -0.02324
Sn2 0.06142 0.11708 0.02562
Sn3 -0.05885 -0.12764 -0.03070
Sn4 0.05725 0.12012 0.03916

strain xz +2%
b1 6×4×2 -0.37272061 182.37316963 182.00044902
b2 6×4×2 -0.55913499 184.57894527 184.01981028
b3 6×4×2 -0.57685034 194.58320911 194.00635877
stress 0.2253 -0.1904 -0.4562 0.3702 2.1415 -0.7279
O1 -0.30986 0.06261 -0.23298
O2 -0.37547 -0.09338 0.30299
O3 -0.01267 -0.11421 -0.11846
O4 -0.19598 -0.06504 -0.14665
O5 -0.08488 0.00920 0.32879
O6 0.10463 -0.00372 -0.33567
O7 0.25744 -0.07091 0.15224
O8 0.33957 0.07911 -0.22619
O9 -0.01698 0.09862 0.12669
O10 0.21179 0.04314 0.14911
O11 0.33848 0.20552 -0.19217
O12 -0.31940 -0.19909 0.21316
O13 0.07640 -0.02589 0.04888
O14 -0.05544 0.02389 -0.05371
O15 0.13160 0.04370 0.24129
O16 -0.06909 -0.03340 -0.18805
O17 0.02257 -0.04193 0.12001
O18 -0.01068 0.04304 -0.12375
O19 -0.24940 0.05553 -0.16580
O20 -0.37215 -0.08836 0.30439
O21 -0.01684 -0.12080 -0.12881
O22 -0.19084 -0.04511 -0.12880
O23 -0.06919 0.02246 0.36032
O24 0.08051 -0.00049 -0.28899
O25 0.25581 -0.06900 0.15398
O26 0.34704 0.08727 -0.25165
O27 0.00708 0.08241 0.09063
O28 0.21319 0.04654 0.14938
O29 0.32031 0.20217 -0.18083
O30 -0.36175 -0.21145 0.19645
O31 0.04657 -0.02230 0.04256
O32 -0.05034 0.01927 -0.05355
O33 0.13941 0.04049 0.24127
O34 -0.10546 -0.04011 -0.19732
O35 0.01546 -0.04906 0.13494
O36 -0.00600 0.04357 -0.13126
Si1 0.03225 -0.19789 0.21799
Si2 0.25349 0.06443 -0.52083
Si3 0.45030 0.20047 -0.11583
Si4 -0.50126 -0.18413 0.08282
Si5 0.27008 -0.17953 0.45363
Si6 0.03155 -0.19361 0.23356
Si7 0.00380 0.22656 -0.20869
Si8 -0.31816 -0.05661 0.46748
Si9 0.24826 0.05234 -0.52833
Si10 0.48347 0.16095 -0.13357
Si11 -0.49075 -0.18083 0.06783
Si12 0.29403 -0.17704 0.39337
Ge1 0.00530 0.20072 -0.21535
Ge2 -0.30195 -0.08682 0.47699
Ge3 -0.24191 0.21312 -0.43845
Ge4 -0.24156 0.20839 -0.44265
Sn1 0.07602 0.13025 -0.14890
Sn2 -0.08908 -0.11950 0.15070
Sn3 0.07773 0.11775 -0.14936
Sn4 -0.07707 -0.11329 0.14513

strain xz -2%
b1 6×4×2 -0.37617820 182.37316963 181.99699143
b2 6×4×2 -0.55722351 184.57894527 184.02172176
b3 6×4×2 -0.57753527 194.58320911 194.00567384
stress -0.3288 0.1425 0.3605 -0.3462 -2.1409 0.7169
O1 0.34014 -0.07064 0.25549
O2 0.34475 0.08543 -0.27424
O3 0.01412 0.11449 0.11751
O4 0.21856 0.06867 0.15461
O5 0.07587 -0.01169 -0.30694
O6 -0.09452 0.00441 0.31432
O7 -0.28329 0.07991 -0.17012
O8 -0.31030 -0.07235 0.20191
O9 0.01558 -0.09566 -0.12475
O10 -0.23692 -0.04453 -0.15912
O11 -0.32265 -0.19368 0.17708
O12 0.30737 0.18714 -0.19768
O13 -0.07542 0.02580 -0.04929
O14 0.05504 -0.02290 0.05515
O15 -0.13755 -0.04817 -0.25707
O16 0.06973 0.03594 0.19826
O17 -0.01546 0.04111 -0.11656
O18 0.00267 -0.04381 0.12379
O19 0.27443 -0.06563 0.18218
O20 0.34183 0.08117 -0.27618
O21 0.01796 0.11989 0.12492
O22 0.21331 0.04635 0.13887
O23 0.05994 -0.02467 -0.33974
O24 -0.07323 0.00146 0.26943
O25 -0.28124 0.07724 -0.17343
O26 -0.31796 -0.07858 0.22799
O27 -0.00837 -0.08163 -0.08809
O28 -0.23852 -0.04721 -0.16234
O29 -0.30455 -0.18962 0.16385
O30 0.34628 0.19898 -0.17867
O31 -0.04602 0.02109 -0.04278
O32 0.04965 -0.01714 0.05376
O33 -0.14480 -0.04931 -0.26258
O34 0.10676 0.04608 0.21376
O35 -0.00794 0.04718 -0.12943
O36 0.00001 -0.04150 0.12616
Si1 -0.03249 0.19524 -0.21451
Si2 -0.21223 -0.05257 0.51547
Si3 -0.45783 -0.18942 0.09515
Si4 0.50745 0.16883 -0.06076
Si5 -0.30438 0.18598 -0.45553
Si6 -0.03338 0.18885 -0.22036
Si7 -0.00332 -0.22253 0.19648
Si8 0.28375 0.04432 -0.45975
Si9 -0.21006 -0.04170 0.52331
Si10 -0.48600 -0.14454 0.11093
Si11 0.49785 0.16480 -0.04224
Si12 -0.32454 0.18587 -0.39331
Ge1 -0.00572 -0.19727 0.20635
Ge2 0.26206 0.07732 -0.46945
Ge3 0.27494 -0.22005 0.43749
Ge4 0.27534 -0.21312 0.44241
Sn1 -0.05970 -0.12636 0.15504
Sn2 0.07499 0.11663 -0.15888
Sn3 -0.06344 -0.11837 0.14806
Sn4 0.06146 0.11448 -0.14593

strain xy +2%
b1 6×4×2 -0.37746040 182.37316963 181.99570923
b2 6×4×2 -0.55837999 184.57894527 184.02056528
b3 6×4×2 -0.57719123 194.58320911 194.00601788
stress 0.2044 -0.4459 0.2515 -0.1722 -0.7231 2.5795
O1 -0.21591 0.16622 0.04228
O2 -0.21079 -0.17944 -0.08563
O3 0.08489 -0.25688 -0.09832
O4 -0.24352 0.18993 -0.07761
O5 0.04933 0.04355 -0.01603
O6 -0.04286 -0.05578 0.02673
O7 0.25390 -0.21628 -0.06126
O8 0.24772 0.24353 0.06749
O9 -0.14735 0.29241 0.08793
O10 0.24934 -0.25078 0.05797
O11 0.03575 0.02596 0.17931
O12 -0.02312 -0.00220 -0.17215
O13 -0.00191 0.58247 0.00793
O14 -0.03969 -0.55057 -0.01808
O15 0.03165 0.03719 0.04928
O16 -0.03100 -0.01236 -0.04545
O17 -0.04707 -0.05057 -0.06202
O18 0.03193 0.05012 0.06495
O19 -0.20813 0.15101 0.04657
O20 -0.21631 -0.18203 -0.08159
O21 0.08517 -0.26046 -0.10413
O22 -0.22942 0.25329 -0.05470
O23 0.04588 0.04836 -0.00049
O24 -0.04310 -0.04324 0.02557
O25 0.25689 -0.21660 -0.05798
O26 0.22563 0.19747 0.07826
O27 -0.09358 0.23135 0.06556
O28 0.24750 -0.25012 0.05929
O29 0.02219 0.00874 0.17580
O30 -0.04969 -0.04565 -0.17989
O31 0.02819 0.48526 0.01583
O32 -0.03325 -0.56862 -0.02259
O33 0.03580 0.03837 0.05127
O34 -0.03492 -0.02874 -0.04972
O35 -0.01961 -0.03317 -0.06936
O36 0.03355 0.05293 0.06194
Si1 -0.44747 0.24872 -0.22898
Si2 -0.36553 0.43487 0.12701
Si3 -0.15625 -0.33351 0.19097
Si4 0.23324 0.29723 -0.17154
Si5 -0.32257 -0.44173 -0.17531
Si6 -0.43732 0.25705 -0.21937
Si7 0.45067 -0.23309 0.25166
Si8 0.41332 -0.37868 -0.11137
Si9 -0.36485 0.43532 0.11350
Si10 -0.26406 -0.27927 0.14652
Si11 0.22535 0.31832 -0.16293
Si12 -0.39989 -0.36524 -0.17583
Ge1 0.39858 -0.22649 0.22724
Ge2 0.34722 -0.44423 -0.13109
Ge3 0.32755 0.41458 0.20613
Ge4 0.33006 0.41747 0.19394
Sn1 -0.01103 -0.26571 0.09617
Sn2 0.00977 0.26054 -0.08815
Sn3 -0.01564 -0.27359 0.08639
Sn4 0.01479 0.26276 -0.08191

strain xy -2%
b1 6×4×2 -0.37144195 182.37316963 182.00172768
b2 6×4×2 -0.55792621 184.57894527 184.02101906
b3 6×4×2 -0.57716038 194.58320911 194.00604873
stress -0.3575 0.3181 -0.2969 0.1902 0.7218 -2.5706
O1 0.18807 -0.14310 -0.04190
O2 0.24019 0.20502 0.08880
O3 -0.07713 0.23969 0.09379
O4 0.23067 -0.16718 0.07184
O5 -0.05103 -0.04121 0.01727
O6 0.04475 0.05424 -0.02729
O7 -0.22455 0.19160 0.05859
O8 -0.27831 -0.27285 -0.06946
O9 0.13629 -0.27015 -0.08181
O10 -0.22934 0.22253 -0.05184
O11 -0.04865 -0.02803 -0.19088
O12 0.03413 0.00355 0.18334
O13 -0.00833 -0.58713 -0.01732
O14 0.04868 0.56054 0.02540
O15 -0.02671 -0.03982 -0.04100
O16 0.02511 0.01391 0.03716
O17 0.06197 0.05822 0.05839
O18 -0.04831 -0.06096 -0.05776
O19 0.18285 -0.13228 -0.04620
O20 0.24634 0.20788 0.08332
O21 -0.07777 0.24185 0.09664
O22 0.20991 -0.22509 0.05048
O23 -0.04717 -0.04592 0.00313
O24 0.04494 0.04124 -0.02838
O25 -0.22662 0.19141 0.05458
O26 -0.25627 -0.22288 -0.07973
O27 0.08661 -0.21556 -0.06061
O28 -0.22861 0.22282 -0.05590
O29 -0.03195 -0.00777 -0.19084
O30 0.06514 0.04970 0.19441
O31 -0.03357 -0.49463 -0.02099
O32 0.04267 0.57798 0.02791
O33 -0.02985 -0.04450 -0.04828
O34 0.02828 0.03308 0.04627
O35 0.03200 0.03863 0.06866
O36 -0.04768 -0.06070 -0.05966
Si1 0.44612 -0.21222 0.22176
Si2 0.32944 -0.42334 -0.13621
Si3 0.16633 0.32276 -0.19972
Si4 -0.24448 -0.29365 0.18211
Si5 0.36167 0.45268 0.16483
Si6 0.43338 -0.22320 0.22086
Si7 -0.45039 0.19544 -0.25278
Si8 -0.37908 0.36744 0.12601
Si9 0.32473 -0.42562 -0.12218
Si10 0.27323 0.27851 -0.16053
Si11 -0.23740 -0.31537 0.17880
Si12 0.43053 0.38116 0.16333
Ge1 -0.40081 0.19790 -0.22447
Ge2 -0.31401 0.43560 0.14182
Ge3 -0.36109 -0.42720 -0.19439
Ge4 -0.36260 -0.42775 -0.18228
Sn1 0.03962 0.26849 -0.09780
Sn2 -0.03259 -0.25904 0.08684
Sn3 0.04242 0.27308 -0.09602
Sn4 -0.04176 -0.25983 0.08991
```

A change of one cycle is a polarisation of one electron's charge times that vector over the volume. For the strain zz the phases change by 0.00117, -0.00043, -0.00094 over 2%. Multiplying by the unstrained vectors, dividing by 793.37 Å³ and by the strain, and taking 1 e/Å² as 16.022 C/m² gives 0.007, -0.002, -0.018 C/m² along x, y and z. Here and below a 3×6 matrix has the polarisation along x, y and z as rows and the strains xx, yy, zz, yz, xz and xy as columns. With the atoms held, and averaged over the symmetry, the piezoelectric tensor e in C/m² is:

```
-0.005   0.000   0.007  -0.010   0.009  -0.015
-0.015   0.011  -0.002   0.012  -0.009  -0.002
 0.016   0.010  -0.018   0.003   0.007   0.000
```

Real atoms don't stay put. The strain's forces on them, Λ, shift them by Φ⁻¹Λ, where Φ is the force constants, and the Born charges turn those shifts into a polarisation. The shifts, in Å for a strain of 1, are the following for one atom of each site, along x, y and z:

| Site | xx | yy | zz | yz | xz | xy |
| --- | --- | --- | --- | --- | --- | --- |
| O1 | 0.91 -0.20 -1.67 | -3.74 -4.83 1.58 | 3.90 1.08 -1.44 | -1.87 -0.66 1.01 | 0.85 0.29 -0.44 | -1.34 1.66 1.29 |
| O2 | -1.52 -0.95 -0.98 | 4.08 -0.80 0.59 | -3.33 2.99 -4.02 | 1.97 -1.91 0.11 | -2.34 1.08 -0.67 | 0.87 -1.39 -0.94 |
| O3 | -2.32 -0.58 0.40 | -0.37 2.23 -0.35 | -0.22 1.90 0.18 | -0.40 -1.26 1.06 | -0.40 0.73 -0.62 | 0.53 -2.26 1.84 |
| O4 | -1.32 -0.62 1.72 | 0.97 -2.94 -0.19 | 0.66 -1.56 -2.03 | 0.52 -0.22 -1.33 | -0.71 -0.47 -0.82 | -1.62 1.11 0.48 |
| O5 | 1.89 -1.01 1.16 | 0.69 2.38 -1.53 | 0.18 1.93 -1.71 | -0.37 1.00 -0.32 | -1.15 -0.01 0.35 | -0.25 1.98 -0.54 |
| O6 | -1.17 0.64 -0.79 | -0.95 -2.32 1.28 | -0.54 -2.07 1.24 | 0.09 -1.11 0.29 | 0.70 0.16 -0.31 | 0.25 -2.02 0.64 |
| O7 | -1.50 0.01 2.34 | 4.29 5.63 -1.67 | -3.22 -1.04 0.57 | 1.94 0.41 -1.15 | -1.38 -0.51 0.22 | 1.30 -1.89 -1.25 |
| O8 | 0.98 1.63 1.18 | -3.97 0.83 -0.59 | 3.79 -3.47 4.17 | -1.84 1.09 0.10 | 1.80 -1.28 0.80 | -0.77 1.60 1.10 |
| O9 | 2.92 1.37 -0.51 | 0.26 -2.06 0.30 | 0.46 -2.33 0.02 | 0.08 0.65 -1.17 | -0.26 -1.04 0.87 | -0.51 2.28 -1.96 |
| O10 | 1.69 1.62 -1.40 | -0.92 3.14 0.16 | -0.32 1.29 1.80 | -0.42 -0.20 1.06 | 0.79 0.38 0.65 | 1.72 -1.12 -0.53 |
| O11 | 1.75 -2.51 0.33 | -0.77 1.86 1.40 | -0.62 1.51 3.13 | -0.46 0.80 0.38 | 1.26 -0.28 -0.56 | 1.19 -1.42 1.18 |
| O12 | -1.40 2.65 0.15 | 0.78 -2.10 -1.38 | 1.04 -2.10 -3.39 | 0.63 -1.51 -0.48 | -1.28 0.03 0.63 | -1.11 1.42 -0.94 |
| O13 | 2.88 0.48 -1.76 | 1.17 -1.84 2.77 | 0.52 -0.10 2.06 | -0.49 0.06 0.59 | -0.05 0.08 0.95 | -1.23 2.06 -0.34 |
| O14 | -2.73 -0.42 0.81 | -1.80 2.05 -2.58 | -0.22 0.10 -1.70 | 0.40 -0.32 -0.09 | -0.22 -0.17 -0.52 | 1.30 -1.95 0.44 |
| O15 | 1.02 -0.62 -0.11 | 0.58 -0.05 0.04 | 0.24 1.09 -1.36 | 0.65 0.05 0.00 | 0.33 0.08 -0.36 | 1.11 0.25 -0.74 |
| O16 | -1.36 0.07 -0.03 | -0.44 0.08 0.20 | -0.39 -0.78 1.22 | -0.58 0.26 0.25 | -0.57 0.13 0.38 | -1.06 -0.36 0.82 |
| O17 | 1.58 -0.93 -1.13 | 1.17 -0.97 -0.27 | 0.97 -0.14 -2.38 | -0.12 -0.78 -0.73 | -1.58 0.45 0.76 | 0.88 -0.89 -1.97 |
| O18 | -2.15 0.95 0.51 | -1.60 1.02 0.02 | -0.92 0.42 2.53 | 0.22 0.95 0.89 | 1.81 -0.37 -0.57 | -0.91 0.52 1.79 |
| O19 | 1.81 -0.52 -2.61 | -3.48 -5.45 1.53 | 2.93 1.11 -0.68 | -1.43 -0.08 1.00 | 1.48 0.56 -0.49 | -1.42 1.94 1.58 |
| O20 | -2.08 -1.11 -1.36 | 3.96 -0.81 0.03 | -3.21 2.96 -3.74 | 1.95 -1.54 -0.04 | -2.01 1.13 -0.77 | 1.01 -1.45 -0.80 |
| O21 | -2.87 -0.80 0.38 | -0.62 2.11 0.02 | -0.07 1.88 0.58 | -0.61 -0.94 1.11 | -0.10 0.78 -0.66 | 0.58 -2.19 1.62 |
| O22 | -1.47 -1.94 1.68 | 1.09 -3.73 -1.09 | 0.23 -1.20 -2.20 | 0.46 -0.07 -1.18 | -0.80 -0.45 -0.81 | -1.80 1.23 0.85 |
| O23 | 1.32 -0.87 0.90 | -0.18 3.52 -1.93 | -0.11 2.27 -1.47 | -0.35 1.55 -0.36 | -0.97 0.24 0.24 | -0.02 1.81 -0.60 |
| O24 | -1.46 0.83 -0.98 | -0.96 -3.04 1.28 | -0.53 -2.50 1.57 | 0.05 -0.73 0.11 | 1.26 0.12 -0.28 | -0.07 -1.87 0.52 |
| O25 | -2.03 -0.19 2.06 | 4.19 5.48 -2.31 | -3.05 -1.06 0.85 | 1.92 0.85 -1.26 | -1.05 -0.53 0.12 | 1.42 -1.74 -1.29 |
| O26 | 1.88 1.03 1.49 | -3.46 0.09 0.11 | 2.91 -2.69 3.77 | -1.42 1.31 0.33 | 2.25 -1.25 0.76 | -1.01 1.87 1.13 |
| O27 | 2.87 0.42 0.15 | 0.92 -3.01 0.51 | 0.36 -1.47 -0.62 | 0.13 0.83 -1.26 | 0.30 -0.77 0.66 | -0.96 2.41 -2.14 |
| O28 | 1.43 1.42 -1.51 | -1.11 3.17 0.19 | -0.23 1.32 1.99 | -0.57 0.23 0.92 | 1.16 0.41 0.77 | 1.60 -1.16 -0.69 |
| O29 | 1.47 -2.75 0.00 | -0.96 1.94 1.52 | -0.57 1.53 3.63 | -0.60 1.23 0.20 | 1.62 -0.28 -0.64 | 1.04 -1.35 1.15 |
| O30 | -1.46 2.61 -0.09 | 1.02 -2.32 -1.45 | 0.57 -1.44 -3.11 | 0.45 -1.22 -0.54 | -1.29 0.16 0.53 | -1.34 1.39 -1.27 |
| O31 | 3.33 0.24 -0.90 | 2.11 -1.80 4.07 | -0.03 -0.02 1.81 | -0.40 0.37 0.77 | 0.02 0.17 0.80 | -1.22 1.89 -0.72 |
| O32 | -2.97 -0.58 1.02 | -1.87 1.89 -3.32 | -0.17 0.07 -1.57 | 0.26 0.16 -0.31 | 0.18 -0.19 -0.62 | 1.26 -1.84 0.51 |
| O33 | 0.85 -0.30 -0.49 | 0.54 -0.20 -0.53 | 0.35 0.91 -1.09 | 0.66 0.35 -0.14 | 0.64 0.05 -0.43 | 1.02 0.30 -0.62 |
| O34 | -1.15 0.51 0.21 | -0.51 0.66 0.86 | -0.61 -0.59 0.98 | -0.70 -0.03 0.46 | -0.60 0.09 0.44 | -1.07 -0.45 0.79 |
| O35 | 2.70 -1.15 -0.07 | 1.59 -0.78 0.15 | 0.60 -0.35 -2.89 | -0.10 -1.29 -1.06 | -1.81 0.42 0.56 | 0.94 -0.81 -1.93 |
| O36 | -2.28 0.99 0.54 | -1.76 1.25 0.36 | -1.18 0.52 2.90 | 0.05 1.53 0.91 | 2.28 -0.44 -0.62 | -0.93 0.46 1.54 |
| Si1 | -0.48 -0.36 0.16 | -0.88 1.83 0.39 | -0.42 1.16 2.00 | -0.28 0.08 0.96 | 0.95 0.09 -0.17 | 0.43 -0.86 1.04 |
| Si2 | -0.94 -0.84 0.64 | 2.00 1.85 -0.80 | -1.70 0.71 -1.81 | 1.25 -0.35 -0.43 | -0.81 0.13 -0.46 | 0.92 -1.13 -0.64 |
| Si3 | 0.50 0.16 0.53 | 0.85 -0.99 0.01 | 0.67 -0.64 -1.56 | 0.32 -0.07 -0.55 | -0.52 -0.12 0.26 | -1.26 1.51 -0.37 |
| Si4 | -0.14 0.06 -0.52 | -0.99 1.04 -0.04 | -0.45 0.38 1.43 | -0.23 -0.30 0.57 | 0.45 0.04 -0.17 | 1.33 -1.52 0.47 |
| Si5 | 0.92 0.61 -0.16 | -2.22 -2.01 0.75 | 2.06 -1.80 0.86 | -1.01 0.15 -0.04 | 0.98 -0.49 0.37 | -0.97 0.64 0.16 |
| Si6 | -0.76 -0.51 0.04 | -1.05 1.89 0.63 | -0.40 1.17 2.38 | -0.44 0.52 0.91 | 1.34 0.10 -0.20 | 0.35 -0.84 0.86 |
| Si7 | 0.89 0.25 0.23 | 1.09 -2.20 -0.57 | 0.34 -1.03 -2.25 | 0.27 -0.43 -1.18 | -0.95 -0.09 0.13 | -0.55 0.86 -1.07 |
| Si8 | 1.22 0.71 -0.61 | -1.56 -1.81 1.54 | 1.37 -0.50 1.67 | -1.00 0.29 0.75 | 0.68 -0.08 0.48 | -0.93 1.17 0.65 |
| Si9 | -1.35 -0.89 0.42 | 1.90 1.72 -1.40 | -1.57 0.62 -1.53 | 1.20 0.07 -0.58 | -0.46 0.12 -0.54 | 0.97 -1.06 -0.57 |
| Si10 | 0.47 -0.22 0.60 | 0.98 -1.04 -0.01 | 0.26 -0.30 -1.55 | 0.22 0.24 -0.48 | -0.53 0.00 0.17 | -1.38 1.50 -0.49 |
| Si11 | -0.39 -0.04 -0.60 | -1.12 0.83 -0.19 | -0.41 0.25 1.72 | -0.36 0.11 0.37 | 0.87 0.04 -0.19 | 1.18 -1.42 0.41 |
| Si12 | 1.38 0.19 -0.18 | -1.86 -2.74 0.93 | 1.56 -1.46 0.85 | -0.77 0.50 -0.03 | 1.48 -0.34 0.28 | -1.22 0.88 0.19 |
| Ge1 | 0.82 0.93 -0.19 | 0.69 -1.68 -0.49 | 0.64 -1.39 -2.04 | 0.41 -0.50 -1.23 | -0.98 -0.14 0.18 | -0.27 0.71 -1.06 |
| Ge2 | 0.60 1.00 -0.74 | -2.01 -1.73 0.91 | 2.08 -0.77 1.81 | -1.25 -0.01 0.70 | 0.30 -0.15 0.61 | -0.74 1.03 0.71 |
| Ge3 | -1.04 -0.21 0.24 | 2.38 2.17 -0.85 | -1.93 1.52 -1.05 | 1.02 -0.74 -0.05 | -1.62 0.34 -0.43 | 1.24 -0.57 -0.09 |
| Ge4 | -1.59 -0.36 0.00 | 2.14 2.30 -1.12 | -1.83 1.52 -0.70 | 0.96 -0.32 -0.13 | -1.31 0.40 -0.47 | 1.33 -0.57 -0.19 |
| Sn1 | -2.87 -0.90 -0.66 | -1.40 -0.08 0.50 | -1.13 -0.77 1.84 | 0.46 1.08 0.47 | 1.01 1.06 -1.79 | -0.72 -1.85 0.09 |
| Sn2 | 3.00 0.99 0.51 | 1.38 0.25 -0.13 | 0.82 0.97 -1.62 | -0.42 -0.58 -0.23 | -1.02 -0.67 1.56 | 0.89 1.67 -0.16 |
| Sn3 | -2.76 -0.80 -0.60 | -1.39 0.33 0.82 | -1.17 -0.53 1.37 | 0.45 0.78 0.45 | 0.73 0.92 -1.57 | -0.73 -1.98 0.03 |
| Sn4 | 2.47 0.82 0.26 | 1.14 -0.24 -0.66 | 1.05 0.93 -1.44 | -0.49 -0.34 -0.40 | -0.74 -0.65 1.65 | 0.76 1.80 -0.01 |

They add this to e, in C/m²:

```
 0.003   0.003  -0.009   0.027  -0.018   0.048
 0.037  -0.021   0.008  -0.005   0.033  -0.008
-0.058  -0.009   0.032  -0.016  -0.023  -0.012
```

So the whole tensor is:

```
-0.002   0.002  -0.002   0.017  -0.009   0.033
 0.022  -0.010   0.006   0.007   0.024  -0.009
-0.042   0.001   0.013  -0.013  -0.016  -0.012
```

Its largest entry has a size of 0.04 ± 0.01 C/m². Worked out again, it changes by 0.001 with every frequency raised by 0.25%, as the tests moved the first frozen mode, with its noise added in quadrature; by 0.001 with the Born charges raised by the program's estimate of their error. In quadrature those give 0.001. With the field's response in HSE06 instead it is 0.04 C/m², which the error bar leaves out.

The same shifts lower the elastic constants by ΛᵀΦ⁻¹Λ/V, from a mean of 316.1 GPa for C₁₁, C₂₂ and C₃₃ with the atoms held to 62.2. At zero field, in GPa, they are:

```
 82.7   19.6   12.2  -11.2   -2.3   -3.2
 19.6   59.8    9.2   -4.2   -4.5    0.1
 12.2    9.2   44.2    0.9   -4.0   -8.4
-11.2   -4.2    0.9   28.9    4.2   -4.1
 -2.3   -4.5   -4.0    4.2   24.3   -7.7
 -3.2    0.1   -8.4   -4.1   -7.7   32.2
```

The response to a stress is d = e C⁻¹, in pC/N:

```
 0.10   0.03   0.11   0.80  -0.13   1.12
 0.35  -0.23   0.19   0.21   0.99   0.05
-0.72   0.11   0.31  -0.71  -0.75  -0.64
```

Over all directions, the largest longitudinal coefficient, the charge on two faces for a force across them, is 0.7 ± 0.1 pC/N, along (-0.80, 0.43, -0.42). Worked out again, it changes by 0.03 with every frequency raised by 0.25%, as the tests moved the first frozen mode, with its noise added in quadrature; by 0.03 with the Born charges raised by the program's estimate of their error. In quadrature those give 0.04. With the field's response in HSE06 instead it is 0.7 pC/N, which the error bar leaves out. The strained cells' mesh, cutoff and step weren't tested, and aren't in these error bars. In Kelvin's form, which doubles the shear constants, the lowest eigenvalue of the elastic constants is 29.2 GPa.

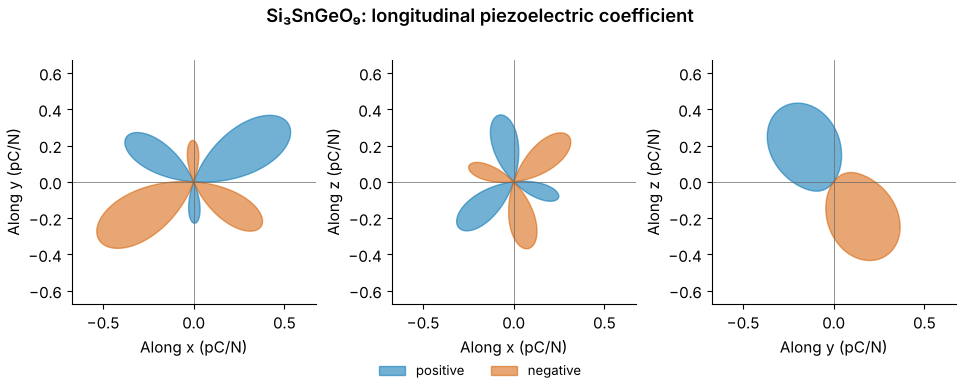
The longitudinal piezoelectric coefficient of ordering F1-127 (P1) in the three Cartesian planes. The distance from the centre is its size along that direction, and the colour its sign. A plane that looks empty has almost none.

#### Polarisation

The point group 1 is polar. A polarisation has a meaning only against a non-polar reference, and the nearest centrosymmetric arrangement that was found in this cell needs an atom to move by 1.98 Å, so none is given.

#### Second harmonics

Third-order perturbation theory in r²SCAN gives the electrons' static second-order susceptibility, half of which is the second-harmonic tensor. In pm/V, with the harmonic's polarisation as rows and the pump's pairs xx, yy, zz, yz, xz and xy as columns, it returned the susceptibility:

```
-0.3280  -0.0635  -0.3060   0.1588  -0.1022   0.2692
 0.2692  -0.2016  -0.0628  -0.1056   0.1588  -0.0635
-0.1022  -0.1056   0.6062  -0.0628  -0.3060   0.1588
```

Halved and averaged over the symmetry, that is:

```
-0.164  -0.032  -0.153   0.079  -0.051   0.135
 0.135  -0.101  -0.031  -0.053   0.079  -0.032
-0.051  -0.053   0.303  -0.031  -0.153   0.079
```

The largest static second-harmonic coefficient is d₃₃ = 0.30 ± 0.03 pm/V, and the root mean square for a powder is 0.218. That error bar is the program's own estimate, and leaves out the cutoff and the relaxation's tolerance, which can matter more. These are the limits at long wavelength. The indices' dispersion, which decides whether the phases can be matched, isn't included.

These values belong to single orderings and aren't averaged. A disordered crystal that holds each ordering and its inverse equally has no net piezoelectricity, polarisation or second harmonic.

The error bars are numerical, and rounded up. They leave out the functional's own error, which is usually the larger, and all effects of temperature.

These are this log's own runs. The modes and the unstrained crystal's tensors are from those of the earlier logs, whose wall times name their builds.

```
Our DFT code, r²SCAN+rVV10, the stress and forces of a strained cell: 56 atoms (P1 at rest), 6×4×2 k-points, 500 eV, 25 s (median of 12 runs) on one NVIDIA H100 GPU
Our DFT code, r²SCAN+rVV10, the stress and forces of a strained cell: 56 atoms (P1 at rest), 6×4×2 k-points, 500 eV, 19 s (median of 12 runs) on one NVIDIA GB200 GPU
```

### Limits

All values are at 0 K, for a single domain.

## Infrared spectrum and reflectivity: polymorph F1 of Si3SnGeO9

Polymorph F1 of Si3SnGeO9 has several orderings, and each that is calculated stands for those nearest to it. At 300 K, ordering F1-28 (P1) stands for 66%, ordering F1-1 (P-1) stands for 17% and ordering F1-127 (P1) stands for 13% of the polymorph. Orderings that stand for the other 5% weren't taken further.

### Ordering F1-28 (P1)

#### The lines

A vibration absorbs infrared light if it moves charge. Its dipole p is the sum over the atoms of the Born charge times the mass-weighted eigenvector over the root of the mass. The modes are from r²SCAN+rVV10 and the Born charges from r²SCAN, both in our DFT code. A line's strength, averaged over directions, is 974.88 |p|² in km/mol of cells, with p in e/√amu. For the strongest, at 1033 cm⁻¹ (A), that is 974.88 × 3.21491 = 3134.2 km/mol, or 783.5 for each of the cell's 4 formula units.

| cm⁻¹ | µm | Symmetry | Strength (km/mol per formula unit) | Share of all (%) | Share along x, y, z (%) | Kinetic energy and motion |
| --- | --- | --- | --- | --- | --- | --- |
| 31.7 | 315.5 | A | 0.0039 | 0.0 | 0 48 51 | O 36%, Sn 30%, Ge 20% |
| 38.1 | 262.6 | A | 0.0307 | 0.0 | 24 45 30 | O 37%, Si 23%, Sn 22% |
| 42.9 | 232.9 | A | 0.0635 | 0.0 | 1 99 1 | Sn 55%, O 26% |
| 43.4 | 230.3 | A | 0.132 | 0.0 | 1 94 5 | O 45%, Ge 25%, Si 21% |
| 47.3 | 211.5 | A | 0.0460 | 0.0 | 53 41 6 | O 45%, Si 21%, Sn 19% |
| 52.1 | 192.0 | A | 0.0028 | 0.0 | 14 66 21 | O 53%, Si 27% |
| 56.5 | 177.1 | A | 0.120 | 0.0 | 51 45 4 | O 45%, Ge 27% |
| 61.5 | 162.5 | A | 0.0636 | 0.0 | 17 7 76 | O 61%, Si 25% |
| 66.3 | 150.9 | A | 4.01 | 0.0 | 0 87 13 | O 57%, Si 18%, Sn 16% |
| 68.4 | 146.3 | A | 0.350 | 0.0 | 0 77 23 | O 51%, Si 18%, Sn 18% |
| 72.5 | 137.9 | A | 12.0 | 0.1 | 1 98 2 | Sn 47%, O 36% |
| 74.0 | 135.2 | A | 0.314 | 0.0 | 0 89 11 | Sn 38%, O 37%, Si 20% |
| 75.6 | 132.2 | A | 0.494 | 0.0 | 1 98 0 | O 38%, Sn 31%, Ge 16% |
| 83.8 | 119.3 | A | 0.688 | 0.0 | 2 97 1 | Sn 48%, O 43% |
| 88.5 | 113.0 | A | 0.0293 | 0.0 | 30 64 6 | Sn 57%, O 30% |
| 90.6 | 110.4 | A | 0.234 | 0.0 | 62 35 3 | O 41%, Sn 35%, Ge 15% |
| 94.9 | 105.4 | A | 0.152 | 0.0 | 78 2 19 | O 42%, Sn 42% |
| 103.2 | 96.9 | A | 10.9 | 0.1 | 57 35 8 | O 73% |
| 106.6 | 93.8 | A | 0.884 | 0.0 | 4 53 43 | O 64%, Sn 17% |
| 109.8 | 91.1 | A | 0.804 | 0.0 | 92 3 5 | O 47%, Sn 34% |
| 114.7 | 87.2 | A | 8.22 | 0.1 | 32 0 68 | O 49%, Sn 24%, Ge 16% |
| 121.5 | 82.3 | A | 1.82 | 0.0 | 8 48 44 | O 38%, Sn 35% |
| 122.3 | 81.8 | A | 13.1 | 0.1 | 17 15 68 | O 52%, Sn 28% |
| 126.7 | 78.9 | A | 1.96 | 0.0 | 55 28 17 | O 51%, Sn 26% |
| 134.0 | 74.6 | A | 3.01 | 0.0 | 34 0 66 | O 49%, Sn 31% |
| 138.3 | 72.3 | A | 0.296 | 0.0 | 43 47 10 | O 64%, Sn 19% |
| 140.7 | 71.1 | A | 26.2 | 0.2 | 8 21 71 | O 53%, Sn 33% |
| 144.4 | 69.3 | A | 0.578 | 0.0 | 27 64 9 | O 55%, Sn 27% |
| 149.2 | 67.0 | A | 6.16 | 0.1 | 8 61 32 | O 54%, Sn 17% |
| 150.8 | 66.3 | A | 4.93 | 0.0 | 17 9 74 | O 70% |
| 153.1 | 65.3 | A | 2.80 | 0.0 | 6 39 55 | O 68%, Ge 15% |
| 164.0 | 61.0 | A | 0.322 | 0.0 | 1 8 91 | Sn 43%, O 43% |
| 165.2 | 60.5 | A | 2.46 | 0.0 | 38 0 61 | O 70% |
| 166.4 | 60.1 | A | 1.54 | 0.0 | 45 11 44 | O 60%, Sn 18% |
| 170.0 | 58.8 | A | 10.5 | 0.1 | 0 30 69 | O 54%, Sn 23% |
| 173.3 | 57.7 | A | 0.903 | 0.0 | 54 44 3 | O 55%, Sn 31% |
| 174.3 | 57.4 | A | 4.19 | 0.0 | 26 34 40 | O 73% |
| 181.3 | 55.2 | A | 1.05 | 0.0 | 0 0 99 | O 65%, Si 16% |
| 189.9 | 52.6 | A | 3.99 | 0.0 | 0 39 61 | O 62% |
| 196.2 | 51.0 | A | 0.531 | 0.0 | 71 18 12 | O 68% |
| 214.5 | 46.6 | A | 13.9 | 0.1 | 9 14 77 | O 68% |
| 216.3 | 46.2 | A | 0.683 | 0.0 | 1 56 43 | O 65%, Ge 18% |
| 218.0 | 45.9 | A | 1.46 | 0.0 | 41 43 15 | O 46%, Ge 41% |
| 228.8 | 43.7 | A | 3.94 | 0.0 | 25 49 26 | O 63%, Ge 22% |
| 232.3 | 43.1 | A | 25.0 | 0.2 | 61 3 36 | O 58%, Ge 25% |
| 236.9 | 42.2 | A | 7.30 | 0.1 | 3 35 63 | O 81% |
| 240.1 | 41.7 | A | 1.00 | 0.0 | 4 75 21 | O 72%, Si 16% |
| 242.5 | 41.2 | A | 46.4 | 0.4 | 37 53 10 | O 78% |
| 251.5 | 39.8 | A | 20.1 | 0.2 | 0 22 78 | O 79% |
| 254.5 | 39.3 | A | 9.75 | 0.1 | 70 30 0 | O 68%, Si 16% |
| 258.3 | 38.7 | A | 71.0 | 0.7 | 19 42 39 | O 67%, Ge 20% |
| 263.9 | 37.9 | A | 21.6 | 0.2 | 2 12 86 | O 63%, Ge 24% |
| 267.3 | 37.4 | A | 28.6 | 0.3 | 38 51 10 | O 72% |
| 271.6 | 36.8 | A | 12.2 | 0.1 | 35 9 56 | O 65%, Ge 17% |
| 278.6 | 35.9 | A | 2.97 | 0.0 | 52 29 19 | O 77%, Si 16% |
| 283.9 | 35.2 | A | 5.40 | 0.1 | 75 22 3 | O 75%, Si 17% |
| 289.0 | 34.6 | A | 7.89 | 0.1 | 53 24 23 | O 73% |
| 292.0 | 34.2 | A | 3.24 | 0.0 | 69 22 8 | O 75%, Si 15% |
| 293.4 | 34.1 | A | 5.53 | 0.1 | 21 16 63 | O 77% |
| 304.3 | 32.9 | A | 11.3 | 0.1 | 6 41 52 | O 74%, Ge 17% |
| 305.9 | 32.7 | A | 3.70 | 0.0 | 37 6 57 | O 77% |
| 311.2 | 32.1 | A | 23.7 | 0.2 | 79 4 17 | O 84% |
| 316.4 | 31.6 | A | 7.74 | 0.1 | 4 0 96 | O 77% |
| 322.3 | 31.0 | A | 5.59 | 0.1 | 2 97 0 | O 80%, Si 16% |
| 328.5 | 30.4 | A | 11.8 | 0.1 | 33 47 19 | O 74% |
| 333.1 | 30.0 | A | 23.1 | 0.2 | 56 9 35 | O 76%, Si 17% |
| 337.1 | 29.7 | A | 18.1 | 0.2 | 17 76 7 | O 89% |
| 339.1 | 29.5 | A | 29.6 | 0.3 | 84 2 14 | O 85% |
| 343.4 | 29.1 | A | 24.1 | 0.2 | 1 96 2 | O 83% |
| 350.1 | 28.6 | A | 22.2 | 0.2 | 80 2 18 | O 84% |
| 354.4 | 28.2 | A | 3.32 | 0.0 | 2 53 45 | O 82% |
| 361.8 | 27.6 | A | 4.36 | 0.0 | 56 36 8 | O 86% |
| 365.1 | 27.4 | A | 26.7 | 0.2 | 44 21 35 | O 87% |
| 371.8 | 26.9 | A | 7.10 | 0.1 | 78 11 11 | O 89% |
| 377.7 | 26.5 | A | 2.87 | 0.0 | 63 37 0 | O 78%, Si 17% |
| 382.4 | 26.2 | A | 12.4 | 0.1 | 20 69 11 | O 84% |
| 385.9 | 25.9 | A | 133 | 1.2 | 17 82 1 | O 74%, Si 15% |
| 391.8 | 25.5 | A | 9.81 | 0.1 | 19 77 4 | O 82% |
| 394.9 | 25.3 | A | 45.5 | 0.4 | 1 79 19 | O 79% |
| 398.0 | 25.1 | A | 8.24 | 0.1 | 26 42 32 | O 75%, Si 23% |
| 401.2 | 24.9 | A | 39.7 | 0.4 | 2 36 63 | O 69%, Si 16% |
| 402.6 | 24.8 | A | 13.0 | 0.1 | 28 72 0 | O 79%, Si 18% |
| 408.9 | 24.5 | A | 23.5 | 0.2 | 0 94 6 | O 74%, Si 21% |
| 414.9 | 24.1 | A | 26.2 | 0.2 | 75 24 1 | O 72%, Si 23% |
| 419.4 | 23.8 | A | 31.6 | 0.3 | 73 2 25 | O 71%, Si 23% |
| 421.5 | 23.7 | A | 13.8 | 0.1 | 53 47 0 | O 73%, Si 23% |
| 425.2 | 23.5 | A | 130 | 1.2 | 73 0 27 | O 75%, Si 22% |
| 426.6 | 23.4 | A | 10.3 | 0.1 | 20 79 1 | O 85% |
| 428.3 | 23.3 | A | 18.1 | 0.2 | 35 29 36 | O 76%, Si 19% |
| 434.1 | 23.0 | A | 61.4 | 0.6 | 0 91 9 | O 79%, Si 16% |
| 439.5 | 22.8 | A | 55.3 | 0.5 | 9 71 21 | O 82% |
| 443.6 | 22.5 | A | 49.1 | 0.5 | 16 61 22 | O 77%, Si 19% |
| 448.1 | 22.3 | A | 21.4 | 0.2 | 4 21 75 | O 72%, Si 23% |
| 451.8 | 22.1 | A | 96.8 | 0.9 | 77 21 2 | O 73%, Si 21% |
| 453.7 | 22.0 | A | 54.1 | 0.5 | 51 31 18 | O 67%, Si 30% |
| 460.7 | 21.7 | A | 55.6 | 0.5 | 29 4 67 | O 74%, Si 20% |
| 465.6 | 21.5 | A | 22.8 | 0.2 | 11 41 48 | O 77%, Si 16% |
| 469.0 | 21.3 | A | 368 | 3.4 | 83 17 1 | O 70%, Si 28% |
| 477.3 | 21.0 | A | 165 | 1.5 | 1 95 4 | O 66%, Si 33% |
| 482.8 | 20.7 | A | 57.6 | 0.5 | 6 77 17 | O 69%, Si 27% |
| 494.5 | 20.2 | A | 10.5 | 0.1 | 27 3 70 | O 67%, Si 27% |
| 502.6 | 19.9 | A | 47.3 | 0.4 | 20 64 16 | O 72%, Si 19% |
| 523.6 | 19.1 | A | 42.5 | 0.4 | 39 60 0 | O 69%, Si 26% |
| 540.8 | 18.5 | A | 39.4 | 0.4 | 32 36 31 | O 65%, Si 31% |
| 545.5 | 18.3 | A | 186 | 1.7 | 24 6 70 | O 65%, Si 30% |
| 550.7 | 18.2 | A | 47.2 | 0.4 | 47 5 48 | O 62%, Si 31% |
| 557.1 | 17.9 | A | 42.5 | 0.4 | 14 2 84 | O 62%, Si 34% |
| 568.3 | 17.6 | A | 8.08 | 0.1 | 1 58 40 | O 62%, Si 26% |
| 597.1 | 16.7 | A | 70.7 | 0.7 | 2 49 49 | O 65%, Ge 31% |
| 601.7 | 16.6 | A | 14.0 | 0.1 | 63 34 4 | O 57%, Si 31% |
| 615.1 | 16.3 | A | 6.92 | 0.1 | 96 4 0 | O 54%, Si 42% |
| 630.6 | 15.9 | A | 1.91 | 0.0 | 60 32 9 | O 48%, Si 33%, Ge 19% |
| 649.4 | 15.4 | A | 21.8 | 0.2 | 8 11 80 | O 51%, Si 43% |
| 662.2 | 15.1 | A | 21.0 | 0.2 | 13 1 86 | O 47%, Si 38% |
| 665.0 | 15.0 | A | 44.9 | 0.4 | 0 98 2 | O 57%, Si 27%, Ge 16% |
| 680.8 | 14.7 | A | 64.9 | 0.6 | 0 51 49 | O 51%, Si 32%, Ge 17% |
| 697.2 | 14.3 | A | 20.8 | 0.2 | 34 39 27 | Si 52%, O 44% |
| 727.5 | 13.7 | A | 4.80 | 0.0 | 9 11 80 | O 50%, Si 45% |
| 740.0 | 13.5 | A | 175 | 1.6 | 21 25 53 | Si 53%, O 40% |
| 743.6 | 13.4 | A | 10.6 | 0.1 | 57 9 34 | Si 56%, O 39% |
| 750.3 | 13.3 | A | 51.5 | 0.5 | 15 11 74 | Si 61%, O 37% |
| 757.4 | 13.2 | A | 4.60 | 0.0 | 34 32 34 | Si 72%, O 27% |
| 777.1 | 12.9 | A | 34.8 | 0.3 | 11 30 59 | Si 77%, O 23%; stretches Si–O |
| 787.8 | 12.7 | A | 248 | 2.3 | 6 4 89 | Si 53%, O 42% |
| 792.1 | 12.6 | A | 117 | 1.1 | 32 20 48 | Si 57%, O 39% |
| 797.9 | 12.5 | A | 12.6 | 0.1 | 0 85 15 | Si 66%, O 33%; stretches Si–O |
| 800.5 | 12.5 | A | 51.9 | 0.5 | 4 93 3 | Si 74%, O 26%; stretches Si–O |
| 804.3 | 12.4 | A | 53.6 | 0.5 | 24 15 61 | Si 61%, O 36%; stretches Si–O |
| 810.9 | 12.3 | A | 5.57 | 0.1 | 1 56 43 | Si 74%, O 26%; stretches Si–O |
| 816.2 | 12.3 | A | 37.3 | 0.3 | 0 89 10 | Si 77%, O 23%; stretches Si–O |
| 844.1 | 11.8 | A | 170 | 1.6 | 84 9 7 | O 89% |
| 868.7 | 11.5 | A | 180 | 1.7 | 42 35 23 | O 83% |
| 889.8 | 11.2 | A | 175 | 1.6 | 14 79 7 | O 92% |
| 920.2 | 10.9 | A | 596 | 5.5 | 10 0 89 | O 65%, Si 34%; stretches Si–O |
| 941.3 | 10.6 | A | 61.0 | 0.6 | 61 1 38 | O 67%, Si 33%; stretches Si–O |
| 942.9 | 10.6 | A | 259 | 2.4 | 98 0 2 | O 69%, Si 30%; stretches Si–O |
| 949.5 | 10.5 | A | 155 | 1.4 | 23 69 8 | O 74%, Si 25%; stretches Si–O |
| 956.2 | 10.5 | A | 55.0 | 0.5 | 0 63 36 | O 71%, Si 28%; stretches Si–O |
| 967.7 | 10.3 | A | 57.0 | 0.5 | 54 38 8 | O 82%; stretches Si–O |
| 981.1 | 10.2 | A | 299 | 2.8 | 54 44 2 | O 78%, Si 20%; stretches Si–O |
| 993.0 | 10.1 | A | 311 | 2.9 | 16 57 27 | O 76%, Si 23%; stretches Si–O |
| 999.9 | 10.0 | A | 307 | 2.8 | 96 0 4 | O 79%, Si 21%; stretches Si–O |
| 1006.3 | 9.9 | A | 323 | 3.0 | 2 78 21 | O 86%; stretches Si–O |
| 1014.4 | 9.9 | A | 320 | 3.0 | 77 1 22 | O 76%, Si 24%; stretches Si–O |
| 1017.7 | 9.8 | A | 258 | 2.4 | 92 8 0 | O 75%, Si 25%; stretches Si–O |
| 1033.2 | 9.7 | A | 784 | 7.3 | 1 3 96 | O 73%, Si 26%; stretches Si–O |
| 1038.5 | 9.6 | A | 76.3 | 0.7 | 0 4 96 | O 80%, Si 19%; stretches Si–O |
| 1041.8 | 9.6 | A | 326 | 3.0 | 81 18 2 | O 79%, Si 21%; stretches Si–O |
| 1043.4 | 9.6 | A | 59.1 | 0.5 | 82 0 17 | O 77%, Si 23%; stretches Si–O |
| 1052.6 | 9.5 | A | 303 | 2.8 | 98 0 2 | O 76%, Si 24%; stretches Si–O |
| 1056.2 | 9.5 | A | 399 | 3.7 | 3 97 0 | O 74%, Si 25%; stretches Si–O |
| 1058.1 | 9.5 | A | 318 | 2.9 | 0 100 0 | O 76%, Si 23%; stretches Si–O |
| 1068.2 | 9.4 | A | 138 | 1.3 | 12 66 23 | O 75%, Si 24%; stretches Si–O |
| 1070.2 | 9.3 | A | 2.52 | 0.0 | 76 1 23 | O 77%, Si 22%; stretches Si–O |
| 1079.9 | 9.3 | A | 97.3 | 0.9 | 10 35 55 | O 75%, Si 24%; stretches Si–O |
| 1087.4 | 9.2 | A | 23.9 | 0.2 | 14 63 23 | O 79%, Si 20%; stretches Si–O |
| 1091.1 | 9.2 | A | 442 | 4.1 | 14 48 38 | O 78%, Si 21%; stretches Si–O |
| 1108.9 | 9.0 | A | 14.5 | 0.1 | 44 3 53 | O 71%, Si 29%; stretches Si–O |
| 1119.4 | 8.9 | A | 32.9 | 0.3 | 90 9 1 | O 84%, Si 16%; stretches Si–O |
| 1123.0 | 8.9 | A | 19.8 | 0.2 | 53 2 45 | O 75%, Si 25%; stretches Si–O |
| 1130.2 | 8.8 | A | 80.0 | 0.7 | 5 85 10 | O 78%, Si 21%; stretches Si–O |
| 1145.5 | 8.7 | A | 113 | 1.0 | 1 99 0 | O 78%, Si 22%; stretches Si–O |
| 1156.1 | 8.7 | A | 30.1 | 0.3 | 0 70 30 | O 80%, Si 20%; stretches Si–O |
| 1171.1 | 8.5 | A | 40.1 | 0.4 | 0 37 63 | O 79%, Si 21%; stretches Si–O |
| 1199.0 | 8.3 | A | 300 | 2.8 | 0 2 98 | O 73%, Si 26%; stretches Si–O |

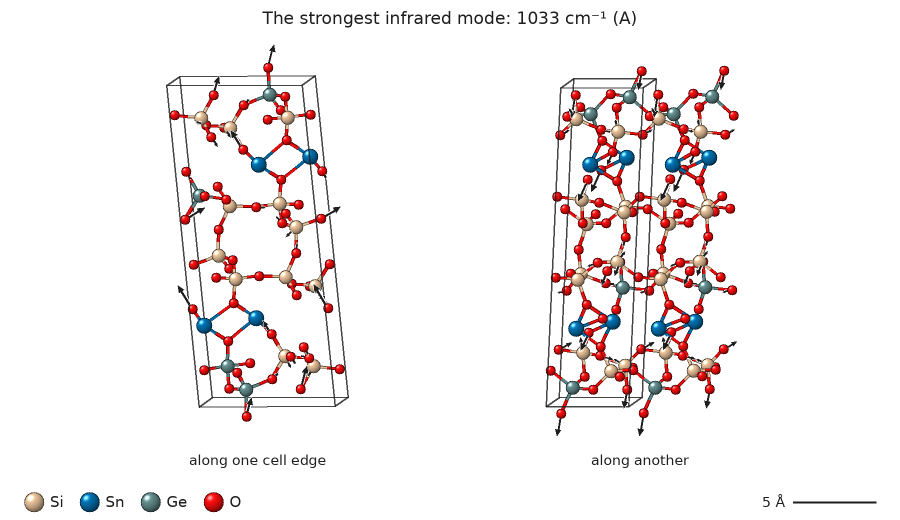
The strongest infrared mode of ordering F1-28 (P1), at 1033 cm⁻¹ (A). Its kinetic energy and motion: O 73%, Si 26%; stretches Si–O. The arrows give the atoms' displacements, much enlarged and seen along two edges of the cell. Those under 15% of the largest are left out.

#### The spectrum

A line's oscillator tensor is S(αβ) = 4π(e²/4πε₀) p(α) p(β)/V, with e²/4πε₀ = 14.400 eV Å and V = 793.97 Å³, times 521.47² to put it in cm⁻². With ε∞, from the permittivity's run, in the last row:

| cm⁻¹ | S xx | yy | zz | yz | xz | xy |
| --- | --- | --- | --- | --- | --- | --- |
| 31.7 | 0 | 0 | 1 | 0 | 0 | 0 |
| 38.1 | 2 | 4 | 2 | 3 | 2 | 3 |
| 42.9 | 0 | 16 | 0 | -1 | 0 | 1 |
| 43.4 | 0 | 31 | 2 | 7 | 1 | 4 |
| 47.3 | 6 | 5 | 1 | 2 | -2 | -5 |
| 52.1 | 0 | 0 | 0 | 0 | 0 | 0 |
| 56.5 | 16 | 14 | 1 | -4 | -4 | 15 |
| 61.5 | 3 | 1 | 12 | 4 | 6 | 2 |
| 66.3 | 0 | 884 | 135 | -346 | -7 | 17 |
| 68.4 | 0 | 68 | 20 | 37 | -3 | -5 |
| 72.5 | 18 | 2975 | 53 | 398 | -31 | -232 |
| 74.0 | 0 | 71 | 9 | 25 | 1 | 2 |
| 75.6 | 2 | 124 | 0 | 3 | 0 | 15 |
| 83.8 | 3 | 170 | 2 | -17 | 2 | -23 |
| 88.5 | 2 | 5 | 0 | 1 | 1 | 3 |
| 90.6 | 37 | 21 | 2 | -6 | 8 | -28 |
| 94.9 | 30 | 1 | 8 | 3 | 15 | 5 |
| 103.2 | 1589 | 974 | 211 | 453 | -578 | -1244 |
| 106.6 | 9 | 119 | 97 | 107 | -30 | -33 |
| 109.8 | 188 | 5 | 11 | -8 | 46 | -32 |
| 114.7 | 670 | 0 | 1421 | -11 | 976 | -7 |
| 121.5 | 36 | 223 | 205 | -214 | 86 | -90 |
| 122.3 | 584 | 489 | 2268 | 1054 | 1151 | 535 |
| 126.7 | 274 | 139 | 85 | 109 | 152 | 195 |
| 134.0 | 262 | 0 | 504 | 6 | 363 | 4 |
| 138.3 | 32 | 36 | 7 | -16 | 16 | -34 |
| 140.7 | 533 | 1371 | 4750 | -2552 | 1591 | -855 |
| 144.4 | 40 | 94 | 14 | 36 | -23 | -61 |
| 149.2 | 119 | 950 | 497 | -687 | 243 | -337 |
| 150.8 | 212 | 112 | 928 | -323 | 444 | -154 |
| 153.1 | 44 | 275 | 393 | 329 | 131 | 109 |
| 164.0 | 0 | 7 | 75 | -23 | -6 | 2 |
| 165.2 | 239 | 3 | 385 | 31 | -303 | -25 |
| 166.4 | 178 | 43 | 171 | 85 | -174 | -87 |
| 170.0 | 4 | 817 | 1861 | 1233 | -88 | -58 |
| 173.3 | 123 | 101 | 6 | -24 | 27 | -111 |
| 174.3 | 279 | 358 | 429 | 392 | -346 | -316 |
| 181.3 | 1 | 1 | 263 | -17 | 19 | -1 |
| 189.9 | 0 | 394 | 620 | -494 | 11 | -9 |
| 196.2 | 96 | 24 | 16 | 19 | -39 | -48 |
| 214.5 | 322 | 499 | 2704 | -1162 | 934 | -401 |
| 216.3 | 2 | 97 | 75 | -85 | -12 | 14 |
| 218.0 | 153 | 161 | 57 | 96 | 93 | 157 |
| 228.8 | 252 | 490 | 259 | 356 | -256 | -352 |
| 232.3 | 3876 | 167 | 2301 | 620 | -2987 | -805 |
| 236.9 | 47 | 646 | 1163 | 866 | -234 | -174 |
| 240.1 | 11 | 190 | 54 | -101 | 25 | -46 |
| 242.5 | 4407 | 6272 | 1121 | -2652 | -2223 | 5257 |
| 251.5 | 10 | 1124 | 3974 | 2113 | 195 | 103 |
| 254.5 | 1725 | 754 | 1 | -27 | -41 | 1140 |
| 258.3 | 3517 | 7542 | 6993 | 7262 | -4959 | -5150 |
| 263.9 | 135 | 631 | 4716 | 1725 | 796 | 291 |
| 267.3 | 2789 | 3749 | 745 | 1671 | 1441 | 3234 |
| 271.6 | 1073 | 284 | 1741 | -702 | 1367 | -552 |
| 278.6 | 390 | 220 | 146 | 179 | -239 | -293 |
| 283.9 | 1033 | 295 | 44 | 114 | -213 | -553 |
| 289.0 | 1059 | 484 | 463 | -474 | -701 | 716 |
| 292.0 | 571 | 185 | 68 | 112 | 197 | 325 |
| 293.4 | 293 | 229 | 883 | -450 | 509 | -259 |
| 304.3 | 181 | 1190 | 1501 | -1337 | 521 | -464 |
| 305.9 | 346 | 57 | 537 | 175 | -431 | -140 |
| 311.2 | 4783 | 228 | 1012 | 480 | -2200 | -1044 |
| 316.4 | 73 | 1 | 1894 | 47 | 372 | 9 |
| 322.3 | 35 | 1384 | 2 | 55 | 9 | 219 |
| 328.5 | 1001 | 1421 | 579 | -907 | -761 | 1193 |
| 333.1 | 3296 | 536 | 2035 | 1045 | -2590 | -1330 |
| 337.1 | 763 | 3494 | 338 | 1086 | 508 | 1633 |
| 339.1 | 6351 | 158 | 1018 | 401 | 2543 | 1001 |
| 343.4 | 87 | 5899 | 148 | -934 | -113 | 715 |
| 350.1 | 4522 | 119 | 993 | 343 | -2119 | -733 |
| 354.4 | 18 | 445 | 382 | -412 | 84 | -90 |
| 361.8 | 619 | 402 | 88 | -188 | -233 | 499 |
| 365.1 | 2970 | 1422 | 2406 | -1850 | -2673 | 2055 |
| 371.8 | 1412 | 203 | 191 | -197 | -519 | 535 |
| 377.7 | 458 | 270 | 3 | 27 | -35 | -352 |
| 382.4 | 636 | 2167 | 339 | -857 | -465 | 1174 |
| 385.9 | 5814 | 27640 | 242 | 2585 | -1185 | -12677 |
| 391.8 | 478 | 1926 | 90 | -416 | 207 | -959 |
| 394.9 | 163 | 9166 | 2252 | -4544 | 605 | -1221 |
| 398.0 | 542 | 875 | 678 | -771 | -606 | 689 |
| 401.2 | 161 | 3601 | 6345 | -4780 | 1010 | -760 |
| 402.6 | 927 | 2366 | 6 | -114 | -72 | 1481 |
| 408.9 | 19 | 5608 | 339 | -1378 | -79 | 322 |
| 414.9 | 4999 | 1624 | 52 | -290 | -509 | 2849 |
| 419.4 | 5886 | 136 | 2003 | -522 | -3433 | 895 |
| 421.5 | 1866 | 1649 | 2 | -54 | 57 | -1754 |
| 425.2 | 24007 | 94 | 9006 | 919 | -14704 | -1501 |
| 426.6 | 526 | 2080 | 19 | -201 | 101 | -1046 |
| 428.3 | 1611 | 1334 | 1654 | -1486 | -1633 | 1466 |
| 434.1 | 1 | 14229 | 1377 | -4427 | -32 | 104 |
| 439.5 | 1198 | 9915 | 2945 | -5404 | -1878 | 3446 |
| 443.6 | 2020 | 7671 | 2796 | -4631 | -2377 | 3936 |
| 448.1 | 233 | 1116 | 4083 | 2134 | 975 | 509 |
| 451.8 | 18940 | 5285 | 385 | 1427 | 2701 | 10005 |
| 453.7 | 7046 | 4206 | 2493 | -3238 | 4191 | -5444 |
| 460.7 | 4120 | 561 | 9460 | 2304 | -6243 | -1520 |
| 465.6 | 637 | 2349 | 2803 | 2566 | 1336 | 1223 |
| 469.0 | 77500 | 15566 | 472 | 2711 | -6049 | -34732 |
| 477.3 | 450 | 39723 | 1842 | 8554 | 910 | 4226 |
| 482.8 | 875 | 11343 | 2441 | -5262 | -1462 | 3151 |
| 494.5 | 713 | 85 | 1867 | 397 | 1154 | 246 |
| 502.6 | 2405 | 7682 | 1939 | 3859 | -2159 | -4298 |
| 523.6 | 4268 | 6533 | 14 | 302 | -244 | -5281 |
| 540.8 | 3231 | 3644 | 3133 | -3379 | 3182 | -3431 |
| 545.5 | 11317 | 2970 | 32946 | -9892 | 19309 | -5798 |
| 550.7 | 5673 | 601 | 5735 | 1856 | -5704 | -1846 |
| 557.1 | 1527 | 235 | 9034 | 1458 | -3714 | -599 |
| 568.3 | 28 | 1197 | 829 | -996 | -153 | 184 |
| 597.1 | 412 | 8831 | 8725 | 8778 | 1897 | 1908 |
| 601.7 | 2224 | 1192 | 134 | -400 | 547 | -1628 |
| 615.1 | 1689 | 72 | 0 | 4 | -20 | -348 |
| 630.6 | 290 | 153 | 42 | 80 | -111 | -211 |
| 649.4 | 471 | 624 | 4450 | -1667 | 1447 | -542 |
| 662.2 | 694 | 48 | 4587 | 470 | 1784 | 183 |
| 665.0 | 24 | 11154 | 237 | -1627 | -76 | 520 |
| 680.8 | 23 | 8415 | 8071 | 8241 | -428 | -437 |
| 697.2 | 1799 | 2046 | 1435 | 1713 | 1607 | 1919 |
| 727.5 | 115 | 129 | 978 | 355 | 335 | 122 |
| 740.0 | 9539 | 11168 | 23810 | 16307 | 15070 | 10321 |
| 743.6 | 1537 | 244 | 903 | -469 | 1178 | -612 |
| 750.3 | 1933 | 1499 | 9659 | 3805 | 4321 | 1702 |
| 757.4 | 398 | 374 | 397 | 385 | 398 | 386 |
| 777.1 | 969 | 2674 | 5200 | 3729 | 2245 | 1610 |
| 787.8 | 4060 | 2589 | 56338 | 12078 | 15124 | 3242 |
| 792.1 | 9521 | 5970 | 14378 | -9265 | 11700 | -7540 |
| 797.9 | 0 | 2717 | 490 | -1154 | 15 | -34 |
| 800.5 | 547 | 12238 | 410 | -2241 | 474 | -2588 |
| 804.3 | 3291 | 2060 | 8286 | -4131 | 5222 | -2604 |
| 810.9 | 17 | 788 | 611 | -694 | -102 | 116 |
| 816.2 | 29 | 8474 | 975 | 2875 | 168 | 496 |
| 844.1 | 36367 | 3857 | 3060 | -3436 | -10549 | 11844 |
| 868.7 | 19296 | 15907 | 10552 | -12956 | -14269 | 17520 |
| 889.8 | 6311 | 35119 | 3081 | -10402 | 4410 | -14887 |
| 920.2 | 15258 | 683 | 135714 | 9625 | 45505 | 3227 |
| 941.3 | 9425 | 177 | 5904 | 1021 | -7460 | -1291 |
| 942.9 | 64191 | 81 | 1541 | -354 | 9947 | -2283 |
| 949.5 | 9110 | 27160 | 3234 | -9372 | -5428 | 15730 |
| 956.2 | 29 | 8861 | 5102 | 6724 | 386 | 509 |
| 967.7 | 7787 | 5566 | 1131 | 2509 | -2968 | -6584 |
| 981.1 | 40877 | 33512 | 1539 | 7181 | -7931 | -37012 |
| 993.0 | 12403 | 45424 | 21231 | -31055 | -16228 | 23736 |
| 999.9 | 74905 | 181 | 2927 | 727 | -14807 | -3679 |
| 1006.3 | 1271 | 64015 | 16916 | 32907 | 4637 | 9021 |
| 1014.4 | 62394 | 947 | 18153 | -4146 | -33654 | 7686 |
| 1017.7 | 60096 | 5445 | 42 | -476 | 1583 | -18089 |
| 1033.2 | 2080 | 5820 | 191344 | -33372 | -19948 | 3479 |
| 1038.5 | 0 | 811 | 18593 | -3882 | -15 | 3 |
| 1041.8 | 66790 | 14549 | 1605 | -4832 | -10353 | 31173 |
| 1043.4 | 12386 | 52 | 2579 | -367 | 5652 | -805 |
| 1052.6 | 75787 | 155 | 1172 | 426 | 9425 | 3426 |
| 1056.2 | 2777 | 98664 | 88 | 2954 | -496 | -16554 |
| 1058.1 | 319 | 80352 | 69 | 2351 | -148 | -5066 |
| 1068.2 | 4061 | 23001 | 7943 | 13517 | 5679 | 9665 |
| 1070.2 | 484 | 9 | 147 | -37 | 267 | -67 |
| 1079.9 | 2454 | 8740 | 13559 | 10886 | 5769 | 4631 |
| 1087.4 | 850 | 3806 | 1416 | -2322 | -1097 | 1798 |
| 1091.1 | 15807 | 54316 | 42260 | -47910 | -25846 | 29302 |
| 1108.9 | 1609 | 120 | 1965 | 485 | 1778 | 439 |
| 1119.4 | 7518 | 738 | 116 | 293 | 935 | 2356 |
| 1123.0 | 2694 | 82 | 2262 | 431 | -2468 | -470 |
| 1130.2 | 947 | 17389 | 2005 | 5905 | -1378 | -4059 |
| 1145.5 | 154 | 28382 | 72 | -1428 | -105 | 2090 |
| 1156.1 | 15 | 5369 | 2259 | 3483 | 182 | 280 |
| 1171.1 | 37 | 3749 | 6418 | 4905 | -486 | -371 |
| 1199.0 | 116 | 1740 | 74483 | 11384 | -2945 | -450 |
| ε∞ | 2.813 | 2.847 | 2.772 | -0.014 | -0.017 | 0.038 |

Each line is a damped oscillator, which adds S/(ω₀² − ω² − iγω) to ε∞. A harmonic calculation gives no γ, so for drawing and tabulating the curves it is set to 3 cm⁻¹ plus 2% of ω₀, which is a setting and not a result. The peaks' heights rest on that, and their areas don't. With the complex index N = √ε, the reflectivity at normal incidence is |(N − 1)/(N + 1)|² and the absorption coefficient is 4πω Im N, with ω in cm⁻¹. Where a line is strong enough for its longitudinal frequency to lie well above it compared with the damping, the real part of the permittivity along its polarisation is negative over much of the range between the two, so light of that polarisation is strongly reflected there (a reststrahlen band), with a peak reflectivity that depends on the assumed damping. The permittivity has off-diagonal entries, which mix the polarisations, so these curves from its diagonal are approximate.

| cm⁻¹ | ε xx (real, imaginary) | ε yy (real, imaginary) | ε zz (real, imaginary) | Reflectivity along x, y, z (%) | Mean absorption (cm⁻¹) |
| --- | --- | --- | --- | --- | --- |
| 15 | 5.39, 0.00 | 6.38, 0.02 | 5.51, 0.01 | 15.8 18.7 16.2 | 0.368 |
| 30 | 5.43, 0.01 | 6.57, 0.05 | 5.56, 0.02 | 15.9 19.3 16.4 | 2.02 |
| 45 | 5.50, 0.04 | 6.82, 0.28 | 5.65, 0.04 | 16.2 19.9 16.6 | 12.9 |
| 60 | 5.54, 0.05 | 8.52, 0.69 | 5.91, 0.13 | 16.3 24.1 17.4 | 38.9 |
| 75 | 5.71, 0.08 | 0.68, 4.80 | 5.67, 0.18 | 16.8 27.5 16.7 | 471 |
| 90 | 6.19, 0.25 | 4.54, 0.40 | 6.21, 0.13 | 18.2 13.2 18.3 | 64.3 |
| 105 | 4.55, 2.24 | 4.34, 1.52 | 6.89, 0.74 | 16.1 14.0 20.3 | 444 |
| 120 | 5.17, 0.99 | 5.69, 0.89 | 7.19, 2.97 | 15.6 17.1 23.2 | 475 |
| 135 | 4.97, 0.63 | 5.86, 0.57 | 6.80, 2.15 | 14.7 17.4 21.3 | 377 |
| 150 | 4.95, 0.53 | 4.68, 1.52 | 3.67, 2.38 | 14.6 14.9 14.5 | 666 |
| 165 | 5.27, 0.50 | 5.36, 0.46 | 4.83, 1.37 | 15.6 15.8 15.1 | 358 |
| 180 | 5.17, 0.18 | 5.00, 0.30 | 3.98, 0.66 | 15.2 14.6 11.4 | 205 |
| 195 | 5.64, 0.18 | 5.41, 0.25 | 4.53, 0.39 | 16.6 15.9 13.1 | 150 |
| 210 | 6.18, 0.28 | 6.15, 0.34 | 5.88, 0.91 | 18.2 18.1 17.7 | 275 |
| 225 | 7.06, 0.82 | 6.69, 0.58 | 5.52, 0.83 | 20.7 19.7 16.6 | 417 |
| 240 | 6.28, 2.38 | 7.72, 3.11 | 5.30, 1.65 | 20.4 24.4 16.9 | 1377 |
| 255 | 5.76, 2.38 | 6.41, 3.50 | 5.57, 3.80 | 19.3 22.7 21.9 | 2051 |
| 270 | 4.25, 1.81 | 3.01, 2.02 | 1.99, 2.17 | 14.3 11.9 11.3 | 1895 |
| 285 | 5.00, 1.11 | 4.53, 0.66 | 3.36, 0.62 | 15.3 13.3 9.1 | 681 |
| 300 | 5.49, 0.72 | 5.29, 0.59 | 4.03, 0.78 | 16.4 15.7 11.7 | 599 |
| 315 | 4.90, 1.43 | 5.85, 0.60 | 3.79, 1.14 | 15.4 17.4 11.5 | 971 |
| 330 | 6.43, 1.88 | 6.43, 1.45 | 4.18, 0.97 | 20.1 19.6 12.5 | 1226 |
| 345 | 4.71, 1.95 | 5.09, 2.33 | 3.91, 0.64 | 15.8 17.6 11.1 | 1599 |
| 360 | 5.21, 1.29 | 6.52, 1.11 | 4.37, 0.66 | 16.1 19.5 12.8 | 989 |
| 375 | 5.54, 1.26 | 8.73, 2.22 | 4.40, 0.48 | 17.0 25.4 12.7 | 1182 |
| 390 | 5.42, 1.68 | 4.00, 6.65 | 5.30, 0.93 | 17.3 28.7 16.0 | 3153 |
| 405 | 7.15, 1.57 | 3.31, 3.52 | 4.13, 1.59 | 21.5 18.2 13.5 | 2625 |
| 420 | 8.00, 5.60 | 4.93, 2.40 | 5.32, 2.00 | 28.7 17.4 17.5 | 3328 |
| 435 | 4.58, 3.07 | 5.20, 5.54 | 4.07, 1.89 | 18.4 25.9 14.0 | 4073 |
| 450 | 7.49, 6.34 | 3.35, 4.08 | 3.84, 2.25 | 29.5 20.4 14.5 | 4929 |
| 465 | 6.50, 11.26 | 5.42, 4.80 | 2.60, 2.22 | 38.3 24.2 12.0 | 6617 |
| 480 | -3.81, 3.90 | -0.88, 8.27 | 3.12, 1.14 | 56.1 41.5 9.3 | 9276 |
| 495 | -0.36, 1.32 | -0.43, 2.06 | 3.53, 0.83 | 25.0 25.9 10.0 | 4717 |
| 510 | 0.98, 0.84 | 0.44, 1.26 | 3.93, 0.55 | 3.6 10.7 11.1 | 2567 |
| 525 | 1.84, 1.16 | 1.19, 1.40 | 5.03, 0.77 | 5.7 7.1 15.0 | 2534 |
| 540 | 2.66, 1.88 | 1.72, 1.14 | 6.31, 3.60 | 10.6 5.4 22.7 | 3737 |
| 555 | 0.81, 1.49 | 1.68, 0.58 | 1.40, 3.32 | 9.3 2.7 18.5 | 4504 |
| 570 | 1.52, 0.42 | 2.22, 0.44 | 1.88, 0.94 | 1.7 4.3 4.7 | 1547 |
| 585 | 2.14, 0.27 | 2.80, 0.48 | 2.94, 0.61 | 3.7 6.7 7.4 | 1009 |
| 600 | 2.45, 0.46 | 2.33, 1.13 | 2.68, 1.08 | 5.2 6.7 7.6 | 2079 |
| 615 | 2.49, 0.37 | 2.52, 0.33 | 3.04, 0.34 | 5.3 5.3 7.5 | 818 |
| 630 | 2.69, 0.20 | 2.96, 0.25 | 3.55, 0.29 | 5.9 7.1 9.5 | 548 |
| 645 | 2.94, 0.17 | 3.39, 0.35 | 3.98, 0.60 | 7.0 8.9 11.3 | 795 |
| 660 | 3.10, 0.19 | 3.74, 0.99 | 3.88, 0.82 | 7.7 11.0 11.3 | 1423 |
| 675 | 3.28, 0.15 | 3.09, 1.04 | 4.01, 0.82 | 8.3 8.9 11.7 | 1520 |
| 690 | 3.51, 0.21 | 2.80, 0.65 | 3.75, 0.64 | 9.3 7.0 10.6 | 1199 |
| 705 | 3.59, 0.24 | 3.09, 0.36 | 4.20, 0.45 | 9.6 7.7 12.0 | 817 |
| 720 | 3.91, 0.28 | 3.55, 0.34 | 4.90, 0.65 | 10.8 9.5 14.5 | 922 |
| 735 | 4.19, 0.79 | 3.88, 0.86 | 5.44, 1.92 | 12.3 11.3 17.7 | 2513 |
| 750 | 3.58, 0.73 | 3.33, 0.71 | 3.93, 2.01 | 10.1 9.1 14.0 | 2753 |
| 765 | 3.93, 0.43 | 3.76, 0.48 | 4.72, 1.36 | 11.0 10.4 14.8 | 1733 |
| 780 | 4.38, 0.71 | 4.18, 0.83 | 5.69, 3.32 | 12.8 12.3 21.0 | 3404 |
| 795 | 3.97, 1.14 | 4.02, 1.62 | 1.63, 3.89 | 12.1 13.2 20.8 | 6045 |
| 810 | 4.08, 0.69 | 3.28, 1.30 | 1.78, 1.52 | 11.8 10.2 7.6 | 3577 |
| 825 | 4.79, 0.78 | 3.29, 0.75 | 2.69, 0.72 | 14.3 9.0 6.7 | 2071 |
| 840 | 5.08, 2.21 | 3.86, 0.66 | 3.45, 0.66 | 17.3 11.0 9.5 | 2898 |
| 855 | 3.75, 1.62 | 4.29, 0.79 | 3.99, 0.72 | 12.4 12.6 11.5 | 2791 |
| 870 | 3.81, 1.69 | 4.32, 1.53 | 4.29, 1.14 | 12.8 13.9 13.1 | 3860 |
| 885 | 4.11, 1.08 | 4.29, 2.07 | 4.90, 1.09 | 12.4 15.0 15.0 | 3692 |
| 900 | 4.69, 0.97 | 3.12, 1.34 | 6.08, 1.88 | 14.1 9.8 19.2 | 3660 |
| 915 | 5.60, 1.57 | 3.91, 0.75 | 6.32, 5.93 | 17.6 11.3 27.7 | 6137 |
| 930 | 6.09, 2.53 | 4.74, 0.90 | 0.64, 4.26 | 20.2 14.2 25.6 | 8031 |
| 945 | 4.37, 4.61 | 5.36, 1.97 | 1.70, 2.01 | 22.7 17.6 10.5 | 8301 |
| 960 | 4.15, 2.66 | 4.76, 2.20 | 2.59, 1.39 | 16.4 16.5 8.4 | 6162 |
| 975 | 5.50, 3.50 | 5.54, 2.88 | 3.71, 1.32 | 21.1 19.7 11.6 | 6723 |
| 990 | 5.39, 5.05 | 4.80, 4.34 | 4.63, 2.28 | 24.8 22.3 16.4 | 10075 |
| 1005 | 3.68, 6.84 | 3.20, 4.76 | 4.87, 3.26 | 29.4 22.9 19.4 | 13719 |
| 1020 | 0.62, 6.91 | 2.73, 2.98 | 5.40, 5.10 | 34.3 15.6 24.9 | 15360 |
| 1035 | 1.11, 5.46 | 4.43, 3.33 | 0.66, 9.09 | 28.5 18.9 39.2 | 18618 |
| 1050 | -1.28, 6.17 | 4.75, 6.68 | -1.95, 3.71 | 39.5 28.8 42.1 | 22044 |
| 1065 | -2.51, 3.03 | -0.89, 6.67 | -0.31, 2.13 | 49.0 38.7 24.2 | 21654 |
| 1080 | -1.31, 1.69 | -0.75, 3.83 | 0.40, 2.30 | 41.8 32.3 17.5 | 17282 |
| 1095 | -0.87, 1.33 | -1.29, 3.15 | -0.40, 2.22 | 36.7 36.3 25.6 | 17399 |
| 1110 | -0.35, 0.89 | -0.63, 1.54 | -0.11, 1.05 | 28.1 30.0 19.8 | 12292 |
| 1125 | -0.15, 0.73 | 0.25, 1.47 | 0.47, 0.71 | 23.1 14.3 6.5 | 8917 |
| 1140 | 0.15, 0.39 | 0.25, 1.67 | 0.92, 0.54 | 14.2 15.5 1.8 | 7121 |
| 1155 | 0.48, 0.25 | -0.18, 1.25 | 1.38, 0.59 | 3.9 21.1 2.0 | 6139 |
| 1170 | 0.73, 0.18 | 0.09, 0.68 | 1.72, 0.82 | 0.9 14.9 3.8 | 4676 |
| 1185 | 0.93, 0.14 | 0.43, 0.39 | 2.07, 1.36 | 0.2 5.4 7.1 | 3978 |
| 1200 | 1.09, 0.12 | 0.70, 0.28 | 0.91, 2.44 | 0.1 1.4 15.2 | 5741 |
| 1215 | 1.22, 0.10 | 0.90, 0.19 | 0.11, 1.06 | 0.3 0.3 14.7 | 4237 |
| 1230 | 1.33, 0.08 | 1.09, 0.14 | 0.53, 0.45 | 0.5 0.2 4.0 | 2010 |
| 1245 | 1.43, 0.07 | 1.24, 0.11 | 0.85, 0.25 | 0.8 0.3 0.6 | 1119 |
| 1260 | 1.52, 0.06 | 1.36, 0.09 | 1.07, 0.17 | 1.1 0.6 0.2 | 763 |
| 1275 | 1.59, 0.05 | 1.47, 0.08 | 1.23, 0.12 | 1.4 0.9 0.4 | 579 |
| 1290 | 1.66, 0.05 | 1.55, 0.07 | 1.36, 0.10 | 1.6 1.2 0.6 | 465 |
| 1305 | 1.72, 0.04 | 1.63, 0.06 | 1.47, 0.08 | 1.8 1.5 0.9 | 389 |
| 1320 | 1.78, 0.04 | 1.70, 0.05 | 1.55, 0.07 | 2.0 1.8 1.2 | 333 |
| 1335 | 1.83, 0.04 | 1.76, 0.04 | 1.63, 0.06 | 2.2 2.0 1.5 | 290 |
| 1350 | 1.87, 0.03 | 1.82, 0.04 | 1.69, 0.05 | 2.4 2.2 1.7 | 257 |
| 1365 | 1.91, 0.03 | 1.87, 0.04 | 1.75, 0.04 | 2.6 2.4 1.9 | 230 |
| 1380 | 1.95, 0.03 | 1.91, 0.03 | 1.80, 0.04 | 2.7 2.6 2.1 | 207 |
| 1395 | 1.99, 0.02 | 1.95, 0.03 | 1.85, 0.03 | 2.9 2.8 2.3 | 189 |
| 1410 | 2.02, 0.02 | 1.99, 0.03 | 1.89, 0.03 | 3.0 2.9 2.5 | 173 |

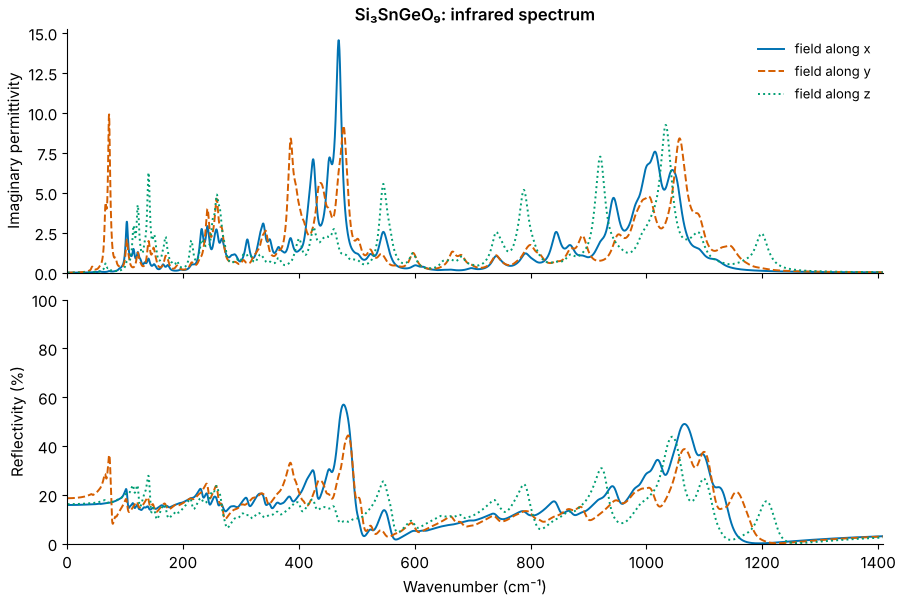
The imaginary permittivity (top) and the reflectivity at normal incidence (bottom) of ordering F1-28 (P1), for light polarised along each Cartesian axis. Each line has an assumed width of 3 cm⁻¹ plus 2% of its frequency.

Without damping, the widest bands of negative permittivity are 1091–1107 cm⁻¹ along x; 1091–1116 cm⁻¹ along y; 1199–1223 cm⁻¹ along z.

#### Error bars

The whole strength is 10784 ± 22 km/mol per formula unit. Worked out again, it changes by 21.7 with the Born charges raised by the program's estimate of their error.

The error bars are numerical, and rounded up. They leave out the functional's own error, which is usually the larger, and all effects of temperature.

### Ordering F1-1 (P-1)

#### The lines

A vibration absorbs infrared light if it moves charge. Its dipole p is the sum over the atoms of the Born charge times the mass-weighted eigenvector over the root of the mass. The modes are from r²SCAN+rVV10 and the Born charges from r²SCAN, both in our DFT code. A line's strength, averaged over directions, is 974.88 |p|² in km/mol of cells, with p in e/√amu. For the strongest, at 1062 cm⁻¹ (Au), that is 974.88 × 4.44548 = 4333.8 km/mol, or 1083.5 for each of the cell's 4 formula units.

| cm⁻¹ | µm | Symmetry | Strength (km/mol per formula unit) | Share of all (%) | Share along x, y, z (%) | Kinetic energy and motion |
| --- | --- | --- | --- | --- | --- | --- |
| 36.7 | 272.2 | Au | 0.0159 | 0.0 | 2 48 50 | O 37%, Si 22%, Sn 21% |
| 44.5 | 224.9 | Au | 0.156 | 0.0 | 2 88 11 | O 44%, Si 25%, Ge 19% |
| 61.6 | 162.3 | Au | 0.268 | 0.0 | 12 13 75 | O 63%, Si 28% |
| 66.8 | 149.7 | Au | 1.05 | 0.0 | 0 28 72 | O 71%, Si 18% |
| 72.9 | 137.1 | Au | 13.6 | 0.1 | 0 99 1 | Sn 50%, O 29% |
| 76.6 | 130.6 | Au | 2.05 | 0.0 | 5 95 0 | Sn 42%, O 33%, Si 16% |
| 84.9 | 117.8 | Au | 0.464 | 0.0 | 0 87 13 | Sn 47%, O 43% |
| 104.0 | 96.2 | Au | 10.2 | 0.1 | 72 25 3 | O 72%, Sn 15% |
| 110.4 | 90.6 | Au | 1.73 | 0.0 | 40 60 0 | O 63%, Sn 24% |
| 116.7 | 85.7 | Au | 19.2 | 0.2 | 21 0 79 | Sn 42%, O 31% |
| 125.4 | 79.7 | Au | 10.5 | 0.1 | 28 28 43 | Sn 45%, O 33% |
| 139.3 | 71.8 | Au | 11.3 | 0.1 | 7 59 34 | O 63%, Sn 18% |
| 144.8 | 69.1 | Au | 15.9 | 0.1 | 2 1 97 | O 54%, Sn 34% |
| 147.9 | 67.6 | Au | 18.0 | 0.2 | 13 9 78 | O 65%, Sn 24% |
| 167.3 | 59.8 | Au | 8.89 | 0.1 | 6 45 49 | O 62%, Si 16% |
| 170.2 | 58.8 | Au | 1.43 | 0.0 | 58 33 9 | O 53%, Sn 34% |
| 175.0 | 57.2 | Au | 5.46 | 0.1 | 19 29 52 | O 75% |
| 192.3 | 52.0 | Au | 3.04 | 0.0 | 0 95 4 | O 66% |
| 214.2 | 46.7 | Au | 6.97 | 0.1 | 18 1 81 | Ge 46%, O 40% |
| 221.4 | 45.2 | Au | 12.8 | 0.1 | 0 46 54 | O 76% |
| 231.3 | 43.2 | Au | 39.6 | 0.4 | 68 4 28 | O 51%, Ge 35% |
| 239.4 | 41.8 | Au | 1.80 | 0.0 | 29 7 64 | O 84% |
| 244.3 | 40.9 | Au | 54.4 | 0.5 | 28 66 6 | O 78% |
| 259.6 | 38.5 | Au | 54.3 | 0.5 | 5 18 77 | O 69%, Ge 26% |
| 263.4 | 38.0 | Au | 60.9 | 0.6 | 72 18 10 | O 74%, Ge 18% |
| 270.4 | 37.0 | Au | 8.67 | 0.1 | 0 8 92 | O 66%, Ge 26% |
| 279.7 | 35.8 | Au | 7.47 | 0.1 | 2 74 24 | O 76%, Si 20% |
| 295.6 | 33.8 | Au | 16.4 | 0.2 | 21 0 79 | O 73%, Si 22% |
| 307.0 | 32.6 | Au | 6.33 | 0.1 | 0 50 50 | O 75%, Ge 15% |
| 315.7 | 31.7 | Au | 29.0 | 0.3 | 73 6 21 | O 81%, Si 17% |
| 316.8 | 31.6 | Au | 43.8 | 0.4 | 3 30 67 | O 71%, Ge 17% |
| 330.0 | 30.3 | Au | 20.5 | 0.2 | 48 48 3 | O 84% |
| 339.1 | 29.5 | Au | 33.4 | 0.3 | 24 67 9 | O 83%, Si 15% |
| 345.5 | 28.9 | Au | 22.5 | 0.2 | 8 92 0 | O 82% |
| 364.8 | 27.4 | Au | 13.2 | 0.1 | 100 0 0 | O 89% |
| 373.4 | 26.8 | Au | 26.1 | 0.2 | 41 0 59 | O 79% |
| 386.0 | 25.9 | Au | 280 | 2.6 | 16 84 0 | O 76% |
| 391.6 | 25.5 | Au | 22.6 | 0.2 | 59 35 6 | O 82%, Si 17% |
| 399.3 | 25.0 | Au | 14.1 | 0.1 | 6 87 7 | O 78%, Si 21% |
| 412.1 | 24.3 | Au | 27.9 | 0.3 | 3 94 2 | O 83%, Si 16% |
| 414.6 | 24.1 | Au | 117 | 1.1 | 38 22 39 | O 70%, Si 27% |
| 426.8 | 23.4 | Au | 23.6 | 0.2 | 29 50 20 | O 76%, Si 18% |
| 437.5 | 22.9 | Au | 46.3 | 0.4 | 37 26 37 | O 84% |
| 448.7 | 22.3 | Au | 93.7 | 0.9 | 72 26 2 | O 69%, Si 25% |
| 455.1 | 22.0 | Au | 165 | 1.5 | 16 35 49 | O 65%, Si 33% |
| 466.8 | 21.4 | Au | 197 | 1.8 | 63 17 19 | O 79% |
| 468.6 | 21.3 | Au | 381 | 3.5 | 87 13 0 | O 72%, Si 26% |
| 479.3 | 20.9 | Au | 198 | 1.8 | 5 95 1 | O 66%, Si 33% |
| 491.2 | 20.4 | Au | 60.5 | 0.6 | 40 45 14 | O 79% |
| 502.2 | 19.9 | Au | 97.1 | 0.9 | 0 51 49 | O 65%, Si 32% |
| 547.1 | 18.3 | Au | 151 | 1.4 | 58 10 32 | O 62%, Si 34% |
| 550.1 | 18.2 | Au | 40.2 | 0.4 | 4 4 92 | O 63%, Si 31% |
| 571.1 | 17.5 | Au | 130 | 1.2 | 4 6 90 | O 60%, Si 36% |
| 594.8 | 16.8 | Au | 97.9 | 0.9 | 8 49 43 | O 65%, Ge 28% |
| 603.8 | 16.6 | Au | 25.6 | 0.2 | 46 54 0 | O 59%, Si 29% |
| 663.7 | 15.1 | Au | 29.1 | 0.3 | 17 25 58 | O 44%, Si 39%, Ge 17% |
| 676.0 | 14.8 | Au | 12.6 | 0.1 | 2 88 10 | Si 54%, O 46% |
| 743.9 | 13.4 | Au | 165 | 1.5 | 16 36 49 | Si 48%, O 43% |
| 771.4 | 13.0 | Au | 291 | 2.7 | 18 6 76 | Si 68%, O 30% |
| 780.4 | 12.8 | Au | 377 | 3.5 | 15 0 85 | O 59%, Si 34% |
| 790.7 | 12.6 | Au | 74.4 | 0.7 | 39 51 10 | Si 70%, O 29%; stretches Si–O |
| 800.3 | 12.5 | Au | 122 | 1.1 | 4 77 19 | Si 75%, O 25%; stretches Si–O |
| 807.0 | 12.4 | Au | 6.61 | 0.1 | 55 36 9 | Si 70%, O 29%; stretches Si–O |
| 825.7 | 12.1 | Au | 59.1 | 0.5 | 6 68 26 | Si 80%, O 20%; stretches Si–O |
| 839.8 | 11.9 | Au | 330 | 3.1 | 87 9 4 | O 89% |
| 888.9 | 11.3 | Au | 358 | 3.3 | 12 81 8 | O 92% |
| 930.7 | 10.7 | Au | 396 | 3.7 | 7 7 85 | O 66%, Si 34%; stretches Si–O |
| 989.5 | 10.1 | Au | 473 | 4.4 | 16 56 28 | O 84%; stretches Si–O |
| 1000.7 | 10.0 | Au | 685 | 6.4 | 84 6 10 | O 82%, Si 17%; stretches Si–O |
| 1016.7 | 9.8 | Au | 478 | 4.4 | 94 3 3 | O 76%, Si 24%; stretches Si–O |
| 1027.2 | 9.7 | Au | 850 | 7.9 | 1 11 88 | O 73%, Si 27%; stretches Si–O |
| 1038.6 | 9.6 | Au | 489 | 4.5 | 38 37 25 | O 80%, Si 20%; stretches Si–O |
| 1046.1 | 9.6 | Au | 166 | 1.5 | 92 8 0 | O 75%, Si 23%; stretches Si–O |
| 1051.8 | 9.5 | Au | 427 | 4.0 | 86 4 10 | O 77%, Si 22%; stretches Si–O |
| 1061.7 | 9.4 | Au | 1083 | 10.0 | 0 100 0 | O 75%, Si 25%; stretches Si–O |
| 1075.6 | 9.3 | Au | 69.2 | 0.6 | 6 70 24 | O 75%, Si 23%; stretches Si–O |
| 1091.5 | 9.2 | Au | 506 | 4.7 | 24 31 45 | O 78%, Si 22%; stretches Si–O |
| 1113.8 | 9.0 | Au | 52.4 | 0.5 | 45 3 53 | O 78%, Si 22%; stretches Si–O |
| 1130.0 | 8.8 | Au | 48.1 | 0.4 | 44 9 47 | O 84%, Si 16%; stretches Si–O |
| 1160.1 | 8.6 | Au | 117 | 1.1 | 0 76 24 | O 77%, Si 23%; stretches Si–O |
| 1196.0 | 8.4 | Au | 367 | 3.4 | 0 3 97 | O 73%, Si 27%; stretches Si–O |

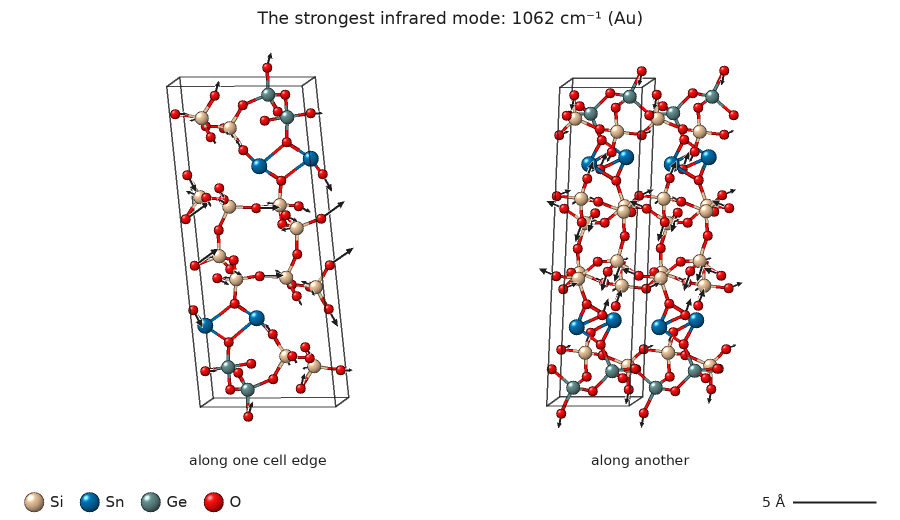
The strongest infrared mode of ordering F1-1 (P-1), at 1062 cm⁻¹ (Au). Its kinetic energy and motion: O 75%, Si 25%; stretches Si–O. The arrows give the atoms' displacements, much enlarged and seen along two edges of the cell. Those under 15% of the largest are left out.

#### The spectrum

A line's oscillator tensor is S(αβ) = 4π(e²/4πε₀) p(α) p(β)/V, with e²/4πε₀ = 14.400 eV Å and V = 793.35 Å³, times 521.47² to put it in cm⁻². With ε∞, from the permittivity's run, in the last row:

| cm⁻¹ | S xx | yy | zz | yz | xz | xy |
| --- | --- | --- | --- | --- | --- | --- |
| 36.7 | 0 | 2 | 2 | 2 | 0 | 0 |
| 44.5 | 1 | 35 | 4 | 12 | -2 | -5 |
| 61.6 | 8 | 9 | 51 | 21 | 21 | 9 |
| 66.8 | 0 | 76 | 191 | -120 | -4 | 3 |
| 72.9 | 14 | 3438 | 22 | 273 | -17 | -219 |
| 76.6 | 26 | 494 | 2 | -30 | 7 | -114 |
| 84.9 | 1 | 102 | 15 | -39 | 3 | -8 |
| 104.0 | 1876 | 653 | 70 | 213 | -362 | -1107 |
| 110.4 | 175 | 265 | 2 | 20 | -16 | -215 |
| 116.7 | 1011 | 4 | 3881 | 125 | 1981 | 64 |
| 125.4 | 753 | 753 | 1159 | 934 | 934 | 753 |
| 139.3 | 196 | 1703 | 976 | -1289 | 438 | -578 |
| 144.8 | 61 | 54 | 3935 | -461 | 492 | -58 |
| 147.9 | 582 | 435 | 3576 | -1247 | 1443 | -503 |
| 167.3 | 128 | 1017 | 1118 | 1067 | -378 | -360 |
| 170.2 | 211 | 121 | 31 | 61 | 81 | 160 |
| 175.0 | 263 | 404 | 722 | 540 | -436 | -326 |
| 192.3 | 1 | 738 | 34 | 159 | 7 | 31 |
| 214.2 | 319 | 16 | 1438 | -154 | 678 | -72 |
| 221.4 | 12 | 1493 | 1757 | -1619 | 143 | -132 |
| 231.3 | 6797 | 443 | 2826 | 1119 | -4382 | -1735 |
| 239.4 | 134 | 32 | 291 | -97 | 198 | -66 |
| 244.3 | 3924 | 9130 | 800 | -2703 | -1772 | 5985 |
| 259.6 | 749 | 2458 | 10620 | 5110 | -2820 | -1357 |
| 263.4 | 11102 | 2780 | 1615 | 2119 | 4235 | 5556 |
| 270.4 | 11 | 174 | 2022 | -593 | 146 | -43 |
| 279.7 | 33 | 1404 | 463 | 806 | -123 | -215 |
| 295.6 | 877 | 0 | 3289 | -5 | -1698 | 3 |
| 307.0 | 0 | 800 | 811 | -806 | -6 | 6 |
| 315.7 | 5371 | 436 | 1577 | 829 | -2910 | -1531 |
| 316.8 | 303 | 3352 | 7489 | -5011 | -1505 | 1007 |
| 330.0 | 2535 | 2527 | 165 | 645 | 646 | 2531 |
| 339.1 | 2026 | 5732 | 753 | 2077 | 1235 | 3408 |
| 345.5 | 472 | 5247 | 3 | -134 | 40 | -1573 |
| 364.8 | 3344 | 2 | 3 | -2 | -98 | 73 |
| 373.4 | 2732 | 23 | 3888 | -298 | -3259 | 250 |
| 386.0 | 11257 | 59927 | 67 | -2004 | 869 | -25973 |
| 391.6 | 3387 | 2017 | 359 | 851 | -1102 | -2614 |
| 399.3 | 228 | 3112 | 247 | 877 | -237 | -842 |
| 412.1 | 247 | 6673 | 173 | -1074 | 207 | -1284 |
| 414.6 | 11464 | 6680 | 11757 | -8862 | -11609 | 8751 |
| 426.8 | 1769 | 3017 | 1224 | -1922 | -1472 | 2310 |
| 437.5 | 4326 | 3120 | 4339 | -3679 | -4332 | 3674 |
| 448.7 | 17150 | 6130 | 553 | 1842 | 3080 | 10253 |
| 455.1 | 6803 | 14782 | 20422 | -17375 | -11787 | 10028 |
| 466.8 | 31769 | 8595 | 9731 | 9145 | -17582 | -16524 |
| 468.6 | 83879 | 12882 | 199 | -1603 | 4090 | -32872 |
| 479.3 | 2282 | 47752 | 399 | 4364 | 954 | 10438 |
| 491.2 | 6210 | 6954 | 2229 | -3937 | 3721 | -6572 |
| 502.2 | 5 | 12702 | 12002 | 12347 | -249 | -256 |
| 547.1 | 22343 | 3950 | 12133 | -6922 | 16465 | -9394 |
| 550.1 | 358 | 416 | 9450 | 1983 | -1840 | -386 |
| 571.1 | 1166 | 2088 | 29909 | 7903 | -5906 | -1561 |
| 594.8 | 1941 | 12290 | 10687 | 11461 | 4554 | 4884 |
| 603.8 | 2964 | 3539 | 0 | 11 | -10 | -3239 |
| 663.7 | 1258 | 1888 | 4265 | -2838 | 2316 | -1541 |
| 676.0 | 69 | 2797 | 328 | -957 | 151 | -441 |
| 743.9 | 6554 | 15109 | 20432 | 17570 | 11572 | 9951 |
| 771.4 | 13393 | 4314 | 56263 | 15579 | 27450 | 7601 |
| 780.4 | 14649 | 1 | 81326 | -340 | 34516 | -144 |
| 790.7 | 7316 | 9624 | 1983 | -4368 | 3809 | -8391 |
| 800.3 | 1241 | 23922 | 5861 | -11841 | 2697 | -5449 |
| 807.0 | 926 | 603 | 153 | 303 | 376 | 748 |
| 825.7 | 925 | 10172 | 3953 | 6341 | 1913 | 3068 |
| 839.8 | 73525 | 7232 | 3303 | -4887 | -15583 | 23060 |
| 888.9 | 10563 | 73351 | 7148 | -22898 | 8689 | -27836 |
| 930.7 | 7153 | 7547 | 85995 | 25476 | 24801 | 7347 |
| 989.5 | 19506 | 66960 | 33839 | 47601 | -25692 | -36141 |
| 1000.7 | 147154 | 10145 | 17068 | -13159 | -50117 | 38638 |
| 1016.7 | 113959 | 3584 | 4206 | 3882 | -21893 | -20209 |
| 1027.2 | 2628 | 23518 | 190200 | -66881 | 22356 | -7861 |
| 1038.6 | 47140 | 45953 | 31405 | -37989 | -38477 | 46543 |
| 1046.1 | 38725 | 3428 | 0 | 32 | -107 | -11522 |
| 1051.8 | 93341 | 4336 | 11097 | 6937 | 32185 | 20117 |
| 1061.7 | 309 | 274528 | 887 | 15609 | -523 | -9206 |
| 1075.6 | 1011 | 12400 | 4196 | 7213 | 2059 | 3540 |
| 1091.5 | 31285 | 40048 | 57421 | -47954 | -42384 | 35396 |
| 1113.8 | 5952 | 343 | 7053 | -1555 | -6479 | 1428 |
| 1130.0 | 5415 | 1046 | 5789 | 2460 | 5599 | 2379 |
| 1160.1 | 7 | 22563 | 7212 | 12757 | 218 | 385 |
| 1196.0 | 4 | 2913 | 90529 | 16239 | -564 | -101 |
| ε∞ | 2.813 | 2.844 | 2.781 | -0.009 | -0.015 | 0.034 |

Each line is a damped oscillator, which adds S/(ω₀² − ω² − iγω) to ε∞. A harmonic calculation gives no γ, so for drawing and tabulating the curves it is set to 3 cm⁻¹ plus 2% of ω₀, which is a setting and not a result. The peaks' heights rest on that, and their areas don't. With the complex index N = √ε, the reflectivity at normal incidence is |(N − 1)/(N + 1)|² and the absorption coefficient is 4πω Im N, with ω in cm⁻¹. Where a line is strong enough for its longitudinal frequency to lie well above it compared with the damping, the real part of the permittivity along its polarisation is negative over much of the range between the two, so light of that polarisation is strongly reflected there (a reststrahlen band), with a peak reflectivity that depends on the assumed damping. The permittivity has off-diagonal entries, which mix the polarisations, so these curves from its diagonal are approximate.

| cm⁻¹ | ε xx (real, imaginary) | ε yy (real, imaginary) | ε zz (real, imaginary) | Reflectivity along x, y, z (%) | Mean absorption (cm⁻¹) |
| --- | --- | --- | --- | --- | --- |
| 15 | 5.39, 0.00 | 6.22, 0.01 | 5.54, 0.01 | 15.8 18.3 16.3 | 0.340 |
| 30 | 5.42, 0.01 | 6.38, 0.04 | 5.60, 0.02 | 15.9 18.7 16.5 | 1.69 |
| 45 | 5.48, 0.02 | 6.64, 0.27 | 5.69, 0.05 | 16.1 19.4 16.8 | 12.9 |
| 60 | 5.60, 0.05 | 7.80, 0.40 | 6.03, 0.22 | 16.5 22.4 17.8 | 32.0 |
| 75 | 5.76, 0.13 | 1.19, 6.65 | 5.72, 0.14 | 17.0 32.1 16.9 | 542 |
| 90 | 6.19, 0.16 | 4.33, 0.34 | 6.25, 0.13 | 18.2 12.4 18.4 | 52.8 |
| 105 | 4.71, 3.21 | 4.79, 1.26 | 7.28, 0.52 | 19.0 14.9 21.2 | 478 |
| 120 | 4.48, 1.01 | 5.54, 0.40 | 3.87, 2.98 | 13.5 16.4 16.9 | 520 |
| 135 | 4.87, 0.29 | 5.96, 0.84 | 6.61, 1.27 | 14.2 17.8 19.9 | 274 |
| 150 | 4.69, 0.55 | 4.56, 0.59 | 0.54, 4.00 | 13.7 13.4 25.0 | 998 |
| 165 | 5.34, 0.24 | 5.67, 0.80 | 4.02, 1.06 | 15.7 17.0 12.1 | 333 |
| 180 | 5.26, 0.18 | 5.07, 0.30 | 3.69, 0.40 | 15.4 14.9 10.1 | 157 |
| 195 | 5.73, 0.13 | 5.24, 0.47 | 4.61, 0.21 | 16.9 15.5 13.3 | 146 |
| 210 | 6.37, 0.31 | 6.00, 0.26 | 5.65, 0.66 | 18.7 17.7 16.8 | 223 |
| 225 | 7.70, 1.25 | 6.05, 0.82 | 4.98, 1.23 | 22.5 18.1 15.4 | 626 |
| 240 | 5.70, 1.85 | 7.95, 2.42 | 4.93, 0.97 | 18.2 24.0 14.9 | 1029 |
| 255 | 6.25, 1.57 | 5.07, 1.45 | 7.01, 2.62 | 19.3 15.9 22.4 | 1193 |
| 270 | 2.45, 1.66 | 4.26, 0.90 | 2.60, 1.93 | 9.2 12.7 10.7 | 1456 |
| 285 | 4.40, 0.40 | 4.91, 0.51 | 3.84, 0.62 | 12.7 14.5 10.9 | 440 |
| 300 | 5.09, 0.52 | 5.98, 0.43 | 3.88, 1.08 | 15.0 17.7 11.7 | 596 |
| 315 | 5.55, 2.15 | 6.62, 1.56 | 4.49, 2.98 | 18.3 20.2 17.9 | 1873 |
| 330 | 5.10, 1.31 | 6.80, 1.71 | 3.12, 0.56 | 15.8 20.8 8.1 | 1067 |
| 345 | 5.11, 0.76 | 5.68, 2.68 | 3.71, 0.31 | 15.3 19.6 10.1 | 1150 |
| 360 | 6.35, 0.94 | 7.04, 1.03 | 4.39, 0.29 | 19.0 20.8 12.6 | 677 |
| 375 | 6.36, 1.67 | 10.82, 3.16 | 4.19, 1.08 | 19.6 29.7 12.7 | 1672 |
| 390 | 4.88, 2.94 | -0.99, 10.16 | 4.69, 0.44 | 18.6 44.6 13.7 | 5077 |
| 405 | 6.35, 1.38 | 2.49, 2.67 | 5.63, 0.90 | 19.3 14.1 16.9 | 2079 |
| 420 | 5.68, 2.18 | 2.43, 2.29 | 3.88, 1.73 | 18.7 12.2 13.1 | 2732 |
| 435 | 8.07, 2.41 | 4.44, 1.85 | 5.02, 1.45 | 24.3 14.9 15.8 | 2137 |
| 450 | 9.00, 6.23 | 5.91, 3.83 | 5.90, 2.81 | 30.8 22.5 20.4 | 4339 |
| 465 | 9.61, 17.01 | 5.54, 5.52 | 2.88, 2.84 | 45.8 26.1 15.1 | 7904 |
| 480 | -5.21, 5.15 | 0.38, 9.32 | 3.09, 0.94 | 60.4 40.2 8.7 | 9817 |
| 495 | -1.82, 1.97 | -0.68, 3.15 | 4.08, 1.40 | 47.5 30.4 12.9 | 6719 |
| 510 | 0.26, 0.74 | -0.62, 1.46 | 2.93, 1.07 | 10.5 30.1 8.4 | 3993 |
| 525 | 1.65, 0.62 | 0.92, 0.54 | 4.07, 0.58 | 2.8 1.8 11.7 | 1431 |
| 540 | 2.96, 1.70 | 1.88, 0.57 | 5.33, 1.53 | 10.6 3.3 16.8 | 2288 |
| 555 | 0.49, 1.51 | 1.92, 0.54 | 3.46, 2.26 | 11.9 3.4 13.7 | 3522 |
| 570 | 1.48, 0.56 | 2.49, 0.57 | 3.49, 4.00 | 2.1 5.6 20.1 | 3243 |
| 585 | 2.05, 0.36 | 3.02, 0.75 | 2.18, 1.40 | 3.5 8.0 7.5 | 1944 |
| 600 | 2.25, 0.56 | 2.02, 1.36 | 1.97, 1.15 | 4.7 7.0 5.9 | 2606 |
| 615 | 2.29, 0.25 | 2.13, 0.39 | 2.66, 0.36 | 4.3 3.8 6.0 | 845 |
| 630 | 2.63, 0.15 | 2.59, 0.20 | 3.17, 0.24 | 5.6 5.5 8.0 | 456 |
| 645 | 2.89, 0.13 | 2.92, 0.17 | 3.58, 0.24 | 6.7 6.9 9.6 | 415 |
| 660 | 3.10, 0.21 | 3.19, 0.31 | 3.89, 0.50 | 7.7 8.1 10.9 | 756 |
| 675 | 3.20, 0.16 | 3.18, 0.42 | 3.85, 0.34 | 8.0 8.1 10.7 | 704 |
| 690 | 3.42, 0.13 | 3.28, 0.21 | 4.24, 0.26 | 8.9 8.4 12.1 | 453 |
| 705 | 3.66, 0.15 | 3.58, 0.19 | 4.70, 0.32 | 9.9 9.6 13.7 | 482 |
| 720 | 3.95, 0.22 | 3.92, 0.27 | 5.32, 0.52 | 10.9 10.9 15.8 | 711 |
| 735 | 4.32, 0.46 | 4.35, 0.73 | 6.23, 1.32 | 12.4 12.8 19.0 | 1692 |
| 750 | 4.25, 0.72 | 3.54, 1.00 | 5.85, 2.24 | 12.4 10.4 19.2 | 2804 |
| 765 | 4.82, 1.20 | 4.03, 0.67 | 7.50, 4.56 | 14.8 11.6 26.3 | 3963 |
| 780 | 3.91, 1.96 | 4.38, 0.93 | 1.77, 8.00 | 13.8 13.1 34.6 | 8153 |
| 795 | 3.52, 1.21 | 4.24, 2.01 | -0.16, 2.69 | 10.7 14.8 24.3 | 6625 |
| 810 | 4.21, 0.88 | 3.14, 1.32 | 1.10, 1.15 | 12.5 9.8 5.5 | 3649 |
| 825 | 5.27, 1.67 | 3.58, 1.22 | 2.02, 0.85 | 16.8 11.0 4.7 | 3349 |
| 840 | 3.38, 4.64 | 3.58, 1.02 | 2.45, 0.66 | 22.4 10.5 5.7 | 5498 |
| 855 | 1.77, 1.53 | 4.07, 0.71 | 2.94, 0.44 | 7.6 11.8 7.2 | 2991 |
| 870 | 2.80, 0.74 | 5.00, 1.17 | 3.51, 0.46 | 7.2 15.3 9.5 | 2183 |
| 885 | 3.39, 0.91 | 4.90, 3.72 | 4.01, 0.78 | 9.7 20.7 11.6 | 4560 |
| 900 | 3.44, 0.64 | 1.95, 2.08 | 4.37, 0.86 | 9.4 10.8 13.0 | 3955 |
| 915 | 4.05, 0.55 | 2.91, 0.89 | 5.39, 1.66 | 11.5 7.9 17.1 | 2872 |
| 930 | 4.48, 0.82 | 3.52, 0.91 | 4.04, 4.56 | 13.3 10.1 22.4 | 5639 |
| 945 | 4.97, 0.75 | 3.98, 0.68 | 2.15, 1.95 | 14.8 11.4 10.2 | 3763 |
| 960 | 5.96, 1.03 | 4.81, 0.82 | 3.41, 1.12 | 18.0 14.4 10.2 | 2799 |
| 975 | 7.43, 2.03 | 5.83, 1.67 | 4.64, 1.47 | 22.5 18.3 14.7 | 4284 |
| 990 | 8.68, 5.47 | 4.93, 3.83 | 4.94, 2.95 | 29.3 21.0 18.7 | 9693 |
| 1005 | 4.21, 8.96 | 4.19, 2.51 | 5.10, 3.35 | 34.5 16.0 20.0 | 12566 |
| 1020 | 0.82, 7.65 | 5.61, 2.87 | 5.77, 6.92 | 35.6 19.9 29.6 | 15862 |
| 1035 | 1.27, 6.09 | 6.06, 4.76 | -1.06, 7.17 | 30.2 24.8 40.2 | 19588 |
| 1050 | -1.29, 7.05 | 6.24, 7.42 | -1.30, 3.16 | 40.9 30.9 36.4 | 21573 |
| 1065 | -2.72, 3.20 | -1.23, 11.07 | 0.00, 1.78 | 50.3 46.3 19.1 | 23594 |
| 1080 | -1.17, 1.90 | -3.11, 4.78 | 1.07, 2.00 | 37.8 49.3 11.7 | 18897 |
| 1095 | -1.04, 1.83 | -2.50, 2.97 | 0.11, 2.54 | 36.1 49.2 21.3 | 19003 |
| 1110 | -0.65, 1.03 | -1.57, 1.34 | 0.15, 1.30 | 35.1 51.1 14.9 | 14314 |
| 1125 | -0.24, 0.72 | -0.59, 0.81 | 0.63, 0.90 | 26.7 37.6 6.0 | 9808 |
| 1140 | 0.05, 0.45 | 0.10, 0.68 | 1.05, 0.68 | 18.4 14.6 2.4 | 6243 |
| 1155 | 0.40, 0.27 | 0.45, 0.97 | 1.54, 0.74 | 5.6 8.5 3.1 | 5083 |
| 1170 | 0.67, 0.19 | 0.18, 0.72 | 1.92, 0.93 | 1.3 12.3 4.8 | 4765 |
| 1185 | 0.88, 0.15 | 0.49, 0.39 | 2.36, 1.89 | 0.3 4.2 10.1 | 4551 |
| 1200 | 1.05, 0.12 | 0.71, 0.30 | 0.38, 2.71 | 0.1 1.4 19.9 | 6619 |
| 1215 | 1.19, 0.10 | 0.91, 0.19 | -0.02, 1.04 | 0.2 0.3 17.7 | 4431 |
| 1230 | 1.31, 0.08 | 1.09, 0.14 | 0.46, 0.46 | 0.5 0.1 5.1 | 2123 |
| 1245 | 1.41, 0.07 | 1.23, 0.11 | 0.80, 0.27 | 0.8 0.3 0.8 | 1177 |
| 1260 | 1.50, 0.06 | 1.36, 0.09 | 1.03, 0.18 | 1.0 0.6 0.2 | 799 |
| 1275 | 1.58, 0.06 | 1.46, 0.08 | 1.21, 0.13 | 1.3 0.9 0.3 | 602 |
| 1290 | 1.65, 0.05 | 1.55, 0.06 | 1.34, 0.10 | 1.6 1.2 0.6 | 483 |
| 1305 | 1.71, 0.04 | 1.62, 0.06 | 1.45, 0.08 | 1.8 1.5 0.9 | 402 |
| 1320 | 1.77, 0.04 | 1.69, 0.05 | 1.54, 0.07 | 2.0 1.7 1.2 | 343 |
| 1335 | 1.82, 0.04 | 1.75, 0.04 | 1.62, 0.06 | 2.2 2.0 1.5 | 299 |
| 1350 | 1.87, 0.03 | 1.81, 0.04 | 1.69, 0.05 | 2.4 2.2 1.7 | 264 |
| 1365 | 1.91, 0.03 | 1.86, 0.04 | 1.75, 0.04 | 2.6 2.4 1.9 | 235 |
| 1380 | 1.95, 0.03 | 1.90, 0.03 | 1.80, 0.04 | 2.7 2.6 2.1 | 212 |
| 1395 | 1.98, 0.03 | 1.95, 0.03 | 1.85, 0.04 | 2.9 2.7 2.3 | 193 |
| 1410 | 2.02, 0.02 | 1.98, 0.03 | 1.89, 0.03 | 3.0 2.9 2.5 | 176 |

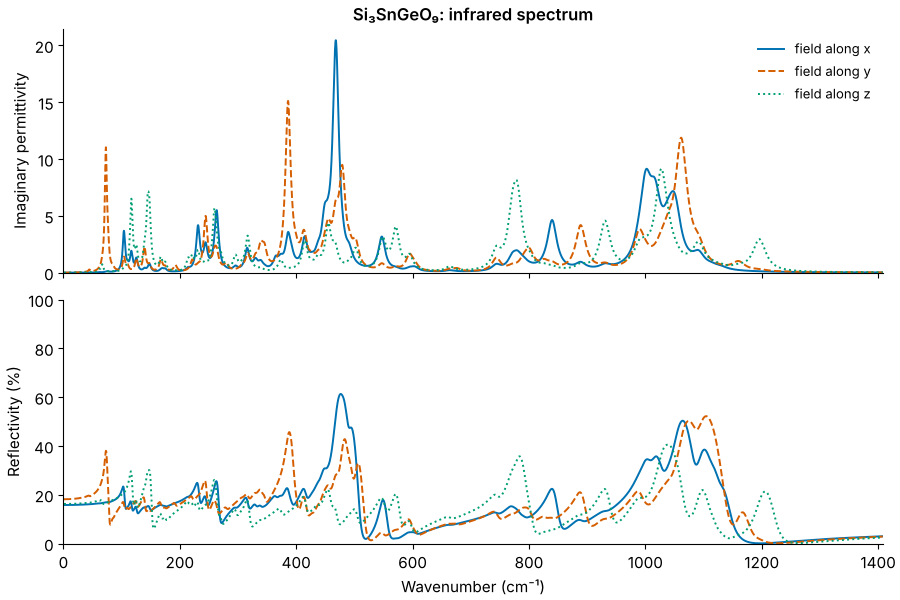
The imaginary permittivity (top) and the reflectivity at normal incidence (bottom) of ordering F1-1 (P-1), for light polarised along each Cartesian axis. Each line has an assumed width of 3 cm⁻¹ plus 2% of its frequency.

Without damping, the widest bands of negative permittivity are 1052–1083 cm⁻¹ along x; 1092–1113 cm⁻¹ along y; 1196–1223 cm⁻¹ along z.

#### Error bars

The whole strength is 10784 ± 11 km/mol per formula unit. Worked out again, it changes by 10.0 with the Born charges raised by the program's estimate of their error.

The error bars are numerical, and rounded up. They leave out the functional's own error, which is usually the larger, and all effects of temperature.

### Ordering F1-127 (P1)

#### The lines

A vibration absorbs infrared light if it moves charge. Its dipole p is the sum over the atoms of the Born charge times the mass-weighted eigenvector over the root of the mass. The modes are from r²SCAN+rVV10 and the Born charges from r²SCAN, both in our DFT code. A line's strength, averaged over directions, is 974.88 |p|² in km/mol of cells, with p in e/√amu. For the strongest, at 983 cm⁻¹ (A), that is 974.88 × 2.91152 = 2838.4 km/mol, or 709.6 for each of the cell's 4 formula units.

| cm⁻¹ | µm | Symmetry | Strength (km/mol per formula unit) | Share of all (%) | Share along x, y, z (%) | Kinetic energy and motion |
| --- | --- | --- | --- | --- | --- | --- |
| 31.2 | 320.1 | A | 0.0033 | 0.0 | 100 0 0 | O 36%, Sn 30%, Ge 19% |
| 38.0 | 262.9 | A | 0.0115 | 0.0 | 64 36 1 | O 36%, Ge 22%, Si 21% |
| 42.4 | 235.7 | A | 0.0518 | 0.0 | 7 92 1 | Sn 41%, O 32% |
| 44.5 | 224.6 | A | 0.0213 | 0.0 | 10 50 39 | O 38%, Sn 27%, Ge 20% |
| 47.4 | 210.9 | A | 0.0214 | 0.0 | 22 78 0 | O 43%, Sn 21%, Si 20% |
| 52.6 | 190.3 | A | 0.0915 | 0.0 | 1 99 1 | O 46%, Ge 24%, Si 16% |
| 55.4 | 180.6 | A | 0.0643 | 0.0 | 51 30 19 | O 54%, Si 25% |
| 59.8 | 167.4 | A | 0.164 | 0.0 | 17 35 49 | O 57%, Si 19%, Ge 18% |
| 65.1 | 153.6 | A | 2.72 | 0.0 | 1 83 16 | O 58%, Si 17% |
| 68.7 | 145.7 | A | 0.568 | 0.0 | 5 62 33 | O 55%, Si 22%, Sn 17% |
| 71.4 | 140.0 | A | 7.98 | 0.1 | 0 98 2 | Sn 44%, O 35% |
| 74.6 | 134.0 | A | 4.94 | 0.0 | 0 99 1 | Sn 43%, O 33%, Si 16% |
| 76.3 | 131.1 | A | 2.50 | 0.0 | 2 98 1 | O 36%, Sn 34%, Si 16% |
| 84.4 | 118.5 | A | 0.113 | 0.0 | 10 7 83 | Sn 48%, O 43% |
| 88.9 | 112.5 | A | 0.0304 | 0.0 | 58 22 20 | Sn 55%, O 26% |
| 91.3 | 109.5 | A | 0.621 | 0.0 | 69 29 2 | O 47%, Sn 36% |
| 93.5 | 107.0 | A | 0.132 | 0.0 | 95 5 1 | O 44%, Sn 38% |
| 101.7 | 98.3 | A | 7.73 | 0.1 | 58 34 8 | O 65%, Sn 20% |
| 107.5 | 93.0 | A | 1.78 | 0.0 | 85 12 3 | O 58%, Sn 22% |
| 111.0 | 90.1 | A | 3.52 | 0.0 | 50 45 6 | O 58%, Sn 28% |
| 117.3 | 85.2 | A | 7.14 | 0.1 | 46 4 51 | Sn 36%, O 34%, Ge 19% |
| 121.8 | 82.1 | A | 11.8 | 0.1 | 8 6 86 | O 50%, Sn 26% |
| 123.2 | 81.2 | A | 1.29 | 0.0 | 42 8 50 | O 69%, Si 16% |
| 124.5 | 80.3 | A | 7.10 | 0.1 | 25 8 67 | Sn 40%, O 36% |
| 133.4 | 75.0 | A | 6.57 | 0.1 | 16 15 69 | O 49%, Sn 32% |
| 136.8 | 73.1 | A | 1.28 | 0.0 | 27 63 11 | O 55%, Sn 24% |
| 141.3 | 70.8 | A | 3.83 | 0.0 | 0 50 50 | O 54%, Sn 21% |
| 145.4 | 68.8 | A | 21.5 | 0.2 | 11 20 68 | O 63%, Sn 23% |
| 148.5 | 67.3 | A | 2.62 | 0.0 | 13 17 69 | O 65%, Sn 22% |
| 151.7 | 65.9 | A | 2.79 | 0.0 | 1 59 40 | O 52%, Sn 22% |
| 158.2 | 63.2 | A | 0.257 | 0.0 | 12 1 86 | O 62%, Si 17% |
| 160.9 | 62.2 | A | 2.44 | 0.0 | 8 39 53 | O 70% |
| 164.4 | 60.8 | A | 1.18 | 0.0 | 1 33 67 | O 60%, Sn 21% |
| 167.8 | 59.6 | A | 2.63 | 0.0 | 12 5 82 | O 50%, Sn 31% |
| 168.3 | 59.4 | A | 5.76 | 0.1 | 9 24 68 | O 67%, Sn 16% |
| 170.9 | 58.5 | A | 2.79 | 0.0 | 0 22 77 | O 69% |
| 173.8 | 57.5 | A | 1.67 | 0.0 | 5 13 83 | Sn 46%, O 42% |
| 182.6 | 54.8 | A | 4.17 | 0.0 | 2 86 12 | O 69%, Si 16% |
| 192.5 | 52.0 | A | 2.69 | 0.0 | 35 4 62 | O 64%, Si 15% |
| 199.4 | 50.2 | A | 4.35 | 0.0 | 58 9 33 | O 62%, Si 15% |
| 206.9 | 48.3 | A | 0.660 | 0.0 | 18 8 73 | O 57%, Ge 29% |
| 216.9 | 46.1 | A | 2.09 | 0.0 | 37 18 45 | O 64%, Ge 17% |
| 225.3 | 44.4 | A | 31.1 | 0.3 | 3 5 92 | O 75% |
| 227.3 | 44.0 | A | 6.53 | 0.1 | 5 88 7 | O 71% |
| 230.8 | 43.3 | A | 12.0 | 0.1 | 2 55 43 | O 82% |
| 233.8 | 42.8 | A | 2.66 | 0.0 | 17 34 48 | O 80% |
| 238.2 | 42.0 | A | 27.0 | 0.3 | 1 55 44 | O 64%, Ge 20% |
| 242.9 | 41.2 | A | 18.7 | 0.2 | 81 1 18 | O 69%, Ge 16% |
| 249.3 | 40.1 | A | 16.4 | 0.2 | 1 32 67 | O 59%, Ge 25% |
| 255.7 | 39.1 | A | 4.81 | 0.0 | 22 64 14 | O 59%, Ge 18%, Si 17% |
| 260.0 | 38.5 | A | 33.3 | 0.3 | 62 10 28 | O 73% |
| 263.6 | 37.9 | A | 37.0 | 0.3 | 2 69 30 | O 63%, Si 21% |
| 266.0 | 37.6 | A | 7.51 | 0.1 | 73 18 9 | O 73%, Si 17% |
| 270.4 | 37.0 | A | 10.4 | 0.1 | 11 85 5 | O 65%, Ge 16%, Si 15% |
| 281.6 | 35.5 | A | 39.5 | 0.4 | 8 63 29 | O 73% |
| 284.6 | 35.1 | A | 33.8 | 0.3 | 48 2 50 | O 76%, Si 17% |
| 291.8 | 34.3 | A | 4.40 | 0.0 | 89 0 11 | O 76%, Si 17% |
| 293.8 | 34.0 | A | 6.32 | 0.1 | 66 34 0 | O 78% |
| 297.4 | 33.6 | A | 13.3 | 0.1 | 64 0 36 | O 79% |
| 308.7 | 32.4 | A | 7.99 | 0.1 | 8 13 80 | O 80%, Si 18% |
| 310.6 | 32.2 | A | 22.0 | 0.2 | 86 3 11 | O 81% |
| 314.1 | 31.8 | A | 14.3 | 0.1 | 98 1 1 | O 81% |
| 319.9 | 31.3 | A | 41.3 | 0.4 | 56 38 5 | O 84% |
| 326.5 | 30.6 | A | 19.3 | 0.2 | 62 1 37 | O 79% |
| 330.9 | 30.2 | A | 1.98 | 0.0 | 92 6 2 | O 82%, Si 16% |
| 334.5 | 29.9 | A | 7.33 | 0.1 | 46 24 30 | O 85% |
| 336.0 | 29.8 | A | 22.7 | 0.2 | 0 79 21 | O 80% |
| 342.9 | 29.2 | A | 17.1 | 0.2 | 78 13 9 | O 81% |
| 346.9 | 28.8 | A | 30.3 | 0.3 | 1 76 22 | O 77% |
| 355.4 | 28.1 | A | 14.2 | 0.1 | 34 56 10 | O 88% |
| 360.1 | 27.8 | A | 12.8 | 0.1 | 68 2 30 | O 83% |
| 365.6 | 27.4 | A | 7.10 | 0.1 | 69 28 3 | O 90% |
| 367.9 | 27.2 | A | 34.4 | 0.3 | 25 75 1 | O 72%, Si 15% |
| 369.3 | 27.1 | A | 25.9 | 0.2 | 2 84 13 | O 83% |
| 372.0 | 26.9 | A | 1.14 | 0.0 | 1 58 41 | O 80% |
| 378.7 | 26.4 | A | 13.2 | 0.1 | 69 4 27 | O 82% |
| 380.8 | 26.3 | A | 21.2 | 0.2 | 56 26 18 | O 78% |
| 384.3 | 26.0 | A | 2.20 | 0.0 | 46 54 1 | O 80%, Si 17% |
| 390.9 | 25.6 | A | 7.33 | 0.1 | 0 97 3 | O 77%, Si 16% |
| 395.3 | 25.3 | A | 28.8 | 0.3 | 40 57 3 | O 76% |
| 404.2 | 24.7 | A | 17.1 | 0.2 | 7 88 4 | O 73%, Si 19% |
| 407.3 | 24.6 | A | 16.6 | 0.2 | 85 13 3 | O 75%, Si 15% |
| 411.6 | 24.3 | A | 4.68 | 0.0 | 12 83 5 | O 74%, Si 21% |
| 416.4 | 24.0 | A | 98.4 | 0.9 | 27 50 23 | O 73%, Si 16% |
| 418.0 | 23.9 | A | 42.7 | 0.4 | 39 56 4 | O 77%, Si 18% |
| 422.7 | 23.7 | A | 1.21 | 0.0 | 24 28 47 | O 70%, Si 20% |
| 423.1 | 23.6 | A | 21.7 | 0.2 | 6 92 2 | O 72%, Si 24% |
| 426.9 | 23.4 | A | 78.4 | 0.7 | 65 7 28 | O 73%, Si 24% |
| 429.4 | 23.3 | A | 161 | 1.5 | 28 32 40 | O 77%, Si 18% |
| 431.5 | 23.2 | A | 68.1 | 0.6 | 16 39 45 | O 75%, Si 23% |
| 435.7 | 23.0 | A | 29.5 | 0.3 | 55 28 18 | O 77%, Si 18% |
| 438.0 | 22.8 | A | 51.7 | 0.5 | 20 78 2 | O 78%, Si 17% |
| 442.0 | 22.6 | A | 43.3 | 0.4 | 7 82 11 | O 78%, Si 20% |
| 443.3 | 22.6 | A | 134 | 1.2 | 67 26 7 | O 83% |
| 454.6 | 22.0 | A | 82.7 | 0.8 | 43 15 41 | O 70%, Si 23% |
| 457.9 | 21.8 | A | 45.1 | 0.4 | 39 54 7 | O 67%, Si 29% |
| 467.9 | 21.4 | A | 223 | 2.1 | 88 12 0 | O 71%, Si 28% |
| 473.2 | 21.1 | A | 149 | 1.4 | 4 90 6 | O 67%, Si 30% |
| 475.1 | 21.0 | A | 104 | 1.0 | 0 100 0 | O 77%, Si 15% |
| 482.6 | 20.7 | A | 43.7 | 0.4 | 36 0 63 | O 68%, Si 27% |
| 495.9 | 20.2 | A | 37.1 | 0.3 | 2 0 98 | O 68%, Si 29% |
| 497.4 | 20.1 | A | 7.04 | 0.1 | 88 4 8 | O 67%, Si 30% |
| 512.7 | 19.5 | A | 14.5 | 0.1 | 1 7 93 | O 77%, Ge 16% |
| 540.0 | 18.5 | A | 78.7 | 0.7 | 44 37 19 | O 65%, Si 31% |
| 542.6 | 18.4 | A | 75.7 | 0.7 | 67 30 3 | O 65%, Si 31% |
| 552.7 | 18.1 | A | 25.7 | 0.2 | 2 2 96 | O 61%, Si 36% |
| 557.7 | 17.9 | A | 23.9 | 0.2 | 80 1 20 | O 60%, Si 34% |
| 583.1 | 17.1 | A | 17.0 | 0.2 | 85 3 11 | O 59%, Si 32% |
| 589.4 | 17.0 | A | 1.70 | 0.0 | 95 1 4 | O 57%, Si 32% |
| 626.8 | 16.0 | A | 26.6 | 0.2 | 11 7 83 | O 57%, Si 37% |
| 647.7 | 15.4 | A | 37.7 | 0.4 | 5 0 95 | O 49%, Si 45% |
| 649.3 | 15.4 | A | 19.5 | 0.2 | 29 46 25 | O 53%, Si 32%, Ge 16% |
| 655.7 | 15.3 | A | 30.7 | 0.3 | 1 31 68 | O 49%, Si 39% |
| 670.2 | 14.9 | A | 230 | 2.1 | 2 47 52 | O 47%, Si 39% |
| 672.5 | 14.9 | A | 13.0 | 0.1 | 8 32 60 | O 49%, Si 37% |
| 680.3 | 14.7 | A | 36.6 | 0.3 | 3 18 79 | O 50%, Si 35% |
| 685.8 | 14.6 | A | 9.17 | 0.1 | 12 43 44 | O 49%, Si 34%, Ge 16% |
| 688.0 | 14.5 | A | 36.9 | 0.3 | 73 3 24 | O 54%, Si 30%, Ge 16% |
| 697.8 | 14.3 | A | 16.6 | 0.2 | 2 84 14 | O 54%, Si 29%, Ge 17% |
| 733.9 | 13.6 | A | 1.14 | 0.0 | 2 1 97 | Si 58%, O 39% |
| 750.6 | 13.3 | A | 84.4 | 0.8 | 32 6 62 | Si 64%, O 34% |
| 752.2 | 13.3 | A | 3.55 | 0.0 | 16 4 80 | Si 63%, O 35% |
| 775.1 | 12.9 | A | 137 | 1.3 | 11 20 69 | Si 72%, O 27%; stretches Si–O |
| 778.0 | 12.9 | A | 63.3 | 0.6 | 15 3 82 | Si 65%, O 33% |
| 785.4 | 12.7 | A | 57.7 | 0.5 | 14 0 86 | Si 65%, O 32% |
| 790.7 | 12.6 | A | 100 | 0.9 | 35 7 59 | O 67%, Si 24% |
| 799.0 | 12.5 | A | 4.70 | 0.0 | 29 6 65 | Si 72%, O 27%; stretches Si–O |
| 802.2 | 12.5 | A | 123 | 1.1 | 0 97 3 | Si 71%, O 28%; stretches Si–O |
| 803.8 | 12.4 | A | 9.06 | 0.1 | 49 14 37 | Si 74%, O 25%; stretches Si–O |
| 809.9 | 12.3 | A | 19.9 | 0.2 | 0 28 72 | Si 73%, O 26%; stretches Si–O |
| 883.9 | 11.3 | A | 471 | 4.4 | 4 11 85 | O 84% |
| 925.1 | 10.8 | A | 478 | 4.4 | 46 3 51 | O 67%, Si 32%; stretches Si–O |
| 938.7 | 10.7 | A | 170 | 1.6 | 91 9 1 | O 69%, Si 30%; stretches Si–O |
| 940.5 | 10.6 | A | 18.6 | 0.2 | 9 75 16 | O 69%, Si 30%; stretches Si–O |
| 948.4 | 10.5 | A | 37.6 | 0.4 | 80 0 20 | O 66%, Si 33%; stretches Si–O |
| 958.3 | 10.4 | A | 282 | 2.6 | 34 57 9 | O 75%, Si 23%; stretches Si–O |
| 959.5 | 10.4 | A | 10.7 | 0.1 | 24 73 3 | O 75%, Si 23%; stretches Si–O |
| 963.0 | 10.4 | A | 327 | 3.0 | 75 25 0 | O 75%, Si 23%; stretches Si–O |
| 979.0 | 10.2 | A | 343 | 3.2 | 1 94 5 | O 75%, Si 24%; stretches Si–O |
| 982.7 | 10.2 | A | 710 | 6.6 | 61 32 6 | O 78%, Si 20%; stretches Si–O |
| 984.3 | 10.2 | A | 82.0 | 0.8 | 34 62 3 | O 77%, Si 21%; stretches Si–O |
| 990.4 | 10.1 | A | 129 | 1.2 | 21 47 32 | O 78%, Si 20%; stretches Si–O |
| 1003.1 | 10.0 | A | 223 | 2.1 | 3 7 90 | O 80%, Si 17%; stretches Si–O |
| 1012.4 | 9.9 | A | 333 | 3.1 | 79 21 1 | O 79%, Si 20%; stretches Si–O |
| 1012.9 | 9.9 | A | 18.4 | 0.2 | 3 1 96 | O 81%, Si 18%; stretches Si–O |
| 1016.4 | 9.8 | A | 125 | 1.2 | 64 9 27 | O 83%, Si 15%; stretches Si–O |
| 1019.8 | 9.8 | A | 346 | 3.2 | 99 1 0 | O 77%, Si 23%; stretches Si–O |
| 1023.0 | 9.8 | A | 215 | 2.0 | 3 0 97 | O 85%; stretches Si–O |
| 1035.1 | 9.7 | A | 270 | 2.5 | 1 34 65 | O 78%, Si 22%; stretches Si–O |
| 1037.1 | 9.6 | A | 473 | 4.4 | 45 33 22 | O 77%, Si 23%; stretches Si–O |
| 1048.0 | 9.5 | A | 204 | 1.9 | 76 10 14 | O 77%, Si 23%; stretches Si–O |
| 1050.6 | 9.5 | A | 138 | 1.3 | 27 22 51 | O 78%, Si 22%; stretches Si–O |
| 1060.1 | 9.4 | A | 375 | 3.5 | 0 96 3 | O 74%, Si 26%; stretches Si–O |
| 1072.8 | 9.3 | A | 142 | 1.3 | 7 18 74 | O 74%, Si 25%; stretches Si–O |
| 1083.7 | 9.2 | A | 144 | 1.3 | 2 0 98 | O 78%, Si 22%; stretches Si–O |
| 1090.0 | 9.2 | A | 143 | 1.3 | 28 26 46 | O 78%, Si 21%; stretches Si–O |
| 1095.4 | 9.1 | A | 82.3 | 0.8 | 10 24 65 | O 78%, Si 22%; stretches Si–O |
| 1102.9 | 9.1 | A | 66.9 | 0.6 | 2 31 66 | O 75%, Si 24%; stretches Si–O |
| 1110.4 | 9.0 | A | 535 | 5.0 | 2 74 25 | O 77%, Si 23%; stretches Si–O |
| 1118.7 | 8.9 | A | 123 | 1.1 | 11 16 73 | O 75%, Si 25%; stretches Si–O |
| 1136.1 | 8.8 | A | 0.923 | 0.0 | 25 5 70 | O 76%, Si 24%; stretches Si–O |
| 1148.8 | 8.7 | A | 35.2 | 0.3 | 18 0 82 | O 79%, Si 21%; stretches Si–O |
| 1155.0 | 8.7 | A | 78.8 | 0.7 | 1 26 73 | O 78%, Si 22%; stretches Si–O |
| 1161.5 | 8.6 | A | 47.5 | 0.4 | 1 54 46 | O 78%, Si 22%; stretches Si–O |
| 1180.7 | 8.5 | A | 30.0 | 0.3 | 0 2 98 | O 74%, Si 26%; stretches Si–O |

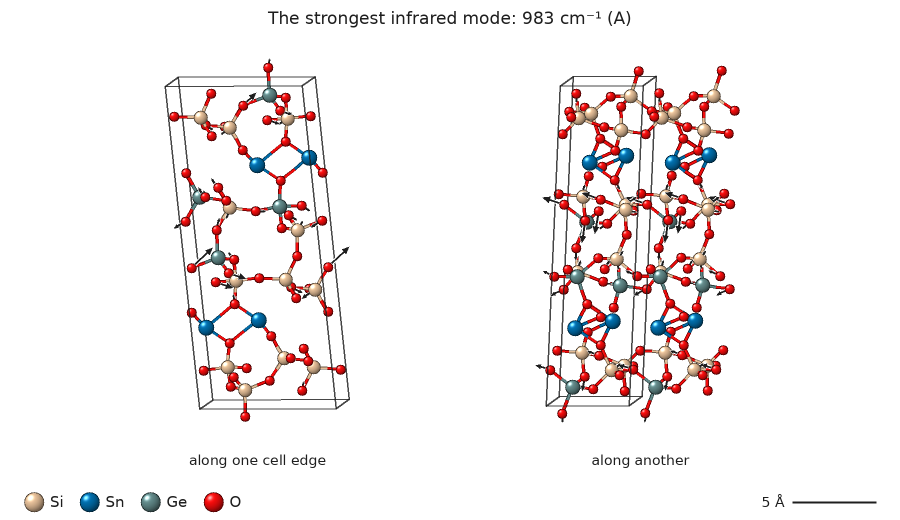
The strongest infrared mode of ordering F1-127 (P1), at 983 cm⁻¹ (A). Its kinetic energy and motion: O 78%, Si 20%; stretches Si–O. The arrows give the atoms' displacements, much enlarged and seen along two edges of the cell. Those under 15% of the largest are left out.

#### The spectrum

A line's oscillator tensor is S(αβ) = 4π(e²/4πε₀) p(α) p(β)/V, with e²/4πε₀ = 14.400 eV Å and V = 793.37 Å³, times 521.47² to put it in cm⁻². With ε∞, from the permittivity's run, in the last row:

| cm⁻¹ | S xx | yy | zz | yz | xz | xy |
| --- | --- | --- | --- | --- | --- | --- |
| 31.2 | 1 | 0 | 0 | 0 | 0 | 0 |
| 38.0 | 2 | 1 | 0 | 0 | 0 | 1 |
| 42.4 | 1 | 12 | 0 | 1 | 0 | 3 |
| 44.5 | 1 | 3 | 2 | 2 | -1 | -1 |
| 47.4 | 1 | 4 | 0 | 0 | 0 | 2 |
| 52.6 | 0 | 23 | 0 | 2 | 0 | -2 |
| 55.4 | 8 | 5 | 3 | 4 | -5 | -6 |
| 59.8 | 7 | 14 | 20 | -17 | -12 | 10 |
| 65.1 | 10 | 573 | 110 | -251 | -32 | 74 |
| 68.7 | 8 | 90 | 47 | 65 | 19 | 27 |
| 71.4 | 8 | 1990 | 34 | 259 | -16 | -124 |
| 74.6 | 5 | 1245 | 6 | 89 | -6 | -77 |
| 76.3 | 10 | 623 | 4 | -53 | 7 | -79 |
| 84.4 | 3 | 2 | 24 | 7 | -8 | -2 |
| 88.9 | 4 | 2 | 2 | -2 | -3 | 3 |
| 91.3 | 109 | 46 | 3 | 12 | -19 | -71 |
| 93.5 | 32 | 2 | 0 | 1 | -3 | -7 |
| 101.7 | 1142 | 667 | 159 | 326 | -426 | -873 |
| 107.5 | 383 | 54 | 16 | -29 | 78 | -144 |
| 111.0 | 445 | 399 | 52 | 144 | -152 | -421 |
| 117.3 | 828 | 66 | 924 | 246 | 875 | 233 |
| 121.8 | 238 | 195 | 2569 | 707 | 782 | 215 |
| 123.2 | 138 | 26 | 164 | 65 | 151 | 60 |
| 124.5 | 446 | 150 | 1209 | 426 | 735 | 259 |
| 133.4 | 269 | 251 | 1152 | -538 | 557 | -260 |
| 136.8 | 87 | 204 | 34 | -84 | 54 | -133 |
| 141.3 | 3 | 484 | 488 | -486 | 39 | -39 |
| 145.4 | 629 | 1106 | 3743 | -2035 | 1535 | -834 |
| 148.5 | 90 | 114 | 463 | -230 | 204 | -101 |
| 151.7 | 6 | 422 | 281 | -344 | 42 | -52 |
| 158.2 | 8 | 1 | 57 | 7 | 21 | 3 |
| 160.9 | 50 | 240 | 332 | 282 | -128 | -109 |
| 164.4 | 2 | 98 | 201 | 140 | -21 | -14 |
| 167.8 | 83 | 37 | 550 | 142 | -213 | -55 |
| 168.3 | 126 | 345 | 996 | 586 | -354 | -208 |
| 170.9 | 3 | 157 | 549 | 294 | -41 | -22 |
| 173.8 | 20 | 54 | 350 | 138 | -83 | -33 |
| 182.6 | 18 | 910 | 133 | 347 | 49 | 129 |
| 192.5 | 238 | 24 | 424 | 101 | 318 | 76 |
| 199.4 | 648 | 97 | 363 | -188 | 485 | -251 |
| 206.9 | 31 | 14 | 123 | 41 | 62 | 21 |
| 216.9 | 197 | 95 | 239 | -151 | -217 | 137 |
| 225.3 | 226 | 368 | 7308 | -1639 | -1286 | 288 |
| 227.3 | 79 | 1469 | 113 | 407 | 95 | 341 |
| 230.8 | 65 | 1681 | 1302 | -1479 | -291 | 330 |
| 233.8 | 118 | 232 | 328 | -276 | -197 | 165 |
| 238.2 | 63 | 3792 | 3022 | 3385 | -438 | -490 |
| 242.9 | 3872 | 53 | 842 | 211 | -1806 | -453 |
| 249.3 | 53 | 1328 | 2803 | 1929 | -387 | -266 |
| 255.7 | 263 | 788 | 171 | -368 | -212 | 456 |
| 260.0 | 5298 | 833 | 2349 | -1399 | -3527 | 2101 |
| 263.6 | 149 | 6452 | 2816 | 4262 | 647 | 979 |
| 266.0 | 1399 | 347 | 166 | 240 | -482 | -697 |
| 270.4 | 278 | 2232 | 127 | 532 | 188 | 787 |
| 281.6 | 808 | 6277 | 2955 | 4307 | -1546 | -2253 |
| 284.6 | 4115 | 149 | 4337 | 805 | -4224 | -784 |
| 291.8 | 998 | 2 | 120 | -14 | 345 | -40 |
| 293.8 | 1063 | 542 | 3 | -41 | 58 | -759 |
| 297.4 | 2146 | 5 | 1223 | -75 | 1620 | -99 |
| 308.7 | 153 | 261 | 1619 | 650 | -498 | -200 |
| 310.6 | 4825 | 156 | 605 | -307 | 1708 | -869 |
| 314.1 | 3573 | 31 | 31 | 31 | 330 | 334 |
| 319.9 | 5911 | 4030 | 577 | 1525 | 1847 | 4880 |
| 326.5 | 3051 | 36 | 1817 | 255 | -2354 | -330 |
| 330.9 | 463 | 31 | 8 | 16 | -62 | -120 |
| 334.5 | 866 | 442 | 556 | -496 | 694 | -619 |
| 336.0 | 0 | 4570 | 1199 | -2341 | -22 | 43 |
| 342.9 | 3390 | 564 | 394 | 472 | -1156 | -1383 |
| 346.9 | 114 | 5868 | 1736 | -3192 | -445 | 818 |
| 355.4 | 1229 | 2008 | 374 | 867 | -678 | -1571 |
| 360.1 | 2207 | 70 | 973 | -261 | -1466 | 394 |
| 365.6 | 1243 | 508 | 54 | -166 | -260 | 795 |
| 367.9 | 2172 | 6536 | 56 | -604 | -348 | 3767 |
| 369.3 | 151 | 5564 | 885 | 2219 | 366 | 916 |
| 372.0 | 4 | 168 | 119 | 141 | -21 | -25 |
| 378.7 | 2314 | 132 | 917 | -348 | -1456 | 553 |
| 380.8 | 3038 | 1415 | 952 | -1161 | -1701 | 2073 |
| 384.3 | 256 | 301 | 4 | 35 | -32 | -277 |
| 390.9 | 0 | 1807 | 57 | 322 | 3 | 19 |
| 395.3 | 2954 | 4146 | 229 | -974 | 822 | -3500 |
| 404.2 | 322 | 3829 | 188 | -849 | -246 | 1111 |
| 407.3 | 3581 | 541 | 112 | -246 | 634 | -1392 |
| 411.6 | 142 | 986 | 63 | 250 | 95 | 375 |
| 416.4 | 6785 | 12429 | 5838 | -8519 | 6294 | -9183 |
| 418.0 | 4256 | 6132 | 469 | -1696 | 1413 | -5108 |
| 422.7 | 75 | 87 | 146 | 113 | 105 | 81 |
| 423.1 | 335 | 5066 | 128 | 806 | -207 | -1302 |
| 426.9 | 12908 | 1420 | 5618 | 2825 | -8515 | -4282 |
| 429.4 | 11477 | 13138 | 16368 | -14664 | -13706 | 12279 |
| 431.5 | 2818 | 6785 | 7721 | -7238 | -4665 | 4373 |
| 435.7 | 4102 | 2072 | 1331 | 1660 | -2336 | -2915 |
| 438.0 | 2648 | 10306 | 208 | 1465 | -742 | -5224 |
| 442.0 | 811 | 9040 | 1180 | -3266 | 979 | -2708 |
| 443.3 | 22849 | 8965 | 2273 | 4515 | -7207 | -14313 |
| 454.6 | 9111 | 3209 | 8728 | 5293 | 8917 | 5408 |
| 457.9 | 4516 | 6171 | 793 | -2213 | -1893 | 5279 |
| 467.9 | 49769 | 6880 | 5 | -187 | 504 | -18504 |
| 473.2 | 1631 | 34188 | 2194 | 8661 | 1892 | 7468 |
| 475.1 | 4 | 26443 | 115 | -1742 | 22 | -340 |
| 482.6 | 4039 | 37 | 7057 | -510 | -5339 | 386 |
| 495.9 | 206 | 13 | 9219 | -342 | -1380 | 51 |
| 497.4 | 1570 | 78 | 144 | 106 | -476 | -349 |
| 512.7 | 26 | 246 | 3427 | -918 | -299 | 80 |
| 540.0 | 8789 | 7489 | 3759 | -5306 | 5748 | -8113 |
| 542.6 | 12934 | 5696 | 639 | -1908 | 2875 | -8583 |
| 552.7 | 148 | 110 | 6283 | -830 | 964 | -127 |
| 557.7 | 4857 | 32 | 1193 | -195 | -2408 | 394 |
| 583.1 | 3691 | 143 | 495 | -266 | -1351 | 727 |
| 589.4 | 411 | 3 | 19 | 8 | -89 | -37 |
| 626.8 | 715 | 456 | 5603 | -1599 | 2002 | -571 |
| 647.7 | 521 | 0 | 9063 | -41 | 2172 | -10 |
| 649.3 | 1447 | 2269 | 1240 | 1678 | 1340 | 1812 |
| 655.7 | 73 | 2412 | 5338 | 3588 | 626 | 421 |
| 670.2 | 892 | 27454 | 30264 | 28824 | 5195 | 4948 |
| 672.5 | 258 | 1072 | 1989 | -1460 | 717 | -526 |
| 680.3 | 284 | 1658 | 7378 | 3498 | 1448 | 687 |
| 685.8 | 281 | 1015 | 1038 | 1026 | -540 | -534 |
| 688.0 | 6852 | 317 | 2219 | -838 | 3899 | -1473 |
| 697.8 | 94 | 3542 | 588 | -1443 | 235 | -577 |
| 733.9 | 5 | 3 | 282 | 28 | -38 | -4 |
| 750.6 | 6789 | 1313 | 13389 | 4192 | 9534 | 2985 |
| 752.2 | 147 | 34 | 722 | 156 | 326 | 70 |
| 775.1 | 3941 | 6885 | 24023 | 12861 | 9730 | 5209 |
| 778.0 | 2341 | 500 | 13278 | 2577 | 5576 | 1082 |
| 785.4 | 1995 | 56 | 12637 | 838 | 5021 | 333 |
| 790.7 | 8841 | 1702 | 14939 | -5042 | 11492 | -3879 |
| 799.0 | 344 | 73 | 780 | -239 | 518 | -158 |
| 802.2 | 2 | 30192 | 1045 | 5618 | 42 | 226 |
| 803.8 | 1133 | 317 | 855 | -521 | 984 | -599 |
| 809.9 | 4 | 1435 | 3631 | -2283 | 118 | -74 |
| 883.9 | 4712 | 13460 | 101759 | -37009 | -21898 | 7964 |
| 925.1 | 56004 | 3061 | 62458 | 13827 | 59143 | 13093 |
| 938.7 | 39147 | 3720 | 370 | -1172 | 3804 | -12067 |
| 940.5 | 428 | 3561 | 748 | 1632 | -566 | -1234 |
| 948.4 | 7652 | 4 | 1925 | -83 | -3838 | 165 |
| 958.3 | 24345 | 40705 | 6685 | -16495 | -12757 | 31480 |
| 959.5 | 650 | 2000 | 74 | -386 | -220 | 1140 |
| 963.0 | 62446 | 20587 | 215 | -2104 | -3665 | 35855 |
| 979.0 | 569 | 82198 | 4447 | -19118 | 1591 | -6842 |
| 982.7 | 110642 | 58395 | 11540 | 25959 | -35733 | -80380 |
| 984.3 | 7152 | 12985 | 722 | 3062 | -2272 | -9637 |
| 990.4 | 6897 | 15470 | 10402 | -12685 | 8470 | -10329 |
| 1003.1 | 1700 | 3886 | 51237 | 14111 | -9332 | -2570 |
| 1012.4 | 66787 | 17404 | 578 | 3171 | 6211 | 34094 |
| 1012.9 | 138 | 45 | 4502 | 450 | -788 | -79 |
| 1016.4 | 20356 | 2811 | 8532 | 4897 | 13179 | 7564 |
| 1019.8 | 87609 | 480 | 48 | 151 | -2044 | -6481 |
| 1023.0 | 1411 | 227 | 53141 | -3477 | -8660 | 567 |
| 1035.1 | 501 | 23550 | 44616 | -32415 | 4730 | -3436 |
| 1037.1 | 53847 | 39700 | 26878 | -32666 | -38044 | 46235 |
| 1048.0 | 39374 | 5086 | 7333 | 6107 | -16992 | -14152 |
| 1050.6 | 9483 | 7767 | 17928 | 11800 | 13039 | 8582 |
| 1060.1 | 301 | 92019 | 3117 | -16936 | 969 | -5266 |
| 1072.8 | 2619 | 6634 | 26948 | -13371 | -8401 | 4168 |
| 1083.7 | 672 | 170 | 35868 | 2469 | -4909 | -338 |
| 1090.0 | 10248 | 9448 | 16820 | -12606 | -13129 | 9840 |
| 1095.4 | 2170 | 5103 | 13672 | -8353 | -5446 | 3328 |
| 1102.9 | 397 | 5314 | 11323 | -7757 | -2120 | 1452 |
| 1110.4 | 2337 | 100355 | 33532 | 58010 | 8852 | 15313 |
| 1118.7 | 3417 | 5152 | 22839 | 10847 | -8834 | -4196 |
| 1136.1 | 58 | 11 | 165 | 43 | 98 | 26 |
| 1148.8 | 1611 | 5 | 7334 | -201 | 3437 | -94 |
| 1155.0 | 170 | 5275 | 14607 | -8778 | 1576 | -947 |
| 1161.5 | 107 | 6483 | 5506 | 5974 | -766 | -831 |
| 1180.7 | 7 | 166 | 7455 | 1112 | -227 | -34 |
| ε∞ | 2.808 | 2.851 | 2.775 | -0.013 | -0.018 | 0.041 |

Each line is a damped oscillator, which adds S/(ω₀² − ω² − iγω) to ε∞. A harmonic calculation gives no γ, so for drawing and tabulating the curves it is set to 3 cm⁻¹ plus 2% of ω₀, which is a setting and not a result. The peaks' heights rest on that, and their areas don't. With the complex index N = √ε, the reflectivity at normal incidence is |(N − 1)/(N + 1)|² and the absorption coefficient is 4πω Im N, with ω in cm⁻¹. Where a line is strong enough for its longitudinal frequency to lie well above it compared with the damping, the real part of the permittivity along its polarisation is negative over much of the range between the two, so light of that polarisation is strongly reflected there (a reststrahlen band), with a peak reflectivity that depends on the assumed damping. The permittivity has off-diagonal entries, which mix the polarisations, so these curves from its diagonal are approximate.

| cm⁻¹ | ε xx (real, imaginary) | ε yy (real, imaginary) | ε zz (real, imaginary) | Reflectivity along x, y, z (%) | Mean absorption (cm⁻¹) |
| --- | --- | --- | --- | --- | --- |
| 15 | 5.39, 0.00 | 6.39, 0.02 | 5.53, 0.01 | 15.8 18.8 16.3 | 0.365 |
| 30 | 5.42, 0.02 | 6.57, 0.05 | 5.58, 0.01 | 15.9 19.3 16.4 | 1.95 |
| 45 | 5.48, 0.03 | 6.98, 0.17 | 5.68, 0.04 | 16.1 20.3 16.7 | 8.73 |
| 60 | 5.57, 0.07 | 8.57, 0.77 | 5.91, 0.19 | 16.4 24.2 17.4 | 46.3 |
| 75 | 5.73, 0.10 | 2.67, 6.86 | 5.75, 0.15 | 16.9 30.2 16.9 | 498 |
| 90 | 6.28, 0.39 | 4.45, 0.42 | 6.20, 0.13 | 18.5 12.9 18.2 | 76.9 |
| 105 | 5.29, 1.42 | 4.67, 0.76 | 6.86, 0.42 | 16.5 13.8 20.1 | 247 |
| 120 | 4.71, 1.36 | 5.24, 0.53 | 8.14, 4.28 | 14.8 15.5 26.8 | 579 |
| 135 | 4.69, 0.56 | 5.62, 0.77 | 4.86, 2.01 | 13.7 16.8 16.4 | 417 |
| 150 | 4.59, 0.39 | 4.68, 1.02 | 2.60, 2.23 | 13.3 14.2 12.1 | 608 |
| 165 | 5.15, 0.21 | 5.21, 0.55 | 4.80, 1.45 | 15.1 15.4 15.2 | 341 |
| 180 | 5.34, 0.12 | 5.55, 0.63 | 4.09, 0.47 | 15.7 16.5 11.6 | 209 |
| 195 | 5.64, 0.39 | 5.51, 0.22 | 4.88, 0.54 | 16.7 16.2 14.4 | 204 |
| 210 | 5.68, 0.21 | 6.15, 0.26 | 5.80, 0.53 | 16.7 18.1 17.2 | 181 |
| 225 | 6.19, 0.43 | 7.28, 1.48 | 6.07, 4.91 | 18.3 21.7 25.1 | 1217 |
| 240 | 7.12, 1.60 | 5.11, 2.31 | 3.71, 2.46 | 21.4 17.6 14.9 | 1414 |
| 255 | 6.81, 1.58 | 6.46, 1.68 | 4.12, 1.58 | 20.7 19.9 13.4 | 1082 |
| 270 | 5.06, 1.23 | 4.37, 2.49 | 3.49, 1.12 | 15.6 16.4 10.5 | 1293 |
| 285 | 5.70, 2.48 | 3.38, 2.04 | 3.02, 2.77 | 19.3 12.8 14.9 | 2120 |
| 300 | 5.46, 1.64 | 4.84, 0.53 | 3.38, 0.86 | 17.3 14.2 9.5 | 879 |
| 315 | 5.14, 3.48 | 6.11, 1.06 | 3.66, 0.72 | 20.4 18.4 10.3 | 1494 |
| 330 | 3.82, 1.80 | 6.25, 1.30 | 3.89, 0.88 | 13.1 19.0 11.4 | 1281 |
| 345 | 4.46, 1.48 | 5.98, 2.46 | 4.02, 0.88 | 14.2 19.9 11.8 | 1529 |
| 360 | 5.31, 1.58 | 6.15, 1.82 | 4.16, 0.66 | 16.8 19.3 12.0 | 1302 |
| 375 | 5.60, 1.50 | 4.53, 2.05 | 4.49, 0.63 | 17.5 15.6 13.1 | 1469 |
| 390 | 5.91, 1.28 | 6.42, 1.89 | 4.80, 0.46 | 18.1 20.1 14.1 | 1199 |
| 405 | 7.29, 2.10 | 7.25, 2.79 | 5.88, 0.82 | 22.3 23.1 17.6 | 1802 |
| 420 | 7.53, 4.63 | 6.31, 5.95 | 6.45, 2.94 | 26.5 27.7 21.7 | 4330 |
| 435 | 4.65, 6.07 | 4.10, 6.86 | 1.64, 4.11 | 27.1 29.3 21.8 | 6921 |
| 450 | 3.00, 5.04 | 2.29, 3.94 | 2.94, 2.02 | 24.0 20.1 11.7 | 5320 |
| 465 | 3.61, 8.68 | 5.23, 5.59 | 2.70, 1.08 | 34.2 26.1 7.7 | 6087 |
| 480 | -1.79, 2.95 | -4.16, 6.00 | 3.47, 1.66 | 41.9 53.6 11.8 | 8940 |
| 495 | 0.22, 1.12 | -0.92, 1.16 | 2.93, 1.93 | 12.9 40.2 11.4 | 4799 |
| 510 | 1.45, 0.58 | 0.78, 0.59 | 2.80, 0.92 | 2.1 2.7 7.6 | 1755 |
| 525 | 2.65, 0.72 | 1.86, 0.57 | 3.15, 0.46 | 6.5 3.3 8.1 | 1217 |
| 540 | 2.73, 2.96 | 2.01, 1.87 | 3.57, 0.96 | 15.5 9.7 10.4 | 3766 |
| 555 | 1.36, 1.32 | 1.47, 0.53 | 3.04, 1.10 | 6.3 2.0 8.9 | 2427 |
| 570 | 1.75, 0.53 | 2.09, 0.24 | 3.26, 0.32 | 2.8 3.5 8.4 | 884 |
| 585 | 2.02, 0.65 | 2.49, 0.19 | 3.66, 0.26 | 4.1 5.1 9.9 | 861 |
| 600 | 2.29, 0.24 | 2.82, 0.16 | 4.05, 0.24 | 4.3 6.5 11.3 | 464 |
| 615 | 2.65, 0.17 | 3.15, 0.19 | 4.54, 0.42 | 5.8 7.8 13.2 | 524 |
| 630 | 2.87, 0.21 | 3.49, 0.29 | 4.60, 0.92 | 6.7 9.2 13.8 | 934 |
| 645 | 3.11, 0.29 | 3.98, 0.60 | 5.13, 1.57 | 7.7 11.3 16.3 | 1556 |
| 660 | 3.20, 0.25 | 4.28, 1.39 | 4.82, 2.07 | 8.1 13.5 16.4 | 2390 |
| 675 | 3.42, 0.39 | 2.17, 2.26 | 2.68, 3.05 | 9.1 11.8 15.9 | 4606 |
| 690 | 3.16, 0.71 | 2.37, 0.81 | 2.43, 1.19 | 8.4 5.8 7.3 | 2393 |
| 705 | 3.25, 0.24 | 2.62, 0.45 | 3.19, 0.51 | 8.3 5.9 8.3 | 1025 |
| 720 | 3.55, 0.19 | 3.04, 0.24 | 3.87, 0.42 | 9.4 7.4 10.8 | 672 |
| 735 | 3.86, 0.27 | 3.39, 0.22 | 4.55, 0.63 | 10.7 8.8 13.3 | 856 |
| 750 | 3.92, 0.70 | 3.69, 0.34 | 4.79, 1.59 | 11.2 10.1 15.4 | 1959 |
| 765 | 3.97, 0.53 | 4.04, 0.50 | 5.16, 1.81 | 11.2 11.5 16.8 | 2077 |
| 780 | 3.98, 0.90 | 4.03, 0.89 | 3.66, 3.55 | 11.7 11.9 18.6 | 4222 |
| 795 | 3.53, 0.84 | 4.35, 1.61 | 2.22, 2.15 | 10.0 14.2 11.3 | 4200 |
| 810 | 3.73, 0.38 | 2.61, 1.46 | 2.76, 1.05 | 10.2 8.8 7.8 | 2861 |
| 825 | 4.10, 0.26 | 3.08, 0.49 | 3.46, 0.59 | 11.5 7.8 9.4 | 1244 |
| 840 | 4.46, 0.26 | 3.58, 0.32 | 4.23, 0.58 | 12.8 9.6 12.2 | 1004 |
| 855 | 4.84, 0.31 | 4.01, 0.32 | 5.15, 0.89 | 14.1 11.2 15.5 | 1246 |
| 870 | 5.32, 0.46 | 4.46, 0.51 | 6.42, 2.28 | 15.7 13.0 20.6 | 2425 |
| 885 | 5.76, 0.80 | 4.39, 1.02 | 3.56, 5.88 | 17.2 13.3 26.6 | 6286 |
| 900 | 6.53, 1.03 | 4.59, 0.61 | 2.27, 2.30 | 19.5 13.5 12.1 | 3911 |
| 915 | 7.77, 2.44 | 5.30, 0.72 | 3.85, 2.48 | 23.7 15.8 15.2 | 4571 |
| 930 | 6.39, 4.51 | 6.06, 1.22 | 1.91, 3.21 | 24.7 18.4 17.0 | 7976 |
| 945 | 5.75, 4.44 | 6.98, 2.27 | 2.46, 1.50 | 23.7 21.8 8.6 | 6943 |
| 960 | 5.68, 6.20 | 6.76, 4.88 | 3.34, 1.38 | 27.9 25.9 10.6 | 9758 |
| 975 | 4.68, 6.50 | 5.68, 7.16 | 4.30, 1.76 | 28.3 30.1 14.4 | 12339 |
| 990 | 1.61, 6.31 | 0.38, 5.88 | 4.62, 2.80 | 30.2 32.1 17.7 | 15965 |
| 1005 | 3.39, 5.99 | 1.43, 3.08 | 4.02, 4.18 | 27.0 17.2 21.1 | 13708 |
| 1020 | -0.17, 8.27 | 2.48, 2.83 | 3.42, 4.88 | 39.5 14.8 23.3 | 17007 |
| 1035 | -1.57, 5.69 | 2.85, 4.21 | 1.49, 5.23 | 40.2 20.9 26.7 | 19048 |
| 1050 | -2.74, 4.08 | 2.16, 4.36 | 0.52, 3.49 | 47.9 22.0 22.8 | 19119 |
| 1065 | -2.12, 1.80 | -0.05, 4.45 | 1.38, 2.77 | 53.3 29.5 15.6 | 17809 |
| 1080 | -1.05, 1.19 | 0.42, 2.46 | 1.34, 3.54 | 42.8 18.3 19.8 | 14792 |
| 1095 | -0.66, 1.00 | 1.44, 2.83 | 0.39, 3.34 | 36.0 15.7 22.8 | 14288 |
| 1110 | -0.27, 0.67 | 0.12, 4.46 | -0.10, 3.09 | 28.8 28.7 25.2 | 16003 |
| 1125 | 0.03, 0.46 | -1.41, 2.11 | -0.70, 1.90 | 19.4 40.4 30.0 | 14319 |
| 1140 | 0.36, 0.31 | -0.53, 0.98 | 0.02, 1.19 | 6.6 32.4 17.0 | 9143 |
| 1155 | 0.58, 0.25 | 0.01, 0.81 | 0.13, 1.29 | 2.3 17.2 15.2 | 7519 |
| 1170 | 0.79, 0.17 | 0.17, 0.53 | 0.13, 0.81 | 0.6 12.8 13.9 | 5520 |
| 1185 | 0.97, 0.13 | 0.50, 0.30 | 0.31, 0.56 | 0.1 3.7 8.6 | 3340 |
| 1200 | 1.12, 0.11 | 0.77, 0.20 | 0.57, 0.30 | 0.1 0.7 2.6 | 1782 |
| 1215 | 1.25, 0.09 | 0.98, 0.15 | 0.82, 0.19 | 0.3 0.1 0.5 | 1126 |
| 1230 | 1.35, 0.08 | 1.15, 0.12 | 1.02, 0.14 | 0.6 0.2 0.1 | 818 |
| 1245 | 1.45, 0.07 | 1.28, 0.10 | 1.17, 0.11 | 0.9 0.4 0.2 | 639 |
| 1260 | 1.53, 0.06 | 1.40, 0.08 | 1.29, 0.09 | 1.1 0.7 0.4 | 521 |
| 1275 | 1.60, 0.05 | 1.50, 0.07 | 1.40, 0.08 | 1.4 1.0 0.7 | 438 |
| 1290 | 1.67, 0.05 | 1.58, 0.06 | 1.49, 0.07 | 1.6 1.3 1.0 | 375 |
| 1305 | 1.73, 0.04 | 1.66, 0.05 | 1.56, 0.06 | 1.8 1.6 1.3 | 327 |
| 1320 | 1.78, 0.04 | 1.72, 0.05 | 1.63, 0.05 | 2.0 1.8 1.5 | 289 |
| 1335 | 1.83, 0.03 | 1.78, 0.04 | 1.70, 0.04 | 2.2 2.1 1.7 | 257 |
| 1350 | 1.87, 0.03 | 1.84, 0.04 | 1.75, 0.04 | 2.4 2.3 1.9 | 232 |
| 1365 | 1.91, 0.03 | 1.88, 0.04 | 1.80, 0.04 | 2.6 2.5 2.1 | 210 |
| 1380 | 1.95, 0.03 | 1.93, 0.03 | 1.85, 0.03 | 2.7 2.6 2.3 | 191 |
| 1395 | 1.98, 0.02 | 1.97, 0.03 | 1.89, 0.03 | 2.9 2.8 2.5 | 176 |
| 1410 | 2.02, 0.02 | 2.01, 0.03 | 1.92, 0.03 | 3.0 3.0 2.6 | 162 |

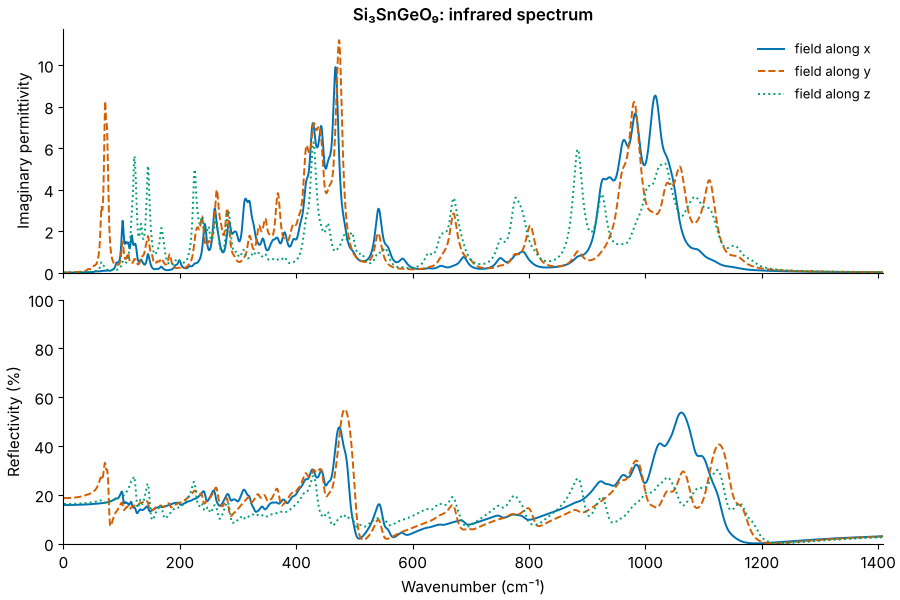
The imaginary permittivity (top) and the reflectivity at normal incidence (bottom) of ordering F1-127 (P1), for light polarised along each Cartesian axis. Each line has an assumed width of 3 cm⁻¹ plus 2% of its frequency.

Without damping, the widest bands of negative permittivity are 1051–1072 cm⁻¹ along x; 1111–1147 cm⁻¹ along y; 1119–1138 cm⁻¹ along z.

#### Error bars

The whole strength is 10755 ± 511 km/mol per formula unit. Worked out again, it changes by 510.5 with the Born charges raised by the program's estimate of their error. With the field's response in HSE06 instead it is 10817 km/mol per formula unit, which the error bar leaves out.

The error bars are numerical, and rounded up. They leave out the functional's own error, which is usually the larger, and all effects of temperature.

### The polymorph's average

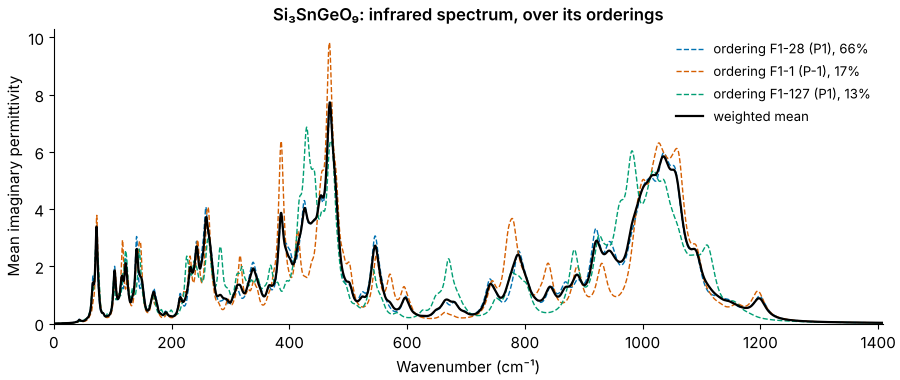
The infrared spectrum of each ordering that was calculated, with the share of the polymorph that it stands for at 300 K, and their mean, weighted by those shares alone. Real disorder would also widen the lines.

### Limits

Widths are assumed. Overtones, combinations, free carriers and the shifts that a powder's grains cause are left out.

## Raman spectrum: polymorph F1 of Si3SnGeO9

Polymorph F1 of Si3SnGeO9 has several orderings, and each that is calculated stands for those nearest to it. At 300 K, ordering F1-28 (P1) stands for 66%, ordering F1-1 (P-1) stands for 17% and ordering F1-127 (P1) stands for 13% of the polymorph. Orderings that stand for the other 5% weren't taken further.

### Ordering F1-28 (P1)

#### The Raman tensors

A vibration scatters light if it changes the polarisability. The modes are from r²SCAN+rVV10. Third-order perturbation theory in r²SCAN, in our DFT code, gives how a shift of each atom changes the cell's polarisability. It also gives an estimate of its own error.

It returned these slopes of the polarisability in Å², for a shift of each atom along each axis, and 0.0102 Å² as its estimate of any one's error. They were then made to sum to zero over the atoms, and averaged over the symmetry.

| Atom | Shift | xx | yy | zz | yz | xz | xy |
| --- | --- | --- | --- | --- | --- | --- | --- |
| O1 | x | 0.1199 | 0.1549 | 0.1083 | -0.1529 | 0.6022 | 0.1519 |
| O1 | y | 0.7966 | 0.7039 | 0.6858 | 0.2067 | -0.1076 | 0.0504 |
| O1 | z | 0.7563 | 0.2398 | 1.4139 | -0.1816 | 0.3084 | -0.3803 |
| O2 | x | 0.0907 | 0.1058 | -0.0477 | -0.0851 | 0.6323 | 0.2616 |
| O2 | y | 1.0117 | 1.0585 | 0.7687 | 0.0671 | -0.0577 | 0.2096 |
| O2 | z | 1.2925 | 0.8924 | 2.4405 | 0.1343 | -0.3781 | 0.4437 |
| O3 | x | 1.0856 | 0.8632 | 0.6345 | 0.1266 | 0.1016 | -0.1816 |
| O3 | y | -0.7789 | -1.6388 | -0.7432 | 0.2011 | 0.1357 | 0.1184 |
| O3 | z | 0.4799 | 0.7787 | 1.9244 | 0.1927 | 0.2431 | -0.2048 |
| O4 | x | 0.8183 | 0.5801 | 1.2793 | 0.6927 | 0.2796 | 0.7538 |
| O4 | y | 2.4108 | 5.6350 | 2.4491 | 0.5388 | 0.5258 | -0.8965 |
| O4 | z | 0.1801 | -0.1247 | 0.4918 | 1.2709 | 0.3476 | 0.2366 |
| O5 | x | -0.9544 | -0.3772 | -1.4469 | 0.1785 | 0.1494 | -0.2358 |
| O5 | y | -0.7296 | -1.1437 | -1.7948 | -0.0801 | 0.0194 | -0.2490 |
| O5 | z | 0.0988 | -0.0406 | 0.2332 | -0.5757 | -0.4219 | 0.1142 |
| O6 | x | 1.0230 | 0.5363 | 1.5590 | -0.1643 | -0.2041 | 0.1931 |
| O6 | y | 0.6702 | 1.0871 | 1.7285 | 0.1082 | -0.0710 | 0.2509 |
| O6 | z | -0.3000 | -0.1672 | -0.3254 | 0.5716 | 0.4256 | -0.1183 |
| O7 | x | -0.0558 | -0.1048 | -0.1097 | 0.0971 | -0.5983 | -0.1062 |
| O7 | y | -0.9628 | -0.7336 | -0.7562 | -0.1122 | 0.0771 | -0.0412 |
| O7 | z | -0.6771 | -0.2356 | -1.4786 | 0.1305 | -0.3508 | 0.3747 |
| O8 | x | -0.1297 | -0.1382 | 0.0590 | 0.1064 | -0.6551 | -0.2882 |
| O8 | y | -1.1900 | -1.2545 | -0.7998 | -0.0692 | 0.0583 | -0.2014 |
| O8 | z | -1.3003 | -1.0408 | -2.3646 | -0.2332 | 0.3418 | -0.4360 |
| O9 | x | -1.5757 | -1.1895 | -0.8626 | -0.2739 | -0.2925 | -0.1120 |
| O9 | y | 0.2668 | 0.9942 | 0.6707 | -0.2621 | -0.1239 | -0.1477 |
| O9 | z | -1.5070 | -1.7569 | -3.6943 | -0.4862 | 0.0117 | 0.1855 |
| O10 | x | -1.5298 | -0.6053 | -1.0797 | -0.2394 | -0.3391 | -0.3752 |
| O10 | y | -0.8192 | -3.0562 | -1.6210 | -0.8519 | -0.3934 | 0.3217 |
| O10 | z | -0.5323 | -0.1618 | -0.7741 | -0.6039 | -0.3264 | -0.0938 |
| O11 | x | -0.9791 | -0.8735 | -0.1708 | -0.1248 | -0.4748 | 0.1433 |
| O11 | y | 0.3014 | 0.7545 | 0.1894 | -0.7352 | -0.1622 | -0.2714 |
| O11 | z | -1.9305 | -1.5142 | -2.0626 | 0.6939 | 0.1092 | -0.3851 |
| O12 | x | 4.3737 | 2.0310 | 0.6986 | -0.1895 | -0.0867 | 0.8040 |
| O12 | y | 0.2284 | -0.6055 | -0.0409 | 0.7763 | -0.1054 | 0.9295 |
| O12 | z | 2.4972 | 1.8254 | 2.1924 | -0.5356 | 0.2087 | 0.5129 |
| O13 | x | -1.5453 | -1.7806 | -1.1978 | -0.1235 | -0.1520 | 0.0658 |
| O13 | y | -0.1619 | 0.1374 | -0.0004 | -0.4495 | 0.0059 | -0.8827 |
| O13 | z | -0.6340 | -0.9122 | -1.0263 | -0.2454 | -0.2386 | -0.1484 |
| O14 | x | 1.2050 | 1.4820 | 1.1026 | 0.1685 | 0.1346 | -0.0664 |
| O14 | y | 0.2499 | 0.0107 | 0.1830 | 0.3489 | -0.0992 | 0.8023 |
| O14 | z | 0.6262 | 0.7439 | 0.9726 | 0.2487 | 0.1674 | 0.1230 |
| O15 | x | -0.5506 | -0.8480 | -0.5671 | -0.2259 | 0.3489 | -0.9142 |
| O15 | y | -0.6892 | -0.0273 | 0.0407 | 0.1619 | -0.3376 | 0.0684 |
| O15 | z | -0.8778 | -1.1424 | -1.7560 | 0.0664 | -0.0400 | 0.2443 |
| O16 | x | 0.7511 | 1.0603 | 0.4525 | 0.1557 | -0.3401 | 1.0062 |
| O16 | y | 0.7147 | 0.2191 | 0.1508 | 0.0326 | 0.3797 | -0.1203 |
| O16 | z | 0.9560 | 1.3740 | 1.5728 | -0.1901 | -0.0054 | -0.2798 |
| O17 | x | 1.3889 | 0.7298 | 0.2463 | 0.3674 | 0.7975 | -0.7650 |
| O17 | y | -1.6980 | -1.6014 | -0.7479 | 1.5933 | 0.3050 | 0.2844 |
| O17 | z | 3.7749 | 2.6170 | 3.6055 | -1.5461 | -0.8524 | 0.9489 |
| O18 | x | -2.2682 | -1.0061 | -0.5285 | -0.0150 | 0.2308 | -0.2945 |
| O18 | y | 0.8617 | 0.6396 | 0.4126 | -0.9470 | -0.2306 | -0.1893 |
| O18 | z | -2.4701 | -1.3764 | -2.0489 | 1.2060 | 0.5862 | -0.6853 |
| O19 | x | -0.0769 | -0.0453 | 0.5372 | 0.0864 | 1.1828 | 0.5587 |
| O19 | y | 2.5858 | 2.1166 | 1.1806 | 0.1244 | 0.2056 | -0.3739 |
| O19 | z | 3.1629 | 1.1442 | 3.9974 | -0.3348 | 1.1424 | -0.8307 |
| O20 | x | 1.6837 | 0.7399 | 0.8086 | -0.3203 | 0.8335 | 0.5874 |
| O20 | y | 2.0710 | 2.5358 | 1.2863 | 0.0507 | -0.2335 | 0.8467 |
| O20 | z | 2.0864 | 1.4199 | 2.3991 | 0.3851 | -0.1615 | 0.7017 |
| O21 | x | 1.8184 | 1.9631 | 1.1815 | 0.3027 | 0.0745 | -0.8864 |
| O21 | y | -1.6799 | -3.3754 | -1.3071 | -0.1035 | 0.2391 | 0.6209 |
| O21 | z | 0.3163 | 0.6880 | 1.1048 | -0.0290 | 0.6519 | -0.2927 |
| O22 | x | 1.4578 | 0.8203 | 1.1809 | 0.4598 | 0.4065 | 0.3461 |
| O22 | y | 1.1578 | 3.1415 | 1.5488 | 0.7915 | 0.5327 | -0.2668 |
| O22 | z | 0.6956 | 0.3099 | 1.2366 | 0.6995 | 0.3995 | 0.1608 |
| O23 | x | -1.6280 | -1.0134 | -2.4371 | 0.1876 | 0.9058 | -0.5011 |
| O23 | y | -1.3932 | -1.8621 | -2.5762 | 0.2739 | 0.2108 | -0.5313 |
| O23 | z | 1.0522 | 0.6096 | 2.1604 | -0.7660 | -0.6642 | -0.1075 |
| O24 | x | 1.9468 | 1.1260 | 2.8915 | -0.2758 | -1.0707 | 0.5223 |
| O24 | y | 1.1998 | 1.5147 | 2.4324 | -0.2274 | -0.1914 | 0.6670 |
| O24 | z | -1.5393 | -0.8770 | -2.8666 | 0.8893 | 1.0405 | -0.0553 |
| O25 | x | -1.4512 | -0.6819 | -0.8798 | 0.2654 | -1.2205 | 0.1576 |
| O25 | y | -1.2309 | -0.5423 | -0.7187 | -0.3002 | -0.1117 | -0.3276 |
| O25 | z | -2.6956 | -0.8743 | -3.8352 | 0.6557 | -1.4240 | 0.9253 |
| O26 | x | -0.0973 | 0.1309 | 0.0685 | 0.1223 | -1.4051 | -0.5443 |
| O26 | y | -2.3590 | -2.2109 | -1.2508 | -0.2210 | 0.0712 | -0.4545 |
| O26 | z | -3.2902 | -2.0991 | -4.1785 | -0.1115 | 0.8518 | -0.7219 |
| O27 | x | -2.2397 | -2.3027 | -1.3842 | -0.2550 | -0.1324 | 1.0593 |
| O27 | y | 2.0002 | 3.7522 | 1.3991 | 0.0975 | -0.1053 | -0.9138 |
| O27 | z | -0.5161 | -0.5293 | -0.9958 | 0.1660 | -0.7070 | 0.2553 |
| O28 | x | -1.4401 | -0.8654 | -1.2169 | -0.5010 | -0.4047 | -0.3219 |
| O28 | y | -1.0977 | -3.1021 | -1.7756 | -0.8824 | -0.5091 | 0.2739 |
| O28 | z | -0.5854 | -0.2247 | -1.1302 | -0.7319 | -0.3948 | -0.1411 |
| O29 | x | -0.8991 | -0.8543 | -0.2289 | -0.1864 | -0.3774 | -0.0277 |
| O29 | y | 0.0504 | 0.4211 | 0.0836 | -0.6689 | -0.2343 | -0.2526 |
| O29 | z | -2.1527 | -1.7221 | -2.2310 | 0.3438 | 0.1611 | -0.4530 |
| O30 | x | 0.8419 | 0.9206 | 0.1612 | 0.2410 | 0.3612 | -0.0019 |
| O30 | y | -0.3180 | -0.6723 | -0.2151 | 0.6102 | 0.2961 | 0.2995 |
| O30 | z | 2.1880 | 1.8458 | 2.2058 | -0.3551 | -0.2714 | 0.4516 |
| O31 | x | -2.3460 | -3.0574 | -1.7883 | -0.2381 | -0.0134 | -0.6143 |
| O31 | y | -1.0963 | -1.6557 | -1.0852 | -0.6515 | 0.2556 | -0.9559 |
| O31 | z | -0.7383 | -1.5978 | -1.3494 | -0.8308 | -0.5058 | -0.1309 |
| O32 | x | 1.5085 | 1.5742 | 1.1489 | 0.1551 | 0.0598 | 0.0709 |
| O32 | y | 0.1811 | -0.0322 | 0.2530 | 0.4715 | -0.2639 | 0.8420 |
| O32 | z | 0.4707 | 0.8438 | 0.7056 | 0.2562 | 0.2064 | 0.2634 |
| O33 | x | -1.2327 | -1.3377 | -1.0137 | -0.1421 | 0.3275 | -0.7486 |
| O33 | y | -0.9345 | -0.3985 | -0.1359 | -0.0585 | -0.4277 | 0.1526 |
| O33 | z | -0.7387 | -1.5289 | -1.7121 | 0.3209 | -0.1360 | 0.4330 |
| O34 | x | 2.3154 | 1.7559 | 1.5544 | -0.3218 | 0.6717 | 0.3006 |
| O34 | y | 0.0749 | 0.6189 | 0.1050 | 0.7676 | -0.0059 | 0.2501 |
| O34 | z | 2.0119 | 2.3345 | 3.6936 | -0.0966 | 0.2031 | -0.5820 |
| O35 | x | 1.8019 | 0.9414 | 0.4666 | -0.1784 | -0.2817 | 0.6115 |
| O35 | y | -0.3726 | -0.7263 | -0.3502 | 0.8508 | 0.0914 | 0.1731 |
| O35 | z | 1.9895 | 1.9583 | 2.3647 | -1.0798 | -0.6229 | 0.7653 |
| O36 | x | -1.9721 | -1.0152 | -0.5095 | 0.0095 | 0.2816 | -0.6221 |
| O36 | y | 0.4739 | 0.6701 | 0.2768 | -0.9589 | -0.0649 | -0.2207 |
| O36 | z | -2.4214 | -1.8493 | -2.1914 | 1.1512 | 0.5550 | -0.8611 |
| Si1 | x | -0.9033 | -0.5103 | -0.3316 | -0.5575 | 0.0372 | -0.1262 |
| Si1 | y | -0.9717 | -0.5102 | -0.2639 | 0.3950 | 1.1675 | -0.8290 |
| Si1 | z | 3.0234 | -0.8272 | 0.1662 | -2.1006 | -1.1405 | 1.6837 |
| Si2 | x | -0.9630 | -0.0691 | -0.2884 | 0.0404 | 0.9561 | -0.2471 |
| Si2 | y | -0.5012 | 0.6523 | -0.7601 | -0.0474 | 0.0876 | 0.4207 |
| Si2 | z | -0.1911 | -1.2909 | -0.0550 | 0.2825 | -0.7543 | 1.7836 |
| Si3 | x | 1.0277 | 0.1001 | 0.2176 | -0.0264 | -1.0961 | 0.0940 |
| Si3 | y | 0.8749 | -0.5760 | 0.7673 | -0.1544 | 0.0849 | -0.5533 |
| Si3 | z | 0.0765 | 1.3846 | 0.0119 | 0.0068 | 0.8924 | -1.8112 |
| Si4 | x | -0.2625 | -0.9928 | -0.0837 | -1.3389 | -0.0061 | 0.0141 |
| Si4 | y | 0.7248 | -0.5799 | 1.0669 | 0.1459 | -0.2682 | 0.8667 |
| Si4 | z | -1.6795 | -0.6427 | 0.9597 | 0.8945 | 0.0695 | -0.4993 |
| Si5 | x | 0.0856 | 0.4428 | -0.0786 | 1.1882 | 0.0884 | -0.0172 |
| Si5 | y | -0.7400 | 0.1467 | -1.0459 | -0.0480 | 0.2984 | -0.3851 |
| Si5 | z | 0.9164 | 0.3868 | -0.9719 | -0.9085 | -0.0163 | 0.3909 |
| Si6 | x | 0.0415 | -0.3658 | 0.7681 | -0.1576 | 0.7537 | -0.4734 |
| Si6 | y | -0.1964 | 0.3406 | 0.0530 | 0.3777 | -0.3720 | -0.0605 |
| Si6 | z | 0.3356 | 0.2037 | -0.3504 | -0.2011 | 0.4927 | -0.4846 |
| Si7 | x | -0.1341 | 0.4752 | -0.7182 | 0.2480 | -0.6091 | 0.5570 |
| Si7 | y | 0.4421 | -0.3817 | -0.5100 | -0.6758 | 0.3063 | 0.0961 |
| Si7 | z | -0.1218 | 0.0136 | 0.5933 | 0.2287 | -0.5917 | 0.4171 |
| Si8 | x | -0.6036 | -0.9319 | -0.0313 | -0.6143 | -0.2582 | -0.0029 |
| Si8 | y | -0.4302 | -0.9123 | 0.1011 | 0.3923 | 0.8819 | -0.8611 |
| Si8 | z | 2.7185 | -0.9936 | 0.4448 | -2.2328 | -1.0715 | 2.1402 |
| Si9 | x | 0.3047 | 0.8839 | 0.0335 | 0.5777 | 0.1288 | -0.1616 |
| Si9 | y | 0.4457 | 1.1660 | 0.2717 | -0.4708 | -0.9330 | 0.8408 |
| Si9 | z | -2.3094 | 0.8941 | -0.8237 | 2.2112 | 1.1055 | -2.1846 |
| Si10 | x | 0.6617 | 0.3476 | 0.0429 | -0.0951 | -1.1341 | 0.2629 |
| Si10 | y | 1.0566 | -0.6258 | 1.0283 | -0.1470 | 0.6340 | -0.9374 |
| Si10 | z | 0.3675 | 1.4124 | 1.0234 | -0.4978 | 1.3160 | -2.6228 |
| Si11 | x | -0.0308 | -0.2685 | 0.1444 | -1.2843 | -0.4649 | 0.3890 |
| Si11 | y | 0.5743 | -0.6546 | 1.8188 | 0.0826 | -0.7549 | 0.1564 |
| Si11 | z | -1.0647 | -0.6579 | 0.6853 | 0.5904 | -0.0407 | -0.3177 |
| Si12 | x | 0.0339 | 0.7174 | -0.3235 | 1.3937 | 0.5409 | -0.2811 |
| Si12 | y | -0.4584 | 0.5353 | -1.8873 | -0.2190 | 0.6609 | -0.4064 |
| Si12 | z | 1.2023 | 0.9743 | -0.5934 | -0.4294 | -0.0660 | 0.2825 |
| Ge1 | x | 0.7578 | 0.6291 | 0.3901 | 0.4362 | -0.0077 | 0.0477 |
| Ge1 | y | -0.0614 | 0.5333 | 0.2688 | -0.2017 | -1.2097 | 0.8543 |
| Ge1 | z | -2.4479 | 1.3781 | 0.1903 | 2.1492 | 1.2341 | -2.0686 |
| Ge2 | x | -0.7410 | 0.3032 | -0.4789 | 0.2496 | 1.1998 | -0.5553 |
| Ge2 | y | -1.1468 | 0.7208 | -0.8700 | 0.1299 | -0.2420 | 0.9041 |
| Ge2 | z | -0.0168 | -0.9055 | -1.0037 | 0.3435 | -1.4989 | 2.5410 |
| Ge3 | x | 0.1765 | -0.6512 | 1.4615 | -0.3802 | 0.8103 | -0.7357 |
| Ge3 | y | -0.3507 | 0.4958 | 0.4196 | 0.6710 | -0.4685 | -0.4005 |
| Ge3 | z | 0.6835 | 0.1171 | -0.0694 | -0.3660 | 1.0303 | -0.8203 |
| Ge4 | x | -0.2251 | 0.7915 | -1.4734 | 0.2939 | -0.9631 | 0.8894 |
| Ge4 | y | 0.3563 | -0.7830 | -0.1038 | -0.6107 | 0.2451 | 0.7989 |
| Ge4 | z | -0.5449 | -0.5188 | 0.5626 | 0.0378 | -1.4621 | 1.2601 |
| Sn1 | x | 8.6319 | 4.0397 | 2.4741 | -0.3134 | -0.6326 | 1.0647 |
| Sn1 | y | 2.5935 | -1.7737 | -1.6315 | -1.6432 | -1.1202 | 4.8754 |
| Sn1 | z | -0.9250 | -1.7546 | -1.4718 | -1.2192 | 1.5301 | -0.4356 |
| Sn2 | x | -8.2000 | -3.6271 | -2.3442 | 0.5088 | 0.8539 | -0.8687 |
| Sn2 | y | -2.1882 | 1.7958 | 1.4217 | 1.5434 | 1.2470 | -4.4780 |
| Sn2 | z | 1.2858 | 1.3604 | 1.6549 | 0.7498 | -1.5440 | 0.4420 |
| Sn3 | x | 8.6965 | 3.4283 | 2.3233 | -0.1953 | -0.8972 | 0.6807 |
| Sn3 | y | 2.2334 | -2.6933 | -1.8674 | -1.7343 | -1.0656 | 4.5437 |
| Sn3 | z | -1.6694 | -1.6447 | -1.4010 | -1.3299 | 1.8231 | -0.5034 |
| Sn4 | x | -9.6133 | -4.1611 | -2.3737 | 0.3168 | 0.3666 | -0.5171 |
| Sn4 | y | -2.0517 | 1.7319 | 1.7969 | 1.7211 | 1.2477 | -5.3107 |
| Sn4 | z | 0.6324 | 1.2609 | 1.7539 | 1.3414 | -1.7679 | 0.5751 |

Summing over the atoms with a mode's eigenvector, over the roots of the masses, gives its Raman tensor, in Å²/√amu. A degenerate mode has one for each partner.

| cm⁻¹ | Symmetry | xx | yy | zz | yz | xz | xy |
| --- | --- | --- | --- | --- | --- | --- | --- |
| 31.7 | A | 0.009 | -0.012 | -0.017 | -0.001 | -0.004 | -0.008 |
| 38.1 | A | -0.010 | 0.025 | -0.015 | -0.011 | 0.007 | 0.038 |
| 42.9 | A | 0.050 | -0.079 | -0.022 | -0.049 | 0.039 | -0.023 |
| 43.4 | A | -0.037 | -0.003 | 0.026 | 0.020 | -0.035 | -0.021 |
| 47.3 | A | -0.246 | 0.004 | 0.139 | 0.121 | -0.070 | -0.226 |
| 52.1 | A | -0.023 | 0.111 | -0.007 | -0.015 | -0.008 | 0.083 |
| 56.5 | A | -0.056 | 0.126 | 0.019 | 0.030 | -0.014 | 0.011 |
| 61.5 | A | 0.031 | -0.021 | -0.017 | -0.038 | -0.010 | 0.050 |
| 66.3 | A | -0.018 | 0.003 | 0.002 | 0.027 | 0.030 | -0.053 |
| 68.4 | A | -0.102 | 0.070 | 0.010 | 0.056 | 0.062 | -0.129 |
| 72.5 | A | 0.104 | -0.091 | -0.029 | -0.033 | -0.039 | 0.051 |
| 74.0 | A | 0.568 | -0.180 | -0.119 | -0.185 | -0.164 | 0.277 |
| 75.6 | A | -0.015 | 0.049 | 0.005 | 0.008 | 0.034 | 0.018 |
| 83.8 | A | -0.010 | 0.024 | 0.061 | -0.017 | 0.072 | -0.005 |
| 88.5 | A | -0.023 | 0.118 | 0.128 | 0.123 | -0.165 | 0.057 |
| 90.6 | A | 0.111 | 0.069 | 0.151 | -0.064 | -0.118 | 0.219 |
| 94.9 | A | 0.323 | -0.019 | 0.096 | -0.236 | 0.191 | 0.141 |
| 103.2 | A | -0.032 | 0.052 | 0.036 | 0.033 | 0.007 | 0.015 |
| 106.6 | A | 0.026 | 0.000 | 0.066 | 0.032 | -0.038 | 0.034 |
| 109.8 | A | -0.031 | 0.035 | -0.005 | 0.014 | -0.009 | -0.039 |
| 114.7 | A | -0.110 | -0.271 | -0.171 | -0.126 | 0.025 | -0.060 |
| 121.5 | A | -0.075 | -0.028 | 0.110 | 0.036 | 0.013 | -0.067 |
| 122.3 | A | 0.081 | -0.179 | -0.241 | -0.123 | -0.066 | 0.004 |
| 126.7 | A | 0.014 | 0.169 | 0.175 | 0.079 | 0.009 | 0.039 |
| 134.0 | A | -0.642 | -0.451 | -0.299 | -0.069 | 0.140 | -0.254 |
| 138.3 | A | 0.349 | 0.309 | 0.173 | 0.079 | 0.014 | 0.006 |
| 140.7 | A | -0.032 | -0.105 | 0.057 | -0.031 | -0.064 | 0.063 |
| 144.4 | A | -0.033 | 0.081 | -0.080 | 0.037 | 0.026 | 0.040 |
| 149.2 | A | 0.011 | 0.064 | 0.172 | 0.056 | 0.030 | -0.011 |
| 150.8 | A | -0.153 | 0.008 | -0.165 | -0.031 | 0.030 | -0.051 |
| 153.1 | A | -0.200 | 0.036 | -0.207 | 0.008 | 0.022 | 0.004 |
| 164.0 | A | 0.202 | 0.344 | 0.444 | 0.157 | 0.094 | -0.381 |
| 165.2 | A | -0.066 | -0.434 | 0.100 | -0.206 | -0.081 | 0.187 |
| 166.4 | A | 0.114 | 0.085 | 0.255 | 0.017 | 0.055 | -0.202 |
| 170.0 | A | -0.147 | -0.263 | -0.141 | -0.075 | 0.016 | 0.086 |
| 173.3 | A | -0.072 | -0.212 | -0.150 | -0.043 | -0.017 | 0.214 |
| 174.3 | A | 0.127 | 0.021 | -0.090 | 0.016 | 0.032 | 0.041 |
| 181.3 | A | 0.028 | -0.208 | 0.045 | -0.031 | 0.044 | -0.150 |
| 189.9 | A | -0.024 | 0.039 | -0.049 | -0.023 | 0.020 | 0.042 |
| 196.2 | A | 0.161 | 0.032 | 0.124 | 0.006 | -0.048 | 0.036 |
| 214.5 | A | 0.327 | 0.294 | 0.108 | -0.050 | 0.084 | -0.098 |
| 216.3 | A | -0.364 | -0.185 | 0.059 | 0.147 | -0.058 | 0.203 |
| 218.0 | A | 0.213 | 0.317 | 0.071 | 0.002 | 0.067 | -0.077 |
| 228.8 | A | 0.494 | 0.359 | 0.008 | 0.184 | 0.181 | 0.090 |
| 232.3 | A | 0.109 | 0.022 | -0.023 | -0.009 | 0.037 | 0.132 |
| 236.9 | A | -0.145 | -0.048 | -0.009 | 0.034 | 0.036 | 0.022 |
| 240.1 | A | -0.463 | -0.152 | -0.111 | 0.132 | 0.018 | 0.043 |
| 242.5 | A | -0.058 | 0.015 | -0.024 | 0.067 | -0.016 | -0.020 |
| 251.5 | A | 0.192 | 0.046 | 0.057 | 0.057 | -0.062 | 0.073 |
| 254.5 | A | 0.332 | 0.232 | 0.095 | -0.007 | -0.031 | -0.016 |
| 258.3 | A | 0.179 | -0.100 | 0.273 | 0.073 | 0.006 | 0.058 |
| 263.9 | A | -0.107 | -0.325 | 0.000 | -0.045 | 0.024 | 0.012 |
| 267.3 | A | 0.451 | 0.378 | 0.110 | 0.065 | 0.010 | 0.170 |
| 271.6 | A | -0.005 | 0.144 | 0.135 | 0.021 | 0.034 | -0.084 |
| 278.6 | A | 0.156 | 0.123 | 0.077 | -0.212 | 0.059 | -0.096 |
| 283.9 | A | 0.089 | 0.392 | -0.082 | -0.114 | 0.001 | -0.042 |
| 289.0 | A | 0.544 | 0.551 | 0.198 | -0.022 | -0.155 | -0.065 |
| 292.0 | A | -0.427 | -0.292 | -0.114 | 0.051 | 0.113 | -0.053 |
| 293.4 | A | 0.909 | 0.805 | 0.714 | 0.034 | 0.094 | -0.287 |
| 304.3 | A | -0.093 | -0.176 | -0.116 | -0.077 | -0.070 | -0.134 |
| 305.9 | A | 0.050 | 0.308 | 0.336 | 0.133 | -0.041 | -0.132 |
| 311.2 | A | -0.192 | -0.205 | -0.100 | -0.002 | 0.040 | 0.049 |
| 316.4 | A | -0.438 | -0.115 | -0.237 | 0.030 | -0.131 | -0.163 |
| 322.3 | A | -0.317 | -0.244 | -0.127 | 0.104 | -0.001 | -0.063 |
| 328.5 | A | 0.413 | 0.308 | 0.152 | 0.020 | -0.068 | 0.085 |
| 333.1 | A | -0.095 | 0.031 | 0.011 | 0.071 | 0.061 | -0.121 |
| 337.1 | A | 0.466 | 0.239 | 0.149 | -0.181 | -0.122 | 0.208 |
| 339.1 | A | -0.068 | -0.052 | 0.004 | 0.107 | 0.019 | -0.028 |
| 343.4 | A | -0.676 | -0.575 | -0.518 | -0.025 | 0.041 | 0.036 |
| 350.1 | A | 0.012 | -0.066 | -0.162 | -0.144 | 0.020 | -0.096 |
| 354.4 | A | -0.149 | -0.236 | -0.213 | 0.099 | -0.001 | -0.057 |
| 361.8 | A | -0.361 | -0.283 | -0.181 | 0.098 | 0.034 | -0.174 |
| 365.1 | A | 0.123 | 0.053 | 0.220 | 0.116 | 0.023 | -0.049 |
| 371.8 | A | -0.047 | -0.040 | -0.249 | 0.039 | 0.007 | -0.176 |
| 377.7 | A | -0.086 | 0.003 | 0.167 | 0.064 | 0.056 | -0.084 |
| 382.4 | A | -1.047 | -0.826 | -0.979 | -0.065 | -0.001 | -0.113 |
| 385.9 | A | 0.365 | 0.623 | 0.555 | 0.023 | 0.078 | -0.038 |
| 391.8 | A | -0.387 | -0.385 | -0.307 | 0.082 | 0.002 | 0.150 |
| 394.9 | A | -0.462 | -0.412 | -0.624 | 0.013 | -0.063 | 0.087 |
| 398.0 | A | 0.262 | 0.249 | 0.123 | -0.050 | -0.082 | 0.106 |
| 401.2 | A | -0.104 | 0.283 | 0.118 | 0.076 | -0.029 | -0.039 |
| 402.6 | A | -0.147 | 0.386 | -0.001 | 0.132 | 0.037 | -0.161 |
| 408.9 | A | 0.028 | -0.159 | 0.150 | -0.088 | 0.017 | -0.061 |
| 414.9 | A | 0.374 | 0.324 | 0.270 | -0.021 | 0.032 | -0.017 |
| 419.4 | A | 0.062 | -0.095 | 0.052 | -0.086 | 0.187 | -0.261 |
| 421.5 | A | 0.219 | -0.087 | 0.135 | 0.025 | -0.019 | 0.062 |
| 425.2 | A | 0.523 | 0.318 | 0.677 | 0.087 | 0.011 | -0.026 |
| 426.6 | A | -0.260 | -0.060 | 0.206 | 0.002 | 0.003 | -0.225 |
| 428.3 | A | 0.227 | 0.282 | 0.200 | 0.132 | -0.090 | 0.142 |
| 434.1 | A | 0.717 | 0.466 | 0.280 | 0.025 | 0.010 | 0.121 |
| 439.5 | A | 0.647 | 0.610 | 0.798 | -0.048 | -0.027 | -0.058 |
| 443.6 | A | -1.041 | -1.033 | -1.057 | 0.095 | 0.049 | -0.163 |
| 448.1 | A | -0.036 | 0.059 | 0.166 | 0.137 | 0.057 | 0.046 |
| 451.8 | A | -0.759 | -0.562 | -0.768 | -0.007 | -0.021 | -0.092 |
| 453.7 | A | -0.549 | -0.321 | -0.520 | -0.022 | 0.122 | -0.286 |
| 460.7 | A | 1.203 | 0.857 | 1.018 | 0.013 | 0.159 | -0.015 |
| 465.6 | A | -0.468 | -0.460 | -0.541 | -0.052 | 0.071 | -0.095 |
| 469.0 | A | 0.274 | 0.470 | 0.408 | 0.081 | -0.101 | 0.155 |
| 477.3 | A | -0.276 | -0.356 | -0.338 | -0.024 | 0.052 | -0.043 |
| 482.8 | A | 0.793 | 0.551 | 0.818 | 0.021 | -0.070 | 0.197 |
| 494.5 | A | 0.631 | 0.405 | 0.704 | -0.008 | 0.078 | -0.020 |
| 502.6 | A | -0.242 | -0.048 | 0.061 | 0.114 | 0.146 | -0.365 |
| 523.6 | A | -0.859 | -0.985 | -1.084 | -0.059 | -0.100 | -0.111 |
| 540.8 | A | -0.674 | -0.750 | -1.037 | -0.059 | -0.366 | 0.117 |
| 545.5 | A | -0.224 | -0.341 | -0.363 | 0.040 | -0.097 | -0.016 |
| 550.7 | A | 0.036 | -0.161 | 0.065 | -0.029 | -0.039 | 0.018 |
| 557.1 | A | -0.178 | 0.024 | 0.494 | 0.047 | 0.141 | -0.079 |
| 568.3 | A | 0.095 | -0.688 | -0.634 | -0.095 | 0.058 | 0.126 |
| 597.1 | A | 0.476 | 0.429 | 0.427 | 0.006 | -0.264 | 0.285 |
| 601.7 | A | 0.030 | -0.092 | 0.007 | -0.035 | 0.103 | -0.031 |
| 615.1 | A | -0.362 | -0.637 | -0.238 | -0.004 | -0.116 | 0.033 |
| 630.6 | A | 0.157 | -0.565 | 0.485 | -0.153 | -0.273 | 0.578 |
| 649.4 | A | -0.246 | -0.232 | -0.210 | -0.059 | 0.020 | -0.018 |
| 662.2 | A | 0.018 | -0.228 | 0.291 | -0.098 | -0.210 | -0.076 |
| 665.0 | A | -0.272 | 0.597 | 0.069 | 0.265 | 0.127 | -0.356 |
| 680.8 | A | -0.373 | -0.388 | -0.065 | -0.038 | 0.406 | -0.613 |
| 697.2 | A | -0.198 | 0.159 | 0.131 | 0.067 | 0.005 | -0.138 |
| 727.5 | A | 0.018 | 0.104 | 0.485 | -0.052 | -0.067 | -0.278 |
| 740.0 | A | 0.234 | -0.169 | -0.126 | -0.083 | -0.002 | 0.060 |
| 743.6 | A | -0.371 | -0.174 | 0.089 | 0.090 | 0.091 | -0.054 |
| 750.3 | A | 0.376 | -0.137 | 0.134 | -0.008 | 0.187 | -0.026 |
| 757.4 | A | -0.071 | -0.416 | 0.296 | 0.008 | -0.105 | 0.119 |
| 777.1 | A | 0.020 | -0.091 | 0.156 | -0.161 | -0.267 | 0.220 |
| 787.8 | A | -0.198 | -0.354 | -0.478 | -0.144 | -0.246 | 0.212 |
| 792.1 | A | -0.018 | 0.255 | 0.417 | 0.224 | 0.336 | -0.256 |
| 797.9 | A | 0.359 | 0.413 | 0.268 | 0.098 | 0.060 | -0.012 |
| 800.5 | A | 0.212 | -0.221 | 0.242 | -0.304 | -0.049 | 0.056 |
| 804.3 | A | 0.510 | 0.041 | 0.618 | -0.444 | -0.190 | 0.255 |
| 810.9 | A | 0.120 | -0.349 | 0.096 | -0.387 | 0.185 | -0.071 |
| 816.2 | A | 0.198 | -0.078 | 0.061 | 0.000 | -0.044 | 0.167 |
| 844.1 | A | -0.062 | -0.127 | 0.284 | 0.019 | -0.194 | -0.095 |
| 868.7 | A | 0.501 | 0.289 | 0.399 | -0.503 | -0.316 | 0.314 |
| 889.8 | A | 0.219 | 0.248 | 0.041 | -0.119 | -0.478 | -0.166 |
| 920.2 | A | 0.017 | -0.114 | -0.292 | -0.094 | -0.204 | 0.250 |
| 941.3 | A | -0.076 | -0.132 | -0.017 | -0.154 | -0.106 | -0.012 |
| 942.9 | A | -0.063 | 0.298 | 0.171 | -0.346 | -0.004 | -0.349 |
| 949.5 | A | -0.235 | -0.202 | -0.422 | -0.042 | 0.228 | 0.089 |
| 956.2 | A | -0.576 | -0.709 | -0.644 | 0.011 | -0.202 | 0.218 |
| 967.7 | A | -0.029 | -0.239 | 0.312 | -0.145 | -0.111 | 0.143 |
| 981.1 | A | -0.020 | -0.220 | 0.053 | 0.050 | 0.236 | 0.078 |
| 993.0 | A | -0.227 | -0.146 | 0.296 | -0.045 | 0.067 | -0.051 |
| 999.9 | A | -0.096 | 0.152 | 0.046 | -0.190 | -0.160 | 0.012 |
| 1006.3 | A | 0.298 | 0.305 | 0.297 | 0.039 | 0.001 | 0.065 |
| 1014.4 | A | 0.141 | 0.242 | 0.258 | -0.327 | -0.112 | 0.006 |
| 1017.7 | A | 0.067 | -0.204 | -0.082 | 0.223 | 0.149 | 0.054 |
| 1033.2 | A | -0.596 | -0.175 | -0.391 | 0.278 | 0.198 | -0.219 |
| 1038.5 | A | 0.418 | 0.317 | 0.458 | -0.162 | -0.273 | 0.313 |
| 1041.8 | A | -0.069 | -0.041 | 0.149 | 0.070 | -0.031 | 0.086 |
| 1043.4 | A | -0.013 | -0.201 | 0.144 | -0.076 | -0.073 | -0.145 |
| 1052.6 | A | -0.116 | -0.154 | 0.034 | 0.073 | -0.027 | -0.066 |
| 1056.2 | A | 0.314 | 0.052 | 0.419 | -0.185 | -0.162 | 0.102 |
| 1058.1 | A | -0.362 | -0.265 | -0.318 | -0.137 | 0.080 | -0.066 |
| 1068.2 | A | 0.055 | -0.092 | -0.004 | -0.226 | 0.053 | 0.202 |
| 1070.2 | A | -0.053 | -0.110 | -0.060 | -0.103 | -0.249 | -0.092 |
| 1079.9 | A | -0.041 | -0.097 | -0.043 | 0.238 | -0.068 | 0.010 |
| 1087.4 | A | 0.458 | 0.404 | 0.276 | -0.198 | 0.107 | -0.104 |
| 1091.1 | A | 0.059 | 0.027 | 0.055 | 0.122 | -0.061 | 0.081 |
| 1108.9 | A | 1.084 | 0.659 | 0.808 | -0.524 | -0.259 | 0.224 |
| 1119.4 | A | -0.245 | -0.125 | -0.078 | 0.161 | 0.049 | -0.011 |
| 1123.0 | A | -0.074 | 0.115 | 0.137 | 0.024 | 0.060 | -0.054 |
| 1130.2 | A | 0.061 | 0.038 | -0.035 | -0.234 | 0.133 | -0.171 |
| 1145.5 | A | 0.091 | 0.123 | 0.008 | -0.167 | 0.118 | -0.208 |
| 1156.1 | A | -0.217 | -0.109 | 0.111 | 0.381 | -0.112 | 0.086 |
| 1171.1 | A | 0.161 | 0.133 | -0.071 | -0.114 | -0.056 | 0.179 |
| 1199.0 | A | 0.029 | 0.055 | -0.021 | -0.018 | -0.021 | 0.062 |

#### The lines of a powder

A powder sees only a tensor's mean a and its anisotropy γ, summed in squares over any partners. The activity, here for each primitive cell, is 45a² + 7γ², and the depolarisation ratio is 3γ²/(45a² + 4γ²), which is 0.75 unless the mode keeps the whole symmetry. For the strongest line, at 74 cm⁻¹ (A), a² = 0.0080 and γ² = 0.9301 Å⁴/amu, so 45a² + 7γ² = 6.87. A line's area is the activity times (ν₀ − ν)⁴ (n + 1)/ν, where ν₀ is the laser's 18,797 cm⁻¹ and n is the mode's occupation, here 2.348 at 300 K. These modes include polar ones. Light that is sent straight back makes a wave along its own path, whose field mixes those modes and moves some of their scattering to other frequencies. So the waves were found for 300 directions, and each one's scattering was shared among the modes that it is made of, with a weight of 1/(1 + (Δ/15 cm⁻¹)⁴) for its distance Δ from each. That usually lowers a polar line's activity, and mixing can raise it. The depolarisation ratios are those of the plain tensors. For this line the activity that is seen becomes 6.03. As the share of the light that is sent straight back, this line's is 24.7 × 10⁻⁹ per cm and steradian.

| cm⁻¹ | Symmetry | a² | γ² | Activity (Å⁴/amu) | Activity seen | Depolarisation | Area (strongest = 100) | Kinetic energy and motion |
| --- | --- | --- | --- | --- | --- | --- | --- | --- |
| 31.7 | A | 0 | 0.0008 | 0.0076 | 0.0075 | 0.46 | 0.6 | O 36%, Sn 30%, Ge 20% |
| 38.1 | A | 0 | 0.0063 | 0.0442 | 0.0442 | 0.75 | 2.6 | O 37%, Si 23%, Sn 22% |
| 42.9 | A | 0.0003 | 0.0258 | 0.194 | 0.189 | 0.67 | 8.7 | Sn 55%, O 26% |
| 43.4 | A | 0 | 0.0092 | 0.0654 | 0.0711 | 0.73 | 3.2 | O 45%, Ge 25%, Si 21% |
| 47.3 | A | 0.0012 | 0.327 | 2.34 | 2.34 | 0.72 | 89.8 | O 45%, Si 21%, Sn 19% |
| 52.1 | A | 0.0007 | 0.0375 | 0.296 | 0.296 | 0.61 | 9.5 | O 53%, Si 27% |
| 56.5 | A | 0.0009 | 0.0289 | 0.242 | 0.242 | 0.56 | 6.7 | O 45%, Ge 27% |
| 61.5 | A | 0 | 0.0145 | 0.102 | 0.102 | 0.75 | 2.4 | O 61%, Si 25% |
| 66.3 | A | 0 | 0.0136 | 0.0960 | 0.102 | 0.74 | 2.1 | O 57%, Si 18%, Sn 16% |
| 68.4 | A | 0.0001 | 0.0934 | 0.656 | 0.677 | 0.75 | 13.0 | O 51%, Si 18%, Sn 18% |
| 72.5 | A | 0 | 0.0453 | 0.318 | 1.10 | 0.74 | 18.9 | Sn 47%, O 36% |
| 74.0 | A | 0.0080 | 0.930 | 6.87 | 6.03 | 0.68 | 100.0 | Sn 38%, O 37%, Si 20% |
| 75.6 | A | 0.0002 | 0.0078 | 0.0623 | 0.0998 | 0.60 | 1.6 | O 38%, Sn 31%, Ge 16% |
| 83.8 | A | 0.0006 | 0.0200 | 0.168 | 0.166 | 0.56 | 2.2 | Sn 48%, O 43% |
| 88.5 | A | 0.0055 | 0.158 | 1.35 | 1.35 | 0.54 | 16.1 | Sn 57%, O 30% |
| 90.6 | A | 0.0121 | 0.203 | 1.97 | 1.98 | 0.45 | 22.6 | O 41%, Sn 35%, Ge 15% |
| 94.9 | A | 0.0178 | 0.426 | 3.78 | 3.77 | 0.51 | 39.6 | O 42%, Sn 42% |
| 103.2 | A | 0.0003 | 0.0100 | 0.0856 | 0.0983 | 0.54 | 0.9 | O 73% |
| 106.6 | A | 0.0009 | 0.0142 | 0.141 | 0.146 | 0.43 | 1.2 | O 64%, Sn 17% |
| 109.8 | A | 0 | 0.0086 | 0.0600 | 0.0711 | 0.75 | 0.6 | O 47%, Sn 34% |
| 114.7 | A | 0.0338 | 0.0799 | 2.08 | 2.23 | 0.13 | 16.7 | O 49%, Sn 24%, Ge 16% |
| 121.5 | A | 0 | 0.0455 | 0.319 | 0.429 | 0.75 | 2.9 | O 38%, Sn 35% |
| 122.3 | A | 0.0128 | 0.146 | 1.60 | 1.46 | 0.38 | 9.8 | O 52%, Sn 28% |
| 126.7 | A | 0.0143 | 0.0485 | 0.982 | 1.01 | 0.17 | 6.3 | O 51%, Sn 26% |
| 134.0 | A | 0.215 | 0.356 | 12.2 | 12.0 | 0.10 | 68.0 | O 49%, Sn 31% |
| 138.3 | A | 0.0768 | 0.0450 | 3.77 | 3.69 | 0.04 | 19.9 | O 64%, Sn 19% |
| 140.7 | A | 0.0007 | 0.0467 | 0.358 | 0.483 | 0.64 | 2.5 | O 53%, Sn 33% |
| 144.4 | A | 0.0001 | 0.0314 | 0.225 | 0.250 | 0.72 | 1.2 | O 55%, Sn 27% |
| 149.2 | A | 0.0068 | 0.0327 | 0.534 | 0.678 | 0.23 | 3.2 | O 54%, Sn 17% |
| 150.8 | A | 0.0107 | 0.0414 | 0.771 | 0.688 | 0.19 | 3.2 | O 70% |
| 153.1 | A | 0.0154 | 0.0592 | 1.11 | 1.02 | 0.19 | 4.6 | O 68%, Ge 15% |
| 164.0 | A | 0.109 | 0.580 | 8.97 | 9.25 | 0.24 | 37.2 | Sn 43%, O 43% |
| 165.2 | A | 0.0179 | 0.477 | 4.14 | 3.77 | 0.53 | 15.0 | O 70% |
| 166.4 | A | 0.0229 | 0.158 | 2.14 | 2.35 | 0.29 | 9.2 | O 60%, Sn 18% |
| 170.0 | A | 0.0337 | 0.0539 | 1.90 | 1.74 | 0.09 | 6.6 | O 54%, Sn 23% |
| 173.3 | A | 0.0209 | 0.158 | 2.05 | 2.01 | 0.30 | 7.4 | O 55%, Sn 31% |
| 174.3 | A | 0.0004 | 0.0443 | 0.327 | 0.350 | 0.68 | 1.3 | O 73% |
| 181.3 | A | 0.0020 | 0.136 | 1.04 | 1.05 | 0.64 | 3.6 | O 65%, Si 16% |
| 189.9 | A | 0.0001 | 0.0142 | 0.105 | 0.106 | 0.68 | 0.3 | O 62% |
| 196.2 | A | 0.0111 | 0.0241 | 0.668 | 0.670 | 0.12 | 2.0 | O 68% |
| 214.5 | A | 0.0591 | 0.0994 | 3.35 | 3.58 | 0.10 | 9.2 | O 68% |
| 216.3 | A | 0.0267 | 0.334 | 3.54 | 3.13 | 0.40 | 8.0 | O 65%, Ge 18% |
| 218.0 | A | 0.0401 | 0.0769 | 2.34 | 2.48 | 0.11 | 6.2 | O 46%, Ge 41% |
| 228.8 | A | 0.0824 | 0.413 | 6.60 | 6.71 | 0.23 | 15.6 | O 63%, Ge 22% |
| 232.3 | A | 0.0013 | 0.0705 | 0.551 | 0.481 | 0.62 | 1.1 | O 58%, Ge 25% |
| 236.9 | A | 0.0045 | 0.0237 | 0.369 | 0.411 | 0.24 | 0.9 | O 81% |
| 240.1 | A | 0.0587 | 0.170 | 3.83 | 3.84 | 0.15 | 8.3 | O 72%, Si 16% |
| 242.5 | A | 0.0005 | 0.0194 | 0.158 | 0.158 | 0.58 | 0.3 | O 78% |
| 251.5 | A | 0.0096 | 0.0573 | 0.834 | 1.05 | 0.26 | 2.1 | O 79% |
| 254.5 | A | 0.0483 | 0.0462 | 2.49 | 2.79 | 0.06 | 5.5 | O 68%, Si 16% |
| 258.3 | A | 0.0137 | 0.140 | 1.60 | 1.63 | 0.36 | 3.1 | O 67%, Ge 20% |
| 263.9 | A | 0.0207 | 0.0908 | 1.57 | 1.55 | 0.21 | 2.9 | O 63%, Ge 24% |
| 267.3 | A | 0.0977 | 0.197 | 5.77 | 4.69 | 0.11 | 8.5 | O 72% |
| 271.6 | A | 0.0083 | 0.0470 | 0.703 | 1.13 | 0.25 | 2.0 | O 65%, Ge 17% |
| 278.6 | A | 0.0140 | 0.178 | 1.88 | 1.78 | 0.40 | 3.0 | O 77%, Si 16% |
| 283.9 | A | 0.0176 | 0.217 | 2.31 | 2.60 | 0.39 | 4.3 | O 75%, Si 17% |
| 289.0 | A | 0.186 | 0.208 | 9.82 | 8.92 | 0.07 | 14.4 | O 73% |
| 292.0 | A | 0.0772 | 0.128 | 4.37 | 5.96 | 0.10 | 9.5 | O 75%, Si 15% |
| 293.4 | A | 0.655 | 0.305 | 31.6 | 31.0 | 0.03 | 48.8 | O 77% |
| 304.3 | A | 0.0165 | 0.0923 | 1.39 | 1.25 | 0.25 | 1.9 | O 74%, Ge 17% |
| 305.9 | A | 0.0536 | 0.185 | 3.71 | 3.93 | 0.18 | 5.8 | O 77% |
| 311.2 | A | 0.0275 | 0.0217 | 1.39 | 1.09 | 0.05 | 1.6 | O 84% |
| 316.4 | A | 0.0694 | 0.214 | 4.62 | 4.41 | 0.16 | 6.2 | O 77% |
| 322.3 | A | 0.0527 | 0.0718 | 2.87 | 2.67 | 0.08 | 3.7 | O 80%, Si 16% |
| 328.5 | A | 0.0847 | 0.0886 | 4.43 | 4.32 | 0.06 | 5.7 | O 74% |
| 333.1 | A | 0.0003 | 0.0839 | 0.602 | 0.859 | 0.72 | 1.1 | O 76%, Si 17% |
| 337.1 | A | 0.0809 | 0.353 | 6.11 | 6.31 | 0.21 | 8.1 | O 89% |
| 339.1 | A | 0.0015 | 0.0421 | 0.362 | 1.27 | 0.54 | 1.6 | O 85% |
| 343.4 | A | 0.348 | 0.0299 | 15.8 | 14.3 | 0.01 | 17.8 | O 83% |
| 350.1 | A | 0.0051 | 0.114 | 1.03 | 1.20 | 0.50 | 1.5 | O 84% |
| 354.4 | A | 0.0397 | 0.0453 | 2.11 | 2.32 | 0.07 | 2.8 | O 82% |
| 361.8 | A | 0.0756 | 0.147 | 4.44 | 4.33 | 0.11 | 5.0 | O 86% |
| 365.1 | A | 0.0175 | 0.0702 | 1.28 | 1.74 | 0.20 | 2.0 | O 87% |
| 371.8 | A | 0.0126 | 0.139 | 1.54 | 1.33 | 0.37 | 1.5 | O 89% |
| 377.7 | A | 0.0008 | 0.0922 | 0.680 | 0.630 | 0.68 | 0.7 | O 78%, Si 17% |
| 382.4 | A | 0.903 | 0.0895 | 41.3 | 41.9 | 0.01 | 44.7 | O 84% |
| 385.9 | A | 0.264 | 0.0777 | 12.4 | 10.2 | 0.02 | 10.7 | O 74%, Si 15% |
| 391.8 | A | 0.129 | 0.0943 | 6.48 | 9.65 | 0.05 | 9.9 | O 82% |
| 394.9 | A | 0.249 | 0.0718 | 11.7 | 8.90 | 0.02 | 9.1 | O 79% |
| 398.0 | A | 0.0445 | 0.0787 | 2.55 | 2.33 | 0.10 | 2.4 | O 75%, Si 23% |
| 401.2 | A | 0.0098 | 0.137 | 1.40 | 1.83 | 0.42 | 1.8 | O 69%, Si 16% |
| 402.6 | A | 0.0062 | 0.361 | 2.81 | 2.41 | 0.63 | 2.4 | O 79%, Si 18% |
| 408.9 | A | 0 | 0.108 | 0.760 | 0.970 | 0.75 | 0.9 | O 74%, Si 21% |
| 414.9 | A | 0.104 | 0.0133 | 4.79 | 4.55 | 0.01 | 4.3 | O 72%, Si 23% |
| 419.4 | A | 0 | 0.355 | 2.49 | 2.78 | 0.75 | 2.6 | O 71%, Si 23% |
| 421.5 | A | 0.0080 | 0.0894 | 0.984 | 0.775 | 0.37 | 0.7 | O 73%, Si 23% |
| 425.2 | A | 0.256 | 0.122 | 12.4 | 11.2 | 0.03 | 10.3 | O 75%, Si 22% |
| 426.6 | A | 0.0015 | 0.316 | 2.28 | 3.71 | 0.71 | 3.4 | O 85% |
| 428.3 | A | 0.0558 | 0.143 | 3.51 | 7.29 | 0.14 | 6.6 | O 76%, Si 19% |
| 434.1 | A | 0.238 | 0.191 | 12.0 | 10.8 | 0.05 | 9.7 | O 79%, Si 16% |
| 439.5 | A | 0.469 | 0.0487 | 21.5 | 29.1 | 0.01 | 25.5 | O 82% |
| 443.6 | A | 1.09 | 0.114 | 49.8 | 43.1 | 0.01 | 37.3 | O 77%, Si 19% |
| 448.1 | A | 0.0040 | 0.103 | 0.899 | 4.97 | 0.52 | 4.2 | O 72%, Si 23% |
| 451.8 | A | 0.485 | 0.0680 | 22.3 | 18.6 | 0.01 | 15.7 | O 73%, Si 21% |
| 453.7 | A | 0.215 | 0.337 | 12.0 | 14.0 | 0.09 | 11.7 | O 67%, Si 30% |
| 460.7 | A | 1.05 | 0.167 | 48.5 | 34.6 | 0.01 | 28.4 | O 74%, Si 20% |
| 465.6 | A | 0.240 | 0.0567 | 11.2 | 13.3 | 0.02 | 10.7 | O 77%, Si 16% |
| 469.0 | A | 0.147 | 0.152 | 7.70 | 7.24 | 0.06 | 5.8 | O 70%, Si 28% |
| 477.3 | A | 0.104 | 0.0207 | 4.84 | 8.68 | 0.01 | 6.8 | O 66%, Si 33% |
| 482.8 | A | 0.520 | 0.198 | 24.8 | 20.0 | 0.02 | 15.4 | O 69%, Si 27% |
| 494.5 | A | 0.336 | 0.0921 | 15.8 | 13.8 | 0.02 | 10.3 | O 67%, Si 27% |
| 502.6 | A | 0.0058 | 0.574 | 4.28 | 4.86 | 0.67 | 3.5 | O 72%, Si 19% |
| 523.6 | A | 0.953 | 0.116 | 43.7 | 46.5 | 0.01 | 32.1 | O 69%, Si 26% |
| 540.8 | A | 0.673 | 0.564 | 34.2 | 25.2 | 0.05 | 16.6 | O 65%, Si 31% |
| 545.5 | A | 0.0958 | 0.0507 | 4.67 | 5.43 | 0.03 | 3.5 | O 65%, Si 30% |
| 550.7 | A | 0.0004 | 0.0534 | 0.392 | 2.14 | 0.69 | 1.4 | O 62%, Si 31% |
| 557.1 | A | 0.0129 | 0.441 | 3.67 | 4.13 | 0.56 | 2.6 | O 62%, Si 34% |
| 568.3 | A | 0.167 | 0.659 | 12.1 | 11.0 | 0.19 | 6.8 | O 62%, Si 26% |
| 597.1 | A | 0.197 | 0.456 | 12.1 | 10.0 | 0.13 | 5.8 | O 65%, Ge 31% |
| 601.7 | A | 0.0003 | 0.0508 | 0.371 | 1.75 | 0.70 | 1.0 | O 57%, Si 31% |
| 615.1 | A | 0.170 | 0.169 | 8.84 | 8.91 | 0.06 | 5.0 | O 54%, Si 42% |
| 630.6 | A | 0.0007 | 2.16 | 15.2 | 15.3 | 0.75 | 8.3 | O 48%, Si 33%, Ge 19% |
| 649.4 | A | 0.0527 | 0.0135 | 2.46 | 2.50 | 0.02 | 1.3 | O 51%, Si 43% |
| 662.2 | A | 0.0007 | 0.380 | 2.69 | 2.85 | 0.73 | 1.4 | O 47%, Si 38% |
| 665.0 | A | 0.0173 | 1.21 | 9.28 | 9.96 | 0.65 | 5.0 | O 57%, Si 27%, Ge 16% |
| 680.8 | A | 0.0757 | 1.73 | 15.5 | 14.0 | 0.50 | 6.9 | O 51%, Si 32%, Ge 17% |
| 697.2 | A | 0.0009 | 0.190 | 1.37 | 1.51 | 0.71 | 0.7 | Si 52%, O 44% |
| 727.5 | A | 0.0409 | 0.439 | 4.92 | 4.88 | 0.37 | 2.2 | O 50%, Si 45% |
| 740.0 | A | 0.0004 | 0.178 | 1.26 | 1.77 | 0.73 | 0.8 | Si 53%, O 40% |
| 743.6 | A | 0.0231 | 0.217 | 2.56 | 2.49 | 0.34 | 1.1 | Si 56%, O 39% |
| 750.3 | A | 0.0155 | 0.304 | 2.83 | 2.70 | 0.48 | 1.2 | Si 61%, O 37% |
| 757.4 | A | 0.0040 | 0.456 | 3.38 | 3.26 | 0.68 | 1.4 | Si 72%, O 27% |
| 777.1 | A | 0.0008 | 0.484 | 3.42 | 3.85 | 0.74 | 1.6 | Si 77%, O 23%; stretches Si–O |
| 787.8 | A | 0.118 | 0.437 | 8.37 | 6.33 | 0.19 | 2.6 | Si 53%, O 42% |
| 792.1 | A | 0.0474 | 0.831 | 7.95 | 7.45 | 0.46 | 3.0 | Si 57%, O 39% |
| 797.9 | A | 0.120 | 0.0558 | 5.79 | 5.69 | 0.03 | 2.3 | Si 66%, O 33%; stretches Si–O |
| 800.5 | A | 0.0060 | 0.495 | 3.73 | 7.41 | 0.66 | 3.0 | Si 74%, O 26%; stretches Si–O |
| 804.3 | A | 0.152 | 1.18 | 15.1 | 11.9 | 0.31 | 4.7 | Si 61%, O 36%; stretches Si–O |
| 810.9 | A | 0.0020 | 0.777 | 5.53 | 5.89 | 0.73 | 2.3 | Si 74%, O 26%; stretches Si–O |
| 816.2 | A | 0.0037 | 0.147 | 1.19 | 1.41 | 0.59 | 0.6 | Si 77%, O 23%; stretches Si–O |
| 844.1 | A | 0.0010 | 0.288 | 2.06 | 2.51 | 0.72 | 0.9 | O 89% |
| 868.7 | A | 0.157 | 1.39 | 16.8 | 16.4 | 0.33 | 5.9 | O 83% |
| 889.8 | A | 0.0287 | 0.848 | 7.23 | 6.82 | 0.54 | 2.4 | O 92% |
| 920.2 | A | 0.0169 | 0.411 | 3.64 | 3.18 | 0.51 | 1.1 | O 65%, Si 34%; stretches Si–O |
| 941.3 | A | 0.0057 | 0.115 | 1.06 | 1.96 | 0.48 | 0.6 | O 67%, Si 33%; stretches Si–O |
| 942.9 | A | 0.0183 | 0.824 | 6.59 | 6.12 | 0.60 | 2.0 | O 69%, Si 30%; stretches Si–O |
| 949.5 | A | 0.0820 | 0.227 | 5.28 | 7.47 | 0.15 | 2.4 | O 74%, Si 25%; stretches Si–O |
| 956.2 | A | 0.413 | 0.278 | 20.5 | 17.4 | 0.04 | 5.6 | O 71%, Si 28%; stretches Si–O |
| 967.7 | A | 0.0002 | 0.393 | 2.76 | 2.72 | 0.75 | 0.9 | O 82%; stretches Si–O |
| 981.1 | A | 0.0039 | 0.252 | 1.94 | 1.95 | 0.64 | 0.6 | O 78%, Si 20%; stretches Si–O |
| 993.0 | A | 0.0007 | 0.265 | 1.89 | 1.58 | 0.73 | 0.5 | O 76%, Si 23%; stretches Si–O |
| 999.9 | A | 0.0012 | 0.233 | 1.68 | 2.39 | 0.71 | 0.7 | O 79%, Si 21%; stretches Si–O |
| 1006.3 | A | 0.0900 | 0.0173 | 4.17 | 3.99 | 0.01 | 1.2 | O 86%; stretches Si–O |
| 1014.4 | A | 0.0456 | 0.370 | 4.64 | 2.34 | 0.31 | 0.7 | O 76%, Si 24%; stretches Si–O |
| 1017.7 | A | 0.0053 | 0.279 | 2.19 | 2.19 | 0.62 | 0.6 | O 75%, Si 25%; stretches Si–O |
| 1033.2 | A | 0.150 | 0.625 | 11.1 | 8.07 | 0.20 | 2.3 | O 73%, Si 26%; stretches Si–O |
| 1038.5 | A | 0.158 | 0.611 | 11.4 | 11.4 | 0.19 | 3.3 | O 80%, Si 19%; stretches Si–O |
| 1041.8 | A | 0.0002 | 0.0818 | 0.580 | 1.52 | 0.73 | 0.4 | O 79%, Si 21%; stretches Si–O |
| 1043.4 | A | 0.0005 | 0.186 | 1.33 | 1.35 | 0.73 | 0.4 | O 77%, Si 23%; stretches Si–O |
| 1052.6 | A | 0.0062 | 0.0605 | 0.701 | 1.19 | 0.35 | 0.3 | O 76%, Si 24%; stretches Si–O |
| 1056.2 | A | 0.0684 | 0.320 | 5.32 | 4.07 | 0.22 | 1.1 | O 74%, Si 25%; stretches Si–O |
| 1058.1 | A | 0.0992 | 0.0950 | 5.13 | 5.50 | 0.06 | 1.5 | O 76%, Si 23%; stretches Si–O |
| 1068.2 | A | 0.0002 | 0.300 | 2.11 | 1.53 | 0.75 | 0.4 | O 75%, Si 24%; stretches Si–O |
| 1070.2 | A | 0.0055 | 0.247 | 1.98 | 2.04 | 0.60 | 0.6 | O 77%, Si 22%; stretches Si–O |
| 1079.9 | A | 0.0036 | 0.187 | 1.47 | 1.74 | 0.62 | 0.5 | O 75%, Si 24%; stretches Si–O |
| 1087.4 | A | 0.144 | 0.211 | 7.95 | 6.79 | 0.09 | 1.8 | O 79%, Si 20%; stretches Si–O |
| 1091.1 | A | 0.0022 | 0.0766 | 0.637 | 1.91 | 0.56 | 0.5 | O 78%, Si 21%; stretches Si–O |
| 1108.9 | A | 0.723 | 1.32 | 41.8 | 31.1 | 0.10 | 8.2 | O 71%, Si 29%; stretches Si–O |
| 1119.4 | A | 0.0223 | 0.108 | 1.76 | 3.39 | 0.23 | 0.9 | O 84%, Si 16%; stretches Si–O |
| 1123.0 | A | 0.0035 | 0.0620 | 0.592 | 1.16 | 0.46 | 0.3 | O 75%, Si 25%; stretches Si–O |
| 1130.2 | A | 0.0005 | 0.313 | 2.21 | 2.21 | 0.74 | 0.6 | O 78%, Si 21%; stretches Si–O |
| 1145.5 | A | 0.0055 | 0.265 | 2.10 | 1.87 | 0.61 | 0.5 | O 78%, Si 22%; stretches Si–O |
| 1156.1 | A | 0.0051 | 0.580 | 4.29 | 4.10 | 0.68 | 1.0 | O 80%, Si 20%; stretches Si–O |
| 1171.1 | A | 0.0055 | 0.192 | 1.59 | 1.38 | 0.57 | 0.3 | O 79%, Si 21%; stretches Si–O |
| 1199.0 | A | 0.0004 | 0.0182 | 0.147 | 0.139 | 0.59 | 0.0 | O 73%, Si 26%; stretches Si–O |

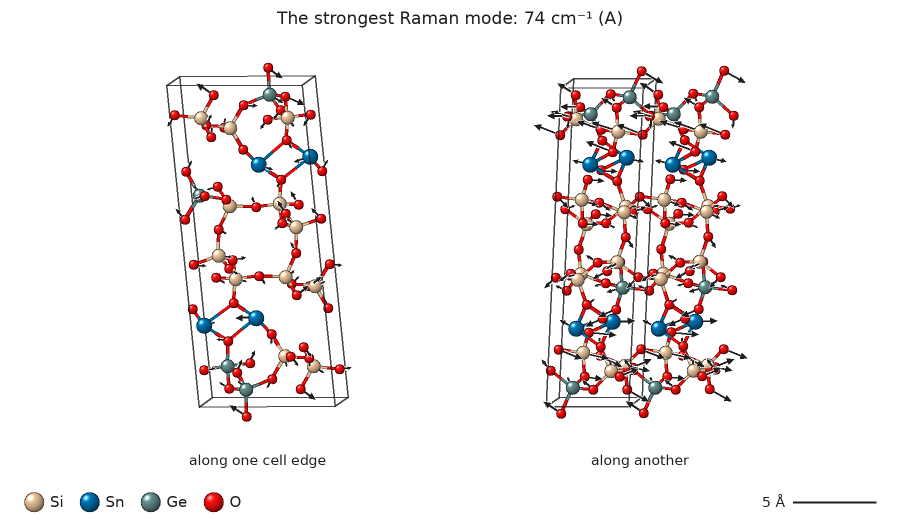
The strongest Raman mode of ordering F1-28 (P1), at 74 cm⁻¹ (A). Its kinetic energy and motion: Sn 38%, O 37%, Si 20%. The arrows give the atoms' displacements, much enlarged and seen along two edges of the cell. Those under 15% of the largest are left out.

With each line a Lorentzian of 6 cm⁻¹, an assumed width, the spectrum's peaks are as follows, in % of the tallest.

| cm⁻¹ | Height |
| --- | --- |
| 47 | 80.1 |
| 74 | 100.0 |
| 91 | 42.2 |
| 94 | 44.4 |
| 115 | 19.3 |
| 122 | 19.2 |
| 134 | 63.5 |
| 151 | 13.2 |
| 164 | 49.6 |
| 196 | 3.6 |
| 216 | 17.4 |
| 229 | 15.2 |
| 240 | 9.5 |
| 255 | 8.2 |
| 267 | 10.7 |
| 293 | 51.0 |
| 305 | 10.4 |
| 316 | 8.4 |
| 322 | 6.9 |
| 329 | 8.2 |
| 338 | 12.4 |
| 343 | 17.7 |
| 354 | 5.8 |
| 362 | 7.3 |
| 382 | 42.0 |
| 392 | 18.1 |
| 416 | 7.8 |
| 426 | 18.5 |
| 443 | 43.2 |
| 452 | 29.5 |
| 461 | 30.9 |
| 478 | 11.6 |
| 483 | 16.0 |
| 494 | 10.7 |
| 502 | 5.5 |
| 524 | 26.8 |
| 541 | 15.5 |
| 557 | 3.8 |
| 568 | 6.2 |
| 597 | 5.4 |
| 615 | 4.6 |
| 630 | 7.0 |
| 650 | 1.6 |
| 665 | 5.1 |
| 681 | 5.8 |
| 697 | 0.9 |
| 728 | 2.0 |
| 743 | 1.5 |
| 750 | 1.5 |
| 757 | 1.5 |
| 777 | 1.8 |
| 792 | 4.1 |
| 801 | 5.5 |
| 804 | 5.7 |
| 810 | 3.1 |
| 844 | 1.0 |
| 869 | 4.9 |
| 890 | 2.1 |
| 920 | 1.0 |
| 943 | 2.6 |
| 950 | 3.1 |
| 956 | 5.0 |
| 967 | 1.2 |
| 981 | 0.7 |
| 993 | 0.7 |
| 1000 | 1.0 |
| 1006 | 1.3 |
| 1015 | 1.1 |
| 1034 | 2.8 |
| 1038 | 3.5 |
| 1057 | 2.3 |
| 1069 | 1.1 |
| 1081 | 0.9 |
| 1088 | 1.9 |
| 1109 | 6.7 |
| 1119 | 1.4 |
| 1130 | 0.7 |
| 1146 | 0.6 |
| 1156 | 0.9 |
| 1171 | 0.4 |

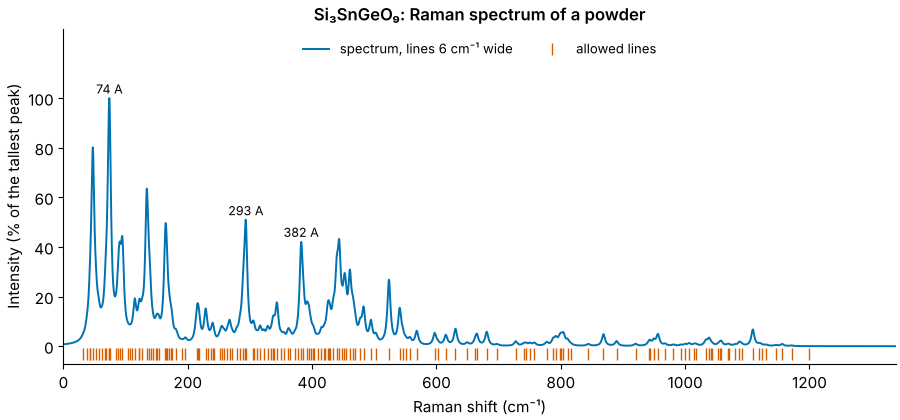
The Stokes Raman spectrum of a powder of ordering F1-28 (P1), for a laser at 532 nm and 300 K, with resonance left out, with an assumed width of 6 cm⁻¹. The ticks mark every real line that symmetry allows.

#### Error bars

The program's estimate of 0.0102 Å² is 0% of the largest slope, 9.61 Å². An area goes as a slope's square, so the strongest lines' areas are within about 1%, and weak lines' less well.

The error bars are numerical, and rounded up. They leave out the functional's own error, which is usually the larger, and all effects of temperature.

### Ordering F1-1 (P-1)

#### The Raman tensors

A vibration scatters light if it changes the polarisability. The modes are from r²SCAN+rVV10. Third-order perturbation theory in r²SCAN, in our DFT code, gives how a shift of each atom changes the cell's polarisability. It also gives an estimate of its own error.

It returned these slopes of the polarisability in Å², for a shift of each atom along each axis, and 0.0891 Å² as its estimate of any one's error. They were then made to sum to zero over the atoms, and averaged over the symmetry.

| Atom | Shift | xx | yy | zz | yz | xz | xy |
| --- | --- | --- | --- | --- | --- | --- | --- |
| O1 | x | 0.0753 | 0.1055 | 0.1142 | -0.1004 | 0.6211 | 0.1066 |
| O1 | y | 0.9643 | 0.7433 | 0.7551 | 0.1388 | -0.0865 | 0.0492 |
| O1 | z | 0.6508 | 0.1750 | 1.4562 | -0.1110 | 0.3719 | -0.3744 |
| O2 | x | 0.0647 | 0.0766 | -0.0782 | -0.0852 | 0.6597 | 0.2671 |
| O2 | y | 1.0048 | 1.0505 | 0.7721 | 0.0867 | -0.0539 | 0.2137 |
| O2 | z | 1.3547 | 0.9668 | 2.5161 | 0.1446 | -0.3885 | 0.4387 |
| O3 | x | 1.1257 | 0.9087 | 0.6206 | 0.1311 | 0.0823 | -0.1744 |
| O3 | y | -0.7746 | -1.5930 | -0.6701 | 0.1823 | 0.1396 | 0.1177 |
| O3 | z | 0.5147 | 0.8082 | 1.9025 | 0.1742 | 0.2316 | -0.2093 |
| O4 | x | 1.4871 | 0.5697 | 1.0747 | 0.2577 | 0.3365 | 0.3756 |
| O4 | y | 0.8299 | 3.0217 | 1.6431 | 0.8373 | 0.4129 | -0.3257 |
| O4 | z | 0.4865 | 0.1139 | 0.7475 | 0.6248 | 0.3180 | 0.1087 |
| O5 | x | -0.8881 | -0.4310 | -1.4117 | 0.1788 | 0.1806 | -0.2349 |
| O5 | y | -0.8077 | -1.3061 | -1.8713 | -0.0652 | 0.0498 | -0.2543 |
| O5 | z | 0.1871 | 0.0944 | 0.4150 | -0.5876 | -0.4173 | 0.1167 |
| O6 | x | 0.8881 | 0.4310 | 1.4117 | -0.1788 | -0.1806 | 0.2349 |
| O6 | y | 0.8077 | 1.3061 | 1.8713 | 0.0652 | -0.0498 | 0.2543 |
| O6 | z | -0.1871 | -0.0944 | -0.4150 | 0.5876 | 0.4173 | -0.1167 |
| O7 | x | -0.0753 | -0.1055 | -0.1142 | 0.1004 | -0.6211 | -0.1066 |
| O7 | y | -0.9643 | -0.7433 | -0.7551 | -0.1388 | 0.0865 | -0.0492 |
| O7 | z | -0.6508 | -0.1750 | -1.4562 | 0.1110 | -0.3719 | 0.3744 |
| O8 | x | -0.0647 | -0.0766 | 0.0782 | 0.0852 | -0.6597 | -0.2671 |
| O8 | y | -1.0048 | -1.0505 | -0.7721 | -0.0867 | 0.0539 | -0.2137 |
| O8 | z | -1.3547 | -0.9668 | -2.5161 | -0.1446 | 0.3885 | -0.4387 |
| O9 | x | -1.1257 | -0.9087 | -0.6206 | -0.1311 | -0.0823 | 0.1744 |
| O9 | y | 0.7746 | 1.5930 | 0.6701 | -0.1823 | -0.1396 | -0.1177 |
| O9 | z | -0.5147 | -0.8082 | -1.9025 | -0.1742 | -0.2316 | 0.2093 |
| O10 | x | -1.4871 | -0.5697 | -1.0747 | -0.2577 | -0.3365 | -0.3756 |
| O10 | y | -0.8299 | -3.0217 | -1.6431 | -0.8373 | -0.4129 | 0.3257 |
| O10 | z | -0.4865 | -0.1139 | -0.7475 | -0.6248 | -0.3180 | -0.1087 |
| O11 | x | -0.9663 | -0.9001 | -0.1515 | -0.1181 | -0.4905 | 0.1206 |
| O11 | y | 0.2270 | 0.6564 | 0.1448 | -0.7034 | -0.1728 | -0.2755 |
| O11 | z | -1.9137 | -1.5034 | -2.0787 | 0.6351 | 0.1520 | -0.3799 |
| O12 | x | 0.9663 | 0.9001 | 0.1515 | 0.1181 | 0.4905 | -0.1206 |
| O12 | y | -0.2270 | -0.6564 | -0.1448 | 0.7034 | 0.1728 | 0.2755 |
| O12 | z | 1.9137 | 1.5034 | 2.0787 | -0.6351 | -0.1520 | 0.3799 |
| O13 | x | -1.1864 | -1.4611 | -1.1069 | -0.1597 | -0.1595 | 0.0520 |
| O13 | y | -0.2725 | -0.0219 | -0.1390 | -0.3759 | 0.0711 | -0.7923 |
| O13 | z | -0.6943 | -0.8587 | -1.1061 | -0.2539 | -0.1800 | -0.1277 |
| O14 | x | 1.1864 | 1.4611 | 1.1069 | 0.1597 | 0.1595 | -0.0520 |
| O14 | y | 0.2725 | 0.0219 | 0.1390 | 0.3759 | -0.0711 | 0.7923 |
| O14 | z | 0.6943 | 0.8587 | 1.1061 | 0.2539 | 0.1800 | 0.1277 |
| O15 | x | -0.5705 | -0.8392 | -0.5530 | -0.2169 | 0.3610 | -0.9388 |
| O15 | y | -0.6654 | -0.0456 | 0.0243 | 0.1141 | -0.3443 | 0.0519 |
| O15 | z | -0.7930 | -1.0813 | -1.7267 | 0.0381 | -0.0355 | 0.2240 |
| O16 | x | 0.5705 | 0.8392 | 0.5530 | 0.2169 | -0.3610 | 0.9388 |
| O16 | y | 0.6654 | 0.0456 | -0.0243 | -0.1141 | 0.3443 | -0.0519 |
| O16 | z | 0.7930 | 1.0813 | 1.7267 | -0.0381 | 0.0355 | -0.2240 |
| O17 | x | 2.2809 | 1.0639 | 0.5119 | 0.0178 | -0.2325 | 0.3442 |
| O17 | y | -0.7882 | -0.5909 | -0.3765 | 0.9343 | 0.2083 | 0.2062 |
| O17 | z | 2.4837 | 1.3936 | 2.0549 | -1.1838 | -0.5941 | 0.7023 |
| O18 | x | -2.2809 | -1.0639 | -0.5119 | -0.0178 | 0.2325 | -0.3442 |
| O18 | y | 0.7882 | 0.5909 | 0.3765 | -0.9343 | -0.2083 | -0.2062 |
| O18 | z | -2.4837 | -1.3936 | -2.0549 | 1.1838 | 0.5941 | -0.7023 |
| O19 | x | 0.0115 | -0.0184 | 0.5700 | 0.0646 | 1.1967 | 0.5409 |
| O19 | y | 2.5042 | 2.0868 | 1.1402 | 0.1746 | 0.2028 | -0.3459 |
| O19 | z | 3.3200 | 1.1650 | 4.0739 | -0.3532 | 1.1571 | -0.8469 |
| O20 | x | 0.0967 | -0.1735 | -0.1303 | -0.1580 | 1.4419 | 0.5296 |
| O20 | y | 2.3433 | 2.1859 | 1.1880 | 0.2615 | -0.0454 | 0.4243 |
| O20 | z | 3.2818 | 2.1682 | 4.0611 | 0.1844 | -0.8079 | 0.7181 |
| O21 | x | 2.3422 | 2.3938 | 1.3796 | 0.2204 | 0.1482 | -1.0660 |
| O21 | y | -2.0412 | -3.6390 | -1.3450 | -0.0540 | 0.1036 | 0.9291 |
| O21 | z | 0.4357 | 0.5154 | 0.9076 | -0.1517 | 0.7487 | -0.2585 |
| O22 | x | 1.4529 | 0.8060 | 1.2020 | 0.4662 | 0.4071 | 0.3335 |
| O22 | y | 1.1336 | 3.0569 | 1.5355 | 0.7719 | 0.5613 | -0.2603 |
| O22 | z | 0.7257 | 0.3203 | 1.2806 | 0.6982 | 0.3934 | 0.1656 |
| O23 | x | -1.8845 | -1.2436 | -2.6757 | 0.1897 | 1.0326 | -0.5981 |
| O23 | y | -1.5049 | -2.0344 | -2.5183 | 0.2571 | 0.2542 | -0.7010 |
| O23 | z | 1.4368 | 0.8351 | 2.6076 | -0.8401 | -0.8861 | -0.0299 |
| O24 | x | 1.8845 | 1.2436 | 2.6757 | -0.1897 | -1.0326 | 0.5981 |
| O24 | y | 1.5049 | 2.0344 | 2.5183 | -0.2571 | -0.2542 | 0.7010 |
| O24 | z | -1.4368 | -0.8351 | -2.6076 | 0.8401 | 0.8861 | 0.0299 |
| O25 | x | -0.0115 | 0.0184 | -0.5700 | -0.0646 | -1.1967 | -0.5409 |
| O25 | y | -2.5042 | -2.0868 | -1.1402 | -0.1746 | -0.2028 | 0.3459 |
| O25 | z | -3.3200 | -1.1650 | -4.0739 | 0.3532 | -1.1571 | 0.8469 |
| O26 | x | -0.0967 | 0.1735 | 0.1303 | 0.1580 | -1.4419 | -0.5296 |
| O26 | y | -2.3433 | -2.1859 | -1.1880 | -0.2615 | 0.0454 | -0.4243 |
| O26 | z | -3.2818 | -2.1682 | -4.0611 | -0.1844 | 0.8079 | -0.7181 |
| O27 | x | -2.3422 | -2.3938 | -1.3796 | -0.2204 | -0.1482 | 1.0660 |
| O27 | y | 2.0412 | 3.6390 | 1.3450 | 0.0540 | -0.1036 | -0.9291 |
| O27 | z | -0.4357 | -0.5154 | -0.9076 | 0.1517 | -0.7487 | 0.2585 |
| O28 | x | -1.4529 | -0.8060 | -1.2020 | -0.4662 | -0.4071 | -0.3335 |
| O28 | y | -1.1336 | -3.0569 | -1.5355 | -0.7719 | -0.5613 | 0.2603 |
| O28 | z | -0.7257 | -0.3203 | -1.2806 | -0.6982 | -0.3934 | -0.1656 |
| O29 | x | -0.7606 | -0.9061 | -0.1412 | -0.2480 | -0.3708 | -0.0537 |
| O29 | y | 0.2170 | 0.5149 | 0.1622 | -0.6204 | -0.3000 | -0.2927 |
| O29 | z | -2.2872 | -1.9517 | -2.3079 | 0.2971 | 0.2924 | -0.4238 |
| O30 | x | 0.7606 | 0.9061 | 0.1412 | 0.2480 | 0.3708 | 0.0537 |
| O30 | y | -0.2170 | -0.5149 | -0.1622 | 0.6204 | 0.3000 | 0.2927 |
| O30 | z | 2.2872 | 1.9517 | 2.3079 | -0.2971 | -0.2924 | 0.4238 |
| O31 | x | -2.3159 | -2.9998 | -1.7929 | -0.2641 | -0.0599 | -0.6403 |
| O31 | y | -1.0807 | -1.5910 | -1.0522 | -0.7273 | 0.2744 | -0.9195 |
| O31 | z | -0.7160 | -1.6888 | -1.3674 | -0.8479 | -0.5365 | -0.1545 |
| O32 | x | 2.3159 | 2.9998 | 1.7929 | 0.2641 | 0.0599 | 0.6403 |
| O32 | y | 1.0807 | 1.5910 | 1.0522 | 0.7273 | -0.2744 | 0.9195 |
| O32 | z | 0.7160 | 1.6888 | 1.3674 | 0.8479 | 0.5365 | 0.1545 |
| O33 | x | -2.3123 | -1.7305 | -1.5314 | 0.3336 | -0.6843 | -0.3211 |
| O33 | y | -0.0652 | -0.6208 | -0.1117 | -0.7619 | 0.0012 | -0.2381 |
| O33 | z | -2.0463 | -2.3595 | -3.7335 | 0.1217 | -0.1974 | 0.5646 |
| O34 | x | 2.3123 | 1.7305 | 1.5314 | -0.3336 | 0.6843 | 0.3211 |
| O34 | y | 0.0652 | 0.6208 | 0.1117 | 0.7619 | -0.0012 | 0.2381 |
| O34 | z | 2.0463 | 2.3595 | 3.7335 | -0.1217 | 0.1974 | -0.5646 |
| O35 | x | 1.8064 | 0.9796 | 0.4448 | -0.1646 | -0.2775 | 0.6630 |
| O35 | y | -0.3417 | -0.7403 | -0.3539 | 0.8627 | 0.0669 | 0.1897 |
| O35 | z | 2.0755 | 2.0482 | 2.4261 | -1.1101 | -0.6281 | 0.7923 |
| O36 | x | -1.8064 | -0.9796 | -0.4448 | 0.1646 | 0.2775 | -0.6630 |
| O36 | y | 0.3417 | 0.7403 | 0.3539 | -0.8627 | -0.0669 | -0.1897 |
| O36 | z | -2.0755 | -2.0482 | -2.4261 | 1.1101 | 0.6281 | -0.7923 |
| Si1 | x | -0.9299 | -0.5079 | -0.3444 | -0.5404 | -0.0030 | -0.1502 |
| Si1 | y | -0.9519 | -0.5985 | -0.2477 | 0.3144 | 1.1791 | -0.8355 |
| Si1 | z | 2.9215 | -0.9085 | 0.1030 | -2.0545 | -1.1164 | 1.7225 |
| Si2 | x | 0.9299 | 0.5079 | 0.3444 | 0.5404 | 0.0030 | 0.1502 |
| Si2 | y | 0.9519 | 0.5985 | 0.2477 | -0.3144 | -1.1791 | 0.8355 |
| Si2 | z | -2.9215 | 0.9085 | -0.1030 | 2.0545 | 1.1164 | -1.7225 |
| Si3 | x | -0.9938 | -0.0698 | -0.2313 | 0.0101 | 1.0680 | -0.0817 |
| Si3 | y | -0.8821 | 0.5602 | -0.8250 | 0.0986 | -0.0506 | 0.5686 |
| Si3 | z | -0.0483 | -1.2735 | -0.0242 | -0.0236 | -0.8792 | 1.8153 |
| Si4 | x | 0.9938 | 0.0698 | 0.2313 | -0.0101 | -1.0680 | 0.0817 |
| Si4 | y | 0.8821 | -0.5602 | 0.8250 | -0.0986 | 0.0506 | -0.5686 |
| Si4 | z | 0.0483 | 1.2735 | 0.0242 | 0.0236 | 0.8792 | -1.8153 |
| Si5 | x | -0.0842 | -0.4411 | 0.0402 | -1.2014 | -0.1039 | 0.0089 |
| Si5 | y | 0.7389 | -0.1641 | 1.0299 | 0.0586 | -0.3110 | 0.3892 |
| Si5 | z | -0.8524 | -0.3879 | 0.8447 | 0.7562 | 0.1162 | -0.3689 |
| Si6 | x | 0.0842 | 0.4411 | -0.0402 | 1.2014 | 0.1039 | -0.0089 |
| Si6 | y | -0.7389 | 0.1641 | -1.0299 | -0.0586 | 0.3110 | -0.3892 |
| Si6 | z | 0.8524 | 0.3879 | -0.8447 | -0.7562 | -0.1162 | 0.3689 |
| Si7 | x | 0.0521 | -0.3864 | 0.7922 | -0.1434 | 0.7095 | -0.4783 |
| Si7 | y | -0.1405 | 0.3741 | 0.0909 | 0.3776 | -0.3837 | -0.0682 |
| Si7 | z | 0.2119 | 0.0599 | -0.4645 | -0.1147 | 0.4976 | -0.4523 |
| Si8 | x | -0.0521 | 0.3864 | -0.7922 | 0.1434 | -0.7095 | 0.4783 |
| Si8 | y | 0.1405 | -0.3741 | -0.0909 | -0.3776 | 0.3837 | 0.0682 |
| Si8 | z | -0.2119 | -0.0599 | 0.4645 | 0.1147 | -0.4976 | 0.4523 |
| Si9 | x | -0.3252 | -0.8498 | 0.0315 | -0.5263 | -0.2150 | 0.1225 |
| Si9 | y | -0.4325 | -1.2996 | -0.2398 | 0.4171 | 0.8749 | -0.8382 |
| Si9 | z | 2.3745 | -0.8392 | 0.9200 | -2.2064 | -1.1110 | 2.2195 |
| Si10 | x | 0.3252 | 0.8498 | -0.0315 | 0.5263 | 0.2150 | -0.1225 |
| Si10 | y | 0.4325 | 1.2996 | 0.2398 | -0.4171 | -0.8749 | 0.8382 |
| Si10 | z | -2.3745 | 0.8392 | -0.9200 | 2.2064 | 1.1110 | -2.2195 |
| Si11 | x | -0.0276 | -0.2499 | 0.2697 | -1.2367 | -0.5822 | 0.3987 |
| Si11 | y | 0.6669 | -0.6955 | 1.9048 | 0.0295 | -0.9006 | 0.1607 |
| Si11 | z | -1.1422 | -0.7383 | 0.3601 | 0.4883 | 0.0051 | -0.1954 |
| Si12 | x | 0.0276 | 0.2499 | -0.2697 | 1.2367 | 0.5822 | -0.3987 |
| Si12 | y | -0.6669 | 0.6955 | -1.9048 | -0.0295 | 0.9006 | -0.1607 |
| Si12 | z | 1.1422 | 0.7383 | -0.3601 | -0.4883 | -0.0051 | 0.1954 |
| Ge1 | x | -0.7192 | 0.3646 | -0.4270 | 0.2473 | 1.1702 | -0.5545 |
| Ge1 | y | -1.1709 | 0.6589 | -0.9442 | 0.1046 | -0.2440 | 0.9319 |
| Ge1 | z | -0.2900 | -0.9661 | -1.2928 | 0.3829 | -1.4653 | 2.5691 |
| Ge2 | x | 0.7192 | -0.3646 | 0.4270 | -0.2473 | -1.1702 | 0.5545 |
| Ge2 | y | 1.1709 | -0.6589 | 0.9442 | -0.1046 | 0.2440 | -0.9319 |
| Ge2 | z | 0.2900 | 0.9661 | 1.2928 | -0.3829 | 1.4653 | -2.5691 |
| Ge3 | x | 0.1928 | -0.7647 | 1.5182 | -0.2721 | 1.0005 | -0.9373 |
| Ge3 | y | -0.3391 | 0.7302 | 0.2029 | 0.6463 | -0.3275 | -0.8414 |
| Ge3 | z | 0.6651 | 0.2829 | -0.2109 | -0.2059 | 1.3804 | -1.2543 |
| Ge4 | x | -0.1928 | 0.7647 | -1.5182 | 0.2721 | -1.0005 | 0.9373 |
| Ge4 | y | 0.3391 | -0.7302 | -0.2029 | -0.6463 | 0.3275 | 0.8414 |
| Ge4 | z | -0.6651 | -0.2829 | 0.2109 | 0.2059 | -1.3804 | 1.2543 |
| Sn1 | x | 8.3166 | 3.7556 | 2.3413 | -0.4870 | -0.7803 | 1.0006 |
| Sn1 | y | 2.3926 | -1.6299 | -1.4403 | -1.5580 | -1.2430 | 4.5998 |
| Sn1 | z | -1.1569 | -1.3086 | -1.5180 | -0.7953 | 1.5175 | -0.4367 |
| Sn2 | x | -8.3166 | -3.7556 | -2.3413 | 0.4870 | 0.7803 | -1.0006 |
| Sn2 | y | -2.3926 | 1.6299 | 1.4403 | 1.5580 | 1.2430 | -4.5998 |
| Sn2 | z | 1.1569 | 1.3086 | 1.5180 | 0.7953 | -1.5175 | 0.4367 |
| Sn3 | x | 8.8174 | 3.5812 | 2.2777 | -0.1847 | -0.8657 | 0.7857 |
| Sn3 | y | 2.4112 | -2.5154 | -1.9033 | -1.7228 | -1.0303 | 4.6962 |
| Sn3 | z | -1.6238 | -1.6518 | -1.3332 | -1.3460 | 1.7796 | -0.4997 |
| Sn4 | x | -8.8174 | -3.5812 | -2.2777 | 0.1847 | 0.8657 | -0.7857 |
| Sn4 | y | -2.4112 | 2.5154 | 1.9033 | 1.7228 | 1.0303 | -4.6962 |
| Sn4 | z | 1.6238 | 1.6518 | 1.3332 | 1.3460 | -1.7796 | 0.4997 |

Summing over the atoms with a mode's eigenvector, over the roots of the masses, gives its Raman tensor, in Å²/√amu. A degenerate mode has one for each partner.

| cm⁻¹ | Symmetry | xx | yy | zz | yz | xz | xy |
| --- | --- | --- | --- | --- | --- | --- | --- |
| 31.3 | Ag | -0.010 | 0.020 | 0.018 | 0.000 | 0.004 | 0.020 |
| 43.2 | Ag | 0.103 | -0.028 | -0.056 | -0.085 | 0.039 | 0.080 |
| 46.3 | Ag | -0.184 | -0.047 | 0.110 | 0.093 | -0.055 | -0.221 |
| 56.8 | Ag | -0.023 | -0.040 | 0.012 | 0.020 | 0.019 | -0.064 |
| 59.9 | Ag | 0.068 | -0.158 | -0.023 | -0.044 | 0.007 | 0.009 |
| 70.5 | Ag | -0.190 | 0.117 | 0.027 | 0.072 | 0.057 | -0.167 |
| 73.8 | Ag | 0.622 | -0.222 | -0.114 | -0.191 | -0.149 | 0.265 |
| 88.5 | Ag | 0.078 | -0.004 | 0.083 | -0.115 | 0.057 | 0.095 |
| 90.9 | Ag | 0.070 | 0.101 | 0.137 | 0.046 | -0.260 | 0.180 |
| 94.6 | Ag | -0.269 | -0.020 | -0.151 | 0.221 | -0.191 | -0.132 |
| 107.2 | Ag | -0.003 | -0.009 | 0.121 | 0.055 | -0.015 | 0.063 |
| 121.4 | Ag | 0.006 | 0.307 | 0.365 | 0.200 | 0.016 | 0.025 |
| 126.5 | Ag | -0.073 | -0.145 | -0.289 | -0.063 | 0.016 | -0.017 |
| 135.1 | Ag | 0.308 | 0.113 | 0.083 | 0.002 | -0.048 | 0.030 |
| 136.8 | Ag | 0.673 | 0.607 | 0.354 | 0.125 | -0.067 | 0.187 |
| 145.0 | Ag | 0.083 | -0.164 | 0.079 | -0.078 | -0.035 | -0.056 |
| 153.4 | Ag | 0.017 | 0.133 | 0.054 | 0.031 | 0.022 | -0.076 |
| 162.6 | Ag | -0.184 | -0.019 | -0.540 | -0.001 | -0.033 | 0.230 |
| 168.8 | Ag | 0.248 | 0.608 | 0.214 | 0.234 | 0.102 | -0.363 |
| 173.8 | Ag | -0.021 | -0.280 | -0.181 | -0.075 | 0.002 | 0.195 |
| 182.9 | Ag | -0.002 | 0.253 | -0.033 | 0.025 | -0.001 | 0.069 |
| 198.2 | Ag | 0.076 | 0.116 | 0.134 | -0.029 | -0.007 | -0.143 |
| 213.0 | Ag | -0.363 | -0.214 | 0.049 | 0.144 | -0.080 | 0.261 |
| 218.7 | Ag | -0.156 | -0.393 | -0.061 | 0.047 | -0.106 | 0.107 |
| 227.7 | Ag | -0.293 | -0.285 | 0.035 | -0.190 | -0.245 | -0.023 |
| 244.2 | Ag | -0.111 | 0.031 | 0.148 | 0.141 | -0.013 | -0.089 |
| 247.1 | Ag | 0.724 | 0.489 | 0.332 | -0.010 | -0.022 | -0.075 |
| 273.8 | Ag | -0.551 | -0.498 | -0.012 | -0.035 | 0.036 | -0.220 |
| 281.1 | Ag | 0.007 | -0.095 | -0.072 | 0.173 | -0.067 | 0.122 |
| 291.4 | Ag | -0.792 | -0.325 | -0.521 | 0.007 | -0.059 | 0.084 |
| 293.4 | Ag | -0.395 | -0.427 | -0.277 | -0.037 | 0.242 | 0.287 |
| 301.9 | Ag | 0.543 | 0.770 | 0.490 | 0.044 | 0.055 | 0.076 |
| 306.7 | Ag | 0.289 | 0.443 | 0.464 | 0.063 | 0.028 | -0.224 |
| 329.3 | Ag | 0.706 | 0.448 | 0.068 | -0.134 | -0.114 | 0.159 |
| 332.8 | Ag | -0.654 | -0.394 | -0.257 | 0.204 | 0.118 | -0.282 |
| 339.4 | Ag | -0.573 | -0.341 | -0.391 | -0.161 | -0.121 | -0.049 |
| 361.4 | Ag | 0.047 | 0.196 | 0.103 | -0.058 | -0.027 | 0.117 |
| 364.7 | Ag | -0.006 | 0.095 | 0.200 | 0.148 | -0.006 | -0.129 |
| 377.8 | Ag | -0.014 | -0.086 | 0.371 | 0.019 | 0.019 | 0.079 |
| 379.6 | Ag | 0.399 | 0.528 | 0.523 | 0.184 | 0.022 | -0.146 |
| 386.0 | Ag | 0.527 | 0.853 | 0.673 | 0.018 | 0.075 | 0.007 |
| 394.1 | Ag | -0.683 | -0.248 | -0.481 | 0.202 | 0.105 | -0.106 |
| 402.4 | Ag | -0.148 | 0.499 | 0.032 | 0.156 | -0.028 | -0.065 |
| 420.1 | Ag | 0.127 | -0.032 | 0.058 | -0.097 | 0.190 | -0.214 |
| 424.8 | Ag | -0.149 | -0.046 | -0.443 | -0.092 | 0.022 | 0.046 |
| 427.6 | Ag | -0.386 | -0.453 | -0.180 | -0.156 | 0.192 | -0.322 |
| 441.4 | Ag | 0.789 | 0.859 | 0.742 | -0.132 | -0.020 | -0.167 |
| 442.5 | Ag | -1.200 | -1.051 | -1.082 | 0.097 | 0.035 | -0.161 |
| 459.2 | Ag | -1.995 | -1.464 | -1.890 | -0.099 | -0.152 | -0.078 |
| 462.8 | Ag | 0.785 | 0.474 | 0.546 | -0.052 | -0.035 | 0.198 |
| 467.9 | Ag | 0.986 | 1.028 | 1.121 | 0.124 | -0.227 | 0.384 |
| 493.9 | Ag | 1.078 | 0.592 | 1.017 | -0.037 | 0.092 | 0.123 |
| 507.4 | Ag | -0.091 | -0.206 | -0.546 | -0.165 | -0.258 | 0.472 |
| 552.8 | Ag | 0.068 | 0.441 | 0.905 | 0.029 | 0.241 | -0.104 |
| 562.6 | Ag | -0.072 | -0.927 | -0.752 | -0.131 | -0.144 | 0.142 |
| 598.3 | Ag | 0.559 | 0.525 | 0.595 | 0.021 | -0.462 | 0.415 |
| 631.0 | Ag | -0.083 | -0.664 | -0.213 | -0.054 | -0.196 | 0.241 |
| 634.4 | Ag | -0.179 | 0.362 | -0.539 | 0.110 | 0.293 | -0.682 |
| 664.9 | Ag | -0.107 | -0.536 | 0.377 | -0.211 | -0.152 | -0.270 |
| 727.1 | Ag | -0.006 | -0.129 | -0.007 | -0.001 | 0.023 | 0.177 |
| 733.3 | Ag | -0.072 | -0.440 | -0.473 | 0.018 | 0.091 | 0.138 |
| 758.8 | Ag | 0.150 | -0.260 | 0.310 | 0.006 | -0.026 | 0.073 |
| 779.3 | Ag | -0.162 | 0.131 | -0.018 | 0.336 | 0.465 | -0.364 |
| 795.7 | Ag | 0.510 | 0.612 | 0.715 | 0.214 | 0.446 | -0.307 |
| 802.4 | Ag | -0.240 | 0.353 | 0.363 | 0.237 | 0.187 | -0.300 |
| 807.9 | Ag | -0.728 | -0.115 | -1.058 | 0.489 | 0.031 | -0.141 |
| 814.1 | Ag | -0.061 | -0.384 | -0.100 | -0.415 | 0.149 | -0.091 |
| 838.1 | Ag | -0.092 | -0.185 | 0.347 | 0.006 | -0.320 | -0.127 |
| 884.9 | Ag | 0.238 | 0.338 | 0.006 | -0.138 | -0.634 | -0.224 |
| 944.6 | Ag | -0.110 | -0.484 | -0.503 | -0.185 | -0.209 | 0.416 |
| 964.1 | Ag | -0.125 | -0.315 | 0.324 | -0.106 | -0.040 | 0.154 |
| 1003.3 | Ag | 0.031 | 0.330 | 0.267 | -0.344 | -0.262 | 0.019 |
| 1017.5 | Ag | 0.070 | -0.291 | -0.120 | 0.294 | 0.228 | 0.070 |
| 1024.9 | Ag | -0.598 | -0.534 | -0.656 | -0.042 | 0.311 | -0.402 |
| 1040.2 | Ag | -0.474 | -0.066 | -0.341 | 0.336 | 0.249 | -0.051 |
| 1048.7 | Ag | -0.280 | -0.265 | 0.068 | 0.193 | 0.015 | -0.129 |
| 1057.0 | Ag | -0.524 | -0.011 | -0.625 | 0.445 | 0.187 | -0.288 |
| 1069.3 | Ag | 0.836 | 0.604 | 0.699 | -0.038 | -0.116 | 0.047 |
| 1073.8 | Ag | 0.016 | -0.035 | 0.036 | -0.226 | -0.207 | -0.074 |
| 1074.5 | Ag | 0.108 | 0.161 | 0.084 | -0.367 | 0.163 | 0.138 |
| 1104.7 | Ag | -0.922 | -0.552 | -0.779 | 0.469 | 0.294 | -0.228 |
| 1130.5 | Ag | -0.426 | -0.063 | -0.072 | 0.040 | 0.224 | -0.157 |
| 1160.0 | Ag | -0.321 | -0.097 | 0.021 | 0.433 | -0.113 | 0.147 |
| 1177.5 | Ag | -0.238 | -0.177 | 0.064 | 0.213 | 0.052 | -0.188 |

#### The lines of a powder

A powder sees only a tensor's mean a and its anisotropy γ, summed in squares over any partners. The activity, here for each primitive cell, is 45a² + 7γ², and the depolarisation ratio is 3γ²/(45a² + 4γ²), which is 0.75 unless the mode keeps the whole symmetry. For the strongest line, at 74 cm⁻¹ (Ag), a² = 0.0091 and γ² = 1.0183 Å⁴/amu, so 45a² + 7γ² = 7.54. A line's area is the activity times (ν₀ − ν)⁴ (n + 1)/ν, where ν₀ is the laser's 18,797 cm⁻¹ and n is the mode's occupation, here 2.354 at 300 K. As the share of the light that is sent straight back, this line's is 31.0 × 10⁻⁹ per cm and steradian.

| cm⁻¹ | Symmetry | a² | γ² | Activity (Å⁴/amu) | Depolarisation | Area (strongest = 100) | Kinetic energy and motion |
| --- | --- | --- | --- | --- | --- | --- | --- |
| 31.3 | Ag | 0.0001 | 0.0021 | 0.0185 | 0.51 | 1.3 | O 35%, Sn 29%, Ge 22% |
| 43.2 | Ag | 0 | 0.0671 | 0.472 | 0.74 | 17.1 | Sn 52%, O 27% |
| 46.3 | Ag | 0.0016 | 0.246 | 1.80 | 0.70 | 57.3 | O 40%, Sn 26%, Ge 17% |
| 56.8 | Ag | 0.0003 | 0.0167 | 0.130 | 0.63 | 2.8 | O 46%, Sn 23%, Si 23% |
| 59.9 | Ag | 0.0014 | 0.0453 | 0.381 | 0.55 | 7.5 | O 51%, Ge 23%, Si 19% |
| 70.5 | Ag | 0.0002 | 0.183 | 1.29 | 0.74 | 18.7 | O 46%, Sn 22%, Si 20% |
| 73.8 | Ag | 0.0091 | 1.02 | 7.54 | 0.68 | 100.0 | O 38%, Sn 38%, Si 22% |
| 88.5 | Ag | 0.0027 | 0.0837 | 0.709 | 0.55 | 6.7 | O 42%, Sn 42% |
| 90.9 | Ag | 0.0106 | 0.310 | 2.64 | 0.54 | 23.9 | Sn 53%, O 26% |
| 94.6 | Ag | 0.0215 | 0.355 | 3.45 | 0.45 | 29.1 | O 42%, Sn 39% |
| 107.2 | Ag | 0.0013 | 0.0377 | 0.324 | 0.54 | 2.2 | O 65% |
| 121.4 | Ag | 0.0511 | 0.234 | 3.94 | 0.22 | 21.2 | O 73%, Si 16% |
| 126.5 | Ag | 0.0287 | 0.0500 | 1.64 | 0.10 | 8.2 | O 55%, Sn 24% |
| 135.1 | Ag | 0.0282 | 0.0542 | 1.65 | 0.11 | 7.4 | O 68% |
| 136.8 | Ag | 0.296 | 0.251 | 15.1 | 0.05 | 66.1 | O 50%, Sn 32% |
| 145.0 | Ag | 0 | 0.0911 | 0.638 | 0.75 | 2.5 | O 53%, Ge 19% |
| 153.4 | Ag | 0.0046 | 0.0321 | 0.434 | 0.29 | 1.6 | O 64%, Si 17% |
| 162.6 | Ag | 0.0615 | 0.374 | 5.39 | 0.26 | 17.5 | O 49%, Sn 35% |
| 168.8 | Ag | 0.128 | 0.735 | 10.9 | 0.25 | 33.2 | O 58%, Sn 25% |
| 173.8 | Ag | 0.0258 | 0.182 | 2.44 | 0.29 | 7.1 | O 65% |
| 182.9 | Ag | 0.0053 | 0.0904 | 0.871 | 0.45 | 2.3 | O 69%, Si 17% |
| 198.2 | Ag | 0.0118 | 0.0665 | 0.996 | 0.25 | 2.3 | O 64%, Si 22% |
| 213.0 | Ag | 0.0308 | 0.416 | 4.30 | 0.41 | 8.9 | O 60%, Ge 20% |
| 218.7 | Ag | 0.0413 | 0.163 | 2.99 | 0.19 | 6.0 | O 53%, Ge 35% |
| 227.7 | Ag | 0.0328 | 0.394 | 4.24 | 0.39 | 7.9 | O 65%, Ge 25% |
| 244.2 | Ag | 0.0005 | 0.135 | 0.965 | 0.72 | 1.6 | O 62%, Ge 17% |
| 247.1 | Ag | 0.265 | 0.136 | 12.9 | 0.03 | 21.1 | O 64%, Ge 18% |
| 273.8 | Ag | 0.125 | 0.417 | 8.56 | 0.17 | 12.0 | O 74% |
| 281.1 | Ag | 0.0028 | 0.156 | 1.22 | 0.62 | 1.6 | O 76%, Si 20% |
| 291.4 | Ag | 0.298 | 0.197 | 14.8 | 0.04 | 18.8 | O 69%, Si 25% |
| 293.4 | Ag | 0.134 | 0.445 | 9.16 | 0.17 | 11.5 | O 79% |
| 301.9 | Ag | 0.361 | 0.0990 | 16.9 | 0.02 | 20.4 | O 78% |
| 306.7 | Ag | 0.159 | 0.192 | 8.49 | 0.07 | 10.0 | O 60%, Ge 30% |
| 329.3 | Ag | 0.166 | 0.478 | 10.8 | 0.15 | 11.4 | O 78%, Si 20% |
| 332.8 | Ag | 0.189 | 0.528 | 12.2 | 0.15 | 12.7 | O 87% |
| 339.4 | Ag | 0.189 | 0.174 | 9.73 | 0.06 | 9.8 | O 69%, Ge 19% |
| 361.4 | Ag | 0.0133 | 0.0703 | 1.09 | 0.24 | 1.0 | O 85% |
| 364.7 | Ag | 0.0092 | 0.147 | 1.44 | 0.44 | 1.3 | O 85% |
| 377.8 | Ag | 0.0081 | 0.202 | 1.78 | 0.52 | 1.5 | O 83%, Si 15% |
| 379.6 | Ag | 0.234 | 0.183 | 11.8 | 0.05 | 10.1 | O 90% |
| 386.0 | Ag | 0.468 | 0.0979 | 21.8 | 0.01 | 18.3 | O 73%, Si 16% |
| 394.1 | Ag | 0.222 | 0.331 | 12.3 | 0.09 | 10.0 | O 80%, Si 18% |
| 402.4 | Ag | 0.0162 | 0.423 | 3.69 | 0.52 | 2.9 | O 81%, Si 18% |
| 420.1 | Ag | 0.0026 | 0.293 | 2.17 | 0.68 | 1.6 | O 72%, Si 23% |
| 424.8 | Ag | 0.0451 | 0.161 | 3.16 | 0.18 | 2.3 | O 89% |
| 427.6 | Ag | 0.115 | 0.555 | 9.08 | 0.22 | 6.6 | O 77%, Si 17% |
| 441.4 | Ag | 0.635 | 0.147 | 29.6 | 0.02 | 20.6 | O 74%, Si 25% |
| 442.5 | Ag | 1.23 | 0.128 | 56.5 | 0.01 | 39.1 | O 77%, Si 18% |
| 459.2 | Ag | 3.18 | 0.354 | 146 | 0.01 | 95.8 | O 80%, Si 16% |
| 462.8 | Ag | 0.362 | 0.209 | 17.8 | 0.04 | 11.6 | O 72%, Si 26% |
| 467.9 | Ag | 1.09 | 0.656 | 53.7 | 0.04 | 34.5 | O 73%, Si 24% |
| 493.9 | Ag | 0.802 | 0.286 | 38.1 | 0.02 | 22.7 | O 69%, Si 28% |
| 507.4 | Ag | 0.0790 | 1.12 | 11.4 | 0.42 | 6.5 | O 72%, Si 16% |
| 552.8 | Ag | 0.222 | 0.735 | 15.1 | 0.17 | 7.8 | O 62%, Si 36% |
| 562.6 | Ag | 0.341 | 0.785 | 20.8 | 0.13 | 10.4 | O 64%, Si 24% |
| 598.3 | Ag | 0.313 | 1.16 | 22.2 | 0.19 | 10.3 | O 65%, Ge 32% |
| 631.0 | Ag | 0.102 | 0.577 | 8.65 | 0.25 | 3.7 | O 52%, Si 46% |
| 634.4 | Ag | 0.0141 | 2.31 | 16.8 | 0.70 | 7.2 | O 50%, Si 33%, Ge 17% |
| 664.9 | Ag | 0.0079 | 1.05 | 7.68 | 0.69 | 3.1 | O 51%, Si 35% |
| 727.1 | Ag | 0.0023 | 0.111 | 0.875 | 0.61 | 0.3 | Si 62%, O 38% |
| 733.3 | Ag | 0.108 | 0.232 | 6.47 | 0.12 | 2.3 | O 56%, Si 40% |
| 758.8 | Ag | 0.0045 | 0.277 | 2.14 | 0.64 | 0.7 | Si 77%, O 23%; stretches Si–O |
| 779.3 | Ag | 0.0003 | 1.45 | 10.2 | 0.75 | 3.3 | Si 77%, O 22%; stretches Si–O |
| 795.7 | Ag | 0.375 | 1.05 | 24.2 | 0.15 | 7.8 | O 54%, Si 40% |
| 802.4 | Ag | 0.0252 | 0.901 | 7.44 | 0.57 | 2.4 | Si 64%, O 35%; stretches Si–O |
| 807.9 | Ag | 0.401 | 1.47 | 28.3 | 0.18 | 8.9 | O 49%, Si 45% |
| 814.1 | Ag | 0.0330 | 0.700 | 6.39 | 0.49 | 2.0 | Si 75%, O 25%; stretches Si–O |
| 838.1 | Ag | 0.0005 | 0.597 | 4.20 | 0.74 | 1.3 | O 88% |
| 884.9 | Ag | 0.0377 | 1.50 | 12.2 | 0.58 | 3.4 | O 91% |
| 944.6 | Ag | 0.134 | 0.899 | 12.3 | 0.28 | 3.2 | O 63%, Si 37%; stretches Si–O |
| 964.1 | Ag | 0.0015 | 0.434 | 3.10 | 0.72 | 0.8 | O 82%; stretches Si–O |
| 1003.3 | Ag | 0.0438 | 0.636 | 6.43 | 0.42 | 1.5 | O 78%, Si 21%; stretches Si–O |
| 1017.5 | Ag | 0.0128 | 0.527 | 4.27 | 0.59 | 1.0 | O 75%, Si 25%; stretches Si–O |
| 1024.9 | Ag | 0.355 | 0.792 | 21.5 | 0.12 | 5.0 | O 78%, Si 21%; stretches Si–O |
| 1040.2 | Ag | 0.0862 | 0.664 | 8.52 | 0.30 | 1.9 | O 77%, Si 22%; stretches Si–O |
| 1048.7 | Ag | 0.0253 | 0.278 | 3.08 | 0.37 | 0.7 | O 76%, Si 24%; stretches Si–O |
| 1057.0 | Ag | 0.150 | 1.27 | 15.6 | 0.32 | 3.5 | O 73%, Si 27%; stretches Si–O |
| 1069.3 | Ag | 0.508 | 0.0921 | 23.5 | 0.01 | 5.2 | O 79%, Si 19%; stretches Si–O |
| 1073.8 | Ag | 0 | 0.302 | 2.12 | 0.75 | 0.5 | O 77%, Si 23%; stretches Si–O |
| 1074.5 | Ag | 0.0139 | 0.546 | 4.45 | 0.58 | 1.0 | O 75%, Si 24%; stretches Si–O |
| 1104.7 | Ag | 0.564 | 1.18 | 33.6 | 0.12 | 7.1 | O 72%, Si 28%; stretches Si–O |
| 1130.5 | Ag | 0.0349 | 0.358 | 4.08 | 0.36 | 0.8 | O 75%, Si 25%; stretches Si–O |
| 1160.0 | Ag | 0.0176 | 0.758 | 6.10 | 0.59 | 1.2 | O 79%, Si 21%; stretches Si–O |
| 1177.5 | Ag | 0.0137 | 0.328 | 2.91 | 0.51 | 0.6 | O 80%, Si 20%; stretches Si–O |

The Raman tensors are static ones, which hold for a laser well below the crystal's electronic transitions. On its k-mesh, r²SCAN+rVV10 gives a gap of 3.25 eV and a smallest direct gap of 3.45 eV. The r²SCAN run for the field gives a gap of 3.31 eV on its own mesh. The laser's 2.33 eV is 0.92 eV below the smallest calculated gap, where the approach to resonance can already strengthen some lines more than others.

These gaps are only a guide to where absorption starts, since semilocal functionals tend to make gaps too small, a k-mesh can miss the band edges, and excitons are left out. The modes' frequencies and symmetries don't depend on the laser, but the strengths are those of scattering far from resonance, and a spectrum measured with this laser may have different ones.

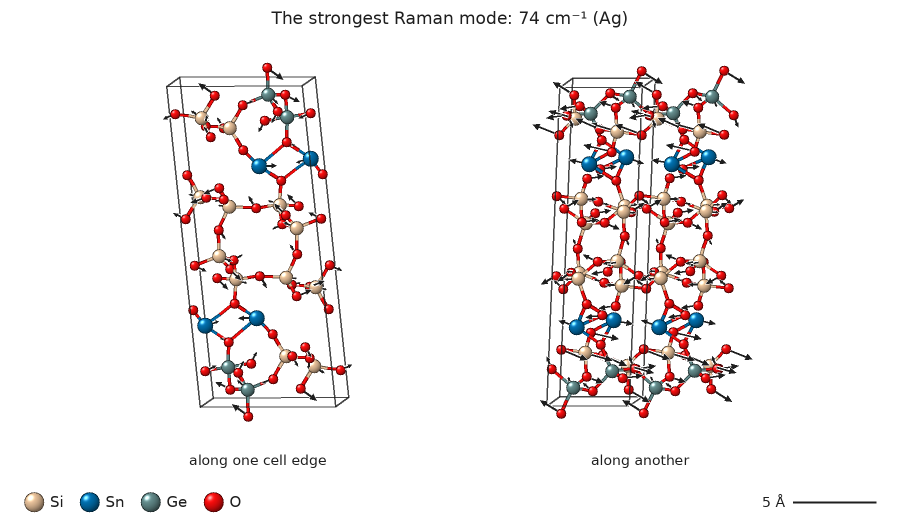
The strongest Raman mode of ordering F1-1 (P-1), at 74 cm⁻¹ (Ag). Its kinetic energy and motion: O 38%, Sn 38%, Si 22%. The arrows give the atoms' displacements, much enlarged and seen along two edges of the cell. Those under 15% of the largest are left out.

With each line a Lorentzian of 6 cm⁻¹, an assumed width, the spectrum's peaks are as follows, in % of the tallest.

| cm⁻¹ | Height |
| --- | --- |
| 46 | 61.4 |
| 60 | 16.7 |
| 74 | 100.0 |
| 92 | 40.4 |
| 94 | 40.5 |
| 106 | 7.2 |
| 122 | 25.1 |
| 137 | 67.0 |
| 163 | 23.8 |
| 169 | 35.8 |
| 198 | 3.7 |
| 213 | 10.4 |
| 218 | 8.7 |
| 228 | 9.0 |
| 247 | 20.6 |
| 274 | 12.5 |
| 281 | 5.9 |
| 292 | 27.5 |
| 302 | 23.9 |
| 332 | 18.4 |
| 339 | 12.5 |
| 364 | 3.2 |
| 380 | 14.2 |
| 386 | 20.0 |
| 394 | 12.5 |
| 402 | 5.4 |
| 428 | 10.8 |
| 442 | 55.7 |
| 459 | 95.4 |
| 468 | 44.4 |
| 494 | 22.0 |
| 507 | 7.7 |
| 553 | 8.1 |
| 562 | 10.3 |
| 598 | 9.5 |
| 634 | 8.2 |
| 665 | 3.0 |
| 733 | 2.2 |
| 759 | 0.9 |
| 780 | 3.4 |
| 796 | 8.0 |
| 808 | 9.3 |
| 838 | 1.3 |
| 885 | 3.1 |
| 944 | 2.9 |
| 964 | 0.8 |
| 1004 | 1.6 |
| 1025 | 4.8 |
| 1040 | 2.2 |
| 1049 | 1.4 |
| 1057 | 3.7 |
| 1070 | 5.3 |
| 1105 | 6.5 |
| 1130 | 0.9 |
| 1160 | 1.2 |
| 1178 | 0.6 |

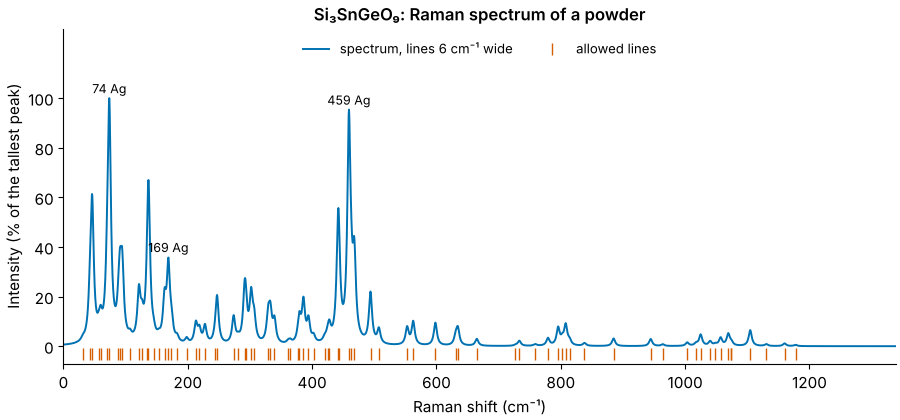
The Stokes Raman spectrum of a powder of ordering F1-1 (P-1), for a laser at 532 nm and 300 K, with resonance left out, with an assumed width of 6 cm⁻¹. The ticks mark every real line that symmetry allows.

#### Error bars

The program's estimate of 0.0891 Å² is 1% of the largest slope, 8.82 Å². An area goes as a slope's square, so the strongest lines' areas are within about 3%, and weak lines' less well.

The error bars are numerical, and rounded up. They leave out the functional's own error, which is usually the larger, and all effects of temperature.

### Ordering F1-127 (P1)

#### The Raman tensors

A vibration scatters light if it changes the polarisability. The modes are from r²SCAN+rVV10. Third-order perturbation theory in r²SCAN, in our DFT code, gives how a shift of each atom changes the cell's polarisability. It bounds its own error by the change between its k-meshes and by a sum rule.

It returned these slopes of the polarisability in Å², for a shift of each atom along each axis, and 0.729 Å² as its estimate of any one's error. They were then made to sum to zero over the atoms, and averaged over the symmetry.

| Atom | Shift | xx | yy | zz | yz | xz | xy |
| --- | --- | --- | --- | --- | --- | --- | --- |
| O1 | x | -1.3544 | -0.5836 | -0.2455 | 0.1399 | 0.5837 | 0.8930 |
| O1 | y | 2.2905 | 2.3979 | 1.1343 | 0.0394 | 0.1780 | -0.9031 |
| O1 | z | 1.5336 | 0.5774 | 1.5984 | -0.0994 | 0.2613 | -0.5592 |
| O2 | x | 1.5648 | 0.7263 | 0.8247 | -0.3272 | 0.8154 | 0.6026 |
| O2 | y | 2.1033 | 2.5383 | 1.4382 | -0.0070 | -0.2915 | 0.8531 |
| O2 | z | 2.0473 | 1.3267 | 2.4900 | 0.3371 | -0.1904 | 0.6392 |
| O3 | x | 1.8136 | 1.9204 | 1.3350 | 0.3528 | 0.0308 | -0.8678 |
| O3 | y | -1.6501 | -3.4531 | -1.3514 | -0.1612 | 0.2710 | 0.6107 |
| O3 | z | 0.3555 | 0.6552 | 1.2949 | 0.0084 | 0.6427 | -0.3071 |
| O4 | x | 1.0143 | 0.6630 | 1.3495 | 0.7067 | 0.3524 | 0.7279 |
| O4 | y | 2.4157 | 5.4954 | 2.1908 | 0.4692 | 0.6143 | -0.8553 |
| O4 | z | 0.3936 | 0.0087 | 0.7449 | 1.2303 | 0.3916 | 0.2394 |
| O5 | x | -1.5830 | -0.8829 | -2.6061 | 0.1913 | 0.8988 | -0.4885 |
| O5 | y | -1.3851 | -1.7626 | -2.9686 | 0.2512 | 0.2125 | -0.4947 |
| O5 | z | 1.0747 | 0.5256 | 2.5492 | -0.9345 | -0.7020 | -0.0789 |
| O6 | x | 1.1973 | 0.7114 | 1.6106 | -0.1367 | -0.2300 | 0.2788 |
| O6 | y | 0.7916 | 1.2943 | 1.6005 | 0.0895 | -0.0617 | 0.2953 |
| O6 | z | -0.4707 | -0.3896 | -0.5079 | 0.5325 | 0.5482 | -0.1729 |
| O7 | x | -1.4571 | -0.6725 | -0.9831 | 0.2603 | -1.1915 | 0.1161 |
| O7 | y | -1.3230 | -0.5863 | -0.7895 | -0.2477 | -0.1247 | -0.3076 |
| O7 | z | -2.5408 | -0.8437 | -3.9388 | 0.6251 | -1.3978 | 0.8436 |
| O8 | x | 1.2952 | 0.7194 | 0.8736 | -0.0134 | -1.2526 | -0.3171 |
| O8 | y | -1.5429 | -1.0471 | -0.7452 | -0.1332 | 0.0042 | -0.0442 |
| O8 | z | -2.5103 | -1.8410 | -4.0216 | -0.0027 | 1.2115 | -0.6684 |
| O9 | x | -1.7756 | -1.4975 | -0.9792 | -0.2427 | -0.3253 | -0.1160 |
| O9 | y | 0.4501 | 1.0588 | 0.8201 | -0.3376 | -0.0381 | -0.3189 |
| O9 | z | -1.5446 | -1.6942 | -3.1997 | -0.2916 | -0.0605 | 0.0822 |
| O10 | x | -1.3341 | -0.7785 | -1.1526 | -0.4934 | -0.3891 | -0.3612 |
| O10 | y | -1.1303 | -3.2427 | -1.7624 | -0.8556 | -0.4591 | 0.2465 |
| O10 | z | -0.5762 | -0.1986 | -1.0660 | -0.7084 | -0.3953 | -0.1944 |
| O11 | x | -1.0948 | -0.9897 | -0.1734 | -0.1648 | -0.3681 | 0.0405 |
| O11 | y | 0.1528 | 0.6105 | 0.0865 | -0.5965 | -0.2130 | -0.2704 |
| O11 | z | -1.9078 | -1.4860 | -2.0284 | 0.4491 | 0.1913 | -0.4402 |
| O12 | x | 3.9574 | 2.0713 | 0.6921 | -0.1585 | -0.1032 | 0.9242 |
| O12 | y | 0.1591 | -0.4557 | -0.0885 | 0.7071 | -0.0296 | 1.0496 |
| O12 | z | 3.0046 | 2.3234 | 2.3605 | -0.3868 | 0.1178 | 0.5895 |
| O13 | x | -2.2676 | -3.0893 | -1.7241 | -0.2917 | -0.1648 | -0.4297 |
| O13 | y | -0.8560 | -1.3670 | -0.8078 | -0.8146 | 0.0326 | -0.8560 |
| O13 | z | -0.8402 | -1.7755 | -1.6424 | -0.9151 | -0.4958 | -0.0890 |
| O14 | x | 1.5381 | 1.6572 | 1.2015 | 0.1168 | 0.0564 | 0.0326 |
| O14 | y | 0.3055 | 0.1356 | 0.2992 | 0.4157 | -0.2314 | 0.8502 |
| O14 | z | 0.5318 | 0.8025 | 0.7318 | 0.2242 | 0.1962 | 0.2486 |
| O15 | x | -1.1525 | -1.2613 | -0.9457 | -0.1477 | 0.3404 | -0.7547 |
| O15 | y | -0.6401 | -0.2132 | -0.1380 | -0.0060 | -0.4634 | 0.1896 |
| O15 | z | -0.8608 | -1.3598 | -1.8137 | 0.2953 | -0.0043 | 0.3265 |
| O16 | x | 1.8192 | 1.4602 | 0.9631 | -0.2596 | 0.5419 | 0.6603 |
| O16 | y | 0.2440 | 0.8360 | 0.1779 | 0.7772 | 0.0443 | 0.1434 |
| O16 | z | 2.0465 | 2.4498 | 3.4562 | -0.0860 | 0.0813 | -0.4713 |
| O17 | x | 1.1766 | 0.5807 | 0.2813 | 0.3152 | 0.7138 | -0.6795 |
| O17 | y | -1.4328 | -1.7329 | -0.6276 | 1.5494 | 0.2830 | 0.2011 |
| O17 | z | 3.4840 | 2.9692 | 3.4729 | -1.6356 | -0.9320 | 1.0248 |
| O18 | x | -2.0582 | -1.0593 | -0.5052 | 0.0402 | 0.2419 | -0.5675 |
| O18 | y | 0.4392 | 0.5423 | 0.3337 | -0.9306 | -0.0884 | -0.2331 |
| O18 | z | -2.3140 | -1.8175 | -2.3878 | 1.1736 | 0.5834 | -0.8367 |
| O19 | x | 0.0014 | 0.0869 | 0.0680 | -0.0961 | 0.5928 | 0.0990 |
| O19 | y | 0.8922 | 0.7329 | 0.6759 | 0.1754 | -0.0931 | 0.0538 |
| O19 | z | 0.7196 | 0.1949 | 1.5010 | -0.1421 | 0.3435 | -0.4090 |
| O20 | x | 1.5605 | 0.7529 | 0.8918 | -0.3188 | 0.8020 | 0.6405 |
| O20 | y | 2.1382 | 2.5787 | 1.5342 | 0.0157 | -0.3416 | 0.8831 |
| O20 | z | 2.0849 | 1.3029 | 2.6679 | 0.3394 | -0.2485 | 0.6364 |
| O21 | x | 1.8138 | 1.9199 | 1.3348 | 0.3960 | 0.0135 | -0.8580 |
| O21 | y | -1.6166 | -3.4507 | -1.3172 | -0.2042 | 0.2716 | 0.5950 |
| O21 | z | 0.3570 | 0.7105 | 1.2997 | 0.0171 | 0.5793 | -0.3075 |
| O22 | x | 1.5934 | 0.6313 | 1.1615 | 0.2701 | 0.3553 | 0.3413 |
| O22 | y | 0.8776 | 2.9165 | 1.6141 | 0.7816 | 0.4587 | -0.3112 |
| O22 | z | 0.5350 | 0.1501 | 0.8398 | 0.6406 | 0.3247 | 0.1005 |
| O23 | x | -1.5943 | -0.8916 | -2.8340 | 0.2656 | 0.9858 | -0.4225 |
| O23 | y | -1.1739 | -1.4676 | -2.8745 | 0.2924 | 0.1537 | -0.5448 |
| O23 | z | 1.0928 | 0.5479 | 2.8096 | -0.8929 | -0.8805 | -0.0203 |
| O24 | x | 0.9005 | 0.4343 | 1.2936 | -0.1965 | -0.1572 | 0.2579 |
| O24 | y | 0.7308 | 1.2188 | 1.5870 | 0.0681 | -0.0406 | 0.2212 |
| O24 | z | -0.2279 | -0.1971 | -0.1593 | 0.5170 | 0.3701 | -0.1517 |
| O25 | x | -1.4357 | -0.6795 | -0.9601 | 0.2537 | -1.2455 | 0.1228 |
| O25 | y | -1.3804 | -0.5834 | -0.8249 | -0.2295 | -0.1367 | -0.2976 |
| O25 | z | -2.4612 | -0.8152 | -3.8985 | 0.6167 | -1.4480 | 0.8581 |
| O26 | x | -0.1066 | -0.0923 | 0.0398 | 0.0886 | -0.6556 | -0.2587 |
| O26 | y | -0.9799 | -1.0200 | -0.6618 | -0.0818 | 0.0177 | -0.2196 |
| O26 | z | -1.3942 | -1.0422 | -2.3868 | -0.1519 | 0.3672 | -0.4910 |
| O27 | x | -1.0816 | -0.9085 | -0.5401 | -0.1078 | -0.1112 | 0.1754 |
| O27 | y | 0.7407 | 1.5403 | 0.7341 | -0.2157 | -0.1411 | -0.1137 |
| O27 | z | -0.5428 | -0.7946 | -1.6562 | -0.1157 | -0.2664 | 0.1914 |
| O28 | x | -1.3398 | -0.7968 | -1.1112 | -0.4814 | -0.3916 | -0.3678 |
| O28 | y | -1.0770 | -3.2941 | -1.7722 | -0.9034 | -0.4167 | 0.3147 |
| O28 | z | -0.5029 | -0.1303 | -0.9754 | -0.7036 | -0.3841 | -0.1557 |
| O29 | x | -1.1445 | -0.9623 | -0.1828 | -0.1586 | -0.3927 | 0.0975 |
| O29 | y | 0.3021 | 0.7098 | 0.1339 | -0.6198 | -0.1624 | -0.2729 |
| O29 | z | -1.8457 | -1.3601 | -1.8860 | 0.5143 | 0.1527 | -0.4653 |
| O30 | x | 0.8361 | 0.8119 | 0.2317 | 0.1239 | 0.4652 | -0.0613 |
| O30 | y | -0.1212 | -0.6052 | -0.2222 | 0.7347 | 0.2426 | 0.2353 |
| O30 | z | 2.0723 | 1.6953 | 2.3026 | -0.5453 | -0.1222 | 0.3881 |
| O31 | x | -1.1304 | -1.3809 | -1.0497 | -0.1785 | -0.1599 | 0.0487 |
| O31 | y | -0.1236 | 0.0918 | -0.1668 | -0.4119 | 0.1397 | -0.8049 |
| O31 | z | -0.6189 | -0.8651 | -0.9910 | -0.2746 | -0.1563 | -0.1657 |
| O32 | x | 1.6569 | 1.7362 | 1.2525 | 0.1138 | -0.0211 | 0.0437 |
| O32 | y | 0.3337 | 0.1933 | 0.2556 | 0.3537 | -0.1694 | 0.8832 |
| O32 | z | 0.5215 | 0.6985 | 0.7020 | 0.2257 | 0.2318 | 0.2089 |
| O33 | x | -1.0978 | -1.3262 | -1.0022 | -0.1489 | 0.3568 | -0.8605 |
| O33 | y | -0.9286 | -0.2809 | -0.1270 | -0.0133 | -0.4021 | 0.0506 |
| O33 | z | -0.5514 | -1.2805 | -1.6650 | 0.2240 | -0.1341 | 0.3356 |
| O34 | x | 0.7308 | 0.9092 | 0.5557 | 0.1745 | -0.3452 | 0.8662 |
| O34 | y | 0.7131 | 0.2335 | 0.0939 | -0.0134 | 0.3915 | -0.1533 |
| O34 | z | 0.8882 | 1.3272 | 1.7330 | -0.0825 | 0.0728 | -0.3920 |
| O35 | x | 2.2405 | 1.0118 | 0.6035 | -0.0305 | -0.2891 | 0.3675 |
| O35 | y | -0.7667 | -0.6756 | -0.3150 | 0.9127 | 0.1457 | 0.2022 |
| O35 | z | 2.4366 | 1.5368 | 2.0859 | -1.1295 | -0.5677 | 0.6968 |
| O36 | x | -2.0949 | -1.1144 | -0.4701 | -0.0091 | 0.2350 | -0.5832 |
| O36 | y | 0.4518 | 0.4661 | 0.3051 | -0.9282 | -0.1107 | -0.2445 |
| O36 | z | -2.4384 | -1.5655 | -2.1659 | 1.1511 | 0.5619 | -0.8556 |
| Si1 | x | -0.5379 | -0.9546 | -0.4307 | -0.6711 | -0.0757 | 0.0074 |
| Si1 | y | -0.4034 | -0.8834 | -0.1922 | 0.3799 | 0.9650 | -0.8602 |
| Si1 | z | 2.5611 | -1.1851 | 0.3281 | -2.2941 | -1.0365 | 2.0863 |
| Si2 | x | 0.6956 | 0.1724 | 0.0982 | -0.0572 | -1.2496 | 0.3166 |
| Si2 | y | 1.0359 | -0.7296 | 0.9853 | -0.1240 | 0.6052 | -0.9105 |
| Si2 | z | 0.1589 | 1.2143 | 0.8702 | -0.3473 | 1.2478 | -2.4320 |
| Si3 | x | -0.3566 | -0.5784 | 0.2622 | -1.2800 | -0.2731 | 0.1996 |
| Si3 | y | 0.8943 | -0.7824 | 1.9386 | 0.1147 | -0.7510 | 0.6401 |
| Si3 | z | -1.9030 | -0.5291 | 0.9370 | 0.9962 | -0.0810 | -0.5169 |
| Si4 | x | 0.0058 | 0.7613 | 0.1157 | 1.3778 | 0.2901 | -0.1893 |
| Si4 | y | -0.4458 | 0.4284 | -1.1491 | -0.1747 | 0.4450 | -0.3777 |
| Si4 | z | 0.9481 | 0.8866 | -0.6595 | -0.4800 | 0.0290 | 0.3515 |
| Si5 | x | -0.2221 | 0.5275 | -0.7778 | 0.1722 | -0.8309 | 0.8496 |
| Si5 | y | 0.4481 | -0.6693 | -0.2553 | -0.6626 | 0.0229 | 0.7244 |
| Si5 | z | -0.3921 | -0.2838 | 0.5772 | 0.1758 | -1.2219 | 1.1227 |
| Si6 | x | -0.5478 | -0.9908 | -0.4886 | -0.6962 | -0.0179 | 0.0633 |
| Si6 | y | -0.6568 | -0.7260 | -0.1882 | 0.4221 | 0.9923 | -0.8880 |
| Si6 | z | 2.7508 | -1.2785 | 0.1972 | -2.3126 | -0.9614 | 2.1456 |
| Si7 | x | 0.9567 | 0.4746 | -0.0717 | 0.5368 | 0.1656 | 0.1656 |
| Si7 | y | 0.7723 | 0.6305 | -0.0376 | -0.2524 | -1.1093 | 0.8236 |
| Si7 | z | -2.8412 | 0.7168 | -0.3369 | 1.9152 | 1.1871 | -1.7273 |
| Si8 | x | -0.9458 | -0.1664 | -0.1210 | 0.0667 | 0.9747 | -0.0656 |
| Si8 | y | -0.8438 | 0.4721 | -0.7707 | 0.0895 | -0.0472 | 0.5521 |
| Si8 | z | -0.0645 | -1.3319 | -0.1150 | 0.0472 | -0.8319 | 1.9533 |
| Si9 | x | 0.6858 | 0.2606 | 0.1782 | -0.0207 | -1.2404 | 0.2461 |
| Si9 | y | 1.0307 | -0.7659 | 1.0181 | -0.1772 | 0.6741 | -0.9833 |
| Si9 | z | 0.0423 | 1.3344 | 0.6804 | -0.3499 | 1.4242 | -2.4744 |
| Si10 | x | -0.1609 | -0.3965 | 0.5682 | -1.1994 | -0.3340 | 0.0553 |
| Si10 | y | 0.7231 | -0.2028 | 1.8767 | 0.0817 | -0.5897 | 0.4485 |
| Si10 | z | -1.0063 | -0.4228 | 0.9690 | 0.7038 | 0.0791 | -0.3283 |
| Si11 | x | -0.0617 | 0.7547 | 0.2203 | 1.4164 | 0.2099 | -0.2228 |
| Si11 | y | -0.3345 | 0.4252 | -0.9359 | -0.2160 | 0.1811 | -0.3686 |
| Si11 | z | 0.9824 | 0.8147 | -0.8056 | -0.5659 | -0.0917 | 0.4415 |
| Si12 | x | -0.0599 | 0.3680 | -0.8350 | 0.1523 | -0.6936 | 0.5008 |
| Si12 | y | 0.2292 | -0.2799 | -0.0937 | -0.4156 | 0.4058 | 0.0703 |
| Si12 | z | -0.1692 | 0.0245 | 0.1945 | 0.1965 | -0.4970 | 0.5398 |
| Ge1 | x | 0.4635 | 0.6419 | -0.0396 | 0.4042 | 0.0563 | -0.0015 |
| Ge1 | y | -0.1268 | 0.8391 | 0.1945 | -0.2331 | -1.0435 | 0.7652 |
| Ge1 | z | -2.4871 | 0.9090 | -0.3431 | 2.2276 | 1.2467 | -2.3139 |
| Ge2 | x | -0.8686 | 0.3883 | -0.4810 | 0.2250 | 1.0057 | -0.5277 |
| Ge2 | y | -0.7974 | 0.6230 | -0.7397 | -0.0468 | 0.1289 | 0.6569 |
| Ge2 | z | -0.1275 | -0.9871 | -0.4758 | 0.4063 | -1.1263 | 2.0044 |
| Ge3 | x | 0.1395 | -0.6435 | 1.3523 | -0.3607 | 0.8497 | -0.6764 |
| Ge3 | y | -0.3129 | 0.6494 | 0.4725 | 0.6609 | -0.4519 | -0.3741 |
| Ge3 | z | 0.5870 | 0.1784 | -0.3708 | -0.2586 | 0.9849 | -0.7372 |
| Ge4 | x | 0.1633 | -0.7170 | 1.3353 | -0.3905 | 0.7568 | -0.6399 |
| Ge4 | y | -0.2585 | 0.6549 | 0.4237 | 0.5983 | -0.3627 | -0.3276 |
| Ge4 | z | 0.5830 | 0.3626 | -0.7281 | -0.0525 | 1.0833 | -0.7213 |
| Sn1 | x | 8.5226 | 3.9138 | 2.3499 | -0.1387 | -0.7405 | 1.1083 |
| Sn1 | y | 2.9396 | -2.0374 | -1.7438 | -1.7287 | -1.0492 | 5.0414 |
| Sn1 | z | -1.4769 | -1.9697 | -1.2691 | -1.2316 | 1.5876 | -0.4296 |
| Sn2 | x | -8.8762 | -3.7342 | -2.4342 | 0.4139 | 0.7929 | -0.6511 |
| Sn2 | y | -2.0687 | 2.3437 | 1.7704 | 1.5934 | 1.1751 | -4.6069 |
| Sn2 | z | 1.1956 | 1.4775 | 1.6027 | 1.2571 | -1.7325 | 0.5788 |
| Sn3 | x | 8.6027 | 3.9870 | 2.4805 | -0.2630 | -0.7313 | 0.8199 |
| Sn3 | y | 2.1450 | -1.7916 | -1.5802 | -1.5330 | -1.0736 | 4.6488 |
| Sn3 | z | -1.1255 | -1.3953 | -1.5007 | -1.1245 | 1.5429 | -0.3629 |
| Sn4 | x | -9.2055 | -3.9060 | -2.3805 | 0.4649 | 0.4968 | -0.7008 |
| Sn4 | y | -2.3736 | 1.4492 | 1.5520 | 1.7021 | 1.4368 | -5.3070 |
| Sn4 | z | 0.7533 | 1.1184 | 1.9983 | 1.0680 | -1.6757 | 0.6421 |

Summing over the atoms with a mode's eigenvector, over the roots of the masses, gives its Raman tensor, in Å²/√amu. A degenerate mode has one for each partner.

| cm⁻¹ | Symmetry | xx | yy | zz | yz | xz | xy |
| --- | --- | --- | --- | --- | --- | --- | --- |
| 31.2 | A | -0.002 | -0.004 | 0.012 | 0.005 | -0.003 | -0.015 |
| 38.0 | A | -0.034 | 0.013 | 0.026 | 0.017 | -0.016 | -0.023 |
| 42.4 | A | -0.016 | 0.046 | 0.004 | -0.007 | -0.011 | 0.025 |
| 44.5 | A | -0.099 | 0.030 | 0.046 | 0.046 | -0.008 | -0.076 |
| 47.4 | A | 0.209 | 0.033 | -0.136 | -0.122 | 0.071 | 0.226 |
| 52.6 | A | 0.088 | -0.099 | -0.033 | -0.042 | 0.015 | 0.010 |
| 55.4 | A | -0.047 | 0.127 | 0.009 | 0.036 | -0.023 | 0.029 |
| 59.8 | A | -0.023 | 0.022 | 0.003 | 0.021 | 0.023 | -0.032 |
| 65.1 | A | -0.064 | 0.032 | 0.033 | 0.028 | 0.052 | -0.056 |
| 68.7 | A | 0.024 | 0.023 | 0.002 | -0.013 | -0.030 | 0.030 |
| 71.4 | A | -0.341 | 0.079 | 0.071 | 0.125 | 0.127 | -0.233 |
| 74.6 | A | 0.462 | -0.206 | -0.100 | -0.161 | -0.133 | 0.212 |
| 76.3 | A | 0.059 | -0.004 | -0.037 | 0.000 | -0.019 | 0.033 |
| 84.4 | A | -0.005 | 0.017 | -0.018 | 0.034 | -0.024 | -0.033 |
| 88.9 | A | 0.024 | 0.104 | 0.169 | 0.079 | -0.218 | 0.167 |
| 91.3 | A | -0.040 | -0.044 | -0.039 | 0.014 | 0.016 | -0.078 |
| 93.5 | A | 0.316 | -0.022 | 0.128 | -0.250 | 0.154 | 0.215 |
| 101.7 | A | -0.044 | 0.021 | 0.012 | 0.048 | -0.018 | -0.017 |
| 107.5 | A | -0.023 | 0.057 | 0.062 | 0.044 | 0.001 | 0.028 |
| 111.0 | A | 0.005 | 0.057 | 0.044 | 0.040 | -0.004 | 0.006 |
| 117.3 | A | 0.154 | 0.188 | 0.129 | 0.026 | -0.030 | 0.078 |
| 121.8 | A | -0.057 | 0.202 | 0.252 | 0.144 | 0.020 | 0.035 |
| 123.2 | A | 0.020 | -0.212 | -0.223 | -0.129 | -0.023 | -0.004 |
| 124.5 | A | 0.035 | -0.016 | 0.049 | -0.020 | -0.017 | 0.016 |
| 133.4 | A | -0.590 | -0.447 | -0.290 | -0.091 | 0.136 | -0.249 |
| 136.8 | A | 0.325 | 0.330 | 0.047 | 0.052 | 0.012 | 0.061 |
| 141.3 | A | 0.106 | 0.061 | 0.196 | 0.030 | 0.026 | -0.041 |
| 145.4 | A | -0.266 | -0.191 | -0.173 | -0.053 | -0.043 | 0.048 |
| 148.5 | A | -0.167 | 0.001 | -0.145 | 0.011 | -0.004 | -0.009 |
| 151.7 | A | -0.127 | -0.227 | -0.229 | -0.092 | 0.011 | 0.080 |
| 158.2 | A | -0.229 | -0.136 | -0.206 | -0.079 | 0.031 | 0.048 |
| 160.9 | A | -0.008 | 0.376 | -0.170 | 0.155 | 0.060 | -0.177 |
| 164.4 | A | -0.098 | -0.062 | -0.345 | -0.011 | 0.029 | 0.133 |
| 167.8 | A | 0.041 | 0.307 | 0.248 | 0.153 | 0.165 | -0.426 |
| 168.3 | A | 0.069 | 0.119 | 0.119 | 0.058 | 0.014 | -0.123 |
| 170.9 | A | 0.067 | -0.021 | -0.114 | 0.012 | 0.006 | 0.091 |
| 173.8 | A | -0.168 | -0.145 | -0.252 | -0.036 | -0.013 | 0.190 |
| 182.6 | A | -0.007 | 0.291 | -0.035 | 0.043 | -0.052 | 0.078 |
| 192.5 | A | -0.130 | -0.115 | -0.106 | 0.044 | -0.005 | 0.085 |
| 199.4 | A | 0.376 | 0.197 | 0.197 | 0.039 | 0.064 | -0.060 |
| 206.9 | A | -0.302 | -0.042 | 0.058 | 0.090 | -0.005 | 0.069 |
| 216.9 | A | 0.032 | 0.074 | 0.013 | 0.037 | 0.032 | 0.048 |
| 225.3 | A | 0.301 | 0.261 | -0.037 | 0.139 | 0.159 | 0.058 |
| 227.3 | A | 0.399 | 0.436 | -0.010 | -0.134 | 0.101 | -0.209 |
| 230.8 | A | 0.054 | -0.060 | -0.010 | -0.063 | -0.044 | -0.070 |
| 233.8 | A | 0.045 | 0.004 | 0.122 | -0.071 | -0.019 | 0.048 |
| 238.2 | A | 0.240 | 0.146 | 0.091 | 0.023 | -0.010 | -0.073 |
| 242.9 | A | -0.161 | -0.103 | 0.074 | -0.159 | 0.039 | -0.223 |
| 249.3 | A | 0.432 | 0.322 | 0.106 | 0.058 | 0.012 | 0.032 |
| 255.7 | A | 0.363 | 0.302 | 0.133 | -0.008 | -0.014 | -0.034 |
| 260.0 | A | -0.126 | 0.151 | -0.102 | -0.133 | -0.118 | -0.141 |
| 263.6 | A | 0.574 | 0.237 | 0.089 | -0.114 | -0.056 | 0.046 |
| 266.0 | A | 0.322 | 0.142 | 0.099 | -0.079 | -0.063 | -0.018 |
| 270.4 | A | 0.397 | 0.587 | 0.110 | 0.045 | -0.004 | -0.053 |
| 281.6 | A | -0.126 | 0.140 | -0.321 | -0.129 | -0.028 | 0.042 |
| 284.6 | A | -0.011 | 0.065 | -0.076 | 0.005 | 0.013 | 0.048 |
| 291.8 | A | 0.561 | 0.481 | 0.339 | 0.066 | -0.021 | -0.043 |
| 293.8 | A | -0.614 | -0.578 | -0.499 | -0.082 | -0.072 | 0.221 |
| 297.4 | A | 0.290 | 0.300 | 0.329 | -0.055 | 0.147 | -0.127 |
| 308.7 | A | -0.188 | -0.483 | -0.345 | -0.070 | 0.057 | -0.004 |
| 310.6 | A | 0.364 | 0.145 | 0.122 | 0.101 | 0.064 | 0.157 |
| 314.1 | A | 0.426 | 0.289 | 0.150 | -0.131 | 0.019 | 0.150 |
| 319.9 | A | 0.244 | 0.158 | 0.155 | -0.068 | -0.049 | -0.084 |
| 326.5 | A | -0.153 | -0.127 | -0.068 | 0.055 | -0.045 | 0.089 |
| 330.9 | A | 0.528 | 0.286 | 0.110 | -0.180 | -0.060 | 0.144 |
| 334.5 | A | -0.056 | -0.028 | -0.057 | 0.143 | -0.072 | -0.207 |
| 336.0 | A | -0.365 | -0.422 | -0.222 | -0.120 | 0.049 | -0.094 |
| 342.9 | A | -0.309 | -0.390 | -0.260 | -0.029 | 0.160 | 0.123 |
| 346.9 | A | -0.693 | -0.511 | -0.434 | 0.127 | 0.089 | -0.090 |
| 355.4 | A | -0.243 | -0.171 | -0.228 | 0.061 | -0.073 | 0.009 |
| 360.1 | A | -0.088 | -0.294 | -0.161 | 0.013 | -0.049 | 0.022 |
| 365.6 | A | 0.116 | 0.061 | 0.298 | -0.008 | -0.011 | 0.110 |
| 367.9 | A | -0.291 | -0.291 | -0.360 | -0.077 | -0.070 | 0.065 |
| 369.3 | A | 0.414 | 0.436 | 0.386 | -0.056 | 0.021 | 0.046 |
| 372.0 | A | -0.560 | -0.379 | -0.420 | 0.045 | 0.077 | -0.107 |
| 378.7 | A | -0.900 | -0.767 | -1.106 | -0.060 | -0.065 | -0.046 |
| 380.8 | A | 0.023 | -0.138 | -0.275 | -0.073 | -0.068 | 0.128 |
| 384.3 | A | 0.268 | 0.389 | 0.298 | 0.076 | 0.006 | -0.048 |
| 390.9 | A | 0.088 | 0.112 | 0.120 | 0.098 | 0.040 | -0.020 |
| 395.3 | A | -0.223 | 0.146 | -0.131 | 0.059 | 0.130 | -0.377 |
| 404.2 | A | -0.344 | -0.451 | -0.176 | -0.102 | 0.057 | -0.055 |
| 407.3 | A | -0.096 | 0.071 | -0.098 | 0.081 | 0.000 | 0.006 |
| 411.6 | A | -0.029 | 0.221 | -0.185 | 0.056 | -0.038 | 0.147 |
| 416.4 | A | -1.112 | -0.744 | -0.668 | 0.102 | 0.020 | -0.154 |
| 418.0 | A | 0.429 | 0.192 | 0.507 | -0.124 | 0.061 | -0.131 |
| 422.7 | A | 0.195 | 0.228 | 0.276 | -0.038 | 0.125 | -0.120 |
| 423.1 | A | 0.208 | 0.093 | 0.245 | 0.009 | -0.082 | 0.074 |
| 426.9 | A | -0.395 | -0.039 | -0.519 | -0.103 | -0.044 | 0.011 |
| 429.4 | A | 0.296 | 0.211 | 0.201 | -0.014 | -0.107 | 0.224 |
| 431.5 | A | 0.148 | -0.064 | -0.294 | 0.030 | -0.033 | 0.078 |
| 435.7 | A | 0.419 | 0.279 | 0.327 | 0.096 | -0.008 | 0.201 |
| 438.0 | A | -0.161 | 0.122 | 0.188 | -0.072 | -0.047 | -0.044 |
| 442.0 | A | -0.037 | -0.010 | 0.009 | 0.054 | 0.012 | 0.079 |
| 443.3 | A | 0.000 | 0.189 | 0.211 | 0.092 | -0.009 | 0.044 |
| 454.6 | A | -1.510 | -1.502 | -1.663 | -0.028 | -0.024 | -0.100 |
| 457.9 | A | 0.180 | -0.038 | -0.065 | -0.042 | -0.039 | 0.133 |
| 467.9 | A | 0.032 | -0.088 | -0.012 | -0.003 | 0.177 | -0.165 |
| 473.2 | A | -0.259 | -0.156 | -0.219 | -0.023 | 0.028 | -0.138 |
| 475.1 | A | 0.946 | 0.993 | 1.077 | 0.097 | -0.078 | -0.023 |
| 482.6 | A | 0.736 | 0.583 | 0.897 | -0.021 | -0.051 | 0.172 |
| 495.9 | A | 0.692 | 0.222 | 0.405 | -0.066 | -0.045 | 0.292 |
| 497.4 | A | -0.095 | 0.051 | -0.056 | 0.029 | 0.047 | -0.165 |
| 512.7 | A | -0.936 | -1.103 | -0.940 | -0.025 | -0.017 | -0.241 |
| 540.0 | A | 0.605 | 0.547 | 0.974 | -0.006 | 0.230 | -0.050 |
| 542.6 | A | -0.344 | -0.232 | -0.511 | -0.018 | -0.233 | 0.096 |
| 552.7 | A | 0.214 | 0.585 | 0.862 | 0.075 | 0.331 | -0.150 |
| 557.7 | A | -0.112 | -0.191 | -0.577 | 0.053 | 0.025 | -0.024 |
| 583.1 | A | -0.183 | 0.657 | 0.233 | 0.139 | -0.007 | -0.214 |
| 589.4 | A | -0.053 | 0.496 | 0.311 | 0.069 | -0.079 | -0.145 |
| 626.8 | A | -0.178 | -0.202 | -0.126 | -0.030 | -0.097 | -0.225 |
| 647.7 | A | -0.083 | -0.149 | 0.192 | -0.037 | 0.057 | 0.084 |
| 649.3 | A | -0.144 | -0.090 | 0.035 | -0.018 | -0.050 | -0.230 |
| 655.7 | A | 0.103 | 0.469 | 0.053 | 0.064 | -0.118 | -0.184 |
| 670.2 | A | 0.103 | 0.579 | -0.552 | 0.133 | 0.183 | -0.106 |
| 672.5 | A | 0.391 | -0.171 | 0.285 | -0.169 | -0.467 | 0.540 |
| 680.3 | A | 0.397 | -0.161 | 0.032 | -0.130 | -0.309 | 0.506 |
| 685.8 | A | -0.314 | -0.048 | -0.253 | 0.052 | 0.434 | -0.567 |
| 688.0 | A | -0.422 | 0.099 | 0.340 | 0.181 | -0.225 | 0.202 |
| 697.8 | A | -0.291 | -0.556 | 0.075 | -0.103 | 0.163 | -0.306 |
| 733.9 | A | -0.003 | -0.094 | 0.390 | -0.020 | -0.080 | -0.161 |
| 750.6 | A | 0.361 | -0.171 | 0.217 | -0.027 | 0.270 | -0.063 |
| 752.2 | A | 0.029 | 0.040 | 0.012 | -0.021 | -0.003 | 0.014 |
| 775.1 | A | 0.083 | 0.039 | 0.167 | 0.214 | 0.334 | -0.177 |
| 778.0 | A | 0.147 | -0.036 | -0.312 | -0.045 | 0.072 | 0.037 |
| 785.4 | A | -0.051 | 0.318 | 0.237 | 0.256 | 0.248 | -0.298 |
| 790.7 | A | -0.580 | -0.386 | -0.572 | 0.061 | -0.028 | -0.038 |
| 799.0 | A | 0.079 | 0.013 | -0.041 | 0.035 | -0.055 | 0.095 |
| 802.2 | A | 0.272 | -0.399 | 0.151 | -0.517 | -0.001 | 0.126 |
| 803.8 | A | -0.194 | 0.082 | -0.076 | 0.081 | 0.129 | -0.181 |
| 809.9 | A | -0.075 | 0.371 | -0.103 | 0.433 | 0.028 | -0.047 |
| 883.9 | A | 0.665 | 0.624 | 0.650 | -0.508 | -0.360 | 0.262 |
| 925.1 | A | -0.402 | -0.457 | -0.541 | 0.263 | 0.063 | 0.078 |
| 938.7 | A | -0.094 | 0.207 | 0.102 | -0.308 | -0.068 | -0.291 |
| 940.5 | A | 0.229 | 0.216 | 0.350 | 0.124 | 0.077 | 0.013 |
| 948.4 | A | -0.095 | -0.422 | -0.595 | -0.120 | -0.190 | 0.494 |
| 958.3 | A | -0.158 | -0.341 | -0.117 | -0.025 | -0.475 | 0.021 |
| 959.5 | A | 0.037 | 0.031 | 0.087 | -0.052 | 0.014 | 0.016 |
| 963.0 | A | 0.082 | -0.046 | 0.384 | -0.008 | -0.089 | -0.070 |
| 979.0 | A | 0.148 | 0.162 | -0.200 | -0.044 | -0.192 | -0.199 |
| 982.7 | A | -0.058 | -0.431 | 0.265 | -0.027 | 0.129 | 0.062 |
| 984.3 | A | 0.031 | -0.108 | 0.039 | 0.016 | 0.039 | 0.043 |
| 990.4 | A | 0.203 | 0.204 | -0.090 | 0.137 | 0.269 | 0.099 |
| 1003.1 | A | 0.230 | 0.333 | 0.013 | 0.112 | 0.234 | -0.042 |
| 1012.4 | A | 0.284 | 0.046 | -0.015 | 0.342 | 0.001 | 0.064 |
| 1012.9 | A | 0.143 | 0.062 | 0.076 | 0.004 | -0.130 | 0.121 |
| 1016.4 | A | -0.053 | -0.128 | -0.129 | 0.188 | 0.141 | -0.130 |
| 1019.8 | A | 0.097 | -0.232 | -0.002 | 0.117 | -0.001 | 0.177 |
| 1023.0 | A | 0.389 | 0.376 | 0.436 | -0.087 | -0.236 | -0.038 |
| 1035.1 | A | 0.086 | -0.005 | 0.053 | -0.204 | -0.096 | 0.310 |
| 1037.1 | A | 0.458 | 0.194 | 0.424 | -0.243 | -0.255 | 0.164 |
| 1048.0 | A | 0.219 | 0.189 | -0.033 | -0.138 | -0.038 | 0.114 |
| 1050.6 | A | 0.460 | 0.351 | 0.454 | -0.164 | -0.194 | 0.120 |
| 1060.1 | A | -0.395 | -0.149 | -0.420 | 0.177 | 0.017 | -0.210 |
| 1072.8 | A | 0.015 | 0.091 | 0.099 | 0.300 | -0.049 | -0.029 |
| 1083.7 | A | 0.345 | 0.209 | 0.336 | -0.173 | -0.092 | 0.025 |
| 1090.0 | A | 0.332 | 0.280 | 0.208 | -0.294 | 0.178 | -0.182 |
| 1095.4 | A | 0.439 | 0.271 | 0.308 | -0.297 | -0.024 | 0.107 |
| 1102.9 | A | 0.634 | 0.326 | 0.407 | -0.350 | -0.164 | 0.112 |
| 1110.4 | A | -0.199 | -0.197 | -0.304 | -0.051 | 0.051 | -0.159 |
| 1118.7 | A | -0.437 | -0.155 | -0.261 | 0.081 | 0.192 | -0.131 |
| 1136.1 | A | -0.155 | -0.124 | -0.144 | 0.065 | 0.056 | -0.057 |
| 1148.8 | A | 0.440 | 0.218 | 0.135 | -0.496 | 0.131 | -0.166 |
| 1155.0 | A | -0.090 | -0.168 | 0.028 | -0.011 | 0.048 | -0.080 |
| 1161.5 | A | 0.366 | 0.297 | 0.156 | -0.136 | -0.143 | 0.225 |
| 1180.7 | A | -0.167 | -0.064 | -0.167 | 0.082 | 0.058 | 0.023 |

#### The lines of a powder

A powder sees only a tensor's mean a and its anisotropy γ, summed in squares over any partners. The activity, here for each primitive cell, is 45a² + 7γ², and the depolarisation ratio is 3γ²/(45a² + 4γ²), which is 0.75 unless the mode keeps the whole symmetry. For the strongest line, at 47 cm⁻¹ (A), a² = 0.0013 and γ² = 0.3018 Å⁴/amu, so 45a² + 7γ² = 2.17. A line's area is the activity times (ν₀ − ν)⁴ (n + 1)/ν, where ν₀ is the laser's 18,797 cm⁻¹ and n is the mode's occupation, here 3.916 at 300 K. These modes include polar ones. Light that is sent straight back makes a wave along its own path, whose field mixes those modes and moves some of their scattering to other frequencies. So the waves were found for 300 directions, and each one's scattering was shared among the modes that it is made of, with a weight of 1/(1 + (Δ/15 cm⁻¹)⁴) for its distance Δ from each. That usually lowers a polar line's activity, and mixing can raise it. The depolarisation ratios are those of the plain tensors. For this line the activity that is seen becomes 2.17. As the share of the light that is sent straight back, this line's is 20.4 × 10⁻⁹ per cm and steradian.

| cm⁻¹ | Symmetry | a² | γ² | Activity (Å⁴/amu) | Activity seen | Depolarisation | Area (strongest = 100) | Kinetic energy and motion |
| --- | --- | --- | --- | --- | --- | --- | --- | --- |
| 31.2 | A | 0 | 0.0010 | 0.0072 | 0.0071 | 0.71 | 0.7 | O 36%, Sn 30%, Ge 19% |
| 38.0 | A | 0 | 0.0063 | 0.0439 | 0.0437 | 0.75 | 3.1 | O 36%, Ge 22%, Si 21% |
| 42.4 | A | 0.0001 | 0.0053 | 0.0429 | 0.0425 | 0.59 | 2.4 | Sn 41%, O 32% |
| 44.5 | A | 0.0001 | 0.0430 | 0.304 | 0.304 | 0.74 | 15.8 | O 38%, Sn 27%, Ge 20% |
| 47.4 | A | 0.0013 | 0.302 | 2.17 | 2.17 | 0.72 | 100.0 | O 43%, Sn 21%, Si 20% |
| 52.6 | A | 0.0002 | 0.0334 | 0.244 | 0.245 | 0.70 | 9.3 | O 46%, Ge 24%, Si 16% |
| 55.4 | A | 0.0009 | 0.0318 | 0.262 | 0.262 | 0.57 | 9.0 | O 54%, Si 25% |
| 59.8 | A | 0 | 0.0076 | 0.0529 | 0.0513 | 0.75 | 1.5 | O 57%, Si 19%, Ge 18% |
| 65.1 | A | 0 | 0.0292 | 0.205 | 0.195 | 0.75 | 4.9 | O 58%, Si 17% |
| 68.7 | A | 0.0003 | 0.0064 | 0.0564 | 0.0542 | 0.51 | 1.2 | O 55%, Si 22%, Sn 17% |
| 71.4 | A | 0.0040 | 0.431 | 3.20 | 4.42 | 0.68 | 94.3 | Sn 44%, O 35% |
| 74.6 | A | 0.0027 | 0.652 | 4.69 | 3.09 | 0.72 | 60.9 | Sn 43%, O 33%, Si 16% |
| 76.3 | A | 0 | 0.0116 | 0.0826 | 0.465 | 0.73 | 8.8 | O 36%, Sn 34%, Si 16% |
| 84.4 | A | 0 | 0.0096 | 0.0671 | 0.0666 | 0.75 | 1.0 | Sn 48%, O 43% |
| 88.9 | A | 0.0098 | 0.261 | 2.27 | 2.27 | 0.53 | 32.4 | Sn 55%, O 26% |
| 91.3 | A | 0.0017 | 0.0196 | 0.212 | 0.203 | 0.38 | 2.8 | O 47%, Sn 36% |
| 93.5 | A | 0.0198 | 0.483 | 4.27 | 4.29 | 0.51 | 55.9 | O 44%, Sn 38% |
| 101.7 | A | 0 | 0.0126 | 0.0890 | 0.0944 | 0.74 | 1.1 | O 65%, Sn 20% |
| 107.5 | A | 0.0010 | 0.0150 | 0.151 | 0.129 | 0.43 | 1.3 | O 58%, Sn 22% |
| 111.0 | A | 0.0012 | 0.0070 | 0.105 | 0.103 | 0.25 | 1.0 | O 58%, Sn 28% |
| 117.3 | A | 0.0247 | 0.0254 | 1.29 | 1.48 | 0.06 | 12.8 | Sn 36%, O 34%, Ge 19% |
| 121.8 | A | 0.0175 | 0.150 | 1.83 | 1.91 | 0.32 | 15.5 | O 50%, Sn 26% |
| 123.2 | A | 0.0191 | 0.108 | 1.62 | 1.39 | 0.25 | 11.1 | O 69%, Si 16% |
| 124.5 | A | 0.0005 | 0.0065 | 0.0681 | 0.197 | 0.40 | 1.5 | Sn 40%, O 36% |
| 133.4 | A | 0.196 | 0.334 | 11.1 | 11.6 | 0.10 | 80.4 | O 49%, Sn 32% |
| 136.8 | A | 0.0547 | 0.0985 | 3.15 | 2.65 | 0.10 | 17.6 | O 55%, Sn 24% |
| 141.3 | A | 0.0147 | 0.0239 | 0.828 | 1.23 | 0.09 | 7.7 | O 54%, Sn 21% |
| 145.4 | A | 0.0441 | 0.0282 | 2.18 | 1.42 | 0.04 | 8.5 | O 63%, Sn 23% |
| 148.5 | A | 0.0107 | 0.0257 | 0.663 | 0.719 | 0.13 | 4.1 | O 65%, Sn 22% |
| 151.7 | A | 0.0378 | 0.0551 | 2.09 | 2.27 | 0.09 | 12.6 | O 52%, Sn 22% |
| 158.2 | A | 0.0361 | 0.0358 | 1.88 | 1.82 | 0.06 | 9.4 | O 62%, Si 17% |
| 160.9 | A | 0.0044 | 0.412 | 3.08 | 3.17 | 0.67 | 15.9 | O 70% |
| 164.4 | A | 0.0283 | 0.127 | 2.16 | 2.09 | 0.21 | 10.1 | O 60%, Sn 21% |
| 167.8 | A | 0.0395 | 0.755 | 7.06 | 6.97 | 0.47 | 32.6 | O 50%, Sn 31% |
| 168.3 | A | 0.0105 | 0.0587 | 0.883 | 0.927 | 0.25 | 4.3 | O 67%, Sn 16% |
| 170.9 | A | 0.0005 | 0.0498 | 0.371 | 0.377 | 0.67 | 1.7 | O 69% |
| 173.8 | A | 0.0354 | 0.123 | 2.45 | 2.42 | 0.18 | 10.7 | Sn 46%, O 42% |
| 182.6 | A | 0.0069 | 0.130 | 1.22 | 1.22 | 0.47 | 4.9 | O 69%, Si 16% |
| 192.5 | A | 0.0136 | 0.0279 | 0.807 | 0.794 | 0.12 | 3.0 | O 64%, Si 15% |
| 199.4 | A | 0.0661 | 0.0597 | 3.39 | 3.48 | 0.06 | 12.2 | O 62%, Si 15% |
| 206.9 | A | 0.0091 | 0.142 | 1.40 | 1.36 | 0.44 | 4.5 | O 57%, Ge 29% |
| 216.9 | A | 0.0016 | 0.0171 | 0.190 | 0.156 | 0.37 | 0.5 | O 64%, Ge 17% |
| 225.3 | A | 0.0307 | 0.247 | 3.11 | 3.40 | 0.31 | 9.8 | O 75% |
| 227.3 | A | 0.0758 | 0.399 | 6.20 | 5.52 | 0.24 | 15.7 | O 71% |
| 230.8 | A | 0 | 0.0424 | 0.298 | 0.629 | 0.74 | 1.7 | O 82% |
| 233.8 | A | 0.0033 | 0.0339 | 0.384 | 0.431 | 0.36 | 1.2 | O 80% |
| 238.2 | A | 0.0252 | 0.0346 | 1.38 | 1.40 | 0.08 | 3.7 | O 64%, Ge 20% |
| 242.9 | A | 0.0040 | 0.275 | 2.11 | 1.99 | 0.64 | 5.1 | O 69%, Ge 16% |
| 249.3 | A | 0.0821 | 0.0963 | 4.37 | 4.85 | 0.07 | 11.9 | O 59%, Ge 25% |
| 255.7 | A | 0.0707 | 0.0468 | 3.51 | 3.49 | 0.04 | 8.2 | O 59%, Ge 18%, Si 17% |
| 260.0 | A | 0.0007 | 0.225 | 1.60 | 1.58 | 0.73 | 3.6 | O 73% |
| 263.6 | A | 0.0899 | 0.240 | 5.73 | 5.39 | 0.14 | 12.1 | O 63%, Si 21% |
| 266.0 | A | 0.0352 | 0.0734 | 2.10 | 3.27 | 0.12 | 7.2 | O 73%, Si 17% |
| 270.4 | A | 0.133 | 0.187 | 7.29 | 6.02 | 0.08 | 13.0 | O 65%, Ge 16%, Si 15% |
| 281.6 | A | 0.0105 | 0.219 | 2.00 | 1.77 | 0.49 | 3.6 | O 73% |
| 284.6 | A | 0.0001 | 0.0224 | 0.159 | 0.642 | 0.73 | 1.3 | O 76%, Si 17% |
| 291.8 | A | 0.212 | 0.0580 | 9.95 | 11.6 | 0.02 | 22.4 | O 76%, Si 17% |
| 293.8 | A | 0.318 | 0.192 | 15.6 | 13.4 | 0.04 | 25.4 | O 78% |
| 297.4 | A | 0.0937 | 0.124 | 5.08 | 5.23 | 0.08 | 9.8 | O 79% |
| 308.7 | A | 0.115 | 0.0902 | 5.79 | 5.63 | 0.05 | 9.9 | O 80%, Si 18% |
| 310.6 | A | 0.0444 | 0.170 | 3.19 | 3.71 | 0.19 | 6.5 | O 81% |
| 314.1 | A | 0.0831 | 0.177 | 4.98 | 4.10 | 0.12 | 7.0 | O 81% |
| 319.9 | A | 0.0345 | 0.0497 | 1.90 | 1.76 | 0.09 | 2.9 | O 84% |
| 326.5 | A | 0.0135 | 0.0445 | 0.921 | 1.01 | 0.17 | 1.6 | O 79% |
| 330.9 | A | 0.0949 | 0.303 | 6.39 | 6.93 | 0.17 | 11.0 | O 82%, Si 16% |
| 334.5 | A | 0.0022 | 0.207 | 1.55 | 1.48 | 0.67 | 2.3 | O 85% |
| 336.0 | A | 0.113 | 0.109 | 5.86 | 4.96 | 0.06 | 7.7 | O 80% |
| 342.9 | A | 0.102 | 0.137 | 5.55 | 5.23 | 0.08 | 7.9 | O 81% |
| 346.9 | A | 0.298 | 0.150 | 14.5 | 15.3 | 0.03 | 22.7 | O 77% |
| 355.4 | A | 0.0457 | 0.0317 | 2.28 | 3.12 | 0.04 | 4.5 | O 88% |
| 360.1 | A | 0.0328 | 0.0418 | 1.77 | 1.81 | 0.08 | 2.5 | O 83% |
| 365.6 | A | 0.0251 | 0.0830 | 1.71 | 1.79 | 0.17 | 2.5 | O 90% |
| 367.9 | A | 0.0986 | 0.0504 | 4.79 | 7.19 | 0.03 | 9.8 | O 72%, Si 15% |
| 369.3 | A | 0.170 | 0.0188 | 7.77 | 6.35 | 0.01 | 8.6 | O 83% |
| 372.0 | A | 0.205 | 0.0852 | 9.82 | 9.54 | 0.03 | 12.8 | O 80% |
| 378.7 | A | 0.855 | 0.117 | 39.3 | 37.8 | 0.01 | 49.3 | O 82% |
| 380.8 | A | 0.0169 | 0.146 | 1.78 | 2.33 | 0.32 | 3.0 | O 78% |
| 384.3 | A | 0.101 | 0.0365 | 4.81 | 4.50 | 0.02 | 5.8 | O 80%, Si 17% |
| 390.9 | A | 0.0114 | 0.0357 | 0.762 | 0.839 | 0.16 | 1.0 | O 77%, Si 16% |
| 395.3 | A | 0.0048 | 0.598 | 4.40 | 5.10 | 0.69 | 6.3 | O 76% |
| 404.2 | A | 0.105 | 0.107 | 5.46 | 6.64 | 0.06 | 7.9 | O 73%, Si 19% |
| 407.3 | A | 0.0017 | 0.0478 | 0.411 | 0.482 | 0.54 | 0.6 | O 75%, Si 15% |
| 411.6 | A | 0 | 0.205 | 1.43 | 1.72 | 0.75 | 2.0 | O 74%, Si 21% |
| 416.4 | A | 0.708 | 0.273 | 33.8 | 20.8 | 0.02 | 23.8 | O 73%, Si 16% |
| 418.0 | A | 0.142 | 0.189 | 7.70 | 14.7 | 0.08 | 16.7 | O 77%, Si 18% |
| 422.7 | A | 0.0543 | 0.0996 | 3.14 | 3.12 | 0.11 | 3.5 | O 70%, Si 20% |
| 423.1 | A | 0.0332 | 0.0557 | 1.88 | 2.19 | 0.10 | 2.4 | O 72%, Si 24% |
| 426.9 | A | 0.101 | 0.224 | 6.10 | 6.68 | 0.12 | 7.4 | O 73%, Si 24% |
| 429.4 | A | 0.0557 | 0.194 | 3.87 | 4.55 | 0.18 | 5.0 | O 77%, Si 18% |
| 431.5 | A | 0.0049 | 0.171 | 1.42 | 2.75 | 0.57 | 3.0 | O 75%, Si 23% |
| 435.7 | A | 0.117 | 0.164 | 6.40 | 7.04 | 0.08 | 7.5 | O 77%, Si 18% |
| 438.0 | A | 0.0025 | 0.131 | 1.03 | 2.80 | 0.62 | 3.0 | O 78%, Si 17% |
| 442.0 | A | 0.0002 | 0.0292 | 0.212 | 2.16 | 0.71 | 2.3 | O 78%, Si 20% |
| 443.3 | A | 0.0178 | 0.0716 | 1.30 | 5.49 | 0.20 | 5.7 | O 83% |
| 454.6 | A | 2.43 | 0.0592 | 110 | 75.4 | 0.00 | 76.2 | O 70%, Si 23% |
| 457.9 | A | 0.0007 | 0.117 | 0.850 | 22.1 | 0.70 | 22.1 | O 67%, Si 29% |
| 467.9 | A | 0.0005 | 0.187 | 1.33 | 7.64 | 0.73 | 7.4 | O 71%, Si 28% |
| 473.2 | A | 0.0446 | 0.0691 | 2.49 | 9.96 | 0.09 | 9.5 | O 67%, Si 30% |
| 475.1 | A | 1.01 | 0.0613 | 45.9 | 26.7 | 0.00 | 25.4 | O 77%, Si 15% |
| 482.6 | A | 0.545 | 0.172 | 25.7 | 21.6 | 0.02 | 20.2 | O 68%, Si 27% |
| 495.9 | A | 0.193 | 0.444 | 11.8 | 12.7 | 0.13 | 11.4 | O 68%, Si 29% |
| 497.4 | A | 0.0011 | 0.108 | 0.806 | 4.88 | 0.67 | 4.4 | O 67%, Si 30% |
| 512.7 | A | 0.986 | 0.204 | 45.8 | 40.9 | 0.01 | 35.1 | O 77%, Ge 16% |
| 540.0 | A | 0.502 | 0.327 | 24.9 | 15.3 | 0.04 | 12.3 | O 65%, Si 31% |
| 542.6 | A | 0.131 | 0.250 | 7.65 | 12.8 | 0.11 | 10.2 | O 65%, Si 31% |
| 552.7 | A | 0.307 | 0.729 | 18.9 | 19.2 | 0.13 | 14.9 | O 61%, Si 36% |
| 557.7 | A | 0.0860 | 0.198 | 5.25 | 4.29 | 0.13 | 3.3 | O 60%, Si 34% |
| 583.1 | A | 0.0555 | 0.725 | 7.57 | 7.17 | 0.40 | 5.2 | O 59%, Si 32% |
| 589.4 | A | 0.0633 | 0.330 | 5.16 | 5.57 | 0.24 | 4.0 | O 57%, Si 32% |
| 626.8 | A | 0.0285 | 0.187 | 2.59 | 2.62 | 0.28 | 1.7 | O 57%, Si 37% |
| 647.7 | A | 0.0002 | 0.133 | 0.941 | 0.941 | 0.74 | 0.6 | O 49%, Si 45% |
| 649.3 | A | 0.0044 | 0.193 | 1.55 | 1.47 | 0.60 | 0.9 | O 53%, Si 32%, Ge 16% |
| 655.7 | A | 0.0433 | 0.311 | 4.12 | 3.89 | 0.29 | 2.4 | O 49%, Si 39% |
| 670.2 | A | 0.0019 | 1.16 | 8.17 | 10.1 | 0.74 | 6.1 | O 47%, Si 39% |
| 672.5 | A | 0.0283 | 1.88 | 14.4 | 14.0 | 0.64 | 8.4 | O 49%, Si 37% |
| 680.3 | A | 0.0080 | 1.35 | 9.78 | 7.27 | 0.70 | 4.3 | O 50%, Si 35% |
| 685.8 | A | 0.0419 | 1.60 | 13.1 | 11.8 | 0.58 | 6.9 | O 49%, Si 34%, Ge 16% |
| 688.0 | A | 0 | 0.827 | 5.79 | 7.32 | 0.75 | 4.3 | O 54%, Si 30%, Ge 16% |
| 697.8 | A | 0.0661 | 0.694 | 7.83 | 8.15 | 0.36 | 4.7 | O 54%, Si 29%, Ge 17% |
| 733.9 | A | 0.0095 | 0.297 | 2.51 | 2.54 | 0.55 | 1.4 | Si 58%, O 39% |
| 750.6 | A | 0.0184 | 0.460 | 4.05 | 3.86 | 0.52 | 2.0 | Si 64%, O 34% |
| 752.2 | A | 0.0007 | 0.0025 | 0.0504 | 0.560 | 0.18 | 0.3 | Si 63%, O 35% |
| 775.1 | A | 0.0093 | 0.578 | 4.47 | 3.44 | 0.64 | 1.7 | Si 72%, O 27%; stretches Si–O |
| 778.0 | A | 0.0045 | 0.186 | 1.50 | 1.75 | 0.59 | 0.9 | Si 65%, O 33% |
| 785.4 | A | 0.0281 | 0.760 | 6.58 | 6.66 | 0.53 | 3.3 | Si 65%, O 32% |
| 790.7 | A | 0.263 | 0.0539 | 12.2 | 11.7 | 0.01 | 5.7 | O 67%, Si 24% |
| 799.0 | A | 0.0003 | 0.0508 | 0.369 | 0.827 | 0.70 | 0.4 | Si 72%, O 27%; stretches Si–O |
| 802.2 | A | 0.0001 | 1.23 | 8.62 | 7.86 | 0.75 | 3.8 | Si 71%, O 28%; stretches Si–O |
| 803.8 | A | 0.0039 | 0.225 | 1.76 | 2.91 | 0.63 | 1.4 | Si 74%, O 25%; stretches Si–O |
| 809.9 | A | 0.0041 | 0.784 | 5.67 | 4.84 | 0.71 | 2.3 | Si 73%, O 26%; stretches Si–O |
| 883.9 | A | 0.418 | 1.37 | 28.4 | 29.6 | 0.17 | 12.6 | O 84% |
| 925.1 | A | 0.218 | 0.252 | 11.6 | 7.76 | 0.07 | 3.1 | O 67%, Si 32%; stretches Si–O |
| 938.7 | A | 0.0052 | 0.622 | 4.59 | 4.92 | 0.69 | 1.9 | O 69%, Si 30%; stretches Si–O |
| 940.5 | A | 0.0702 | 0.0806 | 3.72 | 4.46 | 0.07 | 1.8 | O 69%, Si 30%; stretches Si–O |
| 948.4 | A | 0.137 | 1.08 | 13.7 | 14.8 | 0.31 | 5.8 | O 66%, Si 33%; stretches Si–O |
| 958.3 | A | 0.0422 | 0.724 | 6.97 | 4.31 | 0.45 | 1.7 | O 75%, Si 23%; stretches Si–O |
| 959.5 | A | 0.0027 | 0.0121 | 0.204 | 1.26 | 0.22 | 0.5 | O 75%, Si 23%; stretches Si–O |
| 963.0 | A | 0.0196 | 0.184 | 2.17 | 2.37 | 0.34 | 0.9 | O 75%, Si 23%; stretches Si–O |
| 979.0 | A | 0.0013 | 0.362 | 2.59 | 2.18 | 0.72 | 0.8 | O 75%, Si 24%; stretches Si–O |
| 982.7 | A | 0.0056 | 0.428 | 3.25 | 2.53 | 0.65 | 0.9 | O 78%, Si 20%; stretches Si–O |
| 984.3 | A | 0.0002 | 0.0315 | 0.228 | 0.623 | 0.71 | 0.2 | O 77%, Si 21%; stretches Si–O |
| 990.4 | A | 0.0112 | 0.388 | 3.22 | 2.71 | 0.57 | 1.0 | O 78%, Si 20%; stretches Si–O |
| 1003.1 | A | 0.0369 | 0.287 | 3.67 | 3.09 | 0.31 | 1.1 | O 80%, Si 17%; stretches Si–O |
| 1012.4 | A | 0.0110 | 0.438 | 3.56 | 2.24 | 0.58 | 0.8 | O 79%, Si 20%; stretches Si–O |
| 1012.9 | A | 0.0088 | 0.100 | 1.10 | 1.42 | 0.38 | 0.5 | O 81%, Si 18%; stretches Si–O |
| 1016.4 | A | 0.0107 | 0.222 | 2.04 | 2.71 | 0.49 | 1.0 | O 83%, Si 15%; stretches Si–O |
| 1019.8 | A | 0.0021 | 0.220 | 1.64 | 3.30 | 0.68 | 1.2 | O 77%, Si 23%; stretches Si–O |
| 1023.0 | A | 0.160 | 0.197 | 8.60 | 6.23 | 0.07 | 2.2 | O 85%; stretches Si–O |
| 1035.1 | A | 0.0020 | 0.448 | 3.23 | 3.46 | 0.71 | 1.2 | O 78%, Si 22%; stretches Si–O |
| 1037.1 | A | 0.129 | 0.514 | 9.40 | 6.66 | 0.20 | 2.3 | O 77%, Si 23%; stretches Si–O |
| 1048.0 | A | 0.0156 | 0.157 | 1.81 | 4.40 | 0.35 | 1.5 | O 77%, Si 23%; stretches Si–O |
| 1050.6 | A | 0.178 | 0.249 | 9.74 | 6.27 | 0.08 | 2.1 | O 78%, Si 22%; stretches Si–O |
| 1060.1 | A | 0.103 | 0.294 | 6.70 | 4.50 | 0.15 | 1.5 | O 74%, Si 26%; stretches Si–O |
| 1072.8 | A | 0.0047 | 0.286 | 2.22 | 2.19 | 0.63 | 0.7 | O 74%, Si 25%; stretches Si–O |
| 1083.7 | A | 0.0880 | 0.134 | 4.90 | 5.89 | 0.09 | 1.9 | O 78%, Si 22%; stretches Si–O |
| 1090.0 | A | 0.0748 | 0.465 | 6.62 | 6.70 | 0.27 | 2.2 | O 78%, Si 21%; stretches Si–O |
| 1095.4 | A | 0.115 | 0.324 | 7.46 | 7.56 | 0.15 | 2.5 | O 78%, Si 22%; stretches Si–O |
| 1102.9 | A | 0.207 | 0.563 | 13.3 | 11.0 | 0.15 | 3.5 | O 75%, Si 24%; stretches Si–O |
| 1110.4 | A | 0.0544 | 0.103 | 3.17 | 3.16 | 0.11 | 1.0 | O 77%, Si 23%; stretches Si–O |
| 1118.7 | A | 0.0809 | 0.241 | 5.33 | 3.92 | 0.16 | 1.2 | O 75%, Si 25%; stretches Si–O |
| 1136.1 | A | 0.0199 | 0.0326 | 1.12 | 1.09 | 0.10 | 0.3 | O 76%, Si 24%; stretches Si–O |
| 1148.8 | A | 0.0700 | 0.947 | 9.78 | 6.84 | 0.41 | 2.1 | O 79%, Si 21%; stretches Si–O |
| 1155.0 | A | 0.0059 | 0.0560 | 0.656 | 2.84 | 0.34 | 0.9 | O 78%, Si 22%; stretches Si–O |
| 1161.5 | A | 0.0744 | 0.303 | 5.47 | 3.40 | 0.20 | 1.0 | O 78%, Si 22%; stretches Si–O |
| 1180.7 | A | 0.0176 | 0.0427 | 1.09 | 1.03 | 0.13 | 0.3 | O 74%, Si 26%; stretches Si–O |

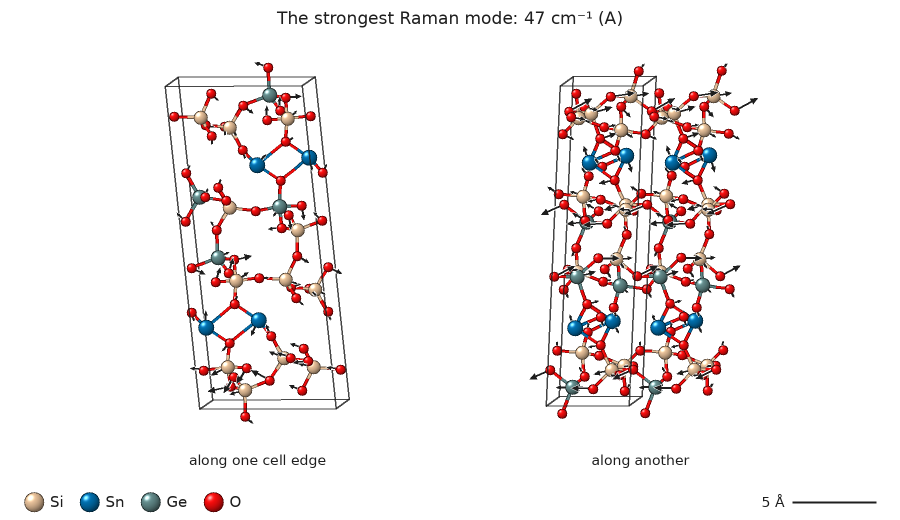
The strongest Raman mode of ordering F1-127 (P1), at 47 cm⁻¹ (A). Its kinetic energy and motion: O 43%, Sn 21%, Si 20%. The arrows give the atoms' displacements, much enlarged and seen along two edges of the cell. Those under 15% of the largest are left out.

With each line a Lorentzian of 6 cm⁻¹, an assumed width, the spectrum's peaks are as follows, in % of the tallest.

| cm⁻¹ | Height |
| --- | --- |
| 47 | 85.7 |
| 72 | 100.0 |
| 93 | 54.8 |
| 122 | 28.7 |
| 134 | 70.1 |
| 152 | 19.3 |
| 161 | 26.9 |
| 168 | 37.2 |
| 182 | 7.8 |
| 199 | 11.4 |
| 206 | 6.3 |
| 227 | 19.3 |
| 239 | 7.3 |
| 243 | 8.4 |
| 250 | 12.8 |
| 256 | 11.8 |
| 264 | 17.5 |
| 270 | 15.2 |
| 293 | 35.8 |
| 310 | 15.4 |
| 331 | 13.3 |
| 335 | 13.0 |
| 347 | 21.7 |
| 355 | 8.8 |
| 371 | 24.0 |
| 379 | 43.0 |
| 395 | 8.8 |
| 404 | 10.2 |
| 417 | 31.9 |
| 427 | 15.0 |
| 436 | 13.3 |
| 443 | 13.1 |
| 455 | 66.3 |
| 475 | 29.4 |
| 482 | 20.5 |
| 496 | 14.0 |
| 513 | 27.3 |
| 541 | 15.4 |
| 553 | 13.2 |
| 583 | 4.9 |
| 589 | 4.1 |
| 627 | 1.6 |
| 649 | 1.8 |
| 656 | 2.6 |
| 672 | 10.3 |
| 681 | 6.3 |
| 686 | 8.8 |
| 698 | 4.4 |
| 734 | 1.3 |
| 751 | 1.9 |
| 776 | 2.2 |
| 786 | 4.0 |
| 790 | 5.3 |
| 802 | 4.4 |
| 809 | 2.6 |
| 884 | 9.4 |
| 925 | 2.6 |
| 940 | 3.2 |
| 948 | 4.8 |
| 958 | 2.3 |
| 982 | 1.4 |
| 990 | 1.1 |
| 1003 | 1.2 |
| 1022 | 2.5 |
| 1036 | 2.8 |
| 1050 | 2.6 |
| 1060 | 1.5 |
| 1073 | 0.9 |
| 1084 | 2.1 |
| 1090 | 2.6 |
| 1095 | 2.8 |
| 1103 | 3.2 |
| 1110 | 1.4 |
| 1118 | 1.2 |
| 1136 | 0.5 |
| 1149 | 1.8 |
| 1154 | 1.1 |
| 1161 | 1.0 |
| 1180 | 0.3 |

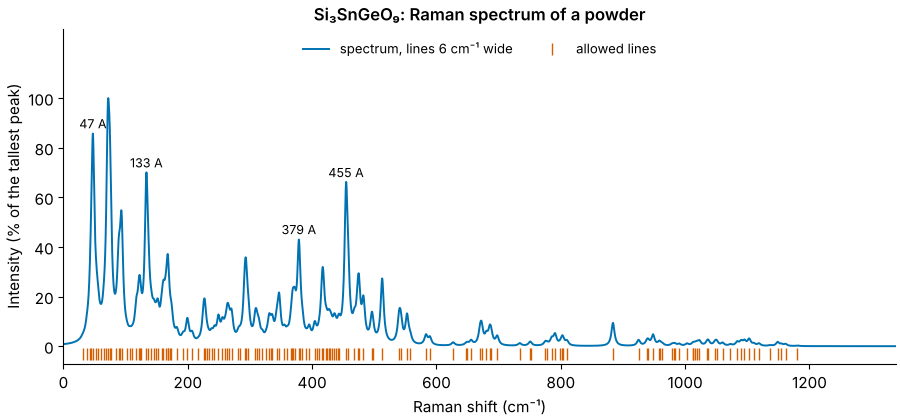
The Stokes Raman spectrum of a powder of ordering F1-127 (P1), for a laser at 532 nm and 300 K, with resonance left out, with an assumed width of 6 cm⁻¹. The ticks mark every real line that symmetry allows.

#### Error bars

The program's estimate of 0.729 Å² is 8% of the largest slope, 9.21 Å². An area goes as a slope's square, so the strongest lines' areas are within about 16%, and weak lines' less well.

The error bars are numerical, and rounded up. They leave out the functional's own error, which is usually the larger, and all effects of temperature.

### The polymorph's average

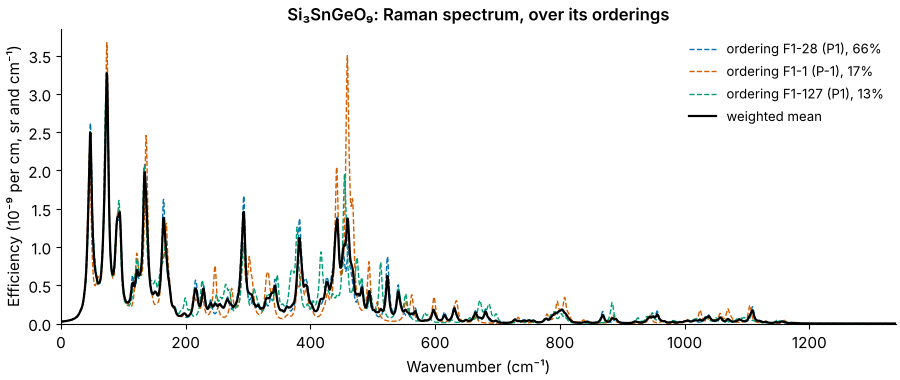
The Raman spectrum of each ordering that was calculated, with the share of the polymorph that it stands for at 300 K, and their mean, weighted by those shares alone. Real disorder would also widen the lines.

```
Our DFT code, r²SCAN, the Raman tensors by third-order perturbation theory: 56 atoms (P1 at rest), 3×2×1 k-points, 500 eV, 16 s on one NVIDIA H100 GPU
Our DFT code, r²SCAN, the Raman tensors by third-order perturbation theory: 56 atoms (P-1 at rest), 3×2×1 k-points, 500 eV, 9 s on one NVIDIA H100 GPU
Our DFT code, r²SCAN, the Raman tensors by third-order perturbation theory: 56 atoms (P1 at rest), 3×2×1 k-points, 500 eV, 6.6 min on one NVIDIA GB200 GPU
```

### Limits

The polarisability is the static one. Widths are assumed, and overtones and longitudinal lines are left out.

## The vibrations under pressure: polymorph F1 of Si3SnGeO9

### Ordering F1-28 (P1)

It stands for 66% of the polymorph at 300 K. Its modes are its own, so what follows isn't averaged with other orderings.

The modes are from r²SCAN+rVV10, in our DFT code.

Pressure shortens bonds and usually raises their frequencies, and a mode that falls instead may point to a coming distortion. The elastic constants and the atoms' shifts under strain, from strained cells, gave the cell and the atoms for a small pressure of each sign. Each of those cells then had its force constants calculated as the relaxed one had, by displacements of 0.015 Å in r²SCAN+rVV10, in our DFT code.

### The squeezed cell

Its vectors, as rows in Å, are:

```
 4.9702  -0.0063  -0.0028
-0.4212   8.2007  -0.0019
-1.1053  -1.8382  19.2491
```

It returned this stress in GPa, positive in tension:

```
-0.2861  -0.0034   0.0015
-0.0034  -0.2704  -0.0009
 0.0015  -0.0009  -0.2810
```

So its pressure is +0.2764 GPa from the relaxed cell's 0.0028, at a volume -1.20% from it. The largest force left on an atom is 19.7 meV/Å. Its displaced cells returned these forces in eV/Å, with the shifts in Å:

```
at rest
O1 0.00022 -0.00035 -0.00042
O2 -0.00226 -0.00396 -0.00138
O3 -0.00119 0.00441 0.00065
O4 -0.00175 -0.00036 -0.00392
O5 0.00124 0.00797 0.00788
O6 -0.00211 -0.00950 -0.01120
O7 -0.00151 0.00150 -0.00001
O8 0.00251 0.00369 0.00087
O9 0.00214 -0.00566 -0.00111
O10 0.00471 0.00013 0.00546
O11 -0.00339 -0.00431 0.00626
O12 0.00240 0.00387 -0.00567
O13 0.00390 -0.01333 0.00063
O14 -0.00451 0.01920 -0.00080
O15 0.00199 -0.00140 0.00211
O16 -0.00189 0.00103 -0.00031
O17 -0.00088 -0.00145 -0.00160
O18 0.00115 0.00119 0.00164
O19 0.00090 -0.00153 -0.00100
O20 -0.00114 -0.00190 -0.00020
O21 -0.00048 0.00248 0.00068
O22 -0.00249 -0.00091 -0.00418
O23 0.00011 0.00545 0.00699
O24 -0.00119 -0.00488 -0.00520
O25 -0.00061 0.00030 0.00014
O26 0.00127 0.00216 0.00125
O27 0.00059 -0.00166 -0.00022
O28 0.00133 0.00185 0.00345
O29 0.00017 -0.00154 0.00301
O30 0.00174 0.00281 -0.00410
O31 0.00242 -0.00983 0.00172
O32 -0.00139 0.00771 -0.00088
O33 0.00082 -0.00001 0.00045
O34 -0.00080 0.00008 -0.00178
O35 0.00012 0.00079 -0.00331
O36 -0.00004 -0.00093 0.00351
Si1 0.00092 0.00191 -0.00087
Si2 -0.00126 0.00030 -0.00283
Si3 0.00118 -0.00152 0.00191
Si4 -0.00368 0.00324 -0.00429
Si5 0.00310 -0.00670 0.00606
Si6 0.00055 0.00040 -0.00090
Si7 -0.00043 0.00084 -0.00036
Si8 0.00173 0.00116 -0.00301
Si9 -0.00190 -0.00340 0.00308
Si10 0.00073 -0.00022 0.00117
Si11 -0.00089 0.00281 -0.00249
Si12 -0.00019 -0.00246 0.00145
Ge1 -0.00129 -0.00142 -0.00009
Ge2 -0.00079 0.00235 -0.00031
Ge3 0.00073 -0.00150 -0.00081
Ge4 -0.00007 0.00036 0.00143
Sn1 -0.00205 -0.00023 0.00101
Sn2 0.00219 0.00060 -0.00054
Sn3 -0.00374 0.00115 0.00245
Sn4 0.00306 -0.00078 -0.00143

O1 moved by 0.01500 -0.00002 -0.00001
O1 -0.58120 0.29391 -0.22102
O2 -0.00197 -0.00441 -0.00153
O3 -0.00083 0.00343 0.00108
O4 0.00077 -0.00576 -0.00617
O5 0.00224 0.00412 0.00430
O6 -0.00035 -0.00846 0.00912
O7 -0.00144 0.00114 0.00006
O8 0.10514 0.01063 -0.00568
O9 0.03020 -0.03852 -0.00016
O10 0.00612 0.00066 0.00745
O11 -0.00467 -0.00460 0.00868
O12 -0.00004 0.00035 -0.00745
O13 0.00832 -0.03672 -0.00165
O14 -0.00471 0.02189 0.00004
O15 0.00232 -0.00117 0.00314
O16 0.03345 -0.01570 0.02998
O17 0.00302 0.00030 -0.00747
O18 0.00046 0.00030 0.00305
O19 0.00131 -0.00174 0.00012
O20 -0.00153 -0.00206 0.00106
O21 -0.00057 0.00272 0.00200
O22 -0.00211 -0.00081 -0.00317
O23 -0.00008 0.00578 0.00915
O24 -0.00136 -0.00457 -0.00317
O25 -0.00006 0.00021 0.00154
O26 0.00089 0.00196 0.00232
O27 0.00053 -0.00133 0.00108
O28 0.00198 0.00171 0.00430
O29 -0.00020 -0.00196 0.00391
O30 0.00146 0.00269 -0.00307
O31 0.00244 -0.00958 0.00258
O32 -0.00134 0.00817 -0.00005
O33 0.00183 0.00055 0.00276
O34 -0.00041 0.00012 -0.00014
O35 -0.00029 0.00036 -0.00204
O36 -0.00039 -0.00274 0.00495
Si1 0.00156 0.00341 -0.00307
Si2 0.22609 -0.16079 0.04738
Si3 0.00069 -0.00240 0.00110
Si4 -0.00777 0.01546 -0.00159
Si5 0.00292 -0.01257 -0.00193
Si6 -0.00054 0.00282 0.00045
Si7 0.18686 -0.07537 0.12743
Si8 0.00206 0.00200 -0.00529
Si9 -0.00176 -0.00326 0.00075
Si10 0.00043 -0.00057 -0.00132
Si11 -0.00099 0.00230 -0.00505
Si12 -0.00025 -0.00284 -0.00063
Ge1 -0.00058 0.01203 0.01983
Ge2 -0.00098 0.00239 -0.00270
Ge3 0.00086 -0.00126 -0.00371
Ge4 0.00018 0.00054 -0.00116
Sn1 -0.00842 0.00475 -0.00249
Sn2 0.00239 0.00040 -0.00195
Sn3 -0.00364 0.00160 0.00102
Sn4 0.00196 -0.00952 -0.00693

O1 moved by -0.01500 0.00002 0.00001
O1 0.57905 -0.28490 0.23109
O2 -0.00255 -0.00352 -0.00124
O3 -0.00156 0.00538 0.00021
O4 -0.00432 0.00509 -0.00168
O5 0.00024 0.01181 0.01146
O6 -0.00355 -0.01054 -0.03118
O7 -0.00157 0.00186 -0.00009
O8 -0.10017 -0.00387 0.00659
O9 -0.02625 0.02800 -0.00232
O10 0.00332 -0.00038 0.00350
O11 -0.00212 -0.00402 0.00385
O12 0.00487 0.00738 -0.00388
O13 -0.00083 0.01031 0.00289
O14 -0.00431 0.01654 -0.00164
O15 0.00165 -0.00163 0.00108
O16 -0.03674 0.01729 -0.02981
O17 -0.00477 -0.00319 0.00431
O18 0.00184 0.00206 0.00023
O19 0.00049 -0.00131 -0.00212
O20 -0.00076 -0.00174 -0.00146
O21 -0.00038 0.00224 -0.00063
O22 -0.00286 -0.00101 -0.00519
O23 0.00030 0.00512 0.00484
O24 -0.00102 -0.00520 -0.00721
O25 -0.00117 0.00039 -0.00125
O26 0.00164 0.00236 0.00017
O27 0.00065 -0.00199 -0.00152
O28 0.00069 0.00198 0.00261
O29 0.00054 -0.00112 0.00211
O30 0.00202 0.00292 -0.00513
O31 0.00241 -0.01007 0.00086
O32 -0.00144 0.00724 -0.00171
O33 -0.00020 -0.00054 -0.00183
O34 -0.00119 0.00004 -0.00341
O35 0.00052 0.00121 -0.00457
O36 0.00033 0.00087 0.00208
Si1 0.00028 0.00042 0.00134
Si2 -0.21095 0.14511 -0.04967
Si3 0.00165 -0.00064 0.00274
Si4 0.00044 -0.00904 -0.00697
Si5 0.00330 -0.00092 0.01397
Si6 0.00167 -0.00200 -0.00225
Si7 -0.20285 0.08382 -0.14226
Si8 0.00141 0.00033 -0.00073
Si9 -0.00205 -0.00353 0.00539
Si10 0.00104 0.00012 0.00366
Si11 -0.00078 0.00332 0.00006
Si12 -0.00014 -0.00208 0.00351
Ge1 -0.00210 -0.01496 -0.02011
Ge2 -0.00061 0.00231 0.00207
Ge3 0.00061 -0.00175 0.00208
Ge4 -0.00032 0.00019 0.00401
Sn1 0.00420 -0.00516 0.00445
Sn2 0.00199 0.00079 0.00087
Sn3 -0.00384 0.00071 0.00387
Sn4 0.00426 0.00789 0.00401

O1 moved by -0.00077 0.01498 0.00000
O1 0.31270 -0.28281 0.10963
O2 -0.00200 -0.00246 -0.00107
O3 -0.00142 0.00528 -0.00056
O4 -0.00749 0.01011 -0.00415
O5 0.00038 0.01722 0.01111
O6 -0.00717 -0.02033 -0.02881
O7 -0.00186 0.00239 -0.00018
O8 -0.00913 -0.01364 0.00607
O9 -0.03300 0.02343 -0.00281
O10 0.00358 -0.00074 0.00378
O11 -0.00288 -0.00442 0.00486
O12 0.00518 0.01452 -0.00538
O13 -0.02074 0.04576 -0.00187
O14 -0.00402 0.01705 -0.00043
O15 0.00185 -0.00131 0.00193
O16 -0.01835 -0.00225 -0.01566
O17 -0.00384 -0.00181 0.00361
O18 0.00164 0.00172 0.00059
O19 0.00069 -0.00141 -0.00155
O20 -0.00099 -0.00190 -0.00082
O21 -0.00039 0.00235 -0.00039
O22 -0.00267 -0.00098 -0.00470
O23 0.00022 0.00526 0.00587
O24 -0.00105 -0.00495 -0.00618
O25 -0.00075 -0.00016 -0.00059
O26 0.00146 0.00228 0.00072
O27 0.00061 -0.00182 -0.00088
O28 0.00100 0.00281 0.00318
O29 0.00070 -0.00044 0.00221
O30 0.00187 0.00285 -0.00463
O31 0.00242 -0.00996 0.00129
O32 -0.00159 0.00754 -0.00110
O33 0.00280 -0.00336 -0.00104
O34 -0.00102 0.00012 -0.00257
O35 0.00030 0.00095 -0.00392
O36 0.00179 0.00145 0.00141
Si1 0.00065 0.00167 0.00119
Si2 -0.15423 0.16090 -0.02277
Si3 0.00151 -0.00227 0.00108
Si4 0.00108 -0.02802 -0.00329
Si5 0.00227 -0.00153 0.01021
Si6 0.00111 -0.00423 -0.00023
Si7 -0.06750 0.08290 -0.05112
Si8 0.00163 -0.00101 -0.00032
Si9 -0.00198 -0.00342 0.00423
Si10 0.00104 0.00033 0.00197
Si11 -0.00083 0.00310 -0.00118
Si12 -0.00046 -0.00289 0.00232
Ge1 0.00005 -0.02249 -0.02000
Ge2 -0.00070 0.00232 0.00087
Ge3 0.00066 -0.00130 0.00078
Ge4 -0.00018 0.00022 0.00271
Sn1 -0.00236 -0.00142 0.00531
Sn2 0.00208 0.00075 0.00006
Sn3 -0.00384 0.00072 0.00318
Sn4 0.00116 0.00737 -0.00197

O1 moved by 0.00077 -0.01498 0.00000
O1 -0.32396 0.28992 -0.11168
O2 -0.00250 -0.00545 -0.00173
O3 -0.00095 0.00349 0.00183
O4 0.00406 -0.01087 -0.00366
O5 0.00212 -0.00135 0.00453
O6 0.00306 0.00114 0.00674
O7 -0.00117 0.00061 0.00013
O8 0.01447 0.02123 -0.00437
O9 0.03650 -0.03430 0.00034
O10 0.00586 0.00101 0.00719
O11 -0.00392 -0.00422 0.00770
O12 -0.00041 -0.00681 -0.00591
O13 0.02931 -0.07400 0.00309
O14 -0.00500 0.02142 -0.00117
O15 0.00213 -0.00149 0.00229
O16 0.01468 0.00446 0.01508
O17 0.00206 -0.00112 -0.00677
O18 0.00066 0.00064 0.00270
O19 0.00111 -0.00165 -0.00044
O20 -0.00130 -0.00190 0.00042
O21 -0.00057 0.00261 0.00176
O22 -0.00230 -0.00084 -0.00366
O23 0.00000 0.00565 0.00813
O24 -0.00134 -0.00481 -0.00419
O25 -0.00047 0.00076 0.00089
O26 0.00107 0.00204 0.00178
O27 0.00057 -0.00150 0.00045
O28 0.00167 0.00090 0.00373
O29 -0.00036 -0.00264 0.00381
O30 0.00161 0.00277 -0.00357
O31 0.00242 -0.00969 0.00215
O32 -0.00120 0.00788 -0.00066
O33 -0.00116 0.00335 0.00196
O34 -0.00058 0.00004 -0.00097
O35 -0.00007 0.00063 -0.00269
O36 -0.00186 -0.00329 0.00561
Si1 0.00120 0.00220 -0.00294
Si2 0.16431 -0.16612 0.01923
Si3 0.00084 -0.00082 0.00278
Si4 -0.00849 0.03462 -0.00528
Si5 0.00395 -0.01202 0.00171
Si6 -0.00004 0.00506 -0.00142
Si7 0.06514 -0.08217 0.04953
Si8 0.00183 0.00333 -0.00572
Si9 -0.00183 -0.00337 0.00190
Si10 0.00042 -0.00077 0.00035
Si11 -0.00095 0.00251 -0.00383
Si12 0.00008 -0.00204 0.00055
Ge1 -0.00258 0.01971 0.01978
Ge2 -0.00089 0.00239 -0.00150
Ge3 0.00081 -0.00171 -0.00242
Ge4 0.00004 0.00050 0.00012
Sn1 -0.00173 0.00091 -0.00329
Sn2 0.00231 0.00044 -0.00115
Sn3 -0.00364 0.00160 0.00170
Sn4 0.00496 -0.00888 -0.00090

O1 moved by -0.00086 -0.00142 0.01491
O1 -0.21326 0.10525 -0.23028
O2 -0.00139 -0.00352 -0.00245
O3 -0.00079 0.00084 0.00071
O4 -0.00286 -0.00257 -0.00935
O5 0.00169 0.00372 -0.00079
O6 0.01844 -0.01476 0.03893
O7 -0.00144 0.00128 -0.00020
O8 0.00376 0.01024 -0.01707
O9 0.01139 -0.01860 -0.01779
O10 0.00862 0.00108 0.01158
O11 -0.00638 -0.00557 0.01184
O12 0.00250 0.00468 -0.01114
O13 0.00766 -0.01964 -0.01247
O14 -0.00458 0.02580 0.00204
O15 0.00291 -0.00053 0.00485
O16 0.03110 -0.01349 0.01493
O17 0.00183 0.00319 -0.00795
O18 -0.00055 -0.00125 0.00527
O19 0.00200 -0.00209 0.00203
O20 -0.00212 -0.00234 0.00300
O21 -0.00064 0.00331 0.00416
O22 -0.00148 -0.00066 -0.00148
O23 -0.00040 0.00634 0.01273
O24 -0.00163 -0.00397 0.00039
O25 0.00077 -0.00017 0.00375
O26 0.00023 0.00161 0.00418
O27 0.00042 -0.00075 0.00331
O28 0.00268 0.00211 0.00600
O29 -0.00076 -0.00242 0.00565
O30 0.00099 0.00249 -0.00133
O31 0.00246 -0.00920 0.00403
O32 -0.00138 0.00858 0.00144
O33 0.00293 0.00011 0.00485
O34 0.00019 0.00025 0.00266
O35 -0.00100 -0.00037 0.00015
O36 -0.00337 -0.00446 0.00683
Si1 0.00201 0.00717 -0.00678
Si2 0.02555 -0.02903 0.06518
Si3 -0.00055 -0.00592 -0.00053
Si4 -0.00377 0.00756 0.00688
Si5 0.00395 -0.01971 -0.01540
Si6 -0.00066 0.00486 0.00505
Si7 0.11880 -0.03849 0.15023
Si8 0.00209 0.00242 -0.00910
Si9 -0.00150 -0.00301 -0.00322
Si10 0.00027 -0.00069 -0.00552
Si11 -0.00118 0.00148 -0.00934
Si12 -0.00053 -0.00373 -0.00493
Ge1 0.00026 0.00007 0.01915
Ge2 -0.00130 0.00247 -0.00676
Ge3 0.00106 -0.00090 -0.00844
Ge4 0.00063 0.00079 -0.00563
Sn1 -0.00144 0.00547 -0.00238
Sn2 0.00276 -0.00005 -0.00445
Sn3 -0.00344 0.00225 -0.00132
Sn4 -0.00158 -0.00753 -0.00570

O1 moved by 0.00086 0.00142 -0.01491
O1 0.22444 -0.11047 0.23436
O2 -0.00315 -0.00441 -0.00027
O3 -0.00161 0.00803 0.00063
O4 -0.00069 0.00189 0.00146
O5 0.00079 0.01225 0.01664
O6 -0.02335 -0.00394 -0.06281
O7 -0.00157 0.00171 0.00020
O8 0.00110 -0.00293 0.01902
O9 -0.00712 0.00727 0.01568
O10 0.00073 -0.00085 -0.00071
O11 -0.00036 -0.00305 0.00063
O12 0.00231 0.00310 -0.00023
O13 -0.00002 -0.00660 0.01361
O14 -0.00444 0.01254 -0.00365
O15 0.00107 -0.00228 -0.00062
O16 -0.03432 0.01532 -0.01533
O17 -0.00357 -0.00606 0.00470
O18 0.00286 0.00364 -0.00201
O19 -0.00020 -0.00096 -0.00404
O20 -0.00016 -0.00147 -0.00341
O21 -0.00031 0.00164 -0.00280
O22 -0.00350 -0.00115 -0.00689
O23 0.00062 0.00456 0.00124
O24 -0.00075 -0.00581 -0.01079
O25 -0.00199 0.00077 -0.00347
O26 0.00230 0.00271 -0.00169
O27 0.00076 -0.00258 -0.00375
O28 -0.00001 0.00160 0.00090
O29 0.00110 -0.00066 0.00036
O30 0.00249 0.00313 -0.00688
O31 0.00239 -0.01045 -0.00059
O32 -0.00141 0.00684 -0.00321
O33 -0.00127 -0.00014 -0.00397
O34 -0.00179 -0.00010 -0.00622
O35 0.00123 0.00194 -0.00677
O36 0.00328 0.00260 0.00017
Si1 -0.00018 -0.00341 0.00504
Si2 -0.02946 0.03089 -0.07152
Si3 0.00292 0.00292 0.00432
Si4 -0.00355 -0.00126 -0.01547
Si5 0.00223 0.00647 0.02766
Si6 0.00177 -0.00410 -0.00697
Si7 -0.12852 0.04304 -0.15430
Si8 0.00137 -0.00010 0.00310
Si9 -0.00231 -0.00379 0.00938
Si10 0.00120 0.00024 0.00788
Si11 -0.00060 0.00415 0.00436
Si12 0.00014 -0.00120 0.00784
Ge1 -0.00285 -0.00290 -0.01920
Ge2 -0.00029 0.00223 0.00615
Ge3 0.00041 -0.00210 0.00684
Ge4 -0.00077 -0.00007 0.00849
Sn1 -0.00263 -0.00593 0.00445
Sn2 0.00163 0.00126 0.00337
Sn3 -0.00403 0.00004 0.00621
Sn4 0.00763 0.00598 0.00289

O2 moved by 0.01500 -0.00002 -0.00001
O1 0.00051 -0.00008 0.00050
O2 -0.54758 -0.27718 0.23062
O3 -0.00045 0.02359 0.01240
O4 -0.00381 -0.00110 -0.00607
O5 0.02456 0.02242 -0.01899
O6 -0.00296 -0.00536 -0.00523
O7 0.10608 -0.00637 0.00634
O8 0.00117 0.00350 0.00217
O9 0.00185 -0.00357 -0.00028
O10 0.00156 0.00461 0.00670
O11 -0.00072 0.00153 0.00690
O12 0.00419 0.00428 -0.01006
O13 0.00486 -0.01768 -0.00068
O14 0.01307 0.05310 -0.01418
O15 0.00065 -0.00345 -0.01460
O16 -0.00218 0.00069 -0.00079
O17 -0.00013 -0.00051 -0.00276
O18 0.00007 0.00056 0.00462
O19 0.00046 -0.00134 -0.00217
O20 -0.00078 -0.00174 -0.00139
O21 -0.00040 0.00208 -0.00070
O22 -0.00297 -0.00088 -0.00514
O23 0.00031 0.00511 0.00491
O24 -0.00101 -0.00525 -0.00738
O25 -0.00105 0.00054 -0.00103
O26 0.00168 0.00238 0.00009
O27 0.00067 -0.00197 -0.00156
O28 0.00096 0.00175 0.00240
O29 0.00044 -0.00142 0.00189
O30 0.00211 0.00300 -0.00507
O31 0.00237 -0.01016 0.00086
O32 -0.00141 0.00750 -0.00180
O33 0.00039 -0.00004 -0.00129
O34 -0.00137 -0.00048 -0.00398
O35 0.00051 0.00190 -0.00489
O36 0.00031 -0.00060 0.00225
Si1 -0.00055 -0.00531 -0.01250
Si2 -0.00049 0.00276 -0.00301
Si3 0.20020 0.06791 -0.15859
Si4 -0.00240 0.01309 0.01215
Si5 0.00970 -0.02680 0.00269
Si6 0.19264 0.15281 -0.03768
Si7 0.00090 -0.00255 -0.00593
Si8 0.00161 0.00107 -0.00055
Si9 -0.00214 -0.00383 0.00548
Si10 0.00097 -0.00026 0.00367
Si11 -0.00081 0.00330 -0.00017
Si12 -0.00005 -0.00198 0.00419
Ge1 -0.00279 -0.00356 0.00173
Ge2 -0.00053 0.00236 0.00214
Ge3 0.00052 -0.00164 0.00197
Ge4 -0.00035 0.00019 0.00414
Sn1 -0.00227 0.00014 0.00231
Sn2 0.00477 -0.00082 0.00141
Sn3 -0.00378 0.00514 0.00410
Sn4 0.00294 -0.00140 -0.00013

O2 moved by -0.01500 0.00002 0.00001
O1 -0.00007 -0.00061 -0.00135
O2 0.54408 0.27996 -0.22018
O3 -0.00161 -0.01445 -0.01095
O4 0.00033 0.00039 -0.00177
O5 -0.02233 -0.00698 0.03539
O6 -0.00127 -0.01362 -0.01717
O7 -0.10909 0.00868 -0.00729
O8 0.00387 0.00388 -0.00044
O9 0.00242 -0.00776 -0.00194
O10 0.00780 -0.00432 0.00421
O11 -0.00600 -0.01008 0.00561
O12 0.00059 0.00345 -0.00123
O13 0.00295 -0.00895 0.00196
O14 -0.02192 -0.01402 0.01221
O15 0.00298 0.00068 0.01919
O16 -0.00159 0.00137 0.00017
O17 -0.00162 -0.00240 -0.00044
O18 0.00225 0.00183 -0.00135
O19 0.00134 -0.00171 0.00017
O20 -0.00151 -0.00207 0.00099
O21 -0.00055 0.00288 0.00207
O22 -0.00200 -0.00093 -0.00322
O23 -0.00009 0.00579 0.00908
O24 -0.00137 -0.00452 -0.00300
O25 -0.00017 0.00006 0.00132
O26 0.00085 0.00193 0.00241
O27 0.00051 -0.00135 0.00113
O28 0.00171 0.00195 0.00451
O29 -0.00010 -0.00166 0.00413
O30 0.00137 0.00262 -0.00312
O31 0.00248 -0.00949 0.00259
O32 -0.00137 0.00791 0.00004
O33 0.00125 0.00003 0.00220
O34 -0.00023 0.00064 0.00044
O35 -0.00027 -0.00033 -0.00173
O36 -0.00038 -0.00126 0.00478
Si1 0.00238 0.00906 0.01066
Si2 -0.00206 -0.00218 -0.00264
Si3 -0.18439 -0.06565 0.14770
Si4 -0.00502 -0.00668 -0.02088
Si5 -0.00342 0.01327 0.00947
Si6 -0.20591 -0.16772 0.03776
Si7 -0.00173 0.00425 0.00521
Si8 0.00186 0.00126 -0.00548
Si9 -0.00166 -0.00297 0.00066
Si10 0.00050 -0.00019 -0.00135
Si11 -0.00096 0.00232 -0.00484
Si12 -0.00033 -0.00294 -0.00132
Ge1 0.00022 0.00075 -0.00192
Ge2 -0.00106 0.00235 -0.00277
Ge3 0.00095 -0.00137 -0.00360
Ge4 0.00021 0.00054 -0.00131
Sn1 -0.00184 -0.00061 -0.00031
Sn2 -0.00045 0.00205 -0.00252
Sn3 -0.00368 -0.00290 0.00079
Sn4 0.00317 -0.00016 -0.00274

O2 moved by -0.00077 0.01498 0.00000
O1 -0.00024 0.00111 0.00010
O2 -0.24640 -0.27457 0.06336
O3 0.01787 0.05434 0.02248
O4 -0.00252 -0.00204 -0.00537
O5 0.01586 0.00439 -0.00900
O6 -0.00235 -0.00270 -0.00804
O7 0.00075 -0.01600 0.00543
O8 0.00235 0.00704 0.00334
O9 0.00175 -0.00244 -0.00268
O10 -0.00034 0.01040 0.00574
O11 0.00232 0.00583 0.00795
O12 0.00312 0.00364 -0.00852
O13 0.00415 -0.01730 0.00140
O14 0.02163 0.05168 -0.01713
O15 0.00605 -0.01666 -0.00683
O16 -0.00203 0.00116 0.00052
O17 -0.00021 -0.00082 -0.00274
O18 -0.00113 0.00127 0.00758
O19 0.00070 -0.00155 -0.00159
O20 -0.00098 -0.00183 -0.00073
O21 -0.00045 0.00229 0.00006
O22 -0.00280 -0.00076 -0.00451
O23 0.00021 0.00532 0.00608
O24 -0.00111 -0.00505 -0.00622
O25 -0.00081 0.00043 -0.00037
O26 0.00145 0.00226 0.00071
O27 0.00064 -0.00177 -0.00089
O28 0.00118 0.00178 0.00296
O29 0.00028 -0.00152 0.00248
O30 0.00203 0.00308 -0.00458
O31 0.00238 -0.01001 0.00139
O32 -0.00140 0.00762 -0.00130
O33 0.00058 0.00010 -0.00030
O34 -0.00016 -0.00129 -0.00290
O35 0.00071 0.00160 -0.00418
O36 0.00004 -0.00092 0.00299
Si1 0.00167 -0.01710 -0.02509
Si2 0.00055 -0.00014 -0.00623
Si3 0.03295 0.06429 -0.02992
Si4 -0.00204 0.01380 0.00503
Si5 0.00802 -0.03672 0.00741
Si6 0.13921 0.17385 -0.01352
Si7 -0.00048 -0.00770 -0.00216
Si8 0.00169 0.00121 -0.00192
Si9 -0.00199 -0.00403 0.00444
Si10 0.00083 -0.00026 0.00230
Si11 -0.00094 0.00291 -0.00161
Si12 -0.00012 -0.00222 0.00276
Ge1 -0.00224 -0.00171 0.00320
Ge2 -0.00061 0.00249 0.00071
Ge3 0.00064 -0.00158 0.00042
Ge4 -0.00018 0.00029 0.00269
Sn1 -0.00221 0.00013 0.00132
Sn2 0.00191 0.00072 0.00310
Sn3 -0.00271 0.00526 0.00128
Sn4 0.00292 -0.00161 -0.00087

O2 moved by 0.00077 -0.01498 0.00000
O1 0.00069 -0.00181 -0.00093
O2 0.25444 0.27449 -0.06819
O3 -0.02091 -0.04695 -0.02161
O4 -0.00099 0.00133 -0.00248
O5 -0.01358 0.01163 0.02491
O6 -0.00188 -0.01632 -0.01435
O7 -0.00389 0.01922 -0.00546
O8 0.00267 0.00035 -0.00156
O9 0.00253 -0.00887 0.00050
O10 0.00977 -0.01018 0.00513
O11 -0.00914 -0.01448 0.00448
O12 0.00168 0.00410 -0.00280
O13 0.00364 -0.00938 -0.00014
O14 -0.03004 -0.01292 0.01524
O15 -0.00218 0.01376 0.01146
O16 -0.00175 0.00089 -0.00111
O17 -0.00155 -0.00209 -0.00045
O18 0.00349 0.00117 -0.00441
O19 0.00110 -0.00151 -0.00041
O20 -0.00131 -0.00198 0.00033
O21 -0.00050 0.00266 0.00131
O22 -0.00217 -0.00105 -0.00385
O23 0.00001 0.00558 0.00792
O24 -0.00128 -0.00471 -0.00415
O25 -0.00041 0.00017 0.00067
O26 0.00108 0.00206 0.00180
O27 0.00054 -0.00155 0.00046
O28 0.00149 0.00193 0.00395
O29 0.00006 -0.00156 0.00354
O30 0.00144 0.00254 -0.00362
O31 0.00247 -0.00964 0.00206
O32 -0.00139 0.00779 -0.00045
O33 0.00107 -0.00011 0.00121
O34 -0.00142 0.00145 -0.00064
O35 -0.00048 -0.00005 -0.00243
O36 -0.00012 -0.00093 0.00404
Si1 0.00015 0.02095 0.02366
Si2 -0.00306 0.00077 0.00053
Si3 -0.03134 -0.06838 0.03470
Si4 -0.00533 -0.00731 -0.01361
Si5 -0.00184 0.02335 0.00474
Si6 -0.14934 -0.17899 0.01292
Si7 -0.00039 0.00938 0.00139
Si8 0.00177 0.00112 -0.00411
Si9 -0.00182 -0.00276 0.00170
Si10 0.00063 -0.00018 0.00002
Si11 -0.00083 0.00271 -0.00339
Si12 -0.00026 -0.00271 0.00012
Ge1 -0.00035 -0.00114 -0.00341
Ge2 -0.00098 0.00221 -0.00135
Ge3 0.00083 -0.00143 -0.00206
Ge4 0.00004 0.00043 0.00014
Sn1 -0.00190 -0.00059 0.00069
Sn2 0.00240 0.00056 -0.00420
Sn3 -0.00479 -0.00308 0.00358
Sn4 0.00320 0.00005 -0.00200

O2 moved by -0.00086 -0.00142 0.01491
O1 0.00010 -0.00018 -0.00161
O2 0.27123 0.11364 -0.28562
O3 -0.00069 -0.00144 -0.02004
O4 -0.00007 -0.00084 0.00203
O5 -0.03093 -0.00918 0.02880
O6 -0.00060 -0.01351 -0.02336
O7 -0.01505 0.00870 -0.01953
O8 0.00390 0.00573 -0.00098
O9 0.00282 -0.01078 -0.00139
O10 0.00457 -0.00259 0.00147
O11 -0.00372 -0.00654 0.00232
O12 0.00045 0.00232 0.00027
O13 0.00359 -0.00711 0.00348
O14 -0.01542 0.00228 -0.00563
O15 -0.01624 -0.00132 0.05142
O16 -0.00109 0.00202 0.00235
O17 -0.00254 -0.00373 0.00178
O18 0.00395 0.00444 -0.00335
O19 0.00215 -0.00210 0.00233
O20 -0.00219 -0.00237 0.00319
O21 -0.00069 0.00360 0.00462
O22 -0.00112 -0.00064 -0.00134
O23 -0.00042 0.00643 0.01292
O24 -0.00168 -0.00387 0.00098
O25 0.00066 -0.00035 0.00350
O26 0.00010 0.00151 0.00451
O27 0.00039 -0.00078 0.00346
O28 0.00241 0.00213 0.00645
O29 -0.00061 -0.00192 0.00611
O30 0.00077 0.00240 -0.00142
O31 0.00251 -0.00891 0.00421
O32 -0.00131 0.00831 0.00171
O33 0.00195 0.00022 0.00544
O34 0.00074 0.00113 0.00376
O35 -0.00162 -0.00246 0.00064
O36 -0.00124 -0.00209 0.00719
Si1 0.00002 0.00362 0.01154
Si2 -0.00216 -0.00573 -0.00515
Si3 -0.15921 -0.05314 0.20017
Si4 -0.00304 -0.00489 -0.02534
Si5 0.00055 0.00615 0.01856
Si6 -0.03109 -0.03204 0.07221
Si7 -0.00392 0.00491 0.01087
Si8 0.00218 0.00158 -0.00996
Si9 -0.00127 -0.00263 -0.00330
Si10 0.00004 -0.00015 -0.00596
Si11 -0.00125 0.00128 -0.00920
Si12 -0.00063 -0.00384 -0.00630
Ge1 -0.00049 0.00427 -0.00744
Ge2 -0.00144 0.00244 -0.00733
Ge3 0.00134 -0.00113 -0.00873
Ge4 0.00068 0.00093 -0.00627
Sn1 -0.00156 -0.00105 -0.00327
Sn2 -0.00355 0.00674 -0.00781
Sn3 -0.00384 -0.00973 -0.00269
Sn4 0.00357 0.00027 -0.00524

O2 moved by 0.00086 0.00142 -0.01491
O1 0.00034 -0.00051 0.00075
O2 -0.29177 -0.12689 0.29294
O3 -0.00153 0.01075 0.02154
O4 -0.00345 0.00011 -0.00986
O5 0.03276 0.02469 -0.01270
O6 -0.00362 -0.00547 0.00094
O7 0.01241 -0.00578 0.01976
O8 0.00113 0.00167 0.00270
O9 0.00145 -0.00057 -0.00085
O10 0.00481 0.00291 0.00950
O11 -0.00302 -0.00204 0.01026
O12 0.00435 0.00541 -0.01161
O13 0.00420 -0.01955 -0.00223
O14 0.00660 0.03632 0.00412
O15 0.02088 -0.00150 -0.04891
O16 -0.00270 0.00004 -0.00299
O17 0.00080 0.00082 -0.00500
O18 -0.00170 -0.00211 0.00674
O19 -0.00035 -0.00095 -0.00434
O20 -0.00010 -0.00143 -0.00360
O21 -0.00026 0.00135 -0.00326
O22 -0.00386 -0.00118 -0.00703
O23 0.00065 0.00447 0.00104
O24 -0.00070 -0.00590 -0.01139
O25 -0.00188 0.00095 -0.00322
O26 0.00244 0.00281 -0.00202
O27 0.00079 -0.00255 -0.00391
O28 0.00026 0.00157 0.00044
O29 0.00095 -0.00115 -0.00011
O30 0.00271 0.00322 -0.00679
O31 0.00234 -0.01074 -0.00077
O32 -0.00147 0.00710 -0.00349
O33 -0.00031 -0.00023 -0.00456
O34 -0.00236 -0.00098 -0.00734
O35 0.00185 0.00406 -0.00727
O36 0.00117 0.00025 -0.00018
Si1 0.00185 0.00006 -0.01364
Si2 -0.00037 0.00632 -0.00047
Si3 0.17598 0.05430 -0.20472
Si4 -0.00430 0.01139 0.01679
Si5 0.00566 -0.01962 -0.00645
Si6 0.03296 0.03382 -0.07479
Si7 0.00306 -0.00322 -0.01152
Si8 0.00129 0.00075 0.00396
Si9 -0.00255 -0.00416 0.00947
Si10 0.00142 -0.00029 0.00833
Si11 -0.00052 0.00435 0.00423
Si12 0.00025 -0.00108 0.00922
Ge1 -0.00211 -0.00708 0.00727
Ge2 -0.00014 0.00227 0.00673
Ge3 0.00013 -0.00188 0.00713
Ge4 -0.00082 -0.00021 0.00914
Sn1 -0.00255 0.00058 0.00529
Sn2 0.00803 -0.00561 0.00676
Sn3 -0.00362 0.01220 0.00759
Sn4 0.00255 -0.00182 0.00240

O3 moved by 0.01500 -0.00002 -0.00001
O1 0.00059 -0.00056 0.00001
O2 -0.00173 0.01543 0.00096
O3 -0.13491 0.11676 0.02766
O4 -0.00285 -0.00035 -0.00507
O5 -0.00063 -0.00160 -0.00635
O6 0.00814 -0.01038 -0.01090
O7 0.02621 -0.03226 0.00699
O8 0.00236 0.00333 0.00141
O9 0.00282 -0.00477 0.00136
O10 0.01091 -0.02033 -0.00385
O11 0.00986 0.01715 0.02021
O12 0.00330 0.00447 -0.00698
O13 0.00393 -0.01574 -0.00028
O14 -0.00041 0.01609 -0.00118
O15 0.00463 -0.00086 0.00371
O16 -0.00203 0.00075 -0.00039
O17 -0.00081 -0.00113 -0.00157
O18 -0.00618 0.00067 -0.01263
O19 0.00080 -0.00142 -0.00122
O20 -0.00106 -0.00187 -0.00050
O21 -0.00046 0.00238 0.00034
O22 -0.00238 -0.00122 -0.00464
O23 0.00012 0.00534 0.00648
O24 -0.00115 -0.00497 -0.00570
O25 -0.00072 0.00035 -0.00015
O26 0.00138 0.00223 0.00096
O27 0.00061 -0.00179 -0.00049
O28 0.00124 0.00185 0.00321
O29 0.00024 -0.00149 0.00273
O30 0.00159 0.00259 -0.00415
O31 0.00238 -0.00985 0.00145
O32 -0.00140 0.00766 -0.00110
O33 0.00075 -0.00007 0.00001
O34 -0.00069 0.00056 -0.00219
O35 0.00024 0.00066 -0.00334
O36 0.00005 -0.00084 0.00317
Si1 0.04534 0.01025 0.01168
Si2 -0.00039 0.00174 -0.00326
Si3 -0.01784 0.00097 0.00220
Si4 -0.00298 0.00559 0.00161
Si5 -0.01535 -0.00821 0.01059
Si6 0.07549 -0.09464 -0.03672
Si7 -0.00259 0.00202 -0.00284
Si8 0.00170 0.00111 -0.00238
Si9 -0.00220 -0.00305 0.00313
Si10 0.00079 -0.00022 0.00178
Si11 -0.00058 0.00320 -0.00160
Si12 -0.00017 -0.00237 0.00209
Ge1 -0.00174 -0.00342 -0.00046
Ge2 -0.00068 0.00215 0.00042
Ge3 0.00068 -0.00151 -0.00012
Ge4 -0.00017 0.00029 0.00203
Sn1 -0.00214 -0.00004 0.00137
Sn2 0.00291 0.00134 -0.00028
Sn3 -0.00792 -0.00109 0.00395
Sn4 0.00309 -0.00087 -0.00116

O3 moved by -0.01500 0.00002 0.00001
O1 -0.00014 -0.00013 -0.00083
O2 -0.00288 -0.02331 -0.00370
O3 0.13098 -0.11080 -0.02916
O4 -0.00065 -0.00037 -0.00277
O5 0.00315 0.01759 0.02222
O6 -0.01235 -0.00886 -0.01143
O7 -0.02955 0.03601 -0.00719
O8 0.00265 0.00405 0.00035
O9 0.00145 -0.00654 -0.00354
O10 -0.00159 0.02041 0.01468
O11 -0.01673 -0.02610 -0.00798
O12 0.00150 0.00326 -0.00435
O13 0.00387 -0.01094 0.00153
O14 -0.00865 0.02235 -0.00044
O15 -0.00068 -0.00195 0.00046
O16 -0.00175 0.00130 -0.00022
O17 -0.00095 -0.00178 -0.00162
O18 0.00831 0.00174 0.01604
O19 0.00100 -0.00163 -0.00078
O20 -0.00123 -0.00194 0.00010
O21 -0.00050 0.00258 0.00103
O22 -0.00259 -0.00059 -0.00372
O23 0.00010 0.00557 0.00751
O24 -0.00124 -0.00480 -0.00468
O25 -0.00050 0.00025 0.00044
O26 0.00115 0.00209 0.00154
O27 0.00057 -0.00153 0.00005
O28 0.00143 0.00185 0.00370
O29 0.00010 -0.00158 0.00329
O30 0.00189 0.00304 -0.00405
O31 0.00246 -0.00980 0.00199
O32 -0.00138 0.00775 -0.00066
O33 0.00090 0.00005 0.00090
O34 -0.00091 -0.00041 -0.00136
O35 0.00000 0.00092 -0.00328
O36 -0.00012 -0.00101 0.00385
Si1 -0.04307 -0.00515 -0.01114
Si2 -0.00214 -0.00112 -0.00241
Si3 0.02034 -0.00408 0.00160
Si4 -0.00437 0.00090 -0.01017
Si5 0.02159 -0.00513 0.00168
Si6 -0.07275 0.09679 0.03559
Si7 0.00174 -0.00032 0.00203
Si8 0.00176 0.00122 -0.00365
Si9 -0.00160 -0.00376 0.00302
Si10 0.00067 -0.00022 0.00055
Si11 -0.00120 0.00242 -0.00340
Si12 -0.00022 -0.00255 0.00079
Ge1 -0.00085 0.00058 0.00026
Ge2 -0.00090 0.00256 -0.00105
Ge3 0.00079 -0.00149 -0.00151
Ge4 0.00003 0.00044 0.00081
Sn1 -0.00197 -0.00043 0.00064
Sn2 0.00148 -0.00015 -0.00079
Sn3 0.00051 0.00346 0.00096
Sn4 0.00303 -0.00069 -0.00171

O3 moved by -0.00077 0.01498 0.00000
O1 -0.00077 0.00051 -0.00403
O2 0.01702 0.04733 -0.00149
O3 0.12476 -0.60355 -0.32707
O4 0.00045 -0.00034 0.00010
O5 -0.00742 0.01966 0.03690
O6 -0.00170 -0.00653 -0.02646
O7 -0.03772 0.03252 -0.01234
O8 0.00469 0.00702 -0.00396
O9 0.00306 -0.01200 -0.00379
O10 -0.02093 0.04296 0.02613
O11 0.01871 0.01274 0.02391
O12 0.00031 0.00229 -0.00122
O13 0.00416 -0.00578 0.00323
O14 -0.00482 0.04657 -0.00777
O15 -0.00092 0.00029 -0.01300
O16 -0.00161 0.00194 -0.00065
O17 -0.00171 -0.00289 -0.00032
O18 -0.00224 -0.01370 0.01348
O19 0.00123 -0.00182 0.00003
O20 -0.00156 -0.00210 0.00113
O21 -0.00056 0.00295 0.00225
O22 -0.00233 -0.00086 -0.00299
O23 -0.00013 0.00585 0.00944
O24 -0.00139 -0.00446 -0.00287
O25 -0.00012 0.00004 0.00145
O26 0.00085 0.00195 0.00239
O27 0.00050 -0.00111 0.00146
O28 0.00173 0.00193 0.00459
O29 -0.00012 -0.00169 0.00424
O30 0.00160 0.00290 -0.00270
O31 0.00243 -0.00986 0.00270
O32 -0.00136 0.00790 0.00011
O33 0.00119 0.00012 0.00240
O34 -0.00078 -0.00055 -0.00023
O35 0.00136 0.00278 -0.00182
O36 -0.00039 -0.00122 0.00498
Si1 0.00584 0.13606 0.12604
Si2 -0.00313 -0.00698 -0.00034
Si3 -0.00730 -0.03077 0.03264
Si4 -0.00517 -0.00435 -0.02188
Si5 0.01621 -0.03171 0.02917
Si6 -0.10293 0.35637 0.11254
Si7 -0.00215 0.00452 0.01786
Si8 0.00188 0.00131 -0.00579
Si9 -0.00181 -0.00370 -0.00008
Si10 0.00047 -0.00016 -0.00159
Si11 -0.00098 0.00241 -0.00592
Si12 -0.00034 -0.00293 -0.00153
Ge1 -0.00028 0.00378 -0.00267
Ge2 -0.00096 0.00268 -0.00290
Ge3 0.00099 -0.00139 -0.00396
Ge4 0.00035 0.00030 -0.00145
Sn1 -0.00170 -0.00115 -0.00051
Sn2 0.00348 -0.00670 0.00090
Sn3 -0.00124 0.01050 0.00390
Sn4 0.00331 0.00012 -0.00261

O3 moved by 0.00077 -0.01498 0.00000
O1 0.00121 -0.00119 0.00318
O2 -0.02104 -0.05391 -0.00106
O3 -0.11461 0.58591 0.32463
O4 -0.00394 -0.00038 -0.00791
O5 0.00969 -0.00365 -0.02077
O6 -0.00248 -0.01241 0.00403
O7 0.03398 -0.02910 0.01211
O8 0.00036 0.00040 0.00571
O9 0.00121 0.00064 0.00153
O10 0.03084 -0.04362 -0.01592
O11 -0.02561 -0.02112 -0.01173
O12 0.00446 0.00543 -0.01006
O13 0.00364 -0.02084 -0.00196
O14 -0.00414 -0.00800 0.00611
O15 0.00487 -0.00316 0.01702
O16 -0.00216 0.00012 0.00005
O17 -0.00005 -0.00003 -0.00288
O18 0.00428 0.01619 -0.00946
O19 0.00057 -0.00124 -0.00202
O20 -0.00073 -0.00171 -0.00152
O21 -0.00039 0.00201 -0.00087
O22 -0.00265 -0.00094 -0.00534
O23 0.00035 0.00507 0.00457
O24 -0.00099 -0.00530 -0.00749
O25 -0.00109 0.00055 -0.00115
O26 0.00167 0.00236 0.00012
O27 0.00068 -0.00221 -0.00189
O28 0.00094 0.00178 0.00232
O29 0.00046 -0.00139 0.00179
O30 0.00189 0.00274 -0.00550
O31 0.00242 -0.00979 0.00076
O32 -0.00142 0.00752 -0.00186
O33 0.00046 -0.00013 -0.00147
O34 -0.00079 0.00065 -0.00331
O35 -0.00112 -0.00118 -0.00483
O36 0.00031 -0.00064 0.00206
Si1 -0.00455 -0.13615 -0.13737
Si2 0.00061 0.00754 -0.00534
Si3 0.00949 0.02768 -0.02844
Si4 -0.00221 0.01078 0.01316
Si5 -0.01012 0.01806 -0.01699
Si6 0.09242 -0.32648 -0.10122
Si7 0.00127 -0.00288 -0.01850
Si8 0.00159 0.00103 -0.00026
Si9 -0.00200 -0.00315 0.00623
Si10 0.00100 -0.00029 0.00390
Si11 -0.00081 0.00319 0.00087
Si12 -0.00004 -0.00199 0.00439
Ge1 -0.00230 -0.00655 0.00246
Ge2 -0.00062 0.00204 0.00224
Ge3 0.00048 -0.00162 0.00230
Ge4 -0.00049 0.00042 0.00426
Sn1 -0.00240 0.00067 0.00250
Sn2 0.00091 0.00793 -0.00188
Sn3 -0.00610 -0.00798 0.00096
Sn4 0.00281 -0.00168 -0.00027

O3 moved by -0.00086 -0.00142 0.01491
O1 0.00072 -0.00158 -0.00016
O2 0.00746 0.01237 -0.01954
O3 0.02377 -0.26196 -0.38007
O4 0.00037 0.00093 0.00023
O5 -0.01107 0.03835 0.03893
O6 -0.00304 -0.01854 -0.02703
O7 -0.00114 0.00134 -0.01720
O8 0.00323 0.00203 0.00066
O9 0.00446 -0.00740 0.00441
O10 -0.00463 0.01708 -0.00111
O11 0.01335 0.01431 0.00290
O12 0.00122 0.00316 -0.00036
O13 0.00365 -0.00693 0.00341
O14 -0.00447 0.02489 -0.00873
O15 0.00051 -0.00524 -0.00859
O16 -0.00087 0.00156 0.00313
O17 -0.00285 -0.00327 0.00251
O18 -0.01407 0.00470 0.04984
O19 0.00208 -0.00256 0.00213
O20 -0.00226 -0.00241 0.00341
O21 -0.00071 0.00370 0.00478
O22 -0.00196 0.00055 -0.00035
O23 -0.00037 0.00662 0.01345
O24 -0.00170 -0.00381 0.00112
O25 0.00074 -0.00041 0.00370
O26 0.00006 0.00146 0.00451
O27 0.00045 -0.00036 0.00336
O28 0.00244 0.00222 0.00660
O29 -0.00060 -0.00190 0.00621
O30 0.00161 0.00343 -0.00132
O31 0.00240 -0.00943 0.00456
O32 -0.00132 0.00829 0.00185
O33 0.00215 0.00006 0.00568
O34 0.00141 -0.00304 0.00242
O35 -0.00005 0.00146 -0.00156
O36 -0.00132 -0.00220 0.00722
Si1 0.00834 0.11900 0.24449
Si2 -0.00248 -0.00123 -0.00632
Si3 -0.00188 -0.00692 0.02220
Si4 -0.00650 -0.00493 -0.02089
Si5 0.00636 -0.01002 0.04164
Si6 -0.02748 0.06785 0.08376
Si7 -0.00475 0.00944 0.00333
Si8 0.00218 0.00145 -0.01015
Si9 -0.00129 -0.00557 -0.00218
Si10 0.00004 -0.00007 -0.00638
Si11 -0.00199 0.00065 -0.01117
Si12 -0.00068 -0.00388 -0.00659
Ge1 0.00004 -0.00091 -0.00874
Ge2 -0.00116 0.00338 -0.00788
Ge3 0.00140 -0.00116 -0.00925
Ge4 0.00081 0.00092 -0.00635
Sn1 -0.00167 -0.00051 -0.00329
Sn2 0.00249 0.00020 0.00041
Sn3 0.00497 0.01456 -0.00187
Sn4 0.00358 0.00029 -0.00575

O3 moved by 0.00086 0.00142 -0.01491
O1 -0.00028 0.00089 -0.00070
O2 -0.01209 -0.02065 0.01665
O3 -0.02510 0.28472 0.39919
O4 -0.00387 -0.00164 -0.00809
O5 0.01322 -0.02185 -0.02274
O6 -0.00120 -0.00046 0.00460
O7 -0.00149 0.00124 0.01731
O8 0.00182 0.00534 0.00107
O9 -0.00014 -0.00392 -0.00656
O10 0.01411 -0.01708 0.01214
O11 -0.02029 -0.02312 0.00974
O12 0.00358 0.00458 -0.01097
O13 0.00415 -0.01972 -0.00217
O14 -0.00455 0.01335 0.00719
O15 0.00351 0.00247 0.01300
O16 -0.00291 0.00049 -0.00376
O17 0.00111 0.00037 -0.00572
O18 0.01675 -0.00248 -0.04827
O19 -0.00029 -0.00048 -0.00414
O20 -0.00002 -0.00139 -0.00383
O21 -0.00024 0.00125 -0.00343
O22 -0.00301 -0.00239 -0.00805
O23 0.00059 0.00428 0.00051
O24 -0.00069 -0.00596 -0.01153
O25 -0.00197 0.00101 -0.00343
O26 0.00248 0.00286 -0.00203
O27 0.00073 -0.00297 -0.00381
O28 0.00022 0.00148 0.00029
O29 0.00095 -0.00118 -0.00021
O30 0.00186 0.00218 -0.00689
O31 0.00245 -0.01021 -0.00113
O32 -0.00146 0.00713 -0.00363
O33 -0.00051 -0.00007 -0.00480
O34 -0.00303 0.00325 -0.00597
O35 0.00027 0.00009 -0.00504
O36 0.00125 0.00036 -0.00022
Si1 -0.00760 -0.12896 -0.26175
Si2 -0.00004 0.00186 0.00070
Si3 0.00421 0.00411 -0.01871
Si4 -0.00088 0.01141 0.01236
Si5 -0.00021 -0.00331 -0.02962
Si6 0.02858 -0.06648 -0.08671
Si7 0.00386 -0.00773 -0.00398
Si8 0.00129 0.00087 0.00416
Si9 -0.00253 -0.00119 0.00833
Si10 0.00143 -0.00037 0.00875
Si11 0.00023 0.00499 0.00623
Si12 0.00030 -0.00104 0.00951
Ge1 -0.00262 -0.00193 0.00857
Ge2 -0.00043 0.00131 0.00729
Ge3 0.00007 -0.00185 0.00767
Ge4 -0.00095 -0.00021 0.00922
Sn1 -0.00244 0.00004 0.00533
Sn2 0.00189 0.00100 -0.00156
Sn3 -0.01257 -0.01245 0.00674
Sn4 0.00253 -0.00184 0.00290

O4 moved by 0.01500 -0.00002 -0.00001
O1 0.00275 -0.00597 -0.00190
O2 -0.00432 -0.00483 0.00011
O3 -0.00228 0.00654 0.00291
O4 -0.51536 0.13558 -0.16426
O5 0.01289 0.01610 0.02943
O6 -0.00119 -0.01064 -0.01359
O7 -0.00013 0.00046 0.00359
O8 -0.00039 -0.00128 0.00017
O9 0.00702 -0.02512 -0.01071
O10 0.00465 0.00023 0.00574
O11 -0.00322 -0.00427 0.00655
O12 0.10054 0.01792 -0.01528
O13 0.03316 -0.04050 0.00880
O14 -0.00436 0.01796 -0.00031
O15 0.00257 -0.00146 0.00388
O16 -0.00418 -0.00350 -0.00672
O17 -0.00325 -0.01166 0.00420
O18 0.00080 0.00101 0.00268
O19 0.00124 -0.00169 -0.00006
O20 -0.00153 -0.00218 0.00109
O21 -0.00035 0.00257 0.00099
O22 -0.00216 -0.00082 -0.00334
O23 -0.00003 0.00566 0.00875
O24 -0.00132 -0.00454 -0.00353
O25 0.00000 -0.00002 0.00144
O26 0.00096 0.00201 0.00215
O27 0.00054 -0.00140 0.00082
O28 0.00130 0.00250 0.00413
O29 0.00042 -0.00123 0.00357
O30 0.00150 0.00270 -0.00327
O31 0.00244 -0.00961 0.00245
O32 -0.00128 0.00823 -0.00001
O33 -0.00024 0.00070 0.00343
O34 -0.00045 0.00012 -0.00041
O35 -0.00033 0.00029 -0.00226
O36 -0.00066 -0.00151 0.00063
Si1 0.00087 0.00101 -0.00281
Si2 0.00601 0.02088 0.00455
Si3 0.00009 -0.00001 -0.00056
Si4 0.28396 -0.00356 0.11474
Si5 0.00304 -0.00557 0.00652
Si6 0.00690 -0.00026 -0.01343
Si7 -0.00472 0.00876 0.00351
Si8 0.00129 -0.00011 -0.00317
Si9 -0.00177 -0.00324 0.00120
Si10 0.00005 -0.00029 -0.00198
Si11 -0.00098 0.00239 -0.00459
Si12 -0.00030 -0.00344 -0.00079
Ge1 0.07028 -0.11031 0.03083
Ge2 -0.00095 0.00235 -0.00231
Ge3 0.00073 -0.00072 -0.00312
Ge4 0.00014 0.00047 -0.00069
Sn1 0.00483 -0.00111 0.00198
Sn2 0.00229 0.00084 -0.00186
Sn3 -0.00373 0.00107 0.00110
Sn4 0.00622 0.00250 -0.00095

O4 moved by -0.01500 0.00002 0.00001
O1 -0.00235 0.00536 0.00107
O2 -0.00018 -0.00309 -0.00288
O3 -0.00009 0.00226 -0.00164
O4 0.54145 -0.12916 0.16845
O5 -0.01039 -0.00029 -0.01398
O6 -0.00304 -0.00835 -0.00879
O7 -0.00290 0.00254 -0.00365
O8 0.00547 0.00871 0.00158
O9 -0.00300 0.01391 0.00852
O10 0.00476 0.00003 0.00517
O11 -0.00355 -0.00435 0.00596
O12 -0.09584 -0.01102 0.00438
O13 -0.02600 0.01466 -0.00792
O14 -0.00466 0.02045 -0.00131
O15 0.00140 -0.00135 0.00032
O16 0.00044 0.00561 0.00617
O17 0.00135 0.00886 -0.00750
O18 0.00151 0.00137 0.00058
O19 0.00055 -0.00136 -0.00195
O20 -0.00076 -0.00162 -0.00151
O21 -0.00060 0.00238 0.00036
O22 -0.00282 -0.00099 -0.00504
O23 0.00025 0.00524 0.00520
O24 -0.00106 -0.00523 -0.00688
O25 -0.00122 0.00062 -0.00116
O26 0.00158 0.00231 0.00034
O27 0.00065 -0.00192 -0.00128
O28 0.00137 0.00120 0.00276
O29 -0.00008 -0.00184 0.00244
O30 0.00198 0.00292 -0.00495
O31 0.00241 -0.01004 0.00099
O32 -0.00150 0.00718 -0.00177
O33 0.00189 -0.00070 -0.00255
O34 -0.00115 0.00003 -0.00316
O35 0.00056 0.00129 -0.00437
O36 0.00062 -0.00035 0.00634
Si1 0.00097 0.00281 0.00110
Si2 -0.00868 -0.02057 -0.01033
Si3 0.00228 -0.00303 0.00441
Si4 -0.32194 0.00944 -0.13682
Si5 0.00317 -0.00784 0.00561
Si6 -0.00584 0.00106 0.01170
Si7 0.00389 -0.00718 -0.00426
Si8 0.00216 0.00242 -0.00282
Si9 -0.00204 -0.00355 0.00498
Si10 0.00142 -0.00015 0.00435
Si11 -0.00079 0.00324 -0.00037
Si12 -0.00007 -0.00147 0.00371
Ge1 -0.07059 0.10107 -0.02922
Ge2 -0.00064 0.00235 0.00172
Ge3 0.00073 -0.00229 0.00154
Ge4 -0.00028 0.00025 0.00357
Sn1 -0.00890 0.00070 0.00007
Sn2 0.00210 0.00035 0.00080
Sn3 -0.00375 0.00124 0.00381
Sn4 -0.00021 -0.00411 -0.00192

O4 moved by -0.00077 0.01498 0.00000
O1 -0.00529 0.01012 -0.00192
O2 -0.00292 -0.00565 -0.00211
O3 -0.00114 0.00435 0.00185
O4 0.14976 -0.29305 0.05007
O5 0.00520 -0.00179 0.01638
O6 -0.00310 -0.00589 -0.00792
O7 -0.00086 0.00050 0.00126
O8 0.00675 0.01426 -0.00102
O9 -0.01110 0.02943 0.01370
O10 0.00478 0.00060 0.00576
O11 -0.00340 -0.00408 0.00673
O12 0.00380 -0.00638 -0.00512
O13 -0.02756 0.00920 -0.01034
O14 -0.00464 0.02009 -0.00124
O15 0.00219 -0.00154 0.00200
O16 -0.00188 0.00963 0.00376
O17 0.00310 0.01822 -0.01929
O18 0.00094 0.00106 0.00212
O19 0.00096 -0.00158 -0.00086
O20 -0.00106 -0.00181 0.00005
O21 -0.00070 0.00220 0.00190
O22 -0.00242 -0.00087 -0.00399
O23 0.00006 0.00555 0.00757
O24 -0.00129 -0.00509 -0.00518
O25 -0.00066 0.00135 0.00089
O26 0.00123 0.00212 0.00135
O27 0.00061 -0.00167 -0.00001
O28 0.00192 0.00006 0.00299
O29 -0.00078 -0.00338 0.00313
O30 0.00168 0.00280 -0.00390
O31 0.00242 -0.00971 0.00185
O32 -0.00106 0.00821 -0.00131
O33 -0.00438 0.00856 0.00186
O34 -0.00071 0.00003 -0.00155
O35 0.00005 0.00073 -0.00311
O36 -0.00187 -0.00412 0.00809
Si1 0.00106 0.00139 -0.00199
Si2 -0.00471 -0.02742 -0.00402
Si3 0.00013 -0.00052 0.00308
Si4 -0.00641 0.07150 -0.01176
Si5 0.00296 -0.00876 0.00476
Si6 0.00267 0.00375 -0.00438
Si7 0.00378 -0.02188 -0.00299
Si8 0.00259 0.00634 -0.00601
Si9 -0.00187 -0.00338 0.00269
Si10 0.00020 -0.00166 0.00127
Si11 -0.00091 0.00260 -0.00305
Si12 0.00026 -0.00130 0.00277
Ge1 -0.10365 0.19665 -0.03907
Ge2 -0.00084 0.00233 -0.00063
Ge3 0.00061 -0.00189 -0.00176
Ge4 -0.00010 0.00055 0.00115
Sn1 0.00102 -0.00918 -0.00928
Sn2 0.00225 0.00059 -0.00068
Sn3 -0.00371 0.00135 0.00217
Sn4 -0.00396 -0.01353 0.00331

O4 moved by 0.00077 -0.01498 0.00000
O1 0.00578 -0.01088 0.00107
O2 -0.00164 -0.00230 -0.00059
O3 -0.00127 0.00453 -0.00051
O4 -0.16844 0.30731 -0.06351
O5 -0.00251 0.01791 -0.00029
O6 -0.00109 -0.01316 -0.01459
O7 -0.00214 0.00247 -0.00122
O8 -0.00176 -0.00694 0.00274
O9 0.01580 -0.04168 -0.01651
O10 0.00462 -0.00034 0.00515
O11 -0.00336 -0.00454 0.00578
O12 0.00176 0.01445 -0.00624
O13 0.03479 -0.03576 0.01133
O14 -0.00438 0.01828 -0.00036
O15 0.00179 -0.00127 0.00226
O16 -0.00193 -0.00755 -0.00437
O17 -0.00474 -0.02157 0.01656
O18 0.00136 0.00132 0.00117
O19 0.00084 -0.00148 -0.00113
O20 -0.00123 -0.00200 -0.00044
O21 -0.00025 0.00275 -0.00053
O22 -0.00256 -0.00095 -0.00437
O23 0.00016 0.00536 0.00644
O24 -0.00110 -0.00468 -0.00519
O25 -0.00055 -0.00075 -0.00058
O26 0.00130 0.00220 0.00116
O27 0.00057 -0.00165 -0.00042
O28 0.00074 0.00366 0.00393
O29 0.00113 0.00032 0.00288
O30 0.00179 0.00281 -0.00429
O31 0.00243 -0.00994 0.00160
O32 -0.00173 0.00721 -0.00044
O33 0.00601 -0.00858 -0.00094
O34 -0.00089 0.00012 -0.00198
O35 0.00018 0.00084 -0.00349
O36 0.00179 0.00224 -0.00109
Si1 0.00078 0.00240 0.00023
Si2 0.00227 0.02820 -0.00156
Si3 0.00223 -0.00246 0.00069
Si4 0.00174 -0.06495 0.00442
Si5 0.00325 -0.00460 0.00741
Si6 -0.00148 -0.00298 0.00232
Si7 -0.00471 0.02368 0.00233
Si8 0.00087 -0.00404 0.00001
Si9 -0.00193 -0.00341 0.00344
Si10 0.00127 0.00121 0.00104
Si11 -0.00087 0.00302 -0.00197
Si12 -0.00065 -0.00364 0.00009
Ge1 0.11252 -0.21391 0.04353
Ge2 -0.00075 0.00238 -0.00002
Ge3 0.00085 -0.00111 0.00012
Ge4 -0.00003 0.00018 0.00167
Sn1 -0.00515 0.00874 0.01121
Sn2 0.00214 0.00061 -0.00043
Sn3 -0.00376 0.00095 0.00270
Sn4 0.01013 0.01198 -0.00619

O4 moved by -0.00086 -0.00142 0.01491
O1 -0.00165 -0.00135 -0.00576
O2 -0.00421 -0.00530 0.00425
O3 -0.00226 0.00821 0.00486
O4 -0.14858 0.06799 -0.14409
O5 0.02419 0.01761 0.02909
O6 -0.00184 -0.00905 -0.01260
O7 0.00035 0.00008 0.00559
O8 0.00318 0.00232 -0.00267
O9 -0.00268 0.00430 -0.00875
O10 0.00492 0.00036 0.00665
O11 -0.00328 -0.00439 0.00760
O12 -0.00388 0.00083 -0.02155
O13 0.01630 -0.02731 -0.00797
O14 -0.00468 0.01717 0.00058
O15 0.00297 -0.00138 0.00692
O16 -0.00505 -0.00271 -0.01163
O17 -0.00032 -0.02152 0.00386
O18 0.00017 0.00055 0.00434
O19 0.00182 -0.00199 0.00151
O20 -0.00191 -0.00219 0.00244
O21 -0.00075 0.00328 0.00434
O22 -0.00165 -0.00067 -0.00199
O23 -0.00033 0.00624 0.01156
O24 -0.00154 -0.00415 -0.00061
O25 0.00025 -0.00007 0.00254
O26 0.00041 0.00169 0.00366
O27 0.00046 -0.00092 0.00264
O28 0.00196 0.00164 0.00574
O29 -0.00042 -0.00181 0.00495
O30 0.00112 0.00254 -0.00191
O31 0.00245 -0.00929 0.00359
O32 -0.00117 0.00815 0.00103
O33 -0.00002 0.00054 0.00478
O34 0.00010 0.00020 0.00185
O35 -0.00101 -0.00047 -0.00052
O36 -0.00138 0.00096 0.01003
Si1 0.00106 0.00038 -0.00597
Si2 0.00203 0.01234 0.01340
Si3 0.00164 0.00178 -0.00603
Si4 0.07675 -0.00145 0.08779
Si5 0.00280 -0.00529 0.00477
Si6 0.00475 -0.00191 -0.01922
Si7 0.00060 0.00048 0.00519
Si8 0.00309 0.00317 -0.00927
Si9 -0.00156 -0.00308 -0.00193
Si10 -0.00019 -0.00028 -0.00444
Si11 -0.00115 0.00170 -0.00795
Si12 -0.00083 -0.00355 -0.00451
Ge1 0.03106 -0.05749 0.05272
Ge2 -0.00119 0.00246 -0.00559
Ge3 0.00142 -0.00153 -0.00693
Ge4 0.00046 0.00076 -0.00438
Sn1 -0.00008 -0.00577 0.00373
Sn2 0.00238 0.00114 -0.00406
Sn3 -0.00365 0.00100 -0.00104
Sn4 0.00857 0.00508 -0.00061

O4 moved by 0.00086 0.00142 -0.01491
O1 0.00208 0.00066 0.00491
O2 -0.00032 -0.00263 -0.00705
O3 -0.00012 0.00061 -0.00356
O4 0.14646 -0.06853 0.13615
O5 -0.02224 -0.00196 -0.01364
O6 -0.00239 -0.00994 -0.00975
O7 -0.00337 0.00292 -0.00563
O8 0.00184 0.00508 0.00442
O9 0.00692 -0.01558 0.00661
O10 0.00450 -0.00010 0.00428
O11 -0.00350 -0.00423 0.00492
O12 0.00899 0.00694 0.01010
O13 -0.00861 0.00065 0.00933
O14 -0.00434 0.02126 -0.00218
O15 0.00101 -0.00142 -0.00270
O16 0.00126 0.00476 0.01098
O17 -0.00132 0.01828 -0.00697
O18 0.00213 0.00182 -0.00106
O19 -0.00002 -0.00106 -0.00351
O20 -0.00038 -0.00161 -0.00285
O21 -0.00020 0.00167 -0.00296
O22 -0.00332 -0.00115 -0.00638
O23 0.00055 0.00467 0.00242
O24 -0.00085 -0.00562 -0.00978
O25 -0.00148 0.00068 -0.00225
O26 0.00212 0.00263 -0.00116
O27 0.00072 -0.00240 -0.00308
O28 0.00071 0.00205 0.00116
O29 0.00076 -0.00127 0.00105
O30 0.00235 0.00308 -0.00629
O31 0.00240 -0.01036 -0.00015
O32 -0.00161 0.00726 -0.00280
O33 0.00163 -0.00052 -0.00388
O34 -0.00171 -0.00004 -0.00540
O35 0.00124 0.00204 -0.00610
O36 0.00125 -0.00274 -0.00286
Si1 0.00078 0.00344 0.00423
Si2 -0.00451 -0.01167 -0.01901
Si3 0.00070 -0.00483 0.00988
Si4 -0.08526 0.00799 -0.09518
Si5 0.00341 -0.00812 0.00732
Si6 -0.00364 0.00273 0.01745
Si7 -0.00143 0.00111 -0.00596
Si8 0.00038 -0.00080 0.00323
Si9 -0.00225 -0.00371 0.00809
Si10 0.00165 -0.00017 0.00679
Si11 -0.00062 0.00392 0.00296
Si12 0.00044 -0.00136 0.00741
Ge1 -0.03358 0.05492 -0.05402
Ge2 -0.00039 0.00225 0.00498
Ge3 0.00006 -0.00148 0.00532
Ge4 -0.00061 -0.00003 0.00723
Sn1 -0.00399 0.00525 -0.00170
Sn2 0.00200 0.00006 0.00298
Sn3 -0.00383 0.00131 0.00593
Sn4 -0.00244 -0.00666 -0.00222

O5 moved by 0.01500 -0.00002 -0.00001
O1 0.00124 -0.00120 0.00003
O2 0.02131 0.01219 -0.03084
O3 -0.00310 -0.00432 -0.01260
O4 0.00995 0.00418 0.02070
O5 -0.12706 -0.01031 0.11611
O6 -0.00179 -0.00829 -0.00834
O7 0.00113 -0.00403 0.02130
O8 0.00158 0.00333 0.00214
O9 0.01318 -0.00667 -0.00084
O10 0.00557 -0.00072 0.00560
O11 -0.00450 -0.00497 0.00619
O12 0.00509 0.00568 -0.02763
O13 -0.00347 -0.02752 -0.00537
O14 -0.00218 0.02061 -0.00061
O15 0.00428 -0.00203 -0.00104
O16 -0.00280 0.00007 -0.00159
O17 0.00006 -0.00206 -0.00146
O18 0.00171 0.00138 -0.00021
O19 0.00074 -0.00143 -0.00143
O20 -0.00100 -0.00183 -0.00064
O21 -0.00047 0.00227 0.00021
O22 -0.00262 -0.00098 -0.00461
O23 0.00018 0.00531 0.00618
O24 -0.00111 -0.00504 -0.00609
O25 -0.00078 0.00047 -0.00027
O26 0.00143 0.00225 0.00080
O27 0.00062 -0.00181 -0.00073
O28 0.00117 0.00174 0.00305
O29 0.00029 -0.00157 0.00239
O30 0.00182 0.00281 -0.00448
O31 0.00241 -0.00991 0.00137
O32 -0.00135 0.00770 -0.00126
O33 0.00005 0.00051 -0.00006
O34 -0.00095 0.00007 -0.00250
O35 0.00017 0.00093 -0.00375
O36 -0.00031 -0.00097 0.00341
Si1 0.00143 0.00513 0.00285
Si2 0.00060 0.00393 -0.00345
Si3 -0.01672 0.00166 0.00517
Si4 0.03876 0.01702 0.01632
Si5 0.00286 -0.00789 0.00298
Si6 0.07190 0.00399 -0.10662
Si7 -0.00213 -0.00066 -0.00214
Si8 0.00196 0.00158 -0.00208
Si9 -0.00199 -0.00336 0.00393
Si10 0.00072 -0.00034 0.00208
Si11 -0.00081 0.00303 -0.00149
Si12 -0.00025 -0.00232 0.00261
Ge1 -0.01701 0.00280 0.00014
Ge2 -0.00071 0.00228 0.00067
Ge3 0.00065 -0.00155 0.00024
Ge4 -0.00020 0.00031 0.00249
Sn1 -0.00174 -0.00167 0.00052
Sn2 0.00275 0.00044 0.00023
Sn3 -0.00444 0.00112 0.00298
Sn4 0.00388 -0.00130 -0.00052

O5 moved by -0.01500 0.00002 0.00001
O1 -0.00077 0.00046 -0.00085
O2 -0.02558 -0.01972 0.02749
O3 0.00067 0.01307 0.01382
O4 -0.01334 -0.00477 -0.02815
O5 0.13156 0.02761 -0.09644
O6 -0.00244 -0.01073 -0.01406
O7 -0.00407 0.00702 -0.02140
O8 0.00342 0.00403 -0.00038
O9 -0.00890 -0.00485 -0.00121
O10 0.00384 0.00099 0.00532
O11 -0.00227 -0.00365 0.00633
O12 -0.00019 0.00204 0.01643
O13 0.01132 0.00071 0.00653
O14 -0.00682 0.01781 -0.00100
O15 -0.00028 -0.00079 0.00523
O16 -0.00099 0.00197 0.00097
O17 -0.00181 -0.00084 -0.00173
O18 0.00060 0.00100 0.00348
O19 0.00106 -0.00162 -0.00057
O20 -0.00129 -0.00197 0.00022
O21 -0.00048 0.00268 0.00114
O22 -0.00236 -0.00083 -0.00376
O23 0.00004 0.00559 0.00779
O24 -0.00128 -0.00473 -0.00431
O25 -0.00044 0.00013 0.00055
O26 0.00110 0.00207 0.00169
O27 0.00056 -0.00151 0.00028
O28 0.00150 0.00197 0.00384
O29 0.00006 -0.00150 0.00361
O30 0.00165 0.00281 -0.00373
O31 0.00243 -0.00975 0.00207
O32 -0.00144 0.00772 -0.00051
O33 0.00159 -0.00053 0.00094
O34 -0.00065 0.00009 -0.00106
O35 0.00007 0.00065 -0.00287
O36 0.00024 -0.00088 0.00360
Si1 0.00039 -0.00134 -0.00459
Si2 -0.00306 -0.00319 -0.00223
Si3 0.01896 -0.00464 -0.00128
Si4 -0.04684 -0.01197 -0.02738
Si5 0.00335 -0.00552 0.00916
Si6 -0.07255 -0.00328 0.10363
Si7 0.00125 0.00243 0.00141
Si8 0.00150 0.00074 -0.00392
Si9 -0.00182 -0.00344 0.00224
Si10 0.00075 -0.00011 0.00027
Si11 -0.00096 0.00260 -0.00348
Si12 -0.00014 -0.00260 0.00030
Ge1 0.01437 -0.00569 -0.00044
Ge2 -0.00088 0.00242 -0.00127
Ge3 0.00082 -0.00145 -0.00184
Ge4 0.00005 0.00042 0.00038
Sn1 -0.00237 0.00120 0.00150
Sn2 0.00164 0.00076 -0.00130
Sn3 -0.00304 0.00119 0.00191
Sn4 0.00224 -0.00026 -0.00234

O5 moved by -0.00077 0.01498 0.00000
O1 -0.00367 0.00880 -0.00408
O2 0.01122 -0.00772 -0.01632
O3 -0.01055 0.01599 0.03190
O4 0.00584 -0.01008 0.00419
O5 -0.01119 -0.17204 -0.17106
O6 -0.00075 -0.00480 -0.01203
O7 -0.00029 -0.00906 -0.00654
O8 0.00676 0.01068 -0.00233
O9 -0.00057 -0.00216 -0.01001
O10 0.00345 0.00377 0.00651
O11 -0.00176 -0.00208 0.00768
O12 0.00505 -0.00642 -0.01041
O13 0.00236 0.02895 0.02877
O14 -0.00480 0.02297 -0.00205
O15 0.00200 -0.00157 -0.00047
O16 -0.00020 0.00581 0.00237
O17 -0.00021 -0.00226 -0.00312
O18 -0.00052 0.00019 0.00694
O19 0.00118 -0.00172 -0.00025
O20 -0.00140 -0.00200 0.00065
O21 -0.00055 0.00272 0.00175
O22 -0.00230 -0.00073 -0.00340
O23 -0.00002 0.00571 0.00850
O24 -0.00132 -0.00466 -0.00375
O25 -0.00031 0.00024 0.00100
O26 0.00099 0.00201 0.00200
O27 0.00056 -0.00139 0.00068
O28 0.00167 0.00170 0.00411
O29 -0.00013 -0.00184 0.00374
O30 0.00162 0.00284 -0.00339
O31 0.00242 -0.00971 0.00235
O32 -0.00134 0.00789 -0.00030
O33 0.00065 0.00075 0.00190
O34 -0.00044 -0.00027 -0.00072
O35 0.00002 0.00085 -0.00262
O36 -0.00059 -0.00162 0.00484
Si1 -0.00078 -0.00598 -0.01184
Si2 -0.00723 -0.02483 -0.00058
Si3 -0.00051 -0.00382 0.00722
Si4 0.00692 0.12333 0.14161
Si5 0.00406 -0.01327 0.00559
Si6 -0.00027 0.04840 -0.00861
Si7 -0.00261 -0.01345 0.00594
Si8 0.00195 0.00180 -0.00503
Si9 -0.00181 -0.00359 0.00158
Si10 0.00049 -0.00034 -0.00054
Si11 -0.00102 0.00240 -0.00442
Si12 -0.00026 -0.00267 -0.00024
Ge1 -0.00290 0.01070 0.00962
Ge2 -0.00090 0.00249 -0.00202
Ge3 0.00089 -0.00147 -0.00281
Ge4 0.00012 0.00048 -0.00039
Sn1 -0.00193 -0.00092 -0.00108
Sn2 0.00251 0.00003 -0.00079
Sn3 -0.00276 0.00332 0.00137
Sn4 0.00317 -0.00237 -0.00162

O5 moved by 0.00077 -0.01498 0.00000
O1 0.00409 -0.00946 0.00324
O2 -0.01573 -0.00035 0.01359
O3 0.00835 -0.00724 -0.03096
O4 -0.00932 0.00923 -0.01209
O5 0.01411 0.18764 0.17685
O6 -0.00349 -0.01425 -0.01047
O7 -0.00267 0.01197 0.00664
O8 -0.00170 -0.00326 0.00405
O9 0.00489 -0.00914 0.00786
O10 0.00595 -0.00352 0.00439
O11 -0.00501 -0.00655 0.00482
O12 -0.00019 0.01410 -0.00100
O13 0.00524 -0.05455 -0.02665
O14 -0.00423 0.01535 0.00042
O15 0.00200 -0.00124 0.00475
O16 -0.00353 -0.00370 -0.00291
O17 -0.00153 -0.00063 -0.00008
O18 0.00282 0.00219 -0.00368
O19 0.00063 -0.00133 -0.00174
O20 -0.00090 -0.00180 -0.00105
O21 -0.00040 0.00223 -0.00037
O22 -0.00267 -0.00108 -0.00495
O23 0.00024 0.00520 0.00550
O24 -0.00107 -0.00511 -0.00662
O25 -0.00091 0.00036 -0.00070
O26 0.00154 0.00231 0.00050
O27 0.00062 -0.00193 -0.00110
O28 0.00101 0.00200 0.00280
O29 0.00047 -0.00124 0.00228
O30 0.00185 0.00278 -0.00481
O31 0.00243 -0.00994 0.00110
O32 -0.00145 0.00752 -0.00145
O33 0.00100 -0.00077 -0.00098
O34 -0.00115 0.00043 -0.00281
O35 0.00020 0.00071 -0.00399
O36 0.00051 -0.00025 0.00219
Si1 0.00262 0.00974 0.01009
Si2 0.00461 0.02528 -0.00510
Si3 0.00287 0.00091 -0.00345
Si4 -0.01377 -0.11649 -0.14377
Si5 0.00214 -0.00008 0.00663
Si6 0.00031 -0.04805 0.00983
Si7 0.00180 0.01512 -0.00660
Si8 0.00152 0.00053 -0.00100
Si9 -0.00200 -0.00321 0.00456
Si10 0.00097 -0.00011 0.00286
Si11 -0.00075 0.00321 -0.00059
Si12 -0.00013 -0.00225 0.00312
Ge1 0.00028 -0.01363 -0.00983
Ge2 -0.00069 0.00222 0.00138
Ge3 0.00058 -0.00154 0.00117
Ge4 -0.00026 0.00024 0.00322
Sn1 -0.00218 0.00047 0.00306
Sn2 0.00187 0.00118 -0.00031
Sn3 -0.00472 -0.00104 0.00350
Sn4 0.00295 0.00078 -0.00127

O5 moved by -0.00086 -0.00142 0.01491
O1 -0.00303 0.00192 -0.00872
O2 -0.03184 -0.02273 0.01927
O3 -0.01415 0.03162 0.03095
O4 0.01849 0.00986 0.01729
O5 0.10762 -0.14994 -0.85059
O6 0.00121 -0.01050 -0.03357
O7 0.01898 -0.01409 0.04777
O8 0.00798 0.00619 -0.01021
O9 0.00310 -0.02082 -0.01712
O10 0.00209 0.00349 0.00444
O11 -0.00018 -0.00173 0.00597
O12 -0.02262 -0.00040 0.04589
O13 0.00415 0.02192 0.00166
O14 -0.00528 0.00630 -0.00300
O15 0.00739 -0.00388 0.01489
O16 -0.00120 0.00304 -0.00218
O17 -0.00576 -0.00885 0.00291
O18 -0.00103 0.00130 0.00897
O19 0.00314 -0.00268 0.00510
O20 -0.00304 -0.00275 0.00596
O21 -0.00084 0.00463 0.00795
O22 -0.00047 -0.00022 0.00110
O23 -0.00088 0.00727 0.01791
O24 -0.00213 -0.00301 0.00617
O25 0.00166 -0.00091 0.00619
O26 -0.00081 0.00101 0.00707
O27 0.00027 0.00012 0.00655
O28 0.00325 0.00221 0.00883
O29 -0.00128 -0.00219 0.00909
O30 0.00029 0.00220 0.00107
O31 0.00247 -0.00855 0.00624
O32 -0.00128 0.00863 0.00384
O33 0.00284 0.00035 0.00948
O34 0.00171 0.00000 0.00687
O35 -0.00287 -0.00250 0.00320
O36 -0.00126 -0.00189 0.01007
Si1 -0.00090 -0.01228 -0.01538
Si2 -0.00763 -0.01571 0.00850
Si3 -0.00914 0.02274 -0.00905
Si4 0.01586 0.13703 0.32044
Si5 0.00292 -0.00065 0.02117
Si6 -0.09851 -0.02034 0.37234
Si7 -0.00430 0.00749 0.03351
Si8 0.00211 0.00155 -0.01620
Si9 -0.00108 -0.00276 -0.00866
Si10 -0.00048 0.00001 -0.01175
Si11 -0.00157 0.00009 -0.01550
Si12 -0.00072 -0.00470 -0.01294
Ge1 0.01373 0.02685 0.00488
Ge2 -0.00173 0.00263 -0.01308
Ge3 0.00189 -0.00094 -0.01528
Ge4 0.00128 0.00129 -0.01259
Sn1 -0.00020 -0.00444 -0.00521
Sn2 0.00258 0.00337 -0.00880
Sn3 -0.00395 0.00014 -0.00679
Sn4 0.00312 0.00419 -0.00689

O5 moved by 0.00086 0.00142 -0.01491
O1 0.00347 -0.00262 0.00789
O2 0.02770 0.01506 -0.02209
O3 0.01211 -0.02320 -0.03009
O4 -0.02181 -0.01025 -0.02513
O5 -0.12098 0.14968 0.88075
O6 -0.00543 -0.00847 0.01135
O7 -0.02250 0.01745 -0.04903
O8 -0.00298 0.00118 0.01199
O9 0.00113 0.00960 0.01476
O10 0.00735 -0.00328 0.00650
O11 -0.00662 -0.00692 0.00656
O12 0.02682 0.00816 -0.05568
O13 0.00369 -0.04888 -0.00081
O14 -0.00374 0.03220 0.00144
O15 -0.00348 0.00111 -0.01071
O16 -0.00262 -0.00104 0.00148
O17 0.00399 0.00592 -0.00613
O18 0.00333 0.00107 -0.00574
O19 -0.00135 -0.00037 -0.00712
O20 0.00076 -0.00105 -0.00639
O21 -0.00011 0.00032 -0.00662
O22 -0.00451 -0.00160 -0.00948
O23 0.00111 0.00362 -0.00397
O24 -0.00025 -0.00676 -0.01661
O25 -0.00289 0.00152 -0.00593
O26 0.00335 0.00331 -0.00460
O27 0.00091 -0.00345 -0.00702
O28 -0.00059 0.00149 -0.00196
O29 0.00162 -0.00088 -0.00310
O30 0.00319 0.00342 -0.00929
O31 0.00237 -0.01111 -0.00282
O32 -0.00151 0.00678 -0.00562
O33 -0.00120 -0.00037 -0.00863
O34 -0.00332 0.00016 -0.01045
O35 0.00312 0.00408 -0.00985
O36 0.00121 0.00006 -0.00310
Si1 0.00276 0.01617 0.01371
Si2 0.00521 0.01652 -0.01413
Si3 0.01171 -0.02594 0.01278
Si4 -0.02075 -0.11530 -0.30549
Si5 0.00327 -0.01277 -0.00921
Si6 0.11280 0.02163 -0.41144
Si7 0.00344 -0.00592 -0.03442
Si8 0.00134 0.00076 0.01024
Si9 -0.00274 -0.00404 0.01487
Si10 0.00196 -0.00045 0.01415
Si11 -0.00020 0.00554 0.01057
Si12 0.00034 -0.00021 0.01589
Ge1 -0.01613 -0.02958 -0.00479
Ge2 0.00014 0.00207 0.01252
Ge3 -0.00042 -0.00207 0.01373
Ge4 -0.00142 -0.00057 0.01550
Sn1 -0.00391 0.00395 0.00727
Sn2 0.00180 -0.00219 0.00775
Sn3 -0.00352 0.00217 0.01173
Sn4 0.00297 -0.00571 0.00407

O6 moved by 0.01500 -0.00002 -0.00001
O1 0.00177 -0.00535 0.02022
O2 -0.00310 -0.00423 0.00007
O3 0.00906 0.00542 0.00034
O4 -0.00083 -0.00133 -0.00369
O5 0.00157 0.00936 0.01138
O6 -0.13976 -0.02826 0.10757
O7 -0.00078 0.00101 0.00052
O8 0.02589 0.01861 -0.02652
O9 0.00102 -0.01590 -0.01615
O10 0.01770 0.00216 0.03149
O11 0.00273 -0.00228 -0.01760
O12 0.00123 0.00320 -0.00550
O13 0.00622 -0.01195 0.00095
O14 -0.01260 0.00639 -0.00604
O15 0.00124 -0.00238 0.00097
O16 0.00019 0.00052 -0.00341
O17 -0.00023 -0.00112 -0.00361
O18 0.00299 0.00044 0.00155
O19 0.00069 -0.00136 -0.00156
O20 -0.00095 -0.00181 -0.00083
O21 -0.00043 0.00225 -0.00001
O22 -0.00268 -0.00104 -0.00467
O23 0.00023 0.00526 0.00587
O24 -0.00111 -0.00508 -0.00629
O25 -0.00084 0.00044 -0.00044
O26 0.00147 0.00228 0.00070
O27 0.00059 -0.00188 -0.00081
O28 0.00117 0.00174 0.00287
O29 0.00027 -0.00154 0.00248
O30 0.00185 0.00279 -0.00479
O31 0.00246 -0.00989 0.00124
O32 -0.00141 0.00762 -0.00137
O33 0.00060 0.00002 -0.00050
O34 -0.00148 0.00050 -0.00251
O35 0.00001 0.00094 -0.00352
O36 0.00007 -0.00075 0.00293
Si1 -0.01755 0.00675 -0.00095
Si2 -0.01831 0.00338 -0.00003
Si3 0.00269 0.00179 0.00104
Si4 -0.00421 0.00201 -0.00797
Si5 0.04619 0.00679 0.02658
Si6 -0.00110 -0.00197 -0.00361
Si7 0.07824 0.00603 -0.11493
Si8 0.00163 0.00123 -0.00187
Si9 -0.00168 -0.00304 0.00413
Si10 0.00087 -0.00031 0.00248
Si11 -0.00095 0.00303 -0.00109
Si12 -0.00007 -0.00217 0.00288
Ge1 -0.00017 0.00196 0.00384
Ge2 -0.00078 0.00223 0.00091
Ge3 0.00060 -0.00157 0.00062
Ge4 -0.00020 0.00027 0.00277
Sn1 -0.00151 -0.00040 0.00190
Sn2 0.00219 -0.00054 -0.00061
Sn3 -0.00294 0.00068 0.00335
Sn4 0.00222 -0.00095 -0.00077

O6 moved by -0.01500 0.00002 0.00001
O1 -0.00141 0.00467 -0.02101
O2 -0.00140 -0.00366 -0.00285
O3 -0.01143 0.00358 0.00079
O4 -0.00268 0.00061 -0.00416
O5 0.00092 0.00659 0.00438
O6 0.13369 0.00793 -0.13478
O7 -0.00227 0.00203 -0.00057
O8 -0.02114 -0.01161 0.02887
O9 0.00329 0.00468 0.01404
O10 -0.00840 -0.00200 -0.02099
O11 -0.00959 -0.00633 0.02991
O12 0.00357 0.00453 -0.00582
O13 0.00155 -0.01473 0.00031
O14 0.00353 0.03220 0.00453
O15 0.00275 -0.00041 0.00326
O16 -0.00399 0.00155 0.00283
O17 -0.00153 -0.00179 0.00041
O18 -0.00070 0.00193 0.00171
O19 0.00111 -0.00169 -0.00044
O20 -0.00135 -0.00200 0.00043
O21 -0.00052 0.00270 0.00138
O22 -0.00230 -0.00078 -0.00369
O23 -0.00001 0.00564 0.00812
O24 -0.00127 -0.00469 -0.00410
O25 -0.00038 0.00016 0.00073
O26 0.00106 0.00204 0.00180
O27 0.00059 -0.00144 0.00038
O28 0.00150 0.00197 0.00404
O29 0.00007 -0.00154 0.00354
O30 0.00163 0.00283 -0.00341
O31 0.00238 -0.00976 0.00220
O32 -0.00137 0.00780 -0.00039
O33 0.00105 -0.00003 0.00140
O34 -0.00012 -0.00034 -0.00104
O35 0.00022 0.00063 -0.00309
O36 -0.00015 -0.00111 0.00409
Si1 0.01945 -0.00285 -0.00068
Si2 0.01593 -0.00282 -0.00571
Si3 -0.00040 -0.00497 0.00282
Si4 -0.00316 0.00449 -0.00062
Si5 -0.03934 -0.01879 -0.01184
Si6 0.00222 0.00268 0.00183
Si7 -0.07745 -0.00434 0.11625
Si8 0.00184 0.00110 -0.00416
Si9 -0.00213 -0.00375 0.00201
Si10 0.00060 -0.00014 -0.00014
Si11 -0.00082 0.00259 -0.00391
Si12 -0.00032 -0.00276 0.00000
Ge1 -0.00240 -0.00477 -0.00402
Ge2 -0.00081 0.00247 -0.00154
Ge3 0.00087 -0.00144 -0.00225
Ge4 0.00006 0.00045 0.00007
Sn1 -0.00260 -0.00007 0.00010
Sn2 0.00219 0.00174 -0.00048
Sn3 -0.00454 0.00163 0.00154
Sn4 0.00390 -0.00061 -0.00209

O6 moved by -0.00077 0.01498 0.00000
O1 0.00113 -0.01072 -0.00795
O2 0.00190 0.00306 -0.00457
O3 -0.00249 0.00726 -0.00822
O4 -0.00294 0.00327 -0.00320
O5 0.00245 0.01270 0.00726
O6 -0.01385 -0.18008 -0.17660
O7 -0.00522 0.01048 -0.00366
O8 0.01608 0.00049 -0.01398
O9 -0.00842 0.00659 0.03068
O10 0.01130 -0.01143 0.01154
O11 -0.00104 -0.01458 0.00207
O12 0.00380 0.00588 -0.00464
O13 0.00347 -0.00923 -0.00081
O14 -0.00546 0.06105 0.02712
O15 0.00367 0.00349 0.00494
O16 -0.00202 0.00081 -0.00332
O17 -0.00254 -0.00263 0.00316
O18 0.00184 0.00009 -0.00025
O19 0.00119 -0.00159 -0.00016
O20 -0.00141 -0.00203 0.00062
O21 -0.00052 0.00279 0.00162
O22 -0.00218 -0.00104 -0.00354
O23 -0.00003 0.00567 0.00843
O24 -0.00131 -0.00461 -0.00363
O25 -0.00031 0.00008 0.00092
O26 0.00099 0.00202 0.00205
O27 0.00052 -0.00143 0.00081
O28 0.00149 0.00206 0.00428
O29 0.00008 -0.00148 0.00377
O30 0.00144 0.00256 -0.00337
O31 0.00247 -0.00964 0.00228
O32 -0.00138 0.00780 -0.00020
O33 0.00118 -0.00038 0.00155
O34 -0.00096 0.00081 -0.00040
O35 -0.00038 0.00012 -0.00198
O36 -0.00011 -0.00080 0.00417
Si1 -0.00073 0.01382 0.00908
Si2 -0.00268 -0.00232 0.00337
Si3 -0.00433 -0.02682 0.00420
Si4 -0.00229 -0.00345 -0.00444
Si5 0.01165 0.10700 0.14334
Si6 -0.00159 -0.01420 0.00545
Si7 0.00068 0.04790 -0.01204
Si8 0.00183 0.00091 -0.00453
Si9 -0.00172 -0.00284 0.00111
Si10 0.00059 -0.00008 -0.00061
Si11 -0.00092 0.00257 -0.00413
Si12 -0.00037 -0.00291 -0.00068
Ge1 -0.00363 -0.00862 -0.01007
Ge2 -0.00099 0.00227 -0.00196
Ge3 0.00090 -0.00139 -0.00272
Ge4 0.00013 0.00042 -0.00051
Sn1 -0.00173 -0.00090 0.00083
Sn2 0.00228 0.00008 -0.00252
Sn3 -0.00367 -0.00042 0.00232
Sn4 0.00419 0.00154 -0.00224

O6 moved by 0.00077 -0.01498 0.00000
O1 -0.00073 0.01012 0.00699
O2 -0.00645 -0.01101 0.00183
O3 0.00008 0.00154 0.00945
O4 -0.00056 -0.00398 -0.00463
O5 0.00005 0.00327 0.00860
O6 0.00893 0.16084 0.16333
O7 0.00223 -0.00751 0.00363
O8 -0.01107 0.00703 0.01570
O9 0.01250 -0.01783 -0.03255
O10 -0.00187 0.01181 -0.00052
O11 -0.00579 0.00601 0.01051
O12 0.00099 0.00186 -0.00668
O13 0.00434 -0.01736 0.00207
O14 -0.00340 -0.02368 -0.02961
O15 0.00026 -0.00635 -0.00080
O16 -0.00178 0.00126 0.00265
O17 0.00079 -0.00029 -0.00634
O18 0.00045 0.00225 0.00352
O19 0.00061 -0.00146 -0.00185
O20 -0.00088 -0.00177 -0.00104
O21 -0.00043 0.00216 -0.00027
O22 -0.00280 -0.00078 -0.00484
O23 0.00026 0.00523 0.00553
O24 -0.00107 -0.00517 -0.00678
O25 -0.00092 0.00053 -0.00065
O26 0.00155 0.00230 0.00043
O27 0.00066 -0.00189 -0.00126
O28 0.00118 0.00164 0.00261
O29 0.00026 -0.00160 0.00223
O30 0.00204 0.00307 -0.00484
O31 0.00238 -0.01002 0.00115
O32 -0.00140 0.00761 -0.00157
O33 0.00046 0.00036 -0.00067
O34 -0.00064 -0.00066 -0.00317
O35 0.00063 0.00147 -0.00465
O36 0.00004 -0.00104 0.00283
Si1 0.00261 -0.00985 -0.01076
Si2 0.00016 0.00281 -0.00898
Si3 0.00678 0.02393 -0.00035
Si4 -0.00506 0.00988 -0.00423
Si5 -0.00580 -0.12022 -0.13681
Si6 0.00264 0.01500 -0.00731
Si7 -0.00037 -0.04577 0.00825
Si8 0.00164 0.00141 -0.00146
Si9 -0.00210 -0.00396 0.00507
Si10 0.00088 -0.00037 0.00298
Si11 -0.00085 0.00306 -0.00083
Si12 -0.00001 -0.00201 0.00360
Ge1 0.00104 0.00583 0.00991
Ge2 -0.00060 0.00243 0.00137
Ge3 0.00057 -0.00162 0.00113
Ge4 -0.00027 0.00030 0.00339
Sn1 -0.00237 0.00042 0.00121
Sn2 0.00211 0.00109 0.00146
Sn3 -0.00380 0.00275 0.00260
Sn4 0.00193 -0.00308 -0.00060

O6 moved by -0.00086 -0.00142 0.01491
O1 0.02032 -0.01588 0.05009
O2 0.00333 -0.00116 -0.01265
O3 -0.00145 -0.01111 -0.01567
O4 -0.00409 0.00257 -0.00527
O5 0.00394 0.00677 -0.01471
O6 0.13578 -0.14730 -0.90357
O7 -0.00487 0.00378 -0.00843
O8 -0.02590 -0.01356 0.01899
O9 -0.01242 0.02247 0.02898
O10 0.02864 0.00744 0.02994
O11 -0.03062 -0.00935 0.05235
O12 0.00528 0.00613 -0.00652
O13 0.00327 -0.02593 -0.00186
O14 -0.00406 0.05658 0.00121
O15 0.00284 0.00076 0.00080
O16 0.00353 -0.00158 0.01198
O17 -0.00291 -0.00156 0.00506
O18 -0.00453 -0.00845 0.00734
O19 0.00302 -0.00265 0.00492
O20 -0.00311 -0.00282 0.00613
O21 -0.00086 0.00452 0.00776
O22 -0.00057 -0.00055 0.00108
O23 -0.00095 0.00724 0.01822
O24 -0.00206 -0.00296 0.00606
O25 0.00183 -0.00097 0.00648
O26 -0.00079 0.00106 0.00703
O27 0.00027 0.00028 0.00685
O28 0.00337 0.00269 0.00902
O29 -0.00120 -0.00220 0.00849
O30 0.00032 0.00223 0.00168
O31 0.00247 -0.00881 0.00625
O32 -0.00128 0.00891 0.00394
O33 0.00360 -0.00015 0.00958
O34 0.00108 0.00032 0.00688
O35 -0.00122 -0.00036 0.00336
O36 -0.00302 -0.00412 0.00982
Si1 0.01540 0.03597 0.00633
Si2 -0.01281 0.02417 -0.01242
Si3 -0.00548 -0.01867 0.01307
Si4 -0.00353 0.00945 0.01114
Si5 0.01853 0.10768 0.32158
Si6 -0.00241 0.00700 0.03428
Si7 -0.12422 -0.02403 0.41276
Si8 0.00259 0.00173 -0.01512
Si9 -0.00143 -0.00294 -0.00972
Si10 -0.00047 -0.00006 -0.01213
Si11 -0.00126 0.00050 -0.01619
Si12 -0.00115 -0.00522 -0.01259
Ge1 -0.00388 -0.01457 -0.01337
Ge2 -0.00174 0.00273 -0.01295
Ge3 0.00179 -0.00063 -0.01557
Ge4 0.00139 0.00102 -0.01259
Sn1 -0.00182 0.00261 -0.00706
Sn2 0.00412 -0.00359 -0.00679
Sn3 -0.00364 0.00640 -0.00353
Sn4 0.00304 -0.00181 -0.01070

O6 moved by 0.00086 0.00142 -0.01491
O1 -0.01939 0.01481 -0.04962
O2 -0.00783 -0.00675 0.00987
O3 -0.00090 0.01987 0.01712
O4 0.00056 -0.00325 -0.00260
O5 -0.00146 0.00912 0.03032
O6 -0.12315 0.14481 0.86922
O7 0.00185 -0.00079 0.00840
O8 0.03060 0.02075 -0.01724
O9 0.01633 -0.03340 -0.03081
O10 -0.01953 -0.00752 -0.01914
O11 0.02453 0.00070 -0.04127
O12 -0.00046 0.00163 -0.00483
O13 0.00453 -0.00082 0.00306
O14 -0.00499 -0.01789 -0.00242
O15 0.00117 -0.00351 0.00351
O16 -0.00724 0.00361 -0.01256
O17 0.00116 -0.00135 -0.00823
O18 0.00687 0.01086 -0.00405
O19 -0.00121 -0.00040 -0.00690
O20 0.00082 -0.00098 -0.00651
O21 -0.00009 0.00044 -0.00638
O22 -0.00439 -0.00126 -0.00943
O23 0.00117 0.00366 -0.00420
O24 -0.00032 -0.00681 -0.01642
O25 -0.00304 0.00156 -0.00618
O26 0.00331 0.00325 -0.00452
O27 0.00091 -0.00360 -0.00727
O28 -0.00070 0.00102 -0.00210
O29 0.00154 -0.00088 -0.00246
O30 0.00315 0.00339 -0.00987
O31 0.00237 -0.01083 -0.00280
O32 -0.00150 0.00651 -0.00569
O33 -0.00195 0.00013 -0.00866
O34 -0.00268 -0.00015 -0.01040
O35 0.00144 0.00192 -0.00995
O36 0.00293 0.00226 -0.00279
Si1 -0.01377 -0.03231 -0.00834
Si2 0.01007 -0.02340 0.00688
Si3 0.00775 0.01544 -0.00928
Si4 -0.00382 -0.00295 -0.01957
Si5 -0.01453 -0.13630 -0.33489
Si6 0.00351 -0.00608 -0.03594
Si7 0.10891 0.02488 -0.37668
Si8 0.00087 0.00060 0.00908
Si9 -0.00237 -0.00385 0.01584
Si10 0.00193 -0.00039 0.01443
Si11 -0.00052 0.00512 0.01117
Si12 0.00076 0.00029 0.01544
Ge1 0.00127 0.01168 0.01315
Ge2 0.00014 0.00197 0.01229
Ge3 -0.00032 -0.00237 0.01391
Ge4 -0.00153 -0.00029 0.01540
Sn1 -0.00228 -0.00306 0.00905
Sn2 0.00026 0.00482 0.00568
Sn3 -0.00381 -0.00414 0.00838
Sn4 0.00306 0.00025 0.00780

O7 moved by 0.01500 -0.00002 -0.00001
O1 0.00029 -0.00069 -0.00039
O2 0.10536 0.00423 -0.00784
O3 0.02684 -0.03049 -0.00075
O4 -0.00038 0.00034 -0.00192
O5 0.00369 0.00930 0.02887
O6 -0.00137 -0.01321 -0.01489
O7 -0.59190 0.29443 -0.23535
O8 0.00284 0.00327 0.00067
O9 0.00257 -0.00661 -0.00067
O10 0.00790 -0.00619 0.00255
O11 -0.00641 -0.00835 0.00383
O12 0.00116 0.00356 -0.00298
O13 0.00366 -0.01062 0.00148
O14 -0.00013 -0.00473 -0.00288
O15 0.03584 -0.01717 0.03087
O16 -0.00156 0.00126 0.00071
O17 -0.00156 -0.00222 -0.00032
O18 0.00534 0.00291 -0.00537
O19 0.00143 -0.00166 0.00039
O20 -0.00152 -0.00207 0.00103
O21 -0.00055 0.00287 0.00211
O22 -0.00189 -0.00099 -0.00330
O23 -0.00009 0.00579 0.00909
O24 -0.00137 -0.00452 -0.00288
O25 -0.00015 0.00006 0.00136
O26 0.00083 0.00193 0.00249
O27 0.00051 -0.00143 0.00110
O28 0.00173 0.00197 0.00456
O29 -0.00011 -0.00167 0.00415
O30 0.00137 0.00253 -0.00321
O31 0.00247 -0.00935 0.00258
O32 -0.00136 0.00794 0.00007
O33 0.00127 0.00004 0.00227
O34 0.00024 0.00060 0.00063
O35 -0.00017 -0.00088 -0.00186
O36 -0.00046 -0.00135 0.00482
Si1 0.00161 0.01577 0.02169
Si2 -0.00178 -0.00062 -0.00359
Si3 0.21333 -0.14842 0.05453
Si4 -0.00404 -0.00296 -0.01257
Si5 -0.00016 0.00605 0.00899
Si6 0.20736 -0.08785 0.14131
Si7 -0.00155 0.00319 0.00118
Si8 0.00188 0.00130 -0.00553
Si9 -0.00157 -0.00270 0.00081
Si10 0.00048 -0.00021 -0.00143
Si11 -0.00092 0.00230 -0.00464
Si12 -0.00035 -0.00299 -0.00143
Ge1 -0.00061 -0.00012 -0.00242
Ge2 -0.00107 0.00213 -0.00289
Ge3 0.00094 -0.00135 -0.00367
Ge4 0.00014 0.00065 -0.00147
Sn1 -0.00188 -0.00044 -0.00048
Sn2 -0.00423 0.00529 -0.00396
Sn3 -0.00513 -0.00748 -0.00253
Sn4 0.00321 -0.00036 -0.00288

O7 moved by -0.01500 0.00002 0.00001
O1 0.00016 0.00000 -0.00045
O2 -0.10984 -0.01151 0.00593
O3 -0.02891 0.03850 0.00226
O4 -0.00315 -0.00108 -0.00595
O5 -0.00153 0.00661 -0.01340
O6 -0.00284 -0.00580 -0.00751
O7 0.59103 -0.30067 0.22491
O8 0.00219 0.00412 0.00109
O9 0.00170 -0.00469 -0.00153
O10 0.00156 0.00639 0.00837
O11 -0.00040 -0.00028 0.00869
O12 0.00365 0.00418 -0.00836
O13 0.00414 -0.01606 -0.00023
O14 -0.00859 0.04289 0.00129
O15 -0.03231 0.01480 -0.02740
O16 -0.00222 0.00080 -0.00132
O17 -0.00019 -0.00068 -0.00289
O18 -0.00304 -0.00055 0.00860
O19 0.00037 -0.00140 -0.00240
O20 -0.00077 -0.00173 -0.00144
O21 -0.00040 0.00208 -0.00075
O22 -0.00308 -0.00082 -0.00507
O23 0.00032 0.00512 0.00488
O24 -0.00101 -0.00525 -0.00752
O25 -0.00108 0.00054 -0.00108
O26 0.00170 0.00239 0.00000
O27 0.00067 -0.00189 -0.00155
O28 0.00094 0.00173 0.00234
O29 0.00046 -0.00140 0.00185
O30 0.00210 0.00309 -0.00500
O31 0.00237 -0.01030 0.00085
O32 -0.00142 0.00747 -0.00184
O33 0.00037 -0.00005 -0.00138
O34 -0.00183 -0.00046 -0.00421
O35 0.00039 0.00246 -0.00477
O36 0.00039 -0.00050 0.00219
Si1 0.00031 -0.01185 -0.02330
Si2 -0.00073 0.00123 -0.00208
Si3 -0.22872 0.16176 -0.05462
Si4 -0.00333 0.00953 0.00407
Si5 0.00634 -0.01939 0.00311
Si6 -0.19060 0.08137 -0.12899
Si7 0.00067 -0.00152 -0.00191
Si8 0.00158 0.00103 -0.00047
Si9 -0.00225 -0.00410 0.00536
Si10 0.00099 -0.00024 0.00379
Si11 -0.00086 0.00333 -0.00033
Si12 -0.00003 -0.00193 0.00434
Ge1 -0.00198 -0.00273 0.00225
Ge2 -0.00051 0.00258 0.00228
Ge3 0.00052 -0.00166 0.00207
Ge4 -0.00028 0.00007 0.00433
Sn1 -0.00223 -0.00002 0.00250
Sn2 0.00872 -0.00415 0.00293
Sn3 -0.00244 0.00986 0.00748
Sn4 0.00291 -0.00121 0.00003

O7 moved by -0.00077 0.01498 0.00000
O1 -0.00013 0.00054 -0.00056
O2 -0.01547 -0.02248 0.00412
O3 -0.03627 0.03499 0.00172
O4 -0.00288 -0.00144 -0.00563
O5 -0.00450 -0.00282 -0.01056
O6 -0.00265 -0.00031 -0.00782
O7 0.33119 -0.29221 0.11775
O8 0.00274 0.00519 0.00130
O9 0.00190 -0.00475 -0.00235
O10 -0.00173 0.01223 0.00622
O11 0.00035 0.00645 0.00729
O12 0.00298 0.00380 -0.00729
O13 0.00445 -0.01559 0.00101
O14 -0.02860 0.07905 -0.00387
O15 -0.01428 -0.00498 -0.01300
O16 -0.00204 0.00112 -0.00050
O17 -0.00036 -0.00095 -0.00260
O18 -0.00214 0.00095 0.00824
O19 0.00070 -0.00190 -0.00185
O20 -0.00093 -0.00179 -0.00087
O21 -0.00044 0.00226 -0.00012
O22 -0.00279 -0.00002 -0.00452
O23 0.00028 0.00536 0.00585
O24 -0.00109 -0.00511 -0.00655
O25 -0.00087 0.00045 -0.00053
O26 0.00148 0.00221 0.00057
O27 0.00069 -0.00180 -0.00135
O28 0.00112 0.00177 0.00282
O29 0.00032 -0.00148 0.00236
O30 0.00230 0.00380 -0.00494
O31 0.00221 -0.01003 0.00145
O32 -0.00140 0.00756 -0.00141
O33 0.00056 0.00002 -0.00054
O34 0.00119 -0.00342 -0.00343
O35 0.00201 0.00320 -0.00569
O36 0.00018 -0.00074 0.00280
Si1 0.00156 -0.01970 -0.02332
Si2 -0.00088 -0.00039 -0.00370
Si3 -0.16625 0.16546 -0.02521
Si4 -0.00447 0.00902 0.00039
Si5 0.00622 -0.03944 0.00608
Si6 -0.06902 0.08606 -0.05311
Si7 0.00009 -0.00382 0.00003
Si8 0.00165 0.00113 -0.00161
Si9 -0.00202 -0.00550 0.00587
Si10 0.00087 -0.00024 0.00261
Si11 -0.00114 0.00253 -0.00141
Si12 -0.00009 -0.00212 0.00309
Ge1 -0.00163 -0.00162 0.00212
Ge2 -0.00048 0.00293 0.00065
Ge3 0.00063 -0.00165 0.00077
Ge4 -0.00019 0.00046 0.00315
Sn1 -0.00218 -0.00006 0.00173
Sn2 0.00175 -0.00029 0.00377
Sn3 -0.00542 0.00936 0.00124
Sn4 0.00293 -0.00123 -0.00062

O7 moved by 0.00077 -0.01498 0.00000
O1 0.00059 -0.00124 -0.00025
O2 0.01063 0.01433 -0.00684
O3 0.03470 -0.02668 -0.00019
O4 -0.00065 0.00071 -0.00226
O5 0.00686 0.01892 0.02602
O6 -0.00159 -0.01863 -0.01445
O7 -0.32289 0.28761 -0.11646
O8 0.00227 0.00219 0.00049
O9 0.00236 -0.00651 0.00017
O10 0.01106 -0.01192 0.00466
O11 -0.00708 -0.01505 0.00519
O12 0.00185 0.00394 -0.00409
O13 0.00335 -0.01114 0.00023
O14 0.01881 -0.03910 0.00226
O15 0.01816 0.00201 0.01718
O16 -0.00174 0.00093 -0.00011
O17 -0.00138 -0.00195 -0.00061
O18 0.00447 0.00146 -0.00501
O19 0.00109 -0.00115 -0.00016
O20 -0.00135 -0.00201 0.00046
O21 -0.00051 0.00269 0.00147
O22 -0.00219 -0.00180 -0.00385
O23 -0.00005 0.00554 0.00811
O24 -0.00129 -0.00466 -0.00387
O25 -0.00036 0.00015 0.00080
O26 0.00106 0.00211 0.00191
O27 0.00049 -0.00153 0.00090
O28 0.00155 0.00194 0.00407
O29 0.00002 -0.00159 0.00364
O30 0.00117 0.00182 -0.00327
O31 0.00264 -0.00962 0.00198
O32 -0.00138 0.00785 -0.00036
O33 0.00109 -0.00003 0.00142
O34 -0.00279 0.00357 -0.00014
O35 -0.00179 -0.00163 -0.00094
O36 -0.00025 -0.00111 0.00421
Si1 0.00025 0.02345 0.02163
Si2 -0.00163 0.00105 -0.00199
Si3 0.15599 -0.16268 0.02662
Si4 -0.00290 -0.00240 -0.00878
Si5 0.00002 0.02591 0.00602
Si6 0.07195 -0.08436 0.05244
Si7 -0.00092 0.00546 -0.00090
Si8 0.00181 0.00119 -0.00438
Si9 -0.00179 -0.00129 0.00030
Si10 0.00060 -0.00020 -0.00024
Si11 -0.00063 0.00310 -0.00355
Si12 -0.00029 -0.00280 -0.00017
Ge1 -0.00097 -0.00126 -0.00228
Ge2 -0.00110 0.00177 -0.00125
Ge3 0.00083 -0.00136 -0.00236
Ge4 0.00005 0.00026 -0.00028
Sn1 -0.00193 -0.00040 0.00030
Sn2 0.00261 0.00153 -0.00486
Sn3 -0.00206 -0.00710 0.00366
Sn4 0.00319 -0.00034 -0.00223

O7 moved by -0.00086 -0.00142 0.01491
O1 0.00033 -0.00056 -0.00064
O2 -0.00083 0.00310 -0.02029
O3 0.00747 -0.00817 -0.01738
O4 0.00190 0.00114 0.00209
O5 0.02321 0.00331 0.05811
O6 -0.00157 -0.01377 -0.02006
O7 -0.22959 0.11757 -0.22900
O8 0.00341 0.00410 -0.00027
O9 0.00276 -0.00917 -0.00087
O10 0.00389 -0.00224 -0.00014
O11 -0.00322 -0.00400 0.00051
O12 -0.00048 0.00262 0.00034
O13 0.00384 -0.00694 0.00344
O14 -0.00035 0.01142 -0.01357
O15 0.03445 -0.01559 0.01703
O16 -0.00100 0.00187 0.00241
O17 -0.00255 -0.00353 0.00166
O18 0.00364 0.00583 -0.00574
O19 0.00221 -0.00199 0.00257
O20 -0.00215 -0.00236 0.00308
O21 -0.00068 0.00355 0.00449
O22 -0.00119 -0.00074 -0.00163
O23 -0.00042 0.00637 0.01269
O24 -0.00165 -0.00390 0.00088
O25 0.00062 -0.00034 0.00340
O26 0.00019 0.00159 0.00434
O27 0.00044 -0.00088 0.00331
O28 0.00239 0.00214 0.00637
O29 -0.00059 -0.00190 0.00603
O30 0.00073 0.00203 -0.00144
O31 0.00243 -0.00895 0.00403
O32 -0.00132 0.00831 0.00164
O33 0.00195 0.00019 0.00529
O34 0.00107 0.00032 0.00257
O35 -0.00331 -0.00283 0.00056
O36 -0.00120 -0.00208 0.00704
Si1 0.00201 0.00418 0.01980
Si2 -0.00301 -0.00401 -0.00514
Si3 0.03446 -0.03609 0.07207
Si4 -0.00336 -0.01017 -0.02585
Si5 0.00281 -0.00173 0.01770
Si6 0.12807 -0.04453 0.14866
Si7 -0.00182 0.00524 0.00568
Si8 0.00215 0.00155 -0.00973
Si9 -0.00155 -0.00212 -0.00320
Si10 0.00006 -0.00016 -0.00575
Si11 -0.00110 0.00145 -0.00883
Si12 -0.00062 -0.00384 -0.00611
Ge1 -0.00011 0.00305 -0.00642
Ge2 -0.00118 0.00204 -0.00701
Ge3 0.00131 -0.00111 -0.00846
Ge4 0.00047 0.00097 -0.00613
Sn1 -0.00156 -0.00090 -0.00306
Sn2 0.00275 0.00590 -0.00432
Sn3 -0.00806 -0.00549 -0.00155
Sn4 0.00348 0.00023 -0.00521

O7 moved by 0.00086 0.00142 -0.01491
O1 0.00011 -0.00013 -0.00023
O2 -0.00352 -0.01095 0.01731
O3 -0.00987 0.01704 0.01858
O4 -0.00535 -0.00183 -0.00989
O5 -0.02003 0.01233 -0.04095
O6 -0.00264 -0.00528 -0.00243
O7 0.21641 -0.11023 0.22445
O8 0.00164 0.00329 0.00198
O9 0.00152 -0.00220 -0.00138
O10 0.00556 0.00246 0.01109
O11 -0.00357 -0.00467 0.01204
O12 0.00524 0.00511 -0.01163
O13 0.00396 -0.01967 -0.00220
O14 -0.00853 0.02659 0.01208
O15 -0.03104 0.01301 -0.01305
O16 -0.00278 0.00019 -0.00304
O17 0.00080 0.00061 -0.00486
O18 -0.00135 -0.00349 0.00907
O19 -0.00041 -0.00107 -0.00457
O20 -0.00014 -0.00145 -0.00348
O21 -0.00027 0.00140 -0.00312
O22 -0.00379 -0.00108 -0.00674
O23 0.00064 0.00454 0.00129
O24 -0.00073 -0.00587 -0.01127
O25 -0.00184 0.00094 -0.00311
O26 0.00234 0.00273 -0.00184
O27 0.00074 -0.00244 -0.00374
O28 0.00028 0.00156 0.00053
O29 0.00093 -0.00117 -0.00002
O30 0.00275 0.00359 -0.00676
O31 0.00241 -0.01071 -0.00059
O32 -0.00147 0.00710 -0.00341
O33 -0.00031 -0.00020 -0.00439
O34 -0.00269 -0.00015 -0.00611
O35 0.00356 0.00442 -0.00718
O36 0.00113 0.00023 -0.00002
Si1 -0.00016 -0.00037 -0.02168
Si2 0.00048 0.00459 -0.00046
Si3 -0.03088 0.03194 -0.06744
Si4 -0.00398 0.01650 0.01714
Si5 0.00337 -0.01148 -0.00556
Si6 -0.11847 0.04244 -0.14753
Si7 0.00095 -0.00351 -0.00629
Si8 0.00131 0.00078 0.00371
Si9 -0.00226 -0.00468 0.00934
Si10 0.00140 -0.00028 0.00809
Si11 -0.00067 0.00417 0.00384
Si12 0.00024 -0.00108 0.00900
Ge1 -0.00247 -0.00584 0.00624
Ge2 -0.00041 0.00267 0.00639
Ge3 0.00016 -0.00190 0.00684
Ge4 -0.00061 -0.00025 0.00897
Sn1 -0.00254 0.00042 0.00507
Sn2 0.00159 -0.00471 0.00320
Sn3 0.00064 0.00779 0.00639
Sn4 0.00263 -0.00178 0.00235

O8 moved by 0.01500 -0.00002 -0.00001
O1 0.10288 -0.00653 0.00665
O2 -0.00362 -0.00419 -0.00008
O3 -0.00133 0.00657 0.00156
O4 -0.00465 0.00372 -0.00302
O5 0.00034 0.01214 0.01375
O6 0.02154 0.00555 -0.03715
O7 -0.00118 0.00175 0.00092
O8 -0.53436 -0.27300 0.21394
O9 0.00199 0.01324 0.00993
O10 0.00255 -0.00034 0.00324
O11 -0.00129 -0.00388 0.00216
O12 0.00429 0.00935 -0.00563
O13 0.02177 0.02027 -0.01307
O14 -0.00358 0.01476 -0.00219
O15 0.00168 -0.00177 0.00160
O16 -0.00303 -0.00121 -0.01733
O17 -0.00198 -0.00225 0.00085
O18 0.00194 0.00234 0.00031
O19 0.00050 -0.00132 -0.00210
O20 -0.00077 -0.00173 -0.00141
O21 -0.00038 0.00214 -0.00068
O22 -0.00285 -0.00100 -0.00516
O23 0.00031 0.00512 0.00492
O24 -0.00103 -0.00522 -0.00724
O25 -0.00107 0.00048 -0.00102
O26 0.00164 0.00236 0.00018
O27 0.00065 -0.00200 -0.00151
O28 0.00083 0.00189 0.00249
O29 0.00054 -0.00129 0.00201
O30 0.00200 0.00292 -0.00513
O31 0.00241 -0.01004 0.00088
O32 -0.00145 0.00740 -0.00175
O33 0.00023 -0.00060 -0.00181
O34 -0.00118 0.00005 -0.00338
O35 0.00046 0.00113 -0.00455
O36 0.00039 0.00025 0.00196
Si1 -0.00047 -0.00070 0.00067
Si2 0.18226 0.06076 -0.14620
Si3 0.00194 0.00110 0.00178
Si4 0.00427 -0.01663 -0.00701
Si5 0.00392 0.00281 0.02255
Si6 0.00173 -0.00301 -0.00651
Si7 0.20348 0.16455 -0.03613
Si8 0.00148 0.00069 -0.00056
Si9 -0.00203 -0.00350 0.00538
Si10 0.00105 -0.00017 0.00362
Si11 -0.00079 0.00328 0.00000
Si12 -0.00007 -0.00203 0.00381
Ge1 -0.00313 -0.00797 -0.01035
Ge2 -0.00062 0.00229 0.00203
Ge3 0.00051 -0.00164 0.00195
Ge4 -0.00033 0.00021 0.00400
Sn1 0.00056 -0.00185 0.00296
Sn2 0.00196 0.00098 0.00072
Sn3 -0.00382 0.00050 0.00376
Sn4 0.00288 0.00329 0.00040

O8 moved by -0.01500 0.00002 0.00001
O1 -0.10240 0.00651 -0.00658
O2 -0.00091 -0.00372 -0.00266
O3 -0.00105 0.00226 -0.00025
O4 0.00119 -0.00447 -0.00482
O5 0.00215 0.00377 0.00202
O6 -0.02549 -0.02406 0.01414
O7 -0.00183 0.00124 -0.00095
O8 0.53842 0.26958 -0.22555
O9 0.00196 -0.02490 -0.01229
O10 0.00683 0.00059 0.00767
O11 -0.00545 -0.00474 0.01031
O12 0.00046 -0.00169 -0.00568
O13 -0.01417 -0.04765 0.01470
O14 -0.00546 0.02361 0.00055
O15 0.00229 -0.00104 0.00261
O16 -0.00040 0.00322 0.01634
O17 0.00022 -0.00066 -0.00405
O18 0.00037 0.00004 0.00295
O19 0.00129 -0.00174 0.00008
O20 -0.00152 -0.00207 0.00099
O21 -0.00057 0.00281 0.00203
O22 -0.00213 -0.00082 -0.00321
O23 -0.00008 0.00578 0.00904
O24 -0.00136 -0.00455 -0.00317
O25 -0.00016 0.00012 0.00129
O26 0.00089 0.00196 0.00230
O27 0.00053 -0.00132 0.00106
O28 0.00183 0.00181 0.00440
O29 -0.00020 -0.00178 0.00399
O30 0.00148 0.00270 -0.00309
O31 0.00243 -0.00962 0.00255
O32 -0.00134 0.00802 -0.00002
O33 0.00141 0.00059 0.00269
O34 -0.00043 0.00010 -0.00019
O35 -0.00022 0.00045 -0.00209
O36 -0.00046 -0.00209 0.00504
Si1 0.00229 0.00450 -0.00240
Si2 -0.19815 -0.06508 0.15521
Si3 0.00045 -0.00410 0.00205
Si4 -0.01173 0.02324 -0.00162
Si5 0.00234 -0.01613 -0.01027
Si6 -0.00065 0.00379 0.00469
Si7 -0.19012 -0.14735 0.03374
Si8 0.00198 0.00164 -0.00543
Si9 -0.00178 -0.00330 0.00080
Si10 0.00042 -0.00028 -0.00125
Si11 -0.00098 0.00235 -0.00497
Si12 -0.00031 -0.00288 -0.00089
Ge1 0.00056 0.00518 0.01027
Ge2 -0.00097 0.00241 -0.00262
Ge3 0.00095 -0.00137 -0.00353
Ge4 0.00018 0.00051 -0.00112
Sn1 -0.00460 0.00135 -0.00091
Sn2 0.00242 0.00022 -0.00179
Sn3 -0.00365 0.00180 0.00114
Sn4 0.00321 -0.00478 -0.00326

O8 moved by -0.00077 0.01498 0.00000
O1 0.00224 -0.01718 0.00465
O2 -0.00237 -0.00062 0.00089
O3 -0.00155 0.00759 -0.00078
O4 -0.00659 0.00979 -0.00463
O5 0.00095 0.01471 0.01074
O6 0.01187 -0.01279 -0.02657
O7 -0.00195 0.00296 0.00045
O8 -0.24740 -0.27328 0.06098
O9 0.02171 0.04742 0.02045
O10 0.00394 -0.00137 0.00393
O11 -0.00261 -0.00459 0.00362
O12 0.00728 0.01312 -0.00511
O13 0.02900 0.01817 -0.01578
O14 -0.00435 0.01534 0.00000
O15 0.00186 -0.00126 0.00292
O16 0.00214 -0.01396 -0.00978
O17 -0.00309 -0.00165 0.00331
O18 0.00184 0.00189 0.00038
O19 0.00075 -0.00143 -0.00141
O20 -0.00101 -0.00184 -0.00069
O21 -0.00042 0.00239 0.00009
O22 -0.00261 -0.00097 -0.00458
O23 0.00019 0.00532 0.00616
O24 -0.00112 -0.00499 -0.00595
O25 -0.00077 0.00025 -0.00036
O26 0.00141 0.00224 0.00085
O27 0.00061 -0.00180 -0.00071
O28 0.00100 0.00201 0.00320
O29 0.00046 -0.00123 0.00261
O30 0.00182 0.00282 -0.00451
O31 0.00243 -0.00990 0.00139
O32 -0.00142 0.00754 -0.00116
O33 0.00135 -0.00124 -0.00056
O34 -0.00101 0.00020 -0.00235
O35 0.00016 0.00077 -0.00373
O36 0.00050 -0.00015 0.00276
Si1 0.00003 0.00145 0.00226
Si2 0.02782 0.06506 -0.03195
Si3 0.00292 -0.00207 -0.00144
Si4 0.00244 -0.02598 -0.00186
Si5 0.00449 0.00335 0.01513
Si6 0.00045 -0.00811 -0.00232
Si7 0.14850 0.17783 -0.01179
Si8 0.00164 0.00050 -0.00178
Si9 -0.00194 -0.00335 0.00394
Si10 0.00092 -0.00006 0.00204
Si11 -0.00084 0.00301 -0.00147
Si12 -0.00024 -0.00244 0.00211
Ge1 -0.00123 -0.01889 -0.02197
Ge2 -0.00074 0.00231 0.00059
Ge3 0.00067 -0.00154 0.00030
Ge4 -0.00017 0.00029 0.00239
Sn1 -0.00216 -0.00029 0.00458
Sn2 0.00206 0.00093 -0.00035
Sn3 -0.00386 0.00033 0.00297
Sn4 0.00403 0.00338 -0.00211

O8 moved by 0.00077 -0.01498 0.00000
O1 -0.00167 0.01628 -0.00548
O2 -0.00214 -0.00732 -0.00368
O3 -0.00084 0.00122 0.00205
O4 0.00306 -0.01048 -0.00317
O5 0.00154 0.00123 0.00501
O6 -0.01588 -0.00628 0.00403
O7 -0.00107 0.00004 -0.00050
O8 0.23987 0.27289 -0.05719
O9 -0.01682 -0.05726 -0.02224
O10 0.00546 0.00162 0.00700
O11 -0.00417 -0.00403 0.00889
O12 -0.00243 -0.00536 -0.00615
O13 -0.02181 -0.04516 0.01730
O14 -0.00467 0.02308 -0.00161
O15 0.00211 -0.00155 0.00128
O16 -0.00581 0.01610 0.00875
O17 0.00128 -0.00131 -0.00642
O18 0.00047 0.00049 0.00288
O19 0.00104 -0.00162 -0.00061
O20 -0.00127 -0.00196 0.00027
O21 -0.00052 0.00256 0.00126
O22 -0.00237 -0.00085 -0.00380
O23 0.00004 0.00558 0.00780
O24 -0.00126 -0.00478 -0.00446
O25 -0.00045 0.00035 0.00063
O26 0.00113 0.00208 0.00163
O27 0.00057 -0.00153 0.00026
O28 0.00166 0.00169 0.00369
O29 -0.00011 -0.00184 0.00340
O30 0.00166 0.00280 -0.00370
O31 0.00242 -0.00976 0.00204
O32 -0.00136 0.00787 -0.00062
O33 0.00028 0.00122 0.00144
O34 -0.00060 -0.00005 -0.00122
O35 0.00008 0.00081 -0.00290
O36 -0.00056 -0.00167 0.00424
Si1 0.00181 0.00239 -0.00397
Si2 -0.02946 -0.06347 0.02523
Si3 -0.00057 -0.00099 0.00531
Si4 -0.00977 0.03243 -0.00674
Si5 0.00172 -0.01676 -0.00302
Si6 0.00067 0.00891 0.00056
Si7 -0.13822 -0.17033 0.00999
Si8 0.00182 0.00182 -0.00421
Si9 -0.00187 -0.00344 0.00223
Si10 0.00055 -0.00038 0.00033
Si11 -0.00093 0.00262 -0.00349
Si12 -0.00014 -0.00247 0.00080
Ge1 -0.00134 0.01604 0.02152
Ge2 -0.00085 0.00240 -0.00118
Ge3 0.00080 -0.00147 -0.00189
Ge4 0.00002 0.00043 0.00048
Sn1 -0.00188 -0.00027 -0.00254
Sn2 0.00233 0.00026 -0.00071
Sn3 -0.00362 0.00198 0.00194
Sn4 0.00211 -0.00481 -0.00071

O8 moved by -0.00086 -0.00142 0.01491
O1 -0.01260 0.00656 -0.01936
O2 -0.00087 -0.00177 -0.00319
O3 -0.00064 -0.00080 0.00011
O4 -0.00181 -0.00351 -0.00770
O5 0.00256 0.00394 -0.00407
O6 -0.03212 -0.02609 0.00669
O7 -0.00169 0.00173 -0.00120
O8 0.28523 0.11900 -0.29144
O9 0.00290 -0.01274 -0.02246
O10 0.00628 -0.00083 0.01098
O11 -0.00553 -0.00587 0.01185
O12 0.00201 0.00186 -0.00934
O13 -0.00720 -0.03006 -0.00410
O14 -0.00486 0.02555 0.00213
O15 0.00283 -0.00035 0.00482
O16 -0.02057 0.00155 0.05161
O17 0.00192 0.00178 -0.00576
O18 -0.00050 -0.00145 0.00538
O19 0.00203 -0.00210 0.00214
O20 -0.00220 -0.00240 0.00319
O21 -0.00071 0.00345 0.00437
O22 -0.00146 -0.00067 -0.00140
O23 -0.00043 0.00638 0.01282
O24 -0.00163 -0.00390 0.00064
O25 0.00069 -0.00028 0.00345
O26 0.00019 0.00159 0.00428
O27 0.00041 -0.00070 0.00343
O28 0.00275 0.00217 0.00632
O29 -0.00076 -0.00204 0.00571
O30 0.00097 0.00247 -0.00125
O31 0.00246 -0.00920 0.00409
O32 -0.00129 0.00856 0.00162
O33 0.00248 0.00105 0.00608
O34 0.00018 0.00030 0.00281
O35 -0.00104 -0.00039 0.00028
O36 -0.00179 -0.00427 0.00722
Si1 0.00156 0.00830 -0.00782
Si2 -0.17445 -0.05208 0.20332
Si3 0.00033 -0.00783 -0.00060
Si4 -0.00649 0.01585 0.00750
Si5 0.00418 -0.01417 -0.01442
Si6 -0.00268 0.00442 0.01040
Si7 -0.03085 -0.02844 0.07323
Si8 0.00241 0.00195 -0.00934
Si9 -0.00149 -0.00298 -0.00344
Si10 -0.00006 -0.00025 -0.00579
Si11 -0.00119 0.00148 -0.00950
Si12 -0.00070 -0.00387 -0.00538
Ge1 -0.00205 0.00043 0.01188
Ge2 -0.00131 0.00249 -0.00697
Ge3 0.00131 -0.00100 -0.00857
Ge4 0.00066 0.00077 -0.00589
Sn1 -0.00801 0.00634 -0.00619
Sn2 0.00278 -0.00018 -0.00466
Sn3 -0.00338 0.00228 -0.00135
Sn4 0.00319 -0.01200 -0.00713

O8 moved by 0.00086 0.00142 -0.01491
O1 0.01268 -0.00718 0.01828
O2 -0.00366 -0.00617 0.00046
O3 -0.00175 0.00965 0.00121
O4 -0.00168 0.00274 -0.00019
O5 -0.00008 0.01196 0.01986
O6 0.02851 0.00748 -0.02938
O7 -0.00132 0.00126 0.00119
O8 -0.26407 -0.10645 0.28303
O9 0.00120 0.00091 0.02004
O10 0.00314 0.00111 -0.00007
O11 -0.00125 -0.00275 0.00067
O12 0.00276 0.00584 -0.00204
O13 0.01479 0.00321 0.00525
O14 -0.00416 0.01286 -0.00373
O15 0.00115 -0.00245 -0.00058
O16 0.01614 0.00053 -0.05050
O17 -0.00362 -0.00464 0.00246
O18 0.00280 0.00383 -0.00210
O19 -0.00023 -0.00095 -0.00413
O20 -0.00009 -0.00141 -0.00359
O21 -0.00024 0.00151 -0.00300
O22 -0.00352 -0.00114 -0.00696
O23 0.00065 0.00452 0.00117
O24 -0.00075 -0.00587 -0.01102
O25 -0.00191 0.00088 -0.00316
O26 0.00234 0.00273 -0.00178
O27 0.00077 -0.00262 -0.00386
O28 -0.00008 0.00153 0.00059
O29 0.00109 -0.00104 0.00030
O30 0.00251 0.00315 -0.00694
O31 0.00238 -0.01045 -0.00065
O32 -0.00149 0.00686 -0.00338
O33 -0.00082 -0.00105 -0.00515
O34 -0.00177 -0.00014 -0.00635
O35 0.00126 0.00196 -0.00689
O36 0.00171 0.00239 -0.00020
Si1 0.00029 -0.00451 0.00608
Si2 0.15752 0.04876 -0.20049
Si3 0.00203 0.00482 0.00439
Si4 -0.00089 -0.00930 -0.01608
Si5 0.00201 0.00076 0.02651
Si6 0.00378 -0.00363 -0.01227
Si7 0.02913 0.02907 -0.07327
Si8 0.00106 0.00038 0.00332
Si9 -0.00232 -0.00381 0.00958
Si10 0.00152 -0.00020 0.00813
Si11 -0.00059 0.00414 0.00450
Si12 0.00031 -0.00106 0.00826
Ge1 -0.00055 -0.00314 -0.01173
Ge2 -0.00028 0.00222 0.00633
Ge3 0.00016 -0.00200 0.00694
Ge4 -0.00080 -0.00005 0.00873
Sn1 0.00380 -0.00674 0.00817
Sn2 0.00160 0.00138 0.00357
Sn3 -0.00410 0.00002 0.00623
Sn4 0.00292 0.01027 0.00425

O9 moved by 0.01500 -0.00002 -0.00001
O1 0.02860 -0.03409 0.00743
O2 -0.00254 -0.00437 -0.00074
O3 -0.00051 0.00538 0.00308
O4 0.00329 -0.01353 -0.00971
O5 0.01226 0.00591 0.00927
O6 -0.00327 -0.02010 -0.02683
O7 -0.00108 0.00129 0.00061
O8 0.00259 0.02293 0.00357
O9 -0.11931 0.11665 0.01466
O10 0.00346 0.00029 0.00423
O11 -0.00236 -0.00366 0.00496
O12 0.01110 0.01626 0.00107
O13 0.00763 -0.01716 0.00039
O14 -0.00450 0.01649 -0.00179
O15 0.00185 -0.00170 0.00202
O16 0.00091 0.00159 0.00133
O17 -0.00441 -0.00153 -0.01049
O18 0.00127 0.00166 0.00157
O19 0.00079 -0.00147 -0.00132
O20 -0.00102 -0.00183 -0.00057
O21 -0.00046 0.00233 0.00038
O22 -0.00259 -0.00092 -0.00446
O23 0.00017 0.00536 0.00642
O24 -0.00117 -0.00502 -0.00579
O25 -0.00075 0.00043 -0.00013
O26 0.00138 0.00221 0.00093
O27 0.00061 -0.00176 -0.00060
O28 0.00146 0.00153 0.00302
O29 -0.00002 -0.00180 0.00287
O30 0.00182 0.00285 -0.00440
O31 0.00242 -0.00988 0.00148
O32 -0.00144 0.00768 -0.00123
O33 0.00093 0.00044 -0.00006
O34 -0.00088 0.00003 -0.00225
O35 0.00021 0.00088 -0.00369
O36 0.00014 -0.00091 0.00352
Si1 0.00051 -0.00038 -0.00134
Si2 -0.02009 0.00301 -0.00266
Si3 0.00203 0.00010 0.00143
Si4 -0.01784 0.00252 -0.00006
Si5 0.00370 -0.00425 0.01242
Si6 -0.00136 0.00132 -0.00413
Si7 0.07739 -0.10495 -0.03584
Si8 0.00155 0.00153 -0.00296
Si9 -0.00194 -0.00345 0.00377
Si10 0.00086 -0.00044 0.00202
Si11 -0.00087 0.00292 -0.00179
Si12 0.00005 -0.00199 0.00255
Ge1 0.02345 0.01093 0.02160
Ge2 -0.00074 0.00234 0.00037
Ge3 0.00065 -0.00160 -0.00008
Ge4 -0.00015 0.00034 0.00218
Sn1 -0.00155 0.00048 0.00144
Sn2 0.00209 0.00081 -0.00014
Sn3 -0.00372 0.00101 0.00277
Sn4 -0.00058 -0.00272 -0.00030

O9 moved by -0.01500 0.00002 0.00001
O1 -0.02786 0.03267 -0.00811
O2 -0.00197 -0.00355 -0.00203
O3 -0.00187 0.00344 -0.00181
O4 -0.00675 0.01299 0.00192
O5 -0.00982 0.01025 0.00637
O6 -0.00100 0.00103 0.00434
O7 -0.00195 0.00170 -0.00066
O8 0.00256 -0.01549 -0.00185
O9 0.12554 -0.12472 -0.01425
O10 0.00595 -0.00003 0.00669
O11 -0.00441 -0.00496 0.00756
O12 -0.00624 -0.00831 -0.01219
O13 0.00021 -0.00950 0.00085
O14 -0.00453 0.02193 0.00018
O15 0.00213 -0.00110 0.00220
O16 -0.00466 0.00046 -0.00192
O17 0.00276 -0.00138 0.00723
O18 0.00104 0.00071 0.00170
O19 0.00101 -0.00158 -0.00068
O20 -0.00127 -0.00197 0.00016
O21 -0.00049 0.00262 0.00098
O22 -0.00238 -0.00090 -0.00391
O23 0.00006 0.00554 0.00755
O24 -0.00121 -0.00475 -0.00461
O25 -0.00047 0.00017 0.00041
O26 0.00116 0.00211 0.00156
O27 0.00057 -0.00156 0.00015
O28 0.00121 0.00216 0.00387
O29 0.00036 -0.00128 0.00314
O30 0.00166 0.00277 -0.00381
O31 0.00243 -0.00977 0.00196
O32 -0.00135 0.00773 -0.00054
O33 0.00071 -0.00045 0.00095
O34 -0.00072 0.00013 -0.00131
O35 0.00002 0.00069 -0.00293
O36 -0.00022 -0.00094 0.00350
Si1 0.00134 0.00420 -0.00039
Si2 0.01739 -0.00235 -0.00291
Si3 0.00033 -0.00315 0.00241
Si4 0.01044 0.00386 -0.00859
Si5 0.00250 -0.00916 -0.00034
Si6 0.00242 -0.00052 0.00242
Si7 -0.07979 0.10460 0.03425
Si8 0.00191 0.00081 -0.00305
Si9 -0.00187 -0.00334 0.00240
Si10 0.00060 -0.00001 0.00033
Si11 -0.00091 0.00270 -0.00319
Si12 -0.00043 -0.00292 0.00036
Ge1 -0.02674 -0.01477 -0.02370
Ge2 -0.00085 0.00236 -0.00098
Ge3 0.00082 -0.00141 -0.00153
Ge4 0.00001 0.00038 0.00068
Sn1 -0.00256 -0.00095 0.00056
Sn2 0.00229 0.00039 -0.00093
Sn3 -0.00376 0.00130 0.00213
Sn4 0.00665 0.00112 -0.00259

O9 moved by -0.00077 0.01498 0.00000
O1 -0.03409 0.02835 -0.01303
O2 -0.00016 -0.00063 -0.00611
O3 -0.00034 -0.00189 -0.00175
O4 -0.02163 0.03530 0.00880
O5 -0.00027 0.01150 -0.00719
O6 -0.01218 0.00268 0.01801
O7 -0.00249 0.00233 -0.00352
O8 0.02137 0.05531 -0.00003
O9 0.12143 -0.54806 -0.28711
O10 0.00704 -0.00018 0.00954
O11 -0.00568 -0.00594 0.01064
O12 0.01929 0.01592 0.00317
O13 0.00290 0.01247 -0.00631
O14 -0.00422 0.02707 0.00194
O15 0.00233 -0.00045 0.00205
O16 -0.00475 0.00284 -0.01626
O17 -0.00588 -0.01378 0.01105
O18 0.00017 -0.00064 0.00341
O19 0.00141 -0.00179 0.00041
O20 -0.00158 -0.00209 0.00119
O21 -0.00058 0.00315 0.00255
O22 -0.00204 -0.00082 -0.00295
O23 -0.00014 0.00590 0.00953
O24 -0.00142 -0.00440 -0.00242
O25 -0.00018 -0.00009 0.00134
O26 0.00077 0.00189 0.00263
O27 0.00050 -0.00119 0.00145
O28 0.00141 0.00203 0.00487
O29 0.00005 -0.00132 0.00455
O30 0.00141 0.00266 -0.00281
O31 0.00244 -0.00959 0.00277
O32 -0.00134 0.00766 0.00031
O33 0.00080 -0.00071 0.00225
O34 -0.00041 0.00019 0.00028
O35 -0.00029 0.00042 -0.00169
O36 0.00105 0.00110 0.00512
Si1 0.00187 0.00761 -0.00366
Si2 -0.00975 -0.02872 0.02810
Si3 -0.00070 -0.00897 0.00403
Si4 0.01102 -0.01844 0.01704
Si5 0.00186 -0.01420 -0.01203
Si6 -0.00097 0.00458 0.01706
Si7 -0.10229 0.32957 0.09260
Si8 0.00187 0.00065 -0.00634
Si9 -0.00174 -0.00324 0.00009
Si10 0.00045 0.00019 -0.00185
Si11 -0.00101 0.00227 -0.00561
Si12 -0.00042 -0.00309 -0.00266
Ge1 0.00996 0.10203 0.12421
Ge2 -0.00102 0.00245 -0.00330
Ge3 0.00113 -0.00154 -0.00412
Ge4 0.00028 0.00051 -0.00193
Sn1 -0.00065 -0.00763 0.00208
Sn2 0.00259 -0.00028 -0.00221
Sn3 -0.00351 0.00217 0.00098
Sn4 0.00635 0.00893 0.00084

O9 moved by 0.00077 -0.01498 0.00000
O1 0.03517 -0.02938 0.01238
O2 -0.00438 -0.00732 0.00335
O3 -0.00203 0.01075 0.00310
O4 0.01776 -0.03516 -0.01615
O5 0.00269 0.00439 0.02296
O6 0.00819 -0.02175 -0.04076
O7 -0.00052 0.00065 0.00350
O8 -0.01685 -0.04935 0.00158
O9 -0.13083 0.56493 0.29024
O10 0.00235 0.00045 0.00135
O11 -0.00106 -0.00266 0.00183
O12 -0.01438 -0.00837 -0.01427
O13 0.00483 -0.03928 0.00762
O14 -0.00480 0.01129 -0.00358
O15 0.00164 -0.00237 0.00215
O16 0.00099 -0.00071 0.01585
O17 0.00433 0.01084 -0.01467
O18 0.00214 0.00303 -0.00015
O19 0.00038 -0.00126 -0.00244
O20 -0.00070 -0.00171 -0.00162
O21 -0.00037 0.00179 -0.00120
O22 -0.00294 -0.00100 -0.00543
O23 0.00037 0.00500 0.00442
O24 -0.00096 -0.00537 -0.00802
O25 -0.00105 0.00071 -0.00107
O26 0.00177 0.00244 -0.00016
O27 0.00068 -0.00214 -0.00192
O28 0.00127 0.00165 0.00200
O29 0.00028 -0.00177 0.00144
O30 0.00207 0.00296 -0.00542
O31 0.00241 -0.01006 0.00065
O32 -0.00144 0.00776 -0.00209
O33 0.00082 0.00075 -0.00136
O34 -0.00119 -0.00004 -0.00387
O35 0.00053 0.00117 -0.00496
O36 -0.00113 -0.00298 0.00192
Si1 -0.00004 -0.00387 0.00194
Si2 0.00742 0.02937 -0.03412
Si3 0.00306 0.00599 -0.00017
Si4 -0.01828 0.02514 -0.02572
Si5 0.00435 0.00084 0.02429
Si6 0.00208 -0.00373 -0.01894
Si7 0.11406 -0.35722 -0.10555
Si8 0.00159 0.00173 0.00033
Si9 -0.00208 -0.00355 0.00610
Si10 0.00101 -0.00066 0.00425
Si11 -0.00076 0.00336 0.00067
Si12 0.00006 -0.00180 0.00563
Ge1 -0.01184 -0.10257 -0.11725
Ge2 -0.00056 0.00225 0.00272
Ge3 0.00034 -0.00148 0.00254
Ge4 -0.00043 0.00022 0.00483
Sn1 -0.00346 0.00714 -0.00017
Sn2 0.00179 0.00148 0.00115
Sn3 -0.00397 0.00013 0.00393
Sn4 -0.00036 -0.01069 -0.00368

O9 moved by -0.00086 -0.00142 0.01491
O1 0.00265 -0.00235 -0.01661
O2 -0.00163 -0.00578 -0.00133
O3 0.00110 0.00244 0.00608
O4 -0.00981 0.01186 -0.01163
O5 0.00087 -0.00114 -0.00755
O6 -0.01584 0.02043 0.01876
O7 -0.00102 0.00020 0.00045
O8 0.01183 0.01954 -0.01770
O9 0.01061 -0.25281 -0.34412
O10 0.00673 0.00119 0.00955
O11 -0.00474 -0.00495 0.01136
O12 0.01618 0.01705 -0.01182
O13 0.00360 -0.00895 -0.00694
O14 -0.00468 0.02552 0.00199
O15 0.00305 -0.00083 0.00564
O16 -0.00335 -0.00280 -0.01031
O17 -0.01244 -0.00234 0.02933
O18 -0.00088 -0.00084 0.00619
O19 0.00210 -0.00215 0.00232
O20 -0.00225 -0.00245 0.00316
O21 -0.00064 0.00390 0.00425
O22 -0.00142 -0.00061 -0.00128
O23 -0.00044 0.00643 0.01292
O24 -0.00159 -0.00370 0.00114
O25 0.00063 -0.00079 0.00321
O26 0.00012 0.00154 0.00448
O27 0.00040 -0.00061 0.00357
O28 0.00161 0.00344 0.00730
O29 0.00019 -0.00079 0.00583
O30 0.00096 0.00249 -0.00117
O31 0.00246 -0.00922 0.00421
O32 -0.00134 0.00795 0.00203
O33 0.00283 -0.00279 0.00454
O34 0.00037 0.00014 0.00301
O35 -0.00112 -0.00050 0.00033
O36 -0.00026 -0.00031 0.00517
Si1 0.00228 0.00265 -0.00960
Si2 -0.00432 -0.00399 0.01673
Si3 0.00006 -0.00290 -0.00189
Si4 0.00085 0.00213 0.02986
Si5 0.00068 -0.01437 -0.01021
Si6 -0.00378 0.00933 0.00210
Si7 -0.02835 0.06309 0.08088
Si8 0.00230 -0.00106 -0.00804
Si9 -0.00148 -0.00309 -0.00360
Si10 0.00025 0.00082 -0.00618
Si11 -0.00123 0.00146 -0.00972
Si12 -0.00144 -0.00474 -0.00772
Ge1 0.01999 0.11803 0.23232
Ge2 -0.00131 0.00256 -0.00735
Ge3 0.00143 -0.00100 -0.00853
Ge4 0.00073 0.00072 -0.00636
Sn1 -0.00183 -0.00052 0.00180
Sn2 0.00267 0.00035 -0.00471
Sn3 -0.00337 0.00226 -0.00186
Sn4 0.01106 0.01085 -0.00429

O9 moved by 0.00086 0.00142 -0.01491
O1 -0.00255 0.00203 0.01557
O2 -0.00291 -0.00212 -0.00141
O3 -0.00353 0.00639 -0.00484
O4 0.00616 -0.01216 0.00370
O5 0.00162 0.01703 0.02332
O6 0.01198 -0.03996 -0.04153
O7 -0.00200 0.00280 -0.00046
O8 -0.00666 -0.01173 0.01955
O9 -0.00814 0.22941 0.32663
O10 0.00269 -0.00094 0.00140
O11 -0.00204 -0.00368 0.00116
O12 -0.01110 -0.00909 0.00044
O13 0.00418 -0.01753 0.00810
O14 -0.00434 0.01289 -0.00358
O15 0.00093 -0.00197 -0.00139
O16 -0.00048 0.00482 0.00949
O17 0.01040 -0.00059 -0.03132
O18 0.00318 0.00320 -0.00290
O19 -0.00030 -0.00091 -0.00431
O20 -0.00004 -0.00135 -0.00355
O21 -0.00031 0.00106 -0.00287
O22 -0.00355 -0.00121 -0.00707
O23 0.00066 0.00447 0.00108
O24 -0.00080 -0.00606 -0.01151
O25 -0.00185 0.00138 -0.00292
O26 0.00241 0.00277 -0.00197
O27 0.00078 -0.00270 -0.00399
O28 0.00105 0.00028 -0.00037
O29 0.00016 -0.00227 0.00019
O30 0.00251 0.00313 -0.00702
O31 0.00239 -0.01042 -0.00076
O32 -0.00144 0.00746 -0.00378
O33 -0.00117 0.00272 -0.00363
O34 -0.00196 0.00002 -0.00654
O35 0.00135 0.00207 -0.00693
O36 0.00020 -0.00151 0.00183
Si1 -0.00044 0.00119 0.00784
Si2 0.00181 0.00436 -0.02202
Si3 0.00230 -0.00016 0.00568
Si4 -0.00813 0.00426 -0.03823
Si5 0.00553 0.00095 0.02224
Si6 0.00490 -0.00855 -0.00396
Si7 0.02726 -0.06128 -0.08024
Si8 0.00117 0.00335 0.00202
Si9 -0.00232 -0.00370 0.00972
Si10 0.00122 -0.00125 0.00849
Si11 -0.00055 0.00416 0.00470
Si12 0.00104 -0.00021 0.01055
Ge1 -0.02068 -0.10969 -0.21943
Ge2 -0.00028 0.00214 0.00670
Ge3 0.00004 -0.00200 0.00688
Ge4 -0.00087 0.00000 0.00918
Sn1 -0.00227 0.00003 0.00027
Sn2 0.00172 0.00084 0.00361
Sn3 -0.00411 0.00004 0.00673
Sn4 -0.00482 -0.01222 0.00145

O10 moved by 0.01500 -0.00002 -0.00001
O1 0.00163 -0.00141 0.00354
O2 -0.00542 -0.00922 -0.00218
O3 0.00522 -0.02134 -0.01094
O4 -0.00181 -0.00028 -0.00371
O5 0.00211 0.00675 0.00516
O6 0.01093 -0.00217 0.01466
O7 0.00169 -0.00481 -0.00127
O8 0.00037 0.00282 0.00225
O9 0.00089 -0.00337 0.00108
O10 -0.60500 0.20454 -0.18264
O11 0.11433 0.00086 0.00226
O12 0.00258 0.00389 -0.00547
O13 0.00409 -0.01468 0.00106
O14 0.02070 -0.01131 0.00744
O15 -0.00025 -0.00605 -0.00386
O16 -0.00129 0.00094 0.00142
O17 -0.00120 -0.00160 -0.00068
O18 -0.00306 -0.01351 0.00890
O19 0.00143 -0.00187 0.00016
O20 -0.00144 -0.00202 0.00077
O21 -0.00054 0.00278 0.00176
O22 -0.00247 -0.00031 -0.00343
O23 -0.00003 0.00578 0.00865
O24 -0.00132 -0.00465 -0.00342
O25 -0.00024 0.00012 0.00111
O26 0.00087 0.00187 0.00235
O27 0.00071 -0.00153 0.00020
O28 0.00166 0.00195 0.00432
O29 -0.00005 -0.00165 0.00387
O30 0.00194 0.00309 -0.00352
O31 0.00247 -0.00941 0.00251
O32 -0.00137 0.00790 -0.00013
O33 0.00121 0.00002 0.00188
O34 -0.00148 0.00036 0.00071
O35 -0.00074 0.00030 -0.00548
O36 -0.00048 -0.00140 0.00452
Si1 0.11501 -0.12444 0.02735
Si2 -0.00258 0.00193 -0.00518
Si3 0.00890 0.01970 0.00928
Si4 -0.00378 0.00448 -0.00359
Si5 0.32714 -0.04124 0.14536
Si6 -0.00390 0.00946 0.00447
Si7 0.00709 0.00001 -0.01338
Si8 0.00187 0.00130 -0.00492
Si9 -0.00217 -0.00457 0.00275
Si10 0.00054 -0.00023 -0.00089
Si11 -0.00102 0.00195 -0.00462
Si12 -0.00033 -0.00287 -0.00077
Ge1 -0.00141 -0.00232 -0.00186
Ge2 -0.00125 0.00243 -0.00310
Ge3 0.00090 -0.00141 -0.00303
Ge4 0.00001 0.00100 -0.00074
Sn1 -0.00199 0.00003 -0.00028
Sn2 0.00767 -0.00044 -0.00011
Sn3 -0.00045 0.00473 0.00220
Sn4 0.00309 -0.00089 -0.00277

O10 moved by -0.01500 0.00002 0.00001
O1 -0.00117 0.00071 -0.00435
O2 0.00084 0.00125 -0.00058
O3 -0.00726 0.02999 0.01214
O4 -0.00170 -0.00043 -0.00414
O5 0.00039 0.00917 0.01058
O6 -0.01518 -0.01674 -0.03665
O7 -0.00465 0.00771 0.00123
O8 0.00464 0.00456 -0.00050
O9 0.00337 -0.00793 -0.00327
O10 0.58717 -0.21193 0.18134
O11 -0.12125 -0.00854 0.00982
O12 0.00222 0.00384 -0.00585
O13 0.00371 -0.01199 0.00020
O14 -0.02924 0.04893 -0.00871
O15 0.00420 0.00319 0.00801
O16 -0.00248 0.00112 -0.00203
O17 -0.00055 -0.00130 -0.00251
O18 0.00567 0.01561 -0.00542
O19 0.00037 -0.00118 -0.00215
O20 -0.00085 -0.00179 -0.00116
O21 -0.00041 0.00218 -0.00039
O22 -0.00250 -0.00151 -0.00492
O23 0.00026 0.00512 0.00534
O24 -0.00107 -0.00512 -0.00696
O25 -0.00098 0.00048 -0.00082
O26 0.00166 0.00245 0.00015
O27 0.00047 -0.00179 -0.00062
O28 0.00101 0.00175 0.00259
O29 0.00040 -0.00142 0.00215
O30 0.00153 0.00253 -0.00469
O31 0.00238 -0.01024 0.00094
O32 -0.00141 0.00751 -0.00163
O33 0.00044 -0.00004 -0.00097
O34 -0.00013 -0.00021 -0.00425
O35 0.00094 0.00128 -0.00110
O36 0.00040 -0.00045 0.00251
Si1 -0.11830 0.13835 -0.03134
Si2 0.00004 -0.00132 -0.00050
Si3 -0.00641 -0.02247 -0.00534
Si4 -0.00358 0.00201 -0.00500
Si5 -0.28971 0.02539 -0.11919
Si6 0.00498 -0.00854 -0.00623
Si7 -0.00790 0.00167 0.01259
Si8 0.00160 0.00103 -0.00111
Si9 -0.00162 -0.00221 0.00339
Si10 0.00093 -0.00021 0.00321
Si11 -0.00077 0.00366 -0.00038
Si12 -0.00006 -0.00205 0.00364
Ge1 -0.00118 -0.00051 0.00166
Ge2 -0.00034 0.00227 0.00246
Ge3 0.00057 -0.00160 0.00140
Ge4 -0.00015 -0.00028 0.00357
Sn1 -0.00211 -0.00050 0.00229
Sn2 -0.00332 0.00159 -0.00099
Sn3 -0.00691 -0.00237 0.00269
Sn4 0.00302 -0.00067 -0.00010

O10 moved by -0.00077 0.01498 0.00000
O1 0.00065 -0.00113 0.00025
O2 0.00239 0.00685 -0.00282
O3 -0.02211 0.04844 0.02158
O4 -0.00165 0.00011 -0.00365
O5 0.00034 0.01165 0.01177
O6 -0.00085 -0.02144 -0.00620
O7 -0.00796 0.01359 -0.00155
O8 0.00218 0.00223 -0.00037
O9 0.00238 -0.00612 -0.00019
O10 0.25214 -0.34912 0.07680
O11 -0.01431 -0.01866 0.00728
O12 0.00235 0.00408 -0.00520
O13 0.00373 -0.01217 0.00013
O14 -0.03592 0.04710 -0.01193
O15 0.00256 0.00733 0.00622
O16 -0.00176 0.00091 -0.00077
O17 -0.00104 -0.00157 -0.00129
O18 -0.00291 0.03236 -0.02512
O19 0.00087 -0.00065 -0.00048
O20 -0.00115 -0.00193 -0.00021
O21 -0.00045 0.00244 0.00076
O22 -0.00204 -0.00272 -0.00476
O23 0.00002 0.00522 0.00681
O24 -0.00121 -0.00482 -0.00484
O25 -0.00060 0.00027 0.00016
O26 0.00134 0.00229 0.00134
O27 0.00033 -0.00191 0.00089
O28 0.00136 0.00188 0.00354
O29 0.00015 -0.00153 0.00310
O30 0.00080 0.00119 -0.00397
O31 0.00276 -0.00948 0.00122
O32 -0.00139 0.00779 -0.00084
O33 0.00086 -0.00005 0.00050
O34 -0.00581 0.00824 -0.00072
O35 -0.00125 -0.00177 0.00148
O36 -0.00004 -0.00090 0.00356
Si1 -0.13863 0.24022 -0.04181
Si2 -0.00230 0.00090 -0.00115
Si3 -0.00372 -0.03251 -0.00042
Si4 -0.00374 0.00092 -0.00577
Si5 -0.02513 0.06193 -0.01165
Si6 0.00459 -0.02422 -0.00626
Si7 0.00090 0.00445 -0.00152
Si8 0.00175 0.00116 -0.00314
Si9 -0.00107 0.00166 -0.00006
Si10 0.00071 -0.00025 0.00111
Si11 -0.00039 0.00389 -0.00122
Si12 -0.00021 -0.00262 0.00116
Ge1 -0.00115 -0.00176 -0.00094
Ge2 -0.00129 0.00099 0.00023
Ge3 0.00068 -0.00134 -0.00081
Ge4 -0.00013 -0.00005 0.00091
Sn1 -0.00200 -0.00030 0.00106
Sn2 0.00484 -0.00831 -0.00959
Sn3 -0.01158 -0.01223 0.00890
Sn4 0.00309 -0.00054 -0.00150

O10 moved by 0.00077 -0.01498 0.00000
O1 -0.00024 0.00046 -0.00118
O2 -0.00688 -0.01473 0.00010
O3 0.01908 -0.03868 -0.01968
O4 -0.00185 -0.00083 -0.00419
O5 0.00212 0.00431 0.00410
O6 -0.00362 0.00232 -0.01663
O7 0.00490 -0.01055 0.00152
O8 0.00289 0.00518 0.00206
O9 0.00192 -0.00526 -0.00206
O10 -0.22433 0.33197 -0.06064
O11 0.00686 0.00969 0.00528
O12 0.00244 0.00365 -0.00612
O13 0.00407 -0.01445 0.00112
O14 0.02755 -0.00891 0.01062
O15 0.00142 -0.01013 -0.00200
O16 -0.00202 0.00115 0.00011
O17 -0.00070 -0.00133 -0.00193
O18 0.00490 -0.02942 0.02776
O19 0.00092 -0.00240 -0.00154
O20 -0.00114 -0.00188 -0.00022
O21 -0.00049 0.00250 0.00059
O22 -0.00294 0.00089 -0.00362
O23 0.00020 0.00568 0.00714
O24 -0.00117 -0.00496 -0.00558
O25 -0.00063 0.00033 0.00011
O26 0.00120 0.00203 0.00114
O27 0.00085 -0.00141 -0.00134
O28 0.00130 0.00182 0.00335
O29 0.00020 -0.00155 0.00289
O30 0.00267 0.00442 -0.00424
O31 0.00208 -0.01018 0.00220
O32 -0.00139 0.00762 -0.00094
O33 0.00077 0.00004 0.00038
O34 0.00422 -0.00809 -0.00286
O35 0.00150 0.00339 -0.00810
O36 -0.00003 -0.00094 0.00343
Si1 0.12543 -0.22018 0.03568
Si2 -0.00022 -0.00035 -0.00444
Si3 0.00602 0.02938 0.00419
Si4 -0.00362 0.00553 -0.00287
Si5 0.02933 -0.07495 0.02284
Si6 -0.00345 0.02493 0.00437
Si7 -0.00188 -0.00273 0.00109
Si8 0.00172 0.00117 -0.00284
Si9 -0.00274 -0.00843 0.00620
Si10 0.00076 -0.00020 0.00127
Si11 -0.00138 0.00175 -0.00373
Si12 -0.00017 -0.00229 0.00177
Ge1 -0.00143 -0.00104 0.00078
Ge2 -0.00029 0.00371 -0.00081
Ge3 0.00079 -0.00166 -0.00077
Ge4 -0.00001 0.00076 0.00198
Sn1 -0.00211 -0.00017 0.00098
Sn2 -0.00044 0.00949 0.00860
Sn3 0.00404 0.01453 -0.00398
Sn4 0.00303 -0.00101 -0.00134

O10 moved by -0.00086 -0.00142 0.01491
O1 0.00206 -0.00180 0.00538
O2 -0.00127 -0.00431 -0.00510
O3 -0.00879 0.02229 -0.00585
O4 -0.00148 -0.00009 -0.00274
O5 0.00142 0.00875 0.00674
O6 0.02338 -0.00133 0.01368
O7 -0.00398 0.00135 -0.00551
O8 0.00048 0.00225 0.00617
O9 0.00098 -0.00174 0.00306
O10 -0.16283 0.07873 -0.15729
O11 -0.00624 -0.00656 -0.01305
O12 0.00254 0.00377 -0.00437
O13 0.00378 -0.01530 0.00188
O14 0.00684 0.00552 -0.00991
O15 -0.00105 -0.00542 -0.00858
O16 -0.00093 0.00100 0.00437
O17 -0.00183 -0.00204 0.00087
O18 0.00793 -0.03227 0.01102
O19 0.00166 -0.00194 0.00125
O20 -0.00196 -0.00229 0.00243
O21 -0.00063 0.00333 0.00367
O22 -0.00182 -0.00098 -0.00181
O23 -0.00028 0.00618 0.01160
O24 -0.00158 -0.00405 -0.00053
O25 0.00039 -0.00022 0.00276
O26 0.00043 0.00178 0.00365
O27 0.00032 -0.00084 0.00329
O28 0.00218 0.00214 0.00575
O29 -0.00041 -0.00183 0.00532
O30 0.00117 0.00263 -0.00210
O31 0.00255 -0.00950 0.00355
O32 -0.00134 0.00819 0.00111
O33 0.00184 0.00009 0.00429
O34 -0.00090 -0.00025 0.00196
O35 -0.00038 0.00298 0.00236
O36 -0.00116 -0.00214 0.00623
Si1 0.03158 -0.04973 0.06780
Si2 -0.00105 0.00363 -0.01031
Si3 0.00464 0.00898 0.01802
Si4 -0.00409 0.00446 -0.00557
Si5 0.09572 -0.01947 0.10359
Si6 0.00171 -0.00250 0.00433
Si7 0.00474 -0.00120 -0.01895
Si8 0.00209 0.00144 -0.00818
Si9 -0.00059 -0.00201 -0.00321
Si10 0.00022 -0.00015 -0.00433
Si11 -0.00150 0.00178 -0.00835
Si12 -0.00057 -0.00356 -0.00439
Ge1 -0.00126 -0.00297 -0.00502
Ge2 -0.00140 0.00251 -0.00557
Ge3 0.00116 -0.00115 -0.00696
Ge4 0.00075 0.00034 -0.00444
Sn1 -0.00195 0.00032 -0.00247
Sn2 0.00307 -0.00456 0.00179
Sn3 0.00238 0.00872 0.00161
Sn4 0.00325 -0.00095 -0.00491

O10 moved by 0.00086 0.00142 -0.01491
O1 -0.00161 0.00110 -0.00620
O2 -0.00325 -0.00364 0.00234
O3 0.00644 -0.01350 0.00703
O4 -0.00203 -0.00063 -0.00512
O5 0.00107 0.00717 0.00898
O6 -0.02693 -0.01738 -0.03563
O7 0.00098 0.00162 0.00549
O8 0.00455 0.00514 -0.00438
O9 0.00329 -0.00956 -0.00527
O10 0.16988 -0.07824 0.16812
O11 -0.00068 -0.00210 0.02569
O12 0.00226 0.00397 -0.00696
O13 0.00401 -0.01138 -0.00064
O14 -0.01573 0.03285 0.00820
O15 0.00505 0.00261 0.01282
O16 -0.00285 0.00106 -0.00498
O17 0.00008 -0.00086 -0.00407
O18 -0.00582 0.03521 -0.00787
O19 0.00014 -0.00112 -0.00325
O20 -0.00033 -0.00152 -0.00283
O21 -0.00032 0.00162 -0.00231
O22 -0.00316 -0.00083 -0.00655
O23 0.00050 0.00473 0.00238
O24 -0.00080 -0.00572 -0.00986
O25 -0.00161 0.00082 -0.00247
O26 0.00210 0.00254 -0.00115
O27 0.00086 -0.00248 -0.00374
O28 0.00049 0.00156 0.00115
O29 0.00075 -0.00125 0.00069
O30 0.00231 0.00300 -0.00610
O31 0.00230 -0.01015 -0.00011
O32 -0.00144 0.00722 -0.00287
O33 -0.00019 -0.00010 -0.00339
O34 -0.00068 0.00038 -0.00552
O35 0.00065 -0.00146 -0.00910
O36 0.00109 0.00029 0.00078
Si1 -0.02943 0.05273 -0.06833
Si2 -0.00146 -0.00300 0.00463
Si3 -0.00232 -0.01204 -0.01423
Si4 -0.00327 0.00204 -0.00298
Si5 -0.08800 0.00585 -0.09269
Si6 -0.00063 0.00343 -0.00606
Si7 -0.00558 0.00286 0.01816
Si8 0.00137 0.00088 0.00217
Si9 -0.00324 -0.00482 0.00939
Si10 0.00124 -0.00030 0.00668
Si11 -0.00027 0.00383 0.00336
Si12 0.00018 -0.00136 0.00729
Ge1 -0.00133 0.00013 0.00484
Ge2 -0.00018 0.00220 0.00494
Ge3 0.00031 -0.00185 0.00534
Ge4 -0.00090 0.00039 0.00729
Sn1 -0.00216 -0.00079 0.00448
Sn2 0.00131 0.00583 -0.00285
Sn3 -0.00986 -0.00637 0.00325
Sn4 0.00286 -0.00061 0.00205

O11 moved by 0.01500 -0.00002 -0.00001
O1 -0.00106 0.00011 -0.00349
O2 0.00040 0.00193 -0.00101
O3 0.01209 0.02742 0.02064
O4 -0.00159 -0.00037 -0.00381
O5 0.00012 0.00954 0.01122
O6 0.00425 -0.00682 -0.03846
O7 -0.00451 0.00506 0.00033
O8 0.00461 0.00459 -0.00109
O9 0.00316 -0.00794 -0.00264
O10 0.12248 -0.00483 0.00931
O11 -0.61955 -0.27977 0.13316
O12 0.00217 0.00380 -0.00552
O13 0.00384 -0.01177 0.00047
O14 -0.00236 0.03860 -0.00659
O15 0.00324 0.00263 0.00492
O16 -0.00228 0.00115 -0.00172
O17 -0.00073 -0.00145 -0.00212
O18 0.03633 0.02301 -0.01373
O19 0.00069 -0.00111 -0.00159
O20 -0.00095 -0.00183 -0.00084
O21 -0.00043 0.00227 0.00000
O22 -0.00229 -0.00177 -0.00485
O23 0.00019 0.00517 0.00587
O24 -0.00112 -0.00503 -0.00625
O25 -0.00085 0.00041 -0.00048
O26 0.00153 0.00238 0.00060
O27 0.00044 -0.00187 -0.00028
O28 0.00113 0.00179 0.00291
O29 0.00031 -0.00146 0.00247
O30 0.00115 0.00215 -0.00455
O31 0.00253 -0.00996 0.00104
O32 -0.00141 0.00760 -0.00136
O33 0.00057 -0.00003 -0.00046
O34 -0.00074 0.00131 -0.00247
O35 0.00158 0.00171 -0.00150
O36 0.00026 -0.00059 0.00288
Si1 0.30006 0.13395 0.02360
Si2 -0.00071 -0.00139 -0.00070
Si3 -0.00349 -0.01335 -0.00223
Si4 -0.00365 0.00173 -0.00593
Si5 0.15127 0.08765 -0.12146
Si6 0.00829 -0.01365 -0.00700
Si7 -0.00475 0.00346 0.00819
Si8 0.00165 0.00108 -0.00181
Si9 -0.00150 -0.00160 0.00159
Si10 0.00085 -0.00023 0.00250
Si11 -0.00074 0.00368 -0.00060
Si12 -0.00011 -0.00223 0.00280
Ge1 -0.00114 -0.00056 0.00083
Ge2 -0.00081 0.00177 0.00138
Ge3 0.00061 -0.00153 0.00065
Ge4 -0.00012 -0.00011 0.00269
Sn1 -0.00206 -0.00050 0.00186
Sn2 0.00086 -0.00144 -0.00104
Sn3 -0.01077 -0.00218 0.00423
Sn4 0.00306 -0.00059 -0.00054

O11 moved by -0.01500 0.00002 0.00001
O1 0.00149 -0.00080 0.00263
O2 -0.00488 -0.00979 -0.00174
O3 -0.01451 -0.01828 -0.01905
O4 -0.00192 -0.00035 -0.00404
O5 0.00235 0.00641 0.00457
O6 -0.00806 -0.01222 0.01583
O7 0.00147 -0.00204 -0.00035
O8 0.00045 0.00281 0.00281
O9 0.00112 -0.00342 0.00040
O10 -0.11309 0.00424 0.00222
O11 0.58902 0.26541 -0.13374
O12 0.00263 0.00393 -0.00582
O13 0.00396 -0.01488 0.00077
O14 -0.00631 0.00021 0.00497
O15 0.00075 -0.00537 -0.00064
O16 -0.00150 0.00090 0.00108
O17 -0.00102 -0.00145 -0.00109
O18 -0.03349 -0.02003 0.01660
O19 0.00110 -0.00194 -0.00043
O20 -0.00133 -0.00197 0.00042
O21 -0.00052 0.00268 0.00135
O22 -0.00269 -0.00006 -0.00353
O23 0.00004 0.00573 0.00809
O24 -0.00126 -0.00475 -0.00416
O25 -0.00038 0.00019 0.00076
O26 0.00100 0.00194 0.00189
O27 0.00075 -0.00146 -0.00018
O28 0.00153 0.00192 0.00398
O29 0.00004 -0.00161 0.00353
O30 0.00233 0.00347 -0.00365
O31 0.00231 -0.00969 0.00239
O32 -0.00138 0.00781 -0.00041
O33 0.00107 0.00001 0.00134
O34 -0.00085 -0.00114 -0.00110
O35 -0.00133 -0.00015 -0.00515
O36 -0.00033 -0.00125 0.00413
Si1 -0.26896 -0.11670 -0.02230
Si2 -0.00181 0.00198 -0.00493
Si3 0.00579 0.01018 0.00594
Si4 -0.00371 0.00474 -0.00266
Si5 -0.15175 -0.10911 0.14334
Si6 -0.00714 0.01439 0.00516
Si7 0.00388 -0.00176 -0.00880
Si8 0.00182 0.00125 -0.00418
Si9 -0.00234 -0.00520 0.00458
Si10 0.00062 -0.00022 -0.00013
Si11 -0.00102 0.00196 -0.00436
Si12 -0.00028 -0.00269 0.00012
Ge1 -0.00145 -0.00226 -0.00098
Ge2 -0.00077 0.00293 -0.00197
Ge3 0.00086 -0.00148 -0.00223
Ge4 -0.00002 0.00083 0.00019
Sn1 -0.00205 0.00003 0.00017
Sn2 0.00355 0.00268 -0.00002
Sn3 0.00317 0.00441 0.00071
Sn4 0.00305 -0.00097 -0.00231

O11 moved by -0.00077 0.01498 0.00000
O1 -0.00001 -0.00048 -0.00158
O2 0.00338 0.00616 -0.00232
O3 0.01994 0.02124 0.02156
O4 -0.00172 -0.00013 -0.00398
O5 0.00064 0.01008 0.01051
O6 -0.00035 -0.01980 -0.01590
O7 -0.00535 0.01186 0.00110
O8 0.00285 0.00340 -0.00061
O9 0.00274 -0.00717 -0.00179
O10 0.00321 -0.01346 0.00198
O11 -0.24330 -0.24003 0.11153
O12 0.00232 0.00402 -0.00564
O13 0.00371 -0.01215 0.00000
O14 0.01236 0.06803 -0.01825
O15 0.00175 0.00673 0.00803
O16 -0.00209 0.00095 -0.00152
O17 -0.00077 -0.00140 -0.00197
O18 0.02783 0.00996 -0.01021
O19 0.00048 -0.00042 -0.00166
O20 -0.00100 -0.00188 -0.00074
O21 -0.00043 0.00231 0.00013
O22 -0.00242 -0.00276 -0.00466
O23 0.00009 0.00509 0.00613
O24 -0.00115 -0.00496 -0.00609
O25 -0.00080 0.00038 -0.00038
O26 0.00152 0.00246 0.00067
O27 0.00037 -0.00162 0.00034
O28 0.00116 0.00182 0.00299
O29 0.00030 -0.00146 0.00255
O30 0.00111 0.00141 -0.00375
O31 0.00289 -0.01028 0.00083
O32 -0.00141 0.00762 -0.00131
O33 0.00063 -0.00006 -0.00034
O34 -0.00593 0.00621 -0.00182
O35 0.00075 0.00023 -0.00019
O36 0.00021 -0.00064 0.00295
Si1 0.08977 0.09453 0.00416
Si2 -0.00141 0.00001 -0.00027
Si3 -0.00387 -0.03107 -0.00555
Si4 -0.00359 0.00136 -0.00513
Si5 0.09043 0.11295 -0.08379
Si6 0.00425 -0.01859 -0.00748
Si7 -0.00156 0.00274 0.00428
Si8 0.00166 0.00106 -0.00198
Si9 -0.00166 -0.00005 0.00013
Si10 0.00084 -0.00020 0.00232
Si11 -0.00045 0.00462 -0.00134
Si12 -0.00013 -0.00230 0.00261
Ge1 -0.00118 -0.00125 0.00044
Ge2 -0.00132 0.00149 0.00206
Ge3 0.00062 -0.00145 0.00039
Ge4 0.00004 -0.00055 0.00249
Sn1 -0.00206 -0.00039 0.00178
Sn2 0.00430 -0.00515 -0.00545
Sn3 -0.00123 -0.00840 0.00447
Sn4 0.00304 -0.00061 -0.00072

O11 moved by 0.00077 -0.01498 0.00000
O1 0.00044 -0.00020 0.00070
O2 -0.00796 -0.01415 -0.00041
O3 -0.02196 -0.01250 -0.01994
O4 -0.00178 -0.00060 -0.00386
O5 0.00184 0.00584 0.00529
O6 -0.00374 0.00086 -0.00685
O7 0.00237 -0.00887 -0.00109
O8 0.00221 0.00401 0.00233
O9 0.00155 -0.00419 -0.00045
O10 0.00594 0.01395 0.00894
O11 0.23921 0.23363 -0.10383
O12 0.00247 0.00371 -0.00569
O13 0.00409 -0.01449 0.00125
O14 -0.02182 -0.03056 0.01729
O15 0.00221 -0.00956 -0.00384
O16 -0.00169 0.00111 0.00088
O17 -0.00098 -0.00151 -0.00124
O18 -0.02524 -0.00761 0.01333
O19 0.00131 -0.00263 -0.00036
O20 -0.00129 -0.00193 0.00033
O21 -0.00052 0.00264 0.00123
O22 -0.00256 0.00094 -0.00371
O23 0.00013 0.00581 0.00783
O24 -0.00124 -0.00481 -0.00432
O25 -0.00043 0.00023 0.00066
O26 0.00101 0.00186 0.00181
O27 0.00081 -0.00170 -0.00079
O28 0.00151 0.00189 0.00391
O29 0.00005 -0.00162 0.00345
O30 0.00237 0.00421 -0.00445
O31 0.00196 -0.00938 0.00260
O32 -0.00137 0.00779 -0.00047
O33 0.00101 0.00004 0.00123
O34 0.00430 -0.00603 -0.00175
O35 -0.00052 0.00136 -0.00644
O36 -0.00028 -0.00120 0.00405
Si1 -0.08603 -0.09158 -0.00601
Si2 -0.00111 0.00056 -0.00536
Si3 0.00630 0.02813 0.00942
Si4 -0.00377 0.00511 -0.00348
Si5 -0.08891 -0.12705 0.10030
Si6 -0.00320 0.01948 0.00563
Si7 0.00066 -0.00105 -0.00486
Si8 0.00180 0.00127 -0.00401
Si9 -0.00216 -0.00675 0.00603
Si10 0.00063 -0.00025 0.00004
Si11 -0.00132 0.00102 -0.00364
Si12 -0.00026 -0.00262 0.00031
Ge1 -0.00141 -0.00156 -0.00060
Ge2 -0.00027 0.00321 -0.00266
Ge3 0.00085 -0.00156 -0.00198
Ge4 -0.00018 0.00127 0.00038
Sn1 -0.00205 -0.00008 0.00025
Sn2 0.00007 0.00630 0.00437
Sn3 -0.00616 0.01073 0.00042
Sn4 0.00308 -0.00095 -0.00213

O11 moved by -0.00086 -0.00142 0.01491
O1 0.00275 -0.00165 0.00553
O2 -0.00234 -0.00356 -0.00508
O3 0.01003 0.01983 -0.00350
O4 -0.00148 0.00011 -0.00253
O5 0.00131 0.00908 0.00722
O6 -0.02666 -0.01413 0.03661
O7 -0.00336 0.00119 -0.00597
O8 -0.00173 0.00082 0.00625
O9 0.00072 -0.00102 0.00452
O10 -0.00649 0.00255 -0.01407
O11 0.19759 0.15431 -0.28181
O12 0.00257 0.00382 -0.00416
O13 0.00382 -0.01509 0.00195
O14 -0.01248 -0.00691 -0.00507
O15 -0.00073 -0.00681 -0.01087
O16 -0.00076 0.00099 0.00441
O17 -0.00199 -0.00217 0.00125
O18 -0.02893 -0.01800 0.00461
O19 0.00178 -0.00253 0.00139
O20 -0.00205 -0.00232 0.00267
O21 -0.00067 0.00345 0.00392
O22 -0.00189 -0.00021 -0.00207
O23 -0.00050 0.00636 0.01236
O24 -0.00157 -0.00403 -0.00028
O25 0.00048 -0.00026 0.00300
O26 0.00035 0.00161 0.00368
O27 0.00068 -0.00056 0.00251
O28 0.00223 0.00216 0.00592
O29 -0.00044 -0.00184 0.00548
O30 0.00151 0.00325 -0.00049
O31 0.00209 -0.00976 0.00400
O32 -0.00134 0.00817 0.00127
O33 0.00193 0.00007 0.00460
O34 0.00290 -0.00327 0.00109
O35 0.00224 0.00309 -0.00298
O36 -0.00122 -0.00219 0.00643
Si1 0.00637 -0.00893 0.06133
Si2 -0.00189 0.00346 -0.00991
Si3 0.00480 0.01007 0.02007
Si4 -0.00409 0.00402 -0.00605
Si5 -0.14767 -0.12927 0.21149
Si6 0.00398 -0.00682 0.00391
Si7 0.00391 -0.00075 -0.01922
Si8 0.00211 0.00143 -0.00858
Si9 -0.00352 -0.00604 -0.00175
Si10 0.00018 -0.00010 -0.00482
Si11 -0.00024 0.00190 -0.00959
Si12 -0.00060 -0.00359 -0.00479
Ge1 -0.00132 -0.00321 -0.00579
Ge2 -0.00064 0.00324 -0.00602
Ge3 0.00128 -0.00121 -0.00756
Ge4 0.00057 0.00070 -0.00466
Sn1 -0.00192 0.00028 -0.00268
Sn2 0.00369 0.00016 0.00453
Sn3 -0.00666 0.01092 0.00343
Sn4 0.00330 -0.00081 -0.00516

O11 moved by 0.00086 0.00142 -0.01491
O1 -0.00227 0.00095 -0.00630
O2 -0.00220 -0.00442 0.00231
O3 -0.01239 -0.01104 0.00461
O4 -0.00204 -0.00082 -0.00533
O5 0.00119 0.00683 0.00846
O6 0.02161 -0.00497 -0.05749
O7 0.00037 0.00175 0.00592
O8 0.00669 0.00652 -0.00445
O9 0.00353 -0.01023 -0.00668
O10 0.01537 -0.00220 0.02473
O11 -0.18856 -0.15244 0.28571
O12 0.00224 0.00392 -0.00718
O13 0.00398 -0.01162 -0.00070
O14 0.00335 0.04499 0.00341
O15 0.00470 0.00398 0.01509
O16 -0.00301 0.00106 -0.00500
O17 0.00023 -0.00074 -0.00444
O18 0.03148 0.02059 -0.00134
O19 0.00003 -0.00052 -0.00338
O20 -0.00024 -0.00148 -0.00307
O21 -0.00028 0.00150 -0.00254
O22 -0.00308 -0.00160 -0.00628
O23 0.00072 0.00455 0.00164
O24 -0.00081 -0.00574 -0.01009
O25 -0.00170 0.00086 -0.00271
O26 0.00218 0.00270 -0.00118
O27 0.00049 -0.00276 -0.00293
O28 0.00044 0.00154 0.00099
O29 0.00078 -0.00123 0.00054
O30 0.00196 0.00237 -0.00773
O31 0.00276 -0.00989 -0.00055
O32 -0.00145 0.00724 -0.00303
O33 -0.00028 -0.00008 -0.00369
O34 -0.00451 0.00343 -0.00463
O35 -0.00202 -0.00153 -0.00363
O36 0.00114 0.00033 0.00059
Si1 -0.00693 0.01190 -0.06360
Si2 -0.00064 -0.00280 0.00421
Si3 -0.00245 -0.01304 -0.01623
Si4 -0.00328 0.00248 -0.00248
Si5 0.14166 0.10624 -0.19121
Si6 -0.00294 0.00779 -0.00557
Si7 -0.00473 0.00240 0.01833
Si8 0.00136 0.00090 0.00254
Si9 -0.00027 -0.00075 0.00789
Si10 0.00129 -0.00034 0.00714
Si11 -0.00154 0.00371 0.00458
Si12 0.00021 -0.00134 0.00766
Ge1 -0.00127 0.00035 0.00559
Ge2 -0.00095 0.00146 0.00537
Ge3 0.00019 -0.00179 0.00591
Ge4 -0.00071 0.00003 0.00748
Sn1 -0.00219 -0.00074 0.00468
Sn2 0.00069 0.00104 -0.00563
Sn3 -0.00074 -0.00856 0.00141
Sn4 0.00282 -0.00075 0.00228

O12 moved by 0.01500 -0.00002 -0.00001
O1 -0.00221 0.00229 -0.00021
O2 -0.00048 -0.00316 -0.00314
O3 -0.00030 0.00240 -0.00067
O4 0.09653 0.00632 -0.00449
O5 0.00369 0.01075 -0.01642
O6 -0.00326 -0.00817 -0.00827
O7 -0.00275 0.00200 -0.00290
O8 0.00440 0.00860 0.00108
O9 0.01075 0.01140 0.01451
O10 0.00488 0.00009 0.00561
O11 -0.00361 -0.00440 0.00640
O12 -0.49825 -0.22587 0.12393
O13 0.00403 -0.00111 -0.00308
O14 -0.00454 0.02066 -0.00090
O15 0.00162 -0.00128 0.00088
O16 -0.00113 0.00425 0.00191
O17 0.02629 0.01265 -0.01249
O18 0.00127 0.00115 0.00120
O19 0.00072 -0.00144 -0.00150
O20 -0.00090 -0.00171 -0.00083
O21 -0.00069 0.00230 0.00089
O22 -0.00266 -0.00095 -0.00461
O23 0.00017 0.00536 0.00615
O24 -0.00111 -0.00515 -0.00618
O25 -0.00082 0.00078 -0.00041
O26 0.00144 0.00223 0.00076
O27 0.00063 -0.00181 -0.00076
O28 0.00161 0.00093 0.00297
O29 -0.00041 -0.00226 0.00237
O30 0.00186 0.00287 -0.00452
O31 0.00241 -0.00991 0.00134
O32 -0.00125 0.00758 -0.00154
O33 0.00075 0.00132 -0.00016
O34 -0.00099 0.00006 -0.00250
O35 0.00037 0.00108 -0.00385
O36 0.00162 0.00077 0.00618
Si1 0.00101 0.00275 -0.00010
Si2 -0.00505 -0.00823 -0.00549
Si3 0.00167 -0.00319 0.00382
Si4 0.12043 0.09246 -0.12876
Si5 0.00313 -0.00805 0.00447
Si6 -0.00343 0.00290 0.00685
Si7 0.00728 -0.01167 -0.00495
Si8 0.00271 0.00319 -0.00504
Si9 -0.00197 -0.00348 0.00403
Si10 0.00072 -0.00076 0.00271
Si11 -0.00084 0.00299 -0.00145
Si12 -0.00029 -0.00160 0.00322
Ge1 0.24315 0.09638 0.01805
Ge2 -0.00072 0.00234 0.00076
Ge3 0.00077 -0.00208 0.00025
Ge4 -0.00020 0.00035 0.00257
Sn1 -0.00371 -0.00328 0.00009
Sn2 0.00217 0.00036 0.00019
Sn3 -0.00370 0.00133 0.00319
Sn4 -0.00280 -0.00335 -0.00114

O12 moved by -0.01500 0.00002 0.00001
O1 0.00269 -0.00303 -0.00063
O2 -0.00408 -0.00479 0.00042
O3 -0.00210 0.00646 0.00200
O4 -0.09985 -0.00584 -0.00399
O5 -0.00158 0.00521 0.03253
O6 -0.00094 -0.01086 -0.01417
O7 -0.00025 0.00099 0.00290
O8 0.00057 -0.00130 0.00067
O9 -0.00661 -0.02317 -0.01721
O10 0.00453 0.00017 0.00531
O11 -0.00316 -0.00422 0.00611
O12 0.52590 0.23801 -0.12533
O13 0.00346 -0.02605 0.00443
O14 -0.00449 0.01773 -0.00070
O15 0.00236 -0.00153 0.00337
O16 -0.00267 -0.00226 -0.00259
O17 -0.02865 -0.01613 0.00976
O18 0.00103 0.00123 0.00208
O19 0.00108 -0.00161 -0.00049
O20 -0.00139 -0.00210 0.00043
O21 -0.00027 0.00266 0.00049
O22 -0.00232 -0.00087 -0.00375
O23 0.00005 0.00555 0.00785
O24 -0.00127 -0.00462 -0.00420
O25 -0.00040 -0.00018 0.00070
O26 0.00109 0.00208 0.00175
O27 0.00055 -0.00151 0.00033
O28 0.00105 0.00278 0.00395
O29 0.00076 -0.00081 0.00364
O30 0.00161 0.00275 -0.00368
O31 0.00243 -0.00973 0.00211
O32 -0.00153 0.00784 -0.00021
O33 0.00088 -0.00134 0.00108
O34 -0.00060 0.00010 -0.00104
O35 -0.00014 0.00049 -0.00276
O36 -0.00171 -0.00261 0.00084
Si1 0.00083 0.00105 -0.00166
Si2 0.00262 0.00902 -0.00003
Si3 0.00069 0.00017 -0.00003
Si4 -0.12439 -0.07991 0.11276
Si5 0.00308 -0.00533 0.00767
Si6 0.00456 -0.00213 -0.00879
Si7 -0.00823 0.01349 0.00427
Si8 0.00077 -0.00087 -0.00097
Si9 -0.00184 -0.00332 0.00210
Si10 0.00075 0.00032 -0.00039
Si11 -0.00094 0.00263 -0.00355
Si12 -0.00011 -0.00333 -0.00036
Ge1 -0.27082 -0.10953 -0.02051
Ge2 -0.00087 0.00236 -0.00140
Ge3 0.00071 -0.00093 -0.00189
Ge4 0.00006 0.00038 0.00026
Sn1 -0.00041 0.00277 0.00190
Sn2 0.00221 0.00084 -0.00128
Sn3 -0.00377 0.00097 0.00168
Sn4 0.00907 0.00186 -0.00175

O12 moved by -0.00077 0.01498 0.00000
O1 -0.00317 0.01000 0.00115
O2 -0.00196 -0.00423 -0.00282
O3 -0.00064 0.00299 -0.00010
O4 0.00776 -0.01044 -0.00710
O5 0.00285 -0.00238 0.00416
O6 -0.00271 -0.00759 -0.00896
O7 -0.00175 0.00138 -0.00112
O8 0.00797 0.01300 0.00008
O9 0.01388 0.00628 0.01305
O10 0.00472 0.00035 0.00537
O11 -0.00344 -0.00415 0.00621
O12 -0.20531 -0.21164 0.12578
O13 0.01800 0.03418 -0.01791
O14 -0.00467 0.02029 -0.00147
O15 0.00177 -0.00150 0.00088
O16 -0.00227 0.00896 0.00599
O17 0.01657 0.00508 -0.00978
O18 0.00128 0.00127 0.00120
O19 0.00071 -0.00145 -0.00153
O20 -0.00083 -0.00159 -0.00092
O21 -0.00074 0.00254 0.00144
O22 -0.00268 -0.00094 -0.00466
O23 0.00016 0.00540 0.00603
O24 -0.00122 -0.00527 -0.00610
O25 -0.00118 0.00162 -0.00071
O26 0.00143 0.00220 0.00072
O27 0.00063 -0.00181 -0.00078
O28 0.00148 -0.00026 0.00301
O29 -0.00052 -0.00315 0.00330
O30 0.00188 0.00289 -0.00457
O31 0.00241 -0.00993 0.00129
O32 -0.00094 0.00714 -0.00184
O33 -0.00475 0.00618 0.00000
O34 -0.00098 0.00002 -0.00258
O35 0.00037 0.00109 -0.00391
O36 0.00133 -0.00097 0.00766
Si1 0.00098 0.00205 -0.00023
Si2 -0.00680 -0.02850 -0.01089
Si3 0.00105 -0.00176 0.00451
Si4 0.07918 0.13260 -0.11296
Si5 0.00319 -0.00846 0.00544
Si6 -0.00037 0.00217 0.00355
Si7 0.00274 -0.01601 -0.00575
Si8 0.00223 0.00507 -0.00645
Si9 -0.00198 -0.00352 0.00413
Si10 0.00028 -0.00090 0.00382
Si11 -0.00084 0.00299 -0.00132
Si12 0.00027 -0.00041 0.00281
Ge1 0.07007 0.06397 -0.00003
Ge2 -0.00071 0.00238 0.00087
Ge3 0.00093 -0.00273 0.00035
Ge4 -0.00021 0.00040 0.00260
Sn1 -0.00046 -0.00649 -0.00404
Sn2 0.00216 0.00046 0.00028
Sn3 -0.00374 0.00130 0.00319
Sn4 0.00660 -0.01019 -0.00035

O12 moved by 0.00077 -0.01498 0.00000
O1 0.00358 -0.01070 -0.00203
O2 -0.00260 -0.00373 0.00010
O3 -0.00176 0.00587 0.00143
O4 -0.01104 0.00953 -0.00080
O5 -0.00050 0.01823 0.01201
O6 -0.00151 -0.01140 -0.01348
O7 -0.00125 0.00160 0.00113
O8 -0.00288 -0.00555 0.00164
O9 -0.00982 -0.01750 -0.01544
O10 0.00469 -0.00009 0.00555
O11 -0.00333 -0.00447 0.00631
O12 0.20557 0.21616 -0.13126
O13 -0.00989 -0.05996 0.01851
O14 -0.00435 0.01810 -0.00014
O15 0.00221 -0.00131 0.00336
O16 -0.00149 -0.00687 -0.00658
O17 -0.01853 -0.00799 0.00671
O18 0.00102 0.00110 0.00208
O19 0.00109 -0.00160 -0.00047
O20 -0.00146 -0.00222 0.00052
O21 -0.00021 0.00241 -0.00007
O22 -0.00230 -0.00088 -0.00370
O23 0.00007 0.00550 0.00797
O24 -0.00117 -0.00450 -0.00428
O25 -0.00003 -0.00102 0.00101
O26 0.00110 0.00212 0.00178
O27 0.00055 -0.00151 0.00034
O28 0.00119 0.00397 0.00389
O29 0.00086 0.00008 0.00271
O30 0.00159 0.00273 -0.00363
O31 0.00244 -0.00972 0.00216
O32 -0.00184 0.00828 0.00008
O33 0.00643 -0.00622 0.00092
O34 -0.00062 0.00014 -0.00097
O35 -0.00014 0.00048 -0.00270
O36 -0.00140 -0.00090 -0.00063
Si1 0.00086 0.00174 -0.00152
Si2 0.00419 0.02903 0.00519
Si3 0.00131 -0.00124 -0.00071
Si4 -0.08150 -0.12454 0.09869
Si5 0.00302 -0.00494 0.00670
Si6 0.00151 -0.00139 -0.00550
Si7 -0.00353 0.01759 0.00508
Si8 0.00125 -0.00274 0.00044
Si9 -0.00183 -0.00327 0.00201
Si10 0.00119 0.00045 -0.00150
Si11 -0.00093 0.00263 -0.00368
Si12 -0.00066 -0.00453 0.00008
Ge1 -0.07315 -0.06572 0.00010
Ge2 -0.00088 0.00232 -0.00150
Ge3 0.00054 -0.00027 -0.00198
Ge4 0.00007 0.00032 0.00024
Sn1 -0.00363 0.00606 0.00606
Sn2 0.00223 0.00075 -0.00137
Sn3 -0.00374 0.00100 0.00169
Sn4 -0.00058 0.00860 -0.00251

O12 moved by -0.00086 -0.00142 0.01491
O1 -0.00109 -0.00130 -0.00611
O2 -0.00676 -0.00704 0.00423
O3 -0.00258 0.00897 0.00642
O4 -0.01826 0.00025 -0.01988
O5 -0.02058 0.00305 0.05794
O6 -0.00183 -0.00874 -0.01230
O7 0.00125 0.00003 0.00623
O8 0.00191 0.00305 -0.00266
O9 0.00706 0.00121 -0.00824
O10 0.00489 0.00058 0.00681
O11 -0.00322 -0.00429 0.00778
O12 0.17000 0.16675 -0.28813
O13 -0.00344 -0.04025 -0.00246
O14 -0.00462 0.01734 0.00056
O15 0.00318 -0.00142 0.00691
O16 -0.00430 -0.00428 -0.01350
O17 -0.02320 -0.01538 0.00125
O18 0.00003 0.00045 0.00472
O19 0.00189 -0.00203 0.00172
O20 -0.00201 -0.00233 0.00235
O21 -0.00041 0.00365 0.00342
O22 -0.00161 -0.00065 -0.00187
O23 -0.00031 0.00625 0.01170
O24 -0.00177 -0.00394 0.00023
O25 0.00036 -0.00088 0.00257
O26 0.00031 0.00164 0.00386
O27 0.00042 -0.00081 0.00283
O28 0.00190 0.00249 0.00545
O29 -0.00033 -0.00106 0.00709
O30 0.00110 0.00253 -0.00180
O31 0.00245 -0.00933 0.00371
O32 -0.00172 0.00774 0.00141
O33 0.00500 -0.00353 0.00346
O34 0.00018 0.00017 0.00210
O35 -0.00106 -0.00050 -0.00037
O36 0.00287 0.00227 0.00421
Si1 0.00103 0.00004 -0.00673
Si2 0.00320 0.01288 0.01492
Si3 0.00053 0.00182 -0.00537
Si4 -0.12375 -0.11952 0.20510
Si5 0.00279 -0.00577 0.00446
Si6 0.00483 -0.00136 -0.02064
Si7 0.00154 -0.00348 0.00477
Si8 -0.00013 -0.00176 -0.00820
Si9 -0.00155 -0.00311 -0.00223
Si10 0.00079 0.00052 -0.00454
Si11 -0.00117 0.00171 -0.00820
Si12 0.00055 -0.00325 -0.00580
Ge1 0.00752 -0.01237 0.04652
Ge2 -0.00122 0.00252 -0.00598
Ge3 0.00124 -0.00114 -0.00694
Ge4 0.00060 0.00068 -0.00490
Sn1 -0.00095 0.00006 0.00705
Sn2 0.00242 0.00111 -0.00421
Sn3 -0.00362 0.00114 -0.00127
Sn4 -0.00036 0.00865 0.00055

O12 moved by 0.00086 0.00142 -0.01491
O1 0.00152 0.00066 0.00529
O2 0.00231 -0.00084 -0.00706
O3 0.00022 -0.00022 -0.00518
O4 0.01525 -0.00100 0.01225
O5 0.02381 0.01301 -0.04379
O6 -0.00241 -0.01025 -0.01002
O7 -0.00430 0.00298 -0.00634
O8 0.00313 0.00439 0.00442
O9 -0.00280 -0.01241 0.00622
O10 0.00453 -0.00032 0.00411
O11 -0.00356 -0.00434 0.00474
O12 -0.18050 -0.17122 0.28764
O13 0.01131 0.01387 0.00379
O14 -0.00440 0.02111 -0.00216
O15 0.00079 -0.00138 -0.00273
O16 0.00053 0.00635 0.01289
O17 0.02122 0.01230 -0.00439
O18 0.00228 0.00193 -0.00147
O19 -0.00010 -0.00102 -0.00374
O20 -0.00028 -0.00147 -0.00277
O21 -0.00054 0.00130 -0.00208
O22 -0.00337 -0.00117 -0.00651
O23 0.00054 0.00465 0.00225
O24 -0.00062 -0.00583 -0.01064
O25 -0.00159 0.00148 -0.00230
O26 0.00222 0.00268 -0.00138
O27 0.00076 -0.00252 -0.00329
O28 0.00076 0.00121 0.00143
O29 0.00067 -0.00201 -0.00105
O30 0.00238 0.00309 -0.00642
O31 0.00240 -0.01032 -0.00028
O32 -0.00106 0.00767 -0.00319
O33 -0.00335 0.00350 -0.00257
O34 -0.00178 -0.00001 -0.00567
O35 0.00130 0.00209 -0.00627
O36 -0.00292 -0.00411 0.00278
Si1 0.00081 0.00381 0.00503
Si2 -0.00573 -0.01232 -0.02059
Si3 0.00183 -0.00490 0.00925
Si4 0.12835 0.13734 -0.22396
Si5 0.00341 -0.00765 0.00761
Si6 -0.00378 0.00219 0.01902
Si7 -0.00234 0.00502 -0.00563
Si8 0.00357 0.00408 0.00224
Si9 -0.00226 -0.00369 0.00841
Si10 0.00068 -0.00097 0.00692
Si11 -0.00060 0.00392 0.00324
Si12 -0.00092 -0.00165 0.00873
Ge1 -0.00787 0.01019 -0.04628
Ge2 -0.00037 0.00218 0.00540
Ge3 0.00023 -0.00186 0.00537
Ge4 -0.00075 0.00004 0.00778
Sn1 -0.00315 -0.00052 -0.00503
Sn2 0.00197 0.00008 0.00315
Sn3 -0.00385 0.00117 0.00618
Sn4 0.00642 -0.01027 -0.00336

O13 moved by 0.01500 -0.00002 -0.00001
O1 0.00483 -0.02518 0.00137
O2 -0.00131 -0.00366 -0.00161
O3 -0.00117 0.00467 0.00043
O4 0.02808 -0.03044 0.00767
O5 -0.00617 0.00612 0.00749
O6 0.00023 -0.00982 -0.01172
O7 -0.00175 0.00204 -0.00004
O8 0.02057 0.03030 -0.00673
O9 0.00587 -0.00647 -0.00127
O10 0.00490 -0.00003 0.00534
O11 -0.00345 -0.00451 0.00615
O12 0.00273 0.01782 -0.01169
O13 -0.16284 -0.00306 -0.03408
O14 -0.00410 0.01863 0.00010
O15 0.00208 -0.00123 0.00231
O16 -0.00473 0.01364 0.01097
O17 -0.00026 -0.00325 -0.00007
O18 0.00116 0.00122 0.00158
O19 0.00093 -0.00154 -0.00092
O20 -0.00119 -0.00193 -0.00013
O21 -0.00050 0.00256 0.00074
O22 -0.00246 -0.00091 -0.00413
O23 0.00010 0.00548 0.00708
O24 -0.00116 -0.00482 -0.00502
O25 -0.00059 0.00009 0.00005
O26 0.00124 0.00215 0.00133
O27 0.00058 -0.00163 -0.00013
O28 0.00142 0.00222 0.00371
O29 0.00031 -0.00110 0.00290
O30 0.00172 0.00280 -0.00404
O31 0.00243 -0.00982 0.00178
O32 -0.00146 0.00767 -0.00073
O33 0.00179 -0.00142 0.00038
O34 -0.00079 0.00010 -0.00166
O35 0.00007 0.00073 -0.00322
O36 0.00091 -0.00011 0.00339
Si1 0.00101 0.00196 -0.00055
Si2 0.07314 0.10361 0.01738
Si3 0.00036 -0.00247 0.00044
Si4 0.07054 -0.10708 0.00739
Si5 0.00262 -0.00528 0.00646
Si6 0.00043 -0.00036 0.00083
Si7 -0.01840 0.00077 -0.00566
Si8 0.00204 0.00053 -0.00266
Si9 -0.00189 -0.00338 0.00293
Si10 0.00080 0.00008 0.00107
Si11 -0.00089 0.00281 -0.00262
Si12 -0.00044 -0.00273 0.00110
Ge1 -0.01306 0.00336 -0.00030
Ge2 -0.00080 0.00236 -0.00048
Ge3 0.00083 -0.00148 -0.00089
Ge4 -0.00005 0.00034 0.00122
Sn1 -0.00793 0.00059 -0.00135
Sn2 0.00221 0.00062 -0.00068
Sn3 -0.00376 0.00107 0.00236
Sn4 0.00525 -0.00261 -0.00351

O13 moved by -0.01500 0.00002 0.00001
O1 -0.00433 0.02459 -0.00217
O2 -0.00323 -0.00428 -0.00115
O3 -0.00123 0.00417 0.00089
O4 -0.03108 0.02900 -0.01517
O5 0.00858 0.00989 0.00832
O6 -0.00444 -0.00918 -0.01068
O7 -0.00126 0.00095 0.00002
O8 -0.01536 -0.02236 0.00826
O9 -0.00156 -0.00487 -0.00095
O10 0.00451 0.00029 0.00558
O11 -0.00332 -0.00411 0.00636
O12 0.00217 -0.01003 0.00039
O13 0.17355 -0.02314 0.03492
O14 -0.00492 0.01978 -0.00172
O15 0.00190 -0.00157 0.00192
O16 0.00080 -0.01154 -0.01153
O17 -0.00148 0.00030 -0.00311
O18 0.00114 0.00116 0.00169
O19 0.00087 -0.00152 -0.00108
O20 -0.00110 -0.00187 -0.00027
O21 -0.00045 0.00239 0.00063
O22 -0.00251 -0.00091 -0.00424
O23 0.00013 0.00543 0.00690
O24 -0.00122 -0.00495 -0.00537
O25 -0.00063 0.00051 0.00024
O26 0.00129 0.00217 0.00116
O27 0.00060 -0.00169 -0.00031
O28 0.00124 0.00148 0.00319
O29 0.00004 -0.00198 0.00311
O30 0.00176 0.00282 -0.00416
O31 0.00242 -0.00983 0.00166
O32 -0.00132 0.00775 -0.00104
O33 -0.00017 0.00142 0.00053
O34 -0.00082 0.00005 -0.00189
O35 0.00016 0.00084 -0.00340
O36 -0.00100 -0.00175 0.00362
Si1 0.00083 0.00184 -0.00119
Si2 -0.07733 -0.10176 -0.02294
Si3 0.00199 -0.00055 0.00341
Si4 -0.07965 0.11176 -0.01585
Si5 0.00359 -0.00813 0.00568
Si6 0.00071 0.00118 -0.00273
Si7 0.01742 0.00088 0.00486
Si8 0.00142 0.00180 -0.00335
Si9 -0.00191 -0.00342 0.00323
Si10 0.00067 -0.00053 0.00127
Si11 -0.00088 0.00282 -0.00236
Si12 0.00006 -0.00219 0.00180
Ge1 0.01034 -0.00612 0.00012
Ge2 -0.00079 0.00235 -0.00014
Ge3 0.00063 -0.00152 -0.00072
Ge4 -0.00010 0.00038 0.00163
Sn1 0.00388 -0.00110 0.00334
Sn2 0.00218 0.00058 -0.00040
Sn3 -0.00371 0.00123 0.00253
Sn4 0.00087 0.00108 0.00068

O13 moved by -0.00077 0.01498 0.00000
O1 -0.02369 0.06039 -0.00276
O2 -0.00665 -0.00813 0.00423
O3 -0.00357 0.01180 0.00762
O4 -0.03073 0.02234 -0.01809
O5 -0.01223 0.04865 0.04623
O6 -0.00085 -0.00537 -0.02335
O7 0.00121 -0.00060 0.00632
O8 0.03570 0.03575 -0.01035
O9 -0.00190 0.02009 0.00545
O10 0.00336 0.00120 0.00352
O11 -0.00183 -0.00306 0.00472
O12 0.01485 0.05046 -0.02697
O13 0.00834 -0.90614 -0.02886
O14 -0.00508 0.01396 -0.00257
O15 0.00248 -0.00229 0.00454
O16 0.01631 0.02299 0.03580
O17 0.00583 0.01070 -0.00816
O18 0.00103 0.00196 0.00250
O19 0.00109 -0.00163 -0.00049
O20 -0.00138 -0.00203 0.00056
O21 -0.00049 0.00237 0.00095
O22 -0.00229 -0.00081 -0.00370
O23 0.00003 0.00557 0.00802
O24 -0.00121 -0.00475 -0.00444
O25 -0.00021 0.00035 0.00101
O26 0.00111 0.00208 0.00173
O27 0.00057 -0.00155 0.00031
O28 0.00188 0.00213 0.00384
O29 -0.00009 -0.00197 0.00293
O30 0.00160 0.00277 -0.00367
O31 0.00243 -0.00966 0.00213
O32 -0.00133 0.00830 -0.00048
O33 0.00124 0.00115 0.00237
O34 -0.00048 -0.00001 -0.00104
O35 -0.00024 0.00036 -0.00280
O36 -0.00300 -0.00494 0.00383
Si1 0.00045 -0.00367 -0.00279
Si2 0.09856 0.35631 0.04352
Si3 0.00142 0.00649 -0.00265
Si4 -0.10492 0.34503 -0.03441
Si5 0.00290 -0.00377 0.01583
Si6 0.00926 0.00001 -0.03254
Si7 0.01085 -0.03356 0.01915
Si8 0.00203 0.00201 -0.00298
Si9 -0.00182 -0.00335 0.00216
Si10 0.00040 -0.00063 -0.00022
Si11 -0.00096 0.00250 -0.00367
Si12 -0.00043 -0.00299 0.00118
Ge1 -0.01553 -0.03603 0.00116
Ge2 -0.00087 0.00234 -0.00142
Ge3 0.00068 -0.00106 -0.00225
Ge4 0.00001 0.00048 0.00032
Sn1 -0.00576 0.01157 -0.00382
Sn2 0.00206 0.00148 -0.00133
Sn3 -0.00380 0.00066 0.00133
Sn4 0.00367 -0.01626 -0.00740

O13 moved by 0.00077 -0.01498 0.00000
O1 0.02361 -0.05950 0.00200
O2 0.00216 0.00027 -0.00700
O3 0.00120 -0.00300 -0.00640
O4 0.02735 -0.02283 0.01030
O5 0.01506 -0.03360 -0.03119
O6 -0.00338 -0.01367 0.00087
O7 -0.00426 0.00363 -0.00639
O8 -0.03036 -0.02836 0.01203
O9 0.00607 -0.03136 -0.00766
O10 0.00605 -0.00096 0.00739
O11 -0.00494 -0.00558 0.00778
O12 -0.01013 -0.04352 0.01624
O13 -0.02674 0.88305 0.01971
O14 -0.00393 0.02443 0.00099
O15 0.00150 -0.00051 -0.00032
O16 -0.01988 -0.02113 -0.03628
O17 -0.00764 -0.01363 0.00502
O18 0.00128 0.00042 0.00075
O19 0.00070 -0.00142 -0.00152
O20 -0.00091 -0.00177 -0.00098
O21 -0.00045 0.00258 0.00039
O22 -0.00268 -0.00101 -0.00468
O23 0.00019 0.00533 0.00594
O24 -0.00118 -0.00502 -0.00596
O25 -0.00101 0.00025 -0.00074
O26 0.00143 0.00223 0.00076
O27 0.00061 -0.00177 -0.00076
O28 0.00079 0.00158 0.00305
O29 0.00044 -0.00110 0.00307
O30 0.00187 0.00285 -0.00454
O31 0.00242 -0.00999 0.00130
O32 -0.00145 0.00711 -0.00129
O33 0.00044 -0.00121 -0.00148
O34 -0.00112 0.00017 -0.00252
O35 0.00048 0.00122 -0.00383
O36 0.00294 0.00312 0.00316
Si1 0.00139 0.00750 0.00110
Si2 -0.08895 -0.32353 -0.04308
Si3 0.00095 -0.00956 0.00645
Si4 0.11089 -0.37421 0.02991
Si5 0.00330 -0.00956 -0.00367
Si6 -0.00821 0.00064 0.03094
Si7 -0.01142 0.03531 -0.01971
Si8 0.00142 0.00029 -0.00300
Si9 -0.00199 -0.00345 0.00401
Si10 0.00107 0.00018 0.00259
Si11 -0.00081 0.00312 -0.00130
Si12 0.00005 -0.00193 0.00172
Ge1 0.01317 0.03311 -0.00142
Ge2 -0.00071 0.00237 0.00082
Ge3 0.00078 -0.00195 0.00065
Ge4 -0.00015 0.00024 0.00255
Sn1 0.00166 -0.01202 0.00587
Sn2 0.00232 -0.00028 0.00026
Sn3 -0.00368 0.00164 0.00357
Sn4 0.00240 0.01479 0.00451

O13 moved by -0.00086 -0.00142 0.01491
O1 -0.00007 -0.00714 -0.01369
O2 -0.00321 -0.00290 0.00095
O3 -0.00187 0.00623 0.00299
O4 0.00748 -0.01099 -0.01251
O5 -0.00288 0.03132 0.00776
O6 -0.00206 -0.01129 -0.01256
O7 -0.00090 0.00209 0.00230
O8 -0.01550 -0.01811 -0.00467
O9 0.00204 -0.01501 -0.00992
O10 0.00525 -0.00043 0.00690
O11 -0.00368 -0.00505 0.00767
O12 -0.00261 -0.01996 -0.00831
O13 -0.02106 0.04557 -0.09311
O14 -0.00366 0.01803 0.00210
O15 0.00286 -0.00087 0.00589
O16 0.00726 0.02598 0.00573
O17 -0.00043 -0.00067 -0.00358
O18 0.00031 0.00038 0.00387
O19 0.00171 -0.00193 0.00122
O20 -0.00184 -0.00219 0.00212
O21 -0.00069 0.00322 0.00357
O22 -0.00175 -0.00072 -0.00224
O23 -0.00027 0.00613 0.01106
O24 -0.00154 -0.00424 -0.00109
O25 0.00020 0.00004 0.00241
O26 0.00051 0.00174 0.00338
O27 0.00047 -0.00101 0.00232
O28 0.00220 0.00159 0.00536
O29 -0.00061 -0.00218 0.00514
O30 0.00119 0.00256 -0.00215
O31 0.00245 -0.00936 0.00337
O32 -0.00128 0.00816 0.00077
O33 0.00089 0.00139 0.00423
O34 -0.00007 0.00026 0.00145
O35 -0.00085 -0.00030 -0.00080
O36 -0.00088 -0.00263 0.00685
Si1 0.00108 0.00230 -0.00468
Si2 0.00532 0.01351 0.05295
Si3 0.00040 -0.00268 -0.00518
Si4 0.01475 -0.05870 0.05749
Si5 0.00249 -0.00355 0.00335
Si6 0.00253 -0.00335 -0.00825
Si7 0.00174 0.01157 0.00620
Si8 0.00224 0.00247 -0.00845
Si9 -0.00159 -0.00307 -0.00141
Si10 0.00012 -0.00038 -0.00352
Si11 -0.00111 0.00184 -0.00733
Si12 -0.00039 -0.00314 -0.00345
Ge1 0.00536 0.00630 0.01091
Ge2 -0.00116 0.00244 -0.00498
Ge3 0.00118 -0.00139 -0.00624
Ge4 0.00042 0.00070 -0.00371
Sn1 -0.00334 -0.00042 -0.00090
Sn2 0.00244 0.00081 -0.00370
Sn3 -0.00363 0.00109 -0.00049
Sn4 0.00405 -0.00402 -0.00334

O13 moved by 0.00086 0.00142 -0.01491
O1 0.00054 0.00636 0.01290
O2 -0.00131 -0.00505 -0.00371
O3 -0.00052 0.00259 -0.00167
O4 -0.01096 0.01034 0.00453
O5 0.00536 -0.01563 0.00806
O6 -0.00217 -0.00771 -0.00978
O7 -0.00211 0.00089 -0.00232
O8 0.02065 0.02558 0.00649
O9 0.00223 0.00367 0.00770
O10 0.00416 0.00070 0.00403
O11 -0.00309 -0.00357 0.00485
O12 0.00732 0.02732 -0.00298
O13 0.03018 -0.07132 0.09642
O14 -0.00538 0.02040 -0.00373
O15 0.00112 -0.00193 -0.00168
O16 -0.01087 -0.02358 -0.00624
O17 -0.00131 -0.00221 0.00036
O18 0.00199 0.00199 -0.00060
O19 0.00009 -0.00112 -0.00322
O20 -0.00045 -0.00161 -0.00253
O21 -0.00026 0.00174 -0.00220
O22 -0.00323 -0.00110 -0.00612
O23 0.00049 0.00478 0.00292
O24 -0.00085 -0.00553 -0.00931
O25 -0.00142 0.00057 -0.00213
O26 0.00202 0.00258 -0.00089
O27 0.00071 -0.00232 -0.00276
O28 0.00047 0.00210 0.00154
O29 0.00095 -0.00090 0.00087
O30 0.00229 0.00306 -0.00606
O31 0.00240 -0.01029 0.00006
O32 -0.00150 0.00726 -0.00254
O33 0.00074 -0.00139 -0.00334
O34 -0.00153 -0.00010 -0.00501
O35 0.00109 0.00188 -0.00582
O36 0.00081 0.00077 0.00018
Si1 0.00076 0.00151 0.00293
Si2 -0.00879 -0.01547 -0.05943
Si3 0.00196 -0.00033 0.00904
Si4 -0.02279 0.06703 -0.06746
Si5 0.00372 -0.00990 0.00875
Si6 -0.00141 0.00422 0.00636
Si7 -0.00260 -0.00984 -0.00702
Si8 0.00123 -0.00013 0.00243
Si9 -0.00222 -0.00372 0.00757
Si10 0.00135 -0.00006 0.00587
Si11 -0.00066 0.00378 0.00235
Si12 0.00000 -0.00177 0.00636
Ge1 -0.00789 -0.00917 -0.01108
Ge2 -0.00043 0.00227 0.00436
Ge3 0.00029 -0.00162 0.00464
Ge4 -0.00057 0.00002 0.00657
Sn1 -0.00077 -0.00007 0.00296
Sn2 0.00195 0.00038 0.00262
Sn3 -0.00385 0.00121 0.00538
Sn4 0.00206 0.00247 0.00051

O14 moved by 0.01500 -0.00002 -0.00001
O1 0.00001 0.00014 -0.00047
O2 0.01514 0.02250 -0.00877
O3 0.00291 0.00425 0.00091
O4 -0.00160 -0.00048 -0.00409
O5 0.00355 0.00779 0.00725
O6 -0.01012 -0.01106 -0.01142
O7 0.00270 -0.02215 0.00209
O8 0.00347 0.00391 0.00059
O9 0.00216 -0.00539 -0.00127
O10 0.02948 -0.03005 0.01522
O11 -0.00146 0.01284 0.00005
O12 0.00237 0.00370 -0.00579
O13 0.00431 -0.01388 0.00147
O14 -0.15366 0.01135 -0.02953
O15 -0.00067 0.01232 0.01427
O16 -0.00181 0.00118 -0.00020
O17 -0.00085 -0.00141 -0.00166
O18 0.00289 -0.00041 0.00294
O19 0.00087 -0.00168 -0.00116
O20 -0.00116 -0.00190 -0.00016
O21 -0.00048 0.00250 0.00072
O22 -0.00237 -0.00058 -0.00396
O23 0.00015 0.00550 0.00708
O24 -0.00120 -0.00487 -0.00520
O25 -0.00060 0.00030 0.00018
O26 0.00124 0.00214 0.00126
O27 0.00056 -0.00159 -0.00019
O28 0.00134 0.00185 0.00347
O29 0.00017 -0.00155 0.00302
O30 0.00185 0.00320 -0.00425
O31 0.00235 -0.00988 0.00184
O32 -0.00139 0.00770 -0.00086
O33 0.00083 0.00001 0.00050
O34 0.00028 -0.00137 -0.00197
O35 0.00121 0.00168 -0.00348
O36 -0.00006 -0.00096 0.00354
Si1 -0.01380 0.00585 -0.00163
Si2 -0.00209 -0.00060 -0.00413
Si3 0.07324 0.09547 0.02044
Si4 -0.00421 0.00458 -0.00377
Si5 0.06864 -0.09717 0.01465
Si6 -0.01715 -0.00050 -0.00582
Si7 -0.00049 0.00034 0.00116
Si8 0.00174 0.00117 -0.00307
Si9 -0.00157 -0.00394 0.00338
Si10 0.00073 -0.00021 0.00110
Si11 -0.00113 0.00261 -0.00268
Si12 -0.00020 -0.00244 0.00142
Ge1 -0.00122 -0.00141 0.00025
Ge2 -0.00070 0.00265 -0.00029
Ge3 0.00075 -0.00153 -0.00091
Ge4 0.00002 0.00034 0.00143
Sn1 -0.00205 -0.00021 0.00094
Sn2 -0.00416 0.00141 -0.00314
Sn3 -0.00183 -0.00120 0.00021
Sn4 0.00303 -0.00085 -0.00147

O14 moved by -0.01500 0.00002 0.00001
O1 0.00042 -0.00082 -0.00039
O2 -0.01984 -0.03096 0.00623
O3 -0.00534 0.00457 0.00039
O4 -0.00190 -0.00024 -0.00376
O5 -0.00109 0.00813 0.00852
O6 0.00598 -0.00804 -0.01105
O7 -0.00577 0.02503 -0.00215
O8 0.00158 0.00349 0.00116
O9 0.00212 -0.00595 -0.00097
O10 -0.02046 0.03099 -0.00459
O11 -0.00541 -0.02148 0.01241
O12 0.00243 0.00403 -0.00554
O13 0.00349 -0.01278 -0.00021
O14 0.14144 0.02771 0.02810
O15 0.00479 -0.01517 -0.01011
O16 -0.00197 0.00088 -0.00042
O17 -0.00090 -0.00149 -0.00154
O18 -0.00061 0.00282 0.00032
O19 0.00093 -0.00138 -0.00085
O20 -0.00113 -0.00190 -0.00025
O21 -0.00047 0.00246 0.00064
O22 -0.00260 -0.00123 -0.00441
O23 0.00008 0.00540 0.00689
O24 -0.00118 -0.00490 -0.00520
O25 -0.00063 0.00030 0.00010
O26 0.00129 0.00218 0.00124
O27 0.00062 -0.00173 -0.00025
O28 0.00133 0.00185 0.00343
O29 0.00018 -0.00153 0.00299
O30 0.00163 0.00242 -0.00396
O31 0.00250 -0.00978 0.00160
O32 -0.00139 0.00772 -0.00090
O33 0.00082 -0.00002 0.00040
O34 -0.00186 0.00150 -0.00159
O35 -0.00096 -0.00010 -0.00314
O36 -0.00002 -0.00089 0.00347
Si1 0.01578 -0.00207 -0.00009
Si2 -0.00042 0.00119 -0.00154
Si3 -0.06916 -0.09934 -0.01663
Si4 -0.00315 0.00191 -0.00483
Si5 -0.06064 0.08406 -0.00251
Si6 0.01836 0.00134 0.00409
Si7 -0.00042 0.00132 -0.00178
Si8 0.00173 0.00115 -0.00294
Si9 -0.00224 -0.00286 0.00278
Si10 0.00074 -0.00023 0.00125
Si11 -0.00065 0.00301 -0.00230
Si12 -0.00019 -0.00248 0.00148
Ge1 -0.00136 -0.00141 -0.00042
Ge2 -0.00088 0.00206 -0.00032
Ge3 0.00072 -0.00148 -0.00070
Ge4 -0.00016 0.00038 0.00142
Sn1 -0.00206 -0.00026 0.00108
Sn2 0.00848 -0.00018 0.00209
Sn3 -0.00565 0.00349 0.00466
Sn4 0.00308 -0.00071 -0.00139

O14 moved by -0.00077 0.01498 0.00000
O1 0.00292 -0.00244 0.00622
O2 0.03023 0.02867 -0.01288
O3 -0.00444 0.03152 0.00885
O4 -0.00300 0.00050 -0.00596
O5 0.00252 0.01187 -0.00460
O6 -0.01466 0.03271 0.02985
O7 -0.02518 0.05980 -0.00361
O8 -0.00197 -0.00044 0.00662
O9 -0.00058 0.00209 0.00587
O10 -0.02673 0.02810 -0.00803
O11 0.01584 0.04551 -0.01388
O12 0.00386 0.00505 -0.00735
O13 0.00329 -0.01855 -0.00116
O14 0.00557 -0.90672 -0.02305
O15 0.02024 0.02255 0.03878
O16 -0.00137 0.00012 0.00231
O17 -0.00103 -0.00090 -0.00061
O18 0.00888 0.01569 -0.00696
O19 0.00136 -0.00156 0.00000
O20 -0.00134 -0.00197 0.00045
O21 -0.00051 0.00265 0.00139
O22 -0.00195 -0.00065 -0.00374
O23 0.00006 0.00564 0.00797
O24 -0.00128 -0.00472 -0.00388
O25 -0.00035 0.00016 0.00081
O26 0.00096 0.00197 0.00211
O27 0.00058 -0.00176 0.00016
O28 0.00157 0.00199 0.00409
O29 0.00002 -0.00160 0.00358
O30 0.00136 0.00249 -0.00408
O31 0.00250 -0.00917 0.00221
O32 -0.00138 0.00789 -0.00034
O33 0.00123 -0.00011 0.00142
O34 -0.00030 0.00125 0.00044
O35 -0.00296 -0.00324 -0.00262
O36 -0.00044 -0.00141 0.00411
Si1 -0.01472 -0.03628 -0.00094
Si2 -0.00107 0.00835 -0.00762
Si3 0.08623 0.32990 0.04168
Si4 -0.00370 0.00633 0.00559
Si5 -0.09378 0.38348 -0.02656
Si6 0.01097 -0.03469 0.01821
Si7 0.00957 0.00041 -0.03269
Si8 0.00184 0.00121 -0.00421
Si9 -0.00163 -0.00266 0.00287
Si10 0.00061 -0.00025 -0.00027
Si11 -0.00108 0.00212 -0.00296
Si12 -0.00032 -0.00284 -0.00014
Ge1 -0.00197 -0.00665 -0.00189
Ge2 -0.00115 0.00200 -0.00200
Ge3 0.00082 -0.00137 -0.00228
Ge4 -0.00007 0.00088 -0.00023
Sn1 -0.00220 0.00070 0.00010
Sn2 -0.00161 0.01242 -0.00562
Sn3 -0.00329 -0.01480 -0.00278
Sn4 0.00303 -0.00125 -0.00274

O14 moved by 0.00077 -0.01498 0.00000
O1 -0.00245 0.00171 -0.00702
O2 -0.03508 -0.03662 0.01020
O3 0.00216 -0.02275 -0.00755
O4 -0.00050 -0.00120 -0.00188
O5 -0.00003 0.00409 0.02046
O6 0.01015 -0.05085 -0.05151
O7 0.02268 -0.05832 0.00353
O8 0.00697 0.00776 -0.00487
O9 0.00483 -0.01339 -0.00801
O10 0.03592 -0.02795 0.01884
O11 -0.02242 -0.05329 0.02582
O12 0.00094 0.00269 -0.00396
O13 0.00450 -0.00808 0.00238
O14 0.00915 0.94020 0.03150
O15 -0.01650 -0.02516 -0.03473
O16 -0.00240 0.00193 -0.00293
O17 -0.00072 -0.00201 -0.00257
O18 -0.00650 -0.01326 0.01015
O19 0.00044 -0.00149 -0.00199
O20 -0.00096 -0.00183 -0.00085
O21 -0.00044 0.00230 -0.00001
O22 -0.00302 -0.00117 -0.00462
O23 0.00017 0.00527 0.00602
O24 -0.00111 -0.00505 -0.00650
O25 -0.00087 0.00044 -0.00052
O26 0.00157 0.00235 0.00039
O27 0.00060 -0.00156 -0.00059
O28 0.00110 0.00172 0.00282
O29 0.00032 -0.00148 0.00244
O30 0.00211 0.00312 -0.00412
O31 0.00235 -0.01048 0.00123
O32 -0.00140 0.00753 -0.00142
O33 0.00042 0.00009 -0.00051
O34 -0.00134 -0.00104 -0.00398
O35 0.00317 0.00478 -0.00397
O36 0.00037 -0.00044 0.00291
Si1 0.01633 0.04013 -0.00072
Si2 -0.00146 -0.00770 0.00200
Si3 -0.09571 -0.36625 -0.04383
Si4 -0.00365 0.00008 -0.01422
Si5 0.08874 -0.35887 0.03483
Si6 -0.01016 0.03540 -0.02016
Si7 -0.01037 0.00142 0.03178
Si8 0.00163 0.00111 -0.00182
Si9 -0.00217 -0.00411 0.00325
Si10 0.00086 -0.00020 0.00260
Si11 -0.00070 0.00350 -0.00203
Si12 -0.00007 -0.00209 0.00302
Ge1 -0.00062 0.00380 0.00167
Ge2 -0.00044 0.00270 0.00137
Ge3 0.00065 -0.00163 0.00065
Ge4 -0.00007 -0.00016 0.00306
Sn1 -0.00191 -0.00117 0.00191
Sn2 0.00600 -0.01125 0.00450
Sn3 -0.00415 0.01701 0.00771
Sn4 0.00308 -0.00031 -0.00013

O14 moved by -0.00086 -0.00142 0.01491
O1 0.00081 0.00024 0.00188
O2 -0.01965 -0.02555 -0.00708
O3 -0.00152 -0.00508 -0.00878
O4 -0.00114 -0.00085 -0.00235
O5 0.00117 0.00638 0.00676
O6 -0.00564 0.01470 -0.01090
O7 -0.00159 -0.00577 -0.01308
O8 0.00152 0.00482 0.00327
O9 0.00142 -0.00372 0.00122
O10 0.01412 -0.01148 -0.00344
O11 -0.01105 -0.02788 0.00223
O12 0.00217 0.00310 -0.00421
O13 0.00484 -0.01453 0.00356
O14 -0.02453 0.07839 -0.09509
O15 0.01055 0.02431 0.00828
O16 -0.00104 0.00153 0.00352
O17 -0.00172 -0.00219 0.00050
O18 0.00130 0.00172 -0.00080
O19 0.00169 -0.00179 0.00128
O20 -0.00188 -0.00224 0.00217
O21 -0.00062 0.00324 0.00341
O22 -0.00164 -0.00114 -0.00229
O23 -0.00030 0.00609 0.01115
O24 -0.00154 -0.00416 -0.00089
O25 0.00029 -0.00016 0.00251
O26 0.00048 0.00176 0.00349
O27 0.00039 -0.00099 0.00263
O28 0.00211 0.00208 0.00555
O29 -0.00038 -0.00182 0.00513
O30 0.00094 0.00224 -0.00200
O31 0.00252 -0.00933 0.00335
O32 -0.00134 0.00816 0.00093
O33 0.00167 0.00016 0.00395
O34 -0.00090 0.00158 0.00203
O35 -0.00075 -0.00090 0.00013
O36 -0.00103 -0.00201 0.00604
Si1 0.00807 0.01001 0.01102
Si2 -0.00200 -0.00086 -0.00987
Si3 0.00811 0.01262 0.05781
Si4 -0.00447 0.00633 -0.00713
Si5 0.01788 -0.06973 0.06878
Si6 0.00291 0.01049 0.00572
Si7 0.00176 -0.00305 -0.00776
Si8 0.00207 0.00148 -0.00777
Si9 -0.00145 -0.00216 -0.00230
Si10 0.00025 -0.00018 -0.00381
Si11 -0.00100 0.00205 -0.00730
Si12 -0.00052 -0.00346 -0.00390
Ge1 -0.00121 -0.00110 -0.00394
Ge2 -0.00133 0.00224 -0.00501
Ge3 0.00113 -0.00119 -0.00635
Ge4 0.00050 0.00056 -0.00395
Sn1 -0.00190 0.00000 -0.00222
Sn2 0.00096 0.00018 -0.00241
Sn3 -0.00278 -0.00226 0.00080
Sn4 0.00328 -0.00088 -0.00443

O14 moved by 0.00086 0.00142 -0.01491
O1 -0.00038 -0.00092 -0.00273
O2 0.01501 0.01754 0.00425
O3 -0.00087 0.01392 0.01009
O4 -0.00236 0.00012 -0.00550
O5 0.00132 0.00954 0.00895
O6 0.00143 -0.03345 -0.01155
O7 -0.00145 0.00885 0.01299
O8 0.00351 0.00260 -0.00152
O9 0.00286 -0.00760 -0.00345
O10 -0.00475 0.01170 0.01449
O11 0.00438 0.01960 0.01027
O12 0.00263 0.00463 -0.00713
O13 0.00297 -0.01215 -0.00229
O14 0.01430 -0.04087 0.09154
O15 -0.00674 -0.02747 -0.00417
O16 -0.00273 0.00053 -0.00413
O17 -0.00003 -0.00071 -0.00370
O18 0.00100 0.00063 0.00409
O19 0.00011 -0.00127 -0.00329
O20 -0.00041 -0.00156 -0.00258
O21 -0.00033 0.00171 -0.00205
O22 -0.00334 -0.00067 -0.00607
O23 0.00052 0.00481 0.00283
O24 -0.00085 -0.00561 -0.00950
O25 -0.00151 0.00076 -0.00222
O26 0.00205 0.00256 -0.00099
O27 0.00079 -0.00234 -0.00307
O28 0.00056 0.00162 0.00136
O29 0.00072 -0.00126 0.00088
O30 0.00254 0.00338 -0.00620
O31 0.00233 -0.01032 0.00009
O32 -0.00144 0.00725 -0.00269
O33 -0.00003 -0.00017 -0.00305
O34 -0.00069 -0.00145 -0.00558
O35 0.00098 0.00248 -0.00677
O36 0.00096 0.00016 0.00098
Si1 -0.00628 -0.00615 -0.01276
Si2 -0.00052 0.00144 0.00418
Si3 -0.00484 -0.01302 -0.05323
Si4 -0.00290 0.00020 -0.00143
Si5 -0.01109 0.05441 -0.05533
Si6 -0.00179 -0.00973 -0.00743
Si7 -0.00264 0.00466 0.00711
Si8 0.00140 0.00085 0.00176
Si9 -0.00237 -0.00465 0.00847
Si10 0.00121 -0.00026 0.00616
Si11 -0.00078 0.00357 0.00231
Si12 0.00014 -0.00146 0.00679
Ge1 -0.00137 -0.00172 0.00377
Ge2 -0.00025 0.00247 0.00438
Ge3 0.00034 -0.00182 0.00474
Ge4 -0.00064 0.00017 0.00680
Sn1 -0.00221 -0.00047 0.00423
Sn2 0.00342 0.00105 0.00129
Sn3 -0.00469 0.00456 0.00406
Sn4 0.00284 -0.00068 0.00157

O15 moved by 0.01500 -0.00002 -0.00001
O1 0.00055 -0.00047 0.00050
O2 -0.00329 0.00012 -0.01986
O3 0.00147 0.00167 -0.00095
O4 -0.00117 -0.00013 -0.00289
O5 0.00355 0.00809 0.01350
O6 -0.00286 -0.00786 -0.01025
O7 0.03276 -0.01313 0.03393
O8 0.00222 0.00355 0.00167
O9 0.00200 -0.00532 -0.00003
O10 0.00249 0.00058 0.00234
O11 -0.00215 -0.00449 0.00361
O12 0.00203 0.00363 -0.00451
O13 0.00399 -0.01284 0.00154
O14 -0.00731 0.03738 0.00945
O15 -0.15378 0.01226 -0.15248
O16 -0.00155 0.00119 0.00109
O17 -0.00133 -0.00187 -0.00057
O18 -0.00093 0.00816 0.00338
O19 0.00213 0.00024 0.00241
O20 -0.00141 -0.00205 0.00065
O21 -0.00050 0.00264 0.00184
O22 -0.00386 -0.00568 -0.00542
O23 -0.00044 0.00522 0.00804
O24 -0.00130 -0.00461 -0.00260
O25 -0.00025 0.00010 0.00105
O26 0.00085 0.00246 0.00279
O27 0.00065 -0.00234 0.00144
O28 0.00172 0.00197 0.00446
O29 -0.00013 -0.00166 0.00405
O30 0.00151 -0.00147 -0.00242
O31 0.00358 -0.00852 0.00132
O32 -0.00137 0.00812 -0.00008
O33 0.00120 0.00006 0.00190
O34 -0.00233 0.00857 0.00868
O35 -0.00633 -0.00272 -0.00132
O36 -0.00047 -0.00140 0.00464
Si1 -0.00067 0.00458 0.00565
Si2 -0.00161 0.00006 -0.00493
Si3 0.08182 0.00307 0.10277
Si4 -0.00405 0.00209 -0.00750
Si5 0.00659 -0.01513 0.01180
Si6 -0.01800 0.00166 -0.00511
Si7 0.00004 0.00098 -0.00266
Si8 0.00190 0.00140 -0.00514
Si9 -0.00240 0.00530 -0.00299
Si10 0.00047 -0.00037 -0.00083
Si11 0.00125 0.00439 -0.00329
Si12 -0.00033 -0.00323 -0.00130
Ge1 -0.00108 -0.00119 -0.00210
Ge2 -0.00159 -0.00224 -0.00205
Ge3 0.00076 -0.00104 -0.00276
Ge4 -0.00069 0.00070 -0.00198
Sn1 -0.00195 -0.00018 -0.00032
Sn2 0.04871 -0.01760 0.01652
Sn3 0.01770 -0.01203 -0.00188
Sn4 0.00318 -0.00070 -0.00273

O15 moved by -0.01500 0.00002 0.00001
O1 -0.00011 -0.00022 -0.00136
O2 -0.00097 -0.00804 0.01689
O3 -0.00383 0.00718 0.00227
O4 -0.00234 -0.00059 -0.00497
O5 -0.00102 0.00786 0.00228
O6 -0.00135 -0.01117 -0.01216
O7 -0.03540 0.01583 -0.03314
O8 0.00282 0.00383 0.00006
O9 0.00228 -0.00600 -0.00220
O10 0.00694 -0.00030 0.00862
O11 -0.00463 -0.00413 0.00893
O12 0.00277 0.00411 -0.00683
O13 0.00381 -0.01383 -0.00031
O14 -0.00186 0.00097 -0.01104
O15 0.16085 -0.01693 0.15629
O16 -0.00224 0.00086 -0.00173
O17 -0.00041 -0.00103 -0.00265
O18 0.00325 -0.00578 -0.00006
O19 -0.00035 -0.00331 -0.00444
O20 -0.00087 -0.00175 -0.00107
O21 -0.00045 0.00230 -0.00049
O22 -0.00111 0.00389 -0.00295
O23 0.00067 0.00569 0.00591
O24 -0.00108 -0.00517 -0.00783
O25 -0.00098 0.00050 -0.00078
O26 0.00169 0.00186 -0.00033
O27 0.00053 -0.00098 -0.00191
O28 0.00094 0.00173 0.00242
O29 0.00048 -0.00141 0.00195
O30 0.00198 0.00713 -0.00580
O31 0.00126 -0.01114 0.00212
O32 -0.00141 0.00729 -0.00170
O33 0.00044 -0.00008 -0.00103
O34 0.00075 -0.00847 -0.01238
O35 0.00668 0.00439 -0.00535
O36 0.00040 -0.00045 0.00236
Si1 0.00251 -0.00081 -0.00738
Si2 -0.00091 0.00056 -0.00069
Si3 -0.08057 -0.00569 -0.09697
Si4 -0.00331 0.00439 -0.00104
Si5 -0.00044 0.00187 0.00026
Si6 0.01885 -0.00100 0.00325
Si7 -0.00090 0.00071 0.00196
Si8 0.00156 0.00092 -0.00084
Si9 -0.00139 -0.01216 0.00920
Si10 0.00100 -0.00008 0.00321
Si11 -0.00303 0.00123 -0.00167
Si12 -0.00005 -0.00168 0.00424
Ge1 -0.00151 -0.00165 0.00195
Ge2 0.00001 0.00697 0.00143
Ge3 0.00071 -0.00197 0.00118
Ge4 0.00054 0.00001 0.00488
Sn1 -0.00216 -0.00029 0.00236
Sn2 -0.04661 0.02067 -0.01937
Sn3 -0.02530 0.01424 0.00656
Sn4 0.00294 -0.00086 -0.00011

O15 moved by -0.00077 0.01498 0.00000
O1 0.00043 -0.00024 0.00043
O2 -0.00421 -0.01944 -0.00215
O3 -0.00081 0.00637 -0.00288
O4 -0.00185 -0.00051 -0.00399
O5 0.00052 0.00778 0.00499
O6 -0.00305 -0.00472 -0.00868
O7 -0.01924 -0.00196 -0.01742
O8 0.00217 0.00382 0.00187
O9 0.00185 -0.00473 -0.00052
O10 0.00022 0.00861 0.00217
O11 0.00054 0.00403 0.00203
O12 0.00255 0.00380 -0.00576
O13 0.00407 -0.01425 0.00102
O14 0.00958 0.04285 0.02806
O15 0.02492 -0.13572 -0.04969
O16 -0.00174 0.00105 0.00052
O17 -0.00096 -0.00148 -0.00133
O18 0.00876 0.01987 -0.00396
O19 0.00088 -0.00463 -0.00274
O20 -0.00128 -0.00186 0.00034
O21 -0.00056 0.00275 0.00104
O22 -0.00094 0.00751 -0.00249
O23 0.00047 0.00638 0.00833
O24 -0.00128 -0.00496 -0.00540
O25 -0.00046 0.00027 0.00061
O26 0.00074 0.00106 0.00191
O27 0.00109 -0.00120 -0.00274
O28 0.00140 0.00183 0.00369
O29 0.00015 -0.00160 0.00320
O30 0.00304 0.00890 -0.00517
O31 0.00077 -0.01001 0.00381
O32 -0.00137 0.00754 -0.00057
O33 0.00097 0.00001 0.00107
O34 0.00864 -0.01260 0.00065
O35 0.00261 0.01371 -0.01649
O36 -0.00018 -0.00108 0.00384
Si1 -0.00277 -0.01562 0.01329
Si2 -0.00125 0.00068 -0.00462
Si3 0.00312 0.06765 0.03088
Si4 -0.00385 0.00467 -0.00334
Si5 0.00728 -0.03159 0.00879
Si6 0.00485 0.00149 0.00602
Si7 0.00039 -0.00079 -0.00325
Si8 0.00174 0.00116 -0.00363
Si9 -0.00407 -0.01754 0.01279
Si10 0.00071 -0.00013 0.00018
Si11 -0.00260 -0.00128 -0.00447
Si12 -0.00021 -0.00217 0.00103
Ge1 -0.00136 -0.00173 -0.00055
Ge2 -0.00086 0.00778 -0.00285
Ge3 0.00100 -0.00197 -0.00199
Ge4 0.00069 0.00208 0.00214
Sn1 -0.00207 -0.00014 0.00049
Sn2 -0.02099 0.02755 -0.00201
Sn3 -0.02122 0.03363 0.01546
Sn4 0.00306 -0.00087 -0.00193

O15 moved by 0.00077 -0.01498 0.00000
O1 0.00001 -0.00046 -0.00128
O2 -0.00017 0.01160 -0.00102
O3 -0.00162 0.00258 0.00429
O4 -0.00167 -0.00021 -0.00389
O5 0.00199 0.00818 0.01069
O6 -0.00117 -0.01428 -0.01369
O7 0.01623 0.00518 0.01742
O8 0.00286 0.00356 -0.00013
O9 0.00243 -0.00658 -0.00170
O10 0.00921 -0.00834 0.00881
O11 -0.00735 -0.01268 0.01054
O12 0.00226 0.00395 -0.00560
O13 0.00373 -0.01243 0.00020
O14 -0.01824 -0.00439 -0.02918
O15 -0.02004 0.13598 0.05996
O16 -0.00204 0.00100 -0.00117
O17 -0.00078 -0.00142 -0.00190
O18 -0.00667 -0.01794 0.00721
O19 0.00091 0.00160 0.00072
O20 -0.00100 -0.00194 -0.00077
O21 -0.00039 0.00220 0.00029
O22 -0.00406 -0.00937 -0.00591
O23 -0.00025 0.00451 0.00561
O24 -0.00110 -0.00482 -0.00503
O25 -0.00077 0.00034 -0.00035
O26 0.00181 0.00327 0.00056
O27 0.00009 -0.00213 0.00228
O28 0.00126 0.00187 0.00319
O29 0.00020 -0.00147 0.00279
O30 0.00044 -0.00331 -0.00303
O31 0.00408 -0.00965 -0.00040
O32 -0.00141 0.00787 -0.00121
O33 0.00067 -0.00003 -0.00020
O34 -0.01022 0.01279 -0.00422
O35 -0.00249 -0.01203 0.00974
O36 0.00012 -0.00076 0.00315
Si1 0.00469 0.01944 -0.01526
Si2 -0.00126 -0.00005 -0.00100
Si3 -0.00157 -0.07172 -0.02960
Si4 -0.00352 0.00183 -0.00515
Si5 -0.00115 0.01826 0.00322
Si6 -0.00382 -0.00097 -0.00779
Si7 -0.00124 0.00246 0.00252
Si8 0.00172 0.00116 -0.00233
Si9 0.00025 0.01083 -0.00668
Si10 0.00077 -0.00031 0.00222
Si11 0.00085 0.00694 -0.00047
Si12 -0.00017 -0.00274 0.00192
Ge1 -0.00123 -0.00112 0.00042
Ge2 -0.00074 -0.00310 0.00225
Ge3 0.00047 -0.00104 0.00043
Ge4 -0.00084 -0.00137 0.00075
Sn1 -0.00204 -0.00032 0.00156
Sn2 0.02421 -0.02589 0.00003
Sn3 0.01474 -0.03384 -0.01288
Sn4 0.00305 -0.00070 -0.00090

O15 moved by -0.00086 -0.00142 0.01491
O1 0.00121 -0.00047 0.00223
O2 -0.01903 -0.01276 0.04887
O3 0.00020 -0.01054 -0.01110
O4 0.00000 -0.00039 0.00095
O5 -0.00197 0.00521 0.02022
O6 -0.00312 -0.00727 -0.01268
O7 0.02727 -0.01087 0.01506
O8 0.00207 0.00449 0.00348
O9 0.00209 -0.00583 0.00229
O10 -0.00065 0.00310 -0.00476
O11 -0.00106 0.00096 -0.00547
O12 0.00116 0.00259 -0.00108
O13 0.00408 -0.01084 0.00457
O14 0.00661 0.05321 0.00629
O15 -0.14999 -0.05450 -0.50651
O16 -0.00057 0.00186 0.00529
O17 -0.00276 -0.00340 0.00266
O18 0.01091 0.00823 -0.01849
O19 0.00280 -0.00258 0.00271
O20 -0.00247 -0.00246 0.00417
O21 -0.00075 0.00390 0.00567
O22 0.00015 -0.00006 -0.00024
O23 -0.00051 0.00689 0.01459
O24 -0.00188 -0.00365 0.00254
O25 0.00102 -0.00052 0.00448
O26 -0.00067 0.00095 0.00608
O27 0.00036 -0.00067 0.00382
O28 0.00273 0.00224 0.00731
O29 -0.00082 -0.00204 0.00693
O30 0.00062 0.00334 -0.00133
O31 0.00278 -0.00777 0.00545
O32 -0.00129 0.00849 0.00248
O33 0.00238 0.00025 0.00688
O34 0.01035 0.00416 0.02301
O35 0.00132 -0.00672 0.00274
O36 -0.00174 -0.00271 0.00816
Si1 -0.00048 0.00311 0.02940
Si2 -0.00198 -0.00236 -0.01118
Si3 0.09435 0.03021 0.35310
Si4 -0.00368 0.00084 -0.01824
Si5 0.00866 -0.02927 0.02345
Si6 0.01253 0.03194 -0.00703
Si7 -0.00106 0.00124 -0.00377
Si8 0.00231 0.00172 -0.01179
Si9 -0.00053 -0.00447 -0.00305
Si10 -0.00015 -0.00017 -0.00805
Si11 -0.00142 -0.00004 -0.01019
Si12 -0.00077 -0.00419 -0.00842
Ge1 -0.00080 0.00089 -0.00875
Ge2 -0.00242 0.00373 -0.00933
Ge3 0.00151 -0.00107 -0.01097
Ge4 0.00130 0.00164 -0.00811
Sn1 -0.00164 -0.00033 -0.00467
Sn2 0.01625 -0.00864 0.02889
Sn3 -0.01636 0.01169 0.03826
Sn4 0.00358 -0.00027 -0.00676

O15 moved by 0.00086 0.00142 -0.01491
O1 -0.00076 -0.00022 -0.00306
O2 0.01401 0.00470 -0.05001
O3 -0.00257 0.01920 0.01226
O4 -0.00349 -0.00032 -0.00875
O5 0.00439 0.01068 -0.00434
O6 -0.00111 -0.01174 -0.00977
O7 -0.02978 0.01371 -0.01492
O8 0.00296 0.00291 -0.00172
O9 0.00219 -0.00550 -0.00448
O10 0.01002 -0.00281 0.01558
O11 -0.00568 -0.00956 0.01787
O12 0.00362 0.00513 -0.01021
O13 0.00372 -0.01580 -0.00329
O14 -0.01542 -0.01445 -0.00794
O15 0.14274 0.04678 0.48241
O16 -0.00320 0.00020 -0.00586
O17 0.00099 0.00048 -0.00583
O18 -0.00853 -0.00565 0.02163
O19 -0.00103 -0.00044 -0.00466
O20 0.00017 -0.00135 -0.00453
O21 -0.00020 0.00107 -0.00426
O22 -0.00510 -0.00175 -0.00809
O23 0.00073 0.00402 -0.00053
O24 -0.00050 -0.00610 -0.01287
O25 -0.00223 0.00111 -0.00415
O26 0.00321 0.00337 -0.00360
O27 0.00081 -0.00262 -0.00421
O28 -0.00005 0.00146 -0.00038
O29 0.00115 -0.00103 -0.00089
O30 0.00285 0.00226 -0.00682
O31 0.00203 -0.01193 -0.00200
O32 -0.00149 0.00693 -0.00421
O33 -0.00072 -0.00026 -0.00593
O34 -0.01241 -0.00426 -0.02754
O35 -0.00121 0.00842 -0.00941
O36 0.00166 0.00084 -0.00110
Si1 0.00228 0.00069 -0.03078
Si2 -0.00055 0.00294 0.00546
Si3 -0.07985 -0.02798 -0.32062
Si4 -0.00367 0.00562 0.00952
Si5 -0.00242 0.01578 -0.01117
Si6 -0.01118 -0.03078 0.00529
Si7 0.00018 0.00045 0.00305
Si8 0.00116 0.00061 0.00570
Si9 -0.00328 -0.00229 0.00908
Si10 0.00160 -0.00027 0.01032
Si11 -0.00036 0.00568 0.00510
Si12 0.00038 -0.00075 0.01124
Ge1 -0.00179 -0.00369 0.00849
Ge2 0.00087 0.00095 0.00863
Ge3 -0.00003 -0.00193 0.00926
Ge4 -0.00146 -0.00094 0.01087
Sn1 -0.00246 -0.00014 0.00663
Sn2 -0.01291 0.01053 -0.03036
Sn3 0.00914 -0.01071 -0.03398
Sn4 0.00254 -0.00129 0.00386

O16 moved by 0.01500 -0.00002 -0.00001
O1 0.03511 -0.01490 0.03269
O2 -0.00256 -0.00412 -0.00060
O3 -0.00133 0.00468 0.00170
O4 -0.00406 -0.00048 -0.00725
O5 0.00034 0.00959 0.00870
O6 -0.00004 -0.00952 -0.00568
O7 -0.00118 0.00137 0.00089
O8 0.00108 0.00762 -0.01720
O9 0.00490 -0.00840 -0.00265
O10 0.00530 0.00029 0.00648
O11 -0.00378 -0.00453 0.00735
O12 0.00316 0.00350 -0.00808
O13 0.00121 0.00463 0.01125
O14 -0.00443 0.01972 0.00011
O15 0.00234 -0.00123 0.00348
O16 -0.16497 0.02065 -0.15734
O17 -0.00284 0.00496 0.00060
O18 0.00070 0.00072 0.00274
O19 0.00123 -0.00172 -0.00015
O20 -0.00147 -0.00141 0.00129
O21 -0.00036 0.00191 0.00256
O22 -0.00213 -0.00080 -0.00326
O23 -0.00003 0.00572 0.00937
O24 -0.00177 -0.00514 -0.00407
O25 0.00039 0.00272 0.00345
O26 0.00099 0.00197 0.00199
O27 0.00058 -0.00153 0.00087
O28 -0.00008 -0.00344 0.00228
O29 0.00008 -0.00649 0.00519
O30 0.00145 0.00271 -0.00317
O31 0.00243 -0.00943 0.00243
O32 -0.00028 0.00879 -0.00123
O33 -0.00126 0.00851 0.00965
O34 -0.00048 0.00014 -0.00046
O35 -0.00029 0.00032 -0.00221
O36 -0.00645 -0.00440 0.00506
Si1 0.00116 0.00223 -0.00281
Si2 0.08289 0.00539 0.09862
Si3 0.00082 -0.00177 -0.00018
Si4 0.00126 -0.00526 0.00156
Si5 0.00283 -0.00779 0.00289
Si6 0.00095 0.00061 -0.00315
Si7 -0.01854 0.00203 -0.00462
Si8 0.00066 0.01021 -0.00953
Si9 -0.00175 -0.00319 0.00109
Si10 0.00011 -0.00483 -0.00023
Si11 -0.00097 0.00208 -0.00495
Si12 0.00224 -0.00027 0.00030
Ge1 -0.00336 0.00175 0.00621
Ge2 -0.00101 0.00227 -0.00214
Ge3 0.00001 -0.00164 -0.00444
Ge4 0.00001 0.00086 -0.00041
Sn1 0.04662 -0.02280 0.02194
Sn2 0.00232 0.00065 -0.00182
Sn3 -0.00366 0.00125 0.00119
Sn4 0.02590 -0.01476 -0.00625

O16 moved by -0.01500 0.00002 0.00001
O1 -0.03509 0.01452 -0.03438
O2 -0.00197 -0.00380 -0.00215
O3 -0.00105 0.00415 -0.00039
O4 0.00054 -0.00026 -0.00064
O5 0.00214 0.00636 0.00707
O6 -0.00423 -0.00950 -0.01674
O7 -0.00183 0.00163 -0.00091
O8 0.00369 -0.00024 0.01917
O9 -0.00066 -0.00295 0.00042
O10 0.00411 -0.00004 0.00445
O11 -0.00300 -0.00410 0.00518
O12 0.00164 0.00424 -0.00327
O13 0.00673 -0.03124 -0.01002
O14 -0.00460 0.01869 -0.00170
O15 0.00164 -0.00157 0.00077
O16 0.15840 -0.01678 0.15739
O17 0.00108 -0.00787 -0.00384
O18 0.00160 0.00164 0.00055
O19 0.00057 -0.00133 -0.00184
O20 -0.00083 -0.00239 -0.00168
O21 -0.00059 0.00304 -0.00118
O22 -0.00284 -0.00102 -0.00509
O23 0.00025 0.00519 0.00464
O24 -0.00062 -0.00463 -0.00630
O25 -0.00161 -0.00210 -0.00314
O26 0.00154 0.00235 0.00052
O27 0.00060 -0.00179 -0.00130
O28 0.00275 0.00712 0.00463
O29 0.00025 0.00337 0.00084
O30 0.00202 0.00291 -0.00503
O31 0.00242 -0.01022 0.00102
O32 -0.00249 0.00663 -0.00054
O33 0.00288 -0.00845 -0.00860
O34 -0.00112 0.00002 -0.00308
O35 0.00052 0.00124 -0.00440
O36 0.00626 0.00247 0.00198
Si1 0.00068 0.00159 0.00105
Si2 -0.08437 -0.00522 -0.10655
Si3 0.00153 -0.00127 0.00397
Si4 -0.00855 0.01161 -0.01009
Si5 0.00338 -0.00560 0.00919
Si6 0.00015 0.00018 0.00133
Si7 0.01794 -0.00021 0.00397
Si8 0.00278 -0.00781 0.00347
Si9 -0.00206 -0.00360 0.00504
Si10 0.00134 0.00437 0.00258
Si11 -0.00081 0.00354 -0.00007
Si12 -0.00261 -0.00463 0.00258
Ge1 0.00078 -0.00454 -0.00638
Ge2 -0.00058 0.00243 0.00150
Ge3 0.00146 -0.00137 0.00279
Ge4 -0.00015 -0.00013 0.00323
Sn1 -0.04862 0.02044 -0.01809
Sn2 0.00206 0.00055 0.00072
Sn3 -0.00381 0.00105 0.00368
Sn4 -0.01966 0.01335 0.00364

O16 moved by -0.00077 0.01498 0.00000
O1 -0.01807 -0.00390 -0.01798
O2 -0.00259 -0.00384 -0.00043
O3 -0.00146 0.00529 0.00121
O4 -0.00618 0.00798 -0.00700
O5 0.00034 0.01259 0.01027
O6 -0.00275 -0.00977 -0.01411
O7 -0.00130 0.00161 0.00081
O8 0.00028 -0.01169 0.00094
O9 0.00258 -0.00377 -0.00470
O10 0.00459 -0.00001 0.00538
O11 -0.00325 -0.00438 0.00618
O12 0.00563 0.01198 -0.00994
O13 0.01649 0.00844 0.02764
O14 -0.00437 0.01829 -0.00042
O15 0.00214 -0.00137 0.00290
O16 0.02444 -0.13545 -0.05304
O17 0.00640 0.01653 -0.00469
O18 0.00107 0.00118 0.00190
O19 0.00102 -0.00154 -0.00059
O20 -0.00170 -0.00303 0.00058
O21 -0.00007 0.00288 -0.00205
O22 -0.00242 -0.00094 -0.00397
O23 0.00008 0.00536 0.00685
O24 -0.00078 -0.00397 -0.00399
O25 -0.00046 -0.00344 -0.00146
O26 0.00113 0.00220 0.00173
O27 0.00051 -0.00143 0.00007
O28 0.00285 0.01083 0.00499
O29 0.00152 0.00504 0.00162
O30 0.00170 0.00275 -0.00392
O31 0.00245 -0.00997 0.00201
O32 -0.00301 0.00762 0.00106
O33 0.00981 -0.01224 0.00208
O34 -0.00069 0.00010 -0.00123
O35 -0.00002 0.00063 -0.00300
O36 0.00232 0.01264 -0.00990
Si1 0.00088 0.00158 -0.00132
Si2 0.00168 0.06971 0.02764
Si3 0.00117 -0.00116 0.00016
Si4 0.00119 -0.02035 -0.00165
Si5 0.00297 -0.00529 0.00700
Si6 0.00129 -0.00121 -0.00365
Si7 0.00382 0.00262 0.00671
Si8 -0.00013 -0.01305 0.00714
Si9 -0.00189 -0.00338 0.00253
Si10 0.00057 0.00487 -0.00127
Si11 -0.00091 0.00308 -0.00284
Si12 -0.00219 -0.00697 -0.00052
Ge1 -0.00452 -0.01890 0.01255
Ge2 -0.00079 0.00241 -0.00122
Ge3 0.00149 0.00068 0.00011
Ge4 0.00018 -0.00011 0.00043
Sn1 -0.02498 0.02873 -0.00180
Sn2 0.00219 0.00068 -0.00104
Sn3 -0.00375 0.00107 0.00198
Sn4 -0.01651 0.03177 0.01328

O16 moved by 0.00077 -0.01498 0.00000
O1 0.01850 0.00298 0.01711
O2 -0.00194 -0.00408 -0.00232
O3 -0.00093 0.00352 0.00010
O4 0.00266 -0.00874 -0.00091
O5 0.00214 0.00334 0.00547
O6 -0.00150 -0.00927 -0.00821
O7 -0.00172 0.00138 -0.00083
O8 0.00461 0.01899 0.00122
O9 0.00174 -0.00767 0.00238
O10 0.00483 0.00026 0.00558
O11 -0.00354 -0.00425 0.00636
O12 -0.00081 -0.00422 -0.00143
O13 -0.00903 -0.03513 -0.02684
O14 -0.00466 0.02014 -0.00117
O15 0.00185 -0.00143 0.00135
O16 -0.02921 0.13490 0.04628
O17 -0.00795 -0.01904 0.00156
O18 0.00122 0.00118 0.00140
O19 0.00079 -0.00152 -0.00139
O20 -0.00059 -0.00078 -0.00097
O21 -0.00088 0.00208 0.00343
O22 -0.00255 -0.00088 -0.00438
O23 0.00014 0.00555 0.00717
O24 -0.00160 -0.00579 -0.00637
O25 -0.00076 0.00402 0.00176
O26 0.00140 0.00211 0.00078
O27 0.00067 -0.00189 -0.00049
O28 -0.00016 -0.00709 0.00194
O29 -0.00118 -0.00808 0.00438
O30 0.00177 0.00287 -0.00426
O31 0.00240 -0.00967 0.00145
O32 0.00022 0.00780 -0.00280
O33 -0.00818 0.01219 -0.00115
O34 -0.00091 0.00005 -0.00230
O35 0.00024 0.00093 -0.00360
O36 -0.00230 -0.01464 0.01709
Si1 0.00097 0.00225 -0.00046
Si2 -0.00337 -0.06808 -0.03077
Si3 0.00118 -0.00190 0.00363
Si4 -0.00846 0.02676 -0.00682
Si5 0.00325 -0.00812 0.00504
Si6 -0.00020 0.00202 0.00186
Si7 -0.00461 -0.00065 -0.00747
Si8 0.00361 0.01530 -0.01310
Si9 -0.00192 -0.00342 0.00359
Si10 0.00091 -0.00529 0.00360
Si11 -0.00086 0.00254 -0.00219
Si12 0.00178 0.00202 0.00338
Ge1 0.00185 0.01607 -0.01253
Ge2 -0.00080 0.00229 0.00056
Ge3 -0.00001 -0.00368 -0.00177
Ge4 -0.00032 0.00083 0.00238
Sn1 0.02215 -0.02974 0.00485
Sn2 0.00219 0.00052 -0.00007
Sn3 -0.00372 0.00124 0.00288
Sn4 0.02160 -0.03109 -0.01394

O16 moved by -0.00086 -0.00142 0.01491
O1 0.02923 -0.01280 0.01461
O2 -0.00269 -0.00318 0.00119
O3 -0.00124 0.00397 0.00393
O4 -0.00758 0.00256 -0.01470
O5 0.00011 0.00999 0.00596
O6 -0.00525 -0.01259 0.00048
O7 -0.00054 0.00135 0.00261
O8 -0.01368 -0.00509 0.05032
O9 0.00351 -0.02149 -0.01195
O10 0.00639 -0.00021 0.01013
O11 -0.00476 -0.00555 0.01068
O12 0.00428 0.00948 -0.01752
O13 0.01399 0.01977 0.00751
O14 -0.00441 0.02186 0.00317
O15 0.00335 -0.00051 0.00767
O16 -0.14565 -0.04248 -0.48048
O17 0.00869 0.00634 -0.01939
O18 -0.00074 -0.00102 0.00629
O19 0.00237 -0.00226 0.00306
O20 -0.00293 -0.00282 0.00489
O21 -0.00079 0.00362 0.00486
O22 -0.00115 -0.00058 -0.00061
O23 -0.00063 0.00661 0.01433
O24 -0.00167 -0.00350 0.00232
O25 0.00140 -0.00075 0.00385
O26 -0.00011 0.00145 0.00517
O27 0.00036 -0.00044 0.00442
O28 0.00427 0.00272 0.00755
O29 -0.00102 -0.00146 0.00589
O30 0.00074 0.00236 -0.00049
O31 0.00248 -0.00901 0.00478
O32 -0.00111 0.00957 0.00274
O33 0.01066 0.00417 0.02406
O34 0.00055 0.00034 0.00414
O35 -0.00154 -0.00100 0.00127
O36 0.00066 -0.00997 0.01002
Si1 0.00145 0.00466 -0.00939
Si2 0.08167 0.02609 0.31545
Si3 0.00046 -0.00430 -0.00655
Si4 0.00346 -0.01891 0.01310
Si5 0.00346 -0.00890 -0.00763
Si6 -0.00023 0.00110 -0.00415
Si7 0.01113 0.03296 -0.00710
Si8 0.00317 0.00035 -0.00947
Si9 -0.00136 -0.00284 -0.00519
Si10 -0.00109 0.00068 -0.00738
Si11 -0.00128 0.00112 -0.01142
Si12 -0.00103 -0.00477 -0.00642
Ge1 -0.00195 0.00062 0.03008
Ge2 -0.00145 0.00250 -0.00893
Ge3 0.00191 -0.00044 -0.01054
Ge4 0.00087 0.00086 -0.00799
Sn1 0.01628 -0.01202 0.03471
Sn2 0.00274 0.00049 -0.00606
Sn3 -0.00340 0.00177 -0.00281
Sn4 -0.01037 0.00957 0.03494

O16 moved by 0.00086 0.00142 -0.01491
O1 -0.02930 0.01225 -0.01560
O2 -0.00184 -0.00475 -0.00397
O3 -0.00114 0.00487 -0.00265
O4 0.00410 -0.00329 0.00694
O5 0.00237 0.00595 0.00984
O6 0.00109 -0.00637 -0.02298
O7 -0.00248 0.00164 -0.00266
O8 0.01919 0.01260 -0.05021
O9 0.00075 0.01034 0.00985
O10 0.00301 0.00048 0.00075
O11 -0.00200 -0.00306 0.00179
O12 0.00050 -0.00176 0.00629
O13 -0.00639 -0.04674 -0.00620
O14 -0.00461 0.01652 -0.00481
O15 0.00061 -0.00231 -0.00349
O16 0.15328 0.04946 0.50750
O17 -0.01051 -0.00942 0.01628
O18 0.00305 0.00342 -0.00305
O19 -0.00059 -0.00078 -0.00510
O20 0.00064 -0.00098 -0.00529
O21 -0.00016 0.00131 -0.00355
O22 -0.00384 -0.00124 -0.00779
O23 0.00085 0.00428 -0.00042
O24 -0.00071 -0.00628 -0.01278
O25 -0.00259 0.00133 -0.00361
O26 0.00266 0.00288 -0.00271
O27 0.00082 -0.00289 -0.00491
O28 -0.00163 0.00097 -0.00068
O29 0.00137 -0.00159 0.00007
O30 0.00274 0.00326 -0.00774
O31 0.00237 -0.01065 -0.00137
O32 -0.00164 0.00588 -0.00451
O33 -0.00863 -0.00395 -0.02220
O34 -0.00216 -0.00018 -0.00775
O35 0.00178 0.00259 -0.00793
O36 -0.00063 0.00796 -0.00294
Si1 0.00039 -0.00087 0.00773
Si2 -0.09655 -0.03065 -0.34928
Si3 0.00190 0.00130 0.01045
Si4 -0.01086 0.02545 -0.02183
Si5 0.00274 -0.00448 0.01988
Si6 0.00135 -0.00031 0.00234
Si7 -0.01223 -0.03163 0.00631
Si8 0.00029 0.00194 0.00356
Si9 -0.00246 -0.00396 0.01141
Si10 0.00252 -0.00111 0.00980
Si11 -0.00049 0.00452 0.00651
Si12 0.00065 -0.00017 0.00942
Ge1 -0.00060 -0.00345 -0.03057
Ge2 -0.00013 0.00220 0.00839
Ge3 -0.00043 -0.00255 0.00902
Ge4 -0.00103 -0.00014 0.01093
Sn1 -0.01918 0.01071 -0.03217
Sn2 0.00164 0.00071 0.00502
Sn3 -0.00408 0.00053 0.00775
Sn4 0.01617 -0.00976 -0.03706

O17 moved by 0.01500 -0.00002 -0.00001
O1 0.00409 -0.00310 0.00222
O2 -0.00152 -0.00326 -0.00294
O3 -0.00113 0.00359 -0.00140
O4 -0.00393 0.00329 -0.00307
O5 0.00219 0.00867 0.00311
O6 -0.00147 -0.01111 -0.01335
O7 -0.00219 0.00197 -0.00168
O8 0.00143 0.00147 0.00336
O9 -0.00155 -0.01088 -0.01321
O10 0.00439 -0.00006 0.00447
O11 -0.00324 -0.00420 0.00517
O12 0.03008 0.02309 -0.02480
O13 0.00454 -0.00658 0.00173
O14 -0.00449 0.01905 -0.00166
O15 0.00153 -0.00152 0.00021
O16 -0.00381 0.00803 0.00983
O17 -0.16982 -0.13233 0.14037
O18 0.00174 0.00168 0.00014
O19 0.00051 -0.00135 -0.00209
O20 -0.00065 -0.00147 -0.00186
O21 -0.00016 0.00349 0.00075
O22 -0.00294 -0.00100 -0.00533
O23 0.00025 0.00526 0.00436
O24 -0.00146 -0.00541 -0.00639
O25 -0.00096 0.00227 -0.00262
O26 0.00157 0.00223 0.00016
O27 0.00063 -0.00189 -0.00147
O28 0.00085 -0.00015 0.00146
O29 0.00234 -0.00048 0.00630
O30 0.00209 0.00297 -0.00524
O31 0.00239 -0.01020 0.00074
O32 -0.00041 0.00497 -0.00225
O33 -0.00423 0.00246 0.00040
O34 -0.00123 0.00001 -0.00353
O35 0.00064 0.00138 -0.00467
O36 0.00163 0.00075 0.00356
Si1 0.00075 0.00219 0.00199
Si2 -0.00547 -0.00166 -0.01552
Si3 0.00136 -0.00207 0.00481
Si4 -0.00876 -0.00556 0.00307
Si5 0.00331 -0.00619 0.00859
Si6 0.00026 -0.00018 0.00351
Si7 -0.00342 0.01154 0.00257
Si8 -0.00170 0.00071 -0.00386
Si9 -0.00209 -0.00369 0.00551
Si10 -0.00055 0.00049 0.00597
Si11 -0.00078 0.00344 0.00046
Si12 0.00230 0.00089 -0.00139
Ge1 0.04548 0.04805 -0.07699
Ge2 -0.00059 0.00249 0.00225
Ge3 0.00150 -0.00390 0.00300
Ge4 -0.00022 0.00023 0.00380
Sn1 -0.00129 -0.00496 -0.00254
Sn2 0.00205 0.00048 0.00111
Sn3 -0.00383 0.00105 0.00411
Sn4 0.11400 0.05499 -0.04120

O17 moved by -0.01500 0.00002 0.00001
O1 -0.00369 0.00242 -0.00314
O2 -0.00301 -0.00468 0.00020
O3 -0.00126 0.00524 0.00273
O4 0.00063 -0.00429 -0.00459
O5 0.00032 0.00726 0.01266
O6 -0.00277 -0.00785 -0.00900
O7 -0.00082 0.00102 0.00168
O8 0.00363 0.00596 -0.00165
O9 0.00564 -0.00030 0.01123
O10 0.00503 0.00032 0.00647
O11 -0.00354 -0.00443 0.00736
O12 -0.02486 -0.01487 0.01308
O13 0.00330 -0.02011 -0.00052
O14 -0.00454 0.01936 0.00007
O15 0.00245 -0.00128 0.00405
O16 0.00009 -0.00609 -0.01061
O17 0.17559 0.13419 -0.14677
O18 0.00056 0.00068 0.00315
O19 0.00130 -0.00171 0.00011
O20 -0.00165 -0.00234 0.00149
O21 -0.00079 0.00145 0.00061
O22 -0.00203 -0.00082 -0.00302
O23 -0.00003 0.00565 0.00966
O24 -0.00092 -0.00436 -0.00397
O25 -0.00024 -0.00170 0.00295
O26 0.00096 0.00209 0.00235
O27 0.00055 -0.00143 0.00105
O28 0.00186 0.00389 0.00546
O29 -0.00200 -0.00257 -0.00027
O30 0.00138 0.00265 -0.00295
O31 0.00245 -0.00945 0.00272
O32 -0.00238 0.01048 0.00050
O33 0.00607 -0.00267 0.00062
O34 -0.00037 0.00015 0.00000
O35 -0.00041 0.00019 -0.00193
O36 -0.00170 -0.00263 0.00343
Si1 0.00110 0.00163 -0.00377
Si2 0.00294 0.00230 0.00999
Si3 0.00100 -0.00096 -0.00103
Si4 0.00111 0.01202 -0.01163
Si5 0.00289 -0.00722 0.00348
Si6 0.00084 0.00099 -0.00536
Si7 0.00267 -0.01011 -0.00330
Si8 0.00516 0.00162 -0.00213
Si9 -0.00172 -0.00310 0.00060
Si10 0.00201 -0.00098 -0.00373
Si11 -0.00100 0.00217 -0.00549
Si12 -0.00269 -0.00584 0.00431
Ge1 -0.04940 -0.05068 0.07658
Ge2 -0.00100 0.00221 -0.00291
Ge3 -0.00004 0.00093 -0.00467
Ge4 0.00008 0.00050 -0.00099
Sn1 -0.00280 0.00460 0.00465
Sn2 0.00233 0.00072 -0.00221
Sn3 -0.00364 0.00126 0.00075
Sn4 -0.11468 -0.06148 0.04167

O17 moved by -0.00077 0.01498 0.00000
O1 0.00176 -0.00044 0.00416
O2 -0.00135 -0.00332 -0.00347
O3 -0.00087 0.00303 -0.00119
O4 -0.01196 0.01903 -0.02293
O5 0.00058 0.00707 0.00056
O6 -0.00182 -0.01056 -0.01127
O7 -0.00225 0.00193 -0.00201
O8 0.00179 0.00362 0.00389
O9 0.00221 -0.01769 -0.00247
O10 0.00457 0.00001 0.00490
O11 -0.00340 -0.00426 0.00560
O12 0.01550 0.01016 -0.01717
O13 0.00209 -0.00158 0.00238
O14 -0.00447 0.01978 -0.00145
O15 0.00159 -0.00145 0.00023
O16 0.00453 0.01862 0.00916
O17 -0.12545 -0.19958 0.21334
O18 0.00158 0.00149 0.00046
O19 0.00060 -0.00141 -0.00184
O20 -0.00029 -0.00135 -0.00303
O21 -0.00040 0.00428 0.00174
O22 -0.00289 -0.00095 -0.00518
O23 0.00027 0.00545 0.00469
O24 -0.00114 -0.00533 -0.00570
O25 -0.00218 0.00232 -0.00230
O26 0.00146 0.00211 0.00046
O27 0.00061 -0.00176 -0.00119
O28 0.00038 -0.00066 0.00647
O29 0.00199 -0.00172 0.00593
O30 0.00206 0.00297 -0.00508
O31 0.00238 -0.01022 0.00084
O32 -0.00087 0.00435 -0.00272
O33 -0.00094 0.01228 -0.00813
O34 -0.00117 0.00000 -0.00322
O35 0.00058 0.00133 -0.00445
O36 0.00169 0.00503 0.00487
Si1 0.00083 0.00248 0.00135
Si2 -0.00523 -0.00895 -0.01817
Si3 0.00110 -0.00261 0.00499
Si4 0.00986 -0.00479 0.00824
Si5 0.00332 -0.00705 0.00700
Si6 -0.00034 0.00109 0.00512
Si7 -0.00231 0.00727 -0.00465
Si8 0.00175 -0.00059 -0.00747
Si9 -0.00207 -0.00375 0.00511
Si10 0.00268 0.00106 0.00970
Si11 -0.00082 0.00335 0.00013
Si12 -0.00073 0.00309 -0.00127
Ge1 0.05220 0.12642 -0.16180
Ge2 -0.00058 0.00263 0.00181
Ge3 0.00095 -0.00489 0.00252
Ge4 -0.00014 0.00024 0.00302
Sn1 -0.00064 -0.01677 -0.00216
Sn2 0.00210 0.00039 0.00087
Sn3 -0.00380 0.00120 0.00388
Sn4 0.05511 0.03759 -0.02308

O17 moved by 0.00077 -0.01498 0.00000
O1 -0.00134 -0.00021 -0.00502
O2 -0.00317 -0.00461 0.00071
O3 -0.00151 0.00578 0.00249
O4 0.00827 -0.01932 0.01461
O5 0.00190 0.00883 0.01514
O6 -0.00242 -0.00842 -0.01110
O7 -0.00077 0.00106 0.00197
O8 0.00326 0.00381 -0.00216
O9 0.00202 0.00641 0.00041
O10 0.00484 0.00025 0.00602
O11 -0.00338 -0.00436 0.00692
O12 -0.01043 -0.00243 0.00567
O13 0.00567 -0.02504 -0.00116
O14 -0.00455 0.01864 -0.00016
O15 0.00238 -0.00136 0.00399
O16 -0.00854 -0.01689 -0.00985
O17 0.12329 0.19601 -0.20993
O18 0.00072 0.00089 0.00281
O19 0.00120 -0.00165 -0.00017
O20 -0.00200 -0.00244 0.00263
O21 -0.00055 0.00067 -0.00036
O22 -0.00209 -0.00086 -0.00318
O23 -0.00004 0.00546 0.00928
O24 -0.00125 -0.00444 -0.00469
O25 0.00096 -0.00171 0.00258
O26 0.00107 0.00221 0.00204
O27 0.00057 -0.00157 0.00075
O28 0.00231 0.00432 0.00042
O29 -0.00165 -0.00138 0.00012
O30 0.00142 0.00265 -0.00313
O31 0.00247 -0.00943 0.00260
O32 -0.00190 0.01105 0.00094
O33 0.00246 -0.01245 0.00924
O34 -0.00044 0.00016 -0.00033
O35 -0.00034 0.00024 -0.00217
O36 -0.00178 -0.00686 0.00218
Si1 0.00101 0.00134 -0.00308
Si2 0.00271 0.00946 0.01258
Si3 0.00125 -0.00043 -0.00115
Si4 -0.01710 0.01131 -0.01676
Si5 0.00289 -0.00636 0.00510
Si6 0.00143 -0.00028 -0.00689
Si7 0.00149 -0.00576 0.00392
Si8 0.00171 0.00296 0.00138
Si9 -0.00174 -0.00305 0.00105
Si10 -0.00123 -0.00153 -0.00733
Si11 -0.00095 0.00227 -0.00511
Si12 0.00037 -0.00797 0.00418
Ge1 -0.05212 -0.12807 0.15443
Ge2 -0.00100 0.00208 -0.00242
Ge3 0.00053 0.00187 -0.00413
Ge4 0.00000 0.00048 -0.00016
Sn1 -0.00347 0.01624 0.00411
Sn2 0.00229 0.00080 -0.00195
Sn3 -0.00368 0.00110 0.00101
Sn4 -0.05103 -0.03947 0.02116

O17 moved by -0.00086 -0.00142 0.01491
O1 -0.00597 0.00466 -0.00717
O2 -0.00354 -0.00526 0.00211
O3 -0.00120 0.00587 0.00517
O4 0.00508 -0.01970 0.00183
O5 0.00138 0.00652 0.01325
O6 -0.00415 -0.00471 -0.00413
O7 -0.00013 0.00051 0.00351
O8 0.00507 0.00877 -0.00304
O9 -0.00632 0.00802 0.03018
O10 0.00565 0.00051 0.00812
O11 -0.00390 -0.00471 0.00915
O12 -0.01137 -0.00654 -0.00207
O13 0.00552 -0.02131 -0.00210
O14 -0.00457 0.02013 0.00149
O15 0.00309 -0.00106 0.00672
O16 -0.00015 -0.00401 -0.01973
O17 0.16056 0.23527 -0.38569
O18 -0.00031 -0.00014 0.00531
O19 0.00200 -0.00206 0.00208
O20 -0.00245 -0.00252 0.00328
O21 -0.00055 0.00415 0.00230
O22 -0.00149 -0.00066 -0.00153
O23 -0.00037 0.00625 0.01224
O24 -0.00112 -0.00341 0.00055
O25 0.00056 -0.00194 0.00259
O26 0.00022 0.00165 0.00430
O27 0.00040 -0.00068 0.00321
O28 -0.00244 0.00834 0.01194
O29 0.00274 0.00234 0.00382
O30 0.00102 0.00248 -0.00145
O31 0.00247 -0.00931 0.00404
O32 -0.00137 0.00789 0.00277
O33 0.00117 -0.01429 0.00726
O34 0.00027 0.00021 0.00270
O35 -0.00114 -0.00058 0.00006
O36 -0.00017 0.00042 -0.00097
Si1 0.00141 0.00168 -0.00786
Si2 0.00190 0.00183 0.01653
Si3 0.00085 -0.00075 -0.00509
Si4 -0.01254 0.01201 -0.01043
Si5 0.00254 -0.00831 -0.00126
Si6 0.00057 0.00197 -0.00981
Si7 0.00900 -0.02680 -0.00506
Si8 0.00328 -0.00666 0.00061
Si9 -0.00151 -0.00304 -0.00302
Si10 0.00032 0.00213 -0.00726
Si11 -0.00120 0.00170 -0.00902
Si12 -0.00418 -0.00811 -0.00897
Ge1 -0.08988 -0.17378 0.30754
Ge2 -0.00124 0.00251 -0.00690
Ge3 0.00147 0.00007 -0.00749
Ge4 0.00068 0.00049 -0.00583
Sn1 -0.00205 0.00750 0.01291
Sn2 0.00253 0.00078 -0.00466
Sn3 -0.00352 0.00153 -0.00165
Sn4 -0.05288 -0.02786 0.03462

O17 moved by 0.00086 0.00142 -0.01491
O1 0.00650 -0.00543 0.00642
O2 -0.00097 -0.00265 -0.00490
O3 -0.00119 0.00295 -0.00392
O4 -0.00871 0.01950 -0.00979
O5 0.00110 0.00944 0.00250
O6 -0.00004 -0.01437 -0.01836
O7 -0.00290 0.00250 -0.00357
O8 -0.00008 -0.00146 0.00485
O9 0.01079 -0.01964 -0.03361
O10 0.00375 -0.00026 0.00278
O11 -0.00287 -0.00391 0.00334
O12 0.01663 0.01456 -0.00928
O13 0.00226 -0.00527 0.00339
O14 -0.00445 0.01827 -0.00312
O15 0.00088 -0.00175 -0.00254
O16 -0.00353 0.00625 0.01933
O17 -0.17018 -0.25493 0.40568
O18 0.00263 0.00253 -0.00207
O19 -0.00021 -0.00099 -0.00412
O20 0.00017 -0.00126 -0.00372
O21 -0.00041 0.00082 -0.00095
O22 -0.00349 -0.00116 -0.00686
O23 0.00060 0.00465 0.00169
O24 -0.00125 -0.00637 -0.01099
O25 -0.00179 0.00258 -0.00235
O26 0.00233 0.00268 -0.00183
O27 0.00079 -0.00265 -0.00368
O28 0.00501 -0.00451 -0.00483
O29 -0.00237 -0.00542 0.00216
O30 0.00247 0.00315 -0.00678
O31 0.00238 -0.01034 -0.00063
O32 -0.00139 0.00749 -0.00456
O33 0.00030 0.01407 -0.00621
O34 -0.00188 -0.00005 -0.00629
O35 0.00139 0.00216 -0.00672
O36 0.00011 -0.00228 0.00798
Si1 0.00042 0.00213 0.00619
Si2 -0.00448 -0.00123 -0.02248
Si3 0.00151 -0.00229 0.00898
Si4 0.00525 -0.00560 0.00184
Si5 0.00367 -0.00506 0.01346
Si6 0.00054 -0.00121 0.00808
Si7 -0.00998 0.02888 0.00433
Si8 0.00022 0.00900 -0.00656
Si9 -0.00231 -0.00376 0.00923
Si10 0.00113 -0.00259 0.00970
Si11 -0.00057 0.00394 0.00411
Si12 0.00374 0.00321 0.01191
Ge1 0.09631 0.18809 -0.32975
Ge2 -0.00034 0.00220 0.00634
Ge3 0.00001 -0.00311 0.00595
Ge4 -0.00083 0.00023 0.00874
Sn1 -0.00203 -0.00805 -0.01098
Sn2 0.00185 0.00042 0.00361
Sn3 -0.00396 0.00077 0.00658
Sn4 0.05748 0.02517 -0.03770

O18 moved by 0.01500 -0.00002 -0.00001
O1 -0.00047 0.00011 -0.00215
O2 -0.00337 -0.00636 0.00119
O3 -0.00830 0.00072 -0.01585
O4 -0.00211 -0.00059 -0.00496
O5 0.00180 0.00629 0.00553
O6 -0.00029 -0.00871 -0.01676
O7 0.00271 -0.00161 0.00249
O8 0.00331 0.00442 -0.00069
O9 0.00225 -0.00665 -0.00325
O10 0.00022 -0.00383 0.01161
O11 0.03132 0.02373 -0.01915
O12 0.00252 0.00401 -0.00679
O13 0.00391 -0.01346 -0.00024
O14 -0.00277 0.02700 0.00022
O15 -0.00012 0.00626 0.01259
O16 -0.00235 0.00093 -0.00227
O17 -0.00028 -0.00099 -0.00302
O18 -0.19784 -0.14274 0.17148
O19 0.00047 0.00046 -0.00363
O20 -0.00083 -0.00186 -0.00146
O21 -0.00041 0.00216 -0.00073
O22 -0.00331 -0.00226 -0.00464
O23 0.00006 0.00487 0.00557
O24 -0.00107 -0.00514 -0.00797
O25 -0.00106 0.00050 -0.00109
O26 0.00177 0.00274 -0.00031
O27 0.00067 -0.00063 -0.00018
O28 0.00086 0.00174 0.00219
O29 0.00052 -0.00136 0.00174
O30 0.00317 0.00277 -0.00203
O31 0.00373 -0.01233 0.00007
O32 -0.00144 0.00735 -0.00198
O33 0.00032 -0.00008 -0.00152
O34 -0.00682 0.00230 -0.00123
O35 0.00131 0.00248 -0.00324
O36 0.00051 -0.00033 0.00209
Si1 0.07408 0.05461 -0.08423
Si2 -0.00103 -0.00026 0.00009
Si3 -0.00342 -0.00327 -0.01141
Si4 -0.00339 0.00380 -0.00169
Si5 -0.00883 -0.01605 0.01255
Si6 -0.00225 0.01200 0.00340
Si7 -0.00091 0.00031 0.00419
Si8 0.00153 0.00088 -0.00034
Si9 -0.00386 -0.00392 0.00207
Si10 0.00102 -0.00006 0.00401
Si11 0.00006 0.00628 -0.00482
Si12 -0.00001 -0.00183 0.00474
Ge1 -0.00143 -0.00107 0.00282
Ge2 -0.00253 0.00236 0.00463
Ge3 0.00058 -0.00160 0.00191
Ge4 0.00060 -0.00182 0.00517
Sn1 -0.00215 -0.00036 0.00274
Sn2 0.00309 -0.00388 -0.00373
Sn3 0.11737 0.06279 -0.05406
Sn4 0.00290 -0.00087 0.00031

O18 moved by -0.01500 0.00002 0.00001
O1 0.00091 -0.00080 0.00128
O2 -0.00119 -0.00162 -0.00391
O3 0.00619 0.00797 0.01675
O4 -0.00140 -0.00013 -0.00291
O5 0.00070 0.00959 0.01017
O6 -0.00397 -0.01029 -0.00566
O7 -0.00567 0.00458 -0.00242
O8 0.00173 0.00298 0.00240
O9 0.00202 -0.00469 0.00101
O10 0.00892 0.00447 -0.00100
O11 -0.03850 -0.03298 0.03218
O12 0.00229 0.00373 -0.00456
O13 0.00389 -0.01321 0.00147
O14 -0.00630 0.01145 -0.00177
O15 0.00405 -0.00893 -0.00818
O16 -0.00144 0.00112 0.00161
O17 -0.00146 -0.00191 -0.00021
O18 0.19265 0.14059 -0.16448
O19 0.00131 -0.00348 0.00158
O20 -0.00146 -0.00194 0.00103
O21 -0.00054 0.00278 0.00206
O22 -0.00169 0.00041 -0.00372
O23 0.00016 0.00603 0.00837
O24 -0.00131 -0.00463 -0.00248
O25 -0.00017 0.00010 0.00135
O26 0.00077 0.00159 0.00277
O27 0.00051 -0.00268 -0.00026
O28 0.00180 0.00196 0.00469
O29 -0.00017 -0.00171 0.00424
O30 0.00030 0.00283 -0.00618
O31 0.00113 -0.00735 0.00334
O32 -0.00134 0.00805 0.00020
O33 0.00132 0.00006 0.00237
O34 0.00504 -0.00198 -0.00240
O35 -0.00108 -0.00088 -0.00336
O36 -0.00057 -0.00151 0.00489
Si1 -0.07080 -0.05113 0.08298
Si2 -0.00149 0.00086 -0.00569
Si3 0.00577 0.00021 0.01506
Si4 -0.00396 0.00269 -0.00684
Si5 0.01537 0.00262 -0.00042
Si6 0.00323 -0.01089 -0.00516
Si7 0.00005 0.00136 -0.00484
Si8 0.00193 0.00144 -0.00562
Si9 0.00007 -0.00287 0.00406
Si10 0.00046 -0.00038 -0.00161
Si11 -0.00185 -0.00060 -0.00017
Si12 -0.00037 -0.00308 -0.00178
Ge1 -0.00116 -0.00175 -0.00294
Ge2 0.00092 0.00236 -0.00514
Ge3 0.00088 -0.00141 -0.00347
Ge4 -0.00074 0.00251 -0.00225
Sn1 -0.00196 -0.00011 -0.00069
Sn2 0.00127 0.00495 0.00255
Sn3 -0.11824 -0.05563 0.05486
Sn4 0.00321 -0.00069 -0.00314

O18 moved by -0.00077 0.01498 0.00000
O1 -0.00062 0.00012 -0.00279
O2 -0.00285 -0.00385 0.00176
O3 -0.00132 -0.01040 0.00340
O4 -0.00192 -0.00049 -0.00454
O5 0.00141 0.00704 0.00801
O6 -0.00294 -0.01064 -0.02073
O7 0.00003 0.00146 0.00465
O8 0.00362 0.00442 -0.00156
O9 0.00260 -0.00742 -0.00318
O10 -0.00946 0.03020 -0.02634
O11 0.01621 0.00416 -0.00954
O12 0.00235 0.00394 -0.00635
O13 0.00393 -0.01256 -0.00007
O14 -0.00617 0.03319 0.00099
O15 0.00922 0.01767 0.01084
O16 -0.00233 0.00101 -0.00247
O17 -0.00040 -0.00115 -0.00282
O18 -0.12991 -0.24296 0.24885
O19 -0.00049 0.00035 -0.00322
O20 -0.00089 -0.00193 -0.00127
O21 -0.00042 0.00226 -0.00055
O22 -0.00323 -0.00331 -0.00232
O23 0.00025 0.00494 0.00597
O24 -0.00101 -0.00499 -0.00772
O25 -0.00101 0.00045 -0.00093
O26 0.00215 0.00285 -0.00129
O27 0.00050 -0.00019 0.00061
O28 0.00089 0.00177 0.00227
O29 0.00051 -0.00135 0.00184
O30 0.00272 0.00190 -0.00231
O31 0.00310 -0.01268 0.00005
O32 -0.00144 0.00733 -0.00192
O33 0.00035 -0.00009 -0.00133
O34 -0.00279 0.01195 -0.00999
O35 0.00169 0.00621 -0.00173
O36 0.00049 -0.00032 0.00222
Si1 0.05525 0.16655 -0.17281
Si2 -0.00134 -0.00099 0.00067
Si3 -0.00333 -0.01210 -0.01438
Si4 -0.00342 0.00274 -0.00342
Si5 0.01840 -0.01754 0.02015
Si6 -0.00074 0.00631 -0.00551
Si7 -0.00180 0.00185 0.00688
Si8 0.00155 0.00083 -0.00059
Si9 -0.00144 -0.00407 -0.00142
Si10 0.00101 0.00004 0.00374
Si11 -0.00163 0.00754 -0.00426
Si12 -0.00005 -0.00189 0.00455
Ge1 -0.00133 -0.00073 0.00232
Ge2 0.00085 0.00309 0.00777
Ge3 0.00064 -0.00158 0.00141
Ge4 -0.00002 -0.00260 0.00477
Sn1 -0.00211 -0.00048 0.00264
Sn2 0.00413 -0.01589 -0.00348
Sn3 0.04965 0.04074 -0.02573
Sn4 0.00294 -0.00070 0.00022

O18 moved by 0.00077 -0.01498 0.00000
O1 0.00107 -0.00081 0.00196
O2 -0.00170 -0.00413 -0.00449
O3 -0.00096 0.01917 -0.00253
O4 -0.00159 -0.00023 -0.00332
O5 0.00109 0.00885 0.00771
O6 -0.00126 -0.00832 -0.00160
O7 -0.00301 0.00148 -0.00463
O8 0.00141 0.00297 0.00331
O9 0.00167 -0.00389 0.00096
O10 0.01914 -0.03051 0.03804
O11 -0.02320 -0.01269 0.02225
O12 0.00245 0.00379 -0.00499
O13 0.00387 -0.01412 0.00132
O14 -0.00281 0.00520 -0.00256
O15 -0.00498 -0.02008 -0.00653
O16 -0.00145 0.00105 0.00185
O17 -0.00134 -0.00175 -0.00039
O18 0.13340 0.24723 -0.25439
O19 0.00228 -0.00341 0.00122
O20 -0.00139 -0.00187 0.00086
O21 -0.00053 0.00269 0.00190
O22 -0.00175 0.00152 -0.00606
O23 -0.00002 0.00597 0.00799
O24 -0.00137 -0.00478 -0.00268
O25 -0.00022 0.00015 0.00121
O26 0.00039 0.00147 0.00377
O27 0.00068 -0.00313 -0.00107
O28 0.00178 0.00193 0.00463
O29 -0.00016 -0.00172 0.00416
O30 0.00076 0.00374 -0.00592
O31 0.00173 -0.00697 0.00340
O32 -0.00134 0.00808 0.00015
O33 0.00129 0.00007 0.00222
O34 0.00129 -0.01165 0.00621
O35 -0.00144 -0.00464 -0.00493
O36 -0.00056 -0.00153 0.00479
Si1 -0.05691 -0.16508 0.18053
Si2 -0.00118 0.00160 -0.00633
Si3 0.00567 0.00916 0.01809
Si4 -0.00394 0.00375 -0.00514
Si5 -0.01235 0.00408 -0.00806
Si6 0.00177 -0.00524 0.00374
Si7 0.00095 -0.00020 -0.00762
Si8 0.00191 0.00150 -0.00541
Si9 -0.00238 -0.00276 0.00763
Si10 0.00046 -0.00048 -0.00139
Si11 -0.00014 -0.00194 -0.00071
Si12 -0.00033 -0.00303 -0.00164
Ge1 -0.00126 -0.00210 -0.00249
Ge2 -0.00241 0.00165 -0.00838
Ge3 0.00083 -0.00143 -0.00301
Ge4 -0.00013 0.00332 -0.00191
Sn1 -0.00200 0.00002 -0.00061
Sn2 0.00027 0.01712 0.00246
Sn3 -0.05519 -0.03821 0.02952
Sn4 0.00317 -0.00087 -0.00307

O18 moved by -0.00086 -0.00142 0.01491
O1 0.00175 -0.00140 0.00355
O2 0.00085 0.00233 -0.00615
O3 -0.01510 0.01681 0.05139
O4 -0.00067 0.00020 -0.00098
O5 -0.00065 0.01339 0.01580
O6 -0.00222 -0.01134 -0.00445
O7 -0.00888 0.00796 -0.00785
O8 0.00105 0.00226 0.00475
O9 0.00203 -0.00366 0.00395
O10 0.01344 -0.02863 0.01547
O11 -0.02259 -0.01944 0.01021
O12 0.00196 0.00339 -0.00250
O13 0.00384 -0.01252 0.00307
O14 -0.00317 0.00893 -0.00423
O15 0.00309 -0.00921 -0.01990
O16 -0.00072 0.00134 0.00479
O17 -0.00246 -0.00276 0.00210
O18 0.19727 0.30238 -0.48308
O19 0.00215 -0.00389 0.00203
O20 -0.00224 -0.00233 0.00347
O21 -0.00072 0.00369 0.00472
O22 -0.00464 0.00427 0.00231
O23 0.00001 0.00700 0.01325
O24 -0.00169 -0.00394 0.00100
O25 0.00073 -0.00036 0.00373
O26 -0.00021 0.00123 0.00497
O27 0.00058 -0.00043 0.00159
O28 0.00247 0.00219 0.00661
O29 -0.00062 -0.00195 0.00619
O30 0.00332 0.00583 -0.00357
O31 0.00216 -0.00890 0.00537
O32 -0.00131 0.00828 0.00191
O33 0.00217 0.00013 0.00576
O34 0.00129 -0.01446 0.00516
O35 -0.00010 0.00194 -0.00749
O36 -0.00146 -0.00243 0.00725
Si1 -0.10578 -0.21113 0.37656
Si2 -0.00163 0.00130 -0.01045
Si3 0.00542 -0.00017 0.02554
Si4 -0.00447 0.00145 -0.01211
Si5 -0.00630 0.00543 -0.00022
Si6 0.01072 -0.03297 -0.00802
Si7 0.00000 0.00225 -0.01059
Si8 0.00220 0.00157 -0.01012
Si9 -0.00031 -0.01069 0.00555
Si10 0.00005 -0.00015 -0.00651
Si11 -0.00432 -0.00278 -0.01192
Si12 -0.00068 -0.00378 -0.00657
Ge1 -0.00087 -0.00192 -0.00769
Ge2 -0.00110 0.00456 -0.01061
Ge3 0.00140 -0.00135 -0.00929
Ge4 0.00075 0.00230 -0.00622
Sn1 -0.00180 0.00000 -0.00361
Sn2 0.00165 0.00936 0.01163
Sn3 -0.06911 -0.02873 0.05046
Sn4 0.00346 -0.00045 -0.00600

O18 moved by 0.00086 0.00142 -0.01491
O1 -0.00130 0.00070 -0.00437
O2 -0.00533 -0.01017 0.00334
O3 0.01238 -0.00785 -0.04858
O4 -0.00283 -0.00091 -0.00685
O5 0.00310 0.00262 0.00005
O6 -0.00200 -0.00771 -0.01798
O7 0.00580 -0.00489 0.00774
O8 0.00398 0.00512 -0.00299
O9 0.00225 -0.00766 -0.00613
O10 -0.00399 0.02851 -0.00461
O11 0.01565 0.01065 0.00217
O12 0.00284 0.00434 -0.00881
O13 0.00395 -0.01413 -0.00180
O14 -0.00585 0.02945 0.00259
O15 0.00079 0.00627 0.02402
O16 -0.00305 0.00071 -0.00538
O17 0.00070 -0.00016 -0.00528
O18 -0.18627 -0.28001 0.45876
O19 -0.00035 0.00082 -0.00401
O20 -0.00006 -0.00148 -0.00386
O21 -0.00023 0.00127 -0.00333
O22 -0.00028 -0.00617 -0.01083
O23 0.00020 0.00392 0.00076
O24 -0.00070 -0.00583 -0.01136
O25 -0.00195 0.00096 -0.00343
O26 0.00273 0.00307 -0.00247
O27 0.00061 -0.00290 -0.00202
O28 0.00020 0.00151 0.00030
O29 0.00096 -0.00113 -0.00016
O30 0.00014 -0.00020 -0.00461
O31 0.00266 -0.01074 -0.00191
O32 -0.00147 0.00714 -0.00365
O33 -0.00052 -0.00014 -0.00484
O34 -0.00274 0.01483 -0.00888
O35 0.00033 -0.00036 0.00088
O36 0.00138 0.00057 -0.00022
Si1 0.09680 0.19382 -0.35153
Si2 -0.00089 -0.00069 0.00476
Si3 -0.00302 -0.00288 -0.02148
Si4 -0.00290 0.00501 0.00347
Si5 0.01249 -0.01880 0.01242
Si6 -0.00952 0.03338 0.00623
Si7 -0.00087 -0.00054 0.00983
Si8 0.00127 0.00076 0.00407
Si9 -0.00354 0.00391 0.00055
Si10 0.00141 -0.00030 0.00882
Si11 0.00261 0.00839 0.00692
Si12 0.00029 -0.00115 0.00942
Ge1 -0.00171 -0.00091 0.00746
Ge2 -0.00046 0.00017 0.00995
Ge3 0.00007 -0.00166 0.00763
Ge4 -0.00090 -0.00156 0.00902
Sn1 -0.00231 -0.00047 0.00560
Sn2 0.00271 -0.00813 -0.01268
Sn3 0.06408 0.03273 -0.04580
Sn4 0.00266 -0.00110 0.00311

O19 moved by 0.01500 -0.00002 -0.00001
O1 0.00063 -0.00053 0.00070
O2 -0.00270 -0.00419 -0.00016
O3 -0.00130 0.00474 0.00187
O4 -0.00141 -0.00028 -0.00297
O5 0.00108 0.00823 0.01016
O6 -0.00232 -0.00922 -0.00905
O7 -0.00098 0.00133 0.00132
O8 0.00212 0.00353 0.00198
O9 0.00203 -0.00515 0.00015
O10 0.00523 0.00013 0.00626
O11 -0.00359 -0.00474 0.00709
O12 0.00222 0.00367 -0.00469
O13 0.00393 -0.01313 0.00146
O14 -0.00454 0.01967 0.00004
O15 0.00322 -0.00135 0.00413
O16 -0.00156 0.00116 0.00121
O17 -0.00127 -0.00178 -0.00054
O18 0.00073 -0.00023 0.00274
O19 -0.41677 0.23549 -0.15800
O20 -0.00113 -0.00250 -0.00009
O21 -0.00017 0.00184 0.00136
O22 -0.00030 -0.00636 -0.00741
O23 0.00122 0.00219 0.00469
O24 -0.00153 -0.00124 0.00773
O25 -0.00043 -0.00005 0.00042
O26 0.06323 0.01073 -0.00579
O27 0.02353 -0.02487 -0.00361
O28 0.00225 0.00240 0.00484
O29 -0.00097 -0.00154 0.00514
O30 -0.00048 -0.00086 -0.00647
O31 0.00327 -0.02461 -0.00100
O32 -0.00132 0.00960 -0.00045
O33 0.00112 0.00008 0.00142
O34 0.02956 -0.01469 0.01991
O35 0.00466 0.00284 -0.01010
O36 -0.00064 -0.00167 0.00476
Si1 0.00116 0.00244 -0.00279
Si2 -0.00139 0.00031 -0.00517
Si3 0.00105 -0.00174 -0.00061
Si4 -0.00382 0.00289 -0.00682
Si5 0.00309 -0.00708 0.00397
Si6 0.00067 0.00059 -0.00384
Si7 -0.00017 0.00079 -0.00306
Si8 0.00251 0.00216 -0.00500
Si9 -0.00231 0.00776 0.02377
Si10 0.00035 -0.00060 0.00044
Si11 -0.00359 0.01232 -0.00109
Si12 -0.00101 -0.00782 -0.00385
Ge1 -0.00120 -0.00135 -0.00227
Ge2 0.16594 -0.14687 0.01034
Ge3 -0.00047 0.00070 -0.00080
Ge4 0.13973 -0.05212 0.12601
Sn1 -0.00194 0.00009 -0.00029
Sn2 0.00034 -0.00652 -0.00525
Sn3 -0.00882 0.00633 -0.00004
Sn4 0.00325 -0.00094 -0.00267

O19 moved by -0.01500 0.00002 0.00001
O1 -0.00018 -0.00016 -0.00153
O2 -0.00182 -0.00374 -0.00258
O3 -0.00109 0.00409 -0.00056
O4 -0.00210 -0.00043 -0.00487
O5 0.00140 0.00770 0.00562
O6 -0.00190 -0.00978 -0.01333
O7 -0.00204 0.00166 -0.00134
O8 0.00291 0.00386 -0.00022
O9 0.00225 -0.00616 -0.00235
O10 0.00418 0.00013 0.00467
O11 -0.00318 -0.00388 0.00543
O12 0.00258 0.00406 -0.00663
O13 0.00387 -0.01353 -0.00021
O14 -0.00448 0.01875 -0.00164
O15 0.00075 -0.00145 0.00013
O16 -0.00222 0.00090 -0.00182
O17 -0.00048 -0.00113 -0.00266
O18 0.00158 0.00259 0.00054
O19 0.41677 -0.22950 0.16738
O20 -0.00116 -0.00131 -0.00033
O21 -0.00078 0.00310 -0.00001
O22 -0.00472 0.00460 -0.00096
O23 -0.00101 0.00871 0.00928
O24 -0.00070 -0.00849 -0.01799
O25 -0.00080 0.00065 -0.00013
O26 -0.06073 -0.00691 0.00756
O27 -0.02277 0.02229 0.00300
O28 0.00044 0.00131 0.00208
O29 0.00130 -0.00154 0.00089
O30 0.00400 0.00648 -0.00174
O31 0.00141 0.00504 0.00439
O32 -0.00146 0.00584 -0.00132
O33 0.00052 -0.00010 -0.00053
O34 -0.03058 0.01435 -0.02273
O35 -0.00444 -0.00123 0.00353
O36 0.00057 -0.00019 0.00226
Si1 0.00069 0.00137 0.00105
Si2 -0.00113 0.00030 -0.00050
Si3 0.00130 -0.00130 0.00442
Si4 -0.00354 0.00358 -0.00178
Si5 0.00312 -0.00632 0.00814
Si6 0.00044 0.00020 0.00201
Si7 -0.00069 0.00089 0.00231
Si8 0.00097 0.00020 -0.00101
Si9 -0.00156 -0.01469 -0.01769
Si10 0.00111 0.00014 0.00191
Si11 0.00186 -0.00675 -0.00383
Si12 0.00063 0.00280 0.00668
Ge1 -0.00139 -0.00148 0.00208
Ge2 -0.15709 0.13908 -0.01109
Ge3 0.00196 -0.00370 -0.00080
Ge4 -0.14861 0.05656 -0.13421
Sn1 -0.00217 -0.00056 0.00230
Sn2 0.00412 0.00767 0.00407
Sn3 0.00124 -0.00396 0.00488
Sn4 0.00287 -0.00062 -0.00019

O19 moved by -0.00077 0.01498 0.00000
O1 -0.00001 -0.00023 -0.00104
O2 -0.00205 -0.00396 -0.00200
O3 -0.00108 0.00411 -0.00047
O4 -0.00194 -0.00042 -0.00445
O5 0.00135 0.00776 0.00660
O6 -0.00194 -0.00958 -0.01243
O7 -0.00167 0.00112 -0.00059
O8 0.00274 0.00381 0.00026
O9 0.00219 -0.00594 -0.00181
O10 0.00433 0.00098 0.00507
O11 -0.00296 -0.00317 0.00534
O12 0.00249 0.00396 -0.00620
O13 0.00389 -0.01345 0.00017
O14 -0.00466 0.01913 -0.00112
O15 0.00368 -0.00442 0.00076
O16 -0.00210 0.00101 -0.00114
O17 -0.00067 -0.00131 -0.00217
O18 0.00314 0.00324 -0.00047
O19 0.24797 -0.24022 0.05118
O20 -0.00055 -0.00029 -0.00028
O21 -0.00063 0.00283 -0.00066
O22 -0.00705 0.00900 -0.00307
O23 -0.00055 0.01555 0.00809
O24 -0.00364 -0.01340 -0.01774
O25 -0.00109 0.00110 -0.00039
O26 -0.00977 -0.01142 0.00693
O27 -0.02185 0.01841 0.00097
O28 0.00054 0.00095 0.00238
O29 0.00077 -0.00176 0.00160
O30 0.00415 0.01363 -0.00301
O31 -0.01083 0.03236 0.00109
O32 -0.00110 0.00621 -0.00036
O33 0.00065 0.00015 0.00013
O34 -0.01493 0.00036 -0.01523
O35 -0.00324 -0.00007 0.00341
O36 0.00041 -0.00048 0.00255
Si1 0.00092 0.00000 0.00179
Si2 -0.00119 0.00028 -0.00154
Si3 0.00145 -0.00111 0.00275
Si4 -0.00360 0.00346 -0.00288
Si5 0.00280 -0.00720 0.00719
Si6 0.00040 0.00078 0.00080
Si7 -0.00058 0.00083 0.00115
Si8 0.00128 0.00124 -0.00127
Si9 -0.00074 -0.02097 -0.01633
Si10 0.00101 -0.00129 0.00066
Si11 0.00285 -0.02522 0.00029
Si12 -0.00007 0.00229 0.00391
Ge1 -0.00134 -0.00141 0.00111
Ge2 -0.14212 0.15859 0.00841
Ge3 0.00103 -0.00560 0.00165
Ge4 -0.04369 0.05288 -0.03602
Sn1 -0.00213 -0.00056 0.00176
Sn2 0.00047 0.00941 -0.00132
Sn3 -0.00372 -0.00128 0.00681
Sn4 0.00295 -0.00068 -0.00083

O19 moved by 0.00077 -0.01498 0.00000
O1 0.00046 -0.00047 0.00021
O2 -0.00247 -0.00396 -0.00074
O3 -0.00130 0.00472 0.00179
O4 -0.00157 -0.00030 -0.00339
O5 0.00114 0.00817 0.00918
O6 -0.00229 -0.00943 -0.00995
O7 -0.00135 0.00188 0.00057
O8 0.00228 0.00358 0.00149
O9 0.00208 -0.00537 -0.00039
O10 0.00508 -0.00073 0.00586
O11 -0.00382 -0.00546 0.00719
O12 0.00231 0.00378 -0.00512
O13 0.00391 -0.01322 0.00109
O14 -0.00436 0.01928 -0.00048
O15 0.00028 0.00164 0.00349
O16 -0.00168 0.00105 0.00053
O17 -0.00108 -0.00160 -0.00102
O18 -0.00084 -0.00087 0.00377
O19 -0.25855 0.24591 -0.05330
O20 -0.00173 -0.00350 -0.00016
O21 -0.00032 0.00207 0.00200
O22 0.00213 -0.01087 -0.00527
O23 0.00080 -0.00471 0.00576
O24 0.00133 0.00359 0.00759
O25 -0.00014 -0.00050 0.00065
O26 0.01267 0.01591 -0.00458
O27 0.02253 -0.02144 -0.00159
O28 0.00215 0.00276 0.00455
O29 -0.00045 -0.00132 0.00445
O30 -0.00072 -0.00800 -0.00516
O31 0.01603 -0.05318 0.00220
O32 -0.00168 0.00926 -0.00141
O33 0.00099 -0.00016 0.00075
O34 0.01370 -0.00022 0.01193
O35 0.00345 0.00162 -0.01001
O36 -0.00049 -0.00138 0.00447
Si1 0.00092 0.00382 -0.00355
Si2 -0.00133 0.00033 -0.00414
Si3 0.00091 -0.00192 0.00106
Si4 -0.00377 0.00302 -0.00573
Si5 0.00340 -0.00620 0.00491
Si6 0.00070 0.00001 -0.00263
Si7 -0.00028 0.00086 -0.00190
Si8 0.00219 0.00114 -0.00475
Si9 -0.00302 0.01425 0.02252
Si10 0.00045 0.00081 0.00172
Si11 -0.00470 0.03098 -0.00528
Si12 -0.00031 -0.00737 -0.00116
Ge1 -0.00125 -0.00142 -0.00131
Ge2 0.15233 -0.16087 -0.00913
Ge3 0.00041 0.00264 -0.00315
Ge4 0.04347 -0.05318 0.03905
Sn1 -0.00197 0.00011 0.00025
Sn2 0.00395 -0.00822 0.00024
Sn3 -0.00375 0.00356 -0.00194
Sn4 0.00317 -0.00089 -0.00204

O19 moved by -0.00086 -0.00142 0.01491
O1 0.00133 -0.00084 0.00262
O2 -0.00341 -0.00460 0.00180
O3 -0.00141 0.00543 0.00389
O4 -0.00082 -0.00018 -0.00136
O5 0.00082 0.00869 0.01401
O6 -0.00267 -0.00870 -0.00527
O7 -0.00014 0.00078 0.00353
O8 0.00144 0.00324 0.00389
O9 0.00183 -0.00426 0.00231
O10 0.00586 0.00064 0.00781
O11 -0.00399 -0.00507 0.00858
O12 0.00190 0.00332 -0.00303
O13 0.00398 -0.01282 0.00289
O14 -0.00465 0.02017 0.00154
O15 0.00517 -0.00268 0.00584
O16 -0.00105 0.00146 0.00384
O17 -0.00196 -0.00233 0.00133
O18 -0.00160 -0.00126 0.00441
O19 -0.15339 0.04863 -0.20853
O20 -0.00059 -0.00166 -0.00099
O21 -0.00019 -0.00032 0.00108
O22 -0.00382 -0.00308 -0.01026
O23 0.00054 0.00043 0.00012
O24 0.00914 -0.00387 0.02978
O25 -0.00035 -0.00004 0.00037
O26 0.00510 0.00871 -0.01143
O27 0.00578 -0.01076 -0.01534
O28 0.00445 0.00304 0.00815
O29 -0.00291 -0.00198 0.00833
O30 0.00233 0.00367 -0.01017
O31 0.00368 -0.01288 -0.00793
O32 -0.00123 0.01314 0.00119
O33 0.00167 0.00050 0.00292
O34 0.02063 -0.01284 0.00684
O35 0.00257 0.00611 -0.01105
O36 -0.00155 -0.00307 0.00673
Si1 0.00122 0.00252 -0.00607
Si2 -0.00163 0.00033 -0.00920
Si3 0.00105 -0.00176 -0.00504
Si4 -0.00407 0.00233 -0.01111
Si5 0.00285 -0.00795 -0.00017
Si6 0.00088 0.00094 -0.00872
Si7 0.00031 0.00067 -0.00772
Si8 0.00330 0.00517 -0.00816
Si9 -0.00088 -0.00228 0.02420
Si10 -0.00098 -0.00345 -0.00077
Si11 -0.00120 0.00672 0.00891
Si12 -0.00065 -0.01562 -0.01515
Ge1 -0.00103 -0.00119 -0.00605
Ge2 -0.00420 0.00244 0.04843
Ge3 0.00000 0.00280 0.00295
Ge4 0.11725 -0.02868 0.15563
Sn1 -0.00172 0.00062 -0.00241
Sn2 -0.00369 -0.00391 -0.00335
Sn3 -0.00287 0.00698 0.00025
Sn4 0.00361 -0.00140 -0.00488

O19 moved by 0.00086 0.00142 -0.01491
O1 -0.00089 0.00015 -0.00347
O2 -0.00111 -0.00333 -0.00457
O3 -0.00098 0.00339 -0.00261
O4 -0.00269 -0.00054 -0.00650
O5 0.00167 0.00724 0.00174
O6 -0.00155 -0.01031 -0.01715
O7 -0.00288 0.00222 -0.00357
O8 0.00360 0.00415 -0.00215
O9 0.00245 -0.00706 -0.00453
O10 0.00355 -0.00037 0.00310
O11 -0.00278 -0.00355 0.00393
O12 0.00290 0.00442 -0.00831
O13 0.00382 -0.01385 -0.00165
O14 -0.00438 0.01824 -0.00316
O15 -0.00117 -0.00015 -0.00164
O16 -0.00273 0.00059 -0.00447
O17 0.00021 -0.00057 -0.00455
O18 0.00390 0.00364 -0.00115
O19 0.16658 -0.05615 0.21185
O20 -0.00171 -0.00214 0.00061
O21 -0.00076 0.00531 0.00031
O22 -0.00118 0.00130 0.00189
O23 -0.00033 0.01055 0.01395
O24 -0.01184 -0.00576 -0.04129
O25 -0.00087 0.00064 -0.00007
O26 -0.00284 -0.00457 0.01407
O27 -0.00479 0.00762 0.01496
O28 -0.00182 0.00064 -0.00129
O29 0.00330 -0.00110 -0.00238
O30 0.00117 0.00197 0.00196
O31 0.00106 -0.00646 0.01135
O32 -0.00155 0.00220 -0.00296
O33 -0.00003 -0.00052 -0.00201
O34 -0.02188 0.01284 -0.01024
O35 -0.00232 -0.00452 0.00441
O36 0.00148 0.00123 0.00027
Si1 0.00061 0.00129 0.00436
Si2 -0.00089 0.00027 0.00356
Si3 0.00131 -0.00128 0.00890
Si4 -0.00329 0.00415 0.00254
Si5 0.00335 -0.00544 0.01232
Si6 0.00022 -0.00014 0.00695
Si7 -0.00117 0.00102 0.00702
Si8 0.00015 -0.00288 0.00216
Si9 -0.00296 -0.00452 -0.01806
Si10 0.00247 0.00303 0.00308
Si11 -0.00053 -0.00125 -0.01391
Si12 0.00027 0.01085 0.01817
Ge1 -0.00156 -0.00164 0.00589
Ge2 0.00089 0.00396 -0.04876
Ge3 0.00148 -0.00586 -0.00466
Ge4 -0.12655 0.03186 -0.15772
Sn1 -0.00239 -0.00110 0.00444
Sn2 0.00804 0.00513 0.00232
Sn3 -0.00458 -0.00469 0.00468
Sn4 0.00250 -0.00015 0.00203

O20 moved by 0.01500 -0.00002 -0.00001
O1 -0.00016 -0.00022 -0.00141
O2 -0.00190 -0.00378 -0.00238
O3 -0.00111 0.00400 -0.00050
O4 -0.00214 -0.00029 -0.00471
O5 0.00139 0.00773 0.00597
O6 -0.00191 -0.00976 -0.01318
O7 -0.00188 0.00169 -0.00102
O8 0.00288 0.00384 -0.00014
O9 0.00226 -0.00610 -0.00224
O10 0.00442 0.00011 0.00463
O11 -0.00320 -0.00416 0.00538
O12 0.00264 0.00419 -0.00649
O13 0.00385 -0.01357 -0.00010
O14 -0.00452 0.01902 -0.00156
O15 0.00172 -0.00156 0.00076
O16 -0.00221 0.00046 -0.00216
O17 -0.00038 -0.00057 -0.00280
O18 0.00146 0.00145 0.00059
O19 0.00091 -0.00094 -0.00038
O20 -0.43715 -0.22731 0.19151
O21 -0.00100 0.01735 0.01301
O22 -0.00407 -0.00143 -0.00627
O23 0.01796 0.01209 -0.00876
O24 -0.00179 -0.00057 -0.00016
O25 0.07812 -0.01317 -0.00420
O26 -0.00012 0.00187 0.00236
O27 0.00051 0.00008 0.00047
O28 -0.00200 0.00647 0.00453
O29 0.00263 0.00384 0.00333
O30 0.00367 0.00259 -0.00758
O31 0.00422 -0.01342 0.00128
O32 0.01642 0.04079 -0.01653
O33 -0.00223 -0.00238 -0.00968
O34 -0.00097 -0.00001 -0.00196
O35 0.00079 0.00187 -0.00451
O36 -0.00061 -0.00151 0.00582
Si1 0.00083 0.00182 0.00114
Si2 -0.00108 0.00036 -0.00074
Si3 0.00130 -0.00155 0.00404
Si4 -0.00358 0.00350 -0.00228
Si5 0.00316 -0.00642 0.00834
Si6 0.00038 0.00036 0.00156
Si7 -0.00069 0.00091 0.00206
Si8 -0.00010 -0.00448 -0.01399
Si9 -0.00313 -0.00547 0.00434
Si10 0.16703 0.05529 -0.14809
Si11 -0.00146 0.01284 0.01054
Si12 0.00592 -0.02214 -0.00044
Ge1 -0.00145 -0.00177 0.00191
Ge2 -0.00029 0.00380 -0.00075
Ge3 0.15559 0.13567 -0.01174
Ge4 0.00100 -0.00342 -0.00313
Sn1 -0.00239 0.00247 0.00224
Sn2 0.00202 0.00002 0.00051
Sn3 -0.00397 0.00157 0.00346
Sn4 0.00439 -0.00205 0.00012

O20 moved by -0.01500 0.00002 0.00001
O1 0.00061 -0.00048 0.00058
O2 -0.00263 -0.00415 -0.00036
O3 -0.00128 0.00483 0.00182
O4 -0.00136 -0.00042 -0.00313
O5 0.00109 0.00821 0.00983
O6 -0.00231 -0.00925 -0.00919
O7 -0.00113 0.00131 0.00101
O8 0.00214 0.00354 0.00191
O9 0.00201 -0.00522 0.00005
O10 0.00500 0.00015 0.00631
O11 -0.00358 -0.00447 0.00715
O12 0.00215 0.00354 -0.00483
O13 0.00395 -0.01309 0.00136
O14 -0.00450 0.01940 -0.00004
O15 0.00226 -0.00124 0.00349
O16 -0.00156 0.00160 0.00157
O17 -0.00138 -0.00235 -0.00039
O18 0.00083 0.00092 0.00270
O19 0.00088 -0.00211 -0.00162
O20 0.43613 0.23238 -0.17824
O21 0.00023 -0.01234 -0.01159
O22 -0.00088 -0.00038 -0.00208
O23 -0.01810 -0.00157 0.02326
O24 -0.00060 -0.00919 -0.01026
O25 -0.07928 0.01326 0.00351
O26 0.00267 0.00244 0.00011
O27 0.00066 -0.00341 -0.00093
O28 0.00462 -0.00274 0.00235
O29 -0.00224 -0.00685 0.00265
O30 -0.00022 0.00302 -0.00058
O31 0.00063 -0.00618 0.00221
O32 -0.01903 -0.02475 0.01435
O33 0.00360 0.00240 0.01107
O34 -0.00062 0.00017 -0.00158
O35 -0.00057 -0.00031 -0.00211
O36 0.00056 -0.00032 0.00118
Si1 0.00102 0.00200 -0.00291
Si2 -0.00145 0.00025 -0.00495
Si3 0.00106 -0.00149 -0.00025
Si4 -0.00379 0.00297 -0.00634
Si5 0.00304 -0.00698 0.00375
Si6 0.00073 0.00044 -0.00340
Si7 -0.00016 0.00077 -0.00283
Si8 0.00355 0.00677 0.00791
Si9 -0.00066 -0.00129 0.00181
Si10 -0.15618 -0.05190 0.13751
Si11 -0.00034 -0.00728 -0.01570
Si12 -0.00624 0.01713 0.00341
Ge1 -0.00113 -0.00106 -0.00212
Ge2 -0.00134 0.00085 0.00012
Ge3 -0.16457 -0.15112 0.00986
Ge4 -0.00111 0.00415 0.00601
Sn1 -0.00169 -0.00303 -0.00023
Sn2 0.00236 0.00118 -0.00161
Sn3 -0.00350 0.00074 0.00141
Sn4 0.00165 0.00055 -0.00301

O20 moved by -0.00077 0.01498 0.00000
O1 0.00009 -0.00037 -0.00081
O2 -0.00212 -0.00389 -0.00177
O3 -0.00116 0.00424 0.00019
O4 -0.00201 -0.00028 -0.00418
O5 0.00130 0.00788 0.00713
O6 -0.00203 -0.00961 -0.01201
O7 -0.00165 0.00159 -0.00041
O8 0.00266 0.00376 0.00045
O9 0.00220 -0.00583 -0.00161
O10 0.00461 0.00010 0.00511
O11 -0.00333 -0.00429 0.00589
O12 0.00258 0.00417 -0.00601
O13 0.00387 -0.01345 0.00036
O14 -0.00451 0.01914 -0.00111
O15 0.00186 -0.00136 0.00162
O16 -0.00138 -0.00004 -0.00120
O17 -0.00047 -0.00094 -0.00209
O18 0.00118 0.00115 0.00127
O19 0.00031 0.00002 -0.00067
O20 -0.20312 -0.23251 0.03411
O21 0.00973 0.03694 0.02187
O22 -0.00310 -0.00254 -0.00570
O23 0.00811 0.00235 -0.00411
O24 -0.00137 0.00145 -0.00296
O25 -0.00212 -0.01433 0.00594
O26 0.00110 0.00673 0.00412
O27 0.00031 0.00216 -0.00209
O28 -0.00357 0.01128 0.00377
O29 0.00487 0.00682 0.00401
O30 0.00261 0.00212 -0.00667
O31 0.00289 -0.01349 0.00314
O32 0.02271 0.03673 -0.01798
O33 0.00451 -0.01460 -0.00778
O34 -0.00087 0.00026 -0.00070
O35 0.00080 0.00155 -0.00469
O36 -0.00174 -0.00103 0.00827
Si1 0.00090 0.00196 -0.00008
Si2 -0.00112 0.00037 -0.00206
Si3 0.00122 -0.00155 0.00276
Si4 -0.00369 0.00326 -0.00363
Si5 0.00313 -0.00658 0.00703
Si6 0.00048 0.00037 0.00007
Si7 -0.00054 0.00090 0.00063
Si8 0.00164 -0.01325 -0.02396
Si9 -0.00290 -0.00358 0.00620
Si10 0.02561 0.06137 -0.02688
Si11 0.00012 0.01382 0.00579
Si12 0.00428 -0.02889 0.00381
Ge1 -0.00136 -0.00187 0.00086
Ge2 0.00109 0.00139 -0.00414
Ge3 0.12835 0.14552 0.00594
Ge4 -0.00016 -0.00898 0.00078
Sn1 -0.00174 0.00328 0.00020
Sn2 0.00202 -0.00030 -0.00013
Sn3 -0.00393 0.00162 0.00259
Sn4 0.00285 -0.00077 0.00149

O20 moved by 0.00077 -0.01498 0.00000
O1 0.00036 -0.00033 -0.00002
O2 -0.00241 -0.00404 -0.00097
O3 -0.00123 0.00459 0.00112
O4 -0.00149 -0.00044 -0.00366
O5 0.00118 0.00806 0.00866
O6 -0.00220 -0.00939 -0.01036
O7 -0.00136 0.00141 0.00040
O8 0.00236 0.00363 0.00131
O9 0.00207 -0.00549 -0.00059
O10 0.00481 0.00016 0.00582
O11 -0.00345 -0.00433 0.00664
O12 0.00221 0.00356 -0.00531
O13 0.00393 -0.01321 0.00090
O14 -0.00451 0.01927 -0.00049
O15 0.00212 -0.00144 0.00262
O16 -0.00238 0.00210 0.00061
O17 -0.00129 -0.00199 -0.00110
O18 0.00112 0.00122 0.00202
O19 0.00149 -0.00308 -0.00133
O20 0.21162 0.23542 -0.03554
O21 -0.01102 -0.03310 -0.02099
O22 -0.00187 0.00073 -0.00266
O23 -0.00818 0.00851 0.01834
O24 -0.00101 -0.01126 -0.00745
O25 0.00053 0.01512 -0.00572
O26 0.00142 -0.00239 -0.00158
O27 0.00088 -0.00549 0.00169
O28 0.00628 -0.00764 0.00307
O29 -0.00457 -0.00993 0.00193
O30 0.00087 0.00351 -0.00150
O31 0.00196 -0.00615 0.00030
O32 -0.02498 -0.02107 0.01597
O33 -0.00296 0.01452 0.00909
O34 -0.00073 -0.00011 -0.00284
O35 -0.00057 0.00002 -0.00191
O36 0.00171 -0.00077 -0.00136
Si1 0.00094 0.00186 -0.00169
Si2 -0.00140 0.00023 -0.00363
Si3 0.00114 -0.00148 0.00104
Si4 -0.00368 0.00321 -0.00498
Si5 0.00307 -0.00682 0.00506
Si6 0.00062 0.00042 -0.00191
Si7 -0.00032 0.00078 -0.00139
Si8 0.00183 0.01563 0.01823
Si9 -0.00090 -0.00323 -0.00009
Si10 -0.02496 -0.06284 0.03041
Si11 -0.00191 -0.00826 -0.01083
Si12 -0.00469 0.02407 -0.00088
Ge1 -0.00123 -0.00096 -0.00106
Ge2 -0.00268 0.00334 0.00350
Ge3 -0.13620 -0.15346 -0.00764
Ge4 0.00000 0.00975 0.00205
Sn1 -0.00238 -0.00388 0.00178
Sn2 0.00236 0.00150 -0.00097
Sn3 -0.00354 0.00069 0.00229
Sn4 0.00320 -0.00070 -0.00437

O20 moved by -0.00086 -0.00142 0.01491
O1 0.00151 -0.00090 0.00290
O2 -0.00348 -0.00457 0.00199
O3 -0.00149 0.00576 0.00449
O4 -0.00042 -0.00006 -0.00111
O5 0.00080 0.00881 0.01429
O6 -0.00275 -0.00868 -0.00465
O7 -0.00025 0.00088 0.00337
O8 0.00129 0.00314 0.00424
O9 0.00177 -0.00424 0.00248
O10 0.00569 0.00019 0.00823
O11 -0.00402 -0.00488 0.00912
O12 0.00174 0.00307 -0.00314
O13 0.00398 -0.01254 0.00309
O14 -0.00446 0.01987 0.00171
O15 0.00287 -0.00080 0.00669
O16 -0.00044 0.00201 0.00513
O17 -0.00261 -0.00445 0.00164
O18 -0.00010 0.00005 0.00521
O19 0.00107 -0.00176 -0.00188
O20 0.22044 0.07564 -0.28901
O21 0.00016 -0.00330 -0.01643
O22 -0.00143 -0.00189 0.00127
O23 -0.01805 -0.00458 0.01619
O24 -0.00003 -0.00975 -0.01672
O25 -0.02020 0.00813 -0.01405
O26 0.00271 0.00491 -0.00092
O27 0.00116 -0.00704 -0.00008
O28 0.00127 -0.00150 -0.00049
O29 0.00011 -0.00384 -0.00094
O30 -0.00013 0.00195 0.00057
O31 0.00199 -0.00397 0.00399
O32 -0.01281 -0.00933 -0.00359
O33 -0.01365 0.00020 0.05121
O34 -0.00004 0.00079 0.00064
O35 -0.00140 -0.00181 0.00044
O36 0.00248 0.00244 -0.00121
Si1 0.00132 0.00236 -0.00753
Si2 -0.00173 0.00032 -0.00982
Si3 0.00077 -0.00146 -0.00522
Si4 -0.00424 0.00209 -0.01104
Si5 0.00287 -0.00765 -0.00142
Si6 0.00113 0.00052 -0.00913
Si7 0.00038 0.00080 -0.00840
Si8 0.00127 0.00278 0.00907
Si9 -0.00142 0.00221 -0.00379
Si10 -0.14795 -0.04704 0.21910
Si11 0.00090 -0.00387 -0.01876
Si12 -0.00222 0.01195 0.01331
Ge1 -0.00072 -0.00096 -0.00594
Ge2 -0.00171 -0.00326 -0.00194
Ge3 -0.00396 -0.00951 0.05294
Ge4 -0.00360 0.00523 0.01208
Sn1 -0.00118 -0.01073 -0.00436
Sn2 0.00283 0.00154 -0.00421
Sn3 -0.00324 0.00037 -0.00156
Sn4 -0.00276 0.00636 -0.00806

O20 moved by 0.00086 0.00142 -0.01491
O1 -0.00107 0.00021 -0.00375
O2 -0.00104 -0.00335 -0.00476
O3 -0.00089 0.00306 -0.00320
O4 -0.00310 -0.00066 -0.00676
O5 0.00168 0.00712 0.00145
O6 -0.00147 -0.01033 -0.01777
O7 -0.00277 0.00212 -0.00341
O8 0.00375 0.00425 -0.00251
O9 0.00251 -0.00709 -0.00470
O10 0.00372 0.00007 0.00268
O11 -0.00274 -0.00374 0.00338
O12 0.00306 0.00466 -0.00820
O13 0.00382 -0.01413 -0.00185
O14 -0.00456 0.01854 -0.00332
O15 0.00110 -0.00200 -0.00248
O16 -0.00335 0.00003 -0.00578
O17 0.00086 0.00157 -0.00486
O18 0.00241 0.00233 -0.00196
O19 0.00073 -0.00129 -0.00014
O20 -0.24042 -0.08547 0.30142
O21 -0.00102 0.00862 0.01804
O22 -0.00356 0.00006 -0.00961
O23 0.01793 0.01523 -0.00206
O24 -0.00235 0.00001 0.00633
O25 0.01929 -0.00768 0.01452
O26 -0.00017 -0.00059 0.00338
O27 0.00002 0.00369 -0.00037
O28 0.00137 0.00526 0.00744
O29 0.00027 0.00081 0.00700
O30 0.00361 0.00367 -0.00879
O31 0.00284 -0.01568 -0.00056
O32 0.01027 0.02500 0.00186
O33 0.01578 -0.00023 -0.05204
O34 -0.00156 -0.00064 -0.00421
O35 0.00163 0.00339 -0.00707
O36 -0.00260 -0.00434 0.00832
Si1 0.00052 0.00145 0.00582
Si2 -0.00079 0.00029 0.00419
Si3 0.00159 -0.00158 0.00907
Si4 -0.00311 0.00439 0.00247
Si5 0.00334 -0.00574 0.01357
Si6 -0.00003 0.00027 0.00736
Si7 -0.00125 0.00088 0.00770
Si8 0.00221 -0.00055 -0.01541
Si9 -0.00240 -0.00899 0.00996
Si10 0.16490 0.05094 -0.22845
Si11 -0.00264 0.00952 0.01381
Si12 0.00186 -0.01698 -0.01044
Ge1 -0.00187 -0.00187 0.00578
Ge2 0.00012 0.00795 0.00136
Ge3 0.00678 0.00801 -0.05453
Ge4 0.00347 -0.00449 -0.00918
Sn1 -0.00294 0.01043 0.00640
Sn2 0.00156 -0.00034 0.00314
Sn3 -0.00423 0.00193 0.00647
Sn4 0.00896 -0.00800 0.00524

O21 moved by 0.01500 -0.00002 -0.00001
O1 0.00013 -0.00026 -0.00058
O2 -0.00219 -0.00393 -0.00158
O3 -0.00117 0.00433 0.00041
O4 -0.00163 -0.00058 -0.00421
O5 0.00125 0.00789 0.00751
O6 -0.00207 -0.00954 -0.01158
O7 -0.00158 0.00153 -0.00022
O8 0.00261 0.00375 0.00065
O9 0.00215 -0.00576 -0.00128
O10 0.00464 0.00015 0.00530
O11 -0.00334 -0.00427 0.00607
O12 0.00219 0.00360 -0.00564
O13 0.00387 -0.01335 0.00041
O14 -0.00452 0.01917 -0.00095
O15 0.00197 -0.00149 0.00183
O16 -0.00177 0.00144 -0.00057
O17 -0.00056 -0.00136 -0.00165
O18 0.00121 0.00124 0.00140
O19 0.00121 -0.00167 -0.00070
O20 -0.00177 0.00848 0.00136
O21 -0.13282 0.11917 0.02788
O22 -0.00344 -0.00083 -0.00499
O23 0.00052 -0.00140 -0.00353
O24 0.01416 -0.00667 -0.00572
O25 0.02010 -0.01965 0.00361
O26 0.00135 0.00188 0.00172
O27 0.00113 -0.00095 0.00280
O28 0.00739 -0.01940 -0.00651
O29 0.01309 0.01919 0.01633
O30 0.00280 0.00329 -0.00529
O31 0.00240 -0.01186 0.00117
O32 0.00161 0.00568 -0.00148
O33 0.00322 0.00057 0.00142
O34 -0.00089 -0.00013 -0.00175
O35 0.00018 0.00115 -0.00312
O36 -0.00779 -0.00098 -0.00883
Si1 0.00091 0.00186 -0.00043
Si2 -0.00119 0.00013 -0.00230
Si3 0.00120 -0.00152 0.00234
Si4 -0.00350 0.00360 -0.00359
Si5 0.00310 -0.00667 0.00651
Si6 0.00052 0.00041 -0.00040
Si7 -0.00050 0.00080 0.00009
Si8 0.04463 0.01006 0.01406
Si9 -0.00246 -0.00550 0.00224
Si10 -0.01257 0.00083 0.00314
Si11 0.00013 0.00562 0.00238
Si12 -0.01745 -0.00414 0.00692
Ge1 -0.00151 -0.00120 -0.00033
Ge2 0.00002 0.00348 -0.00077
Ge3 0.07111 -0.10843 -0.04125
Ge4 -0.00289 0.00278 -0.00216
Sn1 -0.00557 -0.00237 0.00251
Sn2 0.00222 0.00055 -0.00040
Sn3 -0.00384 0.00134 0.00268
Sn4 0.00399 -0.00005 -0.00089

O21 moved by -0.01500 0.00002 0.00001
O1 0.00032 -0.00044 -0.00025
O2 -0.00234 -0.00400 -0.00116
O3 -0.00121 0.00450 0.00090
O4 -0.00188 -0.00013 -0.00362
O5 0.00124 0.00805 0.00828
O6 -0.00216 -0.00946 -0.01079
O7 -0.00143 0.00147 0.00020
O8 0.00242 0.00364 0.00111
O9 0.00213 -0.00555 -0.00092
O10 0.00477 0.00011 0.00563
O11 -0.00343 -0.00436 0.00646
O12 0.00261 0.00414 -0.00568
O13 0.00393 -0.01331 0.00086
O14 -0.00451 0.01924 -0.00064
O15 0.00201 -0.00131 0.00241
O16 -0.00200 0.00061 -0.00003
O17 -0.00119 -0.00153 -0.00155
O18 0.00109 0.00113 0.00189
O19 0.00060 -0.00139 -0.00129
O20 -0.00051 -0.01212 -0.00176
O21 0.13039 -0.11823 -0.03012
O22 -0.00153 -0.00098 -0.00336
O23 -0.00037 0.01242 0.01772
O24 -0.01653 -0.00342 -0.00458
O25 -0.02163 0.02078 -0.00350
O26 0.00117 0.00243 0.00078
O27 0.00005 -0.00238 -0.00322
O28 -0.00484 0.02295 0.01332
O29 -0.01277 -0.02254 -0.01057
O30 0.00066 0.00233 -0.00289
O31 0.00245 -0.00777 0.00228
O32 -0.00442 0.00981 -0.00031
O33 -0.00162 -0.00058 -0.00062
O34 -0.00071 0.00029 -0.00179
O35 0.00005 0.00041 -0.00349
O36 0.00755 -0.00086 0.01605
Si1 0.00093 0.00195 -0.00133
Si2 -0.00133 0.00048 -0.00338
Si3 0.00115 -0.00152 0.00146
Si4 -0.00387 0.00287 -0.00503
Si5 0.00310 -0.00673 0.00559
Si6 0.00059 0.00038 -0.00143
Si7 -0.00036 0.00089 -0.00084
Si8 -0.04046 -0.00657 -0.01790
Si9 -0.00135 -0.00128 0.00389
Si10 0.01415 -0.00140 -0.00076
Si11 -0.00190 -0.00002 -0.00740
Si12 0.01712 -0.00080 -0.00382
Ge1 -0.00107 -0.00165 0.00013
Ge2 -0.00162 0.00122 0.00014
Ge3 -0.06840 0.10821 0.04091
Ge4 0.00277 -0.00204 0.00498
Sn1 0.00154 0.00200 -0.00047
Sn2 0.00216 0.00065 -0.00069
Sn3 -0.00364 0.00096 0.00219
Sn4 0.00213 -0.00153 -0.00195

O21 moved by -0.00077 0.01498 0.00000
O1 0.00047 -0.00047 0.00044
O2 -0.00267 -0.00417 -0.00027
O3 -0.00130 0.00489 0.00194
O4 -0.00167 -0.00061 -0.00310
O5 0.00104 0.00821 0.01010
O6 -0.00234 -0.00919 -0.00909
O7 -0.00110 0.00130 0.00109
O8 0.00217 0.00359 0.00184
O9 0.00200 -0.00498 0.00039
O10 0.00501 0.00011 0.00636
O11 -0.00359 -0.00449 0.00723
O12 0.00224 0.00395 -0.00449
O13 0.00399 -0.01343 0.00139
O14 -0.00449 0.01938 0.00000
O15 0.00216 -0.00111 0.00360
O16 -0.00245 0.00136 0.00088
O17 0.00014 0.00041 0.00030
O18 0.00083 0.00095 0.00284
O19 0.00025 -0.00117 -0.00385
O20 0.01402 0.03394 -0.00191
O21 0.13033 -0.50268 -0.30205
O22 -0.00067 -0.00108 -0.00111
O23 -0.00660 0.01234 0.02780
O24 -0.00157 -0.00259 -0.01935
O25 -0.02532 0.02111 -0.00887
O26 0.00314 0.00611 -0.00356
O27 0.00128 -0.00688 -0.00215
O28 -0.02410 0.04598 0.02578
O29 0.01959 0.01226 0.01886
O30 -0.00043 0.00189 -0.00040
O31 0.00284 -0.00336 0.00354
O32 -0.00078 0.03151 -0.00753
O33 -0.00239 0.00356 -0.01388
O34 -0.00059 0.00074 -0.00224
O35 -0.00069 -0.00076 -0.00192
O36 -0.00177 -0.01548 0.01166
Si1 0.00103 0.00204 -0.00313
Si2 -0.00142 0.00051 -0.00481
Si3 0.00104 -0.00147 -0.00039
Si4 -0.00371 0.00318 -0.00716
Si5 0.00304 -0.00696 0.00362
Si6 0.00076 0.00041 -0.00364
Si7 -0.00004 0.00046 -0.00290
Si8 0.00966 0.12449 0.12169
Si9 -0.00067 0.00113 0.00135
Si10 -0.00804 -0.02658 0.02640
Si11 -0.00228 -0.00468 -0.01633
Si12 0.01200 -0.02362 0.02281
Ge1 -0.00126 -0.00142 -0.00321
Ge2 -0.00285 -0.00367 0.00220
Ge3 -0.11728 0.29100 0.10213
Ge4 -0.00070 0.00393 0.01817
Sn1 0.00014 0.00756 0.00398
Sn2 0.00253 0.00140 -0.00145
Sn3 -0.00336 0.00027 0.00124
Sn4 0.00444 -0.00911 -0.00080

O21 moved by 0.00077 -0.01498 0.00000
O1 -0.00002 -0.00023 -0.00126
O2 -0.00186 -0.00376 -0.00246
O3 -0.00109 0.00395 -0.00062
O4 -0.00184 -0.00009 -0.00472
O5 0.00144 0.00773 0.00572
O6 -0.00189 -0.00981 -0.01326
O7 -0.00191 0.00169 -0.00110
O8 0.00285 0.00380 -0.00007
O9 0.00228 -0.00633 -0.00259
O10 0.00441 0.00014 0.00458
O11 -0.00318 -0.00413 0.00531
O12 0.00257 0.00381 -0.00683
O13 0.00381 -0.01324 -0.00011
O14 -0.00453 0.01903 -0.00159
O15 0.00182 -0.00169 0.00065
O16 -0.00131 0.00065 -0.00148
O17 -0.00187 -0.00329 -0.00352
O18 0.00146 0.00142 0.00046
O19 0.00155 -0.00188 0.00183
O20 -0.01579 -0.03656 0.00168
O21 -0.11896 0.48841 0.30107
O22 -0.00428 -0.00074 -0.00721
O23 0.00653 -0.00130 -0.01334
O24 -0.00074 -0.00711 0.00888
O25 0.02340 -0.02011 0.00885
O26 -0.00059 -0.00177 0.00604
O27 -0.00010 0.00350 0.00166
O28 0.02724 -0.04322 -0.01962
O29 -0.01934 -0.01508 -0.01315
O30 0.00387 0.00371 -0.00774
O31 0.00201 -0.01623 -0.00008
O32 -0.00195 -0.01590 0.00570
O33 0.00400 -0.00360 0.01453
O34 -0.00101 -0.00057 -0.00130
O35 0.00091 0.00231 -0.00468
O36 0.00149 0.01367 -0.00392
Si1 0.00082 0.00178 0.00135
Si2 -0.00110 0.00011 -0.00090
Si3 0.00131 -0.00157 0.00417
Si4 -0.00367 0.00328 -0.00150
Si5 0.00316 -0.00645 0.00846
Si6 0.00035 0.00038 0.00178
Si7 -0.00082 0.00123 0.00212
Si8 -0.00698 -0.12484 -0.13609
Si9 -0.00313 -0.00786 0.00478
Si10 0.00935 0.02599 -0.02369
Si11 0.00049 0.01024 0.01121
Si12 -0.01241 0.01843 -0.01979
Ge1 -0.00133 -0.00145 0.00301
Ge2 0.00126 0.00831 -0.00283
Ge3 0.10744 -0.27312 -0.09324
Ge4 0.00055 -0.00324 -0.01517
Sn1 -0.00411 -0.00778 -0.00198
Sn2 0.00186 -0.00020 0.00035
Sn3 -0.00412 0.00202 0.00362
Sn4 0.00169 0.00754 -0.00196

O21 moved by -0.00086 -0.00142 0.01491
O1 0.00151 -0.00134 0.00296
O2 -0.00360 -0.00464 0.00232
O3 -0.00152 0.00591 0.00477
O4 -0.00145 0.00089 -0.00021
O5 0.00080 0.00898 0.01505
O6 -0.00278 -0.00863 -0.00427
O7 -0.00012 0.00080 0.00370
O8 0.00120 0.00305 0.00434
O9 0.00186 -0.00387 0.00248
O10 0.00575 0.00027 0.00845
O11 -0.00404 -0.00488 0.00931
O12 0.00262 0.00463 -0.00295
O13 0.00395 -0.01304 0.00347
O14 -0.00447 0.01989 0.00192
O15 0.00313 -0.00099 0.00705
O16 0.00001 -0.00164 0.00365
O17 -0.00092 -0.00059 -0.00004
O18 -0.00021 -0.00008 0.00536
O19 0.00162 -0.00284 -0.00046
O20 0.00969 0.01599 -0.01462
O21 0.02488 -0.24960 -0.37013
O22 -0.00087 0.00046 -0.00059
O23 -0.00991 0.02563 0.02853
O24 -0.00294 -0.01579 -0.02055
O25 -0.00441 0.00240 -0.01473
O26 0.00197 0.00010 0.00132
O27 0.00340 -0.00308 0.00760
O28 -0.00992 0.02208 -0.00176
O29 0.01703 0.01662 -0.00070
O30 0.00044 0.00292 0.00101
O31 0.00225 -0.00466 0.00333
O32 -0.00113 0.01437 -0.00984
O33 -0.00147 -0.00360 -0.01179
O34 0.00016 0.00025 0.00152
O35 -0.00191 -0.00129 0.00148
O36 -0.01385 0.00065 0.05145
Si1 0.00133 0.00224 -0.00791
Si2 -0.00147 0.00122 -0.01039
Si3 0.00078 -0.00139 -0.00588
Si4 -0.00477 0.00140 -0.01340
Si5 0.00282 -0.00773 -0.00194
Si6 0.00120 0.00050 -0.00994
Si7 0.00048 0.00089 -0.00877
Si8 0.01632 0.11036 0.24655
Si9 -0.00017 -0.00359 -0.00538
Si10 -0.00219 -0.00630 0.02482
Si11 -0.00368 -0.00584 -0.01554
Si12 0.00435 -0.00566 0.03905
Ge1 -0.00087 -0.00372 -0.00528
Ge2 -0.00166 0.00179 -0.00348
Ge3 -0.03204 0.06501 0.06528
Ge4 -0.00676 0.01049 0.00259
Sn1 0.00678 0.01445 -0.00225
Sn2 0.00282 0.00163 -0.00487
Sn3 -0.00336 0.00098 -0.00163
Sn4 0.00335 -0.00207 -0.00006

O21 moved by 0.00086 0.00142 -0.01491
O1 -0.00107 0.00065 -0.00381
O2 -0.00092 -0.00329 -0.00509
O3 -0.00086 0.00291 -0.00348
O4 -0.00205 -0.00163 -0.00766
O5 0.00168 0.00695 0.00070
O6 -0.00145 -0.01038 -0.01815
O7 -0.00290 0.00220 -0.00374
O8 0.00384 0.00434 -0.00260
O9 0.00242 -0.00746 -0.00470
O10 0.00366 -0.00001 0.00246
O11 -0.00273 -0.00374 0.00320
O12 0.00217 0.00308 -0.00839
O13 0.00385 -0.01362 -0.00224
O14 -0.00455 0.01852 -0.00354
O15 0.00084 -0.00181 -0.00285
O16 -0.00380 0.00374 -0.00427
O17 -0.00084 -0.00233 -0.00315
O18 0.00251 0.00246 -0.00210
O19 0.00018 -0.00022 -0.00157
O20 -0.01203 -0.01993 0.01410
O21 -0.02412 0.26830 0.39038
O22 -0.00411 -0.00226 -0.00778
O23 0.00981 -0.01442 -0.01424
O24 0.00053 0.00605 0.01008
O25 0.00351 -0.00211 0.01510
O26 0.00057 0.00419 0.00115
O27 -0.00215 -0.00024 -0.00789
O28 0.01268 -0.01871 0.00874
O29 -0.01683 -0.01985 0.00684
O30 0.00305 0.00271 -0.00920
O31 0.00259 -0.01498 0.00009
O32 -0.00163 0.00091 0.00813
O33 0.00316 0.00360 0.01287
O34 -0.00177 -0.00010 -0.00509
O35 0.00214 0.00287 -0.00810
O36 0.01409 -0.00260 -0.04605
Si1 0.00051 0.00157 0.00619
Si2 -0.00105 -0.00063 0.00475
Si3 0.00158 -0.00165 0.00973
Si4 -0.00258 0.00510 0.00486
Si5 0.00339 -0.00567 0.01409
Si6 -0.00010 0.00029 0.00816
Si7 -0.00134 0.00079 0.00807
Si8 -0.01457 -0.12170 -0.26931
Si9 -0.00364 -0.00324 0.01154
Si10 0.00362 0.00608 -0.02273
Si11 0.00190 0.01145 0.01061
Si12 -0.00482 0.00077 -0.03629
Ge1 -0.00172 0.00093 0.00509
Ge2 0.00007 0.00293 0.00290
Ge3 0.03350 -0.06742 -0.06793
Ge4 0.00657 -0.00971 0.00037
Sn1 -0.01099 -0.01512 0.00424
Sn2 0.00157 -0.00043 0.00380
Sn3 -0.00412 0.00132 0.00654
Sn4 0.00276 0.00053 -0.00285

O22 moved by 0.01500 -0.00002 -0.00001
O1 0.00060 -0.00051 0.00059
O2 -0.00274 -0.00430 -0.00007
O3 -0.00109 0.00458 0.00119
O4 -0.00143 -0.00027 -0.00306
O5 0.00111 0.00815 0.00992
O6 -0.00230 -0.00920 -0.00927
O7 -0.00091 0.00122 0.00130
O8 0.00216 0.00355 0.00187
O9 0.00203 -0.00522 -0.00001
O10 0.00472 0.00059 0.00617
O11 -0.00318 -0.00423 0.00688
O12 0.00223 0.00367 -0.00482
O13 0.00392 -0.01314 0.00139
O14 -0.00440 0.01975 0.00010
O15 0.00062 0.00009 0.00481
O16 -0.00153 0.00111 0.00107
O17 -0.00133 -0.00187 -0.00067
O18 0.00036 0.00040 -0.00072
O19 0.00309 -0.00599 -0.00262
O20 -0.00274 -0.00259 0.00071
O21 -0.00142 0.00423 0.00241
O22 -0.56528 0.18628 -0.17858
O23 0.01144 0.01362 0.02921
O24 -0.00028 -0.00565 -0.00734
O25 0.00053 -0.00069 0.00325
O26 -0.00124 -0.00267 0.00024
O27 0.00687 -0.02601 -0.01344
O28 0.00133 0.00198 0.00376
O29 0.00032 -0.00152 0.00321
O30 0.11765 0.00698 -0.00830
O31 0.02733 -0.03588 0.01212
O32 -0.00125 0.00640 -0.00025
O33 0.00148 -0.00017 0.00212
O34 -0.00289 -0.00414 -0.00750
O35 -0.00354 -0.01352 0.00296
O36 -0.00031 -0.00108 0.00441
Si1 0.00056 0.00109 -0.00144
Si2 -0.00138 0.00028 -0.00496
Si3 0.00066 -0.00160 -0.00133
Si4 -0.00382 0.00291 -0.00655
Si5 0.00308 -0.00747 0.00376
Si6 0.00058 0.00104 -0.00349
Si7 -0.00020 0.00079 -0.00277
Si8 0.00159 0.00035 -0.00483
Si9 0.11467 -0.13354 0.03165
Si10 -0.00077 0.00126 -0.00123
Si11 0.27809 -0.01482 0.12747
Si12 -0.00019 -0.00111 0.00177
Ge1 -0.00119 -0.00132 -0.00198
Ge2 0.00734 0.02121 0.00619
Ge3 0.00806 -0.00191 -0.01112
Ge4 -0.00577 0.00728 0.00677
Sn1 -0.00209 -0.00036 -0.00038
Sn2 0.00509 0.00421 -0.00020
Sn3 0.00262 -0.00175 0.00230
Sn4 0.00315 -0.00047 -0.00267

O22 moved by -0.01500 0.00002 0.00001
O1 -0.00015 -0.00018 -0.00144
O2 -0.00178 -0.00362 -0.00270
O3 -0.00130 0.00425 0.00010
O4 -0.00208 -0.00045 -0.00480
O5 0.00137 0.00779 0.00584
O6 -0.00192 -0.00981 -0.01314
O7 -0.00211 0.00177 -0.00133
O8 0.00287 0.00383 -0.00013
O9 0.00224 -0.00610 -0.00221
O10 0.00469 -0.00033 0.00474
O11 -0.00359 -0.00439 0.00564
O12 0.00257 0.00407 -0.00652
O13 0.00388 -0.01353 -0.00014
O14 -0.00463 0.01866 -0.00172
O15 0.00335 -0.00287 -0.00059
O16 -0.00225 0.00094 -0.00169
O17 -0.00042 -0.00103 -0.00254
O18 0.00197 0.00196 0.00393
O19 -0.00134 0.00300 0.00063
O20 0.00045 -0.00121 -0.00111
O21 0.00048 0.00071 -0.00107
O22 0.58574 -0.17875 0.18319
O23 -0.01114 -0.00281 -0.01556
O24 -0.00211 -0.00410 -0.00303
O25 -0.00177 0.00130 -0.00299
O26 0.00382 0.00702 0.00225
O27 -0.00604 0.02287 0.01312
O28 0.00134 0.00172 0.00313
O29 0.00002 -0.00155 0.00280
O30 -0.11406 -0.00231 0.00047
O31 -0.02296 0.01693 -0.00910
O32 -0.00153 0.00902 -0.00152
O33 0.00016 0.00016 -0.00123
O34 0.00132 0.00432 0.00399
O35 0.00347 0.01533 -0.00977
O36 0.00024 -0.00077 0.00260
Si1 0.00126 0.00270 -0.00028
Si2 -0.00114 0.00033 -0.00068
Si3 0.00170 -0.00143 0.00517
Si4 -0.00354 0.00357 -0.00202
Si5 0.00314 -0.00592 0.00838
Si6 0.00052 -0.00024 0.00171
Si7 -0.00066 0.00089 0.00206
Si8 0.00188 0.00198 -0.00116
Si9 -0.11343 0.11692 -0.02346
Si10 0.00225 -0.00171 0.00360
Si11 -0.30928 0.02106 -0.14701
Si12 -0.00020 -0.00383 0.00112
Ge1 -0.00140 -0.00151 0.00182
Ge2 -0.00908 -0.01672 -0.00690
Ge3 -0.00664 -0.00110 0.00954
Ge4 0.00567 -0.00667 -0.00394
Sn1 -0.00201 -0.00011 0.00241
Sn2 -0.00080 -0.00307 -0.00086
Sn3 -0.01001 0.00409 0.00262
Sn4 0.00296 -0.00109 -0.00018

O22 moved by -0.00077 0.01498 0.00000
O1 0.00030 -0.00040 -0.00022
O2 -0.00221 -0.00380 -0.00115
O3 -0.00151 0.00443 0.00209
O4 -0.00168 -0.00032 -0.00371
O5 0.00118 0.00813 0.00850
O6 -0.00223 -0.00965 -0.01095
O7 -0.00162 0.00240 0.00018
O8 0.00244 0.00364 0.00105
O9 0.00213 -0.00559 -0.00084
O10 0.00530 -0.00167 0.00522
O11 -0.00425 -0.00621 0.00670
O12 0.00236 0.00385 -0.00545
O13 0.00390 -0.01324 0.00079
O14 -0.00420 0.01945 -0.00104
O15 -0.00271 0.00671 0.00334
O16 -0.00179 0.00100 -0.00004
O17 -0.00094 -0.00148 -0.00140
O18 -0.00014 -0.00127 0.00668
O19 -0.00466 0.00834 -0.00251
O20 -0.00160 -0.00354 -0.00139
O21 -0.00036 0.00224 0.00197
O22 0.19990 -0.32266 0.04513
O23 0.00327 -0.00444 0.01590
O24 -0.00210 -0.00148 -0.00206
O25 0.00004 -0.00074 0.00114
O26 0.00511 0.01204 -0.00027
O27 -0.02026 0.04069 0.02369
O28 0.00142 0.00238 0.00379
O29 0.00010 -0.00128 0.00362
O30 -0.00687 -0.01030 -0.00257
O31 -0.02816 0.01318 -0.01246
O32 -0.00152 0.00872 -0.00146
O33 0.00103 -0.00016 0.00016
O34 -0.00154 0.01006 0.00195
O35 -0.00389 0.03192 -0.02847
O36 -0.00027 -0.00111 0.00404
Si1 0.00172 0.00682 -0.00436
Si2 -0.00129 0.00030 -0.00325
Si3 0.00055 -0.00257 0.00199
Si4 -0.00372 0.00308 -0.00489
Si5 0.00360 -0.00551 0.00682
Si6 0.00067 -0.00044 -0.00183
Si7 -0.00042 0.00096 -0.00082
Si8 0.00193 0.00069 -0.00417
Si9 -0.12132 0.20988 -0.02953
Si10 -0.00034 0.00064 0.00258
Si11 -0.01146 0.06992 -0.01319
Si12 -0.00051 -0.00492 0.00002
Ge1 -0.00128 -0.00143 -0.00054
Ge2 -0.00396 -0.02740 0.00019
Ge3 0.00262 0.00306 -0.00343
Ge4 0.00551 -0.02116 -0.00309
Sn1 -0.00204 0.00002 0.00072
Sn2 -0.00463 -0.01382 0.00544
Sn3 -0.00276 -0.00711 -0.00698
Sn4 0.00314 -0.00083 -0.00157

O22 moved by 0.00077 -0.01498 0.00000
O1 0.00015 -0.00029 -0.00061
O2 -0.00232 -0.00413 -0.00159
O3 -0.00088 0.00440 -0.00078
O4 -0.00182 -0.00040 -0.00412
O5 0.00131 0.00781 0.00730
O6 -0.00199 -0.00935 -0.01142
O7 -0.00139 0.00059 -0.00019
O8 0.00258 0.00375 0.00071
O9 0.00214 -0.00572 -0.00135
O10 0.00411 0.00194 0.00571
O11 -0.00252 -0.00241 0.00582
O12 0.00243 0.00389 -0.00587
O13 0.00390 -0.01342 0.00047
O14 -0.00483 0.01896 -0.00056
O15 0.00668 -0.00953 0.00091
O16 -0.00198 0.00106 -0.00056
O17 -0.00081 -0.00143 -0.00179
O18 0.00244 0.00361 -0.00341
O19 0.00649 -0.01142 0.00050
O20 -0.00072 -0.00029 0.00104
O21 -0.00061 0.00276 -0.00057
O22 -0.22315 0.33733 -0.05835
O23 -0.00284 0.01551 -0.00157
O24 -0.00025 -0.00832 -0.00843
O25 -0.00124 0.00131 -0.00079
O26 -0.00261 -0.00778 0.00273
O27 0.02204 -0.04491 -0.02481
O28 0.00124 0.00133 0.00311
O29 0.00025 -0.00179 0.00239
O30 0.01098 0.01625 -0.00568
O31 0.03243 -0.03271 0.01558
O32 -0.00126 0.00665 -0.00031
O33 0.00062 0.00014 0.00077
O34 -0.00009 -0.00984 -0.00547
O35 0.00443 -0.03091 0.02243
O36 0.00020 -0.00074 0.00298
Si1 0.00012 -0.00303 0.00264
Si2 -0.00123 0.00031 -0.00243
Si3 0.00181 -0.00047 0.00180
Si4 -0.00365 0.00339 -0.00372
Si5 0.00260 -0.00791 0.00528
Si6 0.00043 0.00125 -0.00001
Si7 -0.00044 0.00073 0.00006
Si8 0.00153 0.00161 -0.00187
Si9 0.13212 -0.23242 0.03967
Si10 0.00180 -0.00103 -0.00028
Si11 0.01202 -0.06426 0.00936
Si12 0.00013 0.00004 0.00292
Ge1 -0.00131 -0.00140 0.00033
Ge2 0.00246 0.03217 -0.00073
Ge3 -0.00104 -0.00609 0.00158
Ge4 -0.00570 0.02192 0.00600
Sn1 -0.00207 -0.00049 0.00128
Sn2 0.00907 0.01504 -0.00656
Sn3 -0.00476 0.00945 0.01180
Sn4 0.00297 -0.00072 -0.00131

O22 moved by -0.00086 -0.00142 0.01491
O1 0.00119 -0.00080 0.00222
O2 -0.00319 -0.00433 0.00127
O3 -0.00163 0.00555 0.00442
O4 -0.00094 -0.00013 -0.00173
O5 0.00084 0.00869 0.01304
O6 -0.00258 -0.00888 -0.00606
O7 -0.00065 0.00115 0.00246
O8 0.00158 0.00327 0.00347
O9 0.00188 -0.00447 0.00179
O10 0.00539 -0.00026 0.00780
O11 -0.00398 -0.00464 0.00819
O12 0.00199 0.00339 -0.00349
O13 0.00396 -0.01286 0.00255
O14 -0.00432 0.01960 0.00111
O15 0.00128 -0.00061 0.00584
O16 -0.00101 0.00127 0.00325
O17 -0.00198 -0.00248 0.00082
O18 0.00085 0.00334 0.00809
O19 -0.00192 -0.00125 -0.00693
O20 -0.00308 -0.00332 0.00500
O21 -0.00123 0.00538 0.00429
O22 -0.16493 0.06117 -0.17163
O23 0.02321 0.01519 0.02810
O24 -0.00098 -0.00364 -0.00596
O25 0.00089 -0.00098 0.00467
O26 0.00214 0.00215 -0.00193
O27 -0.00778 0.01768 -0.00455
O28 0.00160 0.00225 0.00475
O29 0.00022 -0.00155 0.00432
O30 -0.00087 0.00048 -0.02308
O31 0.01561 -0.02350 -0.00486
O32 -0.00161 0.00598 0.00041
O33 0.00184 -0.00024 0.00508
O34 -0.00409 -0.00280 -0.01293
O35 0.00701 -0.03272 0.00560
O36 -0.00088 -0.00155 0.00595
Si1 0.00240 0.00371 -0.00747
Si2 -0.00156 0.00035 -0.00830
Si3 0.00060 -0.00153 -0.00368
Si4 -0.00405 0.00241 -0.01000
Si5 0.00254 -0.00738 -0.00005
Si6 0.00123 0.00001 -0.00750
Si7 0.00018 0.00077 -0.00673
Si8 0.00178 -0.00014 -0.00787
Si9 0.02338 -0.04716 0.06710
Si10 0.00100 0.00285 -0.00559
Si11 0.09430 -0.00515 0.10137
Si12 -0.00051 -0.00146 -0.00034
Ge1 -0.00104 -0.00125 -0.00501
Ge2 0.00309 0.01231 0.01568
Ge3 0.00496 -0.00296 -0.01676
Ge4 0.00140 -0.00308 0.00683
Sn1 -0.00198 -0.00044 -0.00244
Sn2 0.00787 0.00853 -0.00058
Sn3 -0.00264 -0.00574 0.00462
Sn4 0.00322 -0.00016 -0.00463

O22 moved by 0.00086 0.00142 -0.01491
O1 -0.00075 0.00010 -0.00306
O2 -0.00133 -0.00359 -0.00403
O3 -0.00076 0.00328 -0.00311
O4 -0.00257 -0.00058 -0.00612
O5 0.00164 0.00724 0.00273
O6 -0.00165 -0.01012 -0.01635
O7 -0.00237 0.00185 -0.00249
O8 0.00345 0.00412 -0.00173
O9 0.00240 -0.00685 -0.00401
O10 0.00403 0.00051 0.00312
O11 -0.00280 -0.00399 0.00432
O12 0.00281 0.00435 -0.00784
O13 0.00384 -0.01380 -0.00130
O14 -0.00470 0.01881 -0.00272
O15 0.00267 -0.00216 -0.00162
O16 -0.00277 0.00078 -0.00387
O17 0.00024 -0.00043 -0.00402
O18 0.00141 -0.00090 -0.00467
O19 0.00370 -0.00178 0.00492
O20 0.00080 -0.00048 -0.00545
O21 0.00029 -0.00044 -0.00292
O22 0.16312 -0.06329 0.16344
O23 -0.02361 -0.00464 -0.01451
O24 -0.00141 -0.00612 -0.00439
O25 -0.00211 0.00158 -0.00440
O26 0.00039 0.00220 0.00442
O27 0.00892 -0.02099 0.00423
O28 0.00107 0.00146 0.00215
O29 0.00012 -0.00153 0.00170
O30 0.00451 0.00517 0.01476
O31 -0.01096 0.00393 0.00837
O32 -0.00116 0.00945 -0.00217
O33 -0.00019 0.00022 -0.00420
O34 0.00247 0.00297 0.00936
O35 -0.00659 0.03379 -0.01214
O36 0.00080 -0.00030 0.00107
Si1 -0.00054 0.00014 0.00572
Si2 -0.00096 0.00026 0.00265
Si3 0.00175 -0.00151 0.00751
Si4 -0.00331 0.00407 0.00141
Si5 0.00366 -0.00601 0.01218
Si6 -0.00013 0.00077 0.00570
Si7 -0.00104 0.00092 0.00600
Si8 0.00169 0.00248 0.00186
Si9 -0.02759 0.04128 -0.06200
Si10 0.00044 -0.00332 0.00796
Si11 -0.09833 0.01093 -0.10541
Si12 0.00012 -0.00348 0.00321
Ge1 -0.00155 -0.00158 0.00483
Ge2 -0.00464 -0.00763 -0.01626
Ge3 -0.00349 -0.00002 0.01520
Ge4 -0.00149 0.00368 -0.00404
Sn1 -0.00213 -0.00002 0.00446
Sn2 -0.00349 -0.00738 -0.00047
Sn3 -0.00483 0.00798 0.00025
Sn4 0.00290 -0.00140 0.00177

O23 moved by 0.01500 -0.00002 -0.00001
O1 0.00003 -0.00025 -0.00095
O2 -0.00206 -0.00385 -0.00191
O3 -0.00118 0.00417 0.00012
O4 -0.00190 -0.00041 -0.00439
O5 0.00131 0.00783 0.00685
O6 -0.00199 -0.00965 -0.01230
O7 -0.00172 0.00166 -0.00056
O8 0.00271 0.00378 0.00034
O9 0.00219 -0.00592 -0.00169
O10 0.00456 0.00003 0.00504
O11 -0.00331 -0.00432 0.00564
O12 0.00246 0.00392 -0.00610
O13 0.00388 -0.01341 0.00022
O14 -0.00448 0.01915 -0.00123
O15 0.00143 -0.00107 0.00147
O16 -0.00203 0.00099 -0.00108
O17 -0.00073 -0.00128 -0.00208
O18 0.00111 0.00132 0.00153
O19 0.00204 -0.00218 -0.00054
O20 0.01704 0.00736 -0.01658
O21 0.00001 -0.00418 -0.00998
O22 0.00881 0.00278 0.02049
O23 -0.13969 -0.01505 0.14321
O24 -0.00067 -0.00219 -0.00146
O25 -0.00123 -0.00266 0.01028
O26 0.00047 0.00166 0.00243
O27 0.01764 -0.00377 0.00075
O28 0.00238 0.00072 0.00364
O29 -0.00087 -0.00205 0.00317
O30 0.00975 0.00302 -0.02777
O31 -0.00543 -0.02397 -0.00257
O32 0.00054 0.00989 -0.00080
O33 0.00179 -0.00020 -0.00184
O34 -0.00167 -0.00058 -0.00285
O35 0.00182 0.00037 -0.00334
O36 0.00040 -0.00073 0.00170
Si1 0.00116 0.00228 0.00005
Si2 -0.00119 0.00026 -0.00170
Si3 0.00117 -0.00161 0.00303
Si4 -0.00359 0.00342 -0.00310
Si5 0.00302 -0.00658 0.00738
Si6 0.00047 0.00034 0.00040
Si7 -0.00058 0.00087 0.00094
Si8 0.00319 0.00463 0.00123
Si9 -0.01916 0.00049 0.00183
Si10 -0.01017 0.00231 0.00445
Si11 0.03941 0.01329 0.00385
Si12 -0.00054 -0.00415 -0.00234
Ge1 -0.00137 -0.00138 0.00087
Ge2 0.00168 0.00491 -0.00126
Ge3 0.07729 0.01405 -0.12614
Ge4 -0.00354 -0.00287 0.00028
Sn1 -0.00274 -0.00039 0.00164
Sn2 0.00269 0.00031 0.00030
Sn3 -0.00403 -0.00013 0.00217
Sn4 0.00341 -0.00096 -0.00072

O23 moved by -0.01500 0.00002 0.00001
O1 0.00041 -0.00044 0.00009
O2 -0.00246 -0.00407 -0.00087
O3 -0.00120 0.00465 0.00115
O4 -0.00162 -0.00030 -0.00347
O5 0.00117 0.00809 0.00888
O6 -0.00223 -0.00937 -0.01013
O7 -0.00131 0.00134 0.00051
O8 0.00232 0.00361 0.00139
O9 0.00208 -0.00541 -0.00054
O10 0.00485 0.00023 0.00587
O11 -0.00346 -0.00430 0.00686
O12 0.00234 0.00382 -0.00525
O13 0.00392 -0.01325 0.00101
O14 -0.00455 0.01926 -0.00039
O15 0.00255 -0.00174 0.00273
O16 -0.00175 0.00107 0.00044
O17 -0.00101 -0.00161 -0.00114
O18 0.00120 0.00106 0.00172
O19 -0.00020 -0.00092 -0.00143
O20 -0.01903 -0.01082 0.01579
O21 -0.00088 0.00897 0.01113
O22 -0.01377 -0.00452 -0.02856
O23 0.14073 0.02745 -0.12279
O24 -0.00171 -0.00760 -0.00888
O25 0.00000 0.00328 -0.01012
O26 0.00204 0.00263 0.00010
O27 -0.01640 0.00019 -0.00090
O28 0.00030 0.00297 0.00326
O29 0.00120 -0.00103 0.00284
O30 -0.00618 0.00261 0.01978
O31 0.01033 0.00406 0.00590
O32 -0.00330 0.00557 -0.00097
O33 -0.00014 0.00018 0.00268
O34 0.00006 0.00072 -0.00070
O35 -0.00158 0.00123 -0.00327
O36 -0.00047 -0.00112 0.00529
Si1 0.00068 0.00153 -0.00175
Si2 -0.00133 0.00035 -0.00391
Si3 0.00119 -0.00142 0.00084
Si4 -0.00377 0.00306 -0.00545
Si5 0.00318 -0.00681 0.00479
Si6 0.00063 0.00046 -0.00216
Si7 -0.00029 0.00081 -0.00162
Si8 0.00027 -0.00229 -0.00719
Si9 0.01531 -0.00744 0.00426
Si10 0.01153 -0.00276 -0.00200
Si11 -0.04171 -0.00924 -0.01134
Si12 0.00015 -0.00080 0.00520
Ge1 -0.00122 -0.00145 -0.00102
Ge2 -0.00317 -0.00005 0.00060
Ge3 -0.07669 -0.01674 0.12062
Ge4 0.00338 0.00366 0.00250
Sn1 -0.00137 -0.00007 0.00040
Sn2 0.00170 0.00089 -0.00137
Sn3 -0.00345 0.00245 0.00274
Sn4 0.00270 -0.00061 -0.00211

O23 moved by -0.00077 0.01498 0.00000
O1 0.00056 -0.00053 0.00050
O2 -0.00261 -0.00412 -0.00039
O3 -0.00131 0.00481 0.00188
O4 -0.00154 -0.00025 -0.00309
O5 0.00110 0.00822 0.00979
O6 -0.00231 -0.00928 -0.00933
O7 -0.00116 0.00142 0.00095
O8 0.00217 0.00354 0.00181
O9 0.00205 -0.00520 -0.00005
O10 0.00504 -0.00008 0.00621
O11 -0.00367 -0.00468 0.00715
O12 0.00230 0.00381 -0.00485
O13 0.00393 -0.01321 0.00134
O14 -0.00446 0.01939 -0.00012
O15 0.00179 -0.00049 0.00366
O16 -0.00161 0.00095 0.00091
O17 -0.00108 -0.00148 -0.00078
O18 0.00057 0.00063 0.00311
O19 -0.00242 0.00848 -0.00533
O20 0.00473 -0.00513 -0.00918
O21 -0.00729 0.00925 0.02145
O22 0.00512 -0.01072 0.00403
O23 -0.01385 -0.18169 -0.16321
O24 0.00155 0.00253 -0.00420
O25 0.00182 -0.00722 -0.00306
O26 0.00527 0.00868 -0.00217
O27 -0.00426 0.00145 -0.01117
O28 0.00055 0.00526 0.00491
O29 0.00123 0.00014 0.00438
O30 0.00215 -0.00685 -0.00568
O31 0.00088 0.03697 0.02752
O32 -0.00168 0.01157 -0.00200
O33 0.00083 -0.00021 -0.00112
O34 0.00066 0.00402 0.00005
O35 0.00047 -0.00081 -0.00522
O36 -0.00125 -0.00203 0.00773
Si1 0.00107 0.00249 -0.00319
Si2 -0.00136 0.00039 -0.00481
Si3 0.00099 -0.00160 -0.00007
Si4 -0.00383 0.00291 -0.00652
Si5 0.00311 -0.00682 0.00401
Si6 0.00074 0.00033 -0.00333
Si7 -0.00019 0.00080 -0.00265
Si8 -0.00041 -0.00438 -0.01277
Si9 -0.00266 0.01107 0.01370
Si10 0.00001 -0.00160 0.00681
Si11 0.00875 0.13575 0.15111
Si12 0.00096 -0.00853 -0.00030
Ge1 -0.00122 -0.00153 -0.00188
Ge2 -0.00810 -0.02166 0.00251
Ge3 0.01122 0.03183 -0.02602
Ge4 -0.00459 -0.01619 0.00914
Sn1 -0.00117 0.00148 -0.00008
Sn2 0.00250 -0.00073 -0.00058
Sn3 -0.00341 0.00024 0.00049
Sn4 0.00332 -0.00140 -0.00201

O23 moved by 0.00077 -0.01498 0.00000
O1 -0.00011 -0.00016 -0.00134
O2 -0.00192 -0.00381 -0.00235
O3 -0.00108 0.00402 -0.00057
O4 -0.00197 -0.00046 -0.00475
O5 0.00138 0.00771 0.00600
O6 -0.00192 -0.00972 -0.01305
O7 -0.00185 0.00158 -0.00097
O8 0.00285 0.00385 -0.00005
O9 0.00223 -0.00611 -0.00215
O10 0.00437 0.00034 0.00472
O11 -0.00311 -0.00394 0.00537
O12 0.00249 0.00392 -0.00647
O13 0.00387 -0.01345 -0.00008
O14 -0.00456 0.01902 -0.00148
O15 0.00219 -0.00231 0.00057
O16 -0.00216 0.00111 -0.00152
O17 -0.00068 -0.00143 -0.00242
O18 0.00172 0.00173 0.00018
O19 0.00419 -0.01151 0.00335
O20 -0.00704 0.00125 0.00881
O21 0.00651 -0.00436 -0.02030
O22 -0.01011 0.00876 -0.01248
O23 0.01491 0.19173 0.16627
O24 -0.00399 -0.01241 -0.00631
O25 -0.00300 0.00777 0.00339
O26 -0.00270 -0.00433 0.00464
O27 0.00551 -0.00471 0.01080
O28 0.00211 -0.00157 0.00197
O29 -0.00088 -0.00321 0.00161
O30 0.00138 0.01240 -0.00256
O31 0.00374 -0.05549 -0.02329
O32 -0.00112 0.00378 0.00022
O33 0.00083 0.00019 0.00205
O34 -0.00221 -0.00383 -0.00353
O35 -0.00023 0.00242 -0.00142
O36 0.00118 0.00019 -0.00073
Si1 0.00077 0.00132 0.00144
Si2 -0.00116 0.00022 -0.00087
Si3 0.00137 -0.00144 0.00388
Si4 -0.00353 0.00356 -0.00209
Si5 0.00310 -0.00658 0.00810
Si6 0.00036 0.00047 0.00151
Si7 -0.00067 0.00088 0.00190
Si8 0.00387 0.00668 0.00675
Si9 -0.00116 -0.01799 -0.00753
Si10 0.00146 0.00125 -0.00450
Si11 -0.01016 -0.12877 -0.14801
Si12 -0.00135 0.00365 0.00327
Ge1 -0.00137 -0.00130 0.00168
Ge2 0.00641 0.02624 -0.00313
Ge3 -0.01096 -0.03586 0.02671
Ge4 0.00452 0.01687 -0.00628
Sn1 -0.00295 -0.00196 0.00208
Sn2 0.00188 0.00189 -0.00052
Sn3 -0.00407 0.00209 0.00438
Sn4 0.00279 -0.00015 -0.00086

O23 moved by -0.00086 -0.00142 0.01491
O1 0.00234 -0.00134 0.00528
O2 -0.00430 -0.00497 0.00427
O3 -0.00169 0.00678 0.00722
O4 0.00000 0.00029 0.00075
O5 0.00046 0.00940 0.01877
O6 -0.00321 -0.00813 -0.00006
O7 0.00056 0.00048 0.00563
O8 0.00050 0.00279 0.00642
O9 0.00159 -0.00318 0.00494
O10 0.00632 0.00008 0.01010
O11 -0.00447 -0.00517 0.01141
O12 0.00157 0.00287 -0.00115
O13 0.00399 -0.01230 0.00475
O14 -0.00442 0.02016 0.00341
O15 0.00311 -0.00010 0.00974
O16 0.00044 0.00100 0.00711
O17 -0.00349 -0.00387 0.00323
O18 -0.00017 0.00017 0.00755
O19 -0.00114 -0.00140 -0.00756
O20 -0.01856 -0.01401 0.00873
O21 -0.01016 0.02195 0.02178
O22 0.01849 0.00982 0.01709
O23 0.13417 -0.14208 -0.71823
O24 0.00189 -0.00454 -0.02357
O25 0.01561 -0.01514 0.03521
O26 0.00587 0.00424 -0.00857
O27 0.00050 -0.01545 -0.01596
O28 -0.00110 0.00521 0.00263
O29 0.00303 0.00049 0.00192
O30 -0.02681 0.00308 0.04042
O31 0.00332 0.01945 -0.00206
O32 -0.00241 -0.00376 -0.00311
O33 0.00647 -0.00321 0.01001
O34 -0.00057 0.00146 -0.00392
O35 -0.00493 -0.00824 0.00185
O36 -0.00130 -0.00062 0.00889
Si1 0.00129 0.00240 -0.01252
Si2 -0.00184 0.00038 -0.01458
Si3 0.00050 -0.00133 -0.00999
Si4 -0.00451 0.00136 -0.01633
Si5 0.00290 -0.00804 -0.00684
Si6 0.00157 0.00047 -0.01479
Si7 0.00086 0.00074 -0.01394
Si8 -0.00157 -0.01083 -0.01534
Si9 0.01176 0.02650 0.00998
Si10 -0.01194 0.02149 -0.00446
Si11 0.00918 0.14242 0.30010
Si12 0.00059 0.00385 0.01439
Ge1 -0.00075 -0.00117 -0.01014
Ge2 -0.00725 -0.00906 0.01053
Ge3 -0.12129 -0.03934 0.29986
Ge4 -0.00292 0.00565 0.03295
Sn1 -0.00284 -0.00129 -0.00741
Sn2 0.00297 0.00499 -0.00524
Sn3 -0.00169 -0.00356 -0.00332
Sn4 0.00349 0.00218 -0.00786

O23 moved by 0.00086 0.00142 -0.01491
O1 -0.00190 0.00066 -0.00615
O2 -0.00021 -0.00295 -0.00705
O3 -0.00070 0.00203 -0.00595
O4 -0.00351 -0.00101 -0.00862
O5 0.00202 0.00652 -0.00306
O6 -0.00101 -0.01088 -0.02240
O7 -0.00359 0.00252 -0.00569
O8 0.00454 0.00460 -0.00470
O9 0.00269 -0.00815 -0.00719
O10 0.00308 0.00018 0.00080
O11 -0.00230 -0.00344 0.00108
O12 0.00324 0.00487 -0.01021
O13 0.00381 -0.01437 -0.00352
O14 -0.00460 0.01824 -0.00503
O15 0.00086 -0.00271 -0.00556
O16 -0.00423 0.00106 -0.00777
O17 0.00176 0.00098 -0.00646
O18 0.00250 0.00223 -0.00431
O19 0.00294 -0.00166 0.00557
O20 0.01663 0.01048 -0.00912
O21 0.00963 -0.01745 -0.02092
O22 -0.02321 -0.01127 -0.02534
O23 -0.14942 0.13469 0.73836
O24 -0.00427 -0.00520 0.01335
O25 -0.01736 0.01617 -0.03610
O26 -0.00338 0.00005 0.01110
O27 0.00060 0.01223 0.01538
O28 0.00381 -0.00156 0.00428
O29 -0.00272 -0.00360 0.00411
O30 0.02963 0.00268 -0.04729
O31 0.00155 -0.03954 0.00512
O32 -0.00037 0.01926 0.00139
O33 -0.00490 0.00323 -0.00916
O34 -0.00107 -0.00134 0.00030
O35 0.00515 0.00980 -0.00850
O36 0.00123 -0.00124 -0.00191
Si1 0.00055 0.00141 0.01084
Si2 -0.00068 0.00023 0.00898
Si3 0.00187 -0.00170 0.01388
Si4 -0.00285 0.00513 0.00780
Si5 0.00331 -0.00535 0.01902
Si6 -0.00048 0.00032 0.01306
Si7 -0.00173 0.00094 0.01328
Si8 0.00506 0.01323 0.00941
Si9 -0.01546 -0.03318 -0.00361
Si10 0.01360 -0.02210 0.00669
Si11 -0.00957 -0.12153 -0.28477
Si12 -0.00098 -0.00879 -0.01165
Ge1 -0.00184 -0.00166 0.01001
Ge2 0.00578 0.01394 -0.01115
Ge3 0.13675 0.03892 -0.32728
Ge4 0.00276 -0.00506 -0.03028
Sn1 -0.00125 0.00083 0.00948
Sn2 0.00140 -0.00377 0.00420
Sn3 -0.00579 0.00583 0.00824
Sn4 0.00262 -0.00377 0.00503

O24 moved by 0.01500 -0.00002 -0.00001
O1 0.00006 -0.00021 -0.00086
O2 -0.00208 -0.00387 -0.00185
O3 -0.00115 0.00422 0.00013
O4 -0.00188 -0.00046 -0.00428
O5 0.00132 0.00785 0.00694
O6 -0.00203 -0.00962 -0.01207
O7 -0.00168 0.00159 -0.00047
O8 0.00268 0.00377 0.00045
O9 0.00216 -0.00589 -0.00152
O10 0.00458 0.00010 0.00507
O11 -0.00332 -0.00426 0.00589
O12 0.00248 0.00384 -0.00624
O13 0.00393 -0.01335 0.00028
O14 -0.00452 0.01912 -0.00115
O15 0.00188 -0.00149 0.00141
O16 -0.00246 0.00141 -0.00078
O17 -0.00114 -0.00141 -0.00155
O18 0.00127 0.00137 0.00117
O19 0.00048 -0.00403 0.00934
O20 -0.00173 -0.00211 0.00089
O21 0.01488 0.00296 -0.00026
O22 -0.00158 -0.00179 -0.00400
O23 0.00063 0.00825 0.01036
O24 -0.14784 -0.03505 0.11698
O25 0.00010 -0.00010 0.00041
O26 0.02082 0.01237 -0.01576
O27 0.00070 -0.00687 -0.00896
O28 0.01406 0.00542 0.02779
O29 0.00702 -0.00077 -0.02140
O30 0.00082 0.00254 -0.00397
O31 0.00422 -0.00758 0.00191
O32 -0.00936 -0.00336 -0.00469
O33 0.00005 -0.00065 -0.00048
O34 -0.00002 -0.00025 -0.00395
O35 0.00041 0.00099 -0.00484
O36 0.00160 -0.00153 0.00336
Si1 0.00084 0.00190 -0.00001
Si2 -0.00129 0.00021 -0.00195
Si3 0.00124 -0.00156 0.00290
Si4 -0.00373 0.00331 -0.00321
Si5 0.00316 -0.00655 0.00708
Si6 0.00045 0.00039 0.00024
Si7 -0.00053 0.00083 0.00069
Si8 -0.01529 0.00598 -0.00334
Si9 -0.00040 -0.00056 0.00682
Si10 0.00228 0.00206 0.00052
Si11 -0.00095 0.00088 -0.00592
Si12 0.04350 0.01452 0.02354
Ge1 -0.00102 -0.00098 0.00076
Ge2 -0.01182 0.00598 0.00169
Ge3 -0.00183 -0.00490 -0.00189
Ge4 0.08051 0.00849 -0.12414
Sn1 -0.00148 -0.00060 0.00177
Sn2 0.00149 0.00060 -0.00008
Sn3 -0.00334 0.00097 0.00309
Sn4 0.00287 -0.00214 -0.00188

O24 moved by -0.01500 0.00002 0.00001
O1 0.00040 -0.00048 0.00003
O2 -0.00245 -0.00406 -0.00089
O3 -0.00124 0.00462 0.00119
O4 -0.00162 -0.00026 -0.00355
O5 0.00116 0.00809 0.00887
O6 -0.00219 -0.00939 -0.01029
O7 -0.00133 0.00140 0.00046
O8 0.00234 0.00361 0.00131
O9 0.00211 -0.00542 -0.00067
O10 0.00483 0.00016 0.00587
O11 -0.00346 -0.00436 0.00664
O12 0.00232 0.00389 -0.00508
O13 0.00387 -0.01332 0.00098
O14 -0.00450 0.01929 -0.00044
O15 0.00210 -0.00131 0.00284
O16 -0.00132 0.00065 0.00019
O17 -0.00061 -0.00150 -0.00164
O18 0.00102 0.00100 0.00212
O19 0.00133 0.00095 -0.01120
O20 -0.00052 -0.00166 -0.00135
O21 -0.01581 0.00221 0.00136
O22 -0.00341 -0.00002 -0.00436
O23 -0.00040 0.00267 0.00355
O24 0.14424 0.02386 -0.13390
O25 -0.00136 0.00075 -0.00016
O26 -0.01860 -0.00843 0.01865
O27 0.00040 0.00369 0.00872
O28 -0.01144 -0.00181 -0.02124
O29 -0.00679 -0.00230 0.02724
O30 0.00267 0.00308 -0.00423
O31 0.00060 -0.01212 0.00153
O32 0.00655 0.01904 0.00303
O33 0.00161 0.00066 0.00137
O34 -0.00158 0.00041 0.00045
O35 -0.00018 0.00058 -0.00176
O36 -0.00168 -0.00035 0.00365
Si1 0.00100 0.00192 -0.00176
Si2 -0.00123 0.00040 -0.00375
Si3 0.00111 -0.00147 0.00089
Si4 -0.00364 0.00316 -0.00542
Si5 0.00305 -0.00685 0.00500
Si6 0.00065 0.00041 -0.00209
Si7 -0.00033 0.00085 -0.00147
Si8 0.01883 -0.00350 -0.00260
Si9 -0.00341 -0.00626 -0.00071
Si10 -0.00090 -0.00267 0.00188
Si11 -0.00083 0.00477 0.00098
Si12 -0.04298 -0.01805 -0.01840
Ge1 -0.00156 -0.00185 -0.00098
Ge2 0.01031 -0.00127 -0.00240
Ge3 0.00333 0.00184 0.00036
Ge4 -0.07986 -0.00786 0.13121
Sn1 -0.00263 0.00013 0.00023
Sn2 0.00290 0.00059 -0.00103
Sn3 -0.00414 0.00134 0.00178
Sn4 0.00325 0.00057 -0.00100

O24 moved by -0.00077 0.01498 0.00000
O1 0.00055 -0.00041 0.00053
O2 -0.00263 -0.00415 -0.00038
O3 -0.00128 0.00484 0.00179
O4 -0.00140 -0.00054 -0.00317
O5 0.00108 0.00819 0.00982
O6 -0.00231 -0.00923 -0.00922
O7 -0.00114 0.00129 0.00099
O8 0.00217 0.00357 0.00185
O9 0.00201 -0.00517 0.00013
O10 0.00495 0.00021 0.00634
O11 -0.00353 -0.00440 0.00711
O12 0.00213 0.00347 -0.00475
O13 0.00396 -0.01319 0.00131
O14 -0.00450 0.01937 -0.00004
O15 0.00227 -0.00145 0.00338
O16 -0.00212 0.00190 0.00118
O17 -0.00138 -0.00192 -0.00020
O18 0.00090 0.00106 0.00258
O19 0.00451 -0.00970 -0.00121
O20 0.00318 0.00467 -0.00428
O21 -0.00291 0.00461 -0.01017
O22 -0.00329 0.00252 -0.00265
O23 0.00282 0.01297 0.00809
O24 -0.02375 -0.18171 -0.17234
O25 -0.00424 0.01032 -0.00366
O26 0.00922 -0.00058 -0.00922
O27 -0.00571 0.00430 0.01954
O28 0.00887 -0.00815 0.01083
O29 0.00016 -0.01186 0.00317
O30 0.00281 0.00456 -0.00273
O31 0.00197 -0.00589 0.00034
O32 0.00024 0.05225 0.02384
O33 0.00247 0.00462 0.00216
O34 -0.00041 -0.00035 -0.00310
O35 -0.00100 -0.00039 0.00093
O36 0.00018 -0.00266 0.00172
Si1 0.00103 0.00186 -0.00278
Si2 -0.00144 0.00024 -0.00477
Si3 0.00107 -0.00144 -0.00022
Si4 -0.00374 0.00312 -0.00639
Si5 0.00299 -0.00703 0.00371
Si6 0.00073 0.00045 -0.00336
Si7 -0.00016 0.00066 -0.00279
Si8 0.00197 0.01609 0.00754
Si9 -0.00431 -0.00882 -0.00688
Si10 -0.00610 -0.02600 0.00466
Si11 0.00071 -0.00364 -0.00439
Si12 0.01354 0.12565 0.13990
Ge1 -0.00115 -0.00088 -0.00243
Ge2 -0.00245 0.00244 0.00647
Ge3 -0.00337 -0.01715 0.00709
Ge4 0.00471 0.03193 -0.01343
Sn1 -0.00182 -0.00139 0.00105
Sn2 0.00299 0.00227 -0.00183
Sn3 -0.00343 0.00059 0.00171
Sn4 0.00335 -0.00188 -0.00339

O24 moved by 0.00077 -0.01498 0.00000
O1 -0.00010 -0.00029 -0.00138
O2 -0.00189 -0.00377 -0.00239
O3 -0.00111 0.00399 -0.00050
O4 -0.00211 -0.00017 -0.00469
O5 0.00140 0.00774 0.00594
O6 -0.00192 -0.00978 -0.01320
O7 -0.00189 0.00171 -0.00103
O8 0.00286 0.00382 -0.00011
O9 0.00227 -0.00615 -0.00235
O10 0.00446 0.00005 0.00458
O11 -0.00324 -0.00422 0.00540
O12 0.00267 0.00427 -0.00659
O13 0.00384 -0.01347 -0.00006
O14 -0.00453 0.01904 -0.00157
O15 0.00170 -0.00135 0.00083
O16 -0.00166 0.00015 -0.00181
O17 -0.00036 -0.00097 -0.00301
O18 0.00141 0.00132 0.00069
O19 -0.00274 0.00666 -0.00086
O20 -0.00550 -0.00850 0.00389
O21 0.00192 0.00028 0.01146
O22 -0.00167 -0.00433 -0.00569
O23 -0.00255 -0.00195 0.00600
O24 0.02081 0.17309 0.17263
O25 0.00305 -0.00975 0.00392
O26 -0.00666 0.00499 0.01167
O27 0.00672 -0.00756 -0.01977
O28 -0.00617 0.01199 -0.00383
O29 0.00012 0.00887 0.00289
O30 0.00066 0.00106 -0.00546
O31 0.00289 -0.01369 0.00312
O32 -0.00290 -0.03792 -0.02641
O33 -0.00087 -0.00468 -0.00134
O34 -0.00120 0.00052 -0.00048
O35 0.00122 0.00195 -0.00753
O36 -0.00026 0.00078 0.00531
Si1 0.00081 0.00195 0.00106
Si2 -0.00108 0.00037 -0.00087
Si3 0.00128 -0.00159 0.00407
Si4 -0.00362 0.00336 -0.00218
Si5 0.00321 -0.00637 0.00843
Si6 0.00037 0.00034 0.00158
Si7 -0.00071 0.00103 0.00208
Si8 0.00150 -0.01363 -0.01355
Si9 0.00050 0.00205 0.01302
Si10 0.00767 0.02571 -0.00229
Si11 -0.00247 0.00922 -0.00066
Si12 -0.01462 -0.13191 -0.14471
Ge1 -0.00144 -0.00195 0.00226
Ge2 0.00084 0.00218 -0.00704
Ge3 0.00477 0.01418 -0.00870
Ge4 -0.00352 -0.03053 0.01381
Sn1 -0.00229 0.00095 0.00098
Sn2 0.00140 -0.00106 0.00076
Sn3 -0.00404 0.00170 0.00319
Sn4 0.00277 0.00029 0.00055

O24 moved by -0.00086 -0.00142 0.01491
O1 0.00222 -0.00124 0.00515
O2 -0.00442 -0.00509 0.00452
O3 -0.00169 0.00666 0.00710
O4 -0.00010 -0.00024 0.00073
O5 0.00037 0.00934 0.01926
O6 -0.00318 -0.00800 0.00001
O7 0.00078 0.00029 0.00603
O8 0.00051 0.00285 0.00645
O9 0.00156 -0.00293 0.00537
O10 0.00646 0.00058 0.01023
O11 -0.00442 -0.00524 0.01097
O12 0.00144 0.00295 -0.00042
O13 0.00407 -0.01258 0.00479
O14 -0.00451 0.02051 0.00358
O15 0.00458 -0.00144 0.00990
O16 -0.00072 0.00217 0.00733
O17 -0.00202 -0.00198 0.00392
O18 -0.00156 -0.00146 0.00736
O19 0.01359 -0.01269 0.03409
O20 0.00352 -0.00001 -0.01091
O21 -0.00175 -0.01188 -0.01487
O22 -0.00462 0.00190 -0.00496
O23 0.00350 0.00579 -0.01153
O24 0.14259 -0.14367 -0.72517
O25 -0.00317 0.00174 -0.00700
O26 -0.01880 -0.01100 0.01115
O27 -0.00810 0.01545 0.01755
O28 0.02218 0.01121 0.02311
O29 -0.02765 -0.00229 0.05009
O30 0.00432 0.00456 -0.00497
O31 0.00146 -0.02075 -0.00037
O32 0.00090 0.03825 -0.00339
O33 0.00103 0.00166 -0.00238
O34 0.00337 -0.00255 0.00682
O35 -0.00117 0.00100 0.00188
O36 -0.00506 -0.00969 0.00831
Si1 0.00165 0.00244 -0.01165
Si2 -0.00194 0.00048 -0.01450
Si3 0.00057 -0.00140 -0.01066
Si4 -0.00418 0.00190 -0.01715
Si5 0.00257 -0.00866 -0.00660
Si6 0.00149 0.00087 -0.01529
Si7 0.00102 0.00034 -0.01412
Si8 0.01627 0.03151 0.00397
Si9 -0.00472 -0.01428 -0.00817
Si10 -0.00554 -0.01376 0.01280
Si11 -0.00109 0.00930 0.00967
Si12 0.01888 0.11621 0.27481
Ge1 -0.00115 -0.00125 -0.01184
Ge2 -0.01036 0.02199 -0.00712
Ge3 -0.00193 0.00442 0.03179
Ge4 -0.13838 -0.02467 0.32746
Sn1 -0.00157 0.00425 -0.00335
Sn2 0.00131 -0.00021 -0.00896
Sn3 -0.00357 0.00403 -0.00414
Sn4 0.00521 -0.00572 -0.00666

O24 moved by 0.00086 0.00142 -0.01491
O1 -0.00176 0.00054 -0.00596
O2 -0.00012 -0.00284 -0.00725
O3 -0.00070 0.00217 -0.00577
O4 -0.00339 -0.00047 -0.00855
O5 0.00211 0.00660 -0.00344
O6 -0.00105 -0.01099 -0.02236
O7 -0.00379 0.00269 -0.00603
O8 0.00451 0.00453 -0.00468
O9 0.00271 -0.00838 -0.00755
O10 0.00296 -0.00032 0.00072
O11 -0.00236 -0.00339 0.00157
O12 0.00336 0.00478 -0.01089
O13 0.00373 -0.01408 -0.00352
O14 -0.00451 0.01791 -0.00517
O15 -0.00058 -0.00137 -0.00564
O16 -0.00306 -0.00011 -0.00791
O17 0.00025 -0.00094 -0.00709
O18 0.00385 0.00383 -0.00406
O19 -0.01135 0.00933 -0.03493
O20 -0.00577 -0.00376 0.01045
O21 0.00087 0.01673 0.01635
O22 -0.00038 -0.00367 -0.00342
O23 -0.00327 0.00509 0.02534
O24 -0.12813 0.15008 0.70851
O25 0.00194 -0.00113 0.00727
O26 0.02092 0.01501 -0.00868
O27 0.00890 -0.01841 -0.01757
O28 -0.01974 -0.00784 -0.01626
O29 0.02866 -0.00092 -0.04555
O30 -0.00082 0.00109 -0.00325
O31 0.00338 0.00101 0.00377
O32 -0.00368 -0.02243 0.00199
O33 0.00066 -0.00163 0.00334
O34 -0.00491 0.00267 -0.01034
O35 0.00140 0.00057 -0.00847
O36 0.00500 0.00785 -0.00127
Si1 0.00019 0.00137 0.00987
Si2 -0.00058 0.00012 0.00878
Si3 0.00178 -0.00163 0.01443
Si4 -0.00319 0.00457 0.00850
Si5 0.00363 -0.00475 0.01866
Si6 -0.00039 -0.00007 0.01342
Si7 -0.00187 0.00134 0.01333
Si8 -0.01291 -0.02926 -0.01020
Si9 0.00089 0.00741 0.01425
Si10 0.00689 0.01311 -0.01044
Si11 -0.00067 -0.00365 -0.01451
Si12 -0.02186 -0.13591 -0.29160
Ge1 -0.00142 -0.00157 0.01161
Ge2 0.00859 -0.01712 0.00662
Ge3 0.00341 -0.00730 -0.03321
Ge4 0.12411 0.02440 -0.29909
Sn1 -0.00252 -0.00475 0.00532
Sn2 0.00305 0.00141 0.00781
Sn3 -0.00390 -0.00170 0.00900
Sn4 0.00090 0.00419 0.00377

O25 moved by 0.01500 -0.00002 -0.00001
O1 0.00078 -0.00045 0.00099
O2 -0.00270 -0.00418 -0.00015
O3 -0.00130 0.00489 0.00204
O4 -0.00114 -0.00038 -0.00303
O5 0.00107 0.00826 0.01018
O6 -0.00234 -0.00921 -0.00874
O7 -0.00105 0.00126 0.00123
O8 0.00206 0.00351 0.00214
O9 0.00200 -0.00523 0.00017
O10 0.00507 0.00017 0.00649
O11 -0.00362 -0.00451 0.00732
O12 0.00219 0.00328 -0.00476
O13 0.00392 -0.01293 0.00148
O14 -0.00450 0.01946 0.00013
O15 0.00236 -0.00123 0.00378
O16 -0.00088 0.00122 0.00176
O17 -0.00124 -0.00304 -0.00060
O18 0.00071 0.00077 0.00291
O19 0.00108 -0.00199 -0.00078
O20 0.07756 0.00112 -0.01491
O21 0.02057 -0.02124 -0.00428
O22 -0.00134 -0.00021 -0.00255
O23 -0.00058 0.00783 0.02372
O24 -0.00046 -0.00851 -0.00807
O25 -0.49693 0.26858 -0.17687
O26 0.00143 0.00153 0.00113
O27 0.00095 -0.00254 0.00035
O28 0.00402 -0.00426 0.00019
O29 -0.00209 -0.00521 0.00054
O30 0.00032 0.00290 -0.00173
O31 0.00229 -0.00751 0.00210
O32 0.00043 -0.01182 -0.00429
O33 0.04225 -0.01979 0.02995
O34 -0.00050 0.00018 -0.00083
O35 -0.00056 -0.00009 -0.00190
O36 0.00400 0.00121 -0.00305
Si1 0.00106 0.00205 -0.00329
Si2 -0.00139 0.00000 -0.00539
Si3 0.00103 -0.00150 -0.00071
Si4 -0.00378 0.00289 -0.00649
Si5 0.00302 -0.00707 0.00328
Si6 0.00076 0.00047 -0.00389
Si7 -0.00024 0.00090 -0.00341
Si8 0.00206 0.01259 0.01837
Si9 -0.00109 -0.00219 0.00100
Si10 0.20023 -0.14503 0.02395
Si11 -0.00120 -0.00387 -0.00897
Si12 -0.00280 0.00882 0.00363
Ge1 -0.00110 -0.00087 -0.00204
Ge2 -0.00131 0.00197 -0.00084
Ge3 0.15919 -0.07217 0.13130
Ge4 -0.00125 0.00297 0.00195
Sn1 -0.00315 -0.00849 -0.00496
Sn2 0.00237 0.00099 -0.00195
Sn3 -0.00356 0.00097 0.00107
Sn4 -0.00265 0.00477 -0.00466

O25 moved by -0.01500 0.00002 0.00001
O1 -0.00033 -0.00024 -0.00183
O2 -0.00182 -0.00374 -0.00261
O3 -0.00109 0.00393 -0.00075
O4 -0.00236 -0.00033 -0.00483
O5 0.00141 0.00768 0.00558
O6 -0.00189 -0.00980 -0.01367
O7 -0.00197 0.00173 -0.00126
O8 0.00297 0.00388 -0.00040
O9 0.00227 -0.00609 -0.00239
O10 0.00434 0.00009 0.00443
O11 -0.00315 -0.00411 0.00519
O12 0.00261 0.00446 -0.00658
O13 0.00388 -0.01373 -0.00023
O14 -0.00453 0.01894 -0.00174
O15 0.00162 -0.00157 0.00043
O16 -0.00288 0.00081 -0.00240
O17 -0.00052 0.00015 -0.00262
O18 0.00160 0.00160 0.00035
O19 0.00071 -0.00106 -0.00123
O20 -0.07987 -0.00433 0.01527
O21 -0.02114 0.02546 0.00574
O22 -0.00365 -0.00162 -0.00583
O23 0.00063 0.00303 -0.00983
O24 -0.00191 -0.00126 -0.00233
O25 0.50132 -0.27900 0.16636
O26 0.00111 0.00279 0.00137
O27 0.00023 -0.00078 -0.00078
O28 -0.00130 0.00789 0.00672
O29 0.00239 0.00212 0.00548
O30 0.00318 0.00272 -0.00649
O31 0.00255 -0.01215 0.00134
O32 -0.00293 0.02687 0.00253
O33 -0.04128 0.02038 -0.02992
O34 -0.00111 -0.00002 -0.00272
O35 0.00079 0.00167 -0.00473
O36 -0.00405 -0.00308 0.01001
Si1 0.00078 0.00177 0.00157
Si2 -0.00112 0.00061 -0.00026
Si3 0.00133 -0.00153 0.00454
Si4 -0.00358 0.00359 -0.00209
Si5 0.00319 -0.00632 0.00886
Si6 0.00035 0.00033 0.00210
Si7 -0.00063 0.00079 0.00270
Si8 0.00146 -0.01012 -0.02427
Si9 -0.00273 -0.00462 0.00516
Si10 -0.21455 0.16051 -0.02219
Si11 -0.00058 0.00958 0.00405
Si12 0.00240 -0.01364 -0.00079
Ge1 -0.00149 -0.00197 0.00187
Ge2 -0.00026 0.00274 0.00021
Ge3 -0.14735 0.06405 -0.12162
Ge4 0.00108 -0.00225 0.00091
Sn1 -0.00109 0.00808 0.00705
Sn2 0.00202 0.00021 0.00088
Sn3 -0.00392 0.00134 0.00383
Sn4 0.00887 -0.00640 0.00187

O25 moved by -0.00077 0.01498 0.00000
O1 0.00011 -0.00081 -0.00102
O2 -0.00200 -0.00381 -0.00207
O3 -0.00114 0.00413 -0.00016
O4 -0.00210 0.00068 -0.00427
O5 0.00142 0.00790 0.00654
O6 -0.00196 -0.00974 -0.01262
O7 -0.00178 0.00165 -0.00072
O8 0.00272 0.00366 0.00022
O9 0.00228 -0.00608 -0.00230
O10 0.00451 0.00009 0.00487
O11 -0.00326 -0.00422 0.00565
O12 0.00289 0.00524 -0.00675
O13 0.00369 -0.01331 0.00030
O14 -0.00452 0.01905 -0.00133
O15 0.00177 -0.00146 0.00118
O16 0.00047 -0.00260 -0.00168
O17 0.00113 0.00075 -0.00361
O18 0.00137 0.00137 0.00093
O19 0.00054 -0.00072 -0.00129
O20 -0.01845 -0.01754 0.00633
O21 -0.02145 0.02308 0.00399
O22 -0.00355 -0.00202 -0.00573
O23 -0.00287 -0.00227 -0.01061
O24 -0.00165 0.00535 -0.00261
O25 0.30454 -0.27907 0.07651
O26 0.00155 0.00371 0.00166
O27 0.00032 -0.00073 -0.00133
O28 -0.00480 0.01351 0.00405
O29 0.00336 0.00878 0.00385
O30 0.00269 0.00250 -0.00588
O31 0.00294 -0.01201 0.00248
O32 -0.02336 0.06869 -0.00056
O33 -0.01965 -0.00113 -0.01548
O34 -0.00094 0.00019 -0.00193
O35 0.00063 0.00143 -0.00443
O36 -0.00293 -0.00130 0.00937
Si1 0.00085 0.00187 0.00052
Si2 -0.00098 0.00072 -0.00206
Si3 0.00126 -0.00155 0.00339
Si4 -0.00397 0.00268 -0.00298
Si5 0.00316 -0.00646 0.00767
Si6 0.00044 0.00031 0.00082
Si7 -0.00065 0.00139 0.00142
Si8 0.00211 -0.01805 -0.02346
Si9 -0.00239 -0.00384 0.00494
Si10 -0.16265 0.17465 -0.00098
Si11 -0.00143 0.00966 0.00166
Si12 0.00251 -0.03469 0.00315
Ge1 -0.00124 -0.00351 0.00275
Ge2 -0.00045 0.00148 -0.00134
Ge3 -0.05560 0.05934 -0.04728
Ge4 0.00053 -0.00450 0.00266
Sn1 -0.00482 0.00850 0.00080
Sn2 0.00206 0.00014 0.00027
Sn3 -0.00387 0.00136 0.00314
Sn4 0.00263 -0.00243 0.00335

O25 moved by 0.00077 -0.01498 0.00000
O1 0.00034 0.00012 0.00017
O2 -0.00252 -0.00411 -0.00069
O3 -0.00125 0.00469 0.00145
O4 -0.00140 -0.00139 -0.00358
O5 0.00107 0.00803 0.00921
O6 -0.00226 -0.00927 -0.00979
O7 -0.00124 0.00135 0.00069
O8 0.00231 0.00373 0.00152
O9 0.00200 -0.00525 0.00008
O10 0.00490 0.00017 0.00604
O11 -0.00351 -0.00440 0.00686
O12 0.00191 0.00250 -0.00459
O13 0.00411 -0.01335 0.00094
O14 -0.00451 0.01935 -0.00029
O15 0.00221 -0.00135 0.00303
O16 -0.00423 0.00463 0.00104
O17 -0.00288 -0.00365 0.00040
O18 0.00093 0.00101 0.00234
O19 0.00126 -0.00233 -0.00069
O20 0.01604 0.01354 -0.00666
O21 0.02101 -0.01847 -0.00248
O22 -0.00144 0.00020 -0.00267
O23 0.00304 0.01328 0.02439
O24 -0.00075 -0.01506 -0.00765
O25 -0.29272 0.27064 -0.07632
O26 0.00096 0.00060 0.00087
O27 0.00086 -0.00255 0.00092
O28 0.00739 -0.00976 0.00280
O29 -0.00297 -0.01184 0.00212
O30 0.00081 0.00312 -0.00236
O31 0.00191 -0.00769 0.00096
O32 0.01991 -0.05172 -0.00106
O33 0.02108 0.00098 0.01630
O34 -0.00066 -0.00004 -0.00162
O35 -0.00039 0.00016 -0.00220
O36 0.00289 -0.00052 -0.00241
Si1 0.00099 0.00194 -0.00223
Si2 -0.00154 -0.00011 -0.00358
Si3 0.00110 -0.00148 0.00045
Si4 -0.00339 0.00380 -0.00559
Si5 0.00305 -0.00694 0.00447
Si6 0.00066 0.00049 -0.00261
Si7 -0.00021 0.00030 -0.00213
Si8 0.00129 0.02034 0.01748
Si9 -0.00143 -0.00300 0.00123
Si10 0.15066 -0.16796 0.00274
Si11 -0.00035 -0.00388 -0.00649
Si12 -0.00286 0.02964 -0.00024
Ge1 -0.00134 0.00067 -0.00291
Ge2 -0.00113 0.00327 0.00069
Ge3 0.05809 -0.06148 0.04618
Ge4 -0.00064 0.00518 0.00005
Sn1 0.00068 -0.00900 0.00121
Sn2 0.00232 0.00105 -0.00134
Sn3 -0.00361 0.00095 0.00176
Sn4 0.00346 0.00092 -0.00620

O25 moved by -0.00086 -0.00142 0.01491
O1 0.00159 -0.00096 0.00318
O2 -0.00343 -0.00454 0.00185
O3 -0.00148 0.00569 0.00432
O4 -0.00046 0.00034 -0.00140
O5 0.00083 0.00878 0.01399
O6 -0.00269 -0.00875 -0.00484
O7 -0.00029 0.00090 0.00325
O8 0.00137 0.00316 0.00404
O9 0.00187 -0.00446 0.00210
O10 0.00566 0.00020 0.00813
O11 -0.00400 -0.00486 0.00902
O12 0.00181 0.00289 -0.00329
O13 0.00383 -0.01249 0.00295
O14 -0.00447 0.01987 0.00162
O15 0.00290 -0.00088 0.00652
O16 0.00108 -0.00005 0.00348
O17 -0.00381 -0.00414 0.00060
O18 -0.00005 0.00007 0.00503
O19 0.00119 -0.00208 -0.00081
O20 -0.00805 0.00509 -0.01394
O21 0.00384 -0.00679 -0.01489
O22 0.00067 0.00029 0.00071
O23 0.01075 0.00324 0.04418
O24 -0.00091 -0.00942 -0.01278
O25 -0.17387 0.07920 -0.20862
O26 0.00202 0.00262 0.00028
O27 0.00108 -0.00466 0.00004
O28 -0.00013 -0.00024 -0.00269
O29 0.00089 -0.00084 -0.00312
O30 -0.00145 0.00242 0.00104
O31 0.00235 -0.00425 0.00386
O32 0.00082 0.00465 -0.01436
O33 0.03090 -0.01491 0.01076
O34 0.00005 0.00059 0.00081
O35 -0.00144 -0.00150 0.00014
O36 0.00283 0.00423 -0.00423
Si1 0.00129 0.00232 -0.00724
Si2 -0.00136 -0.00003 -0.00972
Si3 0.00079 -0.00148 -0.00496
Si4 -0.00414 0.00202 -0.01054
Si5 0.00288 -0.00764 -0.00117
Si6 0.00110 0.00054 -0.00878
Si7 0.00008 0.00109 -0.00821
Si8 0.00281 0.00202 0.01741
Si9 -0.00052 0.00076 -0.00220
Si10 0.00884 -0.01346 0.06603
Si11 -0.00032 -0.01058 -0.01986
Si12 -0.00013 0.00094 0.01319
Ge1 -0.00111 -0.00089 -0.00512
Ge2 -0.00260 -0.00087 -0.00234
Ge3 0.12590 -0.03978 0.14162
Ge4 -0.00099 0.00479 0.00592
Sn1 -0.00800 -0.00556 -0.00192
Sn2 0.00267 0.00144 -0.00418
Sn3 -0.00326 0.00061 -0.00129
Sn4 0.00426 0.00536 -0.00357

O25 moved by 0.00086 0.00142 -0.01491
O1 -0.00114 0.00027 -0.00401
O2 -0.00110 -0.00339 -0.00460
O3 -0.00091 0.00314 -0.00301
O4 -0.00304 -0.00107 -0.00645
O5 0.00165 0.00715 0.00179
O6 -0.00154 -0.01026 -0.01754
O7 -0.00272 0.00209 -0.00326
O8 0.00365 0.00423 -0.00229
O9 0.00241 -0.00685 -0.00430
O10 0.00375 0.00005 0.00280
O11 -0.00277 -0.00377 0.00350
O12 0.00298 0.00484 -0.00803
O13 0.00397 -0.01417 -0.00169
O14 -0.00455 0.01855 -0.00322
O15 0.00108 -0.00193 -0.00228
O16 -0.00489 0.00214 -0.00408
O17 0.00207 0.00123 -0.00379
O18 0.00235 0.00231 -0.00175
O19 0.00060 -0.00098 -0.00121
O20 0.00609 -0.00874 0.01336
O21 -0.00464 0.01155 0.01618
O22 -0.00560 -0.00208 -0.00903
O23 -0.01019 0.00742 -0.02903
O24 -0.00146 -0.00041 0.00230
O25 0.16213 -0.07371 0.20483
O26 0.00053 0.00170 0.00218
O27 0.00010 0.00129 -0.00051
O28 0.00284 0.00389 0.00960
O29 -0.00057 -0.00227 0.00914
O30 0.00489 0.00320 -0.00919
O31 0.00249 -0.01533 -0.00042
O32 -0.00344 0.01032 0.01263
O33 -0.02968 0.01505 -0.00996
O34 -0.00165 -0.00044 -0.00437
O35 0.00166 0.00306 -0.00675
O36 -0.00292 -0.00610 0.01127
Si1 0.00055 0.00149 0.00549
Si2 -0.00116 0.00064 0.00404
Si3 0.00157 -0.00156 0.00877
Si4 -0.00322 0.00446 0.00193
Si5 0.00333 -0.00576 0.01327
Si6 0.00000 0.00026 0.00696
Si7 -0.00094 0.00059 0.00746
Si8 0.00067 0.00034 -0.02343
Si9 -0.00328 -0.00751 0.00834
Si10 -0.00545 0.01134 -0.06364
Si11 -0.00144 0.01604 0.01474
Si12 -0.00028 -0.00565 -0.01028
Ge1 -0.00148 -0.00193 0.00491
Ge2 0.00099 0.00554 0.00176
Ge3 -0.11639 0.03414 -0.13990
Ge4 0.00084 -0.00401 -0.00297
Sn1 0.00395 0.00503 0.00383
Sn2 0.00172 -0.00023 0.00309
Sn3 -0.00421 0.00169 0.00617
Sn4 0.00181 -0.00690 0.00065

O26 moved by 0.01500 -0.00002 -0.00001
O1 -0.00016 -0.00017 -0.00147
O2 -0.00184 -0.00376 -0.00252
O3 -0.00108 0.00400 -0.00061
O4 -0.00207 -0.00041 -0.00481
O5 0.00141 0.00770 0.00576
O6 -0.00191 -0.00978 -0.01329
O7 -0.00195 0.00169 -0.00111
O8 0.00289 0.00386 -0.00017
O9 0.00224 -0.00616 -0.00231
O10 0.00431 0.00018 0.00459
O11 -0.00312 -0.00404 0.00537
O12 0.00257 0.00404 -0.00661
O13 0.00387 -0.01349 -0.00016
O14 -0.00454 0.01890 -0.00163
O15 0.00156 -0.00196 0.00007
O16 -0.00217 0.00088 -0.00174
O17 -0.00057 -0.00124 -0.00263
O18 0.00166 0.00210 0.00027
O19 0.06286 -0.00930 0.00617
O20 -0.00255 -0.00213 0.00115
O21 -0.00037 0.00435 0.00158
O22 -0.00498 0.00280 -0.00308
O23 -0.00066 0.00939 0.01199
O24 0.01870 0.00430 -0.02346
O25 -0.00045 0.00060 0.00093
O26 -0.37760 -0.21627 0.15476
O27 -0.00056 0.00929 0.01071
O28 -0.00052 0.00148 0.00131
O29 0.00215 -0.00156 -0.00077
O30 0.00360 0.00764 -0.00393
O31 0.01546 0.01495 -0.00720
O32 -0.00001 0.00364 -0.00202
O33 0.00060 -0.00024 0.00024
O34 -0.00249 -0.00267 -0.01177
O35 -0.00027 0.00018 -0.00116
O36 0.00065 0.00017 0.00235
Si1 0.00072 0.00156 0.00133
Si2 -0.00114 0.00028 -0.00062
Si3 0.00137 -0.00151 0.00430
Si4 -0.00356 0.00353 -0.00191
Si5 0.00316 -0.00638 0.00832
Si6 0.00034 0.00034 0.00181
Si7 -0.00069 0.00091 0.00222
Si8 0.00034 -0.00118 -0.00181
Si9 -0.00404 -0.00804 -0.00620
Si10 0.00151 0.00215 0.00064
Si11 0.00607 -0.01428 -0.00430
Si12 0.00004 0.00701 0.01539
Ge1 -0.00136 -0.00146 0.00203
Ge2 0.13334 0.04468 -0.13307
Ge3 0.00165 -0.00521 -0.00574
Ge4 0.14738 0.14646 -0.00311
Sn1 -0.00219 -0.00081 0.00208
Sn2 0.00166 0.00366 0.00031
Sn3 -0.00209 -0.00036 0.00398
Sn4 0.00280 -0.00031 -0.00039

O26 moved by -0.01500 0.00002 0.00001
O1 0.00060 -0.00052 0.00062
O2 -0.00268 -0.00417 -0.00025
O3 -0.00130 0.00482 0.00189
O4 -0.00144 -0.00031 -0.00305
O5 0.00108 0.00823 0.00998
O6 -0.00231 -0.00923 -0.00913
O7 -0.00108 0.00131 0.00107
O8 0.00214 0.00354 0.00191
O9 0.00203 -0.00517 0.00008
O10 0.00509 0.00008 0.00632
O11 -0.00365 -0.00458 0.00714
O12 0.00223 0.00369 -0.00474
O13 0.00393 -0.01317 0.00140
O14 -0.00449 0.01951 0.00001
O15 0.00240 -0.00085 0.00413
O16 -0.00161 0.00118 0.00111
O17 -0.00118 -0.00166 -0.00058
O18 0.00065 0.00028 0.00299
O19 -0.06107 0.00678 -0.00740
O20 0.00024 -0.00167 -0.00154
O21 -0.00057 0.00060 -0.00020
O22 0.00006 -0.00465 -0.00527
O23 0.00090 0.00150 0.00201
O24 -0.02072 -0.01364 0.01251
O25 -0.00077 -0.00001 -0.00065
O26 0.37931 0.21170 -0.16432
O27 0.00159 -0.01275 -0.01126
O28 0.00316 0.00222 0.00559
O29 -0.00179 -0.00151 0.00674
O30 -0.00016 -0.00208 -0.00425
O31 -0.01091 -0.03525 0.01095
O32 -0.00278 0.01173 0.00020
O33 0.00104 0.00021 0.00064
O34 0.00103 0.00281 0.00809
O35 0.00049 0.00138 -0.00546
O36 -0.00072 -0.00201 0.00466
Si1 0.00111 0.00225 -0.00304
Si2 -0.00138 0.00033 -0.00501
Si3 0.00099 -0.00153 -0.00044
Si4 -0.00380 0.00295 -0.00665
Si5 0.00305 -0.00701 0.00383
Si6 0.00076 0.00045 -0.00357
Si7 -0.00017 0.00077 -0.00291
Si8 0.00311 0.00348 -0.00420
Si9 0.00025 0.00130 0.01246
Si10 0.00000 -0.00253 0.00172
Si11 -0.00792 0.02002 -0.00076
Si12 -0.00039 -0.01190 -0.01233
Ge1 -0.00123 -0.00137 -0.00219
Ge2 -0.14227 -0.04276 0.14333
Ge3 -0.00021 0.00221 0.00411
Ge4 -0.13941 -0.13432 0.00669
Sn1 -0.00192 0.00035 -0.00005
Sn2 0.00271 -0.00241 -0.00139
Sn3 -0.00533 0.00262 0.00093
Sn4 0.00331 -0.00125 -0.00245

O26 moved by -0.00077 0.01498 0.00000
O1 0.00004 -0.00025 -0.00093
O2 -0.00206 -0.00386 -0.00196
O3 -0.00113 0.00423 -0.00001
O4 -0.00189 -0.00041 -0.00437
O5 0.00133 0.00783 0.00682
O6 -0.00200 -0.00963 -0.01221
O7 -0.00172 0.00152 -0.00055
O8 0.00270 0.00377 0.00037
O9 0.00219 -0.00591 -0.00169
O10 0.00443 0.00024 0.00511
O11 -0.00318 -0.00402 0.00579
O12 0.00247 0.00390 -0.00614
O13 0.00389 -0.01340 0.00023
O14 -0.00453 0.01902 -0.00119
O15 0.00230 -0.00246 0.00090
O16 -0.00207 0.00107 -0.00097
O17 -0.00082 -0.00151 -0.00207
O18 0.00171 0.00187 0.00087
O19 0.00664 -0.01441 0.00463
O20 -0.00134 0.00265 0.00289
O21 -0.00075 0.00631 -0.00108
O22 -0.00720 0.00859 -0.00359
O23 -0.00033 0.01175 0.00943
O24 0.00833 -0.00757 -0.01709
O25 -0.00125 0.00181 0.00067
O26 -0.19921 -0.23256 0.01468
O27 0.00972 0.03327 0.02210
O28 0.00064 0.00028 0.00177
O29 0.00105 -0.00210 0.00020
O30 0.00631 0.01088 -0.00292
O31 0.01705 0.01331 -0.01000
O32 -0.00119 0.00382 0.00030
O33 0.00073 0.00016 0.00160
O34 0.00194 -0.00966 -0.01022
O35 -0.00161 0.00045 0.00174
O36 0.00071 -0.00011 0.00207
Si1 0.00085 0.00142 0.00039
Si2 -0.00121 0.00027 -0.00175
Si3 0.00133 -0.00145 0.00304
Si4 -0.00362 0.00340 -0.00306
Si5 0.00306 -0.00662 0.00703
Si6 0.00044 0.00040 0.00046
Si7 -0.00056 0.00087 0.00089
Si8 0.00066 0.00075 0.00031
Si9 -0.00231 -0.01724 -0.01848
Si10 0.00271 -0.00067 -0.00271
Si11 0.00424 -0.02191 -0.00019
Si12 0.00124 0.00860 0.01018
Ge1 -0.00131 -0.00135 0.00095
Ge2 0.01754 0.04420 -0.01935
Ge3 0.00057 -0.01124 -0.00207
Ge4 0.13518 0.16786 0.01506
Sn1 -0.00223 -0.00116 0.00150
Sn2 0.00230 0.00457 -0.00122
Sn3 -0.00365 0.00067 0.00510
Sn4 0.00286 -0.00028 -0.00123

O26 moved by 0.00077 -0.01498 0.00000
O1 0.00040 -0.00044 0.00008
O2 -0.00246 -0.00406 -0.00081
O3 -0.00126 0.00459 0.00130
O4 -0.00162 -0.00031 -0.00349
O5 0.00116 0.00810 0.00893
O6 -0.00222 -0.00938 -0.01021
O7 -0.00130 0.00148 0.00051
O8 0.00233 0.00361 0.00137
O9 0.00209 -0.00542 -0.00053
O10 0.00497 0.00001 0.00580
O11 -0.00359 -0.00460 0.00671
O12 0.00233 0.00383 -0.00520
O13 0.00391 -0.01327 0.00101
O14 -0.00449 0.01938 -0.00043
O15 0.00167 -0.00034 0.00330
O16 -0.00171 0.00099 0.00034
O17 -0.00093 -0.00140 -0.00114
O18 0.00061 0.00052 0.00238
O19 -0.00459 0.01118 -0.00652
O20 -0.00093 -0.00646 -0.00334
O21 -0.00020 -0.00135 0.00240
O22 0.00219 -0.01035 -0.00472
O23 0.00055 -0.00082 0.00455
O24 -0.01041 -0.00215 0.00643
O25 0.00002 -0.00120 -0.00039
O26 0.18993 0.22882 -0.01154
O27 -0.00827 -0.03553 -0.02206
O28 0.00202 0.00341 0.00513
O29 -0.00070 -0.00099 0.00579
O30 -0.00280 -0.00523 -0.00521
O31 -0.01258 -0.03316 0.01360
O32 -0.00160 0.01159 -0.00206
O33 0.00091 -0.00017 -0.00072
O34 -0.00351 0.00985 0.00641
O35 0.00180 0.00107 -0.00826
O36 -0.00077 -0.00173 0.00493
Si1 0.00098 0.00239 -0.00210
Si2 -0.00131 0.00034 -0.00388
Si3 0.00103 -0.00159 0.00082
Si4 -0.00374 0.00309 -0.00549
Si5 0.00315 -0.00677 0.00512
Si6 0.00066 0.00039 -0.00223
Si7 -0.00030 0.00082 -0.00158
Si8 0.00280 0.00160 -0.00628
Si9 -0.00151 0.01042 0.02437
Si10 -0.00124 0.00019 0.00507
Si11 -0.00598 0.02746 -0.00483
Si12 -0.00161 -0.01346 -0.00723
Ge1 -0.00128 -0.00148 -0.00111
Ge2 -0.01804 -0.03871 0.01729
Ge3 0.00091 0.00819 0.00049
Ge4 -0.12518 -0.16064 -0.01158
Sn1 -0.00188 0.00069 0.00053
Sn2 0.00210 -0.00327 0.00015
Sn3 -0.00377 0.00156 -0.00019
Sn4 0.00326 -0.00129 -0.00162

O26 moved by -0.00086 -0.00142 0.01491
O1 0.00134 -0.00084 0.00265
O2 -0.00346 -0.00459 0.00190
O3 -0.00149 0.00558 0.00416
O4 -0.00082 -0.00020 -0.00134
O5 0.00079 0.00872 0.01401
O6 -0.00268 -0.00870 -0.00514
O7 -0.00022 0.00088 0.00322
O8 0.00142 0.00323 0.00392
O9 0.00182 -0.00423 0.00237
O10 0.00586 0.00027 0.00803
O11 -0.00407 -0.00496 0.00870
O12 0.00189 0.00330 -0.00301
O13 0.00399 -0.01283 0.00290
O14 -0.00450 0.02010 0.00161
O15 0.00355 -0.00050 0.00738
O16 -0.00112 0.00155 0.00388
O17 -0.00199 -0.00230 0.00144
O18 -0.00047 -0.00155 0.00519
O19 -0.01034 0.00567 -0.01465
O20 0.00008 0.00058 -0.00238
O21 0.00001 -0.00275 0.00045
O22 -0.00287 -0.00362 -0.00771
O23 0.00135 0.00126 -0.00366
O24 -0.02023 -0.01633 0.00481
O25 -0.00068 0.00052 -0.00088
O26 0.20927 0.06096 -0.25730
O27 0.00120 -0.00497 -0.01554
O28 0.00237 0.00073 0.00912
O29 -0.00155 -0.00252 0.00760
O30 0.00194 0.00097 -0.00751
O31 -0.00310 -0.02191 -0.00230
O32 -0.00170 0.01347 0.00156
O33 0.00155 0.00079 0.00260
O34 -0.00832 0.00102 0.03051
O35 0.00219 0.00381 -0.00754
O36 -0.00142 -0.00335 0.00686
Si1 0.00153 0.00257 -0.00675
Si2 -0.00164 0.00035 -0.00925
Si3 0.00073 -0.00147 -0.00500
Si4 -0.00408 0.00235 -0.01114
Si5 0.00280 -0.00781 -0.00048
Si6 0.00111 0.00067 -0.00872
Si7 0.00033 0.00065 -0.00784
Si8 0.00211 0.00684 -0.00933
Si9 -0.00205 -0.00248 0.01310
Si10 -0.00034 -0.00627 -0.00014
Si11 -0.00341 0.01462 0.00803
Si12 0.00128 -0.00850 -0.01451
Ge1 -0.00101 -0.00115 -0.00616
Ge2 -0.15836 -0.03512 0.20402
Ge3 -0.00226 0.00274 0.00971
Ge4 -0.00263 -0.00301 0.05366
Sn1 -0.00157 0.00068 -0.00229
Sn2 0.00295 -0.00851 -0.00465
Sn3 -0.00868 0.00727 -0.00308
Sn4 0.00362 -0.00169 -0.00508

O26 moved by 0.00086 0.00142 -0.01491
O1 -0.00089 0.00014 -0.00347
O2 -0.00107 -0.00334 -0.00463
O3 -0.00090 0.00326 -0.00284
O4 -0.00268 -0.00051 -0.00649
O5 0.00170 0.00721 0.00179
O6 -0.00154 -0.01031 -0.01723
O7 -0.00279 0.00211 -0.00323
O8 0.00360 0.00415 -0.00216
O9 0.00245 -0.00708 -0.00457
O10 0.00356 -0.00002 0.00290
O11 -0.00271 -0.00367 0.00383
O12 0.00290 0.00443 -0.00830
O13 0.00381 -0.01383 -0.00164
O14 -0.00453 0.01832 -0.00321
O15 0.00045 -0.00228 -0.00310
O16 -0.00265 0.00051 -0.00448
O17 0.00023 -0.00061 -0.00463
O18 0.00276 0.00389 -0.00189
O19 0.01167 -0.00853 0.01248
O20 -0.00237 -0.00437 0.00199
O21 -0.00096 0.00772 0.00092
O22 -0.00207 0.00173 -0.00071
O23 -0.00112 0.00960 0.01760
O24 0.01821 0.00681 -0.01537
O25 -0.00054 0.00008 0.00117
O26 -0.19159 -0.05174 0.24972
O27 -0.00010 0.00132 0.01482
O28 0.00032 0.00299 -0.00226
O29 0.00188 -0.00055 -0.00157
O30 0.00151 0.00459 -0.00073
O31 0.00766 0.00190 0.00576
O32 -0.00107 0.00195 -0.00333
O33 0.00010 -0.00081 -0.00168
O34 0.00645 -0.00082 -0.03287
O35 -0.00192 -0.00219 0.00083
O36 0.00134 0.00150 0.00017
Si1 0.00031 0.00125 0.00498
Si2 -0.00089 0.00026 0.00356
Si3 0.00162 -0.00156 0.00879
Si4 -0.00329 0.00412 0.00252
Si5 0.00340 -0.00560 0.01257
Si6 0.00000 0.00013 0.00688
Si7 -0.00118 0.00104 0.00708
Si8 0.00137 -0.00452 0.00330
Si9 -0.00177 -0.00421 -0.00663
Si10 0.00182 0.00582 0.00245
Si11 0.00160 -0.00886 -0.01298
Si12 -0.00169 0.00354 0.01734
Ge1 -0.00158 -0.00168 0.00595
Ge2 0.14384 0.03681 -0.19511
Ge3 0.00371 -0.00575 -0.01134
Ge4 0.00104 0.00201 -0.05090
Sn1 -0.00254 -0.00115 0.00429
Sn2 0.00147 0.00955 0.00355
Sn3 0.00112 -0.00488 0.00793
Sn4 0.00250 0.00013 0.00220

O27 moved by 0.01500 -0.00002 -0.00001
O1 0.00016 -0.00033 -0.00060
O2 -0.00218 -0.00390 -0.00158
O3 -0.00117 0.00432 0.00049
O4 -0.00181 -0.00035 -0.00406
O5 0.00127 0.00793 0.00754
O6 -0.00211 -0.00958 -0.01154
O7 -0.00160 0.00160 -0.00017
O8 0.00258 0.00372 0.00069
O9 0.00216 -0.00575 -0.00132
O10 0.00482 -0.00013 0.00516
O11 -0.00354 -0.00455 0.00631
O12 0.00244 0.00391 -0.00584
O13 0.00389 -0.01335 0.00049
O14 -0.00454 0.01919 -0.00101
O15 0.00204 -0.00089 0.00193
O16 -0.00190 0.00095 -0.00056
O17 -0.00084 -0.00143 -0.00180
O18 0.00123 0.00109 0.00162
O19 0.02424 -0.02286 0.00377
O20 -0.00121 -0.00219 0.00034
O21 0.00007 0.00321 0.00356
O22 0.00403 -0.02174 -0.01419
O23 0.01708 0.00161 0.00750
O24 -0.00100 -0.01119 -0.01447
O25 -0.00025 0.00005 0.00063
O26 0.00017 0.01099 0.00270
O27 -0.14745 0.13044 0.02684
O28 0.00043 0.00196 0.00272
O29 0.00117 -0.00101 0.00176
O30 0.01552 0.02382 0.01045
O31 0.00497 -0.01237 0.00112
O32 -0.00158 0.00561 -0.00147
O33 0.00075 -0.00025 0.00055
O34 0.00176 0.00020 0.00002
O35 -0.00696 0.00094 -0.01596
O36 0.00001 -0.00057 0.00370
Si1 0.00065 0.00219 -0.00101
Si2 -0.00124 0.00030 -0.00245
Si3 0.00123 -0.00169 0.00242
Si4 -0.00367 0.00326 -0.00390
Si5 0.00336 -0.00634 0.00672
Si6 0.00050 0.00033 -0.00048
Si7 -0.00048 0.00088 0.00008
Si8 0.00112 -0.00095 -0.00382
Si9 0.04145 0.00620 0.02027
Si10 0.00146 0.00108 0.00065
Si11 -0.01846 0.00145 0.00334
Si12 0.00133 0.00025 0.00647
Ge1 -0.00130 -0.00145 0.00031
Ge2 -0.01327 0.00342 0.00182
Ge3 -0.00139 0.00080 -0.00468
Ge4 0.07912 -0.11794 -0.04447
Sn1 -0.00202 -0.00030 0.00111
Sn2 -0.00110 -0.00206 0.00083
Sn3 -0.00293 0.00203 0.00274
Sn4 0.00296 -0.00057 -0.00123

O27 moved by -0.01500 0.00002 0.00001
O1 0.00028 -0.00037 -0.00026
O2 -0.00234 -0.00402 -0.00119
O3 -0.00121 0.00450 0.00079
O4 -0.00170 -0.00037 -0.00380
O5 0.00121 0.00800 0.00820
O6 -0.00211 -0.00943 -0.01088
O7 -0.00143 0.00140 0.00013
O8 0.00246 0.00367 0.00104
O9 0.00212 -0.00558 -0.00091
O10 0.00459 0.00038 0.00575
O11 -0.00323 -0.00408 0.00619
O12 0.00236 0.00383 -0.00550
O13 0.00391 -0.01331 0.00075
O14 -0.00448 0.01922 -0.00060
O15 0.00193 -0.00190 0.00229
O16 -0.00188 0.00110 -0.00007
O17 -0.00091 -0.00147 -0.00141
O18 0.00107 0.00127 0.00165
O19 -0.02208 0.01924 -0.00554
O20 -0.00106 -0.00161 -0.00075
O21 -0.00102 0.00176 -0.00222
O22 -0.00889 0.02008 0.00591
O23 -0.01695 0.00964 0.00636
O24 -0.00130 0.00128 0.00387
O25 -0.00098 0.00055 -0.00036
O26 0.00235 -0.00681 -0.00021
O27 0.14972 -0.12877 -0.02341
O28 0.00222 0.00174 0.00416
O29 -0.00081 -0.00206 0.00423
O30 -0.01201 -0.01792 -0.01839
O31 -0.00011 -0.00736 0.00235
O32 -0.00120 0.00978 -0.00030
O33 0.00089 0.00024 0.00034
O34 -0.00332 -0.00004 -0.00348
O35 0.00736 0.00063 0.00911
O36 -0.00008 -0.00128 0.00330
Si1 0.00118 0.00164 -0.00071
Si2 -0.00128 0.00030 -0.00317
Si3 0.00113 -0.00135 0.00144
Si4 -0.00369 0.00322 -0.00466
Si5 0.00285 -0.00705 0.00544
Si6 0.00060 0.00046 -0.00129
Si7 -0.00039 0.00081 -0.00077
Si8 0.00234 0.00326 -0.00216
Si9 -0.04605 -0.01407 -0.01618
Si10 0.00002 -0.00152 0.00170
Si11 0.01662 0.00421 -0.00851
Si12 -0.00171 -0.00514 -0.00352
Ge1 -0.00129 -0.00138 -0.00047
Ge2 0.01158 0.00142 -0.00248
Ge3 0.00283 -0.00382 0.00308
Ge4 -0.08002 0.11479 0.04561
Sn1 -0.00209 -0.00017 0.00093
Sn2 0.00541 0.00315 -0.00192
Sn3 -0.00455 0.00029 0.00213
Sn4 0.00315 -0.00099 -0.00161

O27 moved by -0.00077 0.01498 0.00000
O1 0.00055 -0.00049 0.00050
O2 -0.00257 -0.00408 -0.00052
O3 -0.00132 0.00496 0.00200
O4 -0.00149 -0.00035 -0.00317
O5 0.00109 0.00823 0.00969
O6 -0.00233 -0.00928 -0.00925
O7 -0.00128 0.00137 0.00077
O8 0.00218 0.00354 0.00180
O9 0.00204 -0.00519 -0.00002
O10 0.00483 -0.00011 0.00627
O11 -0.00359 -0.00428 0.00734
O12 0.00225 0.00371 -0.00484
O13 0.00393 -0.01322 0.00129
O14 -0.00444 0.01911 -0.00013
O15 0.00130 -0.00097 0.00309
O16 -0.00176 0.00127 0.00095
O17 -0.00110 -0.00156 -0.00064
O18 0.00217 0.00271 0.00309
O19 -0.02347 0.01810 -0.00987
O20 0.00059 0.00202 -0.00514
O21 0.00020 -0.00269 -0.00133
O22 -0.02739 0.04216 0.01869
O23 -0.00280 0.00860 -0.00675
O24 -0.00632 0.00102 0.01231
O25 -0.00151 0.00117 -0.00284
O26 0.01218 0.03608 0.00188
O27 0.13057 -0.46153 -0.28229
O28 0.00301 0.00156 0.00631
O29 -0.00172 -0.00255 0.00645
O30 0.02148 0.01576 0.01260
O31 0.00174 0.01183 -0.00413
O32 -0.00073 0.01390 0.00088
O33 0.00095 0.00073 -0.00035
O34 -0.00403 0.00367 -0.01445
O35 -0.00141 -0.01386 0.00394
O36 -0.00074 -0.00231 0.00464
Si1 0.00096 0.00189 -0.00357
Si2 -0.00138 0.00035 -0.00473
Si3 0.00104 -0.00134 0.00014
Si4 -0.00378 0.00302 -0.00635
Si5 0.00313 -0.00669 0.00347
Si6 0.00081 0.00015 -0.00317
Si7 -0.00018 0.00075 -0.00267
Si8 0.00290 0.00559 -0.00441
Si9 0.00790 0.11553 0.12622
Si10 -0.00119 -0.00661 0.00387
Si11 0.01117 -0.01768 0.01854
Si12 -0.00204 -0.00898 -0.01171
Ge1 -0.00123 -0.00135 -0.00202
Ge2 -0.00892 -0.02433 0.02072
Ge3 0.00043 0.00135 0.01596
Ge4 -0.11430 0.25923 0.08856
Sn1 -0.00179 0.00055 0.00036
Sn2 0.00416 0.00803 0.00181
Sn3 -0.00217 -0.00676 0.00257
Sn4 0.00341 -0.00170 -0.00238

O27 moved by 0.00077 -0.01498 0.00000
O1 -0.00011 -0.00020 -0.00136
O2 -0.00195 -0.00383 -0.00226
O3 -0.00107 0.00386 -0.00072
O4 -0.00202 -0.00037 -0.00470
O5 0.00140 0.00770 0.00604
O6 -0.00189 -0.00973 -0.01320
O7 -0.00175 0.00163 -0.00082
O8 0.00286 0.00385 -0.00007
O9 0.00224 -0.00614 -0.00222
O10 0.00459 0.00035 0.00462
O11 -0.00319 -0.00436 0.00516
O12 0.00256 0.00403 -0.00652
O13 0.00387 -0.01345 -0.00006
O14 -0.00458 0.01930 -0.00150
O15 0.00266 -0.00179 0.00112
O16 -0.00203 0.00079 -0.00160
O17 -0.00064 -0.00134 -0.00259
O18 0.00012 -0.00035 0.00019
O19 0.02595 -0.02148 0.00819
O20 -0.00290 -0.00584 0.00474
O21 -0.00115 0.00769 0.00274
O22 0.02196 -0.04308 -0.02633
O23 0.00292 0.00223 0.02078
O24 0.00421 -0.01093 -0.02312
O25 0.00029 -0.00058 0.00313
O26 -0.01004 -0.03292 0.00039
O27 -0.14232 0.47609 0.28410
O28 -0.00037 0.00215 0.00055
O29 0.00209 -0.00051 -0.00050
O30 -0.01793 -0.01041 -0.02052
O31 0.00306 -0.03166 0.00763
O32 -0.00206 0.00146 -0.00268
O33 0.00069 -0.00075 0.00123
O34 0.00247 -0.00349 0.01112
O35 0.00183 0.01542 -0.01126
O36 0.00068 0.00047 0.00235
Si1 0.00087 0.00196 0.00185
Si2 -0.00114 0.00026 -0.00088
Si3 0.00131 -0.00171 0.00374
Si4 -0.00358 0.00346 -0.00219
Si5 0.00308 -0.00669 0.00873
Si6 0.00029 0.00064 0.00142
Si7 -0.00069 0.00093 0.00200
Si8 0.00055 -0.00332 -0.00157
Si9 -0.01095 -0.12004 -0.11236
Si10 0.00267 0.00622 -0.00151
Si11 -0.01292 0.02356 -0.02364
Si12 0.00167 0.00412 0.01475
Ge1 -0.00136 -0.00148 0.00188
Ge2 0.00751 0.02916 -0.02166
Ge3 0.00105 -0.00433 -0.01771
Ge4 0.12604 -0.27770 -0.09552
Sn1 -0.00232 -0.00102 0.00168
Sn2 0.00010 -0.00708 -0.00287
Sn3 -0.00533 0.00907 0.00224
Sn4 0.00270 0.00015 -0.00045

O27 moved by -0.00086 -0.00142 0.01491
O1 0.00149 -0.00093 0.00305
O2 -0.00358 -0.00469 0.00209
O3 -0.00145 0.00602 0.00426
O4 -0.00073 -0.00010 -0.00104
O5 0.00076 0.00881 0.01458
O6 -0.00268 -0.00852 -0.00423
O7 -0.00021 0.00045 0.00342
O8 0.00127 0.00316 0.00432
O9 0.00178 -0.00404 0.00273
O10 0.00509 0.00131 0.00906
O11 -0.00340 -0.00373 0.00892
O12 0.00187 0.00329 -0.00276
O13 0.00399 -0.01280 0.00317
O14 -0.00448 0.01959 0.00204
O15 0.00372 -0.00390 0.00591
O16 -0.00082 0.00135 0.00435
O17 -0.00211 -0.00247 0.00160
O18 0.00109 0.00189 0.00338
O19 -0.00164 -0.00084 -0.01571
O20 -0.00062 -0.00408 0.00025
O21 0.00238 0.00118 0.00837
O22 -0.01376 0.01996 -0.00864
O23 0.00015 -0.00551 -0.00836
O24 -0.00930 0.01390 0.01243
O25 0.00001 -0.00085 0.00061
O26 0.01123 0.02092 -0.01125
O27 0.02025 -0.25246 -0.38208
O28 0.00281 0.00324 0.00683
O29 -0.00088 -0.00152 0.00796
O30 0.01931 0.02108 -0.00750
O31 0.00221 -0.00399 -0.00680
O32 -0.00132 0.01247 0.00087
O33 0.00177 0.00016 0.00376
O34 -0.00263 -0.00330 -0.01285
O35 -0.01275 0.00123 0.04581
O36 -0.00200 -0.00279 0.00801
Si1 0.00150 -0.00017 -0.00609
Si2 -0.00164 0.00042 -0.01006
Si3 0.00101 -0.00065 -0.00567
Si4 -0.00415 0.00224 -0.01184
Si5 0.00210 -0.00845 -0.00292
Si6 0.00118 0.00076 -0.00932
Si7 0.00043 0.00061 -0.00882
Si8 0.00350 0.00066 -0.01139
Si9 0.01581 0.11268 0.26516
Si10 0.00011 -0.00096 -0.00219
Si11 0.00400 -0.00013 0.03531
Si12 -0.00372 -0.01049 -0.01136
Ge1 -0.00100 -0.00129 -0.00666
Ge2 -0.00368 -0.00297 0.02184
Ge3 -0.00601 0.00848 0.00023
Ge4 -0.03567 0.06072 0.06691
Sn1 -0.00158 0.00077 -0.00311
Sn2 0.01072 0.01577 -0.00461
Sn3 -0.00326 -0.00048 0.00333
Sn4 0.00351 -0.00099 -0.00523

O27 moved by 0.00086 0.00142 -0.01491
O1 -0.00104 0.00024 -0.00388
O2 -0.00095 -0.00324 -0.00484
O3 -0.00094 0.00281 -0.00296
O4 -0.00278 -0.00061 -0.00680
O5 0.00173 0.00713 0.00121
O6 -0.00154 -0.01048 -0.01815
O7 -0.00281 0.00254 -0.00345
O8 0.00376 0.00423 -0.00257
O9 0.00250 -0.00728 -0.00493
O10 0.00431 -0.00103 0.00189
O11 -0.00336 -0.00487 0.00360
O12 0.00292 0.00444 -0.00856
O13 0.00381 -0.01386 -0.00191
O14 -0.00454 0.01882 -0.00363
O15 0.00027 0.00106 -0.00169
O16 -0.00296 0.00071 -0.00496
O17 0.00036 -0.00044 -0.00479
O18 0.00122 0.00050 -0.00012
O19 0.00311 -0.00189 0.01361
O20 -0.00168 0.00031 -0.00064
O21 -0.00340 0.00377 -0.00716
O22 0.00869 -0.02142 0.00022
O23 0.00011 0.01638 0.02242
O24 0.00722 -0.02396 -0.02310
O25 -0.00123 0.00146 -0.00030
O26 -0.00867 -0.01647 0.01387
O27 -0.02094 0.23572 0.36259
O28 -0.00014 0.00045 0.00008
O29 0.00121 -0.00156 -0.00195
O30 -0.01569 -0.01531 -0.00084
O31 0.00261 -0.01555 0.01019
O32 -0.00146 0.00293 -0.00262
O33 -0.00012 -0.00017 -0.00284
O34 0.00098 0.00345 0.00912
O35 0.01271 0.00041 -0.05085
O36 0.00193 0.00093 -0.00101
Si1 0.00034 0.00395 0.00436
Si2 -0.00088 0.00019 0.00438
Si3 0.00135 -0.00237 0.00948
Si4 -0.00322 0.00423 0.00324
Si5 0.00409 -0.00496 0.01501
Si6 -0.00008 0.00004 0.00750
Si7 -0.00129 0.00107 0.00807
Si8 -0.00004 0.00171 0.00539
Si9 -0.01775 -0.10622 -0.24203
Si10 0.00135 0.00050 0.00450
Si11 -0.00567 0.00572 -0.04015
Si12 0.00334 0.00559 0.01421
Ge1 -0.00159 -0.00154 0.00646
Ge2 0.00213 0.00743 -0.02225
Ge3 0.00753 -0.01156 -0.00195
Ge4 0.03555 -0.06051 -0.06308
Sn1 -0.00253 -0.00124 0.00511
Sn2 -0.00623 -0.01437 0.00355
Sn3 -0.00421 0.00276 0.00161
Sn4 0.00261 -0.00057 0.00236

O28 moved by 0.01500 -0.00002 -0.00001
O1 0.00087 -0.00065 0.00095
O2 -0.00264 -0.00413 -0.00033
O3 -0.00129 0.00480 0.00180
O4 -0.00178 0.00024 -0.00324
O5 0.00108 0.00829 0.00985
O6 -0.00228 -0.00936 -0.00914
O7 -0.00111 0.00131 0.00105
O8 0.00201 0.00334 0.00224
O9 0.00226 -0.00558 -0.00080
O10 0.00503 0.00018 0.00633
O11 -0.00359 -0.00450 0.00713
O12 0.00268 0.00403 -0.00506
O13 0.00399 -0.01278 0.00156
O14 -0.00450 0.01944 0.00000
O15 0.00238 -0.00131 0.00354
O16 -0.00330 0.00244 0.00272
O17 -0.00140 -0.00244 -0.00545
O18 0.00068 0.00071 0.00271
O19 0.00181 -0.00228 0.00214
O20 -0.00449 -0.00704 -0.00092
O21 0.00581 -0.02308 -0.01286
O22 -0.00250 -0.00082 -0.00391
O23 0.00116 0.00471 0.00449
O24 0.01155 0.00338 0.01758
O25 0.00207 -0.00573 -0.00177
O26 -0.00058 0.00137 0.00209
O27 -0.00031 -0.00001 0.00138
O28 -0.60570 0.19932 -0.18491
O29 0.11718 0.00294 -0.00117
O30 0.00189 0.00281 -0.00394
O31 0.00257 -0.01114 0.00233
O32 0.02354 -0.02367 0.00953
O33 -0.00173 -0.00443 -0.00568
O34 -0.00026 -0.00006 -0.00018
O35 -0.00016 0.00063 -0.00241
O36 -0.00384 -0.01487 0.00969
Si1 0.00105 0.00207 -0.00286
Si2 -0.00184 0.00022 -0.00623
Si3 0.00106 -0.00154 -0.00034
Si4 -0.00363 0.00238 -0.00660
Si5 0.00302 -0.00703 0.00373
Si6 0.00072 0.00044 -0.00342
Si7 -0.00040 0.00161 -0.00293
Si8 0.11733 -0.12498 0.02755
Si9 -0.00204 -0.00417 0.00135
Si10 0.01024 0.02088 0.00815
Si11 -0.00096 0.00425 -0.00199
Si12 0.32018 -0.02840 0.14422
Ge1 -0.00193 -0.00258 -0.00044
Ge2 -0.00206 0.00382 -0.00273
Ge3 -0.00460 0.00590 0.00502
Ge4 0.00753 -0.00048 -0.00917
Sn1 0.00099 0.00316 0.00157
Sn2 0.00217 0.00047 -0.00194
Sn3 -0.00370 0.00148 0.00119
Sn4 0.00973 -0.00355 -0.00140

O28 moved by -0.01500 0.00002 0.00001
O1 -0.00043 -0.00005 -0.00178
O2 -0.00189 -0.00379 -0.00242
O3 -0.00110 0.00402 -0.00049
O4 -0.00172 -0.00095 -0.00460
O5 0.00140 0.00765 0.00594
O6 -0.00195 -0.00965 -0.01324
O7 -0.00190 0.00169 -0.00107
O8 0.00301 0.00405 -0.00048
O9 0.00201 -0.00573 -0.00139
O10 0.00439 0.00008 0.00460
O11 -0.00319 -0.00413 0.00539
O12 0.00212 0.00370 -0.00628
O13 0.00381 -0.01388 -0.00030
O14 -0.00452 0.01897 -0.00160
O15 0.00160 -0.00149 0.00069
O16 -0.00048 -0.00040 -0.00332
O17 -0.00040 -0.00046 0.00231
O18 0.00162 0.00166 0.00057
O19 0.00000 -0.00078 -0.00411
O20 0.00215 0.00319 0.00052
O21 -0.00640 0.02784 0.01409
O22 -0.00248 -0.00099 -0.00445
O23 -0.00092 0.00618 0.00946
O24 -0.01395 -0.01303 -0.02758
O25 -0.00325 0.00624 0.00204
O26 0.00310 0.00294 0.00039
O27 0.00148 -0.00330 -0.00180
O28 0.58161 -0.20410 0.17942
O29 -0.11704 -0.00509 0.00673
O30 0.00159 0.00281 -0.00426
O31 0.00228 -0.00852 0.00112
O32 -0.02585 0.03827 -0.01090
O33 0.00334 0.00438 0.00652
O34 -0.00133 0.00022 -0.00336
O35 0.00039 0.00094 -0.00420
O36 0.00406 0.01277 -0.00247
Si1 0.00079 0.00175 0.00111
Si2 -0.00069 0.00039 0.00055
Si3 0.00130 -0.00150 0.00415
Si4 -0.00374 0.00409 -0.00201
Si5 0.00318 -0.00637 0.00838
Si6 0.00038 0.00036 0.00160
Si7 -0.00045 0.00007 0.00218
Si8 -0.11897 0.13734 -0.03589
Si9 -0.00177 -0.00263 0.00479
Si10 -0.00861 -0.02108 -0.00570
Si11 -0.00081 0.00139 -0.00299
Si12 -0.28976 0.02193 -0.12704
Ge1 -0.00063 -0.00023 0.00024
Ge2 0.00045 0.00089 0.00210
Ge3 0.00604 -0.00880 -0.00659
Ge4 -0.00760 0.00120 0.01197
Sn1 -0.00499 -0.00357 0.00044
Sn2 0.00221 0.00072 0.00085
Sn3 -0.00378 0.00083 0.00369
Sn4 -0.00369 0.00195 -0.00150

O28 moved by -0.00077 0.01498 0.00000
O1 0.00005 0.00062 -0.00016
O2 -0.00234 -0.00403 -0.00117
O3 -0.00119 0.00447 0.00096
O4 -0.00111 -0.00216 -0.00430
O5 0.00114 0.00779 0.00811
O6 -0.00222 -0.00931 -0.01047
O7 -0.00142 0.00143 0.00022
O8 0.00258 0.00388 0.00113
O9 0.00182 -0.00549 0.00046
O10 0.00479 0.00016 0.00571
O11 -0.00344 -0.00434 0.00651
O12 0.00146 0.00170 -0.00531
O13 0.00427 -0.01307 0.00036
O14 -0.00452 0.01933 -0.00061
O15 0.00209 -0.00142 0.00243
O16 -0.00707 0.00965 0.00093
O17 -0.00286 -0.00397 0.00468
O18 0.00107 0.00113 0.00190
O19 0.00139 -0.00236 -0.00004
O20 0.00365 0.00809 -0.00235
O21 -0.02218 0.04778 0.02517
O22 -0.00235 -0.00039 -0.00374
O23 -0.00108 0.00886 0.01083
O24 0.00163 -0.01527 0.00229
O25 -0.00682 0.01196 -0.00110
O26 0.00100 0.00063 -0.00013
O27 0.00076 -0.00206 0.00106
O28 0.24213 -0.34633 0.06869
O29 -0.01016 -0.01538 0.00427
O30 0.00160 0.00308 -0.00340
O31 0.00223 -0.00868 0.00118
O32 -0.03306 0.03579 -0.01477
O33 0.00054 0.00933 0.00405
O34 -0.00063 -0.00004 -0.00205
O35 -0.00014 0.00055 -0.00270
O36 -0.00390 0.03014 -0.02201
Si1 0.00095 0.00192 -0.00140
Si2 -0.00192 -0.00084 -0.00269
Si3 0.00114 -0.00153 0.00141
Si4 -0.00331 0.00440 -0.00346
Si5 0.00308 -0.00689 0.00534
Si6 0.00054 0.00056 -0.00141
Si7 -0.00026 -0.00014 -0.00134
Si8 -0.13730 0.23578 -0.04540
Si9 -0.00170 -0.00374 0.00185
Si10 -0.00465 -0.03060 0.00114
Si11 -0.00107 0.00017 -0.00428
Si12 -0.02238 0.06347 -0.01430
Ge1 -0.00042 0.00399 -0.00324
Ge2 -0.00186 0.00310 0.00093
Ge3 0.00580 -0.02388 -0.00592
Ge4 0.00149 0.00469 -0.00108
Sn1 -0.00916 -0.01431 0.00689
Sn2 0.00222 0.00089 -0.00087
Sn3 -0.00365 0.00107 0.00224
Sn4 0.00475 -0.01015 -0.01101

O28 moved by 0.00077 -0.01498 0.00000
O1 0.00038 -0.00131 -0.00070
O2 -0.00218 -0.00389 -0.00160
O3 -0.00119 0.00435 0.00032
O4 -0.00240 0.00143 -0.00356
O5 0.00135 0.00814 0.00763
O6 -0.00201 -0.00970 -0.01196
O7 -0.00161 0.00157 -0.00026
O8 0.00245 0.00351 0.00060
O9 0.00246 -0.00583 -0.00268
O10 0.00462 0.00009 0.00520
O11 -0.00333 -0.00428 0.00599
O12 0.00333 0.00603 -0.00602
O13 0.00353 -0.01360 0.00087
O14 -0.00451 0.01908 -0.00101
O15 0.00188 -0.00139 0.00178
O16 0.00330 -0.00759 -0.00158
O17 0.00112 0.00111 -0.00788
O18 0.00124 0.00125 0.00136
O19 0.00039 -0.00068 -0.00202
O20 -0.00591 -0.01183 0.00198
O21 0.02060 -0.04186 -0.02310
O22 -0.00262 -0.00143 -0.00462
O23 0.00127 0.00207 0.00326
O24 -0.00424 0.00535 -0.01304
O25 0.00556 -0.01131 0.00138
O26 0.00157 0.00372 0.00257
O27 0.00044 -0.00131 -0.00153
O28 -0.22107 0.33317 -0.05652
O29 0.00986 0.01197 0.00179
O30 0.00187 0.00254 -0.00480
O31 0.00262 -0.01093 0.00226
O32 0.03094 -0.02059 0.01335
O33 0.00113 -0.00938 -0.00317
O34 -0.00098 0.00020 -0.00154
O35 0.00038 0.00103 -0.00393
O36 0.00352 -0.03144 0.02844
Si1 0.00089 0.00190 -0.00030
Si2 -0.00060 0.00145 -0.00293
Si3 0.00122 -0.00151 0.00245
Si4 -0.00404 0.00210 -0.00509
Si5 0.00313 -0.00651 0.00682
Si6 0.00056 0.00023 -0.00035
Si7 -0.00060 0.00181 0.00065
Si8 0.12589 -0.21757 0.03484
Si9 -0.00210 -0.00302 0.00433
Si10 0.00604 0.03004 0.00114
Si11 -0.00070 0.00542 -0.00075
Si12 0.01975 -0.06818 0.01615
Ge1 -0.00216 -0.00680 0.00303
Ge2 0.00027 0.00155 -0.00149
Ge3 -0.00429 0.02082 0.00422
Ge4 -0.00174 -0.00393 0.00418
Sn1 0.00500 0.01383 -0.00483
Sn2 0.00216 0.00032 -0.00019
Sn3 -0.00383 0.00122 0.00267
Sn4 0.00139 0.00856 0.00823

O28 moved by -0.00086 -0.00142 0.01491
O1 0.00104 -0.00065 0.00205
O2 -0.00328 -0.00450 0.00143
O3 -0.00143 0.00550 0.00379
O4 -0.00113 -0.00065 -0.00164
O5 0.00087 0.00860 0.01317
O6 -0.00267 -0.00873 -0.00579
O7 -0.00044 0.00095 0.00283
O8 0.00159 0.00340 0.00355
O9 0.00174 -0.00427 0.00267
O10 0.00554 0.00026 0.00775
O11 -0.00390 -0.00478 0.00857
O12 0.00198 0.00360 -0.00379
O13 0.00412 -0.01299 0.00256
O14 -0.00449 0.01981 0.00128
O15 0.00297 -0.00111 0.00593
O16 -0.00246 0.00157 0.00357
O17 -0.00259 0.00171 0.00649
O18 -0.00005 -0.00002 0.00451
O19 0.00217 -0.00241 0.00342
O20 -0.00031 -0.00214 -0.00382
O21 -0.00862 0.02186 -0.00454
O22 -0.00219 -0.00061 -0.00289
O23 0.00036 0.00664 0.00609
O24 0.02242 0.00430 0.01474
O25 -0.00343 0.00001 -0.00591
O26 -0.00072 0.00057 0.00675
O27 -0.00008 0.00111 0.00316
O28 -0.16598 0.07467 -0.16172
O29 -0.00178 -0.00357 -0.01588
O30 0.00174 0.00276 -0.00280
O31 0.00224 -0.01149 0.00294
O32 0.01214 -0.00771 -0.00847
O33 -0.00288 -0.00343 -0.01161
O34 0.00009 -0.00007 0.00277
O35 -0.00075 0.00010 -0.00077
O36 0.00654 -0.03379 0.01214
Si1 0.00127 0.00224 -0.00622
Si2 -0.00186 0.00031 -0.00840
Si3 0.00086 -0.00146 -0.00405
Si4 -0.00433 0.00245 -0.01053
Si5 0.00287 -0.00758 -0.00006
Si6 0.00100 0.00060 -0.00774
Si7 0.00050 0.00017 -0.00700
Si8 0.03209 -0.04990 0.06422
Si9 -0.00183 -0.00456 -0.00170
Si10 0.00558 0.01090 0.01739
Si11 -0.00126 0.00391 -0.00410
Si12 0.09412 -0.01351 0.09989
Ge1 0.00006 0.00041 -0.00656
Ge2 -0.00017 0.00528 -0.00714
Ge3 0.00187 -0.00456 0.00493
Ge4 0.00407 -0.00181 -0.01400
Sn1 0.00389 0.00745 0.00172
Sn2 0.00236 0.00037 -0.00412
Sn3 -0.00370 0.00183 -0.00093
Sn4 0.00427 -0.00703 0.00188

O28 moved by 0.00086 0.00142 -0.01491
O1 -0.00060 -0.00005 -0.00289
O2 -0.00124 -0.00343 -0.00419
O3 -0.00096 0.00333 -0.00249
O4 -0.00238 -0.00005 -0.00621
O5 0.00161 0.00734 0.00260
O6 -0.00156 -0.01028 -0.01661
O7 -0.00258 0.00204 -0.00286
O8 0.00344 0.00398 -0.00180
O9 0.00253 -0.00705 -0.00489
O10 0.00387 0.00000 0.00317
O11 -0.00287 -0.00384 0.00395
O12 0.00282 0.00414 -0.00753
O13 0.00368 -0.01368 -0.00131
O14 -0.00453 0.01860 -0.00289
O15 0.00101 -0.00170 -0.00171
O16 -0.00129 0.00046 -0.00419
O17 0.00093 -0.00472 -0.00989
O18 0.00235 0.00239 -0.00124
O19 -0.00037 -0.00065 -0.00541
O20 -0.00198 -0.00169 0.00341
O21 0.00772 -0.01693 0.00578
O22 -0.00279 -0.00121 -0.00548
O23 -0.00012 0.00425 0.00785
O24 -0.02421 -0.01376 -0.02480
O25 0.00222 0.00057 0.00619
O26 0.00325 0.00374 -0.00420
O27 0.00126 -0.00442 -0.00360
O28 0.16614 -0.07075 0.16863
O29 0.00198 0.00046 0.02201
O30 0.00174 0.00286 -0.00542
O31 0.00260 -0.00818 0.00049
O32 -0.01474 0.02305 0.00661
O33 0.00454 0.00341 0.01252
O34 -0.00170 0.00023 -0.00632
O35 0.00099 0.00148 -0.00586
O36 -0.00680 0.03247 -0.00524
Si1 0.00057 0.00158 0.00448
Si2 -0.00066 0.00030 0.00274
Si3 0.00150 -0.00157 0.00787
Si4 -0.00303 0.00403 0.00193
Si5 0.00333 -0.00582 0.01218
Si6 0.00011 0.00020 0.00594
Si7 -0.00136 0.00153 0.00628
Si8 -0.02837 0.05150 -0.06903
Si9 -0.00198 -0.00224 0.00786
Si10 -0.00415 -0.01136 -0.01508
Si11 -0.00052 0.00173 -0.00085
Si12 -0.09280 0.00842 -0.09815
Ge1 -0.00266 -0.00328 0.00639
Ge2 -0.00139 -0.00055 0.00650
Ge3 -0.00044 0.00168 -0.00648
Ge4 -0.00421 0.00250 0.01680
Sn1 -0.00800 -0.00788 0.00027
Sn2 0.00203 0.00082 0.00304
Sn3 -0.00378 0.00048 0.00582
Sn4 0.00183 0.00553 -0.00472

O29 moved by 0.01500 -0.00002 -0.00001
O1 -0.00015 0.00017 -0.00134
O2 -0.00199 -0.00384 -0.00214
O3 -0.00112 0.00412 -0.00016
O4 -0.00151 -0.00130 -0.00460
O5 0.00136 0.00767 0.00639
O6 -0.00201 -0.00959 -0.01259
O7 -0.00180 0.00163 -0.00079
O8 0.00288 0.00400 -0.00001
O9 0.00195 -0.00579 -0.00113
O10 0.00448 0.00009 0.00485
O11 -0.00325 -0.00418 0.00566
O12 0.00181 0.00315 -0.00627
O13 0.00403 -0.01359 -0.00019
O14 -0.00452 0.01905 -0.00137
O15 0.00168 -0.00145 0.00109
O16 -0.00197 0.00238 -0.00139
O17 0.00130 0.00047 0.00126
O18 0.00150 0.00154 0.00088
O19 -0.00024 -0.00097 -0.00415
O20 0.00131 0.00297 0.00033
O21 0.01243 0.02275 0.02050
O22 -0.00234 -0.00098 -0.00414
O23 -0.00093 0.00646 0.00992
O24 0.00591 -0.00452 -0.03323
O25 -0.00284 0.00335 0.00105
O26 0.00326 0.00315 -0.00029
O27 0.00158 -0.00353 -0.00142
O28 0.11845 -0.00255 0.00823
O29 -0.61989 -0.27243 0.13617
O30 0.00150 0.00278 -0.00396
O31 0.00241 -0.00822 0.00148
O32 0.00199 0.02627 -0.00723
O33 0.00217 0.00379 0.00366
O34 -0.00123 0.00026 -0.00315
O35 0.00024 0.00077 -0.00383
O36 0.03406 0.02209 -0.01133
Si1 0.00083 0.00180 0.00052
Si2 -0.00127 -0.00017 -0.00063
Si3 0.00126 -0.00151 0.00354
Si4 -0.00377 0.00418 -0.00212
Si5 0.00316 -0.00649 0.00767
Si6 0.00042 0.00040 0.00094
Si7 -0.00042 0.00014 0.00136
Si8 0.30179 0.13713 0.02274
Si9 -0.00169 -0.00257 0.00411
Si10 -0.00471 -0.01176 -0.00314
Si11 -0.00084 0.00116 -0.00391
Si12 0.15100 0.08667 -0.13251
Ge1 -0.00045 0.00045 -0.00214
Ge2 -0.00002 0.00061 0.00173
Ge3 0.00833 -0.01273 -0.00730
Ge4 -0.00568 0.00274 0.00803
Sn1 -0.00813 -0.00479 0.00253
Sn2 0.00227 0.00080 0.00050
Sn3 -0.00374 0.00081 0.00335
Sn4 0.00111 -0.00285 -0.00202

O29 moved by -0.01500 0.00002 0.00001
O1 0.00059 -0.00086 0.00048
O2 -0.00253 -0.00408 -0.00063
O3 -0.00127 0.00470 0.00145
O4 -0.00200 0.00058 -0.00327
O5 0.00113 0.00826 0.00935
O6 -0.00221 -0.00942 -0.00983
O7 -0.00122 0.00136 0.00075
O8 0.00215 0.00339 0.00175
O9 0.00232 -0.00554 -0.00110
O10 0.00493 0.00017 0.00606
O11 -0.00352 -0.00444 0.00685
O12 0.00298 0.00458 -0.00506
O13 0.00377 -0.01308 0.00142
O14 -0.00451 0.01935 -0.00024
O15 0.00229 -0.00136 0.00312
O16 -0.00181 -0.00030 0.00076
O17 -0.00304 -0.00340 -0.00449
O18 0.00081 0.00084 0.00237
O19 0.00203 -0.00208 0.00213
O20 -0.00355 -0.00671 -0.00073
O21 -0.01343 -0.01751 -0.01885
O22 -0.00263 -0.00084 -0.00423
O23 0.00114 0.00445 0.00408
O24 -0.00789 -0.00529 0.02261
O25 0.00161 -0.00274 -0.00075
O26 -0.00069 0.00119 0.00276
O27 -0.00039 0.00018 0.00094
O28 -0.11575 0.00543 -0.00069
O29 0.59710 0.26293 -0.14404
O30 0.00197 0.00284 -0.00425
O31 0.00244 -0.01142 0.00195
O32 -0.00441 -0.01052 0.00545
O33 -0.00051 -0.00376 -0.00271
O34 -0.00038 -0.00011 -0.00043
O35 0.00000 0.00080 -0.00281
O36 -0.03361 -0.02332 0.01797
Si1 0.00101 0.00201 -0.00223
Si2 -0.00125 0.00077 -0.00500
Si3 0.00110 -0.00152 0.00031
Si4 -0.00358 0.00231 -0.00643
Si5 0.00305 -0.00690 0.00448
Si6 0.00068 0.00039 -0.00271
Si7 -0.00044 0.00155 -0.00205
Si8 -0.26945 -0.12100 -0.02559
Si9 -0.00212 -0.00422 0.00208
Si10 0.00611 0.01120 0.00537
Si11 -0.00093 0.00445 -0.00107
Si12 -0.15838 -0.09929 0.14579
Ge1 -0.00217 -0.00328 0.00196
Ge2 -0.00156 0.00408 -0.00232
Ge3 -0.00681 0.00970 0.00565
Ge4 0.00551 -0.00203 -0.00508
Sn1 0.00391 0.00424 -0.00048
Sn2 0.00212 0.00040 -0.00157
Sn3 -0.00374 0.00150 0.00155
Sn4 0.00505 0.00134 -0.00081

O29 moved by -0.00077 0.01498 0.00000
O1 -0.00018 0.00071 -0.00119
O2 -0.00215 -0.00394 -0.00172
O3 -0.00115 0.00428 0.00031
O4 -0.00147 -0.00215 -0.00433
O5 0.00120 0.00768 0.00727
O6 -0.00212 -0.00944 -0.01179
O7 -0.00163 0.00154 -0.00035
O8 0.00274 0.00400 0.00045
O9 0.00188 -0.00544 -0.00036
O10 0.00460 0.00013 0.00519
O11 -0.00332 -0.00424 0.00599
O12 0.00171 0.00225 -0.00536
O13 0.00433 -0.01373 0.00001
O14 -0.00452 0.01915 -0.00107
O15 0.00188 -0.00147 0.00164
O16 -0.00681 0.00727 0.00012
O17 0.00006 -0.00166 0.00219
O18 0.00131 0.00136 0.00129
O19 0.00095 -0.00177 -0.00132
O20 0.00405 0.00647 -0.00142
O21 0.01990 0.01614 0.02075
O22 -0.00248 -0.00065 -0.00417
O23 -0.00035 0.00705 0.00904
O24 -0.00071 -0.01522 -0.00559
O25 -0.00414 0.01027 0.00159
O26 0.00115 0.00157 0.00027
O27 0.00107 -0.00257 -0.00022
O28 -0.00079 -0.01130 0.00014
O29 -0.23525 -0.22346 0.10057
O30 0.00169 0.00301 -0.00397
O31 0.00221 -0.00893 0.00106
O32 0.01609 0.05142 -0.01910
O33 0.00010 0.00772 0.00511
O34 -0.00091 0.00001 -0.00258
O35 0.00012 0.00080 -0.00342
O36 0.02751 0.00985 -0.00901
Si1 0.00088 0.00182 -0.00025
Si2 -0.00197 -0.00027 -0.00100
Si3 0.00121 -0.00149 0.00266
Si4 -0.00335 0.00482 -0.00328
Si5 0.00312 -0.00665 0.00677
Si6 0.00048 0.00048 -0.00011
Si7 -0.00017 -0.00034 0.00039
Si8 0.09419 0.09509 0.00333
Si9 -0.00178 -0.00346 0.00321
Si10 -0.00536 -0.02736 -0.00491
Si11 -0.00083 0.00101 -0.00318
Si12 0.08160 0.10624 -0.08475
Ge1 -0.00084 0.00217 -0.00320
Ge2 -0.00095 0.00247 0.00160
Ge3 0.00400 -0.01817 -0.00796
Ge4 -0.00111 0.00217 0.00382
Sn1 -0.00021 -0.01038 0.00369
Sn2 0.00219 0.00077 -0.00011
Sn3 -0.00372 0.00102 0.00291
Sn4 0.00600 -0.00663 -0.00563

O29 moved by 0.00077 -0.01498 0.00000
O1 0.00062 -0.00140 0.00033
O2 -0.00237 -0.00398 -0.00104
O3 -0.00123 0.00454 0.00098
O4 -0.00204 0.00142 -0.00353
O5 0.00129 0.00825 0.00849
O6 -0.00210 -0.00957 -0.01062
O7 -0.00139 0.00146 0.00031
O8 0.00229 0.00340 0.00128
O9 0.00239 -0.00588 -0.00186
O10 0.00481 0.00012 0.00572
O11 -0.00345 -0.00439 0.00652
O12 0.00309 0.00548 -0.00597
O13 0.00347 -0.01294 0.00124
O14 -0.00450 0.01926 -0.00055
O15 0.00209 -0.00134 0.00258
O16 0.00301 -0.00521 -0.00076
O17 -0.00181 -0.00123 -0.00541
O18 0.00100 0.00102 0.00198
O19 0.00083 -0.00127 -0.00072
O20 -0.00639 -0.01033 0.00104
O21 -0.02050 -0.01128 -0.01909
O22 -0.00250 -0.00117 -0.00420
O23 0.00056 0.00385 0.00497
O24 -0.00152 0.00547 -0.00517
O25 0.00293 -0.00966 -0.00128
O26 0.00141 0.00278 0.00220
O27 0.00012 -0.00078 -0.00025
O28 0.00323 0.01523 0.00675
O29 0.23700 0.22174 -0.09849
O30 0.00178 0.00261 -0.00424
O31 0.00264 -0.01070 0.00238
O32 -0.01929 -0.03680 0.01796
O33 0.00153 -0.00775 -0.00423
O34 -0.00070 0.00015 -0.00099
O35 0.00011 0.00078 -0.00321
O36 -0.02726 -0.01170 0.01584
Si1 0.00096 0.00199 -0.00147
Si2 -0.00055 0.00089 -0.00463
Si3 0.00114 -0.00155 0.00119
Si4 -0.00401 0.00167 -0.00530
Si5 0.00309 -0.00675 0.00538
Si6 0.00062 0.00032 -0.00167
Si7 -0.00069 0.00202 -0.00109
Si8 -0.08852 -0.09359 -0.00938
Si9 -0.00203 -0.00331 0.00297
Si10 0.00689 0.02700 0.00728
Si11 -0.00094 0.00461 -0.00182
Si12 -0.08574 -0.11112 0.09121
Ge1 -0.00175 -0.00501 0.00302
Ge2 -0.00063 0.00220 -0.00220
Ge3 -0.00258 0.01523 0.00627
Ge4 0.00091 -0.00145 -0.00084
Sn1 -0.00382 0.00993 -0.00167
Sn2 0.00220 0.00042 -0.00096
Sn3 -0.00376 0.00128 0.00199
Sn4 0.00009 0.00502 0.00276

O29 moved by -0.00086 -0.00142 0.01491
O1 0.00118 -0.00123 0.00234
O2 -0.00341 -0.00455 0.00170
O3 -0.00148 0.00565 0.00405
O4 -0.00123 0.00003 -0.00184
O5 0.00064 0.00872 0.01418
O6 -0.00264 -0.00876 -0.00553
O7 -0.00033 0.00090 0.00311
O8 0.00149 0.00320 0.00358
O9 0.00204 -0.00413 0.00179
O10 0.00559 0.00028 0.00791
O11 -0.00392 -0.00480 0.00872
O12 0.00187 0.00433 -0.00161
O13 0.00375 -0.01335 0.00286
O14 -0.00449 0.01979 0.00144
O15 0.00307 -0.00113 0.00622
O16 0.00074 -0.00091 0.00264
O17 0.00216 0.00149 -0.00083
O18 -0.00013 -0.00007 0.00471
O19 0.00310 -0.00285 0.00461
O20 -0.00146 -0.00197 -0.00398
O21 0.01020 0.01653 -0.00395
O22 -0.00230 -0.00030 -0.00281
O23 0.00040 0.00662 0.00562
O24 -0.02621 -0.00497 0.04366
O25 -0.00258 -0.00013 -0.00627
O26 -0.00261 -0.00084 0.00554
O27 -0.00076 0.00197 0.00509
O28 -0.00993 0.00444 -0.01571
O29 0.20802 0.14756 -0.29865
O30 0.00187 0.00291 -0.00272
O31 0.00223 -0.01169 0.00290
O32 -0.01065 -0.01737 -0.00360
O33 -0.00256 -0.00412 -0.01307
O34 0.00035 -0.00018 0.00264
O35 -0.00088 0.00001 -0.00033
O36 -0.03021 -0.02183 0.00691
Si1 0.00129 0.00222 -0.00660
Si2 -0.00111 0.00098 -0.00865
Si3 0.00084 -0.00141 -0.00456
Si4 -0.00310 0.00302 -0.01181
Si5 0.00285 -0.00759 -0.00044
Si6 0.00111 0.00052 -0.00847
Si7 0.00027 0.00075 -0.00726
Si8 0.00943 -0.00823 0.05835
Si9 -0.00204 -0.00518 -0.00265
Si10 0.00573 0.01095 0.01875
Si11 -0.00123 0.00374 -0.00386
Si12 -0.15924 -0.12174 0.21628
Ge1 -0.00325 -0.00432 -0.00637
Ge2 -0.00165 0.00552 -0.00675
Ge3 0.00350 -0.00815 0.00562
Ge4 0.00547 0.00012 -0.01409
Sn1 -0.00386 0.00919 0.00248
Sn2 0.00235 0.00053 -0.00443
Sn3 -0.00364 0.00183 -0.00112
Sn4 0.00539 -0.00195 0.00425

O29 moved by 0.00086 0.00142 -0.01491
O1 -0.00073 0.00053 -0.00317
O2 -0.00112 -0.00337 -0.00444
O3 -0.00091 0.00318 -0.00273
O4 -0.00227 -0.00074 -0.00599
O5 0.00185 0.00722 0.00162
O6 -0.00159 -0.01024 -0.01684
O7 -0.00268 0.00209 -0.00312
O8 0.00354 0.00418 -0.00182
O9 0.00223 -0.00718 -0.00398
O10 0.00383 -0.00002 0.00303
O11 -0.00285 -0.00382 0.00380
O12 0.00293 0.00341 -0.00975
O13 0.00405 -0.01331 -0.00159
O14 -0.00453 0.01862 -0.00304
O15 0.00092 -0.00167 -0.00198
O16 -0.00452 0.00297 -0.00324
O17 -0.00394 -0.00442 -0.00236
O18 0.00243 0.00244 -0.00142
O19 -0.00127 -0.00022 -0.00653
O20 -0.00084 -0.00188 0.00355
O21 -0.01113 -0.01160 0.00511
O22 -0.00268 -0.00151 -0.00556
O23 -0.00015 0.00427 0.00828
O24 0.02302 -0.00471 -0.05249
O25 0.00139 0.00067 0.00652
O26 0.00508 0.00511 -0.00300
O27 0.00190 -0.00523 -0.00547
O28 0.01206 -0.00064 0.02235
O29 -0.19089 -0.14034 0.29496
O30 0.00162 0.00272 -0.00549
O31 0.00261 -0.00800 0.00054
O32 0.00773 0.03242 0.00183
O33 0.00419 0.00409 0.01394
O34 -0.00194 0.00033 -0.00616
O35 0.00111 0.00157 -0.00628
O36 0.03037 0.02019 0.00010
Si1 0.00055 0.00160 0.00483
Si2 -0.00142 -0.00037 0.00295
Si3 0.00152 -0.00163 0.00835
Si4 -0.00428 0.00343 0.00319
Si5 0.00335 -0.00581 0.01252
Si6 -0.00001 0.00028 0.00663
Si7 -0.00112 0.00094 0.00649
Si8 -0.00833 0.00966 -0.06495
Si9 -0.00178 -0.00164 0.00877
Si10 -0.00425 -0.01132 -0.01637
Si11 -0.00055 0.00192 -0.00107
Si12 0.14570 0.10728 -0.20422
Ge1 0.00069 0.00151 0.00617
Ge2 0.00005 -0.00077 0.00609
Ge3 -0.00209 0.00529 -0.00707
Ge4 -0.00556 0.00060 0.01684
Sn1 -0.00018 -0.00960 -0.00050
Sn2 0.00203 0.00066 0.00332
Sn3 -0.00383 0.00048 0.00599
Sn4 0.00072 0.00040 -0.00712

O30 moved by 0.01500 -0.00002 -0.00001
O1 -0.00005 -0.00023 -0.00118
O2 -0.00189 -0.00365 -0.00230
O3 -0.00134 0.00426 0.00051
O4 -0.00200 -0.00042 -0.00456
O5 0.00132 0.00786 0.00643
O6 -0.00200 -0.00980 -0.01263
O7 -0.00187 0.00204 -0.00100
O8 0.00278 0.00379 0.00013
O9 0.00222 -0.00599 -0.00191
O10 0.00491 -0.00080 0.00482
O11 -0.00397 -0.00497 0.00593
O12 0.00252 0.00402 -0.00628
O13 0.00388 -0.01347 0.00006
O14 -0.00440 0.01884 -0.00163
O15 0.00176 -0.00013 0.00110
O16 -0.00217 0.00098 -0.00133
O17 -0.00052 -0.00111 -0.00228
O18 0.00259 0.00225 0.00342
O19 -0.00133 0.00078 -0.00033
O20 0.00079 -0.00094 -0.00187
O21 0.00059 0.00039 -0.00076
O22 0.11340 -0.00345 -0.00080
O23 0.00789 0.00626 -0.02080
O24 -0.00211 -0.00386 -0.00258
O25 -0.00204 0.00117 -0.00304
O26 0.00312 0.00677 0.00202
O27 0.01437 0.01860 0.01995
O28 0.00149 0.00173 0.00345
O29 -0.00006 -0.00159 0.00311
O30 -0.60902 -0.26393 0.14812
O31 0.00423 0.00778 -0.00496
O32 -0.00138 0.00932 -0.00115
O33 0.00026 0.00022 -0.00108
O34 0.00026 0.00374 0.00136
O35 0.03446 0.02390 -0.01897
O36 0.00010 -0.00093 0.00295
Si1 0.00128 0.00349 -0.00234
Si2 -0.00118 0.00032 -0.00123
Si3 0.00115 -0.00193 0.00420
Si4 -0.00358 0.00346 -0.00266
Si5 0.00327 -0.00560 0.00814
Si6 0.00058 -0.00032 0.00094
Si7 -0.00060 0.00091 0.00143
Si8 0.00198 0.00205 -0.00182
Si9 0.27972 0.11824 0.02569
Si10 0.00170 -0.00213 0.00326
Si11 0.16087 0.10225 -0.15003
Si12 -0.00026 -0.00402 0.00016
Ge1 -0.00137 -0.00149 0.00128
Ge2 -0.00630 -0.00829 -0.00473
Ge3 -0.00461 0.00059 0.00617
Ge4 0.00833 -0.01072 -0.00474
Sn1 -0.00198 -0.00002 0.00210
Sn2 -0.00332 -0.00424 0.00124
Sn3 -0.00544 -0.00085 0.00156
Sn4 0.00302 -0.00113 -0.00049

O30 moved by -0.01500 0.00002 0.00001
O1 0.00050 -0.00047 0.00035
O2 -0.00263 -0.00428 -0.00044
O3 -0.00105 0.00457 0.00081
O4 -0.00151 -0.00029 -0.00328
O5 0.00116 0.00808 0.00937
O6 -0.00222 -0.00921 -0.00974
O7 -0.00114 0.00095 0.00098
O8 0.00225 0.00360 0.00163
O9 0.00206 -0.00533 -0.00029
O10 0.00450 0.00106 0.00612
O11 -0.00279 -0.00365 0.00658
O12 0.00227 0.00371 -0.00504
O13 0.00392 -0.01319 0.00120
O14 -0.00462 0.01958 0.00003
O15 0.00222 -0.00269 0.00313
O16 -0.00160 0.00108 0.00073
O17 -0.00123 -0.00180 -0.00092
O18 -0.00028 0.00014 -0.00013
O19 0.00313 -0.00384 -0.00169
O20 -0.00311 -0.00289 0.00149
O21 -0.00155 0.00459 0.00216
O22 -0.11830 0.00249 -0.00815
O23 -0.00805 0.00466 0.03496
O24 -0.00026 -0.00592 -0.00783
O25 0.00083 -0.00057 0.00334
O26 -0.00064 -0.00252 0.00047
O27 -0.01316 -0.02223 -0.02071
O28 0.00118 0.00198 0.00346
O29 0.00041 -0.00148 0.00290
O30 0.63674 0.27575 -0.14233
O31 0.00025 -0.02784 0.00844
O32 -0.00140 0.00608 -0.00061
O33 0.00139 -0.00024 0.00199
O34 -0.00188 -0.00363 -0.00497
O35 -0.03476 -0.02298 0.01276
O36 -0.00017 -0.00093 0.00408
Si1 0.00059 0.00032 0.00059
Si2 -0.00134 0.00028 -0.00445
Si3 0.00121 -0.00110 -0.00040
Si4 -0.00379 0.00301 -0.00595
Si5 0.00292 -0.00781 0.00395
Si6 0.00053 0.00111 -0.00277
Si7 -0.00025 0.00078 -0.00218
Si8 0.00148 0.00026 -0.00422
Si9 -0.31371 -0.13870 -0.02264
Si10 -0.00024 0.00170 -0.00094
Si11 -0.15558 -0.08875 0.13449
Si12 -0.00013 -0.00089 0.00274
Ge1 -0.00122 -0.00134 -0.00148
Ge2 0.00480 0.01311 0.00424
Ge3 0.00610 -0.00359 -0.00788
Ge4 -0.00854 0.01149 0.00762
Sn1 -0.00213 -0.00045 -0.00009
Sn2 0.00781 0.00553 -0.00236
Sn3 -0.00209 0.00310 0.00331
Sn4 0.00310 -0.00043 -0.00238

O30 moved by -0.00077 0.01498 0.00000
O1 0.00012 -0.00032 -0.00071
O2 -0.00209 -0.00370 -0.00170
O3 -0.00141 0.00449 0.00128
O4 -0.00185 -0.00036 -0.00417
O5 0.00124 0.00800 0.00736
O6 -0.00214 -0.00974 -0.01173
O7 -0.00177 0.00244 -0.00066
O8 0.00261 0.00370 0.00058
O9 0.00217 -0.00579 -0.00140
O10 0.00497 -0.00142 0.00517
O11 -0.00402 -0.00571 0.00654
O12 0.00245 0.00394 -0.00590
O13 0.00389 -0.01337 0.00040
O14 -0.00413 0.01893 -0.00134
O15 -0.00228 0.00442 0.00303
O16 -0.00197 0.00096 -0.00072
O17 -0.00074 -0.00131 -0.00188
O18 0.00105 0.00020 0.00449
O19 -0.00264 0.00896 0.00060
O20 -0.00147 -0.00267 -0.00105
O21 -0.00005 0.00172 0.00082
O22 -0.00370 -0.01390 -0.00770
O23 -0.00018 -0.00422 0.00786
O24 -0.00141 -0.00320 -0.00345
O25 -0.00044 -0.00006 -0.00010
O26 0.00606 0.01025 0.00045
O27 0.02059 0.01151 0.01943
O28 0.00132 0.00213 0.00343
O29 0.00016 -0.00133 0.00311
O30 -0.23677 -0.22164 0.10355
O31 0.01911 0.03575 -0.01892
O32 -0.00159 0.00853 -0.00157
O33 0.00073 -0.00010 -0.00033
O34 -0.00168 0.00715 0.00229
O35 0.02802 0.01207 -0.01701
O36 -0.00004 -0.00091 0.00344
Si1 0.00118 0.00501 -0.00357
Si2 -0.00123 0.00033 -0.00220
Si3 0.00045 -0.00214 0.00328
Si4 -0.00365 0.00329 -0.00368
Si5 0.00350 -0.00526 0.00707
Si6 0.00076 -0.00057 -0.00028
Si7 -0.00050 0.00094 0.00031
Si8 0.00185 0.00099 -0.00295
Si9 0.08624 0.08745 0.00911
Si10 0.00062 0.00004 0.00305
Si11 0.09021 0.11329 -0.09528
Si12 -0.00020 -0.00419 0.00101
Ge1 -0.00133 -0.00148 0.00044
Ge2 -0.00671 -0.02311 -0.00663
Ge3 -0.00014 0.00046 0.00113
Ge4 0.00319 -0.01603 -0.00578
Sn1 -0.00205 -0.00007 0.00139
Sn2 0.00339 -0.00989 0.00272
Sn3 -0.00078 -0.00357 -0.00159
Sn4 0.00306 -0.00089 -0.00100

O30 moved by 0.00077 -0.01498 0.00000
O1 0.00032 -0.00038 -0.00013
O2 -0.00244 -0.00423 -0.00104
O3 -0.00098 0.00434 0.00002
O4 -0.00165 -0.00035 -0.00368
O5 0.00125 0.00794 0.00843
O6 -0.00208 -0.00926 -0.01066
O7 -0.00124 0.00055 0.00064
O8 0.00242 0.00369 0.00118
O9 0.00210 -0.00553 -0.00081
O10 0.00444 0.00168 0.00576
O11 -0.00276 -0.00291 0.00598
O12 0.00234 0.00379 -0.00543
O13 0.00391 -0.01329 0.00086
O14 -0.00490 0.01948 -0.00026
O15 0.00627 -0.00722 0.00121
O16 -0.00180 0.00109 0.00011
O17 -0.00102 -0.00160 -0.00132
O18 0.00125 0.00215 -0.00121
O19 0.00443 -0.01205 -0.00264
O20 -0.00084 -0.00116 0.00067
O21 -0.00091 0.00326 0.00058
O22 -0.00106 0.01187 -0.00066
O23 0.00025 0.01509 0.00644
O24 -0.00097 -0.00656 -0.00697
O25 -0.00076 0.00064 0.00041
O26 -0.00347 -0.00588 0.00201
O27 -0.01973 -0.01471 -0.02016
O28 0.00134 0.00158 0.00347
O29 0.00019 -0.00174 0.00290
O30 0.23828 0.22572 -0.10770
O31 -0.01390 -0.05457 0.02169
O32 -0.00120 0.00687 -0.00020
O33 0.00092 0.00008 0.00124
O34 0.00009 -0.00698 -0.00582
O35 -0.02811 -0.01049 0.01058
O36 -0.00003 -0.00094 0.00358
Si1 0.00066 -0.00120 0.00184
Si2 -0.00129 0.00028 -0.00347
Si3 0.00191 -0.00090 0.00053
Si4 -0.00372 0.00319 -0.00492
Si5 0.00270 -0.00815 0.00505
Si6 0.00034 0.00137 -0.00154
Si7 -0.00036 0.00075 -0.00105
Si8 0.00161 0.00132 -0.00308
Si9 -0.09179 -0.09320 -0.00285
Si10 0.00084 -0.00045 -0.00072
Si11 -0.08811 -0.10779 0.08666
Si12 -0.00018 -0.00072 0.00191
Ge1 -0.00126 -0.00135 -0.00063
Ge2 0.00505 0.02775 0.00597
Ge3 0.00165 -0.00346 -0.00287
Ge4 -0.00327 0.01667 0.00870
Sn1 -0.00206 -0.00040 0.00062
Sn2 0.00093 0.01107 -0.00381
Sn3 -0.00668 0.00592 0.00650
Sn4 0.00306 -0.00067 -0.00186

O30 moved by -0.00086 -0.00142 0.01491
O1 0.00127 -0.00083 0.00244
O2 -0.00327 -0.00453 0.00128
O3 -0.00120 0.00580 0.00350
O4 -0.00090 -0.00012 -0.00161
O5 0.00087 0.00866 0.01324
O6 -0.00280 -0.00877 -0.00527
O7 -0.00057 0.00059 0.00273
O8 0.00148 0.00323 0.00368
O9 0.00184 -0.00435 0.00199
O10 0.00525 0.00050 0.00757
O11 -0.00374 -0.00381 0.00988
O12 0.00197 0.00337 -0.00337
O13 0.00396 -0.01289 0.00268
O14 -0.00470 0.01926 0.00138
O15 0.00408 -0.00301 0.00483
O16 -0.00094 0.00125 0.00348
O17 -0.00204 -0.00251 0.00096
O18 0.00315 0.00312 0.00207
O19 -0.00100 -0.00168 -0.00729
O20 -0.00468 -0.00462 0.00418
O21 -0.00175 0.00624 0.00611
O22 -0.01365 0.00177 -0.02299
O23 -0.02357 0.00354 0.05017
O24 -0.00099 -0.00374 -0.00621
O25 0.00181 -0.00133 0.00542
O26 0.00087 0.00228 -0.00199
O27 0.01216 0.01305 -0.00413
O28 0.00149 0.00254 0.00484
O29 0.00033 -0.00141 0.00440
O30 0.19878 0.14809 -0.29647
O31 -0.00665 -0.03617 -0.00008
O32 -0.00159 0.00591 0.00036
O33 0.00211 -0.00033 0.00492
O34 -0.00396 -0.00359 -0.01429
O35 -0.03168 -0.02184 0.00147
O36 -0.00099 -0.00163 0.00634
Si1 -0.00070 -0.00071 -0.00606
Si2 -0.00157 0.00039 -0.00870
Si3 0.00133 -0.00082 -0.00381
Si4 -0.00407 0.00241 -0.01029
Si5 0.00378 -0.00705 -0.00138
Si6 0.00101 0.00058 -0.00765
Si7 0.00028 0.00068 -0.00729
Si8 0.00159 -0.00068 -0.00872
Si9 0.00733 -0.01110 0.06388
Si10 -0.00031 0.00298 -0.00509
Si11 -0.15147 -0.10976 0.20701
Si12 -0.00046 -0.00170 -0.00019
Ge1 -0.00103 -0.00127 -0.00530
Ge2 0.00405 0.01211 0.01682
Ge3 0.00540 -0.00116 -0.01620
Ge4 0.00285 -0.00666 0.00689
Sn1 -0.00197 -0.00031 -0.00267
Sn2 0.00071 0.01072 0.00011
Sn3 -0.00076 -0.00056 0.00723
Sn4 0.00327 -0.00018 -0.00477

O30 moved by 0.00086 0.00142 -0.01491
O1 -0.00083 0.00014 -0.00329
O2 -0.00125 -0.00339 -0.00406
O3 -0.00118 0.00302 -0.00222
O4 -0.00261 -0.00060 -0.00626
O5 0.00162 0.00727 0.00250
O6 -0.00143 -0.01024 -0.01716
O7 -0.00245 0.00241 -0.00278
O8 0.00356 0.00416 -0.00195
O9 0.00244 -0.00698 -0.00422
O10 0.00416 -0.00024 0.00334
O11 -0.00304 -0.00481 0.00265
O12 0.00283 0.00437 -0.00798
O13 0.00384 -0.01378 -0.00144
O14 -0.00433 0.01914 -0.00301
O15 -0.00011 0.00021 -0.00062
O16 -0.00284 0.00080 -0.00412
O17 0.00030 -0.00039 -0.00418
O18 -0.00082 -0.00074 0.00119
O19 0.00276 -0.00130 0.00532
O20 0.00246 0.00086 -0.00463
O21 0.00083 -0.00136 -0.00481
O22 0.00918 -0.00368 0.01488
O23 0.02460 0.00731 -0.03762
O24 -0.00141 -0.00602 -0.00411
O25 -0.00307 0.00196 -0.00521
O26 0.00169 0.00209 0.00450
O27 -0.01101 -0.01636 0.00388
O28 0.00119 0.00116 0.00206
O29 0.00000 -0.00167 0.00162
O30 -0.21236 -0.15296 0.29803
O31 0.01162 0.01693 0.00352
O32 -0.00119 0.00954 -0.00212
O33 -0.00047 0.00032 -0.00405
O34 0.00237 0.00377 0.01076
O35 0.03167 0.02319 -0.00808
O36 0.00092 -0.00022 0.00066
Si1 0.00252 0.00451 0.00435
Si2 -0.00095 0.00022 0.00308
Si3 0.00103 -0.00222 0.00768
Si4 -0.00329 0.00408 0.00174
Si5 0.00244 -0.00633 0.01354
Si6 0.00009 0.00021 0.00589
Si7 -0.00115 0.00100 0.00661
Si8 0.00188 0.00304 0.00274
Si9 -0.00868 0.00519 -0.05718
Si10 0.00179 -0.00347 0.00748
Si11 0.16310 0.12506 -0.22129
Si12 0.00007 -0.00325 0.00304
Ge1 -0.00156 -0.00156 0.00515
Ge2 -0.00564 -0.00748 -0.01747
Ge3 -0.00398 -0.00184 0.01471
Ge4 -0.00292 0.00724 -0.00419
Sn1 -0.00214 -0.00016 0.00471
Sn2 0.00362 -0.00959 -0.00114
Sn3 -0.00670 0.00285 -0.00232
Sn4 0.00285 -0.00139 0.00193

O31 moved by 0.01500 -0.00002 -0.00001
O1 0.00023 -0.00035 -0.00038
O2 -0.00231 -0.00401 -0.00130
O3 -0.00123 0.00442 0.00062
O4 -0.00174 -0.00036 -0.00390
O5 0.00123 0.00796 0.00793
O6 -0.00207 -0.00946 -0.01114
O7 -0.00146 0.00129 -0.00002
O8 0.00250 0.00370 0.00091
O9 0.00213 -0.00564 -0.00107
O10 0.00475 0.00047 0.00562
O11 -0.00328 -0.00384 0.00597
O12 0.00239 0.00385 -0.00564
O13 0.00390 -0.01333 0.00065
O14 -0.00458 0.01927 -0.00070
O15 0.00314 -0.00299 0.00240
O16 -0.00189 0.00105 -0.00025
O17 -0.00090 -0.00150 -0.00156
O18 0.00245 0.00194 0.00153
O19 0.00183 -0.01491 -0.00087
O20 0.00065 -0.00135 -0.00049
O21 -0.00050 0.00289 0.00055
O22 0.02284 -0.03029 0.00805
O23 -0.00778 0.00362 0.00725
O24 0.00062 -0.00525 -0.00609
O25 -0.00074 0.00081 0.00011
O26 0.01456 0.01785 -0.00200
O27 0.00315 -0.00220 -0.00032
O28 0.00148 0.00166 0.00326
O29 0.00016 -0.00175 0.00279
O30 0.00379 0.01944 -0.01154
O31 -0.15758 -0.03257 -0.04912
O32 -0.00106 0.00697 0.00019
O33 0.00089 0.00016 0.00063
O34 -0.00021 0.00823 0.00706
O35 0.00184 -0.00091 -0.00203
O36 0.00000 -0.00086 0.00341
Si1 0.00135 0.00135 -0.00038
Si2 -0.00126 0.00030 -0.00291
Si3 0.00121 -0.00132 0.00177
Si4 -0.00368 0.00324 -0.00435
Si5 0.00281 -0.00705 0.00597
Si6 0.00062 0.00052 -0.00093
Si7 -0.00042 0.00082 -0.00045
Si8 0.00174 0.00115 -0.00264
Si9 -0.01669 0.00118 0.00320
Si10 -0.00005 -0.00131 -0.00053
Si11 0.06849 -0.09060 0.01640
Si12 -0.00054 -0.00060 0.00212
Ge1 -0.00129 -0.00139 -0.00015
Ge2 0.07587 0.12044 0.02800
Ge3 0.00044 -0.00190 0.00127
Ge4 -0.01147 0.00062 -0.00400
Sn1 -0.00208 -0.00034 0.00096
Sn2 0.00448 -0.00134 -0.00275
Sn3 -0.00980 0.00293 0.00045
Sn4 0.00306 -0.00073 -0.00151

O31 moved by -0.01500 0.00002 0.00001
O1 0.00021 -0.00035 -0.00046
O2 -0.00221 -0.00392 -0.00145
O3 -0.00115 0.00441 0.00068
O4 -0.00177 -0.00035 -0.00395
O5 0.00125 0.00797 0.00784
O6 -0.00215 -0.00955 -0.01125
O7 -0.00156 0.00171 0.00000
O8 0.00252 0.00369 0.00083
O9 0.00214 -0.00568 -0.00114
O10 0.00466 -0.00021 0.00530
O11 -0.00349 -0.00479 0.00654
O12 0.00241 0.00388 -0.00569
O13 0.00390 -0.01333 0.00060
O14 -0.00444 0.01914 -0.00090
O15 0.00083 0.00020 0.00183
O16 -0.00189 0.00100 -0.00036
O17 -0.00085 -0.00141 -0.00164
O18 -0.00016 0.00042 0.00174
O19 -0.00004 0.01200 -0.00106
O20 -0.00296 -0.00248 0.00008
O21 -0.00046 0.00208 0.00083
O22 -0.02745 0.02785 -0.01607
O23 0.00794 0.00743 0.00680
O24 -0.00298 -0.00450 -0.00433
O25 -0.00048 -0.00022 0.00019
O26 -0.01180 -0.01312 0.00432
O27 -0.00194 -0.00109 -0.00011
O28 0.00119 0.00204 0.00364
O29 0.00019 -0.00132 0.00322
O30 -0.00018 -0.01373 0.00337
O31 0.16477 0.01025 0.05164
O32 -0.00172 0.00843 -0.00196
O33 0.00076 -0.00018 0.00027
O34 -0.00142 -0.00796 -0.01047
O35 -0.00158 0.00247 -0.00459
O36 -0.00008 -0.00099 0.00361
Si1 0.00049 0.00246 -0.00135
Si2 -0.00126 0.00031 -0.00275
Si3 0.00114 -0.00171 0.00206
Si4 -0.00368 0.00323 -0.00424
Si5 0.00339 -0.00635 0.00615
Si6 0.00048 0.00028 -0.00088
Si7 -0.00044 0.00086 -0.00028
Si8 0.00172 0.00117 -0.00338
Si9 0.01271 -0.00799 0.00296
Si10 0.00150 0.00088 0.00288
Si11 -0.07211 0.09541 -0.02133
Si12 0.00015 -0.00432 0.00080
Ge1 -0.00130 -0.00144 -0.00003
Ge2 -0.07845 -0.11246 -0.02810
Ge3 0.00109 -0.00109 -0.00299
Ge4 0.01125 0.00000 0.00681
Sn1 -0.00203 -0.00013 0.00105
Sn2 -0.00009 0.00252 0.00168
Sn3 0.00235 -0.00064 0.00440
Sn4 0.00305 -0.00082 -0.00135

O31 moved by -0.00077 0.01498 0.00000
O1 0.00046 -0.00047 0.00020
O2 -0.00259 -0.00416 -0.00051
O3 -0.00121 0.00437 0.00103
O4 -0.00154 -0.00023 -0.00337
O5 0.00116 0.00808 0.00916
O6 -0.00218 -0.00932 -0.01019
O7 -0.00104 0.00132 0.00087
O8 0.00231 0.00361 0.00147
O9 0.00209 -0.00543 -0.00049
O10 0.00512 0.00048 0.00584
O11 -0.00352 -0.00479 0.00628
O12 0.00231 0.00376 -0.00519
O13 0.00390 -0.01317 0.00111
O14 -0.00456 0.01985 -0.00026
O15 0.00325 -0.00146 0.00425
O16 -0.00150 0.00090 0.00051
O17 -0.00124 -0.00186 -0.00115
O18 -0.00139 -0.00181 0.00212
O19 -0.01410 0.04177 -0.00097
O20 -0.00484 -0.00576 0.00512
O21 -0.00249 0.00878 0.00633
O22 -0.03007 0.02226 -0.01798
O23 -0.01324 0.05053 0.03983
O24 0.00098 -0.00086 -0.01560
O25 0.00170 -0.00175 0.00563
O26 0.02585 0.02592 -0.00685
O27 -0.00205 0.02000 0.00753
O28 0.00002 0.00291 0.00181
O29 0.00177 -0.00056 0.00134
O30 0.01939 0.04766 -0.02466
O31 -0.02365 -0.78234 0.00630
O32 -0.00227 0.00248 -0.00273
O33 0.00140 -0.00105 0.00302
O34 0.01274 0.01140 0.02465
O35 0.00695 0.01458 -0.01139
O36 -0.00005 -0.00019 0.00421
Si1 0.00118 0.00255 -0.00093
Si2 -0.00132 0.00027 -0.00416
Si3 0.00095 -0.00182 0.00008
Si4 -0.00379 0.00296 -0.00567
Si5 0.00293 -0.00740 0.00552
Si6 0.00057 0.00087 -0.00257
Si7 -0.00032 0.00088 -0.00176
Si8 0.00086 -0.00385 -0.00508
Si9 -0.01703 -0.03810 0.00184
Si10 0.00100 0.00797 -0.00351
Si11 -0.09187 0.33174 -0.05693
Si12 0.00007 0.00095 0.01042
Ge1 -0.00122 -0.00141 -0.00108
Ge2 0.11556 0.28266 0.04755
Ge3 0.01085 -0.00226 -0.02804
Ge4 0.00812 -0.03183 0.01563
Sn1 -0.00224 -0.00075 -0.00031
Sn2 0.00216 -0.01218 -0.00564
Sn3 -0.00721 0.01301 -0.00045
Sn4 0.00289 0.00027 -0.00219

O31 moved by 0.00077 -0.01498 0.00000
O1 -0.00002 -0.00023 -0.00105
O2 -0.00193 -0.00376 -0.00226
O3 -0.00117 0.00445 0.00025
O4 -0.00197 -0.00049 -0.00449
O5 0.00132 0.00785 0.00658
O6 -0.00205 -0.00969 -0.01223
O7 -0.00198 0.00167 -0.00091
O8 0.00272 0.00378 0.00027
O9 0.00219 -0.00589 -0.00173
O10 0.00429 -0.00022 0.00508
O11 -0.00324 -0.00382 0.00622
O12 0.00249 0.00398 -0.00615
O13 0.00390 -0.01350 0.00014
O14 -0.00447 0.01855 -0.00135
O15 0.00075 -0.00139 -0.00004
O16 -0.00229 0.00116 -0.00114
O17 -0.00050 -0.00104 -0.00206
O18 0.00372 0.00422 0.00112
O19 0.01551 -0.04362 -0.00084
O20 0.00258 0.00201 -0.00553
O21 0.00157 -0.00385 -0.00503
O22 0.02521 -0.02389 0.00972
O23 0.01380 -0.04068 -0.02653
O24 -0.00337 -0.00893 0.00514
O25 -0.00295 0.00239 -0.00538
O26 -0.02298 -0.02154 0.00918
O27 0.00315 -0.02329 -0.00795
O28 0.00265 0.00078 0.00508
O29 -0.00142 -0.00252 0.00466
O30 -0.01608 -0.04278 0.01708
O31 0.00443 0.77576 -0.01549
O32 -0.00050 0.01291 0.00098
O33 0.00024 0.00104 -0.00213
O34 -0.01416 -0.01136 -0.02803
O35 -0.00679 -0.01305 0.00484
O36 -0.00002 -0.00166 0.00278
Si1 0.00066 0.00124 -0.00078
Si2 -0.00120 0.00034 -0.00148
Si3 0.00141 -0.00121 0.00377
Si4 -0.00357 0.00352 -0.00289
Si5 0.00328 -0.00600 0.00663
Si6 0.00053 -0.00007 0.00080
Si7 -0.00054 0.00081 0.00106
Si8 0.00261 0.00619 -0.00088
Si9 0.01345 0.03128 0.00423
Si10 0.00047 -0.00845 0.00583
Si11 0.10166 -0.36045 0.05909
Si12 -0.00045 -0.00582 -0.00749
Ge1 -0.00137 -0.00142 0.00092
Ge2 -0.10536 -0.25619 -0.04307
Ge3 -0.00945 -0.00090 0.02659
Ge4 -0.00804 0.03260 -0.01267
Sn1 -0.00187 0.00028 0.00234
Sn2 0.00219 0.01347 0.00453
Sn3 -0.00027 -0.01070 0.00536
Sn4 0.00322 -0.00183 -0.00066

O31 moved by -0.00086 -0.00142 0.01491
O1 0.00105 -0.00072 0.00184
O2 -0.00309 -0.00432 0.00094
O3 -0.00145 0.00537 0.00354
O4 -0.00105 -0.00020 -0.00205
O5 0.00091 0.00856 0.01233
O6 -0.00258 -0.00898 -0.00675
O7 -0.00070 0.00131 0.00224
O8 0.00171 0.00334 0.00310
O9 0.00191 -0.00464 0.00140
O10 0.00545 -0.00038 0.00725
O11 -0.00406 -0.00522 0.00843
O12 0.00203 0.00343 -0.00378
O13 0.00396 -0.01293 0.00228
O14 -0.00438 0.01963 0.00082
O15 0.00140 0.00079 0.00579
O16 -0.00122 0.00135 0.00276
O17 -0.00182 -0.00233 0.00054
O18 -0.00032 -0.00033 0.00498
O19 -0.00045 -0.00541 -0.01084
O20 -0.00137 -0.00020 0.00169
O21 -0.00083 0.00363 0.00192
O22 0.00914 -0.01471 -0.01098
O23 -0.00232 0.02627 0.00244
O24 -0.00132 -0.00661 -0.00634
O25 -0.00044 0.00123 0.00187
O26 -0.01084 -0.01322 -0.00351
O27 0.00005 -0.00956 -0.01005
O28 0.00205 0.00126 0.00483
O29 -0.00021 -0.00228 0.00428
O30 -0.00681 -0.02324 -0.00579
O31 -0.03585 0.07468 -0.08263
O32 -0.00026 0.00626 0.00261
O33 0.00171 0.00041 0.00405
O34 0.00369 0.01270 -0.00216
O35 -0.00075 -0.00017 -0.00466
O36 -0.00071 -0.00165 0.00534
Si1 0.00118 0.00327 -0.00636
Si2 -0.00153 0.00033 -0.00751
Si3 0.00070 -0.00170 -0.00280
Si4 -0.00399 0.00254 -0.00920
Si5 0.00314 -0.00698 0.00111
Si6 0.00100 0.00024 -0.00660
Si7 0.00011 0.00076 -0.00582
Si8 0.00195 0.00177 -0.00616
Si9 0.00604 0.00646 0.01417
Si10 -0.00069 -0.00201 -0.00576
Si11 0.02386 -0.08006 0.06663
Si12 -0.00096 0.00115 -0.00138
Ge1 -0.00107 -0.00121 -0.00438
Ge2 0.01234 0.02178 0.03625
Ge3 0.00270 -0.00686 -0.00497
Ge4 0.00090 0.01008 0.01082
Sn1 -0.00195 -0.00043 -0.00177
Sn2 0.00369 -0.00125 -0.00105
Sn3 -0.00293 -0.00045 0.00136
Sn4 0.00328 -0.00051 -0.00428

O31 moved by 0.00086 0.00142 -0.01491
O1 -0.00061 0.00002 -0.00268
O2 -0.00144 -0.00360 -0.00369
O3 -0.00093 0.00346 -0.00223
O4 -0.00246 -0.00051 -0.00580
O5 0.00158 0.00738 0.00344
O6 -0.00164 -0.01002 -0.01565
O7 -0.00232 0.00169 -0.00226
O8 0.00332 0.00405 -0.00135
O9 0.00237 -0.00668 -0.00361
O10 0.00397 0.00063 0.00368
O11 -0.00272 -0.00341 0.00409
O12 0.00277 0.00431 -0.00755
O13 0.00384 -0.01373 -0.00102
O14 -0.00464 0.01877 -0.00243
O15 0.00257 -0.00357 -0.00157
O16 -0.00255 0.00070 -0.00337
O17 0.00007 -0.00057 -0.00374
O18 0.00261 0.00269 -0.00169
O19 0.00222 0.00243 0.00889
O20 -0.00093 -0.00364 -0.00210
O21 -0.00012 0.00134 -0.00053
O22 -0.01405 0.01290 0.00247
O23 0.00249 -0.01541 0.01165
O24 -0.00106 -0.00314 -0.00404
O25 -0.00077 -0.00065 -0.00156
O26 0.01351 0.01763 0.00599
O27 0.00112 0.00627 0.00960
O28 0.00062 0.00245 0.00207
O29 0.00056 -0.00078 0.00173
O30 0.01019 0.02850 -0.00239
O31 0.04170 -0.09242 0.08863
O32 -0.00255 0.00916 -0.00441
O33 -0.00006 -0.00043 -0.00315
O34 -0.00517 -0.01235 -0.00135
O35 0.00099 0.00179 -0.00199
O36 0.00063 -0.00020 0.00168
Si1 0.00066 0.00056 0.00461
Si2 -0.00099 0.00028 0.00185
Si3 0.00165 -0.00133 0.00663
Si4 -0.00338 0.00394 0.00061
Si5 0.00306 -0.00641 0.01101
Si6 0.00010 0.00055 0.00479
Si7 -0.00097 0.00092 0.00510
Si8 0.00151 0.00055 0.00013
Si9 -0.00982 -0.01334 -0.00801
Si10 0.00216 0.00161 0.00812
Si11 -0.02574 0.08592 -0.07325
Si12 0.00058 -0.00612 0.00428
Ge1 -0.00152 -0.00162 0.00420
Ge2 -0.01503 -0.01917 -0.03780
Ge3 -0.00118 0.00393 0.00322
Ge4 -0.00103 -0.00939 -0.00800
Sn1 -0.00216 -0.00004 0.00378
Sn2 0.00069 0.00242 -0.00001
Sn3 -0.00454 0.00275 0.00356
Sn4 0.00284 -0.00105 0.00142

O32 moved by 0.01500 -0.00002 -0.00001
O1 0.00027 -0.00054 -0.00042
O2 -0.00228 -0.00397 -0.00130
O3 -0.00120 0.00444 0.00072
O4 -0.00164 -0.00002 -0.00367
O5 0.00129 0.00802 0.00800
O6 -0.00213 -0.00949 -0.01110
O7 -0.00148 0.00149 0.00006
O8 0.00246 0.00366 0.00096
O9 0.00209 -0.00561 -0.00106
O10 0.00473 0.00013 0.00551
O11 -0.00340 -0.00433 0.00631
O12 0.00254 0.00433 -0.00595
O13 0.00383 -0.01328 0.00073
O14 -0.00451 0.01921 -0.00075
O15 0.00201 -0.00138 0.00221
O16 -0.00078 -0.00055 -0.00014
O17 0.00012 -0.00088 -0.00148
O18 0.00110 0.00113 0.00171
O19 0.00097 -0.00122 -0.00082
O20 0.01648 0.02260 -0.00829
O21 0.00253 0.00318 0.00117
O22 -0.00234 -0.00103 -0.00441
O23 0.00202 0.00526 0.00607
O24 -0.00910 -0.00384 -0.00331
O25 0.00104 -0.02137 0.00030
O26 0.00267 0.00245 0.00103
O27 0.00041 -0.00102 -0.00012
O28 0.02585 -0.02863 0.01531
O29 0.00332 0.01629 -0.00436
O30 0.00175 0.00262 -0.00432
O31 0.00275 -0.01068 0.00281
O32 -0.16195 -0.02801 -0.03851
O33 0.00132 0.01495 0.01443
O34 -0.00070 0.00019 -0.00158
O35 0.00014 0.00086 -0.00337
O36 0.00196 -0.00195 0.00463
Si1 0.00093 0.00193 -0.00099
Si2 -0.00120 0.00049 -0.00296
Si3 0.00117 -0.00152 0.00176
Si4 -0.00400 0.00292 -0.00444
Si5 0.00310 -0.00671 0.00593
Si6 0.00056 0.00038 -0.00108
Si7 -0.00035 0.00091 -0.00046
Si8 -0.01379 0.00434 -0.00344
Si9 -0.00189 -0.00359 0.00337
Si10 0.08436 0.10974 0.02271
Si11 -0.00130 0.00461 -0.00160
Si12 0.06154 -0.08390 0.01487
Ge1 -0.00081 -0.00193 0.00034
Ge2 -0.00174 0.00154 -0.00213
Ge3 -0.01424 -0.00230 -0.00601
Ge4 0.00045 -0.00002 0.00171
Sn1 0.00055 -0.00291 -0.00179
Sn2 0.00217 0.00050 -0.00064
Sn3 -0.00373 0.00122 0.00234
Sn4 -0.00388 0.00129 -0.00450

O32 moved by -0.01500 0.00002 0.00001
O1 0.00017 -0.00016 -0.00042
O2 -0.00224 -0.00396 -0.00146
O3 -0.00119 0.00438 0.00058
O4 -0.00186 -0.00070 -0.00418
O5 0.00120 0.00791 0.00776
O6 -0.00210 -0.00952 -0.01130
O7 -0.00154 0.00151 -0.00009
O8 0.00257 0.00373 0.00078
O9 0.00218 -0.00571 -0.00116
O10 0.00468 0.00013 0.00541
O11 -0.00337 -0.00429 0.00621
O12 0.00226 0.00341 -0.00539
O13 0.00397 -0.01339 0.00052
O14 -0.00451 0.01919 -0.00086
O15 0.00197 -0.00142 0.00201
O16 -0.00298 0.00258 -0.00048
O17 -0.00185 -0.00202 -0.00172
O18 0.00120 0.00124 0.00156
O19 0.00083 -0.00182 -0.00120
O20 -0.01896 -0.02692 0.00813
O21 -0.00351 0.00175 0.00019
O22 -0.00263 -0.00079 -0.00395
O23 -0.00181 0.00563 0.00791
O24 0.00676 -0.00603 -0.00714
O25 -0.00231 0.02192 -0.00007
O26 -0.00011 0.00189 0.00147
O27 0.00078 -0.00231 -0.00034
O28 -0.02354 0.03297 -0.00874
O29 -0.00308 -0.01937 0.01030
O30 0.00173 0.00300 -0.00388
O31 0.00210 -0.00896 0.00063
O32 0.15645 0.04637 0.03714
O33 0.00043 -0.01512 -0.01369
O34 -0.00090 -0.00003 -0.00197
O35 0.00009 0.00071 -0.00326
O36 -0.00205 0.00012 0.00238
Si1 0.00091 0.00189 -0.00074
Si2 -0.00132 0.00012 -0.00270
Si3 0.00118 -0.00152 0.00207
Si4 -0.00337 0.00356 -0.00414
Si5 0.00311 -0.00669 0.00619
Si6 0.00054 0.00041 -0.00072
Si7 -0.00051 0.00077 -0.00026
Si8 0.01738 -0.00202 -0.00257
Si9 -0.00191 -0.00320 0.00280
Si10 -0.08153 -0.11270 -0.02062
Si11 -0.00047 0.00102 -0.00340
Si12 -0.06012 0.07871 -0.01185
Ge1 -0.00178 -0.00090 -0.00052
Ge2 0.00016 0.00315 0.00150
Ge3 0.01582 -0.00064 0.00447
Ge4 -0.00065 0.00072 0.00124
Sn1 -0.00466 0.00244 0.00379
Sn2 0.00222 0.00070 -0.00044
Sn3 -0.00375 0.00108 0.00255
Sn4 0.00995 -0.00282 0.00168

O32 moved by -0.00077 0.01498 0.00000
O1 0.00069 -0.00048 0.00047
O2 -0.00246 -0.00406 -0.00079
O3 -0.00124 0.00460 0.00125
O4 -0.00123 0.00015 -0.00341
O5 0.00123 0.00815 0.00884
O6 -0.00220 -0.00941 -0.00999
O7 -0.00127 0.00137 0.00060
O8 0.00221 0.00351 0.00169
O9 0.00211 -0.00571 -0.00086
O10 0.00490 0.00022 0.00597
O11 -0.00349 -0.00440 0.00671
O12 0.00226 0.00326 -0.00568
O13 0.00386 -0.01274 0.00113
O14 -0.00452 0.01939 -0.00033
O15 0.00241 -0.00155 0.00291
O16 -0.00088 0.00110 0.00160
O17 -0.00369 -0.00499 -0.00188
O18 0.00080 0.00079 0.00216
O19 0.00278 -0.00299 0.00447
O20 0.03056 0.02742 -0.01219
O21 -0.00262 0.02602 0.00955
O22 -0.00381 0.00008 -0.00589
O23 0.00217 0.00948 -0.00398
O24 -0.01201 0.04006 0.02915
O25 -0.01973 0.05984 0.00173
O26 -0.00286 -0.00198 0.00641
O27 -0.00148 0.00443 0.00506
O28 -0.03095 0.02998 -0.01193
O29 0.01851 0.04295 -0.01655
O30 0.00336 0.00374 -0.00573
O31 0.00166 -0.01502 -0.00035
O32 -0.01963 -0.87693 0.01036
O33 0.01959 0.01845 0.03242
O34 -0.00039 -0.00082 0.00048
O35 0.00014 0.00157 -0.00273
O36 0.00698 0.01325 -0.00431
Si1 0.00101 0.00195 -0.00185
Si2 -0.00145 -0.00002 -0.00455
Si3 0.00113 -0.00154 0.00060
Si4 -0.00393 0.00254 -0.00475
Si5 0.00303 -0.00697 0.00473
Si6 0.00062 0.00049 -0.00227
Si7 -0.00044 0.00132 -0.00192
Si8 -0.01284 -0.03476 -0.00454
Si9 -0.00274 -0.00829 0.00129
Si10 0.09666 0.30889 0.03895
Si11 -0.00101 0.00630 0.00655
Si12 -0.08577 0.37765 -0.05255
Ge1 -0.00110 -0.00091 0.00042
Ge2 -0.00023 0.01018 -0.00473
Ge3 0.00917 -0.03518 0.01511
Ge4 0.01078 -0.00114 -0.02578
Sn1 -0.00212 -0.01385 -0.00559
Sn2 0.00198 0.00010 -0.00175
Sn3 -0.00398 0.00217 0.00176
Sn4 -0.00054 0.01239 -0.00546

O32 moved by 0.00077 -0.01498 0.00000
O1 -0.00024 -0.00021 -0.00130
O2 -0.00206 -0.00387 -0.00195
O3 -0.00115 0.00423 0.00006
O4 -0.00227 -0.00087 -0.00443
O5 0.00125 0.00779 0.00695
O6 -0.00202 -0.00959 -0.01239
O7 -0.00174 0.00163 -0.00061
O8 0.00282 0.00387 0.00007
O9 0.00216 -0.00560 -0.00133
O10 0.00451 0.00004 0.00496
O11 -0.00328 -0.00423 0.00581
O12 0.00253 0.00446 -0.00565
O13 0.00394 -0.01392 0.00013
O14 -0.00450 0.01902 -0.00127
O15 0.00157 -0.00126 0.00133
O16 -0.00293 0.00101 -0.00221
O17 0.00192 0.00205 -0.00129
O18 0.00150 0.00158 0.00113
O19 -0.00096 -0.00010 -0.00644
O20 -0.03314 -0.03120 0.01186
O21 0.00175 -0.02111 -0.00820
O22 -0.00117 -0.00187 -0.00246
O23 -0.00195 0.00145 0.01805
O24 0.00939 -0.04885 -0.03887
O25 0.01894 -0.06080 -0.00166
O26 0.00537 0.00623 -0.00393
O27 0.00264 -0.00773 -0.00543
O28 0.03338 -0.02637 0.01867
O29 -0.01800 -0.04533 0.02201
O30 0.00012 0.00189 -0.00246
O31 0.00317 -0.00460 0.00376
O32 0.04060 0.88491 -0.00005
O33 -0.01812 -0.01822 -0.03161
O34 -0.00121 0.00097 -0.00403
O35 0.00008 0.00000 -0.00387
O36 -0.00698 -0.01504 0.01124
Si1 0.00083 0.00186 0.00010
Si2 -0.00108 0.00063 -0.00112
Si3 0.00123 -0.00149 0.00321
Si4 -0.00344 0.00393 -0.00385
Si5 0.00317 -0.00643 0.00737
Si6 0.00048 0.00031 0.00045
Si7 -0.00042 0.00036 0.00117
Si8 0.01609 0.03711 -0.00139
Si9 -0.00107 0.00147 0.00482
Si10 -0.10845 -0.33929 -0.04191
Si11 -0.00075 -0.00075 -0.01157
Si12 0.07552 -0.34542 0.04907
Ge1 -0.00147 -0.00189 -0.00063
Ge2 -0.00136 -0.00543 0.00416
Ge3 -0.00796 0.03208 -0.01684
Ge4 -0.01084 0.00202 0.02845
Sn1 -0.00193 0.01329 0.00764
Sn2 0.00240 0.00110 0.00066
Sn3 -0.00350 0.00013 0.00312
Sn4 0.00665 -0.01396 0.00257

O32 moved by -0.00086 -0.00142 0.01491
O1 0.00100 -0.00050 0.00185
O2 -0.00315 -0.00442 0.00106
O3 -0.00141 0.00537 0.00341
O4 -0.00093 -0.00081 -0.00206
O5 0.00087 0.00850 0.01255
O6 -0.00258 -0.00886 -0.00647
O7 -0.00058 0.00104 0.00246
O8 0.00169 0.00340 0.00322
O9 0.00180 -0.00448 0.00187
O10 0.00544 0.00021 0.00745
O11 -0.00385 -0.00474 0.00829
O12 0.00175 0.00291 -0.00348
O13 0.00406 -0.01298 0.00228
O14 -0.00449 0.01973 0.00101
O15 0.00275 -0.00103 0.00546
O16 -0.00238 0.00301 0.00329
O17 -0.00204 -0.00304 0.00181
O18 0.00010 0.00014 0.00420
O19 0.00115 -0.00086 0.00061
O20 -0.02072 -0.02396 -0.00386
O21 -0.00105 -0.00642 -0.00984
O22 -0.00174 -0.00154 -0.00274
O23 -0.00012 0.00397 0.00572
O24 -0.00347 0.01570 -0.00912
O25 -0.00229 -0.00397 -0.01374
O26 0.00047 0.00367 0.00326
O27 0.00022 -0.00054 0.00114
O28 0.01295 -0.01240 -0.00401
O29 -0.00803 -0.02540 0.00040
O30 0.00131 0.00204 -0.00278
O31 0.00355 -0.01108 0.00526
O32 -0.02680 0.09596 -0.10196
O33 0.01015 0.02168 0.00315
O34 0.00002 0.00046 0.00180
O35 -0.00063 -0.00004 -0.00128
O36 -0.00049 -0.00110 0.00166
Si1 0.00122 0.00225 -0.00560
Si2 -0.00172 0.00015 -0.00752
Si3 0.00089 -0.00148 -0.00326
Si4 -0.00387 0.00289 -0.00937
Si5 0.00292 -0.00744 0.00072
Si6 0.00095 0.00055 -0.00687
Si7 0.00024 0.00040 -0.00617
Si8 0.00919 0.01034 0.00916
Si9 -0.00167 -0.00274 -0.00028
Si10 0.00927 0.01030 0.05546
Si11 -0.00163 0.00628 -0.00525
Si12 0.01811 -0.08312 0.07094
Ge1 -0.00086 -0.00005 -0.00565
Ge2 -0.00194 0.00063 -0.00714
Ge3 0.00343 0.00841 0.00875
Ge4 0.00190 -0.00424 -0.00294
Sn1 -0.00038 -0.00281 0.00000
Sn2 0.00241 0.00042 -0.00349
Sn3 -0.00360 0.00148 -0.00059
Sn4 0.00260 -0.00181 -0.00276

O32 moved by 0.00086 0.00142 -0.01491
O1 -0.00055 -0.00020 -0.00269
O2 -0.00137 -0.00350 -0.00382
O3 -0.00098 0.00346 -0.00211
O4 -0.00257 0.00010 -0.00578
O5 0.00162 0.00743 0.00322
O6 -0.00164 -0.01015 -0.01593
O7 -0.00244 0.00196 -0.00248
O8 0.00334 0.00399 -0.00147
O9 0.00247 -0.00684 -0.00408
O10 0.00398 0.00005 0.00347
O11 -0.00292 -0.00388 0.00423
O12 0.00306 0.00483 -0.00785
O13 0.00374 -0.01368 -0.00102
O14 -0.00454 0.01868 -0.00262
O15 0.00123 -0.00178 -0.00123
O16 -0.00138 -0.00098 -0.00390
O17 0.00029 0.00014 -0.00504
O18 0.00220 0.00223 -0.00092
O19 0.00064 -0.00218 -0.00263
O20 0.01828 0.02005 0.00343
O21 0.00010 0.01138 0.01121
O22 -0.00324 -0.00029 -0.00563
O23 0.00035 0.00692 0.00821
O24 0.00112 -0.02532 -0.00134
O25 0.00103 0.00467 0.01397
O26 0.00206 0.00068 -0.00076
O27 0.00096 -0.00278 -0.00160
O28 -0.01037 0.01610 0.01105
O29 0.00850 0.02272 0.00556
O30 0.00216 0.00357 -0.00543
O31 0.00131 -0.00860 -0.00179
O32 0.02303 -0.08243 0.09795
O33 -0.00868 -0.02195 -0.00230
O34 -0.00162 -0.00030 -0.00534
O35 0.00086 0.00162 -0.00535
O36 0.00042 -0.00077 0.00537
Si1 0.00062 0.00156 0.00386
Si2 -0.00080 0.00046 0.00185
Si3 0.00147 -0.00155 0.00708
Si4 -0.00349 0.00358 0.00078
Si5 0.00329 -0.00595 0.01140
Si6 0.00015 0.00024 0.00507
Si7 -0.00110 0.00129 0.00544
Si8 -0.00579 -0.00797 -0.01517
Si9 -0.00214 -0.00405 0.00645
Si10 -0.00672 -0.00823 -0.05241
Si11 -0.00015 -0.00060 0.00029
Si12 -0.01823 0.07735 -0.06643
Ge1 -0.00173 -0.00280 0.00548
Ge2 0.00034 0.00404 0.00649
Ge3 -0.00196 -0.01145 -0.01029
Ge4 -0.00207 0.00488 0.00587
Sn1 -0.00372 0.00233 0.00198
Sn2 0.00197 0.00078 0.00241
Sn3 -0.00387 0.00083 0.00548
Sn4 0.00350 0.00029 -0.00015

O33 moved by 0.01500 -0.00002 -0.00001
O1 0.00124 0.00168 0.00193
O2 -0.00269 -0.00423 -0.00030
O3 -0.00127 0.00477 0.00201
O4 -0.00282 -0.00562 -0.00532
O5 0.00047 0.00775 0.00984
O6 -0.00233 -0.00915 -0.00840
O7 -0.00106 0.00126 0.00111
O8 0.00193 0.00420 0.00254
O9 0.00225 -0.00567 0.00090
O10 0.00509 0.00019 0.00650
O11 -0.00364 -0.00451 0.00733
O12 0.00233 -0.00172 -0.00201
O13 0.00488 -0.01289 0.00079
O14 -0.00451 0.01961 0.00009
O15 0.00237 -0.00123 0.00370
O16 -0.00394 0.00992 0.01003
O17 -0.00599 -0.00342 -0.00163
O18 0.00065 0.00069 0.00291
O19 0.00120 -0.00168 -0.00015
O20 -0.00395 0.00172 -0.01502
O21 0.00196 -0.00060 -0.00179
O22 -0.00182 -0.00066 -0.00311
O23 0.00110 0.00550 0.01280
O24 -0.00197 -0.00327 -0.00490
O25 0.04146 -0.01816 0.03174
O26 0.00105 0.00205 0.00194
O27 0.00052 -0.00153 0.00073
O28 -0.00119 0.00142 -0.00045
O29 0.00150 -0.00219 -0.00036
O30 0.00117 0.00269 -0.00285
O31 0.00249 -0.00924 0.00266
O32 -0.00101 0.02659 0.01043
O33 -0.18356 0.01952 -0.18559
O34 -0.00043 0.00017 -0.00034
O35 -0.00036 0.00024 -0.00211
O36 -0.00273 0.00404 0.00507
Si1 0.00108 0.00211 -0.00325
Si2 -0.00210 -0.00381 -0.00481
Si3 0.00099 -0.00158 -0.00049
Si4 -0.00044 0.00574 -0.00668
Si5 0.00302 -0.00728 0.00315
Si6 0.00066 0.00074 -0.00354
Si7 -0.00071 -0.00001 -0.00415
Si8 0.00041 0.00472 0.00401
Si9 -0.00159 -0.00301 0.00108
Si10 0.10100 0.01100 0.12874
Si11 -0.00116 0.00121 -0.00588
Si12 0.00382 -0.01227 0.00902
Ge1 -0.00389 0.00681 -0.00661
Ge2 -0.00127 0.00209 -0.00241
Ge3 -0.01493 -0.00084 -0.00287
Ge4 0.00047 0.00065 -0.00055
Sn1 0.02243 -0.01405 -0.00448
Sn2 0.00232 0.00069 -0.00198
Sn3 -0.00363 0.00123 0.00103
Sn4 0.04512 -0.02239 0.01994

O33 moved by -0.01500 0.00002 0.00001
O1 -0.00080 -0.00239 -0.00280
O2 -0.00183 -0.00370 -0.00247
O3 -0.00112 0.00405 -0.00072
O4 -0.00068 0.00492 -0.00252
O5 0.00201 0.00818 0.00591
O6 -0.00189 -0.00986 -0.01402
O7 -0.00196 0.00174 -0.00115
O8 0.00310 0.00318 -0.00081
O9 0.00202 -0.00565 -0.00313
O10 0.00432 0.00006 0.00441
O11 -0.00313 -0.00411 0.00518
O12 0.00247 0.00950 -0.00934
O13 0.00291 -0.01378 0.00046
O14 -0.00452 0.01880 -0.00170
O15 0.00161 -0.00157 0.00051
O16 0.00019 -0.00792 -0.01080
O17 0.00433 0.00054 -0.00156
O18 0.00165 0.00168 0.00035
O19 0.00060 -0.00137 -0.00186
O20 0.00186 -0.00551 0.01429
O21 -0.00286 0.00555 0.00316
O22 -0.00315 -0.00115 -0.00527
O23 -0.00085 0.00540 0.00125
O24 -0.00041 -0.00652 -0.00549
O25 -0.04208 0.01830 -0.03056
O26 0.00149 0.00226 0.00054
O27 0.00066 -0.00179 -0.00118
O28 0.00387 0.00231 0.00737
O29 -0.00116 -0.00088 0.00638
O30 0.00230 0.00293 -0.00536
O31 0.00236 -0.01041 0.00077
O32 -0.00191 -0.01114 -0.01211
O33 0.18659 -0.02139 0.18331
O34 -0.00118 -0.00001 -0.00323
O35 0.00060 0.00134 -0.00452
O36 0.00268 -0.00585 0.00198
Si1 0.00076 0.00170 0.00154
Si2 -0.00041 0.00443 -0.00086
Si3 0.00137 -0.00146 0.00434
Si4 -0.00694 0.00072 -0.00189
Si5 0.00319 -0.00611 0.00900
Si6 0.00044 0.00005 0.00176
Si7 -0.00016 0.00170 0.00345
Si8 0.00304 -0.00244 -0.00999
Si9 -0.00222 -0.00379 0.00510
Si10 -0.09976 -0.01071 -0.12168
Si11 -0.00062 0.00439 0.00091
Si12 -0.00425 0.00745 -0.00616
Ge1 0.00134 -0.00969 0.00646
Ge2 -0.00032 0.00262 0.00182
Ge3 0.01613 -0.00225 0.00117
Ge4 -0.00061 0.00007 0.00341
Sn1 -0.02662 0.01330 0.00614
Sn2 0.00206 0.00051 0.00091
Sn3 -0.00385 0.00107 0.00387
Sn4 -0.04069 0.02265 -0.02456

O33 moved by -0.00077 0.01498 0.00000
O1 0.00071 -0.00377 -0.00072
O2 -0.00227 -0.00384 -0.00121
O3 -0.00125 0.00451 0.00064
O4 -0.00099 0.00851 -0.00248
O5 0.00180 0.00876 0.00823
O6 -0.00208 -0.00990 -0.01154
O7 -0.00149 0.00154 0.00011
O8 0.00195 0.00241 0.00168
O9 0.00257 -0.00638 -0.00404
O10 0.00471 0.00008 0.00549
O11 -0.00339 -0.00435 0.00626
O12 0.00374 0.01041 -0.00871
O13 0.00243 -0.01225 0.00203
O14 -0.00450 0.01908 -0.00070
O15 0.00203 -0.00139 0.00227
O16 0.00669 -0.01121 0.00258
O17 0.00194 0.01123 -0.01461
O18 0.00111 0.00113 0.00168
O19 0.00097 -0.00136 -0.00052
O20 -0.00336 -0.01673 -0.00099
O21 -0.00005 0.00628 -0.00237
O22 -0.00269 -0.00108 -0.00451
O23 -0.00012 0.00525 0.00340
O24 -0.00179 -0.00035 -0.00313
O25 -0.02280 -0.00074 -0.01784
O26 0.00105 0.00231 0.00202
O27 0.00035 -0.00093 -0.00005
O28 -0.00292 0.01104 0.00088
O29 0.00386 0.00641 0.00005
O30 0.00200 0.00274 -0.00450
O31 0.00259 -0.01090 0.00199
O32 0.01380 0.02584 0.02334
O33 0.03129 -0.13249 -0.02990
O34 -0.00075 0.00006 -0.00133
O35 0.00017 0.00092 -0.00337
O36 0.00524 0.01855 0.00021
Si1 0.00091 0.00196 -0.00091
Si2 -0.00125 0.00420 -0.00579
Si3 0.00121 -0.00155 0.00158
Si4 -0.00602 -0.00161 -0.00427
Si5 0.00312 -0.00645 0.00611
Si6 0.00066 0.00001 -0.00120
Si7 -0.00021 0.00428 0.00039
Si8 -0.00153 -0.01789 0.00841
Si9 -0.00203 -0.00379 0.00314
Si10 0.00568 0.06631 0.02436
Si11 -0.00103 0.00465 -0.00086
Si12 0.00214 -0.02489 0.00314
Ge1 -0.00176 -0.01338 0.00958
Ge2 -0.00075 0.00273 -0.00158
Ge3 0.00335 -0.00117 0.00893
Ge4 0.00083 -0.00152 -0.00042
Sn1 -0.01820 0.02387 0.00853
Sn2 0.00216 0.00045 -0.00069
Sn3 -0.00379 0.00128 0.00232
Sn4 -0.02409 0.03310 -0.01106

O33 moved by 0.00077 -0.01498 0.00000
O1 -0.00027 0.00309 -0.00015
O2 -0.00225 -0.00408 -0.00157
O3 -0.00114 0.00430 0.00063
O4 -0.00253 -0.00924 -0.00540
O5 0.00068 0.00717 0.00750
O6 -0.00214 -0.00912 -0.01090
O7 -0.00154 0.00146 -0.00016
O8 0.00308 0.00499 0.00005
O9 0.00171 -0.00496 0.00180
O10 0.00469 0.00018 0.00541
O11 -0.00338 -0.00427 0.00624
O12 0.00106 -0.00270 -0.00262
O13 0.00537 -0.01442 -0.00079
O14 -0.00453 0.01932 -0.00092
O15 0.00194 -0.00142 0.00192
O16 -0.01043 0.01327 -0.00322
O17 -0.00372 -0.01396 0.01120
O18 0.00120 0.00125 0.00157
O19 0.00082 -0.00169 -0.00149
O20 0.00116 0.01301 0.00019
O21 -0.00095 -0.00125 0.00385
O22 -0.00230 -0.00074 -0.00389
O23 0.00036 0.00567 0.01053
O24 -0.00058 -0.00941 -0.00722
O25 0.02163 0.00155 0.01817
O26 0.00148 0.00200 0.00048
O27 0.00083 -0.00238 -0.00040
O28 0.00560 -0.00726 0.00610
O29 -0.00355 -0.00951 0.00600
O30 0.00148 0.00289 -0.00373
O31 0.00226 -0.00877 0.00143
O32 -0.01625 -0.01043 -0.02472
O33 -0.02829 0.13442 0.03703
O34 -0.00086 0.00009 -0.00225
O35 0.00007 0.00067 -0.00327
O36 -0.00546 -0.02085 0.00673
Si1 0.00092 0.00185 -0.00078
Si2 -0.00129 -0.00361 0.00014
Si3 0.00115 -0.00149 0.00230
Si4 -0.00132 0.00812 -0.00427
Si5 0.00309 -0.00694 0.00607
Si6 0.00044 0.00079 -0.00055
Si7 -0.00066 -0.00260 -0.00107
Si8 0.00509 0.02022 -0.01463
Si9 -0.00178 -0.00302 0.00306
Si10 -0.00530 -0.06768 -0.02460
Si11 -0.00075 0.00099 -0.00405
Si12 -0.00262 0.02003 -0.00036
Ge1 -0.00084 0.01060 -0.00979
Ge2 -0.00083 0.00200 0.00100
Ge3 -0.00192 -0.00209 -0.01053
Ge4 -0.00097 0.00223 0.00326
Sn1 0.01507 -0.02614 -0.00845
Sn2 0.00222 0.00075 -0.00036
Sn3 -0.00369 0.00103 0.00260
Sn4 0.02872 -0.03391 0.00693

O33 moved by -0.00086 -0.00142 0.01491
O1 0.00238 -0.00151 0.00389
O2 -0.00397 -0.00480 0.00337
O3 -0.00162 0.00629 0.00598
O4 0.00123 0.00068 0.00068
O5 0.00074 0.00932 0.01692
O6 -0.00304 -0.00842 -0.00215
O7 0.00028 0.00062 0.00478
O8 0.00037 0.00268 0.00607
O9 0.00159 -0.00381 0.00329
O10 0.00610 0.00026 0.00934
O11 -0.00427 -0.00512 0.01022
O12 0.00167 0.00308 -0.00265
O13 0.00390 -0.01157 0.00444
O14 -0.00446 0.02016 0.00274
O15 0.00343 -0.00070 0.00858
O16 0.00631 0.00362 0.02214
O17 -0.00097 -0.01107 0.00547
O18 -0.00075 -0.00065 0.00658
O19 0.00185 -0.00179 0.00140
O20 -0.01119 -0.00967 0.05179
O21 0.00032 -0.01185 -0.01255
O22 -0.00084 -0.00113 0.00052
O23 -0.00219 0.00376 0.01629
O24 -0.00201 -0.00373 -0.00819
O25 0.02885 -0.01280 0.01060
O26 0.00110 0.00330 0.00337
O27 0.00072 -0.00253 0.00294
O28 -0.00418 0.00429 -0.00820
O29 0.00291 0.00255 -0.00941
O30 0.00022 0.00196 0.00019
O31 0.00259 -0.00718 0.00550
O32 0.01126 0.03750 0.00271
O33 -0.18088 -0.03377 -0.48610
O34 0.00056 0.00062 0.00379
O35 -0.00171 -0.00156 0.00145
O36 0.00965 0.00829 -0.01650
Si1 0.00149 0.00253 -0.01005
Si2 -0.00206 0.00123 -0.01218
Si3 0.00063 -0.00145 -0.00817
Si4 -0.00483 0.00099 -0.01294
Si5 0.00275 -0.00805 -0.00433
Si6 0.00138 0.00056 -0.01251
Si7 0.00098 0.00131 -0.01136
Si8 0.00092 0.00228 0.03028
Si9 -0.00132 -0.00074 -0.00539
Si10 0.11378 0.02725 0.32833
Si11 -0.00048 0.00033 -0.01502
Si12 0.00419 -0.02292 0.02149
Ge1 -0.00001 -0.00297 -0.00650
Ge2 -0.00167 -0.00034 -0.00818
Ge3 0.01364 0.02766 -0.00589
Ge4 -0.00105 0.00144 -0.00086
Sn1 -0.01613 0.00748 0.03789
Sn2 0.00279 0.00102 -0.00613
Sn3 -0.00334 0.00119 -0.00323
Sn4 0.02239 -0.01411 0.03548

O33 moved by 0.00086 0.00142 -0.01491
O1 -0.00196 0.00084 -0.00470
O2 -0.00056 -0.00313 -0.00610
O3 -0.00077 0.00255 -0.00464
O4 -0.00471 -0.00138 -0.00851
O5 0.00174 0.00662 -0.00109
O6 -0.00119 -0.01057 -0.02019
O7 -0.00329 0.00237 -0.00478
O8 0.00466 0.00471 -0.00433
O9 0.00268 -0.00749 -0.00546
O10 0.00332 0.00000 0.00161
O11 -0.00251 -0.00350 0.00232
O12 0.00314 0.00462 -0.00864
O13 0.00388 -0.01514 -0.00319
O14 -0.00457 0.01826 -0.00432
O15 0.00056 -0.00210 -0.00431
O16 -0.01048 -0.00176 -0.02372
O17 -0.00083 0.00837 -0.00879
O18 0.00304 0.00301 -0.00327
O19 -0.00004 -0.00126 -0.00340
O20 0.00861 0.00577 -0.05050
O21 -0.00127 0.01666 0.01379
O22 -0.00413 -0.00069 -0.00884
O23 0.00237 0.00711 -0.00226
O24 -0.00038 -0.00606 -0.00226
O25 -0.02967 0.01329 -0.01036
O26 0.00143 0.00103 -0.00087
O27 0.00046 -0.00081 -0.00337
O28 0.00683 -0.00058 0.01501
O29 -0.00254 -0.00562 0.01533
O30 0.00325 0.00365 -0.00836
O31 0.00226 -0.01245 -0.00204
O32 -0.01386 -0.02188 -0.00460
O33 0.16950 0.02921 0.46319
O34 -0.00215 -0.00046 -0.00731
O35 0.00193 0.00312 -0.00804
O36 -0.00968 -0.00997 0.02343
Si1 0.00035 0.00129 0.00825
Si2 -0.00044 -0.00064 0.00646
Si3 0.00173 -0.00158 0.01193
Si4 -0.00253 0.00551 0.00426
Si5 0.00345 -0.00536 0.01638
Si6 -0.00027 0.00024 0.01062
Si7 -0.00185 0.00035 0.01055
Si8 0.00250 0.00003 -0.03601
Si9 -0.00249 -0.00603 0.01149
Si10 -0.09843 -0.02314 -0.30108
Si11 -0.00128 0.00528 0.00993
Si12 -0.00455 0.01797 -0.01845
Ge1 -0.00258 0.00019 0.00624
Ge2 0.00008 0.00502 0.00751
Ge3 -0.01190 -0.03039 0.00440
Ge4 0.00088 -0.00070 0.00374
Sn1 0.01249 -0.00935 -0.03674
Sn2 0.00159 0.00018 0.00501
Sn3 -0.00413 0.00111 0.00808
Sn4 -0.01768 0.01366 -0.03904

O34 moved by 0.01500 -0.00002 -0.00001
O1 0.00061 -0.00055 0.00058
O2 -0.00283 -0.00336 0.00021
O3 -0.00108 0.00443 0.00290
O4 -0.00140 -0.00025 -0.00298
O5 0.00109 0.00832 0.01044
O6 -0.00279 -0.00970 -0.00937
O7 -0.00047 0.00356 0.00214
O8 0.00214 0.00347 0.00181
O9 0.00206 -0.00527 0.00010
O10 0.00402 -0.00495 0.00482
O11 -0.00333 -0.00945 0.00951
O12 0.00220 0.00368 -0.00471
O13 0.00392 -0.01301 0.00140
O14 -0.00344 0.01978 -0.00080
O15 0.00045 0.00801 0.01445
O16 -0.00156 0.00116 0.00109
O17 -0.00131 -0.00184 -0.00058
O18 -0.00483 -0.00119 0.00312
O19 0.03074 -0.01410 0.02059
O20 -0.00132 -0.00198 0.00055
O21 -0.00056 0.00268 0.00167
O22 -0.00459 -0.00177 -0.00768
O23 -0.00075 0.00684 0.00732
O24 -0.00042 -0.00445 -0.00098
O25 -0.00031 0.00018 0.00100
O26 -0.00055 0.00480 -0.00599
O27 0.00310 -0.00477 -0.00218
O28 0.00187 0.00205 0.00440
O29 -0.00026 -0.00166 0.00412
O30 0.00279 0.00196 -0.00730
O31 0.00306 0.00361 0.00744
O32 -0.00129 0.00812 -0.00001
O33 0.00120 0.00007 0.00185
O34 -0.15716 0.03479 -0.16595
O35 -0.00303 0.00511 -0.00139
O36 -0.00046 -0.00139 0.00457
Si1 -0.00104 0.00983 -0.00792
Si2 -0.00143 0.00027 -0.00490
Si3 0.00033 -0.00582 0.00002
Si4 -0.00382 0.00269 -0.00688
Si5 0.00600 -0.00369 0.00396
Si6 0.00025 -0.00057 -0.00453
Si7 -0.00024 0.00107 -0.00272
Si8 0.00201 0.00144 -0.00492
Si9 -0.00294 0.00049 0.00954
Si10 0.00030 -0.00043 -0.00087
Si11 0.00326 -0.00537 0.00460
Si12 -0.00056 -0.00359 -0.00144
Ge1 -0.00118 -0.00131 -0.00218
Ge2 0.07322 0.00703 0.11302
Ge3 0.00118 -0.00131 -0.00288
Ge4 -0.01151 -0.00095 -0.00181
Sn1 -0.00197 -0.00016 -0.00029
Sn2 0.02653 -0.01606 -0.00881
Sn3 0.04294 -0.02575 0.02556
Sn4 0.00319 -0.00072 -0.00269

O34 moved by -0.01500 0.00002 0.00001
O1 -0.00016 -0.00015 -0.00141
O2 -0.00170 -0.00457 -0.00295
O3 -0.00130 0.00440 -0.00159
O4 -0.00210 -0.00047 -0.00486
O5 0.00139 0.00762 0.00534
O6 -0.00144 -0.00931 -0.01302
O7 -0.00254 -0.00055 -0.00215
O8 0.00289 0.00392 -0.00006
O9 0.00222 -0.00605 -0.00230
O10 0.00538 0.00519 0.00610
O11 -0.00344 0.00079 0.00302
O12 0.00259 0.00406 -0.00662
O13 0.00388 -0.01365 -0.00014
O14 -0.00557 0.01864 -0.00081
O15 0.00353 -0.01075 -0.01002
O16 -0.00221 0.00090 -0.00170
O17 -0.00045 -0.00107 -0.00262
O18 0.00703 0.00353 0.00016
O19 -0.02941 0.01146 -0.02322
O20 -0.00097 -0.00182 -0.00095
O21 -0.00039 0.00227 -0.00030
O22 -0.00040 -0.00008 -0.00070
O23 0.00097 0.00407 0.00665
O24 -0.00199 -0.00533 -0.00947
O25 -0.00092 0.00042 -0.00071
O26 0.00295 -0.00052 0.00859
O27 -0.00197 0.00147 0.00174
O28 0.00080 0.00165 0.00250
O29 0.00060 -0.00141 0.00189
O30 0.00068 0.00365 -0.00091
O31 0.00183 -0.02333 -0.00409
O32 -0.00149 0.00729 -0.00175
O33 0.00045 -0.00008 -0.00094
O34 0.15359 -0.03292 0.16415
O35 0.00323 -0.00360 -0.00525
O36 0.00039 -0.00047 0.00245
Si1 0.00286 -0.00597 0.00615
Si2 -0.00109 0.00034 -0.00077
Si3 0.00202 0.00277 0.00382
Si4 -0.00354 0.00378 -0.00173
Si5 0.00022 -0.00969 0.00816
Si6 0.00085 0.00137 0.00271
Si7 -0.00062 0.00061 0.00198
Si8 0.00146 0.00090 -0.00111
Si9 -0.00086 -0.00723 -0.00344
Si10 0.00117 -0.00002 0.00320
Si11 -0.00500 0.01093 -0.00957
Si12 0.00018 -0.00132 0.00433
Ge1 -0.00141 -0.00152 0.00199
Ge2 -0.07415 -0.00270 -0.11707
Ge3 0.00029 -0.00171 0.00127
Ge4 0.01157 0.00175 0.00475
Sn1 -0.00213 -0.00031 0.00230
Sn2 -0.02202 0.01753 0.00803
Sn3 -0.04868 0.02612 -0.01888
Sn4 0.00293 -0.00084 -0.00018

O34 moved by -0.00077 0.01498 0.00000
O1 0.00024 -0.00030 -0.00028
O2 -0.00280 -0.00540 -0.00055
O3 -0.00072 0.00383 -0.00265
O4 -0.00173 -0.00040 -0.00385
O5 0.00124 0.00760 0.00766
O6 -0.00166 -0.00873 -0.01095
O7 -0.00104 -0.00209 -0.00017
O8 0.00251 0.00383 0.00107
O9 0.00209 -0.00556 -0.00109
O10 0.00504 0.00857 0.00598
O11 -0.00216 0.00214 0.00338
O12 0.00238 0.00381 -0.00562
O13 0.00392 -0.01343 0.00077
O14 -0.00599 0.02025 0.00074
O15 0.01055 -0.01413 0.00505
O16 -0.00184 0.00105 -0.00010
O17 -0.00093 -0.00152 -0.00153
O18 0.00363 0.01314 -0.01181
O19 -0.01521 -0.00138 -0.01594
O20 -0.00122 -0.00171 0.00049
O21 -0.00068 0.00310 0.00086
O22 -0.00659 0.00881 -0.00625
O23 -0.00049 0.00928 0.00869
O24 -0.00157 -0.00537 -0.00809
O25 -0.00053 0.00043 0.00064
O26 -0.00144 -0.00791 0.00154
O27 0.00060 0.00205 -0.00321
O28 0.00117 0.00171 0.00324
O29 0.00037 -0.00159 0.00271
O30 0.00539 0.01012 -0.00675
O31 0.01041 0.00133 0.01550
O32 -0.00129 0.00680 -0.00062
O33 0.00090 -0.00002 0.00093
O34 0.04015 -0.12346 -0.02916
O35 0.00591 0.02228 -0.00730
O36 -0.00001 -0.00084 0.00351
Si1 0.00022 -0.01039 0.00977
Si2 -0.00123 0.00024 -0.00324
Si3 0.00140 0.00290 -0.00070
Si4 -0.00368 0.00347 -0.00438
Si5 0.00078 -0.01231 0.00587
Si6 0.00083 0.00393 0.00000
Si7 -0.00036 0.00045 -0.00064
Si8 0.00161 0.00086 -0.00305
Si9 -0.00487 -0.02222 0.01515
Si10 0.00072 0.00012 -0.00005
Si11 0.00094 -0.01579 -0.00162
Si12 -0.00022 -0.00095 0.00261
Ge1 -0.00129 -0.00135 -0.00021
Ge2 0.00185 0.04614 0.01815
Ge3 0.00150 -0.00315 -0.00245
Ge4 0.00232 0.00209 0.01092
Sn1 -0.00208 -0.00036 0.00080
Sn2 -0.01710 0.03372 0.01461
Sn3 -0.03297 0.03697 -0.00677
Sn4 0.00303 -0.00067 -0.00161

O34 moved by 0.00077 -0.01498 0.00000
O1 0.00021 -0.00040 -0.00054
O2 -0.00173 -0.00254 -0.00218
O3 -0.00167 0.00499 0.00397
O4 -0.00177 -0.00031 -0.00398
O5 0.00124 0.00834 0.00815
O6 -0.00257 -0.01027 -0.01142
O7 -0.00197 0.00507 0.00017
O8 0.00252 0.00356 0.00070
O9 0.00218 -0.00575 -0.00110
O10 0.00438 -0.00830 0.00496
O11 -0.00462 -0.01075 0.00913
O12 0.00241 0.00392 -0.00569
O13 0.00388 -0.01323 0.00050
O14 -0.00303 0.01817 -0.00233
O15 -0.00659 0.01134 -0.00076
O16 -0.00193 0.00101 -0.00049
O17 -0.00083 -0.00139 -0.00166
O18 -0.00127 -0.01091 0.01526
O19 0.01690 -0.00179 0.01387
O20 -0.00106 -0.00208 -0.00089
O21 -0.00027 0.00184 0.00051
O22 0.00161 -0.01074 -0.00219
O23 0.00070 0.00163 0.00525
O24 -0.00083 -0.00442 -0.00227
O25 -0.00069 0.00017 -0.00035
O26 0.00388 0.01215 0.00117
O27 0.00062 -0.00545 0.00266
O28 0.00151 0.00199 0.00368
O29 -0.00004 -0.00149 0.00332
O30 -0.00188 -0.00447 -0.00150
O31 -0.00574 -0.02088 -0.01226
O32 -0.00149 0.00863 -0.00113
O33 0.00075 0.00001 -0.00001
O34 -0.04317 0.12144 0.01918
O35 -0.00553 -0.02023 0.00077
O36 -0.00007 -0.00102 0.00352
Si1 0.00163 0.01417 -0.01146
Si2 -0.00129 0.00036 -0.00246
Si3 0.00096 -0.00593 0.00451
Si4 -0.00369 0.00300 -0.00425
Si5 0.00541 -0.00112 0.00622
Si6 0.00028 -0.00312 -0.00185
Si7 -0.00050 0.00123 -0.00013
Si8 0.00186 0.00149 -0.00299
Si9 0.00096 0.01545 -0.00882
Si10 0.00074 -0.00059 0.00237
Si11 -0.00258 0.02135 -0.00321
Si12 -0.00016 -0.00398 0.00022
Ge1 -0.00129 -0.00148 -0.00001
Ge2 -0.00240 -0.04079 -0.01629
Ge3 -0.00004 0.00015 0.00084
Ge4 -0.00243 -0.00116 -0.00807
Sn1 -0.00202 -0.00010 0.00119
Sn2 0.02036 -0.03044 -0.01351
Sn3 0.02709 -0.03546 0.01298
Sn4 0.00309 -0.00089 -0.00127

O34 moved by -0.00086 -0.00142 0.01491
O1 0.00181 -0.00105 0.00395
O2 -0.00437 -0.00510 0.00375
O3 -0.00165 0.00597 0.00511
O4 -0.00041 -0.00008 -0.00027
O5 0.00055 0.00898 0.01642
O6 -0.00283 -0.00822 -0.00265
O7 0.00080 0.00019 0.00419
O8 0.00097 0.00305 0.00520
O9 0.00168 -0.00366 0.00374
O10 0.00718 0.00083 0.00943
O11 -0.00419 -0.00466 0.00912
O12 0.00169 0.00305 -0.00198
O13 0.00402 -0.01260 0.00385
O14 -0.00461 0.02128 0.00305
O15 0.01198 0.00232 0.02772
O16 -0.00061 0.00161 0.00564
O17 -0.00259 -0.00294 0.00256
O18 0.00190 -0.00793 0.00916
O19 0.02147 -0.01304 0.00760
O20 -0.00131 -0.00087 0.00219
O21 -0.00043 0.00194 0.00385
O22 -0.00766 0.00160 -0.01486
O23 -0.00084 0.00673 0.00482
O24 -0.00337 -0.00626 0.00309
O25 0.00030 0.00019 0.00267
O26 -0.00806 -0.00575 0.03137
O27 0.00214 -0.01438 -0.01184
O28 0.00289 0.00168 0.00801
O29 -0.00116 -0.00238 0.00718
O30 0.00446 0.00635 -0.01554
O31 0.01024 0.01474 0.00266
O32 -0.00121 0.01001 0.00282
O33 0.00223 0.00052 0.00597
O34 -0.15421 -0.02152 -0.41204
O35 0.00944 0.00872 -0.02394
O36 -0.00173 -0.00304 0.00787
Si1 0.00240 0.00093 -0.00726
Si2 -0.00177 0.00035 -0.01196
Si3 0.00059 -0.00042 -0.00706
Si4 -0.00426 0.00197 -0.01387
Si5 0.00244 -0.00896 -0.00236
Si6 0.00169 0.00121 -0.01162
Si7 0.00063 0.00056 -0.01094
Si8 0.00226 0.00356 -0.01112
Si9 -0.00279 -0.00241 0.03357
Si10 -0.00023 -0.00280 -0.00662
Si11 0.00428 -0.01561 0.01601
Si12 0.00002 -0.00456 -0.01078
Ge1 -0.00088 -0.00106 -0.00845
Ge2 0.09538 0.01986 0.27413
Ge3 -0.00003 -0.00086 -0.00391
Ge4 0.00942 0.02453 -0.00431
Sn1 -0.00165 0.00017 -0.00421
Sn2 -0.01307 0.01297 0.04002
Sn3 0.01749 -0.01488 0.03759
Sn4 0.00358 -0.00084 -0.00668

O34 moved by 0.00086 0.00142 -0.01491
O1 -0.00139 0.00036 -0.00483
O2 -0.00015 -0.00283 -0.00651
O3 -0.00073 0.00283 -0.00387
O4 -0.00311 -0.00064 -0.00761
O5 0.00194 0.00694 -0.00073
O6 -0.00138 -0.01079 -0.01984
O7 -0.00379 0.00279 -0.00425
O8 0.00408 0.00434 -0.00350
O9 0.00259 -0.00768 -0.00600
O10 0.00221 -0.00058 0.00146
O11 -0.00259 -0.00393 0.00334
O12 0.00311 0.00469 -0.00938
O13 0.00378 -0.01407 -0.00263
O14 -0.00439 0.01717 -0.00467
O15 -0.00756 -0.00488 -0.02253
O16 -0.00317 0.00044 -0.00631
O17 0.00086 0.00005 -0.00580
O18 0.00048 0.01012 -0.00580
O19 -0.02020 0.01027 -0.00967
O20 -0.00098 -0.00295 -0.00261
O21 -0.00052 0.00302 -0.00251
O22 0.00272 -0.00344 0.00661
O23 0.00107 0.00417 0.00920
O24 0.00103 -0.00347 -0.01357
O25 -0.00153 0.00041 -0.00240
O26 0.01095 0.01022 -0.03007
O27 -0.00098 0.01122 0.01154
O28 -0.00024 0.00202 -0.00116
O29 0.00152 -0.00068 -0.00121
O30 -0.00101 -0.00075 0.00746
O31 -0.00564 -0.03480 0.00073
O32 -0.00157 0.00537 -0.00462
O33 -0.00060 -0.00054 -0.00513
O34 0.16338 0.02465 0.42854
O35 -0.00927 -0.00736 0.01746
O36 0.00167 0.00121 -0.00089
Si1 -0.00057 0.00283 0.00564
Si2 -0.00075 0.00026 0.00639
Si3 0.00175 -0.00260 0.01099
Si4 -0.00310 0.00452 0.00538
Si5 0.00377 -0.00445 0.01459
Si6 -0.00057 -0.00040 0.00993
Si7 -0.00151 0.00112 0.01032
Si8 0.00120 -0.00126 0.00518
Si9 -0.00098 -0.00437 -0.02777
Si10 0.00171 0.00239 0.00903
Si11 -0.00611 0.02134 -0.02119
Si12 -0.00042 -0.00035 0.01381
Ge1 -0.00171 -0.00177 0.00835
Ge2 -0.10848 -0.01838 -0.29599
Ge3 0.00152 -0.00215 0.00229
Ge4 -0.00979 -0.02412 0.00711
Sn1 -0.00246 -0.00064 0.00628
Sn2 0.01697 -0.01025 -0.04031
Sn3 -0.02360 0.01608 -0.03213
Sn4 0.00253 -0.00072 0.00388

O35 moved by 0.01500 -0.00002 -0.00001
O1 -0.00018 -0.00019 -0.00154
O2 -0.00188 -0.00335 -0.00302
O3 -0.00107 0.00565 0.00061
O4 -0.00220 -0.00044 -0.00508
O5 0.00129 0.00788 0.00489
O6 -0.00222 -0.01001 -0.01258
O7 -0.00178 0.00337 -0.00328
O8 0.00285 0.00375 -0.00025
O9 0.00223 -0.00606 -0.00237
O10 0.00388 -0.00128 0.00476
O11 -0.00193 -0.00359 0.00855
O12 0.00265 0.00414 -0.00680
O13 0.00386 -0.01369 -0.00038
O14 -0.00344 0.01621 -0.00189
O15 -0.00443 0.00074 0.00326
O16 -0.00229 0.00088 -0.00200
O17 -0.00036 -0.00097 -0.00279
O18 0.00235 0.00280 0.00163
O19 0.00542 -0.00463 0.00138
O20 -0.00047 -0.00119 -0.00161
O21 -0.00041 0.00169 -0.00141
O22 -0.00587 -0.00543 0.00221
O23 0.00183 0.00589 0.00208
O24 -0.00091 -0.00596 -0.00656
O25 -0.00128 0.00077 -0.00140
O26 0.00089 0.00046 0.00311
O27 -0.00668 -0.00360 -0.01347
O28 0.00106 0.00158 0.00254
O29 0.00029 -0.00153 0.00202
O30 0.03656 0.03299 -0.03136
O31 0.00417 -0.00289 0.00159
O32 -0.00137 0.00774 -0.00162
O33 0.00034 0.00002 -0.00139
O34 -0.00390 0.00558 0.00790
O35 -0.17390 -0.14701 0.15646
O36 0.00047 -0.00048 0.00213
Si1 -0.00163 0.00087 -0.00147
Si2 -0.00110 0.00051 -0.00022
Si3 -0.00069 -0.00032 0.00668
Si4 -0.00352 0.00375 -0.00116
Si5 0.00469 -0.00363 0.00350
Si6 0.00157 -0.00232 0.00342
Si7 -0.00059 0.00087 0.00211
Si8 0.00160 0.00155 -0.00033
Si9 0.06462 0.04848 -0.07549
Si10 0.00101 -0.00084 0.00375
Si11 -0.01370 -0.00504 0.00447
Si12 0.00005 -0.00200 0.00356
Ge1 -0.00143 -0.00165 0.00232
Ge2 -0.00518 0.00122 -0.01085
Ge3 0.00050 -0.00237 0.00325
Ge4 -0.00283 0.00897 0.00552
Sn1 -0.00215 -0.00028 0.00264
Sn2 0.10517 0.06731 -0.05488
Sn3 -0.00291 -0.00397 -0.00117
Sn4 0.00293 -0.00094 0.00008

O35 moved by -0.01500 0.00002 0.00001
O1 0.00063 -0.00051 0.00072
O2 -0.00266 -0.00458 0.00030
O3 -0.00131 0.00316 0.00069
O4 -0.00130 -0.00027 -0.00275
O5 0.00119 0.00806 0.01093
O6 -0.00201 -0.00899 -0.00979
O7 -0.00122 -0.00040 0.00330
O8 0.00217 0.00364 0.00202
O9 0.00204 -0.00525 0.00018
O10 0.00556 0.00156 0.00616
O11 -0.00484 -0.00501 0.00397
O12 0.00214 0.00359 -0.00451
O13 0.00394 -0.01297 0.00165
O14 -0.00560 0.02223 0.00031
O15 0.00857 -0.00368 0.00102
O16 -0.00148 0.00118 0.00141
O17 -0.00140 -0.00194 -0.00040
O18 -0.00005 -0.00045 0.00162
O19 -0.00367 0.00160 -0.00346
O20 -0.00183 -0.00262 0.00122
O21 -0.00053 0.00328 0.00280
O22 0.00112 0.00330 -0.01031
O23 -0.00157 0.00501 0.01191
O24 -0.00149 -0.00377 -0.00380
O25 0.00007 -0.00018 0.00170
O26 0.00166 0.00391 -0.00065
O27 0.00764 0.00037 0.01339
O28 0.00161 0.00213 0.00438
O29 0.00005 -0.00155 0.00401
O30 -0.03267 -0.02675 0.02266
O31 0.00073 -0.01680 0.00182
O32 -0.00141 0.00768 -0.00013
O33 0.00131 -0.00003 0.00232
O34 0.00236 -0.00550 -0.01162
O35 0.17962 0.15326 -0.16664
O36 -0.00055 -0.00138 0.00490
Si1 0.00346 0.00294 -0.00025
Si2 -0.00142 0.00010 -0.00548
Si3 0.00306 -0.00274 -0.00296
Si4 -0.00384 0.00272 -0.00748
Si5 0.00153 -0.00981 0.00862
Si6 -0.00048 0.00315 -0.00529
Si7 -0.00027 0.00081 -0.00288
Si8 0.00187 0.00077 -0.00573
Si9 -0.07004 -0.05522 0.08161
Si10 0.00046 0.00040 -0.00144
Si11 0.01164 0.01069 -0.00946
Si12 -0.00045 -0.00294 -0.00070
Ge1 -0.00116 -0.00118 -0.00254
Ge2 0.00360 0.00351 0.01036
Ge3 0.00096 -0.00063 -0.00493
Ge4 0.00282 -0.00849 -0.00268
Sn1 -0.00196 -0.00019 -0.00065
Sn2 -0.10527 -0.07098 0.05736
Sn3 -0.00453 0.00639 0.00616
Sn4 0.00318 -0.00062 -0.00296

O35 moved by -0.00077 0.01498 0.00000
O1 -0.00018 -0.00022 -0.00153
O2 -0.00117 -0.00311 -0.00441
O3 -0.00133 0.00632 0.00153
O4 -0.00223 -0.00043 -0.00516
O5 0.00138 0.00805 0.00475
O6 -0.00196 -0.01015 -0.01232
O7 -0.00315 0.00373 -0.00336
O8 0.00283 0.00369 -0.00023
O9 0.00223 -0.00601 -0.00236
O10 0.00426 -0.00241 0.00746
O11 -0.00254 -0.00487 0.00847
O12 0.00268 0.00417 -0.00686
O13 0.00384 -0.01375 -0.00046
O14 -0.00368 0.01540 -0.00277
O15 -0.00125 0.01109 -0.00445
O16 -0.00233 0.00086 -0.00206
O17 -0.00031 -0.00090 -0.00283
O18 0.00277 0.00662 0.00343
O19 0.00268 -0.00208 0.00424
O20 -0.00009 -0.00112 -0.00260
O21 -0.00011 0.00100 -0.00142
O22 -0.01684 0.03027 -0.03620
O23 -0.00042 0.00376 -0.00203
O24 -0.00101 -0.00597 -0.00499
O25 -0.00146 0.00086 -0.00207
O26 0.00070 0.00193 0.00409
O27 0.00104 -0.01619 -0.00029
O28 0.00119 0.00162 0.00277
O29 0.00015 -0.00153 0.00228
O30 0.02350 0.01370 -0.02290
O31 0.00064 0.00355 0.00194
O32 -0.00132 0.00850 -0.00160
O33 0.00029 0.00009 -0.00183
O34 0.00365 0.02104 0.00805
O35 -0.14105 -0.27509 0.27338
O36 0.00041 -0.00059 0.00220
Si1 0.00108 0.00058 -0.00568
Si2 -0.00108 0.00063 -0.00012
Si3 0.00191 0.00014 0.01128
Si4 -0.00353 0.00375 -0.00094
Si5 0.00245 -0.00092 0.00413
Si6 0.00109 -0.00361 0.00335
Si7 -0.00056 0.00090 0.00194
Si8 0.00169 0.00187 -0.00042
Si9 0.05584 0.17159 -0.18695
Si10 0.00077 -0.00160 0.00454
Si11 0.01369 -0.00654 0.01385
Si12 0.00007 -0.00290 0.00248
Ge1 -0.00144 -0.00173 0.00239
Ge2 -0.00610 -0.00763 -0.01556
Ge3 -0.00053 -0.00086 0.00582
Ge4 -0.00181 0.00701 -0.00318
Sn1 -0.00211 -0.00013 0.00277
Sn2 0.06577 0.05539 -0.03765
Sn3 -0.00198 -0.01670 -0.00206
Sn4 0.00296 -0.00109 0.00017

O35 moved by 0.00077 -0.01498 0.00000
O1 0.00063 -0.00048 0.00070
O2 -0.00336 -0.00481 0.00167
O3 -0.00106 0.00251 -0.00022
O4 -0.00128 -0.00028 -0.00268
O5 0.00111 0.00789 0.01103
O6 -0.00227 -0.00886 -0.01006
O7 0.00015 -0.00073 0.00334
O8 0.00219 0.00370 0.00198
O9 0.00205 -0.00531 0.00016
O10 0.00516 0.00265 0.00348
O11 -0.00424 -0.00377 0.00406
O12 0.00212 0.00356 -0.00447
O13 0.00396 -0.01291 0.00171
O14 -0.00534 0.02302 0.00117
O15 0.00516 -0.01406 0.00887
O16 -0.00145 0.00119 0.00145
O17 -0.00144 -0.00200 -0.00037
O18 -0.00048 -0.00424 -0.00013
O19 -0.00092 -0.00091 -0.00628
O20 -0.00220 -0.00269 0.00219
O21 -0.00083 0.00395 0.00279
O22 0.01159 -0.03153 0.02708
O23 0.00063 0.00709 0.01595
O24 -0.00139 -0.00377 -0.00537
O25 0.00024 -0.00026 0.00235
O26 0.00186 0.00244 -0.00162
O27 0.00004 0.01288 0.00031
O28 0.00148 0.00209 0.00414
O29 0.00019 -0.00155 0.00374
O30 -0.01978 -0.00820 0.01449
O31 0.00415 -0.02320 0.00146
O32 -0.00146 0.00693 -0.00016
O33 0.00135 -0.00011 0.00273
O34 -0.00545 -0.02136 -0.01172
O35 0.14117 0.27539 -0.27113
O36 -0.00049 -0.00126 0.00482
Si1 0.00077 0.00327 0.00390
Si2 -0.00144 -0.00002 -0.00555
Si3 0.00042 -0.00321 -0.00748
Si4 -0.00384 0.00273 -0.00766
Si5 0.00376 -0.01247 0.00799
Si6 0.00002 0.00440 -0.00517
Si7 -0.00030 0.00079 -0.00268
Si8 0.00177 0.00046 -0.00561
Si9 -0.05609 -0.17543 0.18270
Si10 0.00070 0.00115 -0.00220
Si11 -0.01529 0.01226 -0.01881
Si12 -0.00046 -0.00204 0.00039
Ge1 -0.00115 -0.00110 -0.00258
Ge2 0.00455 0.01223 0.01508
Ge3 0.00199 -0.00212 -0.00743
Ge4 0.00176 -0.00654 0.00598
Sn1 -0.00200 -0.00034 -0.00076
Sn2 -0.06460 -0.05551 0.03856
Sn3 -0.00551 0.01896 0.00690
Sn4 0.00315 -0.00047 -0.00304

O35 moved by -0.00086 -0.00142 0.01491
O1 0.00154 -0.00092 0.00323
O2 -0.00396 -0.00503 0.00278
O3 -0.00122 0.00566 0.00244
O4 -0.00063 -0.00010 -0.00087
O5 0.00079 0.00862 0.01491
O6 -0.00232 -0.00810 -0.00425
O7 0.00011 -0.00111 0.00423
O8 0.00125 0.00322 0.00451
O9 0.00175 -0.00400 0.00285
O10 0.00261 0.00515 0.01143
O11 -0.00173 -0.00109 0.00663
O12 0.00182 0.00319 -0.00263
O13 0.00400 -0.01275 0.00335
O14 -0.00481 0.02040 0.00295
O15 0.00463 -0.01578 0.00770
O16 -0.00073 0.00141 0.00465
O17 -0.00232 -0.00274 0.00178
O18 0.00098 0.00216 -0.00257
O19 -0.00629 0.00502 -0.00912
O20 -0.00248 -0.00346 0.00366
O21 -0.00033 0.00405 0.00593
O22 0.00537 -0.02841 0.00533
O23 0.00002 0.00371 0.01316
O24 -0.00274 -0.00061 0.00032
O25 0.00091 -0.00081 0.00387
O26 0.00347 0.00734 -0.00270
O27 -0.01131 0.00677 0.04820
O28 0.00225 0.00255 0.00622
O29 -0.00034 -0.00167 0.00606
O30 -0.01816 -0.01454 0.00190
O31 0.00374 -0.01953 -0.00031
O32 -0.00145 0.00819 0.00131
O33 0.00210 0.00000 0.00558
O34 0.00090 -0.00613 -0.02424
O35 0.18131 0.30538 -0.46382
O36 -0.00151 -0.00231 0.00737
Si1 0.00251 -0.00510 0.00165
Si2 -0.00165 0.00031 -0.01052
Si3 0.00170 -0.00004 -0.00862
Si4 -0.00417 0.00224 -0.01224
Si5 -0.00023 -0.01236 -0.00396
Si6 0.00080 0.00286 -0.00976
Si7 0.00044 0.00047 -0.00915
Si8 0.00227 0.00051 -0.01050
Si9 -0.09438 -0.20520 0.35666
Si10 0.00028 0.00102 -0.00599
Si11 -0.00891 0.01404 -0.01018
Si12 -0.00106 -0.00432 -0.00552
Ge1 -0.00095 -0.00114 -0.00693
Ge2 0.00372 0.00254 0.02039
Ge3 0.00035 0.00082 -0.01094
Ge4 0.01142 -0.02758 -0.00492
Sn1 -0.00178 0.00001 -0.00357
Sn2 -0.06763 -0.04261 0.05251
Sn3 -0.00338 0.01023 0.01552
Sn4 0.00340 -0.00045 -0.00574

O35 moved by 0.00086 0.00142 -0.01491
O1 -0.00110 0.00023 -0.00409
O2 -0.00056 -0.00289 -0.00555
O3 -0.00117 0.00318 -0.00116
O4 -0.00288 -0.00061 -0.00699
O5 0.00169 0.00731 0.00082
O6 -0.00189 -0.01092 -0.01818
O7 -0.00313 0.00412 -0.00429
O8 0.00379 0.00417 -0.00278
O9 0.00252 -0.00733 -0.00508
O10 0.00675 -0.00482 -0.00038
O11 -0.00503 -0.00753 0.00586
O12 0.00298 0.00455 -0.00872
O13 0.00380 -0.01391 -0.00211
O14 -0.00418 0.01798 -0.00457
O15 -0.00076 0.01279 -0.00333
O16 -0.00305 0.00064 -0.00529
O17 0.00058 -0.00016 -0.00500
O18 0.00132 0.00020 0.00583
O19 0.00815 -0.00813 0.00720
O20 0.00019 -0.00033 -0.00407
O21 -0.00063 0.00090 -0.00460
O22 -0.01037 0.02692 -0.01360
O23 0.00020 0.00723 0.00085
O24 0.00038 -0.00921 -0.01078
O25 -0.00214 0.00142 -0.00360
O26 -0.00097 -0.00309 0.00523
O27 0.01275 -0.01013 -0.05007
O28 0.00041 0.00115 0.00066
O29 0.00068 -0.00141 -0.00007
O30 0.02181 0.02032 -0.00996
O31 0.00110 -0.00011 0.00378
O32 -0.00133 0.00721 -0.00309
O33 -0.00046 -0.00001 -0.00471
O34 -0.00242 0.00644 0.02078
O35 -0.18900 -0.32420 0.48480
O36 0.00144 0.00046 -0.00038
Si1 -0.00063 0.00890 -0.00333
Si2 -0.00086 0.00030 0.00490
Si3 0.00065 -0.00301 0.01249
Si4 -0.00319 0.00425 0.00369
Si5 0.00638 -0.00103 0.01609
Si6 0.00030 -0.00209 0.00802
Si7 -0.00131 0.00121 0.00846
Si8 0.00119 0.00182 0.00454
Si9 0.10075 0.22051 -0.37753
Si10 0.00119 -0.00147 0.00837
Si11 0.00715 -0.00844 0.00512
Si12 0.00068 -0.00058 0.00847
Ge1 -0.00164 -0.00169 0.00679
Ge2 -0.00534 0.00217 -0.02119
Ge3 0.00114 -0.00387 0.00936
Ge4 -0.01169 0.02861 0.00775
Sn1 -0.00233 -0.00048 0.00561
Sn2 0.06946 0.04150 -0.05318
Sn3 -0.00406 -0.00794 -0.01066
Sn4 0.00271 -0.00111 0.00290

O36 moved by 0.01500 -0.00002 -0.00001
O1 -0.00014 0.00147 -0.00364
O2 -0.00191 -0.00387 -0.00257
O3 -0.00111 0.00406 -0.00068
O4 -0.00241 -0.00224 -0.00548
O5 0.00097 0.00740 0.00655
O6 -0.00200 -0.00958 -0.01422
O7 -0.00194 0.00169 -0.00120
O8 0.00295 0.00425 -0.00083
O9 0.00232 -0.00456 -0.00123
O10 0.00426 0.00010 0.00429
O11 -0.00309 -0.00405 0.00510
O12 0.00407 0.00531 -0.00253
O13 0.00485 -0.01627 -0.00046
O14 -0.00453 0.01879 -0.00186
O15 0.00155 -0.00157 0.00034
O16 -0.00833 0.00308 0.00014
O17 0.00079 0.00037 -0.00146
O18 0.00170 0.00175 0.00028
O19 0.00029 -0.00111 -0.00253
O20 -0.00174 -0.00369 0.00216
O21 -0.00803 0.00041 -0.01422
O22 -0.00277 -0.00116 -0.00508
O23 0.00055 0.00423 0.00560
O24 0.00043 -0.00458 -0.01013
O25 0.00343 -0.00242 0.00304
O26 0.00196 0.00294 -0.00004
O27 0.00063 -0.00237 -0.00228
O28 -0.00272 -0.00192 0.00945
O29 0.03381 0.02730 -0.02248
O30 0.00187 0.00281 -0.00507
O31 0.00246 -0.00984 0.00104
O32 0.00060 0.01480 -0.00052
O33 -0.00190 0.00523 0.01060
O34 -0.00123 0.00009 -0.00353
O35 0.00063 0.00127 -0.00473
O36 -0.18647 -0.15523 0.16293
Si1 0.00075 0.00159 0.00165
Si2 -0.00290 0.00163 0.00221
Si3 0.00133 -0.00132 0.00468
Si4 -0.00132 0.00646 -0.00675
Si5 0.00318 -0.00620 0.00929
Si6 0.00046 0.00031 0.00174
Si7 0.00050 -0.00176 0.00397
Si8 0.07310 0.05424 -0.08512
Si9 -0.00204 -0.00303 0.00573
Si10 -0.00383 -0.00195 -0.01005
Si11 -0.00068 0.00332 -0.00049
Si12 -0.01260 -0.01023 0.00802
Ge1 -0.00462 -0.00208 -0.00083
Ge2 -0.00057 0.00173 0.00219
Ge3 -0.00225 0.00826 0.00300
Ge4 -0.00037 -0.00052 0.00539
Sn1 0.11015 0.07133 -0.04943
Sn2 0.00206 0.00055 0.00112
Sn3 -0.00381 0.00097 0.00400
Sn4 0.00366 -0.00621 -0.00508

O36 moved by -0.01500 0.00002 0.00001
O1 0.00057 -0.00214 0.00274
O2 -0.00261 -0.00406 -0.00021
O3 -0.00128 0.00475 0.00196
O4 -0.00112 0.00149 -0.00239
O5 0.00152 0.00853 0.00918
O6 -0.00222 -0.00943 -0.00823
O7 -0.00108 0.00131 0.00115
O8 0.00209 0.00315 0.00254
O9 0.00196 -0.00675 -0.00099
O10 0.00514 0.00016 0.00661
O11 -0.00368 -0.00457 0.00740
O12 0.00074 0.00241 -0.00881
O13 0.00296 -0.01043 0.00169
O14 -0.00449 0.01961 0.00023
O15 0.00242 -0.00123 0.00385
O16 0.00438 -0.00088 -0.00083
O17 -0.00254 -0.00325 -0.00172
O18 0.00061 0.00064 0.00297
O19 0.00150 -0.00194 0.00051
O20 -0.00057 -0.00016 -0.00253
O21 0.00732 0.00444 0.01521
O22 -0.00222 -0.00066 -0.00331
O23 -0.00031 0.00663 0.00833
O24 -0.00285 -0.00518 -0.00027
O25 -0.00461 0.00300 -0.00268
O26 0.00058 0.00139 0.00251
O27 0.00054 -0.00096 0.00181
O28 0.00515 0.00596 -0.00283
O29 -0.03387 -0.03100 0.02898
O30 0.00161 0.00281 -0.00315
O31 0.00239 -0.00982 0.00239
O32 -0.00343 0.00065 -0.00120
O33 0.00349 -0.00516 -0.00952
O34 -0.00038 0.00007 -0.00006
O35 -0.00039 0.00032 -0.00191
O36 0.18012 0.14856 -0.15278
Si1 0.00109 0.00222 -0.00334
Si2 0.00036 -0.00100 -0.00776
Si3 0.00103 -0.00171 -0.00081
Si4 -0.00604 0.00006 -0.00185
Si5 0.00302 -0.00719 0.00289
Si6 0.00064 0.00048 -0.00349
Si7 -0.00135 0.00341 -0.00463
Si8 -0.06810 -0.05216 0.07942
Si9 -0.00177 -0.00376 0.00048
Si10 0.00529 0.00148 0.01226
Si11 -0.00109 0.00232 -0.00445
Si12 0.01252 0.00528 -0.00513
Ge1 0.00204 -0.00075 0.00063
Ge2 -0.00101 0.00297 -0.00276
Ge3 0.00360 -0.01101 -0.00460
Ge4 0.00024 0.00122 -0.00247
Sn1 -0.10899 -0.06662 0.04813
Sn2 0.00233 0.00065 -0.00217
Sn3 -0.00367 0.00134 0.00092
Sn4 0.00242 0.00452 0.00212

O36 moved by -0.00077 0.01498 0.00000
O1 -0.00157 0.00183 -0.00370
O2 -0.00195 -0.00394 -0.00248
O3 -0.00111 0.00415 -0.00060
O4 -0.00231 -0.00347 -0.00233
O5 0.00121 0.00731 0.00690
O6 -0.00194 -0.00937 -0.01424
O7 -0.00191 0.00165 -0.00113
O8 0.00366 0.00449 -0.00226
O9 0.00215 -0.00368 -0.00031
O10 0.00425 0.00012 0.00427
O11 -0.00307 -0.00403 0.00509
O12 0.00401 0.00385 -0.00253
O13 0.00466 -0.01717 -0.00136
O14 -0.00454 0.01874 -0.00189
O15 0.00153 -0.00158 0.00037
O16 -0.00495 0.01449 -0.00837
O17 0.00075 0.00448 0.00041
O18 0.00172 0.00179 0.00029
O19 0.00019 -0.00113 -0.00309
O20 -0.00172 -0.00200 0.00305
O21 -0.00011 -0.01201 0.00143
O22 -0.00263 -0.00109 -0.00480
O23 0.00029 0.00439 0.00725
O24 -0.00186 -0.00663 -0.01393
O25 0.00135 0.00012 0.00530
O26 0.00232 0.00299 -0.00098
O27 0.00094 -0.00300 -0.00210
O28 -0.01212 0.03186 -0.02770
O29 0.02099 0.00895 -0.01424
O30 0.00173 0.00283 -0.00477
O31 0.00248 -0.00909 0.00110
O32 -0.00248 0.02144 0.00024
O33 0.00603 0.01990 0.01137
O34 -0.00124 0.00014 -0.00385
O35 0.00055 0.00113 -0.00458
O36 -0.14247 -0.26936 0.25945
Si1 0.00075 0.00150 0.00161
Si2 -0.00010 0.00218 0.00707
Si3 0.00136 -0.00119 0.00465
Si4 -0.00395 0.00911 -0.00638
Si5 0.00316 -0.00621 0.00938
Si6 0.00049 0.00033 0.00142
Si7 0.00005 -0.00318 0.00386
Si8 0.05707 0.17058 -0.17972
Si9 -0.00194 -0.00278 0.00546
Si10 -0.00506 -0.01000 -0.01472
Si11 -0.00063 0.00236 -0.00168
Si12 0.01407 -0.01220 0.01642
Ge1 -0.00152 -0.00282 -0.00532
Ge2 -0.00086 0.00109 0.00284
Ge3 -0.00072 0.00486 -0.00595
Ge4 -0.00145 0.00113 0.00759
Sn1 0.06344 0.05408 -0.03106
Sn2 0.00210 0.00070 0.00115
Sn3 -0.00377 0.00083 0.00402
Sn4 0.00471 -0.01949 -0.00592

O36 moved by 0.00077 -0.01498 0.00000
O1 0.00200 -0.00254 0.00285
O2 -0.00257 -0.00398 -0.00029
O3 -0.00127 0.00468 0.00189
O4 -0.00121 0.00276 -0.00553
O5 0.00127 0.00863 0.00886
O6 -0.00228 -0.00964 -0.00818
O7 -0.00111 0.00135 0.00109
O8 0.00137 0.00290 0.00398
O9 0.00213 -0.00765 -0.00192
O10 0.00516 0.00014 0.00665
O11 -0.00370 -0.00459 0.00742
O12 0.00079 0.00390 -0.00882
O13 0.00313 -0.00950 0.00261
O14 -0.00448 0.01967 0.00028
O15 0.00244 -0.00123 0.00384
O16 0.00125 -0.01224 0.00753
O17 -0.00248 -0.00740 -0.00364
O18 0.00059 0.00058 0.00297
O19 0.00161 -0.00192 0.00108
O20 -0.00059 -0.00186 -0.00343
O21 -0.00075 0.01694 -0.00053
O22 -0.00235 -0.00073 -0.00357
O23 -0.00005 0.00648 0.00668
O24 -0.00050 -0.00309 0.00359
O25 -0.00253 0.00041 -0.00498
O26 0.00021 0.00134 0.00347
O27 0.00024 -0.00032 0.00165
O28 0.01505 -0.02870 0.03535
O29 -0.02089 -0.01193 0.02046
O30 0.00175 0.00279 -0.00345
O31 0.00236 -0.01057 0.00234
O32 -0.00025 -0.00603 -0.00197
O33 -0.00418 -0.01948 -0.01034
O34 -0.00036 0.00001 0.00029
O35 -0.00031 0.00045 -0.00206
O36 0.14259 0.26872 -0.26126
Si1 0.00109 0.00232 -0.00333
Si2 -0.00240 -0.00154 -0.01271
Si3 0.00100 -0.00185 -0.00080
Si4 -0.00341 -0.00264 -0.00220
Si5 0.00304 -0.00718 0.00276
Si6 0.00062 0.00046 -0.00320
Si7 -0.00092 0.00487 -0.00456
Si8 -0.05721 -0.17101 0.18374
Si9 -0.00187 -0.00402 0.00072
Si10 0.00649 0.00966 0.01693
Si11 -0.00114 0.00329 -0.00328
Si12 -0.01462 0.00719 -0.01355
Ge1 -0.00108 -0.00004 0.00518
Ge2 -0.00072 0.00362 -0.00345
Ge3 0.00211 -0.00761 0.00439
Ge4 0.00133 -0.00044 -0.00473
Sn1 -0.06440 -0.05335 0.03143
Sn2 0.00228 0.00049 -0.00223
Sn3 -0.00371 0.00148 0.00088
Sn4 0.00142 0.01796 0.00311

O36 moved by -0.00086 -0.00142 0.01491
O1 0.00184 -0.00270 0.00332
O2 -0.00357 -0.00456 0.00236
O3 -0.00154 0.00590 0.00470
O4 -0.00445 0.00444 0.00264
O5 0.00117 0.00939 0.01478
O6 -0.00271 -0.00887 -0.00437
O7 -0.00013 0.00084 0.00372
O8 0.00085 0.00276 0.00483
O9 0.00214 -0.00433 0.00066
O10 0.00578 0.00025 0.00845
O11 -0.00406 -0.00493 0.00928
O12 0.00480 0.00803 -0.00488
O13 0.00364 -0.01244 0.00425
O14 -0.00447 0.01988 0.00196
O15 0.00320 -0.00097 0.00713
O16 0.00038 -0.01361 0.00564
O17 -0.00107 -0.00079 -0.00614
O18 -0.00033 -0.00026 0.00539
O19 0.00225 -0.00248 0.00251
O20 0.00128 0.00316 -0.00484
O21 -0.01250 0.01114 0.05096
O22 -0.00155 -0.00030 -0.00151
O23 -0.00172 0.00978 0.01277
O24 -0.00137 -0.00655 0.00053
O25 -0.00757 0.00604 -0.00816
O26 -0.00002 0.00055 0.00468
O27 0.00076 -0.00034 0.00473
O28 0.00890 -0.02574 0.01270
O29 -0.01858 -0.01753 0.00749
O30 0.00117 0.00271 -0.00118
O31 0.00232 -0.00918 0.00371
O32 -0.00030 -0.00173 -0.00355
O33 0.00198 -0.00544 -0.02145
O34 0.00033 0.00012 0.00299
O35 -0.00134 -0.00065 0.00058
O36 0.18645 0.31164 -0.47638
Si1 0.00135 0.00235 -0.00786
Si2 -0.00113 0.00202 -0.01287
Si3 0.00079 -0.00146 -0.00600
Si4 -0.00685 -0.00231 -0.01451
Si5 0.00283 -0.00765 -0.00189
Si6 0.00119 0.00034 -0.00991
Si7 0.00018 0.00282 -0.00872
Si8 -0.10474 -0.21891 0.37594
Si9 -0.00139 -0.00390 -0.00409
Si10 0.00565 0.00123 0.02213
Si11 -0.00154 0.00086 -0.00904
Si12 -0.00821 0.00849 -0.00441
Ge1 -0.00013 -0.00864 0.00290
Ge2 -0.00113 0.00354 -0.00704
Ge3 0.01144 -0.03020 -0.00658
Ge4 -0.00029 0.00263 -0.00799
Sn1 -0.06197 -0.03544 0.04491
Sn2 0.00258 0.00085 -0.00507
Sn3 -0.00353 0.00153 -0.00187
Sn4 0.00296 0.00867 0.01168

O36 moved by 0.00086 0.00142 -0.01491
O1 -0.00139 0.00198 -0.00413
O2 -0.00096 -0.00337 -0.00510
O3 -0.00085 0.00293 -0.00338
O4 0.00103 -0.00524 -0.01066
O5 0.00131 0.00655 0.00102
O6 -0.00152 -0.01014 -0.01798
O7 -0.00288 0.00216 -0.00373
O8 0.00418 0.00461 -0.00306
O9 0.00214 -0.00700 -0.00286
O10 0.00364 0.00001 0.00249
O11 -0.00272 -0.00369 0.00325
O12 -0.00002 -0.00031 -0.00644
O13 0.00413 -0.01419 -0.00299
O14 -0.00455 0.01854 -0.00355
O15 0.00078 -0.00183 -0.00288
O16 -0.00403 0.01588 -0.00639
O17 -0.00068 -0.00211 0.00295
O18 0.00263 0.00263 -0.00209
O19 -0.00045 -0.00057 -0.00450
O20 -0.00353 -0.00690 0.00439
O21 0.01127 -0.00613 -0.04812
O22 -0.00341 -0.00151 -0.00683
O23 0.00191 0.00118 0.00127
O24 -0.00101 -0.00326 -0.01096
O25 0.00627 -0.00538 0.00836
O26 0.00255 0.00376 -0.00217
O27 0.00042 -0.00298 -0.00514
O28 -0.00620 0.02910 -0.00586
O29 0.01875 0.01429 -0.00162
O30 0.00231 0.00291 -0.00701
O31 0.00253 -0.01045 -0.00026
O32 -0.00247 0.01712 0.00175
O33 -0.00042 0.00528 0.02222
O34 -0.00192 0.00004 -0.00651
O35 0.00156 0.00222 -0.00717
O36 -0.17758 -0.29291 0.45573
Si1 0.00049 0.00146 0.00608
Si2 -0.00137 -0.00140 0.00716
Si3 0.00156 -0.00157 0.00979
Si4 -0.00045 0.00879 0.00591
Si5 0.00338 -0.00575 0.01396
Si6 -0.00008 0.00046 0.00807
Si7 -0.00105 -0.00111 0.00794
Si8 0.09761 0.19955 -0.35526
Si9 -0.00242 -0.00290 0.01020
Si10 -0.00414 -0.00169 -0.01957
Si11 -0.00023 0.00474 0.00401
Si12 0.00781 -0.01338 0.00738
Ge1 -0.00249 0.00583 -0.00314
Ge2 -0.00046 0.00117 0.00639
Ge3 -0.00986 0.02687 0.00498
Ge4 0.00013 -0.00187 0.01080
Sn1 0.05979 0.03669 -0.04291
Sn2 0.00181 0.00035 0.00397
Sn3 -0.00394 0.00078 0.00674
Sn4 0.00312 -0.01019 -0.01450

Si1 moved by 0.01500 -0.00002 -0.00001
O1 0.00085 -0.00059 0.00067
O2 -0.00368 -0.00319 -0.00232
O3 0.04277 0.01056 0.01022
O4 -0.00179 -0.00022 -0.00376
O5 0.00172 0.00633 0.00599
O6 -0.02054 -0.01210 0.00197
O7 -0.00094 0.00222 0.00114
O8 0.00115 0.00274 0.00132
O9 0.00174 -0.00475 0.00032
O10 0.12362 -0.13111 0.03189
O11 0.26597 0.09152 0.03764
O12 0.00249 0.00393 -0.00553
O13 0.00399 -0.01377 0.00075
O14 -0.01920 0.00298 0.00403
O15 0.00041 -0.00519 0.00024
O16 -0.00165 0.00100 0.00023
O17 -0.00105 -0.00156 -0.00112
O18 0.07256 0.06076 -0.09016
O19 0.00113 -0.00152 -0.00068
O20 -0.00124 -0.00193 0.00019
O21 -0.00049 0.00258 0.00111
O22 -0.00283 -0.00014 -0.00266
O23 0.00035 0.00562 0.00739
O24 -0.00127 -0.00477 -0.00445
O25 -0.00048 0.00023 0.00052
O26 0.00107 0.00208 0.00184
O27 0.00033 -0.00163 0.00036
O28 0.00147 0.00189 0.00381
O29 0.00008 -0.00158 0.00337
O30 0.00207 0.00308 -0.00567
O31 0.00285 -0.00954 0.00203
O32 -0.00138 0.00780 -0.00057
O33 0.00098 0.00000 0.00103
O34 -0.00274 -0.00071 -0.00048
O35 -0.00242 0.00082 -0.00187
O36 -0.00020 -0.00110 0.00392
Si1 -0.64440 -0.03557 0.04507
Si2 -0.00205 0.00079 -0.00358
Si3 0.00850 0.00203 0.00845
Si4 -0.00366 0.00329 -0.00434
Si5 0.15706 0.01847 -0.01729
Si6 -0.00177 -0.00404 -0.00681
Si7 0.00149 0.00101 -0.00281
Si8 0.00179 0.00122 -0.00379
Si9 0.00128 -0.00283 0.00311
Si10 0.00067 -0.00024 0.00032
Si11 -0.00309 0.00136 -0.00349
Si12 -0.00025 -0.00263 0.00051
Ge1 -0.00136 -0.00184 -0.00106
Ge2 -0.00152 0.00251 -0.00168
Ge3 0.00076 -0.00147 -0.00169
Ge4 0.00020 0.00055 0.00052
Sn1 -0.00202 -0.00017 0.00051
Sn2 -0.00140 -0.00228 -0.00434
Sn3 0.02097 0.00985 -0.00835
Sn4 0.00310 -0.00075 -0.00197

Si1 moved by -0.01500 0.00002 0.00001
O1 -0.00042 -0.00010 -0.00155
O2 -0.00078 -0.00464 -0.00043
O3 -0.04564 -0.00387 -0.01163
O4 -0.00171 -0.00050 -0.00408
O5 0.00071 0.00966 0.00987
O6 0.01647 -0.00683 -0.02465
O7 -0.00219 0.00076 -0.00122
O8 0.00392 0.00467 0.00040
O9 0.00256 -0.00661 -0.00256
O10 -0.10968 0.12160 -0.01889
O11 -0.30301 -0.11394 -0.02800
O12 0.00231 0.00380 -0.00579
O13 0.00381 -0.01287 0.00050
O14 0.01043 0.03549 -0.00557
O15 0.00361 0.00242 0.00397
O16 -0.00213 0.00106 -0.00086
O17 -0.00070 -0.00135 -0.00208
O18 -0.07232 -0.05866 0.09349
O19 0.00066 -0.00154 -0.00132
O20 -0.00105 -0.00187 -0.00060
O21 -0.00046 0.00237 0.00025
O22 -0.00213 -0.00169 -0.00573
O23 -0.00013 0.00529 0.00658
O24 -0.00111 -0.00500 -0.00594
O25 -0.00075 0.00037 -0.00023
O26 0.00146 0.00223 0.00065
O27 0.00086 -0.00170 -0.00080
O28 0.00120 0.00181 0.00308
O29 0.00026 -0.00149 0.00264
O30 0.00139 0.00254 -0.00253
O31 0.00199 -0.01011 0.00141
O32 -0.00140 0.00762 -0.00120
O33 0.00066 -0.00001 -0.00014
O34 0.00118 0.00089 -0.00310
O35 0.00267 0.00076 -0.00476
O36 0.00013 -0.00075 0.00309
Si1 0.67508 0.06655 -0.04342
Si2 -0.00046 -0.00021 -0.00207
Si3 -0.00625 -0.00503 -0.00462
Si4 -0.00371 0.00316 -0.00429
Si5 -0.15172 -0.03354 0.02980
Si6 0.00308 0.00471 0.00492
Si7 -0.00245 0.00069 0.00229
Si8 0.00167 0.00111 -0.00222
Si9 -0.00511 -0.00397 0.00304
Si10 0.00080 -0.00021 0.00203
Si11 0.00134 0.00427 -0.00147
Si12 -0.00013 -0.00229 0.00239
Ge1 -0.00122 -0.00097 0.00089
Ge2 -0.00005 0.00220 0.00106
Ge3 0.00071 -0.00154 0.00008
Ge4 -0.00035 0.00017 0.00234
Sn1 -0.00209 -0.00031 0.00151
Sn2 0.00579 0.00352 0.00332
Sn3 -0.02860 -0.00736 0.01308
Sn4 0.00302 -0.00081 -0.00089

Si1 moved by -0.00077 0.01498 0.00000
O1 0.00169 -0.00053 0.00491
O2 -0.00937 -0.02335 -0.00185
O3 0.00487 0.14232 0.14244
O4 -0.00265 -0.00091 -0.00557
O5 0.00440 0.00041 -0.00683
O6 0.00363 0.00271 0.02385
O7 0.01225 -0.01942 0.00094
O8 -0.00001 0.00313 0.00708
O9 -0.00012 -0.00008 -0.00002
O10 -0.12465 0.22154 -0.03133
O11 0.10644 0.09056 0.01065
O12 0.00324 0.00406 -0.00749
O13 0.00395 -0.01889 0.00049
O14 0.00025 -0.01808 0.00369
O15 0.00470 -0.01861 0.00193
O16 -0.00158 0.00071 0.00243
O17 -0.00059 -0.00086 -0.00178
O18 0.05208 0.16782 -0.18240
O19 0.00142 -0.00341 -0.00055
O20 -0.00123 -0.00186 0.00023
O21 -0.00052 0.00260 0.00101
O22 -0.00326 0.00392 -0.00206
O23 0.00047 0.00605 0.00755
O24 -0.00120 -0.00494 -0.00469
O25 -0.00048 0.00028 0.00055
O26 0.00093 0.00166 0.00182
O27 0.00088 -0.00168 -0.00230
O28 0.00149 0.00187 0.00378
O29 0.00007 -0.00163 0.00329
O30 0.00330 0.00597 -0.00625
O31 0.00185 -0.00921 0.00309
O32 -0.00137 0.00775 -0.00054
O33 0.00102 0.00006 0.00107
O34 0.00715 -0.01171 -0.00344
O35 -0.00081 -0.00064 -0.01059
O36 -0.00035 -0.00134 0.00388
Si1 -0.02614 -0.69623 0.07265
Si2 0.00000 0.00463 -0.00880
Si3 0.00495 0.04544 0.00100
Si4 -0.00366 0.00964 0.00401
Si5 -0.03766 0.01959 -0.04515
Si6 -0.01311 0.06449 0.04143
Si7 0.00552 -0.00868 -0.01906
Si8 0.00180 0.00131 -0.00366
Si9 -0.00147 -0.01101 0.01157
Si10 0.00067 -0.00029 0.00025
Si11 -0.00325 -0.00130 -0.00396
Si12 -0.00024 -0.00249 0.00070
Ge1 -0.00185 -0.00339 0.00080
Ge2 0.00011 0.00461 -0.00341
Ge3 0.00085 -0.00171 -0.00170
Ge4 -0.00034 0.00213 0.00097
Sn1 -0.00222 0.00053 0.00021
Sn2 -0.00333 0.02744 0.01111
Sn3 0.00857 0.02069 -0.01369
Sn4 0.00289 -0.00167 -0.00224

Si1 moved by 0.00077 -0.01498 0.00000
O1 -0.00124 -0.00017 -0.00574
O2 0.00488 0.01549 -0.00099
O3 -0.00649 -0.12994 -0.13221
O4 -0.00086 0.00020 -0.00228
O5 -0.00198 0.01563 0.02265
O6 -0.00793 -0.02174 -0.04626
O7 -0.01521 0.02238 -0.00109
O8 0.00503 0.00424 -0.00534
O9 0.00440 -0.01123 -0.00216
O10 0.14950 -0.23835 0.04679
O11 -0.11451 -0.09786 0.00162
O12 0.00156 0.00368 -0.00383
O13 0.00385 -0.00776 0.00076
O14 -0.00909 0.05626 -0.00524
O15 -0.00080 0.01579 0.00234
O16 -0.00219 0.00134 -0.00305
O17 -0.00117 -0.00204 -0.00142
O18 -0.04643 -0.16311 0.17648
O19 0.00038 0.00037 -0.00145
O20 -0.00106 -0.00195 -0.00064
O21 -0.00043 0.00236 0.00036
O22 -0.00170 -0.00577 -0.00633
O23 -0.00025 0.00486 0.00643
O24 -0.00119 -0.00483 -0.00569
O25 -0.00074 0.00032 -0.00026
O26 0.00160 0.00266 0.00069
O27 0.00030 -0.00165 0.00187
O28 0.00118 0.00183 0.00313
O29 0.00027 -0.00145 0.00273
O30 0.00016 -0.00037 -0.00196
O31 0.00300 -0.01043 0.00034
O32 -0.00141 0.00767 -0.00122
O33 0.00063 -0.00007 -0.00016
O34 -0.00880 0.01196 -0.00004
O35 0.00101 0.00216 0.00401
O36 0.00027 -0.00051 0.00314
Si1 0.00927 0.70991 -0.07926
Si2 -0.00253 -0.00401 0.00315
Si3 -0.00264 -0.04834 0.00288
Si4 -0.00371 -0.00318 -0.01260
Si5 0.04409 -0.03285 0.05747
Si6 0.01423 -0.06372 -0.04240
Si7 -0.00640 0.01041 0.01833
Si8 0.00167 0.00102 -0.00237
Si9 -0.00233 0.00428 -0.00545
Si10 0.00079 -0.00016 0.00208
Si11 0.00149 0.00692 -0.00101
Si12 -0.00014 -0.00244 0.00218
Ge1 -0.00074 0.00055 -0.00100
Ge2 -0.00173 0.00007 0.00276
Ge3 0.00062 -0.00130 0.00008
Ge4 0.00020 -0.00140 0.00187
Sn1 -0.00189 -0.00099 0.00180
Sn2 0.00778 -0.02624 -0.01226
Sn3 -0.01580 -0.01858 0.01837
Sn4 0.00322 0.00011 -0.00063

Si1 moved by -0.00086 -0.00142 0.01491
O1 -0.00215 0.00163 -0.00686
O2 -0.01303 -0.02699 0.00829
O3 0.00778 0.12975 0.26132
O4 -0.00361 -0.00152 -0.00910
O5 0.00456 -0.00194 -0.00590
O6 -0.00161 -0.00059 -0.00696
O7 0.01953 -0.01782 0.01983
O8 0.00436 0.00700 -0.00633
O9 0.00189 -0.00908 -0.01033
O10 0.03912 -0.05032 0.07316
O11 -0.00699 -0.01259 0.06821
O12 0.00308 0.00452 -0.01127
O13 0.00420 -0.01468 -0.00333
O14 -0.00476 0.02352 0.01038
O15 0.00833 0.01502 0.03407
O16 -0.00385 0.00054 -0.00934
O17 0.00197 0.00085 -0.00826
O18 -0.08583 -0.18779 0.35279
O19 -0.00108 0.00122 -0.00616
O20 0.00088 -0.00100 -0.00675
O21 -0.00003 0.00025 -0.00661
O22 -0.00299 -0.00492 -0.01143
O23 0.00095 0.00312 -0.00493
O24 -0.00032 -0.00676 -0.01619
O25 -0.00305 0.00155 -0.00631
O26 0.00348 0.00356 -0.00447
O27 0.00043 -0.00435 -0.00555
O28 -0.00067 0.00119 -0.00213
O29 0.00155 -0.00085 -0.00262
O30 0.00013 -0.00026 -0.00933
O31 0.00293 -0.00998 -0.00389
O32 -0.00152 0.00672 -0.00577
O33 -0.00159 -0.00020 -0.00896
O34 -0.00842 0.01147 -0.00762
O35 -0.00024 -0.00383 -0.00074
O36 0.00249 0.00171 -0.00314
Si1 0.07989 0.13021 -0.76410
Si2 -0.00126 -0.00219 0.01094
Si3 -0.00313 0.00243 -0.04608
Si4 -0.00254 0.00703 0.00914
Si5 0.00478 -0.03053 -0.01862
Si6 -0.02126 0.07181 0.01649
Si7 0.00162 -0.00328 0.01733
Si8 0.00090 0.00057 0.00964
Si9 -0.00202 0.00592 0.00882
Si10 0.00196 -0.00050 0.01475
Si11 0.00118 0.00738 0.01523
Si12 0.00070 -0.00004 0.01555
Ge1 -0.00206 -0.00008 0.01375
Ge2 -0.00104 -0.00105 0.01316
Ge3 -0.00051 -0.00198 0.01447
Ge4 -0.00162 -0.00101 0.01488
Sn1 -0.00249 -0.00067 0.00918
Sn2 0.00204 -0.00388 -0.01357
Sn3 -0.02337 -0.03685 0.01457
Sn4 0.00232 -0.00142 0.00667

Si1 moved by 0.00086 0.00142 -0.01491
O1 0.00259 -0.00232 0.00600
O2 0.00850 0.01909 -0.01101
O3 -0.00902 -0.10713 -0.24392
O4 0.00011 0.00080 0.00126
O5 -0.00212 0.01787 0.02177
O6 -0.00257 -0.01833 -0.01518
O7 -0.02246 0.02073 -0.01982
O8 0.00066 0.00042 0.00803
O9 0.00237 -0.00227 0.00808
O10 -0.03071 0.05168 -0.06351
O11 0.00364 0.00554 -0.05561
O12 0.00171 0.00321 -0.00006
O13 0.00360 -0.01195 0.00459
O14 -0.00419 0.01472 -0.01184
O15 -0.00437 -0.01782 -0.02990
O16 0.00008 0.00152 0.00870
O17 -0.00372 -0.00375 0.00505
O18 0.09910 0.21160 -0.37686
O19 0.00286 -0.00425 0.00412
O20 -0.00317 -0.00280 0.00634
O21 -0.00092 0.00471 0.00797
O22 -0.00201 0.00311 0.00310
O23 -0.00073 0.00778 0.01891
O24 -0.00206 -0.00301 0.00577
O25 0.00182 -0.00095 0.00658
O26 -0.00094 0.00076 0.00693
O27 0.00076 0.00106 0.00511
O28 0.00333 0.00251 0.00902
O29 -0.00121 -0.00222 0.00862
O30 0.00340 0.00591 0.00117
O31 0.00192 -0.00972 0.00733
O32 -0.00126 0.00869 0.00399
O33 0.00323 0.00019 0.00984
O34 0.00682 -0.01129 0.00397
O35 0.00050 0.00550 -0.00595
O36 -0.00256 -0.00356 0.01014
Si1 -0.09296 -0.16523 0.77490
Si2 -0.00129 0.00275 -0.01655
Si3 0.00548 -0.00539 0.04989
Si4 -0.00483 -0.00056 -0.01776
Si5 0.00143 0.01712 0.03000
Si6 0.02240 -0.07042 -0.01815
Si7 -0.00243 0.00495 -0.01796
Si8 0.00256 0.00175 -0.01564
Si9 -0.00181 -0.01281 -0.00266
Si10 -0.00050 0.00006 -0.01239
Si11 -0.00296 -0.00172 -0.02031
Si12 -0.00108 -0.00488 -0.01263
Ge1 -0.00052 -0.00272 -0.01391
Ge2 -0.00054 0.00579 -0.01371
Ge3 0.00199 -0.00103 -0.01608
Ge4 0.00149 0.00170 -0.01199
Sn1 -0.00161 0.00020 -0.00715
Sn2 0.00229 0.00507 0.01265
Sn3 0.01613 0.03950 -0.00976
Sn4 0.00379 -0.00014 -0.00952

Si2 moved by 0.01500 -0.00002 -0.00001
O1 0.20971 -0.14086 0.02399
O2 -0.00147 -0.00210 -0.00205
O3 -0.00032 0.00259 -0.00071
O4 0.00560 -0.00341 -0.00052
O5 0.00307 0.00212 0.00096
O6 -0.01916 -0.01178 -0.02395
O7 -0.00203 0.00185 -0.00177
O8 0.19948 0.04455 -0.15888
O9 -0.01671 -0.01517 -0.00620
O10 0.00339 -0.00098 0.00548
O11 -0.00284 -0.00443 0.00565
O12 -0.00144 -0.00183 -0.00193
O13 0.07983 0.08352 0.02114
O14 -0.00535 0.01935 -0.00158
O15 0.00163 -0.00141 0.00137
O16 0.08121 0.00801 0.09520
O17 -0.00507 -0.00561 0.00096
O18 0.00138 0.00112 0.00127
O19 0.00077 -0.00146 -0.00137
O20 -0.00096 -0.00176 -0.00065
O21 -0.00041 0.00232 0.00046
O22 -0.00261 -0.00095 -0.00449
O23 0.00018 0.00535 0.00640
O24 -0.00122 -0.00507 -0.00590
O25 -0.00074 0.00057 0.00006
O26 0.00139 0.00222 0.00088
O27 0.00061 -0.00178 -0.00062
O28 0.00076 0.00117 0.00275
O29 0.00016 -0.00224 0.00309
O30 0.00182 0.00284 -0.00441
O31 0.00242 -0.00988 0.00144
O32 -0.00134 0.00752 -0.00135
O33 0.00003 -0.00006 -0.00039
O34 -0.00097 0.00010 -0.00230
O35 0.00027 0.00098 -0.00368
O36 -0.00163 0.00014 0.00363
Si1 0.00012 0.00313 -0.00078
Si2 -0.69025 -0.01898 -0.00507
Si3 0.00297 -0.00256 0.00308
Si4 -0.01473 0.01757 -0.00811
Si5 0.00571 -0.00419 0.00754
Si6 -0.00322 0.00017 0.00687
Si7 0.15092 0.02227 0.02463
Si8 0.00117 0.00231 -0.00346
Si9 -0.00194 -0.00342 0.00377
Si10 0.00079 -0.00079 0.00182
Si11 -0.00085 0.00294 -0.00174
Si12 0.00026 -0.00191 0.00216
Ge1 0.00722 0.00124 -0.00367
Ge2 -0.00075 0.00233 0.00048
Ge3 0.00054 -0.00168 -0.00003
Ge4 -0.00016 0.00035 0.00229
Sn1 0.01800 -0.00824 0.01364
Sn2 0.00217 0.00041 -0.00011
Sn3 -0.00368 0.00118 0.00302
Sn4 -0.00376 0.01232 0.00170

Si2 moved by -0.01500 0.00002 0.00001
O1 -0.22731 0.15625 -0.02821
O2 -0.00304 -0.00581 -0.00071
O3 -0.00206 0.00623 0.00199
O4 -0.00903 0.00275 -0.00731
O5 -0.00056 0.01372 0.01475
O6 0.01511 -0.00717 0.00152
O7 -0.00099 0.00115 0.00172
O8 -0.18086 -0.03227 0.14613
O9 0.02080 0.00391 0.00396
O10 0.00602 0.00124 0.00543
O11 -0.00394 -0.00419 0.00686
O12 0.00621 0.00949 -0.00934
O13 -0.07062 -0.11063 -0.02015
O14 -0.00368 0.01906 -0.00003
O15 0.00234 -0.00139 0.00284
O16 -0.08604 -0.00548 -0.09414
O17 0.00333 0.00273 -0.00415
O18 0.00093 0.00125 0.00199
O19 0.00103 -0.00159 -0.00064
O20 -0.00133 -0.00205 0.00024
O21 -0.00054 0.00263 0.00089
O22 -0.00237 -0.00087 -0.00388
O23 0.00005 0.00555 0.00756
O24 -0.00116 -0.00470 -0.00451
O25 -0.00048 0.00002 0.00021
O26 0.00114 0.00210 0.00161
O27 0.00057 -0.00155 0.00017
O28 0.00191 0.00254 0.00415
O29 0.00019 -0.00081 0.00291
O30 0.00166 0.00278 -0.00380
O31 0.00243 -0.00977 0.00199
O32 -0.00145 0.00789 -0.00041
O33 0.00171 -0.00001 0.00133
O34 -0.00063 0.00005 -0.00126
O35 -0.00004 0.00060 -0.00295
O36 0.00164 -0.00197 0.00337
Si1 0.00171 0.00069 -0.00094
Si2 0.69190 -0.00259 0.01675
Si3 -0.00060 -0.00048 0.00076
Si4 0.00724 -0.01095 -0.00054
Si5 0.00051 -0.00921 0.00459
Si6 0.00430 0.00062 -0.00861
Si7 -0.15190 -0.01942 -0.02627
Si8 0.00230 -0.00002 -0.00251
Si9 -0.00187 -0.00338 0.00240
Si10 0.00067 0.00036 0.00054
Si11 -0.00092 0.00269 -0.00323
Si12 -0.00065 -0.00302 0.00075
Ge1 -0.00975 -0.00411 0.00348
Ge2 -0.00084 0.00238 -0.00108
Ge3 0.00093 -0.00132 -0.00156
Ge4 0.00002 0.00037 0.00058
Sn1 -0.02230 0.00775 -0.01143
Sn2 0.00222 0.00078 -0.00096
Sn3 -0.00380 0.00112 0.00188
Sn4 0.00989 -0.01396 -0.00471

Si2 moved by -0.00077 0.01498 0.00000
O1 -0.16972 0.16598 -0.02671
O2 0.00015 -0.00440 -0.00727
O3 0.00018 -0.00267 -0.00142
O4 0.01844 -0.02682 0.00655
O5 0.00469 -0.01666 -0.01012
O6 0.00191 -0.01173 0.01328
O7 -0.00240 0.00070 -0.00436
O8 0.05474 0.06834 -0.03136
O9 0.00564 -0.03397 -0.00763
O10 0.00639 0.00090 0.00895
O11 -0.00509 -0.00466 0.00930
O12 -0.00602 -0.02507 0.00354
O13 0.09716 0.31054 0.04998
O14 -0.00535 0.02716 -0.00121
O15 0.00176 -0.00105 -0.00049
O16 -0.00132 0.06927 0.02873
O17 -0.00263 -0.01051 -0.00124
O18 0.00058 -0.00013 0.00250
O19 0.00091 -0.00156 -0.00095
O20 -0.00110 -0.00184 -0.00015
O21 -0.00065 0.00268 0.00163
O22 -0.00250 -0.00091 -0.00412
O23 0.00006 0.00554 0.00710
O24 -0.00128 -0.00495 -0.00499
O25 -0.00091 0.00069 -0.00017
O26 0.00123 0.00212 0.00131
O27 0.00059 -0.00161 -0.00008
O28 0.00128 0.00073 0.00337
O29 -0.00030 -0.00211 0.00360
O30 0.00175 0.00284 -0.00399
O31 0.00242 -0.00986 0.00176
O32 -0.00121 0.00740 -0.00104
O33 -0.00324 0.00371 0.00157
O34 -0.00083 0.00002 -0.00171
O35 0.00031 0.00111 -0.00324
O36 0.00134 0.00092 0.00548
Si1 0.00146 0.00617 -0.00292
Si2 0.03901 -0.70756 -0.01408
Si3 0.00018 -0.00619 0.00953
Si4 -0.02011 0.12365 -0.00800
Si5 0.00435 -0.01785 -0.00871
Si6 -0.00376 0.01275 0.01630
Si7 -0.02739 0.04100 -0.04546
Si8 0.00203 0.00301 -0.00579
Si9 -0.00192 -0.00348 0.00284
Si10 0.00022 -0.00030 0.00149
Si11 -0.00088 0.00281 -0.00271
Si12 0.00011 -0.00170 0.00110
Ge1 0.00168 0.04386 0.00752
Ge2 -0.00080 0.00241 -0.00042
Ge3 0.00103 -0.00214 -0.00097
Ge4 -0.00005 0.00039 0.00123
Sn1 0.00113 -0.01444 -0.00570
Sn2 0.00243 -0.00039 -0.00020
Sn3 -0.00351 0.00238 0.00269
Sn4 0.00780 0.00545 0.01588

Si2 moved by 0.00077 -0.01498 0.00000
O1 0.15763 -0.16057 0.02403
O2 -0.00470 -0.00355 0.00455
O3 -0.00257 0.01152 0.00275
O4 -0.02214 0.02635 -0.01449
O5 -0.00215 0.03251 0.02592
O6 -0.00605 -0.00716 -0.03572
O7 -0.00060 0.00228 0.00436
O8 -0.05149 -0.06270 0.03425
O9 -0.00155 0.02290 0.00546
O10 0.00301 -0.00063 0.00196
O11 -0.00167 -0.00395 0.00321
O12 0.01088 0.03275 -0.01482
O13 -0.10157 -0.36989 -0.05489
O14 -0.00368 0.01121 -0.00041
O15 0.00222 -0.00176 0.00472
O16 -0.00349 -0.06838 -0.03202
O17 0.00091 0.00766 -0.00204
O18 0.00172 0.00251 0.00078
O19 0.00088 -0.00150 -0.00105
O20 -0.00119 -0.00197 -0.00026
O21 -0.00030 0.00227 -0.00027
O22 -0.00247 -0.00091 -0.00425
O23 0.00016 0.00536 0.00687
O24 -0.00110 -0.00482 -0.00540
O25 -0.00031 -0.00008 0.00045
O26 0.00130 0.00220 0.00119
O27 0.00059 -0.00172 -0.00036
O28 0.00139 0.00296 0.00352
O29 0.00064 -0.00098 0.00241
O30 0.00172 0.00278 -0.00421
O31 0.00243 -0.00980 0.00168
O32 -0.00157 0.00802 -0.00073
O33 0.00488 -0.00368 -0.00063
O34 -0.00077 0.00014 -0.00184
O35 -0.00008 0.00046 -0.00338
O36 -0.00145 -0.00283 0.00154
Si1 0.00038 -0.00240 0.00117
Si2 -0.01316 0.73898 0.01819
Si3 0.00219 0.00322 -0.00571
Si4 0.01227 -0.11835 -0.00086
Si5 0.00185 0.00444 0.02089
Si6 0.00489 -0.01196 -0.01825
Si7 0.02624 -0.03987 0.04463
Si8 0.00142 -0.00067 -0.00022
Si9 -0.00189 -0.00331 0.00332
Si10 0.00124 -0.00015 0.00087
Si11 -0.00089 0.00282 -0.00227
Si12 -0.00049 -0.00321 0.00181
Ge1 -0.00416 -0.04678 -0.00758
Ge2 -0.00079 0.00229 -0.00019
Ge3 0.00044 -0.00087 -0.00064
Ge4 -0.00009 0.00033 0.00163
Sn1 -0.00516 0.01411 0.00762
Sn2 0.00195 0.00159 -0.00088
Sn3 -0.00397 -0.00008 0.00220
Sn4 -0.00174 -0.00715 -0.01857

Si2 moved by -0.00086 -0.00142 0.01491
O1 0.05163 -0.02588 0.07042
O2 -0.00272 -0.00739 -0.00347
O3 -0.00179 0.00764 -0.00238
O4 0.00331 0.00149 0.01146
O5 0.00022 0.01284 0.02142
O6 0.00145 -0.00285 -0.02176
O7 -0.00215 0.00067 -0.00198
O8 -0.15672 -0.03915 0.19877
O9 0.00307 0.02864 0.02211
O10 0.00230 0.00163 -0.00232
O11 -0.00115 -0.00164 -0.00069
O12 0.00072 -0.00121 0.01011
O13 0.01042 -0.00588 0.05637
O14 -0.00566 0.01359 -0.00827
O15 -0.00008 -0.00334 -0.00622
O16 0.10152 0.03115 0.34681
O17 -0.01317 -0.01631 0.01552
O18 0.00406 0.00494 -0.00552
O19 -0.00142 -0.00035 -0.00738
O20 0.00093 -0.00103 -0.00697
O21 0.00007 0.00054 -0.00712
O22 -0.00461 -0.00142 -0.00982
O23 0.00120 0.00354 -0.00488
O24 -0.00029 -0.00676 -0.01694
O25 -0.00312 0.00087 -0.00679
O26 0.00344 0.00333 -0.00490
O27 0.00094 -0.00356 -0.00759
O28 -0.00200 0.00195 -0.00227
O29 0.00239 0.00048 -0.00255
O30 0.00333 0.00352 -0.00982
O31 0.00234 -0.01116 -0.00308
O32 -0.00154 0.00604 -0.00569
O33 -0.00068 -0.00342 -0.00925
O34 -0.00285 -0.00041 -0.01109
O35 0.00270 0.00358 -0.01058
O36 0.00489 0.00896 -0.00548
Si1 0.00016 -0.00453 0.01245
Si2 0.01197 0.04713 -0.71104
Si3 0.00233 0.00679 0.01404
Si4 -0.00873 0.00539 -0.03183
Si5 0.00325 -0.00592 0.02893
Si6 0.00469 -0.00033 -0.00636
Si7 -0.03258 -0.06346 -0.00122
Si8 0.00020 -0.00234 0.01051
Si9 -0.00279 -0.00430 0.01616
Si10 0.00198 0.00047 0.01415
Si11 -0.00025 0.00560 0.01165
Si12 0.00066 -0.00027 0.01469
Ge1 0.00364 -0.00680 -0.04519
Ge2 0.00027 0.00211 0.01318
Ge3 -0.00028 -0.00225 0.01513
Ge4 -0.00152 -0.00057 0.01623
Sn1 0.01650 -0.01885 0.02237
Sn2 0.00126 0.00104 0.00820
Sn3 -0.00432 0.00012 0.01054
Sn4 0.00259 0.03733 0.01926

Si2 moved by 0.00086 0.00142 -0.01491
O1 -0.04880 0.02356 -0.06989
O2 -0.00178 -0.00050 0.00067
O3 -0.00059 0.00113 0.00364
O4 -0.00672 -0.00227 -0.01922
O5 0.00229 0.00301 -0.00584
O6 -0.00557 -0.01614 -0.00090
O7 -0.00088 0.00234 0.00191
O8 0.17631 0.05033 -0.20605
O9 0.00108 -0.03990 -0.02445
O10 0.00710 -0.00140 0.01326
O11 -0.00562 -0.00700 0.01320
O12 0.00407 0.00886 -0.02133
O13 -0.00165 -0.01726 -0.05422
O14 -0.00333 0.02485 0.00669
O15 0.00406 0.00055 0.01044
O16 -0.09269 -0.02391 -0.31868
O17 0.01135 0.01334 -0.01859
O18 -0.00176 -0.00257 0.00879
O19 0.00322 -0.00270 0.00539
O20 -0.00322 -0.00278 0.00658
O21 -0.00102 0.00440 0.00848
O22 -0.00036 -0.00039 0.00146
O23 -0.00098 0.00736 0.01886
O24 -0.00209 -0.00300 0.00655
O25 0.00191 -0.00028 0.00708
O26 -0.00091 0.00098 0.00739
O27 0.00024 0.00024 0.00715
O28 0.00466 0.00177 0.00917
O29 -0.00204 -0.00355 0.00856
O30 0.00015 0.00210 0.00162
O31 0.00250 -0.00849 0.00652
O32 -0.00123 0.00939 0.00393
O33 0.00238 0.00339 0.01029
O34 0.00125 0.00057 0.00755
O35 -0.00247 -0.00200 0.00397
O36 -0.00497 -0.01074 0.01244
Si1 0.00167 0.00840 -0.01419
Si2 -0.04579 -0.05786 0.68278
Si3 0.00002 -0.00991 -0.01019
Si4 0.00140 0.00128 0.02326
Si5 0.00295 -0.00742 -0.01681
Si6 -0.00362 0.00112 0.00474
Si7 0.03204 0.06523 0.00095
Si8 0.00325 0.00463 -0.01649
Si9 -0.00102 -0.00249 -0.01002
Si10 -0.00053 -0.00091 -0.01183
Si11 -0.00152 0.00002 -0.01664
Si12 -0.00104 -0.00467 -0.01180
Ge1 -0.00620 0.00399 0.04489
Ge2 -0.00186 0.00260 -0.01380
Ge3 0.00175 -0.00075 -0.01675
Ge4 0.00137 0.00130 -0.01339
Sn1 -0.02036 0.01839 -0.02022
Sn2 0.00312 0.00015 -0.00929
Sn3 -0.00316 0.00218 -0.00565
Sn4 0.00361 -0.03856 -0.02195

Si3 moved by 0.01500 -0.00002 -0.00001
O1 -0.00026 -0.00004 -0.00215
O2 0.18316 0.03545 -0.14777
O3 -0.02022 -0.00500 -0.00441
O4 -0.00285 -0.00147 -0.00361
O5 -0.01670 0.00532 -0.00387
O6 -0.00060 -0.01491 -0.01824
O7 0.22856 -0.15687 0.03324
O8 0.00325 0.00548 0.00024
O9 0.00298 -0.00749 -0.00235
O10 0.01228 -0.00433 0.00894
O11 -0.00799 -0.00956 0.00908
O12 0.00289 0.00376 -0.00630
O13 0.00309 -0.01314 -0.00019
O14 0.06593 0.11329 0.01883
O15 0.08375 0.00481 0.09389
O16 -0.00224 0.00101 -0.00104
O17 -0.00070 -0.00152 -0.00192
O18 -0.00344 -0.00354 0.00515
O19 0.00078 -0.00126 -0.00110
O20 -0.00103 -0.00186 -0.00059
O21 -0.00045 0.00234 0.00027
O22 -0.00301 -0.00157 -0.00485
O23 0.00010 0.00526 0.00629
O24 -0.00113 -0.00498 -0.00580
O25 -0.00076 0.00037 -0.00024
O26 0.00146 0.00232 0.00083
O27 0.00064 -0.00179 -0.00039
O28 0.00122 0.00181 0.00313
O29 0.00025 -0.00150 0.00268
O30 0.00170 0.00206 -0.00401
O31 0.00246 -0.01005 0.00122
O32 -0.00140 0.00766 -0.00117
O33 0.00064 0.00001 -0.00010
O34 -0.00169 0.00028 -0.00240
O35 -0.00181 0.00141 -0.00281
O36 0.00011 -0.00074 0.00316
Si1 0.00827 0.00603 -0.00435
Si2 0.00052 -0.00061 -0.00167
Si3 -0.69194 0.00274 -0.01879
Si4 -0.00093 0.00564 -0.00335
Si5 -0.00441 0.00835 0.00324
Si6 0.15279 0.02010 0.02361
Si7 -0.00435 0.00069 0.00727
Si8 0.00170 0.00115 -0.00230
Si9 -0.00243 -0.00217 0.00258
Si10 0.00080 -0.00024 0.00198
Si11 -0.00050 0.00340 -0.00183
Si12 -0.00014 -0.00234 0.00226
Ge1 -0.00198 -0.00020 0.00001
Ge2 -0.00077 0.00177 0.00040
Ge3 0.00066 -0.00151 0.00009
Ge4 -0.00025 0.00016 0.00216
Sn1 -0.00208 -0.00044 0.00142
Sn2 0.02287 -0.00709 0.01120
Sn3 -0.00990 0.01427 0.00532
Sn4 0.00311 -0.00074 -0.00086

Si3 moved by -0.01500 0.00002 0.00001
O1 0.00071 -0.00066 0.00132
O2 -0.20136 -0.04861 0.15956
O3 0.01800 0.01374 0.00572
O4 -0.00065 0.00075 -0.00423
O5 0.01901 0.01056 0.01970
O6 -0.00365 -0.00400 -0.00409
O7 -0.21346 0.14368 -0.02934
O8 0.00176 0.00190 0.00151
O9 0.00129 -0.00383 0.00015
O10 -0.00296 0.00456 0.00195
O11 0.00127 0.00101 0.00338
O12 0.00191 0.00397 -0.00502
O13 0.00472 -0.01352 0.00144
O14 -0.07646 -0.07485 -0.02025
O15 -0.07864 -0.00806 -0.09108
O16 -0.00153 0.00105 0.00044
O17 -0.00105 -0.00139 -0.00127
O18 0.00573 0.00590 -0.00189
O19 0.00102 -0.00178 -0.00088
O20 -0.00126 -0.00195 0.00019
O21 -0.00050 0.00261 0.00110
O22 -0.00197 -0.00026 -0.00351
O23 0.00012 0.00564 0.00770
O24 -0.00126 -0.00478 -0.00458
O25 -0.00046 0.00023 0.00053
O26 0.00107 0.00200 0.00167
O27 0.00054 -0.00153 -0.00004
O28 0.00146 0.00190 0.00378
O29 0.00009 -0.00158 0.00334
O30 0.00177 0.00353 -0.00417
O31 0.00239 -0.00960 0.00221
O32 -0.00139 0.00776 -0.00058
O33 0.00101 -0.00003 0.00101
O34 -0.00001 -0.00006 -0.00118
O35 0.00195 0.00013 -0.00378
O36 -0.00019 -0.00112 0.00387
Si1 -0.00647 -0.00220 0.00264
Si2 -0.00305 0.00122 -0.00400
Si3 0.69019 0.01720 0.00443
Si4 -0.00644 0.00084 -0.00525
Si5 0.01069 -0.02188 0.00894
Si6 -0.15158 -0.02047 -0.02449
Si7 0.00351 0.00100 -0.00805
Si8 0.00177 0.00118 -0.00373
Si9 -0.00139 -0.00458 0.00353
Si10 0.00067 -0.00021 0.00034
Si11 -0.00127 0.00223 -0.00317
Si12 -0.00024 -0.00259 0.00062
Ge1 -0.00060 -0.00264 -0.00021
Ge2 -0.00082 0.00292 -0.00103
Ge3 0.00081 -0.00150 -0.00173
Ge4 0.00011 0.00057 0.00066
Sn1 -0.00203 -0.00002 0.00059
Sn2 -0.01829 0.00832 -0.01247
Sn3 0.00243 -0.01189 -0.00027
Sn4 0.00301 -0.00082 -0.00201

Si3 moved by -0.00077 0.01498 0.00000
O1 -0.00064 -0.00113 -0.00492
O2 0.05543 0.06455 -0.03751
O3 0.00234 -0.02434 -0.00730
O4 -0.00018 0.00074 -0.00042
O5 0.00527 0.00584 0.03294
O6 0.00112 -0.03439 -0.03021
O7 -0.16118 0.16229 -0.02874
O8 0.00508 0.00321 -0.00536
O9 0.00370 -0.01298 -0.00305
O10 0.02542 -0.02961 0.01422
O11 -0.01495 -0.03421 0.01413
O12 0.00069 0.00352 -0.00238
O13 0.00300 -0.00535 0.00020
O14 0.09575 0.38438 0.05348
O15 0.00278 0.06878 0.03469
O16 -0.00212 0.00139 -0.00307
O17 -0.00144 -0.00257 -0.00095
O18 -0.00037 -0.00931 0.00174
O19 0.00068 -0.00115 -0.00121
O20 -0.00118 -0.00194 -0.00013
O21 -0.00047 0.00253 0.00084
O22 -0.00255 -0.00192 -0.00426
O23 0.00002 0.00538 0.00720
O24 -0.00124 -0.00481 -0.00504
O25 -0.00059 0.00026 0.00020
O26 0.00127 0.00222 0.00132
O27 0.00042 -0.00148 0.00066
O28 0.00132 0.00184 0.00352
O29 0.00017 -0.00151 0.00314
O30 0.00133 0.00221 -0.00349
O31 0.00261 -0.01011 0.00154
O32 -0.00139 0.00768 -0.00083
O33 0.00077 -0.00004 0.00054
O34 -0.00504 0.00424 -0.00051
O35 0.00144 0.00252 -0.00161
O36 0.00015 -0.00060 0.00363
Si1 0.00407 0.04881 0.00790
Si2 -0.00240 -0.00444 0.00499
Si3 0.01427 -0.75150 -0.01153
Si4 -0.00253 -0.00820 -0.01945
Si5 -0.00747 0.11695 0.00449
Si6 -0.02522 0.04276 -0.04491
Si7 -0.00525 0.01337 0.01768
Si8 0.00171 0.00109 -0.00329
Si9 -0.00170 -0.00161 0.00041
Si10 0.00072 -0.00017 0.00103
Si11 -0.00058 0.00356 -0.00289
Si12 -0.00018 -0.00248 0.00118
Ge1 -0.00060 0.00248 -0.00236
Ge2 -0.00128 0.00214 0.00005
Ge3 0.00075 -0.00147 -0.00103
Ge4 0.00020 -0.00016 0.00124
Sn1 -0.00177 -0.00130 0.00129
Sn2 0.00595 -0.01386 -0.00683
Sn3 0.00061 0.00745 0.02012
Sn4 0.00329 0.00044 -0.00109

Si3 moved by 0.00077 -0.01498 0.00000
O1 0.00107 0.00045 0.00404
O2 -0.05829 -0.07066 0.03371
O3 -0.00458 0.03291 0.00855
O4 -0.00331 -0.00146 -0.00741
O5 -0.00287 0.00998 -0.01713
O6 -0.00539 0.01547 0.00777
O7 0.17070 -0.16535 0.03085
O8 -0.00002 0.00420 0.00707
O9 0.00057 0.00163 0.00080
O10 -0.01585 0.02966 -0.00324
O11 0.00814 0.02565 -0.00167
O12 0.00410 0.00420 -0.00894
O13 0.00481 -0.02128 0.00107
O14 -0.09287 -0.31213 -0.04904
O15 0.00221 -0.07038 -0.02777
O16 -0.00166 0.00067 0.00244
O17 -0.00031 -0.00034 -0.00226
O18 0.00265 0.01163 0.00164
O19 0.00111 -0.00191 -0.00079
O20 -0.00111 -0.00186 -0.00028
O21 -0.00048 0.00242 0.00053
O22 -0.00243 0.00012 -0.00410
O23 0.00021 0.00553 0.00678
O24 -0.00115 -0.00496 -0.00535
O25 -0.00063 0.00034 0.00008
O26 0.00127 0.00210 0.00117
O27 0.00076 -0.00184 -0.00110
O28 0.00135 0.00186 0.00338
O29 0.00017 -0.00157 0.00287
O30 0.00215 0.00342 -0.00472
O31 0.00223 -0.00954 0.00190
O32 -0.00139 0.00773 -0.00093
O33 0.00087 0.00003 0.00036
O34 0.00344 -0.00413 -0.00308
O35 -0.00117 -0.00089 -0.00503
O36 -0.00022 -0.00125 0.00339
Si1 -0.00235 -0.04492 -0.00973
Si2 -0.00013 0.00498 -0.01063
Si3 -0.03981 0.71639 0.00524
Si4 -0.00482 0.01469 0.01080
Si5 0.01417 -0.12920 0.00791
Si6 0.02662 -0.04144 0.04325
Si7 0.00436 -0.01168 -0.01825
Si8 0.00175 0.00124 -0.00273
Si9 -0.00210 -0.00520 0.00575
Si10 0.00075 -0.00028 0.00132
Si11 -0.00120 0.00205 -0.00210
Si12 -0.00020 -0.00244 0.00171
Ge1 -0.00199 -0.00526 0.00219
Ge2 -0.00031 0.00257 -0.00068
Ge3 0.00072 -0.00154 -0.00059
Ge4 -0.00034 0.00089 0.00161
Sn1 -0.00234 0.00083 0.00072
Sn2 -0.00164 0.01493 0.00588
Sn3 -0.00803 -0.00502 -0.01543
Sn4 0.00282 -0.00199 -0.00177

Si3 moved by -0.00086 -0.00142 0.01491
O1 -0.00047 -0.00119 -0.00242
O2 -0.17897 -0.05498 0.20586
O3 0.00006 0.03809 0.02514
O4 -0.00430 0.00068 -0.01228
O5 0.00512 0.01379 -0.00385
O6 -0.00341 -0.00454 0.00247
O7 0.05366 -0.02699 0.07081
O8 0.00208 0.00025 -0.00130
O9 0.00145 -0.00276 -0.00445
O10 0.00949 0.00135 0.02073
O11 -0.00604 -0.00874 0.02246
O12 0.00444 0.00661 -0.01287
O13 0.00253 -0.01872 -0.00694
O14 0.00016 0.02188 0.05341
O15 0.09042 0.02433 0.32472
O16 -0.00392 -0.00085 -0.00879
O17 0.00207 0.00187 -0.00821
O18 -0.01155 -0.01432 0.02249
O19 -0.00158 -0.00087 -0.00802
O20 0.00098 -0.00094 -0.00712
O21 -0.00004 0.00023 -0.00730
O22 -0.00568 -0.00085 -0.00992
O23 0.00120 0.00355 -0.00504
O24 -0.00020 -0.00697 -0.01786
O25 -0.00322 0.00163 -0.00673
O26 0.00361 0.00337 -0.00539
O27 0.00108 -0.00344 -0.00800
O28 -0.00090 0.00122 -0.00269
O29 0.00177 -0.00073 -0.00327
O30 0.00406 0.00439 -0.00964
O31 0.00225 -0.01164 -0.00314
O32 -0.00155 0.00641 -0.00618
O33 -0.00157 -0.00049 -0.00976
O34 -0.00228 -0.00302 -0.01133
O35 0.00491 0.01013 -0.01284
O36 0.00266 0.00188 -0.00395
Si1 0.00662 -0.00343 -0.04910
Si2 -0.00009 0.00850 0.00926
Si3 0.04474 0.06556 -0.68957
Si4 -0.00303 0.00417 0.01909
Si5 -0.00067 -0.00497 -0.02119
Si6 -0.03255 -0.06213 -0.00053
Si7 0.00388 0.00056 -0.00570
Si8 0.00078 0.00026 0.01103
Si9 -0.00337 -0.00652 0.01663
Si10 0.00215 -0.00033 0.01573
Si11 -0.00027 0.00541 0.01074
Si12 0.00075 0.00045 0.01719
Ge1 -0.00200 -0.00713 0.01366
Ge2 0.00031 0.00282 0.01283
Ge3 -0.00045 -0.00237 0.01533
Ge4 -0.00149 -0.00064 0.01727
Sn1 -0.00276 0.00021 0.01011
Sn2 0.02056 -0.01720 0.02094
Sn3 -0.00359 0.03879 0.02064
Sn4 0.00216 -0.00163 0.00686

Si3 moved by 0.00086 0.00142 -0.01491
O1 0.00093 0.00048 0.00162
O2 0.15989 0.04301 -0.19972
O3 -0.00234 -0.02933 -0.02375
O4 0.00081 -0.00137 0.00441
O5 -0.00273 0.00213 0.01988
O6 -0.00085 -0.01439 -0.02469
O7 -0.05890 0.03150 -0.07232
O8 0.00294 0.00710 0.00309
O9 0.00281 -0.00850 0.00227
O10 -0.00018 -0.00101 -0.00989
O11 -0.00070 0.00021 -0.01005
O12 0.00036 0.00114 0.00155
O13 0.00523 -0.00797 0.00816
O14 -0.01013 0.01289 -0.05588
O15 -0.09886 -0.03241 -0.34973
O16 0.00014 0.00289 0.00818
O17 -0.00382 -0.00477 0.00501
O18 0.01392 0.01676 -0.01935
O19 0.00337 -0.00217 0.00602
O20 -0.00327 -0.00287 0.00671
O21 -0.00090 0.00472 0.00866
O22 0.00071 -0.00098 0.00155
O23 -0.00098 0.00734 0.01901
O24 -0.00218 -0.00280 0.00746
O25 0.00199 -0.00103 0.00701
O26 -0.00107 0.00096 0.00786
O27 0.00009 0.00012 0.00757
O28 0.00356 0.00248 0.00958
O29 -0.00143 -0.00234 0.00927
O30 -0.00059 0.00121 0.00143
O31 0.00259 -0.00803 0.00657
O32 -0.00123 0.00901 0.00441
O33 0.00321 0.00048 0.01065
O34 0.00061 0.00319 0.00763
O35 -0.00467 -0.00862 0.00628
O36 -0.00274 -0.00373 0.01096
Si1 -0.00480 0.00722 0.04749
Si2 -0.00242 -0.00781 -0.01494
Si3 -0.01148 -0.05667 0.71669
Si4 -0.00433 0.00224 -0.02768
Si5 0.00683 -0.00861 0.03330
Si6 0.03334 0.06282 -0.00171
Si7 -0.00470 0.00113 0.00480
Si8 0.00268 0.00207 -0.01703
Si9 -0.00043 -0.00023 -0.01051
Si10 -0.00068 -0.00011 -0.01337
Si11 -0.00151 0.00023 -0.01572
Si12 -0.00113 -0.00537 -0.01428
Ge1 -0.00058 0.00425 -0.01383
Ge2 -0.00188 0.00188 -0.01342
Ge3 0.00192 -0.00064 -0.01693
Ge4 0.00134 0.00134 -0.01441
Sn1 -0.00135 -0.00067 -0.00808
Sn2 -0.01642 0.01839 -0.02215
Sn3 -0.00397 -0.03682 -0.01589
Sn4 0.00395 0.00008 -0.00971

Si4 moved by 0.01500 -0.00002 -0.00001
O1 -0.00395 0.00433 -0.00035
O2 -0.00092 -0.00224 -0.00047
O3 -0.00048 0.00296 -0.00230
O4 0.31705 0.01135 0.10299
O5 0.04443 0.02106 0.03124
O6 -0.00264 -0.00813 -0.01095
O7 -0.00188 0.00070 0.00019
O8 0.01059 0.01029 -0.00089
O9 -0.01206 0.00843 0.00390
O10 0.00461 0.00006 0.00504
O11 -0.00336 -0.00422 0.00586
O12 0.12348 0.08761 -0.11341
O13 0.07980 -0.11716 0.01387
O14 -0.00505 0.01914 -0.00163
O15 0.00162 -0.00159 0.00208
O16 0.00306 0.00618 0.00771
O17 -0.00585 0.01179 -0.00959
O18 0.00143 0.00147 0.00089
O19 0.00076 -0.00145 -0.00139
O20 -0.00104 -0.00190 -0.00076
O21 -0.00029 0.00247 -0.00041
O22 -0.00263 -0.00095 -0.00456
O23 0.00020 0.00531 0.00615
O24 -0.00124 -0.00495 -0.00569
O25 -0.00071 0.00000 -0.00035
O26 0.00139 0.00223 0.00087
O27 0.00060 -0.00176 -0.00069
O28 0.00139 0.00222 0.00284
O29 0.00008 -0.00121 0.00364
O30 0.00184 0.00285 -0.00449
O31 0.00242 -0.00994 0.00141
O32 -0.00171 0.00745 -0.00111
O33 0.00408 -0.00220 -0.00073
O34 -0.00094 0.00007 -0.00236
O35 0.00027 0.00095 -0.00377
O36 0.00233 -0.00108 0.00042
Si1 0.00095 0.00194 0.00029
Si2 -0.01233 -0.01668 -0.01015
Si3 0.00397 -0.00021 0.00281
Si4 -0.67772 0.00480 -0.04182
Si5 0.00325 -0.00708 0.00693
Si6 -0.00135 -0.00283 -0.00444
Si7 0.00356 -0.00507 -0.00004
Si8 -0.00024 -0.00125 -0.00183
Si9 -0.00197 -0.00345 0.00393
Si10 0.00130 0.00008 0.00225
Si11 -0.00084 0.00303 -0.00152
Si12 0.00067 -0.00199 0.00223
Ge1 0.13184 -0.03519 0.00565
Ge2 -0.00073 0.00235 0.00055
Ge3 0.00056 -0.00137 0.00038
Ge4 -0.00011 0.00026 0.00232
Sn1 -0.00052 0.01192 0.00964
Sn2 0.00207 0.00068 -0.00005
Sn3 -0.00379 0.00093 0.00297
Sn4 -0.00527 -0.00101 -0.00329

Si4 moved by -0.01500 0.00002 0.00001
O1 0.00428 -0.00492 -0.00051
O2 -0.00350 -0.00563 -0.00226
O3 -0.00185 0.00582 0.00351
O4 -0.28887 -0.01147 -0.09733
O5 -0.04116 -0.00358 -0.01209
O6 -0.00160 -0.01086 -0.01141
O7 -0.00119 0.00232 -0.00030
O8 -0.00547 -0.00284 0.00262
O9 0.01619 -0.01949 -0.00614
O10 0.00481 0.00019 0.00589
O11 -0.00342 -0.00441 0.00666
O12 -0.12134 -0.08562 0.10939
O13 -0.07039 0.09161 -0.01268
O14 -0.00398 0.01927 0.00003
O15 0.00235 -0.00121 0.00215
O16 -0.00679 -0.00405 -0.00828
O17 0.00399 -0.01470 0.00636
O18 0.00087 0.00091 0.00237
O19 0.00104 -0.00160 -0.00062
O20 -0.00125 -0.00190 0.00035
O21 -0.00066 0.00248 0.00177
O22 -0.00235 -0.00087 -0.00380
O23 0.00002 0.00560 0.00782
O24 -0.00115 -0.00482 -0.00470
O25 -0.00051 0.00059 0.00063
O26 0.00115 0.00209 0.00162
O27 0.00058 -0.00156 0.00025
O28 0.00128 0.00149 0.00406
O29 0.00026 -0.00186 0.00238
O30 0.00163 0.00277 -0.00372
O31 0.00243 -0.00971 0.00203
O32 -0.00108 0.00797 -0.00065
O33 -0.00241 0.00217 0.00162
O34 -0.00066 0.00008 -0.00119
O35 -0.00004 0.00063 -0.00285
O36 -0.00238 -0.00077 0.00658
Si1 0.00089 0.00190 -0.00200
Si2 0.00973 0.01718 0.00452
Si3 -0.00154 -0.00284 0.00096
Si4 0.63848 0.00506 0.00787
Si5 0.00295 -0.00632 0.00517
Si6 0.00228 0.00364 0.00276
Si7 -0.00430 0.00658 -0.00075
Si8 0.00369 0.00356 -0.00418
Si9 -0.00184 -0.00334 0.00223
Si10 0.00017 -0.00053 0.00011
Si11 -0.00093 0.00259 -0.00346
Si12 -0.00105 -0.00292 0.00066
Ge1 -0.13369 0.03118 -0.00455
Ge2 -0.00086 0.00235 -0.00116
Ge3 0.00091 -0.00164 -0.00199
Ge4 -0.00003 0.00047 0.00053
Sn1 -0.00360 -0.01235 -0.00758
Sn2 0.00231 0.00051 -0.00103
Sn3 -0.00369 0.00137 0.00192
Sn4 0.01129 -0.00055 0.00042

Si4 moved by -0.00077 0.01498 0.00000
O1 0.01260 -0.03113 0.00178
O2 0.00757 0.00704 -0.00800
O3 0.00111 -0.00300 -0.00800
O4 -0.02546 0.06730 -0.00835
O5 0.01339 0.12777 0.14266
O6 -0.00333 -0.01630 -0.00565
O7 -0.00775 0.00695 -0.01333
O8 -0.01789 -0.02695 0.00958
O9 0.00211 -0.02827 -0.00462
O10 0.00595 -0.00211 0.00656
O11 -0.00490 -0.00627 0.00679
O12 0.07999 0.13155 -0.10855
O13 -0.11568 0.36426 -0.03788
O14 -0.00315 0.02243 0.00271
O15 0.00085 -0.00003 -0.00024
O16 -0.01063 -0.02331 -0.02588
O17 -0.00949 -0.01075 0.00638
O18 0.00169 0.00069 -0.00013
O19 0.00056 -0.00133 -0.00190
O20 -0.00088 -0.00186 -0.00131
O21 -0.00012 0.00245 -0.00110
O22 -0.00281 -0.00108 -0.00504
O23 0.00029 0.00514 0.00512
O24 -0.00112 -0.00500 -0.00652
O25 -0.00096 -0.00026 -0.00113
O26 0.00155 0.00233 0.00041
O27 0.00061 -0.00187 -0.00122
O28 0.00048 0.00293 0.00274
O29 0.00111 0.00006 0.00298
O30 0.00196 0.00287 -0.00491
O31 0.00243 -0.01010 0.00101
O32 -0.00169 0.00701 -0.00131
O33 0.00314 -0.00463 -0.00208
O34 -0.00134 0.00028 -0.00304
O35 0.00062 0.00132 -0.00422
O36 0.00305 0.00515 -0.00115
Si1 0.00100 0.00834 0.00350
Si2 0.01351 0.12353 0.01205
Si3 0.00343 -0.01294 0.00191
Si4 0.04058 -0.77058 0.00547
Si5 0.00296 -0.00398 -0.00030
Si6 -0.01155 -0.00325 0.03874
Si7 -0.00031 0.04696 -0.00610
Si8 -0.00011 -0.00351 0.00020
Si9 -0.00203 -0.00342 0.00479
Si10 0.00140 0.00075 0.00296
Si11 -0.00076 0.00336 -0.00036
Si12 0.00025 -0.00235 0.00200
Ge1 0.01635 0.01679 -0.02110
Ge2 -0.00066 0.00234 0.00163
Ge3 0.00059 -0.00138 0.00185
Ge4 -0.00020 0.00009 0.00343
Sn1 0.00162 -0.00324 0.01260
Sn2 0.00221 -0.00030 0.00054
Sn3 -0.00364 0.00126 0.00420
Sn4 0.00153 0.01826 -0.00118

Si4 moved by 0.00077 -0.01498 0.00000
O1 -0.01221 0.03073 -0.00261
O2 -0.01205 -0.01491 0.00519
O3 -0.00347 0.01174 0.00927
O4 0.01847 -0.06731 -0.00079
O5 -0.01164 -0.11226 -0.13284
O6 -0.00090 -0.00270 -0.01665
O7 0.00468 -0.00391 0.01316
O8 0.02281 0.03418 -0.00780
O9 0.00206 0.01683 0.00230
O10 0.00347 0.00236 0.00438
O11 -0.00188 -0.00236 0.00574
O12 -0.07984 -0.12554 0.10273
O13 0.11019 -0.35448 0.03500
O14 -0.00587 0.01604 -0.00430
O15 0.00311 -0.00276 0.00443
O16 0.00680 0.02521 0.02509
O17 0.00759 0.00761 -0.00951
O18 0.00061 0.00167 0.00340
O19 0.00124 -0.00172 -0.00012
O20 -0.00140 -0.00194 0.00090
O21 -0.00083 0.00251 0.00246
O22 -0.00217 -0.00074 -0.00333
O23 -0.00006 0.00576 0.00885
O24 -0.00127 -0.00477 -0.00388
O25 -0.00027 0.00086 0.00141
O26 0.00098 0.00199 0.00208
O27 0.00057 -0.00145 0.00077
O28 0.00219 0.00076 0.00415
O29 -0.00077 -0.00314 0.00304
O30 0.00152 0.00275 -0.00330
O31 0.00242 -0.00956 0.00243
O32 -0.00109 0.00840 -0.00046
O33 -0.00152 0.00462 0.00296
O34 -0.00026 -0.00013 -0.00052
O35 -0.00038 0.00026 -0.00241
O36 -0.00310 -0.00695 0.00816
Si1 0.00085 -0.00449 -0.00524
Si2 -0.01642 -0.12168 -0.01776
Si3 -0.00105 0.00982 0.00197
Si4 -0.02525 0.74057 -0.00825
Si5 0.00325 -0.00946 0.01233
Si6 0.01259 0.00419 -0.04058
Si7 -0.00046 -0.04529 0.00525
Si8 0.00357 0.00584 -0.00622
Si9 -0.00178 -0.00337 0.00138
Si10 0.00007 -0.00119 -0.00059
Si11 -0.00101 0.00226 -0.00461
Si12 -0.00063 -0.00256 0.00090
Ge1 -0.01876 -0.01910 0.02136
Ge2 -0.00093 0.00237 -0.00223
Ge3 0.00088 -0.00163 -0.00345
Ge4 0.00005 0.00063 -0.00056
Sn1 -0.00564 0.00263 -0.01056
Sn2 0.00218 0.00149 -0.00161
Sn3 -0.00383 0.00105 0.00070
Sn4 0.00459 -0.01974 -0.00160

Si4 moved by -0.00086 -0.00142 0.01491
O1 0.00196 0.00349 0.01080
O2 0.01307 0.00501 -0.01989
O3 0.00440 -0.01194 -0.01634
O4 0.10678 -0.00897 0.08795
O5 0.01825 0.13162 0.30945
O6 -0.00560 -0.00924 0.00332
O7 -0.00918 0.00520 -0.02033
O8 0.00132 0.00851 0.01198
O9 0.00729 0.01712 0.03518
O10 0.00529 -0.00107 0.00398
O11 -0.00487 -0.00504 0.00426
O12 -0.13899 -0.13107 0.21368
O13 0.02174 -0.07361 0.06393
O14 -0.00407 0.02875 -0.00296
O15 -0.00110 -0.00079 -0.01164
O16 0.00447 0.00592 0.01978
O17 0.00746 0.01135 -0.00624
O18 0.00365 0.00221 -0.00571
O19 -0.00157 -0.00026 -0.00774
O20 0.00084 -0.00114 -0.00662
O21 0.00019 -0.00031 -0.00845
O22 -0.00470 -0.00159 -0.00998
O23 0.00124 0.00334 -0.00498
O24 -0.00010 -0.00690 -0.01800
O25 -0.00276 0.00155 -0.00595
O26 0.00359 0.00347 -0.00522
O27 0.00096 -0.00369 -0.00781
O28 -0.00087 0.00244 -0.00274
O29 0.00224 -0.00058 -0.00432
O30 0.00334 0.00350 -0.00985
O31 0.00236 -0.01118 -0.00324
O32 -0.00150 0.00734 -0.00595
O33 -0.00198 0.00043 -0.00797
O34 -0.00330 -0.00014 -0.01141
O35 0.00320 0.00423 -0.01064
O36 -0.00298 -0.00374 -0.00649
Si1 0.00090 0.00956 0.01291
Si2 -0.00578 -0.01414 -0.03193
Si3 0.00177 -0.01547 0.02381
Si4 0.01602 0.09534 -0.72312
Si5 0.00386 -0.01319 0.00127
Si6 -0.01769 0.01936 0.08712
Si7 0.00572 -0.00706 -0.02973
Si8 0.00063 -0.00021 0.01507
Si9 -0.00282 -0.00415 0.01626
Si10 0.00174 -0.00075 0.01436
Si11 -0.00016 0.00572 0.01181
Si12 0.00037 -0.00086 0.01792
Ge1 -0.03407 -0.04622 -0.03084
Ge2 0.00026 0.00198 0.01376
Ge3 -0.00087 -0.00117 0.01505
Ge4 -0.00160 -0.00064 0.01705
Sn1 -0.00109 0.01204 0.00279
Sn2 0.00179 -0.00139 0.00883
Sn3 -0.00385 0.00190 0.01198
Sn4 0.00481 -0.01485 0.00181

Si4 moved by 0.00086 0.00142 -0.01491
O1 -0.00156 -0.00408 -0.01164
O2 -0.01773 -0.01292 0.01729
O3 -0.00672 0.02076 0.01752
O4 -0.10955 0.00848 -0.09737
O5 -0.01832 -0.13081 -0.31745
O6 0.00139 -0.00979 -0.02583
O7 0.00615 -0.00213 0.02033
O8 0.00377 -0.00107 -0.01030
O9 -0.00303 -0.02844 -0.03753
O10 0.00412 0.00131 0.00691
O11 -0.00190 -0.00359 0.00823
O12 0.13165 0.12716 -0.21419
O13 -0.01347 0.04432 -0.06163
O14 -0.00495 0.00958 0.00135
O15 0.00508 -0.00201 0.01591
O16 -0.00818 -0.00382 -0.02022
O17 -0.00941 -0.01438 0.00326
O18 -0.00133 0.00018 0.00895
O19 0.00337 -0.00279 0.00574
O20 -0.00313 -0.00267 0.00623
O21 -0.00113 0.00525 0.00978
O22 -0.00027 -0.00023 0.00161
O23 -0.00102 0.00756 0.01896
O24 -0.00228 -0.00286 0.00760
O25 0.00154 -0.00096 0.00625
O26 -0.00106 0.00085 0.00771
O27 0.00022 0.00036 0.00737
O28 0.00353 0.00131 0.00964
O29 -0.00187 -0.00247 0.01030
O30 0.00013 0.00212 0.00165
O31 0.00248 -0.00847 0.00667
O32 -0.00129 0.00809 0.00419
O33 0.00364 -0.00047 0.00890
O34 0.00171 0.00030 0.00786
O35 -0.00297 -0.00266 0.00403
O36 0.00279 0.00180 0.01336
Si1 0.00094 -0.00575 -0.01460
Si2 0.00326 0.01459 0.02624
Si3 0.00066 0.01252 -0.02009
Si4 -0.00963 -0.05869 0.72915
Si5 0.00234 -0.00013 0.01094
Si6 0.01876 -0.01940 -0.08971
Si7 -0.00654 0.00873 0.02911
Si8 0.00280 0.00246 -0.02094
Si9 -0.00099 -0.00264 -0.01011
Si10 -0.00028 0.00030 -0.01205
Si11 -0.00162 -0.00010 -0.01680
Si12 -0.00076 -0.00410 -0.01501
Ge1 0.03134 0.04324 0.03036
Ge2 -0.00185 0.00272 -0.01438
Ge3 0.00233 -0.00180 -0.01667
Ge4 0.00145 0.00136 -0.01420
Sn1 -0.00292 -0.01238 -0.00090
Sn2 0.00259 0.00259 -0.00992
Sn3 -0.00362 0.00038 -0.00710
Sn4 0.00132 0.01328 -0.00475

Si5 moved by 0.01500 -0.00002 -0.00001
O1 0.00007 -0.00122 0.00042
O2 0.00428 0.00131 -0.00308
O3 -0.01957 0.01651 0.00403
O4 -0.00183 -0.00050 -0.00425
O5 0.00101 0.00892 0.00775
O6 0.04031 0.00045 0.00670
O7 -0.00472 0.00442 -0.00020
O8 0.00323 0.00508 0.00215
O9 0.00270 -0.00683 -0.00358
O10 0.29697 -0.01004 0.10755
O11 0.15114 0.09704 -0.12601
O12 0.00243 0.00396 -0.00597
O13 0.00342 -0.01357 -0.00005
O14 0.05926 -0.06881 0.00905
O15 0.00550 0.00299 0.00830
O16 -0.00215 0.00087 0.00002
O17 -0.00066 -0.00123 -0.00213
O18 -0.01083 0.01596 -0.00708
O19 0.00089 -0.00183 -0.00128
O20 -0.00109 -0.00187 -0.00043
O21 -0.00048 0.00242 0.00040
O22 -0.00252 -0.00041 -0.00469
O23 0.00003 0.00545 0.00679
O24 -0.00114 -0.00499 -0.00573
O25 -0.00070 0.00035 -0.00008
O26 0.00132 0.00212 0.00095
O27 0.00085 -0.00162 -0.00120
O28 0.00126 0.00182 0.00322
O29 0.00023 -0.00152 0.00276
O30 0.00191 0.00322 -0.00337
O31 0.00214 -0.01002 0.00173
O32 -0.00140 0.00764 -0.00107
O33 0.00074 0.00000 0.00010
O34 0.00208 -0.00207 -0.00247
O35 0.00168 0.00021 -0.00658
O36 0.00004 -0.00086 0.00324
Si1 0.15483 -0.03056 0.00591
Si2 0.00130 0.00171 -0.00238
Si3 -0.00637 -0.01284 -0.00340
Si4 -0.00353 0.00310 -0.00351
Si5 -0.67558 -0.01558 0.00985
Si6 0.00323 -0.00312 -0.00034
Si7 -0.00164 -0.00263 -0.00669
Si8 0.00169 0.00114 -0.00250
Si9 -0.00406 -0.00587 0.00476
Si10 0.00078 -0.00022 0.00168
Si11 0.00002 0.00305 -0.00231
Si12 -0.00015 -0.00231 0.00208
Ge1 -0.00119 -0.00146 0.00067
Ge2 -0.00034 0.00275 0.00016
Ge3 0.00074 -0.00158 -0.00029
Ge4 -0.00026 0.00057 0.00214
Sn1 -0.00215 -0.00011 0.00125
Sn2 0.00505 0.01105 0.00622
Sn3 -0.01176 0.00061 0.00199
Sn4 0.00299 -0.00102 -0.00117

Si5 moved by -0.01500 0.00002 0.00001
O1 0.00043 0.00050 -0.00118
O2 -0.00890 -0.00931 0.00035
O3 0.01733 -0.00800 -0.00277
O4 -0.00169 -0.00021 -0.00360
O5 0.00149 0.00700 0.00798
O6 -0.04522 -0.02097 -0.03274
O7 0.00181 -0.00153 0.00020
O8 0.00169 0.00226 -0.00044
O9 0.00152 -0.00444 0.00143
O10 -0.31991 0.01306 -0.11089
O11 -0.15188 -0.09793 0.12895
O12 0.00237 0.00378 -0.00537
O13 0.00439 -0.01310 0.00129
O14 -0.07001 0.10779 -0.01075
O15 -0.00157 -0.00588 -0.00413
O16 -0.00162 0.00118 -0.00066
O17 -0.00109 -0.00168 -0.00107
O18 0.01333 -0.01359 0.01042
O19 0.00091 -0.00122 -0.00072
O20 -0.00120 -0.00193 0.00002
O21 -0.00047 0.00253 0.00097
O22 -0.00246 -0.00141 -0.00367
O23 0.00019 0.00545 0.00719
O24 -0.00125 -0.00478 -0.00466
O25 -0.00053 0.00025 0.00036
O26 0.00121 0.00220 0.00155
O27 0.00033 -0.00170 0.00075
O28 0.00141 0.00188 0.00369
O29 0.00011 -0.00156 0.00325
O30 0.00157 0.00240 -0.00484
O31 0.00271 -0.00963 0.00171
O32 -0.00139 0.00778 -0.00069
O33 0.00090 -0.00002 0.00080
O34 -0.00370 0.00225 -0.00107
O35 -0.00147 0.00136 -0.00003
O36 -0.00011 -0.00099 0.00377
Si1 -0.15383 0.03544 -0.00897
Si2 -0.00390 -0.00110 -0.00322
Si3 0.00880 0.00991 0.00717
Si4 -0.00383 0.00338 -0.00505
Si5 0.71100 -0.00810 0.03113
Si6 -0.00225 0.00411 -0.00139
Si7 0.00096 0.00430 0.00586
Si8 0.00177 0.00119 -0.00351
Si9 0.00026 -0.00091 0.00139
Si10 0.00069 -0.00023 0.00067
Si11 -0.00180 0.00257 -0.00267
Si12 -0.00023 -0.00261 0.00082
Ge1 -0.00141 -0.00139 -0.00086
Ge2 -0.00125 0.00196 -0.00078
Ge3 0.00073 -0.00142 -0.00133
Ge4 0.00012 0.00015 0.00071
Sn1 -0.00196 -0.00036 0.00077
Sn2 -0.00063 -0.00987 -0.00733
Sn3 0.00436 0.00170 0.00292
Sn4 0.00313 -0.00053 -0.00169

Si5 moved by -0.00077 0.01498 0.00000
O1 -0.00556 0.00462 -0.01340
O2 -0.02259 -0.03523 0.00752
O3 -0.00178 -0.02112 -0.00534
O4 -0.00062 -0.00237 -0.00262
O5 0.00007 0.00126 0.01322
O6 0.00897 0.10414 0.12426
O7 0.01135 -0.03082 0.00256
O8 0.01192 0.01413 -0.00511
O9 0.00453 -0.01295 -0.00923
O10 -0.04273 0.06679 -0.00783
O11 0.08933 0.11611 -0.09006
O12 0.00105 0.00204 -0.00497
O13 0.00535 -0.01038 0.00420
O14 -0.09248 0.37084 -0.03206
O15 -0.00670 -0.02692 -0.02368
O16 -0.00297 0.00239 -0.00246
O17 -0.00037 -0.00178 -0.00321
O18 -0.00750 -0.01075 0.01262
O19 0.00052 -0.00203 -0.00231
O20 -0.00087 -0.00177 -0.00112
O21 -0.00044 0.00223 -0.00036
O22 -0.00326 0.00023 -0.00477
O23 0.00023 0.00534 0.00565
O24 -0.00105 -0.00520 -0.00715
O25 -0.00098 0.00052 -0.00079
O26 0.00158 0.00225 0.00018
O27 0.00093 -0.00165 -0.00190
O28 0.00101 0.00165 0.00254
O29 0.00037 -0.00148 0.00215
O30 0.00283 0.00429 -0.00430
O31 0.00209 -0.01053 0.00135
O32 -0.00140 0.00744 -0.00164
O33 0.00024 0.00020 -0.00089
O34 0.00205 -0.00526 -0.00435
O35 0.00311 0.00672 -0.00809
O36 0.00045 -0.00042 0.00265
Si1 0.01897 0.03083 -0.02122
Si2 0.00109 -0.01074 -0.00304
Si3 0.01699 0.12231 0.01675
Si4 -0.00407 0.00599 -0.01061
Si5 0.02434 -0.74343 0.00983
Si6 0.00066 0.04785 -0.00587
Si7 -0.01333 -0.00300 0.03761
Si8 0.00160 0.00116 -0.00125
Si9 -0.00343 -0.00782 0.00646
Si10 0.00091 -0.00022 0.00319
Si11 -0.00063 0.00295 -0.00196
Si12 -0.00002 -0.00189 0.00376
Ge1 -0.00104 0.00450 0.00376
Ge2 -0.00013 0.00337 0.00134
Ge3 0.00065 -0.00177 0.00130
Ge4 -0.00025 0.00036 0.00394
Sn1 -0.00203 -0.00112 0.00202
Sn2 0.00497 -0.00246 0.01120
Sn3 -0.00503 0.02129 0.00123
Sn4 0.00312 -0.00072 0.00030

Si5 moved by 0.00077 -0.01498 0.00000
O1 0.00605 -0.00535 0.01270
O2 0.01816 0.02744 -0.01031
O3 -0.00053 0.03009 0.00673
O4 -0.00290 0.00166 -0.00525
O5 0.00242 0.01466 0.00244
O6 -0.01263 -0.12329 -0.14160
O7 -0.01431 0.03353 -0.00260
O8 -0.00694 -0.00680 0.00692
O9 -0.00028 0.00172 0.00703
O10 0.05521 -0.06786 0.01990
O11 -0.09180 -0.12397 0.09828
O12 0.00376 0.00570 -0.00638
O13 0.00245 -0.01634 -0.00297
O14 0.09468 -0.37129 0.03434
O15 0.01073 0.02427 0.02806
O16 -0.00080 -0.00034 0.00188
O17 -0.00138 -0.00112 0.00001
O18 0.00992 0.01335 -0.00940
O19 0.00128 -0.00102 0.00032
O20 -0.00142 -0.00204 0.00072
O21 -0.00051 0.00273 0.00173
O22 -0.00171 -0.00204 -0.00359
O23 -0.00001 0.00556 0.00833
O24 -0.00134 -0.00457 -0.00323
O25 -0.00024 0.00008 0.00108
O26 0.00095 0.00207 0.00232
O27 0.00025 -0.00168 0.00146
O28 0.00166 0.00206 0.00436
O29 -0.00003 -0.00160 0.00387
O30 0.00064 0.00133 -0.00391
O31 0.00276 -0.00911 0.00210
O32 -0.00138 0.00797 -0.00012
O33 0.00140 -0.00022 0.00180
O34 -0.00363 0.00540 0.00081
O35 -0.00291 -0.00520 0.00147
O36 -0.00053 -0.00144 0.00437
Si1 -0.01719 -0.02768 0.01916
Si2 -0.00363 0.01143 -0.00267
Si3 -0.01430 -0.12657 -0.01286
Si4 -0.00329 0.00053 0.00211
Si5 -0.03778 0.77123 -0.00361
Si6 0.00036 -0.04703 0.00420
Si7 0.01252 0.00452 -0.03830
Si8 0.00187 0.00117 -0.00478
Si9 -0.00037 0.00103 -0.00029
Si10 0.00056 -0.00023 -0.00086
Si11 -0.00115 0.00265 -0.00303
Si12 -0.00037 -0.00304 -0.00088
Ge1 -0.00155 -0.00737 -0.00394
Ge2 -0.00146 0.00133 -0.00199
Ge3 0.00082 -0.00124 -0.00292
Ge4 0.00010 0.00037 -0.00110
Sn1 -0.00208 0.00066 -0.00002
Sn2 -0.00067 0.00380 -0.01229
Sn3 -0.00244 -0.01906 0.00358
Sn4 0.00299 -0.00085 -0.00317

Si5 moved by -0.00086 -0.00142 0.01491
O1 -0.00712 0.00301 -0.02087
O2 -0.00412 -0.00018 0.01033
O3 0.00448 0.02930 0.03917
O4 -0.00141 -0.00144 -0.00539
O5 -0.00170 0.00789 0.02238
O6 0.01485 0.12726 0.33055
O7 0.00042 0.00451 0.01157
O8 0.01795 0.01247 -0.01730
O9 0.00815 -0.02264 -0.01769
O10 0.12094 -0.01605 0.10548
O11 -0.14680 -0.11522 0.20318
O12 0.00093 0.00333 -0.00744
O13 0.00419 -0.00384 -0.00143
O14 0.00870 -0.03920 0.06091
O15 0.00832 0.00380 0.02202
O16 -0.00490 0.00172 -0.01400
O17 0.00159 -0.00037 -0.00852
O18 0.00926 0.01583 -0.00355
O19 -0.00114 -0.00042 -0.00713
O20 0.00110 -0.00082 -0.00736
O21 -0.00003 0.00011 -0.00742
O22 -0.00471 -0.00042 -0.01028
O23 0.00138 0.00348 -0.00591
O24 -0.00018 -0.00714 -0.01777
O25 -0.00335 0.00172 -0.00700
O26 0.00346 0.00322 -0.00494
O27 0.00117 -0.00425 -0.00916
O28 -0.00095 0.00102 -0.00278
O29 0.00173 -0.00077 -0.00321
O30 0.00370 0.00375 -0.01135
O31 0.00238 -0.01031 -0.00326
O32 -0.00152 0.00642 -0.00627
O33 -0.00204 -0.00016 -0.00994
O34 -0.00335 0.00044 -0.01013
O35 -0.00276 -0.00176 -0.01296
O36 0.00309 0.00248 -0.00381
Si1 -0.03374 -0.05104 -0.02988
Si2 -0.00021 -0.01342 0.01878
Si3 -0.00269 -0.01443 -0.02673
Si4 -0.00278 -0.00330 -0.00916
Si5 0.02566 0.05702 -0.74137
Si6 0.00543 -0.00525 -0.03267
Si7 -0.02134 0.02013 0.08841
Si8 0.00076 0.00047 0.01090
Si9 -0.00272 -0.00470 0.02077
Si10 0.00212 -0.00047 0.01611
Si11 -0.00063 0.00449 0.01359
Si12 0.00085 0.00054 0.01718
Ge1 -0.00083 0.00594 0.01316
Ge2 -0.00002 0.00176 0.01293
Ge3 -0.00050 -0.00245 0.01597
Ge4 -0.00202 0.00049 0.01713
Sn1 -0.00222 -0.00230 0.01043
Sn2 0.00187 0.01322 0.00136
Sn3 -0.00135 -0.01350 0.00607
Sn4 0.00264 0.00003 0.00829

Si5 moved by 0.00086 0.00142 -0.01491
O1 0.00757 -0.00378 0.02000
O2 -0.00046 -0.00781 -0.01302
O3 -0.00688 -0.02046 -0.03776
O4 -0.00210 0.00075 -0.00244
O5 0.00417 0.00807 -0.00650
O6 -0.01681 -0.13113 -0.32721
O7 -0.00340 -0.00161 -0.01160
O8 -0.01278 -0.00509 0.01890
O9 -0.00394 0.01132 0.01557
O10 -0.11274 0.01613 -0.09300
O11 0.15248 0.11647 -0.19930
O12 0.00386 0.00441 -0.00387
O13 0.00361 -0.02275 0.00268
O14 -0.01809 0.08035 -0.06351
O15 -0.00441 -0.00666 -0.01799
O16 0.00113 0.00034 0.01334
O17 -0.00335 -0.00255 0.00534
O18 -0.00682 -0.01336 0.00661
O19 0.00293 -0.00262 0.00512
O20 -0.00339 -0.00298 0.00696
O21 -0.00092 0.00484 0.00878
O22 -0.00026 -0.00143 0.00192
O23 -0.00116 0.00741 0.01990
O24 -0.00220 -0.00262 0.00738
O25 0.00212 -0.00112 0.00728
O26 -0.00093 0.00110 0.00742
O27 0.00000 0.00094 0.00875
O28 0.00361 0.00269 0.00968
O29 -0.00139 -0.00230 0.00922
O30 -0.00024 0.00185 0.00317
O31 0.00246 -0.00936 0.00669
O32 -0.00126 0.00900 0.00451
O33 0.00368 0.00015 0.01084
O34 0.00174 -0.00027 0.00654
O35 0.00311 0.00342 0.00646
O36 -0.00316 -0.00433 0.01082
Si1 0.03579 0.05499 0.02851
Si2 -0.00237 0.01394 -0.02432
Si3 0.00505 0.01154 0.03061
Si4 -0.00457 0.00969 0.00048
Si5 -0.03285 -0.09890 0.73458
Si6 -0.00436 0.00603 0.03077
Si7 0.02048 -0.01765 -0.08828
Si8 0.00271 0.00186 -0.01691
Si9 -0.00107 -0.00203 -0.01473
Si10 -0.00065 0.00003 -0.01377
Si11 -0.00114 0.00117 -0.01859
Si12 -0.00124 -0.00546 -0.01429
Ge1 -0.00177 -0.00876 -0.01338
Ge2 -0.00156 0.00294 -0.01351
Ge3 0.00197 -0.00055 -0.01759
Ge4 0.00188 0.00020 -0.01428
Sn1 -0.00188 0.00182 -0.00841
Sn2 0.00243 -0.01212 -0.00229
Sn3 -0.00614 0.01583 -0.00109
Sn4 0.00348 -0.00156 -0.01114

Si6 moved by 0.01500 -0.00002 -0.00001
O1 -0.00090 0.00019 -0.00167
O2 0.20436 0.15838 -0.00837
O3 0.07219 -0.09020 -0.03255
O4 0.00467 0.00204 0.00091
O5 0.07424 0.01130 -0.09373
O6 -0.00378 -0.01164 -0.01449
O7 0.18951 -0.05541 0.12281
O8 0.00373 0.00367 -0.00232
O9 0.00025 -0.00727 -0.00582
O10 0.00030 0.00393 0.00675
O11 0.00432 -0.00016 0.01059
O12 -0.00164 0.00271 -0.00162
O13 0.00376 -0.00452 0.00347
O14 -0.02217 0.02896 0.00145
O15 -0.01652 0.00200 0.01325
O16 -0.00148 0.00181 -0.00101
O17 -0.00117 -0.00236 -0.00170
O18 -0.00158 -0.00021 0.01153
O19 0.00101 -0.00167 -0.00068
O20 -0.00132 -0.00198 0.00037
O21 -0.00051 0.00268 0.00135
O22 -0.00246 -0.00079 -0.00348
O23 0.00003 0.00564 0.00804
O24 -0.00129 -0.00471 -0.00424
O25 -0.00041 0.00020 0.00070
O26 0.00106 0.00204 0.00179
O27 0.00054 -0.00140 0.00044
O28 0.00151 0.00185 0.00391
O29 0.00004 -0.00162 0.00355
O30 0.00176 0.00302 -0.00362
O31 0.00249 -0.00981 0.00218
O32 -0.00138 0.00778 -0.00047
O33 0.00094 0.00011 0.00130
O34 -0.00110 0.00034 -0.00063
O35 0.00115 0.00138 -0.00294
O36 -0.00013 -0.00100 0.00414
Si1 -0.00157 -0.01198 -0.02441
Si2 -0.00504 -0.00427 0.00071
Si3 0.15326 -0.01908 -0.02465
Si4 -0.00549 -0.00896 -0.02401
Si5 0.00585 -0.00651 0.01112
Si6 -0.66440 -0.00038 0.04717
Si7 0.00532 0.00246 0.00331
Si8 0.00176 0.00125 -0.00424
Si9 -0.00167 -0.00384 0.00202
Si10 0.00062 -0.00021 0.00000
Si11 -0.00108 0.00251 -0.00402
Si12 -0.00022 -0.00262 0.00020
Ge1 0.00069 0.00360 0.00234
Ge2 -0.00098 0.00266 -0.00146
Ge3 0.00085 -0.00147 -0.00215
Ge4 0.00017 0.00037 0.00024
Sn1 -0.00173 -0.00093 0.00047
Sn2 -0.00208 0.00008 -0.00257
Sn3 0.00277 0.00231 0.00262
Sn4 0.00296 -0.00027 -0.00183

Si6 moved by -0.01500 0.00002 0.00001
O1 0.00131 -0.00086 0.00081
O2 -0.19421 -0.15076 0.00378
O3 -0.07605 0.09840 0.03363
O4 -0.00810 -0.00276 -0.00874
O5 -0.07021 0.00462 0.10987
O6 -0.00045 -0.00726 -0.00787
O7 -0.20849 0.06561 -0.13674
O8 0.00133 0.00374 0.00406
O9 0.00403 -0.00399 0.00348
O10 0.00919 -0.00374 0.00417
O11 -0.01117 -0.00848 0.00192
O12 0.00636 0.00501 -0.00963
O13 0.00402 -0.02204 -0.00217
O14 0.01330 0.00956 -0.00307
O15 0.02031 -0.00478 -0.00905
O16 -0.00229 0.00026 0.00039
O17 -0.00058 -0.00055 -0.00153
O18 0.00393 0.00259 -0.00834
O19 0.00078 -0.00138 -0.00133
O20 -0.00097 -0.00182 -0.00078
O21 -0.00044 0.00227 0.00000
O22 -0.00252 -0.00103 -0.00489
O23 0.00019 0.00526 0.00593
O24 -0.00109 -0.00506 -0.00617
O25 -0.00082 0.00040 -0.00042
O26 0.00148 0.00228 0.00070
O27 0.00064 -0.00193 -0.00088
O28 0.00116 0.00185 0.00299
O29 0.00031 -0.00146 0.00245
O30 0.00171 0.00260 -0.00459
O31 0.00236 -0.00985 0.00125
O32 -0.00140 0.00764 -0.00130
O33 0.00070 -0.00012 -0.00041
O34 -0.00050 -0.00018 -0.00293
O35 -0.00091 0.00020 -0.00368
O36 0.00006 -0.00085 0.00287
Si1 0.00333 0.01586 0.02266
Si2 0.00250 0.00483 -0.00636
Si3 -0.15096 0.01727 0.02749
Si4 -0.00182 0.01545 0.01535
Si5 0.00035 -0.00697 0.00087
Si6 0.66681 -0.02238 -0.03225
Si7 -0.00618 -0.00091 -0.00398
Si8 0.00170 0.00108 -0.00176
Si9 -0.00214 -0.00296 0.00415
Si10 0.00085 -0.00024 0.00236
Si11 -0.00069 0.00311 -0.00095
Si12 -0.00016 -0.00230 0.00271
Ge1 -0.00326 -0.00635 -0.00240
Ge2 -0.00060 0.00205 0.00085
Ge3 0.00062 -0.00153 0.00055
Ge4 -0.00031 0.00035 0.00263
Sn1 -0.00238 0.00046 0.00155
Sn2 0.00644 0.00111 0.00151
Sn3 -0.01025 -0.00003 0.00227
Sn4 0.00315 -0.00129 -0.00102

Si6 moved by -0.00077 0.01498 0.00000
O1 0.00268 -0.00489 0.00382
O2 0.15329 0.17588 -0.00788
O3 -0.09442 0.33075 0.09001
O4 -0.00270 0.00287 -0.00616
O5 0.00178 0.05626 -0.00514
O6 -0.00431 -0.02407 -0.00603
O7 -0.09649 0.08472 -0.04799
O8 -0.00095 -0.00499 0.00401
O9 0.00316 -0.00145 0.00851
O10 0.01392 -0.02429 0.00063
O11 -0.01780 -0.02426 -0.00395
O12 0.00508 0.00581 -0.00726
O13 0.00313 -0.01404 -0.00342
O14 -0.00450 -0.01629 0.00586
O15 0.00422 -0.00022 0.03319
O16 -0.00170 -0.00061 0.00027
O17 -0.00145 -0.00077 0.00003
O18 0.01267 0.00760 -0.03089
O19 0.00109 -0.00112 -0.00043
O20 -0.00118 -0.00192 -0.00011
O21 -0.00046 0.00248 0.00075
O22 -0.00185 -0.00173 -0.00464
O23 0.00006 0.00537 0.00700
O24 -0.00120 -0.00484 -0.00477
O25 -0.00055 0.00022 0.00025
O26 0.00123 0.00217 0.00149
O27 0.00053 -0.00193 0.00009
O28 0.00137 0.00202 0.00365
O29 0.00018 -0.00145 0.00311
O30 0.00102 0.00179 -0.00407
O31 0.00254 -0.00935 0.00159
O32 -0.00141 0.00779 -0.00074
O33 0.00116 -0.00038 0.00055
O34 -0.00176 0.00355 -0.00074
O35 -0.00267 -0.00339 -0.00140
O36 -0.00011 -0.00098 0.00341
Si1 -0.00300 0.06622 0.07731
Si2 -0.00130 0.01285 -0.00249
Si3 0.01368 0.04231 -0.05433
Si4 -0.00677 -0.00019 0.01551
Si5 -0.00063 0.04052 0.00437
Si6 0.03308 -0.70220 -0.03923
Si7 0.00140 0.01327 -0.01931
Si8 0.00174 0.00095 -0.00304
Si9 -0.00178 -0.00086 0.00191
Si10 0.00073 -0.00020 0.00087
Si11 -0.00050 0.00314 -0.00148
Si12 -0.00027 -0.00270 0.00098
Ge1 -0.00140 -0.01068 -0.00516
Ge2 -0.00103 0.00148 -0.00040
Ge3 0.00071 -0.00136 -0.00099
Ge4 -0.00020 0.00046 0.00084
Sn1 -0.00222 0.00063 0.00127
Sn2 0.00143 0.00722 -0.00905
Sn3 -0.01045 -0.01675 0.00199
Sn4 0.00316 -0.00044 -0.00216

Si6 moved by 0.00077 -0.01498 0.00000
O1 -0.00225 0.00420 -0.00472
O2 -0.14667 -0.17754 0.00411
O3 0.10377 -0.35196 -0.10205
O4 -0.00074 -0.00354 -0.00157
O5 0.00178 -0.04021 0.01710
O6 0.00018 0.00515 -0.01641
O7 0.09261 -0.08322 0.04696
O8 0.00599 0.01238 -0.00236
O9 0.00110 -0.01002 -0.01083
O10 -0.00444 0.02433 0.01030
O11 0.01105 0.01568 0.01656
O12 -0.00035 0.00189 -0.00394
O13 0.00466 -0.01245 0.00463
O14 -0.00441 0.05490 -0.00741
O15 -0.00036 -0.00248 -0.02909
O16 -0.00208 0.00267 -0.00094
O17 -0.00031 -0.00216 -0.00324
O18 -0.01045 -0.00525 0.03426
O19 0.00071 -0.00193 -0.00158
O20 -0.00111 -0.00188 -0.00030
O21 -0.00049 0.00247 0.00061
O22 -0.00313 -0.00009 -0.00373
O23 0.00017 0.00553 0.00697
O24 -0.00119 -0.00493 -0.00563
O25 -0.00067 0.00038 0.00003
O26 0.00131 0.00215 0.00100
O27 0.00065 -0.00140 -0.00053
O28 0.00130 0.00168 0.00325
O29 0.00016 -0.00162 0.00290
O30 0.00246 0.00383 -0.00413
O31 0.00231 -0.01030 0.00184
O32 -0.00138 0.00762 -0.00103
O33 0.00048 0.00037 0.00034
O34 0.00014 -0.00338 -0.00281
O35 0.00291 0.00497 -0.00523
O36 0.00005 -0.00086 0.00361
Si1 0.00524 -0.06299 -0.07972
Si2 -0.00125 -0.01230 -0.00302
Si3 -0.01126 -0.04583 0.05798
Si4 -0.00052 0.00634 -0.02429
Si5 0.00675 -0.05398 0.00759
Si6 -0.05565 0.72915 0.05737
Si7 -0.00227 -0.01152 0.01882
Si8 0.00172 0.00137 -0.00298
Si9 -0.00203 -0.00593 0.00424
Si10 0.00074 -0.00024 0.00148
Si11 -0.00127 0.00249 -0.00350
Si12 -0.00011 -0.00222 0.00192
Ge1 -0.00117 0.00800 0.00497
Ge2 -0.00056 0.00323 -0.00021
Ge3 0.00076 -0.00164 -0.00062
Ge4 0.00006 0.00026 0.00201
Sn1 -0.00188 -0.00112 0.00075
Sn2 0.00297 -0.00608 0.00799
Sn3 0.00303 0.01912 0.00296
Sn4 0.00296 -0.00110 -0.00069

Si6 moved by -0.00086 -0.00142 0.01491
O1 0.00141 0.00073 0.00542
O2 -0.06723 -0.04607 0.07029
O3 -0.03220 0.08218 0.08766
O4 -0.01459 -0.00480 -0.02350
O5 -0.11436 -0.01153 0.41884
O6 -0.00448 -0.00176 0.02413
O7 0.12525 -0.04703 0.14634
O8 -0.00281 0.00281 0.01165
O9 -0.00112 0.01185 0.00281
O10 0.00944 -0.00286 0.01079
O11 -0.00856 -0.00952 0.01064
O12 0.01014 0.00864 -0.02459
O13 0.00572 -0.04537 -0.00941
O14 -0.00828 0.04089 0.00647
O15 -0.00132 0.00492 -0.00741
O16 -0.00417 -0.00172 -0.00396
O17 0.00361 0.00475 -0.00986
O18 0.00446 -0.00365 -0.00324
O19 -0.00204 0.00000 -0.00893
O20 0.00133 -0.00078 -0.00825
O21 0.00003 -0.00022 -0.00865
O22 -0.00514 -0.00187 -0.01103
O23 0.00138 0.00310 -0.00716
O24 -0.00003 -0.00730 -0.01982
O25 -0.00361 0.00187 -0.00780
O26 0.00395 0.00364 -0.00632
O27 0.00099 -0.00392 -0.00890
O28 -0.00118 0.00118 -0.00365
O29 0.00199 -0.00068 -0.00441
O30 0.00364 0.00361 -0.01073
O31 0.00238 -0.01155 -0.00415
O32 -0.00157 0.00633 -0.00703
O33 -0.00186 -0.00044 -0.01138
O34 -0.00429 0.00046 -0.01286
O35 0.00464 0.00560 -0.01173
O36 0.00258 0.00151 -0.00514
Si1 -0.00432 0.03787 0.01431
Si2 0.00671 0.01702 -0.00655
Si3 0.01441 -0.04718 0.00704
Si4 -0.00698 0.04373 0.08757
Si5 0.00378 -0.01620 -0.02627
Si6 0.08895 0.02133 -0.79332
Si7 0.00367 -0.01935 -0.03815
Si8 0.00075 0.00032 0.01349
Si9 -0.00297 -0.00422 0.01808
Si10 0.00236 -0.00045 0.01808
Si11 0.00004 0.00643 0.01427
Si12 0.00082 0.00077 0.01983
Ge1 -0.00471 -0.01700 0.01744
Ge2 0.00042 0.00204 0.01633
Ge3 -0.00071 -0.00237 0.01799
Ge4 -0.00178 -0.00091 0.01955
Sn1 -0.00352 0.00256 0.01050
Sn2 0.00064 -0.00583 0.01121
Sn3 -0.00355 0.00290 0.01604
Sn4 0.00187 -0.00447 0.00738

Si6 moved by 0.00086 0.00142 -0.01491
O1 -0.00096 -0.00140 -0.00621
O2 0.06082 0.03675 -0.07141
O3 0.02966 -0.07330 -0.08450
O4 0.01103 0.00407 0.01553
O5 0.10361 0.02696 -0.36490
O6 0.00025 -0.01725 -0.04639
O7 -0.13654 0.05267 -0.14950
O8 0.00781 0.00458 -0.00983
O9 0.00531 -0.02303 -0.00500
O10 0.00000 0.00302 0.00000
O11 0.00175 0.00087 0.00174
O12 -0.00537 -0.00093 0.01342
O13 0.00210 0.01856 0.01061
O14 -0.00069 -0.00236 -0.00817
O15 0.00514 -0.00777 0.01142
O16 0.00039 0.00377 0.00337
O17 -0.00536 -0.00764 0.00664
O18 -0.00217 0.00617 0.00640
O19 0.00383 -0.00305 0.00693
O20 -0.00362 -0.00302 0.00784
O21 -0.00098 0.00516 0.01001
O22 0.00016 0.00006 0.00266
O23 -0.00116 0.00780 0.02113
O24 -0.00235 -0.00247 0.00941
O25 0.00238 -0.00127 0.00807
O26 -0.00142 0.00068 0.00880
O27 0.00019 0.00060 0.00845
O28 0.00384 0.00252 0.01054
O29 -0.00165 -0.00240 0.01041
O30 -0.00017 0.00201 0.00252
O31 0.00247 -0.00810 0.00759
O32 -0.00121 0.00908 0.00527
O33 0.00350 0.00042 0.01226
O34 0.00270 -0.00032 0.00930
O35 -0.00442 -0.00404 0.00511
O36 -0.00265 -0.00336 0.01214
Si1 0.00612 -0.03440 -0.01556
Si2 -0.00919 -0.01632 0.00080
Si3 -0.01207 0.04424 -0.00265
Si4 -0.00085 -0.03702 -0.09503
Si5 0.00242 0.00280 0.03840
Si6 -0.06366 -0.02136 0.75148
Si7 -0.00451 0.02091 0.03716
Si8 0.00271 0.00201 -0.01949
Si9 -0.00084 -0.00258 -0.01191
Si10 -0.00089 0.00000 -0.01573
Si11 -0.00181 -0.00081 -0.01925
Si12 -0.00121 -0.00569 -0.01693
Ge1 0.00221 0.01413 -0.01755
Ge2 -0.00200 0.00266 -0.01694
Ge3 0.00218 -0.00064 -0.01959
Ge4 0.00163 0.00164 -0.01669
Sn1 -0.00058 -0.00303 -0.00849
Sn2 0.00375 0.00710 -0.01229
Sn3 -0.00389 -0.00062 -0.01115
Sn4 0.00423 0.00291 -0.01024

Si7 moved by 0.01500 -0.00002 -0.00001
O1 0.20281 -0.06023 0.13681
O2 -0.00096 -0.00394 -0.00482
O3 -0.00336 0.00255 -0.00394
O4 -0.00610 0.00375 -0.00276
O5 -0.00045 0.00562 0.00362
O6 0.07502 -0.00503 -0.12414
O7 -0.00261 0.00194 -0.00143
O8 0.19207 0.14957 -0.00260
O9 0.08141 -0.10960 -0.03447
O10 0.01218 0.00191 0.01126
O11 -0.00767 -0.00564 0.01021
O12 0.01022 0.00744 -0.00293
O13 -0.01407 -0.00312 0.00275
O14 -0.00452 0.02916 0.00235
O15 0.00246 -0.00056 0.00160
O16 -0.02002 0.00429 0.01068
O17 -0.00395 -0.00352 0.00766
O18 0.00067 -0.00022 0.00194
O19 0.00117 -0.00166 -0.00025
O20 -0.00141 -0.00203 0.00060
O21 -0.00055 0.00287 0.00164
O22 -0.00225 -0.00088 -0.00355
O23 -0.00003 0.00569 0.00832
O24 -0.00129 -0.00461 -0.00371
O25 -0.00041 0.00009 0.00065
O26 0.00100 0.00202 0.00199
O27 0.00055 -0.00141 0.00068
O28 0.00136 0.00203 0.00441
O29 0.00018 -0.00128 0.00374
O30 0.00156 0.00273 -0.00339
O31 0.00243 -0.00972 0.00228
O32 -0.00131 0.00770 -0.00020
O33 0.00055 0.00020 0.00188
O34 -0.00061 0.00016 -0.00067
O35 -0.00005 0.00065 -0.00244
O36 0.00089 -0.00039 0.00424
Si1 0.00289 0.00796 0.00179
Si2 0.15009 -0.01942 -0.02788
Si3 -0.00276 -0.00653 0.00552
Si4 0.00027 0.00351 0.00223
Si5 0.00175 -0.01974 -0.01636
Si6 0.00630 0.00259 0.00377
Si7 -0.66951 0.02749 0.03906
Si8 0.00200 0.00065 -0.00453
Si9 -0.00184 -0.00331 0.00146
Si10 0.00047 0.00016 -0.00044
Si11 -0.00093 0.00256 -0.00415
Si12 -0.00047 -0.00290 -0.00082
Ge1 -0.00584 -0.01243 -0.02094
Ge2 -0.00091 0.00241 -0.00189
Ge3 0.00101 -0.00152 -0.00254
Ge4 0.00012 0.00042 -0.00037
Sn1 -0.00624 -0.00088 -0.00138
Sn2 0.00252 -0.00014 -0.00129
Sn3 -0.00380 0.00184 0.00173
Sn4 0.00999 0.00077 -0.00094

Si7 moved by -0.01500 0.00002 0.00001
O1 -0.18695 0.05286 -0.12378
O2 -0.00360 -0.00401 0.00207
O3 0.00097 0.00622 0.00536
O4 0.00252 -0.00437 -0.00508
O5 0.00294 0.01019 0.01210
O6 -0.08067 -0.01392 0.10052
O7 -0.00038 0.00103 0.00142
O8 -0.20156 -0.15750 0.00595
O9 -0.07577 0.09954 0.03269
O10 -0.00285 -0.00164 -0.00035
O11 0.00098 -0.00296 0.00224
O12 -0.00534 0.00031 -0.00841
O13 0.02171 -0.02363 -0.00149
O14 -0.00448 0.00916 -0.00400
O15 0.00151 -0.00225 0.00263
O16 0.01643 -0.00227 -0.01128
O17 0.00216 0.00061 -0.01078
O18 0.00163 0.00260 0.00137
O19 0.00063 -0.00139 -0.00175
O20 -0.00088 -0.00178 -0.00100
O21 -0.00040 0.00209 -0.00027
O22 -0.00272 -0.00093 -0.00481
O23 0.00025 0.00522 0.00567
O24 -0.00109 -0.00516 -0.00667
O25 -0.00081 0.00051 -0.00036
O26 0.00153 0.00230 0.00051
O27 0.00064 -0.00191 -0.00111
O28 0.00131 0.00168 0.00250
O29 0.00016 -0.00180 0.00228
O30 0.00191 0.00289 -0.00481
O31 0.00242 -0.00993 0.00117
O32 -0.00147 0.00772 -0.00156
O33 0.00109 -0.00022 -0.00098
O34 -0.00099 -0.00001 -0.00287
O35 0.00028 0.00092 -0.00417
O36 -0.00097 -0.00146 0.00278
Si1 -0.00107 -0.00422 -0.00366
Si2 -0.15257 0.01880 0.02324
Si3 0.00513 0.00354 -0.00171
Si4 -0.00761 0.00306 -0.01066
Si5 0.00439 0.00632 0.02851
Si6 -0.00521 -0.00166 -0.00563
Si7 0.66778 -0.00374 -0.05556
Si8 0.00146 0.00168 -0.00149
Si9 -0.00197 -0.00348 0.00469
Si10 0.00100 -0.00061 0.00277
Si11 -0.00085 0.00306 -0.00085
Si12 0.00009 -0.00203 0.00370
Ge1 0.00328 0.00955 0.02077
Ge2 -0.00068 0.00230 0.00126
Ge3 0.00046 -0.00149 0.00091
Ge4 -0.00026 0.00030 0.00321
Sn1 0.00216 0.00042 0.00338
Sn2 0.00186 0.00134 0.00020
Sn3 -0.00368 0.00047 0.00315
Sn4 -0.00387 -0.00231 -0.00192

Si7 moved by -0.00077 0.01498 0.00000
O1 -0.08885 0.08178 -0.04474
O2 -0.00574 -0.01268 0.00191
O3 0.00010 0.00834 0.01000
O4 0.00635 -0.02280 -0.00599
O5 -0.00027 -0.00633 0.01337
O6 -0.00145 0.03729 -0.02336
O7 0.00090 -0.00305 0.00419
O8 0.14279 0.17481 -0.00107
O9 -0.11262 0.35282 0.09567
O10 0.00346 0.00357 0.00336
O11 -0.00052 -0.00220 0.00476
O12 -0.01058 -0.01376 -0.01250
O13 0.00466 -0.04839 0.00794
O14 -0.00500 0.01808 -0.00490
O15 0.00211 -0.00306 0.00242
O16 0.00024 0.00250 0.03187
O17 0.01011 0.00573 -0.02875
O18 0.00066 0.00227 0.00309
O19 0.00084 -0.00154 -0.00122
O20 -0.00106 -0.00183 -0.00027
O21 -0.00052 0.00207 0.00064
O22 -0.00255 -0.00080 -0.00428
O23 0.00015 0.00540 0.00683
O24 -0.00119 -0.00508 -0.00579
O25 -0.00056 0.00086 0.00043
O26 0.00135 0.00220 0.00102
O27 0.00063 -0.00176 -0.00050
O28 0.00210 0.00091 0.00268
O29 -0.00054 -0.00277 0.00272
O30 0.00181 0.00291 -0.00428
O31 0.00240 -0.00980 0.00161
O32 -0.00132 0.00819 -0.00131
O33 0.00000 0.00338 0.00114
O34 -0.00058 -0.00031 -0.00213
O35 0.00015 0.00085 -0.00372
O36 -0.00267 -0.00512 0.00490
Si1 0.00096 -0.00803 -0.00606
Si2 0.01178 0.04303 -0.06093
Si3 0.00126 0.01129 0.00256
Si4 -0.00959 0.04908 -0.00841
Si5 -0.00032 -0.00981 0.02569
Si6 0.00194 0.01274 -0.02019
Si7 0.06124 -0.71963 -0.05296
Si8 0.00188 0.00390 -0.00366
Si9 -0.00193 -0.00361 0.00366
Si10 0.00056 -0.00124 0.00169
Si11 -0.00091 0.00273 -0.00222
Si12 0.00026 -0.00178 0.00351
Ge1 -0.00278 0.05662 0.06850
Ge2 -0.00075 0.00236 0.00007
Ge3 0.00053 -0.00148 -0.00073
Ge4 -0.00016 0.00046 0.00199
Sn1 -0.00308 0.00664 -0.00713
Sn2 0.00196 0.00145 0.00006
Sn3 -0.00367 0.00137 0.00207
Sn4 -0.00392 -0.01877 -0.00324

Si7 moved by 0.00077 -0.01498 0.00000
O1 0.08982 -0.08092 0.04469
O2 0.00120 0.00475 -0.00456
O3 -0.00247 0.00063 -0.00859
O4 -0.00995 0.02236 -0.00188
O5 0.00267 0.02217 0.00241
O6 -0.00398 -0.05645 0.00485
O7 -0.00391 0.00604 -0.00415
O8 -0.14880 -0.17360 0.00370
O9 0.10415 -0.33395 -0.08565
O10 0.00587 -0.00334 0.00745
O11 -0.00618 -0.00639 0.00764
O12 0.01539 0.02149 0.00111
O13 0.00301 0.02154 -0.00676
O14 -0.00402 0.02015 0.00332
O15 0.00188 0.00025 0.00186
O16 -0.00391 -0.00056 -0.03236
O17 -0.01181 -0.00862 0.02555
O18 0.00165 0.00013 0.00018
O19 0.00096 -0.00151 -0.00078
O20 -0.00123 -0.00197 -0.00013
O21 -0.00043 0.00288 0.00072
O22 -0.00243 -0.00102 -0.00409
O23 0.00008 0.00550 0.00715
O24 -0.00119 -0.00469 -0.00460
O25 -0.00066 -0.00026 -0.00014
O26 0.00118 0.00212 0.00147
O27 0.00055 -0.00156 0.00006
O28 0.00057 0.00280 0.00423
O29 0.00088 -0.00031 0.00329
O30 0.00166 0.00271 -0.00392
O31 0.00245 -0.00985 0.00183
O32 -0.00146 0.00722 -0.00045
O33 0.00166 -0.00340 -0.00024
O34 -0.00102 0.00046 -0.00142
O35 0.00008 0.00072 -0.00290
O36 0.00259 0.00325 0.00211
Si1 0.00087 0.01167 0.00431
Si2 -0.01436 -0.04194 0.05544
Si3 0.00113 -0.01426 0.00113
Si4 0.00233 -0.04255 0.00001
Si5 0.00645 -0.00327 -0.01338
Si6 -0.00084 -0.01200 0.01815
Si7 -0.03707 0.69489 0.03364
Si8 0.00159 -0.00157 -0.00234
Si9 -0.00188 -0.00319 0.00249
Si10 0.00091 0.00079 0.00065
Si11 -0.00086 0.00290 -0.00276
Si12 -0.00065 -0.00315 -0.00061
Ge1 -0.00018 -0.05896 -0.06807
Ge2 -0.00084 0.00235 -0.00069
Ge3 0.00094 -0.00153 -0.00089
Ge4 0.00002 0.00026 0.00086
Sn1 -0.00104 -0.00706 0.00913
Sn2 0.00242 -0.00023 -0.00115
Sn3 -0.00381 0.00091 0.00281
Sn4 0.00999 0.01715 0.00031

Si7 moved by -0.00086 -0.00142 0.01491
O1 0.13493 -0.04911 0.15337
O2 -0.00753 -0.00519 0.00917
O3 -0.00354 0.02206 0.00527
O4 0.00159 -0.00086 0.00181
O5 -0.00025 0.01562 0.04201
O6 -0.11474 -0.02971 0.36489
O7 -0.00013 0.00244 0.00577
O8 -0.05723 -0.03424 0.07063
O9 -0.02691 0.06446 0.07916
O10 -0.00853 -0.00228 -0.01413
O11 0.00507 0.00056 -0.01175
O12 -0.00141 -0.00029 -0.00073
O13 -0.00030 0.00837 0.00797
O14 -0.00306 -0.01324 -0.01099
O15 -0.00036 -0.00428 -0.00172
O16 -0.00513 0.00753 -0.01024
O17 0.00118 -0.00619 -0.00446
O18 0.00572 0.00861 -0.00775
O19 -0.00178 -0.00013 -0.00841
O20 0.00129 -0.00077 -0.00804
O21 -0.00001 0.00002 -0.00800
O22 -0.00490 -0.00148 -0.01077
O23 0.00138 0.00324 -0.00682
O24 -0.00012 -0.00725 -0.01912
O25 -0.00367 0.00187 -0.00777
O26 0.00382 0.00352 -0.00596
O27 0.00101 -0.00397 -0.00889
O28 -0.00129 0.00080 -0.00343
O29 0.00193 -0.00062 -0.00371
O30 0.00353 0.00357 -0.01090
O31 0.00233 -0.01124 -0.00390
O32 -0.00151 0.00612 -0.00684
O33 -0.00287 0.00019 -0.01082
O34 -0.00318 -0.00027 -0.01261
O35 0.00260 0.00322 -0.01175
O36 0.00444 0.00385 -0.00433
Si1 -0.00181 -0.01623 0.01512
Si2 0.01337 -0.04612 0.00023
Si3 0.00903 0.01580 -0.00140
Si4 -0.00303 -0.00677 -0.03423
Si5 -0.00238 0.03179 0.09660
Si6 0.00363 -0.01965 -0.03848
Si7 0.07009 0.02695 -0.75239
Si8 0.00067 0.00030 0.01186
Si9 -0.00285 -0.00425 0.01854
Si10 0.00222 -0.00029 0.01770
Si11 -0.00019 0.00593 0.01417
Si12 0.00101 0.00098 0.01862
Ge1 -0.00664 0.03231 0.01165
Ge2 0.00042 0.00197 0.01547
Ge3 -0.00053 -0.00265 0.01745
Ge4 -0.00183 -0.00058 0.01879
Sn1 -0.00322 -0.00702 0.01231
Sn2 0.00060 0.00330 0.00850
Sn3 -0.00461 -0.00283 0.01131
Sn4 0.00370 0.00211 0.01195

Si7 moved by 0.00086 0.00142 -0.01491
O1 -0.12580 0.04576 -0.15064
O2 0.00304 -0.00274 -0.01200
O3 0.00123 -0.01337 -0.00401
O4 -0.00512 0.00024 -0.00956
O5 0.00274 0.00031 -0.02638
O6 0.12500 0.01157 -0.42491
O7 -0.00289 0.00054 -0.00586
O8 0.06418 0.04306 -0.07045
O9 0.03154 -0.07650 -0.08337
O10 0.01801 0.00253 0.02518
O11 -0.01180 -0.00916 0.02411
O12 0.00626 0.00805 -0.01048
O13 0.00804 -0.03515 -0.00664
O14 -0.00598 0.05182 0.00944
O15 0.00434 0.00149 0.00592
O16 0.00153 -0.00544 0.00983
O17 -0.00293 0.00315 0.00136
O18 -0.00342 -0.00626 0.01104
O19 0.00358 -0.00292 0.00642
O20 -0.00358 -0.00303 0.00765
O21 -0.00093 0.00494 0.00937
O22 -0.00007 -0.00034 0.00241
O23 -0.00116 0.00766 0.02081
O24 -0.00226 -0.00251 0.00873
O25 0.00244 -0.00127 0.00805
O26 -0.00129 0.00079 0.00845
O27 0.00017 0.00065 0.00846
O28 0.00396 0.00289 0.01033
O29 -0.00159 -0.00246 0.00973
O30 -0.00006 0.00205 0.00270
O31 0.00251 -0.00841 0.00734
O32 -0.00127 0.00929 0.00508
O33 0.00451 -0.00020 0.01173
O34 0.00158 0.00043 0.00907
O35 -0.00237 -0.00164 0.00514
O36 -0.00450 -0.00569 0.01135
Si1 0.00354 0.02011 -0.01694
Si2 -0.01588 0.04665 -0.00643
Si3 -0.00672 -0.01893 0.00532
Si4 -0.00434 0.01325 0.02564
Si5 0.00910 -0.04541 -0.08559
Si6 -0.00255 0.02057 0.03694
Si7 -0.09712 -0.02429 0.79068
Si8 0.00280 0.00203 -0.01789
Si9 -0.00096 -0.00255 -0.01239
Si10 -0.00075 -0.00015 -0.01536
Si11 -0.00158 -0.00031 -0.01917
Si12 -0.00139 -0.00591 -0.01574
Ge1 0.00409 -0.03476 -0.01218
Ge2 -0.00201 0.00274 -0.01610
Ge3 0.00200 -0.00036 -0.01908
Ge4 0.00169 0.00130 -0.01595
Sn1 -0.00090 0.00648 -0.01030
Sn2 0.00378 -0.00211 -0.00959
Sn3 -0.00285 0.00514 -0.00642
Sn4 0.00240 -0.00364 -0.01482

Si8 moved by 0.01500 -0.00002 -0.00001
O1 0.00055 -0.00043 -0.00005
O2 -0.00239 -0.00401 -0.00094
O3 -0.00122 0.00456 0.00111
O4 -0.00218 0.00047 -0.00252
O5 0.00147 0.00820 0.00831
O6 -0.00222 -0.00941 -0.01033
O7 -0.00136 0.00142 0.00041
O8 0.00226 0.00359 0.00153
O9 0.00196 -0.00553 -0.00053
O10 0.00484 0.00015 0.00583
O11 -0.00347 -0.00439 0.00663
O12 0.00336 0.00440 -0.00741
O13 0.00421 -0.01301 0.00118
O14 -0.00451 0.01931 -0.00046
O15 0.00216 -0.00138 0.00271
O16 -0.00294 -0.00087 0.00089
O17 -0.00429 -0.00160 -0.00027
O18 0.00095 0.00099 0.00208
O19 0.00166 -0.00194 0.00057
O20 -0.00293 -0.00201 -0.00081
O21 0.04174 0.01177 0.01799
O22 -0.00263 -0.00072 -0.00412
O23 0.00153 0.00342 0.00361
O24 -0.01817 -0.00552 0.00824
O25 -0.00037 0.00074 0.00124
O26 -0.00010 0.00102 0.00142
O27 -0.00001 -0.00053 0.00164
O28 0.12175 -0.12883 0.02976
O29 0.27085 0.09762 0.03695
O30 0.00198 0.00294 -0.00421
O31 0.00243 -0.01068 0.00186
O32 -0.01688 -0.00751 0.00432
O33 -0.00048 -0.00336 -0.00078
O34 -0.00053 -0.00003 -0.00124
O35 -0.00002 0.00074 -0.00278
O36 0.06951 0.05953 -0.08809
Si1 0.00098 0.00197 -0.00169
Si2 -0.00182 0.00058 -0.00437
Si3 0.00114 -0.00154 0.00095
Si4 -0.00564 0.00131 -0.00568
Si5 0.00306 -0.00683 0.00506
Si6 0.00058 0.00041 -0.00189
Si7 -0.00016 0.00100 -0.00141
Si8 -0.63962 -0.04427 0.03511
Si9 -0.00213 -0.00416 0.00197
Si10 0.00857 0.00305 0.00714
Si11 -0.00068 0.00348 -0.00185
Si12 0.15324 0.01992 -0.02324
Ge1 0.00210 -0.00072 0.00126
Ge2 -0.00167 0.00313 -0.00129
Ge3 -0.00186 -0.00656 -0.00819
Ge4 0.00234 0.00095 -0.00030
Sn1 0.01944 0.01102 -0.00985
Sn2 0.00219 0.00061 -0.00116
Sn3 -0.00371 0.00129 0.00194
Sn4 -0.00289 -0.00376 -0.00625

Si8 moved by -0.01500 0.00002 0.00001
O1 -0.00011 -0.00027 -0.00079
O2 -0.00214 -0.00391 -0.00182
O3 -0.00117 0.00427 0.00018
O4 -0.00132 -0.00119 -0.00535
O5 0.00101 0.00774 0.00745
O6 -0.00200 -0.00959 -0.01207
O7 -0.00166 0.00157 -0.00044
O8 0.00277 0.00380 0.00021
O9 0.00232 -0.00580 -0.00169
O10 0.00457 0.00011 0.00509
O11 -0.00330 -0.00423 0.00589
O12 0.00142 0.00333 -0.00392
O13 0.00359 -0.01365 0.00007
O14 -0.00452 0.01910 -0.00115
O15 0.00181 -0.00142 0.00151
O16 -0.00080 0.00296 -0.00153
O17 0.00256 -0.00129 -0.00294
O18 0.00135 0.00138 0.00119
O19 0.00012 -0.00111 -0.00260
O20 0.00070 -0.00169 0.00040
O21 -0.04336 -0.00878 -0.01928
O22 -0.00234 -0.00110 -0.00424
O23 -0.00137 0.00753 0.01046
O24 0.01595 -0.00419 -0.01895
O25 -0.00093 -0.00018 -0.00101
O26 0.00267 0.00331 0.00106
O27 0.00120 -0.00282 -0.00209
O28 -0.11455 0.12285 -0.02072
O29 -0.30035 -0.11488 -0.03398
O30 0.00149 0.00268 -0.00398
O31 0.00241 -0.00894 0.00158
O32 0.01434 0.02296 -0.00601
O33 0.00217 0.00337 0.00165
O34 -0.00108 0.00019 -0.00232
O35 0.00025 0.00083 -0.00384
O36 -0.07170 -0.06180 0.09536
Si1 0.00086 0.00184 -0.00004
Si2 -0.00069 0.00003 -0.00129
Si3 0.00122 -0.00149 0.00288
Si4 -0.00171 0.00518 -0.00288
Si5 0.00314 -0.00656 0.00707
Si6 0.00052 0.00038 0.00009
Si7 -0.00070 0.00069 0.00069
Si8 0.67169 0.07405 -0.03800
Si9 -0.00167 -0.00262 0.00419
Si10 -0.00723 -0.00347 -0.00478
Si11 -0.00110 0.00212 -0.00317
Si12 -0.15443 -0.02653 0.02657
Ge1 -0.00470 -0.00211 -0.00148
Ge2 0.00010 0.00155 0.00069
Ge3 0.00357 0.00349 0.00653
Ge4 -0.00261 -0.00021 0.00333
Sn1 -0.02372 -0.01132 0.01174
Sn2 0.00219 0.00059 0.00008
Sn3 -0.00376 0.00101 0.00296
Sn4 0.00901 0.00225 0.00347

Si8 moved by -0.00077 0.01498 0.00000
O1 0.00104 -0.00247 0.00068
O2 -0.00235 -0.00392 -0.00098
O3 -0.00125 0.00454 0.00093
O4 -0.00298 0.00471 -0.00159
O5 0.00165 0.00861 0.00836
O6 -0.00204 -0.00975 -0.01069
O7 -0.00138 0.00148 0.00036
O8 0.00205 0.00301 0.00155
O9 0.00250 -0.00619 -0.00337
O10 0.00484 0.00013 0.00574
O11 -0.00346 -0.00442 0.00650
O12 0.00438 0.00783 -0.00801
O13 0.00325 -0.01251 0.00195
O14 -0.00450 0.01925 -0.00049
O15 0.00222 -0.00139 0.00266
O16 0.00712 -0.01254 -0.00192
O17 -0.00117 -0.00327 -0.00971
O18 0.00088 0.00084 0.00198
O19 0.00185 -0.00141 0.00304
O20 -0.00666 -0.01658 -0.00027
O21 0.00636 0.12827 0.13235
O22 -0.00329 -0.00141 -0.00559
O23 0.00344 0.00025 -0.00520
O24 0.00443 0.01026 0.02634
O25 0.01070 -0.01834 -0.00027
O26 -0.00099 0.00166 0.00676
O27 -0.00147 0.00263 -0.00052
O28 -0.12796 0.21990 -0.03307
O29 0.11350 0.09459 0.00908
O30 0.00262 0.00269 -0.00592
O31 0.00240 -0.01479 0.00184
O32 0.00263 -0.02739 0.00484
O33 0.00439 -0.01872 0.00004
O34 -0.00054 -0.00022 0.00061
O35 0.00051 0.00151 -0.00390
O36 0.05139 0.17085 -0.18716
Si1 0.00098 0.00205 -0.00141
Si2 -0.00009 0.00217 -0.00603
Si3 0.00116 -0.00159 0.00103
Si4 -0.00598 -0.00146 -0.00616
Si5 0.00308 -0.00670 0.00540
Si6 0.00063 0.00019 -0.00173
Si7 -0.00095 0.00355 -0.00096
Si8 -0.03348 -0.68817 0.08526
Si9 -0.00262 -0.00493 0.00404
Si10 0.00516 0.04394 0.00161
Si11 -0.00085 0.00932 0.00443
Si12 -0.03956 0.01877 -0.05151
Ge1 -0.00077 -0.00922 0.00923
Ge2 0.00046 0.00589 -0.00533
Ge3 -0.01314 0.05162 0.04014
Ge4 0.00685 -0.00978 -0.01156
Sn1 0.01002 0.02399 -0.01698
Sn2 0.00194 -0.00029 -0.00126
Sn3 -0.00397 0.00197 0.00183
Sn4 -0.00292 0.03098 0.01304

Si8 moved by 0.00077 -0.01498 0.00000
O1 -0.00059 0.00178 -0.00151
O2 -0.00217 -0.00400 -0.00177
O3 -0.00114 0.00428 0.00038
O4 -0.00051 -0.00545 -0.00627
O5 0.00083 0.00732 0.00742
O6 -0.00218 -0.00925 -0.01169
O7 -0.00163 0.00152 -0.00038
O8 0.00297 0.00437 0.00022
O9 0.00177 -0.00514 0.00118
O10 0.00458 0.00013 0.00519
O11 -0.00331 -0.00421 0.00603
O12 0.00041 -0.00013 -0.00332
O13 0.00455 -0.01413 -0.00069
O14 -0.00452 0.01916 -0.00111
O15 0.00176 -0.00141 0.00158
O16 -0.01095 0.01469 0.00139
O17 -0.00060 0.00031 0.00656
O18 0.00142 0.00153 0.00131
O19 -0.00004 -0.00165 -0.00503
O20 0.00442 0.01286 -0.00021
O21 -0.00636 -0.12086 -0.12337
O22 -0.00168 -0.00040 -0.00277
O23 -0.00329 0.01075 0.01925
O24 -0.00687 -0.02004 -0.03676
O25 -0.01189 0.01893 0.00043
O26 0.00352 0.00263 -0.00427
O27 0.00266 -0.00595 0.00013
O28 0.14588 -0.23290 0.04462
O29 -0.11480 -0.09643 -0.00334
O30 0.00086 0.00294 -0.00227
O31 0.00244 -0.00485 0.00159
O32 -0.00524 0.04259 -0.00655
O33 -0.00285 0.01868 0.00087
O34 -0.00105 0.00037 -0.00416
O35 -0.00028 0.00006 -0.00271
O36 -0.04797 -0.16996 0.18433
Si1 0.00087 0.00176 -0.00034
Si2 -0.00247 -0.00159 0.00031
Si3 0.00119 -0.00144 0.00278
Si4 -0.00137 0.00794 -0.00242
Si5 0.00312 -0.00670 0.00670
Si6 0.00047 0.00061 -0.00010
Si7 0.00009 -0.00186 0.00021
Si8 0.01849 0.70073 -0.09423
Si9 -0.00118 -0.00188 0.00209
Si10 -0.00371 -0.04428 0.00086
Si11 -0.00093 -0.00372 -0.00943
Si12 0.03940 -0.02356 0.05459
Ge1 -0.00181 0.00647 -0.00945
Ge2 -0.00206 -0.00118 0.00471
Ge3 0.01459 -0.05462 -0.04093
Ge4 -0.00702 0.01056 0.01440
Sn1 -0.01385 -0.02462 0.01876
Sn2 0.00245 0.00149 0.00016
Sn3 -0.00351 0.00034 0.00305
Sn4 0.00911 -0.03258 -0.01598

Si8 moved by -0.00086 -0.00142 0.01491
O1 -0.00215 0.00243 -0.00655
O2 0.00020 -0.00275 -0.00815
O3 -0.00056 0.00167 -0.00678
O4 -0.00180 -0.00390 -0.01077
O5 0.00209 0.00593 -0.00553
O6 -0.00098 -0.01096 -0.02349
O7 -0.00405 0.00275 -0.00682
O8 0.00500 0.00510 -0.00531
O9 0.00215 -0.00892 -0.00627
O10 0.00279 -0.00013 0.00010
O11 -0.00220 -0.00323 0.00082
O12 0.00015 -0.00005 -0.01097
O13 0.00428 -0.01343 -0.00495
O14 -0.00458 0.01800 -0.00574
O15 -0.00019 -0.00216 -0.00692
O16 -0.00914 0.01219 -0.00623
O17 -0.00149 -0.00567 0.00217
O18 0.00382 0.00377 -0.00513
O19 -0.00122 0.00012 -0.00661
O20 -0.01139 -0.02199 0.00941
O21 0.01337 0.12607 0.26720
O22 -0.00423 -0.00211 -0.00913
O23 0.00383 -0.00341 -0.00462
O24 -0.00100 0.00425 -0.00086
O25 0.01950 -0.01727 0.01989
O26 0.00275 0.00564 -0.00525
O27 -0.00001 -0.00361 -0.00890
O28 0.03803 -0.04956 0.06972
O29 -0.00263 -0.00881 0.06404
O30 0.00283 0.00293 -0.00956
O31 0.00279 -0.01136 -0.00162
O32 -0.00119 0.01032 0.01032
O33 0.00754 0.01380 0.03521
O34 -0.00274 -0.00002 -0.01032
O35 0.00277 0.00344 -0.01039
O36 -0.08575 -0.19511 0.35644
Si1 0.00014 0.00121 0.01177
Si2 -0.00180 -0.00266 0.01081
Si3 0.00190 -0.00175 0.01611
Si4 -0.00215 0.00709 0.01430
Si5 0.00362 -0.00490 0.02030
Si6 -0.00068 0.00033 0.01564
Si7 -0.00189 -0.00017 0.01449
Si8 0.07338 0.14228 -0.77069
Si9 -0.00290 -0.00256 0.01620
Si10 -0.00460 0.00592 -0.04367
Si11 0.00017 0.00718 0.00977
Si12 -0.00052 -0.02631 -0.02482
Ge1 -0.00072 0.00839 0.00543
Ge2 -0.00086 0.00002 0.01191
Ge3 -0.02141 0.06077 0.01318
Ge4 0.00343 -0.00505 0.01883
Sn1 -0.02106 -0.04082 0.01022
Sn2 0.00145 0.00008 0.00760
Sn3 -0.00410 0.00052 0.01021
Sn4 0.00198 -0.00353 -0.01605

Si8 moved by 0.00086 0.00142 -0.01491
O1 0.00258 -0.00312 0.00567
O2 -0.00473 -0.00518 0.00539
O3 -0.00182 0.00716 0.00808
O4 -0.00173 0.00319 0.00294
O5 0.00039 0.01000 0.02132
O6 -0.00324 -0.00804 0.00107
O7 0.00103 0.00024 0.00679
O8 0.00004 0.00229 0.00703
O9 0.00213 -0.00237 0.00405
O10 0.00662 0.00038 0.01081
O11 -0.00457 -0.00539 0.01169
O12 0.00471 0.00784 -0.00029
O13 0.00352 -0.01329 0.00620
O14 -0.00445 0.02041 0.00413
O15 0.00416 -0.00064 0.01114
O16 0.00535 -0.01011 0.00551
O17 -0.00023 0.00286 -0.00544
O18 -0.00151 -0.00139 0.00840
O19 0.00302 -0.00317 0.00460
O20 0.00913 0.01829 -0.00978
O21 -0.01261 -0.10754 -0.24853
O22 -0.00074 0.00029 0.00078
O23 -0.00368 0.01433 0.01872
O24 -0.00133 -0.01391 -0.00931
O25 -0.02066 0.01779 -0.01963
O26 -0.00023 -0.00128 0.00768
O27 0.00118 0.00026 0.00843
O28 -0.03631 0.05432 -0.06408
O29 0.00641 0.00736 -0.05789
O30 0.00064 0.00268 0.00137
O31 0.00207 -0.00827 0.00507
O32 -0.00152 0.00494 -0.01193
O33 -0.00592 -0.01382 -0.03437
O34 0.00114 0.00017 0.00675
O35 -0.00254 -0.00187 0.00377
O36 0.09640 0.21527 -0.37671
Si1 0.00170 0.00260 -0.01350
Si2 -0.00071 0.00332 -0.01639
Si3 0.00046 -0.00128 -0.01227
Si4 -0.00520 -0.00056 -0.02300
Si5 0.00258 -0.00849 -0.00815
Si6 0.00178 0.00046 -0.01745
Si7 0.00104 0.00182 -0.01518
Si8 -0.08525 -0.17916 0.77579
Si9 -0.00091 -0.00421 -0.01003
Si10 0.00603 -0.00627 0.04603
Si11 -0.00194 -0.00158 -0.01480
Si12 0.00010 0.02135 0.02698
Ge1 -0.00191 -0.01133 -0.00560
Ge2 -0.00076 0.00464 -0.01249
Ge3 0.02296 -0.06329 -0.01461
Ge4 -0.00350 0.00576 -0.01584
Sn1 0.01719 0.04068 -0.00826
Sn2 0.00293 0.00112 -0.00867
Sn3 -0.00337 0.00178 -0.00532
Sn4 0.00408 0.00196 0.01336

Si9 moved by 0.01500 -0.00002 -0.00001
O1 0.00037 -0.00041 -0.00001
O2 -0.00251 -0.00406 -0.00075
O3 -0.00149 0.00450 0.00127
O4 -0.00162 -0.00032 -0.00356
O5 0.00116 0.00806 0.00873
O6 -0.00189 -0.00930 -0.01069
O7 -0.00117 0.00140 0.00035
O8 0.00239 0.00365 0.00129
O9 0.00210 -0.00549 -0.00066
O10 0.00443 0.00096 0.00687
O11 -0.00296 -0.00404 0.00468
O12 0.00233 0.00379 -0.00531
O13 0.00391 -0.01325 0.00095
O14 -0.00417 0.01949 -0.00029
O15 0.00146 -0.00359 0.00327
O16 -0.00173 0.00105 0.00026
O17 -0.00106 -0.00162 -0.00122
O18 -0.00082 0.00156 0.00320
O19 0.00054 -0.00033 0.00015
O20 -0.00239 -0.00298 0.00012
O21 -0.00104 0.00369 0.00252
O22 0.10931 -0.11733 0.01556
O23 -0.01720 0.00376 0.01965
O24 0.00033 -0.00723 -0.00817
O25 0.00022 -0.00015 0.00155
O26 -0.00089 0.00163 0.00093
O27 0.04471 0.01071 0.02122
O28 0.00120 0.00205 0.00354
O29 0.00039 -0.00140 0.00290
O30 0.31403 0.11431 0.03244
O31 -0.01243 -0.02583 0.00727
O32 -0.00138 0.00687 -0.00073
O33 0.00114 -0.00012 0.00105
O34 -0.00187 -0.00290 -0.00304
O35 0.06854 0.06043 -0.09202
O36 -0.00017 -0.00097 0.00402
Si1 0.00413 0.00250 -0.00074
Si2 -0.00130 0.00029 -0.00373
Si3 0.00065 -0.00134 0.00042
Si4 -0.00374 0.00311 -0.00524
Si5 0.00093 -0.00835 0.00493
Si6 0.00079 0.00053 -0.00195
Si7 -0.00037 0.00082 -0.00132
Si8 0.00150 0.00042 -0.00410
Si9 -0.67740 -0.07852 0.03839
Si10 -0.00014 0.00054 0.00018
Si11 0.15474 0.02856 -0.02697
Si12 0.00013 -0.00181 0.00207
Ge1 -0.00125 -0.00138 -0.00087
Ge2 0.00832 0.00444 0.00632
Ge3 0.00273 -0.00096 -0.00234
Ge4 -0.00372 -0.00475 -0.00787
Sn1 -0.00205 -0.00024 0.00041
Sn2 0.02142 0.01176 -0.01127
Sn3 -0.01024 -0.00158 -0.00170
Sn4 0.00310 -0.00064 -0.00193

Si9 moved by -0.01500 0.00002 0.00001
O1 0.00008 -0.00028 -0.00083
O2 -0.00202 -0.00386 -0.00200
O3 -0.00090 0.00433 0.00003
O4 -0.00189 -0.00040 -0.00429
O5 0.00133 0.00787 0.00704
O6 -0.00234 -0.00971 -0.01171
O7 -0.00185 0.00159 -0.00038
O8 0.00264 0.00373 0.00046
O9 0.00217 -0.00583 -0.00154
O10 0.00497 -0.00068 0.00407
O11 -0.00380 -0.00457 0.00783
O12 0.00247 0.00395 -0.00602
O13 0.00389 -0.01342 0.00030
O14 -0.00485 0.01892 -0.00131
O15 0.00249 0.00075 0.00098
O16 -0.00204 0.00101 -0.00088
O17 -0.00069 -0.00128 -0.00198
O18 0.00310 0.00081 0.00008
O19 0.00133 -0.00265 -0.00209
O20 0.00007 -0.00084 -0.00051
O21 0.00007 0.00129 -0.00114
O22 -0.11878 0.12501 -0.02579
O23 0.01726 0.00707 -0.00537
O24 -0.00265 -0.00259 -0.00229
O25 -0.00143 0.00073 -0.00123
O26 0.00337 0.00259 0.00156
O27 -0.04279 -0.01220 -0.01912
O28 0.00146 0.00166 0.00336
O29 -0.00004 -0.00168 0.00310
O30 -0.27936 -0.09465 -0.03766
O31 0.01702 0.00610 -0.00391
O32 -0.00140 0.00852 -0.00104
O33 0.00051 0.00010 -0.00014
O34 0.00024 0.00302 -0.00050
O35 -0.06613 -0.05821 0.08479
O36 0.00010 -0.00088 0.00300
Si1 -0.00227 0.00130 -0.00098
Si2 -0.00122 0.00032 -0.00193
Si3 0.00170 -0.00169 0.00341
Si4 -0.00362 0.00337 -0.00335
Si5 0.00525 -0.00506 0.00717
Si6 0.00031 0.00026 0.00015
Si7 -0.00049 0.00087 0.00059
Si8 0.00196 0.00189 -0.00192
Si9 0.64348 0.04444 -0.03509
Si10 0.00159 -0.00096 0.00215
Si11 -0.15572 -0.02121 0.02153
Si12 -0.00051 -0.00309 0.00086
Ge1 -0.00134 -0.00145 0.00068
Ge2 -0.00976 0.00022 -0.00691
Ge3 -0.00114 -0.00206 0.00054
Ge4 0.00330 0.00553 0.01074
Sn1 -0.00206 -0.00023 0.00160
Sn2 -0.01685 -0.01071 0.01031
Sn3 0.00274 0.00383 0.00652
Sn4 0.00302 -0.00091 -0.00093

Si9 moved by -0.00077 0.01498 0.00000
O1 0.00035 -0.00036 -0.00005
O2 -0.00267 -0.00462 -0.00074
O3 -0.00083 0.00416 -0.00160
O4 -0.00161 -0.00034 -0.00362
O5 0.00129 0.00777 0.00846
O6 -0.00177 -0.00893 -0.01069
O7 -0.00083 -0.00057 0.00109
O8 0.00242 0.00374 0.00127
O9 0.00208 -0.00552 -0.00081
O10 0.00354 0.00509 0.00722
O11 -0.00160 -0.00087 0.00411
O12 0.00233 0.00374 -0.00541
O13 0.00392 -0.01329 0.00094
O14 -0.00507 0.01988 0.00046
O15 0.01074 -0.01508 0.00010
O16 -0.00169 0.00106 0.00023
O17 -0.00116 -0.00181 -0.00131
O18 0.00074 0.00052 -0.00590
O19 0.01207 -0.01859 -0.00086
O20 -0.00316 -0.00211 0.00527
O21 -0.00255 0.00680 0.00069
O22 -0.14077 0.22833 -0.03847
O23 0.00503 0.02028 0.03797
O24 0.00160 -0.01010 -0.01631
O25 0.00056 -0.00002 0.00425
O26 -0.00332 -0.01193 0.00055
O27 0.00821 0.11502 0.11692
O28 0.00057 0.00144 0.00220
O29 0.00098 -0.00158 0.00127
O30 0.11533 0.09365 0.00263
O31 0.00762 -0.04336 0.00831
O32 -0.00159 0.00286 -0.00071
O33 0.00119 -0.00037 0.00306
O34 0.00313 -0.01840 -0.00230
O35 0.04690 0.17244 -0.18758
O36 0.00033 -0.00028 0.00306
Si1 0.00132 -0.00578 0.00787
Si2 -0.00128 0.00022 -0.00370
Si3 0.00243 0.00034 -0.00089
Si4 -0.00373 0.00322 -0.00500
Si5 0.00072 -0.01117 0.00419
Si6 0.00010 0.00290 -0.00145
Si7 -0.00035 0.00064 -0.00118
Si8 0.00097 -0.00036 -0.00230
Si9 -0.02064 -0.68798 0.09961
Si10 0.00175 0.00360 -0.00393
Si11 -0.04225 0.02088 -0.05811
Si12 0.00029 0.00366 0.00791
Ge1 -0.00124 -0.00129 -0.00064
Ge2 0.00303 0.04698 0.00038
Ge3 0.00718 -0.01112 -0.01418
Ge4 -0.01520 0.05108 0.04065
Sn1 -0.00229 -0.00109 0.00022
Sn2 0.01339 0.02600 -0.01843
Sn3 -0.00940 0.03060 0.01741
Sn4 0.00289 0.00002 -0.00212

Si9 moved by 0.00077 -0.01498 0.00000
O1 0.00009 -0.00033 -0.00080
O2 -0.00184 -0.00331 -0.00204
O3 -0.00156 0.00468 0.00288
O4 -0.00190 -0.00038 -0.00424
O5 0.00120 0.00816 0.00728
O6 -0.00245 -0.01007 -0.01172
O7 -0.00220 0.00356 -0.00113
O8 0.00261 0.00365 0.00047
O9 0.00219 -0.00581 -0.00141
O10 0.00586 -0.00480 0.00372
O11 -0.00516 -0.00772 0.00840
O12 0.00247 0.00399 -0.00593
O13 0.00388 -0.01338 0.00031
O14 -0.00396 0.01851 -0.00207
O15 -0.00671 0.01218 0.00403
O16 -0.00209 0.00100 -0.00086
O17 -0.00059 -0.00110 -0.00190
O18 0.00159 0.00192 0.00913
O19 -0.01034 0.01558 -0.00101
O20 0.00088 -0.00166 -0.00567
O21 0.00159 -0.00186 0.00063
O22 0.12080 -0.21355 0.02603
O23 -0.00473 -0.00936 -0.02398
O24 -0.00391 0.00024 0.00586
O25 -0.00179 0.00064 -0.00398
O26 0.00582 0.01616 0.00201
O27 -0.00799 -0.12041 -0.12433
O28 0.00210 0.00226 0.00470
O29 -0.00064 -0.00150 0.00473
O30 -0.11064 -0.08946 -0.01061
O31 -0.00297 0.02391 -0.00494
O32 -0.00119 0.01255 -0.00106
O33 0.00045 0.00035 -0.00217
O34 -0.00463 0.01858 -0.00127
O35 -0.05011 -0.17380 0.19117
O36 -0.00040 -0.00156 0.00394
Si1 0.00052 0.00951 -0.00955
Si2 -0.00124 0.00039 -0.00194
Si3 -0.00004 -0.00335 0.00478
Si4 -0.00363 0.00326 -0.00356
Si5 0.00547 -0.00223 0.00792
Si6 0.00100 -0.00211 -0.00033
Si7 -0.00051 0.00105 0.00047
Si8 0.00249 0.00270 -0.00368
Si9 0.03545 0.67110 -0.09210
Si10 -0.00027 -0.00406 0.00627
Si11 0.04024 -0.01543 0.05298
Si12 -0.00067 -0.00856 -0.00500
Ge1 -0.00135 -0.00154 0.00047
Ge2 -0.00459 -0.04241 -0.00109
Ge3 -0.00568 0.00806 0.01258
Ge4 0.01509 -0.05036 -0.03862
Sn1 -0.00182 0.00062 0.00181
Sn2 -0.00926 -0.02464 0.01760
Sn3 0.00185 -0.02828 -0.01244
Sn4 0.00322 -0.00158 -0.00073

Si9 moved by -0.00086 -0.00142 0.01491
O1 -0.00211 0.00070 -0.00681
O2 0.00019 -0.00241 -0.00758
O3 -0.00116 0.00128 -0.00473
O4 -0.00366 -0.00083 -0.00914
O5 0.00207 0.00653 -0.00407
O6 -0.00112 -0.01149 -0.02419
O7 -0.00385 0.00435 -0.00627
O8 0.00480 0.00466 -0.00548
O9 0.00282 -0.00864 -0.00806
O10 0.00452 -0.00353 -0.00143
O11 -0.00510 -0.00768 0.00135
O12 0.00337 0.00499 -0.01087
O13 0.00374 -0.01427 -0.00401
O14 -0.00419 0.01898 -0.00634
O15 -0.00485 0.00940 -0.00325
O16 -0.00388 0.00039 -0.00887
O17 0.00160 0.00073 -0.00743
O18 0.00031 -0.00337 0.00430
O19 0.02041 -0.01819 0.01950
O20 0.00038 0.00136 -0.00721
O21 -0.00106 0.00026 -0.00809
O22 0.03078 -0.04797 0.06115
O23 -0.00049 0.01460 0.01089
O24 0.00221 -0.01397 -0.01595
O25 -0.00284 0.00210 -0.00555
O26 -0.00747 -0.01832 0.00855
O27 0.01464 0.09971 0.24436
O28 -0.00030 0.00056 -0.00145
O29 0.00109 -0.00137 -0.00247
O30 -0.00515 -0.00598 0.05564
O31 0.00291 -0.00676 0.01164
O32 -0.00110 0.00646 -0.00443
O33 -0.00124 -0.00003 -0.00839
O34 0.00539 0.01429 0.03061
O35 -0.09207 -0.21867 0.37865
O36 0.00254 0.00151 -0.00324
Si1 0.00074 0.01112 0.00484
Si2 -0.00057 0.00011 0.01042
Si3 0.00062 -0.00441 0.01553
Si4 -0.00282 0.00499 0.00922
Si5 0.00515 -0.00274 0.02453
Si6 -0.00048 -0.00104 0.01402
Si7 -0.00204 0.00137 0.01520
Si8 0.00073 0.00225 0.01013
Si9 0.08556 0.18185 -0.77349
Si10 0.00069 -0.00257 0.01362
Si11 -0.00187 -0.02123 -0.02654
Si12 0.00130 0.00161 0.01395
Ge1 -0.00187 -0.00176 0.01174
Ge2 -0.00466 0.00922 -0.04215
Ge3 0.00464 -0.00692 0.01685
Ge4 -0.02544 0.06264 0.01546
Sn1 -0.00256 -0.00073 0.00888
Sn2 -0.01634 -0.04213 0.01148
Sn3 -0.00538 0.00034 -0.01098
Sn4 0.00247 -0.00130 0.00599

Si9 moved by 0.00086 0.00142 -0.01491
O1 0.00255 -0.00139 0.00597
O2 -0.00471 -0.00552 0.00484
O3 -0.00123 0.00751 0.00603
O4 0.00015 0.00011 0.00129
O5 0.00041 0.00940 0.01985
O6 -0.00311 -0.00752 0.00177
O7 0.00084 -0.00136 0.00628
O8 0.00023 0.00273 0.00722
O9 0.00146 -0.00268 0.00585
O10 0.00491 0.00378 0.01232
O11 -0.00172 -0.00098 0.01113
O12 0.00143 0.00275 -0.00046
O13 0.00406 -0.01239 0.00526
O14 -0.00484 0.01949 0.00473
O15 0.00884 -0.01222 0.00755
O16 0.00011 0.00166 0.00825
O17 -0.00335 -0.00364 0.00423
O18 0.00196 0.00565 -0.00096
O19 -0.01869 0.01524 -0.02147
O20 -0.00267 -0.00520 0.00686
O21 0.00012 0.00473 0.00949
O22 -0.03464 0.04491 -0.06835
O23 0.00069 -0.00380 0.00287
O24 -0.00453 0.00419 0.00543
O25 0.00162 -0.00150 0.00585
O26 0.00999 0.02254 -0.00611
O27 -0.01530 -0.11618 -0.26235
O28 0.00296 0.00315 0.00834
O29 -0.00074 -0.00170 0.00846
O30 0.00503 0.00996 -0.06395
O31 0.00185 -0.01278 -0.00836
O32 -0.00169 0.00892 0.00265
O33 0.00288 0.00001 0.00930
O34 -0.00697 -0.01412 -0.03407
O35 0.08204 0.19784 -0.35764
O36 -0.00262 -0.00335 0.01025
Si1 0.00112 -0.00720 -0.00658
Si2 -0.00195 0.00049 -0.01608
Si3 0.00173 0.00132 -0.01177
Si4 -0.00454 0.00149 -0.01782
Si5 0.00106 -0.01070 -0.01230
Si6 0.00157 0.00188 -0.01585
Si7 0.00118 0.00032 -0.01592
Si8 0.00273 0.00004 -0.01615
Si9 -0.07442 -0.14924 0.76848
Si10 0.00081 0.00218 -0.01132
Si11 0.00015 0.02691 0.02229
Si12 -0.00167 -0.00651 -0.01099
Ge1 -0.00071 -0.00107 -0.01193
Ge2 0.00311 -0.00459 0.04151
Ge3 -0.00325 0.00393 -0.01860
Ge4 0.02523 -0.06244 -0.01282
Sn1 -0.00155 0.00025 -0.00687
Sn2 0.02048 0.04297 -0.01247
Sn3 -0.00205 0.00198 0.01571
Sn4 0.00364 -0.00025 -0.00885

Si10 moved by 0.01500 -0.00002 -0.00001
O1 -0.00008 -0.00005 -0.00087
O2 -0.00203 -0.00385 -0.00204
O3 -0.00114 0.00415 -0.00006
O4 -0.00244 -0.00093 -0.00494
O5 0.00123 0.00772 0.00665
O6 -0.00198 -0.00964 -0.01240
O7 -0.00176 0.00162 -0.00068
O8 0.00283 0.00390 0.00012
O9 0.00227 -0.00593 -0.00160
O10 0.00451 0.00010 0.00494
O11 -0.00327 -0.00420 0.00572
O12 0.00238 0.00340 -0.00564
O13 0.00396 -0.01366 -0.00002
O14 -0.00451 0.01908 -0.00129
O15 0.00173 -0.00145 0.00122
O16 -0.00254 0.00084 -0.00221
O17 -0.00219 0.00043 -0.00190
O18 0.00143 0.00148 0.00100
O19 0.00052 -0.00127 -0.00272
O20 0.15572 0.02988 -0.13876
O21 -0.01376 -0.00698 -0.00392
O22 -0.00400 -0.00206 -0.00409
O23 -0.01084 0.00414 -0.00660
O24 0.00037 -0.01162 -0.01197
O25 0.21481 -0.15399 0.00549
O26 0.00201 0.00417 0.00040
O27 0.00131 -0.00355 -0.00097
O28 0.01069 -0.00301 0.00838
O29 -0.00521 -0.00788 0.00706
O30 0.00271 0.00275 -0.00511
O31 0.00165 -0.00961 0.00027
O32 0.08101 0.11489 0.02226
O33 0.10130 0.01019 0.11153
O34 -0.00124 0.00005 -0.00277
O35 0.00039 0.00083 -0.00374
O36 -0.00459 -0.00693 0.00757
Si1 0.00086 0.00184 0.00035
Si2 -0.00120 -0.00021 -0.00162
Si3 0.00124 -0.00153 0.00332
Si4 -0.00311 0.00393 -0.00320
Si5 0.00315 -0.00652 0.00746
Si6 0.00044 0.00039 0.00071
Si7 -0.00070 0.00065 0.00108
Si8 0.00961 0.00598 -0.00740
Si9 -0.00277 -0.00243 0.00305
Si10 -0.66928 -0.01237 -0.01788
Si11 0.00164 0.00564 0.00004
Si12 -0.00944 0.01933 -0.00477
Ge1 -0.00198 -0.00023 -0.00029
Ge2 0.00146 0.00158 0.00153
Ge3 0.13234 0.01520 0.02099
Ge4 -0.00494 0.00084 0.00923
Sn1 -0.01176 0.01476 0.00465
Sn2 0.00226 0.00066 0.00034
Sn3 -0.00380 0.00091 0.00313
Sn4 0.02471 -0.01141 0.01101

Si10 moved by -0.01500 0.00002 0.00001
O1 0.00052 -0.00063 0.00004
O2 -0.00250 -0.00407 -0.00071
O3 -0.00125 0.00468 0.00137
O4 -0.00107 0.00021 -0.00291
O5 0.00125 0.00821 0.00914
O6 -0.00225 -0.00937 -0.00999
O7 -0.00126 0.00137 0.00066
O8 0.00220 0.00349 0.00163
O9 0.00201 -0.00538 -0.00060
O10 0.00490 0.00016 0.00599
O11 -0.00350 -0.00442 0.00680
O12 0.00241 0.00431 -0.00567
O13 0.00384 -0.01300 0.00127
O14 -0.00451 0.01933 -0.00031
O15 0.00225 -0.00136 0.00301
O16 -0.00132 0.00126 0.00153
O17 0.00037 -0.00334 -0.00130
O18 0.00087 0.00090 0.00228
O19 0.00128 -0.00179 0.00073
O20 -0.16743 -0.03726 0.15110
O21 0.01299 0.01176 0.00526
O22 -0.00098 0.00025 -0.00426
O23 0.01089 0.00672 0.02065
O24 -0.00278 0.00194 0.00163
O25 -0.19996 0.13902 -0.00472
O26 0.00050 0.00013 0.00209
O27 -0.00013 0.00023 0.00055
O28 -0.00809 0.00666 -0.00151
O29 0.00559 0.00486 -0.00110
O30 0.00076 0.00287 -0.00309
O31 0.00319 -0.01004 0.00317
O32 -0.08487 -0.09770 -0.02357
O33 -0.09945 -0.01099 -0.11472
O34 -0.00036 0.00011 -0.00078
O35 -0.00016 0.00074 -0.00287
O36 0.00452 0.00506 -0.00058
Si1 0.00098 0.00197 -0.00210
Si2 -0.00132 0.00081 -0.00404
Si3 0.00111 -0.00151 0.00049
Si4 -0.00424 0.00256 -0.00541
Si5 0.00306 -0.00688 0.00465
Si6 0.00067 0.00041 -0.00253
Si7 -0.00016 0.00103 -0.00182
Si8 -0.00619 -0.00359 0.00144
Si9 -0.00104 -0.00436 0.00309
Si10 0.66492 0.03140 0.00991
Si11 -0.00341 -0.00003 -0.00504
Si12 0.00911 -0.02431 0.00771
Ge1 -0.00062 -0.00256 0.00007
Ge2 -0.00306 0.00313 -0.00214
Ge3 -0.13077 -0.01949 -0.02179
Ge4 0.00482 -0.00010 -0.00642
Sn1 0.00763 -0.01517 -0.00251
Sn2 0.00212 0.00054 -0.00143
Sn3 -0.00367 0.00139 0.00176
Sn4 -0.01843 0.00987 -0.01407

Si10 moved by -0.00077 0.01498 0.00000
O1 -0.00011 0.00017 -0.00083
O2 -0.00231 -0.00401 -0.00128
O3 -0.00120 0.00449 0.00085
O4 -0.00179 -0.00177 -0.00407
O5 0.00113 0.00786 0.00816
O6 -0.00220 -0.00935 -0.01096
O7 -0.00148 0.00147 0.00008
O8 0.00256 0.00385 0.00091
O9 0.00191 -0.00523 -0.00001
O10 0.00470 0.00010 0.00556
O11 -0.00340 -0.00429 0.00641
O12 0.00186 0.00320 -0.00502
O13 0.00420 -0.01371 0.00048
O14 -0.00450 0.01918 -0.00074
O15 0.00185 -0.00132 0.00221
O16 -0.00645 0.00586 0.00086
O17 -0.00006 -0.00020 0.00096
O18 0.00130 0.00144 0.00178
O19 0.00054 -0.00260 -0.00430
O20 0.04501 0.06205 -0.03337
O21 0.00141 -0.02341 -0.00778
O22 -0.00092 0.00006 -0.00091
O23 0.00316 0.00418 0.02963
O24 0.00102 -0.03023 -0.02070
O25 -0.15689 0.16756 -0.00558
O26 0.00358 0.00176 -0.00470
O27 0.00184 -0.00793 -0.00147
O28 0.02186 -0.02727 0.01283
O29 -0.01107 -0.02895 0.01064
O30 -0.00023 0.00295 -0.00090
O31 0.00138 -0.00166 0.00071
O32 0.11276 0.34724 0.04789
O33 0.00723 0.06754 0.02823
O34 -0.00099 0.00043 -0.00431
O35 -0.00052 -0.00062 -0.00221
O36 -0.00153 -0.01057 0.00377
Si1 0.00091 0.00185 -0.00122
Si2 -0.00183 0.00023 -0.00225
Si3 0.00116 -0.00146 0.00173
Si4 -0.00341 0.00419 -0.00477
Si5 0.00311 -0.00670 0.00573
Si6 0.00057 0.00042 -0.00121
Si7 -0.00003 -0.00014 -0.00059
Si8 0.00458 0.04525 0.00773
Si9 -0.00111 0.00044 0.00111
Si10 -0.00332 -0.72065 -0.02649
Si11 0.00044 -0.00966 -0.01646
Si12 -0.00648 0.11926 -0.00415
Ge1 -0.00082 0.00082 -0.00331
Ge2 -0.00188 -0.00168 0.00748
Ge3 -0.01987 0.03496 -0.04445
Ge4 -0.00481 0.01389 0.01527
Sn1 0.00434 0.00445 0.01926
Sn2 0.00252 0.00183 -0.00027
Sn3 -0.00337 -0.00003 0.00257
Sn4 0.00563 -0.01554 -0.00853

Si10 moved by 0.00077 -0.01498 0.00000
O1 0.00055 -0.00087 -0.00001
O2 -0.00221 -0.00391 -0.00148
O3 -0.00119 0.00433 0.00045
O4 -0.00172 0.00105 -0.00378
O5 0.00135 0.00808 0.00760
O6 -0.00202 -0.00965 -0.01144
O7 -0.00154 0.00153 -0.00011
O8 0.00247 0.00354 0.00084
O9 0.00236 -0.00609 -0.00220
O10 0.00471 0.00015 0.00536
O11 -0.00338 -0.00433 0.00611
O12 0.00294 0.00455 -0.00632
O13 0.00360 -0.01296 0.00077
O14 -0.00452 0.01922 -0.00087
O15 0.00212 -0.00149 0.00201
O16 0.00266 -0.00385 -0.00153
O17 -0.00166 -0.00266 -0.00416
O18 0.00101 0.00093 0.00149
O19 0.00125 -0.00044 0.00228
O20 -0.04556 -0.06421 0.03169
O21 -0.00212 0.02810 0.00908
O22 -0.00405 -0.00189 -0.00744
O23 -0.00303 0.00662 -0.01561
O24 -0.00345 0.02055 0.01027
O25 0.16897 -0.17440 0.00617
O26 -0.00101 0.00258 0.00715
O27 -0.00066 0.00458 0.00099
O28 -0.01902 0.03073 -0.00585
O29 0.01137 0.02593 -0.00468
O30 0.00369 0.00266 -0.00730
O31 0.00347 -0.01795 0.00276
O32 -0.10220 -0.30147 -0.04427
O33 -0.00427 -0.06648 -0.02462
O34 -0.00062 -0.00026 0.00075
O35 0.00075 0.00219 -0.00442
O36 0.00144 0.00865 0.00335
Si1 0.00093 0.00197 -0.00051
Si2 -0.00069 0.00038 -0.00342
Si3 0.00120 -0.00157 0.00210
Si4 -0.00396 0.00229 -0.00382
Si5 0.00310 -0.00670 0.00639
Si6 0.00053 0.00038 -0.00059
Si7 -0.00083 0.00183 -0.00014
Si8 -0.00124 -0.04282 -0.01384
Si9 -0.00270 -0.00719 0.00506
Si10 -0.02573 0.69338 0.02159
Si11 -0.00221 0.01531 0.01143
Si12 0.00669 -0.12306 0.00727
Ge1 -0.00176 -0.00365 0.00312
Ge2 0.00027 0.00632 -0.00807
Ge3 0.02147 -0.03750 0.04287
Ge4 0.00464 -0.01316 -0.01229
Sn1 -0.00839 -0.00476 -0.01742
Sn2 0.00187 -0.00063 -0.00081
Sn3 -0.00411 0.00233 0.00232
Sn4 0.00042 0.01383 0.00575

Si10 moved by -0.00086 -0.00142 0.01491
O1 -0.00221 0.00027 -0.00713
O2 0.00022 -0.00270 -0.00822
O3 -0.00059 0.00172 -0.00711
O4 -0.00485 -0.00024 -0.00964
O5 0.00214 0.00635 -0.00512
O6 -0.00082 -0.01123 -0.02451
O7 -0.00410 0.00277 -0.00693
O8 0.00491 0.00464 -0.00582
O9 0.00298 -0.00867 -0.00875
O10 0.00267 -0.00005 -0.00016
O11 -0.00209 -0.00312 0.00049
O12 0.00399 0.00668 -0.01111
O13 0.00376 -0.01468 -0.00416
O14 -0.00459 0.01778 -0.00590
O15 0.00000 -0.00253 -0.00725
O16 -0.00285 -0.00191 -0.00928
O17 0.00396 0.00699 -0.00916
O18 0.00391 0.00384 -0.00559
O19 0.00023 -0.00202 -0.00258
O20 -0.16515 -0.04790 0.23027
O21 0.00223 0.03048 0.02808
O22 -0.00494 0.00038 -0.01129
O23 0.00360 0.01142 0.00100
O24 -0.00218 0.00142 0.00868
O25 0.02350 -0.00650 0.06612
O26 0.00045 -0.00185 0.00018
O27 -0.00010 0.00172 -0.00316
O28 0.00565 0.00530 0.01887
O29 -0.00264 -0.00477 0.01868
O30 0.00395 0.00479 -0.01031
O31 0.00084 -0.01536 -0.00561
O32 0.00430 0.00987 0.05204
O33 0.11184 0.02162 0.30306
O34 -0.00279 -0.00127 -0.00954
O35 0.00274 0.00441 -0.01009
O36 -0.01067 -0.01592 0.02182
Si1 0.00009 0.00097 0.01252
Si2 -0.00056 0.00069 0.01011
Si3 0.00200 -0.00162 0.01643
Si4 -0.00267 0.00494 0.00912
Si5 0.00361 -0.00467 0.02117
Si6 -0.00060 0.00004 0.01583
Si7 -0.00204 0.00138 0.01604
Si8 0.00685 -0.00267 -0.04814
Si9 -0.00290 -0.00896 0.01519
Si10 0.04390 0.04893 -0.67612
Si11 -0.00026 0.00327 0.01809
Si12 -0.00464 -0.00604 -0.02668
Ge1 -0.00248 -0.00400 0.01229
Ge2 0.00087 0.01047 0.00987
Ge3 -0.03497 -0.05990 -0.02003
Ge4 0.00460 -0.00104 -0.00490
Sn1 -0.00457 0.03503 0.02149
Sn2 0.00121 -0.00003 0.00737
Sn3 -0.00440 0.00136 0.01076
Sn4 0.01964 -0.01988 0.01874

Si10 moved by 0.00086 0.00142 -0.01491
O1 0.00265 -0.00095 0.00629
O2 -0.00474 -0.00522 0.00547
O3 -0.00180 0.00711 0.00841
O4 0.00136 -0.00048 0.00180
O5 0.00034 0.00959 0.02089
O6 -0.00340 -0.00777 0.00212
O7 0.00108 0.00022 0.00690
O8 0.00012 0.00275 0.00755
O9 0.00129 -0.00264 0.00654
O10 0.00674 0.00031 0.01108
O11 -0.00468 -0.00550 0.01202
O12 0.00080 0.00104 -0.00022
O13 0.00403 -0.01199 0.00541
O14 -0.00443 0.02063 0.00430
O15 0.00398 -0.00028 0.01147
O16 -0.00097 0.00398 0.00854
O17 -0.00571 -0.00998 0.00602
O18 -0.00161 -0.00146 0.00886
O19 0.00158 -0.00106 0.00062
O20 0.14728 0.03985 -0.21828
O21 -0.00306 -0.02564 -0.02665
O22 -0.00002 -0.00217 0.00292
O23 -0.00357 -0.00055 0.01329
O24 -0.00023 -0.01110 -0.01892
O25 -0.02770 0.00920 -0.06653
O26 0.00207 0.00612 0.00235
O27 0.00127 -0.00500 0.00275
O28 -0.00308 -0.00153 -0.01207
O29 0.00301 0.00178 -0.01278
O30 -0.00048 0.00085 0.00213
O31 0.00395 -0.00431 0.00900
O32 -0.00825 0.00214 -0.05461
O33 -0.12436 -0.02618 -0.32748
O34 0.00119 0.00141 0.00599
O35 -0.00251 -0.00283 0.00347
O36 0.01067 0.01414 -0.01494
Si1 0.00175 0.00284 -0.01426
Si2 -0.00195 -0.00008 -0.01575
Si3 0.00036 -0.00141 -0.01260
Si4 -0.00470 0.00155 -0.01771
Si5 0.00259 -0.00873 -0.00905
Si6 0.00171 0.00076 -0.01764
Si7 0.00117 0.00028 -0.01677
Si8 -0.00341 0.00497 0.04226
Si9 -0.00090 0.00213 -0.00904
Si10 -0.00785 -0.03871 0.69332
Si11 -0.00150 0.00223 -0.02311
Si12 0.00422 0.00090 0.02963
Ge1 -0.00008 0.00120 -0.01251
Ge2 -0.00245 -0.00568 -0.01051
Ge3 0.03625 0.05689 0.01813
Ge4 -0.00470 0.00179 0.00760
Sn1 0.00038 -0.03588 -0.01967
Sn2 0.00317 0.00123 -0.00845
Sn3 -0.00308 0.00095 -0.00587
Sn4 -0.01378 0.01832 -0.02170

Si11 moved by 0.01500 -0.00002 -0.00001
O1 0.00012 -0.00029 -0.00071
O2 -0.00219 -0.00401 -0.00174
O3 -0.00089 0.00435 -0.00045
O4 -0.00184 -0.00038 -0.00419
O5 0.00131 0.00784 0.00720
O6 -0.00218 -0.00954 -0.01156
O7 -0.00154 0.00124 -0.00025
O8 0.00261 0.00374 0.00059
O9 0.00216 -0.00578 -0.00145
O10 0.00458 0.00062 0.00489
O11 -0.00325 -0.00387 0.00697
O12 0.00245 0.00392 -0.00594
O13 0.00389 -0.01341 0.00040
O14 -0.00475 0.01900 -0.00094
O15 0.00413 -0.00302 0.00156
O16 -0.00197 0.00100 -0.00071
O17 -0.00077 -0.00138 -0.00190
O18 0.00211 0.00049 -0.00185
O19 -0.00189 0.00222 -0.00116
O20 -0.00168 -0.00092 0.00169
O21 0.00056 0.00114 -0.00221
O22 0.30645 0.00188 0.11750
O23 0.04092 0.01762 0.02117
O24 -0.00126 -0.00328 -0.00526
O25 -0.00094 -0.00025 0.00061
O26 0.00833 0.00769 -0.00038
O27 -0.01701 0.00970 0.00472
O28 0.00126 0.00166 0.00306
O29 0.00022 -0.00148 0.00267
O30 0.15674 0.09639 -0.13872
O31 0.07354 -0.10324 0.02186
O32 -0.00182 0.00755 -0.00166
O33 0.00054 -0.00016 0.00084
O34 0.00336 0.00210 0.00391
O35 -0.01263 0.01464 -0.01083
O36 0.00017 -0.00066 0.00289
Si1 -0.00130 -0.00058 0.00084
Si2 -0.00123 0.00031 -0.00220
Si3 0.00156 -0.00119 0.00258
Si4 -0.00364 0.00336 -0.00356
Si5 0.00401 -0.00639 0.00639
Si6 0.00035 0.00077 0.00004
Si7 -0.00047 0.00081 0.00032
Si8 0.00194 0.00121 -0.00193
Si9 0.15365 -0.03722 0.00855
Si10 0.00331 0.00125 0.00203
Si11 -0.70489 -0.00832 -0.01925
Si12 -0.00016 -0.00266 0.00228
Ge1 -0.00133 -0.00144 0.00052
Ge2 -0.01318 -0.00261 -0.00725
Ge3 0.00009 -0.00686 -0.01227
Ge4 0.00338 -0.00351 0.00265
Sn1 -0.00212 -0.00048 0.00134
Sn2 -0.00384 -0.00084 -0.00074
Sn3 0.00206 0.01191 0.01020
Sn4 0.00293 -0.00063 -0.00113

Si11 moved by -0.01500 0.00002 0.00001
O1 0.00033 -0.00040 -0.00013
O2 -0.00234 -0.00391 -0.00102
O3 -0.00150 0.00448 0.00175
O4 -0.00166 -0.00033 -0.00366
O5 0.00117 0.00810 0.00857
O6 -0.00205 -0.00947 -0.01083
O7 -0.00148 0.00175 0.00022
O8 0.00242 0.00365 0.00116
O9 0.00212 -0.00554 -0.00076
O10 0.00483 -0.00036 0.00603
O11 -0.00352 -0.00475 0.00555
O12 0.00235 0.00382 -0.00539
O13 0.00391 -0.01326 0.00085
O14 -0.00427 0.01940 -0.00066
O15 -0.00014 0.00021 0.00266
O16 -0.00181 0.00106 0.00009
O17 -0.00098 -0.00152 -0.00130
O18 0.00021 0.00189 0.00512
O19 0.00358 -0.00514 -0.00086
O20 -0.00053 -0.00285 -0.00202
O21 -0.00145 0.00378 0.00351
O22 -0.28096 -0.00459 -0.11102
O23 -0.04021 -0.00498 -0.00378
O24 -0.00115 -0.00648 -0.00511
O25 -0.00034 0.00089 -0.00042
O26 -0.00571 -0.00332 0.00285
O27 0.01804 -0.01265 -0.00509
O28 0.00141 0.00203 0.00385
O29 0.00012 -0.00160 0.00334
O30 -0.15971 -0.09829 0.14088
O31 -0.06705 0.08371 -0.01841
O32 -0.00097 0.00787 -0.00009
O33 0.00108 0.00015 0.00008
O34 -0.00492 -0.00189 -0.00743
O35 0.01267 -0.01308 0.00415
O36 -0.00024 -0.00119 0.00412
Si1 0.00313 0.00438 -0.00257
Si2 -0.00130 0.00030 -0.00346
Si3 0.00080 -0.00184 0.00125
Si4 -0.00373 0.00311 -0.00503
Si5 0.00219 -0.00700 0.00574
Si6 0.00075 0.00002 -0.00184
Si7 -0.00039 0.00087 -0.00104
Si8 0.00153 0.00114 -0.00406
Si9 -0.15669 0.02941 -0.00097
Si10 -0.00174 -0.00171 0.00025
Si11 0.67667 0.02120 -0.01575
Si12 -0.00023 -0.00226 0.00060
Ge1 -0.00126 -0.00139 -0.00070
Ge2 0.01142 0.00722 0.00667
Ge3 0.00111 0.00385 0.01069
Ge4 -0.00334 0.00401 0.00013
Sn1 -0.00199 0.00001 0.00068
Sn2 0.00816 0.00202 -0.00034
Sn3 -0.00953 -0.00960 -0.00528
Sn4 0.00318 -0.00093 -0.00174

Si11 moved by -0.00077 0.01498 0.00000
O1 -0.00028 -0.00008 -0.00175
O2 -0.00177 -0.00383 -0.00287
O3 -0.00082 0.00404 -0.00149
O4 -0.00217 -0.00059 -0.00508
O5 0.00145 0.00758 0.00515
O6 -0.00189 -0.00973 -0.01352
O7 -0.00203 0.00120 -0.00143
O8 0.00297 0.00391 -0.00040
O9 0.00224 -0.00619 -0.00249
O10 0.00386 0.00113 0.00451
O11 -0.00253 -0.00249 0.00554
O12 0.00258 0.00406 -0.00673
O13 0.00389 -0.01364 -0.00037
O14 -0.00470 0.01851 -0.00165
O15 0.00344 -0.00534 -0.00104
O16 -0.00262 0.00126 -0.00202
O17 -0.00025 -0.00088 -0.00263
O18 0.00456 0.00617 -0.00313
O19 0.01051 -0.02915 0.00095
O20 0.00895 0.00963 -0.00535
O21 0.00230 -0.00482 -0.00843
O22 -0.03703 0.06555 -0.01352
O23 0.00926 0.13694 0.14824
O24 -0.00313 -0.01148 0.00062
O25 -0.00735 0.00678 -0.01310
O26 -0.01626 -0.02373 0.00969
O27 0.00003 -0.02299 -0.00552
O28 0.00277 -0.00070 0.00441
O29 -0.00148 -0.00343 0.00367
O30 0.08735 0.11330 -0.09661
O31 -0.09968 0.35386 -0.05923
O32 0.00043 0.01136 0.00307
O33 -0.00076 0.00175 -0.00200
O34 -0.00921 -0.01906 -0.02296
O35 -0.00715 -0.00984 0.00701
O36 0.00045 -0.00138 0.00157
Si1 -0.00043 -0.00215 0.00313
Si2 -0.00114 0.00030 -0.00004
Si3 0.00175 -0.00075 0.00461
Si4 -0.00346 0.00380 -0.00133
Si5 0.00330 -0.00654 0.00774
Si6 0.00026 0.00069 0.00271
Si7 -0.00068 0.00075 0.00272
Si8 0.00242 0.00774 0.00201
Si9 0.01506 0.01810 -0.01792
Si10 0.00343 -0.01267 0.00064
Si11 0.02873 -0.74780 0.02103
Si12 -0.00061 -0.00005 -0.00519
Ge1 -0.00142 -0.00138 0.00218
Ge2 0.01899 0.11352 0.00932
Ge3 -0.01406 -0.00921 0.03441
Ge4 0.00115 0.04569 -0.00200
Sn1 -0.00175 -0.00012 0.00338
Sn2 0.00085 0.01811 -0.00024
Sn3 -0.00138 -0.00375 0.01185
Sn4 0.00303 -0.00194 -0.00014

Si11 moved by 0.00077 -0.01498 0.00000
O1 0.00072 -0.00061 0.00090
O2 -0.00275 -0.00409 0.00009
O3 -0.00156 0.00478 0.00279
O4 -0.00134 -0.00013 -0.00278
O5 0.00104 0.00835 0.01060
O6 -0.00233 -0.00928 -0.00890
O7 -0.00100 0.00180 0.00139
O8 0.00206 0.00348 0.00214
O9 0.00203 -0.00513 0.00027
O10 0.00555 -0.00088 0.00641
O11 -0.00424 -0.00613 0.00698
O12 0.00222 0.00368 -0.00461
O13 0.00391 -0.01303 0.00161
O14 -0.00432 0.01989 0.00003
O15 0.00051 0.00255 0.00524
O16 -0.00117 0.00079 0.00139
O17 -0.00150 -0.00202 -0.00059
O18 -0.00222 -0.00374 0.00640
O19 -0.00876 0.02645 -0.00288
O20 -0.01121 -0.01337 0.00493
O21 -0.00320 0.00968 0.00972
O22 0.02876 -0.06646 0.00380
O23 -0.00958 -0.12757 -0.14190
O24 0.00075 0.00174 -0.01093
O25 0.00605 -0.00612 0.01323
O26 0.01876 0.02796 -0.00721
O27 0.00105 0.01955 0.00499
O28 -0.00009 0.00439 0.00250
O29 0.00181 0.00034 0.00236
O30 -0.08730 -0.10758 0.09190
O31 0.09292 -0.33840 0.05545
O32 -0.00321 0.00411 -0.00482
O33 0.00239 -0.00176 0.00286
O34 0.00757 0.01913 0.01933
O35 0.00728 0.01119 -0.01358
O36 -0.00052 -0.00048 0.00543
Si1 0.00226 0.00596 -0.00487
Si2 -0.00138 0.00030 -0.00559
Si3 0.00061 -0.00229 -0.00075
Si4 -0.00390 0.00268 -0.00723
Si5 0.00291 -0.00684 0.00439
Si6 0.00084 0.00010 -0.00449
Si7 -0.00018 0.00094 -0.00342
Si8 0.00106 -0.00537 -0.00801
Si9 -0.01876 -0.02419 0.02437
Si10 -0.00194 0.01215 0.00174
Si11 -0.01128 0.71716 -0.01307
Si12 0.00023 -0.00491 0.00800
Ge1 -0.00117 -0.00146 -0.00235
Ge2 -0.02079 -0.10764 -0.01015
Ge3 0.01545 0.00627 -0.03605
Ge4 -0.00126 -0.04507 0.00471
Sn1 -0.00235 -0.00034 -0.00135
Sn2 0.00353 -0.01685 -0.00076
Sn3 -0.00603 0.00590 -0.00696
Sn4 0.00309 0.00037 -0.00271

Si11 moved by -0.00086 -0.00142 0.01491
O1 -0.00227 0.00081 -0.00716
O2 0.00000 -0.00297 -0.00769
O3 -0.00036 0.00111 -0.00807
O4 -0.00381 -0.00098 -0.00944
O5 0.00220 0.00615 -0.00497
O6 -0.00074 -0.01105 -0.02471
O7 -0.00360 0.00249 -0.00623
O8 0.00493 0.00480 -0.00574
O9 0.00281 -0.00870 -0.00842
O10 0.00268 0.00116 -0.00028
O11 -0.00160 -0.00327 -0.00059
O12 0.00342 0.00507 -0.01109
O13 0.00377 -0.01449 -0.00423
O14 -0.00467 0.01882 -0.00557
O15 0.00091 -0.00297 -0.00543
O16 -0.00425 0.00056 -0.00927
O17 0.00201 0.00125 -0.00762
O18 -0.00160 -0.00117 -0.00748
O19 0.00150 0.00379 0.01061
O20 0.01094 0.00590 -0.01447
O21 0.00407 -0.01023 -0.01242
O22 0.11968 -0.01149 0.09977
O23 0.00395 0.13415 0.28928
O24 -0.00442 -0.00640 0.00590
O25 -0.00645 0.00347 -0.01595
O26 0.00077 0.00651 0.01113
O27 0.00765 0.02099 0.04003
O28 0.00169 0.00036 0.00161
O29 -0.00109 -0.00212 0.00140
O30 -0.16463 -0.11651 0.21513
O31 0.02586 -0.09408 0.07217
O32 -0.00063 0.01639 -0.00306
O33 -0.00239 0.00124 -0.01186
O34 0.00684 0.00294 0.01909
O35 0.00846 0.01749 -0.00939
O36 0.00188 0.00001 -0.00262
Si1 0.00018 0.00091 0.01627
Si2 -0.00052 0.00013 0.01105
Si3 0.00177 -0.00196 0.01484
Si4 -0.00273 0.00534 0.00995
Si5 0.00321 -0.00621 0.02204
Si6 -0.00093 0.00129 0.01546
Si7 -0.00204 0.00104 0.01591
Si8 0.00233 0.00747 0.00947
Si9 -0.03744 -0.05994 -0.02658
Si10 0.00285 -0.01283 0.02055
Si11 0.04477 0.10318 -0.71918
Si12 0.00009 -0.00859 -0.00149
Ge1 -0.00195 -0.00177 0.01217
Ge2 -0.00836 -0.01211 -0.02950
Ge3 -0.02088 0.01575 0.07205
Ge4 0.00799 -0.00125 -0.02768
Sn1 -0.00198 0.00062 0.01010
Sn2 0.00293 -0.01311 0.00087
Sn3 -0.00558 0.01594 0.00475
Sn4 0.00273 -0.00296 0.00664

Si11 moved by 0.00086 0.00142 -0.01491
O1 0.00271 -0.00151 0.00631
O2 -0.00453 -0.00496 0.00494
O3 -0.00202 0.00770 0.00933
O4 0.00031 0.00027 0.00159
O5 0.00028 0.00977 0.02073
O6 -0.00348 -0.00795 0.00230
O7 0.00059 0.00049 0.00621
O8 0.00010 0.00259 0.00748
O9 0.00146 -0.00263 0.00620
O10 0.00672 -0.00087 0.01119
O11 -0.00515 -0.00534 0.01308
O12 0.00138 0.00267 -0.00024
O13 0.00403 -0.01218 0.00548
O14 -0.00436 0.01961 0.00397
O15 0.00308 0.00015 0.00968
O16 0.00047 0.00150 0.00865
O17 -0.00376 -0.00416 0.00441
O18 0.00380 0.00347 0.01065
O19 0.00026 -0.00673 -0.01256
O20 -0.01329 -0.00967 0.01415
O21 -0.00495 0.01515 0.01366
O22 -0.12265 0.00988 -0.10935
O23 -0.00511 -0.13823 -0.29584
O24 0.00205 -0.00341 -0.01641
O25 0.00519 -0.00281 0.01624
O26 0.00182 -0.00216 -0.00870
O27 -0.00649 -0.02427 -0.04057
O28 0.00097 0.00332 0.00526
O29 0.00143 -0.00096 0.00458
O30 0.15448 0.11221 -0.21349
O31 -0.02112 0.07330 -0.06743
O32 -0.00215 -0.00106 0.00129
O33 0.00403 -0.00126 0.01279
O34 -0.00836 -0.00276 -0.02245
O35 -0.00837 -0.01601 0.00297
O36 -0.00194 -0.00184 0.00960
Si1 0.00164 0.00286 -0.01790
Si2 -0.00200 0.00048 -0.01669
Si3 0.00058 -0.00107 -0.01104
Si4 -0.00463 0.00114 -0.01853
Si5 0.00299 -0.00723 -0.00990
Si6 0.00202 -0.00047 -0.01726
Si7 0.00117 0.00064 -0.01662
Si8 0.00114 -0.00515 -0.01542
Si9 0.03339 0.05301 0.03240
Si10 -0.00136 0.01247 -0.01831
Si11 -0.03331 -0.07086 0.72604
Si12 -0.00048 0.00376 0.00447
Ge1 -0.00064 -0.00106 -0.01234
Ge2 0.00677 0.01669 0.02885
Ge3 0.02247 -0.01954 -0.07447
Ge4 -0.00808 0.00198 0.03061
Sn1 -0.00213 -0.00111 -0.00808
Sn2 0.00146 0.01428 -0.00203
Sn3 -0.00184 -0.01354 -0.00001
Sn4 0.00338 0.00141 -0.00950

Si12 moved by 0.01500 -0.00002 -0.00001
O1 0.00017 -0.00062 -0.00078
O2 -0.00212 -0.00389 -0.00180
O3 -0.00117 0.00427 0.00015
O4 -0.00187 0.00009 -0.00452
O5 0.00119 0.00790 0.00735
O6 -0.00199 -0.00968 -0.01216
O7 -0.00167 0.00159 -0.00044
O8 0.00263 0.00365 0.00037
O9 0.00238 -0.00589 -0.00235
O10 0.00457 0.00010 0.00508
O11 -0.00330 -0.00424 0.00587
O12 0.00231 0.00432 -0.00488
O13 0.00365 -0.01358 0.00040
O14 -0.00452 0.01908 -0.00114
O15 0.00185 -0.00143 0.00153
O16 0.00052 -0.00082 -0.00118
O17 0.00160 -0.00188 -0.00546
O18 0.00133 0.00133 0.00118
O19 0.00011 -0.00147 -0.00143
O20 0.00492 0.00290 -0.00146
O21 -0.01766 0.01365 0.00534
O22 -0.00249 -0.00122 -0.00453
O23 -0.00022 0.00659 0.00784
O24 0.04163 0.01041 0.01738
O25 -0.00317 0.00284 0.00031
O26 0.00142 0.00356 0.00286
O27 0.00207 -0.00341 -0.00381
O28 0.29036 -0.00277 0.10737
O29 0.15805 0.09383 -0.13780
O30 0.00168 0.00280 -0.00437
O31 0.00208 -0.00960 0.00095
O32 0.05860 -0.06959 0.01341
O33 0.00484 0.00257 0.00532
O34 -0.00116 0.00002 -0.00158
O35 0.00036 0.00107 -0.00414
O36 -0.01247 0.01280 -0.00394
Si1 0.00086 0.00185 0.00001
Si2 -0.00081 0.00062 -0.00193
Si3 0.00123 -0.00151 0.00285
Si4 -0.00282 0.00372 -0.00364
Si5 0.00314 -0.00652 0.00712
Si6 0.00052 0.00032 0.00010
Si7 -0.00071 0.00128 0.00085
Si8 0.15511 -0.02995 0.00185
Si9 -0.00159 -0.00292 0.00462
Si10 -0.00852 -0.00738 -0.00451
Si11 -0.00085 0.00239 -0.00222
Si12 -0.67786 -0.02802 0.00477
Ge1 -0.00365 -0.00413 0.00097
Ge2 0.00210 0.00321 0.00103
Ge3 0.00347 -0.00386 -0.00110
Ge4 -0.00239 -0.00564 -0.00658
Sn1 -0.00876 -0.00099 0.00071
Sn2 0.00213 0.00033 0.00002
Sn3 -0.00388 0.00123 0.00291
Sn4 0.00876 0.01066 0.00729

Si12 moved by -0.01500 0.00002 0.00001
O1 0.00027 -0.00007 -0.00006
O2 -0.00240 -0.00404 -0.00096
O3 -0.00122 0.00456 0.00115
O4 -0.00164 -0.00081 -0.00332
O5 0.00130 0.00803 0.00841
O6 -0.00224 -0.00933 -0.01024
O7 -0.00135 0.00141 0.00041
O8 0.00240 0.00374 0.00138
O9 0.00190 -0.00544 0.00014
O10 0.00484 0.00015 0.00585
O11 -0.00347 -0.00438 0.00665
O12 0.00249 0.00341 -0.00645
O13 0.00415 -0.01308 0.00086
O14 -0.00451 0.01933 -0.00046
O15 0.00213 -0.00138 0.00269
O16 -0.00432 0.00289 0.00057
O17 -0.00337 -0.00102 0.00228
O18 0.00098 0.00104 0.00209
O19 0.00173 -0.00161 -0.00048
O20 -0.00730 -0.00677 0.00108
O21 0.01687 -0.00906 -0.00405
O22 -0.00249 -0.00059 -0.00384
O23 0.00046 0.00430 0.00611
O24 -0.04484 -0.02173 -0.03090
O25 0.00205 -0.00235 -0.00002
O26 0.00103 0.00072 -0.00045
O27 -0.00095 0.00012 0.00342
O28 -0.31961 0.00831 -0.11505
O29 -0.15133 -0.08949 0.13361
O30 0.00180 0.00282 -0.00384
O31 0.00278 -0.01006 0.00249
O32 -0.06307 0.08615 -0.01539
O33 -0.00326 -0.00266 -0.00447
O34 -0.00043 0.00013 -0.00199
O35 -0.00013 0.00051 -0.00248
O36 0.01260 -0.01464 0.01102
Si1 0.00098 0.00196 -0.00174
Si2 -0.00172 -0.00002 -0.00373
Si3 0.00113 -0.00153 0.00098
Si4 -0.00455 0.00276 -0.00494
Si5 0.00306 -0.00688 0.00500
Si6 0.00058 0.00048 -0.00190
Si7 -0.00015 0.00040 -0.00158
Si8 -0.15245 0.03330 -0.00924
Si9 -0.00223 -0.00389 0.00153
Si10 0.01010 0.00707 0.00681
Si11 -0.00092 0.00323 -0.00274
Si12 0.70594 0.01353 0.02759
Ge1 0.00107 0.00131 -0.00115
Ge2 -0.00379 0.00150 -0.00159
Ge3 -0.00215 0.00106 -0.00042
Ge4 0.00251 0.00638 0.00939
Sn1 0.00472 0.00053 0.00131
Sn2 0.00225 0.00087 -0.00110
Sn3 -0.00360 0.00107 0.00198
Sn4 -0.00264 -0.01225 -0.01019

Si12 moved by -0.00077 0.01498 0.00000
O1 -0.00016 -0.00078 -0.00173
O2 -0.00179 -0.00370 -0.00268
O3 -0.00111 0.00396 -0.00078
O4 -0.00273 0.00074 -0.00494
O5 0.00138 0.00777 0.00566
O6 -0.00183 -0.00993 -0.01393
O7 -0.00203 0.00180 -0.00137
O8 0.00293 0.00373 -0.00047
O9 0.00259 -0.00627 -0.00335
O10 0.00430 -0.00005 0.00434
O11 -0.00317 -0.00415 0.00519
O12 0.00327 0.00595 -0.00626
O13 0.00364 -0.01385 -0.00011
O14 -0.00450 0.01884 -0.00182
O15 0.00122 -0.00115 0.00040
O16 0.00017 -0.00327 -0.00286
O17 0.00235 0.00424 -0.00635
O18 0.00177 0.00178 0.00044
O19 -0.00433 0.00300 -0.01406
O20 -0.02105 -0.02956 0.01062
O21 -0.00124 -0.01917 -0.00487
O22 -0.00114 -0.00330 -0.00331
O23 -0.00155 -0.00079 0.01256
O24 0.01354 0.12465 0.13694
O25 0.01071 -0.03156 0.00103
O26 0.01069 0.01357 -0.00324
O27 0.00316 -0.00794 -0.00854
O28 -0.03770 0.06610 -0.00792
O29 0.08682 0.10719 -0.09059
O30 0.00018 0.00100 -0.00358
O31 0.00430 -0.00639 0.00584
O32 -0.08057 0.35005 -0.04973
O33 -0.00924 -0.02304 -0.02304
O34 -0.00191 0.00153 -0.00381
O35 0.00057 0.00037 -0.00516
O36 -0.00710 -0.01161 0.01345
Si1 0.00075 0.00188 0.00149
Si2 -0.00073 0.00107 -0.00058
Si3 0.00130 -0.00153 0.00478
Si4 -0.00326 0.00333 -0.00267
Si5 0.00325 -0.00613 0.00907
Si6 0.00040 0.00015 0.00224
Si7 -0.00085 0.00149 0.00305
Si8 0.01702 0.02479 -0.02390
Si9 -0.00127 0.00270 0.00769
Si10 0.02327 0.12180 0.01103
Si11 -0.00109 0.00527 -0.00845
Si12 0.00494 -0.73083 0.01400
Ge1 -0.00305 -0.00589 0.00327
Ge2 0.00137 -0.00920 -0.00055
Ge3 0.00163 0.04347 -0.00527
Ge4 -0.01543 -0.00537 0.03655
Sn1 -0.00337 0.01753 0.00160
Sn2 0.00254 0.00059 0.00173
Sn3 -0.00369 0.00010 0.00372
Sn4 0.00579 -0.00501 0.00927

Si12 moved by 0.00077 -0.01498 0.00000
O1 0.00061 0.00008 0.00090
O2 -0.00273 -0.00423 -0.00006
O3 -0.00128 0.00487 0.00209
O4 -0.00077 -0.00144 -0.00290
O5 0.00110 0.00817 0.01012
O6 -0.00240 -0.00907 -0.00845
O7 -0.00098 0.00119 0.00135
O8 0.00210 0.00365 0.00224
O9 0.00169 -0.00505 0.00114
O10 0.00511 0.00031 0.00659
O11 -0.00361 -0.00448 0.00734
O12 0.00153 0.00179 -0.00507
O13 0.00416 -0.01280 0.00137
O14 -0.00453 0.01957 0.00022
O15 0.00276 -0.00165 0.00384
O16 -0.00392 0.00531 0.00226
O17 -0.00413 -0.00721 0.00315
O18 0.00053 0.00059 0.00285
O19 0.00619 -0.00610 0.01222
O20 0.01886 0.02591 -0.01107
O21 0.00038 0.02424 0.00632
O22 -0.00385 0.00149 -0.00507
O23 0.00177 0.01167 0.00133
O24 -0.01504 -0.13292 -0.14010
O25 -0.01191 0.03188 -0.00082
O26 -0.00818 -0.00931 0.00574
O27 -0.00204 0.00470 0.00815
O28 0.04364 -0.06354 0.01610
O29 -0.08316 -0.11029 0.09318
O30 0.00331 0.00463 -0.00464
O31 0.00054 -0.01332 -0.00242
O32 0.08759 -0.37267 0.05441
O33 0.01096 0.02318 0.02408
O34 0.00032 -0.00139 0.00029
O35 -0.00034 0.00121 -0.00146
O36 0.00713 0.00999 -0.00648
Si1 0.00109 0.00194 -0.00324
Si2 -0.00179 -0.00047 -0.00511
Si3 0.00105 -0.00150 -0.00097
Si4 -0.00411 0.00313 -0.00593
Si5 0.00295 -0.00728 0.00303
Si6 0.00071 0.00064 -0.00407
Si7 -0.00001 0.00021 -0.00381
Si8 -0.01364 -0.02317 0.01760
Si9 -0.00254 -0.00954 -0.00155
Si10 -0.02157 -0.12352 -0.00846
Si11 -0.00069 0.00039 0.00355
Si12 -0.02304 0.76522 -0.02291
Ge1 0.00048 0.00307 -0.00344
Ge2 -0.00299 0.01399 -0.00011
Ge3 -0.00021 -0.04642 0.00381
Ge4 0.01537 0.00601 -0.03365
Sn1 -0.00073 -0.01806 0.00032
Sn2 0.00184 0.00060 -0.00283
Sn3 -0.00379 0.00222 0.00116
Sn4 0.00025 0.00362 -0.01212

Si12 moved by -0.00086 -0.00142 0.01491
O1 -0.00180 0.00049 -0.00671
O2 0.00042 -0.00254 -0.00868
O3 -0.00056 0.00155 -0.00747
O4 -0.00389 0.00071 -0.00976
O5 0.00237 0.00637 -0.00636
O6 -0.00073 -0.01151 -0.02500
O7 -0.00431 0.00294 -0.00743
O8 0.00480 0.00447 -0.00558
O9 0.00315 -0.00965 -0.01026
O10 0.00256 -0.00027 -0.00041
O11 -0.00208 -0.00312 0.00035
O12 0.00409 0.00508 -0.01267
O13 0.00359 -0.01356 -0.00424
O14 -0.00455 0.01767 -0.00618
O15 -0.00069 -0.00201 -0.00773
O16 -0.00338 -0.00044 -0.00820
O17 -0.00412 -0.00478 -0.01169
O18 0.00432 0.00437 -0.00571
O19 -0.00377 0.00026 -0.01645
O20 -0.00155 0.00266 0.01086
O21 0.00606 0.02531 0.04100
O22 -0.00229 -0.00208 -0.00612
O23 -0.00346 0.00403 0.01907
O24 0.01728 0.13204 0.28814
O25 0.00069 0.00491 0.01205
O26 0.01419 0.01033 -0.01273
O27 0.00516 -0.01385 -0.01288
O28 0.12019 -0.01227 0.10441
O29 -0.14914 -0.10737 0.20856
O30 0.00060 0.00247 -0.00586
O31 0.00293 -0.00119 -0.00056
O32 0.01608 -0.07076 0.06721
O33 0.00904 0.00414 0.02289
O34 -0.00354 0.00098 -0.01396
O35 0.00217 0.00195 -0.00983
O36 0.00804 0.01455 -0.00115
Si1 0.00001 0.00113 0.01281
Si2 -0.00063 -0.00011 0.01017
Si3 0.00199 -0.00173 0.01734
Si4 -0.00299 0.00381 0.01207
Si5 0.00372 -0.00442 0.02169
Si6 -0.00067 -0.00010 0.01698
Si7 -0.00260 0.00267 0.01647
Si8 -0.03398 -0.05317 -0.03370
Si9 -0.00137 0.00245 0.01563
Si10 -0.00704 -0.01738 -0.02847
Si11 -0.00004 -0.00396 -0.00554
Si12 0.02249 0.07405 -0.70754
Ge1 -0.00231 -0.00261 0.01859
Ge2 0.00021 -0.00920 0.01986
Ge3 0.00749 -0.00419 -0.03216
Ge4 -0.02176 0.01959 0.07381
Sn1 -0.00077 -0.01344 0.00145
Sn2 0.00201 0.00145 0.00901
Sn3 -0.00373 -0.00114 0.01113
Sn4 0.00209 0.01440 -0.00048

Si12 moved by 0.00086 0.00142 -0.01491
O1 0.00224 -0.00117 0.00585
O2 -0.00495 -0.00539 0.00594
O3 -0.00182 0.00728 0.00878
O4 0.00039 -0.00147 0.00192
O5 0.00011 0.00956 0.02215
O6 -0.00350 -0.00749 0.00262
O7 0.00130 0.00005 0.00741
O8 0.00023 0.00293 0.00732
O9 0.00111 -0.00165 0.00809
O10 0.00685 0.00053 0.01134
O11 -0.00469 -0.00550 0.01217
O12 0.00069 0.00264 0.00136
O13 0.00421 -0.01312 0.00549
O14 -0.00447 0.02074 0.00458
O15 0.00467 -0.00080 0.01196
O16 -0.00040 0.00252 0.00755
O17 0.00249 0.00198 0.00867
O18 -0.00202 -0.00199 0.00899
O19 0.00561 -0.00338 0.01449
O20 -0.00078 -0.00650 -0.01120
O21 -0.00700 -0.02037 -0.03954
O22 -0.00268 0.00028 -0.00221
O23 0.00367 0.00691 -0.00498
O24 -0.01710 -0.12732 -0.27861
O25 -0.00189 -0.00441 -0.01182
O26 -0.01155 -0.00605 0.01510
O27 -0.00405 0.01055 0.01256
O28 -0.11900 0.01580 -0.09604
O29 0.16290 0.11406 -0.21226
O30 0.00287 0.00316 -0.00231
O31 0.00191 -0.01839 0.00400
O32 -0.01884 0.08770 -0.07027
O33 -0.00749 -0.00420 -0.02220
O34 0.00195 -0.00082 0.01039
O35 -0.00195 -0.00039 0.00324
O36 -0.00797 -0.01630 0.00795
Si1 0.00183 0.00268 -0.01456
Si2 -0.00189 0.00071 -0.01580
Si3 0.00037 -0.00130 -0.01353
Si4 -0.00438 0.00271 -0.02067
Si5 0.00248 -0.00898 -0.00959
Si6 0.00177 0.00090 -0.01881
Si7 0.00175 -0.00103 -0.01720
Si8 0.03767 0.05562 0.02802
Si9 -0.00245 -0.00924 -0.00954
Si10 0.00853 0.01708 0.03085
Si11 -0.00172 0.00949 0.00046
Si12 -0.03764 -0.10553 0.69880
Ge1 -0.00024 -0.00016 -0.01892
Ge2 -0.00185 0.01384 -0.02038
Ge3 -0.00607 0.00117 0.03047
Ge4 0.02156 -0.01805 -0.07021
Sn1 -0.00334 0.01299 0.00067
Sn2 0.00237 -0.00023 -0.01010
Sn3 -0.00374 0.00343 -0.00624
Sn4 0.00393 -0.01606 -0.00219

Ge1 moved by 0.01500 -0.00002 -0.00001
O1 0.00102 0.00105 0.00133
O2 -0.00378 -0.00500 -0.00074
O3 -0.00164 0.00541 0.00207
O4 0.06787 -0.10206 0.02188
O5 -0.01453 0.00551 0.02187
O6 -0.00098 -0.01180 -0.01396
O7 -0.00082 0.00120 0.00120
O8 0.00065 0.00364 0.00001
O9 0.02756 0.00709 0.02267
O10 0.00459 0.00027 0.00551
O11 -0.00323 -0.00419 0.00625
O12 0.27225 0.09406 0.02593
O13 -0.00794 -0.02831 0.00517
O14 -0.00444 0.01853 -0.00078
O15 0.00221 -0.00146 0.00262
O16 -0.00400 -0.00225 -0.00142
O17 0.04753 0.05319 -0.08727
O18 0.00102 0.00115 0.00205
O19 0.00099 -0.00157 -0.00074
O20 -0.00130 -0.00197 0.00036
O21 -0.00070 0.00250 0.00110
O22 -0.00239 -0.00088 -0.00391
O23 0.00004 0.00553 0.00754
O24 -0.00092 -0.00473 -0.00503
O25 -0.00042 0.00037 0.00035
O26 0.00120 0.00214 0.00153
O27 0.00059 -0.00160 0.00008
O28 0.00068 0.00269 0.00487
O29 0.00104 -0.00104 0.00112
O30 0.00166 0.00277 -0.00384
O31 0.00243 -0.00975 0.00196
O32 -0.00090 0.00791 -0.00040
O33 -0.00183 -0.00059 0.00155
O34 -0.00069 0.00008 -0.00135
O35 -0.00002 0.00063 -0.00299
O36 -0.00338 -0.00133 0.00447
Si1 0.00085 0.00134 -0.00170
Si2 0.00728 0.00359 0.00294
Si3 0.00048 -0.00085 0.00123
Si4 0.12958 0.02833 -0.02732
Si5 0.00321 -0.00644 0.00657
Si6 0.00256 0.00039 -0.00434
Si7 -0.00508 -0.00073 -0.00616
Si8 0.00514 0.00187 -0.00215
Si9 -0.00186 -0.00334 0.00250
Si10 0.00005 0.00021 -0.00003
Si11 -0.00092 0.00269 -0.00317
Si12 -0.00256 -0.00435 0.00007
Ge1 -0.53953 -0.06528 0.02543
Ge2 -0.00083 0.00233 -0.00095
Ge3 0.00097 -0.00132 -0.00153
Ge4 -0.00006 0.00038 0.00080
Sn1 -0.00492 -0.00355 -0.00384
Sn2 0.00222 0.00068 -0.00094
Sn3 -0.00373 0.00115 0.00201
Sn4 0.02771 0.00570 -0.01048

Ge1 moved by -0.01500 0.00002 0.00001
O1 -0.00046 -0.00174 -0.00212
O2 -0.00078 -0.00294 -0.00200
O3 -0.00076 0.00344 -0.00075
O4 -0.07298 0.10737 -0.03137
O5 0.01686 0.01034 -0.00583
O6 -0.00319 -0.00726 -0.00852
O7 -0.00218 0.00179 -0.00120
O8 0.00431 0.00365 0.00174
O9 -0.02261 -0.01690 -0.02281
O10 0.00481 -0.00001 0.00541
O11 -0.00353 -0.00443 0.00625
O12 -0.24167 -0.07589 -0.03527
O13 0.01551 0.00154 -0.00393
O14 -0.00458 0.01986 -0.00083
O15 0.00177 -0.00135 0.00160
O16 0.00017 0.00431 0.00084
O17 -0.04735 -0.05591 0.08382
O18 0.00129 0.00123 0.00122
O19 0.00080 -0.00148 -0.00127
O20 -0.00098 -0.00183 -0.00077
O21 -0.00025 0.00245 0.00026
O22 -0.00259 -0.00093 -0.00445
O23 0.00018 0.00538 0.00643
O24 -0.00146 -0.00504 -0.00537
O25 -0.00081 0.00024 -0.00007
O26 0.00134 0.00218 0.00096
O27 0.00059 -0.00173 -0.00053
O28 0.00197 0.00102 0.00204
O29 -0.00068 -0.00203 0.00488
O30 0.00182 0.00285 -0.00437
O31 0.00242 -0.00990 0.00148
O32 -0.00187 0.00749 -0.00137
O33 0.00341 0.00058 -0.00064
O34 -0.00092 0.00007 -0.00221
O35 0.00025 0.00094 -0.00364
O36 0.00328 -0.00055 0.00254
Si1 0.00099 0.00246 -0.00002
Si2 -0.00970 -0.00300 -0.00863
Si3 0.00187 -0.00216 0.00261
Si4 -0.13607 -0.02044 0.01844
Si5 0.00300 -0.00694 0.00560
Si6 -0.00138 0.00038 0.00238
Si7 0.00400 0.00257 0.00556
Si8 -0.00166 0.00047 -0.00383
Si9 -0.00195 -0.00345 0.00366
Si10 0.00140 -0.00066 0.00239
Si11 -0.00085 0.00294 -0.00181
Si12 0.00216 -0.00058 0.00281
Ge1 0.50965 0.04336 -0.02786
Ge2 -0.00076 0.00237 0.00034
Ge3 0.00050 -0.00169 -0.00007
Ge4 -0.00008 0.00034 0.00206
Sn1 0.00082 0.00303 0.00576
Sn2 0.00216 0.00052 -0.00014
Sn3 -0.00375 0.00115 0.00289
Sn4 -0.02145 -0.00748 0.00777

Ge1 moved by -0.00077 0.01498 0.00000
O1 0.01360 -0.02080 -0.00013
O2 -0.00433 -0.00429 0.00413
O3 -0.00316 0.00942 0.00144
O4 -0.11680 0.21240 -0.05121
O5 0.00636 0.02050 0.03693
O6 0.00121 -0.01649 -0.02475
O7 -0.00024 0.00141 0.00445
O8 -0.00400 -0.01414 0.00068
O9 0.01347 0.09572 0.11928
O10 0.00381 -0.00029 0.00381
O11 -0.00254 -0.00412 0.00453
O12 0.09210 0.06894 -0.00592
O13 0.00908 -0.04678 0.00513
O14 -0.00452 0.01401 -0.00099
O15 0.00221 -0.00169 0.00436
O16 0.00138 -0.01611 0.00030
O17 0.04485 0.12500 -0.16016
O18 0.00150 0.00189 0.00119
O19 0.00096 -0.00151 -0.00079
O20 -0.00149 -0.00237 0.00014
O21 -0.00024 0.00250 -0.00166
O22 -0.00240 -0.00092 -0.00403
O23 0.00015 0.00533 0.00719
O24 -0.00077 -0.00434 -0.00497
O25 -0.00008 -0.00177 0.00048
O26 0.00122 0.00222 0.00150
O27 0.00056 -0.00160 -0.00011
O28 0.00019 0.00716 0.00568
O29 0.00201 0.00213 0.00064
O30 0.00167 0.00274 -0.00398
O31 0.00245 -0.00982 0.00192
O32 -0.00193 0.00815 0.00049
O33 0.00920 -0.01159 -0.00186
O34 -0.00070 0.00015 -0.00143
O35 -0.00011 0.00047 -0.00310
O36 -0.00052 -0.00229 -0.00400
Si1 0.00049 -0.00005 0.00030
Si2 0.00106 0.04550 -0.00409
Si3 0.00244 0.00237 -0.00332
Si4 -0.04363 0.01812 -0.04846
Si5 0.00307 -0.00077 0.01399
Si6 0.00540 -0.00871 -0.01693
Si7 -0.01112 0.05819 0.03808
Si8 0.00224 -0.00672 0.00617
Si9 -0.00187 -0.00328 0.00279
Si10 0.00195 0.00207 -0.00106
Si11 -0.00091 0.00286 -0.00280
Si12 -0.00279 -0.00698 -0.00032
Ge1 -0.02140 -0.57124 0.08209
Ge2 -0.00081 0.00229 -0.00084
Ge3 0.00039 0.00041 -0.00076
Ge4 0.00001 0.00013 0.00099
Sn1 -0.00823 0.02747 0.01382
Sn2 0.00205 0.00125 -0.00112
Sn3 -0.00391 0.00031 0.00196
Sn4 0.01143 0.01757 -0.01560

Ge1 moved by 0.00077 -0.01498 0.00000
O1 -0.01323 0.02015 -0.00058
O2 -0.00018 -0.00361 -0.00689
O3 0.00078 -0.00061 -0.00018
O4 0.10131 -0.19806 0.03858
O5 -0.00379 -0.00452 -0.02120
O6 -0.00537 -0.00262 0.00231
O7 -0.00278 0.00160 -0.00450
O8 0.00899 0.02145 0.00116
O9 -0.01003 -0.10897 -0.12804
O10 0.00560 0.00054 0.00711
O11 -0.00423 -0.00450 0.00797
O12 -0.08703 -0.06260 -0.00528
O13 -0.00152 0.02035 -0.00393
O14 -0.00450 0.02439 -0.00062
O15 0.00176 -0.00111 -0.00016
O16 -0.00507 0.01821 -0.00093
O17 -0.04911 -0.12895 0.16396
O18 0.00081 0.00049 0.00207
O19 0.00083 -0.00154 -0.00122
O20 -0.00079 -0.00143 -0.00057
O21 -0.00071 0.00246 0.00301
O22 -0.00258 -0.00090 -0.00435
O23 0.00007 0.00557 0.00676
O24 -0.00161 -0.00543 -0.00543
O25 -0.00116 0.00236 -0.00021
O26 0.00131 0.00210 0.00099
O27 0.00062 -0.00172 -0.00034
O28 0.00246 -0.00343 0.00123
O29 -0.00165 -0.00519 0.00538
O30 0.00181 0.00288 -0.00423
O31 0.00240 -0.00983 0.00151
O32 -0.00086 0.00724 -0.00226
O33 -0.00752 0.01149 0.00268
O34 -0.00090 0.00001 -0.00214
O35 0.00035 0.00111 -0.00353
O36 0.00048 0.00051 0.01098
Si1 0.00135 0.00387 -0.00200
Si2 -0.00353 -0.04508 -0.00167
Si3 -0.00007 -0.00543 0.00716
Si4 0.03630 -0.01185 0.03978
Si5 0.00314 -0.01261 -0.00185
Si6 -0.00429 0.00947 0.01518
Si7 0.01018 -0.05642 -0.03960
Si8 0.00121 0.00897 -0.01214
Si9 -0.00194 -0.00352 0.00339
Si10 -0.00045 -0.00249 0.00347
Si11 -0.00086 0.00277 -0.00215
Si12 0.00241 0.00207 0.00320
Ge1 0.03416 0.55774 -0.07734
Ge2 -0.00078 0.00242 0.00025
Ge3 0.00108 -0.00343 -0.00082
Ge4 -0.00016 0.00059 0.00189
Sn1 0.00404 -0.02797 -0.01176
Sn2 0.00233 -0.00005 0.00005
Sn3 -0.00357 0.00199 0.00295
Sn4 -0.00550 -0.01895 0.01290

Ge1 moved by -0.00086 -0.00142 0.01491
O1 0.01871 -0.01723 0.01796
O2 -0.00016 -0.00050 -0.00884
O3 -0.00135 0.00132 -0.00843
O4 0.03421 -0.05292 0.05052
O5 0.00202 0.01657 0.00993
O6 0.00142 -0.01846 -0.02378
O7 -0.00399 0.00359 -0.00677
O8 -0.00702 -0.01679 0.01004
O9 0.02136 0.09963 0.21771
O10 0.00304 -0.00079 0.00048
O11 -0.00257 -0.00377 0.00083
O12 -0.00420 -0.00724 0.04004
O13 0.00388 -0.00787 0.01095
O14 -0.00419 0.01797 -0.00480
O15 -0.00007 -0.00196 -0.00692
O16 0.00423 0.01569 0.03166
O17 -0.08929 -0.18683 0.32900
O18 0.00399 0.00367 -0.00552
O19 -0.00128 -0.00043 -0.00702
O20 0.00090 -0.00079 -0.00590
O21 -0.00072 -0.00066 -0.00462
O22 -0.00439 -0.00144 -0.00929
O23 0.00104 0.00373 -0.00325
O24 -0.00039 -0.00724 -0.01714
O25 -0.00261 0.00320 -0.00475
O26 0.00337 0.00328 -0.00462
O27 0.00097 -0.00360 -0.00697
O28 0.00115 -0.00185 -0.00366
O29 -0.00213 -0.00514 -0.00338
O30 0.00312 0.00342 -0.00922
O31 0.00235 -0.01083 -0.00270
O32 -0.00094 0.00822 -0.00654
O33 -0.00630 0.01042 -0.00521
O34 -0.00289 -0.00014 -0.01037
O35 0.00256 0.00342 -0.00983
O36 -0.00053 -0.00608 0.00667
Si1 0.00001 0.00296 0.01293
Si2 -0.00558 0.00308 -0.04763
Si3 0.00123 -0.00416 0.01597
Si4 -0.00308 -0.02054 -0.03062
Si5 0.00387 -0.00340 0.01899
Si6 0.00231 -0.00366 0.01795
Si7 -0.01982 0.06225 0.01339
Si8 0.00287 0.01130 0.00255
Si9 -0.00267 -0.00400 0.01488
Si10 0.00047 -0.00370 0.01351
Si11 -0.00026 0.00510 0.01008
Si12 0.00126 0.00147 0.02091
Ge1 0.06703 0.15126 -0.65964
Ge2 0.00011 0.00194 0.01231
Ge3 -0.00053 -0.00260 0.01230
Ge4 -0.00160 -0.00015 0.01555
Sn1 -0.00295 -0.00449 -0.01349
Sn2 0.00157 0.00017 0.00740
Sn3 -0.00418 0.00045 0.01038
Sn4 -0.01334 -0.03489 0.00603

Ge1 moved by 0.00086 0.00142 -0.01491
O1 -0.01832 0.01659 -0.01883
O2 -0.00437 -0.00746 0.00614
O3 -0.00104 0.00754 0.00975
O4 -0.03739 0.05209 -0.05733
O5 0.00044 -0.00074 0.00562
O6 -0.00559 -0.00057 0.00126
O7 0.00097 -0.00060 0.00676
O8 0.01206 0.02416 -0.00831
O9 -0.01896 -0.12233 -0.23346
O10 0.00636 0.00105 0.01042
O11 -0.00419 -0.00484 0.01167
O12 0.00633 0.01391 -0.05140
O13 0.00384 -0.01865 -0.00983
O14 -0.00484 0.02041 0.00318
O15 0.00404 -0.00085 0.01116
O16 -0.00799 -0.01359 -0.03218
O17 0.07848 0.16686 -0.31012
O18 -0.00169 -0.00129 0.00879
O19 0.00308 -0.00262 0.00502
O20 -0.00319 -0.00301 0.00552
O21 -0.00023 0.00557 0.00598
O22 -0.00058 -0.00037 0.00093
O23 -0.00082 0.00717 0.01724
O24 -0.00199 -0.00254 0.00672
O25 0.00140 -0.00261 0.00507
O26 -0.00084 0.00104 0.00711
O27 0.00021 0.00027 0.00653
O28 0.00155 0.00554 0.01052
O29 0.00241 0.00202 0.00932
O30 0.00036 0.00220 0.00101
O31 0.00249 -0.00882 0.00614
O32 -0.00184 0.00725 0.00477
O33 0.00794 -0.01045 0.00621
O34 0.00129 0.00029 0.00682
O35 -0.00233 -0.00185 0.00321
O36 0.00043 0.00413 0.00042
Si1 0.00183 0.00082 -0.01467
Si2 0.00305 -0.00253 0.04195
Si3 0.00116 0.00118 -0.01218
Si4 -0.00427 0.02708 0.02276
Si5 0.00234 -0.00998 -0.00681
Si6 -0.00124 0.00445 -0.01985
Si7 0.01885 -0.06084 -0.01419
Si8 0.00064 -0.00884 -0.00858
Si9 -0.00113 -0.00279 -0.00872
Si10 0.00097 0.00320 -0.01123
Si11 -0.00151 0.00052 -0.01507
Si12 -0.00166 -0.00643 -0.01788
Ge1 -0.05600 -0.12391 0.64973
Ge2 -0.00170 0.00276 -0.01293
Ge3 0.00199 -0.00037 -0.01394
Ge4 0.00145 0.00088 -0.01269
Sn1 -0.00110 0.00400 0.01532
Sn2 0.00281 0.00103 -0.00848
Sn3 -0.00330 0.00185 -0.00550
Sn4 0.01931 0.03304 -0.00884

Ge2 moved by 0.01500 -0.00002 -0.00001
O1 0.00004 -0.00026 -0.00093
O2 -0.00200 -0.00376 -0.00200
O3 -0.00108 0.00425 0.00027
O4 -0.00191 -0.00041 -0.00434
O5 0.00133 0.00786 0.00694
O6 -0.00210 -0.00970 -0.01216
O7 -0.00179 0.00179 -0.00039
O8 0.00269 0.00376 0.00037
O9 0.00219 -0.00589 -0.00164
O10 0.00425 -0.00039 0.00477
O11 -0.00340 -0.00483 0.00636
O12 0.00248 0.00396 -0.00608
O13 0.00389 -0.01341 0.00025
O14 -0.00442 0.01886 -0.00137
O15 0.00123 -0.00153 0.00043
O16 -0.00210 0.00102 -0.00099
O17 -0.00067 -0.00123 -0.00203
O18 -0.00054 0.00273 0.00136
O19 0.15713 -0.13482 -0.00751
O20 -0.00061 0.00002 -0.00090
O21 0.00035 0.00047 -0.00034
O22 0.00573 -0.00365 -0.00009
O23 0.00254 -0.00169 -0.00012
O24 -0.01220 -0.00708 -0.01563
O25 -0.00114 0.00062 -0.00166
O26 0.14269 0.02825 -0.14584
O27 -0.01193 -0.01045 -0.00471
O28 0.00008 0.00072 0.00388
O29 0.00094 -0.00166 0.00218
O30 -0.00382 -0.00335 -0.00012
O31 0.07993 0.10271 0.03042
O32 -0.00234 0.00822 -0.00203
O33 0.00035 0.00001 -0.00045
O34 0.07254 0.00613 0.10674
O35 -0.00427 -0.00475 0.00047
O36 0.00018 -0.00098 0.00317
Si1 0.00019 0.00278 -0.00106
Si2 -0.00121 0.00030 -0.00175
Si3 0.00120 -0.00200 0.00297
Si4 -0.00362 0.00338 -0.00322
Si5 0.00356 -0.00602 0.00693
Si6 0.00036 0.00016 0.00029
Si7 -0.00055 0.00088 0.00086
Si8 0.00085 0.00238 -0.00299
Si9 0.00715 0.00080 0.00008
Si10 0.00301 -0.00118 0.00287
Si11 -0.01318 0.02204 -0.00897
Si12 0.00275 -0.00011 0.00289
Ge1 -0.00133 -0.00143 0.00082
Ge2 -0.54747 -0.02768 -0.00069
Ge3 -0.00407 -0.00117 0.00711
Ge4 0.11817 0.02046 0.02148
Sn1 -0.00194 -0.00015 0.00175
Sn2 -0.00662 0.01427 0.00203
Sn3 0.01555 -0.00816 0.01329
Sn4 0.00299 -0.00105 -0.00093

Ge2 moved by -0.01500 0.00002 0.00001
O1 0.00041 -0.00043 0.00008
O2 -0.00252 -0.00416 -0.00076
O3 -0.00130 0.00457 0.00101
O4 -0.00160 -0.00031 -0.00351
O5 0.00116 0.00807 0.00881
O6 -0.00212 -0.00931 -0.01025
O7 -0.00123 0.00120 0.00035
O8 0.00234 0.00363 0.00137
O9 0.00209 -0.00544 -0.00058
O10 0.00516 0.00065 0.00614
O11 -0.00336 -0.00377 0.00614
O12 0.00232 0.00378 -0.00526
O13 0.00391 -0.01325 0.00100
O14 -0.00460 0.01956 -0.00024
O15 0.00282 -0.00132 0.00385
O16 -0.00168 0.00103 0.00036
O17 -0.00108 -0.00167 -0.00119
O18 0.00291 -0.00034 0.00190
O19 -0.16588 0.14388 0.00571
O20 -0.00167 -0.00381 0.00050
O21 -0.00129 0.00449 0.00169
O22 -0.01063 0.00186 -0.00824
O23 -0.00229 0.01253 0.01405
O24 0.00996 -0.00264 0.00518
O25 -0.00009 -0.00001 0.00194
O26 -0.13285 -0.02143 0.13771
O27 0.01295 0.00724 0.00426
O28 0.00259 0.00298 0.00301
O29 -0.00060 -0.00142 0.00382
O30 0.00726 0.00893 -0.00802
O31 -0.07438 -0.12538 -0.02768
O32 -0.00044 0.00719 0.00027
O33 0.00129 -0.00002 0.00134
O34 -0.07483 -0.00562 -0.10725
O35 0.00450 0.00633 -0.00706
O36 -0.00025 -0.00086 0.00383
Si1 0.00166 0.00101 -0.00063
Si2 -0.00131 0.00031 -0.00388
Si3 0.00116 -0.00103 0.00087
Si4 -0.00375 0.00310 -0.00535
Si5 0.00264 -0.00739 0.00521
Si6 0.00074 0.00064 -0.00206
Si7 -0.00031 0.00080 -0.00156
Si8 0.00261 -0.00005 -0.00300
Si9 -0.01092 -0.00764 0.00603
Si10 -0.00152 0.00073 -0.00052
Si11 0.01135 -0.01624 0.00394
Si12 -0.00314 -0.00481 0.00003
Ge1 -0.00126 -0.00140 -0.00099
Ge2 0.54908 0.01916 0.00887
Ge3 0.00551 -0.00185 -0.00868
Ge4 -0.11829 -0.01858 -0.01939
Sn1 -0.00216 -0.00032 0.00027
Sn2 0.01102 -0.01314 -0.00325
Sn3 -0.02321 0.01048 -0.00824
Sn4 0.00312 -0.00051 -0.00192

Ge2 moved by -0.00077 0.01498 0.00000
O1 0.00027 -0.00039 -0.00027
O2 -0.00227 -0.00383 -0.00125
O3 -0.00140 0.00473 0.00173
O4 -0.00175 -0.00038 -0.00380
O5 0.00117 0.00810 0.00823
O6 -0.00223 -0.00958 -0.01078
O7 -0.00172 0.00205 -0.00027
O8 0.00244 0.00364 0.00103
O9 0.00212 -0.00555 -0.00086
O10 0.00481 -0.00120 0.00553
O11 -0.00396 -0.00518 0.00703
O12 0.00239 0.00389 -0.00547
O13 0.00391 -0.01334 0.00073
O14 -0.00422 0.01889 -0.00090
O15 -0.00256 0.00383 0.00386
O16 -0.00196 0.00108 -0.00012
O17 -0.00075 -0.00118 -0.00139
O18 0.00122 0.00180 0.00393
O19 -0.15582 0.16165 0.00505
O20 0.00028 -0.00291 -0.00578
O21 0.00060 -0.00334 -0.00033
O22 0.01591 -0.02945 0.00392
O23 0.00246 -0.01806 -0.00633
O24 0.00305 -0.00440 0.01521
O25 -0.00096 -0.00064 -0.00308
O26 0.03712 0.04396 -0.02025
O27 0.00205 -0.02778 -0.00769
O28 0.00286 0.00276 0.00652
O29 -0.00160 -0.00148 0.00611
O30 -0.00867 -0.02288 0.00246
O31 0.10955 0.24887 0.05133
O32 -0.00214 0.01543 -0.00185
O33 0.00058 0.00034 -0.00217
O34 -0.00023 0.04316 0.01504
O35 -0.00081 -0.00888 -0.00439
O36 -0.00067 -0.00221 0.00456
Si1 0.00111 0.00414 -0.00407
Si2 -0.00129 0.00037 -0.00313
Si3 0.00061 -0.00174 0.00228
Si4 -0.00368 0.00321 -0.00473
Si5 0.00348 -0.00569 0.00554
Si6 0.00086 -0.00045 -0.00134
Si7 -0.00037 0.00085 -0.00081
Si8 0.00257 0.00466 -0.00495
Si9 -0.00012 0.04114 0.01462
Si10 -0.00015 -0.00418 0.00876
Si11 -0.00537 0.11168 -0.00652
Si12 0.00049 -0.01415 -0.01124
Ge1 -0.00131 -0.00148 -0.00056
Ge2 0.01636 -0.56948 -0.03815
Ge3 -0.00316 0.01183 0.01162
Ge4 -0.01892 0.02779 -0.04493
Sn1 -0.00175 0.00095 0.00127
Sn2 0.00859 0.00232 0.01720
Sn3 -0.00040 -0.01138 -0.00487
Sn4 0.00337 -0.00191 -0.00127

Ge2 moved by 0.00077 -0.01498 0.00000
O1 0.00017 -0.00031 -0.00057
O2 -0.00225 -0.00409 -0.00151
O3 -0.00099 0.00409 -0.00043
O4 -0.00176 -0.00034 -0.00405
O5 0.00132 0.00783 0.00754
O6 -0.00199 -0.00943 -0.01162
O7 -0.00130 0.00095 0.00024
O8 0.00258 0.00375 0.00072
O9 0.00215 -0.00577 -0.00135
O10 0.00460 0.00145 0.00539
O11 -0.00281 -0.00345 0.00549
O12 0.00241 0.00384 -0.00586
O13 0.00389 -0.01332 0.00052
O14 -0.00480 0.01952 -0.00071
O15 0.00654 -0.00659 0.00042
O16 -0.00182 0.00097 -0.00050
O17 -0.00100 -0.00173 -0.00182
O18 0.00104 0.00053 -0.00065
O19 0.14587 -0.15743 -0.00682
O20 -0.00260 -0.00092 0.00542
O21 -0.00156 0.00831 0.00172
O22 -0.02106 0.02790 -0.01236
O23 -0.00218 0.02886 0.02033
O24 -0.00535 -0.00526 -0.02564
O25 -0.00025 0.00123 0.00339
O26 -0.03615 -0.04089 0.02415
O27 -0.00115 0.02471 0.00731
O28 -0.00020 0.00095 0.00037
O29 0.00195 -0.00158 -0.00011
O30 0.01219 0.02844 -0.01061
O31 -0.11618 -0.29023 -0.05293
O32 -0.00065 -0.00005 0.00006
O33 0.00106 -0.00036 0.00308
O34 -0.00244 -0.04367 -0.02106
O35 0.00105 0.01053 -0.00233
O36 0.00060 0.00037 0.00246
Si1 0.00072 -0.00032 0.00233
Si2 -0.00123 0.00024 -0.00253
Si3 0.00175 -0.00130 0.00155
Si4 -0.00368 0.00326 -0.00386
Si5 0.00273 -0.00770 0.00659
Si6 0.00024 0.00125 -0.00046
Si7 -0.00049 0.00084 0.00009
Si8 0.00090 -0.00237 -0.00107
Si9 -0.00352 -0.04805 -0.00839
Si10 0.00163 0.00380 -0.00642
Si11 0.00290 -0.10700 0.00123
Si12 -0.00088 0.00920 0.01418
Ge1 -0.00128 -0.00135 0.00038
Ge2 0.00870 0.59152 0.04356
Ge3 0.00465 -0.01484 -0.01334
Ge4 0.01877 -0.02748 0.04783
Sn1 -0.00236 -0.00142 0.00074
Sn2 -0.00424 -0.00130 -0.01816
Sn3 -0.00702 0.01383 0.00967
Sn4 0.00275 0.00036 -0.00158

Ge2 moved by -0.00086 -0.00142 0.01491
O1 -0.00214 0.00071 -0.00690
O2 0.00016 -0.00284 -0.00812
O3 -0.00046 0.00187 -0.00722
O4 -0.00375 -0.00076 -0.00935
O5 0.00220 0.00631 -0.00499
O6 -0.00089 -0.01108 -0.02389
O7 -0.00404 0.00223 -0.00673
O8 0.00482 0.00469 -0.00553
O9 0.00280 -0.00862 -0.00837
O10 0.00196 0.00067 0.00012
O11 -0.00166 -0.00176 0.00081
O12 0.00346 0.00509 -0.01117
O13 0.00373 -0.01445 -0.00415
O14 -0.00453 0.01759 -0.00561
O15 0.00075 -0.00451 -0.00721
O16 -0.00369 0.00005 -0.00914
O17 0.00167 0.00074 -0.00785
O18 0.00611 0.00934 -0.00780
O19 0.01702 0.00029 0.04908
O20 -0.00175 -0.00573 -0.00169
O21 -0.00108 0.00562 -0.00215
O22 0.00180 0.00275 0.01126
O23 -0.00116 0.01084 0.01968
O24 0.00123 0.00205 -0.01273
O25 -0.00108 -0.00066 -0.00163
O26 -0.14153 -0.02722 0.19637
O27 0.00334 0.02264 0.02493
O28 -0.00114 0.00290 -0.00372
O29 0.00231 0.00045 -0.00336
O30 -0.00139 -0.00090 0.01135
O31 0.01534 0.00524 0.03845
O32 -0.00305 0.00243 -0.00806
O33 -0.00123 -0.00143 -0.00735
O34 0.11504 0.02030 0.29437
O35 -0.01010 -0.01377 0.01530
O36 0.00247 0.00246 -0.00284
Si1 -0.00042 -0.00151 0.01253
Si2 -0.00048 0.00022 0.01067
Si3 0.00194 -0.00106 0.01501
Si4 -0.00282 0.00520 0.01000
Si5 0.00352 -0.00516 0.01947
Si6 -0.00060 0.00035 0.01563
Si7 -0.00199 0.00114 0.01533
Si8 0.00072 -0.00427 0.00884
Si9 0.00393 -0.00683 -0.03925
Si10 0.00251 0.00801 0.01141
Si11 -0.00664 0.00068 -0.03043
Si12 0.00086 -0.00160 0.02276
Ge1 -0.00192 -0.00198 0.01243
Ge2 0.01337 0.01435 -0.59739
Ge3 0.00493 -0.00190 -0.00629
Ge4 -0.02881 -0.05690 -0.01938
Sn1 -0.00275 -0.00088 0.00855
Sn2 0.00056 0.03417 0.01816
Sn3 0.01034 -0.01524 0.02135
Sn4 0.00220 -0.00038 0.00647

Ge2 moved by 0.00086 0.00142 -0.01491
O1 0.00259 -0.00140 0.00605
O2 -0.00469 -0.00509 0.00538
O3 -0.00193 0.00695 0.00851
O4 0.00025 0.00005 0.00150
O5 0.00029 0.00962 0.02076
O6 -0.00333 -0.00793 0.00148
O7 0.00103 0.00075 0.00671
O8 0.00021 0.00269 0.00728
O9 0.00147 -0.00270 0.00615
O10 0.00744 -0.00040 0.01080
O11 -0.00510 -0.00685 0.01170
O12 0.00134 0.00264 -0.00016
O13 0.00407 -0.01221 0.00540
O14 -0.00448 0.02083 0.00401
O15 0.00327 0.00172 0.01156
O16 -0.00009 0.00201 0.00852
O17 -0.00342 -0.00365 0.00465
O18 -0.00381 -0.00692 0.01101
O19 -0.01303 -0.00518 -0.05079
O20 -0.00053 0.00197 0.00124
O21 0.00014 -0.00070 0.00349
O22 -0.00669 -0.00463 -0.01952
O23 0.00140 -0.00003 -0.00584
O24 -0.00342 -0.01180 0.00207
O25 -0.00016 0.00128 0.00188
O26 0.15712 0.03446 -0.20394
O27 -0.00225 -0.02586 -0.02544
O28 0.00380 0.00077 0.01063
O29 -0.00196 -0.00354 0.00935
O30 0.00485 0.00645 -0.01945
O31 -0.00957 -0.02231 -0.03417
O32 0.00031 0.01300 0.00632
O33 0.00288 0.00143 0.00824
O34 -0.10500 -0.01700 -0.27658
O35 0.01027 0.01527 -0.02179
O36 -0.00254 -0.00431 0.00985
Si1 0.00224 0.00529 -0.01423
Si2 -0.00204 0.00038 -0.01632
Si3 0.00040 -0.00198 -0.01120
Si4 -0.00454 0.00128 -0.01858
Si5 0.00269 -0.00825 -0.00734
Si6 0.00171 0.00046 -0.01743
Si7 0.00113 0.00054 -0.01605
Si8 0.00274 0.00663 -0.01485
Si9 -0.00773 0.00006 0.04527
Si10 -0.00105 -0.00853 -0.00903
Si11 0.00490 0.00520 0.02539
Si12 -0.00126 -0.00323 -0.01984
Ge1 -0.00067 -0.00085 -0.01261
Ge2 -0.04330 -0.01693 0.58390
Ge3 -0.00349 -0.00113 0.00482
Ge4 0.02872 0.05753 0.02252
Sn1 -0.00136 0.00041 -0.00653
Sn2 0.00394 -0.03267 -0.01906
Sn3 -0.01766 0.01758 -0.01637
Sn4 0.00392 -0.00119 -0.00932

Ge3 moved by 0.01500 -0.00002 -0.00001
O1 0.00035 -0.00042 -0.00010
O2 -0.00247 -0.00407 -0.00079
O3 -0.00125 0.00466 0.00134
O4 -0.00175 -0.00048 -0.00325
O5 0.00116 0.00812 0.00905
O6 -0.00224 -0.00935 -0.01013
O7 -0.00130 0.00141 0.00057
O8 0.00229 0.00362 0.00143
O9 0.00205 -0.00527 -0.00037
O10 0.00487 0.00008 0.00590
O11 -0.00351 -0.00443 0.00679
O12 0.00243 0.00406 -0.00514
O13 0.00400 -0.01338 0.00108
O14 -0.00450 0.01929 -0.00039
O15 0.00201 -0.00113 0.00292
O16 -0.00261 0.00174 0.00090
O17 -0.00010 -0.00120 -0.00080
O18 0.00100 0.00108 0.00229
O19 -0.00033 -0.00127 -0.00181
O20 0.16424 0.14469 0.01712
O21 0.06878 -0.10797 -0.03931
O22 0.00490 0.00130 0.00072
O23 0.07739 0.02026 -0.11511
O24 -0.00378 -0.00901 -0.00844
O25 0.14743 -0.04634 0.12070
O26 0.00221 0.00206 -0.00173
O27 -0.00151 -0.00207 -0.00728
O28 -0.00395 0.00662 0.00476
O29 0.00774 0.00217 0.00662
O30 -0.00366 0.00163 0.00024
O31 0.00210 0.00037 0.00464
O32 -0.01635 0.01559 0.00169
O33 -0.01479 0.00185 0.01256
O34 -0.00036 0.00088 -0.00246
O35 -0.00012 -0.00050 -0.00385
O36 -0.00296 -0.00249 0.01391
Si1 0.00094 0.00202 -0.00212
Si2 -0.00145 0.00059 -0.00384
Si3 0.00110 -0.00151 0.00071
Si4 -0.00386 0.00308 -0.00593
Si5 0.00311 -0.00679 0.00481
Si6 0.00066 0.00038 -0.00235
Si7 -0.00015 0.00065 -0.00164
Si8 -0.00103 -0.01292 -0.02689
Si9 0.00005 0.00320 0.00784
Si10 0.13226 -0.01365 -0.02875
Si11 -0.00138 -0.01203 -0.02584
Si12 0.00262 -0.00149 0.00849
Ge1 -0.00106 -0.00175 -0.00138
Ge2 -0.00559 -0.00185 0.00326
Ge3 -0.56690 0.00824 0.05618
Ge4 0.00989 0.00072 0.00406
Sn1 0.00591 0.00099 0.00170
Sn2 0.00208 0.00097 -0.00088
Sn3 -0.00331 0.00034 0.00185
Sn4 -0.00131 -0.00131 -0.00355

Ge3 moved by -0.01500 0.00002 0.00001
O1 0.00010 -0.00028 -0.00075
O2 -0.00205 -0.00386 -0.00197
O3 -0.00114 0.00416 -0.00005
O4 -0.00176 -0.00024 -0.00460
O5 0.00133 0.00782 0.00670
O6 -0.00198 -0.00966 -0.01228
O7 -0.00172 0.00159 -0.00060
O8 0.00274 0.00377 0.00031
O9 0.00223 -0.00606 -0.00185
O10 0.00454 0.00018 0.00502
O11 -0.00326 -0.00419 0.00572
O12 0.00237 0.00367 -0.00620
O13 0.00380 -0.01329 0.00017
O14 -0.00453 0.01912 -0.00122
O15 0.00196 -0.00167 0.00130
O16 -0.00116 0.00032 -0.00152
O17 -0.00164 -0.00171 -0.00241
O18 0.00131 0.00130 0.00098
O19 0.00210 -0.00177 -0.00021
O20 -0.15592 -0.13637 -0.01722
O21 -0.07073 0.11041 0.03973
O22 -0.00983 -0.00312 -0.00907
O23 -0.07658 -0.00976 0.13268
O24 0.00138 -0.00062 -0.00192
O25 -0.15914 0.05193 -0.13136
O26 0.00035 0.00228 0.00422
O27 0.00271 -0.00120 0.00670
O28 0.00669 -0.00299 0.00213
O29 -0.00745 -0.00525 -0.00060
O30 0.00706 0.00398 -0.00837
O31 0.00272 -0.01996 -0.00119
O32 0.01368 -0.00009 -0.00348
O33 0.01625 -0.00183 -0.01164
O34 -0.00125 -0.00071 -0.00111
O35 0.00036 0.00206 -0.00280
O36 0.00292 0.00065 -0.00696
Si1 0.00090 0.00179 0.00039
Si2 -0.00107 0.00002 -0.00181
Si3 0.00126 -0.00153 0.00313
Si4 -0.00350 0.00340 -0.00264
Si5 0.00310 -0.00661 0.00733
Si6 0.00044 0.00041 0.00057
Si7 -0.00071 0.00104 0.00093
Si8 0.00444 0.01531 0.02094
Si9 -0.00385 -0.00991 -0.00157
Si10 -0.13072 0.01430 0.03031
Si11 -0.00032 0.01760 0.02079
Si12 -0.00301 -0.00352 -0.00573
Ge1 -0.00153 -0.00108 0.00121
Ge2 0.00400 0.00652 -0.00387
Ge3 0.56863 -0.02666 -0.04895
Ge4 -0.01003 -0.00015 -0.00113
Sn1 -0.01001 -0.00147 0.00031
Sn2 0.00230 0.00023 -0.00019
Sn3 -0.00417 0.00196 0.00304
Sn4 0.00739 -0.00026 0.00070

Ge3 moved by -0.00077 0.01498 0.00000
O1 0.00046 -0.00013 0.00020
O2 -0.00238 -0.00404 -0.00105
O3 -0.00120 0.00451 0.00097
O4 -0.00097 -0.00071 -0.00397
O5 0.00120 0.00799 0.00839
O6 -0.00217 -0.00940 -0.01038
O7 -0.00136 0.00137 0.00035
O8 0.00239 0.00366 0.00134
O9 0.00204 -0.00571 -0.00065
O10 0.00479 0.00030 0.00581
O11 -0.00340 -0.00425 0.00652
O12 0.00182 0.00260 -0.00548
O13 0.00392 -0.01288 0.00076
O14 -0.00453 0.01933 -0.00050
O15 0.00245 -0.00186 0.00248
O16 -0.00200 0.00317 0.00089
O17 -0.00333 -0.00497 -0.00052
O18 0.00107 0.00112 0.00175
O19 0.00315 -0.00554 0.00310
O20 0.13868 0.15037 0.01345
O21 -0.10641 0.27397 0.08430
O22 -0.00323 0.00355 -0.00544
O23 0.01211 0.03967 -0.02318
O24 -0.00436 -0.02044 -0.00086
O25 -0.07664 0.05908 -0.04223
O26 -0.00250 -0.00774 0.00445
O27 0.00300 0.00124 0.01056
O28 0.00896 -0.02047 -0.00144
O29 -0.01144 -0.01898 -0.00618
O30 0.00407 0.00493 -0.00360
O31 0.00203 -0.01096 -0.00397
O32 -0.00141 -0.02627 0.00572
O33 0.00228 0.00046 0.02903
O34 -0.00063 -0.00160 -0.00126
O35 -0.00074 0.00142 -0.00092
O36 0.00970 0.00586 -0.02447
Si1 0.00095 0.00170 -0.00130
Si2 -0.00143 -0.00035 -0.00360
Si3 0.00118 -0.00149 0.00111
Si4 -0.00353 0.00338 -0.00388
Si5 0.00302 -0.00696 0.00514
Si6 0.00057 0.00054 -0.00168
Si7 -0.00046 0.00087 -0.00145
Si8 -0.00282 0.05457 0.06511
Si9 -0.00147 -0.01322 -0.00350
Si10 0.01128 0.03738 -0.05144
Si11 -0.00616 -0.00459 0.01523
Si12 -0.00279 0.04226 0.00244
Ge1 -0.00112 0.00053 -0.00095
Ge2 -0.00021 0.01589 0.00049
Ge3 0.03586 -0.56787 -0.03775
Ge4 0.00002 0.01514 -0.01886
Sn1 -0.00855 -0.01667 -0.00120
Sn2 0.00221 0.00125 -0.00162
Sn3 -0.00395 0.00196 0.00254
Sn4 0.00198 0.00706 -0.00878

Ge3 moved by 0.00077 -0.01498 0.00000
O1 -0.00002 -0.00056 -0.00105
O2 -0.00214 -0.00389 -0.00172
O3 -0.00119 0.00431 0.00033
O4 -0.00254 -0.00002 -0.00388
O5 0.00129 0.00794 0.00737
O6 -0.00205 -0.00961 -0.01203
O7 -0.00166 0.00163 -0.00038
O8 0.00264 0.00373 0.00041
O9 0.00223 -0.00561 -0.00157
O10 0.00462 -0.00004 0.00511
O11 -0.00337 -0.00437 0.00599
O12 0.00297 0.00514 -0.00585
O13 0.00388 -0.01378 0.00048
O14 -0.00449 0.01908 -0.00111
O15 0.00152 -0.00094 0.00173
O16 -0.00180 -0.00110 -0.00152
O17 0.00159 0.00207 -0.00269
O18 0.00124 0.00127 0.00152
O19 -0.00136 0.00250 -0.00516
O20 -0.13160 -0.14889 -0.01356
O21 0.11658 -0.29023 -0.09348
O22 -0.00168 -0.00534 -0.00282
O23 -0.01084 -0.02807 0.03444
O24 0.00214 0.01081 -0.00955
O25 0.07495 -0.05979 0.04192
O26 0.00504 0.01206 -0.00206
O27 -0.00185 -0.00472 -0.01112
O28 -0.00620 0.02397 0.00833
O29 0.01180 0.01595 0.01228
O30 -0.00065 0.00067 -0.00449
O31 0.00282 -0.00852 0.00736
O32 -0.00121 0.04189 -0.00744
O33 -0.00075 -0.00035 -0.02824
O34 -0.00098 0.00176 -0.00234
O35 0.00097 0.00012 -0.00570
O36 -0.00983 -0.00775 0.03155
Si1 0.00089 0.00212 -0.00042
Si2 -0.00109 0.00096 -0.00204
Si3 0.00118 -0.00155 0.00273
Si4 -0.00383 0.00311 -0.00470
Si5 0.00319 -0.00643 0.00699
Si6 0.00053 0.00025 -0.00011
Si7 -0.00040 0.00081 0.00073
Si8 0.00673 -0.05262 -0.07153
Si9 -0.00234 0.00657 0.00966
Si10 -0.00990 -0.03830 0.05379
Si11 0.00447 0.00992 -0.02044
Si12 0.00230 -0.04728 0.00025
Ge1 -0.00147 -0.00336 0.00077
Ge2 -0.00141 -0.01124 -0.00097
Ge3 -0.05602 0.58219 0.05018
Ge4 -0.00016 -0.01436 0.02195
Sn1 0.00449 0.01625 0.00330
Sn2 0.00218 -0.00003 0.00056
Sn3 -0.00352 0.00032 0.00236
Sn4 0.00415 -0.00867 0.00593

Ge3 moved by -0.00086 -0.00142 0.01491
O1 -0.00269 0.00108 -0.00816
O2 0.00053 -0.00257 -0.00909
O3 -0.00050 0.00131 -0.00814
O4 -0.00415 -0.00137 -0.01032
O5 0.00228 0.00602 -0.00687
O6 -0.00068 -0.01137 -0.02618
O7 -0.00439 0.00292 -0.00777
O8 0.00526 0.00493 -0.00669
O9 0.00286 -0.00896 -0.00918
O10 0.00248 -0.00002 -0.00089
O11 -0.00195 -0.00306 -0.00034
O12 0.00351 0.00519 -0.01169
O13 0.00380 -0.01482 -0.00500
O14 -0.00462 0.01772 -0.00655
O15 -0.00002 -0.00269 -0.00833
O16 -0.00543 0.00152 -0.01041
O17 0.00312 0.00236 -0.00793
O18 0.00384 0.00353 -0.00650
O19 0.00077 0.00124 0.00272
O20 -0.03559 -0.01945 0.05149
O21 -0.03484 0.07729 0.06879
O22 -0.01317 -0.00449 -0.02129
O23 -0.13523 -0.03243 0.33384
O24 -0.00181 0.00467 0.02784
O25 0.11871 -0.04107 0.13861
O26 -0.00334 0.00158 0.01125
O27 -0.00342 0.01472 0.00164
O28 0.00672 -0.00113 0.00936
O29 -0.00565 -0.00752 0.00887
O30 0.00878 0.00502 -0.01916
O31 0.00457 -0.03749 -0.00451
O32 -0.00561 0.02615 0.00900
O33 -0.00049 0.00940 -0.00748
O34 -0.00291 -0.00156 -0.00516
O35 0.00428 0.00761 -0.01278
O36 0.00297 -0.00637 -0.00056
Si1 0.00004 0.00099 0.01439
Si2 -0.00046 0.00023 0.01328
Si3 0.00210 -0.00169 0.01824
Si4 -0.00249 0.00594 0.01196
Si5 0.00364 -0.00454 0.02324
Si6 -0.00079 0.00014 0.01796
Si7 -0.00215 0.00085 0.01799
Si8 -0.00489 0.03674 0.00947
Si9 -0.00344 -0.01626 0.01983
Si10 0.01288 -0.04536 -0.01366
Si11 -0.01199 0.03892 0.07358
Si12 -0.00050 -0.01133 -0.03085
Ge1 -0.00204 -0.00159 0.01316
Ge2 0.00733 0.01418 -0.00452
Ge3 0.09579 0.01214 -0.63606
Ge4 0.00256 -0.02153 -0.03215
Sn1 -0.00158 0.00165 0.01469
Sn2 0.00065 -0.00273 0.00779
Sn3 -0.00513 0.00373 0.01109
Sn4 0.00248 -0.00840 0.00817

Ge3 moved by 0.00086 0.00142 -0.01491
O1 0.00313 -0.00178 0.00732
O2 -0.00505 -0.00535 0.00633
O3 -0.00188 0.00752 0.00944
O4 0.00064 0.00066 0.00247
O5 0.00021 0.00991 0.02263
O6 -0.00354 -0.00764 0.00378
O7 0.00137 0.00007 0.00774
O8 -0.00023 0.00245 0.00843
O9 0.00141 -0.00236 0.00696
O10 0.00693 0.00027 0.01181
O11 -0.00483 -0.00556 0.01285
O12 0.00129 0.00255 0.00036
O13 0.00400 -0.01184 0.00625
O14 -0.00440 0.02069 0.00494
O15 0.00400 -0.00012 0.01255
O16 0.00166 0.00052 0.00979
O17 -0.00488 -0.00528 0.00472
O18 -0.00154 -0.00116 0.00976
O19 0.00103 -0.00427 -0.00467
O20 0.03132 0.01396 -0.05124
O21 0.03393 -0.07259 -0.06590
O22 0.00815 0.00268 0.01279
O23 0.12185 0.04087 -0.29382
O24 -0.00056 -0.01444 -0.03811
O25 -0.12800 0.04424 -0.14207
O26 0.00584 0.00273 -0.00870
O27 0.00446 -0.01788 -0.00207
O28 -0.00403 0.00473 -0.00257
O29 0.00597 0.00444 -0.00298
O30 -0.00538 0.00060 0.01113
O31 0.00030 0.01768 0.00790
O32 0.00288 -0.01062 -0.01085
O33 0.00187 -0.00945 0.00815
O34 0.00131 0.00171 0.00163
O35 -0.00405 -0.00602 0.00614
O36 -0.00307 0.00464 0.00748
Si1 0.00180 0.00282 -0.01612
Si2 -0.00206 0.00038 -0.01894
Si3 0.00026 -0.00135 -0.01440
Si4 -0.00487 0.00054 -0.02054
Si5 0.00257 -0.00886 -0.01111
Si6 0.00189 0.00066 -0.01975
Si7 0.00129 0.00084 -0.01871
Si8 0.00838 -0.03474 -0.01509
Si9 -0.00023 0.00943 -0.01357
Si10 -0.01121 0.04483 0.01650
Si11 0.00958 -0.03328 -0.07771
Si12 0.00010 0.00641 0.03378
Ge1 -0.00055 -0.00125 -0.01332
Ge2 -0.00887 -0.00941 0.00382
Ge3 -0.07001 -0.01302 0.60885
Ge4 -0.00268 0.02215 0.03474
Sn1 -0.00250 -0.00214 -0.01267
Sn2 0.00372 0.00391 -0.00887
Sn3 -0.00234 -0.00142 -0.00620
Sn4 0.00363 0.00692 -0.01103

Ge4 moved by 0.01500 -0.00002 -0.00001
O1 0.00048 -0.00045 0.00030
O2 -0.00255 -0.00409 -0.00064
O3 -0.00129 0.00483 0.00158
O4 -0.00154 -0.00038 -0.00337
O5 0.00112 0.00815 0.00927
O6 -0.00224 -0.00931 -0.00971
O7 -0.00130 0.00139 0.00053
O8 0.00226 0.00358 0.00159
O9 0.00206 -0.00530 -0.00026
O10 0.00479 0.00008 0.00630
O11 -0.00344 -0.00421 0.00692
O12 0.00226 0.00372 -0.00500
O13 0.00392 -0.01325 0.00114
O14 -0.00442 0.01921 -0.00022
O15 0.00138 -0.00067 0.00355
O16 -0.00181 0.00128 0.00068
O17 -0.00103 -0.00153 -0.00085
O18 0.00182 0.00128 0.00251
O19 0.14949 -0.03957 0.13181
O20 -0.00010 -0.00193 -0.00371
O21 -0.00332 0.00166 -0.00621
O22 -0.00825 0.00448 -0.00254
O23 -0.00334 0.00065 0.00344
O24 0.07874 0.00340 -0.13376
O25 -0.00177 0.00082 -0.00080
O26 0.14059 0.13415 0.02029
O27 0.08040 -0.11633 -0.04201
O28 0.00889 0.00386 0.00825
O29 -0.00539 -0.00283 0.00808
O30 0.01022 0.00650 -0.00036
O31 -0.00898 -0.00236 0.00274
O32 -0.00082 0.01855 0.00218
O33 0.00136 0.00092 -0.00040
O34 -0.01224 0.00183 0.00740
O35 -0.00273 -0.00115 0.00803
O36 -0.00035 -0.00233 0.00316
Si1 0.00120 0.00165 -0.00245
Si2 -0.00135 0.00032 -0.00430
Si3 0.00100 -0.00126 0.00049
Si4 -0.00373 0.00311 -0.00586
Si5 0.00291 -0.00689 0.00405
Si6 0.00079 0.00028 -0.00264
Si7 -0.00024 0.00076 -0.00215
Si8 0.00421 0.00822 0.00124
Si9 -0.00542 -0.01885 -0.02420
Si10 -0.00416 -0.00521 0.00510
Si11 0.00249 0.00420 0.00601
Si12 -0.00269 -0.01800 -0.02201
Ge1 -0.00128 -0.00133 -0.00163
Ge2 0.11735 -0.01102 -0.02316
Ge3 0.01070 -0.00083 0.00247
Ge4 -0.54821 0.02922 0.05007
Sn1 -0.00220 0.00027 0.00055
Sn2 0.00965 0.00197 0.00006
Sn3 -0.00740 0.00047 0.00055
Sn4 0.00351 -0.00170 -0.00208

Ge4 moved by -0.01500 0.00002 0.00001
O1 -0.00003 -0.00025 -0.00113
O2 -0.00198 -0.00384 -0.00211
O3 -0.00109 0.00400 -0.00027
O4 -0.00197 -0.00033 -0.00447
O5 0.00137 0.00778 0.00652
O6 -0.00198 -0.00970 -0.01268
O7 -0.00172 0.00161 -0.00055
O8 0.00277 0.00380 0.00017
O9 0.00221 -0.00601 -0.00194
O10 0.00463 0.00018 0.00463
O11 -0.00334 -0.00442 0.00561
O12 0.00253 0.00401 -0.00632
O13 0.00388 -0.01342 0.00012
O14 -0.00461 0.01920 -0.00138
O15 0.00260 -0.00214 0.00069
O16 -0.00197 0.00077 -0.00129
O17 -0.00072 -0.00138 -0.00234
O18 0.00048 0.00109 0.00076
O19 -0.13888 0.03302 -0.12309
O20 -0.00222 -0.00190 0.00331
O21 0.00235 0.00323 0.00771
O22 0.00320 -0.00622 -0.00581
O23 0.00358 0.01009 0.01050
O24 -0.08162 -0.01296 0.11947
O25 0.00057 -0.00024 0.00110
O26 -0.14621 -0.14088 -0.01869
O27 -0.07874 0.11665 0.04300
O28 -0.00627 -0.00015 -0.00136
O29 0.00581 -0.00023 -0.00215
O30 -0.00670 -0.00089 -0.00786
O31 0.01371 -0.01744 0.00070
O32 -0.00195 -0.00319 -0.00397
O33 0.00028 -0.00094 0.00130
O34 0.01081 -0.00172 -0.01088
O35 0.00294 0.00272 -0.01461
O36 0.00027 0.00049 0.00388
Si1 0.00065 0.00217 0.00071
Si2 -0.00117 0.00029 -0.00137
Si3 0.00136 -0.00178 0.00332
Si4 -0.00364 0.00337 -0.00274
Si5 0.00329 -0.00651 0.00805
Si6 0.00032 0.00051 0.00081
Si7 -0.00062 0.00093 0.00141
Si8 -0.00076 -0.00597 -0.00737
Si9 0.00165 0.01202 0.03031
Si10 0.00563 0.00480 -0.00276
Si11 -0.00425 0.00155 -0.01084
Si12 0.00226 0.01313 0.02498
Ge1 -0.00131 -0.00150 0.00144
Ge2 -0.11898 0.01461 0.02343
Ge3 -0.00923 -0.00202 -0.00416
Ge4 0.54744 -0.01648 -0.05559
Sn1 -0.00191 -0.00073 0.00145
Sn2 -0.00528 -0.00078 -0.00116
Sn3 -0.00006 0.00185 0.00432
Sn4 0.00260 0.00015 -0.00079

Ge4 moved by -0.00077 0.01498 0.00000
O1 0.00038 -0.00048 -0.00003
O2 -0.00242 -0.00403 -0.00085
O3 -0.00126 0.00433 0.00116
O4 -0.00165 -0.00017 -0.00353
O5 0.00119 0.00807 0.00876
O6 -0.00219 -0.00946 -0.01061
O7 -0.00123 0.00162 0.00060
O8 0.00238 0.00363 0.00124
O9 0.00212 -0.00553 -0.00077
O10 0.00534 -0.00023 0.00539
O11 -0.00385 -0.00525 0.00645
O12 0.00239 0.00392 -0.00538
O13 0.00388 -0.01321 0.00095
O14 -0.00454 0.01973 -0.00058
O15 0.00238 0.00029 0.00353
O16 -0.00140 0.00057 0.00013
O17 -0.00101 -0.00158 -0.00153
O18 -0.00105 -0.00189 0.00312
O19 -0.06092 0.05128 -0.03635
O20 -0.00499 -0.01146 0.00378
O21 0.00210 0.00630 0.01174
O22 0.00470 -0.02226 -0.00928
O23 -0.00308 -0.01108 0.01077
O24 0.00233 0.02616 -0.01848
O25 0.00206 -0.00444 0.00434
O26 0.12926 0.16311 0.02175
O27 -0.12531 0.27655 0.08629
O28 0.00008 0.00600 0.00135
O29 0.00287 0.00047 0.00277
O30 -0.00982 -0.01433 -0.01358
O31 0.00318 -0.04253 0.00836
O32 -0.00180 0.00547 -0.00578
O33 0.00109 -0.00192 0.00143
O34 -0.00149 0.00149 0.02233
O35 0.00900 0.00813 -0.03096
O36 -0.00089 -0.00010 0.00581
Si1 0.00110 0.00370 -0.00197
Si2 -0.00127 0.00033 -0.00370
Si3 0.00098 -0.00207 0.00092
Si4 -0.00378 0.00297 -0.00526
Si5 0.00332 -0.00669 0.00631
Si6 0.00055 0.00050 -0.00209
Si7 -0.00038 0.00095 -0.00121
Si8 0.00216 -0.00941 -0.00960
Si9 -0.00699 0.04804 0.07207
Si10 0.00149 0.01361 0.00080
Si11 -0.00470 0.04800 -0.00033
Si12 -0.00610 -0.00751 0.02072
Ge1 -0.00128 -0.00165 -0.00055
Ge2 0.01270 0.03185 -0.05275
Ge3 0.00066 0.01321 -0.02161
Ge4 0.06225 -0.56699 -0.06893
Sn1 -0.00204 0.00022 -0.00022
Sn2 -0.00392 -0.01497 -0.00208
Sn3 -0.00546 0.00849 -0.00349
Sn4 0.00286 0.00027 -0.00138

Ge4 moved by 0.00077 -0.01498 0.00000
O1 0.00006 -0.00022 -0.00081
O2 -0.00210 -0.00389 -0.00190
O3 -0.00113 0.00450 0.00014
O4 -0.00186 -0.00055 -0.00432
O5 0.00129 0.00786 0.00701
O6 -0.00203 -0.00955 -0.01178
O7 -0.00178 0.00137 -0.00062
O8 0.00265 0.00376 0.00051
O9 0.00215 -0.00579 -0.00144
O10 0.00407 0.00050 0.00553
O11 -0.00292 -0.00337 0.00607
O12 0.00241 0.00382 -0.00595
O13 0.00392 -0.01345 0.00030
O14 -0.00448 0.01869 -0.00102
O15 0.00162 -0.00311 0.00070
O16 -0.00237 0.00149 -0.00074
O17 -0.00075 -0.00133 -0.00168
O18 0.00335 0.00426 0.00015
O19 0.06228 -0.05293 0.03419
O20 0.00270 0.00765 -0.00408
O21 -0.00302 -0.00120 -0.01025
O22 -0.00976 0.02065 0.00092
O23 0.00313 0.02184 0.00323
O24 -0.00589 -0.03629 0.01097
O25 -0.00327 0.00503 -0.00400
O26 -0.13685 -0.16568 -0.02005
O27 0.11478 -0.26038 -0.07692
O28 0.00252 -0.00233 0.00545
O29 -0.00247 -0.00352 0.00313
O30 0.01328 0.01989 0.00528
O31 0.00147 0.02264 -0.00497
O32 -0.00099 0.00978 0.00405
O33 0.00057 0.00189 -0.00048
O34 -0.00001 -0.00144 -0.02577
O35 -0.00871 -0.00651 0.02428
O36 0.00082 -0.00173 0.00121
Si1 0.00075 0.00012 0.00024
Si2 -0.00126 0.00028 -0.00197
Si3 0.00138 -0.00097 0.00290
Si4 -0.00358 0.00351 -0.00333
Si5 0.00288 -0.00671 0.00581
Si6 0.00055 0.00030 0.00028
Si7 -0.00048 0.00074 0.00048
Si8 0.00129 0.01159 0.00359
Si9 0.00270 -0.05448 -0.06547
Si10 0.00001 -0.01399 0.00141
Si11 0.00304 -0.04225 -0.00444
Si12 0.00565 0.00289 -0.01763
Ge1 -0.00131 -0.00118 0.00037
Ge2 -0.01416 -0.02673 0.05212
Ge3 0.00080 -0.01627 0.01973
Ge4 -0.03833 0.55335 0.05958
Sn1 -0.00207 -0.00070 0.00222
Sn2 0.00826 0.01612 0.00093
Sn3 -0.00204 -0.00614 0.00837
Sn4 0.00325 -0.00180 -0.00149

Ge4 moved by -0.00086 -0.00142 0.01491
O1 -0.00238 0.00083 -0.00759
O2 0.00048 -0.00254 -0.00888
O3 -0.00058 0.00158 -0.00747
O4 -0.00390 -0.00074 -0.00995
O5 0.00229 0.00620 -0.00643
O6 -0.00077 -0.01139 -0.02544
O7 -0.00443 0.00305 -0.00767
O8 0.00508 0.00478 -0.00626
O9 0.00288 -0.00902 -0.00923
O10 0.00250 -0.00048 -0.00063
O11 -0.00210 -0.00312 0.00031
O12 0.00355 0.00510 -0.01189
O13 0.00369 -0.01447 -0.00469
O14 -0.00451 0.01752 -0.00639
O15 -0.00143 -0.00109 -0.00774
O16 -0.00376 -0.00001 -0.01007
O17 0.00153 0.00027 -0.00863
O18 0.00501 0.00499 -0.00563
O19 0.13172 -0.03612 0.15831
O20 -0.00537 -0.00185 0.00989
O21 -0.00400 0.01850 0.00253
O22 0.00249 -0.00340 0.00159
O23 -0.00046 0.01493 0.03906
O24 -0.12661 -0.02792 0.29525
O25 -0.00027 0.00204 0.00438
O26 -0.02408 -0.00803 0.05106
O27 -0.03755 0.06931 0.06487
O28 -0.00951 -0.00183 -0.01289
O29 0.00681 0.00101 -0.01221
O30 -0.00383 -0.00332 0.00109
O31 -0.00234 0.00655 0.01147
O32 -0.00121 -0.01966 -0.00756
O33 -0.00120 -0.00181 -0.00220
O34 -0.00314 0.00911 -0.00953
O35 0.00354 -0.00420 -0.00786
O36 0.00397 0.00540 -0.00524
Si1 -0.00001 0.00127 0.01266
Si2 -0.00040 0.00015 0.01218
Si3 0.00196 -0.00162 0.01795
Si4 -0.00277 0.00531 0.01176
Si5 0.00382 -0.00414 0.02214
Si6 -0.00064 -0.00024 0.01730
Si7 -0.00221 0.00131 0.01713
Si8 -0.00034 -0.01127 0.01328
Si9 -0.01044 0.03184 0.01538
Si10 0.00873 0.01286 -0.00345
Si11 0.00051 -0.00484 -0.03261
Si12 -0.00702 0.03348 0.07551
Ge1 -0.00191 -0.00187 0.01408
Ge2 0.01072 -0.04472 -0.01816
Ge3 0.00265 -0.02306 -0.03412
Ge4 0.06864 -0.00943 -0.61806
Sn1 -0.00323 -0.00360 0.00867
Sn2 0.00220 0.00172 0.01276
Sn3 -0.00392 -0.00531 0.01155
Sn4 0.00155 0.00202 0.00637

Ge4 moved by 0.00086 0.00142 -0.01491
O1 0.00283 -0.00152 0.00676
O2 -0.00500 -0.00539 0.00614
O3 -0.00181 0.00725 0.00878
O4 0.00039 0.00003 0.00211
O5 0.00019 0.00974 0.02221
O6 -0.00346 -0.00761 0.00306
O7 0.00142 -0.00005 0.00765
O8 -0.00005 0.00260 0.00801
O9 0.00139 -0.00229 0.00702
O10 0.00692 0.00073 0.01156
O11 -0.00467 -0.00551 0.01221
O12 0.00124 0.00263 0.00056
O13 0.00411 -0.01219 0.00595
O14 -0.00451 0.02089 0.00479
O15 0.00540 -0.00170 0.01198
O16 -0.00002 0.00207 0.00947
O17 -0.00328 -0.00317 0.00544
O18 -0.00270 -0.00261 0.00891
O19 -0.12077 0.03070 -0.15494
O20 0.00311 -0.00195 -0.01037
O21 0.00318 -0.01370 -0.00118
O22 -0.00748 0.00167 -0.00984
O23 0.00068 -0.00403 -0.02523
O24 0.13797 0.01904 -0.33138
O25 -0.00096 -0.00145 -0.00415
O26 0.02864 0.01423 -0.04904
O27 0.03869 -0.07244 -0.06679
O28 0.01224 0.00553 0.01993
O29 -0.00640 -0.00407 0.01806
O30 0.00733 0.00893 -0.00918
O31 0.00712 -0.02633 -0.00798
O32 -0.00160 0.03522 0.00583
O33 0.00285 0.00180 0.00307
O34 0.00180 -0.00894 0.00620
O35 -0.00327 0.00566 0.00132
O36 -0.00405 -0.00727 0.01228
Si1 0.00185 0.00255 -0.01442
Si2 -0.00212 0.00046 -0.01785
Si3 0.00039 -0.00141 -0.01414
Si4 -0.00460 0.00117 -0.02036
Si5 0.00239 -0.00926 -0.01004
Si6 0.00175 0.00104 -0.01912
Si7 0.00136 0.00037 -0.01788
Si8 0.00367 0.01363 -0.01941
Si9 0.00658 -0.03827 -0.00958
Si10 -0.00731 -0.01337 0.00588
Si11 -0.00227 0.01047 0.02761
Si12 0.00726 -0.03852 -0.07346
Ge1 -0.00067 -0.00095 -0.01428
Ge2 -0.01256 0.04951 0.01717
Ge3 -0.00119 0.02018 0.03280
Ge4 -0.09427 0.00933 0.64430
Sn1 -0.00086 0.00314 -0.00667
Sn2 0.00216 -0.00053 -0.01386
Sn3 -0.00356 0.00757 -0.00667
Sn4 0.00456 -0.00359 -0.00924

Sn1 moved by 0.01500 -0.00002 -0.00001
O1 -0.00611 -0.00100 -0.00027
O2 -0.00248 -0.00413 -0.00091
O3 -0.00128 0.00476 0.00107
O4 0.00509 0.00302 -0.00129
O5 0.00155 0.00812 0.00979
O6 -0.00157 -0.00916 -0.01091
O7 -0.00133 0.00138 0.00048
O8 0.00507 0.00368 -0.00491
O9 0.00266 -0.00423 -0.00072
O10 0.00477 0.00019 0.00558
O11 -0.00339 -0.00431 0.00639
O12 0.00076 0.00540 -0.00449
O13 -0.00204 -0.01735 -0.00134
O14 -0.00451 0.01906 -0.00066
O15 0.00209 -0.00141 0.00253
O16 0.04432 -0.01910 0.01723
O17 -0.00015 0.00001 -0.00142
O18 0.00105 0.00112 0.00188
O19 0.00101 -0.00160 -0.00066
O20 -0.00150 -0.00162 0.00075
O21 -0.00401 0.00440 0.00956
O22 -0.00253 -0.00089 -0.00411
O23 -0.00058 0.00630 0.00623
O24 -0.00062 -0.00461 -0.00467
O25 -0.00159 -0.00255 -0.00622
O26 0.00114 0.00198 0.00171
O27 0.00063 -0.00139 0.00029
O28 0.00430 -0.00504 0.00891
O29 -0.00585 -0.00003 0.00093
O30 0.00182 0.00282 -0.00401
O31 0.00240 -0.01001 0.00181
O32 0.00124 0.00779 0.00097
O33 0.02524 -0.01514 -0.01382
O34 -0.00072 0.00005 -0.00137
O35 0.00002 0.00072 -0.00304
O36 0.10650 0.06594 -0.04304
Si1 0.00095 0.00174 -0.00133
Si2 0.01894 0.00462 0.01718
Si3 0.00116 -0.00124 0.00122
Si4 -0.00205 0.00688 -0.00298
Si5 0.00301 -0.00668 0.00589
Si6 0.00087 0.00024 -0.00238
Si7 -0.00464 -0.00040 -0.00188
Si8 0.02327 0.01409 -0.01963
Si9 -0.00190 -0.00363 0.00254
Si10 -0.00909 0.00562 -0.00152
Si11 -0.00095 0.00311 -0.00239
Si12 -0.00693 -0.00417 0.00223
Ge1 -0.00424 -0.00769 -0.00179
Ge2 -0.00068 0.00266 -0.00098
Ge3 0.00871 -0.00757 -0.00045
Ge4 -0.00022 0.00037 0.00023
Sn1 -0.21674 -0.02138 0.04391
Sn2 0.00221 0.00062 -0.00087
Sn3 -0.00375 0.00119 0.00213
Sn4 0.02067 -0.02156 -0.00737

Sn1 moved by -0.01500 0.00002 0.00001
O1 0.00653 0.00029 -0.00061
O2 -0.00205 -0.00379 -0.00185
O3 -0.00111 0.00407 0.00023
O4 -0.00866 -0.00390 -0.00669
O5 0.00090 0.00783 0.00597
O6 -0.00265 -0.00985 -0.01150
O7 -0.00169 0.00161 -0.00051
O8 -0.00008 0.00370 0.00669
O9 0.00164 -0.00712 -0.00150
O10 0.00464 0.00007 0.00534
O11 -0.00338 -0.00431 0.00612
O12 0.00404 0.00237 -0.00679
O13 0.00979 -0.00928 0.00269
O14 -0.00452 0.01935 -0.00095
O15 0.00188 -0.00140 0.00169
O16 -0.05093 0.02329 -0.01988
O17 -0.00168 -0.00294 -0.00173
O18 0.00125 0.00125 0.00139
O19 0.00078 -0.00145 -0.00134
O20 -0.00080 -0.00222 -0.00107
O21 0.00307 0.00053 -0.00825
O22 -0.00245 -0.00093 -0.00426
O23 0.00080 0.00460 0.00773
O24 -0.00176 -0.00515 -0.00573
O25 0.00046 0.00308 0.00644
O26 0.00140 0.00234 0.00078
O27 0.00055 -0.00193 -0.00073
O28 -0.00166 0.00880 -0.00206
O29 0.00617 -0.00305 0.00506
O30 0.00166 0.00280 -0.00420
O31 0.00245 -0.00964 0.00163
O32 -0.00397 0.00767 -0.00271
O33 -0.02378 0.01571 0.01516
O34 -0.00088 0.00010 -0.00219
O35 0.00021 0.00085 -0.00358
O36 -0.11264 -0.07326 0.05362
Si1 0.00089 0.00207 -0.00040
Si2 -0.02140 -0.00380 -0.02304
Si3 0.00120 -0.00180 0.00261
Si4 -0.00509 -0.00054 -0.00566
Si5 0.00320 -0.00672 0.00624
Si6 0.00023 0.00055 0.00059
Si7 0.00375 0.00209 0.00117
Si8 -0.01989 -0.01198 0.01380
Si9 -0.00191 -0.00316 0.00362
Si10 0.01033 -0.00610 0.00356
Si11 -0.00082 0.00252 -0.00259
Si12 0.00654 -0.00079 0.00070
Ge1 0.00150 0.00498 0.00159
Ge2 -0.00090 0.00204 0.00036
Ge3 -0.00718 0.00462 -0.00110
Ge4 0.00008 0.00035 0.00263
Sn1 0.22186 0.02367 -0.04358
Sn2 0.00218 0.00058 -0.00021
Sn3 -0.00373 0.00111 0.00276
Sn4 -0.01437 0.02022 0.00457

Sn1 moved by -0.00077 0.01498 0.00000
O1 0.00547 -0.00119 0.00544
O2 -0.00188 -0.00358 -0.00216
O3 -0.00100 0.00350 0.00029
O4 -0.00300 -0.00955 -0.01047
O5 -0.00020 0.00719 0.00345
O6 -0.00231 -0.01018 -0.00845
O7 -0.00173 0.00166 -0.00069
O8 0.00079 0.00361 0.00763
O9 0.00281 -0.01304 -0.00204
O10 0.00497 0.00008 0.00602
O11 -0.00365 -0.00448 0.00674
O12 -0.00054 -0.00265 -0.00621
O13 0.00507 -0.00134 0.00173
O14 -0.00449 0.02015 -0.00048
O15 0.00204 -0.00131 0.00201
O16 -0.02666 0.03064 -0.01176
O17 -0.00565 -0.01826 0.00433
O18 0.00103 0.00093 0.00183
O19 0.00122 -0.00184 -0.00016
O20 0.00163 0.00180 -0.01037
O21 -0.00246 0.00992 0.01569
O22 -0.00261 -0.00066 -0.00438
O23 -0.00001 0.00713 0.00614
O24 -0.00158 -0.00609 -0.00084
O25 -0.00884 0.00880 -0.00452
O26 0.00069 0.00122 0.00202
O27 0.00053 -0.00089 0.00084
O28 0.00454 -0.01170 0.00973
O29 -0.00409 -0.01204 0.01131
O30 0.00195 0.00298 -0.00415
O31 0.00232 -0.01034 0.00147
O32 -0.00421 -0.00600 -0.00504
O33 -0.01464 0.02609 0.01217
O34 -0.00073 -0.00005 -0.00140
O35 0.00007 0.00089 -0.00307
O36 0.06170 0.05208 -0.02006
Si1 0.00099 0.00268 -0.00121
Si2 -0.01032 -0.01459 -0.02435
Si3 0.00097 -0.00260 0.00227
Si4 0.00827 0.00080 0.00832
Si5 0.00323 -0.00759 0.00392
Si6 -0.00015 0.00125 0.00200
Si7 -0.00083 0.00767 -0.00645
Si8 0.01174 0.02544 -0.04006
Si9 -0.00191 -0.00424 0.00253
Si10 0.01621 0.00483 0.03839
Si11 -0.00113 0.00289 -0.00164
Si12 -0.00059 0.01537 -0.01017
Ge1 -0.00434 0.02636 -0.00190
Ge2 -0.00072 0.00353 -0.00081
Ge3 0.00152 -0.01759 -0.00045
Ge4 0.00043 0.00085 -0.00182
Sn1 -0.01023 -0.14703 0.02982
Sn2 0.00221 0.00043 -0.00079
Sn3 -0.00374 0.00142 0.00232
Sn4 -0.01819 0.03664 -0.00249

Sn1 moved by 0.00077 -0.01498 0.00000
O1 -0.00507 0.00057 -0.00639
O2 -0.00266 -0.00436 -0.00059
O3 -0.00139 0.00533 0.00102
O4 -0.00046 0.00882 0.00271
O5 0.00270 0.00874 0.01238
O6 -0.00192 -0.00881 -0.01396
O7 -0.00129 0.00133 0.00068
O8 0.00425 0.00380 -0.00591
O9 0.00145 0.00180 -0.00012
O10 0.00444 0.00018 0.00490
O11 -0.00312 -0.00414 0.00578
O12 0.00535 0.01037 -0.00510
O13 0.00275 -0.02543 -0.00049
O14 -0.00454 0.01825 -0.00112
O15 0.00194 -0.00150 0.00222
O16 0.02134 -0.02778 0.01010
O17 0.00401 0.01538 -0.00752
O18 0.00127 0.00144 0.00145
O19 0.00058 -0.00121 -0.00184
O20 -0.00390 -0.00560 0.00995
O21 0.00150 -0.00500 -0.01430
O22 -0.00236 -0.00115 -0.00398
O23 0.00023 0.00378 0.00787
O24 -0.00080 -0.00369 -0.00957
O25 0.00759 -0.00814 0.00484
O26 0.00184 0.00310 0.00047
O27 0.00066 -0.00243 -0.00127
O28 -0.00185 0.01538 -0.00284
O29 0.00433 0.00888 -0.00528
O30 0.00153 0.00263 -0.00405
O31 0.00252 -0.00931 0.00198
O32 0.00144 0.02143 0.00325
O33 0.01514 -0.02410 -0.00930
O34 -0.00087 0.00020 -0.00215
O35 0.00015 0.00068 -0.00355
O36 -0.06489 -0.05528 0.02865
Si1 0.00085 0.00113 -0.00054
Si2 0.00778 0.01522 0.01888
Si3 0.00139 -0.00042 0.00154
Si4 -0.01581 0.00581 -0.01702
Si5 0.00297 -0.00581 0.00820
Si6 0.00126 -0.00045 -0.00385
Si7 0.00002 -0.00610 0.00573
Si8 -0.00838 -0.02297 0.03409
Si9 -0.00189 -0.00255 0.00362
Si10 -0.01473 -0.00532 -0.03586
Si11 -0.00064 0.00273 -0.00336
Si12 0.00020 -0.02031 0.01316
Ge1 0.00186 -0.02938 0.00156
Ge2 -0.00087 0.00117 0.00018
Ge3 -0.00008 0.01458 -0.00122
Ge4 -0.00058 -0.00012 0.00468
Sn1 0.01255 0.14495 -0.03065
Sn2 0.00217 0.00077 -0.00030
Sn3 -0.00374 0.00088 0.00256
Sn4 0.02376 -0.03799 -0.00029

Sn1 moved by -0.00086 -0.00142 0.01491
O1 -0.00337 0.00388 -0.00427
O2 -0.00099 -0.00361 -0.00549
O3 -0.00085 0.00300 -0.00376
O4 -0.00113 -0.00981 -0.00171
O5 0.00087 0.00595 0.00173
O6 -0.00124 -0.00961 -0.01949
O7 -0.00298 0.00212 -0.00406
O8 0.00445 0.00732 -0.00613
O9 0.00248 -0.00391 -0.00016
O10 0.00340 0.00010 0.00186
O11 -0.00252 -0.00349 0.00265
O12 0.00188 -0.00066 -0.00022
O13 0.00184 -0.01917 -0.00192
O14 -0.00458 0.01822 -0.00415
O15 0.00064 -0.00201 -0.00368
O16 0.01671 -0.00229 0.03359
O17 -0.00401 -0.00323 0.00922
O18 0.00287 0.00292 -0.00274
O19 -0.00042 -0.00081 -0.00453
O20 -0.00017 -0.00302 -0.00466
O21 0.00143 0.00472 -0.00413
O22 -0.00386 -0.00128 -0.00773
O23 0.00077 0.00420 -0.00138
O24 -0.00043 -0.00470 -0.00990
O25 -0.00577 -0.00081 -0.00221
O26 0.00239 0.00279 -0.00202
O27 0.00068 -0.00240 -0.00451
O28 0.00143 0.00942 0.00386
O29 0.00242 0.00204 0.00426
O30 0.00280 0.00323 -0.00769
O31 0.00239 -0.01109 -0.00116
O32 -0.00406 0.00226 -0.00238
O33 -0.00488 0.00747 0.03865
O34 -0.00210 -0.00017 -0.00717
O35 0.00175 0.00261 -0.00766
O36 -0.06235 -0.04464 0.04672
Si1 0.00042 0.00103 0.00724
Si2 0.01070 -0.00441 0.01943
Si3 0.00162 -0.00113 0.01105
Si4 0.00361 0.01516 -0.00208
Si5 0.00334 -0.00559 0.01579
Si6 0.00007 0.00056 0.00839
Si7 -0.00247 -0.00789 0.01067
Si8 -0.01142 -0.02034 0.00828
Si9 -0.00249 -0.00412 0.01091
Si10 0.00342 0.01759 0.02043
Si11 -0.00052 0.00516 0.00674
Si12 -0.00002 -0.00343 0.00289
Ge1 -0.00556 0.00876 -0.01321
Ge2 -0.00007 0.00253 0.00737
Ge3 0.00087 -0.00180 0.01267
Ge4 -0.00055 -0.00092 0.00931
Sn1 0.05828 0.04679 -0.12899
Sn2 0.00172 0.00035 0.00465
Sn3 -0.00403 0.00085 0.00749
Sn4 -0.00241 -0.00465 -0.03663

Sn1 moved by 0.00086 0.00142 -0.01491
O1 0.00375 -0.00456 0.00332
O2 -0.00354 -0.00431 0.00275
O3 -0.00154 0.00583 0.00508
O4 -0.00239 0.00917 -0.00623
O5 0.00162 0.01000 0.01405
O6 -0.00299 -0.00940 -0.00289
O7 -0.00003 0.00087 0.00405
O8 0.00059 0.00001 0.00789
O9 0.00179 -0.00743 -0.00209
O10 0.00601 0.00015 0.00908
O11 -0.00425 -0.00513 0.00987
O12 0.00293 0.00843 -0.01118
O13 0.00600 -0.00749 0.00312
O14 -0.00444 0.02019 0.00256
O15 0.00334 -0.00079 0.00792
O16 -0.02175 0.00520 -0.03493
O17 0.00231 0.00036 -0.01249
O18 -0.00058 -0.00055 0.00603
O19 0.00223 -0.00224 0.00254
O20 -0.00213 -0.00082 0.00428
O21 -0.00235 0.00029 0.00557
O22 -0.00111 -0.00053 -0.00063
O23 -0.00055 0.00671 0.01538
O24 -0.00196 -0.00504 -0.00043
O25 0.00449 0.00147 0.00265
O26 0.00014 0.00152 0.00453
O27 0.00050 -0.00091 0.00409
O28 0.00127 -0.00574 0.00310
O29 -0.00212 -0.00525 0.00190
O30 0.00068 0.00239 -0.00051
O31 0.00246 -0.00856 0.00461
O32 0.00129 0.01311 0.00065
O33 0.00582 -0.00603 -0.03669
O34 0.00050 0.00032 0.00364
O35 -0.00153 -0.00104 0.00106
O36 0.06020 0.04133 -0.03973
Si1 0.00142 0.00279 -0.00900
Si2 -0.01345 0.00524 -0.02506
Si3 0.00074 -0.00191 -0.00726
Si4 -0.01106 -0.00879 -0.00646
Si5 0.00287 -0.00781 -0.00371
Si6 0.00104 0.00023 -0.01021
Si7 0.00166 0.00968 -0.01145
Si8 0.01467 0.02255 -0.01459
Si9 -0.00131 -0.00267 -0.00478
Si10 -0.00203 -0.01761 -0.01792
Si11 -0.00125 0.00046 -0.01175
Si12 -0.00034 -0.00149 -0.00010
Ge1 0.00302 -0.01168 0.01322
Ge2 -0.00152 0.00218 -0.00803
Ge3 0.00062 -0.00121 -0.01424
Ge4 0.00042 0.00164 -0.00650
Sn1 -0.05792 -0.04836 0.13049
Sn2 0.00267 0.00085 -0.00575
Sn3 -0.00344 0.00146 -0.00262
Sn4 0.00856 0.00295 0.03384

Sn2 moved by 0.01500 -0.00002 -0.00001
O1 0.00042 -0.00045 0.00015
O2 0.00037 -0.00408 -0.00709
O3 -0.00049 0.00575 0.00113
O4 -0.00166 -0.00030 -0.00372
O5 0.00180 0.00832 0.00834
O6 -0.00209 -0.00943 -0.00924
O7 -0.00798 0.00075 0.00013
O8 0.00228 0.00354 0.00144
O9 0.00204 -0.00526 -0.00060
O10 0.01025 0.00315 0.00701
O11 -0.00473 -0.00227 0.00787
O12 0.00238 0.00383 -0.00544
O13 0.00391 -0.01346 0.00086
O14 -0.01081 0.01504 -0.00284
O15 0.05116 -0.02270 0.01857
O16 -0.00176 0.00104 0.00025
O17 -0.00102 -0.00156 -0.00128
O18 0.00211 0.00320 0.00131
O19 -0.00102 -0.00335 -0.00714
O20 -0.00131 -0.00208 0.00041
O21 -0.00045 0.00282 0.00134
O22 0.00046 -0.00762 0.00107
O23 0.00061 0.00579 0.00784
O24 -0.00189 -0.00412 -0.00603
O25 -0.00044 0.00018 0.00062
O26 0.00075 0.00225 0.00194
O27 -0.00266 0.00020 0.00829
O28 0.00131 0.00188 0.00362
O29 0.00025 -0.00154 0.00317
O30 -0.00381 0.00377 -0.00580
O31 0.00469 -0.00973 0.00336
O32 -0.00142 0.00750 -0.00068
O33 0.00096 -0.00003 0.00106
O34 0.02353 -0.01774 -0.01739
O35 0.10795 0.07400 -0.06140
O36 -0.00017 -0.00102 0.00388
Si1 -0.00260 -0.00393 -0.00174
Si2 -0.00129 0.00055 -0.00375
Si3 0.02175 0.00326 0.02230
Si4 -0.00380 0.00325 -0.00470
Si5 0.00582 -0.00365 0.00623
Si6 -0.00369 -0.00060 -0.00281
Si7 -0.00010 0.00063 -0.00197
Si8 0.00173 0.00091 -0.00378
Si9 0.01725 0.00899 -0.01320
Si10 0.00080 0.00011 0.00022
Si11 -0.00688 0.00117 -0.00225
Si12 -0.00026 -0.00212 0.00129
Ge1 -0.00126 -0.00156 -0.00073
Ge2 -0.00952 0.00832 -0.00187
Ge3 0.00062 -0.00149 -0.00236
Ge4 0.00735 -0.00535 0.00130
Sn1 -0.00204 -0.00021 0.00053
Sn2 -0.21291 -0.02499 0.05748
Sn3 0.01244 -0.01879 -0.00332
Sn4 0.00307 -0.00073 -0.00188

Sn2 moved by -0.01500 0.00002 0.00001
O1 0.00002 -0.00025 -0.00100
O2 -0.00484 -0.00385 0.00429
O3 -0.00192 0.00310 0.00018
O4 -0.00185 -0.00042 -0.00413
O5 0.00069 0.00762 0.00742
O6 -0.00210 -0.00960 -0.01316
O7 0.00498 0.00227 -0.00014
O8 0.00275 0.00384 0.00030
O9 0.00224 -0.00606 -0.00162
O10 -0.00076 -0.00273 0.00403
O11 -0.00205 -0.00639 0.00461
O12 0.00242 0.00390 -0.00589
O13 0.00389 -0.01320 0.00039
O14 0.00184 0.02333 0.00114
O15 -0.04416 0.01776 -0.01240
O16 -0.00202 0.00102 -0.00088
O17 -0.00073 -0.00135 -0.00193
O18 0.00027 -0.00080 0.00192
O19 0.00275 0.00035 0.00523
O20 -0.00098 -0.00172 -0.00082
O21 -0.00050 0.00214 0.00002
O22 -0.00541 0.00576 -0.00939
O23 -0.00038 0.00511 0.00614
O24 -0.00049 -0.00564 -0.00436
O25 -0.00079 0.00042 -0.00034
O26 0.00181 0.00211 0.00047
O27 0.00383 -0.00351 -0.00871
O28 0.00135 0.00182 0.00328
O29 0.00010 -0.00153 0.00284
O30 0.00732 0.00185 -0.00239
O31 0.00011 -0.00997 0.00006
O32 -0.00137 0.00792 -0.00109
O33 0.00069 0.00002 -0.00016
O34 -0.02502 0.01736 0.01346
O35 -0.10249 -0.06728 0.05097
O36 0.00010 -0.00082 0.00313
Si1 0.00459 0.00764 0.00001
Si2 -0.00123 0.00006 -0.00190
Si3 -0.01945 -0.00650 -0.01823
Si4 -0.00356 0.00323 -0.00388
Si5 0.00017 -0.00959 0.00594
Si6 0.00482 0.00139 0.00100
Si7 -0.00076 0.00106 0.00125
Si8 0.00173 0.00142 -0.00223
Si9 -0.02101 -0.01561 0.01920
Si10 0.00066 -0.00055 0.00213
Si11 0.00512 0.00451 -0.00276
Si12 -0.00013 -0.00281 0.00161
Ge1 -0.00133 -0.00127 0.00056
Ge2 0.00814 -0.00359 0.00152
Ge3 0.00085 -0.00151 0.00074
Ge4 -0.00757 0.00603 0.00150
Sn1 -0.00207 -0.00026 0.00149
Sn2 0.20878 0.02376 -0.05658
Sn3 -0.02009 0.02085 0.00813
Sn4 0.00304 -0.00083 -0.00097

Sn2 moved by -0.00077 0.01498 0.00000
O1 0.00001 -0.00020 -0.00111
O2 -0.00383 -0.00396 0.00505
O3 -0.00048 -0.00298 -0.00046
O4 -0.00151 -0.00036 -0.00338
O5 0.00106 0.00736 0.01060
O6 -0.00326 -0.01007 -0.01567
O7 0.00356 0.00083 0.00558
O8 0.00291 0.00406 0.00011
O9 0.00235 -0.00656 -0.00146
O10 0.00337 -0.00897 -0.00080
O11 -0.00538 -0.01024 0.00504
O12 0.00216 0.00371 -0.00519
O13 0.00392 -0.01244 0.00092
O14 -0.00339 0.03135 0.00005
O15 -0.01883 0.02502 -0.00651
O16 -0.00185 0.00111 -0.00044
O17 -0.00098 -0.00166 -0.00147
O18 -0.00338 -0.01566 0.00858
O19 -0.00607 0.00700 -0.00484
O20 -0.00172 -0.00282 0.00058
O21 -0.00052 0.00326 0.00176
O22 0.00097 -0.01480 0.00240
O23 -0.00020 0.00412 0.01121
O24 -0.00115 -0.00326 -0.00582
O25 -0.00023 -0.00013 0.00094
O26 0.00432 0.00622 -0.00730
O27 -0.00182 0.00568 0.01503
O28 0.00121 0.00213 0.00323
O29 0.00037 -0.00135 0.00296
O30 -0.00281 -0.00794 0.00488
O31 0.00035 -0.02277 -0.00155
O32 -0.00149 0.00721 -0.00113
O33 0.00090 -0.00015 0.00083
O34 -0.01814 0.03104 0.01160
O35 0.06539 0.05689 -0.03405
O36 -0.00008 -0.00081 0.00374
Si1 -0.00181 0.02899 -0.00285
Si2 -0.00145 -0.00072 -0.00243
Si3 -0.00760 -0.01657 -0.01896
Si4 -0.00359 0.00235 -0.00636
Si5 0.01348 -0.00952 0.01920
Si6 0.00024 0.00713 -0.00670
Si7 -0.00119 0.00166 0.00250
Si8 0.00174 0.00029 -0.00357
Si9 0.00841 0.02181 -0.03576
Si10 0.00079 0.00100 0.00072
Si11 -0.00199 0.02031 -0.01472
Si12 -0.00046 -0.00249 0.00229
Ge1 -0.00121 -0.00075 -0.00042
Ge2 0.01336 0.00459 0.03430
Ge3 0.00111 -0.00085 -0.00398
Ge4 0.00091 -0.01482 0.00118
Sn1 -0.00203 -0.00040 0.00077
Sn2 -0.01472 -0.14750 0.03123
Sn3 -0.02279 0.03613 0.00120
Sn4 0.00307 -0.00052 -0.00152

Sn2 moved by 0.00077 -0.01498 0.00000
O1 0.00042 -0.00049 0.00026
O2 -0.00070 -0.00399 -0.00778
O3 -0.00188 0.01172 0.00170
O4 -0.00199 -0.00036 -0.00447
O5 0.00143 0.00856 0.00518
O6 -0.00098 -0.00894 -0.00679
O7 -0.00654 0.00209 -0.00549
O8 0.00213 0.00333 0.00162
O9 0.00193 -0.00478 -0.00077
O10 0.00599 0.00924 0.01162
O11 -0.00138 0.00163 0.00745
O12 0.00264 0.00402 -0.00615
O13 0.00388 -0.01422 0.00033
O14 -0.00566 0.00716 -0.00165
O15 0.02421 -0.02852 0.01163
O16 -0.00193 0.00094 -0.00019
O17 -0.00076 -0.00125 -0.00174
O18 0.00557 0.01799 -0.00531
O19 0.00788 -0.01009 0.00281
O20 -0.00057 -0.00098 -0.00099
O21 -0.00043 0.00170 -0.00040
O22 -0.00597 0.01300 -0.01075
O23 0.00043 0.00680 0.00278
O24 -0.00123 -0.00651 -0.00460
O25 -0.00099 0.00073 -0.00066
O26 -0.00180 -0.00191 0.00980
O27 0.00301 -0.00898 -0.01550
O28 0.00146 0.00157 0.00366
O29 -0.00002 -0.00172 0.00305
O30 0.00639 0.01362 -0.01309
O31 0.00448 0.00309 0.00500
O32 -0.00129 0.00820 -0.00064
O33 0.00074 0.00014 0.00006
O34 0.01783 -0.03319 -0.01736
O35 -0.06200 -0.05386 0.02553
O36 0.00001 -0.00103 0.00327
Si1 0.00354 -0.02498 0.00128
Si2 -0.00108 0.00131 -0.00321
Si3 0.00997 0.01352 0.02260
Si4 -0.00377 0.00413 -0.00223
Si5 -0.00713 -0.00403 -0.00695
Si6 0.00082 -0.00622 0.00489
Si7 0.00032 0.00003 -0.00317
Si8 0.00173 0.00204 -0.00243
Si9 -0.01210 -0.02872 0.04185
Si10 0.00067 -0.00144 0.00164
Si11 0.00022 -0.01467 0.00966
Si12 0.00008 -0.00242 0.00063
Ge1 -0.00138 -0.00207 0.00025
Ge2 -0.01496 0.00016 -0.03508
Ge3 0.00036 -0.00217 0.00237
Ge4 -0.00103 0.01554 0.00171
Sn1 -0.00208 -0.00007 0.00125
Sn2 0.01265 0.15041 -0.02873
Sn3 0.01583 -0.03402 0.00360
Sn4 0.00305 -0.00104 -0.00134

Sn2 moved by -0.00086 -0.00142 0.01491
O1 -0.00118 0.00017 -0.00434
O2 -0.00033 -0.00020 -0.00846
O3 -0.00105 0.00644 0.00187
O4 -0.00311 -0.00056 -0.00761
O5 0.00199 0.00780 -0.00067
O6 -0.00207 -0.01145 -0.01733
O7 -0.00498 0.00572 -0.00407
O8 0.00374 0.00391 -0.00312
O9 0.00251 -0.00726 -0.00541
O10 0.00492 -0.00826 0.00748
O11 -0.00363 -0.00881 0.01089
O12 0.00316 0.00474 -0.00929
O13 0.00375 -0.01421 -0.00267
O14 -0.00685 0.01313 -0.00323
O15 0.01945 -0.00313 0.03296
O16 -0.00317 0.00047 -0.00601
O17 0.00080 0.00007 -0.00554
O18 -0.00162 -0.00047 0.01272
O19 -0.00294 -0.00325 -0.00353
O20 -0.00003 -0.00133 -0.00390
O21 -0.00033 0.00149 -0.00388
O22 -0.00267 0.00682 -0.00462
O23 0.00094 0.00556 0.00183
O24 -0.00068 -0.00635 -0.01358
O25 -0.00207 0.00108 -0.00362
O26 0.00186 0.00115 -0.00212
O27 0.00237 -0.00010 -0.00599
O28 -0.00004 0.00141 -0.00025
O29 0.00118 -0.00108 -0.00078
O30 0.00433 0.00717 -0.00387
O31 0.00026 -0.01376 0.00077
O32 -0.00148 0.00656 -0.00395
O33 -0.00063 -0.00023 -0.00532
O34 -0.00855 0.01090 0.03828
O35 -0.06687 -0.04860 0.04857
O36 0.00161 0.00084 -0.00080
Si1 -0.00242 0.01117 -0.01294
Si2 -0.00082 0.00075 0.00602
Si3 0.01260 -0.00621 0.02430
Si4 -0.00318 0.00442 0.00546
Si5 0.00873 0.00548 0.00814
Si6 -0.00121 -0.00881 0.01062
Si7 -0.00112 0.00135 0.00854
Si8 0.00112 0.00053 0.00514
Si9 -0.01469 -0.02496 0.01748
Si10 0.00161 -0.00005 0.00929
Si11 -0.00062 0.00151 0.00016
Si12 0.00040 -0.00018 0.01120
Ge1 -0.00170 -0.00207 0.00786
Ge2 0.00108 0.01931 0.01687
Ge3 0.00036 -0.00266 0.00782
Ge4 -0.00002 0.00069 0.01464
Sn1 -0.00238 -0.00048 0.00623
Sn2 0.07073 0.04920 -0.14041
Sn3 -0.00965 -0.00435 -0.03141
Sn4 0.00260 -0.00101 0.00359

Sn2 moved by 0.00086 0.00142 -0.01491
O1 0.00162 -0.00087 0.00348
O2 -0.00421 -0.00767 0.00569
O3 -0.00134 0.00242 -0.00053
O4 -0.00040 -0.00016 -0.00026
O5 0.00050 0.00814 0.01640
O6 -0.00215 -0.00757 -0.00508
O7 0.00202 -0.00273 0.00413
O8 0.00129 0.00348 0.00484
O9 0.00176 -0.00407 0.00318
O10 0.00450 0.00844 0.00351
O11 -0.00315 0.00014 0.00170
O12 0.00165 0.00300 -0.00205
O13 0.00404 -0.01246 0.00391
O14 -0.00221 0.02526 0.00167
O15 -0.01440 -0.00036 -0.02813
O16 -0.00062 0.00158 0.00537
O17 -0.00254 -0.00297 0.00232
O18 0.00388 0.00281 -0.00936
O19 0.00476 0.00017 0.00137
O20 -0.00226 -0.00247 0.00347
O21 -0.00062 0.00346 0.00522
O22 -0.00232 -0.00863 -0.00380
O23 -0.00071 0.00532 0.01209
O24 -0.00170 -0.00342 0.00316
O25 0.00084 -0.00047 0.00388
O26 0.00069 0.00321 0.00458
O27 -0.00123 -0.00327 0.00550
O28 0.00271 0.00229 0.00713
O29 -0.00083 -0.00199 0.00677
O30 -0.00082 -0.00144 -0.00447
O31 0.00457 -0.00587 0.00264
O32 -0.00130 0.00885 0.00217
O33 0.00227 0.00022 0.00619
O34 0.00771 -0.01229 -0.04283
O35 0.06982 0.05222 -0.05555
O36 -0.00168 -0.00268 0.00780
Si1 0.00422 -0.00727 0.01103
Si2 -0.00170 -0.00014 -0.01163
Si3 -0.01005 0.00296 -0.02049
Si4 -0.00418 0.00206 -0.01400
Si5 -0.00246 -0.01875 0.00393
Si6 0.00228 0.00949 -0.01235
Si7 0.00026 0.00034 -0.00923
Si8 0.00234 0.00180 -0.01112
Si9 0.01111 0.01833 -0.01109
Si10 -0.00014 -0.00040 -0.00690
Si11 -0.00118 0.00413 -0.00505
Si12 -0.00078 -0.00474 -0.00827
Ge1 -0.00089 -0.00076 -0.00800
Ge2 -0.00263 -0.01500 -0.01765
Ge3 0.00110 -0.00034 -0.00939
Ge4 -0.00014 0.00002 -0.01183
Sn1 -0.00172 0.00001 -0.00419
Sn2 -0.07127 -0.04758 0.14036
Sn3 0.00215 0.00679 0.03621
Sn4 0.00351 -0.00055 -0.00642

Sn3 moved by 0.01500 -0.00002 -0.00001
O1 0.00032 -0.00044 -0.00013
O2 -0.00233 -0.00295 -0.00133
O3 -0.00539 0.00660 0.00939
O4 -0.00174 -0.00033 -0.00383
O5 0.00054 0.00890 0.00772
O6 -0.00131 -0.00939 -0.01108
O7 -0.00280 -0.00030 -0.00464
O8 0.00243 0.00357 0.00122
O9 0.00216 -0.00543 -0.00071
O10 0.00790 -0.00746 0.01102
O11 -0.01035 -0.00217 0.00305
O12 0.00243 0.00387 -0.00555
O13 0.00388 -0.01339 0.00073
O14 -0.00257 0.01980 0.00035
O15 0.02345 -0.01815 -0.01099
O16 -0.00181 0.00102 0.00003
O17 -0.00097 -0.00152 -0.00139
O18 0.11523 0.05718 -0.05086
O19 -0.00416 -0.00175 -0.00048
O20 -0.00138 -0.00211 0.00026
O21 -0.00057 0.00285 0.00109
O22 0.00377 0.00035 -0.00265
O23 -0.00019 0.00577 0.00907
O24 -0.00080 -0.00456 -0.00499
O25 -0.00043 0.00018 0.00062
O26 0.00288 0.00229 -0.00358
O27 0.00141 -0.00003 0.00046
O28 0.00138 0.00194 0.00350
O29 0.00018 -0.00152 0.00310
O30 0.00008 0.00572 -0.00090
O31 -0.00368 -0.01363 0.00186
O32 -0.00138 0.00747 -0.00077
O33 0.00093 -0.00005 0.00085
O34 0.04381 -0.02659 0.01793
O35 0.00091 0.00260 -0.00274
O36 -0.00011 -0.00096 0.00371
Si1 0.02564 0.01524 -0.01784
Si2 -0.00120 0.00053 -0.00338
Si3 -0.00510 0.00245 0.00191
Si4 -0.00373 0.00333 -0.00441
Si5 -0.00495 -0.00847 0.00788
Si6 0.00707 -0.00595 -0.00094
Si7 -0.00049 0.00090 -0.00123
Si8 0.00176 0.00093 -0.00339
Si9 -0.00848 -0.00936 0.00046
Si10 0.00067 0.00015 0.00054
Si11 0.00499 0.00537 -0.00386
Si12 -0.00033 -0.00241 0.00145
Ge1 -0.00128 -0.00158 -0.00054
Ge2 0.01864 0.00680 0.01524
Ge3 0.00117 -0.00170 -0.00221
Ge4 -0.00374 -0.00155 0.00087
Sn1 -0.00206 -0.00023 0.00071
Sn2 0.01856 -0.01785 -0.00728
Sn3 -0.22190 -0.00327 0.04842
Sn4 0.00307 -0.00072 -0.00170

Sn3 moved by -0.01500 0.00002 0.00001
O1 0.00012 -0.00025 -0.00072
O2 -0.00223 -0.00502 -0.00134
O3 0.00302 0.00219 -0.00817
O4 -0.00176 -0.00038 -0.00402
O5 0.00194 0.00702 0.00804
O6 -0.00291 -0.00961 -0.01135
O7 -0.00012 0.00323 0.00459
O8 0.00260 0.00382 0.00052
O9 0.00212 -0.00589 -0.00151
O10 0.00146 0.00782 -0.00018
O11 0.00358 -0.00642 0.00942
O12 0.00237 0.00387 -0.00579
O13 0.00392 -0.01327 0.00052
O14 -0.00640 0.01870 -0.00191
O15 -0.01952 0.01572 0.01549
O16 -0.00197 0.00104 -0.00066
O17 -0.00078 -0.00139 -0.00182
O18 -0.12038 -0.05991 0.05852
O19 0.00590 -0.00128 -0.00157
O20 -0.00091 -0.00169 -0.00067
O21 -0.00038 0.00210 0.00026
O22 -0.00888 -0.00233 -0.00585
O23 0.00038 0.00514 0.00490
O24 -0.00159 -0.00522 -0.00542
O25 -0.00080 0.00042 -0.00034
O26 -0.00036 0.00201 0.00607
O27 -0.00022 -0.00329 -0.00090
O28 0.00129 0.00176 0.00340
O29 0.00017 -0.00156 0.00290
O30 0.00342 -0.00004 -0.00724
O31 0.00848 -0.00603 0.00165
O32 -0.00140 0.00794 -0.00100
O33 0.00071 0.00003 0.00004
O34 -0.04780 0.02894 -0.02339
O35 -0.00074 -0.00106 -0.00383
O36 0.00004 -0.00089 0.00330
Si1 -0.02394 -0.01168 0.01641
Si2 -0.00132 0.00007 -0.00226
Si3 0.00725 -0.00553 0.00159
Si4 -0.00363 0.00315 -0.00417
Si5 0.01116 -0.00501 0.00429
Si6 -0.00593 0.00684 -0.00079
Si7 -0.00037 0.00078 0.00054
Si8 0.00171 0.00139 -0.00261
Si9 0.00451 0.00267 0.00569
Si10 0.00080 -0.00059 0.00181
Si11 -0.00657 0.00012 -0.00123
Si12 -0.00005 -0.00250 0.00146
Ge1 -0.00130 -0.00124 0.00038
Ge2 -0.02016 -0.00188 -0.01601
Ge3 0.00030 -0.00131 0.00061
Ge4 0.00359 0.00226 0.00201
Sn1 -0.00205 -0.00024 0.00131
Sn2 -0.01398 0.01924 0.00621
Sn3 0.22455 0.00808 -0.04602
Sn4 0.00305 -0.00084 -0.00115

Sn3 moved by -0.00077 0.01498 0.00000
O1 0.00066 -0.00076 0.00066
O2 0.00177 0.00036 -0.01176
O3 -0.00324 0.01342 0.01454
O4 -0.00184 -0.00016 -0.00407
O5 0.00125 0.01010 0.00709
O6 -0.00262 -0.01112 -0.00610
O7 -0.01011 0.00940 -0.00620
O8 0.00187 0.00284 0.00187
O9 0.00199 -0.00466 0.00008
O10 0.00809 -0.01270 0.01170
O11 -0.00638 -0.01419 0.01509
O12 0.00258 0.00403 -0.00566
O13 0.00382 -0.01382 0.00051
O14 -0.00697 0.00316 -0.00596
O15 -0.01278 0.03392 0.01766
O16 -0.00179 0.00095 0.00030
O17 -0.00098 -0.00141 -0.00123
O18 0.05329 0.04050 -0.01847
O19 0.00627 -0.00362 0.00487
O20 -0.00072 -0.00141 -0.00093
O21 -0.00028 0.00160 0.00042
O22 -0.00571 -0.00942 -0.01208
O23 -0.00116 0.00444 0.00203
O24 -0.00140 -0.00546 -0.00240
O25 -0.00080 0.00050 -0.00041
O26 -0.00030 0.00164 0.00745
O27 0.00139 -0.00958 -0.00256
O28 0.00166 0.00179 0.00414
O29 -0.00017 -0.00169 0.00364
O30 -0.00017 -0.00220 -0.00654
O31 0.00455 0.00227 0.00135
O32 -0.00132 0.00874 -0.00046
O33 0.00090 0.00012 0.00049
O34 -0.02993 0.03695 -0.01722
O35 -0.00506 -0.01736 0.00376
O36 -0.00022 -0.00126 0.00383
Si1 0.00824 0.02141 -0.03595
Si2 -0.00123 0.00152 -0.00372
Si3 0.01459 0.00518 0.04140
Si4 -0.00390 0.00333 -0.00353
Si5 0.00298 0.01352 -0.00682
Si6 0.00135 -0.01717 -0.00080
Si7 0.00025 0.00110 -0.00425
Si8 0.00187 0.00200 -0.00354
Si9 -0.00420 0.02610 0.00493
Si10 0.00049 -0.00143 0.00128
Si11 0.00950 -0.00152 0.01253
Si12 -0.00011 -0.00351 -0.00094
Ge1 -0.00129 -0.00224 -0.00086
Ge2 -0.01114 -0.01095 -0.01930
Ge3 -0.00009 -0.00071 0.00186
Ge4 -0.00055 0.00770 -0.00435
Sn1 -0.00202 0.00004 0.00074
Sn2 -0.01867 0.03571 -0.00363
Sn3 0.00466 -0.14497 0.02740
Sn4 0.00312 -0.00099 -0.00184

Sn3 moved by 0.00077 -0.01498 0.00000
O1 -0.00021 0.00006 -0.00150
O2 -0.00627 -0.00827 0.00897
O3 0.00083 -0.00461 -0.01318
O4 -0.00167 -0.00055 -0.00378
O5 0.00124 0.00584 0.00870
O6 -0.00160 -0.00789 -0.01632
O7 0.00705 -0.00634 0.00618
O8 0.00316 0.00455 -0.00012
O9 0.00228 -0.00666 -0.00229
O10 0.00135 0.01292 -0.00078
O11 -0.00051 0.00548 -0.00258
O12 0.00222 0.00371 -0.00567
O13 0.00398 -0.01284 0.00074
O14 -0.00204 0.03527 0.00434
O15 0.01559 -0.03394 -0.01104
O16 -0.00199 0.00111 -0.00091
O17 -0.00078 -0.00150 -0.00197
O18 -0.05290 -0.03851 0.02279
O19 -0.00453 0.00067 -0.00698
O20 -0.00157 -0.00240 0.00054
O21 -0.00067 0.00337 0.00095
O22 0.00081 0.00757 0.00382
O23 0.00139 0.00646 0.01201
O24 -0.00099 -0.00430 -0.00801
O25 -0.00042 0.00010 0.00071
O26 0.00284 0.00269 -0.00498
O27 -0.00023 0.00633 0.00218
O28 0.00101 0.00191 0.00276
O29 0.00052 -0.00138 0.00237
O30 0.00363 0.00779 -0.00164
O31 0.00033 -0.02201 0.00209
O32 -0.00146 0.00667 -0.00130
O33 0.00075 -0.00014 0.00042
O34 0.02650 -0.03567 0.01233
O35 0.00541 0.01902 -0.01038
O36 0.00014 -0.00059 0.00318
Si1 -0.00641 -0.01735 0.03419
Si2 -0.00129 -0.00091 -0.00194
Si3 -0.01222 -0.00823 -0.03736
Si4 -0.00346 0.00315 -0.00507
Si5 0.00320 -0.02695 0.01905
Si6 -0.00027 0.01793 -0.00105
Si7 -0.00112 0.00059 0.00353
Si8 0.00159 0.00033 -0.00248
Si9 0.00046 -0.03311 0.00101
Si10 0.00097 0.00100 0.00106
Si11 -0.01139 0.00729 -0.01764
Si12 -0.00028 -0.00140 0.00385
Ge1 -0.00129 -0.00058 0.00067
Ge2 0.00952 0.01566 0.01886
Ge3 0.00157 -0.00230 -0.00351
Ge4 0.00045 -0.00706 0.00722
Sn1 -0.00209 -0.00051 0.00127
Sn2 0.02251 -0.03431 0.00262
Sn3 -0.00666 0.14344 -0.02486
Sn4 0.00299 -0.00056 -0.00102

Sn3 moved by -0.00086 -0.00142 0.01491
O1 -0.00124 0.00036 -0.00432
O2 -0.00101 -0.00552 -0.00552
O3 0.00076 0.00498 -0.00526
O4 -0.00309 -0.00071 -0.00751
O5 0.00181 0.00668 -0.00135
O6 -0.00122 -0.00944 -0.01757
O7 -0.00561 -0.00059 -0.00348
O8 0.00388 0.00436 -0.00289
O9 0.00246 -0.00722 -0.00565
O10 0.00396 0.00821 0.00432
O11 -0.00093 -0.00149 0.00701
O12 0.00313 0.00463 -0.00927
O13 0.00382 -0.01440 -0.00241
O14 -0.00661 0.01536 -0.00262
O15 -0.00243 0.01101 0.03917
O16 -0.00314 0.00052 -0.00578
O17 0.00080 0.00006 -0.00552
O18 -0.06657 -0.03715 0.04919
O19 -0.00178 0.00292 -0.00359
O20 -0.00015 -0.00173 -0.00409
O21 -0.00025 0.00136 -0.00349
O22 -0.00275 -0.00950 -0.00228
O23 -0.00004 0.00358 0.00136
O24 -0.00055 -0.00555 -0.01207
O25 -0.00197 0.00091 -0.00358
O26 0.00283 0.00489 -0.00420
O27 0.00077 -0.00082 0.00084
O28 0.00006 0.00157 -0.00009
O29 0.00109 -0.00102 -0.00051
O30 0.00116 -0.00094 0.00024
O31 0.00065 -0.01375 0.00022
O32 -0.00150 0.00694 -0.00403
O33 -0.00060 -0.00023 -0.00533
O34 0.02045 -0.00983 0.03327
O35 -0.00305 -0.00221 0.00837
O36 0.00151 0.00074 -0.00059
Si1 -0.01211 -0.01733 0.01339
Si2 -0.00070 0.00045 0.00542
Si3 0.00308 0.01562 0.01832
Si4 -0.00313 0.00500 0.00537
Si5 0.00317 -0.00971 0.01057
Si6 0.00026 0.00199 0.01265
Si7 -0.00119 0.00041 0.00882
Si8 0.00122 0.00047 0.00473
Si9 -0.00533 0.00873 -0.00904
Si10 0.00144 0.00003 0.00955
Si11 0.00543 0.01278 -0.00008
Si12 0.00027 -0.00107 0.01049
Ge1 -0.00173 -0.00184 0.00786
Ge2 0.00960 -0.00322 0.01936
Ge3 0.00020 -0.00150 0.00762
Ge4 -0.00166 -0.00618 0.01043
Sn1 -0.00237 -0.00039 0.00607
Sn2 -0.00255 -0.00314 -0.03405
Sn3 0.05883 0.04303 -0.13198
Sn4 0.00262 -0.00109 0.00350

Sn3 moved by 0.00086 0.00142 -0.01491
O1 0.00169 -0.00106 0.00350
O2 -0.00353 -0.00245 0.00280
O3 -0.00311 0.00389 0.00661
O4 -0.00041 0.00000 -0.00033
O5 0.00067 0.00926 0.01713
O6 -0.00302 -0.00955 -0.00476
O7 0.00256 0.00361 0.00355
O8 0.00114 0.00303 0.00466
O9 0.00181 -0.00409 0.00346
O10 0.00547 -0.00796 0.00665
O11 -0.00586 -0.00731 0.00567
O12 0.00167 0.00310 -0.00205
O13 0.00398 -0.01226 0.00367
O14 -0.00240 0.02303 0.00107
O15 0.00586 -0.01239 -0.03415
O16 -0.00063 0.00154 0.00518
O17 -0.00256 -0.00297 0.00233
O18 0.06633 0.03812 -0.04576
O19 0.00351 -0.00597 0.00151
O20 -0.00214 -0.00207 0.00370
O21 -0.00070 0.00359 0.00487
O22 -0.00224 0.00776 -0.00615
O23 0.00027 0.00733 0.01263
O24 -0.00183 -0.00422 0.00169
O25 0.00076 -0.00031 0.00388
O26 -0.00029 -0.00062 0.00670
O27 0.00041 -0.00250 -0.00131
O28 0.00262 0.00213 0.00700
O29 -0.00075 -0.00205 0.00654
O30 0.00233 0.00661 -0.00850
O31 0.00423 -0.00592 0.00316
O32 -0.00128 0.00847 0.00228
O33 0.00225 0.00022 0.00625
O34 -0.02340 0.01101 -0.03759
O35 0.00333 0.00384 -0.01509
O36 -0.00159 -0.00260 0.00762
Si1 0.01368 0.02102 -0.01535
Si2 -0.00182 0.00016 -0.01112
Si3 -0.00077 -0.01828 -0.01443
Si4 -0.00423 0.00148 -0.01398
Si5 0.00308 -0.00370 0.00146
Si6 0.00085 -0.00120 -0.01445
Si7 0.00033 0.00127 -0.00960
Si8 0.00225 0.00186 -0.01077
Si9 0.00156 -0.01566 0.01537
Si10 0.00002 -0.00048 -0.00724
Si11 -0.00728 -0.00725 -0.00489
Si12 -0.00066 -0.00386 -0.00763
Ge1 -0.00086 -0.00099 -0.00807
Ge2 -0.01136 0.00815 -0.02001
Ge3 0.00127 -0.00151 -0.00927
Ge4 0.00154 0.00698 -0.00761
Sn1 -0.00174 -0.00008 -0.00407
Sn2 0.00697 0.00421 0.03308
Sn3 -0.06148 -0.04190 0.13657
Sn4 0.00350 -0.00046 -0.00638

Sn4 moved by 0.01500 -0.00002 -0.00001
O1 -0.00097 -0.00230 -0.00529
O2 -0.00238 -0.00411 -0.00089
O3 -0.00116 0.00467 0.00121
O4 0.00148 -0.00728 0.00117
O5 0.00206 0.00812 0.00802
O6 -0.00295 -0.00841 -0.01114
O7 -0.00136 0.00137 0.00041
O8 0.00236 0.00466 0.00107
O9 -0.00148 -0.00248 0.00700
O10 0.00474 0.00016 0.00566
O11 -0.00338 -0.00433 0.00650
O12 -0.00351 0.00717 -0.00910
O13 0.00607 -0.01260 0.00181
O14 -0.00454 0.01918 -0.00059
O15 0.00211 -0.00139 0.00265
O16 0.02093 -0.01717 -0.01427
O17 0.11733 0.06017 -0.04676
O18 0.00100 0.00107 0.00202
O19 0.00109 -0.00163 -0.00044
O20 0.00024 -0.00200 -0.00604
O21 0.00044 0.00391 0.00117
O22 -0.00239 -0.00082 -0.00401
O23 0.00047 0.00574 0.00748
O24 -0.00136 -0.00461 -0.00301
O25 -0.00635 -0.00041 0.00098
O26 0.00101 0.00194 0.00178
O27 0.00050 -0.00131 0.00027
O28 0.00812 0.00398 0.00533
O29 -0.00180 0.00130 0.00548
O30 0.00170 0.00281 -0.00389
O31 0.00243 -0.00999 0.00193
O32 -0.00828 0.00374 -0.00216
O33 0.04489 -0.02532 0.02173
O34 -0.00067 0.00006 -0.00124
O35 -0.00001 0.00069 -0.00298
O36 0.00063 0.00079 0.00358
Si1 0.00096 0.00174 -0.00162
Si2 -0.00800 0.00474 -0.00321
Si3 0.00123 -0.00128 0.00103
Si4 -0.01198 0.00129 -0.00320
Si5 0.00303 -0.00664 0.00563
Si6 0.00046 0.00049 -0.00209
Si7 0.00647 -0.00579 0.00002
Si8 -0.00413 -0.00527 -0.00499
Si9 -0.00186 -0.00356 0.00247
Si10 0.02228 0.00339 0.01967
Si11 -0.00101 0.00277 -0.00284
Si12 0.00539 0.00069 0.00118
Ge1 0.02338 0.00844 -0.01427
Ge2 -0.00086 0.00266 -0.00115
Ge3 -0.00360 -0.00281 -0.00177
Ge4 0.00038 0.00019 -0.00009
Sn1 0.01535 -0.02047 -0.00542
Sn2 0.00221 0.00061 -0.00100
Sn3 -0.00373 0.00122 0.00201
Sn4 -0.22297 -0.00779 0.03420

Sn4 moved by -0.01500 0.00002 0.00001
O1 0.00131 0.00166 0.00446
O2 -0.00215 -0.00382 -0.00187
O3 -0.00123 0.00416 0.00010
O4 -0.00494 0.00647 -0.00895
O5 0.00043 0.00781 0.00776
O6 -0.00127 -0.01058 -0.01125
O7 -0.00166 0.00162 -0.00044
O8 0.00270 0.00277 0.00059
O9 0.00573 -0.00880 -0.00914
O10 0.00467 0.00010 0.00526
O11 -0.00339 -0.00429 0.00601
O12 0.00835 0.00057 -0.00221
O13 0.00168 -0.01415 -0.00060
O14 -0.00449 0.01923 -0.00102
O15 0.00187 -0.00141 0.00158
O16 -0.02461 0.01874 0.01330
O17 -0.11134 -0.05786 0.03995
O18 0.00131 0.00131 0.00125
O19 0.00071 -0.00142 -0.00156
O20 -0.00250 -0.00179 0.00562
O21 -0.00142 0.00105 0.00019
O22 -0.00259 -0.00100 -0.00436
O23 -0.00024 0.00517 0.00651
O24 -0.00099 -0.00518 -0.00738
O25 0.00518 0.00102 -0.00067
O26 0.00152 0.00237 0.00072
O27 0.00068 -0.00202 -0.00071
O28 -0.00532 -0.00011 0.00170
O29 0.00212 -0.00444 0.00047
O30 0.00178 0.00281 -0.00431
O31 0.00242 -0.00966 0.00151
O32 0.00556 0.01168 0.00030
O33 -0.04091 0.02323 -0.01889
O34 -0.00093 0.00010 -0.00232
O35 0.00024 0.00089 -0.00365
O36 -0.00063 -0.00262 0.00338
Si1 0.00088 0.00207 -0.00011
Si2 0.00568 -0.00408 -0.00212
Si3 0.00113 -0.00175 0.00279
Si4 0.00458 0.00525 -0.00542
Si5 0.00317 -0.00676 0.00649
Si6 0.00065 0.00030 0.00028
Si7 -0.00737 0.00738 -0.00079
Si8 0.00777 0.00749 -0.00100
Si9 -0.00195 -0.00323 0.00368
Si10 -0.02090 -0.00409 -0.01718
Si11 -0.00076 0.00284 -0.00215
Si12 -0.00598 -0.00544 0.00183
Ge1 -0.02578 -0.01101 0.01382
Ge2 -0.00073 0.00204 0.00053
Ge3 0.00509 -0.00018 0.00013
Ge4 -0.00053 0.00054 0.00294
Sn1 -0.01969 0.01982 0.00740
Sn2 0.00218 0.00059 -0.00008
Sn3 -0.00375 0.00109 0.00288
Sn4 0.21866 0.00353 -0.03524

Sn4 moved by -0.00077 0.01498 0.00000
O1 -0.00839 0.00740 -0.00673
O2 -0.00288 -0.00482 -0.00047
O3 -0.00128 0.00530 0.00177
O4 0.00135 -0.01257 0.00070
O5 0.00068 0.00637 0.01268
O6 -0.00224 -0.00726 -0.01204
O7 -0.00109 0.00108 0.00095
O8 0.00654 0.00794 -0.00967
O9 0.00043 0.00390 0.01086
O10 0.00459 0.00036 0.00529
O11 -0.00320 -0.00413 0.00624
O12 0.00016 -0.00579 0.00296
O13 0.00191 -0.02900 -0.00429
O14 -0.00458 0.01873 -0.00097
O15 0.00206 -0.00148 0.00259
O16 -0.01646 0.03140 0.01110
O17 0.05238 0.03726 -0.01916
O18 0.00107 0.00127 0.00194
O19 0.00073 -0.00143 -0.00166
O20 -0.00251 -0.00200 0.00724
O21 0.00021 -0.00593 -0.00143
O22 -0.00219 -0.00096 -0.00356
O23 -0.00008 0.00480 0.00989
O24 -0.00254 -0.00606 -0.01051
O25 0.00529 -0.00110 0.00650
O26 0.00175 0.00270 0.00037
O27 0.00081 -0.00260 -0.00053
O28 -0.00181 -0.00774 -0.00407
O29 -0.00182 -0.00760 0.00100
O30 0.00139 0.00268 -0.00354
O31 0.00247 -0.00876 0.00208
O32 0.00102 0.02125 -0.00049
O33 -0.02294 0.03305 -0.01209
O34 -0.00075 0.00019 -0.00186
O35 -0.00004 0.00048 -0.00304
O36 -0.00551 -0.02006 0.01086
Si1 0.00095 0.00103 -0.00155
Si2 0.01224 0.00707 0.03665
Si3 0.00122 -0.00031 0.00122
Si4 -0.00344 0.02234 -0.01673
Si5 0.00286 -0.00664 0.00688
Si6 0.00107 0.00075 -0.00449
Si7 0.00074 -0.01669 0.00091
Si8 -0.00097 0.03324 -0.00270
Si9 -0.00177 -0.00257 0.00267
Si10 -0.01102 -0.01566 -0.02113
Si11 -0.00073 0.00166 -0.00478
Si12 0.01103 -0.00643 0.01714
Ge1 0.00404 0.01657 -0.03133
Ge2 -0.00107 0.00118 0.00002
Ge3 0.00042 0.00646 -0.00774
Ge4 -0.00102 0.00136 0.00439
Sn1 -0.02350 0.03693 -0.00025
Sn2 0.00224 0.00086 -0.00072
Sn3 -0.00368 0.00094 0.00214
Sn4 0.00586 -0.13896 0.02049

Sn4 moved by 0.00077 -0.01498 0.00000
O1 0.00886 -0.00816 0.00587
O2 -0.00164 -0.00310 -0.00229
O3 -0.00111 0.00353 -0.00048
O4 -0.00489 0.01190 -0.00856
O5 0.00180 0.00958 0.00311
O6 -0.00199 -0.01175 -0.01039
O7 -0.00193 0.00191 -0.00098
O8 -0.00153 -0.00056 0.01144
O9 0.00386 -0.01521 -0.01313
O10 0.00482 -0.00010 0.00562
O11 -0.00357 -0.00449 0.00627
O12 0.00477 0.01361 -0.01429
O13 0.00586 0.00231 0.00555
O14 -0.00444 0.01967 -0.00065
O15 0.00192 -0.00132 0.00162
O16 0.01388 -0.03185 -0.01401
O17 -0.05219 -0.03972 0.01510
O18 0.00123 0.00110 0.00132
O19 0.00106 -0.00162 -0.00035
O20 0.00022 -0.00182 -0.00763
O21 -0.00114 0.01079 0.00273
O22 -0.00279 -0.00086 -0.00481
O23 0.00031 0.00610 0.00410
O24 0.00014 -0.00371 0.00005
O25 -0.00646 0.00161 -0.00611
O26 0.00079 0.00162 0.00211
O27 0.00038 -0.00073 0.00008
O28 0.00440 0.01146 0.01086
O29 0.00218 0.00456 0.00499
O30 0.00209 0.00293 -0.00467
O31 0.00238 -0.01089 0.00136
O32 -0.00382 -0.00572 -0.00127
O33 0.02637 -0.03415 0.01432
O34 -0.00086 -0.00003 -0.00171
O35 0.00027 0.00110 -0.00359
O36 0.00531 0.01812 -0.00383
Si1 0.00089 0.00278 -0.00017
Si2 -0.01477 -0.00644 -0.04249
Si3 0.00114 -0.00272 0.00262
Si4 -0.00386 -0.01582 0.00805
Si5 0.00334 -0.00675 0.00526
Si6 0.00004 0.00004 0.00268
Si7 -0.00158 0.01840 -0.00158
Si8 0.00434 -0.03066 -0.00310
Si9 -0.00204 -0.00421 0.00350
Si10 0.01250 0.01519 0.02329
Si11 -0.00104 0.00396 -0.00021
Si12 -0.01127 0.00134 -0.01410
Ge1 -0.00662 -0.01961 0.03117
Ge2 -0.00052 0.00351 -0.00062
Ge3 0.00101 -0.00935 0.00612
Ge4 0.00087 -0.00064 -0.00148
Sn1 0.01994 -0.03762 0.00218
Sn2 0.00214 0.00033 -0.00036
Sn3 -0.00380 0.00137 0.00276
Sn4 -0.00526 0.14079 -0.02128

Sn4 moved by -0.00086 -0.00142 0.01491
O1 -0.00430 -0.00180 -0.00425
O2 -0.00089 -0.00324 -0.00519
O3 -0.00092 0.00315 -0.00392
O4 -0.00177 0.00600 -0.00342
O5 0.00215 0.00797 0.00195
O6 -0.00139 -0.01058 -0.02042
O7 -0.00301 0.00227 -0.00394
O8 0.00396 0.00265 -0.00379
O9 0.00365 -0.00449 -0.00536
O10 0.00338 -0.00004 0.00189
O11 -0.00252 -0.00358 0.00264
O12 0.00331 0.00577 -0.00428
O13 0.00185 -0.01791 -0.00163
O14 -0.00455 0.01795 -0.00394
O15 0.00067 -0.00198 -0.00342
O16 -0.00644 0.01169 0.03588
O17 -0.05329 -0.03247 0.03433
O18 0.00289 0.00291 -0.00272
O19 -0.00033 -0.00099 -0.00446
O20 0.00045 0.00114 -0.00683
O21 -0.00007 0.00379 0.00235
O22 -0.00376 -0.00110 -0.00755
O23 0.00080 0.00496 0.00022
O24 -0.00150 -0.00678 -0.01026
O25 -0.00402 0.00505 -0.00233
O26 0.00226 0.00237 -0.00227
O27 0.00076 -0.00255 -0.00411
O28 0.00126 -0.00696 0.00648
O29 -0.00012 -0.00536 0.00832
O30 0.00271 0.00330 -0.00742
O31 0.00234 -0.01069 -0.00126
O32 -0.00430 0.00251 -0.00269
O33 0.02335 -0.01005 0.03867
O34 -0.00207 -0.00017 -0.00719
O35 0.00165 0.00250 -0.00744
O36 -0.00315 -0.00391 0.01528
Si1 0.00038 0.00117 0.00725
Si2 0.00112 0.01651 0.01583
Si3 0.00175 -0.00128 0.01041
Si4 -0.00504 0.00167 0.00005
Si5 0.00339 -0.00496 0.01592
Si6 0.00010 -0.00039 0.00826
Si7 -0.00049 0.00120 0.01274
Si8 -0.00249 0.01276 -0.01662
Si9 -0.00241 -0.00418 0.01049
Si10 0.01307 -0.00556 0.02247
Si11 -0.00058 0.00422 0.00598
Si12 0.00713 0.00887 0.00237
Ge1 -0.01230 -0.01833 0.00939
Ge2 -0.00027 0.00263 0.00767
Ge3 -0.00110 -0.00965 0.00871
Ge4 -0.00065 0.00030 0.00903
Sn1 -0.00705 -0.00387 -0.03423
Sn2 0.00174 0.00046 0.00449
Sn3 -0.00402 0.00075 0.00740
Sn4 0.04864 0.03635 -0.12549

Sn4 moved by 0.00086 0.00142 -0.01491
O1 0.00479 0.00106 0.00332
O2 -0.00362 -0.00468 0.00241
O3 -0.00147 0.00566 0.00520
O4 -0.00176 -0.00668 -0.00448
O5 0.00034 0.00794 0.01375
O6 -0.00282 -0.00844 -0.00200
O7 -0.00002 0.00073 0.00389
O8 0.00108 0.00478 0.00551
O9 0.00060 -0.00690 0.00308
O10 0.00602 0.00030 0.00902
O11 -0.00425 -0.00504 0.00987
O12 0.00153 0.00215 -0.00722
O13 0.00593 -0.00872 0.00283
O14 -0.00448 0.02047 0.00232
O15 0.00330 -0.00083 0.00762
O16 0.00325 -0.01111 -0.03741
O17 0.05313 0.03039 -0.03728
O18 -0.00057 -0.00053 0.00597
O19 0.00213 -0.00206 0.00244
O20 -0.00275 -0.00488 0.00641
O21 -0.00088 0.00117 -0.00095
O22 -0.00122 -0.00071 -0.00083
O23 -0.00057 0.00594 0.01374
O24 -0.00089 -0.00300 -0.00014
O25 0.00286 -0.00446 0.00270
O26 0.00028 0.00195 0.00474
O27 0.00042 -0.00078 0.00365
O28 0.00142 0.01060 0.00051
O29 0.00046 0.00224 -0.00225
O30 0.00077 0.00232 -0.00079
O31 0.00251 -0.00897 0.00469
O32 0.00146 0.01290 0.00099
O33 -0.02025 0.00894 -0.03689
O34 0.00046 0.00032 0.00361
O35 -0.00141 -0.00092 0.00080
O36 0.00304 0.00202 -0.00818
Si1 0.00146 0.00264 -0.00895
Si2 -0.00359 -0.01628 -0.02160
Si3 0.00061 -0.00176 -0.00654
Si4 -0.00234 0.00482 -0.00854
Si5 0.00281 -0.00844 -0.00377
Si6 0.00099 0.00119 -0.01000
Si7 -0.00040 0.00051 -0.01347
Si8 0.00591 -0.01033 0.01043
Si9 -0.00140 -0.00262 -0.00430
Si10 -0.01142 0.00489 -0.02010
Si11 -0.00119 0.00140 -0.01093
Si12 -0.00745 -0.01367 0.00048
Ge1 0.00993 0.01561 -0.00933
Ge2 -0.00132 0.00208 -0.00825
Ge3 0.00254 0.00655 -0.01027
Ge4 0.00051 0.00043 -0.00615
Sn1 0.00289 0.00353 0.03615
Sn2 0.00265 0.00074 -0.00554
Sn3 -0.00346 0.00155 -0.00249
Sn4 -0.04654 -0.03602 0.12254
```

### The stretched cell

Its vectors, as rows in Å, are:

```
 4.9912   0.0068   0.0097
-0.4012   8.2597   0.0077
-1.0662  -1.8296  19.4856
```

It returned this stress in GPa, positive in tension:

```
 0.3003  -0.0031   0.0014
-0.0031   0.3161  -0.0006
 0.0014  -0.0006   0.3068
```

So its pressure is -0.3105 GPa from the relaxed cell's 0.0028, at a volume +1.20% from it. The largest force left on an atom is 19.3 meV/Å. Its displaced cells returned these forces in eV/Å, with the shifts in Å:

```
at rest
O1 0.00038 -0.00044 -0.00030
O2 -0.00202 -0.00388 -0.00115
O3 -0.00099 0.00435 0.00048
O4 -0.00201 -0.00024 -0.00378
O5 0.00104 0.00692 0.00816
O6 -0.00194 -0.00807 -0.01151
O7 -0.00165 0.00162 -0.00026
O8 0.00233 0.00354 0.00071
O9 0.00184 -0.00568 -0.00101
O10 0.00485 -0.00009 0.00515
O11 -0.00353 -0.00468 0.00586
O12 0.00261 0.00428 -0.00538
O13 0.00348 -0.01304 0.00000
O14 -0.00402 0.01884 0.00017
O15 0.00165 -0.00138 0.00224
O16 -0.00162 0.00102 -0.00044
O17 -0.00095 -0.00134 -0.00136
O18 0.00123 0.00098 0.00141
O19 0.00102 -0.00171 -0.00074
O20 -0.00082 -0.00181 -0.00020
O21 -0.00029 0.00242 0.00057
O22 -0.00259 -0.00082 -0.00397
O23 -0.00013 0.00469 0.00719
O24 -0.00086 -0.00425 -0.00535
O25 -0.00084 0.00044 0.00003
O26 0.00096 0.00212 0.00115
O27 0.00044 -0.00163 -0.00017
O28 0.00144 0.00175 0.00331
O29 0.00002 -0.00168 0.00283
O30 0.00188 0.00305 -0.00387
O31 0.00203 -0.00962 0.00119
O32 -0.00107 0.00738 -0.00056
O33 0.00057 -0.00002 0.00055
O34 -0.00044 0.00008 -0.00172
O35 0.00009 0.00101 -0.00312
O36 -0.00005 -0.00114 0.00345
Si1 0.00088 0.00163 -0.00109
Si2 -0.00128 0.00025 -0.00290
Si3 0.00125 -0.00148 0.00207
Si4 -0.00337 0.00345 -0.00409
Si5 0.00277 -0.00704 0.00565
Si6 0.00070 0.00031 -0.00072
Si7 -0.00057 0.00089 -0.00059
Si8 0.00170 0.00098 -0.00319
Si9 -0.00183 -0.00317 0.00328
Si10 0.00079 -0.00021 0.00126
Si11 -0.00067 0.00284 -0.00223
Si12 -0.00038 -0.00241 0.00125
Ge1 -0.00121 -0.00108 0.00012
Ge2 -0.00093 0.00248 -0.00055
Ge3 0.00085 -0.00164 -0.00063
Ge4 -0.00022 0.00054 0.00126
Sn1 -0.00180 -0.00014 0.00092
Sn2 0.00194 0.00054 -0.00043
Sn3 -0.00351 0.00124 0.00236
Sn4 0.00282 -0.00089 -0.00134

O1 moved by 0.01500 0.00002 0.00003
O1 -0.58036 0.28826 -0.22772
O2 -0.00171 -0.00424 -0.00131
O3 -0.00062 0.00333 0.00085
O4 0.00062 -0.00560 -0.00604
O5 0.00193 0.00320 0.00439
O6 0.00008 -0.00691 0.00925
O7 -0.00159 0.00130 -0.00021
O8 0.10694 0.01094 -0.00615
O9 0.02946 -0.03851 0.00042
O10 0.00632 0.00029 0.00721
O11 -0.00483 -0.00509 0.00830
O12 0.00010 0.00072 -0.00721
O13 0.00799 -0.03675 -0.00236
O14 -0.00420 0.02157 0.00117
O15 0.00200 -0.00113 0.00329
O16 0.03246 -0.01501 0.02980
O17 0.00313 0.00028 -0.00749
O18 0.00052 0.00006 0.00285
O19 0.00144 -0.00193 0.00037
O20 -0.00121 -0.00197 0.00105
O21 -0.00039 0.00268 0.00192
O22 -0.00222 -0.00074 -0.00295
O23 -0.00033 0.00502 0.00942
O24 -0.00104 -0.00393 -0.00325
O25 -0.00029 0.00037 0.00140
O26 0.00057 0.00191 0.00224
O27 0.00038 -0.00130 0.00113
O28 0.00207 0.00158 0.00421
O29 -0.00036 -0.00211 0.00376
O30 0.00159 0.00292 -0.00283
O31 0.00204 -0.00936 0.00205
O32 -0.00101 0.00785 0.00026
O33 0.00155 0.00062 0.00286
O34 -0.00003 0.00012 -0.00006
O35 -0.00034 0.00056 -0.00182
O36 -0.00043 -0.00292 0.00497
Si1 0.00151 0.00328 -0.00326
Si2 0.22500 -0.15887 0.05267
Si3 0.00073 -0.00252 0.00118
Si4 -0.00750 0.01573 -0.00093
Si5 0.00259 -0.01253 -0.00263
Si6 -0.00035 0.00265 0.00078
Si7 0.18645 -0.07303 0.12792
Si8 0.00204 0.00184 -0.00557
Si9 -0.00168 -0.00301 0.00094
Si10 0.00049 -0.00056 -0.00123
Si11 -0.00078 0.00233 -0.00483
Si12 -0.00045 -0.00277 -0.00092
Ge1 -0.00037 0.01255 0.02002
Ge2 -0.00112 0.00252 -0.00297
Ge3 0.00100 -0.00144 -0.00357
Ge4 0.00004 0.00071 -0.00138
Sn1 -0.00806 0.00476 -0.00260
Sn2 0.00215 0.00039 -0.00183
Sn3 -0.00339 0.00170 0.00092
Sn4 0.00144 -0.00975 -0.00650

O1 moved by -0.01500 -0.00002 -0.00003
O1 0.57872 -0.27942 0.23764
O2 -0.00233 -0.00353 -0.00099
O3 -0.00136 0.00536 0.00009
O4 -0.00469 0.00517 -0.00151
O5 0.00013 0.01065 0.01192
O6 -0.00364 -0.00921 -0.03195
O7 -0.00170 0.00193 -0.00032
O8 -0.10233 -0.00449 0.00676
O9 -0.02608 0.02795 -0.00271
O10 0.00340 -0.00046 0.00313
O11 -0.00224 -0.00428 0.00345
O12 0.00515 0.00784 -0.00355
O13 -0.00134 0.01093 0.00235
O14 -0.00385 0.01614 -0.00083
O15 0.00130 -0.00163 0.00118
O16 -0.03526 0.01661 -0.02992
O17 -0.00503 -0.00295 0.00481
O18 0.00195 0.00189 -0.00003
O19 0.00061 -0.00150 -0.00185
O20 -0.00042 -0.00166 -0.00145
O21 -0.00019 0.00216 -0.00076
O22 -0.00297 -0.00090 -0.00497
O23 0.00006 0.00436 0.00498
O24 -0.00069 -0.00457 -0.00744
O25 -0.00138 0.00052 -0.00134
O26 0.00136 0.00233 0.00007
O27 0.00050 -0.00196 -0.00146
O28 0.00080 0.00191 0.00243
O29 0.00041 -0.00125 0.00190
O30 0.00217 0.00318 -0.00489
O31 0.00202 -0.00989 0.00033
O32 -0.00112 0.00691 -0.00138
O33 -0.00042 -0.00064 -0.00174
O34 -0.00084 0.00004 -0.00337
O35 0.00052 0.00147 -0.00440
O36 0.00034 0.00062 0.00194
Si1 0.00025 0.00000 0.00108
Si2 -0.20997 0.14325 -0.05460
Si3 0.00176 -0.00044 0.00298
Si4 0.00079 -0.00889 -0.00723
Si5 0.00298 -0.00164 0.01385
Si6 0.00177 -0.00200 -0.00221
Si7 -0.20286 0.08136 -0.14331
Si8 0.00137 0.00011 -0.00083
Si9 -0.00198 -0.00333 0.00560
Si10 0.00109 0.00013 0.00374
Si11 -0.00057 0.00334 0.00036
Si12 -0.00032 -0.00205 0.00340
Ge1 -0.00215 -0.01480 -0.01988
Ge2 -0.00074 0.00243 0.00186
Ge3 0.00071 -0.00184 0.00229
Ge4 -0.00048 0.00037 0.00388
Sn1 0.00435 -0.00499 0.00438
Sn2 0.00173 0.00069 0.00097
Sn3 -0.00363 0.00078 0.00379
Sn4 0.00430 0.00790 0.00376

O1 moved by -0.00073 0.01498 0.00001
O1 0.30593 -0.27731 0.11052
O2 -0.00186 -0.00256 -0.00080
O3 -0.00124 0.00527 -0.00069
O4 -0.00796 0.01034 -0.00394
O5 0.00024 0.01550 0.01168
O6 -0.00656 -0.01897 -0.02753
O7 -0.00195 0.00243 -0.00037
O8 -0.00910 -0.01390 0.00584
O9 -0.03325 0.02346 -0.00334
O10 0.00380 -0.00075 0.00354
O11 -0.00311 -0.00472 0.00459
O12 0.00551 0.01520 -0.00509
O13 -0.02109 0.04592 -0.00245
O14 -0.00360 0.01678 0.00032
O15 0.00149 -0.00132 0.00202
O16 -0.01720 -0.00281 -0.01548
O17 -0.00410 -0.00156 0.00402
O18 0.00171 0.00150 0.00037
O19 0.00082 -0.00160 -0.00127
O20 -0.00066 -0.00182 -0.00078
O21 -0.00020 0.00227 -0.00048
O22 -0.00277 -0.00088 -0.00446
O23 -0.00003 0.00450 0.00609
O24 -0.00073 -0.00432 -0.00635
O25 -0.00096 0.00001 -0.00064
O26 0.00116 0.00224 0.00064
O27 0.00046 -0.00178 -0.00080
O28 0.00110 0.00267 0.00301
O29 0.00055 -0.00062 0.00205
O30 0.00201 0.00310 -0.00437
O31 0.00203 -0.00976 0.00078
O32 -0.00126 0.00721 -0.00077
O33 0.00241 -0.00339 -0.00090
O34 -0.00066 0.00012 -0.00250
O35 0.00028 0.00119 -0.00372
O36 0.00171 0.00111 0.00131
Si1 0.00064 0.00139 0.00095
Si2 -0.15236 0.15871 -0.02637
Si3 0.00161 -0.00198 0.00138
Si4 0.00126 -0.02785 -0.00385
Si5 0.00200 -0.00276 0.00968
Si6 0.00134 -0.00410 -0.00048
Si7 -0.06416 0.08112 -0.04920
Si8 0.00160 -0.00114 -0.00053
Si9 -0.00190 -0.00321 0.00440
Si10 0.00108 0.00031 0.00202
Si11 -0.00062 0.00312 -0.00094
Si12 -0.00063 -0.00283 0.00213
Ge1 0.00028 -0.02244 -0.01955
Ge2 -0.00084 0.00244 0.00060
Ge3 0.00076 -0.00139 0.00091
Ge4 -0.00034 0.00040 0.00252
Sn1 -0.00207 -0.00116 0.00518
Sn2 0.00183 0.00064 0.00015
Sn3 -0.00362 0.00082 0.00308
Sn4 0.00118 0.00718 -0.00214

O1 moved by 0.00073 -0.01498 -0.00001
O1 -0.31683 0.28393 -0.11282
O2 -0.00217 -0.00519 -0.00153
O3 -0.00072 0.00338 0.00161
O4 0.00401 -0.01087 -0.00358
O5 0.00185 -0.00173 0.00450
O6 0.00281 0.00267 0.00486
O7 -0.00135 0.00080 -0.00019
O8 0.01407 0.02120 -0.00447
O9 0.03617 -0.03436 0.00106
O10 0.00592 0.00057 0.00681
O11 -0.00398 -0.00466 0.00718
O12 -0.00032 -0.00666 -0.00564
O13 0.02883 -0.07357 0.00245
O14 -0.00445 0.02096 0.00003
O15 0.00181 -0.00144 0.00244
O16 0.01404 0.00500 0.01462
O17 0.00218 -0.00116 -0.00671
O18 0.00075 0.00045 0.00246
O19 0.00123 -0.00183 -0.00020
O20 -0.00097 -0.00181 0.00039
O21 -0.00038 0.00257 0.00164
O22 -0.00242 -0.00076 -0.00346
O23 -0.00024 0.00489 0.00832
O24 -0.00100 -0.00418 -0.00434
O25 -0.00072 0.00088 0.00070
O26 0.00077 0.00200 0.00167
O27 0.00042 -0.00147 0.00048
O28 0.00178 0.00083 0.00362
O29 -0.00050 -0.00273 0.00362
O30 0.00175 0.00300 -0.00335
O31 0.00203 -0.00949 0.00161
O32 -0.00087 0.00754 -0.00034
O33 -0.00127 0.00334 0.00202
O34 -0.00021 0.00004 -0.00092
O35 -0.00010 0.00084 -0.00251
O36 -0.00181 -0.00339 0.00560
Si1 0.00113 0.00192 -0.00313
Si2 0.16209 -0.16379 0.02295
Si3 0.00088 -0.00102 0.00279
Si4 -0.00805 0.03487 -0.00429
Si5 0.00356 -0.01146 0.00143
Si6 0.00004 0.00477 -0.00081
Si7 0.06179 -0.08031 0.04733
Si8 0.00180 0.00309 -0.00588
Si9 -0.00176 -0.00313 0.00214
Si10 0.00050 -0.00073 0.00048
Si11 -0.00073 0.00255 -0.00354
Si12 -0.00014 -0.00199 0.00033
Ge1 -0.00265 0.02033 0.01976
Ge2 -0.00103 0.00251 -0.00173
Ge3 0.00095 -0.00188 -0.00220
Ge4 -0.00011 0.00067 -0.00003
Sn1 -0.00151 0.00083 -0.00333
Sn2 0.00205 0.00043 -0.00101
Sn3 -0.00340 0.00166 0.00163
Sn4 0.00447 -0.00892 -0.00055

O1 moved by -0.00082 -0.00140 0.01491
O1 -0.22012 0.10710 -0.23214
O2 -0.00115 -0.00340 -0.00214
O3 -0.00062 0.00079 0.00043
O4 -0.00289 -0.00246 -0.00908
O5 0.00149 0.00295 -0.00056
O6 0.01862 -0.01252 0.03858
O7 -0.00160 0.00149 -0.00049
O8 0.00451 0.01015 -0.01779
O9 0.01191 -0.01954 -0.01734
O10 0.00880 0.00044 0.01133
O11 -0.00649 -0.00616 0.01136
O12 0.00267 0.00497 -0.01078
O13 0.00752 -0.02026 -0.01300
O14 -0.00409 0.02541 0.00317
O15 0.00257 -0.00052 0.00495
O16 0.03176 -0.01331 0.01592
O17 0.00165 0.00339 -0.00785
O18 -0.00049 -0.00150 0.00503
O19 0.00212 -0.00227 0.00219
O20 -0.00180 -0.00224 0.00291
O21 -0.00047 0.00327 0.00400
O22 -0.00162 -0.00064 -0.00133
O23 -0.00063 0.00556 0.01293
O24 -0.00130 -0.00337 0.00026
O25 0.00050 0.00002 0.00345
O26 -0.00008 0.00156 0.00402
O27 0.00027 -0.00074 0.00324
O28 0.00272 0.00187 0.00584
O29 -0.00093 -0.00260 0.00546
O30 0.00112 0.00270 -0.00118
O31 0.00206 -0.00896 0.00343
O32 -0.00103 0.00824 0.00168
O33 0.00250 0.00027 0.00487
O34 0.00058 0.00025 0.00265
O35 -0.00105 -0.00019 0.00030
O36 -0.00335 -0.00460 0.00697
Si1 0.00193 0.00718 -0.00675
Si2 0.03027 -0.03238 0.06652
Si3 -0.00040 -0.00595 -0.00046
Si4 -0.00361 0.00793 0.00681
Si5 0.00372 -0.01904 -0.01596
Si6 -0.00061 0.00451 0.00521
Si7 0.11864 -0.03736 0.14966
Si8 0.00207 0.00236 -0.00933
Si9 -0.00143 -0.00272 -0.00286
Si10 0.00031 -0.00067 -0.00524
Si11 -0.00094 0.00154 -0.00897
Si12 -0.00070 -0.00357 -0.00513
Ge1 0.00040 0.00067 0.01991
Ge2 -0.00143 0.00260 -0.00690
Ge3 0.00123 -0.00115 -0.00812
Ge4 0.00048 0.00094 -0.00569
Sn1 -0.00143 0.00546 -0.00284
Sn2 0.00252 0.00003 -0.00418
Sn3 -0.00318 0.00237 -0.00132
Sn4 -0.00151 -0.00790 -0.00565

O1 moved by 0.00082 0.00140 -0.01491
O1 0.23150 -0.11223 0.23671
O2 -0.00291 -0.00437 -0.00012
O3 -0.00136 0.00795 0.00056
O4 -0.00118 0.00201 0.00150
O5 0.00057 0.01093 0.01696
O6 -0.02318 -0.00336 -0.06306
O7 -0.00168 0.00175 -0.00001
O8 -0.00004 -0.00314 0.01942
O9 -0.00825 0.00819 0.01543
O10 0.00083 -0.00064 -0.00108
O11 -0.00053 -0.00320 0.00033
O12 0.00258 0.00364 -0.00002
O13 -0.00071 -0.00540 0.01289
O14 -0.00395 0.01220 -0.00284
O15 0.00073 -0.00225 -0.00046
O16 -0.03443 0.01513 -0.01655
O17 -0.00353 -0.00604 0.00508
O18 0.00296 0.00348 -0.00222
O19 -0.00007 -0.00116 -0.00368
O20 0.00017 -0.00138 -0.00332
O21 -0.00011 0.00157 -0.00286
O22 -0.00357 -0.00100 -0.00660
O23 0.00037 0.00382 0.00145
O24 -0.00042 -0.00514 -0.01098
O25 -0.00218 0.00087 -0.00340
O26 0.00201 0.00268 -0.00172
O27 0.00061 -0.00252 -0.00358
O28 0.00016 0.00163 0.00079
O29 0.00097 -0.00076 0.00019
O30 0.00264 0.00340 -0.00656
O31 0.00200 -0.01029 -0.00105
O32 -0.00111 0.00651 -0.00281
O33 -0.00135 -0.00033 -0.00379
O34 -0.00145 -0.00009 -0.00609
O35 0.00123 0.00221 -0.00654
O36 0.00322 0.00230 -0.00007
Si1 -0.00018 -0.00398 0.00457
Si2 -0.03399 0.03397 -0.07313
Si3 0.00291 0.00304 0.00456
Si4 -0.00309 -0.00122 -0.01500
Si5 0.00181 0.00509 0.02741
Si6 0.00202 -0.00393 -0.00677
Si7 -0.12874 0.04194 -0.15430
Si8 0.00134 -0.00041 0.00296
Si9 -0.00223 -0.00362 0.00942
Si10 0.00128 0.00024 0.00777
Si11 -0.00041 0.00413 0.00453
Si12 -0.00007 -0.00125 0.00764
Ge1 -0.00283 -0.00283 -0.01955
Ge2 -0.00043 0.00236 0.00580
Ge3 0.00048 -0.00213 0.00687
Ge4 -0.00093 0.00013 0.00822
Sn1 -0.00213 -0.00574 0.00472
Sn2 0.00135 0.00106 0.00333
Sn3 -0.00384 0.00009 0.00604
Sn4 0.00710 0.00612 0.00302

O2 moved by 0.01500 0.00002 0.00003
O1 0.00069 -0.00027 0.00062
O2 -0.55348 -0.27589 0.23775
O3 0.00003 0.02425 0.01192
O4 -0.00406 -0.00084 -0.00596
O5 0.02337 0.02085 -0.01960
O6 -0.00275 -0.00401 -0.00529
O7 0.10831 -0.00625 0.00710
O8 0.00098 0.00330 0.00198
O9 0.00152 -0.00352 -0.00016
O10 0.00159 0.00448 0.00653
O11 -0.00073 0.00132 0.00674
O12 0.00445 0.00489 -0.00986
O13 0.00423 -0.01739 -0.00145
O14 0.01407 0.05299 -0.01269
O15 0.00081 -0.00368 -0.01535
O16 -0.00194 0.00065 -0.00098
O17 -0.00017 -0.00036 -0.00255
O18 0.00004 0.00034 0.00463
O19 0.00058 -0.00153 -0.00191
O20 -0.00043 -0.00164 -0.00140
O21 -0.00021 0.00201 -0.00081
O22 -0.00308 -0.00078 -0.00495
O23 0.00007 0.00435 0.00503
O24 -0.00068 -0.00461 -0.00761
O25 -0.00129 0.00069 -0.00115
O26 0.00139 0.00235 -0.00001
O27 0.00053 -0.00195 -0.00153
O28 0.00106 0.00166 0.00225
O29 0.00031 -0.00154 0.00171
O30 0.00226 0.00326 -0.00485
O31 0.00198 -0.00997 0.00032
O32 -0.00109 0.00715 -0.00148
O33 0.00012 -0.00006 -0.00123
O34 -0.00104 -0.00050 -0.00392
O35 0.00047 0.00212 -0.00476
O36 0.00032 -0.00078 0.00216
Si1 -0.00056 -0.00585 -0.01318
Si2 -0.00049 0.00284 -0.00295
Si3 0.20396 0.06761 -0.15815
Si4 -0.00171 0.01277 0.01254
Si5 0.00920 -0.02753 0.00134
Si6 0.19216 0.15216 -0.04359
Si7 0.00082 -0.00234 -0.00619
Si8 0.00157 0.00085 -0.00072
Si9 -0.00208 -0.00362 0.00573
Si10 0.00103 -0.00025 0.00381
Si11 -0.00059 0.00332 0.00018
Si12 -0.00024 -0.00193 0.00405
Ge1 -0.00276 -0.00342 0.00190
Ge2 -0.00068 0.00248 0.00193
Ge3 0.00063 -0.00177 0.00220
Ge4 -0.00052 0.00038 0.00403
Sn1 -0.00202 0.00018 0.00223
Sn2 0.00469 -0.00092 0.00162
Sn3 -0.00338 0.00545 0.00397
Sn4 0.00269 -0.00152 -0.00001

O2 moved by -0.01500 -0.00002 -0.00003
O1 0.00007 -0.00061 -0.00122
O2 0.54978 0.27880 -0.22740
O3 -0.00168 -0.01525 -0.01083
O4 0.00005 0.00036 -0.00158
O5 -0.02151 -0.00748 0.03654
O6 -0.00113 -0.01210 -0.01773
O7 -0.11160 0.00878 -0.00852
O8 0.00368 0.00378 -0.00057
O9 0.00215 -0.00784 -0.00187
O10 0.00805 -0.00463 0.00377
O11 -0.00628 -0.01061 0.00498
O12 0.00075 0.00366 -0.00086
O13 0.00274 -0.00866 0.00148
O14 -0.02193 -0.01463 0.01265
O15 0.00213 0.00096 0.02017
O16 -0.00131 0.00139 0.00010
O17 -0.00173 -0.00233 -0.00017
O18 0.00245 0.00163 -0.00182
O19 0.00147 -0.00190 0.00043
O20 -0.00120 -0.00199 0.00101
O21 -0.00037 0.00283 0.00197
O22 -0.00211 -0.00086 -0.00297
O23 -0.00033 0.00503 0.00938
O24 -0.00105 -0.00389 -0.00307
O25 -0.00038 0.00020 0.00121
O26 0.00053 0.00189 0.00232
O27 0.00035 -0.00131 0.00120
O28 0.00182 0.00183 0.00438
O29 -0.00026 -0.00181 0.00396
O30 0.00150 0.00284 -0.00287
O31 0.00208 -0.00927 0.00206
O32 -0.00104 0.00761 0.00037
O33 0.00102 0.00001 0.00233
O34 0.00017 0.00066 0.00049
O35 -0.00029 -0.00010 -0.00147
O36 -0.00043 -0.00152 0.00475
Si1 0.00231 0.00905 0.01089
Si2 -0.00210 -0.00238 -0.00286
Si3 -0.18736 -0.06526 0.14742
Si4 -0.00509 -0.00594 -0.02085
Si5 -0.00358 0.01331 0.00999
Si6 -0.20517 -0.16722 0.04471
Si7 -0.00194 0.00414 0.00502
Si8 0.00184 0.00110 -0.00569
Si9 -0.00157 -0.00272 0.00081
Si10 0.00055 -0.00017 -0.00131
Si11 -0.00076 0.00235 -0.00465
Si12 -0.00052 -0.00289 -0.00157
Ge1 0.00035 0.00128 -0.00166
Ge2 -0.00119 0.00247 -0.00305
Ge3 0.00108 -0.00151 -0.00348
Ge4 0.00007 0.00069 -0.00153
Sn1 -0.00158 -0.00047 -0.00040
Sn2 -0.00088 0.00203 -0.00250
Sn3 -0.00363 -0.00305 0.00075
Sn4 0.00295 -0.00026 -0.00268

O2 moved by -0.00073 0.01498 0.00001
O1 0.00001 0.00084 0.00025
O2 -0.24538 -0.27248 0.06844
O3 0.01832 0.05447 0.02066
O4 -0.00281 -0.00168 -0.00529
O5 0.01491 0.00300 -0.00878
O6 -0.00216 -0.00146 -0.00805
O7 0.00136 -0.01596 0.00525
O8 0.00210 0.00644 0.00307
O9 0.00142 -0.00262 -0.00232
O10 -0.00030 0.01032 0.00554
O11 0.00232 0.00574 0.00768
O12 0.00335 0.00423 -0.00820
O13 0.00369 -0.01694 0.00045
O14 0.02245 0.05119 -0.01557
O15 0.00554 -0.01670 -0.00587
O16 -0.00178 0.00110 0.00028
O17 -0.00029 -0.00069 -0.00247
O18 -0.00108 0.00119 0.00748
O19 0.00083 -0.00175 -0.00131
O20 -0.00064 -0.00173 -0.00074
O21 -0.00026 0.00223 -0.00004
O22 -0.00289 -0.00065 -0.00433
O23 -0.00003 0.00457 0.00624
O24 -0.00078 -0.00442 -0.00641
O25 -0.00104 0.00057 -0.00049
O26 0.00115 0.00222 0.00062
O27 0.00050 -0.00175 -0.00086
O28 0.00128 0.00168 0.00282
O29 0.00013 -0.00165 0.00231
O30 0.00218 0.00335 -0.00437
O31 0.00197 -0.00980 0.00086
O32 -0.00107 0.00728 -0.00099
O33 0.00032 0.00008 -0.00022
O34 0.00025 -0.00142 -0.00281
O35 0.00072 0.00183 -0.00407
O36 0.00004 -0.00111 0.00292
Si1 0.00158 -0.01789 -0.02543
Si2 0.00046 0.00018 -0.00600
Si3 0.03221 0.06410 -0.02850
Si4 -0.00169 0.01309 0.00539
Si5 0.00748 -0.03738 0.00616
Si6 0.13916 0.17346 -0.01840
Si7 -0.00052 -0.00705 -0.00271
Si8 0.00165 0.00100 -0.00210
Si9 -0.00192 -0.00385 0.00473
Si10 0.00089 -0.00025 0.00241
Si11 -0.00072 0.00291 -0.00129
Si12 -0.00031 -0.00216 0.00257
Ge1 -0.00215 -0.00163 0.00318
Ge2 -0.00074 0.00262 0.00045
Ge3 0.00075 -0.00171 0.00062
Ge4 -0.00034 0.00050 0.00254
Sn1 -0.00196 0.00018 0.00125
Sn2 0.00148 0.00086 0.00320
Sn3 -0.00235 0.00523 0.00097
Sn4 0.00267 -0.00169 -0.00076

O2 moved by 0.00073 -0.01498 -0.00001
O1 0.00076 -0.00173 -0.00084
O2 0.25392 0.27247 -0.07326
O3 -0.02096 -0.04722 -0.02008
O4 -0.00122 0.00120 -0.00227
O5 -0.01303 0.01094 0.02523
O6 -0.00172 -0.01468 -0.01495
O7 -0.00479 0.01942 -0.00579
O8 0.00255 0.00065 -0.00162
O9 0.00226 -0.00871 0.00033
O10 0.01002 -0.01054 0.00472
O11 -0.00942 -0.01513 0.00397
O12 0.00188 0.00433 -0.00256
O13 0.00327 -0.00915 -0.00044
O14 -0.02988 -0.01317 0.01562
O15 -0.00236 0.01386 0.01075
O16 -0.00147 0.00094 -0.00115
O17 -0.00161 -0.00200 -0.00024
O18 0.00360 0.00084 -0.00477
O19 0.00122 -0.00168 -0.00016
O20 -0.00099 -0.00190 0.00034
O21 -0.00032 0.00261 0.00120
O22 -0.00229 -0.00099 -0.00360
O23 -0.00024 0.00482 0.00817
O24 -0.00095 -0.00408 -0.00428
O25 -0.00063 0.00031 0.00056
O26 0.00078 0.00202 0.00170
O27 0.00038 -0.00150 0.00054
O28 0.00160 0.00182 0.00382
O29 -0.00009 -0.00170 0.00336
O30 0.00158 0.00275 -0.00336
O31 0.00208 -0.00945 0.00152
O32 -0.00106 0.00748 -0.00013
O33 0.00082 -0.00012 0.00133
O34 -0.00111 0.00158 -0.00061
O35 -0.00055 0.00017 -0.00214
O36 -0.00015 -0.00119 0.00399
Si1 0.00016 0.02119 0.02358
Si2 -0.00301 0.00034 0.00015
Si3 -0.03051 -0.06807 0.03360
Si4 -0.00506 -0.00618 -0.01355
Si5 -0.00195 0.02333 0.00517
Si6 -0.14895 -0.17872 0.01857
Si7 -0.00063 0.00883 0.00148
Si8 0.00176 0.00095 -0.00431
Si9 -0.00174 -0.00249 0.00181
Si10 0.00069 -0.00017 0.00008
Si11 -0.00063 0.00276 -0.00318
Si12 -0.00045 -0.00266 -0.00009
Ge1 -0.00028 -0.00055 -0.00297
Ge2 -0.00112 0.00233 -0.00158
Ge3 0.00095 -0.00156 -0.00191
Ge4 -0.00010 0.00057 -0.00005
Sn1 -0.00164 -0.00046 0.00057
Sn2 0.00233 0.00030 -0.00408
Sn3 -0.00470 -0.00289 0.00373
Sn4 0.00297 -0.00009 -0.00193

O2 moved by -0.00082 -0.00140 0.01491
O1 0.00024 -0.00021 -0.00140
O2 0.27773 0.11755 -0.28054
O3 -0.00104 -0.00317 -0.02059
O4 -0.00025 -0.00082 0.00187
O5 -0.03095 -0.00988 0.03087
O6 -0.00050 -0.01187 -0.02364
O7 -0.01546 0.00878 -0.02063
O8 0.00369 0.00553 -0.00087
O9 0.00251 -0.01052 -0.00145
O10 0.00487 -0.00281 0.00103
O11 -0.00400 -0.00708 0.00175
O12 0.00056 0.00255 0.00069
O13 0.00324 -0.00688 0.00300
O14 -0.01523 0.00151 -0.00495
O15 -0.01713 -0.00058 0.05079
O16 -0.00080 0.00199 0.00226
O17 -0.00265 -0.00363 0.00199
O18 0.00421 0.00430 -0.00406
O19 0.00226 -0.00225 0.00249
O20 -0.00188 -0.00230 0.00313
O21 -0.00051 0.00352 0.00440
O22 -0.00129 -0.00066 -0.00116
O23 -0.00066 0.00564 0.01318
O24 -0.00135 -0.00326 0.00087
O25 0.00043 -0.00021 0.00329
O26 -0.00020 0.00148 0.00433
O27 0.00023 -0.00074 0.00345
O28 0.00249 0.00198 0.00625
O29 -0.00077 -0.00209 0.00586
O30 0.00089 0.00256 -0.00120
O31 0.00211 -0.00870 0.00360
O32 -0.00099 0.00803 0.00198
O33 0.00172 0.00020 0.00547
O34 0.00104 0.00123 0.00365
O35 -0.00168 -0.00219 0.00095
O36 -0.00127 -0.00237 0.00708
Si1 -0.00004 0.00359 0.01233
Si2 -0.00212 -0.00566 -0.00553
Si3 -0.15749 -0.05112 0.19447
Si4 -0.00328 -0.00453 -0.02570
Si5 0.00016 0.00586 0.01862
Si6 -0.03682 -0.03715 0.07364
Si7 -0.00401 0.00456 0.01015
Si8 0.00215 0.00145 -0.01000
Si9 -0.00119 -0.00228 -0.00311
Si10 0.00011 -0.00013 -0.00579
Si11 -0.00101 0.00139 -0.00894
Si12 -0.00081 -0.00376 -0.00642
Ge1 -0.00024 0.00471 -0.00686
Ge2 -0.00157 0.00252 -0.00744
Ge3 0.00147 -0.00128 -0.00846
Ge4 0.00054 0.00104 -0.00636
Sn1 -0.00128 -0.00080 -0.00319
Sn2 -0.00358 0.00651 -0.00773
Sn3 -0.00397 -0.00972 -0.00234
Sn4 0.00334 0.00017 -0.00510

O2 moved by 0.00082 0.00140 -0.01491
O1 0.00052 -0.00067 0.00078
O2 -0.29705 -0.13008 0.28781
O3 -0.00077 0.01236 0.02171
O4 -0.00379 0.00032 -0.00941
O5 0.03236 0.02329 -0.01419
O6 -0.00336 -0.00424 0.00060
O7 0.01252 -0.00560 0.02036
O8 0.00097 0.00157 0.00226
O9 0.00117 -0.00085 -0.00059
O10 0.00479 0.00268 0.00932
O11 -0.00303 -0.00225 0.01004
O12 0.00466 0.00601 -0.01145
O13 0.00372 -0.01920 -0.00300
O14 0.00739 0.03635 0.00539
O15 0.02111 -0.00222 -0.04799
O16 -0.00245 0.00005 -0.00317
O17 0.00076 0.00094 -0.00472
O18 -0.00180 -0.00238 0.00700
O19 -0.00021 -0.00117 -0.00398
O20 0.00025 -0.00133 -0.00354
O21 -0.00007 0.00131 -0.00326
O22 -0.00391 -0.00098 -0.00678
O23 0.00040 0.00374 0.00119
O24 -0.00038 -0.00524 -0.01159
O25 -0.00211 0.00109 -0.00324
O26 0.00214 0.00276 -0.00204
O27 0.00065 -0.00251 -0.00379
O28 0.00038 0.00152 0.00037
O29 0.00082 -0.00127 -0.00021
O30 0.00287 0.00354 -0.00654
O31 0.00194 -0.01056 -0.00123
O32 -0.00114 0.00672 -0.00311
O33 -0.00059 -0.00025 -0.00439
O34 -0.00193 -0.00108 -0.00711
O35 0.00186 0.00424 -0.00720
O36 0.00117 0.00009 -0.00019
Si1 0.00183 -0.00047 -0.01486
Si2 -0.00044 0.00614 -0.00024
Si3 0.17399 0.05210 -0.19810
Si4 -0.00344 0.01143 0.01754
Si5 0.00540 -0.02001 -0.00732
Si6 0.03868 0.03849 -0.07599
Si7 0.00287 -0.00277 -0.01126
Si8 0.00125 0.00050 0.00363
Si9 -0.00247 -0.00406 0.00968
Si10 0.00148 -0.00029 0.00832
Si11 -0.00034 0.00429 0.00449
Si12 0.00004 -0.00106 0.00893
Ge1 -0.00219 -0.00685 0.00711
Ge2 -0.00029 0.00243 0.00636
Ge3 0.00023 -0.00200 0.00721
Ge4 -0.00098 0.00002 0.00890
Sn1 -0.00232 0.00051 0.00504
Sn2 0.00755 -0.00550 0.00692
Sn3 -0.00303 0.01236 0.00706
Sn4 0.00231 -0.00195 0.00243

O3 moved by 0.01500 0.00002 0.00003
O1 0.00075 -0.00069 0.00007
O2 -0.00119 0.01595 0.00058
O3 -0.13104 0.11154 0.02201
O4 -0.00310 -0.00013 -0.00490
O5 -0.00131 -0.00245 -0.00578
O6 0.00628 -0.00862 -0.01128
O7 0.02591 -0.03208 0.00743
O8 0.00214 0.00314 0.00122
O9 0.00256 -0.00487 0.00142
O10 0.01118 -0.02060 -0.00424
O11 0.00997 0.01723 0.01977
O12 0.00349 0.00493 -0.00661
O13 0.00352 -0.01537 -0.00098
O14 0.00025 0.01582 -0.00020
O15 0.00429 -0.00087 0.00385
O16 -0.00176 0.00074 -0.00054
O17 -0.00089 -0.00102 -0.00131
O18 -0.00636 0.00036 -0.01229
O19 0.00092 -0.00161 -0.00095
O20 -0.00073 -0.00178 -0.00048
O21 -0.00027 0.00233 0.00026
O22 -0.00252 -0.00109 -0.00436
O23 -0.00012 0.00459 0.00670
O24 -0.00082 -0.00433 -0.00583
O25 -0.00094 0.00049 -0.00024
O26 0.00107 0.00219 0.00088
O27 0.00046 -0.00173 -0.00040
O28 0.00135 0.00175 0.00309
O29 0.00009 -0.00163 0.00258
O30 0.00177 0.00286 -0.00392
O31 0.00199 -0.00966 0.00094
O32 -0.00107 0.00733 -0.00076
O33 0.00050 -0.00008 0.00013
O34 -0.00033 0.00054 -0.00212
O35 0.00015 0.00089 -0.00311
O36 0.00003 -0.00106 0.00313
Si1 0.04590 0.01060 0.01249
Si2 -0.00044 0.00170 -0.00329
Si3 -0.01799 0.00109 0.00227
Si4 -0.00274 0.00540 0.00189
Si5 -0.01600 -0.00859 0.01011
Si6 0.07410 -0.09131 -0.03290
Si7 -0.00269 0.00209 -0.00284
Si8 0.00167 0.00091 -0.00261
Si9 -0.00208 -0.00286 0.00335
Si10 0.00085 -0.00021 0.00183
Si11 -0.00042 0.00318 -0.00142
Si12 -0.00036 -0.00233 0.00185
Ge1 -0.00164 -0.00311 -0.00033
Ge2 -0.00083 0.00229 0.00014
Ge3 0.00080 -0.00165 0.00001
Ge4 -0.00031 0.00046 0.00183
Sn1 -0.00188 0.00003 0.00126
Sn2 0.00251 0.00116 -0.00025
Sn3 -0.00752 -0.00090 0.00391
Sn4 0.00285 -0.00096 -0.00109

O3 moved by -0.01500 -0.00002 -0.00003
O1 0.00002 -0.00020 -0.00066
O2 -0.00294 -0.02366 -0.00286
O3 0.12749 -0.10549 -0.02368
O4 -0.00093 -0.00035 -0.00264
O5 0.00343 0.01634 0.02218
O6 -0.01015 -0.00770 -0.01168
O7 -0.02951 0.03606 -0.00814
O8 0.00250 0.00393 0.00021
O9 0.00112 -0.00648 -0.00340
O10 -0.00157 0.02024 0.01445
O11 -0.01712 -0.02694 -0.00834
O12 0.00174 0.00364 -0.00415
O13 0.00344 -0.01072 0.00098
O14 -0.00832 0.02188 0.00052
O15 -0.00102 -0.00190 0.00057
O16 -0.00148 0.00130 -0.00034
O17 -0.00101 -0.00167 -0.00141
O18 0.00865 0.00165 0.01526
O19 0.00113 -0.00182 -0.00053
O20 -0.00090 -0.00185 0.00008
O21 -0.00031 0.00251 0.00090
O22 -0.00267 -0.00055 -0.00357
O23 -0.00015 0.00480 0.00770
O24 -0.00091 -0.00418 -0.00486
O25 -0.00073 0.00040 0.00030
O26 0.00085 0.00205 0.00143
O27 0.00042 -0.00152 0.00007
O28 0.00153 0.00175 0.00355
O29 -0.00005 -0.00172 0.00309
O30 0.00200 0.00325 -0.00380
O31 0.00206 -0.00959 0.00145
O32 -0.00106 0.00743 -0.00035
O33 0.00064 0.00004 0.00097
O34 -0.00054 -0.00040 -0.00131
O35 0.00003 0.00114 -0.00313
O36 -0.00014 -0.00123 0.00378
Si1 -0.04370 -0.00606 -0.01241
Si2 -0.00212 -0.00119 -0.00253
Si3 0.02063 -0.00412 0.00185
Si4 -0.00399 0.00150 -0.01004
Si5 0.02158 -0.00544 0.00133
Si6 -0.07104 0.09304 0.03202
Si7 0.00156 -0.00028 0.00159
Si8 0.00173 0.00104 -0.00379
Si9 -0.00158 -0.00349 0.00320
Si10 0.00073 -0.00021 0.00067
Si11 -0.00093 0.00248 -0.00306
Si12 -0.00041 -0.00249 0.00063
Ge1 -0.00079 0.00094 0.00055
Ge2 -0.00103 0.00267 -0.00126
Ge3 0.00091 -0.00163 -0.00130
Ge4 -0.00013 0.00061 0.00067
Sn1 -0.00171 -0.00031 0.00057
Sn2 0.00136 -0.00009 -0.00058
Sn3 0.00057 0.00343 0.00083
Sn4 0.00279 -0.00082 -0.00160

O3 moved by -0.00073 0.01498 0.00001
O1 -0.00065 0.00048 -0.00389
O2 0.01787 0.04766 -0.00303
O3 0.12154 -0.61077 -0.31991
O4 0.00027 -0.00042 0.00029
O5 -0.00771 0.01949 0.03856
O6 -0.00128 -0.00505 -0.02654
O7 -0.03767 0.03237 -0.01340
O8 0.00457 0.00670 -0.00389
O9 0.00268 -0.01203 -0.00390
O10 -0.02105 0.04245 0.02567
O11 0.01917 0.01336 0.02368
O12 0.00046 0.00249 -0.00092
O13 0.00371 -0.00536 0.00283
O14 -0.00429 0.04688 -0.00649
O15 -0.00120 -0.00020 -0.01282
O16 -0.00136 0.00195 -0.00074
O17 -0.00178 -0.00282 -0.00012
O18 -0.00233 -0.01400 0.01359
O19 0.00138 -0.00203 0.00028
O20 -0.00124 -0.00201 0.00110
O21 -0.00038 0.00287 0.00208
O22 -0.00243 -0.00071 -0.00283
O23 -0.00036 0.00508 0.00963
O24 -0.00106 -0.00386 -0.00303
O25 -0.00035 0.00019 0.00129
O26 0.00054 0.00190 0.00229
O27 0.00036 -0.00112 0.00137
O28 0.00183 0.00181 0.00442
O29 -0.00028 -0.00183 0.00402
O30 0.00175 0.00318 -0.00257
O31 0.00201 -0.00960 0.00216
O32 -0.00104 0.00759 0.00040
O33 0.00095 0.00011 0.00245
O34 -0.00026 -0.00071 -0.00014
O35 0.00127 0.00283 -0.00197
O36 -0.00041 -0.00146 0.00488
Si1 0.00574 0.13871 0.12626
Si2 -0.00302 -0.00708 -0.00054
Si3 -0.00754 -0.03037 0.03321
Si4 -0.00499 -0.00375 -0.02255
Si5 0.01592 -0.03349 0.02872
Si6 -0.10023 0.35932 0.10577
Si7 -0.00247 0.00437 0.01737
Si8 0.00186 0.00114 -0.00589
Si9 -0.00174 -0.00356 0.00043
Si10 0.00053 -0.00015 -0.00145
Si11 -0.00076 0.00238 -0.00553
Si12 -0.00053 -0.00287 -0.00167
Ge1 -0.00017 0.00444 -0.00221
Ge2 -0.00110 0.00282 -0.00316
Ge3 0.00111 -0.00154 -0.00370
Ge4 0.00018 0.00054 -0.00156
Sn1 -0.00144 -0.00098 -0.00052
Sn2 0.00329 -0.00601 0.00130
Sn3 -0.00097 0.01070 0.00341
Sn4 0.00308 0.00000 -0.00250

O3 moved by 0.00073 -0.01498 -0.00001
O1 0.00140 -0.00135 0.00328
O2 -0.02140 -0.05407 0.00089
O3 -0.11107 0.59245 0.31804
O4 -0.00428 -0.00008 -0.00780
O5 0.00956 -0.00555 -0.02185
O6 -0.00256 -0.01102 0.00349
O7 0.03367 -0.02872 0.01266
O8 0.00010 0.00041 0.00531
O9 0.00099 0.00065 0.00183
O10 0.03124 -0.04354 -0.01607
O11 -0.02636 -0.02249 -0.01230
O12 0.00474 0.00605 -0.00979
O13 0.00325 -0.02067 -0.00279
O14 -0.00368 -0.00904 0.00677
O15 0.00448 -0.00263 0.01708
O16 -0.00189 0.00010 -0.00012
O17 -0.00012 0.00012 -0.00259
O18 0.00454 0.01608 -0.01001
O19 0.00067 -0.00140 -0.00174
O20 -0.00040 -0.00162 -0.00148
O21 -0.00020 0.00197 -0.00091
O22 -0.00277 -0.00091 -0.00508
O23 0.00009 0.00432 0.00480
O24 -0.00067 -0.00464 -0.00764
O25 -0.00131 0.00069 -0.00121
O26 0.00138 0.00234 0.00004
O27 0.00052 -0.00213 -0.00169
O28 0.00106 0.00169 0.00222
O29 0.00032 -0.00153 0.00166
O30 0.00202 0.00293 -0.00515
O31 0.00204 -0.00964 0.00024
O32 -0.00109 0.00717 -0.00151
O33 0.00020 -0.00015 -0.00133
O34 -0.00058 0.00081 -0.00328
O35 -0.00108 -0.00078 -0.00429
O36 0.00030 -0.00083 0.00204
Si1 -0.00454 -0.13964 -0.13829
Si2 0.00046 0.00753 -0.00530
Si3 0.00986 0.02736 -0.02869
Si4 -0.00177 0.01060 0.01424
Si5 -0.01049 0.01916 -0.01736
Si6 0.09014 -0.32880 -0.09471
Si7 0.00131 -0.00263 -0.01846
Si8 0.00155 0.00081 -0.00054
Si9 -0.00192 -0.00283 0.00612
Si10 0.00105 -0.00027 0.00393
Si11 -0.00060 0.00327 0.00101
Si12 -0.00024 -0.00196 0.00412
Ge1 -0.00224 -0.00654 0.00243
Ge2 -0.00076 0.00215 0.00201
Ge3 0.00060 -0.00174 0.00239
Ge4 -0.00062 0.00053 0.00403
Sn1 -0.00215 0.00068 0.00233
Sn2 0.00059 0.00712 -0.00205
Sn3 -0.00592 -0.00800 0.00127
Sn4 0.00257 -0.00178 -0.00020

O3 moved by -0.00082 -0.00140 0.01491
O1 0.00083 -0.00164 -0.00014
O2 0.00736 0.01086 -0.01969
O3 0.02017 -0.25462 -0.37188
O4 0.00009 0.00081 0.00034
O5 -0.01097 0.03771 0.03921
O6 -0.00272 -0.01615 -0.02743
O7 -0.00093 0.00100 -0.01721
O8 0.00310 0.00213 0.00034
O9 0.00411 -0.00768 0.00402
O10 -0.00431 0.01648 -0.00149
O11 0.01289 0.01374 0.00228
O12 0.00140 0.00343 -0.00025
O13 0.00327 -0.00656 0.00306
O14 -0.00399 0.02455 -0.00729
O15 0.00034 -0.00536 -0.00811
O16 -0.00058 0.00159 0.00289
O17 -0.00294 -0.00318 0.00271
O18 -0.01378 0.00489 0.04964
O19 0.00224 -0.00274 0.00233
O20 -0.00194 -0.00233 0.00331
O21 -0.00053 0.00361 0.00452
O22 -0.00205 0.00048 -0.00044
O23 -0.00062 0.00581 0.01362
O24 -0.00136 -0.00323 0.00097
O25 0.00050 -0.00026 0.00346
O26 -0.00025 0.00141 0.00436
O27 0.00030 -0.00043 0.00324
O28 0.00251 0.00204 0.00637
O29 -0.00077 -0.00206 0.00594
O30 0.00168 0.00360 -0.00118
O31 0.00196 -0.00913 0.00396
O32 -0.00100 0.00801 0.00210
O33 0.00190 0.00005 0.00566
O34 0.00180 -0.00311 0.00247
O35 -0.00013 0.00149 -0.00139
O36 -0.00134 -0.00246 0.00711
Si1 0.00824 0.11961 0.24174
Si2 -0.00259 -0.00161 -0.00632
Si3 -0.00168 -0.00658 0.02137
Si4 -0.00609 -0.00405 -0.02117
Si5 0.00585 -0.01103 0.04005
Si6 -0.02427 0.06074 0.08050
Si7 -0.00457 0.00939 0.00371
Si8 0.00216 0.00134 -0.01014
Si9 -0.00127 -0.00509 -0.00177
Si10 0.00011 -0.00007 -0.00614
Si11 -0.00161 0.00071 -0.01063
Si12 -0.00084 -0.00378 -0.00665
Ge1 0.00008 -0.00031 -0.00828
Ge2 -0.00129 0.00346 -0.00806
Ge3 0.00153 -0.00132 -0.00889
Ge4 0.00064 0.00115 -0.00639
Sn1 -0.00138 -0.00033 -0.00320
Sn2 0.00225 0.00047 0.00049
Sn3 0.00514 0.01437 -0.00213
Sn4 0.00338 0.00020 -0.00553

O3 moved by 0.00082 0.00140 -0.01491
O1 -0.00008 0.00076 -0.00047
O2 -0.01152 -0.01899 0.01730
O3 -0.02124 0.27768 0.39027
O4 -0.00412 -0.00129 -0.00790
O5 0.01271 -0.02331 -0.02250
O6 -0.00116 0.00002 0.00439
O7 -0.00199 0.00183 0.01684
O8 0.00157 0.00494 0.00106
O9 -0.00039 -0.00367 -0.00599
O10 0.01408 -0.01692 0.01190
O11 -0.02012 -0.02330 0.00958
O12 0.00383 0.00514 -0.01052
O13 0.00370 -0.01950 -0.00306
O14 -0.00404 0.01295 0.00769
O15 0.00300 0.00264 0.01278
O16 -0.00267 0.00045 -0.00380
O17 0.00105 0.00050 -0.00544
O18 0.01662 -0.00308 -0.04854
O19 -0.00019 -0.00068 -0.00382
O20 0.00031 -0.00130 -0.00373
O21 -0.00005 0.00123 -0.00339
O22 -0.00314 -0.00215 -0.00752
O23 0.00035 0.00357 0.00074
O24 -0.00037 -0.00528 -0.01169
O25 -0.00218 0.00114 -0.00341
O26 0.00219 0.00284 -0.00207
O27 0.00058 -0.00283 -0.00358
O28 0.00036 0.00145 0.00025
O29 0.00082 -0.00129 -0.00029
O30 0.00208 0.00249 -0.00655
O31 0.00209 -0.01012 -0.00159
O32 -0.00113 0.00674 -0.00323
O33 -0.00076 -0.00009 -0.00458
O34 -0.00269 0.00332 -0.00592
O35 0.00030 0.00052 -0.00482
O36 0.00125 0.00018 -0.00022
Si1 -0.00756 -0.13007 -0.25905
Si2 0.00003 0.00212 0.00054
Si3 0.00416 0.00385 -0.01758
Si4 -0.00066 0.01096 0.01306
Si5 -0.00035 -0.00297 -0.02884
Si6 0.02583 -0.06000 -0.08312
Si7 0.00341 -0.00757 -0.00482
Si8 0.00125 0.00061 0.00378
Si9 -0.00240 -0.00121 0.00832
Si10 0.00148 -0.00035 0.00868
Si11 0.00027 0.00498 0.00621
Si12 0.00008 -0.00103 0.00917
Ge1 -0.00250 -0.00186 0.00853
Ge2 -0.00057 0.00148 0.00699
Ge3 0.00017 -0.00196 0.00765
Ge4 -0.00108 -0.00008 0.00893
Sn1 -0.00222 0.00004 0.00506
Sn2 0.00162 0.00061 -0.00141
Sn3 -0.01228 -0.01210 0.00683
Sn4 0.00227 -0.00198 0.00287

O4 moved by 0.01500 0.00002 0.00003
O1 0.00301 -0.00624 -0.00157
O2 -0.00407 -0.00478 0.00044
O3 -0.00208 0.00657 0.00274
O4 -0.51879 0.14529 -0.16530
O5 0.01295 0.01450 0.03042
O6 -0.00103 -0.00937 -0.01404
O7 -0.00019 0.00061 0.00338
O8 -0.00067 -0.00146 0.00013
O9 0.00676 -0.02513 -0.01029
O10 0.00475 0.00002 0.00538
O11 -0.00334 -0.00461 0.00610
O12 0.10156 0.01911 -0.01466
O13 0.03244 -0.04146 0.00754
O14 -0.00390 0.01757 0.00056
O15 0.00223 -0.00144 0.00400
O16 -0.00393 -0.00343 -0.00669
O17 -0.00347 -0.01204 0.00491
O18 0.00088 0.00082 0.00243
O19 0.00136 -0.00187 0.00016
O20 -0.00120 -0.00208 0.00103
O21 -0.00019 0.00253 0.00093
O22 -0.00229 -0.00076 -0.00316
O23 -0.00027 0.00490 0.00894
O24 -0.00099 -0.00392 -0.00368
O25 -0.00025 0.00010 0.00121
O26 0.00065 0.00197 0.00203
O27 0.00039 -0.00137 0.00084
O28 0.00141 0.00234 0.00399
O29 0.00024 -0.00139 0.00341
O30 0.00164 0.00293 -0.00306
O31 0.00204 -0.00940 0.00189
O32 -0.00097 0.00787 0.00030
O33 -0.00021 0.00045 0.00333
O34 -0.00009 0.00012 -0.00038
O35 -0.00035 0.00052 -0.00207
O36 -0.00066 -0.00167 0.00122
Si1 0.00082 0.00068 -0.00298
Si2 0.00607 0.02103 0.00449
Si3 0.00022 0.00011 -0.00038
Si4 0.28462 -0.00959 0.11486
Si5 0.00274 -0.00594 0.00637
Si6 0.00693 -0.00058 -0.01340
Si7 -0.00473 0.00917 0.00296
Si8 0.00135 -0.00020 -0.00342
Si9 -0.00170 -0.00300 0.00145
Si10 0.00016 -0.00022 -0.00177
Si11 -0.00076 0.00244 -0.00428
Si12 -0.00049 -0.00334 -0.00097
Ge1 0.07252 -0.11223 0.03063
Ge2 -0.00108 0.00248 -0.00251
Ge3 0.00089 -0.00093 -0.00287
Ge4 -0.00001 0.00064 -0.00083
Sn1 0.00430 -0.00073 0.00200
Sn2 0.00203 0.00079 -0.00170
Sn3 -0.00349 0.00116 0.00106
Sn4 0.00623 0.00252 -0.00117

O4 moved by -0.01500 -0.00002 -0.00003
O1 -0.00230 0.00545 0.00098
O2 0.00005 -0.00298 -0.00275
O3 0.00011 0.00211 -0.00181
O4 0.54430 -0.13924 0.16983
O5 -0.01086 -0.00077 -0.01444
O6 -0.00285 -0.00675 -0.00896
O7 -0.00311 0.00263 -0.00394
O8 0.00537 0.00859 0.00130
O9 -0.00332 0.01389 0.00829
O10 0.00494 -0.00020 0.00493
O11 -0.00371 -0.00476 0.00562
O12 -0.09644 -0.01137 0.00431
O13 -0.02610 0.01623 -0.00788
O14 -0.00415 0.02012 -0.00024
O15 0.00106 -0.00132 0.00046
O16 0.00071 0.00553 0.00588
O17 0.00142 0.00945 -0.00773
O18 0.00159 0.00115 0.00037
O19 0.00068 -0.00155 -0.00165
O20 -0.00043 -0.00154 -0.00145
O21 -0.00039 0.00230 0.00020
O22 -0.00291 -0.00088 -0.00479
O23 0.00001 0.00449 0.00543
O24 -0.00074 -0.00459 -0.00704
O25 -0.00143 0.00078 -0.00117
O26 0.00128 0.00227 0.00027
O27 0.00050 -0.00189 -0.00119
O28 0.00146 0.00116 0.00263
O29 -0.00019 -0.00197 0.00225
O30 0.00213 0.00317 -0.00468
O31 0.00202 -0.00985 0.00049
O32 -0.00116 0.00688 -0.00143
O33 0.00136 -0.00049 -0.00226
O34 -0.00079 0.00003 -0.00307
O35 0.00054 0.00151 -0.00417
O36 0.00058 -0.00062 0.00565
Si1 0.00093 0.00258 0.00083
Si2 -0.00877 -0.02082 -0.01042
Si3 0.00229 -0.00307 0.00455
Si4 -0.32210 0.01668 -0.13657
Si5 0.00281 -0.00815 0.00494
Si6 -0.00556 0.00122 0.01204
Si7 0.00362 -0.00748 -0.00416
Si8 0.00204 0.00214 -0.00295
Si9 -0.00196 -0.00335 0.00513
Si10 0.00143 -0.00020 0.00432
Si11 -0.00059 0.00324 -0.00015
Si12 -0.00027 -0.00146 0.00349
Ge1 -0.07248 0.10344 -0.02859
Ge2 -0.00078 0.00247 0.00143
Ge3 0.00081 -0.00234 0.00163
Ge4 -0.00044 0.00043 0.00336
Sn1 -0.00788 0.00049 -0.00014
Sn2 0.00184 0.00028 0.00087
Sn3 -0.00353 0.00131 0.00367
Sn4 -0.00068 -0.00435 -0.00151

O4 moved by -0.00073 0.01498 0.00001
O1 -0.00512 0.01016 -0.00181
O2 -0.00254 -0.00532 -0.00194
O3 -0.00084 0.00411 0.00144
O4 0.15848 -0.29258 0.05240
O5 0.00397 -0.00351 0.01480
O6 -0.00291 -0.00441 -0.00821
O7 -0.00110 0.00079 0.00072
O8 0.00661 0.01413 -0.00117
O9 -0.01124 0.02891 0.01319
O10 0.00493 0.00032 0.00544
O11 -0.00355 -0.00449 0.00629
O12 0.00414 -0.00639 -0.00464
O13 -0.02849 0.01126 -0.01016
O14 -0.00412 0.01976 -0.00018
O15 0.00182 -0.00150 0.00205
O16 -0.00140 0.00932 0.00373
O17 0.00259 0.01805 -0.01898
O18 0.00105 0.00086 0.00181
O19 0.00106 -0.00175 -0.00066
O20 -0.00072 -0.00170 -0.00004
O21 -0.00050 0.00219 0.00168
O22 -0.00255 -0.00079 -0.00383
O23 -0.00017 0.00478 0.00764
O24 -0.00095 -0.00445 -0.00540
O25 -0.00094 0.00145 0.00057
O26 0.00094 0.00209 0.00121
O27 0.00046 -0.00164 -0.00003
O28 0.00196 0.00001 0.00291
O29 -0.00085 -0.00344 0.00300
O30 0.00184 0.00305 -0.00373
O31 0.00202 -0.00953 0.00128
O32 -0.00071 0.00779 -0.00100
O33 -0.00435 0.00850 0.00182
O34 -0.00037 0.00003 -0.00158
O35 0.00005 0.00098 -0.00299
O36 -0.00173 -0.00408 0.00739
Si1 0.00102 0.00122 -0.00204
Si2 -0.00506 -0.02791 -0.00488
Si3 0.00026 -0.00072 0.00330
Si4 -0.01104 0.07104 -0.01320
Si5 0.00262 -0.00895 0.00430
Si6 0.00238 0.00336 -0.00310
Si7 0.00335 -0.02202 -0.00276
Si8 0.00243 0.00582 -0.00620
Si9 -0.00181 -0.00316 0.00302
Si10 0.00027 -0.00152 0.00152
Si11 -0.00069 0.00266 -0.00263
Si12 0.00004 -0.00125 0.00247
Ge1 -0.10605 0.19759 -0.03841
Ge2 -0.00096 0.00246 -0.00075
Ge3 0.00076 -0.00211 -0.00139
Ge4 -0.00026 0.00070 0.00110
Sn1 0.00154 -0.00878 -0.00860
Sn2 0.00198 0.00053 -0.00048
Sn3 -0.00348 0.00143 0.00217
Sn4 -0.00409 -0.01332 0.00350

O4 moved by 0.00073 -0.01498 -0.00001
O1 0.00592 -0.01110 0.00121
O2 -0.00154 -0.00247 -0.00031
O3 -0.00116 0.00465 -0.00044
O4 -0.17777 0.30704 -0.06540
O5 -0.00168 0.01752 0.00185
O6 -0.00093 -0.01177 -0.01491
O7 -0.00217 0.00242 -0.00118
O8 -0.00199 -0.00711 0.00257
O9 0.01535 -0.04117 -0.01579
O10 0.00476 -0.00050 0.00487
O11 -0.00349 -0.00488 0.00543
O12 0.00187 0.01530 -0.00616
O13 0.03486 -0.03721 0.00992
O14 -0.00393 0.01788 0.00051
O15 0.00149 -0.00127 0.00246
O16 -0.00187 -0.00728 -0.00462
O17 -0.00437 -0.02119 0.01674
O18 0.00142 0.00111 0.00102
O19 0.00099 -0.00168 -0.00081
O20 -0.00091 -0.00193 -0.00035
O21 -0.00008 0.00265 -0.00053
O22 -0.00264 -0.00085 -0.00409
O23 -0.00010 0.00461 0.00678
O24 -0.00078 -0.00405 -0.00528
O25 -0.00073 -0.00057 -0.00050
O26 0.00098 0.00215 0.00111
O27 0.00042 -0.00161 -0.00029
O28 0.00091 0.00350 0.00373
O29 0.00090 0.00008 0.00267
O30 0.00192 0.00305 -0.00399
O31 0.00203 -0.00972 0.00111
O32 -0.00142 0.00697 -0.00011
O33 0.00548 -0.00856 -0.00071
O34 -0.00050 0.00012 -0.00184
O35 0.00012 0.00103 -0.00323
O36 0.00162 0.00177 -0.00050
Si1 0.00074 0.00201 -0.00016
Si2 0.00257 0.02857 -0.00086
Si3 0.00223 -0.00217 0.00078
Si4 0.00690 -0.06423 0.00622
Si5 0.00292 -0.00510 0.00707
Si6 -0.00087 -0.00277 0.00139
Si7 -0.00455 0.02393 0.00165
Si8 0.00098 -0.00388 -0.00017
Si9 -0.00185 -0.00318 0.00351
Si10 0.00132 0.00110 0.00096
Si11 -0.00066 0.00300 -0.00185
Si12 -0.00081 -0.00358 -0.00001
Ge1 0.11522 -0.21400 0.04314
Ge2 -0.00090 0.00250 -0.00038
Ge3 0.00094 -0.00116 0.00009
Ge4 -0.00018 0.00038 0.00138
Sn1 -0.00516 0.00851 0.01036
Sn2 0.00189 0.00056 -0.00039
Sn3 -0.00354 0.00104 0.00253
Sn4 0.00980 0.01156 -0.00621

O4 moved by -0.00082 -0.00140 0.01491
O1 -0.00151 -0.00137 -0.00553
O2 -0.00404 -0.00531 0.00419
O3 -0.00207 0.00820 0.00469
O4 -0.15179 0.07001 -0.14190
O5 0.02447 0.01563 0.03039
O6 -0.00167 -0.00776 -0.01316
O7 0.00031 0.00020 0.00545
O8 0.00312 0.00228 -0.00295
O9 -0.00300 0.00411 -0.00862
O10 0.00499 0.00013 0.00623
O11 -0.00339 -0.00472 0.00710
O12 -0.00298 0.00155 -0.02155
O13 0.01516 -0.02655 -0.00927
O14 -0.00417 0.01680 0.00145
O15 0.00267 -0.00134 0.00692
O16 -0.00472 -0.00273 -0.01136
O17 -0.00009 -0.02166 0.00431
O18 0.00023 0.00036 0.00411
O19 0.00193 -0.00216 0.00168
O20 -0.00161 -0.00213 0.00241
O21 -0.00055 0.00321 0.00396
O22 -0.00179 -0.00064 -0.00183
O23 -0.00056 0.00544 0.01178
O24 -0.00120 -0.00352 -0.00074
O25 0.00005 0.00003 0.00237
O26 0.00011 0.00165 0.00351
O27 0.00031 -0.00091 0.00260
O28 0.00205 0.00160 0.00555
O29 -0.00053 -0.00192 0.00478
O30 0.00126 0.00275 -0.00173
O31 0.00205 -0.00907 0.00301
O32 -0.00087 0.00787 0.00133
O33 -0.00014 0.00049 0.00488
O34 0.00047 0.00020 0.00185
O35 -0.00105 -0.00025 -0.00033
O36 -0.00093 0.00029 0.00850
Si1 0.00101 0.00002 -0.00612
Si2 0.00182 0.01167 0.01307
Si3 0.00151 0.00182 -0.00573
Si4 0.07881 -0.00277 0.08883
Si5 0.00251 -0.00560 0.00477
Si6 0.00516 -0.00204 -0.01938
Si7 0.00043 0.00056 0.00512
Si8 0.00289 0.00258 -0.00912
Si9 -0.00149 -0.00279 -0.00163
Si10 -0.00011 -0.00023 -0.00433
Si11 -0.00091 0.00177 -0.00763
Si12 -0.00096 -0.00350 -0.00464
Ge1 0.03081 -0.05602 0.05223
Ge2 -0.00133 0.00257 -0.00575
Ge3 0.00151 -0.00160 -0.00663
Ge4 0.00033 0.00090 -0.00446
Sn1 0.00027 -0.00534 0.00313
Sn2 0.00216 0.00111 -0.00384
Sn3 -0.00339 0.00113 -0.00102
Sn4 0.00845 0.00503 -0.00097

O4 moved by 0.00082 0.00140 -0.01491
O1 0.00226 0.00049 0.00492
O2 -0.00001 -0.00245 -0.00652
O3 0.00010 0.00048 -0.00374
O4 0.14931 -0.07043 0.13434
O5 -0.02296 -0.00205 -0.01443
O6 -0.00221 -0.00836 -0.00981
O7 -0.00360 0.00304 -0.00600
O8 0.00153 0.00481 0.00437
O9 0.00665 -0.01542 0.00666
O10 0.00470 -0.00032 0.00409
O11 -0.00367 -0.00465 0.00463
O12 0.00853 0.00706 0.01067
O13 -0.00829 0.00045 0.00939
O14 -0.00387 0.02090 -0.00112
O15 0.00063 -0.00141 -0.00246
O16 0.00144 0.00476 0.01044
O17 -0.00169 0.01863 -0.00694
O18 0.00223 0.00160 -0.00129
O19 0.00011 -0.00126 -0.00316
O20 -0.00002 -0.00149 -0.00281
O21 -0.00003 0.00163 -0.00280
O22 -0.00340 -0.00100 -0.00611
O23 0.00030 0.00394 0.00261
O24 -0.00052 -0.00498 -0.00996
O25 -0.00173 0.00086 -0.00232
O26 0.00182 0.00259 -0.00121
O27 0.00058 -0.00235 -0.00293
O28 0.00082 0.00188 0.00108
O29 0.00057 -0.00144 0.00088
O30 0.00251 0.00335 -0.00600
O31 0.00201 -0.01018 -0.00063
O32 -0.00126 0.00689 -0.00245
O33 0.00125 -0.00050 -0.00378
O34 -0.00135 -0.00005 -0.00529
O35 0.00123 0.00228 -0.00590
O36 0.00079 -0.00252 -0.00150
Si1 0.00075 0.00324 0.00394
Si2 -0.00434 -0.01111 -0.01883
Si3 0.00097 -0.00479 0.00989
Si4 -0.08684 0.00976 -0.09582
Si5 0.00304 -0.00849 0.00651
Si6 -0.00375 0.00269 0.01799
Si7 -0.00155 0.00113 -0.00634
Si8 0.00053 -0.00059 0.00271
Si9 -0.00217 -0.00355 0.00819
Si10 0.00169 -0.00020 0.00685
Si11 -0.00044 0.00391 0.00317
Si12 0.00019 -0.00131 0.00713
Ge1 -0.03323 0.05421 -0.05311
Ge2 -0.00053 0.00238 0.00465
Ge3 0.00020 -0.00169 0.00537
Ge4 -0.00077 0.00017 0.00697
Sn1 -0.00383 0.00500 -0.00128
Sn2 0.00172 -0.00003 0.00299
Sn3 -0.00363 0.00134 0.00574
Sn4 -0.00280 -0.00683 -0.00168

O5 moved by 0.01500 0.00002 0.00003
O1 0.00128 -0.00121 0.00013
O2 0.02053 0.01136 -0.03061
O3 -0.00338 -0.00435 -0.01230
O4 0.00996 0.00320 0.02131
O5 -0.12095 -0.00903 0.10674
O6 -0.00169 -0.00714 -0.00889
O7 0.00145 -0.00366 0.02138
O8 0.00145 0.00321 0.00187
O9 0.01085 -0.00635 -0.00098
O10 0.00568 -0.00090 0.00528
O11 -0.00462 -0.00535 0.00580
O12 0.00506 0.00671 -0.02696
O13 -0.00398 -0.02617 -0.00606
O14 -0.00169 0.02001 0.00039
O15 0.00407 -0.00207 -0.00074
O16 -0.00248 0.00004 -0.00172
O17 0.00000 -0.00207 -0.00116
O18 0.00175 0.00117 -0.00034
O19 0.00087 -0.00162 -0.00114
O20 -0.00068 -0.00175 -0.00060
O21 -0.00028 0.00224 0.00015
O22 -0.00272 -0.00088 -0.00435
O23 -0.00007 0.00457 0.00643
O24 -0.00079 -0.00439 -0.00619
O25 -0.00100 0.00060 -0.00036
O26 0.00112 0.00221 0.00074
O27 0.00047 -0.00177 -0.00063
O28 0.00129 0.00164 0.00295
O29 0.00013 -0.00171 0.00230
O30 0.00196 0.00306 -0.00421
O31 0.00202 -0.00971 0.00087
O32 -0.00102 0.00735 -0.00091
O33 -0.00017 0.00050 0.00009
O34 -0.00058 0.00006 -0.00238
O35 0.00014 0.00115 -0.00352
O36 -0.00026 -0.00115 0.00332
Si1 0.00132 0.00464 0.00239
Si2 0.00040 0.00376 -0.00344
Si3 -0.01703 0.00186 0.00503
Si4 0.03927 0.01701 0.01899
Si5 0.00248 -0.00807 0.00272
Si6 0.06899 0.00145 -0.10051
Si7 -0.00196 -0.00045 -0.00237
Si8 0.00189 0.00134 -0.00239
Si9 -0.00191 -0.00314 0.00406
Si10 0.00078 -0.00031 0.00210
Si11 -0.00061 0.00303 -0.00130
Si12 -0.00042 -0.00227 0.00231
Ge1 -0.01704 0.00340 0.00062
Ge2 -0.00085 0.00241 0.00035
Ge3 0.00077 -0.00169 0.00034
Ge4 -0.00034 0.00048 0.00223
Sn1 -0.00143 -0.00148 0.00053
Sn2 0.00244 0.00038 0.00029
Sn3 -0.00415 0.00121 0.00283
Sn4 0.00367 -0.00134 -0.00051

O5 moved by -0.01500 -0.00002 -0.00003
O1 -0.00049 0.00028 -0.00071
O2 -0.02435 -0.01877 0.02774
O3 0.00136 0.01298 0.01319
O4 -0.01386 -0.00357 -0.02845
O5 0.12514 0.02411 -0.08695
O6 -0.00219 -0.00901 -0.01412
O7 -0.00466 0.00689 -0.02200
O8 0.00318 0.00384 -0.00043
O9 -0.00716 -0.00516 -0.00091
O10 0.00401 0.00073 0.00502
O11 -0.00243 -0.00402 0.00593
O12 0.00027 0.00183 0.01632
O13 0.01099 -0.00006 0.00597
O14 -0.00633 0.01768 -0.00006
O15 -0.00076 -0.00071 0.00518
O16 -0.00078 0.00198 0.00082
O17 -0.00189 -0.00062 -0.00155
O18 0.00072 0.00080 0.00316
O19 0.00117 -0.00180 -0.00035
O20 -0.00096 -0.00188 0.00019
O21 -0.00030 0.00260 0.00099
O22 -0.00247 -0.00076 -0.00359
O23 -0.00020 0.00482 0.00795
O24 -0.00094 -0.00411 -0.00452
O25 -0.00068 0.00029 0.00041
O26 0.00081 0.00204 0.00156
O27 0.00041 -0.00149 0.00029
O28 0.00159 0.00186 0.00368
O29 -0.00008 -0.00164 0.00335
O30 0.00180 0.00305 -0.00352
O31 0.00203 -0.00954 0.00151
O32 -0.00111 0.00740 -0.00022
O33 0.00131 -0.00055 0.00100
O34 -0.00030 0.00009 -0.00106
O35 0.00004 0.00088 -0.00272
O36 0.00015 -0.00113 0.00358
Si1 0.00042 -0.00141 -0.00459
Si2 -0.00290 -0.00313 -0.00239
Si3 0.01942 -0.00476 -0.00083
Si4 -0.04677 -0.01139 -0.02962
Si5 0.00307 -0.00603 0.00860
Si6 -0.06937 -0.00092 0.09830
Si7 0.00080 0.00232 0.00119
Si8 0.00152 0.00061 -0.00399
Si9 -0.00175 -0.00320 0.00251
Si10 0.00081 -0.00011 0.00042
Si11 -0.00074 0.00264 -0.00315
Si12 -0.00035 -0.00255 0.00020
Ge1 0.01456 -0.00560 -0.00050
Ge2 -0.00101 0.00254 -0.00144
Ge3 0.00093 -0.00159 -0.00159
Ge4 -0.00011 0.00059 0.00029
Sn1 -0.00217 0.00118 0.00131
Sn2 0.00144 0.00070 -0.00113
Sn3 -0.00287 0.00126 0.00189
Sn4 0.00198 -0.00044 -0.00217

O5 moved by -0.00073 0.01498 0.00001
O1 -0.00341 0.00805 -0.00375
O2 0.01104 -0.00796 -0.01589
O3 -0.01026 0.01679 0.03220
O4 0.00506 -0.01062 0.00335
O5 -0.00865 -0.15679 -0.16849
O6 -0.00084 -0.00395 -0.01298
O7 -0.00030 -0.00900 -0.00593
O8 0.00649 0.01035 -0.00233
O9 -0.00021 -0.00221 -0.00906
O10 0.00342 0.00360 0.00607
O11 -0.00178 -0.00233 0.00716
O12 0.00576 -0.00577 -0.01137
O13 0.00206 0.02703 0.02907
O14 -0.00429 0.02230 -0.00107
O15 0.00175 -0.00163 -0.00029
O16 0.00007 0.00580 0.00248
O17 -0.00020 -0.00200 -0.00286
O18 -0.00044 0.00004 0.00679
O19 0.00131 -0.00191 -0.00001
O20 -0.00107 -0.00192 0.00063
O21 -0.00037 0.00267 0.00161
O22 -0.00241 -0.00066 -0.00322
O23 -0.00026 0.00494 0.00871
O24 -0.00098 -0.00403 -0.00389
O25 -0.00054 0.00038 0.00085
O26 0.00069 0.00196 0.00190
O27 0.00041 -0.00137 0.00069
O28 0.00176 0.00160 0.00398
O29 -0.00027 -0.00198 0.00355
O30 0.00176 0.00307 -0.00318
O31 0.00202 -0.00949 0.00180
O32 -0.00101 0.00758 0.00001
O33 0.00044 0.00074 0.00196
O34 -0.00005 -0.00031 -0.00067
O35 -0.00002 0.00104 -0.00246
O36 -0.00062 -0.00188 0.00476
Si1 -0.00085 -0.00655 -0.01213
Si2 -0.00709 -0.02428 -0.00104
Si3 -0.00070 -0.00348 0.00714
Si4 0.00657 0.11117 0.13193
Si5 0.00373 -0.01336 0.00586
Si6 -0.00250 0.04764 -0.00115
Si7 -0.00227 -0.01279 0.00565
Si8 0.00192 0.00161 -0.00516
Si9 -0.00173 -0.00334 0.00184
Si10 0.00055 -0.00032 -0.00042
Si11 -0.00080 0.00243 -0.00412
Si12 -0.00046 -0.00262 -0.00043
Ge1 -0.00329 0.00983 0.00941
Ge2 -0.00104 0.00261 -0.00225
Ge3 0.00101 -0.00161 -0.00261
Ge4 -0.00003 0.00066 -0.00054
Sn1 -0.00172 -0.00064 -0.00112
Sn2 0.00226 0.00009 -0.00063
Sn3 -0.00254 0.00340 0.00125
Sn4 0.00293 -0.00258 -0.00161

O5 moved by 0.00073 -0.01498 -0.00001
O1 0.00414 -0.00890 0.00315
O2 -0.01509 0.00007 0.01362
O3 0.00846 -0.00818 -0.03164
O4 -0.00908 0.01000 -0.01097
O5 0.01122 0.17079 0.17620
O6 -0.00304 -0.01222 -0.01013
O7 -0.00294 0.01215 0.00553
O8 -0.00180 -0.00324 0.00373
O9 0.00393 -0.00912 0.00710
O10 0.00627 -0.00379 0.00422
O11 -0.00528 -0.00704 0.00455
O12 -0.00048 0.01429 0.00053
O13 0.00472 -0.05215 -0.02819
O14 -0.00376 0.01530 0.00139
O15 0.00157 -0.00114 0.00482
O16 -0.00328 -0.00371 -0.00329
O17 -0.00169 -0.00066 0.00014
O18 0.00291 0.00194 -0.00399
O19 0.00075 -0.00152 -0.00147
O20 -0.00056 -0.00171 -0.00102
O21 -0.00021 0.00217 -0.00045
O22 -0.00278 -0.00098 -0.00470
O23 0.00000 0.00444 0.00570
O24 -0.00074 -0.00447 -0.00679
O25 -0.00113 0.00050 -0.00079
O26 0.00124 0.00228 0.00042
O27 0.00048 -0.00188 -0.00101
O28 0.00112 0.00190 0.00266
O29 0.00032 -0.00138 0.00212
O30 0.00200 0.00303 -0.00455
O31 0.00204 -0.00976 0.00058
O32 -0.00112 0.00718 -0.00112
O33 0.00070 -0.00078 -0.00085
O34 -0.00082 0.00047 -0.00275
O35 0.00019 0.00098 -0.00376
O36 0.00051 -0.00042 0.00215
Si1 0.00260 0.00976 0.00995
Si2 0.00445 0.02462 -0.00479
Si3 0.00320 0.00065 -0.00305
Si4 -0.01290 -0.10460 -0.13497
Si5 0.00181 -0.00067 0.00554
Si6 0.00292 -0.04723 0.00271
Si7 0.00118 0.01457 -0.00677
Si8 0.00149 0.00035 -0.00125
Si9 -0.00193 -0.00300 0.00470
Si10 0.00103 -0.00010 0.00291
Si11 -0.00055 0.00324 -0.00036
Si12 -0.00031 -0.00220 0.00291
Ge1 0.00083 -0.01210 -0.00922
Ge2 -0.00083 0.00234 0.00113
Ge3 0.00069 -0.00166 0.00132
Ge4 -0.00041 0.00041 0.00303
Sn1 -0.00188 0.00037 0.00293
Sn2 0.00161 0.00100 -0.00024
Sn3 -0.00449 -0.00095 0.00346
Sn4 0.00272 0.00077 -0.00109

O5 moved by -0.00082 -0.00140 0.01491
O1 -0.00305 0.00222 -0.00865
O2 -0.03229 -0.02258 0.02118
O3 -0.01382 0.03285 0.03090
O4 0.01898 0.00818 0.01844
O5 0.09989 -0.15045 -0.86936
O6 0.00125 -0.00965 -0.03505
O7 0.01943 -0.01279 0.04722
O8 0.00804 0.00634 -0.01031
O9 0.00275 -0.02057 -0.01701
O10 0.00206 0.00336 0.00387
O11 -0.00020 -0.00192 0.00531
O12 -0.02216 -0.00239 0.04569
O13 0.00367 0.02430 0.00361
O14 -0.00480 0.00543 -0.00205
O15 0.00708 -0.00374 0.01559
O16 -0.00073 0.00326 -0.00185
O17 -0.00599 -0.00900 0.00327
O18 -0.00103 0.00118 0.00883
O19 0.00331 -0.00286 0.00532
O20 -0.00281 -0.00272 0.00602
O21 -0.00069 0.00457 0.00781
O22 -0.00060 -0.00029 0.00133
O23 -0.00114 0.00650 0.01850
O24 -0.00180 -0.00239 0.00637
O25 0.00150 -0.00080 0.00607
O26 -0.00119 0.00094 0.00702
O27 0.00009 0.00017 0.00660
O28 0.00337 0.00205 0.00874
O29 -0.00147 -0.00237 0.00883
O30 0.00035 0.00234 0.00135
O31 0.00207 -0.00823 0.00571
O32 -0.00096 0.00845 0.00419
O33 0.00272 0.00031 0.00973
O34 0.00211 0.00007 0.00705
O35 -0.00299 -0.00239 0.00365
O36 -0.00146 -0.00237 0.01009
Si1 -0.00095 -0.01294 -0.01557
Si2 -0.00790 -0.01731 0.00807
Si3 -0.00846 0.02297 -0.01016
Si4 0.01795 0.12906 0.33381
Si5 0.00271 -0.00059 0.02247
Si6 -0.09356 -0.01354 0.37373
Si7 -0.00459 0.00753 0.03319
Si8 0.00220 0.00152 -0.01634
Si9 -0.00098 -0.00232 -0.00863
Si10 -0.00046 0.00002 -0.01187
Si11 -0.00130 0.00014 -0.01550
Si12 -0.00094 -0.00470 -0.01332
Ge1 0.01363 0.02841 0.00571
Ge2 -0.00190 0.00273 -0.01349
Ge3 0.00206 -0.00108 -0.01531
Ge4 0.00118 0.00142 -0.01296
Sn1 0.00005 -0.00390 -0.00526
Sn2 0.00231 0.00337 -0.00880
Sn3 -0.00359 0.00018 -0.00681
Sn4 0.00300 0.00405 -0.00699

O5 moved by 0.00082 0.00140 -0.01491
O1 0.00381 -0.00310 0.00805
O2 0.02865 0.01506 -0.02358
O3 0.01217 -0.02456 -0.03034
O4 -0.02279 -0.00836 -0.02595
O5 -0.11334 0.14937 0.89815
O6 -0.00512 -0.00645 0.01220
O7 -0.02322 0.01635 -0.04897
O8 -0.00341 0.00073 0.01175
O9 0.00089 0.00931 0.01485
O10 0.00766 -0.00359 0.00645
O11 -0.00689 -0.00748 0.00643
O12 0.02680 0.01091 -0.05493
O13 0.00333 -0.05057 -0.00397
O14 -0.00325 0.03234 0.00243
O15 -0.00385 0.00100 -0.01117
O16 -0.00255 -0.00127 0.00088
O17 0.00407 0.00629 -0.00601
O18 0.00350 0.00078 -0.00605
O19 -0.00127 -0.00056 -0.00683
O20 0.00118 -0.00090 -0.00644
O21 0.00011 0.00026 -0.00668
O22 -0.00460 -0.00135 -0.00928
O23 0.00088 0.00288 -0.00415
O24 0.00008 -0.00612 -0.01712
O25 -0.00318 0.00169 -0.00605
O26 0.00312 0.00330 -0.00474
O27 0.00079 -0.00343 -0.00697
O28 -0.00051 0.00144 -0.00213
O29 0.00152 -0.00098 -0.00319
O30 0.00342 0.00377 -0.00910
O31 0.00199 -0.01102 -0.00335
O32 -0.00117 0.00630 -0.00533
O33 -0.00159 -0.00036 -0.00867
O34 -0.00300 0.00009 -0.01052
O35 0.00319 0.00443 -0.00990
O36 0.00138 0.00010 -0.00322
Si1 0.00273 0.01626 0.01345
Si2 0.00543 0.01800 -0.01384
Si3 0.01117 -0.02609 0.01422
Si4 -0.02200 -0.10729 -0.31626
Si5 0.00283 -0.01352 -0.01133
Si6 0.10758 0.01380 -0.41285
Si7 0.00346 -0.00586 -0.03452
Si8 0.00120 0.00041 0.01000
Si9 -0.00268 -0.00403 0.01523
Si10 0.00205 -0.00045 0.01444
Si11 -0.00004 0.00555 0.01109
Si12 0.00018 -0.00011 0.01586
Ge1 -0.01587 -0.03045 -0.00520
Ge2 0.00004 0.00222 0.01243
Ge3 -0.00036 -0.00220 0.01410
Ge4 -0.00163 -0.00036 0.01553
Sn1 -0.00365 0.00359 0.00714
Sn2 0.00155 -0.00231 0.00798
Sn3 -0.00342 0.00230 0.01158
Sn4 0.00262 -0.00579 0.00434

O6 moved by 0.01500 0.00002 0.00003
O1 0.00220 -0.00510 0.02051
O2 -0.00280 -0.00411 0.00018
O3 0.00724 0.00543 0.00013
O4 -0.00111 -0.00118 -0.00355
O5 0.00129 0.00804 0.01143
O6 -0.13465 -0.02345 0.09925
O7 -0.00101 0.00119 0.00025
O8 0.02535 0.01772 -0.02698
O9 0.00020 -0.01589 -0.01538
O10 0.01806 0.00062 0.03146
O11 0.00232 -0.00180 -0.01777
O12 0.00146 0.00361 -0.00522
O13 0.00580 -0.01184 0.00038
O14 -0.01222 0.00723 -0.00507
O15 0.00096 -0.00236 0.00112
O16 0.00055 0.00049 -0.00347
O17 -0.00034 -0.00102 -0.00328
O18 0.00314 0.00011 0.00139
O19 0.00082 -0.00156 -0.00127
O20 -0.00062 -0.00172 -0.00079
O21 -0.00025 0.00221 -0.00007
O22 -0.00277 -0.00094 -0.00443
O23 -0.00003 0.00452 0.00612
O24 -0.00079 -0.00443 -0.00641
O25 -0.00105 0.00058 -0.00052
O26 0.00116 0.00224 0.00063
O27 0.00045 -0.00182 -0.00073
O28 0.00128 0.00165 0.00278
O29 0.00013 -0.00167 0.00234
O30 0.00199 0.00304 -0.00447
O31 0.00207 -0.00970 0.00075
O32 -0.00108 0.00728 -0.00102
O33 0.00035 0.00000 -0.00035
O34 -0.00108 0.00049 -0.00241
O35 0.00005 0.00118 -0.00339
O36 0.00005 -0.00096 0.00291
Si1 -0.01788 0.00659 -0.00084
Si2 -0.01865 0.00329 -0.00038
Si3 0.00259 0.00171 0.00129
Si4 -0.00394 0.00239 -0.00763
Si5 0.04621 0.00625 0.02942
Si6 -0.00061 -0.00185 -0.00340
Si7 0.07591 0.00264 -0.11136
Si8 0.00160 0.00102 -0.00213
Si9 -0.00166 -0.00289 0.00425
Si10 0.00092 -0.00029 0.00249
Si11 -0.00072 0.00306 -0.00092
Si12 -0.00027 -0.00214 0.00260
Ge1 -0.00016 0.00210 0.00384
Ge2 -0.00091 0.00237 0.00061
Ge3 0.00073 -0.00170 0.00072
Ge4 -0.00035 0.00045 0.00253
Sn1 -0.00129 -0.00033 0.00176
Sn2 0.00200 -0.00047 -0.00040
Sn3 -0.00269 0.00083 0.00317
Sn4 0.00205 -0.00104 -0.00073

O6 moved by -0.01500 -0.00002 -0.00003
O1 -0.00152 0.00424 -0.02105
O2 -0.00121 -0.00362 -0.00250
O3 -0.00919 0.00341 0.00069
O4 -0.00291 0.00069 -0.00400
O5 0.00079 0.00581 0.00487
O6 0.12879 0.00611 -0.12678
O7 -0.00231 0.00209 -0.00080
O8 -0.02097 -0.01100 0.02899
O9 0.00353 0.00463 0.01344
O10 -0.00848 -0.00088 -0.02158
O11 -0.00947 -0.00755 0.02931
O12 0.00376 0.00495 -0.00554
O13 0.00114 -0.01426 -0.00036
O14 0.00414 0.03062 0.00551
O15 0.00235 -0.00037 0.00336
O16 -0.00382 0.00157 0.00263
O17 -0.00156 -0.00167 0.00056
O18 -0.00068 0.00185 0.00141
O19 0.00123 -0.00187 -0.00021
O20 -0.00101 -0.00191 0.00039
O21 -0.00033 0.00263 0.00122
O22 -0.00242 -0.00070 -0.00350
O23 -0.00024 0.00487 0.00828
O24 -0.00094 -0.00407 -0.00429
O25 -0.00062 0.00031 0.00058
O26 0.00077 0.00201 0.00168
O27 0.00044 -0.00143 0.00040
O28 0.00160 0.00184 0.00386
O29 -0.00008 -0.00168 0.00333
O30 0.00177 0.00306 -0.00325
O31 0.00199 -0.00954 0.00164
O32 -0.00105 0.00748 -0.00010
O33 0.00079 -0.00004 0.00145
O34 0.00021 -0.00033 -0.00101
O35 0.00013 0.00084 -0.00283
O36 -0.00016 -0.00133 0.00400
Si1 0.01970 -0.00326 -0.00122
Si2 0.01622 -0.00285 -0.00551
Si3 -0.00015 -0.00480 0.00289
Si4 -0.00281 0.00453 -0.00054
Si5 -0.03996 -0.01911 -0.01551
Si6 0.00204 0.00240 0.00198
Si7 -0.07536 -0.00080 0.11192
Si8 0.00181 0.00093 -0.00427
Si9 -0.00200 -0.00345 0.00229
Si10 0.00067 -0.00014 0.00001
Si11 -0.00063 0.00261 -0.00355
Si12 -0.00049 -0.00268 -0.00012
Ge1 -0.00224 -0.00423 -0.00359
Ge2 -0.00095 0.00258 -0.00173
Ge3 0.00098 -0.00157 -0.00200
Ge4 -0.00010 0.00062 -0.00003
Sn1 -0.00231 0.00004 0.00006
Sn2 0.00187 0.00155 -0.00046
Sn3 -0.00434 0.00163 0.00154
Sn4 0.00360 -0.00075 -0.00196

O6 moved by -0.00073 0.01498 0.00001
O1 0.00146 -0.01095 -0.00687
O2 0.00205 0.00293 -0.00418
O3 -0.00184 0.00725 -0.00743
O4 -0.00337 0.00343 -0.00321
O5 0.00196 0.01106 0.00685
O6 -0.01005 -0.16076 -0.17562
O7 -0.00525 0.00990 -0.00370
O8 0.01552 -0.00012 -0.01387
O9 -0.00857 0.00758 0.03106
O10 0.01063 -0.01212 0.00980
O11 -0.00062 -0.01472 0.00048
O12 0.00413 0.00641 -0.00449
O13 0.00303 -0.00924 -0.00146
O14 -0.00470 0.05810 0.02904
O15 0.00332 0.00353 0.00529
O16 -0.00166 0.00073 -0.00339
O17 -0.00263 -0.00248 0.00347
O18 0.00204 0.00013 -0.00045
O19 0.00131 -0.00178 0.00007
O20 -0.00109 -0.00195 0.00062
O21 -0.00033 0.00272 0.00148
O22 -0.00229 -0.00095 -0.00331
O23 -0.00027 0.00491 0.00866
O24 -0.00098 -0.00398 -0.00377
O25 -0.00053 0.00021 0.00079
O26 0.00068 0.00198 0.00194
O27 0.00037 -0.00140 0.00083
O28 0.00160 0.00195 0.00411
O29 -0.00007 -0.00162 0.00357
O30 0.00158 0.00279 -0.00315
O31 0.00207 -0.00943 0.00174
O32 -0.00106 0.00749 0.00011
O33 0.00096 -0.00043 0.00165
O34 -0.00056 0.00082 -0.00037
O35 -0.00044 0.00030 -0.00180
O36 -0.00014 -0.00105 0.00409
Si1 -0.00120 0.01188 0.00825
Si2 -0.00292 -0.00206 0.00310
Si3 -0.00409 -0.02613 0.00401
Si4 -0.00196 -0.00299 -0.00352
Si5 0.01097 0.09372 0.13190
Si6 -0.00094 -0.01361 0.00561
Si7 -0.00293 0.04680 -0.00243
Si8 0.00180 0.00074 -0.00467
Si9 -0.00164 -0.00261 0.00135
Si10 0.00065 -0.00007 -0.00052
Si11 -0.00072 0.00260 -0.00387
Si12 -0.00055 -0.00286 -0.00084
Ge1 -0.00359 -0.00856 -0.00994
Ge2 -0.00112 0.00240 -0.00219
Ge3 0.00102 -0.00152 -0.00253
Ge4 -0.00002 0.00059 -0.00066
Sn1 -0.00148 -0.00070 0.00077
Sn2 0.00197 0.00020 -0.00239
Sn3 -0.00347 -0.00044 0.00215
Sn4 0.00395 0.00142 -0.00221

O6 moved by 0.00073 -0.01498 -0.00001
O1 -0.00075 0.01015 0.00614
O2 -0.00612 -0.01072 0.00191
O3 -0.00015 0.00143 0.00831
O4 -0.00065 -0.00390 -0.00433
O5 0.00012 0.00281 0.00954
O6 0.00542 0.14399 0.16017
O7 0.00199 -0.00669 0.00317
O8 -0.01087 0.00733 0.01526
O9 0.01206 -0.01882 -0.03270
O10 -0.00089 0.01203 0.00063
O11 -0.00650 0.00538 0.01133
O12 0.00109 0.00215 -0.00626
O13 0.00394 -0.01676 0.00148
O14 -0.00320 -0.02135 -0.02960
O15 -0.00006 -0.00634 -0.00090
O16 -0.00160 0.00132 0.00245
O17 0.00073 -0.00022 -0.00617
O18 0.00042 0.00180 0.00327
O19 0.00073 -0.00164 -0.00157
O20 -0.00054 -0.00168 -0.00103
O21 -0.00025 0.00211 -0.00034
O22 -0.00291 -0.00069 -0.00463
O23 0.00001 0.00448 0.00571
O24 -0.00075 -0.00452 -0.00695
O25 -0.00115 0.00067 -0.00075
O26 0.00125 0.00226 0.00035
O27 0.00051 -0.00186 -0.00118
O28 0.00127 0.00155 0.00251
O29 0.00012 -0.00173 0.00208
O30 0.00218 0.00331 -0.00459
O31 0.00198 -0.00983 0.00063
O32 -0.00107 0.00726 -0.00124
O33 0.00018 0.00038 -0.00057
O34 -0.00032 -0.00066 -0.00309
O35 0.00063 0.00174 -0.00445
O36 0.00004 -0.00123 0.00280
Si1 0.00299 -0.00845 -0.01037
Si2 0.00036 0.00244 -0.00886
Si3 0.00667 0.02332 0.00016
Si4 -0.00478 0.00985 -0.00473
Si5 -0.00569 -0.10698 -0.12470
Si6 0.00231 0.01423 -0.00709
Si7 0.00292 -0.04485 -0.00179
Si8 0.00161 0.00121 -0.00170
Si9 -0.00202 -0.00373 0.00522
Si10 0.00094 -0.00036 0.00306
Si11 -0.00063 0.00308 -0.00057
Si12 -0.00021 -0.00196 0.00336
Ge1 0.00117 0.00643 0.01019
Ge2 -0.00074 0.00256 0.00110
Ge3 0.00069 -0.00176 0.00129
Ge4 -0.00042 0.00048 0.00320
Sn1 -0.00212 0.00040 0.00108
Sn2 0.00190 0.00086 0.00156
Sn3 -0.00355 0.00294 0.00259
Sn4 0.00170 -0.00319 -0.00045

O6 moved by -0.00082 -0.00140 0.01491
O1 0.02082 -0.01453 0.05025
O2 0.00386 -0.00075 -0.01238
O3 -0.00113 -0.01093 -0.01600
O4 -0.00448 0.00270 -0.00537
O5 0.00358 0.00518 -0.01559
O6 0.12951 -0.14659 -0.92084
O7 -0.00522 0.00435 -0.00878
O8 -0.02714 -0.01354 0.02043
O9 -0.01238 0.02360 0.02848
O10 0.02951 0.00471 0.03042
O11 -0.03059 -0.01231 0.05177
O12 0.00558 0.00669 -0.00649
O13 0.00290 -0.02613 -0.00253
O14 -0.00347 0.05851 0.00519
O15 0.00273 0.00105 0.00144
O16 0.00385 -0.00153 0.01237
O17 -0.00307 -0.00138 0.00532
O18 -0.00460 -0.00899 0.00727
O19 0.00322 -0.00286 0.00518
O20 -0.00287 -0.00277 0.00617
O21 -0.00070 0.00448 0.00766
O22 -0.00069 -0.00053 0.00133
O23 -0.00120 0.00648 0.01878
O24 -0.00175 -0.00234 0.00629
O25 0.00165 -0.00083 0.00634
O26 -0.00117 0.00098 0.00699
O27 0.00010 0.00031 0.00685
O28 0.00348 0.00244 0.00890
O29 -0.00144 -0.00242 0.00835
O30 0.00041 0.00241 0.00184
O31 0.00206 -0.00846 0.00574
O32 -0.00096 0.00869 0.00428
O33 0.00338 -0.00011 0.00977
O34 0.00162 0.00027 0.00711
O35 -0.00144 -0.00042 0.00364
O36 -0.00314 -0.00447 0.00997
Si1 0.01510 0.03711 0.00670
Si2 -0.01247 0.02447 -0.01365
Si3 -0.00568 -0.02046 0.01293
Si4 -0.00315 0.01013 0.01289
Si5 0.02043 0.09733 0.33307
Si6 -0.00240 0.00671 0.03442
Si7 -0.12070 -0.01364 0.41298
Si8 0.00260 0.00173 -0.01546
Si9 -0.00126 -0.00257 -0.00949
Si10 -0.00044 -0.00005 -0.01220
Si11 -0.00105 0.00046 -0.01612
Si12 -0.00131 -0.00514 -0.01303
Ge1 -0.00378 -0.01447 -0.01299
Ge2 -0.00191 0.00285 -0.01341
Ge3 0.00198 -0.00082 -0.01558
Ge4 0.00128 0.00121 -0.01297
Sn1 -0.00156 0.00278 -0.00722
Sn2 0.00385 -0.00306 -0.00664
Sn3 -0.00330 0.00648 -0.00382
Sn4 0.00290 -0.00198 -0.01056

O6 moved by 0.00082 0.00140 -0.01491
O1 -0.01958 0.01332 -0.04955
O2 -0.00788 -0.00700 0.01007
O3 -0.00082 0.01957 0.01710
O4 0.00043 -0.00315 -0.00221
O5 -0.00152 0.00862 0.03176
O6 -0.11658 0.14512 0.88827
O7 0.00193 -0.00112 0.00826
O8 0.03145 0.02043 -0.01898
O9 0.01572 -0.03457 -0.03019
O10 -0.02015 -0.00520 -0.02027
O11 0.02421 0.00299 -0.04146
O12 -0.00034 0.00190 -0.00429
O13 0.00407 -0.00003 0.00248
O14 -0.00460 -0.02068 -0.00450
O15 0.00060 -0.00377 0.00311
O16 -0.00704 0.00354 -0.01323
O17 0.00118 -0.00130 -0.00802
O18 0.00710 0.01099 -0.00443
O19 -0.00116 -0.00057 -0.00664
O20 0.00124 -0.00085 -0.00655
O21 0.00012 0.00036 -0.00649
O22 -0.00450 -0.00111 -0.00925
O23 0.00093 0.00291 -0.00436
O24 0.00002 -0.00616 -0.01696
O25 -0.00332 0.00171 -0.00627
O26 0.00310 0.00326 -0.00467
O27 0.00078 -0.00356 -0.00717
O28 -0.00060 0.00106 -0.00226
O29 0.00148 -0.00094 -0.00268
O30 0.00335 0.00368 -0.00956
O31 0.00199 -0.01078 -0.00335
O32 -0.00117 0.00607 -0.00539
O33 -0.00223 0.00006 -0.00866
O34 -0.00249 -0.00011 -0.01052
O35 0.00160 0.00243 -0.00984
O36 0.00302 0.00217 -0.00305
Si1 -0.01356 -0.03402 -0.00915
Si2 0.00969 -0.02381 0.00796
Si3 0.00810 0.01733 -0.00884
Si4 -0.00357 -0.00321 -0.02091
Si5 -0.01738 -0.12598 -0.34964
Si6 0.00380 -0.00597 -0.03574
Si7 0.10550 0.01576 -0.37715
Si8 0.00081 0.00022 0.00905
Si9 -0.00239 -0.00376 0.01601
Si10 0.00202 -0.00037 0.01468
Si11 -0.00030 0.00521 0.01163
Si12 0.00054 0.00031 0.01548
Ge1 0.00134 0.01226 0.01321
Ge2 0.00004 0.00210 0.01226
Ge3 -0.00027 -0.00245 0.01428
Ge4 -0.00173 -0.00014 0.01545
Sn1 -0.00203 -0.00305 0.00904
Sn2 0.00001 0.00417 0.00576
Sn3 -0.00370 -0.00405 0.00851
Sn4 0.00273 0.00020 0.00784

O7 moved by 0.01500 0.00002 0.00003
O1 0.00043 -0.00074 -0.00029
O2 0.10796 0.00487 -0.00804
O3 0.02689 -0.03040 -0.00062
O4 -0.00057 0.00036 -0.00168
O5 0.00392 0.00833 0.02984
O6 -0.00127 -0.01165 -0.01542
O7 -0.59377 0.28884 -0.24432
O8 0.00267 0.00321 0.00049
O9 0.00227 -0.00668 -0.00064
O10 0.00817 -0.00642 0.00218
O11 -0.00665 -0.00878 0.00337
O12 0.00135 0.00386 -0.00268
O13 0.00325 -0.01026 0.00101
O14 0.00038 -0.00547 -0.00194
O15 0.03408 -0.01634 0.03118
O16 -0.00128 0.00127 0.00060
O17 -0.00166 -0.00215 -0.00004
O18 0.00556 0.00258 -0.00584
O19 0.00155 -0.00183 0.00063
O20 -0.00121 -0.00199 0.00105
O21 -0.00037 0.00282 0.00201
O22 -0.00201 -0.00095 -0.00303
O23 -0.00034 0.00503 0.00940
O24 -0.00104 -0.00388 -0.00295
O25 -0.00036 0.00019 0.00125
O26 0.00052 0.00189 0.00239
O27 0.00035 -0.00138 0.00119
O28 0.00184 0.00185 0.00443
O29 -0.00028 -0.00182 0.00399
O30 0.00150 0.00273 -0.00293
O31 0.00209 -0.00915 0.00205
O32 -0.00104 0.00764 0.00040
O33 0.00103 0.00003 0.00240
O34 0.00054 0.00072 0.00070
O35 -0.00025 -0.00063 -0.00154
O36 -0.00050 -0.00160 0.00480
Si1 0.00169 0.01565 0.02148
Si2 -0.00183 -0.00084 -0.00375
Si3 0.21174 -0.14646 0.06122
Si4 -0.00370 -0.00248 -0.01278
Si5 -0.00048 0.00583 0.00919
Si6 0.20954 -0.08562 0.14269
Si7 -0.00167 0.00318 0.00111
Si8 0.00187 0.00114 -0.00575
Si9 -0.00148 -0.00242 0.00087
Si10 0.00053 -0.00019 -0.00140
Si11 -0.00071 0.00235 -0.00450
Si12 -0.00054 -0.00294 -0.00168
Ge1 -0.00052 0.00036 -0.00219
Ge2 -0.00121 0.00224 -0.00314
Ge3 0.00108 -0.00148 -0.00356
Ge4 0.00001 0.00078 -0.00170
Sn1 -0.00161 -0.00032 -0.00057
Sn2 -0.00434 0.00512 -0.00391
Sn3 -0.00513 -0.00749 -0.00225
Sn4 0.00299 -0.00045 -0.00281

O7 moved by -0.01500 -0.00002 -0.00003
O1 0.00033 -0.00014 -0.00031
O2 -0.11197 -0.01197 0.00655
O3 -0.02856 0.03829 0.00180
O4 -0.00348 -0.00086 -0.00590
O5 -0.00216 0.00548 -0.01379
O6 -0.00259 -0.00449 -0.00760
O7 0.59202 -0.29478 0.23388
O8 0.00198 0.00388 0.00094
O9 0.00141 -0.00465 -0.00138
O10 0.00158 0.00617 0.00812
O11 -0.00045 -0.00059 0.00835
O12 0.00389 0.00471 -0.00810
O13 0.00371 -0.01584 -0.00101
O14 -0.00812 0.04290 0.00228
O15 -0.03119 0.01399 -0.02743
O16 -0.00197 0.00077 -0.00149
O17 -0.00023 -0.00053 -0.00268
O18 -0.00310 -0.00064 0.00862
O19 0.00050 -0.00159 -0.00212
O20 -0.00042 -0.00163 -0.00145
O21 -0.00021 0.00201 -0.00086
O22 -0.00318 -0.00069 -0.00491
O23 0.00008 0.00436 0.00498
O24 -0.00068 -0.00462 -0.00776
O25 -0.00132 0.00069 -0.00120
O26 0.00141 0.00235 -0.00009
O27 0.00053 -0.00188 -0.00153
O28 0.00104 0.00165 0.00219
O29 0.00032 -0.00153 0.00167
O30 0.00226 0.00337 -0.00481
O31 0.00197 -0.01011 0.00033
O32 -0.00109 0.00712 -0.00153
O33 0.00010 -0.00007 -0.00131
O34 -0.00141 -0.00058 -0.00416
O35 0.00042 0.00266 -0.00470
O36 0.00040 -0.00068 0.00210
Si1 0.00015 -0.01228 -0.02353
Si2 -0.00072 0.00134 -0.00207
Si3 -0.22681 0.15966 -0.06168
Si4 -0.00306 0.00947 0.00468
Si5 0.00601 -0.01984 0.00210
Si6 -0.19206 0.07915 -0.12983
Si7 0.00051 -0.00141 -0.00229
Si8 0.00154 0.00081 -0.00063
Si9 -0.00219 -0.00393 0.00570
Si10 0.00105 -0.00023 0.00393
Si11 -0.00064 0.00333 0.00005
Si12 -0.00022 -0.00187 0.00419
Ge1 -0.00190 -0.00254 0.00243
Ge2 -0.00065 0.00271 0.00205
Ge3 0.00063 -0.00179 0.00230
Ge4 -0.00045 0.00029 0.00422
Sn1 -0.00199 0.00003 0.00241
Sn2 0.00831 -0.00410 0.00311
Sn3 -0.00198 0.01003 0.00702
Sn4 0.00266 -0.00134 0.00013

O7 moved by -0.00073 0.01498 0.00001
O1 0.00007 0.00037 -0.00036
O2 -0.01500 -0.02246 0.00433
O3 -0.03600 0.03465 0.00106
O4 -0.00309 -0.00114 -0.00546
O5 -0.00437 -0.00389 -0.00896
O6 -0.00244 0.00040 -0.00776
O7 0.32397 -0.28588 0.12021
O8 0.00246 0.00486 0.00117
O9 0.00159 -0.00470 -0.00222
O10 -0.00184 0.01219 0.00601
O11 0.00034 0.00633 0.00690
O12 0.00311 0.00429 -0.00688
O13 0.00398 -0.01523 0.00019
O14 -0.02790 0.07861 -0.00309
O15 -0.01353 -0.00566 -0.01258
O16 -0.00179 0.00108 -0.00066
O17 -0.00043 -0.00084 -0.00236
O18 -0.00221 0.00088 0.00815
O19 0.00085 -0.00206 -0.00151
O20 -0.00060 -0.00170 -0.00086
O21 -0.00025 0.00221 -0.00020
O22 -0.00291 0.00003 -0.00435
O23 0.00003 0.00460 0.00604
O24 -0.00076 -0.00448 -0.00669
O25 -0.00110 0.00059 -0.00062
O26 0.00118 0.00216 0.00051
O27 0.00054 -0.00179 -0.00129
O28 0.00123 0.00168 0.00271
O29 0.00018 -0.00162 0.00221
O30 0.00243 0.00399 -0.00469
O31 0.00182 -0.00982 0.00092
O32 -0.00108 0.00723 -0.00108
O33 0.00030 0.00000 -0.00043
O34 0.00139 -0.00339 -0.00330
O35 0.00188 0.00324 -0.00552
O36 0.00017 -0.00094 0.00275
Si1 0.00165 -0.02016 -0.02325
Si2 -0.00087 -0.00022 -0.00364
Si3 -0.16391 0.16338 -0.03026
Si4 -0.00413 0.00844 0.00054
Si5 0.00568 -0.03995 0.00462
Si6 -0.06574 0.08393 -0.05064
Si7 0.00006 -0.00359 -0.00067
Si8 0.00162 0.00093 -0.00184
Si9 -0.00194 -0.00519 0.00604
Si10 0.00093 -0.00024 0.00267
Si11 -0.00090 0.00255 -0.00112
Si12 -0.00029 -0.00208 0.00286
Ge1 -0.00153 -0.00131 0.00230
Ge2 -0.00064 0.00301 0.00036
Ge3 0.00075 -0.00177 0.00092
Ge4 -0.00036 0.00068 0.00294
Sn1 -0.00192 0.00000 0.00161
Sn2 0.00159 -0.00016 0.00388
Sn3 -0.00493 0.00929 0.00089
Sn4 0.00268 -0.00133 -0.00055

O7 moved by 0.00073 -0.01498 -0.00001
O1 0.00070 -0.00126 -0.00021
O2 0.01063 0.01446 -0.00658
O3 0.03483 -0.02645 0.00013
O4 -0.00096 0.00064 -0.00213
O5 0.00632 0.01789 0.02494
O6 -0.00144 -0.01648 -0.01512
O7 -0.31594 0.28177 -0.11880
O8 0.00217 0.00221 0.00028
O9 0.00208 -0.00660 0.00023
O10 0.01145 -0.01232 0.00427
O11 -0.00736 -0.01567 0.00480
O12 0.00214 0.00429 -0.00392
O13 0.00299 -0.01092 -0.00019
O14 0.01910 -0.03940 0.00338
O15 0.01675 0.00273 0.01702
O16 -0.00146 0.00095 -0.00022
O17 -0.00145 -0.00184 -0.00037
O18 0.00471 0.00112 -0.00537
O19 0.00120 -0.00136 0.00002
O20 -0.00103 -0.00192 0.00044
O21 -0.00033 0.00263 0.00134
O22 -0.00228 -0.00167 -0.00360
O23 -0.00029 0.00478 0.00833
O24 -0.00096 -0.00403 -0.00404
O25 -0.00058 0.00030 0.00067
O26 0.00075 0.00208 0.00178
O27 0.00034 -0.00147 0.00094
O28 0.00164 0.00182 0.00391
O29 -0.00013 -0.00174 0.00345
O30 0.00133 0.00211 -0.00305
O31 0.00224 -0.00943 0.00145
O32 -0.00106 0.00753 -0.00005
O33 0.00083 -0.00005 0.00150
O34 -0.00227 0.00355 -0.00015
O35 -0.00170 -0.00122 -0.00072
O36 -0.00027 -0.00134 0.00413
Si1 0.00008 0.02336 0.02111
Si2 -0.00168 0.00076 -0.00220
Si3 0.15410 -0.16077 0.03162
Si4 -0.00262 -0.00140 -0.00852
Si5 -0.00010 0.02573 0.00664
Si6 0.06869 -0.08234 0.05013
Si7 -0.00117 0.00534 -0.00065
Si8 0.00179 0.00102 -0.00453
Si9 -0.00172 -0.00115 0.00054
Si10 0.00066 -0.00019 -0.00013
Si11 -0.00045 0.00313 -0.00331
Si12 -0.00048 -0.00273 -0.00034
Ge1 -0.00091 -0.00090 -0.00205
Ge2 -0.00122 0.00194 -0.00145
Ge3 0.00096 -0.00150 -0.00216
Ge4 -0.00009 0.00039 -0.00041
Sn1 -0.00168 -0.00028 0.00023
Sn2 0.00226 0.00128 -0.00474
Sn3 -0.00209 -0.00687 0.00384
Sn4 0.00297 -0.00046 -0.00212

O7 moved by -0.00082 -0.00140 0.01491
O1 0.00046 -0.00059 -0.00055
O2 0.00058 0.00327 -0.02086
O3 0.00848 -0.00904 -0.01734
O4 0.00165 0.00093 0.00231
O5 0.02319 0.00302 0.05798
O6 -0.00138 -0.01205 -0.02048
O7 -0.23875 0.12056 -0.23072
O8 0.00323 0.00398 -0.00036
O9 0.00240 -0.00919 -0.00086
O10 0.00433 -0.00252 -0.00033
O11 -0.00346 -0.00452 0.00021
O12 -0.00022 0.00284 0.00050
O13 0.00340 -0.00668 0.00295
O14 0.00050 0.00969 -0.01246
O15 0.03457 -0.01532 0.01866
O16 -0.00073 0.00185 0.00223
O17 -0.00265 -0.00345 0.00189
O18 0.00359 0.00569 -0.00610
O19 0.00229 -0.00213 0.00266
O20 -0.00184 -0.00228 0.00301
O21 -0.00050 0.00347 0.00425
O22 -0.00137 -0.00080 -0.00144
O23 -0.00066 0.00557 0.01293
O24 -0.00131 -0.00330 0.00073
O25 0.00039 -0.00019 0.00317
O26 -0.00012 0.00156 0.00417
O27 0.00028 -0.00083 0.00332
O28 0.00246 0.00198 0.00616
O29 -0.00075 -0.00206 0.00577
O30 0.00086 0.00221 -0.00122
O31 0.00206 -0.00874 0.00342
O32 -0.00100 0.00803 0.00190
O33 0.00171 0.00017 0.00530
O34 0.00127 0.00052 0.00260
O35 -0.00323 -0.00248 0.00096
O36 -0.00123 -0.00234 0.00693
Si1 0.00204 0.00417 0.02011
Si2 -0.00295 -0.00413 -0.00530
Si3 0.04077 -0.04047 0.07457
Si4 -0.00290 -0.00904 -0.02581
Si5 0.00237 -0.00175 0.01709
Si6 0.12808 -0.04311 0.14746
Si7 -0.00208 0.00511 0.00547
Si8 0.00213 0.00142 -0.00975
Si9 -0.00147 -0.00176 -0.00305
Si10 0.00013 -0.00015 -0.00555
Si11 -0.00086 0.00158 -0.00858
Si12 -0.00079 -0.00374 -0.00619
Ge1 -0.00004 0.00363 -0.00597
Ge2 -0.00135 0.00215 -0.00708
Ge3 0.00144 -0.00127 -0.00816
Ge4 0.00036 0.00104 -0.00618
Sn1 -0.00128 -0.00070 -0.00298
Sn2 0.00215 0.00575 -0.00469
Sn3 -0.00749 -0.00569 -0.00169
Sn4 0.00328 0.00014 -0.00503

O7 moved by 0.00082 0.00140 -0.01491
O1 0.00029 -0.00030 -0.00008
O2 -0.00445 -0.01097 0.01834
O3 -0.01045 0.01777 0.01818
O4 -0.00563 -0.00140 -0.00981
O5 -0.02041 0.01057 -0.04030
O6 -0.00248 -0.00413 -0.00263
O7 0.22566 -0.11338 0.22557
O8 0.00144 0.00311 0.00174
O9 0.00129 -0.00221 -0.00119
O10 0.00540 0.00229 0.01067
O11 -0.00362 -0.00489 0.01155
O12 0.00541 0.00572 -0.01121
O13 0.00356 -0.01934 -0.00295
O14 -0.00840 0.02759 0.01292
O15 -0.03187 0.01279 -0.01446
O16 -0.00252 0.00019 -0.00313
O17 0.00076 0.00076 -0.00461
O18 -0.00113 -0.00376 0.00898
O19 -0.00024 -0.00130 -0.00414
O20 0.00021 -0.00135 -0.00340
O21 -0.00008 0.00137 -0.00310
O22 -0.00382 -0.00084 -0.00649
O23 0.00039 0.00381 0.00146
O24 -0.00041 -0.00521 -0.01142
O25 -0.00206 0.00107 -0.00312
O26 0.00205 0.00268 -0.00186
O27 0.00061 -0.00242 -0.00365
O28 0.00042 0.00151 0.00047
O29 0.00079 -0.00129 -0.00010
O30 0.00290 0.00389 -0.00651
O31 0.00200 -0.01051 -0.00103
O32 -0.00113 0.00673 -0.00302
O33 -0.00057 -0.00021 -0.00420
O34 -0.00216 -0.00035 -0.00603
O35 0.00344 0.00452 -0.00719
O36 0.00113 0.00005 -0.00003
Si1 -0.00027 -0.00092 -0.02242
Si2 0.00038 0.00460 -0.00046
Si3 -0.03740 0.03664 -0.06948
Si4 -0.00382 0.01581 0.01750
Si5 0.00315 -0.01214 -0.00575
Si6 -0.11817 0.04098 -0.14596
Si7 0.00093 -0.00328 -0.00653
Si8 0.00127 0.00053 0.00335
Si9 -0.00219 -0.00458 0.00960
Si10 0.00146 -0.00028 0.00806
Si11 -0.00049 0.00409 0.00411
Si12 0.00003 -0.00108 0.00867
Ge1 -0.00237 -0.00574 0.00621
Ge2 -0.00052 0.00281 0.00597
Ge3 0.00026 -0.00201 0.00689
Ge4 -0.00080 0.00003 0.00868
Sn1 -0.00231 0.00040 0.00481
Sn2 0.00169 -0.00467 0.00380
Sn3 0.00052 0.00817 0.00637
Sn4 0.00237 -0.00191 0.00235

O8 moved by 0.01500 0.00002 0.00003
O1 0.10502 -0.00664 0.00752
O2 -0.00337 -0.00416 0.00013
O3 -0.00117 0.00658 0.00145
O4 -0.00503 0.00391 -0.00276
O5 0.00016 0.01102 0.01424
O6 0.02135 0.00650 -0.03866
O7 -0.00130 0.00178 0.00067
O8 -0.54158 -0.27366 0.22036
O9 0.00212 0.01415 0.00980
O10 0.00269 -0.00039 0.00289
O11 -0.00136 -0.00403 0.00164
O12 0.00463 0.00993 -0.00514
O13 0.02169 0.02091 -0.01314
O14 -0.00333 0.01438 -0.00135
O15 0.00133 -0.00177 0.00168
O16 -0.00241 -0.00135 -0.01827
O17 -0.00217 -0.00216 0.00131
O18 0.00206 0.00218 0.00005
O19 0.00061 -0.00150 -0.00184
O20 -0.00043 -0.00164 -0.00141
O21 -0.00019 0.00207 -0.00080
O22 -0.00295 -0.00089 -0.00495
O23 0.00006 0.00436 0.00505
O24 -0.00070 -0.00459 -0.00748
O25 -0.00130 0.00063 -0.00113
O26 0.00136 0.00233 0.00007
O27 0.00050 -0.00197 -0.00145
O28 0.00093 0.00180 0.00232
O29 0.00041 -0.00142 0.00183
O30 0.00216 0.00317 -0.00489
O31 0.00202 -0.00986 0.00035
O32 -0.00112 0.00705 -0.00143
O33 -0.00005 -0.00064 -0.00170
O34 -0.00084 0.00006 -0.00335
O35 0.00046 0.00139 -0.00438
O36 0.00037 0.00004 0.00184
Si1 -0.00059 -0.00123 0.00039
Si2 0.18444 0.06132 -0.14559
Si3 0.00204 0.00127 0.00205
Si4 0.00451 -0.01677 -0.00756
Si5 0.00405 0.00195 0.02246
Si6 0.00193 -0.00292 -0.00638
Si7 0.20500 0.16434 -0.04227
Si8 0.00144 0.00048 -0.00071
Si9 -0.00196 -0.00330 0.00559
Si10 0.00110 -0.00016 0.00373
Si11 -0.00058 0.00331 0.00032
Si12 -0.00025 -0.00199 0.00368
Ge1 -0.00303 -0.00789 -0.01063
Ge2 -0.00075 0.00242 0.00183
Ge3 0.00062 -0.00176 0.00216
Ge4 -0.00049 0.00039 0.00388
Sn1 0.00097 -0.00181 0.00295
Sn2 0.00169 0.00086 0.00084
Sn3 -0.00361 0.00057 0.00370
Sn4 0.00282 0.00341 0.00047

O8 moved by -0.01500 -0.00002 -0.00003
O1 -0.10424 0.00644 -0.00724
O2 -0.00068 -0.00360 -0.00241
O3 -0.00080 0.00213 -0.00048
O4 0.00104 -0.00443 -0.00479
O5 0.00192 0.00280 0.00208
O6 -0.02496 -0.02216 0.01502
O7 -0.00199 0.00145 -0.00120
O8 0.54548 0.26996 -0.23179
O9 0.00124 -0.02582 -0.01196
O10 0.00697 0.00019 0.00740
O11 -0.00567 -0.00533 0.01004
O12 0.00055 -0.00143 -0.00560
O13 -0.01492 -0.04771 0.01352
O14 -0.00473 0.02326 0.00166
O15 0.00196 -0.00100 0.00279
O16 -0.00049 0.00335 0.01702
O17 0.00026 -0.00053 -0.00403
O18 0.00041 -0.00021 0.00275
O19 0.00143 -0.00192 0.00035
O20 -0.00120 -0.00198 0.00100
O21 -0.00039 0.00276 0.00194
O22 -0.00224 -0.00075 -0.00299
O23 -0.00033 0.00502 0.00932
O24 -0.00103 -0.00392 -0.00324
O25 -0.00038 0.00026 0.00118
O26 0.00057 0.00191 0.00222
O27 0.00038 -0.00129 0.00111
O28 0.00194 0.00170 0.00430
O29 -0.00036 -0.00194 0.00383
O30 0.00161 0.00293 -0.00285
O31 0.00203 -0.00939 0.00202
O32 -0.00101 0.00770 0.00030
O33 0.00119 0.00059 0.00278
O34 -0.00004 0.00010 -0.00010
O35 -0.00027 0.00064 -0.00187
O36 -0.00047 -0.00232 0.00505
Si1 0.00232 0.00446 -0.00257
Si2 -0.20086 -0.06585 0.15453
Si3 0.00049 -0.00419 0.00210
Si4 -0.01135 0.02381 -0.00064
Si5 0.00155 -0.01595 -0.01099
Si6 -0.00055 0.00353 0.00492
Si7 -0.19159 -0.14695 0.03883
Si8 0.00197 0.00147 -0.00566
Si9 -0.00170 -0.00304 0.00098
Si10 0.00048 -0.00027 -0.00119
Si11 -0.00076 0.00237 -0.00475
Si12 -0.00051 -0.00283 -0.00116
Ge1 0.00063 0.00578 0.01097
Ge2 -0.00111 0.00254 -0.00291
Ge3 0.00109 -0.00152 -0.00341
Ge4 0.00004 0.00068 -0.00134
Sn1 -0.00451 0.00149 -0.00108
Sn2 0.00218 0.00022 -0.00168
Sn3 -0.00341 0.00190 0.00104
Sn4 0.00281 -0.00512 -0.00315

O8 moved by -0.00073 0.01498 0.00001
O1 0.00308 -0.01741 0.00481
O2 -0.00220 -0.00099 0.00102
O3 -0.00138 0.00736 -0.00072
O4 -0.00691 0.00995 -0.00437
O5 0.00075 0.01350 0.01128
O6 0.01138 -0.01183 -0.02681
O7 -0.00201 0.00292 0.00022
O8 -0.24840 -0.27010 0.06685
O9 0.02187 0.04740 0.01874
O10 0.00407 -0.00133 0.00359
O11 -0.00274 -0.00477 0.00328
O12 0.00759 0.01378 -0.00471
O13 0.02883 0.01853 -0.01580
O14 -0.00391 0.01508 0.00062
O15 0.00150 -0.00128 0.00294
O16 0.00234 -0.01407 -0.00946
O17 -0.00321 -0.00145 0.00370
O18 0.00190 0.00170 0.00018
O19 0.00087 -0.00161 -0.00116
O20 -0.00068 -0.00175 -0.00069
O21 -0.00023 0.00231 -0.00004
O22 -0.00272 -0.00087 -0.00436
O23 -0.00005 0.00456 0.00633
O24 -0.00079 -0.00436 -0.00615
O25 -0.00100 0.00039 -0.00046
O26 0.00112 0.00221 0.00074
O27 0.00046 -0.00176 -0.00066
O28 0.00111 0.00193 0.00302
O29 0.00031 -0.00135 0.00241
O30 0.00197 0.00307 -0.00427
O31 0.00203 -0.00971 0.00085
O32 -0.00111 0.00722 -0.00084
O33 0.00113 -0.00137 -0.00045
O34 -0.00065 0.00020 -0.00232
O35 0.00015 0.00103 -0.00355
O36 0.00052 -0.00036 0.00263
Si1 0.00002 0.00092 0.00183
Si2 0.02834 0.06530 -0.03206
Si3 0.00293 -0.00165 -0.00097
Si4 0.00263 -0.02606 -0.00239
Si5 0.00422 0.00199 0.01480
Si6 0.00069 -0.00759 -0.00243
Si7 0.14803 0.17597 -0.01660
Si8 0.00161 0.00028 -0.00189
Si9 -0.00187 -0.00314 0.00415
Si10 0.00099 -0.00006 0.00212
Si11 -0.00063 0.00304 -0.00119
Si12 -0.00042 -0.00241 0.00198
Ge1 -0.00120 -0.01899 -0.02189
Ge2 -0.00087 0.00243 0.00038
Ge3 0.00077 -0.00164 0.00051
Ge4 -0.00032 0.00046 0.00226
Sn1 -0.00202 -0.00007 0.00449
Sn2 0.00180 0.00082 -0.00020
Sn3 -0.00364 0.00045 0.00290
Sn4 0.00393 0.00325 -0.00221

O8 moved by 0.00073 -0.01498 -0.00001
O1 -0.00219 0.01631 -0.00541
O2 -0.00184 -0.00678 -0.00335
O3 -0.00060 0.00132 0.00165
O4 0.00286 -0.01040 -0.00312
O5 0.00132 0.00035 0.00502
O6 -0.01507 -0.00439 0.00367
O7 -0.00129 0.00032 -0.00077
O8 0.24062 0.26963 -0.06308
O9 -0.01756 -0.05726 -0.02039
O10 0.00563 0.00114 0.00673
O11 -0.00432 -0.00459 0.00844
O12 -0.00230 -0.00520 -0.00598
O13 -0.02248 -0.04494 0.01607
O14 -0.00413 0.02261 -0.00029
O15 0.00179 -0.00148 0.00151
O16 -0.00547 0.01620 0.00815
O17 0.00126 -0.00129 -0.00633
O18 0.00057 0.00026 0.00262
O19 0.00118 -0.00181 -0.00034
O20 -0.00095 -0.00187 0.00027
O21 -0.00034 0.00252 0.00118
O22 -0.00247 -0.00077 -0.00358
O23 -0.00021 0.00483 0.00804
O24 -0.00094 -0.00415 -0.00457
O25 -0.00068 0.00050 0.00051
O26 0.00082 0.00204 0.00155
O27 0.00042 -0.00149 0.00032
O28 0.00176 0.00157 0.00360
O29 -0.00026 -0.00200 0.00325
O30 0.00179 0.00304 -0.00347
O31 0.00202 -0.00954 0.00152
O32 -0.00102 0.00754 -0.00030
O33 -0.00001 0.00132 0.00152
O34 -0.00023 -0.00004 -0.00113
O35 0.00003 0.00100 -0.00269
O36 -0.00061 -0.00190 0.00426
Si1 0.00174 0.00236 -0.00398
Si2 -0.03004 -0.06383 0.02524
Si3 -0.00044 -0.00132 0.00515
Si4 -0.00935 0.03293 -0.00580
Si5 0.00133 -0.01609 -0.00351
Si6 0.00073 0.00823 0.00104
Si7 -0.13815 -0.16857 0.01403
Si8 0.00180 0.00166 -0.00448
Si9 -0.00179 -0.00320 0.00242
Si10 0.00060 -0.00037 0.00041
Si11 -0.00071 0.00264 -0.00325
Si12 -0.00034 -0.00241 0.00053
Ge1 -0.00122 0.01681 0.02185
Ge2 -0.00099 0.00252 -0.00146
Ge3 0.00093 -0.00164 -0.00175
Ge4 -0.00012 0.00061 0.00028
Sn1 -0.00151 -0.00031 -0.00264
Sn2 0.00207 0.00025 -0.00063
Sn3 -0.00338 0.00203 0.00183
Sn4 0.00174 -0.00490 -0.00043

O8 moved by -0.00082 -0.00140 0.01491
O1 -0.01260 0.00639 -0.01983
O2 -0.00066 -0.00175 -0.00268
O3 -0.00043 -0.00061 -0.00022
O4 -0.00194 -0.00335 -0.00767
O5 0.00228 0.00310 -0.00373
O6 -0.03206 -0.02424 0.00804
O7 -0.00185 0.00191 -0.00138
O8 0.29006 0.12301 -0.28703
O9 0.00198 -0.01450 -0.02263
O10 0.00652 -0.00118 0.01043
O11 -0.00578 -0.00645 0.01157
O12 0.00212 0.00216 -0.00919
O13 -0.00772 -0.03003 -0.00509
O14 -0.00427 0.02510 0.00321
O15 0.00250 -0.00036 0.00498
O16 -0.02075 0.00184 0.05102
O17 0.00205 0.00195 -0.00595
O18 -0.00045 -0.00166 0.00511
O19 0.00216 -0.00228 0.00230
O20 -0.00188 -0.00231 0.00310
O21 -0.00053 0.00339 0.00419
O22 -0.00160 -0.00064 -0.00125
O23 -0.00067 0.00560 0.01306
O24 -0.00130 -0.00330 0.00052
O25 0.00045 -0.00011 0.00323
O26 -0.00012 0.00154 0.00413
O27 0.00026 -0.00069 0.00337
O28 0.00281 0.00198 0.00615
O29 -0.00093 -0.00223 0.00550
O30 0.00110 0.00268 -0.00109
O31 0.00206 -0.00896 0.00350
O32 -0.00097 0.00825 0.00187
O33 0.00218 0.00111 0.00599
O34 0.00058 0.00029 0.00281
O35 -0.00109 -0.00023 0.00043
O36 -0.00183 -0.00446 0.00724
Si1 0.00167 0.00818 -0.00769
Si2 -0.17260 -0.05129 0.19762
Si3 0.00046 -0.00762 -0.00072
Si4 -0.00627 0.01600 0.00806
Si5 0.00329 -0.01430 -0.01537
Si6 -0.00246 0.00389 0.01010
Si7 -0.03589 -0.03222 0.07390
Si8 0.00238 0.00186 -0.00950
Si9 -0.00141 -0.00269 -0.00309
Si10 0.00002 -0.00026 -0.00557
Si11 -0.00095 0.00153 -0.00917
Si12 -0.00088 -0.00374 -0.00554
Ge1 -0.00198 0.00096 0.01297
Ge2 -0.00145 0.00261 -0.00712
Ge3 0.00145 -0.00120 -0.00829
Ge4 0.00052 0.00093 -0.00597
Sn1 -0.00760 0.00634 -0.00627
Sn2 0.00255 -0.00006 -0.00438
Sn3 -0.00314 0.00239 -0.00137
Sn4 0.00257 -0.01224 -0.00665

O8 moved by 0.00082 0.00140 -0.01491
O1 0.01300 -0.00721 0.01899
O2 -0.00339 -0.00603 0.00041
O3 -0.00155 0.00933 0.00120
O4 -0.00207 0.00281 0.00008
O5 -0.00021 0.01071 0.02006
O6 0.02882 0.00850 -0.03137
O7 -0.00143 0.00131 0.00087
O8 -0.26991 -0.11112 0.27869
O9 0.00153 0.00265 0.02044
O10 0.00319 0.00100 -0.00013
O11 -0.00128 -0.00292 0.00015
O12 0.00308 0.00637 -0.00161
O13 0.01448 0.00378 0.00498
O14 -0.00377 0.01258 -0.00287
O15 0.00080 -0.00240 -0.00049
O16 0.01683 0.00024 -0.05020
O17 -0.00389 -0.00459 0.00313
O18 0.00291 0.00363 -0.00229
O19 -0.00011 -0.00114 -0.00378
O20 0.00024 -0.00132 -0.00350
O21 -0.00005 0.00145 -0.00303
O22 -0.00359 -0.00100 -0.00667
O23 0.00040 0.00379 0.00134
O24 -0.00043 -0.00520 -0.01121
O25 -0.00212 0.00100 -0.00317
O26 0.00205 0.00270 -0.00182
O27 0.00062 -0.00256 -0.00370
O28 0.00007 0.00152 0.00049
O29 0.00097 -0.00113 0.00016
O30 0.00266 0.00342 -0.00664
O31 0.00200 -0.01029 -0.00112
O32 -0.00117 0.00652 -0.00299
O33 -0.00103 -0.00114 -0.00487
O34 -0.00145 -0.00013 -0.00623
O35 0.00127 0.00225 -0.00666
O36 0.00172 0.00215 -0.00033
Si1 0.00010 -0.00495 0.00550
Si2 0.15600 0.04799 -0.19550
Si3 0.00203 0.00469 0.00483
Si4 -0.00048 -0.00904 -0.01622
Si5 0.00224 0.00021 0.02666
Si6 0.00387 -0.00326 -0.01161
Si7 0.03414 0.03317 -0.07426
Si8 0.00103 0.00009 0.00310
Si9 -0.00225 -0.00365 0.00963
Si10 0.00156 -0.00017 0.00807
Si11 -0.00040 0.00414 0.00470
Si12 0.00011 -0.00109 0.00803
Ge1 -0.00046 -0.00300 -0.01241
Ge2 -0.00041 0.00234 0.00600
Ge3 0.00026 -0.00207 0.00700
Ge4 -0.00096 0.00014 0.00847
Sn1 0.00391 -0.00655 0.00807
Sn2 0.00132 0.00114 0.00352
Sn3 -0.00388 0.00008 0.00608
Sn4 0.00306 0.01029 0.00395

O9 moved by 0.01500 0.00002 0.00003
O1 0.02828 -0.03417 0.00826
O2 -0.00232 -0.00431 -0.00055
O3 -0.00026 0.00521 0.00286
O4 0.00302 -0.01314 -0.00954
O5 0.01002 0.00536 0.00933
O6 -0.00362 -0.01841 -0.02664
O7 -0.00122 0.00139 0.00029
O8 0.00285 0.02343 0.00276
O9 -0.11476 0.10953 0.00861
O10 0.00363 0.00018 0.00397
O11 -0.00254 -0.00399 0.00466
O12 0.01158 0.01703 0.00139
O13 0.00735 -0.01671 -0.00029
O14 -0.00401 0.01622 -0.00090
O15 0.00151 -0.00168 0.00213
O16 0.00117 0.00151 0.00118
O17 -0.00463 -0.00150 -0.00993
O18 0.00134 0.00145 0.00137
O19 0.00092 -0.00166 -0.00103
O20 -0.00070 -0.00174 -0.00054
O21 -0.00028 0.00229 0.00031
O22 -0.00269 -0.00082 -0.00422
O23 -0.00008 0.00461 0.00665
O24 -0.00084 -0.00437 -0.00592
O25 -0.00097 0.00057 -0.00023
O26 0.00107 0.00217 0.00086
O27 0.00046 -0.00172 -0.00051
O28 0.00153 0.00147 0.00293
O29 -0.00013 -0.00191 0.00270
O30 0.00196 0.00309 -0.00414
O31 0.00202 -0.00968 0.00097
O32 -0.00110 0.00735 -0.00088
O33 0.00067 0.00041 0.00006
O34 -0.00052 0.00003 -0.00216
O35 0.00019 0.00111 -0.00347
O36 0.00007 -0.00115 0.00349
Si1 0.00048 -0.00066 -0.00165
Si2 -0.02041 0.00306 -0.00254
Si3 0.00207 0.00014 0.00163
Si4 -0.01770 0.00262 0.00019
Si5 0.00333 -0.00505 0.01208
Si6 -0.00119 0.00127 -0.00366
Si7 0.07464 -0.09976 -0.03146
Si8 0.00154 0.00131 -0.00314
Si9 -0.00186 -0.00323 0.00391
Si10 0.00091 -0.00042 0.00206
Si11 -0.00066 0.00294 -0.00157
Si12 -0.00017 -0.00199 0.00224
Ge1 0.02417 0.01156 0.02228
Ge2 -0.00088 0.00247 0.00008
Ge3 0.00077 -0.00174 0.00005
Ge4 -0.00030 0.00052 0.00196
Sn1 -0.00139 0.00048 0.00126
Sn2 0.00184 0.00071 -0.00006
Sn3 -0.00349 0.00111 0.00266
Sn4 -0.00068 -0.00275 -0.00017

O9 moved by -0.01500 -0.00002 -0.00003
O1 -0.02724 0.03257 -0.00869
O2 -0.00170 -0.00344 -0.00177
O3 -0.00171 0.00348 -0.00193
O4 -0.00702 0.01283 0.00206
O5 -0.00798 0.00866 0.00688
O6 -0.00030 0.00222 0.00355
O7 -0.00208 0.00184 -0.00083
O8 0.00193 -0.01630 -0.00137
O9 0.12043 -0.11799 -0.00823
O10 0.00607 -0.00037 0.00634
O11 -0.00452 -0.00538 0.00708
O12 -0.00629 -0.00824 -0.01193
O13 -0.00035 -0.00936 0.00029
O14 -0.00404 0.02147 0.00124
O15 0.00179 -0.00108 0.00233
O16 -0.00439 0.00053 -0.00205
O17 0.00283 -0.00120 0.00715
O18 0.00113 0.00052 0.00144
O19 0.00113 -0.00176 -0.00045
O20 -0.00094 -0.00188 0.00014
O21 -0.00030 0.00254 0.00084
O22 -0.00250 -0.00082 -0.00371
O23 -0.00019 0.00477 0.00773
O24 -0.00089 -0.00413 -0.00479
O25 -0.00070 0.00032 0.00028
O26 0.00086 0.00207 0.00144
O27 0.00042 -0.00153 0.00017
O28 0.00134 0.00202 0.00369
O29 0.00017 -0.00145 0.00296
O30 0.00180 0.00301 -0.00359
O31 0.00203 -0.00957 0.00141
O32 -0.00103 0.00741 -0.00024
O33 0.00047 -0.00045 0.00103
O34 -0.00036 0.00013 -0.00128
O35 0.00000 0.00091 -0.00276
O36 -0.00017 -0.00114 0.00342
Si1 0.00128 0.00393 -0.00052
Si2 0.01768 -0.00251 -0.00319
Si3 0.00043 -0.00311 0.00253
Si4 0.01092 0.00417 -0.00842
Si5 0.00220 -0.00904 -0.00082
Si6 0.00257 -0.00064 0.00231
Si7 -0.07735 0.09989 0.02958
Si8 0.00186 0.00065 -0.00325
Si9 -0.00180 -0.00311 0.00265
Si10 0.00067 -0.00001 0.00046
Si11 -0.00069 0.00274 -0.00288
Si12 -0.00059 -0.00282 0.00026
Ge1 -0.02730 -0.01471 -0.02394
Ge2 -0.00098 0.00249 -0.00118
Ge3 0.00094 -0.00154 -0.00131
Ge4 -0.00015 0.00055 0.00056
Sn1 -0.00221 -0.00078 0.00057
Sn2 0.00203 0.00036 -0.00079
Sn3 -0.00353 0.00137 0.00206
Sn4 0.00628 0.00093 -0.00254

O9 moved by -0.00073 0.01498 0.00001
O1 -0.03386 0.02832 -0.01380
O2 0.00015 -0.00072 -0.00562
O3 -0.00020 -0.00198 -0.00217
O4 -0.02201 0.03490 0.00869
O5 0.00000 0.01041 -0.00664
O6 -0.01207 0.00508 0.01891
O7 -0.00267 0.00252 -0.00376
O8 0.02195 0.05519 -0.00200
O9 0.11595 -0.55289 -0.27819
O10 0.00728 -0.00066 0.00928
O11 -0.00590 -0.00655 0.01026
O12 0.01986 0.01697 0.00358
O13 0.00243 0.01337 -0.00665
O14 -0.00374 0.02684 0.00316
O15 0.00198 -0.00042 0.00221
O16 -0.00450 0.00235 -0.01633
O17 -0.00610 -0.01379 0.01151
O18 0.00026 -0.00089 0.00314
O19 0.00153 -0.00197 0.00063
O20 -0.00127 -0.00202 0.00118
O21 -0.00039 0.00304 0.00232
O22 -0.00217 -0.00076 -0.00277
O23 -0.00038 0.00511 0.00975
O24 -0.00108 -0.00379 -0.00258
O25 -0.00038 0.00002 0.00122
O26 0.00047 0.00185 0.00250
O27 0.00035 -0.00118 0.00144
O28 0.00154 0.00195 0.00466
O29 -0.00009 -0.00145 0.00429
O30 0.00154 0.00289 -0.00261
O31 0.00204 -0.00937 0.00222
O32 -0.00104 0.00739 0.00061
O33 0.00066 -0.00084 0.00238
O34 -0.00003 0.00019 0.00031
O35 -0.00033 0.00061 -0.00152
O36 0.00100 0.00073 0.00478
Si1 0.00183 0.00772 -0.00362
Si2 -0.00986 -0.02854 0.02831
Si3 -0.00049 -0.00897 0.00408
Si4 0.01153 -0.01935 0.01729
Si5 0.00140 -0.01404 -0.01343
Si6 -0.00097 0.00416 0.01704
Si7 -0.09848 0.33135 0.08502
Si8 0.00184 0.00042 -0.00627
Si9 -0.00166 -0.00299 0.00038
Si10 0.00052 0.00020 -0.00179
Si11 -0.00079 0.00231 -0.00531
Si12 -0.00060 -0.00307 -0.00272
Ge1 0.00981 0.10473 0.12433
Ge2 -0.00116 0.00257 -0.00350
Ge3 0.00123 -0.00161 -0.00389
Ge4 0.00013 0.00067 -0.00204
Sn1 -0.00034 -0.00695 0.00224
Sn2 0.00234 -0.00024 -0.00201
Sn3 -0.00328 0.00225 0.00092
Sn4 0.00617 0.00892 0.00057

O9 moved by 0.00073 -0.01498 -0.00001
O1 0.03524 -0.02953 0.01342
O2 -0.00421 -0.00707 0.00332
O3 -0.00177 0.01071 0.00317
O4 0.01762 -0.03455 -0.01575
O5 0.00202 0.00338 0.02296
O6 0.00845 -0.02132 -0.04232
O7 -0.00061 0.00069 0.00324
O8 -0.01782 -0.04952 0.00328
O9 -0.12573 0.57043 0.28059
O10 0.00239 0.00049 0.00099
O11 -0.00113 -0.00279 0.00142
O12 -0.01453 -0.00859 -0.01411
O13 0.00446 -0.03959 0.00671
O14 -0.00431 0.01079 -0.00285
O15 0.00131 -0.00235 0.00224
O16 0.00127 -0.00024 0.01565
O17 0.00441 0.01107 -0.01466
O18 0.00222 0.00287 -0.00033
O19 0.00051 -0.00145 -0.00213
O20 -0.00035 -0.00160 -0.00160
O21 -0.00019 0.00178 -0.00118
O22 -0.00303 -0.00088 -0.00518
O23 0.00011 0.00427 0.00461
O24 -0.00064 -0.00473 -0.00816
O25 -0.00130 0.00088 -0.00118
O26 0.00147 0.00240 -0.00022
O27 0.00053 -0.00209 -0.00180
O28 0.00134 0.00152 0.00194
O29 0.00013 -0.00193 0.00136
O30 0.00222 0.00321 -0.00514
O31 0.00201 -0.00988 0.00015
O32 -0.00109 0.00737 -0.00176
O33 0.00045 0.00085 -0.00130
O34 -0.00085 -0.00003 -0.00378
O35 0.00052 0.00143 -0.00473
O36 -0.00111 -0.00304 0.00214
Si1 -0.00008 -0.00454 0.00146
Si2 0.00749 0.02907 -0.03449
Si3 0.00299 0.00608 0.00010
Si4 -0.01816 0.02648 -0.02556
Si5 0.00416 0.00001 0.02488
Si6 0.00239 -0.00347 -0.01855
Si7 0.10971 -0.35977 -0.09770
Si8 0.00156 0.00157 -0.00011
Si9 -0.00200 -0.00336 0.00622
Si10 0.00107 -0.00065 0.00435
Si11 -0.00056 0.00337 0.00090
Si12 -0.00016 -0.00172 0.00528
Ge1 -0.01151 -0.10440 -0.11677
Ge2 -0.00070 0.00238 0.00244
Ge3 0.00047 -0.00167 0.00266
Ge4 -0.00058 0.00040 0.00461
Sn1 -0.00326 0.00664 -0.00050
Sn2 0.00153 0.00132 0.00119
Sn3 -0.00374 0.00022 0.00383
Sn4 -0.00065 -0.01090 -0.00323

O9 moved by -0.00082 -0.00140 0.01491
O1 0.00339 -0.00309 -0.01613
O2 -0.00136 -0.00543 -0.00127
O3 0.00127 0.00215 0.00544
O4 -0.00978 0.01146 -0.01144
O5 0.00061 -0.00136 -0.00723
O6 -0.01514 0.02206 0.01782
O7 -0.00120 0.00035 0.00011
O8 0.01135 0.01772 -0.01820
O9 0.00612 -0.24349 -0.33505
O10 0.00683 0.00070 0.00916
O11 -0.00488 -0.00546 0.01075
O12 0.01608 0.01735 -0.01155
O13 0.00318 -0.00873 -0.00714
O14 -0.00413 0.02515 0.00323
O15 0.00272 -0.00078 0.00566
O16 -0.00289 -0.00282 -0.01008
O17 -0.01242 -0.00190 0.02937
O18 -0.00079 -0.00105 0.00590
O19 0.00221 -0.00232 0.00245
O20 -0.00194 -0.00238 0.00309
O21 -0.00046 0.00375 0.00396
O22 -0.00157 -0.00059 -0.00116
O23 -0.00067 0.00563 0.01312
O24 -0.00126 -0.00313 0.00094
O25 0.00042 -0.00064 0.00303
O26 -0.00018 0.00151 0.00429
O27 0.00024 -0.00062 0.00347
O28 0.00179 0.00317 0.00687
O29 -0.00005 -0.00101 0.00555
O30 0.00110 0.00270 -0.00104
O31 0.00205 -0.00898 0.00359
O32 -0.00105 0.00772 0.00227
O33 0.00258 -0.00285 0.00459
O34 0.00074 0.00014 0.00296
O35 -0.00116 -0.00032 0.00047
O36 -0.00031 -0.00068 0.00507
Si1 0.00216 0.00262 -0.00956
Si2 -0.00427 -0.00378 0.01552
Si3 0.00001 -0.00316 -0.00165
Si4 0.00092 0.00178 0.02903
Si5 0.00045 -0.01394 -0.01099
Si6 -0.00320 0.00904 0.00282
Si7 -0.02484 0.05557 0.07719
Si8 0.00224 -0.00103 -0.00803
Si9 -0.00141 -0.00278 -0.00320
Si10 0.00032 0.00078 -0.00599
Si11 -0.00098 0.00152 -0.00932
Si12 -0.00147 -0.00460 -0.00755
Ge1 0.01949 0.11848 0.22968
Ge2 -0.00144 0.00267 -0.00742
Ge3 0.00154 -0.00110 -0.00819
Ge4 0.00058 0.00088 -0.00634
Sn1 -0.00156 -0.00018 0.00169
Sn2 0.00244 0.00040 -0.00442
Sn3 -0.00311 0.00237 -0.00181
Sn4 0.01070 0.01054 -0.00436

O9 moved by 0.00082 0.00140 -0.01491
O1 -0.00296 0.00257 0.01532
O2 -0.00270 -0.00233 -0.00102
O3 -0.00328 0.00654 -0.00454
O4 0.00560 -0.01154 0.00383
O5 0.00146 0.01516 0.02353
O6 0.01161 -0.03871 -0.04117
O7 -0.00208 0.00289 -0.00062
O8 -0.00654 -0.01020 0.01969
O9 -0.00402 0.21961 0.31811
O10 0.00288 -0.00089 0.00117
O11 -0.00218 -0.00391 0.00099
O12 -0.01057 -0.00855 0.00074
O13 0.00377 -0.01716 0.00706
O14 -0.00392 0.01253 -0.00289
O15 0.00058 -0.00198 -0.00117
O16 -0.00041 0.00482 0.00899
O17 0.01023 -0.00081 -0.03087
O18 0.00325 0.00300 -0.00307
O19 -0.00016 -0.00111 -0.00391
O20 0.00030 -0.00125 -0.00347
O21 -0.00012 0.00110 -0.00279
O22 -0.00361 -0.00105 -0.00675
O23 0.00040 0.00376 0.00130
O24 -0.00047 -0.00537 -0.01161
O25 -0.00209 0.00152 -0.00297
O26 0.00210 0.00273 -0.00197
O27 0.00064 -0.00263 -0.00379
O28 0.00108 0.00035 -0.00022
O29 0.00010 -0.00233 0.00012
O30 0.00266 0.00340 -0.00668
O31 0.00200 -0.01027 -0.00120
O32 -0.00108 0.00703 -0.00338
O33 -0.00143 0.00275 -0.00349
O34 -0.00161 0.00002 -0.00637
O35 0.00134 0.00233 -0.00668
O36 0.00022 -0.00158 0.00182
Si1 -0.00040 0.00066 0.00735
Si2 0.00172 0.00405 -0.02096
Si3 0.00248 0.00019 0.00576
Si4 -0.00757 0.00503 -0.03699
Si5 0.00510 -0.00017 0.02219
Si6 0.00462 -0.00843 -0.00431
Si7 0.02333 -0.05319 -0.07703
Si8 0.00118 0.00295 0.00164
Si9 -0.00225 -0.00356 0.00972
Si10 0.00126 -0.00119 0.00847
Si11 -0.00037 0.00415 0.00483
Si12 0.00069 -0.00024 0.00999
Ge1 -0.02008 -0.10952 -0.21666
Ge2 -0.00042 0.00229 0.00629
Ge3 0.00017 -0.00217 0.00689
Ge4 -0.00102 0.00019 0.00882
Sn1 -0.00203 -0.00012 0.00020
Sn2 0.00144 0.00068 0.00355
Sn3 -0.00391 0.00010 0.00651
Sn4 -0.00492 -0.01213 0.00170

O10 moved by 0.01500 0.00002 0.00003
O1 0.00184 -0.00144 0.00372
O2 -0.00526 -0.00921 -0.00180
O3 0.00558 -0.02148 -0.01088
O4 -0.00211 -0.00016 -0.00362
O5 0.00188 0.00553 0.00525
O6 0.01131 -0.00165 0.01506
O7 0.00167 -0.00490 -0.00125
O8 0.00017 0.00265 0.00220
O9 0.00060 -0.00327 0.00115
O10 -0.60983 0.21794 -0.18333
O11 0.11560 0.00146 0.00199
O12 0.00281 0.00434 -0.00525
O13 0.00365 -0.01443 0.00033
O14 0.02072 -0.01316 0.00753
O15 -0.00058 -0.00606 -0.00359
O16 -0.00103 0.00092 0.00128
O17 -0.00127 -0.00148 -0.00045
O18 -0.00281 -0.01452 0.00944
O19 0.00153 -0.00206 0.00032
O20 -0.00111 -0.00193 0.00074
O21 -0.00036 0.00272 0.00162
O22 -0.00257 -0.00028 -0.00324
O23 -0.00027 0.00501 0.00886
O24 -0.00099 -0.00402 -0.00359
O25 -0.00047 0.00027 0.00096
O26 0.00057 0.00184 0.00221
O27 0.00053 -0.00149 0.00029
O28 0.00175 0.00183 0.00416
O29 -0.00021 -0.00180 0.00367
O30 0.00205 0.00332 -0.00329
O31 0.00206 -0.00922 0.00197
O32 -0.00105 0.00758 0.00017
O33 0.00095 0.00001 0.00194
O34 -0.00084 0.00010 0.00060
O35 -0.00064 0.00060 -0.00470
O36 -0.00049 -0.00163 0.00445
Si1 0.11840 -0.12739 0.02729
Si2 -0.00254 0.00198 -0.00525
Si3 0.00907 0.01996 0.00929
Si4 -0.00344 0.00469 -0.00310
Si5 0.32667 -0.05056 0.14394
Si6 -0.00367 0.00981 0.00434
Si7 0.00690 -0.00035 -0.01379
Si8 0.00184 0.00113 -0.00505
Si9 -0.00201 -0.00423 0.00290
Si10 0.00060 -0.00022 -0.00075
Si11 -0.00080 0.00200 -0.00434
Si12 -0.00051 -0.00280 -0.00091
Ge1 -0.00133 -0.00204 -0.00158
Ge2 -0.00135 0.00260 -0.00324
Ge3 0.00102 -0.00155 -0.00282
Ge4 -0.00011 0.00111 -0.00085
Sn1 -0.00173 0.00014 -0.00032
Sn2 0.00666 -0.00011 0.00017
Sn3 0.00008 0.00495 0.00178
Sn4 0.00287 -0.00100 -0.00263

O10 moved by -0.01500 -0.00002 -0.00003
O1 -0.00107 0.00055 -0.00429
O2 0.00117 0.00140 -0.00050
O3 -0.00720 0.03002 0.01173
O4 -0.00192 -0.00033 -0.00392
O5 0.00020 0.00829 0.01104
O6 -0.01521 -0.01441 -0.03765
O7 -0.00491 0.00804 0.00071
O8 0.00447 0.00443 -0.00077
O9 0.00307 -0.00805 -0.00315
O10 0.59270 -0.22509 0.18155
O11 -0.12279 -0.00993 0.00933
O12 0.00241 0.00422 -0.00551
O13 0.00331 -0.01166 -0.00032
O14 -0.02829 0.05002 -0.00690
O15 0.00385 0.00324 0.00799
O16 -0.00222 0.00112 -0.00215
O17 -0.00062 -0.00121 -0.00226
O18 0.00560 0.01624 -0.00641
O19 0.00052 -0.00136 -0.00180
O20 -0.00052 -0.00169 -0.00113
O21 -0.00022 0.00212 -0.00046
O22 -0.00261 -0.00136 -0.00469
O23 0.00001 0.00437 0.00554
O24 -0.00074 -0.00448 -0.00709
O25 -0.00120 0.00062 -0.00089
O26 0.00135 0.00240 0.00010
O27 0.00035 -0.00177 -0.00062
O28 0.00113 0.00167 0.00248
O29 0.00025 -0.00156 0.00200
O30 0.00171 0.00279 -0.00445
O31 0.00200 -0.01002 0.00042
O32 -0.00109 0.00718 -0.00129
O33 0.00019 -0.00006 -0.00083
O34 -0.00004 0.00005 -0.00402
O35 0.00080 0.00144 -0.00150
O36 0.00039 -0.00067 0.00246
Si1 -0.12218 0.14112 -0.03177
Si2 -0.00003 -0.00148 -0.00058
Si3 -0.00645 -0.02265 -0.00504
Si4 -0.00330 0.00222 -0.00507
Si5 -0.28992 0.03302 -0.11865
Si6 0.00506 -0.00906 -0.00574
Si7 -0.00799 0.00213 0.01254
Si8 0.00157 0.00082 -0.00135
Si9 -0.00163 -0.00210 0.00364
Si10 0.00098 -0.00021 0.00325
Si11 -0.00056 0.00366 -0.00014
Si12 -0.00026 -0.00202 0.00339
Ge1 -0.00109 -0.00012 0.00180
Ge2 -0.00052 0.00235 0.00211
Ge3 0.00068 -0.00172 0.00153
Ge4 -0.00033 -0.00004 0.00334
Sn1 -0.00186 -0.00042 0.00215
Sn2 -0.00281 0.00114 -0.00105
Sn3 -0.00699 -0.00242 0.00294
Sn4 0.00278 -0.00078 -0.00006

O10 moved by -0.00073 0.01498 0.00001
O1 0.00067 -0.00103 -0.00003
O2 0.00269 0.00705 -0.00262
O3 -0.02213 0.04807 0.02092
O4 -0.00190 0.00017 -0.00351
O5 0.00016 0.01065 0.01214
O6 -0.00192 -0.02045 -0.00910
O7 -0.00813 0.01390 -0.00186
O8 0.00216 0.00235 -0.00062
O9 0.00219 -0.00638 -0.00037
O10 0.26457 -0.34887 0.07980
O11 -0.01444 -0.01981 0.00708
O12 0.00254 0.00446 -0.00495
O13 0.00334 -0.01181 -0.00040
O14 -0.03592 0.04914 -0.00996
O15 0.00236 0.00723 0.00657
O16 -0.00155 0.00092 -0.00101
O17 -0.00108 -0.00145 -0.00114
O18 -0.00360 0.03158 -0.02529
O19 0.00092 -0.00087 -0.00043
O20 -0.00080 -0.00183 -0.00027
O21 -0.00027 0.00237 0.00056
O22 -0.00220 -0.00254 -0.00446
O23 -0.00020 0.00447 0.00693
O24 -0.00087 -0.00420 -0.00518
O25 -0.00085 0.00043 -0.00003
O26 0.00106 0.00228 0.00114
O27 0.00021 -0.00182 0.00080
O28 0.00144 0.00177 0.00332
O29 0.00002 -0.00166 0.00285
O30 0.00104 0.00153 -0.00370
O31 0.00238 -0.00938 0.00066
O32 -0.00107 0.00743 -0.00058
O33 0.00058 -0.00007 0.00048
O34 -0.00509 0.00809 -0.00088
O35 -0.00114 -0.00126 0.00086
O36 -0.00002 -0.00109 0.00342
Si1 -0.14173 0.23873 -0.04185
Si2 -0.00221 0.00056 -0.00113
Si3 -0.00406 -0.03313 -0.00097
Si4 -0.00344 0.00125 -0.00567
Si5 -0.03187 0.06203 -0.01422
Si6 0.00456 -0.02457 -0.00567
Si7 0.00016 0.00424 -0.00040
Si8 0.00170 0.00096 -0.00317
Si9 -0.00115 0.00138 0.00024
Si10 0.00079 -0.00023 0.00136
Si11 -0.00022 0.00395 -0.00104
Si12 -0.00039 -0.00251 0.00117
Ge1 -0.00106 -0.00129 -0.00054
Ge2 -0.00139 0.00124 0.00021
Ge3 0.00079 -0.00151 -0.00047
Ge4 -0.00027 0.00005 0.00097
Sn1 -0.00175 -0.00023 0.00107
Sn2 0.00482 -0.00788 -0.00864
Sn3 -0.01129 -0.01170 0.00888
Sn4 0.00285 -0.00065 -0.00130

O10 moved by 0.00073 -0.01498 -0.00001
O1 0.00006 0.00017 -0.00066
O2 -0.00671 -0.01477 0.00035
O3 0.01950 -0.03844 -0.01938
O4 -0.00212 -0.00066 -0.00403
O5 0.00189 0.00322 0.00428
O6 -0.00220 0.00424 -0.01437
O7 0.00480 -0.01062 0.00133
O8 0.00253 0.00477 0.00198
O9 0.00152 -0.00503 -0.00169
O10 -0.23668 0.33158 -0.06448
O11 0.00671 0.01008 0.00469
O12 0.00267 0.00410 -0.00580
O13 0.00362 -0.01422 0.00040
O14 0.02857 -0.01172 0.01057
O15 0.00094 -0.00997 -0.00209
O16 -0.00171 0.00112 0.00009
O17 -0.00081 -0.00124 -0.00160
O18 0.00575 -0.02905 0.02747
O19 0.00112 -0.00255 -0.00108
O20 -0.00083 -0.00180 -0.00014
O21 -0.00031 0.00246 0.00057
O22 -0.00299 0.00089 -0.00349
O23 -0.00006 0.00491 0.00743
O24 -0.00085 -0.00430 -0.00555
O25 -0.00083 0.00046 0.00007
O26 0.00088 0.00197 0.00115
O27 0.00067 -0.00144 -0.00114
O28 0.00143 0.00173 0.00329
O29 0.00003 -0.00170 0.00280
O30 0.00272 0.00456 -0.00404
O31 0.00168 -0.00988 0.00170
O32 -0.00106 0.00732 -0.00056
O33 0.00055 0.00003 0.00059
O34 0.00423 -0.00793 -0.00259
O35 0.00134 0.00332 -0.00709
O36 -0.00008 -0.00119 0.00347
Si1 0.12837 -0.21970 0.03543
Si2 -0.00034 -0.00012 -0.00462
Si3 0.00651 0.03009 0.00507
Si4 -0.00330 0.00562 -0.00256
Si5 0.03571 -0.07556 0.02473
Si6 -0.00311 0.02510 0.00414
Si7 -0.00142 -0.00241 -0.00049
Si8 0.00170 0.00099 -0.00319
Si9 -0.00251 -0.00771 0.00631
Si10 0.00080 -0.00019 0.00119
Si11 -0.00112 0.00174 -0.00339
Si12 -0.00038 -0.00230 0.00136
Ge1 -0.00136 -0.00083 0.00081
Ge2 -0.00047 0.00371 -0.00127
Ge3 0.00091 -0.00177 -0.00076
Ge4 -0.00018 0.00101 0.00158
Sn1 -0.00185 -0.00007 0.00079
Sn2 -0.00093 0.00895 0.00787
Sn3 0.00420 0.01417 -0.00413
Sn4 0.00279 -0.00113 -0.00136

O10 moved by -0.00082 -0.00140 0.01491
O1 0.00229 -0.00186 0.00562
O2 -0.00089 -0.00412 -0.00500
O3 -0.00871 0.02213 -0.00609
O4 -0.00180 0.00001 -0.00270
O5 0.00120 0.00757 0.00673
O6 0.02393 -0.00134 0.01428
O7 -0.00417 0.00157 -0.00565
O8 0.00022 0.00203 0.00576
O9 0.00069 -0.00168 0.00311
O10 -0.16529 0.08191 -0.15532
O11 -0.00581 -0.00653 -0.01377
O12 0.00278 0.00423 -0.00419
O13 0.00338 -0.01504 0.00117
O14 0.00639 0.00581 -0.00971
O15 -0.00128 -0.00547 -0.00806
O16 -0.00063 0.00099 0.00413
O17 -0.00193 -0.00192 0.00111
O18 0.00865 -0.03256 0.01107
O19 0.00183 -0.00216 0.00148
O20 -0.00164 -0.00220 0.00237
O21 -0.00046 0.00326 0.00348
O22 -0.00195 -0.00081 -0.00167
O23 -0.00052 0.00541 0.01184
O24 -0.00124 -0.00346 -0.00066
O25 0.00016 -0.00006 0.00256
O26 0.00010 0.00170 0.00353
O27 0.00020 -0.00084 0.00305
O28 0.00226 0.00198 0.00557
O29 -0.00058 -0.00199 0.00509
O30 0.00135 0.00291 -0.00188
O31 0.00212 -0.00923 0.00300
O32 -0.00102 0.00789 0.00139
O33 0.00158 0.00008 0.00431
O34 -0.00040 -0.00034 0.00206
O35 -0.00012 0.00265 0.00112
O36 -0.00119 -0.00238 0.00616
Si1 0.03181 -0.04933 0.06724
Si2 -0.00126 0.00361 -0.01027
Si3 0.00446 0.00836 0.01784
Si4 -0.00374 0.00473 -0.00497
Si5 0.09660 -0.02227 0.10359
Si6 0.00182 -0.00257 0.00473
Si7 0.00488 -0.00140 -0.01948
Si8 0.00206 0.00132 -0.00827
Si9 -0.00072 -0.00221 -0.00258
Si10 0.00028 -0.00014 -0.00417
Si11 -0.00121 0.00178 -0.00801
Si12 -0.00074 -0.00347 -0.00453
Ge1 -0.00118 -0.00271 -0.00472
Ge2 -0.00153 0.00267 -0.00583
Ge3 0.00131 -0.00133 -0.00669
Ge4 0.00056 0.00061 -0.00451
Sn1 -0.00166 0.00044 -0.00244
Sn2 0.00298 -0.00406 0.00145
Sn3 0.00269 0.00890 0.00103
Sn4 0.00304 -0.00103 -0.00472

O10 moved by 0.00082 0.00140 -0.01491
O1 -0.00152 0.00097 -0.00620
O2 -0.00315 -0.00367 0.00270
O3 0.00677 -0.01348 0.00693
O4 -0.00223 -0.00049 -0.00486
O5 0.00088 0.00625 0.00952
O6 -0.02711 -0.01454 -0.03680
O7 0.00089 0.00164 0.00513
O8 0.00443 0.00505 -0.00431
O9 0.00299 -0.00965 -0.00513
O10 0.17250 -0.08172 0.16549
O11 -0.00141 -0.00287 0.02563
O12 0.00245 0.00434 -0.00658
O13 0.00358 -0.01107 -0.00117
O14 -0.01432 0.03185 0.00993
O15 0.00459 0.00271 0.01256
O16 -0.00262 0.00105 -0.00500
O17 0.00004 -0.00076 -0.00383
O18 -0.00639 0.03509 -0.00838
O19 0.00023 -0.00127 -0.00296
O20 0.00001 -0.00142 -0.00277
O21 -0.00012 0.00158 -0.00233
O22 -0.00324 -0.00082 -0.00627
O23 0.00025 0.00398 0.00255
O24 -0.00049 -0.00504 -0.01004
O25 -0.00183 0.00095 -0.00250
O26 0.00183 0.00254 -0.00122
O27 0.00068 -0.00242 -0.00339
O28 0.00062 0.00152 0.00106
O29 0.00062 -0.00137 0.00057
O30 0.00242 0.00320 -0.00585
O31 0.00193 -0.01002 -0.00062
O32 -0.00112 0.00686 -0.00251
O33 -0.00044 -0.00012 -0.00322
O34 -0.00045 0.00047 -0.00550
O35 0.00032 -0.00066 -0.00743
O36 0.00108 0.00009 0.00074
Si1 -0.02968 0.05172 -0.06822
Si2 -0.00129 -0.00309 0.00444
Si3 -0.00201 -0.01134 -0.01374
Si4 -0.00300 0.00219 -0.00316
Si5 -0.08944 0.00791 -0.09350
Si6 -0.00043 0.00333 -0.00611
Si7 -0.00600 0.00317 0.01823
Si8 0.00134 0.00064 0.00188
Si9 -0.00295 -0.00416 0.00916
Si10 0.00130 -0.00028 0.00668
Si11 -0.00014 0.00388 0.00355
Si12 -0.00003 -0.00135 0.00703
Ge1 -0.00125 0.00054 0.00496
Ge2 -0.00033 0.00229 0.00471
Ge3 0.00040 -0.00195 0.00542
Ge4 -0.00101 0.00047 0.00702
Sn1 -0.00194 -0.00073 0.00428
Sn2 0.00089 0.00521 -0.00229
Sn3 -0.00971 -0.00640 0.00366
Sn4 0.00261 -0.00076 0.00204

O11 moved by 0.01500 0.00002 0.00003
O1 -0.00091 -0.00007 -0.00334
O2 0.00078 0.00218 -0.00093
O3 0.01252 0.02800 0.02019
O4 -0.00183 -0.00027 -0.00363
O5 -0.00008 0.00863 0.01164
O6 0.00417 -0.00486 -0.03848
O7 -0.00477 0.00535 -0.00001
O8 0.00449 0.00444 -0.00136
O9 0.00284 -0.00802 -0.00254
O10 0.12402 -0.00532 0.00926
O11 -0.61859 -0.28847 0.13096
O12 0.00237 0.00419 -0.00521
O13 0.00343 -0.01145 -0.00010
O14 -0.00156 0.03964 -0.00527
O15 0.00289 0.00279 0.00510
O16 -0.00202 0.00114 -0.00188
O17 -0.00079 -0.00135 -0.00189
O18 0.03588 0.02287 -0.01443
O19 0.00081 -0.00131 -0.00132
O20 -0.00062 -0.00174 -0.00083
O21 -0.00024 0.00221 -0.00011
O22 -0.00242 -0.00159 -0.00458
O23 -0.00006 0.00442 0.00605
O24 -0.00079 -0.00439 -0.00645
O25 -0.00108 0.00056 -0.00059
O26 0.00123 0.00234 0.00050
O27 0.00032 -0.00182 -0.00028
O28 0.00123 0.00170 0.00277
O29 0.00017 -0.00159 0.00230
O30 0.00140 0.00245 -0.00427
O31 0.00214 -0.00979 0.00051
O32 -0.00108 0.00726 -0.00104
O33 0.00031 -0.00005 -0.00037
O34 -0.00039 0.00130 -0.00239
O35 0.00121 0.00171 -0.00166
O36 0.00025 -0.00080 0.00280
Si1 0.29659 0.13546 0.02066
Si2 -0.00079 -0.00149 -0.00071
Si3 -0.00343 -0.01368 -0.00217
Si4 -0.00336 0.00194 -0.00592
Si5 0.15237 0.09168 -0.11791
Si6 0.00838 -0.01419 -0.00652
Si7 -0.00476 0.00385 0.00831
Si8 0.00162 0.00088 -0.00199
Si9 -0.00153 -0.00159 0.00211
Si10 0.00091 -0.00022 0.00259
Si11 -0.00053 0.00369 -0.00041
Si12 -0.00030 -0.00218 0.00262
Ge1 -0.00106 -0.00017 0.00103
Ge2 -0.00094 0.00192 0.00114
Ge3 0.00073 -0.00166 0.00083
Ge4 -0.00029 0.00008 0.00255
Sn1 -0.00181 -0.00042 0.00177
Sn2 0.00081 -0.00145 -0.00100
Sn3 -0.01073 -0.00203 0.00434
Sn4 0.00282 -0.00071 -0.00046

O11 moved by -0.01500 -0.00002 -0.00003
O1 0.00166 -0.00082 0.00272
O2 -0.00477 -0.00988 -0.00136
O3 -0.01453 -0.01897 -0.01894
O4 -0.00220 -0.00022 -0.00392
O5 0.00214 0.00523 0.00470
O6 -0.00764 -0.01131 0.01522
O7 0.00146 -0.00209 -0.00051
O8 0.00020 0.00266 0.00275
O9 0.00085 -0.00336 0.00049
O10 -0.11437 0.00431 0.00162
O11 0.58833 0.27361 -0.13186
O12 0.00285 0.00437 -0.00556
O13 0.00354 -0.01462 0.00010
O14 -0.00613 -0.00157 0.00560
O15 0.00042 -0.00549 -0.00057
O16 -0.00124 0.00090 0.00097
O17 -0.00110 -0.00134 -0.00084
O18 -0.03289 -0.02031 0.01685
O19 0.00124 -0.00211 -0.00017
O20 -0.00101 -0.00189 0.00042
O21 -0.00034 0.00262 0.00124
O22 -0.00277 -0.00005 -0.00337
O23 -0.00021 0.00496 0.00832
O24 -0.00094 -0.00411 -0.00428
O25 -0.00060 0.00033 0.00064
O26 0.00070 0.00190 0.00180
O27 0.00056 -0.00144 -0.00007
O28 0.00164 0.00180 0.00385
O29 -0.00012 -0.00176 0.00336
O30 0.00236 0.00365 -0.00346
O31 0.00191 -0.00947 0.00186
O32 -0.00105 0.00749 -0.00009
O33 0.00082 0.00000 0.00145
O34 -0.00048 -0.00113 -0.00106
O35 -0.00102 0.00030 -0.00459
O36 -0.00035 -0.00148 0.00409
Si1 -0.26582 -0.11859 -0.02010
Si2 -0.00177 0.00197 -0.00507
Si3 0.00587 0.01059 0.00621
Si4 -0.00338 0.00496 -0.00226
Si5 -0.15381 -0.11427 0.13884
Si6 -0.00692 0.01476 0.00504
Si7 0.00361 -0.00205 -0.00937
Si8 0.00179 0.00107 -0.00438
Si9 -0.00215 -0.00475 0.00446
Si10 0.00067 -0.00021 -0.00005
Si11 -0.00080 0.00199 -0.00402
Si12 -0.00047 -0.00263 -0.00010
Ge1 -0.00136 -0.00197 -0.00078
Ge2 -0.00091 0.00303 -0.00222
Ge3 0.00098 -0.00161 -0.00207
Ge4 -0.00016 0.00099 -0.00001
Sn1 -0.00179 0.00013 0.00008
Sn2 0.00308 0.00256 0.00016
Sn3 0.00358 0.00443 0.00043
Sn4 0.00283 -0.00108 -0.00221

O11 moved by -0.00073 0.01498 0.00001
O1 0.00003 -0.00050 -0.00168
O2 0.00376 0.00652 -0.00224
O3 0.02055 0.02217 0.02129
O4 -0.00195 -0.00005 -0.00379
O5 0.00042 0.00915 0.01098
O6 0.00072 -0.01809 -0.01879
O7 -0.00559 0.01223 0.00071
O8 0.00288 0.00345 -0.00095
O9 0.00249 -0.00742 -0.00186
O10 0.00463 -0.01440 0.00204
O11 -0.25297 -0.24982 0.11192
O12 0.00251 0.00439 -0.00533
O13 0.00333 -0.01178 -0.00052
O14 0.01360 0.06986 -0.01562
O15 0.00158 0.00693 0.00828
O16 -0.00185 0.00096 -0.00171
O17 -0.00082 -0.00129 -0.00177
O18 0.02828 0.00995 -0.01093
O19 0.00057 -0.00067 -0.00144
O20 -0.00066 -0.00178 -0.00076
O21 -0.00024 0.00224 -0.00001
O22 -0.00253 -0.00257 -0.00441
O23 -0.00014 0.00434 0.00628
O24 -0.00081 -0.00433 -0.00632
O25 -0.00104 0.00053 -0.00051
O26 0.00123 0.00243 0.00054
O27 0.00025 -0.00157 0.00032
O28 0.00125 0.00172 0.00283
O29 0.00016 -0.00159 0.00235
O30 0.00132 0.00173 -0.00353
O31 0.00249 -0.01011 0.00030
O32 -0.00108 0.00728 -0.00100
O33 0.00036 -0.00008 -0.00028
O34 -0.00529 0.00619 -0.00186
O35 0.00044 0.00043 -0.00029
O36 0.00021 -0.00084 0.00286
Si1 0.09163 0.09609 0.00350
Si2 -0.00143 -0.00026 -0.00030
Si3 -0.00359 -0.03154 -0.00534
Si4 -0.00330 0.00161 -0.00516
Si5 0.09394 0.11735 -0.08400
Si6 0.00441 -0.01928 -0.00707
Si7 -0.00185 0.00291 0.00485
Si8 0.00162 0.00085 -0.00212
Si9 -0.00168 -0.00010 0.00055
Si10 0.00090 -0.00019 0.00246
Si11 -0.00026 0.00462 -0.00106
Si12 -0.00031 -0.00223 0.00248
Ge1 -0.00109 -0.00080 0.00070
Ge2 -0.00139 0.00166 0.00188
Ge3 0.00074 -0.00160 0.00063
Ge4 -0.00014 -0.00039 0.00240
Sn1 -0.00181 -0.00032 0.00171
Sn2 0.00398 -0.00499 -0.00517
Sn3 -0.00130 -0.00826 0.00455
Sn4 0.00280 -0.00072 -0.00060

O11 moved by 0.00073 -0.01498 -0.00001
O1 0.00071 -0.00037 0.00104
O2 -0.00786 -0.01435 -0.00003
O3 -0.02215 -0.01354 -0.02001
O4 -0.00207 -0.00045 -0.00376
O5 0.00165 0.00468 0.00537
O6 -0.00446 0.00205 -0.00457
O7 0.00233 -0.00901 -0.00121
O8 0.00180 0.00366 0.00233
O9 0.00120 -0.00396 -0.00019
O10 0.00477 0.01446 0.00826
O11 0.24891 0.24305 -0.10534
O12 0.00271 0.00417 -0.00543
O13 0.00364 -0.01428 0.00053
O14 -0.02212 -0.03319 0.01655
O15 0.00170 -0.00972 -0.00384
O16 -0.00141 0.00108 0.00081
O17 -0.00107 -0.00140 -0.00096
O18 -0.02552 -0.00801 0.01359
O19 0.00147 -0.00275 -0.00005
O20 -0.00098 -0.00185 0.00035
O21 -0.00034 0.00259 0.00115
O22 -0.00266 0.00092 -0.00353
O23 -0.00013 0.00504 0.00810
O24 -0.00091 -0.00417 -0.00439
O25 -0.00064 0.00036 0.00056
O26 0.00070 0.00181 0.00176
O27 0.00064 -0.00168 -0.00066
O28 0.00162 0.00178 0.00379
O29 -0.00011 -0.00176 0.00330
O30 0.00245 0.00437 -0.00420
O31 0.00157 -0.00915 0.00208
O32 -0.00105 0.00748 -0.00013
O33 0.00077 0.00003 0.00136
O34 0.00439 -0.00601 -0.00159
O35 -0.00026 0.00161 -0.00595
O36 -0.00031 -0.00144 0.00403
Si1 -0.08768 -0.09361 -0.00577
Si2 -0.00113 0.00073 -0.00548
Si3 0.00615 0.02869 0.00953
Si4 -0.00344 0.00529 -0.00304
Si5 -0.09363 -0.13259 0.10004
Si6 -0.00306 0.01999 0.00557
Si7 0.00067 -0.00110 -0.00588
Si8 0.00178 0.00110 -0.00426
Si9 -0.00199 -0.00624 0.00601
Si10 0.00068 -0.00024 0.00007
Si11 -0.00108 0.00106 -0.00339
Si12 -0.00045 -0.00258 0.00003
Ge1 -0.00134 -0.00133 -0.00045
Ge2 -0.00047 0.00330 -0.00296
Ge3 0.00097 -0.00168 -0.00187
Ge4 -0.00031 0.00146 0.00013
Sn1 -0.00179 0.00003 0.00013
Sn2 -0.00011 0.00604 0.00432
Sn3 -0.00564 0.01076 0.00017
Sn4 0.00285 -0.00106 -0.00207

O11 moved by -0.00082 -0.00140 0.01491
O1 0.00291 -0.00164 0.00557
O2 -0.00186 -0.00334 -0.00498
O3 0.01019 0.01987 -0.00383
O4 -0.00180 0.00018 -0.00250
O5 0.00110 0.00790 0.00720
O6 -0.02643 -0.01398 0.03621
O7 -0.00355 0.00131 -0.00610
O8 -0.00207 0.00070 0.00624
O9 0.00049 -0.00100 0.00440
O10 -0.00603 0.00262 -0.01471
O11 0.19400 0.15476 -0.26803
O12 0.00280 0.00426 -0.00398
O13 0.00339 -0.01484 0.00125
O14 -0.01148 -0.00594 -0.00545
O15 -0.00093 -0.00696 -0.01037
O16 -0.00050 0.00099 0.00424
O17 -0.00208 -0.00205 0.00147
O18 -0.02873 -0.01821 0.00465
O19 0.00195 -0.00270 0.00165
O20 -0.00173 -0.00224 0.00261
O21 -0.00049 0.00337 0.00371
O22 -0.00199 -0.00008 -0.00186
O23 -0.00069 0.00557 0.01251
O24 -0.00124 -0.00343 -0.00038
O25 0.00025 -0.00011 0.00279
O26 0.00003 0.00155 0.00358
O27 0.00050 -0.00062 0.00244
O28 0.00231 0.00200 0.00573
O29 -0.00061 -0.00201 0.00526
O30 0.00165 0.00351 -0.00074
O31 0.00169 -0.00942 0.00342
O32 -0.00101 0.00789 0.00154
O33 0.00167 0.00006 0.00463
O34 0.00328 -0.00342 0.00122
O35 0.00183 0.00294 -0.00271
O36 -0.00125 -0.00244 0.00637
Si1 0.00487 -0.00961 0.06069
Si2 -0.00183 0.00344 -0.00997
Si3 0.00447 0.00959 0.01972
Si4 -0.00374 0.00434 -0.00547
Si5 -0.14356 -0.12919 0.20001
Si6 0.00411 -0.00673 0.00440
Si7 0.00368 -0.00147 -0.01966
Si8 0.00208 0.00131 -0.00866
Si9 -0.00306 -0.00558 -0.00123
Si10 0.00024 -0.00010 -0.00464
Si11 -0.00023 0.00176 -0.00908
Si12 -0.00077 -0.00350 -0.00494
Ge1 -0.00123 -0.00290 -0.00545
Ge2 -0.00083 0.00333 -0.00630
Ge3 0.00141 -0.00138 -0.00726
Ge4 0.00041 0.00095 -0.00477
Sn1 -0.00164 0.00042 -0.00266
Sn2 0.00321 0.00023 0.00416
Sn3 -0.00625 0.01098 0.00300
Sn4 0.00309 -0.00090 -0.00497

O11 moved by 0.00082 0.00140 -0.01491
O1 -0.00211 0.00075 -0.00611
O2 -0.00220 -0.00447 0.00267
O3 -0.01213 -0.01121 0.00461
O4 -0.00224 -0.00066 -0.00506
O5 0.00099 0.00592 0.00902
O6 0.02173 -0.00232 -0.05771
O7 0.00028 0.00186 0.00555
O8 0.00665 0.00634 -0.00476
O9 0.00317 -0.01028 -0.00637
O10 0.01522 -0.00271 0.02476
O11 -0.18610 -0.15397 0.27227
O12 0.00243 0.00431 -0.00679
O13 0.00357 -0.01128 -0.00125
O14 0.00335 0.04335 0.00570
O15 0.00423 0.00418 0.01484
O16 -0.00274 0.00105 -0.00510
O17 0.00018 -0.00064 -0.00418
O18 0.03145 0.02039 -0.00184
O19 0.00010 -0.00072 -0.00312
O20 0.00010 -0.00139 -0.00300
O21 -0.00009 0.00147 -0.00255
O22 -0.00319 -0.00156 -0.00606
O23 0.00042 0.00382 0.00190
O24 -0.00049 -0.00507 -0.01030
O25 -0.00192 0.00099 -0.00273
O26 0.00189 0.00269 -0.00126
O27 0.00038 -0.00264 -0.00276
O28 0.00057 0.00150 0.00090
O29 0.00066 -0.00135 0.00041
O30 0.00211 0.00259 -0.00700
O31 0.00236 -0.00983 -0.00103
O32 -0.00112 0.00687 -0.00266
O33 -0.00053 -0.00011 -0.00352
O34 -0.00416 0.00359 -0.00465
O35 -0.00166 -0.00093 -0.00350
O36 0.00114 0.00014 0.00055
Si1 -0.00549 0.01202 -0.06334
Si2 -0.00073 -0.00290 0.00412
Si3 -0.00198 -0.01249 -0.01558
Si4 -0.00300 0.00259 -0.00265
Si5 0.13767 0.10584 -0.18168
Si6 -0.00276 0.00753 -0.00571
Si7 -0.00477 0.00321 0.01832
Si8 0.00132 0.00064 0.00225
Si9 -0.00059 -0.00076 0.00777
Si10 0.00134 -0.00032 0.00713
Si11 -0.00113 0.00390 0.00460
Si12 0.00000 -0.00132 0.00741
Ge1 -0.00120 0.00071 0.00566
Ge2 -0.00104 0.00163 0.00516
Ge3 0.00030 -0.00190 0.00597
Ge4 -0.00085 0.00012 0.00726
Sn1 -0.00196 -0.00070 0.00448
Sn2 0.00066 0.00085 -0.00504
Sn3 -0.00069 -0.00846 0.00167
Sn4 0.00256 -0.00088 0.00228

O12 moved by 0.01500 0.00002 0.00003
O1 -0.00214 0.00235 -0.00014
O2 -0.00020 -0.00307 -0.00300
O3 -0.00011 0.00227 -0.00087
O4 0.09708 0.00628 -0.00392
O5 0.00325 0.01016 -0.01576
O6 -0.00308 -0.00661 -0.00848
O7 -0.00290 0.00204 -0.00310
O8 0.00434 0.00856 0.00081
O9 0.01068 0.01177 0.01430
O10 0.00504 -0.00015 0.00533
O11 -0.00377 -0.00480 0.00603
O12 -0.49661 -0.23126 0.12195
O13 0.00372 0.00017 -0.00362
O14 -0.00404 0.02032 0.00011
O15 0.00129 -0.00126 0.00097
O16 -0.00088 0.00433 0.00184
O17 0.02581 0.01279 -0.01255
O18 0.00136 0.00093 0.00096
O19 0.00084 -0.00163 -0.00124
O20 -0.00057 -0.00162 -0.00083
O21 -0.00046 0.00226 0.00071
O22 -0.00276 -0.00085 -0.00440
O23 -0.00007 0.00460 0.00631
O24 -0.00079 -0.00451 -0.00634
O25 -0.00105 0.00091 -0.00052
O26 0.00114 0.00220 0.00066
O27 0.00048 -0.00178 -0.00071
O28 0.00168 0.00091 0.00287
O29 -0.00048 -0.00236 0.00231
O30 0.00201 0.00312 -0.00429
O31 0.00202 -0.00973 0.00081
O32 -0.00092 0.00722 -0.00122
O33 0.00046 0.00130 -0.00002
O34 -0.00063 0.00005 -0.00245
O35 0.00035 0.00131 -0.00368
O36 0.00121 0.00015 0.00561
Si1 0.00097 0.00252 -0.00030
Si2 -0.00509 -0.00858 -0.00576
Si3 0.00167 -0.00316 0.00405
Si4 0.12234 0.09689 -0.12531
Si5 0.00278 -0.00838 0.00389
Si6 -0.00306 0.00303 0.00733
Si7 0.00700 -0.01201 -0.00485
Si8 0.00248 0.00280 -0.00491
Si9 -0.00190 -0.00326 0.00425
Si10 0.00077 -0.00074 0.00280
Si11 -0.00063 0.00302 -0.00116
Si12 -0.00045 -0.00154 0.00295
Ge1 0.23999 0.09704 0.01670
Ge2 -0.00085 0.00247 0.00053
Ge3 0.00087 -0.00220 0.00046
Ge4 -0.00035 0.00052 0.00242
Sn1 -0.00318 -0.00304 -0.00004
Sn2 0.00191 0.00030 0.00031
Sn3 -0.00349 0.00141 0.00310
Sn4 -0.00309 -0.00344 -0.00090

O12 moved by -0.01500 -0.00002 -0.00003
O1 0.00294 -0.00327 -0.00046
O2 -0.00389 -0.00472 0.00075
O3 -0.00187 0.00646 0.00185
O4 -0.10091 -0.00559 -0.00422
O5 -0.00155 0.00369 0.03242
O6 -0.00077 -0.00955 -0.01458
O7 -0.00037 0.00119 0.00260
O8 0.00026 -0.00156 0.00061
O9 -0.00714 -0.02357 -0.01681
O10 0.00465 -0.00004 0.00498
O11 -0.00329 -0.00457 0.00570
O12 0.52431 0.24397 -0.12302
O13 0.00293 -0.02675 0.00370
O14 -0.00401 0.01734 0.00023
O15 0.00201 -0.00150 0.00353
O16 -0.00240 -0.00235 -0.00279
O17 -0.02830 -0.01605 0.01031
O18 0.00111 0.00103 0.00187
O19 0.00121 -0.00180 -0.00023
O20 -0.00107 -0.00201 0.00044
O21 -0.00012 0.00258 0.00045
O22 -0.00243 -0.00079 -0.00353
O23 -0.00020 0.00479 0.00809
O24 -0.00094 -0.00399 -0.00434
O25 -0.00062 -0.00003 0.00059
O26 0.00078 0.00204 0.00165
O27 0.00040 -0.00147 0.00038
O28 0.00119 0.00260 0.00377
O29 0.00054 -0.00099 0.00335
O30 0.00175 0.00298 -0.00344
O31 0.00204 -0.00952 0.00158
O32 -0.00121 0.00754 0.00011
O33 0.00066 -0.00136 0.00114
O34 -0.00024 0.00011 -0.00097
O35 -0.00018 0.00071 -0.00254
O36 -0.00134 -0.00243 0.00129
Si1 0.00079 0.00072 -0.00189
Si2 0.00261 0.00927 0.00008
Si3 0.00082 0.00023 0.00006
Si4 -0.12549 -0.08357 0.10977
Si5 0.00276 -0.00568 0.00744
Si6 0.00449 -0.00243 -0.00891
Si7 -0.00823 0.01393 0.00371
Si8 0.00094 -0.00085 -0.00148
Si9 -0.00176 -0.00307 0.00228
Si10 0.00081 0.00031 -0.00031
Si11 -0.00072 0.00265 -0.00332
Si12 -0.00033 -0.00329 -0.00049
Ge1 -0.26730 -0.10955 -0.01857
Ge2 -0.00101 0.00248 -0.00165
Ge3 0.00084 -0.00108 -0.00175
Ge4 -0.00009 0.00055 0.00007
Sn1 -0.00042 0.00272 0.00185
Sn2 0.00196 0.00078 -0.00118
Sn3 -0.00353 0.00106 0.00161
Sn4 0.00890 0.00173 -0.00181

O12 moved by -0.00073 0.01498 0.00001
O1 -0.00310 0.01017 0.00115
O2 -0.00152 -0.00396 -0.00274
O3 -0.00039 0.00272 -0.00042
O4 0.00854 -0.01073 -0.00670
O5 0.00330 -0.00320 0.00209
O6 -0.00256 -0.00604 -0.00911
O7 -0.00200 0.00157 -0.00157
O8 0.00792 0.01310 -0.00020
O9 0.01388 0.00690 0.01310
O10 0.00490 0.00009 0.00511
O11 -0.00361 -0.00457 0.00584
O12 -0.21209 -0.22021 0.12732
O13 0.01810 0.03650 -0.01713
O14 -0.00414 0.02000 -0.00039
O15 0.00141 -0.00146 0.00096
O16 -0.00186 0.00912 0.00595
O17 0.01680 0.00522 -0.00982
O18 0.00138 0.00106 0.00094
O19 0.00083 -0.00163 -0.00128
O20 -0.00050 -0.00149 -0.00094
O21 -0.00052 0.00249 0.00126
O22 -0.00279 -0.00084 -0.00445
O23 -0.00008 0.00464 0.00617
O24 -0.00088 -0.00463 -0.00631
O25 -0.00142 0.00170 -0.00085
O26 0.00114 0.00217 0.00061
O27 0.00048 -0.00178 -0.00074
O28 0.00157 -0.00025 0.00290
O29 -0.00062 -0.00322 0.00312
O30 0.00204 0.00314 -0.00435
O31 0.00201 -0.00974 0.00075
O32 -0.00062 0.00680 -0.00151
O33 -0.00473 0.00619 0.00008
O34 -0.00063 0.00002 -0.00254
O35 0.00036 0.00133 -0.00375
O36 0.00085 -0.00137 0.00712
Si1 0.00095 0.00188 -0.00040
Si2 -0.00662 -0.02901 -0.01104
Si3 0.00111 -0.00192 0.00470
Si4 0.08344 0.13851 -0.11307
Si5 0.00284 -0.00875 0.00481
Si6 -0.00032 0.00218 0.00446
Si7 0.00256 -0.01652 -0.00573
Si8 0.00207 0.00461 -0.00642
Si9 -0.00191 -0.00331 0.00437
Si10 0.00038 -0.00086 0.00393
Si11 -0.00063 0.00303 -0.00100
Si12 0.00005 -0.00040 0.00262
Ge1 0.07046 0.06537 -0.00005
Ge2 -0.00084 0.00250 0.00066
Ge3 0.00102 -0.00286 0.00058
Ge4 -0.00036 0.00057 0.00248
Sn1 -0.00018 -0.00619 -0.00402
Sn2 0.00190 0.00038 0.00041
Sn3 -0.00352 0.00138 0.00312
Sn4 0.00612 -0.01036 -0.00009

O12 moved by 0.00073 -0.01498 -0.00001
O1 0.00382 -0.01107 -0.00179
O2 -0.00256 -0.00383 0.00048
O3 -0.00159 0.00601 0.00140
O4 -0.01232 0.01004 -0.00089
O5 -0.00136 0.01694 0.01461
O6 -0.00131 -0.01009 -0.01394
O7 -0.00128 0.00165 0.00108
O8 -0.00321 -0.00594 0.00159
O9 -0.01041 -0.01816 -0.01530
O10 0.00479 -0.00027 0.00520
O11 -0.00345 -0.00480 0.00589
O12 0.21238 0.22505 -0.13184
O13 -0.01080 -0.06163 0.01651
O14 -0.00390 0.01767 0.00072
O15 0.00189 -0.00130 0.00353
O16 -0.00137 -0.00705 -0.00680
O17 -0.01892 -0.00791 0.00724
O18 0.00109 0.00091 0.00188
O19 0.00122 -0.00179 -0.00020
O20 -0.00114 -0.00214 0.00055
O21 -0.00006 0.00235 -0.00010
O22 -0.00240 -0.00080 -0.00347
O23 -0.00019 0.00475 0.00824
O24 -0.00085 -0.00387 -0.00438
O25 -0.00025 -0.00082 0.00092
O26 0.00079 0.00207 0.00170
O27 0.00040 -0.00147 0.00041
O28 0.00130 0.00376 0.00373
O29 0.00067 -0.00014 0.00254
O30 0.00172 0.00296 -0.00338
O31 0.00204 -0.00950 0.00163
O32 -0.00151 0.00796 0.00039
O33 0.00591 -0.00626 0.00103
O34 -0.00024 0.00014 -0.00088
O35 -0.00019 0.00069 -0.00247
O36 -0.00096 -0.00093 -0.00021
Si1 0.00081 0.00135 -0.00179
Si2 0.00398 0.02942 0.00518
Si3 0.00139 -0.00100 -0.00058
Si4 -0.08462 -0.12949 0.09881
Si5 0.00271 -0.00533 0.00653
Si6 0.00176 -0.00157 -0.00605
Si7 -0.00362 0.01820 0.00461
Si8 0.00134 -0.00266 0.00004
Si9 -0.00175 -0.00303 0.00217
Si10 0.00120 0.00043 -0.00144
Si11 -0.00072 0.00264 -0.00347
Si12 -0.00083 -0.00443 -0.00013
Ge1 -0.07353 -0.06649 0.00053
Ge2 -0.00102 0.00245 -0.00178
Ge3 0.00068 -0.00040 -0.00187
Ge4 -0.00008 0.00050 0.00002
Sn1 -0.00341 0.00593 0.00585
Sn2 0.00198 0.00071 -0.00127
Sn3 -0.00350 0.00108 0.00158
Sn4 -0.00057 0.00855 -0.00259

O12 moved by -0.00082 -0.00140 0.01491
O1 -0.00097 -0.00138 -0.00590
O2 -0.00662 -0.00693 0.00462
O3 -0.00232 0.00894 0.00609
O4 -0.01798 0.00067 -0.02000
O5 -0.02056 0.00074 0.05785
O6 -0.00166 -0.00745 -0.01288
O7 0.00113 0.00026 0.00587
O8 0.00193 0.00302 -0.00292
O9 0.00680 0.00130 -0.00809
O10 0.00496 0.00032 0.00639
O11 -0.00334 -0.00463 0.00728
O12 0.16742 0.16837 -0.27513
O13 -0.00346 -0.03894 -0.00434
O14 -0.00415 0.01694 0.00144
O15 0.00283 -0.00138 0.00701
O16 -0.00396 -0.00440 -0.01328
O17 -0.02309 -0.01513 0.00156
O18 0.00009 0.00026 0.00448
O19 0.00201 -0.00220 0.00189
O20 -0.00170 -0.00227 0.00233
O21 -0.00026 0.00351 0.00320
O22 -0.00175 -0.00063 -0.00170
O23 -0.00055 0.00545 0.01195
O24 -0.00139 -0.00335 0.00000
O25 0.00016 -0.00072 0.00246
O26 0.00001 0.00160 0.00371
O27 0.00027 -0.00080 0.00279
O28 0.00202 0.00244 0.00532
O29 -0.00040 -0.00118 0.00633
O30 0.00123 0.00274 -0.00161
O31 0.00205 -0.00909 0.00313
O32 -0.00139 0.00754 0.00168
O33 0.00472 -0.00369 0.00358
O34 0.00055 0.00018 0.00210
O35 -0.00110 -0.00030 -0.00017
O36 0.00237 0.00157 0.00408
Si1 0.00099 -0.00028 -0.00684
Si2 0.00278 0.01234 0.01447
Si3 0.00071 0.00186 -0.00519
Si4 -0.12075 -0.11954 0.19579
Si5 0.00251 -0.00604 0.00445
Si6 0.00474 -0.00204 -0.02071
Si7 0.00144 -0.00333 0.00477
Si8 0.00023 -0.00172 -0.00808
Si9 -0.00147 -0.00280 -0.00194
Si10 0.00081 0.00049 -0.00447
Si11 -0.00093 0.00176 -0.00789
Si12 0.00016 -0.00337 -0.00578
Ge1 0.00703 -0.01204 0.04658
Ge2 -0.00135 0.00262 -0.00614
Ge3 0.00135 -0.00121 -0.00670
Ge4 0.00045 0.00083 -0.00496
Sn1 -0.00092 0.00018 0.00646
Sn2 0.00218 0.00110 -0.00400
Sn3 -0.00336 0.00125 -0.00125
Sn4 -0.00049 0.00858 0.00030

O12 moved by 0.00082 0.00140 -0.01491
O1 0.00171 0.00055 0.00532
O2 0.00265 -0.00078 -0.00699
O3 0.00037 -0.00031 -0.00520
O4 0.01442 -0.00120 0.01267
O5 0.02336 0.01328 -0.04312
O6 -0.00223 -0.00867 -0.01006
O7 -0.00446 0.00299 -0.00647
O8 0.00274 0.00410 0.00436
O9 -0.00313 -0.01254 0.00625
O10 0.00474 -0.00051 0.00392
O11 -0.00373 -0.00474 0.00445
O12 -0.17677 -0.17168 0.27399
O13 0.01048 0.01310 0.00444
O14 -0.00390 0.02078 -0.00110
O15 0.00045 -0.00138 -0.00257
O16 0.00071 0.00646 0.01240
O17 0.02096 0.01227 -0.00421
O18 0.00238 0.00170 -0.00168
O19 0.00004 -0.00122 -0.00338
O20 0.00007 -0.00136 -0.00274
O21 -0.00031 0.00132 -0.00207
O22 -0.00344 -0.00101 -0.00624
O23 0.00029 0.00393 0.00241
O24 -0.00034 -0.00516 -0.01073
O25 -0.00184 0.00161 -0.00241
O26 0.00192 0.00264 -0.00142
O27 0.00061 -0.00246 -0.00314
O28 0.00085 0.00106 0.00128
O29 0.00045 -0.00217 -0.00065
O30 0.00253 0.00336 -0.00614
O31 0.00201 -0.01016 -0.00076
O32 -0.00074 0.00722 -0.00281
O33 -0.00357 0.00364 -0.00250
O34 -0.00143 -0.00002 -0.00555
O35 0.00129 0.00234 -0.00608
O36 -0.00246 -0.00385 0.00280
Si1 0.00077 0.00356 0.00470
Si2 -0.00533 -0.01188 -0.02028
Si3 0.00180 -0.00487 0.00938
Si4 0.12534 0.13746 -0.21305
Si5 0.00304 -0.00807 0.00680
Si6 -0.00337 0.00271 0.01946
Si7 -0.00251 0.00497 -0.00607
Si8 0.00316 0.00366 0.00173
Si9 -0.00219 -0.00354 0.00852
Si10 0.00078 -0.00092 0.00702
Si11 -0.00042 0.00391 0.00347
Si12 -0.00091 -0.00143 0.00830
Ge1 -0.00724 0.01052 -0.04594
Ge2 -0.00050 0.00233 0.00507
Ge3 0.00035 -0.00207 0.00547
Ge4 -0.00089 0.00024 0.00751
Sn1 -0.00267 -0.00046 -0.00461
Sn2 0.00169 -0.00002 0.00317
Sn3 -0.00366 0.00123 0.00599
Sn4 0.00608 -0.01042 -0.00293

O13 moved by 0.01500 0.00002 0.00003
O1 0.00506 -0.02507 0.00176
O2 -0.00129 -0.00365 -0.00131
O3 -0.00096 0.00460 0.00031
O4 0.02751 -0.03090 0.00689
O5 -0.00651 0.00538 0.00785
O6 0.00041 -0.00841 -0.01203
O7 -0.00187 0.00209 -0.00029
O8 0.02073 0.03041 -0.00711
O9 0.00570 -0.00649 -0.00119
O10 0.00502 -0.00022 0.00505
O11 -0.00358 -0.00484 0.00576
O12 0.00306 0.01883 -0.01103
O13 -0.15868 -0.00517 -0.02802
O14 -0.00368 0.01836 0.00087
O15 0.00173 -0.00124 0.00241
O16 -0.00469 0.01335 0.01050
O17 -0.00021 -0.00316 0.00012
O18 0.00124 0.00101 0.00136
O19 0.00105 -0.00172 -0.00067
O20 -0.00086 -0.00185 -0.00014
O21 -0.00031 0.00249 0.00059
O22 -0.00257 -0.00082 -0.00392
O23 -0.00015 0.00471 0.00727
O24 -0.00084 -0.00419 -0.00519
O25 -0.00082 0.00024 -0.00005
O26 0.00094 0.00211 0.00123
O27 0.00043 -0.00160 -0.00009
O28 0.00152 0.00214 0.00355
O29 0.00016 -0.00124 0.00272
O30 0.00186 0.00304 -0.00382
O31 0.00203 -0.00962 0.00124
O32 -0.00114 0.00734 -0.00042
O33 0.00149 -0.00146 0.00043
O34 -0.00042 0.00010 -0.00162
O35 0.00005 0.00096 -0.00303
O36 0.00093 -0.00033 0.00320
Si1 0.00096 0.00166 -0.00081
Si2 0.07151 0.10179 0.01666
Si3 0.00057 -0.00224 0.00082
Si4 0.06854 -0.10312 0.00248
Si5 0.00238 -0.00583 0.00603
Si6 0.00055 -0.00038 0.00078
Si7 -0.01877 0.00081 -0.00562
Si8 0.00199 0.00030 -0.00279
Si9 -0.00182 -0.00315 0.00314
Si10 0.00086 0.00008 0.00117
Si11 -0.00068 0.00283 -0.00234
Si12 -0.00062 -0.00268 0.00094
Ge1 -0.01332 0.00354 -0.00037
Ge2 -0.00094 0.00248 -0.00070
Ge3 0.00094 -0.00159 -0.00070
Ge4 -0.00020 0.00052 0.00108
Sn1 -0.00747 0.00080 -0.00142
Sn2 0.00195 0.00056 -0.00055
Sn3 -0.00353 0.00116 0.00228
Sn4 0.00475 -0.00273 -0.00331

O13 moved by -0.01500 -0.00002 -0.00003
O1 -0.00425 0.02429 -0.00233
O2 -0.00277 -0.00413 -0.00099
O3 -0.00102 0.00411 0.00066
O4 -0.03103 0.02969 -0.01413
O5 0.00851 0.00855 0.00852
O6 -0.00426 -0.00772 -0.01099
O7 -0.00142 0.00113 -0.00023
O8 -0.01589 -0.02277 0.00830
O9 -0.00198 -0.00487 -0.00084
O10 0.00468 0.00004 0.00526
O11 -0.00347 -0.00453 0.00597
O12 0.00226 -0.01022 0.00031
O13 0.16863 -0.02060 0.02773
O14 -0.00436 0.01932 -0.00055
O15 0.00157 -0.00152 0.00206
O16 0.00129 -0.01128 -0.01134
O17 -0.00168 0.00043 -0.00282
O18 0.00123 0.00096 0.00146
O19 0.00100 -0.00170 -0.00081
O20 -0.00077 -0.00178 -0.00026
O21 -0.00027 0.00234 0.00056
O22 -0.00262 -0.00082 -0.00402
O23 -0.00012 0.00467 0.00712
O24 -0.00089 -0.00431 -0.00551
O25 -0.00086 0.00065 0.00010
O26 0.00099 0.00213 0.00108
O27 0.00045 -0.00166 -0.00024
O28 0.00135 0.00136 0.00308
O29 -0.00011 -0.00212 0.00295
O30 0.00190 0.00306 -0.00392
O31 0.00203 -0.00963 0.00114
O32 -0.00099 0.00742 -0.00070
O33 -0.00037 0.00143 0.00066
O34 -0.00045 0.00005 -0.00182
O35 0.00013 0.00106 -0.00320
O36 -0.00104 -0.00196 0.00370
Si1 0.00080 0.00158 -0.00137
Si2 -0.07575 -0.10017 -0.02237
Si3 0.00192 -0.00069 0.00333
Si4 -0.07705 0.10850 -0.01061
Si5 0.00317 -0.00826 0.00529
Si6 0.00089 0.00103 -0.00232
Si7 0.01751 0.00094 0.00437
Si8 0.00141 0.00165 -0.00360
Si9 -0.00184 -0.00319 0.00341
Si10 0.00072 -0.00051 0.00135
Si11 -0.00067 0.00284 -0.00212
Si12 -0.00014 -0.00214 0.00156
Ge1 0.01078 -0.00564 0.00060
Ge2 -0.00092 0.00247 -0.00040
Ge3 0.00077 -0.00168 -0.00056
Ge4 -0.00025 0.00055 0.00144
Sn1 0.00393 -0.00113 0.00323
Sn2 0.00193 0.00052 -0.00030
Sn3 -0.00349 0.00131 0.00244
Sn4 0.00090 0.00097 0.00066

O13 moved by -0.00073 0.01498 0.00001
O1 -0.02401 0.06013 -0.00366
O2 -0.00641 -0.00797 0.00442
O3 -0.00333 0.01186 0.00753
O4 -0.03216 0.02416 -0.01726
O5 -0.01162 0.04555 0.04836
O6 -0.00083 -0.00423 -0.02421
O7 0.00113 -0.00042 0.00605
O8 0.03582 0.03564 -0.01094
O9 -0.00212 0.02068 0.00549
O10 0.00345 0.00104 0.00319
O11 -0.00194 -0.00335 0.00428
O12 0.01595 0.05285 -0.02557
O13 0.00759 -0.91091 -0.04581
O14 -0.00450 0.01362 -0.00144
O15 0.00218 -0.00218 0.00473
O16 0.01649 0.02419 0.03625
O17 0.00596 0.01111 -0.00835
O18 0.00108 0.00176 0.00235
O19 0.00124 -0.00182 -0.00018
O20 -0.00107 -0.00194 0.00060
O21 -0.00032 0.00237 0.00097
O22 -0.00239 -0.00074 -0.00344
O23 -0.00022 0.00483 0.00836
O24 -0.00090 -0.00410 -0.00444
O25 -0.00044 0.00049 0.00090
O26 0.00078 0.00203 0.00169
O27 0.00042 -0.00150 0.00043
O28 0.00198 0.00195 0.00378
O29 -0.00029 -0.00214 0.00291
O30 0.00173 0.00299 -0.00338
O31 0.00203 -0.00944 0.00164
O32 -0.00100 0.00794 -0.00013
O33 0.00099 0.00123 0.00248
O34 -0.00011 0.00001 -0.00090
O35 -0.00030 0.00056 -0.00250
O36 -0.00300 -0.00504 0.00404
Si1 0.00040 -0.00409 -0.00317
Si2 0.09617 0.35846 0.04303
Si3 0.00143 0.00616 -0.00251
Si4 -0.10161 0.34599 -0.02120
Si5 0.00261 -0.00396 0.01579
Si6 0.00900 -0.00015 -0.03215
Si7 0.01078 -0.03309 0.01999
Si8 0.00197 0.00185 -0.00351
Si9 -0.00174 -0.00309 0.00222
Si10 0.00047 -0.00061 -0.00020
Si11 -0.00075 0.00252 -0.00354
Si12 -0.00061 -0.00289 0.00075
Ge1 -0.01552 -0.03676 0.00149
Ge2 -0.00102 0.00247 -0.00179
Ge3 0.00084 -0.00126 -0.00221
Ge4 -0.00012 0.00066 -0.00001
Sn1 -0.00560 0.01126 -0.00417
Sn2 0.00182 0.00137 -0.00132
Sn3 -0.00355 0.00075 0.00121
Sn4 0.00315 -0.01680 -0.00698

O13 moved by 0.00073 -0.01498 -0.00001
O1 0.02424 -0.05944 0.00310
O2 0.00240 0.00027 -0.00673
O3 0.00137 -0.00319 -0.00665
O4 0.02829 -0.02445 0.00977
O5 0.01401 -0.03248 -0.03279
O6 -0.00305 -0.01193 0.00112
O7 -0.00445 0.00368 -0.00661
O8 -0.03087 -0.02856 0.01228
O9 0.00569 -0.03198 -0.00751
O10 0.00624 -0.00125 0.00711
O11 -0.00512 -0.00603 0.00743
O12 -0.01084 -0.04517 0.01538
O13 -0.02632 0.88841 0.03723
O14 -0.00354 0.02404 0.00180
O15 0.00112 -0.00057 -0.00026
O16 -0.01952 -0.02233 -0.03698
O17 -0.00792 -0.01383 0.00569
O18 0.00139 0.00021 0.00044
O19 0.00080 -0.00160 -0.00131
O20 -0.00056 -0.00169 -0.00101
O21 -0.00026 0.00246 0.00016
O22 -0.00280 -0.00090 -0.00450
O23 -0.00004 0.00455 0.00602
O24 -0.00083 -0.00441 -0.00628
O25 -0.00124 0.00039 -0.00086
O26 0.00115 0.00221 0.00061
O27 0.00046 -0.00176 -0.00078
O28 0.00089 0.00155 0.00284
O29 0.00034 -0.00120 0.00275
O30 0.00204 0.00312 -0.00436
O31 0.00203 -0.00981 0.00073
O32 -0.00114 0.00681 -0.00100
O33 0.00019 -0.00132 -0.00139
O34 -0.00077 0.00015 -0.00255
O35 0.00048 0.00147 -0.00374
O36 0.00292 0.00278 0.00283
Si1 0.00136 0.00736 0.00104
Si2 -0.08679 -0.32532 -0.04275
Si3 0.00108 -0.00915 0.00663
Si4 0.10794 -0.37526 0.01536
Si5 0.00293 -0.01006 -0.00445
Si6 -0.00763 0.00064 0.03088
Si7 -0.01163 0.03496 -0.02101
Si8 0.00142 0.00007 -0.00285
Si9 -0.00192 -0.00326 0.00435
Si10 0.00112 0.00019 0.00273
Si11 -0.00060 0.00316 -0.00090
Si12 -0.00016 -0.00193 0.00176
Ge1 0.01334 0.03453 -0.00132
Ge2 -0.00084 0.00249 0.00070
Ge3 0.00087 -0.00201 0.00097
Ge4 -0.00033 0.00041 0.00254
Sn1 0.00201 -0.01152 0.00605
Sn2 0.00205 -0.00030 0.00047
Sn3 -0.00348 0.00172 0.00352
Sn4 0.00246 0.01511 0.00426

O13 moved by -0.00082 -0.00140 0.01491
O1 0.00006 -0.00715 -0.01339
O2 -0.00312 -0.00316 0.00130
O3 -0.00176 0.00638 0.00310
O4 0.00679 -0.01030 -0.01301
O5 -0.00336 0.03142 0.01051
O6 -0.00181 -0.00984 -0.01288
O7 -0.00089 0.00201 0.00218
O8 -0.01503 -0.01748 -0.00502
O9 0.00171 -0.01475 -0.00935
O10 0.00529 -0.00057 0.00650
O11 -0.00378 -0.00532 0.00722
O12 -0.00231 -0.01822 -0.00930
O13 -0.01517 0.02808 -0.08964
O14 -0.00336 0.01779 0.00267
O15 0.00251 -0.00091 0.00592
O16 0.00731 0.02668 0.00628
O17 -0.00025 -0.00035 -0.00368
O18 0.00037 0.00019 0.00369
O19 0.00183 -0.00211 0.00140
O20 -0.00152 -0.00211 0.00205
O21 -0.00052 0.00315 0.00340
O22 -0.00188 -0.00068 -0.00208
O23 -0.00051 0.00535 0.01127
O24 -0.00120 -0.00363 -0.00124
O25 -0.00005 0.00019 0.00220
O26 0.00020 0.00170 0.00323
O27 0.00032 -0.00099 0.00229
O28 0.00230 0.00145 0.00520
O29 -0.00078 -0.00234 0.00490
O30 0.00132 0.00278 -0.00196
O31 0.00205 -0.00913 0.00279
O32 -0.00096 0.00785 0.00104
O33 0.00064 0.00145 0.00422
O34 0.00031 0.00025 0.00144
O35 -0.00089 -0.00008 -0.00062
O36 -0.00091 -0.00288 0.00689
Si1 0.00101 0.00186 -0.00494
Si2 0.00507 0.01335 0.05255
Si3 0.00063 -0.00222 -0.00473
Si4 0.00973 -0.04468 0.05414
Si5 0.00226 -0.00429 0.00317
Si6 0.00288 -0.00291 -0.00928
Si7 0.00156 0.01125 0.00544
Si8 0.00223 0.00237 -0.00855
Si9 -0.00152 -0.00280 -0.00111
Si10 0.00020 -0.00037 -0.00330
Si11 -0.00088 0.00190 -0.00701
Si12 -0.00058 -0.00305 -0.00358
Ge1 0.00493 0.00595 0.01092
Ge2 -0.00129 0.00256 -0.00513
Ge3 0.00132 -0.00157 -0.00597
Ge4 0.00028 0.00085 -0.00380
Sn1 -0.00328 -0.00035 -0.00118
Sn2 0.00220 0.00080 -0.00346
Sn3 -0.00337 0.00123 -0.00049
Sn4 0.00369 -0.00459 -0.00322

O13 moved by 0.00082 0.00140 -0.01491
O1 0.00073 0.00618 0.01284
O2 -0.00093 -0.00463 -0.00360
O3 -0.00022 0.00232 -0.00213
O4 -0.01080 0.00989 0.00533
O5 0.00543 -0.01789 0.00582
O6 -0.00208 -0.00629 -0.01008
O7 -0.00239 0.00121 -0.00270
O8 0.01979 0.02465 0.00652
O9 0.00197 0.00338 0.00732
O10 0.00440 0.00039 0.00381
O11 -0.00328 -0.00404 0.00452
O12 0.00746 0.02647 -0.00144
O13 0.02364 -0.05379 0.09138
O14 -0.00469 0.01991 -0.00235
O15 0.00079 -0.00185 -0.00146
O16 -0.01039 -0.02427 -0.00704
O17 -0.00163 -0.00231 0.00093
O18 0.00210 0.00178 -0.00087
O19 0.00022 -0.00132 -0.00288
O20 -0.00011 -0.00152 -0.00245
O21 -0.00006 0.00168 -0.00225
O22 -0.00331 -0.00096 -0.00586
O23 0.00024 0.00404 0.00311
O24 -0.00053 -0.00488 -0.00947
O25 -0.00163 0.00070 -0.00215
O26 0.00173 0.00254 -0.00093
O27 0.00057 -0.00227 -0.00263
O28 0.00057 0.00204 0.00143
O29 0.00082 -0.00102 0.00076
O30 0.00244 0.00332 -0.00577
O31 0.00201 -0.01012 -0.00042
O32 -0.00117 0.00691 -0.00217
O33 0.00048 -0.00148 -0.00313
O34 -0.00118 -0.00010 -0.00488
O35 0.00107 0.00211 -0.00561
O36 0.00081 0.00058 0.00003
Si1 0.00075 0.00139 0.00276
Si2 -0.00854 -0.01543 -0.05914
Si3 0.00187 -0.00071 0.00891
Si4 -0.01732 0.05394 -0.06338
Si5 0.00329 -0.00983 0.00811
Si6 -0.00145 0.00360 0.00777
Si7 -0.00270 -0.00943 -0.00672
Si8 0.00118 -0.00040 0.00215
Si9 -0.00214 -0.00354 0.00767
Si10 0.00139 -0.00006 0.00582
Si11 -0.00047 0.00378 0.00256
Si12 -0.00018 -0.00177 0.00608
Ge1 -0.00731 -0.00816 -0.01067
Ge2 -0.00057 0.00240 0.00404
Ge3 0.00039 -0.00171 0.00471
Ge4 -0.00072 0.00022 0.00631
Sn1 -0.00032 0.00004 0.00305
Sn2 0.00167 0.00028 0.00262
Sn3 -0.00365 0.00124 0.00521
Sn4 0.00196 0.00280 0.00057

O14 moved by 0.01500 0.00002 0.00003
O1 0.00020 -0.00002 -0.00034
O2 0.01589 0.02293 -0.00892
O3 0.00327 0.00427 0.00072
O4 -0.00189 -0.00033 -0.00393
O5 0.00335 0.00676 0.00747
O6 -0.01011 -0.00916 -0.01146
O7 0.00257 -0.02169 0.00221
O8 0.00303 0.00369 0.00052
O9 0.00186 -0.00538 -0.00108
O10 0.02916 -0.03083 0.01384
O11 -0.00129 0.01335 0.00015
O12 0.00260 0.00416 -0.00552
O13 0.00382 -0.01352 0.00065
O14 -0.14859 0.00695 -0.02143
O15 -0.00127 0.01198 0.01392
O16 -0.00156 0.00114 -0.00034
O17 -0.00093 -0.00130 -0.00141
O18 0.00316 -0.00056 0.00262
O19 0.00100 -0.00186 -0.00086
O20 -0.00083 -0.00182 -0.00016
O21 -0.00029 0.00244 0.00061
O22 -0.00250 -0.00049 -0.00376
O23 -0.00010 0.00474 0.00728
O24 -0.00087 -0.00424 -0.00535
O25 -0.00083 0.00044 0.00006
O26 0.00094 0.00210 0.00116
O27 0.00041 -0.00157 -0.00017
O28 0.00144 0.00174 0.00333
O29 0.00002 -0.00169 0.00285
O30 0.00199 0.00343 -0.00401
O31 0.00195 -0.00967 0.00130
O32 -0.00107 0.00737 -0.00054
O33 0.00057 -0.00001 0.00059
O34 0.00055 -0.00135 -0.00193
O35 0.00118 0.00187 -0.00344
O36 -0.00007 -0.00117 0.00348
Si1 -0.01437 0.00527 -0.00212
Si2 -0.00195 -0.00045 -0.00399
Si3 0.07178 0.09406 0.01938
Si4 -0.00380 0.00460 -0.00355
Si5 0.06590 -0.09301 0.00927
Si6 -0.01718 -0.00074 -0.00527
Si7 -0.00066 0.00046 0.00060
Si8 0.00171 0.00098 -0.00325
Si9 -0.00151 -0.00373 0.00362
Si10 0.00079 -0.00021 0.00119
Si11 -0.00090 0.00263 -0.00239
Si12 -0.00039 -0.00239 0.00122
Ge1 -0.00116 -0.00111 0.00040
Ge2 -0.00084 0.00275 -0.00055
Ge3 0.00087 -0.00166 -0.00072
Ge4 -0.00015 0.00054 0.00127
Sn1 -0.00180 -0.00012 0.00086
Sn2 -0.00410 0.00148 -0.00300
Sn3 -0.00188 -0.00110 0.00028
Sn4 0.00280 -0.00095 -0.00137

O14 moved by -0.01500 -0.00002 -0.00003
O1 0.00055 -0.00085 -0.00028
O2 -0.02011 -0.03125 0.00684
O3 -0.00529 0.00442 0.00023
O4 -0.00213 -0.00016 -0.00362
O5 -0.00129 0.00707 0.00885
O6 0.00631 -0.00708 -0.01163
O7 -0.00591 0.02480 -0.00277
O8 0.00164 0.00341 0.00089
O9 0.00184 -0.00598 -0.00096
O10 -0.01984 0.03133 -0.00378
O11 -0.00587 -0.02272 0.01152
O12 0.00262 0.00440 -0.00524
O13 0.00314 -0.01256 -0.00064
O14 0.13737 0.03160 0.02189
O15 0.00471 -0.01478 -0.00950
O16 -0.00169 0.00090 -0.00055
O17 -0.00097 -0.00138 -0.00132
O18 -0.00071 0.00256 0.00018
O19 0.00104 -0.00157 -0.00062
O20 -0.00081 -0.00181 -0.00024
O21 -0.00029 0.00240 0.00054
O22 -0.00269 -0.00115 -0.00417
O23 -0.00017 0.00465 0.00711
O24 -0.00086 -0.00426 -0.00535
O25 -0.00085 0.00045 -0.00001
O26 0.00098 0.00214 0.00114
O27 0.00047 -0.00169 -0.00017
O28 0.00143 0.00175 0.00330
O29 0.00003 -0.00167 0.00282
O30 0.00177 0.00267 -0.00372
O31 0.00210 -0.00958 0.00108
O32 -0.00107 0.00739 -0.00058
O33 0.00056 -0.00004 0.00050
O34 -0.00140 0.00148 -0.00151
O35 -0.00098 0.00017 -0.00280
O36 -0.00003 -0.00112 0.00342
Si1 0.01627 -0.00204 -0.00005
Si2 -0.00060 0.00093 -0.00183
Si3 -0.06755 -0.09775 -0.01525
Si4 -0.00294 0.00231 -0.00464
Si5 -0.05857 0.07890 0.00206
Si6 0.01870 0.00142 0.00389
Si7 -0.00052 0.00130 -0.00166
Si8 0.00170 0.00097 -0.00314
Si9 -0.00215 -0.00261 0.00294
Si10 0.00079 -0.00022 0.00133
Si11 -0.00045 0.00304 -0.00206
Si12 -0.00038 -0.00242 0.00128
Ge1 -0.00126 -0.00103 -0.00015
Ge2 -0.00102 0.00220 -0.00055
Ge3 0.00084 -0.00162 -0.00054
Ge4 -0.00030 0.00053 0.00125
Sn1 -0.00180 -0.00017 0.00098
Sn2 0.00791 -0.00036 0.00217
Sn3 -0.00514 0.00356 0.00441
Sn4 0.00284 -0.00083 -0.00130

O14 moved by -0.00073 0.01498 0.00001
O1 0.00311 -0.00245 0.00632
O2 0.03069 0.02861 -0.01322
O3 -0.00423 0.03214 0.00873
O4 -0.00329 0.00065 -0.00581
O5 0.00211 0.01051 -0.00489
O6 -0.01349 0.03148 0.03168
O7 -0.02583 0.05983 -0.00529
O8 -0.00216 -0.00048 0.00640
O9 -0.00082 0.00222 0.00596
O10 -0.02804 0.03028 -0.00743
O11 0.01702 0.04743 -0.01285
O12 0.00410 0.00553 -0.00710
O13 0.00299 -0.01824 -0.00162
O14 0.00351 -0.91344 -0.04218
O15 0.01982 0.02423 0.03961
O16 -0.00106 0.00019 0.00225
O17 -0.00114 -0.00079 -0.00030
O18 0.00912 0.01587 -0.00773
O19 0.00148 -0.00174 0.00027
O20 -0.00104 -0.00190 0.00052
O21 -0.00033 0.00262 0.00136
O22 -0.00206 -0.00066 -0.00344
O23 -0.00021 0.00489 0.00835
O24 -0.00096 -0.00406 -0.00388
O25 -0.00055 0.00029 0.00075
O26 0.00064 0.00193 0.00205
O27 0.00042 -0.00167 0.00036
O28 0.00169 0.00187 0.00400
O29 -0.00015 -0.00176 0.00347
O30 0.00147 0.00267 -0.00369
O31 0.00211 -0.00899 0.00172
O32 -0.00105 0.00758 0.00003
O33 0.00099 -0.00011 0.00161
O34 0.00003 0.00137 0.00050
O35 -0.00294 -0.00286 -0.00209
O36 -0.00049 -0.00166 0.00416
Si1 -0.01464 -0.03790 -0.00082
Si2 -0.00118 0.00795 -0.00772
Si3 0.08423 0.33194 0.03970
Si4 -0.00338 0.00673 0.00612
Si5 -0.08984 0.38500 -0.00904
Si6 0.01156 -0.03432 0.01943
Si7 0.00914 0.00016 -0.03252
Si8 0.00182 0.00106 -0.00455
Si9 -0.00158 -0.00236 0.00270
Si10 0.00065 -0.00023 -0.00033
Si11 -0.00084 0.00221 -0.00296
Si12 -0.00051 -0.00280 -0.00050
Ge1 -0.00191 -0.00641 -0.00182
Ge2 -0.00127 0.00212 -0.00231
Ge3 0.00096 -0.00151 -0.00229
Ge4 -0.00018 0.00098 -0.00056
Sn1 -0.00193 0.00076 -0.00009
Sn2 -0.00201 0.01181 -0.00590
Sn3 -0.00334 -0.01521 -0.00248
Sn4 0.00283 -0.00135 -0.00270

O14 moved by 0.00073 -0.01498 -0.00001
O1 -0.00232 0.00153 -0.00689
O2 -0.03504 -0.03639 0.01100
O3 0.00235 -0.02347 -0.00777
O4 -0.00074 -0.00112 -0.00173
O5 -0.00003 0.00336 0.02129
O6 0.00937 -0.04689 -0.05396
O7 0.02306 -0.05809 0.00477
O8 0.00679 0.00751 -0.00497
O9 0.00448 -0.01354 -0.00792
O10 0.03746 -0.03052 0.01764
O11 -0.02385 -0.05586 0.02404
O12 0.00112 0.00304 -0.00365
O13 0.00396 -0.00782 0.00160
O14 0.01159 0.94615 0.05010
O15 -0.01678 -0.02683 -0.03534
O16 -0.00218 0.00185 -0.00313
O17 -0.00076 -0.00190 -0.00241
O18 -0.00656 -0.01386 0.01047
O19 0.00057 -0.00168 -0.00175
O20 -0.00060 -0.00172 -0.00092
O21 -0.00025 0.00222 -0.00020
O22 -0.00312 -0.00099 -0.00449
O23 -0.00006 0.00449 0.00605
O24 -0.00077 -0.00444 -0.00680
O25 -0.00112 0.00059 -0.00069
O26 0.00129 0.00231 0.00027
O27 0.00046 -0.00158 -0.00068
O28 0.00119 0.00163 0.00263
O29 0.00020 -0.00160 0.00220
O30 0.00229 0.00342 -0.00404
O31 0.00195 -0.01025 0.00067
O32 -0.00108 0.00718 -0.00115
O33 0.00016 0.00006 -0.00051
O34 -0.00095 -0.00116 -0.00393
O35 0.00310 0.00486 -0.00411
O36 0.00039 -0.00063 0.00275
Si1 0.01616 0.04119 -0.00130
Si2 -0.00139 -0.00742 0.00195
Si3 -0.09339 -0.36877 -0.04132
Si4 -0.00335 0.00011 -0.01433
Si5 0.08457 -0.36045 0.01869
Si6 -0.01043 0.03486 -0.02103
Si7 -0.01022 0.00175 0.03118
Si8 0.00159 0.00089 -0.00186
Si9 -0.00207 -0.00396 0.00382
Si10 0.00093 -0.00019 0.00283
Si11 -0.00051 0.00347 -0.00151
Si12 -0.00026 -0.00202 0.00297
Ge1 -0.00052 0.00423 0.00202
Ge2 -0.00059 0.00283 0.00119
Ge3 0.00075 -0.00177 0.00100
Ge4 -0.00026 0.00009 0.00305
Sn1 -0.00167 -0.00105 0.00192
Sn2 0.00589 -0.01077 0.00501
Sn3 -0.00364 0.01758 0.00725
Sn4 0.00282 -0.00043 0.00001

O14 moved by -0.00082 -0.00140 0.01491
O1 0.00112 -0.00008 0.00216
O2 -0.01877 -0.02469 -0.00696
O3 -0.00127 -0.00484 -0.00844
O4 -0.00151 -0.00065 -0.00230
O5 0.00104 0.00538 0.00704
O6 -0.00569 0.01742 -0.00824
O7 -0.00170 -0.00578 -0.01309
O8 0.00120 0.00429 0.00319
O9 0.00101 -0.00349 0.00162
O10 0.01366 -0.01099 -0.00449
O11 -0.01090 -0.02669 0.00053
O12 0.00241 0.00361 -0.00400
O13 0.00422 -0.01412 0.00253
O14 -0.01720 0.05932 -0.08876
O15 0.00993 0.02504 0.00894
O16 -0.00079 0.00145 0.00328
O17 -0.00182 -0.00208 0.00078
O18 0.00171 0.00181 -0.00143
O19 0.00180 -0.00195 0.00145
O20 -0.00156 -0.00216 0.00212
O21 -0.00044 0.00317 0.00321
O22 -0.00175 -0.00110 -0.00209
O23 -0.00053 0.00531 0.01137
O24 -0.00120 -0.00354 -0.00104
O25 0.00006 -0.00001 0.00231
O26 0.00018 0.00173 0.00332
O27 0.00023 -0.00096 0.00262
O28 0.00219 0.00193 0.00535
O29 -0.00053 -0.00197 0.00490
O30 0.00107 0.00245 -0.00182
O31 0.00212 -0.00912 0.00276
O32 -0.00102 0.00786 0.00120
O33 0.00143 0.00014 0.00397
O34 -0.00051 0.00167 0.00197
O35 -0.00079 -0.00069 0.00044
O36 -0.00105 -0.00224 0.00595
Si1 0.00731 0.00893 0.01046
Si2 -0.00188 -0.00047 -0.00961
Si3 0.00732 0.01066 0.05722
Si4 -0.00403 0.00614 -0.00668
Si5 0.01235 -0.05377 0.06403
Si6 0.00286 0.01005 0.00522
Si7 0.00194 -0.00238 -0.00930
Si8 0.00204 0.00133 -0.00784
Si9 -0.00135 -0.00185 -0.00205
Si10 0.00032 -0.00017 -0.00364
Si11 -0.00079 0.00212 -0.00698
Si12 -0.00070 -0.00338 -0.00402
Ge1 -0.00117 -0.00094 -0.00376
Ge2 -0.00145 0.00236 -0.00511
Ge3 0.00127 -0.00135 -0.00608
Ge4 0.00036 0.00068 -0.00403
Sn1 -0.00162 0.00014 -0.00217
Sn2 0.00052 0.00005 -0.00256
Sn3 -0.00272 -0.00261 0.00081
Sn4 0.00307 -0.00094 -0.00426

O14 moved by 0.00082 0.00140 -0.01491
O1 -0.00037 -0.00079 -0.00277
O2 0.01461 0.01683 0.00459
O3 -0.00071 0.01356 0.00939
O4 -0.00252 0.00015 -0.00525
O5 0.00105 0.00845 0.00921
O6 0.00183 -0.03323 -0.01478
O7 -0.00162 0.00910 0.01250
O8 0.00346 0.00281 -0.00177
O9 0.00267 -0.00786 -0.00365
O10 -0.00398 0.01074 0.01491
O11 0.00393 0.01760 0.01121
O12 0.00281 0.00495 -0.00677
O13 0.00276 -0.01198 -0.00250
O14 0.00778 -0.02193 0.08760
O15 -0.00679 -0.02817 -0.00461
O16 -0.00246 0.00059 -0.00416
O17 -0.00007 -0.00060 -0.00351
O18 0.00075 0.00013 0.00427
O19 0.00025 -0.00147 -0.00293
O20 -0.00007 -0.00147 -0.00252
O21 -0.00014 0.00167 -0.00206
O22 -0.00343 -0.00053 -0.00584
O23 0.00026 0.00408 0.00302
O24 -0.00053 -0.00496 -0.00966
O25 -0.00173 0.00089 -0.00225
O26 0.00175 0.00251 -0.00102
O27 0.00065 -0.00230 -0.00296
O28 0.00069 0.00156 0.00127
O29 0.00058 -0.00138 0.00077
O30 0.00269 0.00365 -0.00591
O31 0.00193 -0.01013 -0.00038
O32 -0.00112 0.00690 -0.00232
O33 -0.00029 -0.00018 -0.00287
O34 -0.00034 -0.00153 -0.00541
O35 0.00097 0.00272 -0.00669
O36 0.00095 -0.00005 0.00095
Si1 -0.00559 -0.00562 -0.01265
Si2 -0.00067 0.00095 0.00378
Si3 -0.00394 -0.01093 -0.05240
Si4 -0.00271 0.00081 -0.00147
Si5 -0.00607 0.03716 -0.05178
Si6 -0.00144 -0.00945 -0.00656
Si7 -0.00310 0.00410 0.00819
Si8 0.00137 0.00062 0.00145
Si9 -0.00231 -0.00451 0.00861
Si10 0.00127 -0.00026 0.00615
Si11 -0.00056 0.00355 0.00252
Si12 -0.00007 -0.00144 0.00651
Ge1 -0.00126 -0.00121 0.00401
Ge2 -0.00041 0.00259 0.00400
Ge3 0.00044 -0.00193 0.00481
Ge4 -0.00080 0.00039 0.00654
Sn1 -0.00198 -0.00042 0.00401
Sn2 0.00336 0.00106 0.00168
Sn3 -0.00430 0.00509 0.00389
Sn4 0.00258 -0.00085 0.00158

O15 moved by 0.01500 0.00002 0.00003
O1 0.00073 -0.00058 0.00063
O2 -0.00256 0.00002 -0.02005
O3 0.00169 0.00162 -0.00099
O4 -0.00143 -0.00005 -0.00270
O5 0.00346 0.00712 0.01383
O6 -0.00263 -0.00641 -0.01032
O7 0.03115 -0.01216 0.03407
O8 0.00201 0.00338 0.00153
O9 0.00170 -0.00535 0.00009
O10 0.00263 0.00054 0.00213
O11 -0.00228 -0.00466 0.00332
O12 0.00224 0.00402 -0.00423
O13 0.00356 -0.01251 0.00092
O14 -0.00709 0.03708 0.01018
O15 -0.14678 0.00919 -0.14486
O16 -0.00127 0.00118 0.00097
O17 -0.00143 -0.00178 -0.00028
O18 -0.00081 0.00823 0.00304
O19 0.00217 -0.00010 0.00240
O20 -0.00110 -0.00196 0.00069
O21 -0.00032 0.00261 0.00174
O22 -0.00367 -0.00529 -0.00506
O23 -0.00067 0.00453 0.00840
O24 -0.00097 -0.00395 -0.00273
O25 -0.00046 0.00024 0.00095
O26 0.00052 0.00242 0.00265
O27 0.00049 -0.00221 0.00152
O28 0.00183 0.00185 0.00433
O29 -0.00029 -0.00181 0.00388
O30 0.00162 -0.00095 -0.00215
O31 0.00309 -0.00833 0.00090
O32 -0.00104 0.00780 0.00025
O33 0.00096 0.00005 0.00204
O34 -0.00199 0.00897 0.00867
O35 -0.00654 -0.00220 -0.00114
O36 -0.00050 -0.00164 0.00461
Si1 -0.00073 0.00414 0.00563
Si2 -0.00161 0.00000 -0.00502
Si3 0.07795 0.00319 0.09612
Si4 -0.00368 0.00234 -0.00737
Si5 0.00595 -0.01545 0.01065
Si6 -0.01822 0.00136 -0.00525
Si7 -0.00013 0.00108 -0.00293
Si8 0.00188 0.00123 -0.00536
Si9 -0.00238 0.00517 -0.00278
Si10 0.00053 -0.00034 -0.00082
Si11 0.00140 0.00433 -0.00317
Si12 -0.00052 -0.00315 -0.00154
Ge1 -0.00100 -0.00081 -0.00194
Ge2 -0.00161 -0.00190 -0.00244
Ge3 0.00090 -0.00122 -0.00268
Ge4 -0.00078 0.00074 -0.00215
Sn1 -0.00168 -0.00007 -0.00042
Sn2 0.04754 -0.01734 0.01615
Sn3 0.01720 -0.01140 -0.00129
Sn4 0.00296 -0.00079 -0.00265

O15 moved by -0.01500 -0.00002 -0.00003
O1 0.00002 -0.00030 -0.00124
O2 -0.00123 -0.00778 0.01755
O3 -0.00364 0.00710 0.00196
O4 -0.00260 -0.00044 -0.00487
O5 -0.00134 0.00673 0.00248
O6 -0.00123 -0.00975 -0.01270
O7 -0.03410 0.01513 -0.03380
O8 0.00265 0.00370 -0.00012
O9 0.00199 -0.00601 -0.00213
O10 0.00708 -0.00071 0.00821
O11 -0.00478 -0.00472 0.00843
O12 0.00298 0.00454 -0.00655
O13 0.00341 -0.01358 -0.00093
O14 -0.00111 0.00053 -0.00984
O15 0.15319 -0.01381 0.14923
O16 -0.00199 0.00085 -0.00188
O17 -0.00045 -0.00089 -0.00246
O18 0.00330 -0.00627 -0.00018
O19 -0.00014 -0.00333 -0.00391
O20 -0.00052 -0.00166 -0.00111
O21 -0.00026 0.00223 -0.00061
O22 -0.00152 0.00368 -0.00287
O23 0.00041 0.00486 0.00597
O24 -0.00075 -0.00456 -0.00801
O25 -0.00122 0.00065 -0.00091
O26 0.00142 0.00182 -0.00037
O27 0.00039 -0.00104 -0.00188
O28 0.00104 0.00165 0.00228
O29 0.00034 -0.00154 0.00177
O30 0.00216 0.00709 -0.00560
O31 0.00095 -0.01093 0.00148
O32 -0.00109 0.00696 -0.00139
O33 0.00017 -0.00009 -0.00097
O34 0.00112 -0.00888 -0.01227
O35 0.00684 0.00431 -0.00516
O36 0.00040 -0.00064 0.00227
Si1 0.00248 -0.00093 -0.00781
Si2 -0.00094 0.00051 -0.00074
Si3 -0.07663 -0.00574 -0.09043
Si4 -0.00306 0.00456 -0.00075
Si5 -0.00046 0.00150 0.00060
Si6 0.01938 -0.00087 0.00377
Si7 -0.00101 0.00071 0.00178
Si8 0.00153 0.00071 -0.00099
Si9 -0.00126 -0.01158 0.00939
Si10 0.00106 -0.00008 0.00337
Si11 -0.00277 0.00133 -0.00127
Si12 -0.00024 -0.00166 0.00408
Ge1 -0.00143 -0.00135 0.00221
Ge2 -0.00024 0.00688 0.00132
Ge3 0.00080 -0.00206 0.00145
Ge4 0.00033 0.00033 0.00471
Sn1 -0.00192 -0.00022 0.00228
Sn2 -0.04586 0.02023 -0.01869
Sn3 -0.02436 0.01387 0.00587
Sn4 0.00269 -0.00099 -0.00001

O15 moved by -0.00073 0.01498 0.00001
O1 0.00061 -0.00036 0.00054
O2 -0.00423 -0.01943 -0.00114
O3 -0.00061 0.00577 -0.00328
O4 -0.00211 -0.00037 -0.00382
O5 0.00025 0.00665 0.00540
O6 -0.00291 -0.00326 -0.00872
O7 -0.01832 -0.00253 -0.01730
O8 0.00195 0.00362 0.00168
O9 0.00155 -0.00474 -0.00039
O10 0.00031 0.00826 0.00175
O11 0.00053 0.00383 0.00143
O12 0.00275 0.00423 -0.00545
O13 0.00362 -0.01388 0.00035
O14 0.00959 0.04418 0.02986
O15 0.02100 -0.13818 -0.05603
O16 -0.00147 0.00105 0.00037
O17 -0.00105 -0.00138 -0.00106
O18 0.00959 0.01908 -0.00546
O19 0.00114 -0.00477 -0.00229
O20 -0.00096 -0.00179 0.00034
O21 -0.00038 0.00269 0.00095
O22 -0.00133 0.00749 -0.00230
O23 0.00022 0.00559 0.00855
O24 -0.00095 -0.00435 -0.00549
O25 -0.00068 0.00041 0.00050
O26 0.00043 0.00096 0.00187
O27 0.00093 -0.00122 -0.00274
O28 0.00151 0.00173 0.00356
O29 -0.00001 -0.00174 0.00304
O30 0.00320 0.00904 -0.00500
O31 0.00041 -0.00978 0.00328
O32 -0.00105 0.00722 -0.00025
O33 0.00072 0.00000 0.00118
O34 0.00945 -0.01333 0.00088
O35 0.00294 0.01356 -0.01616
O36 -0.00020 -0.00131 0.00380
Si1 -0.00282 -0.01552 0.01378
Si2 -0.00126 0.00062 -0.00461
Si3 0.00408 0.06910 0.03486
Si4 -0.00351 0.00474 -0.00322
Si5 0.00736 -0.03252 0.00825
Si6 0.00521 0.00202 0.00576
Si7 0.00025 -0.00058 -0.00357
Si8 0.00172 0.00098 -0.00385
Si9 -0.00378 -0.01743 0.01313
Si10 0.00076 -0.00012 0.00025
Si11 -0.00245 -0.00131 -0.00423
Si12 -0.00040 -0.00214 0.00079
Ge1 -0.00128 -0.00139 -0.00039
Ge2 -0.00110 0.00798 -0.00320
Ge3 0.00111 -0.00208 -0.00186
Ge4 0.00053 0.00243 0.00195
Sn1 -0.00180 -0.00006 0.00039
Sn2 -0.02101 0.02748 -0.00119
Sn3 -0.02089 0.03586 0.01633
Sn4 0.00284 -0.00096 -0.00185

O15 moved by 0.00073 -0.01498 -0.00001
O1 0.00014 -0.00052 -0.00115
O2 0.00034 0.01175 -0.00157
O3 -0.00140 0.00305 0.00434
O4 -0.00193 -0.00011 -0.00376
O5 0.00185 0.00722 0.01081
O6 -0.00096 -0.01287 -0.01426
O7 0.01501 0.00600 0.01677
O8 0.00270 0.00345 -0.00027
O9 0.00213 -0.00660 -0.00164
O10 0.00940 -0.00845 0.00862
O11 -0.00763 -0.01323 0.01035
O12 0.00248 0.00435 -0.00534
O13 0.00334 -0.01223 -0.00037
O14 -0.01727 -0.00643 -0.02902
O15 -0.01687 0.13876 0.06637
O16 -0.00179 0.00099 -0.00129
O17 -0.00083 -0.00129 -0.00168
O18 -0.00735 -0.01755 0.00828
O19 0.00089 0.00137 0.00079
O20 -0.00066 -0.00184 -0.00077
O21 -0.00020 0.00214 0.00017
O22 -0.00388 -0.00918 -0.00567
O23 -0.00048 0.00379 0.00579
O24 -0.00077 -0.00416 -0.00525
O25 -0.00100 0.00049 -0.00047
O26 0.00151 0.00329 0.00040
O27 -0.00005 -0.00204 0.00239
O28 0.00136 0.00177 0.00304
O29 0.00006 -0.00161 0.00259
O30 0.00056 -0.00297 -0.00272
O31 0.00366 -0.00948 -0.00092
O32 -0.00108 0.00753 -0.00089
O33 0.00041 -0.00004 -0.00012
O34 -0.01031 0.01353 -0.00434
O35 -0.00288 -0.01144 0.00981
O36 0.00011 -0.00097 0.00307
Si1 0.00465 0.01879 -0.01620
Si2 -0.00129 -0.00010 -0.00116
Si3 -0.00228 -0.07315 -0.03305
Si4 -0.00323 0.00218 -0.00485
Si5 -0.00188 0.01852 0.00295
Si6 -0.00388 -0.00167 -0.00716
Si7 -0.00138 0.00236 0.00239
Si8 0.00169 0.00097 -0.00249
Si9 0.00011 0.01118 -0.00663
Si10 0.00083 -0.00030 0.00232
Si11 0.00112 0.00703 -0.00018
Si12 -0.00036 -0.00267 0.00176
Ge1 -0.00115 -0.00079 0.00068
Ge2 -0.00077 -0.00305 0.00211
Ge3 0.00059 -0.00119 0.00065
Ge4 -0.00099 -0.00138 0.00061
Sn1 -0.00180 -0.00023 0.00148
Sn2 0.02376 -0.02593 -0.00055
Sn3 0.01480 -0.03612 -0.01399
Sn4 0.00281 -0.00082 -0.00080

O15 moved by -0.00082 -0.00140 0.01491
O1 0.00138 -0.00060 0.00232
O2 -0.01977 -0.01189 0.04829
O3 0.00050 -0.01050 -0.01089
O4 -0.00028 -0.00037 0.00096
O5 -0.00203 0.00421 0.02110
O6 -0.00292 -0.00559 -0.01247
O7 0.02738 -0.01059 0.01634
O8 0.00182 0.00423 0.00334
O9 0.00177 -0.00581 0.00229
O10 -0.00036 0.00315 -0.00464
O11 -0.00114 0.00071 -0.00550
O12 0.00134 0.00295 -0.00083
O13 0.00363 -0.01049 0.00386
O14 0.00658 0.05344 0.00777
O15 -0.14186 -0.05943 -0.50160
O16 -0.00029 0.00183 0.00504
O17 -0.00288 -0.00332 0.00291
O18 0.01130 0.00735 -0.01938
O19 0.00291 -0.00271 0.00295
O20 -0.00218 -0.00240 0.00409
O21 -0.00058 0.00382 0.00543
O22 -0.00012 -0.00016 -0.00001
O23 -0.00075 0.00607 0.01489
O24 -0.00153 -0.00305 0.00246
O25 0.00080 -0.00038 0.00424
O26 -0.00095 0.00098 0.00578
O27 0.00020 -0.00061 0.00386
O28 0.00280 0.00206 0.00709
O29 -0.00099 -0.00221 0.00667
O30 0.00079 0.00341 -0.00107
O31 0.00237 -0.00758 0.00479
O32 -0.00097 0.00822 0.00272
O33 0.00214 0.00023 0.00688
O34 0.01052 0.00423 0.02195
O35 0.00134 -0.00605 0.00300
O36 -0.00178 -0.00297 0.00806
Si1 -0.00058 0.00275 0.02881
Si2 -0.00196 -0.00230 -0.01116
Si3 0.08810 0.03294 0.35101
Si4 -0.00346 0.00101 -0.01807
Si5 0.00821 -0.03001 0.02140
Si6 0.01184 0.03162 -0.00772
Si7 -0.00113 0.00129 -0.00416
Si8 0.00229 0.00160 -0.01181
Si9 -0.00039 -0.00406 -0.00303
Si10 -0.00008 -0.00014 -0.00784
Si11 -0.00122 0.00017 -0.01006
Si12 -0.00094 -0.00410 -0.00852
Ge1 -0.00067 0.00129 -0.00834
Ge2 -0.00232 0.00372 -0.00941
Ge3 0.00166 -0.00123 -0.01068
Ge4 0.00110 0.00167 -0.00822
Sn1 -0.00134 -0.00014 -0.00455
Sn2 0.01486 -0.00828 0.02791
Sn3 -0.01552 0.01231 0.03828
Sn4 0.00338 -0.00031 -0.00655

O15 moved by 0.00082 0.00140 -0.01491
O1 -0.00062 -0.00028 -0.00290
O2 0.01521 0.00401 -0.04901
O3 -0.00246 0.01902 0.01171
O4 -0.00373 -0.00012 -0.00846
O5 0.00404 0.00958 -0.00467
O6 -0.00095 -0.01055 -0.01059
O7 -0.03013 0.01367 -0.01665
O8 0.00283 0.00287 -0.00191
O9 0.00191 -0.00555 -0.00428
O10 0.01001 -0.00329 0.01485
O11 -0.00589 -0.01005 0.01711
O12 0.00387 0.00560 -0.00989
O13 0.00334 -0.01556 -0.00383
O14 -0.01441 -0.01540 -0.00748
O15 0.13464 0.05127 0.47742
O16 -0.00294 0.00021 -0.00589
O17 0.00097 0.00061 -0.00559
O18 -0.00875 -0.00517 0.02205
O19 -0.00089 -0.00068 -0.00439
O20 0.00053 -0.00123 -0.00445
O21 0.00000 0.00103 -0.00423
O22 -0.00504 -0.00147 -0.00789
O23 0.00048 0.00332 -0.00042
O24 -0.00019 -0.00544 -0.01309
O25 -0.00246 0.00125 -0.00414
O26 0.00288 0.00327 -0.00349
O27 0.00068 -0.00262 -0.00413
O28 0.00009 0.00144 -0.00043
O29 0.00103 -0.00115 -0.00097
O30 0.00297 0.00267 -0.00661
O31 0.00165 -0.01172 -0.00240
O32 -0.00116 0.00654 -0.00381
O33 -0.00098 -0.00028 -0.00573
O34 -0.01185 -0.00433 -0.02631
O35 -0.00128 0.00821 -0.00928
O36 0.00166 0.00067 -0.00112
Si1 0.00229 0.00049 -0.03062
Si2 -0.00060 0.00277 0.00528
Si3 -0.07413 -0.03022 -0.31802
Si4 -0.00328 0.00587 0.00976
Si5 -0.00263 0.01584 -0.00994
Si6 -0.01020 -0.03063 0.00631
Si7 -0.00003 0.00050 0.00299
Si8 0.00112 0.00035 0.00535
Si9 -0.00326 -0.00224 0.00946
Si10 0.00166 -0.00028 0.01028
Si11 -0.00013 0.00552 0.00549
Si12 0.00017 -0.00073 0.01093
Ge1 -0.00175 -0.00342 0.00850
Ge2 0.00049 0.00121 0.00823
Ge3 0.00006 -0.00204 0.00932
Ge4 -0.00155 -0.00062 0.01064
Sn1 -0.00225 -0.00015 0.00634
Sn2 -0.01199 0.01004 -0.02916
Sn3 0.00868 -0.01110 -0.03410
Sn4 0.00227 -0.00146 0.00383

O16 moved by 0.01500 0.00002 0.00003
O1 0.03404 -0.01436 0.03312
O2 -0.00234 -0.00405 -0.00034
O3 -0.00113 0.00461 0.00156
O4 -0.00435 -0.00011 -0.00703
O5 0.00018 0.00857 0.00918
O6 0.00020 -0.00801 -0.00589
O7 -0.00129 0.00147 0.00065
O8 0.00124 0.00738 -0.01767
O9 0.00462 -0.00846 -0.00240
O10 0.00544 0.00002 0.00622
O11 -0.00393 -0.00493 0.00696
O12 0.00339 0.00410 -0.00775
O13 0.00056 0.00496 0.01046
O14 -0.00396 0.01941 0.00108
O15 0.00201 -0.00120 0.00363
O16 -0.15841 0.01815 -0.15233
O17 -0.00296 0.00517 0.00072
O18 0.00075 0.00049 0.00257
O19 0.00137 -0.00191 0.00013
O20 -0.00118 -0.00133 0.00129
O21 -0.00019 0.00191 0.00247
O22 -0.00223 -0.00073 -0.00304
O23 -0.00028 0.00498 0.00962
O24 -0.00142 -0.00445 -0.00411
O25 0.00013 0.00267 0.00310
O26 0.00066 0.00193 0.00193
O27 0.00042 -0.00148 0.00093
O28 0.00027 -0.00328 0.00222
O29 -0.00010 -0.00637 0.00497
O30 0.00158 0.00293 -0.00292
O31 0.00203 -0.00922 0.00192
O32 -0.00003 0.00851 -0.00079
O33 -0.00142 0.00887 0.00989
O34 -0.00009 0.00014 -0.00036
O35 -0.00034 0.00053 -0.00197
O36 -0.00666 -0.00439 0.00502
Si1 0.00111 0.00200 -0.00309
Si2 0.07966 0.00521 0.09378
Si3 0.00092 -0.00174 -0.00006
Si4 0.00128 -0.00509 0.00116
Si5 0.00255 -0.00808 0.00240
Si6 0.00107 0.00056 -0.00303
Si7 -0.01889 0.00195 -0.00524
Si8 0.00064 0.00977 -0.00970
Si9 -0.00167 -0.00294 0.00125
Si10 0.00021 -0.00465 -0.00032
Si11 -0.00075 0.00212 -0.00475
Si12 0.00197 -0.00035 0.00004
Ge1 -0.00327 0.00198 0.00666
Ge2 -0.00115 0.00240 -0.00246
Ge3 0.00020 -0.00187 -0.00427
Ge4 -0.00013 0.00099 -0.00066
Sn1 0.04608 -0.02232 0.02140
Sn2 0.00208 0.00061 -0.00172
Sn3 -0.00342 0.00137 0.00108
Sn4 0.02493 -0.01442 -0.00555

O16 moved by -0.01500 -0.00002 -0.00003
O1 -0.03367 0.01377 -0.03455
O2 -0.00171 -0.00371 -0.00195
O3 -0.00085 0.00409 -0.00059
O4 0.00031 -0.00040 -0.00056
O5 0.00188 0.00528 0.00713
O6 -0.00413 -0.00814 -0.01714
O7 -0.00199 0.00176 -0.00117
O8 0.00316 -0.00030 0.01930
O9 -0.00097 -0.00291 0.00036
O10 0.00425 -0.00020 0.00410
O11 -0.00313 -0.00444 0.00478
O12 0.00184 0.00447 -0.00304
O13 0.00655 -0.03099 -0.01048
O14 -0.00409 0.01828 -0.00074
O15 0.00129 -0.00155 0.00087
O16 0.15233 -0.01426 0.15189
O17 0.00106 -0.00785 -0.00348
O18 0.00171 0.00147 0.00027
O19 0.00068 -0.00152 -0.00160
O20 -0.00045 -0.00229 -0.00167
O21 -0.00039 0.00292 -0.00130
O22 -0.00295 -0.00091 -0.00489
O23 0.00001 0.00441 0.00480
O24 -0.00031 -0.00405 -0.00657
O25 -0.00179 -0.00177 -0.00301
O26 0.00126 0.00232 0.00039
O27 0.00046 -0.00177 -0.00125
O28 0.00260 0.00676 0.00441
O29 0.00014 0.00296 0.00071
O30 0.00217 0.00317 -0.00480
O31 0.00203 -0.01003 0.00047
O32 -0.00209 0.00626 -0.00032
O33 0.00255 -0.00885 -0.00863
O34 -0.00078 0.00002 -0.00306
O35 0.00052 0.00149 -0.00424
O36 0.00643 0.00202 0.00192
Si1 0.00065 0.00126 0.00089
Si2 -0.08112 -0.00513 -0.10155
Si3 0.00158 -0.00122 0.00417
Si4 -0.00795 0.01186 -0.00928
Si5 0.00300 -0.00599 0.00887
Si6 0.00034 0.00006 0.00157
Si7 0.01800 -0.00003 0.00413
Si8 0.00275 -0.00775 0.00326
Si9 -0.00199 -0.00340 0.00528
Si10 0.00136 0.00420 0.00284
Si11 -0.00060 0.00354 0.00025
Si12 -0.00273 -0.00445 0.00244
Ge1 0.00086 -0.00410 -0.00641
Ge2 -0.00072 0.00255 0.00133
Ge3 0.00151 -0.00141 0.00296
Ge4 -0.00032 0.00008 0.00314
Sn1 -0.04764 0.02018 -0.01779
Sn2 0.00179 0.00047 0.00085
Sn3 -0.00360 0.00111 0.00362
Sn4 -0.01914 0.01269 0.00305

O16 moved by -0.00073 0.01498 0.00001
O1 -0.01698 -0.00454 -0.01751
O2 -0.00238 -0.00381 -0.00022
O3 -0.00126 0.00524 0.00108
O4 -0.00639 0.00783 -0.00691
O5 0.00009 0.01155 0.01075
O6 -0.00259 -0.00840 -0.01433
O7 -0.00141 0.00170 0.00055
O8 -0.00004 -0.01194 0.00111
O9 0.00222 -0.00430 -0.00469
O10 0.00472 -0.00021 0.00508
O11 -0.00339 -0.00473 0.00580
O12 0.00593 0.01256 -0.00980
O13 0.01568 0.00993 0.02777
O14 -0.00390 0.01800 0.00050
O15 0.00180 -0.00135 0.00302
O16 0.02178 -0.13702 -0.05748
O17 0.00707 0.01602 -0.00571
O18 0.00114 0.00096 0.00169
O19 0.00115 -0.00172 -0.00033
O20 -0.00138 -0.00301 0.00062
O21 0.00011 0.00281 -0.00223
O22 -0.00253 -0.00085 -0.00375
O23 -0.00017 0.00457 0.00708
O24 -0.00046 -0.00337 -0.00410
O25 -0.00058 -0.00326 -0.00142
O26 0.00082 0.00215 0.00164
O27 0.00036 -0.00139 0.00013
O28 0.00275 0.01075 0.00489
O29 0.00136 0.00490 0.00142
O30 0.00184 0.00299 -0.00368
O31 0.00205 -0.00977 0.00147
O32 -0.00266 0.00727 0.00136
O33 0.00998 -0.01304 0.00230
O34 -0.00032 0.00011 -0.00116
O35 -0.00005 0.00086 -0.00278
O36 0.00264 0.01221 -0.00988
Si1 0.00083 0.00130 -0.00157
Si2 0.00213 0.07086 0.02972
Si3 0.00126 -0.00110 0.00040
Si4 0.00195 -0.02061 -0.00155
Si5 0.00266 -0.00576 0.00655
Si6 0.00144 -0.00116 -0.00359
Si7 0.00378 0.00305 0.00607
Si8 0.00001 -0.01357 0.00716
Si9 -0.00182 -0.00314 0.00271
Si10 0.00055 0.00498 -0.00121
Si11 -0.00070 0.00309 -0.00259
Si12 -0.00245 -0.00694 -0.00078
Ge1 -0.00445 -0.01814 0.01327
Ge2 -0.00093 0.00254 -0.00147
Ge3 0.00160 0.00072 0.00030
Ge4 0.00003 0.00008 0.00021
Sn1 -0.02457 0.02885 -0.00121
Sn2 0.00194 0.00061 -0.00092
Sn3 -0.00352 0.00116 0.00189
Sn4 -0.01676 0.03351 0.01429

O16 moved by 0.00073 -0.01498 -0.00001
O1 0.01775 0.00343 0.01691
O2 -0.00167 -0.00395 -0.00207
O3 -0.00072 0.00345 -0.00011
O4 0.00235 -0.00833 -0.00070
O5 0.00197 0.00229 0.00553
O6 -0.00131 -0.00776 -0.00860
O7 -0.00187 0.00153 -0.00107
O8 0.00455 0.01894 0.00072
O9 0.00150 -0.00718 0.00257
O10 0.00498 0.00002 0.00526
O11 -0.00367 -0.00465 0.00596
O12 -0.00068 -0.00397 -0.00101
O13 -0.00906 -0.03606 -0.02824
O14 -0.00414 0.01970 -0.00014
O15 0.00150 -0.00141 0.00148
O16 -0.02597 0.13624 0.05054
O17 -0.00876 -0.01833 0.00303
O18 0.00131 0.00099 0.00115
O19 0.00091 -0.00170 -0.00113
O20 -0.00025 -0.00063 -0.00100
O21 -0.00070 0.00204 0.00339
O22 -0.00266 -0.00079 -0.00416
O23 -0.00010 0.00482 0.00735
O24 -0.00127 -0.00513 -0.00656
O25 -0.00109 0.00413 0.00149
O26 0.00110 0.00209 0.00069
O27 0.00052 -0.00186 -0.00044
O28 0.00015 -0.00721 0.00177
O29 -0.00132 -0.00822 0.00424
O30 0.00192 0.00311 -0.00403
O31 0.00201 -0.00948 0.00093
O32 0.00052 0.00749 -0.00246
O33 -0.00885 0.01296 -0.00116
O34 -0.00055 0.00005 -0.00224
O35 0.00022 0.00116 -0.00342
O36 -0.00265 -0.01463 0.01694
Si1 0.00093 0.00198 -0.00065
Si2 -0.00394 -0.06931 -0.03313
Si3 0.00123 -0.00187 0.00370
Si4 -0.00861 0.02744 -0.00651
Si5 0.00290 -0.00834 0.00467
Si6 -0.00004 0.00180 0.00215
Si7 -0.00485 -0.00097 -0.00729
Si8 0.00340 0.01543 -0.01349
Si9 -0.00184 -0.00319 0.00381
Si10 0.00104 -0.00538 0.00371
Si11 -0.00065 0.00258 -0.00192
Si12 0.00166 0.00209 0.00323
Ge1 0.00195 0.01598 -0.01282
Ge2 -0.00094 0.00241 0.00032
Ge3 0.00011 -0.00398 -0.00161
Ge4 -0.00047 0.00099 0.00225
Sn1 0.02223 -0.02969 0.00406
Sn2 0.00193 0.00046 0.00004
Sn3 -0.00350 0.00131 0.00280
Sn4 0.02144 -0.03287 -0.01470

O16 moved by -0.00082 -0.00140 0.01491
O1 0.02942 -0.01272 0.01581
O2 -0.00251 -0.00320 0.00146
O3 -0.00106 0.00394 0.00366
O4 -0.00768 0.00285 -0.01413
O5 -0.00009 0.00921 0.00670
O6 -0.00502 -0.01108 0.00072
O7 -0.00066 0.00145 0.00232
O8 -0.01478 -0.00485 0.04972
O9 0.00329 -0.02139 -0.01147
O10 0.00652 -0.00056 0.00969
O11 -0.00493 -0.00599 0.01025
O12 0.00457 0.00998 -0.01689
O13 0.01319 0.02055 0.00751
O14 -0.00394 0.02155 0.00404
O15 0.00301 -0.00051 0.00769
O16 -0.13962 -0.04526 -0.47705
O17 0.00902 0.00578 -0.01980
O18 -0.00069 -0.00124 0.00606
O19 0.00249 -0.00243 0.00320
O20 -0.00260 -0.00270 0.00469
O21 -0.00061 0.00360 0.00470
O22 -0.00130 -0.00058 -0.00048
O23 -0.00086 0.00582 0.01459
O24 -0.00134 -0.00291 0.00224
O25 0.00115 -0.00056 0.00365
O26 -0.00043 0.00139 0.00500
O27 0.00020 -0.00043 0.00434
O28 0.00422 0.00249 0.00743
O29 -0.00117 -0.00166 0.00574
O30 0.00087 0.00256 -0.00035
O31 0.00207 -0.00876 0.00417
O32 -0.00079 0.00923 0.00295
O33 0.01052 0.00419 0.02339
O34 0.00095 0.00033 0.00411
O35 -0.00158 -0.00081 0.00144
O36 0.00072 -0.00972 0.00995
Si1 0.00143 0.00448 -0.00942
Si2 0.07736 0.02724 0.31404
Si3 0.00058 -0.00414 -0.00629
Si4 0.00376 -0.01917 0.01188
Si5 0.00303 -0.00926 -0.00807
Si6 -0.00001 0.00098 -0.00414
Si7 0.01061 0.03273 -0.00805
Si8 0.00317 0.00021 -0.00973
Si9 -0.00128 -0.00253 -0.00482
Si10 -0.00081 0.00064 -0.00708
Si11 -0.00104 0.00119 -0.01107
Si12 -0.00124 -0.00456 -0.00671
Ge1 -0.00202 0.00089 0.02979
Ge2 -0.00159 0.00263 -0.00905
Ge3 0.00201 -0.00071 -0.01023
Ge4 0.00074 0.00101 -0.00806
Sn1 0.01533 -0.01146 0.03344
Sn2 0.00252 0.00055 -0.00575
Sn3 -0.00314 0.00192 -0.00277
Sn4 -0.00996 0.00984 0.03500

O16 moved by 0.00082 0.00140 -0.01491
O1 -0.02918 0.01199 -0.01659
O2 -0.00153 -0.00457 -0.00378
O3 -0.00092 0.00477 -0.00273
O4 0.00369 -0.00335 0.00667
O5 0.00217 0.00464 0.00965
O6 0.00121 -0.00501 -0.02385
O7 -0.00264 0.00179 -0.00287
O8 0.01995 0.01205 -0.04992
O9 0.00038 0.01021 0.00956
O10 0.00316 0.00038 0.00057
O11 -0.00211 -0.00337 0.00143
O12 0.00064 -0.00144 0.00623
O13 -0.00643 -0.04696 -0.00746
O14 -0.00410 0.01610 -0.00374
O15 0.00027 -0.00226 -0.00326
O16 0.14727 0.05250 0.50415
O17 -0.01099 -0.00865 0.01718
O18 0.00318 0.00323 -0.00329
O19 -0.00046 -0.00098 -0.00471
O20 0.00096 -0.00093 -0.00508
O21 0.00004 0.00121 -0.00360
O22 -0.00390 -0.00106 -0.00748
O23 0.00059 0.00355 -0.00026
O24 -0.00038 -0.00560 -0.01301
O25 -0.00279 0.00142 -0.00364
O26 0.00237 0.00286 -0.00273
O27 0.00068 -0.00284 -0.00472
O28 -0.00137 0.00099 -0.00083
O29 0.00122 -0.00167 -0.00013
O30 0.00290 0.00354 -0.00742
O31 0.00199 -0.01050 -0.00182
O32 -0.00132 0.00557 -0.00408
O33 -0.00897 -0.00400 -0.02138
O34 -0.00183 -0.00018 -0.00760
O35 0.00178 0.00286 -0.00771
O36 -0.00072 0.00728 -0.00298
Si1 0.00032 -0.00126 0.00732
Si2 -0.09180 -0.03215 -0.34828
Si3 0.00193 0.00122 0.01050
Si4 -0.01054 0.02615 -0.02019
Si5 0.00251 -0.00480 0.01951
Si6 0.00143 -0.00036 0.00269
Si7 -0.01199 -0.03131 0.00684
Si8 0.00024 0.00170 0.00344
Si9 -0.00238 -0.00381 0.01145
Si10 0.00236 -0.00106 0.00967
Si11 -0.00031 0.00450 0.00669
Si12 0.00048 -0.00028 0.00931
Ge1 -0.00036 -0.00305 -0.02987
Ge2 -0.00027 0.00232 0.00802
Ge3 -0.00029 -0.00255 0.00906
Ge4 -0.00119 0.00006 0.01066
Sn1 -0.01776 0.01035 -0.03109
Sn2 0.00134 0.00053 0.00494
Sn3 -0.00389 0.00054 0.00754
Sn4 0.01536 -0.01029 -0.03701

O17 moved by 0.01500 0.00002 0.00003
O1 0.00443 -0.00337 0.00220
O2 -0.00124 -0.00318 -0.00274
O3 -0.00092 0.00353 -0.00158
O4 -0.00436 0.00298 -0.00271
O5 0.00201 0.00771 0.00322
O6 -0.00133 -0.00969 -0.01373
O7 -0.00236 0.00209 -0.00196
O8 0.00113 0.00128 0.00339
O9 -0.00196 -0.01103 -0.01294
O10 0.00453 -0.00024 0.00415
O11 -0.00337 -0.00455 0.00476
O12 0.02988 0.02372 -0.02445
O13 0.00423 -0.00607 0.00137
O14 -0.00400 0.01866 -0.00072
O15 0.00117 -0.00151 0.00028
O16 -0.00363 0.00879 0.01013
O17 -0.16765 -0.12695 0.13835
O18 0.00185 0.00151 -0.00015
O19 0.00061 -0.00152 -0.00186
O20 -0.00030 -0.00133 -0.00188
O21 -0.00007 0.00339 0.00061
O22 -0.00305 -0.00088 -0.00513
O23 0.00001 0.00450 0.00446
O24 -0.00104 -0.00480 -0.00673
O25 -0.00124 0.00238 -0.00269
O26 0.00130 0.00221 0.00004
O27 0.00049 -0.00187 -0.00145
O28 0.00094 0.00000 0.00205
O29 0.00170 -0.00119 0.00547
O30 0.00225 0.00323 -0.00502
O31 0.00200 -0.01002 0.00019
O32 -0.00003 0.00470 -0.00199
O33 -0.00477 0.00277 0.00056
O34 -0.00089 0.00000 -0.00353
O35 0.00064 0.00164 -0.00454
O36 0.00122 0.00038 0.00370
Si1 0.00070 0.00188 0.00185
Si2 -0.00579 -0.00174 -0.01624
Si3 0.00144 -0.00199 0.00505
Si4 -0.00864 -0.00588 0.00304
Si5 0.00297 -0.00655 0.00827
Si6 0.00037 -0.00021 0.00378
Si7 -0.00326 0.01170 0.00230
Si8 -0.00109 0.00064 -0.00418
Si9 -0.00202 -0.00350 0.00578
Si10 -0.00047 0.00039 0.00605
Si11 -0.00057 0.00347 0.00082
Si12 0.00158 0.00101 -0.00088
Ge1 0.04402 0.04528 -0.07237
Ge2 -0.00072 0.00261 0.00210
Ge3 0.00156 -0.00403 0.00324
Ge4 -0.00040 0.00040 0.00373
Sn1 -0.00045 -0.00496 -0.00266
Sn2 0.00178 0.00039 0.00125
Sn3 -0.00362 0.00110 0.00405
Sn4 0.11442 0.05278 -0.04413

O17 moved by -0.01500 -0.00002 -0.00003
O1 -0.00371 0.00250 -0.00288
O2 -0.00280 -0.00459 0.00046
O3 -0.00105 0.00518 0.00256
O4 0.00055 -0.00374 -0.00465
O5 0.00010 0.00612 0.01309
O6 -0.00256 -0.00640 -0.00924
O7 -0.00093 0.00114 0.00145
O8 0.00356 0.00585 -0.00201
O9 0.00546 -0.00019 0.01115
O10 0.00517 0.00006 0.00618
O11 -0.00369 -0.00482 0.00698
O12 -0.02424 -0.01469 0.01331
O13 0.00278 -0.02004 -0.00141
O14 -0.00405 0.01903 0.00107
O15 0.00213 -0.00125 0.00422
O16 0.00043 -0.00687 -0.01119
O17 0.17325 0.12904 -0.14463
O18 0.00060 0.00045 0.00299
O19 0.00144 -0.00190 0.00039
O20 -0.00134 -0.00230 0.00151
O21 -0.00051 0.00144 0.00053
O22 -0.00213 -0.00076 -0.00278
O23 -0.00028 0.00489 0.00997
O24 -0.00069 -0.00370 -0.00394
O25 -0.00041 -0.00152 0.00279
O26 0.00063 0.00203 0.00228
O27 0.00039 -0.00138 0.00113
O28 0.00196 0.00353 0.00459
O29 -0.00166 -0.00215 0.00020
O30 0.00151 0.00287 -0.00269
O31 0.00205 -0.00922 0.00221
O32 -0.00210 0.01009 0.00088
O33 0.00610 -0.00302 0.00065
O34 0.00003 0.00015 0.00012
O35 -0.00047 0.00038 -0.00167
O36 -0.00132 -0.00269 0.00318
Si1 0.00106 0.00138 -0.00407
Si2 0.00322 0.00226 0.01057
Si3 0.00105 -0.00095 -0.00096
Si4 0.00161 0.01276 -0.01119
Si5 0.00257 -0.00754 0.00299
Si6 0.00104 0.00085 -0.00527
Si7 0.00223 -0.01017 -0.00349
Si8 0.00449 0.00131 -0.00219
Si9 -0.00164 -0.00284 0.00074
Si10 0.00204 -0.00085 -0.00363
Si11 -0.00078 0.00219 -0.00532
Si12 -0.00235 -0.00586 0.00339
Ge1 -0.04772 -0.04734 0.07253
Ge2 -0.00115 0.00234 -0.00324
Ge3 0.00014 0.00079 -0.00457
Ge4 -0.00004 0.00067 -0.00126
Sn1 -0.00314 0.00477 0.00459
Sn2 0.00210 0.00069 -0.00212
Sn3 -0.00339 0.00137 0.00064
Sn4 -0.11558 -0.05934 0.04501

O17 moved by -0.00073 0.01498 0.00001
O1 0.00177 -0.00040 0.00437
O2 -0.00107 -0.00321 -0.00325
O3 -0.00066 0.00294 -0.00139
O4 -0.01271 0.01890 -0.02309
O5 0.00027 0.00616 0.00058
O6 -0.00165 -0.00909 -0.01150
O7 -0.00242 0.00205 -0.00230
O8 0.00158 0.00356 0.00380
O9 0.00186 -0.01781 -0.00205
O10 0.00473 -0.00020 0.00461
O11 -0.00354 -0.00464 0.00522
O12 0.01584 0.01062 -0.01684
O13 0.00162 -0.00098 0.00197
O14 -0.00398 0.01941 -0.00048
O15 0.00123 -0.00143 0.00033
O16 0.00482 0.01797 0.00824
O17 -0.12075 -0.19429 0.21252
O18 0.00169 0.00129 0.00019
O19 0.00071 -0.00158 -0.00160
O20 0.00004 -0.00127 -0.00296
O21 -0.00026 0.00404 0.00146
O22 -0.00299 -0.00085 -0.00497
O23 0.00003 0.00467 0.00485
O24 -0.00079 -0.00473 -0.00606
O25 -0.00235 0.00234 -0.00231
O26 0.00119 0.00211 0.00032
O27 0.00047 -0.00175 -0.00116
O28 0.00060 -0.00055 0.00558
O29 0.00146 -0.00206 0.00520
O30 0.00221 0.00322 -0.00485
O31 0.00199 -0.01002 0.00032
O32 -0.00055 0.00421 -0.00235
O33 -0.00094 0.01165 -0.00741
O34 -0.00082 0.00000 -0.00320
O35 0.00057 0.00158 -0.00430
O36 0.00158 0.00414 0.00465
Si1 0.00079 0.00222 0.00118
Si2 -0.00508 -0.00941 -0.01822
Si3 0.00120 -0.00256 0.00520
Si4 0.01036 -0.00523 0.00812
Si5 0.00297 -0.00742 0.00654
Si6 -0.00024 0.00105 0.00550
Si7 -0.00238 0.00725 -0.00525
Si8 0.00176 -0.00048 -0.00719
Si9 -0.00199 -0.00354 0.00534
Si10 0.00261 0.00097 0.00940
Si11 -0.00061 0.00337 0.00044
Si12 -0.00086 0.00278 -0.00097
Ge1 0.04936 0.12545 -0.15860
Ge2 -0.00073 0.00272 0.00162
Ge3 0.00101 -0.00482 0.00266
Ge4 -0.00031 0.00043 0.00298
Sn1 -0.00011 -0.01596 -0.00199
Sn2 0.00183 0.00032 0.00100
Sn3 -0.00358 0.00126 0.00380
Sn4 0.05322 0.03563 -0.02374

O17 moved by 0.00073 -0.01498 -0.00001
O1 -0.00103 -0.00044 -0.00499
O2 -0.00297 -0.00455 0.00094
O3 -0.00131 0.00575 0.00234
O4 0.00849 -0.01897 0.01506
O5 0.00178 0.00764 0.01567
O6 -0.00224 -0.00702 -0.01148
O7 -0.00087 0.00118 0.00176
O8 0.00310 0.00357 -0.00239
O9 0.00178 0.00651 0.00017
O10 0.00496 0.00001 0.00570
O11 -0.00352 -0.00473 0.00651
O12 -0.01035 -0.00206 0.00591
O13 0.00531 -0.02506 -0.00199
O14 -0.00406 0.01828 0.00081
O15 0.00206 -0.00133 0.00414
O16 -0.00831 -0.01623 -0.00918
O17 0.11839 0.19083 -0.20871
O18 0.00078 0.00067 0.00262
O19 0.00134 -0.00184 0.00011
O20 -0.00167 -0.00235 0.00256
O21 -0.00032 0.00080 -0.00029
O22 -0.00220 -0.00079 -0.00297
O23 -0.00029 0.00472 0.00954
O24 -0.00094 -0.00377 -0.00464
O25 0.00068 -0.00144 0.00236
O26 0.00074 0.00214 0.00199
O27 0.00041 -0.00151 0.00082
O28 0.00229 0.00400 0.00104
O29 -0.00141 -0.00132 0.00050
O30 0.00155 0.00288 -0.00289
O31 0.00206 -0.00923 0.00206
O32 -0.00157 0.01053 0.00121
O33 0.00195 -0.01183 0.00870
O34 -0.00006 0.00016 -0.00024
O35 -0.00039 0.00045 -0.00193
O36 -0.00170 -0.00641 0.00229
Si1 0.00097 0.00104 -0.00335
Si2 0.00252 0.00982 0.01247
Si3 0.00129 -0.00040 -0.00105
Si4 -0.01697 0.01216 -0.01623
Si5 0.00258 -0.00667 0.00475
Si6 0.00164 -0.00040 -0.00690
Si7 0.00129 -0.00564 0.00407
Si8 0.00165 0.00247 0.00073
Si9 -0.00167 -0.00280 0.00122
Si10 -0.00105 -0.00142 -0.00686
Si11 -0.00074 0.00230 -0.00489
Si12 0.00012 -0.00756 0.00347
Ge1 -0.04924 -0.12646 0.15176
Ge2 -0.00114 0.00224 -0.00272
Ge3 0.00071 0.00153 -0.00393
Ge4 -0.00013 0.00065 -0.00046
Sn1 -0.00349 0.01560 0.00375
Sn2 0.00205 0.00076 -0.00185
Sn3 -0.00344 0.00121 0.00092
Sn4 -0.04944 -0.03764 0.02197

O17 moved by -0.00082 -0.00140 0.01491
O1 -0.00606 0.00474 -0.00717
O2 -0.00334 -0.00515 0.00231
O3 -0.00098 0.00575 0.00495
O4 0.00536 -0.01943 0.00222
O5 0.00123 0.00546 0.01365
O6 -0.00391 -0.00321 -0.00441
O7 -0.00023 0.00062 0.00325
O8 0.00510 0.00876 -0.00362
O9 -0.00642 0.00821 0.03004
O10 0.00577 0.00019 0.00780
O11 -0.00406 -0.00513 0.00873
O12 -0.01133 -0.00634 -0.00181
O13 0.00508 -0.02144 -0.00312
O14 -0.00408 0.01984 0.00251
O15 0.00278 -0.00101 0.00685
O16 0.00006 -0.00518 -0.02056
O17 0.15779 0.23303 -0.38282
O18 -0.00029 -0.00039 0.00517
O19 0.00215 -0.00225 0.00231
O20 -0.00219 -0.00251 0.00337
O21 -0.00034 0.00384 0.00212
O22 -0.00161 -0.00063 -0.00131
O23 -0.00062 0.00546 0.01266
O24 -0.00089 -0.00282 0.00050
O25 0.00043 -0.00187 0.00267
O26 -0.00011 0.00160 0.00418
O27 0.00024 -0.00066 0.00323
O28 -0.00150 0.00716 0.00988
O29 0.00212 0.00182 0.00366
O30 0.00112 0.00268 -0.00121
O31 0.00207 -0.00904 0.00350
O32 -0.00121 0.00781 0.00312
O33 0.00111 -0.01408 0.00732
O34 0.00068 0.00022 0.00278
O35 -0.00122 -0.00042 0.00033
O36 0.00000 0.00018 -0.00072
Si1 0.00136 0.00148 -0.00813
Si2 0.00217 0.00184 0.01770
Si3 0.00087 -0.00079 -0.00498
Si4 -0.01256 0.01275 -0.01016
Si5 0.00225 -0.00855 -0.00179
Si6 0.00083 0.00186 -0.00959
Si7 0.00859 -0.02731 -0.00478
Si8 0.00300 -0.00626 -0.00012
Si9 -0.00142 -0.00272 -0.00285
Si10 0.00048 0.00204 -0.00744
Si11 -0.00096 0.00170 -0.00888
Si12 -0.00368 -0.00795 -0.00884
Ge1 -0.08543 -0.16983 0.30458
Ge2 -0.00140 0.00261 -0.00718
Ge3 0.00152 0.00014 -0.00748
Ge4 0.00055 0.00068 -0.00601
Sn1 -0.00226 0.00758 0.01241
Sn2 0.00231 0.00079 -0.00450
Sn3 -0.00324 0.00167 -0.00173
Sn4 -0.05570 -0.02755 0.03739

O17 moved by 0.00082 0.00140 -0.01491
O1 0.00690 -0.00570 0.00666
O2 -0.00070 -0.00260 -0.00463
O3 -0.00100 0.00294 -0.00404
O4 -0.00952 0.01946 -0.00989
O5 0.00084 0.00840 0.00264
O6 0.00007 -0.01300 -0.01870
O7 -0.00307 0.00262 -0.00380
O8 -0.00050 -0.00175 0.00511
O9 0.01029 -0.01987 -0.03326
O10 0.00392 -0.00038 0.00248
O11 -0.00299 -0.00424 0.00297
O12 0.01701 0.01519 -0.00898
O13 0.00186 -0.00455 0.00317
O14 -0.00396 0.01783 -0.00220
O15 0.00050 -0.00175 -0.00242
O16 -0.00321 0.00740 0.01988
O17 -0.16703 -0.25212 0.40317
O18 0.00277 0.00236 -0.00239
O19 -0.00011 -0.00117 -0.00382
O20 0.00056 -0.00110 -0.00380
O21 -0.00025 0.00100 -0.00098
O22 -0.00359 -0.00101 -0.00665
O23 0.00035 0.00392 0.00168
O24 -0.00083 -0.00569 -0.01125
O25 -0.00211 0.00278 -0.00265
O26 0.00205 0.00265 -0.00191
O27 0.00065 -0.00260 -0.00360
O28 0.00429 -0.00358 -0.00311
O29 -0.00206 -0.00519 0.00198
O30 0.00265 0.00343 -0.00655
O31 0.00199 -0.01022 -0.00115
O32 -0.00089 0.00691 -0.00426
O33 -0.00014 0.01384 -0.00607
O34 -0.00156 -0.00006 -0.00626
O35 0.00141 0.00246 -0.00660
O36 -0.00009 -0.00247 0.00762
Si1 0.00039 0.00177 0.00603
Si2 -0.00478 -0.00135 -0.02381
Si3 0.00163 -0.00216 0.00918
Si4 0.00589 -0.00591 0.00198
Si5 0.00330 -0.00551 0.01318
Si6 0.00059 -0.00126 0.00821
Si7 -0.00985 0.02949 0.00359
Si8 0.00044 0.00823 -0.00622
Si9 -0.00224 -0.00363 0.00946
Si10 0.00108 -0.00249 0.01004
Si11 -0.00038 0.00398 0.00449
Si12 0.00286 0.00315 0.01138
Ge1 0.09167 0.18459 -0.32627
Ge2 -0.00045 0.00234 0.00614
Ge3 0.00019 -0.00345 0.00629
Ge4 -0.00100 0.00039 0.00858
Sn1 -0.00131 -0.00794 -0.01065
Sn2 0.00155 0.00029 0.00369
Sn3 -0.00378 0.00080 0.00648
Sn4 0.05966 0.02456 -0.04020

O18 moved by 0.01500 0.00002 0.00003
O1 -0.00034 0.00001 -0.00204
O2 -0.00324 -0.00630 0.00160
O3 -0.00835 0.00050 -0.01567
O4 -0.00237 -0.00045 -0.00483
O5 0.00156 0.00525 0.00573
O6 -0.00004 -0.00716 -0.01721
O7 0.00271 -0.00164 0.00208
O8 0.00316 0.00426 -0.00088
O9 0.00195 -0.00666 -0.00314
O10 0.00049 -0.00480 0.01185
O11 0.03067 0.02363 -0.01960
O12 0.00274 0.00444 -0.00652
O13 0.00349 -0.01319 -0.00089
O14 -0.00212 0.02681 0.00152
O15 -0.00045 0.00707 0.01306
O16 -0.00211 0.00091 -0.00244
O17 -0.00032 -0.00085 -0.00283
O18 -0.19540 -0.13575 0.16771
O19 0.00054 0.00018 -0.00327
O20 -0.00047 -0.00175 -0.00149
O21 -0.00022 0.00208 -0.00086
O22 -0.00331 -0.00208 -0.00409
O23 -0.00011 0.00408 0.00558
O24 -0.00073 -0.00451 -0.00821
O25 -0.00131 0.00066 -0.00122
O26 0.00148 0.00274 -0.00042
O27 0.00046 -0.00068 -0.00019
O28 0.00096 0.00166 0.00204
O29 0.00039 -0.00148 0.00155
O30 0.00299 0.00274 -0.00226
O31 0.00336 -0.01205 -0.00049
O32 -0.00111 0.00700 -0.00168
O33 0.00004 -0.00010 -0.00146
O34 -0.00666 0.00263 -0.00110
O35 0.00094 0.00253 -0.00284
O36 0.00052 -0.00051 0.00199
Si1 0.07149 0.05039 -0.07873
Si2 -0.00104 -0.00029 0.00008
Si3 -0.00357 -0.00324 -0.01184
Si4 -0.00310 0.00399 -0.00141
Si5 -0.00962 -0.01700 0.01189
Si6 -0.00178 0.01191 0.00356
Si7 -0.00109 0.00046 0.00401
Si8 0.00150 0.00066 -0.00047
Si9 -0.00331 -0.00351 0.00221
Si10 0.00108 -0.00007 0.00417
Si11 -0.00009 0.00631 -0.00382
Si12 -0.00021 -0.00178 0.00462
Ge1 -0.00135 -0.00076 0.00308
Ge2 -0.00256 0.00237 0.00431
Ge3 0.00068 -0.00173 0.00219
Ge4 0.00036 -0.00160 0.00504
Sn1 -0.00192 -0.00030 0.00266
Sn2 0.00339 -0.00386 -0.00366
Sn3 0.11865 0.05986 -0.05743
Sn4 0.00265 -0.00100 0.00042

O18 moved by -0.01500 -0.00002 -0.00003
O1 0.00109 -0.00089 0.00141
O2 -0.00084 -0.00153 -0.00385
O3 0.00664 0.00806 0.01623
O4 -0.00167 -0.00004 -0.00275
O5 0.00053 0.00853 0.01051
O6 -0.00387 -0.00897 -0.00583
O7 -0.00593 0.00485 -0.00251
O8 0.00151 0.00284 0.00227
O9 0.00173 -0.00471 0.00108
O10 0.00892 0.00499 -0.00184
O11 -0.03812 -0.03360 0.03184
O12 0.00249 0.00413 -0.00427
O13 0.00347 -0.01289 0.00088
O14 -0.00597 0.01092 -0.00114
O15 0.00371 -0.00969 -0.00840
O16 -0.00115 0.00113 0.00151
O17 -0.00157 -0.00183 0.00008
O18 0.19029 0.13316 -0.16064
O19 0.00148 -0.00356 0.00174
O20 -0.00116 -0.00188 0.00106
O21 -0.00036 0.00275 0.00198
O22 -0.00189 0.00041 -0.00384
O23 -0.00015 0.00529 0.00877
O24 -0.00099 -0.00400 -0.00255
O25 -0.00037 0.00024 0.00125
O26 0.00046 0.00152 0.00269
O27 0.00042 -0.00256 -0.00015
O28 0.00191 0.00184 0.00456
O29 -0.00034 -0.00187 0.00408
O30 0.00077 0.00335 -0.00547
O31 0.00071 -0.00724 0.00283
O32 -0.00102 0.00775 0.00053
O33 0.00109 0.00005 0.00252
O34 0.00561 -0.00229 -0.00242
O35 -0.00076 -0.00048 -0.00337
O36 -0.00062 -0.00176 0.00488
Si1 -0.06834 -0.04727 0.07677
Si2 -0.00152 0.00078 -0.00583
Si3 0.00606 0.00026 0.01580
Si4 -0.00364 0.00293 -0.00670
Si5 0.01550 0.00287 -0.00057
Si6 0.00306 -0.01096 -0.00497
Si7 -0.00005 0.00132 -0.00511
Si8 0.00191 0.00128 -0.00586
Si9 -0.00034 -0.00283 0.00432
Si10 0.00051 -0.00036 -0.00159
Si11 -0.00127 -0.00058 -0.00063
Si12 -0.00056 -0.00303 -0.00206
Ge1 -0.00108 -0.00139 -0.00278
Ge2 0.00069 0.00259 -0.00531
Ge3 0.00102 -0.00155 -0.00340
Ge4 -0.00080 0.00263 -0.00246
Sn1 -0.00168 0.00000 -0.00079
Sn2 0.00047 0.00483 0.00272
Sn3 -0.11898 -0.05272 0.05783
Sn4 0.00299 -0.00078 -0.00307

O18 moved by -0.00073 0.01498 0.00001
O1 -0.00049 0.00002 -0.00271
O2 -0.00262 -0.00365 0.00206
O3 -0.00122 -0.01056 0.00365
O4 -0.00216 -0.00036 -0.00437
O5 0.00120 0.00604 0.00838
O6 -0.00286 -0.00896 -0.02136
O7 -0.00025 0.00170 0.00447
O8 0.00348 0.00429 -0.00172
O9 0.00230 -0.00748 -0.00309
O10 -0.01014 0.02944 -0.02684
O11 0.01625 0.00400 -0.01005
O12 0.00256 0.00435 -0.00604
O13 0.00351 -0.01226 -0.00068
O14 -0.00568 0.03322 0.00226
O15 0.00909 0.01705 0.01016
O16 -0.00208 0.00099 -0.00262
O17 -0.00045 -0.00103 -0.00261
O18 -0.12309 -0.23668 0.24664
O19 -0.00032 -0.00001 -0.00285
O20 -0.00053 -0.00181 -0.00131
O21 -0.00023 0.00217 -0.00067
O22 -0.00328 -0.00294 -0.00269
O23 0.00001 0.00416 0.00597
O24 -0.00068 -0.00438 -0.00793
O25 -0.00125 0.00061 -0.00106
O26 0.00184 0.00279 -0.00132
O27 0.00035 -0.00034 0.00044
O28 0.00099 0.00168 0.00213
O29 0.00037 -0.00148 0.00167
O30 0.00269 0.00220 -0.00244
O31 0.00267 -0.01227 -0.00044
O32 -0.00111 0.00699 -0.00159
O33 0.00009 -0.00011 -0.00126
O34 -0.00203 0.01124 -0.00949
O35 0.00159 0.00570 -0.00185
O36 0.00050 -0.00052 0.00213
Si1 0.05145 0.16448 -0.17005
Si2 -0.00132 -0.00106 0.00063
Si3 -0.00307 -0.01252 -0.01419
Si4 -0.00312 0.00292 -0.00330
Si5 0.01803 -0.01886 0.01923
Si6 -0.00052 0.00610 -0.00569
Si7 -0.00201 0.00201 0.00686
Si8 0.00152 0.00063 -0.00075
Si9 -0.00146 -0.00370 -0.00048
Si10 0.00107 0.00001 0.00387
Si11 -0.00131 0.00721 -0.00346
Si12 -0.00024 -0.00184 0.00438
Ge1 -0.00124 -0.00037 0.00256
Ge2 0.00066 0.00319 0.00710
Ge3 0.00073 -0.00172 0.00171
Ge4 -0.00024 -0.00218 0.00459
Sn1 -0.00187 -0.00041 0.00254
Sn2 0.00413 -0.01493 -0.00296
Sn3 0.04712 0.03808 -0.02585
Sn4 0.00270 -0.00083 0.00031

O18 moved by 0.00073 -0.01498 -0.00001
O1 0.00125 -0.00090 0.00212
O2 -0.00145 -0.00417 -0.00433
O3 -0.00066 0.01920 -0.00311
O4 -0.00187 -0.00013 -0.00319
O5 0.00089 0.00775 0.00789
O6 -0.00099 -0.00714 -0.00159
O7 -0.00301 0.00147 -0.00495
O8 0.00117 0.00280 0.00315
O9 0.00137 -0.00386 0.00106
O10 0.02012 -0.03018 0.03791
O11 -0.02354 -0.01329 0.02199
O12 0.00267 0.00422 -0.00473
O13 0.00346 -0.01383 0.00068
O14 -0.00233 0.00444 -0.00189
O15 -0.00553 -0.01944 -0.00563
O16 -0.00117 0.00105 0.00173
O17 -0.00144 -0.00165 -0.00012
O18 0.12677 0.24068 -0.25260
O19 0.00236 -0.00342 0.00136
O20 -0.00110 -0.00182 0.00090
O21 -0.00035 0.00267 0.00182
O22 -0.00192 0.00132 -0.00525
O23 -0.00028 0.00523 0.00841
O24 -0.00105 -0.00412 -0.00278
O25 -0.00043 0.00028 0.00111
O26 0.00009 0.00145 0.00361
O27 0.00054 -0.00292 -0.00079
O28 0.00188 0.00181 0.00449
O29 -0.00032 -0.00187 0.00399
O30 0.00108 0.00392 -0.00530
O31 0.00138 -0.00698 0.00283
O32 -0.00102 0.00776 0.00047
O33 0.00105 0.00006 0.00235
O34 0.00126 -0.01095 0.00585
O35 -0.00139 -0.00368 -0.00441
O36 -0.00060 -0.00177 0.00477
Si1 -0.05299 -0.16351 0.17721
Si2 -0.00123 0.00156 -0.00644
Si3 0.00556 0.00966 0.01822
Si4 -0.00361 0.00400 -0.00484
Si5 -0.01264 0.00472 -0.00795
Si6 0.00187 -0.00519 0.00427
Si7 0.00088 -0.00025 -0.00806
Si8 0.00189 0.00133 -0.00563
Si9 -0.00220 -0.00267 0.00709
Si10 0.00052 -0.00044 -0.00135
Si11 -0.00005 -0.00155 -0.00099
Si12 -0.00052 -0.00297 -0.00187
Ge1 -0.00118 -0.00179 -0.00231
Ge2 -0.00249 0.00180 -0.00821
Ge3 0.00097 -0.00156 -0.00296
Ge4 -0.00021 0.00326 -0.00206
Sn1 -0.00172 0.00012 -0.00070
Sn2 -0.00025 0.01604 0.00217
Sn3 -0.05245 -0.03552 0.02955
Sn4 0.00295 -0.00095 -0.00298

O18 moved by -0.00082 -0.00140 0.01491
O1 0.00193 -0.00149 0.00364
O2 0.00133 0.00253 -0.00640
O3 -0.01450 0.01707 0.05124
O4 -0.00096 0.00022 -0.00085
O5 -0.00078 0.01240 0.01615
O6 -0.00198 -0.00991 -0.00459
O7 -0.00925 0.00822 -0.00822
O8 0.00082 0.00214 0.00454
O9 0.00175 -0.00373 0.00397
O10 0.01443 -0.02866 0.01547
O11 -0.02304 -0.02022 0.00999
O12 0.00215 0.00377 -0.00223
O13 0.00343 -0.01215 0.00249
O14 -0.00274 0.00802 -0.00375
O15 0.00269 -0.01038 -0.02044
O16 -0.00042 0.00135 0.00465
O17 -0.00260 -0.00269 0.00243
O18 0.19212 0.29813 -0.48244
O19 0.00240 -0.00409 0.00245
O20 -0.00195 -0.00226 0.00345
O21 -0.00055 0.00362 0.00458
O22 -0.00422 0.00354 0.00095
O23 -0.00035 0.00619 0.01358
O24 -0.00136 -0.00334 0.00109
O25 0.00053 -0.00023 0.00358
O26 -0.00057 0.00112 0.00497
O27 0.00047 -0.00064 0.00159
O28 0.00258 0.00202 0.00649
O29 -0.00082 -0.00213 0.00602
O30 0.00315 0.00586 -0.00317
O31 0.00159 -0.00847 0.00492
O32 -0.00098 0.00804 0.00223
O33 0.00195 0.00012 0.00588
O34 0.00171 -0.01431 0.00535
O35 0.00007 0.00205 -0.00693
O36 -0.00153 -0.00272 0.00726
Si1 -0.09924 -0.20706 0.37323
Si2 -0.00170 0.00116 -0.01058
Si3 0.00571 0.00003 0.02703
Si4 -0.00412 0.00175 -0.01203
Si5 -0.00682 0.00576 -0.00055
Si6 0.01064 -0.03360 -0.00729
Si7 -0.00003 0.00223 -0.01072
Si8 0.00219 0.00148 -0.01034
Si9 -0.00061 -0.00972 0.00525
Si10 0.00009 -0.00016 -0.00648
Si11 -0.00329 -0.00271 -0.01143
Si12 -0.00085 -0.00374 -0.00690
Ge1 -0.00078 -0.00152 -0.00753
Ge2 -0.00117 0.00459 -0.01111
Ge3 0.00155 -0.00147 -0.00912
Ge4 0.00056 0.00266 -0.00656
Sn1 -0.00150 0.00016 -0.00365
Sn2 0.00096 0.00913 0.01124
Sn3 -0.07139 -0.02746 0.05346
Sn4 0.00327 -0.00051 -0.00589

O18 moved by 0.00082 0.00140 -0.01491
O1 -0.00117 0.00060 -0.00423
O2 -0.00533 -0.01022 0.00405
O3 0.01219 -0.00823 -0.04877
O4 -0.00306 -0.00071 -0.00668
O5 0.00283 0.00151 0.00024
O6 -0.00189 -0.00626 -0.01845
O7 0.00589 -0.00492 0.00760
O8 0.00383 0.00493 -0.00311
O9 0.00194 -0.00762 -0.00596
O10 -0.00470 0.02810 -0.00523
O11 0.01580 0.01068 0.00162
O12 0.00307 0.00479 -0.00851
O13 0.00354 -0.01391 -0.00247
O14 -0.00529 0.02963 0.00405
O15 0.00051 0.00749 0.02482
O16 -0.00283 0.00069 -0.00552
O17 0.00070 0.00000 -0.00513
O18 -0.18170 -0.27648 0.45777
O19 -0.00036 0.00065 -0.00391
O20 0.00031 -0.00137 -0.00384
O21 -0.00003 0.00122 -0.00341
O22 -0.00093 -0.00524 -0.00898
O23 0.00007 0.00320 0.00084
O24 -0.00037 -0.00516 -0.01175
O25 -0.00220 0.00111 -0.00350
O26 0.00249 0.00311 -0.00266
O27 0.00042 -0.00263 -0.00191
O28 0.00030 0.00147 0.00016
O29 0.00086 -0.00123 -0.00034
O30 0.00060 0.00025 -0.00453
O31 0.00244 -0.01077 -0.00251
O32 -0.00115 0.00672 -0.00334
O33 -0.00081 -0.00017 -0.00476
O34 -0.00243 0.01467 -0.00896
O35 0.00011 -0.00001 0.00071
O36 0.00142 0.00042 -0.00034
Si1 0.09073 0.18942 -0.34866
Si2 -0.00086 -0.00066 0.00473
Si3 -0.00317 -0.00298 -0.02266
Si4 -0.00262 0.00513 0.00380
Si5 0.01235 -0.01981 0.01192
Si6 -0.00913 0.03383 0.00587
Si7 -0.00112 -0.00041 0.00952
Si8 0.00122 0.00048 0.00391
Si9 -0.00309 0.00338 0.00126
Si10 0.00149 -0.00027 0.00895
Si11 0.00199 0.00837 0.00695
Si12 0.00008 -0.00108 0.00935
Ge1 -0.00164 -0.00064 0.00772
Ge2 -0.00067 0.00039 0.00996
Ge3 0.00016 -0.00180 0.00781
Ge4 -0.00100 -0.00157 0.00903
Sn1 -0.00210 -0.00045 0.00546
Sn2 0.00289 -0.00802 -0.01206
Sn3 0.06702 0.03167 -0.04911
Sn4 0.00238 -0.00127 0.00319

O19 moved by 0.01500 0.00002 0.00003
O1 0.00080 -0.00063 0.00082
O2 -0.00248 -0.00410 0.00006
O3 -0.00110 0.00470 0.00173
O4 -0.00167 -0.00019 -0.00283
O5 0.00088 0.00719 0.01050
O6 -0.00215 -0.00779 -0.00927
O7 -0.00112 0.00146 0.00104
O8 0.00191 0.00336 0.00182
O9 0.00173 -0.00517 0.00023
O10 0.00535 -0.00017 0.00599
O11 -0.00375 -0.00514 0.00674
O12 0.00242 0.00407 -0.00441
O13 0.00351 -0.01282 0.00084
O14 -0.00404 0.01930 0.00099
O15 0.00281 -0.00120 0.00424
O16 -0.00128 0.00116 0.00108
O17 -0.00137 -0.00169 -0.00027
O18 0.00077 -0.00039 0.00265
O19 -0.41598 0.23119 -0.16372
O20 -0.00078 -0.00233 -0.00012
O21 0.00001 0.00174 0.00119
O22 -0.00034 -0.00621 -0.00721
O23 0.00087 0.00151 0.00481
O24 -0.00101 -0.00054 0.00808
O25 -0.00066 0.00012 0.00029
O26 0.06437 0.01096 -0.00629
O27 0.02336 -0.02459 -0.00354
O28 0.00242 0.00224 0.00479
O29 -0.00115 -0.00175 0.00496
O30 -0.00040 -0.00063 -0.00624
O31 0.00286 -0.02445 -0.00171
O32 -0.00101 0.00933 -0.00005
O33 0.00088 0.00008 0.00153
O34 0.02837 -0.01427 0.02012
O35 0.00476 0.00301 -0.01016
O36 -0.00067 -0.00193 0.00472
Si1 0.00112 0.00221 -0.00315
Si2 -0.00141 0.00026 -0.00527
Si3 0.00111 -0.00171 -0.00042
Si4 -0.00351 0.00311 -0.00664
Si5 0.00276 -0.00736 0.00346
Si6 0.00085 0.00045 -0.00368
Si7 -0.00029 0.00083 -0.00332
Si8 0.00246 0.00209 -0.00516
Si9 -0.00212 0.00807 0.02403
Si10 0.00036 -0.00067 0.00048
Si11 -0.00339 0.01232 -0.00055
Si12 -0.00111 -0.00770 -0.00432
Ge1 -0.00111 -0.00099 -0.00207
Ge2 0.16300 -0.14560 0.01591
Ge3 -0.00026 0.00047 -0.00051
Ge4 0.14156 -0.04993 0.12591
Sn1 -0.00167 0.00020 -0.00036
Sn2 -0.00003 -0.00674 -0.00487
Sn3 -0.00849 0.00631 -0.00030
Sn4 0.00303 -0.00103 -0.00258

O19 moved by -0.01500 -0.00002 -0.00003
O1 -0.00004 -0.00026 -0.00141
O2 -0.00157 -0.00366 -0.00234
O3 -0.00088 0.00400 -0.00077
O4 -0.00235 -0.00030 -0.00472
O5 0.00119 0.00665 0.00583
O6 -0.00172 -0.00835 -0.01373
O7 -0.00217 0.00177 -0.00156
O8 0.00274 0.00372 -0.00039
O9 0.00195 -0.00618 -0.00224
O10 0.00434 -0.00002 0.00433
O11 -0.00331 -0.00422 0.00499
O12 0.00280 0.00449 -0.00634
O13 0.00346 -0.01326 -0.00083
O14 -0.00400 0.01839 -0.00065
O15 0.00049 -0.00155 0.00026
O16 -0.00197 0.00088 -0.00196
O17 -0.00053 -0.00100 -0.00244
O18 0.00171 0.00234 0.00018
O19 0.41695 -0.22561 0.17341
O20 -0.00085 -0.00130 -0.00029
O21 -0.00060 0.00309 -0.00005
O22 -0.00489 0.00463 -0.00073
O23 -0.00115 0.00788 0.00958
O24 -0.00057 -0.00792 -0.01866
O25 -0.00102 0.00076 -0.00024
O26 -0.06247 -0.00723 0.00789
O27 -0.02290 0.02208 0.00302
O28 0.00048 0.00127 0.00186
O29 0.00118 -0.00161 0.00072
O30 0.00420 0.00674 -0.00150
O31 0.00103 0.00531 0.00405
O32 -0.00113 0.00545 -0.00107
O33 0.00026 -0.00012 -0.00044
O34 -0.02870 0.01395 -0.02284
O35 -0.00459 -0.00094 0.00397
O36 0.00057 -0.00037 0.00219
Si1 0.00064 0.00105 0.00097
Si2 -0.00114 0.00024 -0.00056
Si3 0.00138 -0.00124 0.00455
Si4 -0.00323 0.00379 -0.00155
Si5 0.00279 -0.00672 0.00783
Si6 0.00057 0.00018 0.00222
Si7 -0.00084 0.00096 0.00212
Si8 0.00096 -0.00012 -0.00123
Si9 -0.00160 -0.01456 -0.01756
Si10 0.00121 0.00024 0.00204
Si11 0.00208 -0.00671 -0.00386
Si12 0.00034 0.00279 0.00674
Ge1 -0.00131 -0.00117 0.00229
Ge2 -0.15468 0.13820 -0.01670
Ge3 0.00199 -0.00374 -0.00075
Ge4 -0.15114 0.05460 -0.13464
Sn1 -0.00193 -0.00049 0.00219
Sn2 0.00398 0.00777 0.00393
Sn3 0.00137 -0.00377 0.00498
Sn4 0.00262 -0.00076 -0.00010

O19 moved by -0.00073 0.01498 0.00001
O1 0.00015 -0.00033 -0.00091
O2 -0.00182 -0.00390 -0.00174
O3 -0.00088 0.00403 -0.00063
O4 -0.00219 -0.00029 -0.00428
O5 0.00114 0.00672 0.00689
O6 -0.00177 -0.00814 -0.01275
O7 -0.00179 0.00127 -0.00078
O8 0.00256 0.00366 0.00011
O9 0.00190 -0.00595 -0.00169
O10 0.00447 0.00073 0.00473
O11 -0.00312 -0.00360 0.00496
O12 0.00270 0.00437 -0.00590
O13 0.00347 -0.01316 -0.00044
O14 -0.00416 0.01878 -0.00012
O15 0.00321 -0.00437 0.00094
O16 -0.00183 0.00100 -0.00125
O17 -0.00074 -0.00119 -0.00192
O18 0.00312 0.00284 -0.00075
O19 0.24309 -0.23897 0.05218
O20 -0.00032 -0.00035 -0.00020
O21 -0.00045 0.00285 -0.00070
O22 -0.00733 0.00913 -0.00289
O23 -0.00079 0.01403 0.00868
O24 -0.00327 -0.01264 -0.01744
O25 -0.00128 0.00118 -0.00043
O26 -0.01003 -0.01146 0.00690
O27 -0.02183 0.01801 0.00092
O28 0.00066 0.00096 0.00221
O29 0.00057 -0.00184 0.00152
O30 0.00441 0.01406 -0.00285
O31 -0.01096 0.03263 0.00075
O32 -0.00081 0.00587 -0.00016
O33 0.00039 0.00011 0.00024
O34 -0.01390 0.00002 -0.01510
O35 -0.00338 0.00024 0.00373
O36 0.00038 -0.00069 0.00250
Si1 0.00087 -0.00017 0.00154
Si2 -0.00121 0.00022 -0.00164
Si3 0.00150 -0.00109 0.00285
Si4 -0.00329 0.00366 -0.00271
Si5 0.00251 -0.00757 0.00680
Si6 0.00054 0.00074 0.00092
Si7 -0.00072 0.00089 0.00090
Si8 0.00130 0.00100 -0.00148
Si9 -0.00060 -0.02081 -0.01590
Si10 0.00111 -0.00110 0.00080
Si11 0.00289 -0.02525 0.00006
Si12 -0.00033 0.00190 0.00376
Ge1 -0.00126 -0.00108 0.00128
Ge2 -0.14127 0.15968 0.00357
Ge3 0.00119 -0.00559 0.00139
Ge4 -0.04070 0.05201 -0.03283
Sn1 -0.00189 -0.00048 0.00164
Sn2 0.00038 0.00936 -0.00137
Sn3 -0.00334 -0.00107 0.00680
Sn4 0.00271 -0.00081 -0.00075

O19 moved by 0.00073 -0.01498 -0.00001
O1 0.00061 -0.00056 0.00031
O2 -0.00223 -0.00387 -0.00055
O3 -0.00110 0.00468 0.00160
O4 -0.00184 -0.00020 -0.00326
O5 0.00093 0.00712 0.00944
O6 -0.00211 -0.00800 -0.01025
O7 -0.00150 0.00196 0.00025
O8 0.00209 0.00342 0.00131
O9 0.00179 -0.00539 -0.00032
O10 0.00522 -0.00092 0.00559
O11 -0.00394 -0.00577 0.00678
O12 0.00252 0.00419 -0.00485
O13 0.00349 -0.01292 0.00045
O14 -0.00388 0.01890 0.00046
O15 0.00007 0.00163 0.00355
O16 -0.00141 0.00105 0.00037
O17 -0.00116 -0.00150 -0.00079
O18 -0.00066 -0.00088 0.00359
O19 -0.25361 0.24436 -0.05435
O20 -0.00130 -0.00327 -0.00023
O21 -0.00012 0.00194 0.00183
O22 0.00220 -0.01082 -0.00502
O23 0.00055 -0.00471 0.00558
O24 0.00161 0.00410 0.00698
O25 -0.00040 -0.00030 0.00046
O26 0.01235 0.01588 -0.00475
O27 0.02222 -0.02099 -0.00143
O28 0.00224 0.00255 0.00445
O29 -0.00055 -0.00152 0.00418
O30 -0.00070 -0.00795 -0.00485
O31 0.01536 -0.05306 0.00149
O32 -0.00133 0.00894 -0.00096
O33 0.00075 -0.00015 0.00085
O34 0.01338 0.00012 0.01193
O35 0.00353 0.00176 -0.00994
O36 -0.00050 -0.00161 0.00441
Si1 0.00089 0.00344 -0.00374
Si2 -0.00135 0.00028 -0.00419
Si3 0.00099 -0.00186 0.00128
Si4 -0.00345 0.00324 -0.00548
Si5 0.00304 -0.00651 0.00448
Si6 0.00087 -0.00012 -0.00239
Si7 -0.00042 0.00090 -0.00210
Si8 0.00212 0.00100 -0.00492
Si9 -0.00301 0.01456 0.02249
Si10 0.00047 0.00063 0.00175
Si11 -0.00431 0.03107 -0.00452
Si12 -0.00043 -0.00686 -0.00141
Ge1 -0.00116 -0.00107 -0.00107
Ge2 0.15121 -0.16181 -0.00437
Ge3 0.00048 0.00236 -0.00254
Ge4 0.04035 -0.05191 0.03569
Sn1 -0.00171 0.00020 0.00019
Sn2 0.00353 -0.00830 0.00052
Sn3 -0.00367 0.00352 -0.00211
Sn4 0.00294 -0.00098 -0.00193

O19 moved by -0.00082 -0.00140 0.01491
O1 0.00148 -0.00092 0.00264
O2 -0.00318 -0.00450 0.00195
O3 -0.00120 0.00535 0.00366
O4 -0.00112 -0.00013 -0.00130
O5 0.00063 0.00762 0.01425
O6 -0.00248 -0.00729 -0.00558
O7 -0.00030 0.00096 0.00311
O8 0.00124 0.00308 0.00363
O9 0.00154 -0.00433 0.00226
O10 0.00590 0.00021 0.00745
O11 -0.00413 -0.00548 0.00818
O12 0.00211 0.00372 -0.00284
O13 0.00355 -0.01248 0.00219
O14 -0.00413 0.01981 0.00242
O15 0.00457 -0.00251 0.00594
O16 -0.00078 0.00145 0.00358
O17 -0.00206 -0.00225 0.00154
O18 -0.00141 -0.00133 0.00436
O19 -0.15922 0.05041 -0.20393
O20 -0.00024 -0.00154 -0.00094
O21 -0.00002 -0.00037 0.00090
O22 -0.00372 -0.00291 -0.00991
O23 0.00035 0.00000 0.00026
O24 0.00964 -0.00294 0.02905
O25 -0.00060 0.00018 0.00021
O26 0.00551 0.00890 -0.01209
O27 0.00606 -0.01110 -0.01504
O28 0.00455 0.00273 0.00805
O29 -0.00300 -0.00227 0.00798
O30 0.00243 0.00384 -0.00980
O31 0.00346 -0.01332 -0.00828
O32 -0.00089 0.01278 0.00158
O33 0.00141 0.00049 0.00297
O34 0.02126 -0.01285 0.00780
O35 0.00238 0.00641 -0.01092
O36 -0.00155 -0.00331 0.00662
Si1 0.00118 0.00236 -0.00633
Si2 -0.00164 0.00027 -0.00911
Si3 0.00106 -0.00175 -0.00468
Si4 -0.00373 0.00259 -0.01076
Si5 0.00256 -0.00816 -0.00056
Si6 0.00108 0.00075 -0.00837
Si7 0.00017 0.00069 -0.00778
Si8 0.00318 0.00515 -0.00815
Si9 -0.00079 -0.00195 0.02467
Si10 -0.00088 -0.00348 -0.00074
Si11 -0.00111 0.00684 0.00866
Si12 -0.00068 -0.01495 -0.01535
Ge1 -0.00094 -0.00081 -0.00566
Ge2 0.00058 -0.00197 0.04771
Ge3 -0.00003 0.00242 0.00316
Ge4 0.11653 -0.02623 0.15218
Sn1 -0.00143 0.00074 -0.00236
Sn2 -0.00355 -0.00418 -0.00351
Sn3 -0.00299 0.00701 -0.00032
Sn4 0.00339 -0.00142 -0.00467

O19 moved by 0.00082 0.00140 -0.01491
O1 -0.00072 0.00004 -0.00325
O2 -0.00086 -0.00326 -0.00425
O3 -0.00077 0.00334 -0.00272
O4 -0.00291 -0.00036 -0.00626
O5 0.00144 0.00621 0.00204
O6 -0.00139 -0.00885 -0.01746
O7 -0.00299 0.00228 -0.00365
O8 0.00342 0.00401 -0.00222
O9 0.00214 -0.00703 -0.00430
O10 0.00379 -0.00039 0.00285
O11 -0.00292 -0.00389 0.00354
O12 0.00312 0.00485 -0.00793
O13 0.00342 -0.01361 -0.00219
O14 -0.00391 0.01786 -0.00209
O15 -0.00126 -0.00027 -0.00149
O16 -0.00247 0.00059 -0.00448
O17 0.00017 -0.00044 -0.00427
O18 0.00387 0.00330 -0.00156
O19 0.17252 -0.05808 0.20777
O20 -0.00140 -0.00208 0.00057
O21 -0.00056 0.00525 0.00028
O22 -0.00149 0.00131 0.00197
O23 -0.00063 0.00945 0.01422
O24 -0.01169 -0.00544 -0.04084
O25 -0.00107 0.00071 -0.00013
O26 -0.00388 -0.00483 0.01455
O27 -0.00537 0.00804 0.01477
O28 -0.00172 0.00075 -0.00147
O29 0.00309 -0.00109 -0.00237
O30 0.00135 0.00228 0.00206
O31 0.00049 -0.00561 0.01064
O32 -0.00124 0.00191 -0.00271
O33 -0.00028 -0.00054 -0.00188
O34 -0.02177 0.01284 -0.01107
O35 -0.00218 -0.00437 0.00467
O36 0.00146 0.00104 0.00027
Si1 0.00058 0.00090 0.00418
Si2 -0.00092 0.00023 0.00332
Si3 0.00144 -0.00120 0.00884
Si4 -0.00301 0.00431 0.00261
Si5 0.00298 -0.00592 0.01190
Si6 0.00032 -0.00012 0.00695
Si7 -0.00131 0.00110 0.00663
Si8 0.00021 -0.00324 0.00177
Si9 -0.00291 -0.00440 -0.01813
Si10 0.00248 0.00308 0.00323
Si11 -0.00020 -0.00133 -0.01314
Si12 -0.00008 0.01027 0.01797
Ge1 -0.00149 -0.00135 0.00591
Ge2 -0.00410 0.00861 -0.04871
Ge3 0.00174 -0.00575 -0.00452
Ge4 -0.12603 0.02958 -0.15444
Sn1 -0.00217 -0.00104 0.00420
Sn2 0.00739 0.00528 0.00270
Sn3 -0.00400 -0.00455 0.00508
Sn4 0.00225 -0.00035 0.00200

O20 moved by 0.01500 0.00002 0.00003
O1 -0.00001 -0.00031 -0.00129
O2 -0.00164 -0.00369 -0.00217
O3 -0.00090 0.00394 -0.00068
O4 -0.00240 -0.00016 -0.00458
O5 0.00118 0.00668 0.00616
O6 -0.00174 -0.00833 -0.01356
O7 -0.00204 0.00181 -0.00128
O8 0.00271 0.00370 -0.00031
O9 0.00196 -0.00612 -0.00215
O10 0.00456 -0.00009 0.00432
O11 -0.00333 -0.00452 0.00498
O12 0.00286 0.00461 -0.00621
O13 0.00344 -0.01329 -0.00072
O14 -0.00403 0.01862 -0.00059
O15 0.00136 -0.00154 0.00086
O16 -0.00198 0.00044 -0.00229
O17 -0.00043 -0.00047 -0.00262
O18 0.00158 0.00128 0.00033
O19 0.00105 -0.00122 -0.00011
O20 -0.44220 -0.22898 0.19496
O21 -0.00065 0.01776 0.01288
O22 -0.00419 -0.00124 -0.00601
O23 0.01728 0.01131 -0.00931
O24 -0.00144 0.00000 -0.00015
O25 0.07975 -0.01332 -0.00354
O26 -0.00045 0.00183 0.00230
O27 0.00031 0.00018 0.00057
O28 -0.00198 0.00644 0.00446
O29 0.00261 0.00385 0.00331
O30 0.00391 0.00298 -0.00746
O31 0.00349 -0.01332 0.00054
O32 0.01722 0.04087 -0.01573
O33 -0.00228 -0.00252 -0.01026
O34 -0.00064 -0.00004 -0.00196
O35 0.00080 0.00214 -0.00433
O36 -0.00067 -0.00175 0.00591
Si1 0.00078 0.00151 0.00094
Si2 -0.00110 0.00031 -0.00080
Si3 0.00137 -0.00150 0.00424
Si4 -0.00326 0.00370 -0.00201
Si5 0.00283 -0.00677 0.00798
Si6 0.00052 0.00028 0.00179
Si7 -0.00084 0.00099 0.00188
Si8 -0.00004 -0.00486 -0.01454
Si9 -0.00316 -0.00543 0.00447
Si10 0.16990 0.05631 -0.14770
Si11 -0.00083 0.01258 0.01124
Si12 0.00553 -0.02244 -0.00116
Ge1 -0.00138 -0.00144 0.00215
Ge2 -0.00029 0.00412 -0.00090
Ge3 0.15578 0.13612 -0.01496
Ge4 0.00091 -0.00304 -0.00337
Sn1 -0.00207 0.00274 0.00215
Sn2 0.00175 -0.00005 0.00064
Sn3 -0.00376 0.00160 0.00339
Sn4 0.00428 -0.00221 0.00027

O20 moved by -0.01500 -0.00002 -0.00003
O1 0.00077 -0.00058 0.00070
O2 -0.00241 -0.00408 -0.00012
O3 -0.00108 0.00476 0.00165
O4 -0.00163 -0.00032 -0.00296
O5 0.00089 0.00717 0.01018
O6 -0.00214 -0.00781 -0.00942
O7 -0.00125 0.00142 0.00077
O8 0.00194 0.00339 0.00174
O9 0.00172 -0.00522 0.00015
O10 0.00514 -0.00010 0.00600
O11 -0.00373 -0.00485 0.00676
O12 0.00236 0.00395 -0.00454
O13 0.00352 -0.01278 0.00074
O14 -0.00401 0.01906 0.00094
O15 0.00194 -0.00122 0.00363
O16 -0.00127 0.00160 0.00143
O17 -0.00146 -0.00223 -0.00009
O18 0.00089 0.00068 0.00250
O19 0.00099 -0.00221 -0.00137
O20 0.44148 0.23425 -0.18185
O21 0.00025 -0.01287 -0.01168
O22 -0.00096 -0.00039 -0.00190
O23 -0.01790 -0.00230 0.02424
O24 -0.00029 -0.00850 -0.01058
O25 -0.08135 0.01368 0.00264
O26 0.00239 0.00240 -0.00002
O27 0.00056 -0.00345 -0.00093
O28 0.00481 -0.00291 0.00215
O29 -0.00252 -0.00714 0.00233
O30 -0.00018 0.00311 -0.00022
O31 0.00057 -0.00588 0.00189
O32 -0.01917 -0.02548 0.01419
O33 0.00314 0.00251 0.01184
O34 -0.00023 0.00021 -0.00147
O35 -0.00062 -0.00012 -0.00189
O36 0.00059 -0.00051 0.00097
Si1 0.00098 0.00175 -0.00315
Si2 -0.00146 0.00019 -0.00504
Si3 0.00113 -0.00145 -0.00013
Si4 -0.00348 0.00319 -0.00619
Si5 0.00272 -0.00732 0.00330
Si6 0.00089 0.00035 -0.00327
Si7 -0.00029 0.00080 -0.00309
Si8 0.00343 0.00677 0.00809
Si9 -0.00048 -0.00088 0.00208
Si10 -0.15849 -0.05279 0.13712
Si11 -0.00055 -0.00697 -0.01587
Si12 -0.00624 0.01753 0.00372
Ge1 -0.00104 -0.00072 -0.00194
Ge2 -0.00161 0.00078 -0.00021
Ge3 -0.16462 -0.15193 0.01374
Ge4 -0.00133 0.00413 0.00591
Sn1 -0.00151 -0.00311 -0.00032
Sn2 0.00212 0.00113 -0.00150
Sn3 -0.00326 0.00087 0.00131
Sn4 0.00129 0.00048 -0.00298

O20 moved by -0.00073 0.01498 0.00001
O1 0.00025 -0.00046 -0.00068
O2 -0.00187 -0.00380 -0.00156
O3 -0.00096 0.00418 0.00001
O4 -0.00226 -0.00015 -0.00405
O5 0.00110 0.00683 0.00736
O6 -0.00185 -0.00818 -0.01236
O7 -0.00180 0.00171 -0.00067
O8 0.00248 0.00360 0.00029
O9 0.00191 -0.00586 -0.00153
O10 0.00475 -0.00011 0.00480
O11 -0.00346 -0.00466 0.00550
O12 0.00280 0.00460 -0.00575
O13 0.00345 -0.01315 -0.00026
O14 -0.00402 0.01876 -0.00015
O15 0.00151 -0.00135 0.00172
O16 -0.00112 -0.00011 -0.00131
O17 -0.00050 -0.00083 -0.00191
O18 0.00128 0.00097 0.00103
O19 0.00051 -0.00031 -0.00039
O20 -0.20475 -0.23244 0.03758
O21 0.00993 0.03683 0.02107
O22 -0.00325 -0.00223 -0.00554
O23 0.00784 0.00153 -0.00426
O24 -0.00104 0.00198 -0.00294
O25 -0.00197 -0.01437 0.00583
O26 0.00077 0.00615 0.00398
O27 0.00014 0.00195 -0.00169
O28 -0.00352 0.01121 0.00368
O29 0.00486 0.00693 0.00391
O30 0.00282 0.00253 -0.00648
O31 0.00240 -0.01333 0.00229
O32 0.02339 0.03660 -0.01716
O33 0.00423 -0.01471 -0.00753
O34 -0.00053 0.00022 -0.00070
O35 0.00076 0.00182 -0.00446
O36 -0.00179 -0.00119 0.00834
Si1 0.00085 0.00166 -0.00028
Si2 -0.00114 0.00032 -0.00214
Si3 0.00129 -0.00151 0.00295
Si4 -0.00337 0.00345 -0.00337
Si5 0.00280 -0.00692 0.00664
Si6 0.00063 0.00029 0.00029
Si7 -0.00069 0.00099 0.00043
Si8 0.00169 -0.01380 -0.02436
Si9 -0.00285 -0.00370 0.00616
Si10 0.02630 0.06177 -0.02672
Si11 0.00040 0.01329 0.00643
Si12 0.00391 -0.02917 0.00319
Ge1 -0.00128 -0.00154 0.00113
Ge2 0.00096 0.00189 -0.00416
Ge3 0.12904 0.14618 0.00331
Ge4 -0.00027 -0.00823 0.00039
Sn1 -0.00136 0.00341 -0.00002
Sn2 0.00176 -0.00034 0.00000
Sn3 -0.00371 0.00166 0.00253
Sn4 0.00256 -0.00082 0.00158

O20 moved by 0.00073 -0.01498 -0.00001
O1 0.00052 -0.00042 0.00010
O2 -0.00218 -0.00397 -0.00073
O3 -0.00102 0.00453 0.00096
O4 -0.00176 -0.00034 -0.00348
O5 0.00097 0.00701 0.00898
O6 -0.00202 -0.00795 -0.01063
O7 -0.00148 0.00152 0.00016
O8 0.00217 0.00348 0.00115
O9 0.00178 -0.00549 -0.00047
O10 0.00495 -0.00007 0.00552
O11 -0.00360 -0.00471 0.00624
O12 0.00242 0.00396 -0.00500
O13 0.00351 -0.01292 0.00028
O14 -0.00402 0.01892 0.00049
O15 0.00179 -0.00141 0.00277
O16 -0.00212 0.00216 0.00045
O17 -0.00141 -0.00188 -0.00079
O18 0.00118 0.00099 0.00180
O19 0.00155 -0.00313 -0.00108
O20 0.21403 0.23560 -0.03918
O21 -0.01085 -0.03311 -0.02038
O22 -0.00193 0.00060 -0.00238
O23 -0.00840 0.00781 0.01891
O24 -0.00068 -0.01051 -0.00778
O25 -0.00009 0.01546 -0.00585
O26 0.00115 -0.00189 -0.00164
O27 0.00075 -0.00521 0.00139
O28 0.00644 -0.00778 0.00289
O29 -0.00486 -0.01033 0.00168
O30 0.00094 0.00358 -0.00122
O31 0.00165 -0.00590 0.00009
O32 -0.02500 -0.02159 0.01579
O33 -0.00319 0.01461 0.00904
O34 -0.00034 -0.00007 -0.00271
O35 -0.00059 0.00020 -0.00176
O36 0.00173 -0.00104 -0.00155
Si1 0.00091 0.00160 -0.00192
Si2 -0.00142 0.00018 -0.00370
Si3 0.00121 -0.00145 0.00116
Si4 -0.00337 0.00344 -0.00483
Si5 0.00274 -0.00717 0.00463
Si6 0.00078 0.00034 -0.00177
Si7 -0.00044 0.00080 -0.00164
Si8 0.00172 0.01581 0.01827
Si9 -0.00080 -0.00265 0.00035
Si10 -0.02551 -0.06322 0.03037
Si11 -0.00176 -0.00768 -0.01095
Si12 -0.00470 0.02446 -0.00066
Ge1 -0.00114 -0.00061 -0.00092
Ge2 -0.00283 0.00309 0.00304
Ge3 -0.13675 -0.15447 -0.00445
Ge4 -0.00019 0.00934 0.00211
Sn1 -0.00225 -0.00382 0.00183
Sn2 0.00211 0.00142 -0.00087
Sn3 -0.00331 0.00081 0.00217
Sn4 0.00303 -0.00088 -0.00429

O20 moved by -0.00082 -0.00140 0.01491
O1 0.00165 -0.00097 0.00293
O2 -0.00326 -0.00450 0.00216
O3 -0.00128 0.00565 0.00421
O4 -0.00074 -0.00005 -0.00101
O5 0.00062 0.00774 0.01462
O6 -0.00255 -0.00726 -0.00492
O7 -0.00037 0.00101 0.00305
O8 0.00109 0.00299 0.00399
O9 0.00148 -0.00427 0.00249
O10 0.00580 -0.00011 0.00786
O11 -0.00417 -0.00528 0.00866
O12 0.00195 0.00346 -0.00287
O13 0.00354 -0.01222 0.00239
O14 -0.00399 0.01957 0.00262
O15 0.00256 -0.00078 0.00673
O16 -0.00020 0.00203 0.00478
O17 -0.00271 -0.00426 0.00198
O18 -0.00006 -0.00020 0.00497
O19 0.00116 -0.00185 -0.00157
O20 0.22395 0.07838 -0.28239
O21 0.00015 -0.00415 -0.01672
O22 -0.00144 -0.00184 0.00116
O23 -0.01833 -0.00522 0.01729
O24 0.00026 -0.00891 -0.01686
O25 -0.02050 0.00831 -0.01473
O26 0.00242 0.00486 -0.00072
O27 0.00101 -0.00659 -0.00030
O28 0.00147 -0.00155 -0.00071
O29 -0.00010 -0.00404 -0.00120
O30 -0.00011 0.00206 0.00091
O31 0.00165 -0.00389 0.00359
O32 -0.01253 -0.00969 -0.00366
O33 -0.01434 0.00026 0.05087
O34 0.00035 0.00077 0.00077
O35 -0.00143 -0.00159 0.00056
O36 0.00258 0.00226 -0.00160
Si1 0.00127 0.00214 -0.00763
Si2 -0.00174 0.00024 -0.00973
Si3 0.00085 -0.00144 -0.00496
Si4 -0.00391 0.00239 -0.01082
Si5 0.00256 -0.00795 -0.00176
Si6 0.00130 0.00042 -0.00887
Si7 0.00026 0.00077 -0.00852
Si8 0.00120 0.00266 0.00941
Si9 -0.00118 0.00257 -0.00323
Si10 -0.14713 -0.04649 0.21383
Si11 0.00073 -0.00384 -0.01898
Si12 -0.00238 0.01188 0.01337
Ge1 -0.00063 -0.00056 -0.00571
Ge2 -0.00184 -0.00299 -0.00256
Ge3 -0.00664 -0.01222 0.05285
Ge4 -0.00375 0.00479 0.01155
Sn1 -0.00127 -0.01073 -0.00410
Sn2 0.00257 0.00149 -0.00401
Sn3 -0.00298 0.00062 -0.00152
Sn4 -0.00284 0.00615 -0.00795

O20 moved by 0.00082 0.00140 -0.01491
O1 -0.00090 0.00009 -0.00354
O2 -0.00078 -0.00326 -0.00447
O3 -0.00069 0.00304 -0.00326
O4 -0.00329 -0.00044 -0.00655
O5 0.00146 0.00610 0.00167
O6 -0.00132 -0.00888 -0.01812
O7 -0.00292 0.00223 -0.00359
O8 0.00357 0.00410 -0.00258
O9 0.00220 -0.00709 -0.00453
O10 0.00389 -0.00007 0.00244
O11 -0.00288 -0.00408 0.00305
O12 0.00328 0.00511 -0.00790
O13 0.00342 -0.01387 -0.00240
O14 -0.00406 0.01810 -0.00230
O15 0.00073 -0.00198 -0.00228
O16 -0.00307 0.00000 -0.00570
O17 0.00082 0.00160 -0.00472
O18 0.00253 0.00217 -0.00216
O19 0.00089 -0.00157 0.00007
O20 -0.24290 -0.08787 0.29426
O21 -0.00065 0.00934 0.01810
O22 -0.00376 0.00019 -0.00907
O23 0.01771 0.01435 -0.00273
O24 -0.00198 0.00044 0.00615
O25 0.01912 -0.00757 0.01498
O26 -0.00048 -0.00061 0.00300
O27 -0.00012 0.00330 -0.00005
O28 0.00138 0.00510 0.00739
O29 0.00018 0.00073 0.00692
O30 0.00388 0.00404 -0.00865
O31 0.00239 -0.01535 -0.00121
O32 0.01063 0.02469 0.00258
O33 0.01599 -0.00033 -0.05148
O34 -0.00123 -0.00061 -0.00423
O35 0.00162 0.00362 -0.00681
O36 -0.00274 -0.00460 0.00860
Si1 0.00049 0.00111 0.00548
Si2 -0.00082 0.00025 0.00395
Si3 0.00165 -0.00151 0.00913
Si4 -0.00283 0.00452 0.00266
Si5 0.00299 -0.00613 0.01310
Si6 0.00011 0.00021 0.00746
Si7 -0.00141 0.00102 0.00737
Si8 0.00222 -0.00081 -0.01613
Si9 -0.00250 -0.00889 0.00980
Si10 0.16390 0.05029 -0.22236
Si11 -0.00204 0.00953 0.01455
Si12 0.00164 -0.01679 -0.01090
Ge1 -0.00180 -0.00159 0.00597
Ge2 -0.00003 0.00793 0.00149
Ge3 0.00964 0.01040 -0.05419
Ge4 0.00331 -0.00371 -0.00899
Sn1 -0.00233 0.01060 0.00596
Sn2 0.00130 -0.00041 0.00318
Sn3 -0.00404 0.00184 0.00626
Sn4 0.00858 -0.00802 0.00531

O21 moved by 0.01500 0.00002 0.00003
O1 0.00028 -0.00036 -0.00047
O2 -0.00195 -0.00385 -0.00135
O3 -0.00097 0.00427 0.00025
O4 -0.00191 -0.00044 -0.00403
O5 0.00104 0.00684 0.00778
O6 -0.00190 -0.00811 -0.01189
O7 -0.00172 0.00165 -0.00046
O8 0.00242 0.00360 0.00049
O9 0.00185 -0.00577 -0.00117
O10 0.00479 -0.00007 0.00500
O11 -0.00348 -0.00464 0.00568
O12 0.00244 0.00405 -0.00538
O13 0.00346 -0.01307 -0.00022
O14 -0.00403 0.01880 0.00002
O15 0.00162 -0.00147 0.00195
O16 -0.00152 0.00142 -0.00071
O17 -0.00072 -0.00129 -0.00138
O18 0.00130 0.00104 0.00117
O19 0.00133 -0.00187 -0.00046
O20 -0.00124 0.00873 0.00112
O21 -0.12738 0.11467 0.02378
O22 -0.00354 -0.00069 -0.00479
O23 0.00006 -0.00208 -0.00343
O24 0.01215 -0.00566 -0.00578
O25 0.01953 -0.01950 0.00379
O26 0.00101 0.00185 0.00158
O27 0.00097 -0.00099 0.00269
O28 0.00771 -0.01938 -0.00664
O29 0.01292 0.01939 0.01609
O30 0.00292 0.00358 -0.00499
O31 0.00200 -0.01166 0.00057
O32 0.00206 0.00543 -0.00116
O33 0.00296 0.00049 0.00158
O34 -0.00052 -0.00013 -0.00172
O35 0.00015 0.00138 -0.00292
O36 -0.00807 -0.00129 -0.00842
Si1 0.00087 0.00158 -0.00066
Si2 -0.00122 0.00008 -0.00238
Si3 0.00127 -0.00147 0.00250
Si4 -0.00321 0.00379 -0.00342
Si5 0.00278 -0.00701 0.00610
Si6 0.00067 0.00033 -0.00022
Si7 -0.00064 0.00084 -0.00014
Si8 0.04491 0.01017 0.01412
Si9 -0.00235 -0.00527 0.00243
Si10 -0.01266 0.00097 0.00327
Si11 0.00026 0.00533 0.00273
Si12 -0.01798 -0.00406 0.00646
Ge1 -0.00140 -0.00087 -0.00005
Ge2 -0.00014 0.00361 -0.00097
Ge3 0.06882 -0.10511 -0.03788
Ge4 -0.00287 0.00278 -0.00196
Sn1 -0.00517 -0.00224 0.00248
Sn2 0.00196 0.00050 -0.00029
Sn3 -0.00360 0.00140 0.00260
Sn4 0.00365 -0.00021 -0.00088

O21 moved by -0.01500 -0.00002 -0.00003
O1 0.00048 -0.00053 -0.00012
O2 -0.00210 -0.00392 -0.00093
O3 -0.00101 0.00444 0.00072
O4 -0.00211 -0.00004 -0.00350
O5 0.00103 0.00700 0.00856
O6 -0.00198 -0.00803 -0.01110
O7 -0.00157 0.00158 -0.00005
O8 0.00223 0.00348 0.00094
O9 0.00183 -0.00558 -0.00083
O10 0.00491 -0.00011 0.00532
O11 -0.00358 -0.00473 0.00606
O12 0.00278 0.00452 -0.00538
O13 0.00351 -0.01301 0.00024
O14 -0.00402 0.01888 0.00032
O15 0.00168 -0.00129 0.00254
O16 -0.00172 0.00061 -0.00017
O17 -0.00117 -0.00138 -0.00134
O18 0.00116 0.00092 0.00166
O19 0.00072 -0.00156 -0.00101
O20 -0.00039 -0.01220 -0.00152
O21 0.12524 -0.11359 -0.02602
O22 -0.00164 -0.00095 -0.00312
O23 -0.00040 0.01159 0.01802
O24 -0.01387 -0.00311 -0.00486
O25 -0.02150 0.02091 -0.00391
O26 0.00091 0.00238 0.00072
O27 -0.00010 -0.00228 -0.00300
O28 -0.00495 0.02273 0.01317
O29 -0.01289 -0.02303 -0.01067
O30 0.00083 0.00252 -0.00272
O31 0.00205 -0.00757 0.00182
O32 -0.00421 0.00940 0.00001
O33 -0.00186 -0.00053 -0.00058
O34 -0.00034 0.00029 -0.00171
O35 0.00003 0.00064 -0.00329
O36 0.00780 -0.00099 0.01554
Si1 0.00090 0.00168 -0.00154
Si2 -0.00134 0.00042 -0.00346
Si3 0.00122 -0.00148 0.00162
Si4 -0.00353 0.00311 -0.00479
Si5 0.00277 -0.00707 0.00518
Si6 0.00074 0.00030 -0.00125
Si7 -0.00050 0.00094 -0.00107
Si8 -0.04082 -0.00706 -0.01836
Si9 -0.00131 -0.00106 0.00410
Si10 0.01435 -0.00153 -0.00071
Si11 -0.00160 0.00032 -0.00723
Si12 0.01727 -0.00078 -0.00377
Ge1 -0.00102 -0.00130 0.00027
Ge2 -0.00173 0.00133 -0.00014
Ge3 -0.06580 0.10433 0.03773
Ge4 0.00244 -0.00169 0.00444
Sn1 0.00165 0.00205 -0.00062
Sn2 0.00191 0.00058 -0.00058
Sn3 -0.00341 0.00107 0.00211
Sn4 0.00200 -0.00159 -0.00178

O21 moved by -0.00073 0.01498 0.00001
O1 0.00065 -0.00059 0.00058
O2 -0.00244 -0.00410 -0.00006
O3 -0.00109 0.00481 0.00174
O4 -0.00191 -0.00045 -0.00297
O5 0.00085 0.00716 0.01038
O6 -0.00215 -0.00777 -0.00937
O7 -0.00123 0.00142 0.00082
O8 0.00197 0.00341 0.00168
O9 0.00171 -0.00504 0.00039
O10 0.00515 -0.00013 0.00603
O11 -0.00374 -0.00488 0.00681
O12 0.00246 0.00437 -0.00427
O13 0.00356 -0.01308 0.00076
O14 -0.00401 0.01905 0.00096
O15 0.00184 -0.00109 0.00371
O16 -0.00212 0.00133 0.00079
O17 0.00002 0.00033 0.00027
O18 0.00089 0.00071 0.00260
O19 0.00034 -0.00127 -0.00358
O20 0.01474 0.03400 -0.00280
O21 0.12738 -0.50726 -0.29830
O22 -0.00072 -0.00113 -0.00086
O23 -0.00697 0.01195 0.02906
O24 -0.00088 -0.00189 -0.01939
O25 -0.02558 0.02126 -0.00941
O26 0.00290 0.00581 -0.00327
O27 0.00110 -0.00682 -0.00238
O28 -0.02404 0.04507 0.02528
O29 0.02006 0.01320 0.01892
O30 -0.00037 0.00196 -0.00012
O31 0.00241 -0.00308 0.00315
O32 -0.00036 0.03174 -0.00707
O33 -0.00266 0.00315 -0.01372
O34 -0.00022 0.00074 -0.00209
O35 -0.00071 -0.00057 -0.00177
O36 -0.00193 -0.01591 0.01168
Si1 0.00099 0.00178 -0.00332
Si2 -0.00143 0.00045 -0.00492
Si3 0.00111 -0.00144 -0.00022
Si4 -0.00339 0.00335 -0.00688
Si5 0.00272 -0.00729 0.00322
Si6 0.00091 0.00032 -0.00344
Si7 -0.00020 0.00056 -0.00311
Si8 0.00927 0.12644 0.12192
Si9 -0.00057 0.00166 0.00174
Si10 -0.00816 -0.02654 0.02685
Si11 -0.00216 -0.00448 -0.01671
Si12 0.01153 -0.02457 0.02310
Ge1 -0.00116 -0.00112 -0.00280
Ge2 -0.00285 -0.00350 0.00174
Ge3 -0.11422 0.29363 0.09798
Ge4 -0.00118 0.00363 0.01774
Sn1 0.00043 0.00770 0.00364
Sn2 0.00228 0.00133 -0.00133
Sn3 -0.00312 0.00044 0.00119
Sn4 0.00428 -0.00877 -0.00060

O21 moved by 0.00073 -0.01498 -0.00001
O1 0.00012 -0.00031 -0.00116
O2 -0.00161 -0.00368 -0.00222
O3 -0.00089 0.00390 -0.00076
O4 -0.00213 -0.00002 -0.00456
O5 0.00122 0.00668 0.00598
O6 -0.00172 -0.00836 -0.01360
O7 -0.00205 0.00181 -0.00133
O8 0.00268 0.00366 -0.00024
O9 0.00197 -0.00630 -0.00240
O10 0.00455 -0.00006 0.00429
O11 -0.00332 -0.00450 0.00494
O12 0.00277 0.00422 -0.00647
O13 0.00341 -0.01300 -0.00074
O14 -0.00404 0.01864 -0.00061
O15 0.00146 -0.00167 0.00079
O16 -0.00110 0.00066 -0.00166
O17 -0.00190 -0.00299 -0.00301
O18 0.00157 0.00125 0.00024
O19 0.00170 -0.00214 0.00208
O20 -0.01585 -0.03646 0.00253
O21 -0.11573 0.49247 0.29763
O22 -0.00444 -0.00052 -0.00703
O23 0.00639 -0.00243 -0.01416
O24 -0.00079 -0.00655 0.00861
O25 0.02322 -0.01998 0.00916
O26 -0.00095 -0.00154 0.00556
O27 -0.00022 0.00352 0.00199
O28 0.02738 -0.04247 -0.01938
O29 -0.02011 -0.01632 -0.01357
O30 0.00410 0.00412 -0.00756
O31 0.00164 -0.01610 -0.00075
O32 -0.00171 -0.01679 0.00588
O33 0.00376 -0.00322 0.01457
O34 -0.00064 -0.00057 -0.00133
O35 0.00088 0.00258 -0.00444
O36 0.00162 0.01366 -0.00404
Si1 0.00077 0.00148 0.00110
Si2 -0.00112 0.00006 -0.00094
Si3 0.00138 -0.00151 0.00431
Si4 -0.00336 0.00353 -0.00136
Si5 0.00283 -0.00680 0.00804
Si6 0.00050 0.00031 0.00194
Si7 -0.00094 0.00123 0.00188
Si8 -0.00663 -0.12737 -0.13692
Si9 -0.00308 -0.00793 0.00478
Si10 0.00958 0.02597 -0.02396
Si11 0.00080 0.01008 0.01211
Si12 -0.01233 0.01950 -0.02049
Ge1 -0.00126 -0.00107 0.00302
Ge2 0.00098 0.00839 -0.00286
Ge3 0.10473 -0.27545 -0.08903
Ge4 0.00072 -0.00259 -0.01510
Sn1 -0.00389 -0.00774 -0.00182
Sn2 0.00160 -0.00025 0.00046
Sn3 -0.00389 0.00202 0.00351
Sn4 0.00138 0.00699 -0.00199

O21 moved by -0.00082 -0.00140 0.01491
O1 0.00169 -0.00143 0.00304
O2 -0.00337 -0.00456 0.00244
O3 -0.00131 0.00578 0.00444
O4 -0.00167 0.00089 -0.00034
O5 0.00062 0.00789 0.01528
O6 -0.00257 -0.00723 -0.00457
O7 -0.00026 0.00094 0.00333
O8 0.00099 0.00287 0.00410
O9 0.00158 -0.00401 0.00239
O10 0.00585 -0.00005 0.00804
O11 -0.00419 -0.00528 0.00882
O12 0.00275 0.00496 -0.00278
O13 0.00349 -0.01263 0.00280
O14 -0.00400 0.01959 0.00281
O15 0.00279 -0.00096 0.00704
O16 0.00028 -0.00172 0.00345
O17 -0.00102 -0.00064 0.00013
O18 -0.00015 -0.00031 0.00510
O19 0.00169 -0.00298 -0.00027
O20 0.00996 0.01544 -0.01483
O21 0.02248 -0.24561 -0.36519
O22 -0.00095 0.00034 -0.00037
O23 -0.01024 0.02517 0.02945
O24 -0.00242 -0.01437 -0.02067
O25 -0.00453 0.00248 -0.01465
O26 0.00170 0.00046 0.00099
O27 0.00312 -0.00332 0.00682
O28 -0.00970 0.02154 -0.00195
O29 0.01670 0.01650 -0.00099
O30 0.00050 0.00296 0.00114
O31 0.00191 -0.00428 0.00302
O32 -0.00078 0.01421 -0.00919
O33 -0.00158 -0.00365 -0.01161
O34 0.00056 0.00028 0.00149
O35 -0.00191 -0.00111 0.00159
O36 -0.01373 0.00052 0.05165
Si1 0.00129 0.00205 -0.00795
Si2 -0.00147 0.00113 -0.01037
Si3 0.00085 -0.00139 -0.00554
Si4 -0.00432 0.00164 -0.01290
Si5 0.00252 -0.00801 -0.00222
Si6 0.00136 0.00039 -0.00957
Si7 0.00031 0.00098 -0.00885
Si8 0.01553 0.11101 0.24489
Si9 -0.00014 -0.00297 -0.00487
Si10 -0.00215 -0.00631 0.02420
Si11 -0.00341 -0.00539 -0.01575
Si12 0.00384 -0.00613 0.03809
Ge1 -0.00082 -0.00318 -0.00485
Ge2 -0.00200 0.00166 -0.00364
Ge3 -0.02903 0.06032 0.06282
Ge4 -0.00625 0.01016 0.00303
Sn1 0.00694 0.01455 -0.00240
Sn2 0.00258 0.00162 -0.00459
Sn3 -0.00309 0.00115 -0.00158
Sn4 0.00316 -0.00196 0.00005

O21 moved by 0.00082 0.00140 -0.01491
O1 -0.00093 0.00055 -0.00365
O2 -0.00067 -0.00321 -0.00475
O3 -0.00067 0.00292 -0.00350
O4 -0.00235 -0.00140 -0.00723
O5 0.00145 0.00594 0.00101
O6 -0.00130 -0.00891 -0.01846
O7 -0.00303 0.00230 -0.00387
O8 0.00367 0.00421 -0.00269
O9 0.00210 -0.00735 -0.00442
O10 0.00384 -0.00013 0.00226
O11 -0.00287 -0.00409 0.00290
O12 0.00246 0.00359 -0.00799
O13 0.00348 -0.01345 -0.00281
O14 -0.00405 0.01808 -0.00249
O15 0.00050 -0.00180 -0.00259
O16 -0.00354 0.00381 -0.00434
O17 -0.00089 -0.00207 -0.00284
O18 0.00263 0.00228 -0.00230
O19 0.00036 -0.00045 -0.00123
O20 -0.01166 -0.01922 0.01433
O21 -0.02156 0.26448 0.38502
O22 -0.00424 -0.00197 -0.00758
O23 0.00965 -0.01548 -0.01475
O24 0.00067 0.00589 0.00992
O25 0.00317 -0.00189 0.01480
O26 0.00024 0.00376 0.00130
O27 -0.00218 0.00006 -0.00703
O28 0.01267 -0.01837 0.00866
O29 -0.01679 -0.02001 0.00678
O30 0.00327 0.00315 -0.00886
O31 0.00214 -0.01496 -0.00065
O32 -0.00134 0.00041 0.00813
O33 0.00277 0.00362 0.01288
O34 -0.00144 -0.00013 -0.00495
O35 0.00209 0.00314 -0.00782
O36 0.01393 -0.00290 -0.04639
Si1 0.00047 0.00120 0.00580
Si2 -0.00109 -0.00064 0.00459
Si3 0.00165 -0.00156 0.00971
Si4 -0.00241 0.00528 0.00477
Si5 0.00303 -0.00607 0.01355
Si6 0.00005 0.00024 0.00815
Si7 -0.00146 0.00080 0.00769
Si8 -0.01374 -0.12274 -0.26778
Si9 -0.00351 -0.00340 0.01142
Si10 0.00370 0.00610 -0.02194
Si11 0.00205 0.01105 0.01135
Si12 -0.00469 0.00134 -0.03573
Ge1 -0.00161 0.00105 0.00508
Ge2 0.00014 0.00331 0.00258
Ge3 0.03083 -0.06327 -0.06514
Ge4 0.00577 -0.00904 -0.00042
Sn1 -0.01064 -0.01503 0.00421
Sn2 0.00129 -0.00054 0.00376
Sn3 -0.00393 0.00132 0.00632
Sn4 0.00249 0.00019 -0.00279

O22 moved by 0.01500 0.00002 0.00003
O1 0.00075 -0.00060 0.00068
O2 -0.00251 -0.00421 0.00011
O3 -0.00091 0.00452 0.00105
O4 -0.00170 -0.00018 -0.00294
O5 0.00091 0.00710 0.01018
O6 -0.00212 -0.00777 -0.00957
O7 -0.00107 0.00133 0.00097
O8 0.00197 0.00340 0.00168
O9 0.00174 -0.00525 0.00005
O10 0.00487 0.00030 0.00585
O11 -0.00336 -0.00461 0.00649
O12 0.00244 0.00408 -0.00456
O13 0.00350 -0.01283 0.00074
O14 -0.00392 0.01938 0.00107
O15 0.00055 -0.00014 0.00477
O16 -0.00127 0.00110 0.00089
O17 -0.00141 -0.00176 -0.00043
O18 0.00054 0.00026 -0.00035
O19 0.00327 -0.00632 -0.00219
O20 -0.00243 -0.00256 0.00081
O21 -0.00125 0.00423 0.00234
O22 -0.56916 0.19612 -0.18066
O23 0.01106 0.01212 0.02993
O24 0.00004 -0.00517 -0.00768
O25 0.00035 -0.00056 0.00313
O26 -0.00158 -0.00273 0.00025
O27 0.00687 -0.02577 -0.01311
O28 0.00139 0.00189 0.00357
O29 0.00019 -0.00163 0.00298
O30 0.11951 0.00810 -0.00800
O31 0.02641 -0.03675 0.01119
O32 -0.00095 0.00603 -0.00003
O33 0.00123 -0.00020 0.00222
O34 -0.00254 -0.00409 -0.00733
O35 -0.00342 -0.01417 0.00385
O36 -0.00033 -0.00129 0.00434
Si1 0.00060 0.00090 -0.00171
Si2 -0.00139 0.00023 -0.00499
Si3 0.00078 -0.00153 -0.00106
Si4 -0.00350 0.00314 -0.00630
Si5 0.00275 -0.00778 0.00337
Si6 0.00076 0.00089 -0.00325
Si7 -0.00033 0.00083 -0.00295
Si8 0.00155 0.00010 -0.00500
Si9 0.11817 -0.13581 0.03144
Si10 -0.00063 0.00137 -0.00110
Si11 0.27695 -0.02116 0.12872
Si12 -0.00035 -0.00106 0.00181
Ge1 -0.00111 -0.00097 -0.00173
Ge2 0.00741 0.02132 0.00601
Ge3 0.00806 -0.00208 -0.01104
Ge4 -0.00587 0.00786 0.00639
Sn1 -0.00182 -0.00026 -0.00042
Sn2 0.00512 0.00437 -0.00045
Sn3 0.00225 -0.00114 0.00247
Sn4 0.00292 -0.00057 -0.00254

O22 moved by -0.01500 -0.00002 -0.00003
O1 0.00001 -0.00028 -0.00129
O2 -0.00153 -0.00356 -0.00242
O3 -0.00106 0.00417 -0.00011
O4 -0.00232 -0.00030 -0.00461
O5 0.00116 0.00674 0.00611
O6 -0.00175 -0.00837 -0.01346
O7 -0.00223 0.00191 -0.00151
O8 0.00269 0.00369 -0.00027
O9 0.00194 -0.00611 -0.00208
O10 0.00483 -0.00049 0.00445
O11 -0.00370 -0.00476 0.00524
O12 0.00278 0.00449 -0.00621
O13 0.00346 -0.01325 -0.00074
O14 -0.00412 0.01830 -0.00074
O15 0.00274 -0.00260 -0.00031
O16 -0.00198 0.00094 -0.00179
O17 -0.00048 -0.00092 -0.00230
O18 0.00195 0.00169 0.00313
O19 -0.00127 0.00296 0.00071
O20 0.00081 -0.00107 -0.00121
O21 0.00068 0.00059 -0.00121
O22 0.58879 -0.18889 0.18585
O23 -0.01125 -0.00282 -0.01587
O24 -0.00178 -0.00331 -0.00300
O25 -0.00204 0.00145 -0.00310
O26 0.00355 0.00701 0.00205
O27 -0.00634 0.02269 0.01288
O28 0.00149 0.00161 0.00305
O29 -0.00015 -0.00173 0.00268
O30 -0.11564 -0.00292 0.00062
O31 -0.02282 0.01822 -0.00921
O32 -0.00119 0.00874 -0.00110
O33 -0.00009 0.00015 -0.00113
O34 0.00170 0.00428 0.00394
O35 0.00329 0.01640 -0.01026
O36 0.00022 -0.00100 0.00256
Si1 0.00114 0.00234 -0.00045
Si2 -0.00116 0.00027 -0.00081
Si3 0.00172 -0.00142 0.00522
Si4 -0.00324 0.00376 -0.00186
Si5 0.00281 -0.00629 0.00796
Si6 0.00065 -0.00026 0.00183
Si7 -0.00081 0.00096 0.00179
Si8 0.00186 0.00186 -0.00138
Si9 -0.11640 0.11930 -0.02285
Si10 0.00224 -0.00180 0.00363
Si11 -0.30749 0.02824 -0.14786
Si12 -0.00042 -0.00377 0.00069
Ge1 -0.00132 -0.00119 0.00198
Ge2 -0.00942 -0.01658 -0.00720
Ge3 -0.00640 -0.00119 0.00980
Ge4 0.00547 -0.00690 -0.00390
Sn1 -0.00177 -0.00003 0.00226
Sn2 -0.00134 -0.00335 -0.00038
Sn3 -0.00920 0.00364 0.00228
Sn4 0.00273 -0.00121 -0.00013

O22 moved by -0.00073 0.01498 0.00001
O1 0.00044 -0.00049 -0.00015
O2 -0.00196 -0.00370 -0.00102
O3 -0.00127 0.00443 0.00177
O4 -0.00197 -0.00021 -0.00362
O5 0.00098 0.00707 0.00863
O6 -0.00205 -0.00822 -0.01131
O7 -0.00180 0.00247 -0.00022
O8 0.00227 0.00349 0.00084
O9 0.00184 -0.00563 -0.00081
O10 0.00539 -0.00180 0.00500
O11 -0.00430 -0.00647 0.00637
O12 0.00259 0.00427 -0.00522
O13 0.00348 -0.01297 0.00012
O14 -0.00369 0.01900 -0.00012
O15 -0.00279 0.00667 0.00330
O16 -0.00155 0.00099 -0.00025
O17 -0.00099 -0.00136 -0.00122
O18 0.00001 -0.00119 0.00563
O19 -0.00450 0.00821 -0.00218
O20 -0.00118 -0.00323 -0.00140
O21 -0.00012 0.00206 0.00165
O22 0.20893 -0.31993 0.04771
O23 0.00218 -0.00573 0.01452
O24 -0.00179 -0.00086 -0.00209
O25 -0.00027 -0.00045 0.00082
O26 0.00483 0.01210 -0.00038
O27 -0.02047 0.04008 0.02317
O28 0.00153 0.00221 0.00364
O29 -0.00006 -0.00146 0.00341
O30 -0.00671 -0.01073 -0.00215
O31 -0.02896 0.01517 -0.01256
O32 -0.00117 0.00843 -0.00106
O33 0.00075 -0.00015 0.00019
O34 -0.00091 0.00962 0.00208
O35 -0.00462 0.03169 -0.02814
O36 -0.00027 -0.00132 0.00392
Si1 0.00152 0.00605 -0.00453
Si2 -0.00130 0.00025 -0.00321
Si3 0.00064 -0.00244 0.00235
Si4 -0.00340 0.00333 -0.00454
Si5 0.00323 -0.00578 0.00631
Si6 0.00084 -0.00059 -0.00143
Si7 -0.00056 0.00099 -0.00092
Si8 0.00190 0.00062 -0.00420
Si9 -0.12354 0.20870 -0.02825
Si10 -0.00024 0.00045 0.00269
Si11 -0.01627 0.06964 -0.01491
Si12 -0.00070 -0.00475 -0.00023
Ge1 -0.00120 -0.00110 -0.00021
Ge2 -0.00461 -0.02761 -0.00087
Ge3 0.00240 0.00255 -0.00238
Ge4 0.00527 -0.02111 -0.00309
Sn1 -0.00177 0.00011 0.00072
Sn2 -0.00482 -0.01364 0.00565
Sn3 -0.00215 -0.00677 -0.00643
Sn4 0.00290 -0.00096 -0.00141

O22 moved by 0.00073 -0.01498 -0.00001
O1 0.00032 -0.00040 -0.00043
O2 -0.00209 -0.00408 -0.00126
O3 -0.00071 0.00428 -0.00081
O4 -0.00206 -0.00027 -0.00392
O5 0.00109 0.00677 0.00772
O6 -0.00183 -0.00792 -0.01168
O7 -0.00148 0.00075 -0.00029
O8 0.00238 0.00359 0.00059
O9 0.00184 -0.00572 -0.00119
O10 0.00430 0.00162 0.00532
O11 -0.00275 -0.00290 0.00536
O12 0.00263 0.00429 -0.00553
O13 0.00349 -0.01311 -0.00011
O14 -0.00435 0.01869 0.00046
O15 0.00609 -0.00945 0.00119
O16 -0.00169 0.00105 -0.00062
O17 -0.00091 -0.00134 -0.00149
O18 0.00245 0.00313 -0.00282
O19 0.00658 -0.01167 0.00071
O20 -0.00049 -0.00043 0.00105
O21 -0.00048 0.00283 -0.00046
O22 -0.23229 0.33444 -0.06026
O23 -0.00223 0.01525 0.00024
O24 0.00010 -0.00767 -0.00871
O25 -0.00138 0.00131 -0.00070
O26 -0.00292 -0.00790 0.00265
O27 0.02195 -0.04421 -0.02417
O28 0.00134 0.00129 0.00298
O29 0.00012 -0.00189 0.00224
O30 0.01110 0.01717 -0.00563
O31 0.03241 -0.03425 0.01462
O32 -0.00097 0.00628 -0.00007
O33 0.00040 0.00010 0.00093
O34 0.00002 -0.00942 -0.00550
O35 0.00513 -0.03022 0.02250
O36 0.00016 -0.00097 0.00299
Si1 0.00024 -0.00280 0.00236
Si2 -0.00125 0.00024 -0.00263
Si3 0.00186 -0.00051 0.00176
Si4 -0.00335 0.00357 -0.00367
Si5 0.00231 -0.00832 0.00497
Si6 0.00057 0.00123 -0.00005
Si7 -0.00058 0.00079 -0.00029
Si8 0.00150 0.00130 -0.00222
Si9 0.13454 -0.23033 0.03857
Si10 0.00182 -0.00081 -0.00023
Si11 0.01710 -0.06408 0.01154
Si12 -0.00006 -0.00003 0.00277
Ge1 -0.00122 -0.00106 0.00043
Ge2 0.00283 0.03263 -0.00016
Ge3 -0.00059 -0.00584 0.00087
Ge4 -0.00575 0.02221 0.00567
Sn1 -0.00183 -0.00040 0.00110
Sn2 0.00875 0.01474 -0.00655
Sn3 -0.00491 0.00927 0.01108
Sn4 0.00275 -0.00082 -0.00128

O22 moved by -0.00082 -0.00140 0.01491
O1 0.00135 -0.00088 0.00228
O2 -0.00299 -0.00429 0.00148
O3 -0.00137 0.00543 0.00395
O4 -0.00123 -0.00008 -0.00164
O5 0.00066 0.00761 0.01335
O6 -0.00239 -0.00745 -0.00631
O7 -0.00074 0.00123 0.00221
O8 0.00137 0.00311 0.00326
O9 0.00159 -0.00452 0.00180
O10 0.00551 -0.00041 0.00742
O11 -0.00407 -0.00499 0.00780
O12 0.00219 0.00378 -0.00325
O13 0.00353 -0.01253 0.00189
O14 -0.00386 0.01932 0.00207
O15 0.00101 -0.00057 0.00603
O16 -0.00074 0.00126 0.00303
O17 -0.00209 -0.00237 0.00107
O18 0.00124 0.00251 0.00624
O19 -0.00181 -0.00144 -0.00655
O20 -0.00274 -0.00331 0.00468
O21 -0.00109 0.00537 0.00422
O22 -0.16899 0.06317 -0.17089
O23 0.02321 0.01339 0.02946
O24 -0.00068 -0.00313 -0.00631
O25 0.00075 -0.00090 0.00462
O26 0.00191 0.00217 -0.00210
O27 -0.00800 0.01744 -0.00457
O28 0.00165 0.00214 0.00454
O29 0.00009 -0.00166 0.00406
O30 -0.00005 0.00114 -0.02326
O31 0.01460 -0.02310 -0.00595
O32 -0.00128 0.00562 0.00064
O33 0.00162 -0.00026 0.00508
O34 -0.00369 -0.00288 -0.01263
O35 0.00759 -0.03255 0.00588
O36 -0.00090 -0.00178 0.00589
Si1 0.00212 0.00301 -0.00731
Si2 -0.00158 0.00028 -0.00830
Si3 0.00068 -0.00148 -0.00355
Si4 -0.00371 0.00266 -0.00975
Si5 0.00229 -0.00772 -0.00040
Si6 0.00134 0.00005 -0.00723
Si7 0.00006 0.00077 -0.00687
Si8 0.00175 -0.00040 -0.00802
Si9 0.02285 -0.04527 0.06691
Si10 0.00088 0.00292 -0.00537
Si11 0.09736 -0.00717 0.10378
Si12 -0.00067 -0.00137 -0.00024
Ge1 -0.00095 -0.00087 -0.00472
Ge2 0.00292 0.01195 0.01539
Ge3 0.00540 -0.00290 -0.01685
Ge4 0.00128 -0.00280 0.00676
Sn1 -0.00170 -0.00030 -0.00242
Sn2 0.00768 0.00859 -0.00090
Sn3 -0.00219 -0.00524 0.00405
Sn4 0.00301 -0.00025 -0.00446

O22 moved by 0.00082 0.00140 -0.01491
O1 -0.00059 0.00000 -0.00288
O2 -0.00105 -0.00347 -0.00378
O3 -0.00061 0.00327 -0.00298
O4 -0.00280 -0.00040 -0.00591
O5 0.00141 0.00623 0.00296
O6 -0.00148 -0.00869 -0.01670
O7 -0.00256 0.00201 -0.00274
O8 0.00328 0.00397 -0.00184
O9 0.00209 -0.00683 -0.00382
O10 0.00418 0.00022 0.00288
O11 -0.00299 -0.00438 0.00392
O12 0.00304 0.00478 -0.00751
O13 0.00344 -0.01355 -0.00189
O14 -0.00419 0.01836 -0.00174
O15 0.00226 -0.00216 -0.00155
O16 -0.00251 0.00078 -0.00392
O17 0.00019 -0.00031 -0.00380
O18 0.00120 -0.00050 -0.00333
O19 0.00384 -0.00195 0.00507
O20 0.00111 -0.00031 -0.00512
O21 0.00051 -0.00055 -0.00307
O22 0.16735 -0.06526 0.16328
O23 -0.02412 -0.00434 -0.01551
O24 -0.00106 -0.00536 -0.00435
O25 -0.00242 0.00179 -0.00458
O26 0.00002 0.00210 0.00441
O27 0.00884 -0.02067 0.00436
O28 0.00123 0.00136 0.00210
O29 -0.00005 -0.00170 0.00161
O30 0.00399 0.00500 0.01542
O31 -0.01073 0.00393 0.00841
O32 -0.00085 0.00916 -0.00176
O33 -0.00048 0.00021 -0.00400
O34 0.00280 0.00305 0.00918
O35 -0.00721 0.03408 -0.01203
O36 0.00080 -0.00051 0.00101
Si1 -0.00035 0.00028 0.00512
Si2 -0.00098 0.00021 0.00249
Si3 0.00181 -0.00147 0.00771
Si4 -0.00303 0.00424 0.00158
Si5 0.00325 -0.00635 0.01172
Si6 0.00007 0.00057 0.00579
Si7 -0.00120 0.00101 0.00570
Si8 0.00166 0.00236 0.00163
Si9 -0.02699 0.03992 -0.06138
Si10 0.00069 -0.00336 0.00791
Si11 -0.10127 0.01307 -0.10737
Si12 -0.00010 -0.00347 0.00271
Ge1 -0.00148 -0.00129 0.00496
Ge2 -0.00474 -0.00701 -0.01646
Ge3 -0.00371 -0.00035 0.01565
Ge4 -0.00168 0.00375 -0.00430
Sn1 -0.00190 0.00002 0.00426
Sn2 -0.00381 -0.00755 0.00008
Sn3 -0.00482 0.00763 0.00064
Sn4 0.00264 -0.00153 0.00178

O23 moved by 0.01500 0.00002 0.00003
O1 0.00019 -0.00035 -0.00080
O2 -0.00182 -0.00377 -0.00166
O3 -0.00097 0.00412 -0.00003
O4 -0.00215 -0.00029 -0.00422
O5 0.00110 0.00679 0.00714
O6 -0.00183 -0.00820 -0.01258
O7 -0.00185 0.00177 -0.00079
O8 0.00252 0.00363 0.00020
O9 0.00190 -0.00592 -0.00156
O10 0.00471 -0.00017 0.00475
O11 -0.00345 -0.00469 0.00531
O12 0.00268 0.00434 -0.00579
O13 0.00347 -0.01313 -0.00038
O14 -0.00399 0.01877 -0.00023
O15 0.00111 -0.00106 0.00162
O16 -0.00177 0.00098 -0.00118
O17 -0.00081 -0.00118 -0.00182
O18 0.00125 0.00113 0.00121
O19 0.00204 -0.00234 -0.00025
O20 0.01691 0.00732 -0.01671
O21 -0.00003 -0.00428 -0.01007
O22 0.00857 0.00194 0.02091
O23 -0.13268 -0.01457 0.13826
O24 -0.00044 -0.00201 -0.00192
O25 -0.00121 -0.00251 0.01033
O26 0.00021 0.00166 0.00227
O27 0.01457 -0.00324 0.00056
O28 0.00247 0.00063 0.00348
O29 -0.00101 -0.00221 0.00298
O30 0.00976 0.00393 -0.02749
O31 -0.00590 -0.02289 -0.00321
O32 0.00088 0.00936 -0.00043
O33 0.00164 -0.00027 -0.00170
O34 -0.00127 -0.00061 -0.00280
O35 0.00187 0.00053 -0.00312
O36 0.00038 -0.00093 0.00168
Si1 0.00106 0.00192 -0.00022
Si2 -0.00121 0.00021 -0.00183
Si3 0.00124 -0.00156 0.00315
Si4 -0.00329 0.00362 -0.00294
Si5 0.00272 -0.00691 0.00691
Si6 0.00062 0.00026 0.00054
Si7 -0.00071 0.00093 0.00066
Si8 0.00306 0.00432 0.00093
Si9 -0.01947 0.00073 0.00231
Si10 -0.01048 0.00244 0.00439
Si11 0.03970 0.01341 0.00575
Si12 -0.00074 -0.00397 -0.00246
Ge1 -0.00128 -0.00105 0.00104
Ge2 0.00138 0.00498 -0.00146
Ge3 0.07417 0.01174 -0.12216
Ge4 -0.00321 -0.00235 0.00004
Sn1 -0.00246 -0.00030 0.00150
Sn2 0.00243 0.00030 0.00034
Sn3 -0.00372 0.00006 0.00217
Sn4 0.00316 -0.00106 -0.00067

O23 moved by -0.01500 -0.00002 -0.00003
O1 0.00056 -0.00053 0.00018
O2 -0.00221 -0.00399 -0.00066
O3 -0.00100 0.00457 0.00096
O4 -0.00188 -0.00020 -0.00335
O5 0.00097 0.00704 0.00914
O6 -0.00204 -0.00794 -0.01048
O7 -0.00145 0.00147 0.00024
O8 0.00214 0.00346 0.00120
O9 0.00179 -0.00544 -0.00048
O10 0.00498 -0.00001 0.00554
O11 -0.00360 -0.00468 0.00640
O12 0.00255 0.00423 -0.00499
O13 0.00349 -0.01295 0.00037
O14 -0.00406 0.01891 0.00055
O15 0.00218 -0.00171 0.00283
O16 -0.00149 0.00106 0.00027
O17 -0.00108 -0.00150 -0.00092
O18 0.00122 0.00084 0.00158
O19 0.00004 -0.00112 -0.00119
O20 -0.01826 -0.01063 0.01592
O21 -0.00048 0.00896 0.01101
O22 -0.01375 -0.00351 -0.02854
O23 0.13352 0.02537 -0.11774
O24 -0.00129 -0.00650 -0.00872
O25 -0.00047 0.00342 -0.01041
O26 0.00169 0.00255 0.00007
O27 -0.01365 -0.00023 -0.00065
O28 0.00042 0.00285 0.00314
O29 0.00105 -0.00115 0.00267
O30 -0.00591 0.00217 0.01997
O31 0.01000 0.00339 0.00547
O32 -0.00299 0.00544 -0.00070
O33 -0.00049 0.00022 0.00274
O34 0.00039 0.00075 -0.00064
O35 -0.00168 0.00152 -0.00310
O36 -0.00047 -0.00135 0.00520
Si1 0.00070 0.00133 -0.00192
Si2 -0.00134 0.00029 -0.00394
Si3 0.00126 -0.00140 0.00104
Si4 -0.00345 0.00328 -0.00519
Si5 0.00283 -0.00716 0.00445
Si6 0.00078 0.00037 -0.00194
Si7 -0.00043 0.00086 -0.00180
Si8 0.00034 -0.00235 -0.00728
Si9 0.01576 -0.00723 0.00417
Si10 0.01197 -0.00287 -0.00177
Si11 -0.04159 -0.00919 -0.01272
Si12 -0.00002 -0.00088 0.00491
Ge1 -0.00114 -0.00110 -0.00077
Ge2 -0.00315 0.00012 0.00031
Ge3 -0.07348 -0.01479 0.11737
Ge4 0.00274 0.00348 0.00239
Sn1 -0.00114 0.00002 0.00036
Sn2 0.00144 0.00077 -0.00118
Sn3 -0.00331 0.00242 0.00257
Sn4 0.00249 -0.00072 -0.00199

O23 moved by -0.00073 0.01498 0.00001
O1 0.00072 -0.00063 0.00061
O2 -0.00238 -0.00404 -0.00019
O3 -0.00110 0.00474 0.00166
O4 -0.00180 -0.00015 -0.00298
O5 0.00090 0.00717 0.01006
O6 -0.00212 -0.00785 -0.00963
O7 -0.00130 0.00153 0.00067
O8 0.00198 0.00338 0.00162
O9 0.00176 -0.00524 0.00000
O10 0.00517 -0.00030 0.00590
O11 -0.00380 -0.00505 0.00673
O12 0.00251 0.00422 -0.00460
O13 0.00350 -0.01289 0.00070
O14 -0.00398 0.01905 0.00083
O15 0.00151 -0.00050 0.00374
O16 -0.00133 0.00091 0.00075
O17 -0.00116 -0.00139 -0.00057
O18 0.00062 0.00040 0.00285
O19 -0.00223 0.00755 -0.00482
O20 0.00513 -0.00510 -0.00911
O21 -0.00710 0.00957 0.02168
O22 0.00433 -0.01115 0.00317
O23 -0.01251 -0.16691 -0.15904
O24 0.00140 0.00209 -0.00525
O25 0.00168 -0.00706 -0.00275
O26 0.00487 0.00849 -0.00213
O27 -0.00360 0.00151 -0.01017
O28 0.00047 0.00515 0.00464
O29 0.00118 0.00009 0.00409
O30 0.00275 -0.00655 -0.00627
O31 0.00072 0.03495 0.02782
O32 -0.00134 0.01098 -0.00168
O33 0.00062 -0.00026 -0.00102
O34 0.00105 0.00398 0.00034
O35 0.00052 -0.00042 -0.00502
O36 -0.00126 -0.00223 0.00771
Si1 0.00103 0.00219 -0.00333
Si2 -0.00138 0.00033 -0.00485
Si3 0.00107 -0.00156 0.00013
Si4 -0.00351 0.00313 -0.00626
Si5 0.00277 -0.00715 0.00362
Si6 0.00090 0.00024 -0.00310
Si7 -0.00033 0.00085 -0.00284
Si8 -0.00042 -0.00478 -0.01299
Si9 -0.00288 0.01010 0.01353
Si10 -0.00007 -0.00143 0.00667
Si11 0.00839 0.12513 0.14509
Si12 0.00073 -0.00823 0.00006
Ge1 -0.00113 -0.00118 -0.00160
Ge2 -0.00822 -0.02088 0.00195
Ge3 0.00947 0.03069 -0.02313
Ge4 -0.00398 -0.01533 0.00882
Sn1 -0.00093 0.00159 -0.00017
Sn2 0.00222 -0.00086 -0.00054
Sn3 -0.00322 0.00055 0.00048
Sn4 0.00309 -0.00143 -0.00187

O23 moved by 0.00073 -0.01498 -0.00001
O1 0.00004 -0.00026 -0.00120
O2 -0.00167 -0.00373 -0.00210
O3 -0.00088 0.00396 -0.00070
O4 -0.00222 -0.00034 -0.00457
O5 0.00117 0.00667 0.00627
O6 -0.00175 -0.00828 -0.01337
O7 -0.00199 0.00170 -0.00119
O8 0.00267 0.00370 -0.00020
O9 0.00193 -0.00611 -0.00201
O10 0.00452 0.00011 0.00441
O11 -0.00326 -0.00432 0.00500
O12 0.00271 0.00434 -0.00616
O13 0.00347 -0.01319 -0.00069
O14 -0.00406 0.01864 -0.00049
O15 0.00179 -0.00226 0.00074
O16 -0.00192 0.00113 -0.00163
O17 -0.00074 -0.00130 -0.00214
O18 0.00184 0.00155 -0.00002
O19 0.00425 -0.01094 0.00335
O20 -0.00677 0.00140 0.00873
O21 0.00670 -0.00480 -0.02076
O22 -0.00955 0.00938 -0.01120
O23 0.01312 0.17609 0.16351
O24 -0.00317 -0.01067 -0.00554
O25 -0.00331 0.00790 0.00284
O26 -0.00291 -0.00422 0.00442
O27 0.00454 -0.00471 0.00991
O28 0.00240 -0.00166 0.00197
O29 -0.00113 -0.00344 0.00156
O30 0.00107 0.01259 -0.00151
O31 0.00313 -0.05316 -0.02465
O32 -0.00080 0.00371 0.00054
O33 0.00054 0.00020 0.00215
O34 -0.00188 -0.00379 -0.00370
O35 -0.00033 0.00248 -0.00122
O36 0.00116 -0.00005 -0.00083
Si1 0.00073 0.00107 0.00115
Si2 -0.00118 0.00017 -0.00097
Si3 0.00143 -0.00139 0.00400
Si4 -0.00323 0.00377 -0.00193
Si5 0.00278 -0.00693 0.00768
Si6 0.00051 0.00039 0.00164
Si7 -0.00081 0.00093 0.00164
Si8 0.00382 0.00670 0.00660
Si9 -0.00079 -0.01658 -0.00698
Si10 0.00165 0.00109 -0.00419
Si11 -0.00944 -0.11882 -0.14248
Si12 -0.00150 0.00346 0.00250
Ge1 -0.00129 -0.00097 0.00183
Ge2 0.00627 0.02571 -0.00307
Ge3 -0.00895 -0.03489 0.02422
Ge4 0.00360 0.01637 -0.00631
Sn1 -0.00268 -0.00189 0.00199
Sn2 0.00165 0.00190 -0.00032
Sn3 -0.00381 0.00195 0.00423
Sn4 0.00255 -0.00034 -0.00082

O23 moved by -0.00082 -0.00140 0.01491
O1 0.00255 -0.00144 0.00540
O2 -0.00417 -0.00494 0.00456
O3 -0.00149 0.00669 0.00702
O4 -0.00029 0.00026 0.00090
O5 0.00027 0.00835 0.01943
O6 -0.00302 -0.00668 0.00000
O7 0.00052 0.00057 0.00542
O8 0.00022 0.00260 0.00629
O9 0.00129 -0.00318 0.00503
O10 0.00646 -0.00024 0.00982
O11 -0.00464 -0.00561 0.01096
O12 0.00173 0.00321 -0.00082
O13 0.00355 -0.01189 0.00414
O14 -0.00395 0.01997 0.00441
O15 0.00288 -0.00006 0.00997
O16 0.00073 0.00101 0.00702
O17 -0.00368 -0.00382 0.00369
O18 -0.00029 -0.00026 0.00743
O19 -0.00109 -0.00111 -0.00736
O20 -0.01890 -0.01425 0.00953
O21 -0.01018 0.02288 0.02246
O22 0.01896 0.00835 0.01848
O23 0.13039 -0.14082 -0.73624
O24 0.00203 -0.00463 -0.02489
O25 0.01571 -0.01455 0.03464
O26 0.00575 0.00439 -0.00867
O27 0.00049 -0.01523 -0.01587
O28 -0.00120 0.00523 0.00235
O29 0.00302 0.00052 0.00155
O30 -0.02677 0.00147 0.04068
O31 0.00293 0.02158 -0.00073
O32 -0.00212 -0.00457 -0.00288
O33 0.00630 -0.00323 0.01051
O34 -0.00002 0.00155 -0.00352
O35 -0.00507 -0.00839 0.00221
O36 -0.00139 -0.00083 0.00896
Si1 0.00132 0.00227 -0.01276
Si2 -0.00188 0.00030 -0.01477
Si3 0.00055 -0.00134 -0.01002
Si4 -0.00416 0.00163 -0.01636
Si5 0.00256 -0.00838 -0.00745
Si6 0.00177 0.00037 -0.01485
Si7 0.00079 0.00069 -0.01436
Si8 -0.00162 -0.01144 -0.01579
Si9 0.01160 0.02810 0.01058
Si10 -0.01166 0.02180 -0.00516
Si11 0.01023 0.13754 0.31218
Si12 0.00046 0.00429 0.01550
Ge1 -0.00065 -0.00071 -0.01009
Ge2 -0.00777 -0.01005 0.00993
Ge3 -0.11798 -0.03650 0.30276
Ge4 -0.00328 0.00561 0.03266
Sn1 -0.00244 -0.00114 -0.00739
Sn2 0.00285 0.00498 -0.00526
Sn3 -0.00141 -0.00301 -0.00339
Sn4 0.00324 0.00212 -0.00786

O23 moved by 0.00082 0.00140 -0.01491
O1 -0.00180 0.00056 -0.00603
O2 0.00013 -0.00282 -0.00688
O3 -0.00049 0.00199 -0.00609
O4 -0.00374 -0.00074 -0.00847
O5 0.00180 0.00548 -0.00317
O6 -0.00085 -0.00946 -0.02307
O7 -0.00382 0.00266 -0.00598
O8 0.00444 0.00449 -0.00490
O9 0.00239 -0.00818 -0.00708
O10 0.00323 0.00006 0.00047
O11 -0.00241 -0.00375 0.00075
O12 0.00350 0.00536 -0.00997
O13 0.00342 -0.01420 -0.00416
O14 -0.00409 0.01771 -0.00409
O15 0.00041 -0.00271 -0.00553
O16 -0.00400 0.00103 -0.00794
O17 0.00180 0.00114 -0.00643
O18 0.00278 0.00224 -0.00465
O19 0.00314 -0.00232 0.00589
O20 0.01763 0.01090 -0.00993
O21 0.01003 -0.01850 -0.02179
O22 -0.02386 -0.00964 -0.02626
O23 -0.14594 0.13226 0.75540
O24 -0.00375 -0.00383 0.01435
O25 -0.01790 0.01583 -0.03573
O26 -0.00385 -0.00016 0.01100
O27 0.00033 0.01207 0.01541
O28 0.00411 -0.00178 0.00429
O29 -0.00301 -0.00390 0.00412
O30 0.02986 0.00472 -0.04708
O31 0.00114 -0.04121 0.00273
O32 -0.00001 0.01942 0.00180
O33 -0.00523 0.00322 -0.00946
O34 -0.00089 -0.00142 0.00002
O35 0.00524 0.01040 -0.00847
O36 0.00130 -0.00146 -0.00209
Si1 0.00044 0.00098 0.01064
Si2 -0.00067 0.00020 0.00902
Si3 0.00195 -0.00161 0.01422
Si4 -0.00258 0.00529 0.00825
Si5 0.00299 -0.00569 0.01881
Si6 -0.00036 0.00025 0.01348
Si7 -0.00193 0.00109 0.01324
Si8 0.00505 0.01347 0.00948
Si9 -0.01515 -0.03432 -0.00381
Si10 0.01344 -0.02239 0.00757
Si11 -0.01013 -0.11665 -0.29450
Si12 -0.00125 -0.00914 -0.01316
Ge1 -0.00178 -0.00145 0.01037
Ge2 0.00602 0.01518 -0.01103
Ge3 0.13341 0.03552 -0.33036
Ge4 0.00283 -0.00467 -0.03031
Sn1 -0.00114 0.00085 0.00928
Sn2 0.00100 -0.00388 0.00445
Sn3 -0.00561 0.00544 0.00814
Sn4 0.00240 -0.00393 0.00521

O24 moved by 0.01500 0.00002 0.00003
O1 0.00022 -0.00032 -0.00072
O2 -0.00185 -0.00380 -0.00159
O3 -0.00095 0.00417 -0.00001
O4 -0.00213 -0.00034 -0.00411
O5 0.00111 0.00681 0.00725
O6 -0.00186 -0.00817 -0.01236
O7 -0.00182 0.00170 -0.00070
O8 0.00249 0.00362 0.00031
O9 0.00186 -0.00588 -0.00140
O10 0.00473 -0.00011 0.00479
O11 -0.00346 -0.00463 0.00551
O12 0.00269 0.00426 -0.00588
O13 0.00351 -0.01307 -0.00032
O14 -0.00403 0.01875 -0.00017
O15 0.00155 -0.00148 0.00158
O16 -0.00217 0.00140 -0.00089
O17 -0.00113 -0.00128 -0.00137
O18 0.00135 0.00116 0.00096
O19 0.00083 -0.00422 0.00988
O20 -0.00136 -0.00199 0.00082
O21 0.01272 0.00307 -0.00037
O22 -0.00169 -0.00171 -0.00381
O23 0.00029 0.00701 0.01027
O24 -0.13942 -0.03266 0.11028
O25 -0.00022 0.00008 0.00029
O26 0.01950 0.01205 -0.01581
O27 0.00041 -0.00693 -0.00905
O28 0.01398 0.00445 0.02781
O29 0.00676 -0.00037 -0.02132
O30 0.00096 0.00276 -0.00374
O31 0.00383 -0.00764 0.00145
O32 -0.00910 -0.00282 -0.00431
O33 -0.00015 -0.00067 -0.00038
O34 0.00043 -0.00031 -0.00383
O35 0.00037 0.00123 -0.00464
O36 0.00165 -0.00180 0.00333
Si1 0.00081 0.00161 -0.00027
Si2 -0.00131 0.00017 -0.00206
Si3 0.00131 -0.00151 0.00301
Si4 -0.00340 0.00353 -0.00306
Si5 0.00282 -0.00690 0.00663
Si6 0.00061 0.00031 0.00037
Si7 -0.00066 0.00089 0.00042
Si8 -0.01564 0.00574 -0.00325
Si9 -0.00036 -0.00041 0.00696
Si10 0.00216 0.00195 0.00070
Si11 -0.00080 0.00105 -0.00561
Si12 0.04335 0.01406 0.02455
Ge1 -0.00099 -0.00070 0.00089
Ge2 -0.01227 0.00627 0.00132
Ge3 -0.00133 -0.00472 -0.00176
Ge4 0.07619 0.00738 -0.11949
Sn1 -0.00123 -0.00046 0.00161
Sn2 0.00127 0.00053 -0.00001
Sn3 -0.00315 0.00107 0.00297
Sn4 0.00269 -0.00216 -0.00171

O24 moved by -0.01500 -0.00002 -0.00003
O1 0.00055 -0.00057 0.00013
O2 -0.00220 -0.00398 -0.00068
O3 -0.00103 0.00454 0.00099
O4 -0.00189 -0.00015 -0.00342
O5 0.00096 0.00703 0.00910
O6 -0.00201 -0.00796 -0.01062
O7 -0.00147 0.00152 0.00019
O8 0.00216 0.00346 0.00113
O9 0.00182 -0.00546 -0.00060
O10 0.00497 -0.00008 0.00554
O11 -0.00360 -0.00474 0.00623
O12 0.00253 0.00430 -0.00486
O13 0.00345 -0.01301 0.00034
O14 -0.00402 0.01894 0.00051
O15 0.00175 -0.00128 0.00292
O16 -0.00107 0.00064 0.00003
O17 -0.00077 -0.00141 -0.00133
O18 0.00111 0.00079 0.00188
O19 0.00124 0.00078 -0.01122
O20 -0.00024 -0.00160 -0.00127
O21 -0.01329 0.00195 0.00129
O22 -0.00351 0.00008 -0.00412
O23 -0.00056 0.00238 0.00405
O24 0.13622 0.02277 -0.12707
O25 -0.00150 0.00086 -0.00027
O26 -0.01786 -0.00816 0.01849
O27 0.00039 0.00381 0.00891
O28 -0.01115 -0.00103 -0.02153
O29 -0.00682 -0.00298 0.02682
O30 0.00282 0.00335 -0.00399
O31 0.00020 -0.01166 0.00092
O32 0.00694 0.01784 0.00329
O33 0.00130 0.00065 0.00147
O34 -0.00131 0.00048 0.00045
O35 -0.00019 0.00079 -0.00157
O36 -0.00177 -0.00052 0.00357
Si1 0.00096 0.00165 -0.00194
Si2 -0.00125 0.00033 -0.00379
Si3 0.00119 -0.00144 0.00109
Si4 -0.00334 0.00337 -0.00516
Si5 0.00272 -0.00718 0.00463
Si6 0.00080 0.00032 -0.00186
Si7 -0.00047 0.00090 -0.00165
Si8 0.01913 -0.00364 -0.00306
Si9 -0.00330 -0.00595 -0.00045
Si10 -0.00066 -0.00255 0.00187
Si11 -0.00055 0.00465 0.00119
Si12 -0.04321 -0.01759 -0.01981
Ge1 -0.00143 -0.00145 -0.00070
Ge2 0.01048 -0.00131 -0.00251
Ge3 0.00306 0.00139 0.00059
Ge4 -0.07565 -0.00636 0.12572
Sn1 -0.00237 0.00017 0.00021
Sn2 0.00261 0.00054 -0.00087
Sn3 -0.00387 0.00141 0.00173
Sn4 0.00297 0.00037 -0.00099

O24 moved by -0.00073 0.01498 0.00001
O1 0.00070 -0.00050 0.00062
O2 -0.00240 -0.00408 -0.00017
O3 -0.00107 0.00475 0.00157
O4 -0.00167 -0.00042 -0.00302
O5 0.00089 0.00713 0.01009
O6 -0.00212 -0.00780 -0.00953
O7 -0.00127 0.00140 0.00072
O8 0.00198 0.00342 0.00165
O9 0.00172 -0.00520 0.00018
O10 0.00508 -0.00003 0.00599
O11 -0.00367 -0.00478 0.00669
O12 0.00235 0.00389 -0.00449
O13 0.00354 -0.01288 0.00066
O14 -0.00401 0.01903 0.00091
O15 0.00195 -0.00146 0.00348
O16 -0.00180 0.00187 0.00100
O17 -0.00149 -0.00185 0.00001
O18 0.00097 0.00083 0.00232
O19 0.00473 -0.00979 -0.00056
O20 0.00345 0.00464 -0.00412
O21 -0.00219 0.00463 -0.00947
O22 -0.00357 0.00259 -0.00258
O23 0.00210 0.01111 0.00740
O24 -0.02150 -0.16932 -0.16888
O25 -0.00440 0.00985 -0.00355
O26 0.00896 -0.00062 -0.00926
O27 -0.00590 0.00468 0.01993
O28 0.00833 -0.00867 0.00977
O29 0.00037 -0.01197 0.00216
O30 0.00306 0.00487 -0.00260
O31 0.00162 -0.00596 -0.00016
O32 0.00065 0.05031 0.02488
O33 0.00225 0.00458 0.00252
O34 0.00000 -0.00041 -0.00304
O35 -0.00101 -0.00013 0.00117
O36 0.00023 -0.00274 0.00166
Si1 0.00099 0.00160 -0.00293
Si2 -0.00145 0.00018 -0.00480
Si3 0.00115 -0.00141 -0.00004
Si4 -0.00344 0.00334 -0.00615
Si5 0.00268 -0.00736 0.00335
Si6 0.00088 0.00037 -0.00314
Si7 -0.00030 0.00070 -0.00296
Si8 0.00160 0.01480 0.00705
Si9 -0.00424 -0.00881 -0.00670
Si10 -0.00600 -0.02546 0.00437
Si11 0.00084 -0.00336 -0.00359
Si12 0.01248 0.11753 0.13543
Ge1 -0.00107 -0.00056 -0.00213
Ge2 -0.00283 0.00283 0.00587
Ge3 -0.00261 -0.01672 0.00710
Ge4 0.00344 0.03151 -0.01227
Sn1 -0.00158 -0.00138 0.00086
Sn2 0.00272 0.00223 -0.00172
Sn3 -0.00320 0.00078 0.00168
Sn4 0.00307 -0.00177 -0.00326

O24 moved by 0.00073 -0.01498 -0.00001
O1 0.00005 -0.00038 -0.00123
O2 -0.00164 -0.00369 -0.00214
O3 -0.00091 0.00395 -0.00062
O4 -0.00236 -0.00006 -0.00453
O5 0.00118 0.00670 0.00621
O6 -0.00175 -0.00834 -0.01350
O7 -0.00203 0.00183 -0.00126
O8 0.00268 0.00367 -0.00024
O9 0.00197 -0.00615 -0.00220
O10 0.00461 -0.00016 0.00431
O11 -0.00338 -0.00459 0.00504
O12 0.00287 0.00467 -0.00627
O13 0.00342 -0.01320 -0.00066
O14 -0.00403 0.01864 -0.00059
O15 0.00134 -0.00130 0.00098
O16 -0.00145 0.00017 -0.00190
O17 -0.00040 -0.00082 -0.00274
O18 0.00151 0.00114 0.00049
O19 -0.00271 0.00638 -0.00098
O20 -0.00511 -0.00830 0.00373
O21 0.00159 0.00015 0.01055
O22 -0.00161 -0.00422 -0.00533
O23 -0.00233 -0.00164 0.00708
O24 0.01916 0.16137 0.16799
O25 0.00275 -0.00900 0.00359
O26 -0.00701 0.00494 0.01153
O27 0.00661 -0.00786 -0.02004
O28 -0.00542 0.01229 -0.00303
O29 -0.00039 0.00868 0.00356
O30 0.00070 0.00123 -0.00511
O31 0.00244 -0.01323 0.00256
O32 -0.00268 -0.03657 -0.02681
O33 -0.00116 -0.00467 -0.00150
O34 -0.00089 0.00058 -0.00043
O35 0.00119 0.00214 -0.00738
O36 -0.00035 0.00041 0.00525
Si1 0.00077 0.00165 0.00077
Si2 -0.00111 0.00032 -0.00100
Si3 0.00135 -0.00154 0.00419
Si4 -0.00330 0.00357 -0.00201
Si5 0.00287 -0.00671 0.00797
Si6 0.00053 0.00025 0.00172
Si7 -0.00084 0.00109 0.00180
Si8 0.00182 -0.01270 -0.01343
Si9 0.00059 0.00250 0.01324
Si10 0.00768 0.02518 -0.00183
Si11 -0.00218 0.00898 -0.00094
Si12 -0.01383 -0.12307 -0.13979
Ge1 -0.00136 -0.00159 0.00238
Ge2 0.00095 0.00205 -0.00693
Ge3 0.00426 0.01348 -0.00836
Ge4 -0.00260 -0.02982 0.01230
Sn1 -0.00202 0.00112 0.00099
Sn2 0.00116 -0.00114 0.00088
Sn3 -0.00382 0.00168 0.00305
Sn4 0.00258 -0.00004 0.00060

O24 moved by -0.00082 -0.00140 0.01491
O1 0.00244 -0.00135 0.00530
O2 -0.00427 -0.00505 0.00480
O3 -0.00149 0.00659 0.00694
O4 -0.00037 -0.00020 0.00089
O5 0.00019 0.00830 0.01989
O6 -0.00300 -0.00657 0.00009
O7 0.00071 0.00042 0.00578
O8 0.00023 0.00265 0.00632
O9 0.00127 -0.00296 0.00542
O10 0.00657 0.00017 0.00992
O11 -0.00461 -0.00570 0.01062
O12 0.00162 0.00331 -0.00020
O13 0.00363 -0.01213 0.00418
O14 -0.00403 0.02028 0.00457
O15 0.00424 -0.00137 0.01009
O16 -0.00037 0.00219 0.00728
O17 -0.00229 -0.00209 0.00426
O18 -0.00157 -0.00173 0.00738
O19 0.01416 -0.01250 0.03378
O20 0.00404 0.00027 -0.01089
O21 -0.00126 -0.01181 -0.01502
O22 -0.00491 0.00212 -0.00491
O23 0.00305 0.00427 -0.01250
O24 0.13727 -0.14052 -0.73955
O25 -0.00350 0.00230 -0.00711
O26 -0.01957 -0.01131 0.01189
O27 -0.00855 0.01635 0.01839
O28 0.02284 0.00977 0.02407
O29 -0.02780 -0.00405 0.04955
O30 0.00460 0.00495 -0.00493
O31 0.00103 -0.02101 -0.00101
O32 0.00132 0.03956 -0.00150
O33 0.00092 0.00181 -0.00198
O34 0.00386 -0.00254 0.00730
O35 -0.00129 0.00123 0.00224
O36 -0.00517 -0.01026 0.00835
Si1 0.00161 0.00235 -0.01206
Si2 -0.00198 0.00040 -0.01473
Si3 0.00061 -0.00141 -0.01063
Si4 -0.00388 0.00210 -0.01711
Si5 0.00229 -0.00893 -0.00728
Si6 0.00170 0.00072 -0.01532
Si7 0.00092 0.00034 -0.01454
Si8 0.01589 0.03262 0.00412
Si9 -0.00475 -0.01452 -0.00824
Si10 -0.00574 -0.01490 0.01256
Si11 -0.00087 0.00972 0.01134
Si12 0.01915 0.11233 0.28342
Ge1 -0.00096 -0.00079 -0.01160
Ge2 -0.01009 0.02220 -0.00806
Ge3 -0.00201 0.00417 0.03183
Ge4 -0.13357 -0.02256 0.32980
Sn1 -0.00116 0.00436 -0.00351
Sn2 0.00125 -0.00020 -0.00876
Sn3 -0.00338 0.00415 -0.00435
Sn4 0.00501 -0.00551 -0.00662

O24 moved by 0.00082 0.00140 -0.01491
O1 -0.00167 0.00046 -0.00588
O2 0.00022 -0.00272 -0.00706
O3 -0.00049 0.00212 -0.00595
O4 -0.00365 -0.00028 -0.00842
O5 0.00188 0.00555 -0.00352
O6 -0.00087 -0.00956 -0.02306
O7 -0.00399 0.00281 -0.00628
O8 0.00442 0.00443 -0.00488
O9 0.00241 -0.00838 -0.00741
O10 0.00313 -0.00035 0.00041
O11 -0.00245 -0.00367 0.00113
O12 0.00359 0.00525 -0.01054
O13 0.00334 -0.01395 -0.00416
O14 -0.00401 0.01741 -0.00421
O15 -0.00093 -0.00139 -0.00559
O16 -0.00288 -0.00015 -0.00813
O17 0.00038 -0.00062 -0.00695
O18 0.00403 0.00368 -0.00454
O19 -0.01166 0.00879 -0.03413
O20 -0.00564 -0.00388 0.01044
O21 0.00073 0.01655 0.01627
O22 -0.00032 -0.00371 -0.00303
O23 -0.00332 0.00508 0.02672
O24 -0.12240 0.14801 0.72371
O25 0.00181 -0.00140 0.00715
O26 0.02110 0.01525 -0.00959
O27 0.00904 -0.01923 -0.01831
O28 -0.02022 -0.00658 -0.01754
O29 0.02851 0.00059 -0.04534
O30 -0.00081 0.00118 -0.00282
O31 0.00301 0.00167 0.00334
O32 -0.00345 -0.02445 0.00074
O33 0.00026 -0.00181 0.00314
O34 -0.00467 0.00266 -0.01070
O35 0.00146 0.00080 -0.00844
O36 0.00508 0.00799 -0.00143
Si1 0.00015 0.00091 0.00984
Si2 -0.00058 0.00010 0.00886
Si3 0.00188 -0.00154 0.01472
Si4 -0.00287 0.00479 0.00888
Si5 0.00326 -0.00516 0.01853
Si6 -0.00029 -0.00008 0.01381
Si7 -0.00206 0.00145 0.01329
Si8 -0.01259 -0.03077 -0.01072
Si9 0.00106 0.00810 0.01472
Si10 0.00721 0.01428 -0.01004
Si11 -0.00047 -0.00403 -0.01565
Si12 -0.02260 -0.13190 -0.30222
Ge1 -0.00145 -0.00136 0.01179
Ge2 0.00805 -0.01708 0.00706
Ge3 0.00372 -0.00732 -0.03290
Ge4 0.11939 0.02278 -0.30124
Sn1 -0.00242 -0.00467 0.00531
Sn2 0.00261 0.00128 0.00785
Sn3 -0.00364 -0.00166 0.00904
Sn4 0.00063 0.00376 0.00391

O25 moved by 0.01500 0.00002 0.00003
O1 0.00093 -0.00054 0.00107
O2 -0.00248 -0.00412 0.00008
O3 -0.00109 0.00483 0.00186
O4 -0.00143 -0.00031 -0.00285
O5 0.00087 0.00721 0.01053
O6 -0.00216 -0.00777 -0.00899
O7 -0.00117 0.00138 0.00097
O8 0.00186 0.00336 0.00196
O9 0.00170 -0.00522 0.00029
O10 0.00521 -0.00009 0.00618
O11 -0.00377 -0.00490 0.00692
O12 0.00239 0.00368 -0.00444
O13 0.00350 -0.01264 0.00084
O14 -0.00401 0.01913 0.00109
O15 0.00203 -0.00120 0.00391
O16 -0.00065 0.00130 0.00161
O17 -0.00137 -0.00288 -0.00026
O18 0.00076 0.00054 0.00272
O19 0.00120 -0.00214 -0.00054
O20 0.07971 0.00147 -0.01508
O21 0.02043 -0.02136 -0.00435
O22 -0.00141 -0.00021 -0.00225
O23 -0.00062 0.00712 0.02431
O24 -0.00021 -0.00780 -0.00833
O25 -0.49656 0.26553 -0.18139
O26 0.00115 0.00159 0.00100
O27 0.00081 -0.00254 0.00034
O28 0.00423 -0.00434 0.00003
O29 -0.00229 -0.00539 0.00034
O30 0.00043 0.00304 -0.00149
O31 0.00190 -0.00726 0.00168
O32 0.00074 -0.01228 -0.00406
O33 0.04041 -0.01934 0.03010
O34 -0.00011 0.00019 -0.00076
O35 -0.00060 0.00009 -0.00168
O36 0.00413 0.00092 -0.00334
Si1 0.00102 0.00180 -0.00352
Si2 -0.00141 -0.00006 -0.00543
Si3 0.00110 -0.00147 -0.00057
Si4 -0.00347 0.00314 -0.00635
Si5 0.00269 -0.00740 0.00284
Si6 0.00092 0.00038 -0.00375
Si7 -0.00035 0.00089 -0.00365
Si8 0.00210 0.01253 0.01830
Si9 -0.00102 -0.00182 0.00124
Si10 0.19911 -0.14387 0.02835
Si11 -0.00092 -0.00368 -0.00900
Si12 -0.00294 0.00890 0.00364
Ge1 -0.00100 -0.00050 -0.00193
Ge2 -0.00150 0.00199 -0.00115
Ge3 0.15965 -0.07100 0.13124
Ge4 -0.00135 0.00303 0.00192
Sn1 -0.00315 -0.00855 -0.00476
Sn2 0.00213 0.00095 -0.00183
Sn3 -0.00331 0.00109 0.00099
Sn4 -0.00278 0.00462 -0.00463

O25 moved by -0.01500 -0.00002 -0.00003
O1 -0.00017 -0.00035 -0.00168
O2 -0.00156 -0.00365 -0.00239
O3 -0.00088 0.00387 -0.00092
O4 -0.00260 -0.00017 -0.00470
O5 0.00120 0.00663 0.00577
O6 -0.00171 -0.00837 -0.01404
O7 -0.00213 0.00185 -0.00151
O8 0.00279 0.00373 -0.00055
O9 0.00198 -0.00613 -0.00231
O10 0.00449 -0.00010 0.00413
O11 -0.00329 -0.00447 0.00480
O12 0.00283 0.00489 -0.00633
O13 0.00346 -0.01345 -0.00084
O14 -0.00403 0.01855 -0.00077
O15 0.00127 -0.00156 0.00055
O16 -0.00258 0.00072 -0.00252
O17 -0.00053 0.00021 -0.00248
O18 0.00171 0.00142 0.00010
O19 0.00084 -0.00128 -0.00095
O20 -0.08139 -0.00449 0.01544
O21 -0.02064 0.02547 0.00560
O22 -0.00380 -0.00144 -0.00570
O23 0.00017 0.00222 -0.01000
O24 -0.00151 -0.00072 -0.00238
O25 0.50018 -0.27563 0.17099
O26 0.00078 0.00266 0.00131
O27 0.00007 -0.00070 -0.00067
O28 -0.00130 0.00776 0.00660
O29 0.00229 0.00202 0.00533
O30 0.00334 0.00306 -0.00625
O31 0.00216 -0.01201 0.00070
O32 -0.00259 0.02666 0.00294
O33 -0.03990 0.01988 -0.02985
O34 -0.00076 -0.00003 -0.00268
O35 0.00078 0.00194 -0.00456
O36 -0.00421 -0.00324 0.01020
Si1 0.00074 0.00146 0.00136
Si2 -0.00114 0.00056 -0.00037
Si3 0.00140 -0.00148 0.00472
Si4 -0.00327 0.00376 -0.00180
Si5 0.00285 -0.00667 0.00848
Si6 0.00049 0.00025 0.00232
Si7 -0.00079 0.00090 0.00249
Si8 0.00136 -0.01045 -0.02457
Si9 -0.00264 -0.00454 0.00532
Si10 -0.21322 0.15927 -0.02685
Si11 -0.00044 0.00943 0.00460
Si12 0.00216 -0.01362 -0.00119
Ge1 -0.00142 -0.00166 0.00218
Ge2 -0.00035 0.00297 0.00004
Ge3 -0.14740 0.06268 -0.12114
Ge4 0.00088 -0.00197 0.00060
Sn1 -0.00056 0.00833 0.00667
Sn2 0.00174 0.00013 0.00098
Sn3 -0.00371 0.00138 0.00374
Sn4 0.00852 -0.00647 0.00202

O25 moved by -0.00073 0.01498 0.00001
O1 0.00028 -0.00088 -0.00084
O2 -0.00175 -0.00373 -0.00184
O3 -0.00093 0.00408 -0.00031
O4 -0.00238 0.00076 -0.00416
O5 0.00120 0.00686 0.00679
O6 -0.00179 -0.00831 -0.01292
O7 -0.00192 0.00176 -0.00096
O8 0.00253 0.00350 0.00009
O9 0.00198 -0.00612 -0.00219
O10 0.00465 -0.00011 0.00458
O11 -0.00340 -0.00459 0.00527
O12 0.00310 0.00560 -0.00645
O13 0.00328 -0.01302 -0.00030
O14 -0.00402 0.01868 -0.00035
O15 0.00143 -0.00144 0.00132
O16 0.00056 -0.00259 -0.00176
O17 0.00102 0.00072 -0.00346
O18 0.00147 0.00118 0.00070
O19 0.00070 -0.00097 -0.00096
O20 -0.01826 -0.01763 0.00634
O21 -0.02125 0.02301 0.00381
O22 -0.00366 -0.00178 -0.00556
O23 -0.00305 -0.00299 -0.00984
O24 -0.00131 0.00535 -0.00243
O25 0.30005 -0.27560 0.07798
O26 0.00116 0.00350 0.00162
O27 0.00015 -0.00064 -0.00121
O28 -0.00490 0.01355 0.00393
O29 0.00334 0.00876 0.00363
O30 0.00278 0.00284 -0.00556
O31 0.00250 -0.01182 0.00175
O32 -0.02283 0.06818 -0.00019
O33 -0.01919 -0.00147 -0.01537
O34 -0.00059 0.00017 -0.00189
O35 0.00060 0.00167 -0.00423
O36 -0.00309 -0.00141 0.00945
Si1 0.00080 0.00158 0.00027
Si2 -0.00101 0.00064 -0.00219
Si3 0.00133 -0.00150 0.00353
Si4 -0.00363 0.00286 -0.00277
Si5 0.00283 -0.00681 0.00724
Si6 0.00059 0.00023 0.00099
Si7 -0.00081 0.00149 0.00114
Si8 0.00218 -0.01846 -0.02357
Si9 -0.00228 -0.00370 0.00510
Si10 -0.16117 0.17367 -0.00452
Si11 -0.00125 0.00910 0.00203
Si12 0.00207 -0.03476 0.00250
Ge1 -0.00118 -0.00308 0.00295
Ge2 -0.00053 0.00183 -0.00148
Ge3 -0.05321 0.05830 -0.04522
Ge4 0.00046 -0.00412 0.00206
Sn1 -0.00432 0.00864 0.00056
Sn2 0.00179 0.00008 0.00036
Sn3 -0.00365 0.00141 0.00304
Sn4 0.00250 -0.00247 0.00347

O25 moved by 0.00073 -0.01498 -0.00001
O1 0.00048 -0.00001 0.00023
O2 -0.00229 -0.00403 -0.00047
O3 -0.00104 0.00462 0.00126
O4 -0.00165 -0.00124 -0.00339
O5 0.00087 0.00698 0.00951
O6 -0.00208 -0.00783 -0.01011
O7 -0.00138 0.00147 0.00042
O8 0.00212 0.00358 0.00132
O9 0.00170 -0.00524 0.00016
O10 0.00504 -0.00007 0.00572
O11 -0.00365 -0.00478 0.00645
O12 0.00213 0.00297 -0.00432
O13 0.00369 -0.01306 0.00030
O14 -0.00402 0.01900 0.00067
O15 0.00187 -0.00132 0.00314
O16 -0.00380 0.00461 0.00085
O17 -0.00292 -0.00341 0.00073
O18 0.00100 0.00079 0.00211
O19 0.00136 -0.00245 -0.00050
O20 0.01651 0.01380 -0.00666
O21 0.02118 -0.01852 -0.00251
O22 -0.00155 0.00013 -0.00241
O23 0.00273 0.01247 0.02402
O24 -0.00043 -0.01379 -0.00814
O25 -0.28868 0.26757 -0.07757
O26 0.00075 0.00073 0.00072
O27 0.00072 -0.00257 0.00091
O28 0.00770 -0.01001 0.00265
O29 -0.00326 -0.01210 0.00199
O30 0.00100 0.00326 -0.00220
O31 0.00156 -0.00748 0.00063
O32 0.02003 -0.05188 -0.00080
O33 0.02014 0.00130 0.01639
O34 -0.00028 -0.00002 -0.00154
O35 -0.00042 0.00038 -0.00201
O36 0.00302 -0.00084 -0.00261
Si1 0.00095 0.00168 -0.00243
Si2 -0.00154 -0.00014 -0.00360
Si3 0.00117 -0.00145 0.00063
Si4 -0.00311 0.00404 -0.00538
Si5 0.00272 -0.00727 0.00409
Si6 0.00082 0.00039 -0.00241
Si7 -0.00033 0.00030 -0.00230
Si8 0.00117 0.02036 0.01721
Si9 -0.00139 -0.00269 0.00146
Si10 0.14942 -0.16706 0.00615
Si11 -0.00011 -0.00329 -0.00633
Si12 -0.00280 0.02981 -0.00001
Ge1 -0.00125 0.00092 -0.00269
Ge2 -0.00132 0.00316 0.00035
Ge3 0.05579 -0.06071 0.04436
Ge4 -0.00088 0.00516 0.00032
Sn1 0.00069 -0.00896 0.00128
Sn2 0.00208 0.00099 -0.00121
Sn3 -0.00338 0.00107 0.00168
Sn4 0.00313 0.00074 -0.00615

O25 moved by -0.00082 -0.00140 0.01491
O1 0.00171 -0.00100 0.00312
O2 -0.00320 -0.00447 0.00199
O3 -0.00126 0.00558 0.00401
O4 -0.00083 0.00025 -0.00133
O5 0.00063 0.00770 0.01427
O6 -0.00250 -0.00733 -0.00517
O7 -0.00043 0.00103 0.00289
O8 0.00118 0.00302 0.00378
O9 0.00158 -0.00448 0.00213
O10 0.00576 -0.00010 0.00773
O11 -0.00414 -0.00525 0.00854
O12 0.00202 0.00328 -0.00301
O13 0.00342 -0.01220 0.00223
O14 -0.00399 0.01956 0.00252
O15 0.00256 -0.00086 0.00652
O16 0.00113 0.00005 0.00325
O17 -0.00383 -0.00390 0.00106
O18 0.00000 -0.00016 0.00477
O19 0.00131 -0.00219 -0.00060
O20 -0.00681 0.00524 -0.01449
O21 0.00443 -0.00728 -0.01483
O22 0.00055 0.00014 0.00096
O23 0.01058 0.00284 0.04388
O24 -0.00056 -0.00850 -0.01294
O25 -0.17898 0.08138 -0.20698
O26 0.00172 0.00260 0.00025
O27 0.00091 -0.00460 0.00001
O28 0.00016 -0.00031 -0.00271
O29 0.00072 -0.00106 -0.00317
O30 -0.00128 0.00249 0.00116
O31 0.00196 -0.00409 0.00341
O32 0.00131 0.00377 -0.01391
O33 0.03104 -0.01498 0.01182
O34 0.00042 0.00058 0.00084
O35 -0.00146 -0.00131 0.00029
O36 0.00266 0.00409 -0.00434
Si1 0.00124 0.00210 -0.00729
Si2 -0.00143 -0.00010 -0.00956
Si3 0.00087 -0.00146 -0.00464
Si4 -0.00378 0.00236 -0.01031
Si5 0.00257 -0.00793 -0.00144
Si6 0.00126 0.00043 -0.00845
Si7 -0.00001 0.00102 -0.00825
Si8 0.00280 0.00194 0.01751
Si9 -0.00049 0.00120 -0.00177
Si10 0.01267 -0.01657 0.06631
Si11 0.00001 -0.00997 -0.01968
Si12 -0.00039 0.00108 0.01257
Ge1 -0.00102 -0.00046 -0.00496
Ge2 -0.00269 -0.00075 -0.00266
Ge3 0.12538 -0.03886 0.14023
Ge4 -0.00129 0.00466 0.00574
Sn1 -0.00738 -0.00565 -0.00224
Sn2 0.00244 0.00142 -0.00393
Sn3 -0.00301 0.00080 -0.00124
Sn4 0.00376 0.00524 -0.00391

O25 moved by 0.00082 0.00140 -0.01491
O1 -0.00095 0.00012 -0.00371
O2 -0.00085 -0.00330 -0.00428
O3 -0.00071 0.00313 -0.00304
O4 -0.00319 -0.00075 -0.00622
O5 0.00144 0.00614 0.00207
O6 -0.00138 -0.00881 -0.01782
O7 -0.00286 0.00220 -0.00341
O8 0.00347 0.00407 -0.00235
O9 0.00210 -0.00686 -0.00413
O10 0.00394 -0.00009 0.00258
O11 -0.00292 -0.00412 0.00320
O12 0.00320 0.00528 -0.00774
O13 0.00355 -0.01388 -0.00222
O14 -0.00405 0.01813 -0.00217
O15 0.00073 -0.00190 -0.00203
O16 -0.00441 0.00202 -0.00412
O17 0.00194 0.00121 -0.00376
O18 0.00246 0.00212 -0.00194
O19 0.00074 -0.00124 -0.00090
O20 0.00554 -0.00871 0.01391
O21 -0.00485 0.01191 0.01590
O22 -0.00569 -0.00176 -0.00884
O23 -0.01050 0.00632 -0.02833
O24 -0.00116 -0.00006 0.00214
O25 0.16687 -0.07577 0.20285
O26 0.00022 0.00164 0.00202
O27 -0.00002 0.00131 -0.00037
O28 0.00275 0.00375 0.00936
O29 -0.00070 -0.00234 0.00884
O30 0.00500 0.00361 -0.00884
O31 0.00209 -0.01509 -0.00103
O32 -0.00328 0.01054 0.01282
O33 -0.03034 0.01511 -0.01086
O34 -0.00129 -0.00042 -0.00428
O35 0.00164 0.00332 -0.00651
O36 -0.00277 -0.00639 0.01126
Si1 0.00052 0.00115 0.00509
Si2 -0.00113 0.00059 0.00373
Si3 0.00163 -0.00149 0.00876
Si4 -0.00296 0.00454 0.00211
Si5 0.00298 -0.00616 0.01273
Si6 0.00015 0.00020 0.00698
Si7 -0.00113 0.00077 0.00704
Si8 0.00063 0.00005 -0.02390
Si9 -0.00316 -0.00749 0.00832
Si10 -0.00925 0.01452 -0.06360
Si11 -0.00135 0.01549 0.01509
Si12 -0.00040 -0.00568 -0.01004
Ge1 -0.00140 -0.00169 0.00517
Ge2 0.00081 0.00567 0.00159
Ge3 -0.11565 0.03301 -0.13817
Ge4 0.00084 -0.00353 -0.00312
Sn1 0.00383 0.00531 0.00399
Sn2 0.00143 -0.00033 0.00307
Sn3 -0.00401 0.00166 0.00595
Sn4 0.00185 -0.00700 0.00118

O26 moved by 0.01500 0.00002 0.00003
O1 -0.00001 -0.00027 -0.00136
O2 -0.00159 -0.00367 -0.00228
O3 -0.00088 0.00394 -0.00078
O4 -0.00233 -0.00028 -0.00466
O5 0.00119 0.00665 0.00597
O6 -0.00173 -0.00834 -0.01367
O7 -0.00209 0.00181 -0.00136
O8 0.00272 0.00371 -0.00034
O9 0.00195 -0.00617 -0.00220
O10 0.00446 -0.00002 0.00427
O11 -0.00326 -0.00441 0.00497
O12 0.00279 0.00447 -0.00632
O13 0.00346 -0.01323 -0.00078
O14 -0.00404 0.01851 -0.00066
O15 0.00120 -0.00194 0.00023
O16 -0.00192 0.00087 -0.00189
O17 -0.00061 -0.00110 -0.00241
O18 0.00174 0.00188 -0.00002
O19 0.06443 -0.00957 0.00705
O20 -0.00225 -0.00206 0.00117
O21 -0.00024 0.00435 0.00150
O22 -0.00515 0.00292 -0.00281
O23 -0.00088 0.00854 0.01233
O24 0.01799 0.00485 -0.02422
O25 -0.00065 0.00065 0.00081
O26 -0.38034 -0.21589 0.15901
O27 -0.00061 0.00962 0.01067
O28 -0.00040 0.00144 0.00124
O29 0.00209 -0.00157 -0.00102
O30 0.00384 0.00802 -0.00355
O31 0.01555 0.01523 -0.00723
O32 0.00002 0.00330 -0.00182
O33 0.00032 -0.00029 0.00029
O34 -0.00198 -0.00284 -0.01207
O35 -0.00034 0.00040 -0.00083
O36 0.00066 -0.00002 0.00229
Si1 0.00067 0.00127 0.00113
Si2 -0.00115 0.00023 -0.00068
Si3 0.00143 -0.00146 0.00446
Si4 -0.00325 0.00374 -0.00167
Si5 0.00284 -0.00673 0.00797
Si6 0.00048 0.00028 0.00202
Si7 -0.00084 0.00098 0.00202
Si8 0.00022 -0.00151 -0.00205
Si9 -0.00395 -0.00795 -0.00624
Si10 0.00165 0.00231 0.00084
Si11 0.00614 -0.01458 -0.00462
Si12 0.00027 0.00681 0.01544
Ge1 -0.00129 -0.00114 0.00224
Ge2 0.13587 0.04418 -0.13296
Ge3 0.00183 -0.00516 -0.00560
Ge4 0.14559 0.14704 -0.00786
Sn1 -0.00195 -0.00073 0.00199
Sn2 0.00151 0.00372 0.00036
Sn3 -0.00178 -0.00029 0.00393
Sn4 0.00256 -0.00047 -0.00029

O26 moved by -0.01500 -0.00002 -0.00003
O1 0.00077 -0.00062 0.00074
O2 -0.00245 -0.00409 -0.00003
O3 -0.00110 0.00476 0.00172
O4 -0.00170 -0.00021 -0.00290
O5 0.00088 0.00718 0.01032
O6 -0.00214 -0.00780 -0.00937
O7 -0.00120 0.00143 0.00082
O8 0.00194 0.00337 0.00175
O9 0.00174 -0.00518 0.00017
O10 0.00523 -0.00017 0.00602
O11 -0.00380 -0.00496 0.00675
O12 0.00243 0.00410 -0.00446
O13 0.00351 -0.01286 0.00078
O14 -0.00400 0.01916 0.00098
O15 0.00209 -0.00082 0.00422
O16 -0.00133 0.00117 0.00098
O17 -0.00128 -0.00158 -0.00033
O18 0.00073 0.00009 0.00282
O19 -0.06240 0.00671 -0.00777
O20 0.00060 -0.00157 -0.00155
O21 -0.00033 0.00049 -0.00034
O22 0.00001 -0.00460 -0.00511
O23 0.00063 0.00082 0.00207
O24 -0.01938 -0.01294 0.01297
O25 -0.00102 0.00023 -0.00076
O26 0.38204 0.21120 -0.16858
O27 0.00133 -0.01301 -0.01111
O28 0.00325 0.00206 0.00538
O29 -0.00202 -0.00177 0.00664
O30 -0.00013 -0.00199 -0.00416
O31 -0.01181 -0.03514 0.00991
O32 -0.00216 0.01142 0.00065
O33 0.00081 0.00024 0.00079
O34 0.00125 0.00299 0.00852
O35 0.00051 0.00161 -0.00540
O36 -0.00076 -0.00226 0.00460
Si1 0.00108 0.00198 -0.00329
Si2 -0.00140 0.00027 -0.00510
Si3 0.00107 -0.00149 -0.00029
Si4 -0.00349 0.00317 -0.00648
Si5 0.00271 -0.00734 0.00337
Si6 0.00092 0.00034 -0.00343
Si7 -0.00030 0.00081 -0.00317
Si8 0.00317 0.00344 -0.00434
Si9 0.00031 0.00167 0.01290
Si10 -0.00003 -0.00268 0.00169
Si11 -0.00756 0.02038 0.00009
Si12 -0.00100 -0.01159 -0.01280
Ge1 -0.00113 -0.00101 -0.00198
Ge2 -0.14550 -0.04197 0.14290
Ge3 -0.00015 0.00189 0.00431
Ge4 -0.13803 -0.13454 0.01075
Sn1 -0.00165 0.00044 -0.00014
Sn2 0.00235 -0.00259 -0.00122
Sn3 -0.00519 0.00272 0.00081
Sn4 0.00309 -0.00131 -0.00237

O26 moved by -0.00073 0.01498 0.00001
O1 0.00019 -0.00034 -0.00082
O2 -0.00181 -0.00378 -0.00172
O3 -0.00092 0.00415 -0.00020
O4 -0.00215 -0.00028 -0.00422
O5 0.00112 0.00678 0.00706
O6 -0.00183 -0.00819 -0.01257
O7 -0.00185 0.00164 -0.00079
O8 0.00252 0.00363 0.00020
O9 0.00189 -0.00592 -0.00159
O10 0.00458 0.00004 0.00477
O11 -0.00332 -0.00437 0.00538
O12 0.00268 0.00433 -0.00585
O13 0.00347 -0.01312 -0.00039
O14 -0.00404 0.01866 -0.00021
O15 0.00197 -0.00250 0.00108
O16 -0.00181 0.00105 -0.00112
O17 -0.00087 -0.00137 -0.00184
O18 0.00182 0.00164 0.00057
O19 0.00717 -0.01464 0.00510
O20 -0.00103 0.00220 0.00282
O21 -0.00056 0.00599 -0.00082
O22 -0.00737 0.00878 -0.00332
O23 -0.00056 0.01084 0.00979
O24 0.00848 -0.00694 -0.01758
O25 -0.00139 0.00180 0.00056
O26 -0.19938 -0.23459 0.01750
O27 0.00952 0.03347 0.02139
O28 0.00070 0.00039 0.00160
O29 0.00098 -0.00209 -0.00001
O30 0.00660 0.01137 -0.00261
O31 0.01687 0.01334 -0.01003
O32 -0.00094 0.00344 0.00034
O33 0.00045 0.00008 0.00162
O34 0.00229 -0.00979 -0.00991
O35 -0.00166 0.00075 0.00208
O36 0.00067 -0.00029 0.00207
Si1 0.00081 0.00113 0.00023
Si2 -0.00122 0.00022 -0.00180
Si3 0.00140 -0.00141 0.00317
Si4 -0.00331 0.00361 -0.00285
Si5 0.00274 -0.00700 0.00668
Si6 0.00059 0.00035 0.00065
Si7 -0.00070 0.00092 0.00069
Si8 0.00061 0.00022 -0.00015
Si9 -0.00225 -0.01745 -0.01852
Si10 0.00276 -0.00030 -0.00241
Si11 0.00427 -0.02223 -0.00040
Si12 0.00113 0.00814 0.01034
Ge1 -0.00124 -0.00103 0.00116
Ge2 0.01617 0.04445 -0.01797
Ge3 0.00070 -0.01075 -0.00211
Ge4 0.13574 0.17107 0.01087
Sn1 -0.00198 -0.00104 0.00141
Sn2 0.00218 0.00450 -0.00126
Sn3 -0.00352 0.00088 0.00501
Sn4 0.00261 -0.00042 -0.00110

O26 moved by 0.00073 -0.01498 -0.00001
O1 0.00057 -0.00054 0.00020
O2 -0.00223 -0.00398 -0.00059
O3 -0.00105 0.00454 0.00114
O4 -0.00188 -0.00021 -0.00334
O5 0.00096 0.00706 0.00923
O6 -0.00204 -0.00795 -0.01047
O7 -0.00144 0.00160 0.00025
O8 0.00214 0.00346 0.00121
O9 0.00179 -0.00543 -0.00044
O10 0.00510 -0.00023 0.00553
O11 -0.00374 -0.00499 0.00634
O12 0.00254 0.00424 -0.00492
O13 0.00349 -0.01296 0.00039
O14 -0.00400 0.01901 0.00053
O15 0.00132 -0.00026 0.00337
O16 -0.00145 0.00099 0.00022
O17 -0.00102 -0.00132 -0.00090
O18 0.00066 0.00034 0.00223
O19 -0.00484 0.01104 -0.00646
O20 -0.00058 -0.00583 -0.00326
O21 -0.00002 -0.00114 0.00193
O22 0.00214 -0.01037 -0.00456
O23 0.00029 -0.00143 0.00460
O24 -0.00990 -0.00151 0.00660
O25 -0.00029 -0.00090 -0.00052
O26 0.18924 0.23055 -0.01421
O27 -0.00837 -0.03565 -0.02128
O28 0.00217 0.00309 0.00502
O29 -0.00093 -0.00128 0.00564
O30 -0.00280 -0.00524 -0.00506
O31 -0.01320 -0.03278 0.01256
O32 -0.00119 0.01131 -0.00146
O33 0.00068 -0.00012 -0.00055
O34 -0.00312 0.00998 0.00621
O35 0.00180 0.00122 -0.00820
O36 -0.00077 -0.00199 0.00482
Si1 0.00094 0.00212 -0.00238
Si2 -0.00133 0.00028 -0.00398
Si3 0.00110 -0.00154 0.00100
Si4 -0.00343 0.00330 -0.00530
Si5 0.00281 -0.00708 0.00465
Si6 0.00082 0.00028 -0.00206
Si7 -0.00044 0.00086 -0.00184
Si8 0.00279 0.00175 -0.00620
Si9 -0.00143 0.01107 0.02480
Si10 -0.00117 -0.00015 0.00494
Si11 -0.00558 0.02782 -0.00408
Si12 -0.00188 -0.01290 -0.00779
Ge1 -0.00119 -0.00112 -0.00090
Ge2 -0.01690 -0.03876 0.01542
Ge3 0.00102 0.00744 0.00088
Ge4 -0.12584 -0.16321 -0.00802
Sn1 -0.00162 0.00075 0.00044
Sn2 0.00171 -0.00332 0.00043
Sn3 -0.00345 0.00152 -0.00027
Sn4 0.00303 -0.00137 -0.00156

O26 moved by -0.00082 -0.00140 0.01491
O1 0.00150 -0.00093 0.00270
O2 -0.00323 -0.00450 0.00205
O3 -0.00128 0.00550 0.00393
O4 -0.00111 -0.00015 -0.00126
O5 0.00060 0.00766 0.01432
O6 -0.00249 -0.00728 -0.00539
O7 -0.00037 0.00103 0.00288
O8 0.00121 0.00306 0.00370
O9 0.00153 -0.00428 0.00236
O10 0.00594 -0.00007 0.00769
O11 -0.00422 -0.00537 0.00829
O12 0.00210 0.00370 -0.00279
O13 0.00356 -0.01248 0.00222
O14 -0.00402 0.01976 0.00251
O15 0.00314 -0.00043 0.00727
O16 -0.00083 0.00154 0.00367
O17 -0.00210 -0.00225 0.00165
O18 -0.00041 -0.00168 0.00508
O19 -0.01053 0.00553 -0.01500
O20 0.00044 0.00068 -0.00209
O21 0.00016 -0.00239 0.00011
O22 -0.00287 -0.00352 -0.00757
O23 0.00107 0.00067 -0.00344
O24 -0.01970 -0.01559 0.00554
O25 -0.00095 0.00075 -0.00092
O26 0.21230 0.06269 -0.24946
O27 0.00088 -0.00575 -0.01576
O28 0.00260 0.00064 0.00854
O29 -0.00183 -0.00276 0.00751
O30 0.00201 0.00114 -0.00737
O31 -0.00360 -0.02178 -0.00304
O32 -0.00130 0.01300 0.00199
O33 0.00131 0.00078 0.00278
O34 -0.00825 0.00136 0.03008
O35 0.00226 0.00408 -0.00768
O36 -0.00144 -0.00356 0.00671
Si1 0.00148 0.00238 -0.00697
Si2 -0.00165 0.00028 -0.00922
Si3 0.00082 -0.00147 -0.00469
Si4 -0.00374 0.00260 -0.01087
Si5 0.00249 -0.00805 -0.00089
Si6 0.00128 0.00051 -0.00845
Si7 0.00020 0.00066 -0.00797
Si8 0.00225 0.00672 -0.00916
Si9 -0.00199 -0.00218 0.01386
Si10 -0.00023 -0.00615 -0.00044
Si11 -0.00321 0.01465 0.00859
Si12 0.00069 -0.00844 -0.01513
Ge1 -0.00092 -0.00077 -0.00582
Ge2 -0.15733 -0.03269 0.19733
Ge3 -0.00215 0.00204 0.00948
Ge4 -0.00632 -0.00653 0.05308
Sn1 -0.00131 0.00077 -0.00229
Sn2 0.00239 -0.00860 -0.00416
Sn3 -0.00826 0.00716 -0.00320
Sn4 0.00341 -0.00166 -0.00488

O26 moved by 0.00082 0.00140 -0.01491
O1 -0.00073 0.00004 -0.00328
O2 -0.00082 -0.00327 -0.00433
O3 -0.00069 0.00321 -0.00296
O4 -0.00291 -0.00034 -0.00628
O5 0.00147 0.00618 0.00202
O6 -0.00138 -0.00885 -0.01759
O7 -0.00292 0.00221 -0.00340
O8 0.00344 0.00402 -0.00227
O9 0.00215 -0.00706 -0.00436
O10 0.00376 -0.00012 0.00264
O11 -0.00285 -0.00400 0.00345
O12 0.00312 0.00486 -0.00796
O13 0.00341 -0.01360 -0.00221
O14 -0.00403 0.01793 -0.00216
O15 0.00017 -0.00231 -0.00275
O16 -0.00241 0.00051 -0.00453
O17 0.00020 -0.00045 -0.00436
O18 0.00287 0.00361 -0.00223
O19 0.01212 -0.00876 0.01334
O20 -0.00207 -0.00431 0.00170
O21 -0.00074 0.00725 0.00105
O22 -0.00229 0.00181 -0.00042
O23 -0.00133 0.00867 0.01780
O24 0.01833 0.00733 -0.01643
O25 -0.00073 0.00014 0.00098
O26 -0.19554 -0.05382 0.24216
O27 -0.00007 0.00216 0.01517
O28 0.00029 0.00287 -0.00193
O29 0.00187 -0.00059 -0.00183
O30 0.00172 0.00490 -0.00041
O31 0.00736 0.00218 0.00543
O32 -0.00082 0.00176 -0.00311
O33 -0.00017 -0.00082 -0.00166
O34 0.00710 -0.00114 -0.03236
O35 -0.00204 -0.00201 0.00135
O36 0.00133 0.00127 0.00020
Si1 0.00028 0.00089 0.00477
Si2 -0.00091 0.00021 0.00338
Si3 0.00168 -0.00148 0.00880
Si4 -0.00300 0.00430 0.00266
Si5 0.00306 -0.00603 0.01217
Si6 0.00013 0.00012 0.00697
Si7 -0.00133 0.00112 0.00676
Si8 0.00117 -0.00477 0.00275
Si9 -0.00168 -0.00407 -0.00699
Si10 0.00182 0.00573 0.00292
Si11 0.00182 -0.00884 -0.01301
Si12 -0.00148 0.00359 0.01756
Ge1 -0.00151 -0.00138 0.00603
Ge2 0.14281 0.03484 -0.18948
Ge3 0.00384 -0.00532 -0.01076
Ge4 0.00450 0.00592 -0.05052
Sn1 -0.00229 -0.00106 0.00411
Sn2 0.00151 0.00952 0.00329
Sn3 0.00116 -0.00461 0.00788
Sn4 0.00224 -0.00012 0.00219

O27 moved by 0.01500 0.00002 0.00003
O1 0.00032 -0.00042 -0.00047
O2 -0.00193 -0.00382 -0.00135
O3 -0.00097 0.00427 0.00034
O4 -0.00207 -0.00023 -0.00391
O5 0.00106 0.00689 0.00781
O6 -0.00193 -0.00814 -0.01185
O7 -0.00174 0.00171 -0.00042
O8 0.00239 0.00357 0.00053
O9 0.00186 -0.00576 -0.00121
O10 0.00494 -0.00032 0.00490
O11 -0.00365 -0.00489 0.00590
O12 0.00265 0.00433 -0.00554
O13 0.00348 -0.01306 -0.00012
O14 -0.00405 0.01882 -0.00005
O15 0.00170 -0.00089 0.00205
O16 -0.00164 0.00094 -0.00069
O17 -0.00090 -0.00131 -0.00156
O18 0.00125 0.00089 0.00143
O19 0.02432 -0.02289 0.00439
O20 -0.00093 -0.00212 0.00033
O21 0.00025 0.00310 0.00334
O22 0.00406 -0.02155 -0.01396
O23 0.01395 0.00143 0.00764
O24 -0.00081 -0.01052 -0.01482
O25 -0.00047 0.00018 0.00048
O26 0.00001 0.01104 0.00239
O27 -0.14347 0.12609 0.02250
O28 0.00053 0.00191 0.00256
O29 0.00101 -0.00111 0.00164
O30 0.01578 0.02443 0.01059
O31 0.00466 -0.01208 0.00059
O32 -0.00126 0.00527 -0.00121
O33 0.00049 -0.00027 0.00063
O34 0.00210 0.00018 0.00016
O35 -0.00724 0.00108 -0.01531
O36 0.00000 -0.00078 0.00365
Si1 0.00066 0.00189 -0.00118
Si2 -0.00126 0.00025 -0.00254
Si3 0.00130 -0.00164 0.00258
Si4 -0.00336 0.00347 -0.00370
Si5 0.00299 -0.00671 0.00626
Si6 0.00066 0.00024 -0.00031
Si7 -0.00062 0.00093 -0.00015
Si8 0.00113 -0.00115 -0.00405
Si9 0.04209 0.00714 0.02161
Si10 0.00151 0.00111 0.00076
Si11 -0.01861 0.00150 0.00341
Si12 0.00106 0.00004 0.00637
Ge1 -0.00122 -0.00111 0.00050
Ge2 -0.01340 0.00370 0.00150
Ge3 -0.00118 0.00054 -0.00424
Ge4 0.07761 -0.11521 -0.04162
Sn1 -0.00177 -0.00020 0.00101
Sn2 -0.00121 -0.00206 0.00100
Sn3 -0.00285 0.00204 0.00257
Sn4 0.00273 -0.00069 -0.00115

O27 moved by -0.01500 -0.00002 -0.00003
O1 0.00044 -0.00046 -0.00014
O2 -0.00210 -0.00394 -0.00096
O3 -0.00101 0.00442 0.00061
O4 -0.00196 -0.00026 -0.00365
O5 0.00101 0.00695 0.00848
O6 -0.00194 -0.00800 -0.01119
O7 -0.00156 0.00152 -0.00012
O8 0.00227 0.00352 0.00087
O9 0.00182 -0.00559 -0.00082
O10 0.00476 0.00013 0.00540
O11 -0.00341 -0.00449 0.00582
O12 0.00258 0.00424 -0.00523
O13 0.00349 -0.01302 0.00012
O14 -0.00400 0.01886 0.00037
O15 0.00159 -0.00186 0.00241
O16 -0.00161 0.00110 -0.00021
O17 -0.00099 -0.00137 -0.00118
O18 0.00121 0.00107 0.00138
O19 -0.02190 0.01892 -0.00564
O20 -0.00069 -0.00150 -0.00073
O21 -0.00082 0.00175 -0.00221
O22 -0.00913 0.02006 0.00613
O23 -0.01428 0.00824 0.00667
O24 -0.00084 0.00188 0.00391
O25 -0.00121 0.00071 -0.00043
O26 0.00191 -0.00694 -0.00008
O27 0.14547 -0.12449 -0.01916
O28 0.00234 0.00158 0.00404
O29 -0.00095 -0.00225 0.00400
O30 -0.01199 -0.01805 -0.01806
O31 -0.00059 -0.00725 0.00181
O32 -0.00088 0.00946 0.00008
O33 0.00064 0.00023 0.00045
O34 -0.00293 -0.00002 -0.00350
O35 0.00759 0.00094 0.00884
O36 -0.00009 -0.00150 0.00324
Si1 0.00110 0.00138 -0.00098
Si2 -0.00130 0.00025 -0.00324
Si3 0.00120 -0.00131 0.00159
Si4 -0.00338 0.00343 -0.00445
Si5 0.00257 -0.00736 0.00508
Si6 0.00075 0.00038 -0.00110
Si7 -0.00053 0.00086 -0.00099
Si8 0.00227 0.00309 -0.00232
Si9 -0.04655 -0.01455 -0.01709
Si10 0.00009 -0.00153 0.00176
Si11 0.01720 0.00421 -0.00805
Si12 -0.00183 -0.00483 -0.00382
Ge1 -0.00121 -0.00104 -0.00024
Ge2 0.01144 0.00139 -0.00264
Ge3 0.00286 -0.00383 0.00299
Ge4 -0.07886 0.11258 0.04254
Sn1 -0.00183 -0.00009 0.00084
Sn2 0.00501 0.00303 -0.00186
Sn3 -0.00418 0.00045 0.00213
Sn4 0.00291 -0.00109 -0.00152

O27 moved by -0.00073 0.01498 0.00001
O1 0.00071 -0.00058 0.00060
O2 -0.00234 -0.00402 -0.00029
O3 -0.00110 0.00485 0.00173
O4 -0.00176 -0.00025 -0.00304
O5 0.00090 0.00717 0.00998
O6 -0.00214 -0.00785 -0.00956
O7 -0.00139 0.00147 0.00053
O8 0.00198 0.00339 0.00162
O9 0.00174 -0.00522 0.00004
O10 0.00498 -0.00028 0.00594
O11 -0.00372 -0.00464 0.00687
O12 0.00246 0.00412 -0.00457
O13 0.00351 -0.01291 0.00066
O14 -0.00396 0.01880 0.00084
O15 0.00105 -0.00100 0.00325
O16 -0.00148 0.00126 0.00080
O17 -0.00119 -0.00148 -0.00041
O18 0.00216 0.00231 0.00259
O19 -0.02308 0.01753 -0.01000
O20 0.00100 0.00186 -0.00475
O21 0.00035 -0.00273 -0.00168
O22 -0.02746 0.04159 0.01854
O23 -0.00234 0.00787 -0.00633
O24 -0.00614 0.00198 0.01305
O25 -0.00177 0.00138 -0.00292
O26 0.01208 0.03623 0.00093
O27 0.12745 -0.46435 -0.27903
O28 0.00318 0.00135 0.00618
O29 -0.00195 -0.00283 0.00632
O30 0.02226 0.01697 0.01295
O31 0.00138 0.01247 -0.00444
O32 -0.00043 0.01362 0.00132
O33 0.00069 0.00073 -0.00017
O34 -0.00358 0.00323 -0.01435
O35 -0.00157 -0.01382 0.00436
O36 -0.00075 -0.00256 0.00454
Si1 0.00093 0.00156 -0.00357
Si2 -0.00140 0.00029 -0.00479
Si3 0.00112 -0.00130 0.00025
Si4 -0.00346 0.00324 -0.00612
Si5 0.00279 -0.00708 0.00314
Si6 0.00095 0.00012 -0.00297
Si7 -0.00032 0.00079 -0.00286
Si8 0.00289 0.00565 -0.00441
Si9 0.00806 0.11848 0.12726
Si10 -0.00096 -0.00659 0.00375
Si11 0.01132 -0.01877 0.01913
Si12 -0.00235 -0.00880 -0.01242
Ge1 -0.00114 -0.00100 -0.00177
Ge2 -0.00947 -0.02397 0.02088
Ge3 0.00024 0.00083 0.01584
Ge4 -0.11272 0.26002 0.08420
Sn1 -0.00153 0.00062 0.00028
Sn2 0.00394 0.00807 0.00162
Sn3 -0.00182 -0.00609 0.00271
Sn4 0.00318 -0.00175 -0.00227

O27 moved by 0.00073 -0.01498 -0.00001
O1 0.00004 -0.00030 -0.00122
O2 -0.00169 -0.00374 -0.00203
O3 -0.00088 0.00384 -0.00079
O4 -0.00228 -0.00024 -0.00453
O5 0.00118 0.00667 0.00629
O6 -0.00173 -0.00829 -0.01350
O7 -0.00191 0.00177 -0.00108
O8 0.00268 0.00370 -0.00022
O9 0.00194 -0.00614 -0.00208
O10 0.00471 0.00007 0.00434
O11 -0.00335 -0.00475 0.00485
O12 0.00277 0.00445 -0.00621
O13 0.00345 -0.01318 -0.00067
O14 -0.00408 0.01888 -0.00053
O15 0.00222 -0.00171 0.00120
O16 -0.00177 0.00077 -0.00171
O17 -0.00069 -0.00120 -0.00234
O18 0.00029 -0.00037 0.00024
O19 0.02579 -0.02125 0.00884
O20 -0.00265 -0.00551 0.00435
O21 -0.00092 0.00761 0.00287
O22 0.02182 -0.04237 -0.02576
O23 0.00199 0.00145 0.02078
O24 0.00469 -0.01064 -0.02418
O25 0.00010 -0.00050 0.00299
O26 -0.01055 -0.03315 0.00119
O27 -0.13956 0.47910 0.28035
O28 -0.00033 0.00215 0.00040
O29 0.00203 -0.00050 -0.00072
O30 -0.01841 -0.01113 -0.02039
O31 0.00262 -0.03189 0.00688
O32 -0.00171 0.00108 -0.00248
O33 0.00045 -0.00078 0.00124
O34 0.00274 -0.00303 0.01113
O35 0.00194 0.01583 -0.01131
O36 0.00066 0.00029 0.00235
Si1 0.00083 0.00173 0.00141
Si2 -0.00116 0.00021 -0.00098
Si3 0.00138 -0.00166 0.00394
Si4 -0.00328 0.00366 -0.00200
Si5 0.00276 -0.00698 0.00823
Si6 0.00046 0.00050 0.00158
Si7 -0.00083 0.00100 0.00174
Si8 0.00051 -0.00376 -0.00195
Si9 -0.01094 -0.12231 -0.11274
Si10 0.00255 0.00622 -0.00121
Si11 -0.01263 0.02469 -0.02371
Si12 0.00160 0.00404 0.01506
Ge1 -0.00128 -0.00116 0.00205
Ge2 0.00779 0.02904 -0.02231
Ge3 0.00148 -0.00407 -0.01723
Ge4 0.12415 -0.27851 -0.09116
Sn1 -0.00207 -0.00092 0.00158
Sn2 -0.00019 -0.00724 -0.00244
Sn3 -0.00522 0.00856 0.00193
Sn4 0.00246 -0.00002 -0.00038

O27 moved by -0.00082 -0.00140 0.01491
O1 0.00163 -0.00101 0.00306
O2 -0.00336 -0.00464 0.00226
O3 -0.00123 0.00582 0.00391
O4 -0.00103 -0.00006 -0.00100
O5 0.00058 0.00772 0.01485
O6 -0.00249 -0.00712 -0.00459
O7 -0.00031 0.00057 0.00313
O8 0.00108 0.00300 0.00405
O9 0.00150 -0.00411 0.00267
O10 0.00527 0.00093 0.00844
O11 -0.00361 -0.00419 0.00841
O12 0.00208 0.00369 -0.00257
O13 0.00355 -0.01245 0.00247
O14 -0.00403 0.01936 0.00296
O15 0.00340 -0.00394 0.00601
O16 -0.00056 0.00134 0.00408
O17 -0.00222 -0.00239 0.00181
O18 0.00113 0.00148 0.00310
O19 -0.00145 -0.00111 -0.01520
O20 -0.00024 -0.00362 -0.00003
O21 0.00241 0.00082 0.00745
O22 -0.01368 0.01960 -0.00850
O23 -0.00010 -0.00537 -0.00808
O24 -0.00920 0.01482 0.01302
O25 -0.00027 -0.00066 0.00041
O26 0.01081 0.02020 -0.01168
O27 0.01745 -0.24882 -0.37601
O28 0.00295 0.00295 0.00671
O29 -0.00113 -0.00182 0.00769
O30 0.01922 0.02125 -0.00747
O31 0.00183 -0.00358 -0.00696
O32 -0.00093 0.01233 0.00135
O33 0.00153 0.00019 0.00374
O34 -0.00216 -0.00344 -0.01269
O35 -0.01256 0.00167 0.04639
O36 -0.00200 -0.00305 0.00786
Si1 0.00141 -0.00018 -0.00610
Si2 -0.00166 0.00034 -0.00995
Si3 0.00109 -0.00067 -0.00545
Si4 -0.00380 0.00250 -0.01150
Si5 0.00193 -0.00878 -0.00301
Si6 0.00131 0.00074 -0.00901
Si7 0.00029 0.00062 -0.00884
Si8 0.00343 0.00086 -0.01127
Si9 0.01585 0.11398 0.26279
Si10 -0.00002 -0.00123 -0.00197
Si11 0.00391 -0.00077 0.03462
Si12 -0.00385 -0.01012 -0.01198
Ge1 -0.00090 -0.00089 -0.00627
Ge2 -0.00383 -0.00271 0.02088
Ge3 -0.00523 0.00791 0.00102
Ge4 -0.03318 0.05662 0.06438
Sn1 -0.00130 0.00089 -0.00302
Sn2 0.01034 0.01565 -0.00463
Sn3 -0.00297 -0.00007 0.00327
Sn4 0.00331 -0.00105 -0.00502

O27 moved by 0.00082 0.00140 -0.01491
O1 -0.00087 0.00012 -0.00365
O2 -0.00069 -0.00313 -0.00455
O3 -0.00075 0.00289 -0.00295
O4 -0.00299 -0.00042 -0.00655
O5 0.00149 0.00612 0.00148
O6 -0.00138 -0.00902 -0.01840
O7 -0.00298 0.00265 -0.00365
O8 0.00358 0.00408 -0.00262
O9 0.00218 -0.00723 -0.00468
O10 0.00442 -0.00110 0.00189
O11 -0.00344 -0.00516 0.00332
O12 0.00315 0.00487 -0.00818
O13 0.00342 -0.01363 -0.00246
O14 -0.00401 0.01832 -0.00262
O15 -0.00009 0.00113 -0.00153
O16 -0.00269 0.00070 -0.00495
O17 0.00032 -0.00030 -0.00453
O18 0.00135 0.00050 -0.00030
O19 0.00318 -0.00201 0.01360
O20 -0.00141 0.00002 -0.00036
O21 -0.00305 0.00402 -0.00643
O22 0.00839 -0.02088 0.00050
O23 -0.00014 0.01472 0.02253
O24 0.00778 -0.02361 -0.02399
O25 -0.00141 0.00155 -0.00033
O26 -0.00884 -0.01581 0.01410
O27 -0.01830 0.23190 0.35698
O28 -0.00007 0.00054 -0.00007
O29 0.00117 -0.00154 -0.00204
O30 -0.01532 -0.01500 -0.00040
O31 0.00220 -0.01555 0.00929
O32 -0.00121 0.00242 -0.00246
O33 -0.00039 -0.00023 -0.00263
O34 0.00124 0.00359 0.00908
O35 0.01248 0.00042 -0.05103
O36 0.00189 0.00076 -0.00096
Si1 0.00036 0.00340 0.00393
Si2 -0.00090 0.00016 0.00413
Si3 0.00141 -0.00227 0.00957
Si4 -0.00294 0.00440 0.00331
Si5 0.00360 -0.00532 0.01428
Si6 0.00010 -0.00011 0.00755
Si7 -0.00143 0.00116 0.00764
Si8 -0.00003 0.00112 0.00489
Si9 -0.01767 -0.10708 -0.23963
Si10 0.00161 0.00079 0.00445
Si11 -0.00516 0.00641 -0.03895
Si12 0.00310 0.00531 0.01443
Ge1 -0.00152 -0.00127 0.00649
Ge2 0.00201 0.00743 -0.02177
Ge3 0.00697 -0.01124 -0.00238
Ge4 0.03265 -0.05581 -0.06088
Sn1 -0.00230 -0.00119 0.00485
Sn2 -0.00637 -0.01437 0.00380
Sn3 -0.00404 0.00252 0.00150
Sn4 0.00234 -0.00073 0.00232

O28 moved by 0.01500 0.00002 0.00003
O1 0.00101 -0.00075 0.00100
O2 -0.00241 -0.00406 -0.00011
O3 -0.00108 0.00473 0.00161
O4 -0.00204 0.00028 -0.00310
O5 0.00088 0.00723 0.01014
O6 -0.00210 -0.00791 -0.00943
O7 -0.00124 0.00143 0.00078
O8 0.00181 0.00319 0.00204
O9 0.00193 -0.00557 -0.00063
O10 0.00516 -0.00008 0.00601
O11 -0.00373 -0.00488 0.00672
O12 0.00286 0.00443 -0.00476
O13 0.00357 -0.01249 0.00093
O14 -0.00402 0.01910 0.00095
O15 0.00204 -0.00129 0.00364
O16 -0.00281 0.00227 0.00244
O17 -0.00147 -0.00220 -0.00434
O18 0.00075 0.00051 0.00250
O19 0.00200 -0.00246 0.00242
O20 -0.00422 -0.00697 -0.00084
O21 0.00623 -0.02299 -0.01275
O22 -0.00265 -0.00072 -0.00375
O23 0.00090 0.00378 0.00449
O24 0.01168 0.00327 0.01794
O25 0.00195 -0.00575 -0.00172
O26 -0.00087 0.00128 0.00214
O27 -0.00048 0.00009 0.00148
O28 -0.60774 0.20843 -0.18782
O29 0.11925 0.00396 -0.00138
O30 0.00206 0.00308 -0.00375
O31 0.00215 -0.01099 0.00170
O32 0.02315 -0.02505 0.00948
O33 -0.00198 -0.00444 -0.00555
O34 0.00011 -0.00007 -0.00010
O35 -0.00019 0.00086 -0.00222
O36 -0.00363 -0.01590 0.01022
Si1 0.00101 0.00181 -0.00306
Si2 -0.00182 0.00020 -0.00622
Si3 0.00113 -0.00150 -0.00016
Si4 -0.00332 0.00262 -0.00639
Si5 0.00270 -0.00735 0.00333
Si6 0.00088 0.00034 -0.00323
Si7 -0.00050 0.00157 -0.00313
Si8 0.12041 -0.12710 0.02690
Si9 -0.00198 -0.00402 0.00155
Si10 0.01035 0.02099 0.00836
Si11 -0.00073 0.00428 -0.00149
Si12 0.31693 -0.03517 0.14533
Ge1 -0.00174 -0.00210 -0.00029
Ge2 -0.00210 0.00402 -0.00295
Ge3 -0.00433 0.00618 0.00501
Ge4 0.00721 -0.00031 -0.00946
Sn1 0.00154 0.00344 0.00123
Sn2 0.00193 0.00043 -0.00179
Sn3 -0.00347 0.00158 0.00112
Sn4 0.00903 -0.00322 -0.00106

O28 moved by -0.01500 -0.00002 -0.00003
O1 -0.00025 -0.00013 -0.00159
O2 -0.00164 -0.00371 -0.00217
O3 -0.00090 0.00397 -0.00064
O4 -0.00199 -0.00076 -0.00444
O5 0.00119 0.00661 0.00618
O6 -0.00177 -0.00822 -0.01357
O7 -0.00205 0.00180 -0.00130
O8 0.00284 0.00389 -0.00061
O9 0.00175 -0.00578 -0.00138
O10 0.00454 -0.00011 0.00431
O11 -0.00333 -0.00449 0.00501
O12 0.00237 0.00414 -0.00601
O13 0.00340 -0.01359 -0.00092
O14 -0.00403 0.01859 -0.00061
O15 0.00126 -0.00147 0.00084
O16 -0.00044 -0.00024 -0.00332
O17 -0.00046 -0.00047 0.00166
O18 0.00171 0.00145 0.00033
O19 0.00006 -0.00097 -0.00387
O20 0.00254 0.00330 0.00043
O21 -0.00645 0.02764 0.01378
O22 -0.00254 -0.00092 -0.00418
O23 -0.00116 0.00559 0.00987
O24 -0.01344 -0.01167 -0.02825
O25 -0.00357 0.00655 0.00177
O26 0.00279 0.00295 0.00016
O27 0.00135 -0.00333 -0.00180
O28 0.58474 -0.21300 0.18192
O29 -0.11939 -0.00643 0.00662
O30 0.00171 0.00302 -0.00398
O31 0.00191 -0.00827 0.00069
O32 -0.02483 0.03900 -0.01022
O33 0.00309 0.00436 0.00658
O34 -0.00098 0.00022 -0.00333
O35 0.00037 0.00116 -0.00401
O36 0.00383 0.01339 -0.00313
Si1 0.00075 0.00145 0.00087
Si2 -0.00074 0.00030 0.00039
Si3 0.00137 -0.00145 0.00428
Si4 -0.00343 0.00427 -0.00180
Si5 0.00284 -0.00673 0.00796
Si6 0.00053 0.00028 0.00177
Si7 -0.00064 0.00022 0.00193
Si8 -0.12257 0.13945 -0.03562
Si9 -0.00169 -0.00233 0.00499
Si10 -0.00862 -0.02118 -0.00574
Si11 -0.00062 0.00141 -0.00296
Si12 -0.28730 0.02805 -0.12840
Ge1 -0.00067 -0.00004 0.00051
Ge2 0.00022 0.00094 0.00183
Ge3 0.00601 -0.00934 -0.00623
Ge4 -0.00759 0.00138 0.01192
Sn1 -0.00503 -0.00367 0.00060
Sn2 0.00194 0.00065 0.00093
Sn3 -0.00355 0.00090 0.00359
Sn4 -0.00345 0.00140 -0.00165

O28 moved by -0.00073 0.01498 0.00001
O1 0.00018 0.00049 -0.00018
O2 -0.00209 -0.00395 -0.00099
O3 -0.00098 0.00439 0.00072
O4 -0.00142 -0.00199 -0.00408
O5 0.00093 0.00675 0.00834
O6 -0.00202 -0.00788 -0.01091
O7 -0.00157 0.00156 -0.00009
O8 0.00241 0.00374 0.00089
O9 0.00156 -0.00548 0.00039
O10 0.00491 -0.00007 0.00535
O11 -0.00357 -0.00470 0.00607
O12 0.00175 0.00223 -0.00496
O13 0.00387 -0.01285 -0.00030
O14 -0.00403 0.01894 0.00032
O15 0.00173 -0.00140 0.00248
O16 -0.00659 0.00970 0.00071
O17 -0.00268 -0.00365 0.00387
O18 0.00117 0.00094 0.00162
O19 0.00145 -0.00244 0.00002
O20 0.00402 0.00819 -0.00233
O21 -0.02206 0.04686 0.02446
O22 -0.00245 -0.00036 -0.00353
O23 -0.00132 0.00810 0.01115
O24 0.00117 -0.01503 0.00075
O25 -0.00705 0.01225 -0.00119
O26 0.00076 0.00081 -0.00019
O27 0.00066 -0.00213 0.00092
O28 0.25014 -0.34184 0.07015
O29 -0.01032 -0.01639 0.00432
O30 0.00173 0.00327 -0.00319
O31 0.00186 -0.00845 0.00074
O32 -0.03291 0.03718 -0.01411
O33 0.00048 0.00907 0.00428
O34 -0.00029 -0.00003 -0.00203
O35 -0.00015 0.00078 -0.00257
O36 -0.00471 0.02951 -0.02185
Si1 0.00091 0.00163 -0.00151
Si2 -0.00193 -0.00083 -0.00261
Si3 0.00122 -0.00148 0.00168
Si4 -0.00302 0.00466 -0.00334
Si5 0.00275 -0.00719 0.00507
Si6 0.00069 0.00046 -0.00112
Si7 -0.00040 -0.00012 -0.00137
Si8 -0.13907 0.23200 -0.04385
Si9 -0.00162 -0.00341 0.00220
Si10 -0.00498 -0.03098 0.00051
Si11 -0.00086 0.00032 -0.00408
Si12 -0.02716 0.06372 -0.01627
Ge1 -0.00046 0.00387 -0.00306
Ge2 -0.00195 0.00304 0.00072
Ge3 0.00569 -0.02420 -0.00555
Ge4 0.00104 0.00456 -0.00043
Sn1 -0.00881 -0.01411 0.00682
Sn2 0.00197 0.00082 -0.00068
Sn3 -0.00342 0.00116 0.00222
Sn4 0.00482 -0.01004 -0.01043

O28 moved by 0.00073 -0.01498 -0.00001
O1 0.00057 -0.00137 -0.00044
O2 -0.00195 -0.00382 -0.00133
O3 -0.00099 0.00431 0.00022
O4 -0.00261 0.00149 -0.00348
O5 0.00114 0.00708 0.00794
O6 -0.00185 -0.00826 -0.01214
O7 -0.00173 0.00168 -0.00046
O8 0.00226 0.00335 0.00051
O9 0.00213 -0.00587 -0.00242
O10 0.00478 -0.00012 0.00495
O11 -0.00348 -0.00466 0.00565
O12 0.00346 0.00634 -0.00581
O13 0.00310 -0.01324 0.00029
O14 -0.00402 0.01873 0.00000
O15 0.00156 -0.00136 0.00197
O16 0.00335 -0.00765 -0.00162
O17 0.00081 0.00100 -0.00659
O18 0.00131 0.00103 0.00118
O19 0.00058 -0.00097 -0.00157
O20 -0.00563 -0.01176 0.00196
O21 0.02085 -0.04109 -0.02264
O22 -0.00273 -0.00129 -0.00440
O23 0.00102 0.00131 0.00335
O24 -0.00313 0.00639 -0.01183
O25 0.00534 -0.01132 0.00124
O26 0.00120 0.00346 0.00244
O27 0.00024 -0.00118 -0.00129
O28 -0.22907 0.32897 -0.05855
O29 0.00971 0.01268 0.00140
O30 0.00202 0.00283 -0.00453
O31 0.00220 -0.01075 0.00164
O32 0.03145 -0.02268 0.01333
O33 0.00067 -0.00913 -0.00320
O34 -0.00059 0.00019 -0.00144
O35 0.00033 0.00125 -0.00368
O36 0.00429 -0.03124 0.02816
Si1 0.00085 0.00162 -0.00063
Si2 -0.00063 0.00132 -0.00316
Si3 0.00128 -0.00147 0.00250
Si4 -0.00372 0.00226 -0.00480
Si5 0.00280 -0.00688 0.00627
Si6 0.00071 0.00017 -0.00028
Si7 -0.00074 0.00190 0.00023
Si8 0.12760 -0.21476 0.03317
Si9 -0.00203 -0.00289 0.00439
Si10 0.00649 0.03045 0.00195
Si11 -0.00049 0.00531 -0.00043
Si12 0.02435 -0.06819 0.01778
Ge1 -0.00196 -0.00601 0.00329
Ge2 0.00009 0.00185 -0.00177
Ge3 -0.00396 0.02087 0.00421
Ge4 -0.00159 -0.00346 0.00319
Sn1 0.00515 0.01380 -0.00495
Sn2 0.00190 0.00026 -0.00015
Sn3 -0.00360 0.00131 0.00252
Sn4 0.00086 0.00823 0.00783

O28 moved by -0.00082 -0.00140 0.01491
O1 0.00124 -0.00078 0.00216
O2 -0.00306 -0.00442 0.00161
O3 -0.00122 0.00541 0.00354
O4 -0.00140 -0.00049 -0.00155
O5 0.00068 0.00755 0.01350
O6 -0.00247 -0.00733 -0.00606
O7 -0.00057 0.00108 0.00251
O8 0.00136 0.00321 0.00336
O9 0.00148 -0.00436 0.00248
O10 0.00565 -0.00004 0.00739
O11 -0.00405 -0.00518 0.00813
O12 0.00223 0.00403 -0.00350
O13 0.00367 -0.01261 0.00192
O14 -0.00401 0.01950 0.00221
O15 0.00263 -0.00108 0.00598
O16 -0.00218 0.00162 0.00349
O17 -0.00200 0.00108 0.00489
O18 0.00001 -0.00022 0.00430
O19 0.00237 -0.00265 0.00375
O20 0.00009 -0.00200 -0.00391
O21 -0.00851 0.02154 -0.00471
O22 -0.00235 -0.00053 -0.00276
O23 0.00009 0.00576 0.00613
O24 0.02298 0.00399 0.01575
O25 -0.00367 0.00018 -0.00592
O26 -0.00098 0.00048 0.00619
O27 -0.00027 0.00116 0.00325
O28 -0.17057 0.07608 -0.16122
O29 -0.00138 -0.00331 -0.01649
O30 0.00190 0.00303 -0.00264
O31 0.00186 -0.01130 0.00234
O32 0.01192 -0.00798 -0.00861
O33 -0.00310 -0.00347 -0.01130
O34 0.00050 -0.00007 0.00272
O35 -0.00080 0.00031 -0.00056
O36 0.00718 -0.03399 0.01204
Si1 0.00122 0.00202 -0.00636
Si2 -0.00188 0.00026 -0.00851
Si3 0.00093 -0.00145 -0.00381
Si4 -0.00395 0.00265 -0.01024
Si5 0.00257 -0.00787 -0.00043
Si6 0.00117 0.00048 -0.00749
Si7 0.00031 0.00032 -0.00714
Si8 0.03140 -0.04802 0.06348
Si9 -0.00176 -0.00440 -0.00148
Si10 0.00557 0.01055 0.01750
Si11 -0.00102 0.00396 -0.00356
Si12 0.09741 -0.01540 0.10231
Ge1 0.00000 0.00037 -0.00605
Ge2 -0.00052 0.00540 -0.00725
Ge3 0.00196 -0.00466 0.00521
Ge4 0.00424 -0.00136 -0.01452
Sn1 0.00421 0.00764 0.00129
Sn2 0.00212 0.00038 -0.00390
Sn3 -0.00344 0.00193 -0.00094
Sn4 0.00419 -0.00697 0.00145

O28 moved by 0.00082 0.00140 -0.01491
O1 -0.00048 -0.00011 -0.00276
O2 -0.00099 -0.00335 -0.00390
O3 -0.00076 0.00329 -0.00258
O4 -0.00263 0.00001 -0.00600
O5 0.00139 0.00629 0.00282
O6 -0.00140 -0.00881 -0.01695
O7 -0.00272 0.00215 -0.00304
O8 0.00329 0.00388 -0.00194
O9 0.00221 -0.00699 -0.00451
O10 0.00404 -0.00014 0.00292
O11 -0.00301 -0.00419 0.00360
O12 0.00300 0.00454 -0.00726
O13 0.00329 -0.01347 -0.00191
O14 -0.00403 0.01818 -0.00188
O15 0.00066 -0.00168 -0.00150
O16 -0.00104 0.00039 -0.00438
O17 0.00017 -0.00384 -0.00775
O18 0.00246 0.00219 -0.00149
O19 -0.00032 -0.00078 -0.00522
O20 -0.00172 -0.00165 0.00351
O21 0.00797 -0.01673 0.00573
O22 -0.00284 -0.00111 -0.00518
O23 -0.00035 0.00361 0.00821
O24 -0.02409 -0.01220 -0.02607
O25 0.00201 0.00069 0.00598
O26 0.00290 0.00376 -0.00384
O27 0.00115 -0.00440 -0.00359
O28 0.17053 -0.07221 0.16774
O29 0.00127 -0.00009 0.02227
O30 0.00187 0.00307 -0.00510
O31 0.00219 -0.00797 0.00004
O32 -0.01389 0.02266 0.00738
O33 0.00426 0.00342 0.01241
O34 -0.00138 0.00023 -0.00615
O35 0.00098 0.00172 -0.00567
O36 -0.00748 0.03223 -0.00525
Si1 0.00054 0.00123 0.00419
Si2 -0.00068 0.00024 0.00269
Si3 0.00157 -0.00150 0.00795
Si4 -0.00279 0.00424 0.00207
Si5 0.00298 -0.00621 0.01174
Si6 0.00024 0.00015 0.00605
Si7 -0.00145 0.00148 0.00596
Si8 -0.02765 0.04915 -0.06870
Si9 -0.00190 -0.00195 0.00804
Si10 -0.00403 -0.01099 -0.01502
Si11 -0.00033 0.00173 -0.00087
Si12 -0.09612 0.01035 -0.10088
Ge1 -0.00243 -0.00256 0.00631
Ge2 -0.00132 -0.00042 0.00613
Ge3 -0.00029 0.00151 -0.00641
Ge4 -0.00468 0.00240 0.01697
Sn1 -0.00781 -0.00789 0.00052
Sn2 0.00175 0.00069 0.00304
Sn3 -0.00358 0.00054 0.00566
Sn4 0.00144 0.00525 -0.00411

O29 moved by 0.01500 0.00002 0.00003
O1 -0.00001 0.00007 -0.00123
O2 -0.00173 -0.00376 -0.00192
O3 -0.00091 0.00406 -0.00035
O4 -0.00180 -0.00112 -0.00440
O5 0.00114 0.00663 0.00663
O6 -0.00183 -0.00816 -0.01298
O7 -0.00195 0.00175 -0.00104
O8 0.00271 0.00385 -0.00020
O9 0.00169 -0.00579 -0.00110
O10 0.00462 -0.00011 0.00454
O11 -0.00338 -0.00454 0.00525
O12 0.00210 0.00361 -0.00589
O13 0.00362 -0.01335 -0.00083
O14 -0.00403 0.01867 -0.00041
O15 0.00134 -0.00143 0.00120
O16 -0.00175 0.00237 -0.00153
O17 0.00074 0.00017 0.00097
O18 0.00160 0.00135 0.00062
O19 -0.00014 -0.00120 -0.00382
O20 0.00177 0.00322 0.00026
O21 0.01257 0.02333 0.02023
O22 -0.00242 -0.00091 -0.00390
O23 -0.00118 0.00581 0.01029
O24 0.00613 -0.00356 -0.03326
O25 -0.00315 0.00365 0.00091
O26 0.00303 0.00318 -0.00050
O27 0.00143 -0.00358 -0.00146
O28 0.12076 -0.00291 0.00837
O29 -0.61966 -0.28006 0.13665
O30 0.00163 0.00300 -0.00370
O31 0.00203 -0.00797 0.00099
O32 0.00269 0.02718 -0.00681
O33 0.00193 0.00389 0.00389
O34 -0.00088 0.00026 -0.00314
O35 0.00023 0.00100 -0.00366
O36 0.03314 0.02208 -0.01159
Si1 0.00078 0.00150 0.00034
Si2 -0.00129 -0.00021 -0.00066
Si3 0.00133 -0.00146 0.00373
Si4 -0.00342 0.00442 -0.00196
Si5 0.00283 -0.00683 0.00732
Si6 0.00056 0.00032 0.00116
Si7 -0.00059 0.00021 0.00120
Si8 0.29752 0.14010 0.01990
Si9 -0.00161 -0.00227 0.00436
Si10 -0.00473 -0.01216 -0.00330
Si11 -0.00063 0.00116 -0.00383
Si12 0.15344 0.08963 -0.13102
Ge1 -0.00054 0.00058 -0.00154
Ge2 -0.00025 0.00071 0.00156
Ge3 0.00840 -0.01323 -0.00700
Ge4 -0.00557 0.00296 0.00822
Sn1 -0.00792 -0.00480 0.00257
Sn2 0.00199 0.00073 0.00062
Sn3 -0.00351 0.00088 0.00329
Sn4 0.00107 -0.00292 -0.00205

O29 moved by -0.01500 -0.00002 -0.00003
O1 0.00076 -0.00095 0.00062
O2 -0.00230 -0.00401 -0.00039
O3 -0.00106 0.00464 0.00129
O4 -0.00223 0.00062 -0.00316
O5 0.00093 0.00721 0.00966
O6 -0.00204 -0.00798 -0.01006
O7 -0.00135 0.00148 0.00050
O8 0.00195 0.00324 0.00160
O9 0.00199 -0.00556 -0.00093
O10 0.00507 -0.00008 0.00576
O11 -0.00367 -0.00483 0.00647
O12 0.00312 0.00495 -0.00487
O13 0.00334 -0.01273 0.00082
O14 -0.00402 0.01901 0.00073
O15 0.00195 -0.00133 0.00326
O16 -0.00150 -0.00032 0.00062
O17 -0.00262 -0.00287 -0.00371
O18 0.00087 0.00062 0.00219
O19 0.00218 -0.00221 0.00232
O20 -0.00336 -0.00679 -0.00066
O21 -0.01321 -0.01821 -0.01880
O22 -0.00277 -0.00074 -0.00404
O23 0.00090 0.00359 0.00413
O24 -0.00746 -0.00499 0.02232
O25 0.00146 -0.00276 -0.00085
O26 -0.00107 0.00109 0.00278
O27 -0.00054 0.00030 0.00109
O28 -0.11787 0.00560 -0.00114
O29 0.59748 0.27035 -0.14465
O30 0.00213 0.00310 -0.00403
O31 0.00203 -0.01126 0.00138
O32 -0.00447 -0.01210 0.00570
O33 -0.00077 -0.00389 -0.00275
O34 0.00000 -0.00010 -0.00032
O35 -0.00004 0.00103 -0.00259
O36 -0.03275 -0.02374 0.01812
Si1 0.00097 0.00176 -0.00249
Si2 -0.00127 0.00070 -0.00512
Si3 0.00117 -0.00149 0.00044
Si4 -0.00331 0.00249 -0.00617
Si5 0.00272 -0.00725 0.00402
Si6 0.00084 0.00031 -0.00257
Si7 -0.00056 0.00158 -0.00235
Si8 -0.26566 -0.12407 -0.02343
Si9 -0.00205 -0.00406 0.00223
Si10 0.00625 0.01162 0.00571
Si11 -0.00072 0.00450 -0.00064
Si12 -0.16162 -0.10250 0.14398
Ge1 -0.00191 -0.00274 0.00179
Ge2 -0.00161 0.00423 -0.00263
Ge3 -0.00665 0.00993 0.00570
Ge4 0.00510 -0.00189 -0.00561
Sn1 0.00422 0.00443 -0.00069
Sn2 0.00188 0.00035 -0.00145
Sn3 -0.00351 0.00159 0.00145
Sn4 0.00462 0.00119 -0.00061

O29 moved by -0.00073 0.01498 0.00001
O1 -0.00004 0.00057 -0.00111
O2 -0.00190 -0.00386 -0.00151
O3 -0.00095 0.00421 0.00012
O4 -0.00173 -0.00195 -0.00414
O5 0.00100 0.00664 0.00750
O6 -0.00193 -0.00801 -0.01218
O7 -0.00178 0.00166 -0.00062
O8 0.00257 0.00386 0.00024
O9 0.00162 -0.00544 -0.00033
O10 0.00473 -0.00008 0.00486
O11 -0.00345 -0.00460 0.00558
O12 0.00195 0.00274 -0.00504
O13 0.00392 -0.01348 -0.00064
O14 -0.00403 0.01877 -0.00011
O15 0.00153 -0.00145 0.00173
O16 -0.00629 0.00729 -0.00005
O17 -0.00055 -0.00176 0.00204
O18 0.00141 0.00117 0.00103
O19 0.00101 -0.00190 -0.00122
O20 0.00451 0.00682 -0.00147
O21 0.02040 0.01716 0.02077
O22 -0.00255 -0.00060 -0.00392
O23 -0.00062 0.00637 0.00942
O24 0.00018 -0.01453 -0.00736
O25 -0.00443 0.01054 0.00140
O26 0.00098 0.00168 0.00010
O27 0.00097 -0.00268 -0.00033
O28 0.00073 -0.01221 0.00038
O29 -0.24417 -0.22988 0.10031
O30 0.00181 0.00321 -0.00371
O31 0.00185 -0.00866 0.00062
O32 0.01719 0.05241 -0.01782
O33 -0.00001 0.00788 0.00537
O34 -0.00056 0.00003 -0.00256
O35 0.00011 0.00102 -0.00325
O36 0.02780 0.01014 -0.00949
Si1 0.00084 0.00153 -0.00042
Si2 -0.00194 -0.00030 -0.00102
Si3 0.00129 -0.00144 0.00286
Si4 -0.00306 0.00506 -0.00307
Si5 0.00279 -0.00698 0.00643
Si6 0.00063 0.00039 0.00012
Si7 -0.00033 -0.00030 0.00026
Si8 0.09743 0.09779 0.00299
Si9 -0.00168 -0.00313 0.00348
Si10 -0.00525 -0.02771 -0.00500
Si11 -0.00063 0.00105 -0.00310
Si12 0.08376 0.10815 -0.08406
Ge1 -0.00087 0.00221 -0.00283
Ge2 -0.00110 0.00243 0.00136
Ge3 0.00423 -0.01887 -0.00769
Ge4 -0.00136 0.00224 0.00416
Sn1 -0.00019 -0.01038 0.00358
Sn2 0.00193 0.00071 0.00003
Sn3 -0.00349 0.00108 0.00285
Sn4 0.00576 -0.00658 -0.00553

O29 moved by 0.00073 -0.01498 -0.00001
O1 0.00079 -0.00145 0.00050
O2 -0.00214 -0.00391 -0.00079
O3 -0.00103 0.00448 0.00083
O4 -0.00230 0.00146 -0.00342
O5 0.00107 0.00720 0.00880
O6 -0.00194 -0.00813 -0.01085
O7 -0.00152 0.00157 0.00008
O8 0.00209 0.00322 0.00117
O9 0.00207 -0.00591 -0.00169
O10 0.00496 -0.00011 0.00544
O11 -0.00360 -0.00477 0.00615
O12 0.00327 0.00583 -0.00572
O13 0.00305 -0.01261 0.00063
O14 -0.00401 0.01891 0.00044
O15 0.00177 -0.00131 0.00273
O16 0.00303 -0.00524 -0.00086
O17 -0.00134 -0.00091 -0.00477
O18 0.00106 0.00080 0.00178
O19 0.00103 -0.00152 -0.00030
O20 -0.00620 -0.01050 0.00110
O21 -0.02062 -0.01240 -0.01930
O22 -0.00263 -0.00105 -0.00401
O23 0.00035 0.00300 0.00501
O24 -0.00175 0.00606 -0.00371
O25 0.00278 -0.00965 -0.00131
O26 0.00098 0.00259 0.00218
O27 -0.00008 -0.00060 -0.00003
O28 0.00188 0.01594 0.00623
O29 0.24550 0.22792 -0.09873
O30 0.00195 0.00289 -0.00402
O31 0.00221 -0.01057 0.00176
O32 -0.01976 -0.03848 0.01730
O33 0.00114 -0.00794 -0.00429
O34 -0.00032 0.00013 -0.00089
O35 0.00008 0.00101 -0.00299
O36 -0.02757 -0.01242 0.01620
Si1 0.00092 0.00173 -0.00173
Si2 -0.00062 0.00081 -0.00476
Si3 0.00121 -0.00151 0.00130
Si4 -0.00368 0.00186 -0.00509
Si5 0.00276 -0.00710 0.00490
Si6 0.00078 0.00024 -0.00154
Si7 -0.00081 0.00208 -0.00141
Si8 -0.09140 -0.09652 -0.00940
Si9 -0.00197 -0.00319 0.00310
Si10 0.00690 0.02737 0.00755
Si11 -0.00072 0.00461 -0.00138
Si12 -0.08855 -0.11310 0.09026
Ge1 -0.00156 -0.00437 0.00307
Ge2 -0.00076 0.00249 -0.00245
Ge3 -0.00258 0.01565 0.00635
Ge4 0.00087 -0.00116 -0.00152
Sn1 -0.00334 0.01011 -0.00174
Sn2 0.00194 0.00037 -0.00087
Sn3 -0.00353 0.00138 0.00188
Sn4 -0.00013 0.00475 0.00285

O29 moved by -0.00082 -0.00140 0.01491
O1 0.00137 -0.00131 0.00246
O2 -0.00318 -0.00447 0.00186
O3 -0.00126 0.00554 0.00377
O4 -0.00148 0.00016 -0.00170
O5 0.00050 0.00765 0.01437
O6 -0.00245 -0.00736 -0.00579
O7 -0.00047 0.00104 0.00277
O8 0.00128 0.00302 0.00339
O9 0.00173 -0.00424 0.00179
O10 0.00570 -0.00003 0.00754
O11 -0.00408 -0.00520 0.00828
O12 0.00218 0.00473 -0.00190
O13 0.00331 -0.01291 0.00219
O14 -0.00401 0.01949 0.00236
O15 0.00272 -0.00110 0.00626
O16 0.00093 -0.00095 0.00252
O17 0.00151 0.00106 -0.00060
O18 -0.00007 -0.00028 0.00449
O19 0.00321 -0.00296 0.00470
O20 -0.00098 -0.00180 -0.00404
O21 0.01033 0.01662 -0.00412
O22 -0.00247 -0.00025 -0.00269
O23 0.00014 0.00573 0.00561
O24 -0.02578 -0.00521 0.04320
O25 -0.00282 -0.00002 -0.00624
O26 -0.00300 -0.00093 0.00555
O27 -0.00087 0.00206 0.00508
O28 -0.00973 0.00464 -0.01630
O29 0.20718 0.14712 -0.28810
O30 0.00203 0.00316 -0.00258
O31 0.00182 -0.01153 0.00229
O32 -0.01013 -0.01698 -0.00419
O33 -0.00275 -0.00424 -0.01272
O34 0.00073 -0.00016 0.00268
O35 -0.00092 0.00023 -0.00015
O36 -0.03006 -0.02236 0.00706
Si1 0.00124 0.00202 -0.00673
Si2 -0.00116 0.00087 -0.00872
Si3 0.00091 -0.00140 -0.00428
Si4 -0.00295 0.00307 -0.01138
Si5 0.00255 -0.00788 -0.00080
Si6 0.00126 0.00041 -0.00816
Si7 0.00011 0.00084 -0.00742
Si8 0.00817 -0.00855 0.05768
Si9 -0.00197 -0.00498 -0.00235
Si10 0.00547 0.01061 0.01865
Si11 -0.00099 0.00385 -0.00327
Si12 -0.15744 -0.12051 0.20815
Ge1 -0.00277 -0.00367 -0.00575
Ge2 -0.00168 0.00561 -0.00695
Ge3 0.00366 -0.00804 0.00595
Ge4 0.00500 0.00006 -0.01443
Sn1 -0.00338 0.00929 0.00212
Sn2 0.00213 0.00051 -0.00418
Sn3 -0.00340 0.00195 -0.00113
Sn4 0.00505 -0.00200 0.00389

O29 moved by 0.00082 0.00140 -0.01491
O1 -0.00060 0.00042 -0.00304
O2 -0.00087 -0.00330 -0.00414
O3 -0.00072 0.00317 -0.00280
O4 -0.00254 -0.00065 -0.00584
O5 0.00157 0.00620 0.00197
O6 -0.00143 -0.00878 -0.01719
O7 -0.00282 0.00219 -0.00328
O8 0.00337 0.00406 -0.00195
O9 0.00195 -0.00710 -0.00379
O10 0.00400 -0.00015 0.00278
O11 -0.00298 -0.00417 0.00346
O12 0.00305 0.00384 -0.00887
O13 0.00365 -0.01317 -0.00217
O14 -0.00403 0.01819 -0.00201
O15 0.00058 -0.00166 -0.00176
O16 -0.00418 0.00299 -0.00339
O17 -0.00343 -0.00377 -0.00211
O18 0.00253 0.00224 -0.00166
O19 -0.00113 -0.00048 -0.00610
O20 -0.00066 -0.00187 0.00362
O21 -0.01089 -0.01181 0.00508
O22 -0.00273 -0.00139 -0.00525
O23 -0.00039 0.00364 0.00870
O24 0.02325 -0.00324 -0.05235
O25 0.00117 0.00084 0.00627
O26 0.00486 0.00511 -0.00320
O27 0.00172 -0.00525 -0.00535
O28 0.01210 -0.00105 0.02267
O29 -0.19087 -0.14046 0.28488
O30 0.00174 0.00295 -0.00516
O31 0.00223 -0.00776 0.00009
O32 0.00786 0.03140 0.00303
O33 0.00388 0.00417 0.01379
O34 -0.00159 0.00032 -0.00608
O35 0.00110 0.00180 -0.00607
O36 0.03019 0.02028 -0.00016
Si1 0.00052 0.00124 0.00452
Si2 -0.00140 -0.00037 0.00287
Si3 0.00159 -0.00155 0.00839
Si4 -0.00380 0.00382 0.00317
Si5 0.00300 -0.00620 0.01207
Si6 0.00015 0.00022 0.00668
Si7 -0.00125 0.00095 0.00620
Si8 -0.00710 0.00958 -0.06462
Si9 -0.00170 -0.00139 0.00888
Si10 -0.00388 -0.01096 -0.01611
Si11 -0.00036 0.00185 -0.00113
Si12 0.14399 0.10645 -0.19735
Ge1 0.00037 0.00153 0.00597
Ge2 -0.00019 -0.00061 0.00580
Ge3 -0.00201 0.00492 -0.00706
Ge4 -0.00540 0.00099 0.01683
Sn1 -0.00016 -0.00952 -0.00032
Sn2 0.00174 0.00056 0.00331
Sn3 -0.00362 0.00053 0.00583
Sn4 0.00059 0.00022 -0.00658

O30 moved by 0.01500 0.00002 0.00003
O1 0.00010 -0.00032 -0.00106
O2 -0.00164 -0.00356 -0.00208
O3 -0.00110 0.00422 0.00027
O4 -0.00225 -0.00029 -0.00441
O5 0.00112 0.00681 0.00663
O6 -0.00182 -0.00836 -0.01299
O7 -0.00202 0.00215 -0.00125
O8 0.00260 0.00364 -0.00004
O9 0.00192 -0.00601 -0.00181
O10 0.00502 -0.00092 0.00456
O11 -0.00401 -0.00527 0.00556
O12 0.00274 0.00444 -0.00601
O13 0.00347 -0.01319 -0.00057
O14 -0.00391 0.01844 -0.00067
O15 0.00138 -0.00008 0.00126
O16 -0.00191 0.00097 -0.00147
O17 -0.00058 -0.00100 -0.00207
O18 0.00234 0.00184 0.00284
O19 -0.00129 0.00075 -0.00011
O20 0.00121 -0.00079 -0.00198
O21 0.00075 0.00026 -0.00094
O22 0.11502 -0.00362 -0.00018
O23 0.00751 0.00594 -0.02056
O24 -0.00179 -0.00312 -0.00259
O25 -0.00228 0.00126 -0.00311
O26 0.00293 0.00691 0.00184
O27 0.01433 0.01928 0.01979
O28 0.00161 0.00161 0.00333
O29 -0.00023 -0.00176 0.00296
O30 -0.60967 -0.27180 0.14787
O31 0.00420 0.00930 -0.00530
O32 -0.00104 0.00905 -0.00079
O33 0.00000 0.00021 -0.00102
O34 0.00063 0.00387 0.00151
O35 0.03364 0.02427 -0.01917
O36 0.00009 -0.00114 0.00287
Si1 0.00113 0.00299 -0.00222
Si2 -0.00120 0.00027 -0.00129
Si3 0.00122 -0.00187 0.00437
Si4 -0.00327 0.00367 -0.00241
Si5 0.00293 -0.00594 0.00769
Si6 0.00071 -0.00038 0.00118
Si7 -0.00075 0.00097 0.00123
Si8 0.00195 0.00192 -0.00197
Si9 0.27671 0.12071 0.02333
Si10 0.00170 -0.00217 0.00341
Si11 0.16376 0.10621 -0.14701
Si12 -0.00046 -0.00400 -0.00020
Ge1 -0.00129 -0.00117 0.00151
Ge2 -0.00661 -0.00849 -0.00521
Ge3 -0.00428 0.00058 0.00669
Ge4 0.00824 -0.01096 -0.00479
Sn1 -0.00174 0.00006 0.00200
Sn2 -0.00364 -0.00439 0.00152
Sn3 -0.00498 -0.00069 0.00143
Sn4 0.00278 -0.00125 -0.00039

O30 moved by -0.01500 -0.00002 -0.00003
O1 0.00067 -0.00056 0.00047
O2 -0.00240 -0.00421 -0.00020
O3 -0.00087 0.00449 0.00070
O4 -0.00177 -0.00020 -0.00313
O5 0.00095 0.00703 0.00970
O6 -0.00205 -0.00777 -0.01001
O7 -0.00127 0.00108 0.00073
O8 0.00205 0.00344 0.00147
O9 0.00176 -0.00534 -0.00019
O10 0.00467 0.00074 0.00576
O11 -0.00305 -0.00409 0.00617
O12 0.00248 0.00412 -0.00475
O13 0.00350 -0.01288 0.00058
O14 -0.00414 0.01925 0.00102
O15 0.00192 -0.00270 0.00322
O16 -0.00133 0.00107 0.00060
O17 -0.00132 -0.00170 -0.00065
O18 0.00013 0.00013 -0.00001
O19 0.00334 -0.00418 -0.00139
O20 -0.00287 -0.00286 0.00160
O21 -0.00134 0.00461 0.00212
O22 -0.12013 0.00282 -0.00829
O23 -0.00817 0.00347 0.03513
O24 0.00008 -0.00539 -0.00814
O25 0.00061 -0.00038 0.00318
O26 -0.00105 -0.00273 0.00045
O27 -0.01342 -0.02286 -0.02045
O28 0.00126 0.00189 0.00330
O29 0.00028 -0.00160 0.00271
O30 0.63699 0.28393 -0.14196
O31 -0.00051 -0.02894 0.00769
O32 -0.00109 0.00570 -0.00033
O33 0.00114 -0.00026 0.00214
O34 -0.00151 -0.00376 -0.00500
O35 -0.03397 -0.02289 0.01335
O36 -0.00020 -0.00115 0.00404
Si1 0.00065 0.00026 0.00003
Si2 -0.00136 0.00023 -0.00454
Si3 0.00128 -0.00108 -0.00025
Si4 -0.00347 0.00323 -0.00579
Si5 0.00261 -0.00815 0.00358
Si6 0.00070 0.00101 -0.00265
Si7 -0.00039 0.00082 -0.00244
Si8 0.00146 0.00001 -0.00445
Si9 -0.31026 -0.14096 -0.01955
Si10 -0.00012 0.00176 -0.00093
Si11 -0.15764 -0.09225 0.13200
Si12 -0.00030 -0.00081 0.00270
Ge1 -0.00113 -0.00099 -0.00130
Ge2 0.00484 0.01355 0.00423
Ge3 0.00600 -0.00385 -0.00805
Ge4 -0.00875 0.01208 0.00733
Sn1 -0.00186 -0.00035 -0.00017
Sn2 0.00761 0.00556 -0.00241
Sn3 -0.00208 0.00312 0.00327
Sn4 0.00287 -0.00053 -0.00230

O30 moved by -0.00073 0.01498 0.00001
O1 0.00027 -0.00041 -0.00061
O2 -0.00183 -0.00359 -0.00155
O3 -0.00118 0.00447 0.00105
O4 -0.00212 -0.00025 -0.00405
O5 0.00104 0.00695 0.00753
O6 -0.00196 -0.00831 -0.01209
O7 -0.00194 0.00252 -0.00098
O8 0.00243 0.00356 0.00039
O9 0.00188 -0.00581 -0.00133
O10 0.00511 -0.00155 0.00492
O11 -0.00411 -0.00601 0.00619
O12 0.00267 0.00436 -0.00564
O13 0.00347 -0.01310 -0.00025
O14 -0.00365 0.01850 -0.00040
O15 -0.00235 0.00436 0.00300
O16 -0.00172 0.00096 -0.00089
O17 -0.00079 -0.00118 -0.00167
O18 0.00087 0.00006 0.00406
O19 -0.00257 0.00898 0.00080
O20 -0.00100 -0.00241 -0.00114
O21 0.00018 0.00149 0.00050
O22 -0.00265 -0.01445 -0.00710
O23 0.00028 -0.00492 0.00627
O24 -0.00111 -0.00250 -0.00346
O25 -0.00076 0.00019 -0.00038
O26 0.00589 0.01047 0.00029
O27 0.02077 0.01248 0.01949
O28 0.00146 0.00198 0.00331
O29 -0.00001 -0.00151 0.00294
O30 -0.24592 -0.22900 0.10436
O31 0.01954 0.03791 -0.01817
O32 -0.00122 0.00827 -0.00116
O33 0.00045 -0.00009 -0.00029
O34 -0.00111 0.00729 0.00258
O35 0.02820 0.01266 -0.01726
O36 -0.00004 -0.00113 0.00334
Si1 0.00105 0.00442 -0.00365
Si2 -0.00124 0.00028 -0.00221
Si3 0.00059 -0.00205 0.00357
Si4 -0.00333 0.00351 -0.00338
Si5 0.00314 -0.00554 0.00664
Si6 0.00090 -0.00070 0.00003
Si7 -0.00065 0.00098 0.00015
Si8 0.00183 0.00092 -0.00304
Si9 0.08886 0.08984 0.00893
Si10 0.00067 -0.00015 0.00316
Si11 0.09394 0.11642 -0.09471
Si12 -0.00041 -0.00411 0.00065
Ge1 -0.00125 -0.00115 0.00071
Ge2 -0.00694 -0.02336 -0.00714
Ge3 -0.00014 0.00016 0.00190
Ge4 0.00319 -0.01638 -0.00587
Sn1 -0.00179 0.00002 0.00134
Sn2 0.00297 -0.00991 0.00282
Sn3 -0.00070 -0.00341 -0.00163
Sn4 0.00282 -0.00102 -0.00088

O30 moved by 0.00073 -0.01498 -0.00001
O1 0.00049 -0.00048 0.00002
O2 -0.00221 -0.00418 -0.00074
O3 -0.00080 0.00423 -0.00009
O4 -0.00191 -0.00024 -0.00350
O5 0.00103 0.00689 0.00880
O6 -0.00192 -0.00782 -0.01092
O7 -0.00134 0.00071 0.00046
O8 0.00222 0.00353 0.00104
O9 0.00180 -0.00553 -0.00068
O10 0.00459 0.00137 0.00539
O11 -0.00295 -0.00336 0.00554
O12 0.00255 0.00420 -0.00511
O13 0.00349 -0.01298 0.00026
O14 -0.00440 0.01918 0.00074
O15 0.00566 -0.00713 0.00149
O16 -0.00152 0.00108 0.00001
O17 -0.00111 -0.00151 -0.00104
O18 0.00159 0.00189 -0.00124
O19 0.00461 -0.01243 -0.00232
O20 -0.00066 -0.00125 0.00077
O21 -0.00077 0.00338 0.00067
O22 -0.00229 0.01259 -0.00082
O23 -0.00070 0.01426 0.00844
O24 -0.00061 -0.00599 -0.00728
O25 -0.00089 0.00069 0.00047
O26 -0.00390 -0.00617 0.00199
O27 -0.02023 -0.01562 -0.02012
O28 0.00141 0.00152 0.00331
O29 0.00007 -0.00184 0.00271
O30 0.24765 0.23337 -0.10779
O31 -0.01510 -0.05627 0.01991
O32 -0.00092 0.00647 0.00003
O33 0.00069 0.00004 0.00140
O34 0.00025 -0.00712 -0.00599
O35 -0.02835 -0.01064 0.01122
O36 -0.00006 -0.00116 0.00357
Si1 0.00072 -0.00116 0.00147
Si2 -0.00131 0.00022 -0.00361
Si3 0.00191 -0.00090 0.00055
Si4 -0.00341 0.00339 -0.00480
Si5 0.00240 -0.00854 0.00466
Si6 0.00051 0.00133 -0.00149
Si7 -0.00049 0.00080 -0.00134
Si8 0.00157 0.00101 -0.00336
Si9 -0.09459 -0.09524 -0.00229
Si10 0.00091 -0.00024 -0.00066
Si11 -0.09103 -0.11062 0.08636
Si12 -0.00036 -0.00070 0.00187
Ge1 -0.00118 -0.00100 -0.00048
Ge2 0.00500 0.02825 0.00599
Ge3 0.00189 -0.00344 -0.00329
Ge4 -0.00357 0.01737 0.00845
Sn1 -0.00181 -0.00031 0.00049
Sn2 0.00084 0.01096 -0.00367
Sn3 -0.00631 0.00593 0.00636
Sn4 0.00283 -0.00076 -0.00181

O30 moved by -0.00082 -0.00140 0.01491
O1 0.00142 -0.00091 0.00247
O2 -0.00305 -0.00448 0.00150
O3 -0.00103 0.00562 0.00323
O4 -0.00119 -0.00007 -0.00152
O5 0.00068 0.00758 0.01356
O6 -0.00256 -0.00735 -0.00565
O7 -0.00067 0.00073 0.00248
O8 0.00128 0.00308 0.00345
O9 0.00155 -0.00440 0.00198
O10 0.00538 0.00029 0.00724
O11 -0.00386 -0.00422 0.00899
O12 0.00217 0.00376 -0.00313
O13 0.00353 -0.01254 0.00200
O14 -0.00421 0.01906 0.00232
O15 0.00375 -0.00304 0.00498
O16 -0.00067 0.00125 0.00326
O17 -0.00214 -0.00241 0.00121
O18 0.00281 0.00252 0.00198
O19 -0.00087 -0.00193 -0.00689
O20 -0.00449 -0.00459 0.00429
O21 -0.00153 0.00624 0.00592
O22 -0.01351 0.00212 -0.02322
O23 -0.02391 0.00195 0.05048
O24 -0.00066 -0.00322 -0.00659
O25 0.00158 -0.00113 0.00520
O26 0.00070 0.00232 -0.00215
O27 0.01192 0.01311 -0.00424
O28 0.00154 0.00240 0.00462
O29 0.00020 -0.00153 0.00413
O30 0.19799 0.14884 -0.28458
O31 -0.00679 -0.03515 -0.00178
O32 -0.00128 0.00553 0.00059
O33 0.00185 -0.00034 0.00499
O34 -0.00352 -0.00374 -0.01398
O35 -0.03152 -0.02181 0.00199
O36 -0.00102 -0.00185 0.00625
Si1 -0.00036 -0.00066 -0.00600
Si2 -0.00159 0.00031 -0.00867
Si3 0.00136 -0.00084 -0.00368
Si4 -0.00373 0.00265 -0.01004
Si5 0.00326 -0.00757 -0.00155
Si6 0.00116 0.00057 -0.00742
Si7 0.00015 0.00069 -0.00739
Si8 0.00157 -0.00090 -0.00881
Si9 0.00567 -0.01116 0.06353
Si10 -0.00018 0.00304 -0.00498
Si11 -0.14858 -0.10922 0.19834
Si12 -0.00061 -0.00156 -0.00007
Ge1 -0.00094 -0.00088 -0.00500
Ge2 0.00364 0.01185 0.01631
Ge3 0.00530 -0.00165 -0.01621
Ge4 0.00272 -0.00624 0.00689
Sn1 -0.00168 -0.00018 -0.00263
Sn2 0.00064 0.01066 -0.00011
Sn3 -0.00076 -0.00035 0.00667
Sn4 0.00305 -0.00025 -0.00460

O30 moved by 0.00082 0.00140 -0.01491
O1 -0.00067 0.00003 -0.00309
O2 -0.00099 -0.00328 -0.00381
O3 -0.00094 0.00307 -0.00229
O4 -0.00284 -0.00042 -0.00604
O5 0.00139 0.00625 0.00272
O6 -0.00131 -0.00879 -0.01740
O7 -0.00263 0.00251 -0.00302
O8 0.00338 0.00401 -0.00205
O9 0.00213 -0.00695 -0.00402
O10 0.00431 -0.00048 0.00305
O11 -0.00320 -0.00515 0.00274
O12 0.00305 0.00481 -0.00764
O13 0.00343 -0.01354 -0.00201
O14 -0.00383 0.01862 -0.00200
O15 -0.00045 0.00029 -0.00053
O16 -0.00258 0.00079 -0.00416
O17 0.00026 -0.00027 -0.00395
O18 -0.00032 -0.00055 0.00082
O19 0.00289 -0.00142 0.00544
O20 0.00293 0.00102 -0.00474
O21 0.00098 -0.00148 -0.00484
O22 0.00881 -0.00386 0.01553
O23 0.02446 0.00742 -0.03752
O24 -0.00108 -0.00527 -0.00404
O25 -0.00330 0.00204 -0.00522
O26 0.00124 0.00197 0.00447
O27 -0.01106 -0.01635 0.00409
O28 0.00134 0.00109 0.00201
O29 -0.00016 -0.00183 0.00154
O30 -0.21060 -0.15294 0.28561
O31 0.01095 0.01627 0.00420
O32 -0.00085 0.00927 -0.00172
O33 -0.00073 0.00030 -0.00393
O34 0.00265 0.00392 0.01056
O35 0.03145 0.02360 -0.00821
O36 0.00092 -0.00044 0.00064
Si1 0.00210 0.00390 0.00385
Si2 -0.00096 0.00018 0.00289
Si3 0.00114 -0.00211 0.00786
Si4 -0.00300 0.00425 0.00190
Si5 0.00230 -0.00650 0.01288
Si6 0.00025 0.00006 0.00602
Si7 -0.00129 0.00109 0.00625
Si8 0.00184 0.00288 0.00245
Si9 -0.00689 0.00572 -0.05648
Si10 0.00178 -0.00351 0.00754
Si11 0.16000 0.12425 -0.21105
Si12 -0.00016 -0.00329 0.00251
Ge1 -0.00149 -0.00128 0.00526
Ge2 -0.00551 -0.00696 -0.01744
Ge3 -0.00363 -0.00162 0.01507
Ge4 -0.00310 0.00717 -0.00453
Sn1 -0.00192 -0.00010 0.00449
Sn2 0.00317 -0.00964 -0.00069
Sn3 -0.00625 0.00281 -0.00194
Sn4 0.00260 -0.00154 0.00194

O31 moved by 0.01500 0.00002 0.00003
O1 0.00039 -0.00044 -0.00027
O2 -0.00207 -0.00394 -0.00107
O3 -0.00102 0.00433 0.00041
O4 -0.00200 -0.00025 -0.00375
O5 0.00103 0.00691 0.00821
O6 -0.00190 -0.00802 -0.01146
O7 -0.00158 0.00141 -0.00024
O8 0.00232 0.00355 0.00075
O9 0.00184 -0.00566 -0.00098
O10 0.00488 0.00026 0.00529
O11 -0.00341 -0.00422 0.00558
O12 0.00260 0.00427 -0.00536
O13 0.00349 -0.01304 0.00003
O14 -0.00410 0.01892 0.00027
O15 0.00272 -0.00294 0.00253
O16 -0.00162 0.00104 -0.00039
O17 -0.00098 -0.00138 -0.00132
O18 0.00255 0.00168 0.00113
O19 0.00192 -0.01471 -0.00042
O20 0.00063 -0.00138 -0.00044
O21 -0.00032 0.00282 0.00052
O22 0.02220 -0.03066 0.00747
O23 -0.00814 0.00329 0.00760
O24 0.00097 -0.00456 -0.00631
O25 -0.00096 0.00090 0.00002
O26 0.01477 0.01806 -0.00225
O27 0.00308 -0.00208 -0.00025
O28 0.00156 0.00159 0.00314
O29 0.00003 -0.00186 0.00261
O30 0.00431 0.02058 -0.01103
O31 -0.15513 -0.03779 -0.04478
O32 -0.00077 0.00670 0.00033
O33 0.00063 0.00012 0.00072
O34 0.00002 0.00815 0.00697
O35 0.00202 -0.00062 -0.00195
O36 -0.00002 -0.00108 0.00337
Si1 0.00127 0.00105 -0.00055
Si2 -0.00128 0.00024 -0.00298
Si3 0.00129 -0.00129 0.00189
Si4 -0.00337 0.00345 -0.00415
Si5 0.00250 -0.00741 0.00558
Si6 0.00075 0.00047 -0.00076
Si7 -0.00056 0.00087 -0.00067
Si8 0.00169 0.00092 -0.00289
Si9 -0.01712 0.00107 0.00330
Si10 0.00009 -0.00113 -0.00026
Si11 0.06635 -0.08637 0.01242
Si12 -0.00066 -0.00068 0.00196
Ge1 -0.00121 -0.00106 0.00005
Ge2 0.07561 0.12070 0.02780
Ge3 0.00065 -0.00202 0.00111
Ge4 -0.01167 0.00062 -0.00397
Sn1 -0.00182 -0.00024 0.00087
Sn2 0.00398 -0.00144 -0.00252
Sn3 -0.00925 0.00315 0.00049
Sn4 0.00283 -0.00085 -0.00142

O31 moved by -0.01500 -0.00002 -0.00003
O1 0.00037 -0.00044 -0.00033
O2 -0.00197 -0.00383 -0.00123
O3 -0.00095 0.00437 0.00054
O4 -0.00203 -0.00024 -0.00380
O5 0.00104 0.00693 0.00811
O6 -0.00197 -0.00812 -0.01156
O7 -0.00171 0.00182 -0.00028
O8 0.00234 0.00354 0.00067
O9 0.00185 -0.00569 -0.00104
O10 0.00482 -0.00045 0.00502
O11 -0.00364 -0.00515 0.00615
O12 0.00262 0.00430 -0.00540
O13 0.00348 -0.01304 -0.00002
O14 -0.00395 0.01876 0.00006
O15 0.00057 0.00020 0.00195
O16 -0.00163 0.00100 -0.00049
O17 -0.00092 -0.00131 -0.00140
O18 -0.00010 0.00028 0.00169
O19 0.00011 0.01144 -0.00100
O20 -0.00228 -0.00227 0.00004
O21 -0.00027 0.00203 0.00065
O22 -0.02704 0.02840 -0.01509
O23 0.00781 0.00625 0.00687
O24 -0.00267 -0.00392 -0.00442
O25 -0.00070 -0.00002 0.00005
O26 -0.01260 -0.01340 0.00437
O27 -0.00217 -0.00114 -0.00007
O28 0.00131 0.00191 0.00349
O29 0.00002 -0.00150 0.00305
O30 -0.00041 -0.01439 0.00335
O31 0.16153 0.01553 0.04633
O32 -0.00136 0.00804 -0.00146
O33 0.00051 -0.00017 0.00038
O34 -0.00092 -0.00787 -0.01026
O35 -0.00180 0.00264 -0.00428
O36 -0.00009 -0.00120 0.00353
Si1 0.00049 0.00221 -0.00163
Si2 -0.00128 0.00026 -0.00283
Si3 0.00121 -0.00166 0.00225
Si4 -0.00337 0.00345 -0.00403
Si5 0.00304 -0.00667 0.00573
Si6 0.00065 0.00016 -0.00069
Si7 -0.00058 0.00091 -0.00051
Si8 0.00171 0.00101 -0.00351
Si9 0.01329 -0.00743 0.00325
Si10 0.00148 0.00072 0.00277
Si11 -0.06954 0.09151 -0.01689
Si12 -0.00011 -0.00413 0.00056
Ge1 -0.00122 -0.00110 0.00018
Ge2 -0.07846 -0.11241 -0.02837
Ge3 0.00112 -0.00125 -0.00249
Ge4 0.01115 0.00034 0.00644
Sn1 -0.00178 -0.00005 0.00096
Sn2 -0.00010 0.00250 0.00168
Sn3 0.00225 -0.00069 0.00419
Sn4 0.00282 -0.00093 -0.00126

O31 moved by -0.00073 0.01498 0.00001
O1 0.00064 -0.00057 0.00036
O2 -0.00237 -0.00408 -0.00026
O3 -0.00102 0.00437 0.00097
O4 -0.00180 -0.00014 -0.00320
O5 0.00095 0.00705 0.00955
O6 -0.00202 -0.00788 -0.01034
O7 -0.00117 0.00145 0.00063
O8 0.00209 0.00345 0.00135
O9 0.00179 -0.00542 -0.00034
O10 0.00524 0.00016 0.00559
O11 -0.00369 -0.00519 0.00603
O12 0.00251 0.00416 -0.00486
O13 0.00348 -0.01286 0.00051
O14 -0.00406 0.01946 0.00072
O15 0.00290 -0.00141 0.00436
O16 -0.00123 0.00090 0.00043
O17 -0.00134 -0.00176 -0.00083
O18 -0.00122 -0.00180 0.00218
O19 -0.01414 0.04165 -0.00141
O20 -0.00460 -0.00571 0.00500
O21 -0.00234 0.00879 0.00640
O22 -0.03116 0.02406 -0.01735
O23 -0.01285 0.04769 0.04173
O24 0.00107 -0.00050 -0.01628
O25 0.00152 -0.00162 0.00547
O26 0.02559 0.02566 -0.00716
O27 -0.00219 0.02046 0.00778
O28 0.00007 0.00283 0.00167
O29 0.00167 -0.00064 0.00113
O30 0.02074 0.04981 -0.02350
O31 -0.02773 -0.78558 -0.00859
O32 -0.00186 0.00213 -0.00226
O33 0.00119 -0.00102 0.00314
O34 0.01315 0.01206 0.02516
O35 0.00700 0.01517 -0.01160
O36 -0.00009 -0.00041 0.00423
Si1 0.00111 0.00230 -0.00145
Si2 -0.00134 0.00022 -0.00433
Si3 0.00103 -0.00178 0.00022
Si4 -0.00348 0.00317 -0.00557
Si5 0.00262 -0.00767 0.00489
Si6 0.00075 0.00070 -0.00251
Si7 -0.00044 0.00091 -0.00212
Si8 0.00082 -0.00417 -0.00545
Si9 -0.01687 -0.03899 0.00206
Si10 0.00099 0.00773 -0.00331
Si11 -0.08837 0.33354 -0.04561
Si12 -0.00010 0.00121 0.01053
Ge1 -0.00113 -0.00105 -0.00097
Ge2 0.11482 0.28303 0.04756
Ge3 0.01072 -0.00205 -0.02786
Ge4 0.00878 -0.03133 0.01612
Sn1 -0.00196 -0.00064 -0.00041
Sn2 0.00172 -0.01257 -0.00522
Sn3 -0.00708 0.01259 -0.00082
Sn4 0.00267 0.00013 -0.00216

O31 moved by 0.00073 -0.01498 -0.00001
O1 0.00012 -0.00031 -0.00098
O2 -0.00167 -0.00369 -0.00205
O3 -0.00096 0.00433 -0.00004
O4 -0.00224 -0.00035 -0.00436
O5 0.00112 0.00679 0.00673
O6 -0.00185 -0.00826 -0.01270
O7 -0.00212 0.00178 -0.00117
O8 0.00256 0.00364 0.00006
O9 0.00190 -0.00593 -0.00169
O10 0.00445 -0.00034 0.00471
O11 -0.00336 -0.00417 0.00569
O12 0.00272 0.00441 -0.00591
O13 0.00348 -0.01322 -0.00051
O14 -0.00398 0.01822 -0.00040
O15 0.00042 -0.00139 0.00010
O16 -0.00203 0.00115 -0.00133
O17 -0.00055 -0.00093 -0.00190
O18 0.00371 0.00379 0.00061
O19 0.01580 -0.04387 0.00010
O20 0.00299 0.00214 -0.00540
O21 0.00178 -0.00398 -0.00532
O22 0.02612 -0.02555 0.00954
O23 0.01290 -0.03927 -0.02804
O24 -0.00280 -0.00802 0.00550
O25 -0.00322 0.00254 -0.00545
O26 -0.02333 -0.02138 0.00930
O27 0.00299 -0.02369 -0.00811
O28 0.00280 0.00065 0.00495
O29 -0.00162 -0.00272 0.00452
O30 -0.01717 -0.04453 0.01638
O31 0.00802 0.78008 -0.00021
O32 -0.00026 0.01261 0.00116
O33 -0.00005 0.00098 -0.00206
O34 -0.01384 -0.01202 -0.02841
O35 -0.00690 -0.01321 0.00545
O36 -0.00001 -0.00187 0.00265
Si1 0.00065 0.00093 -0.00069
Si2 -0.00121 0.00028 -0.00146
Si3 0.00147 -0.00116 0.00395
Si4 -0.00326 0.00373 -0.00257
Si5 0.00293 -0.00641 0.00644
Si6 0.00065 -0.00007 0.00110
Si7 -0.00070 0.00087 0.00097
Si8 0.00259 0.00614 -0.00090
Si9 0.01345 0.03263 0.00442
Si10 0.00060 -0.00819 0.00580
Si11 0.09830 -0.36298 0.04686
Si12 -0.00067 -0.00598 -0.00801
Ge1 -0.00129 -0.00111 0.00123
Ge2 -0.10488 -0.25620 -0.04352
Ge3 -0.00908 -0.00136 0.02676
Ge4 -0.00900 0.03247 -0.01350
Sn1 -0.00164 0.00035 0.00226
Sn2 0.00211 0.01374 0.00434
Sn3 0.00006 -0.01012 0.00556
Sn4 0.00298 -0.00191 -0.00050

O31 moved by -0.00082 -0.00140 0.01491
O1 0.00120 -0.00080 0.00189
O2 -0.00286 -0.00423 0.00109
O3 -0.00124 0.00529 0.00329
O4 -0.00134 -0.00014 -0.00196
O5 0.00072 0.00750 0.01260
O6 -0.00238 -0.00756 -0.00705
O7 -0.00084 0.00142 0.00190
O8 0.00151 0.00318 0.00288
O9 0.00162 -0.00468 0.00141
O10 0.00558 -0.00062 0.00692
O11 -0.00420 -0.00559 0.00797
O12 0.00224 0.00384 -0.00355
O13 0.00353 -0.01261 0.00160
O14 -0.00391 0.01930 0.00174
O15 0.00116 0.00080 0.00580
O16 -0.00095 0.00133 0.00253
O17 -0.00192 -0.00222 0.00077
O18 -0.00028 -0.00052 0.00483
O19 -0.00049 -0.00539 -0.01033
O20 -0.00123 -0.00043 0.00179
O21 -0.00073 0.00371 0.00203
O22 0.00883 -0.01441 -0.01129
O23 -0.00284 0.02657 0.00444
O24 -0.00088 -0.00591 -0.00656
O25 -0.00056 0.00118 0.00183
O26 -0.01055 -0.01261 -0.00369
O27 -0.00006 -0.00930 -0.00960
O28 0.00206 0.00124 0.00461
O29 -0.00032 -0.00234 0.00404
O30 -0.00650 -0.02179 -0.00673
O31 -0.03148 0.05924 -0.07727
O32 -0.00012 0.00606 0.00247
O33 0.00144 0.00033 0.00409
O34 0.00413 0.01319 -0.00147
O35 -0.00052 0.00030 -0.00471
O36 -0.00073 -0.00187 0.00529
Si1 0.00115 0.00301 -0.00647
Si2 -0.00154 0.00027 -0.00748
Si3 0.00081 -0.00167 -0.00250
Si4 -0.00365 0.00279 -0.00892
Si5 0.00280 -0.00728 0.00077
Si6 0.00117 0.00011 -0.00631
Si7 -0.00003 0.00078 -0.00594
Si8 0.00189 0.00143 -0.00638
Si9 0.00540 0.00602 0.01402
Si10 -0.00039 -0.00155 -0.00539
Si11 0.01948 -0.06852 0.06195
Si12 -0.00106 0.00086 -0.00135
Ge1 -0.00098 -0.00084 -0.00407
Ge2 0.01239 0.02242 0.03591
Ge3 0.00301 -0.00646 -0.00577
Ge4 0.00061 0.01000 0.01019
Sn1 -0.00167 -0.00029 -0.00176
Sn2 0.00338 -0.00168 -0.00101
Sn3 -0.00290 -0.00023 0.00101
Sn4 0.00305 -0.00058 -0.00409

O31 moved by 0.00082 0.00140 -0.01491
O1 -0.00044 -0.00008 -0.00249
O2 -0.00119 -0.00353 -0.00339
O3 -0.00073 0.00341 -0.00233
O4 -0.00268 -0.00035 -0.00559
O5 0.00135 0.00634 0.00372
O6 -0.00149 -0.00857 -0.01596
O7 -0.00245 0.00181 -0.00243
O8 0.00314 0.00391 -0.00145
O9 0.00206 -0.00667 -0.00343
O10 0.00412 0.00043 0.00339
O11 -0.00286 -0.00379 0.00376
O12 0.00299 0.00473 -0.00721
O13 0.00344 -0.01347 -0.00160
O14 -0.00413 0.01838 -0.00140
O15 0.00212 -0.00353 -0.00132
O16 -0.00230 0.00071 -0.00342
O17 0.00002 -0.00046 -0.00349
O18 0.00273 0.00246 -0.00199
O19 0.00251 0.00205 0.00889
O20 -0.00041 -0.00323 -0.00219
O21 0.00014 0.00114 -0.00085
O22 -0.01397 0.01280 0.00321
O23 0.00252 -0.01728 0.01006
O24 -0.00085 -0.00257 -0.00413
O25 -0.00110 -0.00031 -0.00175
O26 0.01261 0.01694 0.00598
O27 0.00093 0.00608 0.00926
O28 0.00081 0.00227 0.00201
O29 0.00037 -0.00101 0.00162
O30 0.01018 0.02759 -0.00100
O31 0.03675 -0.07732 0.08210
O32 -0.00202 0.00871 -0.00362
O33 -0.00030 -0.00038 -0.00299
O34 -0.00488 -0.01282 -0.00189
O35 0.00071 0.00177 -0.00155
O36 0.00063 -0.00042 0.00162
Si1 0.00061 0.00026 0.00428
Si2 -0.00101 0.00023 0.00167
Si3 0.00169 -0.00128 0.00665
Si4 -0.00309 0.00411 0.00074
Si5 0.00275 -0.00680 0.01053
Si6 0.00024 0.00051 0.00486
Si7 -0.00111 0.00101 0.00476
Si8 0.00152 0.00050 -0.00002
Si9 -0.00904 -0.01246 -0.00746
Si10 0.00198 0.00117 0.00792
Si11 -0.02115 0.07510 -0.06791
Si12 0.00030 -0.00572 0.00384
Ge1 -0.00144 -0.00131 0.00430
Ge2 -0.01534 -0.01953 -0.03793
Ge3 -0.00126 0.00325 0.00438
Ge4 -0.00103 -0.00896 -0.00770
Sn1 -0.00192 0.00000 0.00359
Sn2 0.00049 0.00273 0.00018
Sn3 -0.00412 0.00269 0.00374
Sn4 0.00259 -0.00120 0.00141

O32 moved by 0.01500 0.00002 0.00003
O1 0.00044 -0.00063 -0.00027
O2 -0.00205 -0.00389 -0.00107
O3 -0.00100 0.00438 0.00055
O4 -0.00192 0.00012 -0.00353
O5 0.00108 0.00698 0.00828
O6 -0.00195 -0.00806 -0.01139
O7 -0.00162 0.00161 -0.00019
O8 0.00227 0.00350 0.00081
O9 0.00180 -0.00565 -0.00099
O10 0.00487 -0.00010 0.00521
O11 -0.00354 -0.00470 0.00592
O12 0.00276 0.00473 -0.00566
O13 0.00340 -0.01297 0.00012
O14 -0.00402 0.01885 0.00022
O15 0.00167 -0.00136 0.00234
O16 -0.00059 -0.00053 -0.00026
O17 0.00009 -0.00079 -0.00141
O18 0.00119 0.00093 0.00149
O19 0.00108 -0.00145 -0.00053
O20 0.01728 0.02304 -0.00840
O21 0.00283 0.00326 0.00109
O22 -0.00248 -0.00092 -0.00418
O23 0.00179 0.00452 0.00621
O24 -0.00889 -0.00292 -0.00325
O25 0.00080 -0.02087 0.00037
O26 0.00206 0.00230 0.00100
O27 0.00025 -0.00099 0.00003
O28 0.02526 -0.02899 0.01450
O29 0.00355 0.01702 -0.00434
O30 0.00191 0.00290 -0.00410
O31 0.00233 -0.01042 0.00209
O32 -0.15735 -0.03322 -0.03485
O33 0.00083 0.01481 0.01443
O34 -0.00034 0.00017 -0.00153
O35 0.00011 0.00109 -0.00315
O36 0.00217 -0.00210 0.00442
Si1 0.00089 0.00165 -0.00122
Si2 -0.00122 0.00043 -0.00307
Si3 0.00124 -0.00148 0.00191
Si4 -0.00367 0.00311 -0.00423
Si5 0.00277 -0.00705 0.00551
Si6 0.00072 0.00030 -0.00090
Si7 -0.00050 0.00101 -0.00071
Si8 -0.01437 0.00376 -0.00371
Si9 -0.00184 -0.00341 0.00350
Si10 0.08307 0.10854 0.02295
Si11 -0.00103 0.00450 -0.00129
Si12 0.05917 -0.07902 0.01159
Ge1 -0.00076 -0.00162 0.00059
Ge2 -0.00179 0.00183 -0.00218
Ge3 -0.01426 -0.00253 -0.00563
Ge4 0.00037 0.00020 0.00126
Sn1 0.00052 -0.00289 -0.00177
Sn2 0.00191 0.00045 -0.00053
Sn3 -0.00350 0.00130 0.00225
Sn4 -0.00382 0.00128 -0.00434

O32 moved by -0.01500 -0.00002 -0.00003
O1 0.00032 -0.00025 -0.00033
O2 -0.00200 -0.00388 -0.00123
O3 -0.00098 0.00432 0.00040
O4 -0.00211 -0.00060 -0.00402
O5 0.00099 0.00686 0.00803
O6 -0.00192 -0.00808 -0.01163
O7 -0.00167 0.00163 -0.00034
O8 0.00238 0.00359 0.00061
O9 0.00188 -0.00570 -0.00103
O10 0.00482 -0.00009 0.00510
O11 -0.00351 -0.00466 0.00581
O12 0.00247 0.00384 -0.00511
O13 0.00356 -0.01311 -0.00011
O14 -0.00402 0.01883 0.00011
O15 0.00162 -0.00140 0.00213
O16 -0.00265 0.00255 -0.00064
O17 -0.00197 -0.00189 -0.00131
O18 0.00128 0.00103 0.00133
O19 0.00096 -0.00197 -0.00097
O20 -0.01912 -0.02720 0.00825
O21 -0.00343 0.00156 0.00004
O22 -0.00271 -0.00073 -0.00375
O23 -0.00208 0.00486 0.00819
O24 0.00720 -0.00569 -0.00751
O25 -0.00252 0.02170 -0.00036
O26 -0.00011 0.00196 0.00131
O27 0.00064 -0.00228 -0.00038
O28 -0.02272 0.03311 -0.00818
O29 -0.00361 -0.02038 0.00993
O30 0.00185 0.00320 -0.00363
O31 0.00173 -0.00882 0.00029
O32 0.15249 0.05111 0.03410
O33 0.00043 -0.01500 -0.01349
O34 -0.00054 -0.00001 -0.00191
O35 0.00007 0.00094 -0.00308
O36 -0.00230 -0.00017 0.00247
Si1 0.00087 0.00160 -0.00095
Si2 -0.00133 0.00007 -0.00273
Si3 0.00125 -0.00147 0.00224
Si4 -0.00307 0.00379 -0.00394
Si5 0.00278 -0.00703 0.00580
Si6 0.00069 0.00033 -0.00053
Si7 -0.00064 0.00078 -0.00046
Si8 0.01790 -0.00181 -0.00268
Si9 -0.00182 -0.00292 0.00307
Si10 -0.08011 -0.11140 -0.02070
Si11 -0.00032 0.00118 -0.00318
Si12 -0.05819 0.07365 -0.00895
Ge1 -0.00166 -0.00053 -0.00035
Ge2 -0.00006 0.00310 0.00107
Ge3 0.01608 -0.00068 0.00443
Ge4 -0.00087 0.00085 0.00136
Sn1 -0.00412 0.00261 0.00359
Sn2 0.00196 0.00063 -0.00032
Sn3 -0.00352 0.00117 0.00247
Sn4 0.00942 -0.00303 0.00170

O32 moved by -0.00073 0.01498 0.00001
O1 0.00084 -0.00057 0.00058
O2 -0.00225 -0.00400 -0.00051
O3 -0.00104 0.00456 0.00114
O4 -0.00152 0.00017 -0.00322
O5 0.00101 0.00711 0.00926
O6 -0.00204 -0.00796 -0.01017
O7 -0.00138 0.00148 0.00039
O8 0.00200 0.00337 0.00155
O9 0.00181 -0.00566 -0.00065
O10 0.00505 -0.00003 0.00569
O11 -0.00365 -0.00479 0.00636
O12 0.00244 0.00366 -0.00526
O13 0.00345 -0.01248 0.00052
O14 -0.00403 0.01904 0.00067
O15 0.00207 -0.00151 0.00309
O16 -0.00057 0.00107 0.00145
O17 -0.00370 -0.00468 -0.00134
O18 0.00086 0.00058 0.00201
O19 0.00297 -0.00319 0.00470
O20 0.03126 0.02768 -0.01234
O21 -0.00243 0.02652 0.00963
O22 -0.00395 0.00020 -0.00571
O23 0.00175 0.00845 -0.00431
O24 -0.01103 0.03907 0.03051
O25 -0.02024 0.05979 0.00098
O26 -0.00317 -0.00205 0.00620
O27 -0.00167 0.00452 0.00530
O28 -0.03185 0.03160 -0.01181
O29 0.01954 0.04418 -0.01598
O30 0.00355 0.00404 -0.00554
O31 0.00135 -0.01485 -0.00073
O32 -0.02295 -0.88073 -0.00360
O33 0.01927 0.01914 0.03318
O34 0.00002 -0.00077 0.00058
O35 0.00009 0.00179 -0.00246
O36 0.00703 0.01342 -0.00472
Si1 0.00097 0.00170 -0.00219
Si2 -0.00147 -0.00008 -0.00465
Si3 0.00119 -0.00150 0.00066
Si4 -0.00360 0.00282 -0.00474
Si5 0.00271 -0.00731 0.00420
Si6 0.00079 0.00040 -0.00223
Si7 -0.00053 0.00128 -0.00225
Si8 -0.01256 -0.03595 -0.00475
Si9 -0.00269 -0.00824 0.00132
Si10 0.09479 0.30968 0.03998
Si11 -0.00081 0.00655 0.00722
Si12 -0.08125 0.37860 -0.04225
Ge1 -0.00104 -0.00056 0.00031
Ge2 -0.00041 0.01000 -0.00485
Ge3 0.00961 -0.03515 0.01586
Ge4 0.01036 -0.00053 -0.02607
Sn1 -0.00208 -0.01409 -0.00545
Sn2 0.00176 0.00006 -0.00165
Sn3 -0.00374 0.00221 0.00160
Sn4 -0.00089 0.01195 -0.00553

O32 moved by 0.00073 -0.01498 -0.00001
O1 -0.00008 -0.00031 -0.00118
O2 -0.00179 -0.00377 -0.00178
O3 -0.00094 0.00415 -0.00017
O4 -0.00250 -0.00067 -0.00432
O5 0.00106 0.00673 0.00707
O6 -0.00183 -0.00818 -0.01282
O7 -0.00190 0.00175 -0.00091
O8 0.00265 0.00372 -0.00012
O9 0.00187 -0.00568 -0.00135
O10 0.00465 -0.00016 0.00462
O11 -0.00341 -0.00458 0.00537
O12 0.00278 0.00489 -0.00549
O13 0.00352 -0.01360 -0.00051
O14 -0.00401 0.01864 -0.00033
O15 0.00123 -0.00125 0.00139
O16 -0.00272 0.00102 -0.00233
O17 0.00178 0.00196 -0.00135
O18 0.00160 0.00138 0.00081
O19 -0.00089 -0.00027 -0.00614
O20 -0.03318 -0.03128 0.01201
O21 0.00194 -0.02171 -0.00849
O22 -0.00124 -0.00183 -0.00221
O23 -0.00202 0.00096 0.01878
O24 0.00909 -0.04666 -0.04053
O25 0.01900 -0.06044 -0.00111
O26 0.00507 0.00623 -0.00390
O27 0.00253 -0.00775 -0.00557
O28 0.03446 -0.02816 0.01827
O29 -0.01929 -0.04680 0.02110
O30 0.00021 0.00207 -0.00217
O31 0.00269 -0.00438 0.00308
O32 0.04393 0.88775 0.01347
O33 -0.01832 -0.01894 -0.03218
O34 -0.00089 0.00093 -0.00401
O35 0.00008 0.00023 -0.00375
O36 -0.00706 -0.01564 0.01154
Si1 0.00079 0.00155 0.00000
Si2 -0.00110 0.00057 -0.00117
Si3 0.00131 -0.00145 0.00347
Si4 -0.00314 0.00409 -0.00345
Si5 0.00284 -0.00678 0.00708
Si6 0.00062 0.00023 0.00077
Si7 -0.00060 0.00050 0.00105
Si8 0.01575 0.03791 -0.00157
Si9 -0.00098 0.00188 0.00519
Si10 -0.10632 -0.34037 -0.04295
Si11 -0.00053 -0.00095 -0.01172
Si12 0.07109 -0.34572 0.03960
Ge1 -0.00137 -0.00156 -0.00010
Ge2 -0.00146 -0.00501 0.00378
Ge3 -0.00816 0.03177 -0.01725
Ge4 -0.01073 0.00175 0.02841
Sn1 -0.00147 0.01371 0.00732
Sn2 0.00212 0.00102 0.00079
Sn3 -0.00328 0.00026 0.00311
Sn4 0.00654 -0.01374 0.00282

O32 moved by -0.00082 -0.00140 0.01491
O1 0.00115 -0.00060 0.00189
O2 -0.00292 -0.00435 0.00124
O3 -0.00119 0.00527 0.00315
O4 -0.00121 -0.00070 -0.00194
O5 0.00068 0.00744 0.01284
O6 -0.00239 -0.00743 -0.00677
O7 -0.00071 0.00116 0.00214
O8 0.00149 0.00325 0.00298
O9 0.00152 -0.00452 0.00187
O10 0.00555 -0.00008 0.00709
O11 -0.00399 -0.00513 0.00785
O12 0.00196 0.00333 -0.00326
O13 0.00363 -0.01266 0.00160
O14 -0.00401 0.01940 0.00193
O15 0.00242 -0.00101 0.00550
O16 -0.00202 0.00299 0.00305
O17 -0.00218 -0.00291 0.00207
O18 0.00017 -0.00006 0.00397
O19 0.00134 -0.00116 0.00095
O20 -0.01981 -0.02321 -0.00413
O21 -0.00082 -0.00634 -0.00960
O22 -0.00194 -0.00138 -0.00261
O23 -0.00028 0.00325 0.00587
O24 -0.00325 0.01730 -0.00776
O25 -0.00257 -0.00372 -0.01366
O26 0.00005 0.00334 0.00325
O27 0.00001 -0.00038 0.00135
O28 0.01291 -0.01239 -0.00458
O29 -0.00813 -0.02463 -0.00065
O30 0.00149 0.00236 -0.00261
O31 0.00297 -0.01076 0.00427
O32 -0.02344 0.08160 -0.09764
O33 0.00989 0.02235 0.00410
O34 0.00038 0.00041 0.00182
O35 -0.00067 0.00018 -0.00107
O36 -0.00029 -0.00115 0.00140
Si1 0.00118 0.00202 -0.00573
Si2 -0.00171 0.00009 -0.00746
Si3 0.00096 -0.00146 -0.00300
Si4 -0.00356 0.00314 -0.00909
Si5 0.00260 -0.00774 0.00037
Si6 0.00112 0.00044 -0.00660
Si7 0.00010 0.00040 -0.00628
Si8 0.00855 0.00965 0.00870
Si9 -0.00163 -0.00264 -0.00010
Si10 0.00979 0.01185 0.05581
Si11 -0.00134 0.00598 -0.00477
Si12 0.01457 -0.07374 0.06714
Ge1 -0.00078 0.00028 -0.00531
Ge2 -0.00185 0.00117 -0.00712
Ge3 0.00347 0.00807 0.00849
Ge4 0.00192 -0.00371 -0.00395
Sn1 -0.00018 -0.00309 -0.00020
Sn2 0.00217 0.00041 -0.00328
Sn3 -0.00336 0.00160 -0.00059
Sn4 0.00217 -0.00180 -0.00295

O32 moved by 0.00082 0.00140 -0.01491
O1 -0.00039 -0.00029 -0.00249
O2 -0.00112 -0.00342 -0.00354
O3 -0.00078 0.00343 -0.00220
O4 -0.00282 0.00023 -0.00561
O5 0.00139 0.00640 0.00347
O6 -0.00148 -0.00870 -0.01624
O7 -0.00258 0.00207 -0.00267
O8 0.00316 0.00384 -0.00156
O9 0.00216 -0.00684 -0.00389
O10 0.00415 -0.00011 0.00322
O11 -0.00306 -0.00424 0.00388
O12 0.00327 0.00524 -0.00751
O13 0.00334 -0.01342 -0.00160
O14 -0.00404 0.01828 -0.00160
O15 0.00088 -0.00175 -0.00102
O16 -0.00121 -0.00097 -0.00394
O17 0.00029 0.00023 -0.00482
O18 0.00230 0.00202 -0.00115
O19 0.00070 -0.00224 -0.00244
O20 0.01804 0.01949 0.00370
O21 0.00025 0.01119 0.01075
O22 -0.00324 -0.00027 -0.00533
O23 0.00002 0.00612 0.00847
O24 0.00155 -0.02562 -0.00301
O25 0.00087 0.00470 0.01367
O26 0.00187 0.00093 -0.00094
O27 0.00088 -0.00287 -0.00170
O28 -0.01011 0.01587 0.01134
O29 0.00829 0.02163 0.00628
O30 0.00227 0.00373 -0.00513
O31 0.00110 -0.00851 -0.00186
O32 0.02020 -0.06818 0.09439
O33 -0.00892 -0.02268 -0.00307
O34 -0.00126 -0.00025 -0.00525
O35 0.00085 0.00184 -0.00517
O36 0.00019 -0.00116 0.00552
Si1 0.00058 0.00124 0.00355
Si2 -0.00085 0.00041 0.00164
Si3 0.00154 -0.00149 0.00714
Si4 -0.00318 0.00376 0.00092
Si5 0.00294 -0.00634 0.01093
Si6 0.00029 0.00019 0.00516
Si7 -0.00124 0.00139 0.00511
Si8 -0.00520 -0.00766 -0.01509
Si9 -0.00203 -0.00370 0.00667
Si10 -0.00716 -0.00978 -0.05256
Si11 -0.00002 -0.00026 0.00034
Si12 -0.01495 0.06756 -0.06317
Ge1 -0.00165 -0.00245 0.00556
Ge2 -0.00002 0.00376 0.00599
Ge3 -0.00176 -0.01139 -0.00967
Ge4 -0.00240 0.00470 0.00654
Sn1 -0.00342 0.00280 0.00201
Sn2 0.00170 0.00066 0.00243
Sn3 -0.00366 0.00087 0.00530
Sn4 0.00346 0.00005 0.00023

O33 moved by 0.01500 0.00002 0.00003
O1 0.00136 0.00143 0.00186
O2 -0.00248 -0.00416 -0.00003
O3 -0.00106 0.00472 0.00185
O4 -0.00278 -0.00518 -0.00497
O5 0.00030 0.00675 0.01028
O6 -0.00216 -0.00769 -0.00866
O7 -0.00118 0.00137 0.00088
O8 0.00170 0.00408 0.00234
O9 0.00194 -0.00557 0.00102
O10 0.00523 -0.00006 0.00620
O11 -0.00379 -0.00491 0.00694
O12 0.00252 -0.00102 -0.00173
O13 0.00441 -0.01259 0.00018
O14 -0.00402 0.01926 0.00107
O15 0.00204 -0.00121 0.00385
O16 -0.00361 0.01029 0.01009
O17 -0.00633 -0.00304 -0.00120
O18 0.00071 0.00047 0.00272
O19 0.00134 -0.00187 0.00011
O20 -0.00343 0.00176 -0.01532
O21 0.00215 -0.00070 -0.00180
O22 -0.00193 -0.00061 -0.00285
O23 0.00093 0.00478 0.01310
O24 -0.00159 -0.00258 -0.00491
O25 0.03959 -0.01758 0.03186
O26 0.00072 0.00200 0.00187
O27 0.00036 -0.00151 0.00081
O28 -0.00110 0.00156 -0.00056
O29 0.00139 -0.00216 -0.00050
O30 0.00130 0.00290 -0.00261
O31 0.00209 -0.00900 0.00213
O32 -0.00093 0.02630 0.01076
O33 -0.17604 0.01809 -0.17978
O34 -0.00005 0.00017 -0.00025
O35 -0.00041 0.00043 -0.00187
O36 -0.00282 0.00388 0.00506
Si1 0.00104 0.00186 -0.00350
Si2 -0.00204 -0.00376 -0.00498
Si3 0.00107 -0.00153 -0.00039
Si4 -0.00025 0.00601 -0.00652
Si5 0.00269 -0.00759 0.00269
Si6 0.00084 0.00062 -0.00346
Si7 -0.00077 -0.00010 -0.00433
Si8 0.00040 0.00443 0.00406
Si9 -0.00152 -0.00273 0.00123
Si10 0.09708 0.01031 0.12402
Si11 -0.00092 0.00126 -0.00569
Si12 0.00333 -0.01239 0.00835
Ge1 -0.00372 0.00672 -0.00641
Ge2 -0.00139 0.00222 -0.00267
Ge3 -0.01499 -0.00099 -0.00299
Ge4 0.00028 0.00085 -0.00077
Sn1 0.02210 -0.01418 -0.00465
Sn2 0.00209 0.00066 -0.00186
Sn3 -0.00339 0.00134 0.00093
Sn4 0.04371 -0.02178 0.01896

O33 moved by -0.01500 -0.00002 -0.00003
O1 -0.00061 -0.00233 -0.00248
O2 -0.00156 -0.00361 -0.00227
O3 -0.00091 0.00398 -0.00091
O4 -0.00124 0.00471 -0.00258
O5 0.00178 0.00709 0.00601
O6 -0.00171 -0.00845 -0.01438
O7 -0.00212 0.00186 -0.00142
O8 0.00296 0.00301 -0.00094
O9 0.00174 -0.00578 -0.00306
O10 0.00446 -0.00012 0.00410
O11 -0.00327 -0.00446 0.00478
O12 0.00271 0.00963 -0.00906
O13 0.00255 -0.01350 -0.00018
O14 -0.00402 0.01842 -0.00075
O15 0.00125 -0.00155 0.00061
O16 0.00037 -0.00831 -0.01114
O17 0.00453 0.00039 -0.00152
O18 0.00176 0.00150 0.00008
O19 0.00071 -0.00155 -0.00160
O20 0.00200 -0.00537 0.01461
O21 -0.00269 0.00553 0.00295
O22 -0.00326 -0.00102 -0.00509
O23 -0.00116 0.00461 0.00135
O24 -0.00012 -0.00594 -0.00580
O25 -0.04071 0.01803 -0.03093
O26 0.00121 0.00224 0.00042
O27 0.00052 -0.00174 -0.00115
O28 0.00399 0.00196 0.00721
O29 -0.00135 -0.00119 0.00618
O30 0.00246 0.00320 -0.00513
O31 0.00197 -0.01025 0.00024
O32 -0.00133 -0.01151 -0.01181
O33 0.17870 -0.01995 0.17795
O34 -0.00083 -0.00002 -0.00321
O35 0.00060 0.00160 -0.00437
O36 0.00274 -0.00614 0.00187
Si1 0.00072 0.00140 0.00135
Si2 -0.00050 0.00427 -0.00084
Si3 0.00143 -0.00142 0.00456
Si4 -0.00651 0.00087 -0.00163
Si5 0.00286 -0.00649 0.00864
Si6 0.00057 0.00001 0.00204
Si7 -0.00037 0.00189 0.00318
Si8 0.00299 -0.00253 -0.01042
Si9 -0.00214 -0.00361 0.00535
Si10 -0.09586 -0.01005 -0.11715
Si11 -0.00044 0.00440 0.00125
Si12 -0.00414 0.00767 -0.00589
Ge1 0.00133 -0.00893 0.00669
Ge2 -0.00048 0.00274 0.00160
Ge3 0.01644 -0.00238 0.00164
Ge4 -0.00072 0.00023 0.00330
Sn1 -0.02582 0.01370 0.00621
Sn2 0.00179 0.00042 0.00103
Sn3 -0.00363 0.00113 0.00380
Sn4 -0.03965 0.02173 -0.02330

O33 moved by -0.00073 0.01498 0.00001
O1 0.00097 -0.00386 -0.00039
O2 -0.00203 -0.00377 -0.00098
O3 -0.00104 0.00445 0.00048
O4 -0.00152 0.00854 -0.00240
O5 0.00159 0.00771 0.00848
O6 -0.00191 -0.00849 -0.01178
O7 -0.00162 0.00166 -0.00013
O8 0.00175 0.00215 0.00159
O9 0.00227 -0.00650 -0.00399
O10 0.00486 -0.00014 0.00520
O11 -0.00354 -0.00473 0.00588
O12 0.00395 0.01082 -0.00857
O13 0.00199 -0.01186 0.00149
O14 -0.00401 0.01873 0.00027
O15 0.00169 -0.00137 0.00241
O16 0.00735 -0.01200 0.00247
O17 0.00220 0.01071 -0.01420
O18 0.00119 0.00092 0.00147
O19 0.00111 -0.00157 -0.00025
O20 -0.00314 -0.01673 -0.00085
O21 0.00009 0.00581 -0.00259
O22 -0.00280 -0.00096 -0.00429
O23 -0.00041 0.00445 0.00361
O24 -0.00150 0.00026 -0.00315
O25 -0.02228 -0.00092 -0.01787
O26 0.00071 0.00222 0.00191
O27 0.00019 -0.00089 0.00005
O28 -0.00284 0.01068 0.00066
O29 0.00383 0.00644 -0.00025
O30 0.00214 0.00301 -0.00425
O31 0.00217 -0.01066 0.00141
O32 0.01392 0.02623 0.02438
O33 0.02891 -0.13284 -0.03334
O34 -0.00038 0.00006 -0.00127
O35 0.00014 0.00114 -0.00316
O36 0.00581 0.01772 -0.00106
Si1 0.00088 0.00169 -0.00116
Si2 -0.00130 0.00427 -0.00600
Si3 0.00128 -0.00151 0.00171
Si4 -0.00577 -0.00171 -0.00411
Si5 0.00279 -0.00682 0.00565
Si6 0.00081 -0.00006 -0.00104
Si7 -0.00036 0.00460 0.00004
Si8 -0.00152 -0.01798 0.00876
Si9 -0.00196 -0.00359 0.00329
Si10 0.00578 0.06725 0.02507
Si11 -0.00081 0.00459 -0.00060
Si12 0.00220 -0.02519 0.00294
Ge1 -0.00156 -0.01311 0.01004
Ge2 -0.00087 0.00288 -0.00176
Ge3 0.00368 -0.00107 0.00874
Ge4 0.00068 -0.00121 -0.00074
Sn1 -0.01857 0.02618 0.01020
Sn2 0.00191 0.00039 -0.00059
Sn3 -0.00355 0.00135 0.00221
Sn4 -0.02357 0.03267 -0.00970

O33 moved by 0.00073 -0.01498 -0.00001
O1 -0.00021 0.00299 -0.00024
O2 -0.00200 -0.00399 -0.00134
O3 -0.00093 0.00424 0.00045
O4 -0.00251 -0.00905 -0.00518
O5 0.00048 0.00612 0.00779
O6 -0.00196 -0.00765 -0.01128
O7 -0.00168 0.00158 -0.00042
O8 0.00291 0.00495 -0.00020
O9 0.00142 -0.00486 0.00194
O10 0.00483 -0.00004 0.00509
O11 -0.00351 -0.00464 0.00582
O12 0.00129 -0.00228 -0.00219
O13 0.00498 -0.01423 -0.00151
O14 -0.00404 0.01894 0.00004
O15 0.00159 -0.00140 0.00203
O16 -0.01058 0.01404 -0.00339
O17 -0.00413 -0.01323 0.01130
O18 0.00129 0.00105 0.00132
O19 0.00094 -0.00185 -0.00124
O20 0.00160 0.01319 0.00005
O21 -0.00071 -0.00089 0.00385
O22 -0.00240 -0.00067 -0.00367
O23 0.00016 0.00495 0.01072
O24 -0.00022 -0.00876 -0.00752
O25 0.02065 0.00202 0.01796
O26 0.00122 0.00202 0.00039
O27 0.00069 -0.00236 -0.00040
O28 0.00573 -0.00713 0.00604
O29 -0.00381 -0.00982 0.00596
O30 0.00163 0.00310 -0.00351
O31 0.00188 -0.00861 0.00095
O32 -0.01572 -0.01147 -0.02512
O33 -0.02650 0.13493 0.04067
O34 -0.00050 0.00009 -0.00219
O35 0.00005 0.00090 -0.00310
O36 -0.00607 -0.02043 0.00791
Si1 0.00088 0.00156 -0.00097
Si2 -0.00127 -0.00379 0.00020
Si3 0.00122 -0.00144 0.00248
Si4 -0.00095 0.00864 -0.00402
Si5 0.00276 -0.00725 0.00571
Si6 0.00060 0.00069 -0.00034
Si7 -0.00078 -0.00282 -0.00116
Si8 0.00501 0.01993 -0.01537
Si9 -0.00170 -0.00277 0.00331
Si10 -0.00522 -0.06860 -0.02507
Si11 -0.00054 0.00111 -0.00378
Si12 -0.00306 0.02043 -0.00057
Ge1 -0.00087 0.01100 -0.00984
Ge2 -0.00099 0.00210 0.00069
Ge3 -0.00202 -0.00245 -0.00998
Ge4 -0.00112 0.00227 0.00324
Sn1 0.01593 -0.02845 -0.01040
Sn2 0.00196 0.00068 -0.00023
Sn3 -0.00347 0.00112 0.00253
Sn4 0.02778 -0.03369 0.00577

O33 moved by -0.00082 -0.00140 0.01491
O1 0.00253 -0.00157 0.00392
O2 -0.00378 -0.00475 0.00354
O3 -0.00141 0.00618 0.00569
O4 0.00076 0.00062 0.00078
O5 0.00055 0.00823 0.01734
O6 -0.00284 -0.00699 -0.00235
O7 0.00017 0.00075 0.00444
O8 0.00019 0.00255 0.00573
O9 0.00130 -0.00379 0.00335
O10 0.00619 -0.00008 0.00894
O11 -0.00443 -0.00554 0.00975
O12 0.00192 0.00347 -0.00232
O13 0.00343 -0.01128 0.00370
O14 -0.00399 0.01988 0.00364
O15 0.00311 -0.00068 0.00860
O16 0.00661 0.00374 0.02128
O17 -0.00100 -0.01028 0.00570
O18 -0.00072 -0.00088 0.00638
O19 0.00197 -0.00197 0.00162
O20 -0.01168 -0.00951 0.05131
O21 0.00065 -0.01180 -0.01255
O22 -0.00095 -0.00111 0.00061
O23 -0.00242 0.00300 0.01692
O24 -0.00168 -0.00282 -0.00803
O25 0.02881 -0.01280 0.01146
O26 0.00075 0.00319 0.00335
O27 0.00055 -0.00241 0.00288
O28 -0.00404 0.00437 -0.00811
O29 0.00292 0.00258 -0.00934
O30 0.00031 0.00214 0.00040
O31 0.00217 -0.00696 0.00492
O32 0.01145 0.03781 0.00387
O33 -0.17493 -0.03598 -0.48471
O34 0.00096 0.00061 0.00383
O35 -0.00176 -0.00138 0.00165
O36 0.00999 0.00762 -0.01715
Si1 0.00144 0.00235 -0.01016
Si2 -0.00190 0.00113 -0.01204
Si3 0.00070 -0.00143 -0.00790
Si4 -0.00452 0.00137 -0.01287
Si5 0.00245 -0.00832 -0.00469
Si6 0.00155 0.00044 -0.01227
Si7 0.00084 0.00118 -0.01148
Si8 0.00081 0.00187 0.02983
Si9 -0.00121 -0.00041 -0.00501
Si10 0.10949 0.02711 0.32843
Si11 -0.00032 0.00028 -0.01485
Si12 0.00395 -0.02359 0.02033
Ge1 0.00011 -0.00256 -0.00642
Ge2 -0.00179 -0.00009 -0.00843
Ge3 0.01319 0.02747 -0.00586
Ge4 -0.00113 0.00147 -0.00118
Sn1 -0.01565 0.00867 0.03854
Sn2 0.00257 0.00105 -0.00588
Sn3 -0.00306 0.00139 -0.00319
Sn4 0.02075 -0.01349 0.03405

O33 moved by 0.00082 0.00140 -0.01491
O1 -0.00180 0.00070 -0.00449
O2 -0.00028 -0.00303 -0.00580
O3 -0.00057 0.00253 -0.00469
O4 -0.00477 -0.00110 -0.00831
O5 0.00151 0.00561 -0.00095
O6 -0.00104 -0.00913 -0.02059
O7 -0.00345 0.00248 -0.00494
O8 0.00447 0.00454 -0.00432
O9 0.00238 -0.00754 -0.00533
O10 0.00351 -0.00010 0.00139
O11 -0.00264 -0.00384 0.00200
O12 0.00332 0.00506 -0.00840
O13 0.00351 -0.01484 -0.00370
O14 -0.00406 0.01780 -0.00328
O15 0.00020 -0.00208 -0.00408
O16 -0.01027 -0.00189 -0.02310
O17 -0.00096 0.00779 -0.00854
O18 0.00318 0.00284 -0.00353
O19 0.00008 -0.00145 -0.00309
O20 0.00972 0.00578 -0.05004
O21 -0.00123 0.01650 0.01357
O22 -0.00423 -0.00053 -0.00851
O23 0.00210 0.00635 -0.00247
O24 -0.00005 -0.00570 -0.00272
O25 -0.03007 0.01357 -0.01142
O26 0.00118 0.00106 -0.00104
O27 0.00033 -0.00086 -0.00320
O28 0.00689 -0.00086 0.01465
O29 -0.00285 -0.00592 0.01490
O30 0.00344 0.00395 -0.00810
O31 0.00189 -0.01226 -0.00251
O32 -0.01340 -0.02283 -0.00509
O33 0.16340 0.03137 0.46147
O34 -0.00182 -0.00044 -0.00723
O35 0.00193 0.00339 -0.00784
O36 -0.01005 -0.00973 0.02396
Si1 0.00032 0.00091 0.00792
Si2 -0.00064 -0.00064 0.00616
Si3 0.00180 -0.00152 0.01197
Si4 -0.00222 0.00555 0.00461
Si5 0.00309 -0.00577 0.01593
Si6 -0.00014 0.00019 0.01074
Si7 -0.00199 0.00059 0.01022
Si8 0.00256 0.00006 -0.03592
Si9 -0.00245 -0.00590 0.01151
Si10 -0.09435 -0.02293 -0.30057
Si11 -0.00102 0.00538 0.01029
Si12 -0.00469 0.01874 -0.01770
Ge1 -0.00254 0.00046 0.00658
Ge2 -0.00008 0.00501 0.00728
Ge3 -0.01123 -0.03046 0.00471
Ge4 0.00067 -0.00039 0.00371
Sn1 0.01246 -0.01036 -0.03752
Sn2 0.00131 0.00003 0.00499
Sn3 -0.00395 0.00108 0.00787
Sn4 -0.01645 0.01278 -0.03743

O34 moved by 0.01500 0.00002 0.00003
O1 0.00079 -0.00065 0.00074
O2 -0.00264 -0.00324 0.00039
O3 -0.00089 0.00451 0.00277
O4 -0.00166 -0.00016 -0.00282
O5 0.00089 0.00730 0.01078
O6 -0.00259 -0.00822 -0.00947
O7 -0.00066 0.00349 0.00171
O8 0.00192 0.00331 0.00170
O9 0.00176 -0.00526 0.00022
O10 0.00445 -0.00477 0.00472
O11 -0.00348 -0.00954 0.00916
O12 0.00241 0.00407 -0.00441
O13 0.00349 -0.01271 0.00079
O14 -0.00304 0.01939 0.00020
O15 0.00010 0.00844 0.01448
O16 -0.00128 0.00115 0.00100
O17 -0.00141 -0.00175 -0.00029
O18 -0.00495 -0.00098 0.00298
O19 0.02934 -0.01384 0.02101
O20 -0.00103 -0.00191 0.00058
O21 -0.00038 0.00262 0.00160
O22 -0.00473 -0.00138 -0.00743
O23 -0.00097 0.00613 0.00772
O24 -0.00002 -0.00378 -0.00098
O25 -0.00051 0.00030 0.00090
O26 -0.00073 0.00471 -0.00630
O27 0.00295 -0.00468 -0.00205
O28 0.00198 0.00193 0.00432
O29 -0.00042 -0.00182 0.00397
O30 0.00297 0.00244 -0.00699
O31 0.00251 0.00394 0.00700
O32 -0.00097 0.00784 0.00032
O33 0.00096 0.00006 0.00199
O34 -0.14857 0.03239 -0.16016
O35 -0.00303 0.00558 -0.00122
O36 -0.00050 -0.00164 0.00457
Si1 -0.00105 0.00906 -0.00814
Si2 -0.00145 0.00022 -0.00507
Si3 0.00054 -0.00565 0.00011
Si4 -0.00351 0.00293 -0.00673
Si5 0.00553 -0.00394 0.00341
Si6 0.00047 -0.00082 -0.00433
Si7 -0.00035 0.00108 -0.00308
Si8 0.00198 0.00129 -0.00518
Si9 -0.00289 0.00051 0.00999
Si10 0.00037 -0.00041 -0.00083
Si11 0.00327 -0.00555 0.00437
Si12 -0.00072 -0.00355 -0.00174
Ge1 -0.00109 -0.00096 -0.00203
Ge2 0.06921 0.00681 0.10767
Ge3 0.00128 -0.00140 -0.00280
Ge4 -0.01193 -0.00089 -0.00215
Sn1 -0.00170 -0.00004 -0.00040
Sn2 0.02543 -0.01617 -0.00840
Sn3 0.04161 -0.02492 0.02446
Sn4 0.00297 -0.00081 -0.00263

O34 moved by -0.01500 -0.00002 -0.00003
O1 -0.00003 -0.00024 -0.00133
O2 -0.00141 -0.00452 -0.00267
O3 -0.00109 0.00419 -0.00180
O4 -0.00236 -0.00033 -0.00472
O5 0.00118 0.00654 0.00555
O6 -0.00129 -0.00792 -0.01354
O7 -0.00262 -0.00025 -0.00222
O8 0.00273 0.00378 -0.00028
O9 0.00193 -0.00609 -0.00223
O10 0.00524 0.00456 0.00558
O11 -0.00358 0.00014 0.00258
O12 0.00281 0.00449 -0.00635
O13 0.00347 -0.01337 -0.00079
O14 -0.00499 0.01830 0.00014
O15 0.00322 -0.01113 -0.00979
O16 -0.00197 0.00089 -0.00188
O17 -0.00048 -0.00094 -0.00243
O18 0.00731 0.00291 -0.00015
O19 -0.02772 0.01080 -0.02309
O20 -0.00061 -0.00171 -0.00098
O21 -0.00020 0.00221 -0.00045
O22 -0.00047 -0.00029 -0.00051
O23 0.00070 0.00326 0.00667
O24 -0.00173 -0.00474 -0.00977
O25 -0.00116 0.00058 -0.00084
O26 0.00253 -0.00051 0.00870
O27 -0.00211 0.00144 0.00172
O28 0.00089 0.00157 0.00232
O29 0.00046 -0.00153 0.00170
O30 0.00079 0.00365 -0.00074
O31 0.00158 -0.02326 -0.00471
O32 -0.00116 0.00692 -0.00144
O33 0.00018 -0.00010 -0.00089
O34 0.14565 -0.03052 0.15826
O35 0.00318 -0.00360 -0.00502
O36 0.00040 -0.00065 0.00234
Si1 0.00278 -0.00575 0.00594
Si2 -0.00111 0.00027 -0.00075
Si3 0.00194 0.00268 0.00405
Si4 -0.00323 0.00397 -0.00146
Si5 0.00003 -0.01012 0.00789
Si6 0.00095 0.00144 0.00287
Si7 -0.00079 0.00071 0.00189
Si8 0.00143 0.00067 -0.00122
Si9 -0.00076 -0.00680 -0.00350
Si10 0.00122 -0.00002 0.00333
Si11 -0.00459 0.01116 -0.00881
Si12 -0.00004 -0.00126 0.00423
Ge1 -0.00133 -0.00120 0.00225
Ge2 -0.07030 -0.00221 -0.11185
Ge3 0.00042 -0.00188 0.00153
Ge4 0.01168 0.00204 0.00475
Sn1 -0.00190 -0.00024 0.00222
Sn2 -0.02138 0.01742 0.00775
Sn3 -0.04700 0.02555 -0.01804
Sn4 0.00268 -0.00097 -0.00006

O34 moved by -0.00073 0.01498 0.00001
O1 0.00040 -0.00039 -0.00016
O2 -0.00258 -0.00545 -0.00022
O3 -0.00052 0.00361 -0.00290
O4 -0.00198 -0.00029 -0.00369
O5 0.00103 0.00652 0.00801
O6 -0.00150 -0.00730 -0.01130
O7 -0.00103 -0.00192 -0.00020
O8 0.00232 0.00367 0.00090
O9 0.00180 -0.00558 -0.00099
O10 0.00488 0.00815 0.00554
O11 -0.00232 0.00172 0.00283
O12 0.00259 0.00422 -0.00532
O13 0.00351 -0.01312 0.00014
O14 -0.00548 0.02002 0.00182
O15 0.01066 -0.01485 0.00528
O16 -0.00158 0.00105 -0.00023
O17 -0.00101 -0.00141 -0.00127
O18 0.00403 0.01223 -0.01195
O19 -0.01444 -0.00191 -0.01557
O20 -0.00093 -0.00166 0.00047
O21 -0.00050 0.00305 0.00079
O22 -0.00669 0.00849 -0.00618
O23 -0.00079 0.00848 0.00897
O24 -0.00131 -0.00480 -0.00822
O25 -0.00074 0.00055 0.00051
O26 -0.00191 -0.00808 0.00181
O27 0.00044 0.00161 -0.00337
O28 0.00127 0.00162 0.00311
O29 0.00022 -0.00172 0.00256
O30 0.00566 0.01049 -0.00670
O31 0.00988 0.00220 0.01547
O32 -0.00098 0.00652 -0.00033
O33 0.00065 -0.00004 0.00102
O34 0.03754 -0.12460 -0.03252
O35 0.00646 0.02200 -0.00839
O36 -0.00003 -0.00107 0.00347
Si1 0.00032 -0.01057 0.00978
Si2 -0.00125 0.00018 -0.00332
Si3 0.00138 0.00304 -0.00073
Si4 -0.00337 0.00365 -0.00423
Si5 0.00046 -0.01302 0.00546
Si6 0.00096 0.00415 0.00005
Si7 -0.00050 0.00052 -0.00088
Si8 0.00159 0.00067 -0.00328
Si9 -0.00483 -0.02177 0.01599
Si10 0.00079 0.00013 0.00010
Si11 0.00157 -0.01613 -0.00120
Si12 -0.00040 -0.00098 0.00237
Ge1 -0.00121 -0.00100 -0.00002
Ge2 0.00191 0.04730 0.01884
Ge3 0.00161 -0.00316 -0.00235
Ge4 0.00247 0.00277 0.01037
Sn1 -0.00182 -0.00026 0.00071
Sn2 -0.01754 0.03639 0.01643
Sn3 -0.03197 0.03688 -0.00580
Sn4 0.00280 -0.00079 -0.00153

O34 moved by 0.00073 -0.01498 -0.00001
O1 0.00036 -0.00049 -0.00042
O2 -0.00148 -0.00233 -0.00205
O3 -0.00146 0.00509 0.00387
O4 -0.00204 -0.00020 -0.00385
O5 0.00104 0.00733 0.00834
O6 -0.00238 -0.00883 -0.01169
O7 -0.00225 0.00514 -0.00031
O8 0.00233 0.00341 0.00054
O9 0.00189 -0.00576 -0.00101
O10 0.00482 -0.00832 0.00479
O11 -0.00474 -0.01107 0.00889
O12 0.00263 0.00434 -0.00542
O13 0.00346 -0.01295 -0.00012
O14 -0.00256 0.01768 -0.00147
O15 -0.00736 0.01210 -0.00073
O16 -0.00167 0.00100 -0.00063
O17 -0.00090 -0.00128 -0.00143
O18 -0.00150 -0.01040 0.01493
O19 0.01641 -0.00163 0.01403
O20 -0.00070 -0.00195 -0.00087
O21 -0.00008 0.00178 0.00037
O22 0.00149 -0.01021 -0.00183
O23 0.00051 0.00091 0.00539
O24 -0.00044 -0.00372 -0.00245
O25 -0.00093 0.00034 -0.00045
O26 0.00375 0.01224 0.00071
O27 0.00048 -0.00494 0.00293
O28 0.00161 0.00187 0.00354
O29 -0.00018 -0.00164 0.00313
O30 -0.00186 -0.00436 -0.00108
O31 -0.00601 -0.02135 -0.01329
O32 -0.00116 0.00825 -0.00077
O33 0.00050 -0.00001 0.00009
O34 -0.03975 0.12233 0.02267
O35 -0.00612 -0.01950 0.00222
O36 -0.00008 -0.00123 0.00345
Si1 0.00144 0.01379 -0.01191
Si2 -0.00131 0.00032 -0.00253
Si3 0.00112 -0.00598 0.00485
Si4 -0.00337 0.00324 -0.00399
Si5 0.00507 -0.00110 0.00582
Si6 0.00045 -0.00351 -0.00154
Si7 -0.00063 0.00127 -0.00035
Si8 0.00182 0.00130 -0.00315
Si9 0.00108 0.01544 -0.00925
Si10 0.00079 -0.00058 0.00238
Si11 -0.00280 0.02172 -0.00312
Si12 -0.00036 -0.00385 0.00006
Ge1 -0.00121 -0.00115 0.00022
Ge2 -0.00280 -0.04168 -0.01754
Ge3 0.00009 -0.00011 0.00109
Ge4 -0.00288 -0.00150 -0.00787
Sn1 -0.00177 -0.00002 0.00110
Sn2 0.02031 -0.03301 -0.01498
Sn3 0.02648 -0.03520 0.01181
Sn4 0.00285 -0.00099 -0.00117

O34 moved by -0.00082 -0.00140 0.01491
O1 0.00199 -0.00114 0.00400
O2 -0.00413 -0.00498 0.00382
O3 -0.00145 0.00593 0.00495
O4 -0.00071 -0.00005 -0.00020
O5 0.00037 0.00792 0.01682
O6 -0.00265 -0.00682 -0.00279
O7 0.00066 0.00037 0.00391
O8 0.00074 0.00287 0.00498
O9 0.00140 -0.00370 0.00372
O10 0.00715 0.00037 0.00912
O11 -0.00431 -0.00515 0.00881
O12 0.00189 0.00344 -0.00176
O13 0.00357 -0.01223 0.00317
O14 -0.00415 0.02090 0.00389
O15 0.01148 0.00251 0.02669
O16 -0.00032 0.00160 0.00541
O17 -0.00273 -0.00288 0.00282
O18 0.00204 -0.00767 0.00910
O19 0.02187 -0.01325 0.00873
O20 -0.00104 -0.00084 0.00227
O21 -0.00028 0.00197 0.00367
O22 -0.00766 0.00184 -0.01439
O23 -0.00110 0.00621 0.00537
O24 -0.00300 -0.00562 0.00337
O25 0.00008 0.00031 0.00252
O26 -0.00878 -0.00556 0.03082
O27 0.00214 -0.01425 -0.01166
O28 0.00301 0.00153 0.00775
O29 -0.00137 -0.00256 0.00699
O30 0.00470 0.00682 -0.01503
O31 0.00965 0.01533 0.00269
O32 -0.00090 0.00971 0.00311
O33 0.00199 0.00050 0.00605
O34 -0.14777 -0.02347 -0.40909
O35 0.00971 0.00844 -0.02443
O36 -0.00177 -0.00330 0.00780
Si1 0.00237 0.00079 -0.00768
Si2 -0.00179 0.00029 -0.01195
Si3 0.00082 -0.00051 -0.00674
Si4 -0.00392 0.00223 -0.01364
Si5 0.00211 -0.00909 -0.00298
Si6 0.00182 0.00097 -0.01141
Si7 0.00052 0.00057 -0.01113
Si8 0.00228 0.00343 -0.01116
Si9 -0.00281 -0.00240 0.03354
Si10 -0.00014 -0.00268 -0.00656
Si11 0.00452 -0.01627 0.01523
Si12 -0.00026 -0.00457 -0.01104
Ge1 -0.00078 -0.00066 -0.00814
Ge2 0.09052 0.02021 0.27290
Ge3 0.00015 -0.00108 -0.00391
Ge4 0.00860 0.02454 -0.00467
Sn1 -0.00136 0.00032 -0.00417
Sn2 -0.01273 0.01388 0.04068
Sn3 0.01634 -0.01416 0.03628
Sn4 0.00339 -0.00086 -0.00649

O34 moved by 0.00082 0.00140 -0.01491
O1 -0.00124 0.00027 -0.00464
O2 0.00009 -0.00278 -0.00612
O3 -0.00052 0.00274 -0.00405
O4 -0.00332 -0.00044 -0.00739
O5 0.00170 0.00590 -0.00059
O6 -0.00121 -0.00932 -0.02031
O7 -0.00393 0.00285 -0.00447
O8 0.00393 0.00422 -0.00360
O9 0.00229 -0.00767 -0.00579
O10 0.00253 -0.00056 0.00116
O11 -0.00275 -0.00419 0.00287
O12 0.00334 0.00513 -0.00904
O13 0.00339 -0.01386 -0.00320
O14 -0.00387 0.01681 -0.00357
O15 -0.00774 -0.00502 -0.02130
O16 -0.00294 0.00043 -0.00636
O17 0.00085 0.00020 -0.00559
O18 0.00052 0.00944 -0.00618
O19 -0.02036 0.01012 -0.01031
O20 -0.00059 -0.00280 -0.00269
O21 -0.00030 0.00288 -0.00255
O22 0.00251 -0.00350 0.00657
O23 0.00083 0.00317 0.00906
O24 0.00132 -0.00285 -0.01416
O25 -0.00177 0.00057 -0.00249
O26 0.01108 0.00995 -0.02968
O27 -0.00128 0.01116 0.01146
O28 -0.00015 0.00197 -0.00117
O29 0.00143 -0.00078 -0.00137
O30 -0.00098 -0.00074 0.00743
O31 -0.00585 -0.03501 -0.00037
O32 -0.00123 0.00502 -0.00427
O33 -0.00087 -0.00055 -0.00501
O34 0.15726 0.02671 0.42617
O35 -0.00959 -0.00664 0.01836
O36 0.00169 0.00104 -0.00094
Si1 -0.00062 0.00242 0.00562
Si2 -0.00076 0.00021 0.00623
Si3 0.00166 -0.00243 0.01098
Si4 -0.00282 0.00469 0.00556
Si5 0.00344 -0.00501 0.01439
Si6 -0.00040 -0.00032 0.01008
Si7 -0.00167 0.00122 0.01006
Si8 0.00112 -0.00151 0.00485
Si9 -0.00081 -0.00392 -0.02736
Si10 0.00174 0.00229 0.00915
Si11 -0.00593 0.02206 -0.01988
Si12 -0.00052 -0.00023 0.01367
Ge1 -0.00165 -0.00150 0.00846
Ge2 -0.10353 -0.01855 -0.29559
Ge3 0.00157 -0.00220 0.00265
Ge4 -0.00926 -0.02378 0.00714
Sn1 -0.00224 -0.00062 0.00605
Sn2 0.01619 -0.01130 -0.04081
Sn3 -0.02203 0.01555 -0.03096
Sn4 0.00225 -0.00092 0.00386

O35 moved by 0.01500 0.00002 0.00003
O1 -0.00004 -0.00028 -0.00144
O2 -0.00165 -0.00323 -0.00283
O3 -0.00093 0.00553 0.00038
O4 -0.00245 -0.00030 -0.00494
O5 0.00109 0.00682 0.00507
O6 -0.00197 -0.00860 -0.01306
O7 -0.00196 0.00338 -0.00344
O8 0.00269 0.00362 -0.00043
O9 0.00194 -0.00608 -0.00228
O10 0.00413 -0.00135 0.00478
O11 -0.00241 -0.00427 0.00772
O12 0.00287 0.00457 -0.00653
O13 0.00345 -0.01343 -0.00101
O14 -0.00294 0.01588 -0.00092
O15 -0.00496 0.00112 0.00346
O16 -0.00204 0.00087 -0.00215
O17 -0.00040 -0.00084 -0.00259
O18 0.00209 0.00251 0.00156
O19 0.00567 -0.00493 0.00145
O20 -0.00011 -0.00111 -0.00162
O21 -0.00022 0.00163 -0.00149
O22 -0.00584 -0.00603 0.00292
O23 0.00167 0.00520 0.00216
O24 -0.00059 -0.00531 -0.00679
O25 -0.00152 0.00092 -0.00151
O26 0.00056 0.00040 0.00311
O27 -0.00708 -0.00369 -0.01308
O28 0.00116 0.00150 0.00239
O29 0.00016 -0.00166 0.00184
O30 0.03590 0.03332 -0.03114
O31 0.00395 -0.00260 0.00132
O32 -0.00105 0.00739 -0.00131
O33 0.00007 0.00000 -0.00132
O34 -0.00353 0.00619 0.00828
O35 -0.17071 -0.14027 0.15144
O36 0.00047 -0.00067 0.00205
Si1 -0.00120 0.00067 -0.00175
Si2 -0.00112 0.00045 -0.00026
Si3 -0.00048 -0.00031 0.00674
Si4 -0.00322 0.00394 -0.00089
Si5 0.00400 -0.00395 0.00380
Si6 0.00161 -0.00235 0.00368
Si7 -0.00075 0.00093 0.00195
Si8 0.00156 0.00133 -0.00049
Si9 0.06208 0.04445 -0.06852
Si10 0.00108 -0.00082 0.00387
Si11 -0.01399 -0.00548 0.00453
Si12 -0.00015 -0.00195 0.00340
Ge1 -0.00136 -0.00134 0.00256
Ge2 -0.00553 0.00143 -0.01152
Ge3 0.00055 -0.00244 0.00342
Ge4 -0.00278 0.00908 0.00542
Sn1 -0.00191 -0.00021 0.00254
Sn2 0.10563 0.06530 -0.05749
Sn3 -0.00222 -0.00384 -0.00126
Sn4 0.00269 -0.00107 0.00018

O35 moved by -0.01500 -0.00002 -0.00003
O1 0.00081 -0.00061 0.00086
O2 -0.00240 -0.00455 0.00056
O3 -0.00105 0.00316 0.00058
O4 -0.00157 -0.00019 -0.00259
O5 0.00098 0.00702 0.01129
O6 -0.00190 -0.00753 -0.00992
O7 -0.00131 -0.00017 0.00296
O8 0.00196 0.00346 0.00187
O9 0.00174 -0.00526 0.00029
O10 0.00557 0.00119 0.00552
O11 -0.00465 -0.00508 0.00401
O12 0.00235 0.00399 -0.00421
O13 0.00352 -0.01265 0.00103
O14 -0.00511 0.02184 0.00128
O15 0.00843 -0.00403 0.00107
O16 -0.00120 0.00118 0.00130
O17 -0.00151 -0.00186 -0.00011
O18 0.00039 -0.00057 0.00124
O19 -0.00367 0.00152 -0.00302
O20 -0.00153 -0.00253 0.00124
O21 -0.00036 0.00321 0.00267
O22 0.00089 0.00408 -0.01060
O23 -0.00190 0.00418 0.01224
O24 -0.00115 -0.00315 -0.00387
O25 -0.00014 -0.00004 0.00159
O26 0.00140 0.00389 -0.00084
O27 0.00774 0.00052 0.01311
O28 0.00172 0.00200 0.00426
O29 -0.00012 -0.00170 0.00384
O30 -0.03175 -0.02661 0.02292
O31 0.00015 -0.01670 0.00103
O32 -0.00109 0.00737 0.00020
O33 0.00107 -0.00004 0.00244
O34 0.00271 -0.00612 -0.01188
O35 0.17635 0.14710 -0.16169
O36 -0.00059 -0.00163 0.00488
Si1 0.00295 0.00259 -0.00040
Si2 -0.00144 0.00005 -0.00560
Si3 0.00299 -0.00266 -0.00270
Si4 -0.00353 0.00295 -0.00734
Si5 0.00155 -0.01017 0.00750
Si6 -0.00021 0.00302 -0.00519
Si7 -0.00039 0.00086 -0.00318
Si8 0.00185 0.00062 -0.00595
Si9 -0.06728 -0.05094 0.07532
Si10 0.00050 0.00040 -0.00140
Si11 0.01236 0.01118 -0.00900
Si12 -0.00063 -0.00288 -0.00095
Ge1 -0.00107 -0.00081 -0.00236
Ge2 0.00367 0.00355 0.01054
Ge3 0.00114 -0.00082 -0.00476
Ge4 0.00246 -0.00825 -0.00293
Sn1 -0.00169 -0.00007 -0.00073
Sn2 -0.10624 -0.06898 0.06037
Sn3 -0.00478 0.00643 0.00608
Sn4 0.00296 -0.00071 -0.00288

O35 moved by -0.00073 0.01498 0.00001
O1 -0.00005 -0.00030 -0.00145
O2 -0.00093 -0.00303 -0.00414
O3 -0.00112 0.00609 0.00114
O4 -0.00248 -0.00029 -0.00502
O5 0.00118 0.00697 0.00490
O6 -0.00176 -0.00875 -0.01290
O7 -0.00326 0.00369 -0.00351
O8 0.00268 0.00357 -0.00045
O9 0.00194 -0.00606 -0.00230
O10 0.00447 -0.00235 0.00660
O11 -0.00288 -0.00526 0.00771
O12 0.00290 0.00460 -0.00660
O13 0.00344 -0.01348 -0.00109
O14 -0.00321 0.01517 -0.00180
O15 -0.00132 0.01076 -0.00390
O16 -0.00208 0.00086 -0.00224
O17 -0.00035 -0.00077 -0.00265
O18 0.00268 0.00567 0.00297
O19 0.00273 -0.00219 0.00458
O20 0.00028 -0.00099 -0.00261
O21 0.00009 0.00090 -0.00157
O22 -0.01782 0.02992 -0.03613
O23 -0.00070 0.00317 -0.00219
O24 -0.00066 -0.00530 -0.00514
O25 -0.00172 0.00102 -0.00222
O26 0.00039 0.00197 0.00404
O27 0.00083 -0.01633 -0.00001
O28 0.00131 0.00152 0.00263
O29 0.00000 -0.00167 0.00210
O30 0.02392 0.01434 -0.02298
O31 0.00026 0.00414 0.00166
O32 -0.00099 0.00817 -0.00128
O33 0.00001 0.00007 -0.00178
O34 0.00415 0.02052 0.00752
O35 -0.13507 -0.27031 0.27290
O36 0.00042 -0.00078 0.00210
Si1 0.00095 0.00049 -0.00525
Si2 -0.00110 0.00054 -0.00012
Si3 0.00193 0.00014 0.01107
Si4 -0.00322 0.00396 -0.00065
Si5 0.00222 -0.00154 0.00428
Si6 0.00113 -0.00347 0.00363
Si7 -0.00072 0.00096 0.00189
Si8 0.00166 0.00169 -0.00053
Si9 0.05183 0.17092 -0.18395
Si10 0.00086 -0.00161 0.00470
Si11 0.01371 -0.00727 0.01394
Si12 -0.00013 -0.00286 0.00226
Ge1 -0.00137 -0.00141 0.00266
Ge2 -0.00621 -0.00783 -0.01605
Ge3 -0.00048 -0.00101 0.00619
Ge4 -0.00199 0.00711 -0.00357
Sn1 -0.00187 -0.00007 0.00268
Sn2 0.06409 0.05301 -0.03850
Sn3 -0.00131 -0.01578 -0.00193
Sn4 0.00271 -0.00122 0.00029

O35 moved by 0.00073 -0.01498 -0.00001
O1 0.00081 -0.00059 0.00086
O2 -0.00312 -0.00473 0.00186
O3 -0.00086 0.00261 -0.00017
O4 -0.00154 -0.00020 -0.00253
O5 0.00089 0.00687 0.01142
O6 -0.00211 -0.00738 -0.01010
O7 -0.00002 -0.00045 0.00298
O8 0.00197 0.00351 0.00187
O9 0.00174 -0.00529 0.00029
O10 0.00524 0.00215 0.00371
O11 -0.00418 -0.00412 0.00403
O12 0.00232 0.00396 -0.00416
O13 0.00353 -0.01260 0.00110
O14 -0.00482 0.02251 0.00213
O15 0.00454 -0.01367 0.00857
O16 -0.00117 0.00119 0.00136
O17 -0.00155 -0.00192 -0.00007
O18 -0.00023 -0.00370 -0.00013
O19 -0.00072 -0.00117 -0.00611
O20 -0.00191 -0.00265 0.00220
O21 -0.00066 0.00393 0.00273
O22 0.01234 -0.03101 0.02745
O23 0.00042 0.00616 0.01652
O24 -0.00108 -0.00317 -0.00553
O25 0.00005 -0.00014 0.00227
O26 0.00156 0.00233 -0.00176
O27 -0.00004 0.01309 0.00013
O28 0.00157 0.00198 0.00401
O29 0.00004 -0.00168 0.00357
O30 -0.01991 -0.00834 0.01503
O31 0.00374 -0.02338 0.00068
O32 -0.00114 0.00660 0.00016
O33 0.00113 -0.00012 0.00287
O34 -0.00523 -0.02080 -0.01104
O35 0.13517 0.27081 -0.27026
O36 -0.00053 -0.00151 0.00481
Si1 0.00082 0.00279 0.00303
Si2 -0.00146 -0.00005 -0.00570
Si3 0.00055 -0.00312 -0.00694
Si4 -0.00352 0.00294 -0.00754
Si5 0.00333 -0.01253 0.00702
Si6 0.00028 0.00409 -0.00509
Si7 -0.00041 0.00083 -0.00309
Si8 0.00175 0.00026 -0.00587
Si9 -0.05212 -0.17426 0.18011
Si10 0.00072 0.00118 -0.00218
Si11 -0.01490 0.01303 -0.01837
Si12 -0.00064 -0.00197 0.00021
Ge1 -0.00106 -0.00074 -0.00244
Ge2 0.00438 0.01269 0.01507
Ge3 0.00217 -0.00224 -0.00745
Ge4 0.00163 -0.00629 0.00605
Sn1 -0.00172 -0.00022 -0.00085
Sn2 -0.06326 -0.05309 0.03961
Sn3 -0.00572 0.01820 0.00660
Sn4 0.00293 -0.00056 -0.00298

O35 moved by -0.00082 -0.00140 0.01491
O1 0.00172 -0.00101 0.00330
O2 -0.00379 -0.00504 0.00311
O3 -0.00097 0.00528 0.00224
O4 -0.00091 -0.00007 -0.00074
O5 0.00060 0.00754 0.01543
O6 -0.00224 -0.00667 -0.00446
O7 0.00009 -0.00099 0.00416
O8 0.00102 0.00305 0.00431
O9 0.00147 -0.00404 0.00288
O10 0.00330 0.00409 0.00963
O11 -0.00220 -0.00176 0.00632
O12 0.00200 0.00357 -0.00234
O13 0.00357 -0.01236 0.00271
O14 -0.00448 0.02034 0.00405
O15 0.00427 -0.01559 0.00787
O16 -0.00044 0.00141 0.00449
O17 -0.00246 -0.00268 0.00209
O18 0.00132 0.00174 -0.00244
O19 -0.00640 0.00497 -0.00891
O20 -0.00218 -0.00333 0.00359
O21 -0.00016 0.00394 0.00573
O22 0.00604 -0.02807 0.00566
O23 -0.00020 0.00292 0.01354
O24 -0.00242 0.00006 0.00034
O25 0.00071 -0.00068 0.00370
O26 0.00330 0.00744 -0.00312
O27 -0.01116 0.00702 0.04862
O28 0.00235 0.00237 0.00609
O29 -0.00052 -0.00184 0.00587
O30 -0.01822 -0.01465 0.00238
O31 0.00325 -0.01975 -0.00116
O32 -0.00111 0.00794 0.00165
O33 0.00188 0.00000 0.00568
O34 0.00129 -0.00731 -0.02492
O35 0.17567 0.30331 -0.46173
O36 -0.00156 -0.00258 0.00736
Si1 0.00213 -0.00449 0.00088
Si2 -0.00169 0.00022 -0.01059
Si3 0.00187 -0.00011 -0.00871
Si4 -0.00383 0.00246 -0.01215
Si5 0.00021 -0.01274 -0.00407
Si6 0.00091 0.00299 -0.00982
Si7 0.00032 0.00050 -0.00935
Si8 0.00225 0.00041 -0.01070
Si9 -0.08762 -0.20128 0.35248
Si10 0.00027 0.00098 -0.00593
Si11 -0.00864 0.01454 -0.01000
Si12 -0.00122 -0.00423 -0.00580
Ge1 -0.00085 -0.00072 -0.00673
Ge2 0.00390 0.00265 0.02135
Ge3 0.00065 0.00063 -0.01063
Ge4 0.01131 -0.02787 -0.00489
Sn1 -0.00148 0.00016 -0.00358
Sn2 -0.07050 -0.04232 0.05588
Sn3 -0.00361 0.01021 0.01496
Sn4 0.00321 -0.00051 -0.00562

O35 moved by 0.00082 0.00140 -0.01491
O1 -0.00097 0.00013 -0.00392
O2 -0.00025 -0.00271 -0.00542
O3 -0.00101 0.00343 -0.00129
O4 -0.00312 -0.00042 -0.00683
O5 0.00147 0.00630 0.00083
O6 -0.00162 -0.00947 -0.01859
O7 -0.00338 0.00425 -0.00471
O8 0.00364 0.00404 -0.00291
O9 0.00222 -0.00732 -0.00492
O10 0.00635 -0.00423 0.00076
O11 -0.00485 -0.00761 0.00539
O12 0.00323 0.00500 -0.00843
O13 0.00340 -0.01372 -0.00272
O14 -0.00354 0.01732 -0.00372
O15 -0.00108 0.01266 -0.00325
O16 -0.00282 0.00063 -0.00540
O17 0.00057 0.00000 -0.00483
O18 0.00115 0.00022 0.00524
O19 0.00851 -0.00844 0.00751
O20 0.00055 -0.00028 -0.00400
O21 -0.00043 0.00090 -0.00461
O22 -0.01125 0.02675 -0.01350
O23 -0.00006 0.00650 0.00088
O24 0.00073 -0.00862 -0.01110
O25 -0.00239 0.00157 -0.00366
O26 -0.00140 -0.00326 0.00545
O27 0.01228 -0.01031 -0.05039
O28 0.00052 0.00112 0.00052
O29 0.00057 -0.00152 -0.00022
O30 0.02216 0.02092 -0.00998
O31 0.00080 0.00051 0.00356
O32 -0.00102 0.00681 -0.00279
O33 -0.00075 -0.00004 -0.00461
O34 -0.00208 0.00761 0.02156
O35 -0.18258 -0.32135 0.48280
O36 0.00147 0.00030 -0.00048
Si1 -0.00034 0.00774 -0.00301
Si2 -0.00087 0.00028 0.00482
Si3 0.00062 -0.00286 0.01289
Si4 -0.00291 0.00445 0.00402
Si5 0.00529 -0.00133 0.01539
Si6 0.00051 -0.00238 0.00843
Si7 -0.00146 0.00129 0.00821
Si8 0.00116 0.00154 0.00435
Si9 0.09350 0.21683 -0.37275
Si10 0.00131 -0.00141 0.00847
Si11 0.00729 -0.00889 0.00547
Si12 0.00046 -0.00057 0.00835
Ge1 -0.00157 -0.00144 0.00701
Ge2 -0.00579 0.00231 -0.02264
Ge3 0.00108 -0.00394 0.00940
Ge4 -0.01188 0.02926 0.00737
Sn1 -0.00212 -0.00045 0.00544
Sn2 0.07164 0.04098 -0.05617
Sn3 -0.00338 -0.00776 -0.01026
Sn4 0.00243 -0.00127 0.00296

O36 moved by 0.01500 0.00002 0.00003
O1 -0.00001 0.00132 -0.00349
O2 -0.00164 -0.00377 -0.00235
O3 -0.00090 0.00400 -0.00086
O4 -0.00264 -0.00197 -0.00483
O5 0.00084 0.00634 0.00666
O6 -0.00182 -0.00815 -0.01462
O7 -0.00210 0.00182 -0.00146
O8 0.00276 0.00413 -0.00101
O9 0.00196 -0.00460 -0.00117
O10 0.00441 -0.00008 0.00398
O11 -0.00322 -0.00440 0.00470
O12 0.00389 0.00525 -0.00279
O13 0.00448 -0.01598 -0.00109
O14 -0.00404 0.01840 -0.00089
O15 0.00120 -0.00156 0.00046
O16 -0.00826 0.00342 0.00011
O17 0.00032 0.00039 -0.00108
O18 0.00181 0.00156 0.00001
O19 0.00041 -0.00130 -0.00226
O20 -0.00146 -0.00362 0.00229
O21 -0.00810 0.00021 -0.01406
O22 -0.00287 -0.00105 -0.00487
O23 0.00030 0.00349 0.00574
O24 0.00084 -0.00388 -0.01039
O25 0.00335 -0.00241 0.00275
O26 0.00168 0.00288 -0.00014
O27 0.00049 -0.00233 -0.00220
O28 -0.00243 -0.00279 0.00987
O29 0.03279 0.02735 -0.02270
O30 0.00203 0.00307 -0.00483
O31 0.00207 -0.00966 0.00050
O32 0.00113 0.01456 0.00000
O33 -0.00225 0.00584 0.01108
O34 -0.00089 0.00008 -0.00350
O35 0.00063 0.00152 -0.00457
O36 -0.18266 -0.14920 0.15742
Si1 0.00071 0.00127 0.00146
Si2 -0.00286 0.00155 0.00208
Si3 0.00141 -0.00128 0.00487
Si4 -0.00144 0.00666 -0.00600
Si5 0.00285 -0.00655 0.00895
Si6 0.00059 0.00023 0.00198
Si7 0.00028 -0.00168 0.00383
Si8 0.07031 0.05026 -0.07874
Si9 -0.00197 -0.00284 0.00594
Si10 -0.00402 -0.00187 -0.01043
Si11 -0.00048 0.00333 -0.00019
Si12 -0.01339 -0.01052 0.00773
Ge1 -0.00402 -0.00172 -0.00075
Ge2 -0.00070 0.00187 0.00198
Ge3 -0.00189 0.00811 0.00323
Ge4 -0.00058 -0.00030 0.00521
Sn1 0.11095 0.06954 -0.05173
Sn2 0.00178 0.00046 0.00122
Sn3 -0.00360 0.00103 0.00392
Sn4 0.00399 -0.00644 -0.00500

O36 moved by -0.01500 -0.00002 -0.00003
O1 0.00075 -0.00217 0.00283
O2 -0.00239 -0.00400 0.00003
O3 -0.00108 0.00469 0.00179
O4 -0.00140 0.00145 -0.00273
O5 0.00124 0.00749 0.00962
O6 -0.00205 -0.00799 -0.00845
O7 -0.00120 0.00142 0.00091
O8 0.00191 0.00296 0.00240
O9 0.00172 -0.00674 -0.00085
O10 0.00528 -0.00010 0.00630
O11 -0.00383 -0.00496 0.00701
O12 0.00134 0.00330 -0.00798
O13 0.00249 -0.01014 0.00107
O14 -0.00401 0.01928 0.00120
O15 0.00209 -0.00121 0.00398
O16 0.00483 -0.00123 -0.00107
O17 -0.00222 -0.00305 -0.00162
O18 0.00067 0.00041 0.00278
O19 0.00164 -0.00212 0.00076
O20 -0.00020 -0.00005 -0.00265
O21 0.00776 0.00452 0.01483
O22 -0.00233 -0.00060 -0.00309
O23 -0.00055 0.00586 0.00860
O24 -0.00260 -0.00462 -0.00032
O25 -0.00497 0.00328 -0.00261
O26 0.00026 0.00137 0.00242
O27 0.00039 -0.00093 0.00183
O28 0.00506 0.00661 -0.00352
O29 -0.03312 -0.03131 0.02883
O30 0.00174 0.00303 -0.00292
O31 0.00199 -0.00959 0.00187
O32 -0.00332 0.00023 -0.00109
O33 0.00334 -0.00579 -0.00981
O34 0.00001 0.00007 0.00002
O35 -0.00043 0.00052 -0.00169
O36 0.17632 0.14194 -0.14692
Si1 0.00105 0.00198 -0.00359
Si2 0.00029 -0.00103 -0.00778
Si3 0.00109 -0.00167 -0.00068
Si4 -0.00531 0.00028 -0.00217
Si5 0.00270 -0.00752 0.00242
Si6 0.00081 0.00040 -0.00337
Si7 -0.00141 0.00343 -0.00493
Si8 -0.06541 -0.04834 0.07235
Si9 -0.00170 -0.00350 0.00066
Si10 0.00559 0.00142 0.01280
Si11 -0.00087 0.00235 -0.00423
Si12 0.01292 0.00567 -0.00523
Ge1 0.00160 -0.00043 0.00097
Ge2 -0.00117 0.00307 -0.00303
Ge3 0.00348 -0.01113 -0.00448
Ge4 0.00014 0.00135 -0.00263
Sn1 -0.10927 -0.06474 0.05011
Sn2 0.00209 0.00062 -0.00204
Sn3 -0.00342 0.00144 0.00083
Sn4 0.00163 0.00453 0.00222

O36 moved by -0.00073 0.01498 0.00001
O1 -0.00138 0.00164 -0.00351
O2 -0.00167 -0.00383 -0.00230
O3 -0.00090 0.00406 -0.00081
O4 -0.00251 -0.00310 -0.00262
O5 0.00104 0.00622 0.00692
O6 -0.00175 -0.00796 -0.01468
O7 -0.00208 0.00178 -0.00142
O8 0.00349 0.00434 -0.00239
O9 0.00183 -0.00384 -0.00038
O10 0.00439 -0.00006 0.00395
O11 -0.00320 -0.00438 0.00467
O12 0.00384 0.00409 -0.00274
O13 0.00425 -0.01676 -0.00200
O14 -0.00405 0.01835 -0.00093
O15 0.00117 -0.00156 0.00045
O16 -0.00447 0.01425 -0.00804
O17 0.00052 0.00392 0.00053
O18 0.00184 0.00161 0.00000
O19 0.00028 -0.00131 -0.00285
O20 -0.00142 -0.00186 0.00309
O21 0.00000 -0.01228 0.00142
O22 -0.00273 -0.00099 -0.00459
O23 0.00006 0.00366 0.00747
O24 -0.00156 -0.00584 -0.01443
O25 0.00104 0.00037 0.00527
O26 0.00205 0.00299 -0.00106
O27 0.00080 -0.00299 -0.00210
O28 -0.01285 0.03138 -0.02792
O29 0.02118 0.00933 -0.01481
O30 0.00188 0.00307 -0.00453
O31 0.00209 -0.00889 0.00057
O32 -0.00214 0.02150 0.00074
O33 0.00577 0.01919 0.01087
O34 -0.00091 0.00014 -0.00383
O35 0.00055 0.00138 -0.00444
O36 -0.13666 -0.26628 0.25949
Si1 0.00071 0.00119 0.00146
Si2 -0.00021 0.00206 0.00669
Si3 0.00143 -0.00117 0.00488
Si4 -0.00360 0.00910 -0.00572
Si5 0.00283 -0.00656 0.00907
Si6 0.00062 0.00026 0.00176
Si7 -0.00019 -0.00295 0.00372
Si8 0.05345 0.17046 -0.17792
Si9 -0.00187 -0.00253 0.00573
Si10 -0.00487 -0.01032 -0.01478
Si11 -0.00043 0.00236 -0.00144
Si12 0.01359 -0.01274 0.01616
Ge1 -0.00148 -0.00221 -0.00462
Ge2 -0.00097 0.00122 0.00266
Ge3 -0.00062 0.00472 -0.00603
Ge4 -0.00165 0.00126 0.00762
Sn1 0.06231 0.05209 -0.03185
Sn2 0.00183 0.00061 0.00128
Sn3 -0.00356 0.00090 0.00396
Sn4 0.00487 -0.01902 -0.00573

O36 moved by 0.00073 -0.01498 -0.00001
O1 0.00212 -0.00253 0.00290
O2 -0.00237 -0.00393 -0.00001
O3 -0.00107 0.00464 0.00176
O4 -0.00152 0.00263 -0.00494
O5 0.00103 0.00762 0.00938
O6 -0.00212 -0.00817 -0.00835
O7 -0.00121 0.00145 0.00088
O8 0.00117 0.00274 0.00379
O9 0.00186 -0.00751 -0.00166
O10 0.00530 -0.00012 0.00635
O11 -0.00385 -0.00499 0.00705
O12 0.00138 0.00449 -0.00804
O13 0.00270 -0.00932 0.00200
O14 -0.00400 0.01933 0.00126
O15 0.00212 -0.00120 0.00401
O16 0.00130 -0.01203 0.00695
O17 -0.00240 -0.00661 -0.00327
O18 0.00064 0.00036 0.00281
O19 0.00177 -0.00211 0.00137
O20 -0.00024 -0.00182 -0.00346
O21 -0.00049 0.01709 -0.00073
O22 -0.00247 -0.00065 -0.00336
O23 -0.00031 0.00569 0.00687
O24 -0.00015 -0.00261 0.00378
O25 -0.00267 0.00045 -0.00518
O26 -0.00012 0.00126 0.00337
O27 0.00008 -0.00026 0.00175
O28 0.01600 -0.02842 0.03529
O29 -0.02139 -0.01261 0.02069
O30 0.00189 0.00304 -0.00321
O31 0.00197 -0.01037 0.00181
O32 0.00005 -0.00676 -0.00182
O33 -0.00442 -0.01884 -0.00967
O34 0.00003 0.00002 0.00039
O35 -0.00036 0.00065 -0.00181
O36 0.13673 0.26549 -0.26152
Si1 0.00105 0.00207 -0.00362
Si2 -0.00233 -0.00153 -0.01249
Si3 0.00107 -0.00178 -0.00073
Si4 -0.00314 -0.00221 -0.00245
Si5 0.00271 -0.00752 0.00226
Si6 0.00079 0.00037 -0.00318
Si7 -0.00096 0.00474 -0.00487
Si8 -0.05349 -0.17139 0.18166
Si9 -0.00179 -0.00381 0.00085
Si10 0.00642 0.01000 0.01717
Si11 -0.00092 0.00333 -0.00299
Si12 -0.01451 0.00785 -0.01370
Ge1 -0.00095 0.00003 0.00490
Ge2 -0.00089 0.00374 -0.00376
Ge3 0.00225 -0.00774 0.00480
Ge4 0.00122 -0.00022 -0.00511
Sn1 -0.06289 -0.05128 0.03205
Sn2 0.00205 0.00046 -0.00212
Sn3 -0.00346 0.00158 0.00077
Sn4 0.00079 0.01727 0.00310

O36 moved by -0.00082 -0.00140 0.01491
O1 0.00207 -0.00282 0.00361
O2 -0.00337 -0.00449 0.00254
O3 -0.00133 0.00579 0.00447
O4 -0.00412 0.00391 0.00136
O5 0.00090 0.00831 0.01514
O6 -0.00252 -0.00747 -0.00447
O7 -0.00024 0.00096 0.00342
O8 0.00059 0.00253 0.00472
O9 0.00187 -0.00460 0.00070
O10 0.00590 -0.00008 0.00811
O11 -0.00422 -0.00535 0.00887
O12 0.00456 0.00799 -0.00466
O13 0.00308 -0.01192 0.00372
O14 -0.00399 0.01962 0.00291
O15 0.00288 -0.00094 0.00721
O16 0.00064 -0.01353 0.00546
O17 -0.00090 -0.00074 -0.00559
O18 -0.00030 -0.00050 0.00522
O19 0.00239 -0.00267 0.00271
O20 0.00176 0.00338 -0.00517
O21 -0.01200 0.01114 0.05112
O22 -0.00168 -0.00029 -0.00132
O23 -0.00196 0.00905 0.01310
O24 -0.00103 -0.00594 0.00050
O25 -0.00801 0.00633 -0.00830
O26 -0.00034 0.00056 0.00450
O27 0.00060 -0.00036 0.00467
O28 0.00968 -0.02551 0.01254
O29 -0.01874 -0.01802 0.00748
O30 0.00128 0.00290 -0.00098
O31 0.00193 -0.00891 0.00320
O32 -0.00011 -0.00242 -0.00349
O33 0.00185 -0.00658 -0.02197
O34 0.00073 0.00013 0.00303
O35 -0.00140 -0.00048 0.00082
O36 0.17927 0.30978 -0.47301
Si1 0.00131 0.00218 -0.00806
Si2 -0.00101 0.00189 -0.01312
Si3 0.00085 -0.00147 -0.00581
Si4 -0.00588 -0.00207 -0.01405
Si5 0.00252 -0.00798 -0.00238
Si6 0.00136 0.00025 -0.00970
Si7 -0.00002 0.00304 -0.00910
Si8 -0.09747 -0.21628 0.37161
Si9 -0.00131 -0.00358 -0.00386
Si10 0.00602 0.00127 0.02327
Si11 -0.00130 0.00095 -0.00885
Si12 -0.00824 0.00883 -0.00474
Ge1 -0.00029 -0.00765 0.00262
Ge2 -0.00134 0.00359 -0.00727
Ge3 0.01144 -0.03086 -0.00618
Ge4 -0.00028 0.00276 -0.00800
Sn1 -0.06348 -0.03474 0.04683
Sn2 0.00237 0.00086 -0.00487
Sn3 -0.00326 0.00167 -0.00191
Sn4 0.00226 0.00857 0.01139

O36 moved by 0.00082 0.00140 -0.01491
O1 -0.00131 0.00191 -0.00418
O2 -0.00068 -0.00327 -0.00482
O3 -0.00065 0.00291 -0.00349
O4 0.00015 -0.00445 -0.00902
O5 0.00116 0.00554 0.00120
O6 -0.00136 -0.00867 -0.01850
O7 -0.00304 0.00227 -0.00393
O8 0.00406 0.00454 -0.00328
O9 0.00182 -0.00676 -0.00271
O10 0.00380 -0.00011 0.00221
O11 -0.00284 -0.00402 0.00288
O12 0.00065 0.00057 -0.00608
O13 0.00386 -0.01413 -0.00371
O14 -0.00405 0.01807 -0.00256
O15 0.00042 -0.00182 -0.00271
O16 -0.00377 0.01576 -0.00648
O17 -0.00100 -0.00194 0.00289
O18 0.00276 0.00246 -0.00239
O19 -0.00033 -0.00076 -0.00418
O20 -0.00335 -0.00694 0.00472
O21 0.01115 -0.00624 -0.04848
O22 -0.00350 -0.00135 -0.00660
O23 0.00166 0.00039 0.00135
O24 -0.00070 -0.00260 -0.01123
O25 0.00627 -0.00538 0.00827
O26 0.00226 0.00367 -0.00218
O27 0.00028 -0.00289 -0.00497
O28 -0.00677 0.02866 -0.00598
O29 0.01862 0.01450 -0.00194
O30 0.00248 0.00320 -0.00673
O31 0.00212 -0.01033 -0.00081
O32 -0.00202 0.01715 0.00233
O33 -0.00079 0.00640 0.02294
O34 -0.00160 0.00002 -0.00645
O35 0.00157 0.00250 -0.00702
O36 -0.17123 -0.29171 0.45248
Si1 0.00045 0.00108 0.00585
Si2 -0.00153 -0.00138 0.00726
Si3 0.00165 -0.00148 0.00991
Si4 -0.00081 0.00897 0.00586
Si5 0.00302 -0.00611 0.01364
Si6 0.00005 0.00038 0.00821
Si7 -0.00113 -0.00123 0.00787
Si8 0.09094 0.19668 -0.35155
Si9 -0.00234 -0.00277 0.01037
Si10 -0.00439 -0.00171 -0.02054
Si11 -0.00006 0.00470 0.00434
Si12 0.00747 -0.01361 0.00731
Ge1 -0.00216 0.00551 -0.00243
Ge2 -0.00053 0.00136 0.00614
Ge3 -0.00963 0.02725 0.00494
Ge4 -0.00018 -0.00165 0.01048
Sn1 0.06193 0.03623 -0.04509
Sn2 0.00151 0.00022 0.00400
Sn3 -0.00376 0.00080 0.00661
Sn4 0.00336 -0.01031 -0.01403

Si1 moved by 0.01500 0.00002 0.00003
O1 0.00100 -0.00065 0.00075
O2 -0.00346 -0.00328 -0.00208
O3 0.04357 0.01101 0.01091
O4 -0.00207 -0.00011 -0.00364
O5 0.00148 0.00521 0.00616
O6 -0.02066 -0.01102 0.00153
O7 -0.00087 0.00236 0.00103
O8 0.00089 0.00262 0.00132
O9 0.00145 -0.00475 0.00031
O10 0.12760 -0.13419 0.03170
O11 0.26268 0.09209 0.03502
O12 0.00270 0.00435 -0.00527
O13 0.00356 -0.01351 0.00008
O14 -0.01920 0.00264 0.00436
O15 0.00009 -0.00517 0.00040
O16 -0.00140 0.00098 0.00011
O17 -0.00112 -0.00144 -0.00091
O18 0.07015 0.05636 -0.08430
O19 0.00126 -0.00171 -0.00043
O20 -0.00091 -0.00185 0.00017
O21 -0.00031 0.00252 0.00098
O22 -0.00287 -0.00020 -0.00270
O23 0.00005 0.00484 0.00764
O24 -0.00094 -0.00415 -0.00463
O25 -0.00070 0.00038 0.00038
O26 0.00077 0.00205 0.00172
O27 0.00022 -0.00160 0.00034
O28 0.00156 0.00178 0.00366
O29 -0.00007 -0.00173 0.00317
O30 0.00212 0.00323 -0.00508
O31 0.00242 -0.00937 0.00150
O32 -0.00106 0.00747 -0.00026
O33 0.00072 -0.00002 0.00110
O34 -0.00234 -0.00056 -0.00041
O35 -0.00198 0.00097 -0.00200
O36 -0.00022 -0.00132 0.00385
Si1 -0.64214 -0.03112 0.03947
Si2 -0.00198 0.00078 -0.00365
Si3 0.00835 0.00198 0.00823
Si4 -0.00334 0.00351 -0.00401
Si5 0.15648 0.01896 -0.01647
Si6 -0.00198 -0.00358 -0.00627
Si7 0.00132 0.00078 -0.00319
Si8 0.00176 0.00104 -0.00394
Si9 0.00076 -0.00265 0.00321
Si10 0.00073 -0.00023 0.00045
Si11 -0.00248 0.00162 -0.00316
Si12 -0.00044 -0.00257 0.00035
Ge1 -0.00128 -0.00150 -0.00079
Ge2 -0.00161 0.00261 -0.00186
Ge3 0.00089 -0.00160 -0.00148
Ge4 0.00003 0.00071 0.00040
Sn1 -0.00177 -0.00007 0.00045
Sn2 -0.00084 -0.00185 -0.00366
Sn3 0.02053 0.00982 -0.00872
Sn4 0.00286 -0.00086 -0.00185

Si1 moved by -0.01500 -0.00002 -0.00003
O1 -0.00026 -0.00022 -0.00139
O2 -0.00052 -0.00440 -0.00021
O3 -0.04603 -0.00448 -0.01263
O4 -0.00195 -0.00038 -0.00390
O5 0.00054 0.00869 0.01024
O6 0.01694 -0.00504 -0.02481
O7 -0.00253 0.00085 -0.00161
O8 0.00380 0.00448 0.00008
O9 0.00226 -0.00663 -0.00236
O10 -0.11297 0.12388 -0.01927
O11 -0.29976 -0.11541 -0.02588
O12 0.00252 0.00421 -0.00548
O13 0.00340 -0.01254 -0.00007
O14 0.01140 0.03508 -0.00396
O15 0.00324 0.00244 0.00406
O16 -0.00185 0.00106 -0.00101
O17 -0.00078 -0.00125 -0.00182
O18 -0.06969 -0.05487 0.08748
O19 0.00079 -0.00171 -0.00105
O20 -0.00072 -0.00178 -0.00058
O21 -0.00027 0.00232 0.00017
O22 -0.00231 -0.00145 -0.00525
O23 -0.00032 0.00454 0.00675
O24 -0.00079 -0.00435 -0.00607
O25 -0.00097 0.00051 -0.00033
O26 0.00117 0.00220 0.00058
O27 0.00066 -0.00166 -0.00068
O28 0.00131 0.00172 0.00297
O29 0.00012 -0.00163 0.00249
O30 0.00163 0.00287 -0.00264
O31 0.00163 -0.00987 0.00088
O32 -0.00107 0.00729 -0.00086
O33 0.00042 -0.00003 -0.00001
O34 0.00150 0.00073 -0.00305
O35 0.00218 0.00107 -0.00424
O36 0.00012 -0.00096 0.00305
Si1 0.67203 0.06230 -0.03890
Si2 -0.00057 -0.00031 -0.00215
Si3 -0.00595 -0.00488 -0.00408
Si4 -0.00340 0.00337 -0.00421
Si5 -0.15182 -0.03469 0.02813
Si6 0.00359 0.00409 0.00474
Si7 -0.00254 0.00102 0.00220
Si8 0.00165 0.00091 -0.00245
Si9 -0.00444 -0.00369 0.00334
Si10 0.00086 -0.00020 0.00207
Si11 0.00115 0.00406 -0.00128
Si12 -0.00033 -0.00224 0.00215
Ge1 -0.00114 -0.00064 0.00103
Ge2 -0.00024 0.00234 0.00076
Ge3 0.00082 -0.00168 0.00022
Ge4 -0.00048 0.00036 0.00212
Sn1 -0.00183 -0.00022 0.00139
Sn2 0.00472 0.00296 0.00287
Sn3 -0.02771 -0.00717 0.01327
Sn4 0.00278 -0.00091 -0.00083

Si1 moved by -0.00073 0.01498 0.00001
O1 0.00198 -0.00062 0.00532
O2 -0.00937 -0.02381 -0.00136
O3 0.00510 0.14546 0.14362
O4 -0.00296 -0.00069 -0.00550
O5 0.00405 -0.00094 -0.00699
O6 0.00377 0.00244 0.02483
O7 0.01235 -0.01955 0.00098
O8 -0.00046 0.00272 0.00703
O9 -0.00044 0.00030 0.00036
O10 -0.12767 0.22057 -0.03111
O11 0.10859 0.09192 0.00986
O12 0.00351 0.00459 -0.00724
O13 0.00353 -0.01873 -0.00031
O14 0.00051 -0.01986 0.00381
O15 0.00426 -0.01821 0.00206
O16 -0.00127 0.00069 0.00239
O17 -0.00069 -0.00074 -0.00146
O18 0.04826 0.16580 -0.17923
O19 0.00160 -0.00348 -0.00016
O20 -0.00093 -0.00179 0.00029
O21 -0.00034 0.00256 0.00099
O22 -0.00330 0.00352 -0.00230
O23 0.00015 0.00526 0.00788
O24 -0.00088 -0.00429 -0.00467
O25 -0.00067 0.00041 0.00049
O26 0.00062 0.00161 0.00180
O27 0.00071 -0.00170 -0.00198
O28 0.00161 0.00176 0.00370
O29 -0.00010 -0.00178 0.00318
O30 0.00323 0.00589 -0.00576
O31 0.00143 -0.00897 0.00258
O32 -0.00104 0.00745 -0.00018
O33 0.00079 0.00005 0.00125
O34 0.00704 -0.01165 -0.00328
O35 -0.00077 -0.00021 -0.00946
O36 -0.00040 -0.00159 0.00392
Si1 -0.02188 -0.69898 0.06796
Si2 -0.00010 0.00486 -0.00900
Si3 0.00506 0.04595 0.00096
Si4 -0.00334 0.00977 0.00484
Si5 -0.03678 0.02422 -0.04458
Si6 -0.01256 0.06592 0.04101
Si7 0.00552 -0.00888 -0.02073
Si8 0.00178 0.00114 -0.00400
Si9 -0.00143 -0.00994 0.01097
Si10 0.00071 -0.00028 0.00021
Si11 -0.00268 -0.00105 -0.00369
Si12 -0.00044 -0.00248 0.00032
Ge1 -0.00177 -0.00332 0.00087
Ge2 -0.00006 0.00459 -0.00375
Ge3 0.00097 -0.00181 -0.00168
Ge4 -0.00046 0.00228 0.00058
Sn1 -0.00196 0.00061 0.00003
Sn2 -0.00389 0.02494 0.00982
Sn3 0.00886 0.01991 -0.01333
Sn4 0.00267 -0.00178 -0.00221

Si1 moved by 0.00073 -0.01498 -0.00001
O1 -0.00121 -0.00027 -0.00592
O2 0.00535 0.01610 -0.00101
O3 -0.00631 -0.13293 -0.13347
O4 -0.00107 0.00021 -0.00205
O5 -0.00204 0.01489 0.02335
O6 -0.00771 -0.01860 -0.04785
O7 -0.01557 0.02274 -0.00162
O8 0.00510 0.00435 -0.00561
O9 0.00413 -0.01164 -0.00235
O10 0.15286 -0.23735 0.04580
O11 -0.11721 -0.10004 0.00162
O12 0.00171 0.00398 -0.00352
O13 0.00344 -0.00733 0.00031
O14 -0.00837 0.05731 -0.00344
O15 -0.00103 0.01545 0.00247
O16 -0.00197 0.00135 -0.00328
O17 -0.00121 -0.00195 -0.00125
O18 -0.04266 -0.16154 0.17299
O19 0.00046 0.00007 -0.00131
O20 -0.00070 -0.00184 -0.00069
O21 -0.00024 0.00228 0.00017
O22 -0.00187 -0.00519 -0.00565
O23 -0.00042 0.00412 0.00651
O24 -0.00085 -0.00422 -0.00602
O25 -0.00100 0.00048 -0.00043
O26 0.00131 0.00263 0.00051
O27 0.00017 -0.00156 0.00166
O28 0.00127 0.00173 0.00293
O29 0.00015 -0.00158 0.00248
O30 0.00052 0.00019 -0.00197
O31 0.00263 -0.01026 -0.00021
O32 -0.00109 0.00731 -0.00094
O33 0.00035 -0.00010 -0.00015
O34 -0.00796 0.01191 -0.00009
O35 0.00092 0.00218 0.00327
O36 0.00029 -0.00070 0.00299
Si1 0.00534 0.71145 -0.07528
Si2 -0.00247 -0.00435 0.00320
Si3 -0.00261 -0.04876 0.00321
Si4 -0.00341 -0.00288 -0.01302
Si5 0.04256 -0.03818 0.05609
Si6 0.01398 -0.06528 -0.04159
Si7 -0.00668 0.01072 0.01955
Si8 0.00163 0.00081 -0.00240
Si9 -0.00223 0.00366 -0.00445
Si10 0.00087 -0.00015 0.00229
Si11 0.00134 0.00673 -0.00076
Si12 -0.00033 -0.00234 0.00216
Ge1 -0.00065 0.00116 -0.00065
Ge2 -0.00183 0.00034 0.00262
Ge3 0.00073 -0.00147 0.00041
Ge4 0.00002 -0.00121 0.00192
Sn1 -0.00164 -0.00090 0.00180
Sn2 0.00783 -0.02384 -0.01073
Sn3 -0.01564 -0.01765 0.01784
Sn4 0.00298 0.00001 -0.00047

Si1 moved by -0.00082 -0.00140 0.01491
O1 -0.00196 0.00153 -0.00649
O2 -0.01321 -0.02702 0.00954
O3 0.00811 0.12989 0.25818
O4 -0.00380 -0.00124 -0.00885
O5 0.00422 -0.00305 -0.00559
O6 -0.00118 0.00044 -0.00674
O7 0.01941 -0.01751 0.02008
O8 0.00415 0.00666 -0.00618
O9 0.00153 -0.00885 -0.00996
O10 0.03956 -0.05031 0.07246
O11 -0.00883 -0.01341 0.06735
O12 0.00332 0.00498 -0.01087
O13 0.00376 -0.01455 -0.00400
O14 -0.00455 0.02348 0.01117
O15 0.00809 0.01563 0.03384
O16 -0.00363 0.00050 -0.00928
O17 0.00199 0.00101 -0.00808
O18 -0.07982 -0.18419 0.34941
O19 -0.00109 0.00100 -0.00596
O20 0.00125 -0.00089 -0.00663
O21 0.00017 0.00023 -0.00655
O22 -0.00313 -0.00471 -0.01076
O23 0.00070 0.00245 -0.00475
O24 0.00000 -0.00605 -0.01654
O25 -0.00328 0.00168 -0.00625
O26 0.00322 0.00359 -0.00458
O27 0.00034 -0.00409 -0.00528
O28 -0.00053 0.00121 -0.00218
O29 0.00146 -0.00094 -0.00271
O30 0.00066 0.00019 -0.00883
O31 0.00261 -0.01007 -0.00434
O32 -0.00119 0.00628 -0.00537
O33 -0.00186 -0.00023 -0.00875
O34 -0.00803 0.01168 -0.00774
O35 -0.00036 -0.00299 -0.00109
O36 0.00251 0.00157 -0.00319
Si1 0.07430 0.12494 -0.75813
Si2 -0.00114 -0.00198 0.01067
Si3 -0.00295 0.00175 -0.04680
Si4 -0.00230 0.00705 0.00938
Si5 0.00515 -0.03027 -0.01743
Si6 -0.02050 0.07216 0.01440
Si7 0.00126 -0.00327 0.01611
Si8 0.00086 0.00023 0.00929
Si9 -0.00206 0.00537 0.00874
Si10 0.00203 -0.00047 0.01471
Si11 0.00121 0.00747 0.01479
Si12 0.00046 -0.00003 0.01532
Ge1 -0.00200 0.00014 0.01386
Ge2 -0.00111 -0.00078 0.01305
Ge3 -0.00043 -0.00209 0.01447
Ge4 -0.00175 -0.00102 0.01469
Sn1 -0.00231 -0.00069 0.00885
Sn2 0.00203 -0.00422 -0.01246
Sn3 -0.02341 -0.03654 0.01540
Sn4 0.00202 -0.00163 0.00660

Si1 moved by 0.00082 0.00140 -0.01491
O1 0.00272 -0.00240 0.00588
O2 0.00915 0.01928 -0.01180
O3 -0.00897 -0.10744 -0.24152
O4 -0.00022 0.00075 0.00130
O5 -0.00219 0.01689 0.02201
O6 -0.00265 -0.01649 -0.01601
O7 -0.02262 0.02065 -0.02057
O8 0.00050 0.00046 0.00755
O9 0.00214 -0.00253 0.00790
O10 -0.03095 0.05130 -0.06344
O11 0.00518 0.00565 -0.05559
O12 0.00190 0.00358 0.00012
O13 0.00321 -0.01151 0.00401
O14 -0.00343 0.01401 -0.01070
O15 -0.00480 -0.01839 -0.02943
O16 0.00038 0.00154 0.00838
O17 -0.00388 -0.00370 0.00535
O18 0.09270 0.20734 -0.37391
O19 0.00312 -0.00441 0.00445
O20 -0.00288 -0.00273 0.00622
O21 -0.00075 0.00461 0.00769
O22 -0.00208 0.00308 0.00285
O23 -0.00097 0.00693 0.01915
O24 -0.00172 -0.00246 0.00581
O25 0.00160 -0.00080 0.00629
O26 -0.00128 0.00066 0.00685
O27 0.00054 0.00086 0.00495
O28 0.00340 0.00228 0.00880
O29 -0.00141 -0.00242 0.00836
O30 0.00314 0.00594 0.00114
O31 0.00145 -0.00922 0.00672
O32 -0.00094 0.00848 0.00424
O33 0.00299 0.00019 0.00983
O34 0.00715 -0.01151 0.00422
O35 0.00057 0.00510 -0.00520
O36 -0.00261 -0.00385 0.01008
Si1 -0.08679 -0.16029 0.76897
Si2 -0.00144 0.00243 -0.01643
Si3 0.00545 -0.00462 0.05093
Si4 -0.00445 -0.00016 -0.01759
Si5 0.00041 0.01618 0.02801
Si6 0.02194 -0.07094 -0.01572
Si7 -0.00236 0.00504 -0.01720
Si8 0.00255 0.00172 -0.01566
Si9 -0.00162 -0.01180 -0.00217
Si10 -0.00044 0.00005 -0.01218
Si11 -0.00257 -0.00176 -0.01933
Si12 -0.00123 -0.00479 -0.01280
Ge1 -0.00043 -0.00226 -0.01359
Ge2 -0.00075 0.00577 -0.01409
Ge3 0.00214 -0.00119 -0.01573
Ge4 0.00131 0.00206 -0.01214
Sn1 -0.00128 0.00039 -0.00701
Sn2 0.00180 0.00529 0.01176
Sn3 0.01662 0.03937 -0.01077
Sn4 0.00362 -0.00014 -0.00927

Si2 moved by 0.01500 0.00002 0.00003
O1 0.20893 -0.13930 0.02835
O2 -0.00120 -0.00211 -0.00180
O3 -0.00014 0.00264 -0.00097
O4 0.00549 -0.00372 -0.00054
O5 0.00272 0.00116 0.00097
O6 -0.01925 -0.01051 -0.02385
O7 -0.00220 0.00199 -0.00195
O8 0.20206 0.04486 -0.15738
O9 -0.01726 -0.01522 -0.00595
O10 0.00359 -0.00109 0.00500
O11 -0.00304 -0.00481 0.00531
O12 -0.00127 -0.00131 -0.00196
O13 0.07784 0.08229 0.01986
O14 -0.00470 0.01891 -0.00049
O15 0.00131 -0.00138 0.00151
O16 0.07822 0.00826 0.09085
O17 -0.00548 -0.00541 0.00155
O18 0.00148 0.00096 0.00098
O19 0.00088 -0.00164 -0.00112
O20 -0.00064 -0.00167 -0.00066
O21 -0.00023 0.00226 0.00035
O22 -0.00271 -0.00085 -0.00429
O23 -0.00007 0.00459 0.00655
O24 -0.00089 -0.00443 -0.00610
O25 -0.00098 0.00070 -0.00013
O26 0.00110 0.00219 0.00078
O27 0.00046 -0.00175 -0.00058
O28 0.00090 0.00107 0.00261
O29 0.00002 -0.00233 0.00287
O30 0.00197 0.00309 -0.00419
O31 0.00203 -0.00969 0.00090
O32 -0.00101 0.00719 -0.00102
O33 -0.00016 -0.00011 -0.00014
O34 -0.00061 0.00010 -0.00227
O35 0.00026 0.00121 -0.00352
O36 -0.00158 -0.00012 0.00369
Si1 0.00017 0.00278 -0.00083
Si2 -0.68788 -0.01986 -0.00718
Si3 0.00286 -0.00252 0.00315
Si4 -0.01366 0.01811 -0.00666
Si5 0.00495 -0.00475 0.00704
Si6 -0.00276 -0.00005 0.00681
Si7 0.15134 0.02275 0.02409
Si8 0.00116 0.00211 -0.00359
Si9 -0.00187 -0.00321 0.00401
Si10 0.00084 -0.00073 0.00195
Si11 -0.00064 0.00297 -0.00143
Si12 0.00006 -0.00188 0.00200
Ge1 0.00720 0.00155 -0.00349
Ge2 -0.00088 0.00245 0.00027
Ge3 0.00069 -0.00184 0.00020
Ge4 -0.00032 0.00052 0.00216
Sn1 0.01728 -0.00820 0.01360
Sn2 0.00191 0.00037 0.00003
Sn3 -0.00347 0.00124 0.00294
Sn4 -0.00285 0.01216 0.00167

Si2 moved by -0.01500 -0.00002 -0.00003
O1 -0.22612 0.15432 -0.03285
O2 -0.00282 -0.00565 -0.00050
O3 -0.00183 0.00606 0.00191
O4 -0.00944 0.00328 -0.00699
O5 -0.00062 0.01259 0.01528
O6 0.01555 -0.00557 0.00078
O7 -0.00109 0.00124 0.00141
O8 -0.18331 -0.03279 0.14423
O9 0.02077 0.00394 0.00390
O10 0.00610 0.00090 0.00531
O11 -0.00402 -0.00456 0.00641
O12 0.00646 0.00980 -0.00875
O13 -0.06943 -0.10867 -0.02008
O14 -0.00335 0.01877 0.00082
O15 0.00198 -0.00138 0.00296
O16 -0.08258 -0.00578 -0.09040
O17 0.00360 0.00273 -0.00427
O18 0.00099 0.00101 0.00183
O19 0.00116 -0.00178 -0.00037
O20 -0.00100 -0.00196 0.00025
O21 -0.00035 0.00257 0.00078
O22 -0.00248 -0.00079 -0.00365
O23 -0.00020 0.00479 0.00782
O24 -0.00084 -0.00408 -0.00462
O25 -0.00069 0.00018 0.00017
O26 0.00083 0.00206 0.00152
O27 0.00042 -0.00151 0.00023
O28 0.00198 0.00244 0.00402
O29 0.00003 -0.00100 0.00277
O30 0.00179 0.00301 -0.00355
O31 0.00203 -0.00956 0.00147
O32 -0.00112 0.00756 -0.00011
O33 0.00139 0.00000 0.00126
O34 -0.00027 0.00006 -0.00118
O35 -0.00007 0.00082 -0.00272
O36 0.00156 -0.00214 0.00319
Si1 0.00158 0.00048 -0.00132
Si2 0.68893 -0.00179 0.01965
Si3 -0.00035 -0.00044 0.00101
Si4 0.00680 -0.01108 -0.00157
Si5 0.00060 -0.00933 0.00427
Si6 0.00415 0.00068 -0.00819
Si7 -0.15258 -0.01982 -0.02621
Si8 0.00225 -0.00020 -0.00275
Si9 -0.00179 -0.00314 0.00257
Si10 0.00074 0.00031 0.00058
Si11 -0.00071 0.00271 -0.00301
Si12 -0.00083 -0.00294 0.00051
Ge1 -0.00957 -0.00374 0.00372
Ge2 -0.00098 0.00250 -0.00136
Ge3 0.00102 -0.00144 -0.00144
Ge4 -0.00012 0.00055 0.00037
Sn1 -0.02107 0.00788 -0.01157
Sn2 0.00196 0.00070 -0.00087
Sn3 -0.00355 0.00123 0.00179
Sn4 0.00849 -0.01402 -0.00450

Si2 moved by -0.00073 0.01498 0.00001
O1 -0.16717 0.16352 -0.02993
O2 0.00054 -0.00394 -0.00688
O3 0.00042 -0.00278 -0.00192
O4 0.01846 -0.02719 0.00608
O5 0.00449 -0.01710 -0.01130
O6 0.00197 -0.01001 0.01327
O7 -0.00269 0.00105 -0.00467
O8 0.05536 0.06844 -0.03123
O9 0.00551 -0.03372 -0.00720
O10 0.00662 0.00038 0.00865
O11 -0.00528 -0.00525 0.00891
O12 -0.00606 -0.02515 0.00340
O13 0.09444 0.31253 0.04859
O14 -0.00470 0.02647 0.00015
O15 0.00141 -0.00103 -0.00026
O16 -0.00091 0.07041 0.03083
O17 -0.00271 -0.01085 -0.00094
O18 0.00070 -0.00034 0.00218
O19 0.00104 -0.00174 -0.00071
O20 -0.00077 -0.00175 -0.00018
O21 -0.00047 0.00261 0.00147
O22 -0.00261 -0.00082 -0.00392
O23 -0.00018 0.00477 0.00727
O24 -0.00094 -0.00432 -0.00519
O25 -0.00114 0.00081 -0.00030
O26 0.00094 0.00209 0.00119
O27 0.00044 -0.00159 -0.00006
O28 0.00141 0.00070 0.00325
O29 -0.00043 -0.00223 0.00337
O30 0.00190 0.00308 -0.00379
O31 0.00202 -0.00965 0.00122
O32 -0.00089 0.00707 -0.00072
O33 -0.00341 0.00384 0.00162
O34 -0.00046 0.00001 -0.00167
O35 0.00028 0.00131 -0.00310
O36 0.00130 0.00064 0.00532
Si1 0.00145 0.00618 -0.00284
Si2 0.03772 -0.70715 -0.01356
Si3 0.00022 -0.00631 0.00912
Si4 -0.01962 0.12346 -0.00484
Si5 0.00387 -0.01739 -0.00927
Si6 -0.00373 0.01172 0.01736
Si7 -0.02750 0.04014 -0.04581
Si8 0.00199 0.00278 -0.00585
Si9 -0.00184 -0.00326 0.00311
Si10 0.00031 -0.00025 0.00164
Si11 -0.00067 0.00283 -0.00239
Si12 -0.00011 -0.00167 0.00097
Ge1 0.00160 0.04453 0.00704
Ge2 -0.00093 0.00254 -0.00063
Ge3 0.00114 -0.00227 -0.00074
Ge4 -0.00020 0.00056 0.00111
Sn1 0.00159 -0.01446 -0.00558
Sn2 0.00217 -0.00035 -0.00005
Sn3 -0.00329 0.00242 0.00259
Sn4 0.00739 0.00570 0.01577

Si2 moved by 0.00073 -0.01498 -0.00001
O1 0.15572 -0.15857 0.02722
O2 -0.00461 -0.00386 0.00462
O3 -0.00240 0.01151 0.00291
O4 -0.02267 0.02695 -0.01371
O5 -0.00237 0.03087 0.02764
O6 -0.00576 -0.00601 -0.03634
O7 -0.00059 0.00217 0.00417
O8 -0.05249 -0.06310 0.03378
O9 -0.00200 0.02262 0.00522
O10 0.00307 -0.00056 0.00165
O11 -0.00177 -0.00410 0.00280
O12 0.01135 0.03365 -0.01410
O13 -0.09948 -0.37178 -0.05475
O14 -0.00335 0.01118 0.00017
O15 0.00188 -0.00174 0.00474
O16 -0.00329 -0.06957 -0.03427
O17 0.00084 0.00822 -0.00186
O18 0.00177 0.00232 0.00063
O19 0.00101 -0.00168 -0.00078
O20 -0.00087 -0.00188 -0.00022
O21 -0.00011 0.00222 -0.00033
O22 -0.00258 -0.00083 -0.00401
O23 -0.00009 0.00461 0.00712
O24 -0.00078 -0.00419 -0.00552
O25 -0.00053 0.00008 0.00035
O26 0.00099 0.00216 0.00111
O27 0.00044 -0.00167 -0.00027
O28 0.00146 0.00279 0.00338
O29 0.00047 -0.00114 0.00229
O30 0.00186 0.00302 -0.00395
O31 0.00203 -0.00960 0.00116
O32 -0.00124 0.00769 -0.00040
O33 0.00455 -0.00383 -0.00048
O34 -0.00042 0.00015 -0.00177
O35 -0.00010 0.00071 -0.00314
O36 -0.00144 -0.00298 0.00159
Si1 0.00031 -0.00297 0.00066
Si2 -0.01254 0.73921 0.01771
Si3 0.00229 0.00342 -0.00499
Si4 0.01241 -0.11772 -0.00362
Si5 0.00167 0.00330 0.02064
Si6 0.00516 -0.01109 -0.01894
Si7 0.02608 -0.03889 0.04451
Si8 0.00141 -0.00081 -0.00054
Si9 -0.00182 -0.00308 0.00345
Si10 0.00128 -0.00018 0.00089
Si11 -0.00068 0.00284 -0.00207
Si12 -0.00065 -0.00314 0.00154
Ge1 -0.00392 -0.04678 -0.00669
Ge2 -0.00093 0.00242 -0.00047
Ge3 0.00057 -0.00101 -0.00053
Ge4 -0.00024 0.00051 0.00141
Sn1 -0.00512 0.01431 0.00731
Sn2 0.00170 0.00143 -0.00080
Sn3 -0.00373 0.00005 0.00213
Sn4 -0.00179 -0.00761 -0.01827

Si2 moved by -0.00082 -0.00140 0.01491
O1 0.05688 -0.02956 0.07199
O2 -0.00234 -0.00702 -0.00353
O3 -0.00154 0.00745 -0.00246
O4 0.00306 0.00080 0.01136
O5 0.00008 0.01128 0.02140
O6 0.00134 -0.00164 -0.02332
O7 -0.00235 0.00090 -0.00231
O8 -0.15648 -0.03906 0.19345
O9 0.00279 0.02880 0.02099
O10 0.00244 0.00154 -0.00248
O11 -0.00122 -0.00194 -0.00107
O12 0.00073 -0.00092 0.01010
O13 0.00980 -0.00534 0.05544
O14 -0.00496 0.01328 -0.00699
O15 -0.00042 -0.00322 -0.00600
O16 0.09619 0.03254 0.34553
O17 -0.01389 -0.01619 0.01702
O18 0.00422 0.00477 -0.00579
O19 -0.00130 -0.00055 -0.00695
O20 0.00129 -0.00094 -0.00681
O21 0.00028 0.00046 -0.00714
O22 -0.00465 -0.00120 -0.00949
O23 0.00094 0.00282 -0.00479
O24 0.00003 -0.00607 -0.01724
O25 -0.00330 0.00097 -0.00666
O26 0.00317 0.00332 -0.00490
O27 0.00080 -0.00350 -0.00735
O28 -0.00181 0.00201 -0.00241
O29 0.00230 0.00040 -0.00271
O30 0.00350 0.00383 -0.00947
O31 0.00196 -0.01104 -0.00351
O32 -0.00124 0.00569 -0.00524
O33 -0.00102 -0.00356 -0.00895
O34 -0.00255 -0.00040 -0.01094
O35 0.00273 0.00389 -0.01038
O36 0.00482 0.00845 -0.00578
Si1 0.00010 -0.00496 0.01200
Si2 0.00971 0.04699 -0.70844
Si3 0.00226 0.00621 0.01430
Si4 -0.00795 0.00752 -0.03012
Si5 0.00287 -0.00579 0.02867
Si6 0.00457 -0.00025 -0.00549
Si7 -0.03099 -0.06261 0.00241
Si8 0.00018 -0.00265 0.01037
Si9 -0.00271 -0.00421 0.01616
Si10 0.00202 0.00051 0.01392
Si11 -0.00009 0.00557 0.01184
Si12 0.00047 -0.00039 0.01454
Ge1 0.00365 -0.00664 -0.04560
Ge2 0.00013 0.00224 0.01281
Ge3 -0.00023 -0.00221 0.01514
Ge4 -0.00170 -0.00035 0.01595
Sn1 0.01712 -0.01850 0.02259
Sn2 0.00094 0.00076 0.00804
Sn3 -0.00414 0.00009 0.01032
Sn4 0.00350 0.03769 0.01796

Si2 moved by 0.00082 0.00140 -0.01491
O1 -0.05396 0.02723 -0.07110
O2 -0.00169 -0.00070 0.00119
O3 -0.00042 0.00120 0.00338
O4 -0.00699 -0.00135 -0.01883
O5 0.00202 0.00248 -0.00528
O6 -0.00511 -0.01448 0.00005
O7 -0.00095 0.00235 0.00174
O8 0.17529 0.04978 -0.20047
O9 0.00078 -0.04009 -0.02313
O10 0.00724 -0.00175 0.01281
O11 -0.00584 -0.00744 0.01279
O12 0.00449 0.00940 -0.02076
O13 -0.00190 -0.01720 -0.05455
O14 -0.00306 0.02443 0.00735
O15 0.00371 0.00047 0.01046
O16 -0.08733 -0.02508 -0.31741
O17 0.01193 0.01344 -0.01961
O18 -0.00175 -0.00282 0.00861
O19 0.00335 -0.00287 0.00548
O20 -0.00293 -0.00269 0.00643
O21 -0.00086 0.00438 0.00827
O22 -0.00053 -0.00044 0.00157
O23 -0.00121 0.00657 0.01918
O24 -0.00176 -0.00243 0.00654
O25 0.00164 -0.00010 0.00672
O26 -0.00124 0.00092 0.00721
O27 0.00008 0.00024 0.00702
O28 0.00467 0.00150 0.00903
O29 -0.00224 -0.00374 0.00838
O30 0.00026 0.00227 0.00175
O31 0.00209 -0.00820 0.00589
O32 -0.00089 0.00908 0.00412
O33 0.00222 0.00350 0.01019
O34 0.00168 0.00056 0.00751
O35 -0.00255 -0.00186 0.00415
O36 -0.00493 -0.01067 0.01262
Si1 0.00165 0.00827 -0.01417
Si2 -0.04242 -0.05808 0.67904
Si3 0.00023 -0.00924 -0.01013
Si4 0.00125 -0.00044 0.02199
Si5 0.00268 -0.00824 -0.01737
Si6 -0.00320 0.00087 0.00422
Si7 0.03016 0.06450 -0.00313
Si8 0.00321 0.00456 -0.01672
Si9 -0.00095 -0.00213 -0.00961
Si10 -0.00046 -0.00093 -0.01144
Si11 -0.00125 0.00011 -0.01631
Si12 -0.00123 -0.00445 -0.01205
Ge1 -0.00605 0.00450 0.04572
Ge2 -0.00200 0.00272 -0.01392
Ge3 0.00194 -0.00105 -0.01641
Ge4 0.00125 0.00142 -0.01344
Sn1 -0.02045 0.01821 -0.02060
Sn2 0.00293 0.00031 -0.00889
Sn3 -0.00288 0.00239 -0.00560
Sn4 0.00224 -0.03916 -0.02049

Si3 moved by 0.01500 0.00002 0.00003
O1 -0.00013 -0.00010 -0.00197
O2 0.18649 0.03464 -0.14568
O3 -0.02019 -0.00531 -0.00439
O4 -0.00305 -0.00127 -0.00367
O5 -0.01724 0.00407 -0.00293
O6 -0.00055 -0.01336 -0.01883
O7 0.22661 -0.15488 0.03959
O8 0.00310 0.00525 0.00011
O9 0.00266 -0.00738 -0.00237
O10 0.01261 -0.00507 0.00840
O11 -0.00817 -0.00981 0.00839
O12 0.00304 0.00417 -0.00592
O13 0.00281 -0.01290 -0.00066
O14 0.06488 0.11141 0.01854
O15 0.07954 0.00545 0.08873
O16 -0.00196 0.00102 -0.00116
O17 -0.00075 -0.00137 -0.00174
O18 -0.00362 -0.00363 0.00522
O19 0.00089 -0.00146 -0.00093
O20 -0.00069 -0.00177 -0.00060
O21 -0.00026 0.00228 0.00015
O22 -0.00307 -0.00146 -0.00463
O23 -0.00014 0.00451 0.00646
O24 -0.00080 -0.00435 -0.00601
O25 -0.00099 0.00052 -0.00037
O26 0.00115 0.00228 0.00074
O27 0.00049 -0.00176 -0.00034
O28 0.00132 0.00171 0.00298
O29 0.00011 -0.00164 0.00249
O30 0.00185 0.00238 -0.00382
O31 0.00207 -0.00985 0.00072
O32 -0.00107 0.00732 -0.00086
O33 0.00038 0.00000 -0.00003
O34 -0.00119 0.00022 -0.00220
O35 -0.00168 0.00162 -0.00253
O36 0.00011 -0.00095 0.00307
Si1 0.00803 0.00588 -0.00460
Si2 0.00032 -0.00070 -0.00185
Si3 -0.68839 0.00245 -0.02140
Si4 -0.00110 0.00565 -0.00327
Si5 -0.00390 0.00849 0.00422
Si6 0.15364 0.02085 0.02306
Si7 -0.00420 0.00059 0.00677
Si8 0.00166 0.00095 -0.00245
Si9 -0.00234 -0.00199 0.00286
Si10 0.00086 -0.00023 0.00210
Si11 -0.00029 0.00340 -0.00151
Si12 -0.00033 -0.00227 0.00211
Ge1 -0.00181 0.00008 0.00040
Ge2 -0.00092 0.00196 0.00021
Ge3 0.00077 -0.00165 0.00031
Ge4 -0.00037 0.00031 0.00205
Sn1 -0.00182 -0.00033 0.00135
Sn2 0.02128 -0.00715 0.01145
Sn3 -0.00851 0.01408 0.00497
Sn4 0.00285 -0.00088 -0.00077

Si3 moved by -0.01500 -0.00002 -0.00003
O1 0.00090 -0.00079 0.00138
O2 -0.20489 -0.04765 0.15807
O3 0.01838 0.01393 0.00535
O4 -0.00098 0.00079 -0.00388
O5 0.01914 0.00971 0.01932
O6 -0.00334 -0.00268 -0.00411
O7 -0.21201 0.14216 -0.03550
O8 0.00154 0.00182 0.00131
O9 0.00101 -0.00397 0.00037
O10 -0.00300 0.00486 0.00188
O11 0.00117 0.00052 0.00329
O12 0.00218 0.00440 -0.00483
O13 0.00416 -0.01318 0.00066
O14 -0.07445 -0.07383 -0.01805
O15 -0.07505 -0.00860 -0.08523
O16 -0.00129 0.00102 0.00028
O17 -0.00115 -0.00132 -0.00097
O18 0.00607 0.00559 -0.00242
O19 0.00116 -0.00195 -0.00054
O20 -0.00094 -0.00186 0.00021
O21 -0.00032 0.00256 0.00101
O22 -0.00212 -0.00020 -0.00330
O23 -0.00013 0.00487 0.00795
O24 -0.00093 -0.00415 -0.00467
O25 -0.00068 0.00036 0.00043
O26 0.00078 0.00196 0.00158
O27 0.00039 -0.00150 0.00002
O28 0.00156 0.00179 0.00366
O29 -0.00007 -0.00172 0.00318
O30 0.00190 0.00369 -0.00390
O31 0.00199 -0.00940 0.00166
O32 -0.00106 0.00744 -0.00025
O33 0.00076 -0.00004 0.00113
O34 0.00022 0.00002 -0.00126
O35 0.00177 0.00036 -0.00367
O36 -0.00022 -0.00134 0.00384
Si1 -0.00631 -0.00262 0.00245
Si2 -0.00289 0.00120 -0.00397
Si3 0.68763 0.01737 0.00607
Si4 -0.00565 0.00125 -0.00492
Si5 0.00952 -0.02267 0.00714
Si6 -0.15216 -0.02136 -0.02355
Si7 0.00309 0.00120 -0.00800
Si8 0.00175 0.00101 -0.00396
Si9 -0.00133 -0.00431 0.00364
Si10 0.00072 -0.00020 0.00039
Si11 -0.00105 0.00228 -0.00296
Si12 -0.00043 -0.00255 0.00037
Ge1 -0.00061 -0.00224 -0.00018
Ge2 -0.00095 0.00298 -0.00133
Ge3 0.00094 -0.00163 -0.00159
Ge4 -0.00007 0.00075 0.00043
Sn1 -0.00178 0.00004 0.00047
Sn2 -0.01721 0.00826 -0.01249
Sn3 0.00151 -0.01154 -0.00010
Sn4 0.00280 -0.00090 -0.00192

Si3 moved by -0.00073 0.01498 0.00001
O1 -0.00063 -0.00098 -0.00486
O2 0.05547 0.06433 -0.03582
O3 0.00268 -0.02401 -0.00708
O4 -0.00038 0.00060 -0.00030
O5 0.00514 0.00508 0.03336
O6 0.00130 -0.03233 -0.03227
O7 -0.15906 0.16057 -0.03337
O8 0.00504 0.00344 -0.00532
O9 0.00344 -0.01305 -0.00326
O10 0.02585 -0.03054 0.01323
O11 -0.01542 -0.03511 0.01327
O12 0.00088 0.00374 -0.00212
O13 0.00273 -0.00542 -0.00005
O14 0.09391 0.38655 0.05170
O15 0.00272 0.07025 0.03817
O16 -0.00186 0.00140 -0.00309
O17 -0.00147 -0.00245 -0.00080
O18 -0.00029 -0.01001 0.00167
O19 0.00080 -0.00135 -0.00099
O20 -0.00084 -0.00185 -0.00016
O21 -0.00029 0.00246 0.00068
O22 -0.00263 -0.00175 -0.00404
O23 -0.00021 0.00462 0.00735
O24 -0.00090 -0.00418 -0.00526
O25 -0.00083 0.00041 0.00006
O26 0.00098 0.00218 0.00118
O27 0.00027 -0.00145 0.00064
O28 0.00142 0.00174 0.00335
O29 0.00003 -0.00165 0.00292
O30 0.00149 0.00250 -0.00331
O31 0.00221 -0.00992 0.00099
O32 -0.00107 0.00735 -0.00053
O33 0.00052 -0.00006 0.00060
O34 -0.00457 0.00435 -0.00058
O35 0.00136 0.00270 -0.00156
O36 0.00014 -0.00083 0.00351
Si1 0.00383 0.04897 0.00684
Si2 -0.00241 -0.00465 0.00431
Si3 0.01427 -0.75181 -0.01024
Si4 -0.00238 -0.00720 -0.01928
Si5 -0.00731 0.11639 0.00759
Si6 -0.02552 0.04116 -0.04473
Si7 -0.00561 0.01247 0.01832
Si8 0.00168 0.00090 -0.00338
Si9 -0.00165 -0.00147 0.00077
Si10 0.00078 -0.00016 0.00118
Si11 -0.00040 0.00358 -0.00254
Si12 -0.00037 -0.00242 0.00108
Ge1 -0.00048 0.00304 -0.00185
Ge2 -0.00138 0.00231 -0.00010
Ge3 0.00086 -0.00161 -0.00077
Ge4 0.00003 0.00001 0.00117
Sn1 -0.00153 -0.00112 0.00124
Sn2 0.00603 -0.01409 -0.00639
Sn3 0.00057 0.00812 0.01984
Sn4 0.00304 0.00027 -0.00100

Si3 moved by 0.00073 -0.01498 -0.00001
O1 0.00137 0.00011 0.00423
O2 -0.05777 -0.07030 0.03243
O3 -0.00451 0.03245 0.00798
O4 -0.00364 -0.00110 -0.00723
O5 -0.00315 0.00865 -0.01698
O6 -0.00522 0.01624 0.00921
O7 0.16796 -0.16313 0.03534
O8 -0.00036 0.00367 0.00670
O9 0.00025 0.00167 0.00120
O10 -0.01601 0.03015 -0.00287
O11 0.00832 0.02583 -0.00160
O12 0.00433 0.00481 -0.00863
O13 0.00424 -0.02063 0.00007
O14 -0.09024 -0.31448 -0.04554
O15 0.00147 -0.07175 -0.03119
O16 -0.00139 0.00065 0.00220
O17 -0.00042 -0.00024 -0.00193
O18 0.00274 0.01193 0.00125
O19 0.00125 -0.00208 -0.00049
O20 -0.00079 -0.00178 -0.00024
O21 -0.00029 0.00238 0.00047
O22 -0.00256 0.00012 -0.00389
O23 -0.00005 0.00477 0.00704
O24 -0.00082 -0.00432 -0.00544
O25 -0.00085 0.00047 0.00000
O26 0.00095 0.00206 0.00112
O27 0.00061 -0.00180 -0.00098
O28 0.00146 0.00176 0.00328
O29 0.00001 -0.00171 0.00275
O30 0.00228 0.00362 -0.00442
O31 0.00184 -0.00933 0.00139
O32 -0.00106 0.00740 -0.00059
O33 0.00062 0.00002 0.00049
O34 0.00370 -0.00425 -0.00289
O35 -0.00114 -0.00063 -0.00469
O36 -0.00024 -0.00146 0.00340
Si1 -0.00218 -0.04564 -0.00910
Si2 -0.00016 0.00509 -0.01010
Si3 -0.03910 0.71595 0.00433
Si4 -0.00435 0.01411 0.01105
Si5 0.01334 -0.12934 0.00400
Si6 0.02721 -0.04001 0.04344
Si7 0.00444 -0.01067 -0.01935
Si8 0.00172 0.00106 -0.00301
Si9 -0.00200 -0.00488 0.00579
Si10 0.00080 -0.00027 0.00134
Si11 -0.00095 0.00209 -0.00193
Si12 -0.00039 -0.00240 0.00141
Ge1 -0.00195 -0.00515 0.00210
Ge2 -0.00048 0.00264 -0.00102
Ge3 0.00084 -0.00167 -0.00050
Ge4 -0.00047 0.00107 0.00134
Sn1 -0.00207 0.00083 0.00059
Sn2 -0.00222 0.01504 0.00568
Sn3 -0.00753 -0.00554 -0.01533
Sn4 0.00260 -0.00205 -0.00168

Si3 moved by -0.00082 -0.00140 0.01491
O1 -0.00038 -0.00116 -0.00239
O2 -0.17809 -0.05298 0.19949
O3 -0.00001 0.03832 0.02390
O4 -0.00453 0.00090 -0.01195
O5 0.00461 0.01248 -0.00496
O6 -0.00315 -0.00358 0.00198
O7 0.06068 -0.03200 0.07268
O8 0.00201 0.00039 -0.00174
O9 0.00119 -0.00290 -0.00425
O10 0.00948 0.00040 0.02010
O11 -0.00632 -0.00910 0.02168
O12 0.00474 0.00708 -0.01257
O13 0.00235 -0.01838 -0.00729
O14 -0.00013 0.01985 0.05375
O15 0.08340 0.02680 0.32234
O16 -0.00366 -0.00076 -0.00882
O17 0.00209 0.00203 -0.00800
O18 -0.01207 -0.01451 0.02362
O19 -0.00141 -0.00109 -0.00754
O20 0.00136 -0.00081 -0.00701
O21 0.00016 0.00020 -0.00722
O22 -0.00567 -0.00055 -0.00971
O23 0.00095 0.00285 -0.00502
O24 0.00012 -0.00630 -0.01814
O25 -0.00345 0.00177 -0.00667
O26 0.00333 0.00331 -0.00534
O27 0.00096 -0.00344 -0.00788
O28 -0.00075 0.00124 -0.00272
O29 0.00166 -0.00082 -0.00333
O30 0.00422 0.00475 -0.00941
O31 0.00184 -0.01145 -0.00353
O32 -0.00121 0.00598 -0.00576
O33 -0.00186 -0.00051 -0.00955
O34 -0.00198 -0.00318 -0.01111
O35 0.00478 0.01000 -0.01295
O36 0.00269 0.00175 -0.00397
Si1 0.00638 -0.00383 -0.05017
Si2 -0.00023 0.00786 0.00929
Si3 0.04153 0.06641 -0.68484
Si4 -0.00278 0.00484 0.01940
Si5 -0.00034 -0.00368 -0.01993
Si6 -0.03000 -0.06167 0.00415
Si7 0.00350 0.00068 -0.00524
Si8 0.00074 -0.00006 0.01063
Si9 -0.00329 -0.00647 0.01695
Si10 0.00220 -0.00034 0.01568
Si11 -0.00008 0.00526 0.01111
Si12 0.00052 0.00043 0.01689
Ge1 -0.00197 -0.00688 0.01361
Ge2 0.00016 0.00301 0.01230
Ge3 -0.00039 -0.00245 0.01537
Ge4 -0.00169 -0.00029 0.01699
Sn1 -0.00258 0.00010 0.00971
Sn2 0.02075 -0.01683 0.02156
Sn3 -0.00227 0.03922 0.01900
Sn4 0.00188 -0.00185 0.00681

Si3 moved by 0.00082 0.00140 -0.01491
O1 0.00115 0.00026 0.00182
O2 0.15994 0.04146 -0.19354
O3 -0.00186 -0.02968 -0.02284
O4 0.00052 -0.00136 0.00438
O5 -0.00262 0.00135 0.02151
O6 -0.00074 -0.01248 -0.02480
O7 -0.06586 0.03649 -0.07483
O8 0.00263 0.00666 0.00319
O9 0.00248 -0.00840 0.00226
O10 0.00012 -0.00050 -0.00986
O11 -0.00071 -0.00017 -0.01005
O12 0.00048 0.00150 0.00182
O13 0.00459 -0.00773 0.00726
O14 -0.00885 0.01414 -0.05423
O15 -0.09183 -0.03525 -0.34730
O16 0.00041 0.00279 0.00794
O17 -0.00398 -0.00471 0.00528
O18 0.01460 0.01654 -0.02093
O19 0.00345 -0.00232 0.00606
O20 -0.00299 -0.00282 0.00661
O21 -0.00074 0.00464 0.00837
O22 0.00049 -0.00110 0.00178
O23 -0.00122 0.00653 0.01940
O24 -0.00184 -0.00220 0.00743
O25 0.00177 -0.00088 0.00672
O26 -0.00139 0.00094 0.00762
O27 -0.00008 0.00019 0.00755
O28 0.00362 0.00226 0.00934
O29 -0.00162 -0.00254 0.00898
O30 -0.00047 0.00133 0.00168
O31 0.00221 -0.00781 0.00590
O32 -0.00092 0.00877 0.00464
O33 0.00300 0.00046 0.01063
O34 0.00104 0.00336 0.00753
O35 -0.00459 -0.00803 0.00678
O36 -0.00279 -0.00404 0.01086
Si1 -0.00464 0.00705 0.04812
Si2 -0.00232 -0.00729 -0.01512
Si3 -0.00964 -0.05705 0.71324
Si4 -0.00396 0.00201 -0.02757
Si5 0.00584 -0.01057 0.03119
Si6 0.03110 0.06216 -0.00604
Si7 -0.00460 0.00112 0.00390
Si8 0.00267 0.00201 -0.01700
Si9 -0.00035 0.00017 -0.01043
Si10 -0.00061 -0.00008 -0.01316
Si11 -0.00127 0.00043 -0.01557
Si12 -0.00129 -0.00525 -0.01439
Ge1 -0.00044 0.00468 -0.01337
Ge2 -0.00201 0.00194 -0.01338
Ge3 0.00209 -0.00083 -0.01663
Ge4 0.00124 0.00135 -0.01447
Sn1 -0.00101 -0.00039 -0.00787
Sn2 -0.01714 0.01791 -0.02256
Sn3 -0.00483 -0.03707 -0.01440
Sn4 0.00376 0.00007 -0.00949

Si4 moved by 0.01500 0.00002 0.00003
O1 -0.00380 0.00402 -0.00036
O2 -0.00024 -0.00205 -0.00085
O3 -0.00032 0.00270 -0.00245
O4 0.31727 0.00538 0.10384
O5 0.04447 0.01983 0.03420
O6 -0.00252 -0.00668 -0.01114
O7 -0.00202 0.00087 0.00001
O8 0.01027 0.00992 -0.00115
O9 -0.01257 0.00862 0.00385
O10 0.00479 -0.00018 0.00478
O11 -0.00353 -0.00462 0.00550
O12 0.12509 0.09148 -0.10998
O13 0.07708 -0.11332 0.00819
O14 -0.00446 0.01883 -0.00052
O15 0.00132 -0.00153 0.00208
O16 0.00299 0.00653 0.00754
O17 -0.00613 0.01210 -0.00966
O18 0.00151 0.00124 0.00067
O19 0.00088 -0.00164 -0.00112
O20 -0.00070 -0.00181 -0.00076
O21 -0.00013 0.00240 -0.00040
O22 -0.00273 -0.00085 -0.00434
O23 -0.00005 0.00455 0.00636
O24 -0.00089 -0.00433 -0.00589
O25 -0.00094 0.00018 -0.00043
O26 0.00109 0.00219 0.00078
O27 0.00045 -0.00173 -0.00062
O28 0.00148 0.00211 0.00275
O29 -0.00003 -0.00136 0.00327
O30 0.00199 0.00310 -0.00424
O31 0.00202 -0.00974 0.00088
O32 -0.00137 0.00713 -0.00081
O33 0.00371 -0.00229 -0.00068
O34 -0.00058 0.00008 -0.00230
O35 0.00025 0.00118 -0.00358
O36 0.00190 -0.00127 0.00096
Si1 0.00091 0.00170 0.00004
Si2 -0.01150 -0.01615 -0.00965
Si3 0.00355 -0.00043 0.00291
Si4 -0.67595 0.00391 -0.04333
Si5 0.00291 -0.00736 0.00635
Si6 -0.00056 -0.00236 -0.00330
Si7 0.00344 -0.00514 -0.00022
Si8 0.00003 -0.00115 -0.00196
Si9 -0.00189 -0.00323 0.00410
Si10 0.00135 0.00005 0.00234
Si11 -0.00063 0.00305 -0.00127
Si12 0.00036 -0.00200 0.00205
Ge1 0.13121 -0.03439 0.00610
Ge2 -0.00086 0.00248 0.00030
Ge3 0.00068 -0.00152 0.00052
Ge4 -0.00028 0.00044 0.00214
Sn1 -0.00109 0.01085 0.00845
Sn2 0.00183 0.00059 0.00006
Sn3 -0.00357 0.00103 0.00288
Sn4 -0.00554 -0.00140 -0.00296

Si4 moved by -0.01500 -0.00002 -0.00003
O1 0.00445 -0.00481 -0.00026
O2 -0.00370 -0.00567 -0.00143
O3 -0.00161 0.00595 0.00333
O4 -0.28951 -0.00604 -0.09785
O5 -0.04157 -0.00460 -0.01447
O6 -0.00137 -0.00944 -0.01184
O7 -0.00133 0.00238 -0.00061
O8 -0.00552 -0.00277 0.00254
O9 0.01610 -0.01973 -0.00591
O10 0.00491 -0.00002 0.00553
O11 -0.00354 -0.00475 0.00623
O12 -0.12270 -0.08898 0.10645
O13 -0.06848 0.08802 -0.00817
O14 -0.00360 0.01885 0.00086
O15 0.00196 -0.00123 0.00239
O16 -0.00619 -0.00441 -0.00838
O17 0.00412 -0.01480 0.00693
O18 0.00096 0.00072 0.00213
O19 0.00117 -0.00179 -0.00037
O20 -0.00093 -0.00182 0.00035
O21 -0.00045 0.00244 0.00155
O22 -0.00246 -0.00079 -0.00360
O23 -0.00022 0.00483 0.00802
O24 -0.00084 -0.00418 -0.00481
O25 -0.00073 0.00070 0.00048
O26 0.00084 0.00205 0.00152
O27 0.00043 -0.00153 0.00029
O28 0.00139 0.00139 0.00388
O29 0.00008 -0.00199 0.00239
O30 0.00178 0.00301 -0.00350
O31 0.00203 -0.00951 0.00150
O32 -0.00077 0.00763 -0.00032
O33 -0.00255 0.00223 0.00176
O34 -0.00029 0.00008 -0.00114
O35 -0.00007 0.00084 -0.00266
O36 -0.00198 -0.00101 0.00593
Si1 0.00086 0.00157 -0.00220
Si2 0.00886 0.01656 0.00388
Si3 -0.00100 -0.00254 0.00118
Si4 0.63731 0.00796 0.00977
Si5 0.00264 -0.00672 0.00493
Si6 0.00183 0.00299 0.00197
Si7 -0.00447 0.00677 -0.00101
Si8 0.00337 0.00309 -0.00442
Si9 -0.00177 -0.00311 0.00245
Si10 0.00024 -0.00048 0.00018
Si11 -0.00071 0.00263 -0.00318
Si12 -0.00112 -0.00281 0.00045
Ge1 -0.13289 0.03106 -0.00462
Ge2 -0.00100 0.00248 -0.00140
Ge3 0.00102 -0.00176 -0.00178
Ge4 -0.00017 0.00063 0.00037
Sn1 -0.00254 -0.01110 -0.00658
Sn2 0.00204 0.00049 -0.00091
Sn3 -0.00345 0.00144 0.00184
Sn4 0.01110 -0.00038 0.00027

Si4 moved by -0.00073 0.01498 0.00001
O1 0.01289 -0.03128 0.00210
O2 0.00728 0.00616 -0.00777
O3 0.00097 -0.00271 -0.00751
O4 -0.03152 0.06691 -0.00991
O5 0.01245 0.11505 0.13451
O6 -0.00299 -0.01461 -0.00542
O7 -0.00762 0.00632 -0.01275
O8 -0.01836 -0.02734 0.00944
O9 0.00176 -0.02935 -0.00510
O10 0.00609 -0.00222 0.00632
O11 -0.00504 -0.00661 0.00650
O12 0.08404 0.13714 -0.10807
O13 -0.11293 0.36583 -0.02358
O14 -0.00286 0.02224 0.00326
O15 0.00055 -0.00014 -0.00017
O16 -0.01025 -0.02373 -0.02642
O17 -0.01008 -0.01126 0.00708
O18 0.00176 0.00046 -0.00028
O19 0.00069 -0.00152 -0.00160
O20 -0.00056 -0.00179 -0.00124
O21 0.00005 0.00235 -0.00120
O22 -0.00290 -0.00096 -0.00478
O23 0.00004 0.00439 0.00536
O24 -0.00078 -0.00436 -0.00670
O25 -0.00114 -0.00014 -0.00113
O26 0.00125 0.00229 0.00034
O27 0.00046 -0.00183 -0.00113
O28 0.00060 0.00289 0.00260
O29 0.00099 -0.00005 0.00263
O30 0.00210 0.00312 -0.00464
O31 0.00203 -0.00990 0.00051
O32 -0.00139 0.00674 -0.00095
O33 0.00298 -0.00495 -0.00184
O34 -0.00095 0.00026 -0.00295
O35 0.00059 0.00154 -0.00403
O36 0.00305 0.00470 -0.00127
Si1 0.00093 0.00798 0.00309
Si2 0.01340 0.12295 0.01359
Si3 0.00336 -0.01214 0.00263
Si4 0.03910 -0.76579 0.00020
Si5 0.00266 -0.00496 -0.00114
Si6 -0.01003 -0.00189 0.03633
Si7 -0.00076 0.04697 -0.00714
Si8 0.00009 -0.00362 0.00019
Si9 -0.00196 -0.00324 0.00494
Si10 0.00143 0.00074 0.00287
Si11 -0.00057 0.00336 -0.00016
Si12 -0.00001 -0.00242 0.00188
Ge1 0.01788 0.02047 -0.01972
Ge2 -0.00079 0.00246 0.00132
Ge3 0.00069 -0.00141 0.00194
Ge4 -0.00036 0.00028 0.00321
Sn1 0.00162 -0.00289 0.01245
Sn2 0.00197 -0.00032 0.00066
Sn3 -0.00345 0.00138 0.00402
Sn4 0.00152 0.01847 -0.00141

Si4 moved by 0.00073 -0.01498 -0.00001
O1 -0.01219 0.03068 -0.00270
O2 -0.01127 -0.01387 0.00542
O3 -0.00292 0.01132 0.00844
O4 0.02403 -0.06653 0.00110
O5 -0.01100 -0.10091 -0.12275
O6 -0.00089 -0.00152 -0.01749
O7 0.00427 -0.00305 0.01208
O8 0.02290 0.03426 -0.00799
O9 0.00182 0.01788 0.00297
O10 0.00361 0.00203 0.00401
O11 -0.00202 -0.00277 0.00524
O12 -0.08399 -0.13085 0.10323
O13 0.10687 -0.35495 0.02125
O14 -0.00517 0.01550 -0.00291
O15 0.00273 -0.00261 0.00461
O16 0.00695 0.02562 0.02536
O17 0.00803 0.00834 -0.00972
O18 0.00071 0.00150 0.00310
O19 0.00136 -0.00190 0.00011
O20 -0.00107 -0.00183 0.00083
O21 -0.00063 0.00249 0.00235
O22 -0.00229 -0.00069 -0.00316
O23 -0.00030 0.00500 0.00902
O24 -0.00095 -0.00415 -0.00401
O25 -0.00054 0.00103 0.00118
O26 0.00068 0.00196 0.00196
O27 0.00042 -0.00142 0.00078
O28 0.00227 0.00060 0.00402
O29 -0.00094 -0.00331 0.00303
O30 0.00166 0.00298 -0.00310
O31 0.00202 -0.00935 0.00186
O32 -0.00075 0.00801 -0.00018
O33 -0.00187 0.00492 0.00292
O34 0.00007 -0.00010 -0.00049
O35 -0.00040 0.00049 -0.00221
O36 -0.00313 -0.00694 0.00817
Si1 0.00083 -0.00469 -0.00527
Si2 -0.01634 -0.12120 -0.01936
Si3 -0.00084 0.00910 0.00156
Si4 -0.02301 0.73536 -0.00626
Si5 0.00289 -0.00916 0.01235
Si6 0.01139 0.00268 -0.03781
Si7 -0.00028 -0.04519 0.00584
Si8 0.00331 0.00557 -0.00659
Si9 -0.00170 -0.00311 0.00163
Si10 0.00016 -0.00116 -0.00033
Si11 -0.00078 0.00232 -0.00428
Si12 -0.00075 -0.00239 0.00062
Ge1 -0.02015 -0.02214 0.02042
Ge2 -0.00107 0.00249 -0.00241
Ge3 0.00102 -0.00187 -0.00319
Ge4 -0.00009 0.00079 -0.00068
Sn1 -0.00514 0.00247 -0.01060
Sn2 0.00191 0.00139 -0.00150
Sn3 -0.00357 0.00110 0.00071
Sn4 0.00414 -0.02017 -0.00119

Si4 moved by -0.00082 -0.00140 0.01491
O1 0.00254 0.00260 0.01059
O2 0.01357 0.00533 -0.02023
O3 0.00481 -0.01291 -0.01714
O4 0.10773 -0.01041 0.08885
O5 0.01940 0.12262 0.32063
O6 -0.00536 -0.00714 0.00460
O7 -0.00973 0.00537 -0.02086
O8 0.00036 0.00760 0.01206
O9 0.00686 0.01719 0.03427
O10 0.00571 -0.00140 0.00406
O11 -0.00520 -0.00566 0.00420
O12 -0.13542 -0.13059 0.20326
O13 0.01617 -0.06019 0.05942
O14 -0.00357 0.02869 -0.00170
O15 -0.00150 -0.00083 -0.01155
O16 0.00410 0.00573 0.01817
O17 0.00717 0.01119 -0.00606
O18 0.00382 0.00193 -0.00609
O19 -0.00146 -0.00047 -0.00734
O20 0.00124 -0.00099 -0.00661
O21 0.00037 -0.00029 -0.00827
O22 -0.00475 -0.00134 -0.00970
O23 0.00099 0.00264 -0.00503
O24 0.00020 -0.00623 -0.01833
O25 -0.00305 0.00171 -0.00605
O26 0.00333 0.00344 -0.00526
O27 0.00083 -0.00363 -0.00763
O28 -0.00076 0.00227 -0.00281
O29 0.00205 -0.00073 -0.00425
O30 0.00354 0.00383 -0.00957
O31 0.00198 -0.01109 -0.00370
O32 -0.00115 0.00682 -0.00558
O33 -0.00225 0.00040 -0.00803
O34 -0.00298 -0.00017 -0.01133
O35 0.00325 0.00454 -0.01058
O36 -0.00239 -0.00343 -0.00625
Si1 0.00094 0.00990 0.01280
Si2 -0.00454 -0.01097 -0.03033
Si3 0.00175 -0.01558 0.02404
Si4 0.01419 0.09108 -0.72107
Si5 0.00339 -0.01378 -0.00102
Si6 -0.01702 0.01871 0.08861
Si7 0.00507 -0.00749 -0.03039
Si8 0.00060 -0.00045 0.01415
Si9 -0.00276 -0.00412 0.01642
Si10 0.00184 -0.00070 0.01454
Si11 -0.00001 0.00570 0.01216
Si12 0.00019 -0.00071 0.01760
Ge1 -0.03270 -0.04537 -0.02936
Ge2 0.00014 0.00214 0.01350
Ge3 -0.00075 -0.00140 0.01522
Ge4 -0.00179 -0.00041 0.01686
Sn1 -0.00111 0.01115 0.00312
Sn2 0.00147 -0.00154 0.00884
Sn3 -0.00373 0.00191 0.01175
Sn4 0.00435 -0.01446 0.00239

Si4 moved by 0.00082 0.00140 -0.01491
O1 -0.00182 -0.00338 -0.01119
O2 -0.01775 -0.01309 0.01808
O3 -0.00673 0.02161 0.01799
O4 -0.11092 0.01014 -0.09795
O5 -0.02010 -0.12353 -0.33034
O6 0.00150 -0.00902 -0.02773
O7 0.00642 -0.00207 0.02035
O8 0.00437 -0.00045 -0.01072
O9 -0.00320 -0.02855 -0.03644
O10 0.00398 0.00120 0.00622
O11 -0.00186 -0.00372 0.00751
O12 0.12920 0.12789 -0.20443
O13 -0.00855 0.03092 -0.05867
O14 -0.00447 0.00891 0.00203
O15 0.00479 -0.00194 0.01606
O16 -0.00728 -0.00365 -0.01888
O17 -0.00926 -0.01399 0.00356
O18 -0.00134 0.00005 0.00888
O19 0.00351 -0.00295 0.00586
O20 -0.00288 -0.00265 0.00622
O21 -0.00094 0.00511 0.00938
O22 -0.00044 -0.00030 0.00177
O23 -0.00126 0.00674 0.01942
O24 -0.00192 -0.00227 0.00762
O25 0.00139 -0.00083 0.00612
O26 -0.00140 0.00080 0.00756
O27 0.00005 0.00037 0.00729
O28 0.00363 0.00127 0.00943
O29 -0.00199 -0.00261 0.00989
O30 0.00022 0.00227 0.00184
O31 0.00208 -0.00816 0.00608
O32 -0.00098 0.00796 0.00447
O33 0.00340 -0.00048 0.00915
O34 0.00211 0.00033 0.00790
O35 -0.00307 -0.00252 0.00435
O36 0.00218 0.00106 0.01302
Si1 0.00083 -0.00666 -0.01493
Si2 0.00200 0.01131 0.02447
Si3 0.00082 0.01272 -0.02000
Si4 -0.00796 -0.05424 0.73134
Si5 0.00215 -0.00022 0.01242
Si6 0.01838 -0.01888 -0.09088
Si7 -0.00617 0.00927 0.02932
Si8 0.00279 0.00233 -0.02042
Si9 -0.00090 -0.00221 -0.00986
Si10 -0.00026 0.00028 -0.01206
Si11 -0.00134 -0.00002 -0.01662
Si12 -0.00097 -0.00415 -0.01510
Ge1 0.03015 0.04305 0.02930
Ge2 -0.00200 0.00281 -0.01460
Ge3 0.00245 -0.00184 -0.01648
Ge4 0.00134 0.00148 -0.01434
Sn1 -0.00241 -0.01131 -0.00140
Sn2 0.00239 0.00262 -0.00970
Sn3 -0.00329 0.00054 -0.00703
Sn4 0.00132 0.01267 -0.00515

Si5 moved by 0.01500 0.00002 0.00003
O1 0.00019 -0.00123 0.00055
O2 0.00428 0.00107 -0.00291
O3 -0.01972 0.01651 0.00377
O4 -0.00205 -0.00040 -0.00406
O5 0.00074 0.00785 0.00819
O6 0.04078 0.00206 0.00981
O7 -0.00481 0.00426 -0.00054
O8 0.00356 0.00506 0.00139
O9 0.00240 -0.00705 -0.00345
O10 0.29700 -0.01720 0.10712
O11 0.15271 0.10088 -0.12215
O12 0.00262 0.00435 -0.00565
O13 0.00309 -0.01320 -0.00056
O14 0.05735 -0.06428 0.00499
O15 0.00481 0.00332 0.00827
O16 -0.00185 0.00089 -0.00024
O17 -0.00074 -0.00114 -0.00187
O18 -0.01123 0.01575 -0.00750
O19 0.00101 -0.00197 -0.00099
O20 -0.00075 -0.00178 -0.00043
O21 -0.00029 0.00236 0.00030
O22 -0.00263 -0.00036 -0.00442
O23 -0.00019 0.00468 0.00695
O24 -0.00081 -0.00435 -0.00587
O25 -0.00092 0.00049 -0.00019
O26 0.00103 0.00209 0.00086
O27 0.00065 -0.00161 -0.00101
O28 0.00136 0.00172 0.00309
O29 0.00008 -0.00166 0.00260
O30 0.00205 0.00343 -0.00335
O31 0.00176 -0.00979 0.00117
O32 -0.00107 0.00731 -0.00075
O33 0.00048 -0.00001 0.00020
O34 0.00230 -0.00210 -0.00246
O35 0.00131 0.00053 -0.00567
O36 0.00003 -0.00107 0.00319
Si1 0.15463 -0.03012 0.00598
Si2 0.00087 0.00142 -0.00250
Si3 -0.00539 -0.01192 -0.00246
Si4 -0.00324 0.00333 -0.00347
Si5 -0.67425 -0.01869 0.00633
Si6 0.00349 -0.00325 -0.00029
Si7 -0.00130 -0.00203 -0.00593
Si8 0.00167 0.00095 -0.00270
Si9 -0.00360 -0.00529 0.00489
Si10 0.00084 -0.00021 0.00176
Si11 0.00007 0.00302 -0.00198
Si12 -0.00035 -0.00227 0.00186
Ge1 -0.00111 -0.00108 0.00086
Ge2 -0.00050 0.00282 -0.00007
Ge3 0.00085 -0.00171 -0.00011
Ge4 -0.00040 0.00072 0.00194
Sn1 -0.00187 -0.00005 0.00116
Sn2 0.00379 0.00967 0.00525
Sn3 -0.01148 0.00040 0.00219
Sn4 0.00275 -0.00111 -0.00108

Si5 moved by -0.01500 -0.00002 -0.00003
O1 0.00062 0.00033 -0.00108
O2 -0.00842 -0.00891 0.00064
O3 0.01789 -0.00812 -0.00284
O4 -0.00198 -0.00008 -0.00350
O5 0.00135 0.00597 0.00808
O6 -0.04539 -0.01953 -0.03649
O7 0.00163 -0.00113 0.00004
O8 0.00099 0.00198 0.00000
O9 0.00123 -0.00425 0.00150
O10 -0.31962 0.02079 -0.11100
O11 -0.15345 -0.10209 0.12446
O12 0.00261 0.00422 -0.00512
O13 0.00388 -0.01288 0.00055
O14 -0.06710 0.10291 -0.00475
O15 -0.00156 -0.00617 -0.00386
O16 -0.00139 0.00115 -0.00066
O17 -0.00115 -0.00155 -0.00084
O18 0.01390 -0.01377 0.01037
O19 0.00104 -0.00145 -0.00049
O20 -0.00088 -0.00185 0.00002
O21 -0.00029 0.00248 0.00085
O22 -0.00256 -0.00129 -0.00351
O23 -0.00008 0.00470 0.00744
O24 -0.00092 -0.00415 -0.00483
O25 -0.00075 0.00039 0.00025
O26 0.00089 0.00215 0.00145
O27 0.00023 -0.00165 0.00068
O28 0.00151 0.00178 0.00354
O29 -0.00003 -0.00170 0.00306
O30 0.00171 0.00267 -0.00438
O31 0.00230 -0.00946 0.00120
O32 -0.00106 0.00745 -0.00037
O33 0.00066 -0.00004 0.00089
O34 -0.00320 0.00227 -0.00097
O35 -0.00115 0.00150 -0.00056
O36 -0.00013 -0.00121 0.00371
Si1 -0.15372 0.03445 -0.00944
Si2 -0.00349 -0.00091 -0.00325
Si3 0.00795 0.00906 0.00655
Si4 -0.00350 0.00357 -0.00467
Si5 0.70873 -0.00769 0.03359
Si6 -0.00219 0.00407 -0.00109
Si7 0.00032 0.00380 0.00466
Si8 0.00174 0.00100 -0.00369
Si9 -0.00006 -0.00104 0.00166
Si10 0.00075 -0.00022 0.00076
Si11 -0.00142 0.00265 -0.00247
Si12 -0.00042 -0.00255 0.00063
Ge1 -0.00132 -0.00110 -0.00063
Ge2 -0.00137 0.00213 -0.00104
Ge3 0.00086 -0.00156 -0.00115
Ge4 -0.00005 0.00035 0.00057
Sn1 -0.00172 -0.00023 0.00068
Sn2 0.00013 -0.00861 -0.00612
Sn3 0.00453 0.00207 0.00255
Sn4 0.00290 -0.00067 -0.00160

Si5 moved by -0.00073 0.01498 0.00001
O1 -0.00501 0.00368 -0.01232
O2 -0.02265 -0.03541 0.00788
O3 -0.00156 -0.02255 -0.00621
O4 -0.00091 -0.00211 -0.00244
O5 0.00003 0.00046 0.01395
O6 0.00852 0.09196 0.11157
O7 0.01140 -0.03088 0.00267
O8 0.01119 0.01293 -0.00522
O9 0.00382 -0.01251 -0.00836
O10 -0.05028 0.06684 -0.01068
O11 0.09418 0.12097 -0.09047
O12 0.00127 0.00251 -0.00460
O13 0.00470 -0.00995 0.00316
O14 -0.08818 0.37172 -0.01508
O15 -0.00686 -0.02744 -0.02390
O16 -0.00265 0.00226 -0.00263
O17 -0.00046 -0.00170 -0.00288
O18 -0.00803 -0.01189 0.01297
O19 0.00071 -0.00225 -0.00193
O20 -0.00054 -0.00167 -0.00108
O21 -0.00026 0.00218 -0.00042
O22 -0.00334 0.00040 -0.00456
O23 0.00000 0.00459 0.00584
O24 -0.00072 -0.00456 -0.00725
O25 -0.00120 0.00065 -0.00086
O26 0.00127 0.00218 0.00017
O27 0.00076 -0.00166 -0.00186
O28 0.00113 0.00158 0.00246
O29 0.00023 -0.00161 0.00201
O30 0.00297 0.00459 -0.00423
O31 0.00168 -0.01026 0.00087
O32 -0.00107 0.00712 -0.00128
O33 0.00003 0.00017 -0.00074
O34 0.00254 -0.00563 -0.00411
O35 0.00312 0.00666 -0.00803
O36 0.00043 -0.00064 0.00260
Si1 0.02014 0.03534 -0.02048
Si2 0.00091 -0.01002 -0.00253
Si3 0.01709 0.12202 0.01815
Si4 -0.00369 0.00557 -0.01070
Si5 0.02227 -0.73923 0.00807
Si6 0.00033 0.04776 -0.00650
Si7 -0.01208 -0.00115 0.03458
Si8 0.00157 0.00094 -0.00150
Si9 -0.00314 -0.00754 0.00687
Si10 0.00096 -0.00021 0.00319
Si11 -0.00049 0.00283 -0.00160
Si12 -0.00022 -0.00187 0.00347
Ge1 -0.00100 0.00469 0.00375
Ge2 -0.00030 0.00350 0.00089
Ge3 0.00076 -0.00189 0.00140
Ge4 -0.00041 0.00066 0.00367
Sn1 -0.00177 -0.00100 0.00192
Sn2 0.00449 -0.00202 0.01132
Sn3 -0.00456 0.02172 0.00073
Sn4 0.00286 -0.00080 0.00029

Si5 moved by 0.00073 -0.01498 -0.00001
O1 0.00582 -0.00460 0.01187
O2 0.01872 0.02779 -0.01020
O3 -0.00035 0.03139 0.00726
O4 -0.00313 0.00162 -0.00513
O5 0.00205 0.01336 0.00225
O6 -0.01193 -0.10893 -0.13112
O7 -0.01464 0.03383 -0.00319
O8 -0.00659 -0.00590 0.00671
O9 -0.00017 0.00124 0.00635
O10 0.06282 -0.06854 0.02201
O11 -0.09637 -0.12910 0.09755
O12 0.00397 0.00607 -0.00618
O13 0.00226 -0.01619 -0.00317
O14 0.09093 -0.37353 0.01707
O15 0.01020 0.02482 0.02851
O16 -0.00059 -0.00023 0.00178
O17 -0.00143 -0.00098 0.00016
O18 0.01060 0.01408 -0.01020
O19 0.00135 -0.00118 0.00046
O20 -0.00109 -0.00195 0.00068
O21 -0.00032 0.00266 0.00157
O22 -0.00184 -0.00203 -0.00336
O23 -0.00026 0.00480 0.00856
O24 -0.00101 -0.00394 -0.00344
O25 -0.00047 0.00023 0.00092
O26 0.00066 0.00206 0.00214
O27 0.00012 -0.00159 0.00152
O28 0.00175 0.00192 0.00418
O29 -0.00019 -0.00175 0.00365
O30 0.00079 0.00152 -0.00351
O31 0.00238 -0.00898 0.00152
O32 -0.00106 0.00764 0.00017
O33 0.00112 -0.00021 0.00184
O34 -0.00339 0.00577 0.00069
O35 -0.00297 -0.00468 0.00180
O36 -0.00054 -0.00165 0.00431
Si1 -0.01842 -0.03272 0.01796
Si2 -0.00349 0.01060 -0.00333
Si3 -0.01427 -0.12621 -0.01405
Si4 -0.00306 0.00138 0.00263
Si5 -0.03620 0.76738 0.00173
Si6 0.00099 -0.04712 0.00519
Si7 0.01098 0.00276 -0.03572
Si8 0.00184 0.00101 -0.00490
Si9 -0.00051 0.00120 -0.00030
Si10 0.00062 -0.00022 -0.00069
Si11 -0.00086 0.00283 -0.00286
Si12 -0.00054 -0.00295 -0.00099
Ge1 -0.00142 -0.00688 -0.00350
Ge2 -0.00156 0.00146 -0.00202
Ge3 0.00095 -0.00139 -0.00268
Ge4 -0.00003 0.00042 -0.00118
Sn1 -0.00183 0.00072 -0.00009
Sn2 -0.00069 0.00323 -0.01218
Sn3 -0.00245 -0.01932 0.00392
Sn4 0.00279 -0.00099 -0.00298

Si5 moved by -0.00082 -0.00140 0.01491
O1 -0.00725 0.00291 -0.02101
O2 -0.00482 -0.00099 0.01090
O3 0.00443 0.02926 0.03782
O4 -0.00140 -0.00139 -0.00483
O5 -0.00181 0.00748 0.02440
O6 0.01737 0.11783 0.34459
O7 0.00085 0.00358 0.01101
O8 0.01815 0.01252 -0.01802
O9 0.00807 -0.02369 -0.01814
O10 0.12149 -0.01854 0.10549
O11 -0.14353 -0.11565 0.19286
O12 0.00097 0.00351 -0.00679
O13 0.00375 -0.00319 -0.00176
O14 0.00388 -0.02292 0.05789
O15 0.00718 0.00361 0.02044
O16 -0.00470 0.00171 -0.01417
O17 0.00163 -0.00030 -0.00842
O18 0.00910 0.01521 -0.00385
O19 -0.00111 -0.00058 -0.00687
O20 0.00149 -0.00071 -0.00730
O21 0.00018 0.00007 -0.00740
O22 -0.00479 -0.00041 -0.01001
O23 0.00111 0.00275 -0.00590
O24 0.00014 -0.00645 -0.01820
O25 -0.00359 0.00186 -0.00698
O26 0.00323 0.00324 -0.00504
O27 0.00100 -0.00412 -0.00880
O28 -0.00082 0.00106 -0.00287
O29 0.00166 -0.00084 -0.00334
O30 0.00382 0.00397 -0.01085
O31 0.00201 -0.01033 -0.00374
O32 -0.00119 0.00597 -0.00590
O33 -0.00231 -0.00021 -0.00980
O34 -0.00309 0.00047 -0.01030
O35 -0.00204 -0.00089 -0.01243
O36 0.00315 0.00236 -0.00395
Si1 -0.03196 -0.05072 -0.02830
Si2 -0.00029 -0.01374 0.01880
Si3 -0.00123 -0.01063 -0.02461
Si4 -0.00261 -0.00345 -0.01085
Si5 0.02259 0.05259 -0.74407
Si6 0.00510 -0.00578 -0.03319
Si7 -0.02122 0.01999 0.08941
Si8 0.00071 0.00010 0.01066
Si9 -0.00268 -0.00448 0.02022
Si10 0.00219 -0.00045 0.01619
Si11 -0.00039 0.00465 0.01377
Si12 0.00062 0.00053 0.01705
Ge1 -0.00066 0.00686 0.01339
Ge2 -0.00010 0.00192 0.01284
Ge3 -0.00044 -0.00251 0.01610
Ge4 -0.00216 0.00054 0.01699
Sn1 -0.00203 -0.00232 0.01020
Sn2 0.00134 0.01182 0.00187
Sn3 -0.00131 -0.01290 0.00653
Sn4 0.00231 -0.00014 0.00824

Si5 moved by 0.00082 0.00140 -0.01491
O1 0.00803 -0.00387 0.02040
O2 0.00071 -0.00684 -0.01313
O3 -0.00642 -0.02054 -0.03675
O4 -0.00263 0.00093 -0.00270
O5 0.00387 0.00638 -0.00798
O6 -0.01869 -0.11946 -0.33935
O7 -0.00410 -0.00045 -0.01154
O8 -0.01335 -0.00543 0.01929
O9 -0.00444 0.01234 0.01619
O10 -0.11305 0.01821 -0.09363
O11 0.14808 0.11575 -0.18859
O12 0.00425 0.00506 -0.00395
O13 0.00321 -0.02282 0.00177
O14 -0.01246 0.06399 -0.05817
O15 -0.00395 -0.00643 -0.01616
O16 0.00146 0.00034 0.01324
O17 -0.00353 -0.00240 0.00573
O18 -0.00650 -0.01315 0.00646
O19 0.00315 -0.00283 0.00538
O20 -0.00313 -0.00292 0.00690
O21 -0.00076 0.00476 0.00855
O22 -0.00039 -0.00126 0.00209
O23 -0.00138 0.00663 0.02030
O24 -0.00187 -0.00205 0.00750
O25 0.00192 -0.00097 0.00703
O26 -0.00130 0.00100 0.00734
O27 -0.00013 0.00087 0.00849
O28 0.00369 0.00244 0.00949
O29 -0.00161 -0.00252 0.00900
O30 -0.00007 0.00212 0.00314
O31 0.00204 -0.00893 0.00611
O32 -0.00094 0.00878 0.00478
O33 0.00345 0.00016 0.01089
O34 0.00221 -0.00030 0.00683
O35 0.00231 0.00299 0.00629
O36 -0.00326 -0.00464 0.01085
Si1 0.03391 0.05413 0.02649
Si2 -0.00233 0.01416 -0.02450
Si3 0.00372 0.00783 0.02883
Si4 -0.00412 0.01028 0.00259
Si5 -0.02965 -0.09475 0.73234
Si6 -0.00372 0.00640 0.03164
Si7 0.02010 -0.01745 -0.08969
Si8 0.00270 0.00185 -0.01705
Si9 -0.00097 -0.00181 -0.01376
Si10 -0.00060 0.00003 -0.01367
Si11 -0.00095 0.00105 -0.01824
Si12 -0.00139 -0.00535 -0.01456
Ge1 -0.00177 -0.00901 -0.01319
Ge2 -0.00176 0.00304 -0.01391
Ge3 0.00215 -0.00076 -0.01737
Ge4 0.00172 0.00051 -0.01448
Sn1 -0.00156 0.00202 -0.00836
Sn2 0.00246 -0.01084 -0.00259
Sn3 -0.00573 0.01541 -0.00173
Sn4 0.00334 -0.00162 -0.01092

Si6 moved by 0.01500 0.00002 0.00003
O1 -0.00069 0.00017 -0.00161
O2 0.20393 0.15805 -0.01500
O3 0.07083 -0.08670 -0.02909
O4 0.00423 0.00168 0.00120
O5 0.07100 0.00772 -0.08822
O6 -0.00326 -0.00972 -0.01476
O7 0.19093 -0.05262 0.12246
O8 0.00357 0.00359 -0.00238
O9 -0.00003 -0.00738 -0.00525
O10 0.00054 0.00346 0.00639
O11 0.00404 -0.00063 0.01011
O12 -0.00119 0.00306 -0.00163
O13 0.00329 -0.00474 0.00295
O14 -0.02191 0.02901 0.00232
O15 -0.01727 0.00227 0.01264
O16 -0.00126 0.00177 -0.00109
O17 -0.00127 -0.00229 -0.00138
O18 -0.00116 -0.00034 0.01099
O19 0.00116 -0.00187 -0.00038
O20 -0.00100 -0.00189 0.00036
O21 -0.00033 0.00262 0.00123
O22 -0.00254 -0.00069 -0.00332
O23 -0.00021 0.00488 0.00824
O24 -0.00096 -0.00409 -0.00437
O25 -0.00063 0.00034 0.00057
O26 0.00075 0.00200 0.00169
O27 0.00039 -0.00139 0.00044
O28 0.00161 0.00175 0.00377
O29 -0.00011 -0.00176 0.00336
O30 0.00189 0.00325 -0.00341
O31 0.00208 -0.00958 0.00165
O32 -0.00105 0.00746 -0.00015
O33 0.00070 0.00009 0.00139
O34 -0.00069 0.00033 -0.00062
O35 0.00101 0.00149 -0.00284
O36 -0.00016 -0.00123 0.00407
Si1 -0.00190 -0.01157 -0.02371
Si2 -0.00472 -0.00435 0.00038
Si3 0.15425 -0.01984 -0.02265
Si4 -0.00450 -0.00723 -0.02278
Si5 0.00560 -0.00722 0.01010
Si6 -0.66109 -0.00466 0.04325
Si7 0.00412 0.00261 0.00338
Si8 0.00174 0.00107 -0.00440
Si9 -0.00161 -0.00358 0.00229
Si10 0.00068 -0.00020 0.00009
Si11 -0.00085 0.00253 -0.00370
Si12 -0.00042 -0.00257 0.00000
Ge1 0.00067 0.00387 0.00231
Ge2 -0.00110 0.00276 -0.00172
Ge3 0.00097 -0.00161 -0.00196
Ge4 -0.00001 0.00057 0.00006
Sn1 -0.00150 -0.00078 0.00039
Sn2 -0.00187 0.00019 -0.00240
Sn3 0.00250 0.00234 0.00242
Sn4 0.00277 -0.00039 -0.00175

Si6 moved by -0.01500 -0.00002 -0.00003
O1 0.00142 -0.00102 0.00100
O2 -0.19328 -0.15030 0.01020
O3 -0.07430 0.09506 0.02994
O4 -0.00819 -0.00217 -0.00872
O5 -0.06734 0.00613 0.10442
O6 -0.00062 -0.00633 -0.00822
O7 -0.21061 0.06288 -0.13708
O8 0.00111 0.00353 0.00380
O9 0.00372 -0.00392 0.00311
O10 0.00923 -0.00371 0.00391
O11 -0.01117 -0.00876 0.00161
O12 0.00634 0.00548 -0.00906
O13 0.00365 -0.02124 -0.00290
O14 0.01402 0.00877 -0.00200
O15 0.02040 -0.00501 -0.00820
O16 -0.00199 0.00028 0.00019
O17 -0.00062 -0.00040 -0.00137
O18 0.00367 0.00231 -0.00826
O19 0.00089 -0.00156 -0.00111
O20 -0.00064 -0.00173 -0.00077
O21 -0.00025 0.00222 -0.00009
O22 -0.00265 -0.00095 -0.00461
O23 -0.00005 0.00451 0.00613
O24 -0.00077 -0.00442 -0.00634
O25 -0.00105 0.00055 -0.00052
O26 0.00118 0.00225 0.00061
O27 0.00049 -0.00187 -0.00079
O28 0.00127 0.00175 0.00285
O29 0.00016 -0.00160 0.00230
O30 0.00187 0.00286 -0.00433
O31 0.00198 -0.00967 0.00073
O32 -0.00108 0.00729 -0.00098
O33 0.00044 -0.00013 -0.00030
O34 -0.00018 -0.00017 -0.00283
O35 -0.00082 0.00054 -0.00340
O36 0.00006 -0.00105 0.00282
Si1 0.00358 0.01488 0.02151
Si2 0.00215 0.00479 -0.00618
Si3 -0.15184 0.01810 0.02577
Si4 -0.00219 0.01416 0.01456
Si5 -0.00006 -0.00693 0.00109
Si6 0.66420 -0.01835 -0.02672
Si7 -0.00525 -0.00094 -0.00452
Si8 0.00166 0.00089 -0.00198
Si9 -0.00205 -0.00276 0.00427
Si10 0.00091 -0.00023 0.00243
Si11 -0.00050 0.00315 -0.00075
Si12 -0.00035 -0.00224 0.00251
Ge1 -0.00308 -0.00596 -0.00196
Ge2 -0.00076 0.00219 0.00063
Ge3 0.00074 -0.00167 0.00071
Ge4 -0.00044 0.00050 0.00246
Sn1 -0.00210 0.00049 0.00145
Sn2 0.00571 0.00088 0.00157
Sn3 -0.00953 0.00011 0.00229
Sn4 0.00287 -0.00140 -0.00092

Si6 moved by -0.00073 0.01498 0.00001
O1 0.00275 -0.00479 0.00370
O2 0.15305 0.17557 -0.01323
O3 -0.09165 0.33294 0.08329
O4 -0.00319 0.00270 -0.00612
O5 -0.00077 0.05434 0.00208
O6 -0.00395 -0.02197 -0.00639
O7 -0.09373 0.08277 -0.04606
O8 -0.00095 -0.00453 0.00348
O9 0.00285 -0.00179 0.00833
O10 0.01456 -0.02475 0.00036
O11 -0.01830 -0.02519 -0.00416
O12 0.00550 0.00634 -0.00756
O13 0.00279 -0.01381 -0.00351
O14 -0.00414 -0.01618 0.00658
O15 0.00355 0.00037 0.03316
O16 -0.00140 -0.00048 0.00011
O17 -0.00147 -0.00060 0.00023
O18 0.01279 0.00726 -0.03167
O19 0.00115 -0.00127 -0.00029
O20 -0.00084 -0.00183 -0.00014
O21 -0.00027 0.00241 0.00061
O22 -0.00203 -0.00171 -0.00432
O23 -0.00019 0.00460 0.00718
O24 -0.00087 -0.00420 -0.00501
O25 -0.00079 0.00037 0.00010
O26 0.00095 0.00217 0.00132
O27 0.00037 -0.00183 0.00020
O28 0.00146 0.00190 0.00346
O29 0.00004 -0.00160 0.00290
O30 0.00119 0.00199 -0.00378
O31 0.00218 -0.00923 0.00101
O32 -0.00108 0.00745 -0.00045
O33 0.00087 -0.00039 0.00060
O34 -0.00157 0.00385 -0.00085
O35 -0.00262 -0.00291 -0.00095
O36 -0.00012 -0.00120 0.00334
Si1 -0.00287 0.06733 0.07750
Si2 -0.00150 0.01184 -0.00252
Si3 0.01503 0.04083 -0.05398
Si4 -0.00599 0.00143 0.01533
Si5 -0.00112 0.04020 0.00345
Si6 0.02907 -0.70187 -0.03594
Si7 0.00138 0.01288 -0.01823
Si8 0.00172 0.00078 -0.00316
Si9 -0.00171 -0.00061 0.00190
Si10 0.00080 -0.00019 0.00104
Si11 -0.00033 0.00328 -0.00131
Si12 -0.00045 -0.00262 0.00088
Ge1 -0.00149 -0.01038 -0.00497
Ge2 -0.00116 0.00159 -0.00044
Ge3 0.00083 -0.00150 -0.00075
Ge4 -0.00032 0.00050 0.00077
Sn1 -0.00198 0.00068 0.00117
Sn2 0.00121 0.00637 -0.00890
Sn3 -0.01020 -0.01666 0.00256
Sn4 0.00295 -0.00059 -0.00200

Si6 moved by 0.00073 -0.01498 -0.00001
O1 -0.00200 0.00392 -0.00436
O2 -0.14599 -0.17712 0.00952
O3 0.10127 -0.35509 -0.09505
O4 -0.00076 -0.00316 -0.00132
O5 0.00388 -0.04057 0.01038
O6 0.00016 0.00591 -0.01666
O7 0.08991 -0.08110 0.04478
O8 0.00562 0.01162 -0.00216
O9 0.00082 -0.00970 -0.01046
O10 -0.00480 0.02436 0.00994
O11 0.01127 0.01587 0.01597
O12 -0.00034 0.00219 -0.00307
O13 0.00417 -0.01209 0.00349
O14 -0.00379 0.05406 -0.00619
O15 -0.00036 -0.00303 -0.02882
O16 -0.00186 0.00253 -0.00105
O17 -0.00043 -0.00211 -0.00295
O18 -0.01040 -0.00533 0.03460
O19 0.00090 -0.00216 -0.00120
O20 -0.00079 -0.00179 -0.00026
O21 -0.00031 0.00243 0.00054
O22 -0.00317 0.00007 -0.00362
O23 -0.00008 0.00478 0.00721
O24 -0.00086 -0.00430 -0.00569
O25 -0.00089 0.00051 -0.00005
O26 0.00098 0.00208 0.00099
O27 0.00051 -0.00142 -0.00053
O28 0.00142 0.00160 0.00317
O29 0.00001 -0.00176 0.00277
O30 0.00257 0.00411 -0.00395
O31 0.00187 -0.01002 0.00137
O32 -0.00105 0.00730 -0.00067
O33 0.00027 0.00035 0.00049
O34 0.00068 -0.00368 -0.00259
O35 0.00281 0.00495 -0.00528
O36 0.00003 -0.00108 0.00356
Si1 0.00503 -0.06470 -0.08035
Si2 -0.00109 -0.01141 -0.00316
Si3 -0.01244 -0.04426 0.05794
Si4 -0.00069 0.00518 -0.02368
Si5 0.00658 -0.05433 0.00772
Si6 -0.05147 0.72983 0.05397
Si7 -0.00253 -0.01103 0.01727
Si8 0.00169 0.00117 -0.00323
Si9 -0.00195 -0.00573 0.00464
Si10 0.00079 -0.00023 0.00148
Si11 -0.00102 0.00240 -0.00315
Si12 -0.00031 -0.00220 0.00161
Ge1 -0.00092 0.00837 0.00521
Ge2 -0.00070 0.00336 -0.00066
Ge3 0.00088 -0.00177 -0.00052
Ge4 -0.00012 0.00057 0.00174
Sn1 -0.00162 -0.00099 0.00067
Sn2 0.00268 -0.00535 0.00807
Sn3 0.00323 0.01920 0.00222
Sn4 0.00270 -0.00117 -0.00067

Si6 moved by -0.00082 -0.00140 0.01491
O1 0.00170 0.00017 0.00552
O2 -0.07242 -0.05056 0.07202
O3 -0.02900 0.07581 0.08410
O4 -0.01490 -0.00346 -0.02354
O5 -0.10896 -0.00450 0.42074
O6 -0.00442 -0.00051 0.02379
O7 0.12611 -0.04514 0.14481
O8 -0.00309 0.00229 0.01102
O9 -0.00118 0.01169 0.00342
O10 0.00922 -0.00270 0.01073
O11 -0.00836 -0.00960 0.01061
O12 0.01065 0.00979 -0.02443
O13 0.00517 -0.04480 -0.01124
O14 -0.00751 0.04149 0.00690
O15 -0.00197 0.00445 -0.00806
O16 -0.00394 -0.00185 -0.00427
O17 0.00363 0.00505 -0.00957
O18 0.00455 -0.00420 -0.00292
O19 -0.00192 -0.00023 -0.00848
O20 0.00173 -0.00065 -0.00816
O21 0.00024 -0.00024 -0.00855
O22 -0.00516 -0.00154 -0.01070
O23 0.00114 0.00240 -0.00718
O24 0.00028 -0.00661 -0.02018
O25 -0.00386 0.00201 -0.00775
O26 0.00370 0.00362 -0.00632
O27 0.00086 -0.00386 -0.00871
O28 -0.00105 0.00120 -0.00368
O29 0.00190 -0.00075 -0.00444
O30 0.00386 0.00400 -0.01044
O31 0.00199 -0.01146 -0.00458
O32 -0.00123 0.00587 -0.00663
O33 -0.00218 -0.00047 -0.01121
O34 -0.00387 0.00033 -0.01275
O35 0.00470 0.00591 -0.01179
O36 0.00264 0.00147 -0.00515
Si1 -0.00418 0.03691 0.01171
Si2 0.00640 0.01790 -0.00589
Si3 0.01416 -0.04703 0.01135
Si4 -0.00613 0.04106 0.08882
Si5 0.00344 -0.01721 -0.02735
Si6 0.08434 0.02348 -0.79184
Si7 0.00407 -0.01818 -0.03774
Si8 0.00068 -0.00004 0.01307
Si9 -0.00289 -0.00430 0.01827
Si10 0.00242 -0.00044 0.01809
Si11 0.00015 0.00635 0.01456
Si12 0.00060 0.00077 0.01956
Ge1 -0.00481 -0.01796 0.01666
Ge2 0.00031 0.00221 0.01598
Ge3 -0.00065 -0.00246 0.01806
Ge4 -0.00198 -0.00065 0.01932
Sn1 -0.00333 0.00230 0.01014
Sn2 0.00032 -0.00565 0.01129
Sn3 -0.00352 0.00316 0.01559
Sn4 0.00157 -0.00460 0.00739

Si6 moved by 0.00082 0.00140 -0.01491
O1 -0.00093 -0.00103 -0.00607
O2 0.06681 0.04168 -0.07255
O3 0.02674 -0.06656 -0.08124
O4 0.01082 0.00297 0.01588
O5 0.09839 0.01868 -0.36590
O6 0.00054 -0.01562 -0.04666
O7 -0.13766 0.05088 -0.14844
O8 0.00772 0.00480 -0.00953
O9 0.00480 -0.02291 -0.00542
O10 0.00051 0.00242 -0.00054
O11 0.00127 0.00020 0.00098
O12 -0.00545 -0.00126 0.01382
O13 0.00181 0.01858 0.01119
O14 -0.00047 -0.00369 -0.00667
O15 0.00513 -0.00725 0.01231
O16 0.00069 0.00388 0.00341
O17 -0.00552 -0.00772 0.00684
O18 -0.00209 0.00631 0.00562
O19 0.00397 -0.00319 0.00700
O20 -0.00336 -0.00297 0.00775
O21 -0.00082 0.00508 0.00970
O22 -0.00002 -0.00009 0.00276
O23 -0.00141 0.00698 0.02156
O24 -0.00201 -0.00189 0.00946
O25 0.00218 -0.00113 0.00779
O26 -0.00177 0.00063 0.00862
O27 0.00002 0.00061 0.00837
O28 0.00392 0.00229 0.01031
O29 -0.00185 -0.00260 0.01010
O30 -0.00010 0.00211 0.00271
O31 0.00207 -0.00780 0.00695
O32 -0.00090 0.00889 0.00550
O33 0.00332 0.00042 0.01230
O34 0.00301 -0.00018 0.00931
O35 -0.00454 -0.00390 0.00556
O36 -0.00274 -0.00375 0.01204
Si1 0.00590 -0.03398 -0.01340
Si2 -0.00892 -0.01732 -0.00001
Si3 -0.01169 0.04420 -0.00665
Si4 -0.00105 -0.03392 -0.09586
Si5 0.00211 0.00313 0.03865
Si6 -0.05956 -0.02520 0.74980
Si7 -0.00519 0.01984 0.03632
Si8 0.00272 0.00199 -0.01945
Si9 -0.00077 -0.00204 -0.01170
Si10 -0.00084 0.00002 -0.01556
Si11 -0.00150 -0.00067 -0.01901
Si12 -0.00136 -0.00559 -0.01706
Ge1 0.00246 0.01575 -0.01635
Ge2 -0.00217 0.00274 -0.01708
Ge3 0.00236 -0.00082 -0.01932
Ge4 0.00153 0.00173 -0.01680
Sn1 -0.00027 -0.00259 -0.00830
Sn2 0.00357 0.00679 -0.01215
Sn3 -0.00346 -0.00071 -0.01087
Sn4 0.00407 0.00281 -0.01006

Si7 moved by 0.01500 0.00002 0.00003
O1 0.20278 -0.05747 0.13707
O2 -0.00066 -0.00379 -0.00449
O3 -0.00311 0.00237 -0.00376
O4 -0.00622 0.00351 -0.00265
O5 -0.00034 0.00508 0.00392
O6 0.07294 -0.00715 -0.12048
O7 -0.00271 0.00216 -0.00176
O8 0.19314 0.14904 -0.00814
O9 0.07854 -0.10488 -0.03008
O10 0.01221 0.00107 0.01109
O11 -0.00766 -0.00613 0.00968
O12 0.01023 0.00771 -0.00266
O13 -0.01476 -0.00275 0.00215
O14 -0.00410 0.02841 0.00355
O15 0.00209 -0.00055 0.00178
O16 -0.02001 0.00443 0.01026
O17 -0.00371 -0.00333 0.00757
O18 0.00072 -0.00047 0.00179
O19 0.00130 -0.00185 -0.00001
O20 -0.00109 -0.00195 0.00060
O21 -0.00036 0.00278 0.00148
O22 -0.00236 -0.00080 -0.00333
O23 -0.00027 0.00492 0.00855
O24 -0.00096 -0.00399 -0.00386
O25 -0.00062 0.00022 0.00057
O26 0.00070 0.00198 0.00188
O27 0.00039 -0.00138 0.00071
O28 0.00150 0.00192 0.00421
O29 0.00001 -0.00144 0.00353
O30 0.00170 0.00296 -0.00317
O31 0.00203 -0.00950 0.00174
O32 -0.00100 0.00741 0.00011
O33 0.00036 0.00018 0.00196
O34 -0.00022 0.00015 -0.00062
O35 -0.00009 0.00085 -0.00226
O36 0.00080 -0.00072 0.00408
Si1 0.00278 0.00774 0.00138
Si2 0.15086 -0.01979 -0.02673
Si3 -0.00238 -0.00661 0.00545
Si4 0.00058 0.00349 0.00178
Si5 0.00197 -0.01855 -0.01604
Si6 0.00538 0.00254 0.00428
Si7 -0.66617 0.02297 0.03385
Si8 0.00196 0.00051 -0.00464
Si9 -0.00176 -0.00307 0.00169
Si10 0.00054 0.00015 -0.00038
Si11 -0.00072 0.00258 -0.00389
Si12 -0.00063 -0.00285 -0.00093
Ge1 -0.00601 -0.01131 -0.01985
Ge2 -0.00105 0.00253 -0.00213
Ge3 0.00111 -0.00161 -0.00237
Ge4 -0.00003 0.00059 -0.00053
Sn1 -0.00565 -0.00060 -0.00142
Sn2 0.00224 -0.00011 -0.00116
Sn3 -0.00353 0.00192 0.00164
Sn4 0.00927 0.00052 -0.00105

Si7 moved by -0.01500 -0.00002 -0.00003
O1 -0.18647 0.05013 -0.12369
O2 -0.00341 -0.00400 0.00220
O3 0.00113 0.00628 0.00482
O4 0.00211 -0.00391 -0.00490
O5 0.00241 0.00867 0.01235
O6 -0.07831 -0.00897 0.09660
O7 -0.00055 0.00105 0.00125
O8 -0.20333 -0.15736 0.01176
O9 -0.07344 0.09439 0.02832
O10 -0.00259 -0.00124 -0.00080
O11 0.00068 -0.00322 0.00199
O12 -0.00493 0.00086 -0.00811
O13 0.02157 -0.02341 -0.00214
O14 -0.00393 0.00917 -0.00327
O15 0.00121 -0.00222 0.00270
O16 0.01694 -0.00242 -0.01114
O17 0.00177 0.00063 -0.01021
O18 0.00174 0.00244 0.00106
O19 0.00076 -0.00158 -0.00147
O20 -0.00055 -0.00168 -0.00099
O21 -0.00022 0.00206 -0.00033
O22 -0.00282 -0.00084 -0.00460
O23 0.00000 0.00447 0.00585
O24 -0.00077 -0.00451 -0.00684
O25 -0.00105 0.00067 -0.00051
O26 0.00123 0.00227 0.00043
O27 0.00049 -0.00188 -0.00104
O28 0.00137 0.00158 0.00242
O29 0.00004 -0.00192 0.00214
O30 0.00206 0.00314 -0.00455
O31 0.00202 -0.00975 0.00064
O32 -0.00113 0.00734 -0.00123
O33 0.00078 -0.00023 -0.00086
O34 -0.00065 0.00000 -0.00281
O35 0.00026 0.00117 -0.00397
O36 -0.00091 -0.00157 0.00282
Si1 -0.00104 -0.00455 -0.00368
Si2 -0.15338 0.01909 0.02195
Si3 0.00489 0.00371 -0.00132
Si4 -0.00730 0.00349 -0.00982
Si5 0.00351 0.00444 0.02736
Si6 -0.00399 -0.00178 -0.00576
Si7 0.66436 0.00119 -0.05171
Si8 0.00145 0.00145 -0.00176
Si9 -0.00190 -0.00327 0.00486
Si10 0.00104 -0.00057 0.00288
Si11 -0.00063 0.00309 -0.00058
Si12 -0.00013 -0.00197 0.00341
Ge1 0.00361 0.00911 0.02011
Ge2 -0.00081 0.00243 0.00102
Ge3 0.00060 -0.00166 0.00110
Ge4 -0.00042 0.00048 0.00303
Sn1 0.00208 0.00031 0.00324
Sn2 0.00163 0.00119 0.00030
Sn3 -0.00349 0.00055 0.00307
Sn4 -0.00362 -0.00228 -0.00162

Si7 moved by -0.00073 0.01498 0.00001
O1 -0.08584 0.07993 -0.04297
O2 -0.00533 -0.01199 0.00182
O3 0.00028 0.00808 0.00966
O4 0.00650 -0.02286 -0.00577
O5 -0.00031 -0.00678 0.01376
O6 -0.00464 0.03785 -0.01425
O7 0.00071 -0.00277 0.00378
O8 0.14237 0.17293 -0.00564
O9 -0.10867 0.35543 0.08754
O10 0.00319 0.00311 0.00273
O11 -0.00034 -0.00244 0.00361
O12 -0.01068 -0.01387 -0.01210
O13 0.00426 -0.04765 0.00706
O14 -0.00442 0.01744 -0.00335
O15 0.00181 -0.00289 0.00255
O16 0.00024 0.00283 0.03150
O17 0.01018 0.00577 -0.02908
O18 0.00083 0.00218 0.00279
O19 0.00095 -0.00171 -0.00100
O20 -0.00070 -0.00171 -0.00036
O21 -0.00034 0.00206 0.00057
O22 -0.00267 -0.00072 -0.00412
O23 -0.00009 0.00464 0.00691
O24 -0.00086 -0.00446 -0.00601
O25 -0.00085 0.00105 0.00018
O26 0.00106 0.00216 0.00089
O27 0.00048 -0.00174 -0.00050
O28 0.00211 0.00077 0.00263
O29 -0.00065 -0.00291 0.00259
O30 0.00196 0.00315 -0.00409
O31 0.00201 -0.00961 0.00104
O32 -0.00096 0.00778 -0.00105
O33 -0.00042 0.00362 0.00105
O34 -0.00026 -0.00029 -0.00214
O35 0.00014 0.00109 -0.00355
O36 -0.00264 -0.00514 0.00504
Si1 0.00068 -0.00858 -0.00630
Si2 0.01265 0.04199 -0.06051
Si3 0.00112 0.01038 0.00268
Si4 -0.00951 0.04926 -0.00877
Si5 -0.00017 -0.00842 0.02534
Si6 0.00227 0.01222 -0.01899
Si7 0.05633 -0.71901 -0.05179
Si8 0.00183 0.00372 -0.00399
Si9 -0.00186 -0.00337 0.00395
Si10 0.00062 -0.00121 0.00200
Si11 -0.00069 0.00278 -0.00182
Si12 0.00003 -0.00164 0.00324
Ge1 -0.00248 0.05835 0.06922
Ge2 -0.00088 0.00248 -0.00007
Ge3 0.00067 -0.00174 -0.00041
Ge4 -0.00033 0.00063 0.00192
Sn1 -0.00279 0.00611 -0.00716
Sn2 0.00169 0.00135 0.00016
Sn3 -0.00342 0.00136 0.00207
Sn4 -0.00418 -0.01896 -0.00252

Si7 moved by 0.00073 -0.01498 -0.00001
O1 0.08685 -0.07921 0.04294
O2 0.00128 0.00422 -0.00402
O3 -0.00224 0.00076 -0.00860
O4 -0.01062 0.02264 -0.00179
O5 0.00231 0.02054 0.00257
O6 -0.00042 -0.05388 -0.00484
O7 -0.00399 0.00599 -0.00424
O8 -0.14861 -0.17181 0.00827
O9 0.09987 -0.33570 -0.07805
O10 0.00642 -0.00331 0.00746
O11 -0.00665 -0.00689 0.00800
O12 0.01591 0.02243 0.00129
O13 0.00257 0.02139 -0.00713
O14 -0.00362 0.02007 0.00371
O15 0.00149 0.00012 0.00197
O16 -0.00339 -0.00090 -0.03227
O17 -0.01202 -0.00843 0.02634
O18 0.00164 -0.00018 0.00003
O19 0.00110 -0.00171 -0.00049
O20 -0.00093 -0.00192 -0.00004
O21 -0.00024 0.00278 0.00057
O22 -0.00252 -0.00092 -0.00381
O23 -0.00018 0.00475 0.00748
O24 -0.00087 -0.00404 -0.00469
O25 -0.00082 -0.00017 -0.00012
O26 0.00087 0.00208 0.00142
O27 0.00040 -0.00151 0.00016
O28 0.00077 0.00274 0.00400
O29 0.00070 -0.00044 0.00307
O30 0.00180 0.00295 -0.00364
O31 0.00205 -0.00963 0.00134
O32 -0.00118 0.00698 -0.00007
O33 0.00157 -0.00368 0.00004
O34 -0.00061 0.00045 -0.00130
O35 0.00004 0.00093 -0.00268
O36 0.00253 0.00284 0.00185
Si1 0.00107 0.01166 0.00411
Si2 -0.01529 -0.04102 0.05488
Si3 0.00140 -0.01326 0.00132
Si4 0.00287 -0.04232 0.00076
Si5 0.00565 -0.00538 -0.01385
Si6 -0.00086 -0.01164 0.01733
Si7 -0.03258 0.69292 0.03263
Si8 0.00158 -0.00177 -0.00239
Si9 -0.00180 -0.00297 0.00261
Si10 0.00096 0.00079 0.00051
Si11 -0.00066 0.00289 -0.00263
Si12 -0.00079 -0.00318 -0.00074
Ge1 -0.00032 -0.05997 -0.06837
Ge2 -0.00099 0.00247 -0.00104
Ge3 0.00104 -0.00153 -0.00086
Ge4 -0.00012 0.00044 0.00059
Sn1 -0.00083 -0.00635 0.00898
Sn2 0.00218 -0.00026 -0.00102
Sn3 -0.00360 0.00108 0.00264
Sn4 0.00977 0.01711 -0.00022

Si7 moved by -0.00082 -0.00140 0.01491
O1 0.13587 -0.04769 0.15332
O2 -0.00737 -0.00550 0.00892
O3 -0.00319 0.02178 0.00567
O4 0.00096 -0.00032 0.00213
O5 -0.00060 0.01436 0.04214
O6 -0.11116 -0.01864 0.36490
O7 -0.00012 0.00206 0.00552
O8 -0.06248 -0.03821 0.07136
O9 -0.02330 0.05655 0.07583
O10 -0.00846 -0.00104 -0.01454
O11 0.00526 0.00099 -0.01220
O12 -0.00083 0.00043 -0.00017
O13 -0.00056 0.00967 0.00696
O14 -0.00280 -0.01317 -0.01133
O15 -0.00072 -0.00436 -0.00177
O16 -0.00528 0.00709 -0.01104
O17 0.00107 -0.00645 -0.00370
O18 0.00585 0.00860 -0.00789
O19 -0.00168 -0.00033 -0.00798
O20 0.00167 -0.00066 -0.00793
O21 0.00020 -0.00002 -0.00795
O22 -0.00495 -0.00125 -0.01044
O23 0.00112 0.00253 -0.00679
O24 0.00020 -0.00655 -0.01945
O25 -0.00389 0.00197 -0.00768
O26 0.00356 0.00351 -0.00596
O27 0.00087 -0.00389 -0.00862
O28 -0.00113 0.00092 -0.00345
O29 0.00186 -0.00065 -0.00381
O30 0.00372 0.00388 -0.01052
O31 0.00196 -0.01117 -0.00433
O32 -0.00119 0.00569 -0.00641
O33 -0.00304 0.00006 -0.01060
O34 -0.00291 -0.00026 -0.01250
O35 0.00266 0.00363 -0.01151
O36 0.00451 0.00370 -0.00456
Si1 -0.00195 -0.01795 0.01383
Si2 0.01354 -0.04627 0.00368
Si3 0.00878 0.01679 -0.00052
Si4 -0.00257 -0.00723 -0.03442
Si5 -0.00215 0.02831 0.09706
Si6 0.00430 -0.01831 -0.03765
Si7 0.06601 0.02858 -0.75010
Si8 0.00063 -0.00014 0.01161
Si9 -0.00279 -0.00418 0.01849
Si10 0.00229 -0.00027 0.01762
Si11 -0.00004 0.00592 0.01438
Si12 0.00075 0.00091 0.01837
Ge1 -0.00643 0.03208 0.00956
Ge2 0.00029 0.00211 0.01513
Ge3 -0.00047 -0.00268 0.01749
Ge4 -0.00201 -0.00037 0.01852
Sn1 -0.00305 -0.00675 0.01213
Sn2 0.00029 0.00281 0.00836
Sn3 -0.00445 -0.00277 0.01112
Sn4 0.00333 0.00220 0.01170

Si7 moved by 0.00082 0.00140 -0.01491
O1 -0.12633 0.04422 -0.15025
O2 0.00336 -0.00227 -0.01129
O3 0.00127 -0.01321 -0.00475
O4 -0.00500 -0.00007 -0.00958
O5 0.00268 -0.00052 -0.02597
O6 0.12137 0.00222 -0.42570
O7 -0.00318 0.00116 -0.00611
O8 0.06882 0.04651 -0.07163
O9 0.02748 -0.06912 -0.07984
O10 0.01822 0.00085 0.02498
O11 -0.01228 -0.01033 0.02379
O12 0.00610 0.00816 -0.01048
O13 0.00747 -0.03587 -0.00686
O14 -0.00526 0.05100 0.01171
O15 0.00402 0.00161 0.00622
O16 0.00218 -0.00502 0.01037
O17 -0.00297 0.00363 0.00107
O18 -0.00338 -0.00666 0.01072
O19 0.00373 -0.00309 0.00651
O20 -0.00331 -0.00297 0.00754
O21 -0.00078 0.00486 0.00911
O22 -0.00024 -0.00038 0.00251
O23 -0.00139 0.00686 0.02119
O24 -0.00193 -0.00195 0.00876
O25 0.00222 -0.00109 0.00774
O26 -0.00163 0.00073 0.00827
O27 0.00000 0.00064 0.00829
O28 0.00401 0.00258 0.01008
O29 -0.00182 -0.00271 0.00948
O30 0.00004 0.00222 0.00280
O31 0.00209 -0.00808 0.00671
O32 -0.00094 0.00906 0.00529
O33 0.00418 -0.00010 0.01170
O34 0.00204 0.00042 0.00908
O35 -0.00248 -0.00160 0.00529
O36 -0.00460 -0.00598 0.01147
Si1 0.00360 0.02127 -0.01607
Si2 -0.01607 0.04667 -0.01002
Si3 -0.00633 -0.01983 0.00475
Si4 -0.00418 0.01414 0.02625
Si5 0.00820 -0.04262 -0.08687
Si6 -0.00291 0.01906 0.03646
Si7 -0.09291 -0.02395 0.78807
Si8 0.00278 0.00210 -0.01801
Si9 -0.00087 -0.00216 -0.01195
Si10 -0.00070 -0.00016 -0.01512
Si11 -0.00131 -0.00024 -0.01885
Si12 -0.00151 -0.00573 -0.01588
Ge1 0.00405 -0.03387 -0.00966
Ge2 -0.00216 0.00285 -0.01625
Ge3 0.00218 -0.00059 -0.01876
Ge4 0.00157 0.00144 -0.01602
Sn1 -0.00056 0.00640 -0.01030
Sn2 0.00358 -0.00174 -0.00921
Sn3 -0.00256 0.00525 -0.00641
Sn4 0.00230 -0.00395 -0.01438

Si8 moved by 0.01500 0.00002 0.00003
O1 0.00071 -0.00053 0.00007
O2 -0.00215 -0.00394 -0.00072
O3 -0.00102 0.00449 0.00093
O4 -0.00236 0.00046 -0.00256
O5 0.00122 0.00714 0.00867
O6 -0.00204 -0.00798 -0.01063
O7 -0.00149 0.00154 0.00016
O8 0.00207 0.00344 0.00135
O9 0.00168 -0.00555 -0.00049
O10 0.00498 -0.00008 0.00551
O11 -0.00361 -0.00477 0.00622
O12 0.00338 0.00468 -0.00679
O13 0.00377 -0.01275 0.00056
O14 -0.00402 0.01895 0.00050
O15 0.00182 -0.00136 0.00282
O16 -0.00267 -0.00071 0.00078
O17 -0.00373 -0.00143 -0.00024
O18 0.00104 0.00079 0.00185
O19 0.00176 -0.00208 0.00074
O20 -0.00255 -0.00193 -0.00080
O21 0.04224 0.01186 0.01793
O22 -0.00275 -0.00063 -0.00392
O23 0.00122 0.00263 0.00372
O24 -0.01819 -0.00515 0.00784
O25 -0.00045 0.00089 0.00120
O26 -0.00049 0.00097 0.00150
O27 -0.00013 -0.00048 0.00163
O28 0.12543 -0.13054 0.02888
O29 0.26692 0.09963 0.03484
O30 0.00212 0.00319 -0.00398
O31 0.00202 -0.01051 0.00129
O32 -0.01706 -0.00763 0.00414
O33 -0.00068 -0.00334 -0.00066
O34 -0.00017 -0.00003 -0.00115
O35 -0.00005 0.00097 -0.00260
O36 0.06679 0.05529 -0.08139
Si1 0.00094 0.00170 -0.00190
Si2 -0.00181 0.00051 -0.00441
Si3 0.00121 -0.00150 0.00112
Si4 -0.00503 0.00176 -0.00539
Si5 0.00274 -0.00717 0.00466
Si6 0.00075 0.00033 -0.00171
Si7 -0.00032 0.00104 -0.00161
Si8 -0.63583 -0.04174 0.03019
Si9 -0.00205 -0.00393 0.00220
Si10 0.00832 0.00292 0.00701
Si11 -0.00047 0.00348 -0.00151
Si12 0.15301 0.02046 -0.02229
Ge1 0.00163 -0.00046 0.00113
Ge2 -0.00169 0.00326 -0.00153
Ge3 -0.00179 -0.00637 -0.00762
Ge4 0.00202 0.00094 -0.00055
Sn1 0.01884 0.01106 -0.01010
Sn2 0.00195 0.00055 -0.00102
Sn3 -0.00349 0.00138 0.00186
Sn4 -0.00247 -0.00374 -0.00577

Si8 moved by -0.01500 -0.00002 -0.00003
O1 0.00005 -0.00036 -0.00066
O2 -0.00189 -0.00383 -0.00158
O3 -0.00096 0.00420 0.00002
O4 -0.00166 -0.00096 -0.00501
O5 0.00085 0.00670 0.00764
O6 -0.00183 -0.00816 -0.01238
O7 -0.00180 0.00169 -0.00069
O8 0.00259 0.00365 0.00006
O9 0.00200 -0.00580 -0.00154
O10 0.00472 -0.00010 0.00479
O11 -0.00344 -0.00460 0.00550
O12 0.00183 0.00388 -0.00397
O13 0.00319 -0.01333 -0.00056
O14 -0.00402 0.01873 -0.00017
O15 0.00148 -0.00140 0.00165
O16 -0.00055 0.00278 -0.00169
O17 0.00186 -0.00124 -0.00248
O18 0.00144 0.00118 0.00096
O19 0.00028 -0.00134 -0.00225
O20 0.00098 -0.00160 0.00040
O21 -0.04347 -0.00901 -0.01942
O22 -0.00243 -0.00101 -0.00400
O23 -0.00155 0.00680 0.01076
O24 0.01662 -0.00329 -0.01885
O25 -0.00130 -0.00004 -0.00120
O26 0.00245 0.00329 0.00079
O27 0.00103 -0.00281 -0.00198
O28 -0.11755 0.12401 -0.02011
O29 -0.29628 -0.11744 -0.03194
O30 0.00163 0.00291 -0.00374
O31 0.00204 -0.00871 0.00110
O32 0.01517 0.02240 -0.00518
O33 0.00186 0.00332 0.00173
O34 -0.00071 0.00019 -0.00230
O35 0.00023 0.00106 -0.00364
O36 -0.06895 -0.05823 0.08887
Si1 0.00082 0.00155 -0.00027
Si2 -0.00073 -0.00002 -0.00139
Si3 0.00129 -0.00145 0.00302
Si4 -0.00170 0.00515 -0.00276
Si5 0.00281 -0.00691 0.00665
Si6 0.00066 0.00030 0.00027
Si7 -0.00083 0.00075 0.00044
Si8 0.66684 0.07202 -0.03408
Si9 -0.00160 -0.00239 0.00436
Si10 -0.00685 -0.00331 -0.00448
Si11 -0.00088 0.00217 -0.00299
Si12 -0.15457 -0.02696 0.02519
Ge1 -0.00406 -0.00169 -0.00092
Ge2 -0.00016 0.00166 0.00044
Ge3 0.00373 0.00304 0.00630
Ge4 -0.00257 0.00014 0.00325
Sn1 -0.02261 -0.01118 0.01181
Sn2 0.00193 0.00053 0.00017
Sn3 -0.00353 0.00108 0.00286
Sn4 0.00813 0.00201 0.00316

Si8 moved by -0.00073 0.01498 0.00001
O1 0.00123 -0.00251 0.00092
O2 -0.00214 -0.00386 -0.00070
O3 -0.00105 0.00450 0.00084
O4 -0.00317 0.00450 -0.00187
O5 0.00138 0.00755 0.00876
O6 -0.00189 -0.00830 -0.01081
O7 -0.00149 0.00158 0.00017
O8 0.00184 0.00283 0.00148
O9 0.00219 -0.00624 -0.00307
O10 0.00499 -0.00010 0.00549
O11 -0.00362 -0.00481 0.00617
O12 0.00439 0.00797 -0.00756
O13 0.00279 -0.01219 0.00140
O14 -0.00401 0.01892 0.00051
O15 0.00190 -0.00136 0.00285
O16 0.00717 -0.01291 -0.00206
O17 -0.00115 -0.00285 -0.00883
O18 0.00094 0.00063 0.00184
O19 0.00209 -0.00165 0.00347
O20 -0.00650 -0.01687 -0.00019
O21 0.00630 0.13057 0.13355
O22 -0.00346 -0.00121 -0.00544
O23 0.00313 -0.00074 -0.00546
O24 0.00456 0.00974 0.02740
O25 0.01068 -0.01846 -0.00027
O26 -0.00145 0.00128 0.00668
O27 -0.00165 0.00292 -0.00006
O28 -0.13029 0.21679 -0.03145
O29 0.11692 0.09717 0.00894
O30 0.00283 0.00304 -0.00570
O31 0.00199 -0.01474 0.00116
O32 0.00262 -0.02880 0.00464
O33 0.00409 -0.01864 -0.00001
O34 -0.00014 -0.00022 0.00072
O35 0.00045 0.00175 -0.00362
O36 0.04765 0.17086 -0.18525
Si1 0.00094 0.00179 -0.00177
Si2 -0.00011 0.00208 -0.00624
Si3 0.00122 -0.00156 0.00107
Si4 -0.00539 -0.00116 -0.00596
Si5 0.00275 -0.00707 0.00482
Si6 0.00079 0.00013 -0.00170
Si7 -0.00105 0.00361 -0.00143
Si8 -0.03131 -0.69136 0.08104
Si9 -0.00256 -0.00499 0.00403
Si10 0.00525 0.04424 0.00172
Si11 -0.00066 0.00929 0.00521
Si12 -0.03794 0.02244 -0.05198
Ge1 -0.00077 -0.00831 0.00889
Ge2 0.00030 0.00619 -0.00562
Ge3 -0.01273 0.05264 0.04007
Ge4 0.00660 -0.00914 -0.01294
Sn1 0.01018 0.02420 -0.01673
Sn2 0.00169 -0.00033 -0.00119
Sn3 -0.00374 0.00204 0.00167
Sn4 -0.00360 0.02917 0.01237

Si8 moved by 0.00073 -0.01498 -0.00001
O1 -0.00046 0.00163 -0.00151
O2 -0.00190 -0.00390 -0.00159
O3 -0.00093 0.00420 0.00013
O4 -0.00084 -0.00501 -0.00570
O5 0.00068 0.00629 0.00756
O6 -0.00199 -0.00783 -0.01218
O7 -0.00179 0.00165 -0.00069
O8 0.00280 0.00425 -0.00004
O9 0.00150 -0.00511 0.00106
O10 0.00470 -0.00008 0.00483
O11 -0.00344 -0.00456 0.00557
O12 0.00082 0.00056 -0.00319
O13 0.00418 -0.01388 -0.00139
O14 -0.00403 0.01877 -0.00017
O15 0.00140 -0.00140 0.00163
O16 -0.01047 0.01505 0.00126
O17 -0.00077 0.00011 0.00615
O18 0.00153 0.00133 0.00099
O19 -0.00003 -0.00178 -0.00494
O20 0.00492 0.01333 -0.00029
O21 -0.00595 -0.12308 -0.12457
O22 -0.00173 -0.00042 -0.00249
O23 -0.00347 0.01021 0.01993
O24 -0.00634 -0.01826 -0.03813
O25 -0.01233 0.01933 0.00019
O26 0.00337 0.00294 -0.00438
O27 0.00254 -0.00617 -0.00024
O28 0.14838 -0.22939 0.04245
O29 -0.11893 -0.09942 -0.00357
O30 0.00093 0.00306 -0.00201
O31 0.00206 -0.00450 0.00122
O32 -0.00459 0.04335 -0.00572
O33 -0.00305 0.01858 0.00112
O34 -0.00073 0.00038 -0.00415
O35 -0.00028 0.00027 -0.00260
O36 -0.04443 -0.17027 0.18223
Si1 0.00082 0.00146 -0.00042
Si2 -0.00248 -0.00160 0.00037
Si3 0.00127 -0.00140 0.00305
Si4 -0.00134 0.00806 -0.00221
Si5 0.00280 -0.00701 0.00646
Si6 0.00062 0.00050 0.00024
Si7 -0.00008 -0.00182 0.00023
Si8 0.01689 0.70270 -0.09024
Si9 -0.00110 -0.00137 0.00250
Si10 -0.00369 -0.04456 0.00089
Si11 -0.00070 -0.00364 -0.00968
Si12 0.03739 -0.02715 0.05468
Ge1 -0.00165 0.00622 -0.00869
Ge2 -0.00217 -0.00123 0.00452
Ge3 0.01441 -0.05588 -0.04051
Ge4 -0.00708 0.01027 0.01544
Sn1 -0.01350 -0.02465 0.01832
Sn2 0.00218 0.00142 0.00033
Sn3 -0.00328 0.00044 0.00304
Sn4 0.00933 -0.03097 -0.01512

Si8 moved by -0.00082 -0.00140 0.01491
O1 -0.00208 0.00232 -0.00649
O2 0.00048 -0.00266 -0.00778
O3 -0.00038 0.00170 -0.00676
O4 -0.00211 -0.00373 -0.01023
O5 0.00182 0.00495 -0.00523
O6 -0.00084 -0.00946 -0.02396
O7 -0.00420 0.00285 -0.00690
O8 0.00486 0.00503 -0.00545
O9 0.00189 -0.00867 -0.00597
O10 0.00299 -0.00016 -0.00008
O11 -0.00232 -0.00354 0.00053
O12 0.00073 0.00064 -0.01037
O13 0.00394 -0.01346 -0.00552
O14 -0.00407 0.01749 -0.00466
O15 -0.00054 -0.00216 -0.00663
O16 -0.00884 0.01241 -0.00641
O17 -0.00174 -0.00515 0.00187
O18 0.00396 0.00360 -0.00540
O19 -0.00106 -0.00007 -0.00614
O20 -0.01140 -0.02212 0.00996
O21 0.01290 0.12623 0.26533
O22 -0.00429 -0.00186 -0.00885
O23 0.00356 -0.00421 -0.00466
O24 -0.00044 0.00473 -0.00071
O25 0.01940 -0.01714 0.02003
O26 0.00242 0.00536 -0.00501
O27 -0.00018 -0.00339 -0.00855
O28 0.03772 -0.04781 0.06903
O29 -0.00448 -0.00927 0.06333
O30 0.00301 0.00326 -0.00922
O31 0.00235 -0.01133 -0.00218
O32 -0.00095 0.00993 0.01047
O33 0.00742 0.01424 0.03506
O34 -0.00243 -0.00004 -0.01011
O35 0.00279 0.00374 -0.01022
O36 -0.07903 -0.19271 0.35244
Si1 0.00011 0.00076 0.01139
Si2 -0.00179 -0.00259 0.01081
Si3 0.00198 -0.00163 0.01607
Si4 -0.00190 0.00742 0.01380
Si5 0.00324 -0.00533 0.01984
Si6 -0.00054 0.00029 0.01562
Si7 -0.00199 -0.00027 0.01421
Si8 0.06863 0.13742 -0.76441
Si9 -0.00282 -0.00253 0.01622
Si10 -0.00446 0.00570 -0.04427
Si11 0.00031 0.00707 0.01012
Si12 -0.00032 -0.02588 -0.02350
Ge1 -0.00080 0.00799 0.00538
Ge2 -0.00081 0.00037 0.01146
Ge3 -0.02097 0.06099 0.01210
Ge4 0.00287 -0.00481 0.01775
Sn1 -0.02079 -0.04098 0.01067
Sn2 0.00113 -0.00011 0.00747
Sn3 -0.00395 0.00050 0.00995
Sn4 0.00197 -0.00388 -0.01525

Si8 moved by 0.00082 0.00140 -0.01491
O1 0.00282 -0.00319 0.00585
O2 -0.00452 -0.00511 0.00548
O3 -0.00160 0.00700 0.00771
O4 -0.00193 0.00325 0.00270
O5 0.00025 0.00889 0.02155
O6 -0.00303 -0.00667 0.00093
O7 0.00091 0.00039 0.00637
O8 -0.00020 0.00205 0.00684
O9 0.00179 -0.00265 0.00395
O10 0.00670 -0.00002 0.01039
O11 -0.00474 -0.00583 0.01120
O12 0.00454 0.00797 -0.00033
O13 0.00302 -0.01267 0.00552
O14 -0.00398 0.02019 0.00499
O15 0.00383 -0.00060 0.01109
O16 0.00558 -0.01035 0.00543
O17 -0.00012 0.00255 -0.00465
O18 -0.00149 -0.00163 0.00821
O19 0.00311 -0.00334 0.00465
O20 0.00980 0.01859 -0.01032
O21 -0.01187 -0.10780 -0.24712
O22 -0.00089 0.00022 0.00093
O23 -0.00390 0.01360 0.01918
O24 -0.00123 -0.01313 -0.00976
O25 -0.02101 0.01795 -0.02000
O26 -0.00050 -0.00108 0.00727
O27 0.00105 0.00011 0.00818
O28 -0.03591 0.05247 -0.06366
O29 0.00796 0.00758 -0.05758
O30 0.00073 0.00283 0.00150
O31 0.00171 -0.00789 0.00457
O32 -0.00112 0.00467 -0.01145
O33 -0.00630 -0.01428 -0.03403
O34 0.00156 0.00020 0.00666
O35 -0.00261 -0.00172 0.00398
O36 0.08897 0.21228 -0.37259
Si1 0.00165 0.00249 -0.01355
Si2 -0.00076 0.00313 -0.01654
Si3 0.00052 -0.00132 -0.01192
Si4 -0.00484 -0.00047 -0.02206
Si5 0.00231 -0.00875 -0.00851
Si6 0.00195 0.00033 -0.01706
Si7 0.00086 0.00202 -0.01536
Si8 -0.07966 -0.17467 0.76919
Si9 -0.00083 -0.00378 -0.00965
Si10 0.00602 -0.00604 0.04681
Si11 -0.00166 -0.00142 -0.01463
Si12 -0.00046 0.02102 0.02527
Ge1 -0.00166 -0.01024 -0.00513
Ge2 -0.00108 0.00454 -0.01253
Ge3 0.02275 -0.06378 -0.01319
Ge4 -0.00325 0.00587 -0.01511
Sn1 0.01743 0.04104 -0.00891
Sn2 0.00274 0.00120 -0.00831
Sn3 -0.00306 0.00196 -0.00523
Sn4 0.00363 0.00209 0.01273

Si9 moved by 0.01500 0.00002 0.00003
O1 0.00053 -0.00051 0.00010
O2 -0.00228 -0.00398 -0.00054
O3 -0.00124 0.00443 0.00103
O4 -0.00189 -0.00022 -0.00343
O5 0.00096 0.00701 0.00900
O6 -0.00177 -0.00787 -0.01094
O7 -0.00129 0.00152 0.00010
O8 0.00220 0.00350 0.00111
O9 0.00181 -0.00551 -0.00058
O10 0.00464 0.00058 0.00632
O11 -0.00321 -0.00451 0.00464
O12 0.00254 0.00420 -0.00504
O13 0.00349 -0.01295 0.00031
O14 -0.00370 0.01910 0.00069
O15 0.00108 -0.00337 0.00346
O16 -0.00147 0.00104 0.00011
O17 -0.00114 -0.00151 -0.00098
O18 -0.00026 0.00127 0.00259
O19 0.00085 -0.00054 0.00049
O20 -0.00217 -0.00291 0.00029
O21 -0.00083 0.00366 0.00235
O22 0.11225 -0.11907 0.01513
O23 -0.01785 0.00278 0.01971
O24 0.00066 -0.00664 -0.00849
O25 -0.00002 0.00003 0.00139
O26 -0.00121 0.00150 0.00084
O27 0.04512 0.01133 0.02210
O28 0.00129 0.00194 0.00338
O29 0.00025 -0.00152 0.00270
O30 0.31084 0.11661 0.02995
O31 -0.01329 -0.02563 0.00611
O32 -0.00108 0.00650 -0.00045
O33 0.00088 -0.00014 0.00117
O34 -0.00150 -0.00295 -0.00299
O35 0.06583 0.05654 -0.08537
O36 -0.00018 -0.00118 0.00394
Si1 0.00349 0.00216 -0.00108
Si2 -0.00132 0.00023 -0.00378
Si3 0.00074 -0.00132 0.00060
Si4 -0.00343 0.00333 -0.00501
Si5 0.00100 -0.00845 0.00459
Si6 0.00093 0.00045 -0.00174
Si7 -0.00050 0.00087 -0.00153
Si8 0.00148 0.00023 -0.00425
Si9 -0.67365 -0.07544 0.03405
Si10 0.00001 0.00060 0.00026
Si11 0.15463 0.02933 -0.02536
Si12 -0.00005 -0.00177 0.00198
Ge1 -0.00117 -0.00103 -0.00064
Ge2 0.00798 0.00449 0.00586
Ge3 0.00273 -0.00132 -0.00232
Ge4 -0.00416 -0.00425 -0.00771
Sn1 -0.00179 -0.00016 0.00035
Sn2 0.02042 0.01155 -0.01130
Sn3 -0.00905 -0.00125 -0.00134
Sn4 0.00286 -0.00075 -0.00182

Si9 moved by -0.01500 -0.00002 -0.00003
O1 0.00023 -0.00038 -0.00069
O2 -0.00177 -0.00378 -0.00176
O3 -0.00074 0.00428 -0.00007
O4 -0.00214 -0.00027 -0.00412
O5 0.00111 0.00683 0.00732
O6 -0.00210 -0.00826 -0.01207
O7 -0.00199 0.00171 -0.00063
O8 0.00245 0.00359 0.00031
O9 0.00187 -0.00584 -0.00143
O10 0.00504 -0.00076 0.00400
O11 -0.00383 -0.00486 0.00708
O12 0.00268 0.00436 -0.00572
O13 0.00347 -0.01313 -0.00031
O14 -0.00433 0.01858 -0.00035
O15 0.00220 0.00058 0.00104
O16 -0.00178 0.00100 -0.00099
O17 -0.00076 -0.00117 -0.00174
O18 0.00271 0.00069 0.00022
O19 0.00127 -0.00280 -0.00191
O20 0.00051 -0.00073 -0.00068
O21 0.00023 0.00120 -0.00118
O22 -0.12233 0.12726 -0.02492
O23 0.01742 0.00653 -0.00503
O24 -0.00233 -0.00191 -0.00229
O25 -0.00164 0.00084 -0.00130
O26 0.00309 0.00265 0.00146
O27 -0.04350 -0.01273 -0.01993
O28 0.00158 0.00156 0.00324
O29 -0.00020 -0.00183 0.00295
O30 -0.27617 -0.09623 -0.03501
O31 0.01708 0.00632 -0.00381
O32 -0.00105 0.00823 -0.00067
O33 0.00027 0.00009 -0.00007
O34 0.00059 0.00307 -0.00043
O35 -0.06355 -0.05366 0.07823
O36 0.00008 -0.00110 0.00296
Si1 -0.00171 0.00109 -0.00108
Si2 -0.00124 0.00026 -0.00204
Si3 0.00174 -0.00163 0.00354
Si4 -0.00331 0.00358 -0.00317
Si5 0.00453 -0.00564 0.00670
Si6 0.00049 0.00018 0.00029
Si7 -0.00064 0.00092 0.00035
Si8 0.00192 0.00171 -0.00214
Si9 0.64065 0.04101 -0.02972
Si10 0.00156 -0.00100 0.00224
Si11 -0.15518 -0.02196 0.02048
Si12 -0.00070 -0.00303 0.00055
Ge1 -0.00126 -0.00112 0.00087
Ge2 -0.00970 0.00041 -0.00694
Ge3 -0.00092 -0.00196 0.00088
Ge4 0.00344 0.00538 0.01025
Sn1 -0.00181 -0.00013 0.00149
Sn2 -0.01637 -0.01061 0.01058
Sn3 0.00201 0.00367 0.00600
Sn4 0.00279 -0.00103 -0.00086

Si9 moved by -0.00073 0.01498 0.00001
O1 0.00053 -0.00047 0.00013
O2 -0.00245 -0.00458 -0.00039
O3 -0.00065 0.00400 -0.00153
O4 -0.00185 -0.00023 -0.00341
O5 0.00107 0.00674 0.00894
O6 -0.00167 -0.00751 -0.01088
O7 -0.00092 -0.00036 0.00098
O8 0.00221 0.00357 0.00115
O9 0.00178 -0.00551 -0.00064
O10 0.00377 0.00438 0.00644
O11 -0.00196 -0.00153 0.00388
O12 0.00252 0.00414 -0.00506
O13 0.00350 -0.01296 0.00036
O14 -0.00460 0.01959 0.00151
O15 0.01008 -0.01522 0.00037
O16 -0.00140 0.00105 0.00017
O17 -0.00126 -0.00171 -0.00098
O18 0.00100 0.00047 -0.00531
O19 0.01235 -0.01890 -0.00047
O20 -0.00303 -0.00239 0.00534
O21 -0.00238 0.00705 0.00100
O22 -0.14353 0.22654 -0.03661
O23 0.00465 0.01830 0.03945
O24 0.00190 -0.00970 -0.01697
O25 0.00047 0.00003 0.00435
O26 -0.00374 -0.01241 0.00053
O27 0.00826 0.11757 0.11831
O28 0.00060 0.00143 0.00200
O29 0.00091 -0.00162 0.00108
O30 0.11874 0.09610 0.00268
O31 0.00695 -0.04436 0.00710
O32 -0.00130 0.00235 -0.00052
O33 0.00099 -0.00041 0.00325
O34 0.00335 -0.01818 -0.00240
O35 0.04307 0.17175 -0.18445
O36 0.00029 -0.00049 0.00308
Si1 0.00127 -0.00521 0.00696
Si2 -0.00131 0.00016 -0.00389
Si3 0.00245 0.00029 -0.00092
Si4 -0.00343 0.00339 -0.00499
Si5 0.00074 -0.01144 0.00385
Si6 0.00028 0.00284 -0.00156
Si7 -0.00047 0.00070 -0.00155
Si8 0.00094 -0.00083 -0.00271
Si9 -0.01795 -0.69014 0.09510
Si10 0.00176 0.00389 -0.00394
Si11 -0.04054 0.02506 -0.05784
Si12 0.00010 0.00370 0.00817
Ge1 -0.00115 -0.00094 -0.00057
Ge2 0.00313 0.04742 0.00027
Ge3 0.00724 -0.01090 -0.01522
Ge4 -0.01524 0.05241 0.04027
Sn1 -0.00203 -0.00100 0.00006
Sn2 0.01294 0.02572 -0.01795
Sn3 -0.00965 0.02844 0.01607
Sn4 0.00266 -0.00008 -0.00211

Si9 moved by 0.00073 -0.01498 -0.00001
O1 0.00023 -0.00041 -0.00074
O2 -0.00159 -0.00319 -0.00193
O3 -0.00132 0.00471 0.00247
O4 -0.00218 -0.00026 -0.00415
O5 0.00101 0.00709 0.00735
O6 -0.00221 -0.00863 -0.01214
O7 -0.00239 0.00359 -0.00152
O8 0.00245 0.00352 0.00026
O9 0.00190 -0.00585 -0.00139
O10 0.00591 -0.00454 0.00388
O11 -0.00508 -0.00780 0.00785
O12 0.00270 0.00443 -0.00571
O13 0.00346 -0.01312 -0.00036
O14 -0.00344 0.01807 -0.00118
O15 -0.00674 0.01236 0.00402
O16 -0.00185 0.00099 -0.00107
O17 -0.00063 -0.00097 -0.00175
O18 0.00150 0.00155 0.00809
O19 -0.01037 0.01553 -0.00088
O20 0.00141 -0.00121 -0.00574
O21 0.00179 -0.00222 0.00011
O22 0.12333 -0.21206 0.02484
O23 -0.00485 -0.00890 -0.02504
O24 -0.00356 0.00110 0.00621
O25 -0.00216 0.00087 -0.00431
O26 0.00563 0.01657 0.00183
O27 -0.00835 -0.12311 -0.12586
O28 0.00227 0.00205 0.00462
O29 -0.00086 -0.00174 0.00457
O30 -0.11346 -0.09134 -0.01017
O31 -0.00309 0.02531 -0.00479
O32 -0.00083 0.01240 -0.00060
O33 0.00015 0.00037 -0.00216
O34 -0.00412 0.01836 -0.00107
O35 -0.04613 -0.17272 0.18840
O36 -0.00038 -0.00180 0.00380
Si1 0.00049 0.00840 -0.00909
Si2 -0.00125 0.00034 -0.00190
Si3 0.00008 -0.00322 0.00512
Si4 -0.00331 0.00351 -0.00317
Si5 0.00479 -0.00264 0.00745
Si6 0.00112 -0.00221 0.00015
Si7 -0.00067 0.00108 0.00039
Si8 0.00246 0.00279 -0.00366
Si9 0.03243 0.67441 -0.08713
Si10 -0.00017 -0.00433 0.00646
Si11 0.03896 -0.01955 0.05322
Si12 -0.00086 -0.00849 -0.00567
Ge1 -0.00127 -0.00122 0.00082
Ge2 -0.00496 -0.04260 -0.00145
Ge3 -0.00550 0.00757 0.01396
Ge4 0.01484 -0.05137 -0.03860
Sn1 -0.00157 0.00071 0.00179
Sn2 -0.00933 -0.02448 0.01736
Sn3 0.00255 -0.02597 -0.01128
Sn4 0.00298 -0.00170 -0.00056

Si9 moved by -0.00082 -0.00140 0.01491
O1 -0.00195 0.00058 -0.00654
O2 0.00049 -0.00223 -0.00736
O3 -0.00092 0.00154 -0.00468
O4 -0.00385 -0.00057 -0.00887
O5 0.00183 0.00556 -0.00398
O6 -0.00097 -0.01000 -0.02448
O7 -0.00412 0.00443 -0.00660
O8 0.00465 0.00452 -0.00550
O9 0.00250 -0.00857 -0.00776
O10 0.00462 -0.00358 -0.00123
O11 -0.00487 -0.00777 0.00128
O12 0.00361 0.00545 -0.01050
O13 0.00336 -0.01411 -0.00454
O14 -0.00364 0.01824 -0.00535
O15 -0.00515 0.00956 -0.00331
O16 -0.00364 0.00038 -0.00883
O17 0.00161 0.00088 -0.00723
O18 0.00028 -0.00284 0.00357
O19 0.02059 -0.01825 0.02002
O20 0.00067 0.00124 -0.00689
O21 -0.00087 0.00038 -0.00789
O22 0.03043 -0.04665 0.06092
O23 -0.00050 0.01364 0.01144
O24 0.00255 -0.01335 -0.01635
O25 -0.00303 0.00222 -0.00545
O26 -0.00798 -0.01857 0.00904
O27 0.01474 0.10012 0.24216
O28 -0.00018 0.00060 -0.00154
O29 0.00100 -0.00144 -0.00254
O30 -0.00689 -0.00624 0.05539
O31 0.00242 -0.00656 0.01089
O32 -0.00082 0.00597 -0.00413
O33 -0.00152 -0.00008 -0.00812
O34 0.00591 0.01482 0.03049
O35 -0.08477 -0.21469 0.37421
O36 0.00256 0.00137 -0.00328
Si1 0.00061 0.00994 0.00433
Si2 -0.00058 0.00011 0.01015
Si3 0.00076 -0.00420 0.01584
Si4 -0.00257 0.00514 0.00939
Si5 0.00464 -0.00294 0.02335
Si6 -0.00028 -0.00134 0.01420
Si7 -0.00219 0.00149 0.01475
Si8 0.00069 0.00187 0.00976
Si9 0.07956 0.17666 -0.76606
Si10 0.00092 -0.00235 0.01351
Si11 -0.00122 -0.02080 -0.02483
Si12 0.00104 0.00154 0.01379
Ge1 -0.00181 -0.00154 0.01178
Ge2 -0.00475 0.00902 -0.04319
Ge3 0.00435 -0.00694 0.01611
Ge4 -0.02552 0.06306 0.01402
Sn1 -0.00237 -0.00075 0.00853
Sn2 -0.01659 -0.04238 0.01237
Sn3 -0.00501 -0.00005 -0.01020
Sn4 0.00217 -0.00149 0.00591

Si9 moved by 0.00082 0.00140 -0.01491
O1 0.00271 -0.00146 0.00594
O2 -0.00454 -0.00554 0.00509
O3 -0.00106 0.00713 0.00563
O4 -0.00017 0.00008 0.00133
O5 0.00024 0.00828 0.02031
O6 -0.00290 -0.00614 0.00145
O7 0.00084 -0.00121 0.00610
O8 0.00001 0.00256 0.00692
O9 0.00119 -0.00278 0.00574
O10 0.00509 0.00339 0.01150
O11 -0.00223 -0.00163 0.01042
O12 0.00161 0.00311 -0.00026
O13 0.00361 -0.01196 0.00455
O14 -0.00441 0.01949 0.00569
O15 0.00846 -0.01234 0.00786
O16 0.00039 0.00166 0.00795
O17 -0.00351 -0.00357 0.00451
O18 0.00216 0.00473 -0.00070
O19 -0.01863 0.01493 -0.02147
O20 -0.00230 -0.00491 0.00654
O21 0.00030 0.00449 0.00907
O22 -0.03440 0.04366 -0.06770
O23 0.00021 -0.00436 0.00273
O24 -0.00421 0.00483 0.00552
O25 0.00136 -0.00134 0.00551
O26 0.00989 0.02272 -0.00679
O27 -0.01568 -0.11651 -0.25968
O28 0.00304 0.00290 0.00815
O29 -0.00095 -0.00191 0.00819
O30 0.00706 0.01067 -0.06317
O31 0.00156 -0.01257 -0.00867
O32 -0.00132 0.00876 0.00300
O33 0.00265 0.00003 0.00923
O34 -0.00676 -0.01465 -0.03384
O35 0.07535 0.19454 -0.35302
O36 -0.00266 -0.00365 0.01018
Si1 0.00117 -0.00659 -0.00651
Si2 -0.00198 0.00038 -0.01596
Si3 0.00173 0.00120 -0.01176
Si4 -0.00417 0.00176 -0.01758
Si5 0.00092 -0.01118 -0.01195
Si6 0.00168 0.00200 -0.01567
Si7 0.00105 0.00030 -0.01592
Si8 0.00272 0.00005 -0.01616
Si9 -0.06906 -0.14372 0.76120
Si10 0.00070 0.00198 -0.01103
Si11 -0.00010 0.02653 0.02109
Si12 -0.00180 -0.00633 -0.01124
Ge1 -0.00061 -0.00061 -0.01155
Ge2 0.00293 -0.00415 0.04206
Ge3 -0.00271 0.00368 -0.01750
Ge4 0.02500 -0.06251 -0.01171
Sn1 -0.00122 0.00046 -0.00671
Sn2 0.02023 0.04309 -0.01312
Sn3 -0.00197 0.00254 0.01478
Sn4 0.00347 -0.00028 -0.00859

Si10 moved by 0.01500 0.00002 0.00003
O1 0.00007 -0.00016 -0.00079
O2 -0.00177 -0.00377 -0.00182
O3 -0.00093 0.00409 -0.00025
O4 -0.00265 -0.00081 -0.00478
O5 0.00103 0.00668 0.00686
O6 -0.00181 -0.00821 -0.01277
O7 -0.00191 0.00174 -0.00094
O8 0.00264 0.00375 -0.00003
O9 0.00197 -0.00595 -0.00151
O10 0.00466 -0.00011 0.00462
O11 -0.00341 -0.00457 0.00532
O12 0.00259 0.00386 -0.00540
O13 0.00356 -0.01337 -0.00063
O14 -0.00402 0.01870 -0.00033
O15 0.00138 -0.00143 0.00133
O16 -0.00225 0.00077 -0.00214
O17 -0.00223 0.00044 -0.00157
O18 0.00153 0.00127 0.00073
O19 0.00061 -0.00142 -0.00243
O20 0.15847 0.03047 -0.13761
O21 -0.01368 -0.00718 -0.00397
O22 -0.00403 -0.00191 -0.00406
O23 -0.01141 0.00329 -0.00610
O24 0.00056 -0.01101 -0.01240
O25 0.21334 -0.15261 0.00927
O26 0.00180 0.00412 0.00034
O27 0.00115 -0.00336 -0.00111
O28 0.01093 -0.00360 0.00819
O29 -0.00547 -0.00806 0.00666
O30 0.00279 0.00298 -0.00481
O31 0.00133 -0.00946 -0.00004
O32 0.07997 0.11313 0.02262
O33 0.09724 0.00986 0.10790
O34 -0.00086 0.00006 -0.00271
O35 0.00039 0.00110 -0.00362
O36 -0.00488 -0.00709 0.00789
Si1 0.00081 0.00154 0.00016
Si2 -0.00123 -0.00024 -0.00168
Si3 0.00132 -0.00148 0.00351
Si4 -0.00281 0.00412 -0.00292
Si5 0.00282 -0.00687 0.00710
Si6 0.00058 0.00031 0.00093
Si7 -0.00082 0.00071 0.00091
Si8 0.00928 0.00592 -0.00764
Si9 -0.00261 -0.00224 0.00345
Si10 -0.66527 -0.01255 -0.02037
Si11 0.00156 0.00559 0.00015
Si12 -0.00876 0.02009 -0.00397
Ge1 -0.00187 0.00007 0.00000
Ge2 0.00112 0.00163 0.00113
Ge3 0.13250 0.01532 0.02127
Ge4 -0.00481 0.00079 0.00901
Sn1 -0.01025 0.01495 0.00451
Sn2 0.00198 0.00057 0.00045
Sn3 -0.00357 0.00101 0.00307
Sn4 0.02334 -0.01147 0.01098

Si10 moved by -0.01500 -0.00002 -0.00003
O1 0.00069 -0.00072 0.00020
O2 -0.00227 -0.00400 -0.00047
O3 -0.00105 0.00462 0.00121
O4 -0.00138 0.00031 -0.00277
O5 0.00104 0.00716 0.00947
O6 -0.00207 -0.00793 -0.01023
O7 -0.00138 0.00149 0.00042
O8 0.00201 0.00333 0.00146
O9 0.00172 -0.00540 -0.00050
O10 0.00504 -0.00008 0.00569
O11 -0.00365 -0.00480 0.00641
O12 0.00263 0.00468 -0.00534
O13 0.00341 -0.01272 0.00064
O14 -0.00402 0.01899 0.00067
O15 0.00191 -0.00133 0.00315
O16 -0.00108 0.00131 0.00119
O17 0.00027 -0.00314 -0.00114
O18 0.00094 0.00069 0.00209
O19 0.00145 -0.00201 0.00095
O20 -0.16998 -0.03778 0.15009
O21 0.01328 0.01185 0.00510
O22 -0.00116 0.00027 -0.00386
O23 0.01097 0.00605 0.02058
O24 -0.00231 0.00259 0.00175
O25 -0.19905 0.13803 -0.00832
O26 0.00012 0.00011 0.00196
O27 -0.00027 0.00010 0.00079
O28 -0.00812 0.00705 -0.00160
O29 0.00556 0.00475 -0.00105
O30 0.00097 0.00312 -0.00291
O31 0.00273 -0.00978 0.00242
O32 -0.08321 -0.09670 -0.02331
O33 -0.09574 -0.01063 -0.11051
O34 -0.00001 0.00010 -0.00073
O35 -0.00021 0.00092 -0.00260
O36 0.00478 0.00479 -0.00102
Si1 0.00095 0.00171 -0.00235
Si2 -0.00133 0.00073 -0.00414
Si3 0.00118 -0.00147 0.00062
Si4 -0.00392 0.00279 -0.00527
Si5 0.00273 -0.00722 0.00419
Si6 0.00083 0.00032 -0.00240
Si7 -0.00032 0.00107 -0.00211
Si8 -0.00592 -0.00391 0.00131
Si9 -0.00105 -0.00410 0.00309
Si10 0.66148 0.03160 0.01160
Si11 -0.00290 0.00007 -0.00462
Si12 0.00805 -0.02495 0.00652
Ge1 -0.00057 -0.00219 0.00020
Ge2 -0.00300 0.00334 -0.00224
Ge3 -0.13071 -0.01985 -0.02170
Ge4 0.00438 0.00030 -0.00654
Sn1 0.00664 -0.01517 -0.00255
Sn2 0.00190 0.00051 -0.00131
Sn3 -0.00345 0.00146 0.00164
Sn4 -0.01753 0.00971 -0.01386

Si10 moved by -0.00073 0.01498 0.00001
O1 0.00005 0.00005 -0.00071
O2 -0.00207 -0.00393 -0.00105
O3 -0.00099 0.00442 0.00065
O4 -0.00200 -0.00153 -0.00387
O5 0.00094 0.00682 0.00843
O6 -0.00202 -0.00792 -0.01129
O7 -0.00161 0.00159 -0.00017
O8 0.00237 0.00369 0.00071
O9 0.00163 -0.00525 0.00002
O10 0.00485 -0.00011 0.00524
O11 -0.00354 -0.00466 0.00600
O12 0.00209 0.00364 -0.00477
O13 0.00377 -0.01341 -0.00015
O14 -0.00402 0.01883 0.00023
O15 0.00153 -0.00129 0.00234
O16 -0.00603 0.00598 0.00068
O17 -0.00025 -0.00018 0.00107
O18 0.00137 0.00120 0.00152
O19 0.00059 -0.00261 -0.00408
O20 0.04638 0.06250 -0.03311
O21 0.00178 -0.02342 -0.00783
O22 -0.00095 -0.00007 -0.00066
O23 0.00298 0.00356 0.03009
O24 0.00136 -0.02907 -0.02191
O25 -0.15577 0.16683 -0.00864
O26 0.00344 0.00209 -0.00466
O27 0.00174 -0.00789 -0.00168
O28 0.02215 -0.02782 0.01232
O29 -0.01159 -0.02947 0.01018
O30 -0.00014 0.00299 -0.00064
O31 0.00113 -0.00171 0.00058
O32 0.11112 0.34797 0.04909
O33 0.00664 0.06844 0.02893
O34 -0.00061 0.00043 -0.00416
O35 -0.00053 -0.00042 -0.00207
O36 -0.00147 -0.01115 0.00375
Si1 0.00087 0.00157 -0.00141
Si2 -0.00180 0.00021 -0.00227
Si3 0.00123 -0.00142 0.00189
Si4 -0.00313 0.00438 -0.00452
Si5 0.00278 -0.00704 0.00536
Si6 0.00073 0.00034 -0.00101
Si7 -0.00020 -0.00008 -0.00077
Si8 0.00431 0.04532 0.00718
Si9 -0.00100 0.00095 0.00155
Si10 -0.00338 -0.72089 -0.02612
Si11 0.00060 -0.00909 -0.01645
Si12 -0.00616 0.11901 -0.00213
Ge1 -0.00077 0.00104 -0.00295
Ge2 -0.00214 -0.00173 0.00664
Ge3 -0.02019 0.03432 -0.04413
Ge4 -0.00513 0.01307 0.01588
Sn1 0.00443 0.00459 0.01880
Sn2 0.00226 0.00173 -0.00018
Sn3 -0.00314 0.00014 0.00250
Sn4 0.00554 -0.01553 -0.00827

Si10 moved by 0.00073 -0.01498 -0.00001
O1 0.00071 -0.00094 0.00011
O2 -0.00197 -0.00384 -0.00125
O3 -0.00098 0.00428 0.00030
O4 -0.00203 0.00104 -0.00368
O5 0.00113 0.00702 0.00788
O6 -0.00186 -0.00821 -0.01172
O7 -0.00168 0.00164 -0.00036
O8 0.00228 0.00339 0.00070
O9 0.00205 -0.00610 -0.00204
O10 0.00485 -0.00007 0.00507
O11 -0.00352 -0.00471 0.00573
O12 0.00314 0.00494 -0.00599
O13 0.00319 -0.01267 0.00015
O14 -0.00403 0.01885 0.00010
O15 0.00177 -0.00147 0.00213
O16 0.00278 -0.00398 -0.00161
O17 -0.00161 -0.00246 -0.00379
O18 0.00110 0.00076 0.00130
O19 0.00145 -0.00081 0.00257
O20 -0.04625 -0.06448 0.03145
O21 -0.00213 0.02798 0.00891
O22 -0.00423 -0.00159 -0.00726
O23 -0.00333 0.00572 -0.01566
O24 -0.00313 0.02065 0.01118
O25 0.16725 -0.17329 0.00930
O26 -0.00148 0.00218 0.00692
O27 -0.00086 0.00461 0.00131
O28 -0.01911 0.03107 -0.00562
O29 0.01160 0.02617 -0.00457
O30 0.00389 0.00310 -0.00708
O31 0.00293 -0.01751 0.00182
O32 -0.10007 -0.30257 -0.04465
O33 -0.00425 -0.06741 -0.02518
O34 -0.00026 -0.00026 0.00071
O35 0.00071 0.00244 -0.00417
O36 0.00135 0.00879 0.00324
Si1 0.00089 0.00169 -0.00077
Si2 -0.00076 0.00028 -0.00355
Si3 0.00127 -0.00153 0.00225
Si4 -0.00361 0.00251 -0.00366
Si5 0.00277 -0.00704 0.00595
Si6 0.00068 0.00029 -0.00043
Si7 -0.00094 0.00187 -0.00041
Si8 -0.00103 -0.04327 -0.01366
Si9 -0.00266 -0.00725 0.00502
Si10 -0.02518 0.69328 0.02091
Si11 -0.00194 0.01478 0.01194
Si12 0.00598 -0.12272 0.00488
Ge1 -0.00164 -0.00320 0.00319
Ge2 0.00027 0.00663 -0.00773
Ge3 0.02203 -0.03715 0.04291
Ge4 0.00466 -0.01199 -0.01324
Sn1 -0.00797 -0.00473 -0.01714
Sn2 0.00161 -0.00065 -0.00066
Sn3 -0.00388 0.00233 0.00222
Sn4 0.00004 0.01360 0.00568

Si10 moved by -0.00082 -0.00140 0.01491
O1 -0.00204 0.00015 -0.00682
O2 0.00052 -0.00260 -0.00791
O3 -0.00040 0.00172 -0.00712
O4 -0.00499 0.00005 -0.00944
O5 0.00191 0.00534 -0.00505
O6 -0.00067 -0.00978 -0.02499
O7 -0.00427 0.00288 -0.00706
O8 0.00476 0.00449 -0.00585
O9 0.00267 -0.00870 -0.00854
O10 0.00288 -0.00010 -0.00036
O11 -0.00221 -0.00343 0.00019
O12 0.00421 0.00711 -0.01084
O13 0.00337 -0.01445 -0.00465
O14 -0.00408 0.01728 -0.00485
O15 -0.00039 -0.00251 -0.00700
O16 -0.00275 -0.00194 -0.00922
O17 0.00388 0.00674 -0.00924
O18 0.00408 0.00369 -0.00586
O19 0.00033 -0.00217 -0.00239
O20 -0.16445 -0.04736 0.22419
O21 0.00227 0.03068 0.02722
O22 -0.00500 0.00054 -0.01091
O23 0.00321 0.01042 0.00032
O24 -0.00178 0.00156 0.00825
O25 0.02794 -0.00989 0.06601
O26 0.00027 -0.00169 -0.00029
O27 -0.00022 0.00152 -0.00296
O28 0.00587 0.00446 0.01875
O29 -0.00306 -0.00514 0.01839
O30 0.00418 0.00508 -0.01006
O31 0.00064 -0.01498 -0.00587
O32 0.00525 0.01133 0.05263
O33 0.10691 0.02128 0.30264
O34 -0.00245 -0.00118 -0.00951
O35 0.00276 0.00470 -0.00990
O36 -0.01116 -0.01631 0.02282
Si1 0.00006 0.00055 0.01217
Si2 -0.00057 0.00067 0.00973
Si3 0.00207 -0.00153 0.01647
Si4 -0.00238 0.00496 0.00940
Si5 0.00324 -0.00511 0.02074
Si6 -0.00049 0.00002 0.01594
Si7 -0.00224 0.00163 0.01568
Si8 0.00680 -0.00273 -0.04900
Si9 -0.00286 -0.00887 0.01515
Si10 0.04109 0.04894 -0.67182
Si11 -0.00013 0.00373 0.01834
Si12 -0.00450 -0.00396 -0.02595
Ge1 -0.00241 -0.00369 0.01257
Ge2 0.00059 0.00997 0.00993
Ge3 -0.03352 -0.05968 -0.01682
Ge4 0.00428 -0.00040 -0.00447
Sn1 -0.00334 0.03564 0.02035
Sn2 0.00092 -0.00020 0.00732
Sn3 -0.00423 0.00125 0.01049
Sn4 0.01963 -0.01996 0.01906

Si10 moved by 0.00082 0.00140 -0.01491
O1 0.00278 -0.00103 0.00621
O2 -0.00457 -0.00517 0.00562
O3 -0.00158 0.00698 0.00808
O4 0.00097 -0.00054 0.00190
O5 0.00016 0.00850 0.02137
O6 -0.00320 -0.00635 0.00197
O7 0.00098 0.00035 0.00653
O8 -0.00010 0.00259 0.00725
O9 0.00101 -0.00264 0.00653
O10 0.00681 -0.00009 0.01067
O11 -0.00485 -0.00593 0.01154
O12 0.00101 0.00144 0.00008
O13 0.00359 -0.01165 0.00465
O14 -0.00397 0.02040 0.00519
O15 0.00369 -0.00026 0.01147
O16 -0.00054 0.00399 0.00820
O17 -0.00577 -0.00950 0.00658
O18 -0.00161 -0.00173 0.00868
O19 0.00174 -0.00128 0.00094
O20 0.14756 0.03962 -0.21286
O21 -0.00274 -0.02596 -0.02600
O22 -0.00018 -0.00215 0.00298
O23 -0.00366 -0.00107 0.01438
O24 0.00003 -0.00998 -0.01879
O25 -0.03253 0.01283 -0.06680
O26 0.00165 0.00588 0.00263
O27 0.00109 -0.00474 0.00266
O28 -0.00310 -0.00088 -0.01222
O29 0.00314 0.00187 -0.01284
O30 -0.00042 0.00104 0.00235
O31 0.00337 -0.00429 0.00821
O32 -0.00851 0.00003 -0.05459
O33 -0.11958 -0.02591 -0.32734
O34 0.00158 0.00133 0.00608
O35 -0.00258 -0.00267 0.00368
O36 0.01113 0.01409 -0.01606
Si1 0.00170 0.00270 -0.01434
Si2 -0.00197 -0.00017 -0.01552
Si3 0.00043 -0.00142 -0.01233
Si4 -0.00436 0.00195 -0.01757
Si5 0.00231 -0.00897 -0.00943
Si6 0.00190 0.00061 -0.01739
Si7 0.00110 0.00014 -0.01686
Si8 -0.00341 0.00465 0.04275
Si9 -0.00079 0.00249 -0.00860
Si10 -0.00569 -0.03879 0.69054
Si11 -0.00121 0.00183 -0.02283
Si12 0.00370 -0.00106 0.02847
Ge1 0.00000 0.00157 -0.01237
Ge2 -0.00245 -0.00494 -0.01106
Ge3 0.03504 0.05639 0.01526
Ge4 -0.00468 0.00150 0.00683
Sn1 -0.00035 -0.03630 -0.01869
Sn2 0.00295 0.00129 -0.00818
Sn3 -0.00278 0.00123 -0.00577
Sn4 -0.01424 0.01818 -0.02186

Si11 moved by 0.01500 0.00002 0.00003
O1 0.00027 -0.00039 -0.00058
O2 -0.00193 -0.00392 -0.00150
O3 -0.00073 0.00428 -0.00048
O4 -0.00210 -0.00026 -0.00403
O5 0.00110 0.00680 0.00748
O6 -0.00198 -0.00812 -0.01192
O7 -0.00169 0.00139 -0.00049
O8 0.00242 0.00359 0.00043
O9 0.00186 -0.00579 -0.00134
O10 0.00472 0.00035 0.00464
O11 -0.00339 -0.00426 0.00635
O12 0.00266 0.00433 -0.00565
O13 0.00348 -0.01312 -0.00022
O14 -0.00425 0.01866 0.00001
O15 0.00374 -0.00308 0.00162
O16 -0.00171 0.00099 -0.00084
O17 -0.00084 -0.00127 -0.00165
O18 0.00184 0.00039 -0.00130
O19 -0.00175 0.00179 -0.00100
O20 -0.00088 -0.00069 0.00128
O21 0.00069 0.00093 -0.00232
O22 0.30475 -0.00427 0.11959
O23 0.04075 0.01683 0.02319
O24 -0.00101 -0.00275 -0.00537
O25 -0.00113 -0.00011 0.00054
O26 0.00782 0.00738 -0.00049
O27 -0.01756 0.00968 0.00456
O28 0.00139 0.00155 0.00294
O29 0.00006 -0.00164 0.00252
O30 0.15915 0.09966 -0.13538
O31 0.07079 -0.09930 0.01700
O32 -0.00142 0.00725 -0.00126
O33 0.00031 -0.00016 0.00085
O34 0.00350 0.00246 0.00400
O35 -0.01319 0.01470 -0.01059
O36 0.00015 -0.00089 0.00284
Si1 -0.00094 -0.00048 0.00056
Si2 -0.00124 0.00025 -0.00229
Si3 0.00163 -0.00118 0.00275
Si4 -0.00333 0.00357 -0.00337
Si5 0.00352 -0.00682 0.00603
Si6 0.00052 0.00065 0.00017
Si7 -0.00062 0.00087 0.00009
Si8 0.00191 0.00103 -0.00215
Si9 0.15348 -0.03602 0.00877
Si10 0.00308 0.00112 0.00206
Si11 -0.70185 -0.00957 -0.02222
Si12 -0.00037 -0.00257 0.00199
Ge1 -0.00124 -0.00110 0.00071
Ge2 -0.01252 -0.00178 -0.00689
Ge3 0.00062 -0.00640 -0.01105
Ge4 0.00340 -0.00325 0.00242
Sn1 -0.00187 -0.00038 0.00124
Sn2 -0.00395 -0.00112 -0.00044
Sn3 0.00114 0.01098 0.00919
Sn4 0.00271 -0.00077 -0.00104

Si11 moved by -0.01500 -0.00002 -0.00003
O1 0.00048 -0.00049 -0.00002
O2 -0.00211 -0.00384 -0.00080
O3 -0.00124 0.00442 0.00143
O4 -0.00193 -0.00023 -0.00352
O5 0.00097 0.00704 0.00883
O6 -0.00190 -0.00802 -0.01109
O7 -0.00160 0.00184 -0.00004
O8 0.00223 0.00350 0.00099
O9 0.00182 -0.00556 -0.00068
O10 0.00497 -0.00054 0.00567
O11 -0.00367 -0.00510 0.00538
O12 0.00256 0.00423 -0.00512
O13 0.00349 -0.01296 0.00023
O14 -0.00379 0.01902 0.00032
O15 -0.00043 0.00031 0.00284
O16 -0.00154 0.00105 -0.00005
O17 -0.00106 -0.00142 -0.00107
O18 0.00064 0.00158 0.00411
O19 0.00369 -0.00509 -0.00049
O20 -0.00067 -0.00290 -0.00162
O21 -0.00121 0.00386 0.00341
O22 -0.27973 0.00094 -0.11255
O23 -0.04052 -0.00582 -0.00532
O24 -0.00074 -0.00574 -0.00531
O25 -0.00060 0.00103 -0.00058
O26 -0.00581 -0.00309 0.00277
O27 0.01829 -0.01258 -0.00483
O28 0.00149 0.00194 0.00369
O29 -0.00002 -0.00172 0.00315
O30 -0.16224 -0.10147 0.13800
O31 -0.06509 0.07983 -0.01454
O32 -0.00073 0.00751 0.00014
O33 0.00081 0.00012 0.00026
O34 -0.00433 -0.00225 -0.00740
O35 0.01317 -0.01270 0.00431
O36 -0.00025 -0.00140 0.00405
Si1 0.00270 0.00373 -0.00273
Si2 -0.00131 0.00024 -0.00352
Si3 0.00087 -0.00177 0.00140
Si4 -0.00341 0.00334 -0.00480
Si5 0.00203 -0.00726 0.00528
Si6 0.00088 -0.00002 -0.00161
Si7 -0.00052 0.00091 -0.00126
Si8 0.00150 0.00094 -0.00422
Si9 -0.15638 0.02867 -0.00083
Si10 -0.00139 -0.00155 0.00039
Si11 0.67470 0.02415 -0.01245
Si12 -0.00040 -0.00225 0.00048
Ge1 -0.00118 -0.00105 -0.00047
Ge2 0.01048 0.00665 0.00583
Ge3 0.00084 0.00312 0.00981
Ge4 -0.00367 0.00412 0.00003
Sn1 -0.00172 0.00009 0.00060
Sn2 0.00777 0.00218 -0.00041
Sn3 -0.00817 -0.00850 -0.00444
Sn4 0.00293 -0.00101 -0.00164

Si11 moved by -0.00073 0.01498 0.00001
O1 -0.00013 -0.00018 -0.00160
O2 -0.00153 -0.00378 -0.00256
O3 -0.00064 0.00392 -0.00166
O4 -0.00241 -0.00043 -0.00489
O5 0.00124 0.00653 0.00542
O6 -0.00171 -0.00830 -0.01391
O7 -0.00213 0.00132 -0.00158
O8 0.00280 0.00377 -0.00055
O9 0.00195 -0.00620 -0.00237
O10 0.00402 0.00095 0.00417
O11 -0.00269 -0.00288 0.00498
O12 0.00280 0.00449 -0.00643
O13 0.00348 -0.01336 -0.00097
O14 -0.00421 0.01820 -0.00062
O15 0.00304 -0.00539 -0.00074
O16 -0.00233 0.00125 -0.00212
O17 -0.00031 -0.00077 -0.00242
O18 0.00466 0.00558 -0.00343
O19 0.01068 -0.02940 0.00134
O20 0.00898 0.00914 -0.00546
O21 0.00223 -0.00472 -0.00812
O22 -0.04294 0.06550 -0.01549
O23 0.00851 0.12628 0.14316
O24 -0.00266 -0.01058 0.00093
O25 -0.00740 0.00639 -0.01269
O26 -0.01683 -0.02406 0.00965
O27 -0.00004 -0.02399 -0.00612
O28 0.00288 -0.00068 0.00431
O29 -0.00165 -0.00354 0.00359
O30 0.09114 0.11643 -0.09583
O31 -0.09634 0.35664 -0.04729
O32 0.00060 0.01125 0.00307
O33 -0.00099 0.00166 -0.00199
O34 -0.00892 -0.01938 -0.02353
O35 -0.00764 -0.01031 0.00759
O36 0.00043 -0.00162 0.00157
Si1 -0.00026 -0.00223 0.00305
Si2 -0.00115 0.00025 -0.00016
Si3 0.00178 -0.00072 0.00460
Si4 -0.00317 0.00398 -0.00116
Si5 0.00292 -0.00704 0.00748
Si6 0.00039 0.00072 0.00282
Si7 -0.00083 0.00082 0.00248
Si8 0.00233 0.00749 0.00169
Si9 0.01629 0.02225 -0.01700
Si10 0.00347 -0.01214 0.00125
Si11 0.02665 -0.74467 0.01548
Si12 -0.00079 -0.00059 -0.00576
Ge1 -0.00134 -0.00107 0.00237
Ge2 0.01934 0.11273 0.01070
Ge3 -0.01283 -0.00802 0.03283
Ge4 0.00034 0.04578 -0.00265
Sn1 -0.00154 -0.00003 0.00319
Sn2 0.00082 0.01828 -0.00028
Sn3 -0.00119 -0.00344 0.01168
Sn4 0.00281 -0.00203 -0.00004

Si11 moved by 0.00073 -0.01498 -0.00001
O1 0.00088 -0.00070 0.00099
O2 -0.00250 -0.00398 0.00025
O3 -0.00133 0.00478 0.00260
O4 -0.00162 -0.00006 -0.00267
O5 0.00084 0.00731 0.01087
O6 -0.00216 -0.00784 -0.00912
O7 -0.00116 0.00192 0.00104
O8 0.00186 0.00332 0.00196
O9 0.00174 -0.00515 0.00034
O10 0.00567 -0.00114 0.00613
O11 -0.00437 -0.00649 0.00675
O12 0.00243 0.00408 -0.00434
O13 0.00348 -0.01272 0.00097
O14 -0.00383 0.01947 0.00095
O15 0.00023 0.00264 0.00520
O16 -0.00092 0.00080 0.00122
O17 -0.00158 -0.00191 -0.00031
O18 -0.00217 -0.00358 0.00624
O19 -0.00868 0.02633 -0.00276
O20 -0.01058 -0.01270 0.00503
O21 -0.00275 0.00946 0.00921
O22 0.03454 -0.06607 0.00623
O23 -0.00927 -0.11767 -0.13532
O24 0.00093 0.00210 -0.01155
O25 0.00566 -0.00545 0.01259
O26 0.01872 0.02821 -0.00736
O27 0.00083 0.02063 0.00570
O28 0.00001 0.00416 0.00233
O29 0.00168 0.00018 0.00209
O30 -0.09118 -0.11049 0.09184
O31 0.08910 -0.33997 0.04392
O32 -0.00273 0.00357 -0.00417
O33 0.00212 -0.00169 0.00305
O34 0.00801 0.01946 0.02003
O35 0.00772 0.01211 -0.01377
O36 -0.00054 -0.00068 0.00533
Si1 0.00201 0.00548 -0.00523
Si2 -0.00140 0.00025 -0.00563
Si3 0.00072 -0.00223 -0.00042
Si4 -0.00357 0.00293 -0.00699
Si5 0.00263 -0.00703 0.00384
Si6 0.00102 -0.00010 -0.00423
Si7 -0.00031 0.00096 -0.00363
Si8 0.00108 -0.00550 -0.00806
Si9 -0.01988 -0.02791 0.02386
Si10 -0.00186 0.01163 0.00130
Si11 -0.00883 0.71263 -0.00989
Si12 0.00002 -0.00427 0.00817
Ge1 -0.00109 -0.00108 -0.00212
Ge2 -0.02141 -0.10661 -0.01194
Ge3 0.01447 0.00482 -0.03413
Ge4 -0.00074 -0.04480 0.00503
Sn1 -0.00205 -0.00025 -0.00134
Sn2 0.00305 -0.01714 -0.00050
Sn3 -0.00576 0.00577 -0.00697
Sn4 0.00284 0.00024 -0.00263

Si11 moved by -0.00082 -0.00140 0.01491
O1 -0.00214 0.00070 -0.00695
O2 0.00034 -0.00283 -0.00748
O3 -0.00020 0.00118 -0.00795
O4 -0.00401 -0.00071 -0.00921
O5 0.00196 0.00515 -0.00497
O6 -0.00061 -0.00961 -0.02522
O7 -0.00384 0.00264 -0.00650
O8 0.00481 0.00467 -0.00585
O9 0.00250 -0.00867 -0.00819
O10 0.00285 0.00087 -0.00052
O11 -0.00180 -0.00362 -0.00072
O12 0.00367 0.00554 -0.01077
O13 0.00338 -0.01432 -0.00481
O14 -0.00415 0.01820 -0.00458
O15 0.00048 -0.00297 -0.00546
O16 -0.00402 0.00056 -0.00932
O17 0.00205 0.00140 -0.00750
O18 -0.00073 -0.00074 -0.00743
O19 0.00188 0.00309 0.01032
O20 0.01174 0.00644 -0.01490
O21 0.00446 -0.01094 -0.01311
O22 0.12202 -0.01335 0.10213
O23 0.00432 0.12860 0.29946
O24 -0.00408 -0.00526 0.00718
O25 -0.00696 0.00381 -0.01622
O26 -0.00012 0.00598 0.01126
O27 0.00712 0.02139 0.03918
O28 0.00204 0.00020 0.00176
O29 -0.00141 -0.00244 0.00152
O30 -0.16156 -0.11538 0.20535
O31 0.02123 -0.08300 0.06658
O32 -0.00027 0.01646 -0.00248
O33 -0.00270 0.00126 -0.01185
O34 0.00668 0.00303 0.01811
O35 0.00823 0.01763 -0.00940
O36 0.00192 -0.00024 -0.00276
Si1 0.00012 0.00057 0.01534
Si2 -0.00053 0.00011 0.01092
Si3 0.00187 -0.00185 0.01514
Si4 -0.00247 0.00548 0.01024
Si5 0.00292 -0.00645 0.02155
Si6 -0.00076 0.00110 0.01569
Si7 -0.00222 0.00121 0.01565
Si8 0.00234 0.00779 0.00943
Si9 -0.03543 -0.06004 -0.02476
Si10 0.00278 -0.01318 0.02056
Si11 0.04106 0.09826 -0.71694
Si12 -0.00021 -0.00892 -0.00313
Ge1 -0.00189 -0.00156 0.01234
Ge2 -0.00744 -0.00950 -0.02834
Ge3 -0.02022 0.01459 0.07295
Ge4 0.00737 -0.00171 -0.02834
Sn1 -0.00181 0.00063 0.00981
Sn2 0.00246 -0.01286 0.00148
Sn3 -0.00551 0.01479 0.00504
Sn4 0.00246 -0.00317 0.00666

Si11 moved by 0.00082 0.00140 -0.01491
O1 0.00289 -0.00159 0.00634
O2 -0.00438 -0.00494 0.00518
O3 -0.00177 0.00750 0.00888
O4 -0.00001 0.00022 0.00166
O5 0.00011 0.00868 0.02127
O6 -0.00326 -0.00652 0.00218
O7 0.00056 0.00058 0.00598
O8 -0.00015 0.00241 0.00726
O9 0.00118 -0.00268 0.00616
O10 0.00684 -0.00103 0.01082
O11 -0.00524 -0.00574 0.01243
O12 0.00155 0.00302 0.00001
O13 0.00358 -0.01176 0.00481
O14 -0.00390 0.01950 0.00492
O15 0.00283 0.00019 0.00996
O16 0.00077 0.00148 0.00843
O17 -0.00394 -0.00409 0.00478
O18 0.00311 0.00264 0.01015
O19 0.00013 -0.00640 -0.01175
O20 -0.01344 -0.01003 0.01460
O21 -0.00496 0.01575 0.01414
O22 -0.12493 0.01186 -0.11119
O23 -0.00603 -0.13416 -0.30748
O24 0.00237 -0.00328 -0.01800
O25 0.00525 -0.00286 0.01627
O26 0.00210 -0.00170 -0.00902
O27 -0.00626 -0.02460 -0.03961
O28 0.00083 0.00328 0.00484
O29 0.00146 -0.00092 0.00412
O30 0.15239 0.11192 -0.20432
O31 -0.01706 0.06191 -0.06303
O32 -0.00186 -0.00178 0.00135
O33 0.00384 -0.00131 0.01297
O34 -0.00747 -0.00284 -0.02135
O35 -0.00818 -0.01569 0.00337
O36 -0.00201 -0.00204 0.00963
Si1 0.00163 0.00264 -0.01742
Si2 -0.00203 0.00038 -0.01672
Si3 0.00062 -0.00110 -0.01102
Si4 -0.00427 0.00143 -0.01840
Si5 0.00262 -0.00766 -0.01022
Si6 0.00216 -0.00044 -0.01712
Si7 0.00108 0.00058 -0.01681
Si8 0.00107 -0.00585 -0.01576
Si9 0.03154 0.05354 0.03098
Si10 -0.00117 0.01283 -0.01815
Si11 -0.03032 -0.06554 0.72732
Si12 -0.00056 0.00419 0.00572
Ge1 -0.00054 -0.00059 -0.01209
Ge2 0.00559 0.01433 0.02719
Ge3 0.02202 -0.01863 -0.07502
Ge4 -0.00777 0.00277 0.03092
Sn1 -0.00179 -0.00093 -0.00798
Sn2 0.00142 0.01390 -0.00241
Sn3 -0.00146 -0.01223 -0.00045
Sn4 0.00318 0.00140 -0.00934

Si12 moved by 0.01500 0.00002 0.00003
O1 0.00031 -0.00068 -0.00066
O2 -0.00187 -0.00380 -0.00158
O3 -0.00096 0.00420 -0.00002
O4 -0.00213 0.00018 -0.00434
O5 0.00100 0.00684 0.00755
O6 -0.00182 -0.00823 -0.01248
O7 -0.00181 0.00171 -0.00069
O8 0.00246 0.00351 0.00021
O9 0.00205 -0.00589 -0.00213
O10 0.00472 -0.00010 0.00478
O11 -0.00344 -0.00461 0.00548
O12 0.00256 0.00472 -0.00482
O13 0.00324 -0.01328 -0.00024
O14 -0.00402 0.01871 -0.00017
O15 0.00150 -0.00141 0.00165
O16 0.00072 -0.00092 -0.00138
O17 0.00102 -0.00173 -0.00460
O18 0.00142 0.00114 0.00094
O19 0.00031 -0.00170 -0.00109
O20 0.00498 0.00272 -0.00142
O21 -0.01785 0.01334 0.00497
O22 -0.00256 -0.00114 -0.00428
O23 -0.00050 0.00577 0.00816
O24 0.04199 0.01069 0.01859
O25 -0.00332 0.00267 0.00014
O26 0.00160 0.00368 0.00235
O27 0.00188 -0.00354 -0.00377
O28 0.28783 -0.00818 0.10918
O29 0.16095 0.09626 -0.13618
O30 0.00180 0.00302 -0.00411
O31 0.00176 -0.00933 0.00051
O32 0.05678 -0.06470 0.01057
O33 0.00426 0.00272 0.00534
O34 -0.00078 0.00004 -0.00165
O35 0.00034 0.00128 -0.00394
O36 -0.01311 0.01231 -0.00388
Si1 0.00082 0.00156 -0.00021
Si2 -0.00084 0.00054 -0.00197
Si3 0.00130 -0.00146 0.00302
Si4 -0.00263 0.00386 -0.00339
Si5 0.00281 -0.00687 0.00672
Si6 0.00066 0.00024 0.00030
Si7 -0.00083 0.00130 0.00061
Si8 0.15512 -0.02882 0.00170
Si9 -0.00151 -0.00266 0.00480
Si10 -0.00751 -0.00647 -0.00400
Si11 -0.00066 0.00242 -0.00210
Si12 -0.67548 -0.03101 0.00193
Ge1 -0.00322 -0.00346 0.00130
Ge2 0.00161 0.00318 0.00072
Ge3 0.00354 -0.00394 -0.00104
Ge4 -0.00211 -0.00481 -0.00582
Sn1 -0.00833 -0.00107 0.00083
Sn2 0.00186 0.00029 0.00013
Sn3 -0.00363 0.00128 0.00283
Sn4 0.00771 0.00970 0.00665

Si12 moved by -0.01500 -0.00002 -0.00003
O1 0.00045 -0.00020 0.00005
O2 -0.00217 -0.00396 -0.00072
O3 -0.00101 0.00450 0.00097
O4 -0.00190 -0.00067 -0.00321
O5 0.00107 0.00700 0.00876
O6 -0.00205 -0.00790 -0.01053
O7 -0.00148 0.00153 0.00016
O8 0.00219 0.00357 0.00122
O9 0.00163 -0.00546 0.00011
O10 0.00498 -0.00008 0.00553
O11 -0.00362 -0.00476 0.00625
O12 0.00267 0.00384 -0.00594
O13 0.00373 -0.01280 0.00025
O14 -0.00402 0.01897 0.00051
O15 0.00180 -0.00135 0.00282
O16 -0.00399 0.00298 0.00050
O17 -0.00293 -0.00095 0.00189
O18 0.00105 0.00083 0.00187
O19 0.00179 -0.00175 -0.00030
O20 -0.00671 -0.00641 0.00104
O21 0.01743 -0.00885 -0.00389
O22 -0.00263 -0.00049 -0.00365
O23 0.00025 0.00360 0.00620
O24 -0.04455 -0.02065 -0.03246
O25 0.00174 -0.00189 -0.00007
O26 0.00025 0.00053 -0.00012
O27 -0.00105 0.00032 0.00349
O28 -0.31644 0.01428 -0.11727
O29 -0.15409 -0.09188 0.13157
O30 0.00197 0.00308 -0.00363
O31 0.00230 -0.00992 0.00186
O32 -0.06056 0.08094 -0.01192
O33 -0.00318 -0.00284 -0.00430
O34 -0.00008 0.00011 -0.00181
O35 -0.00016 0.00074 -0.00229
O36 0.01321 -0.01458 0.01083
Si1 0.00094 0.00169 -0.00196
Si2 -0.00173 -0.00005 -0.00384
Si3 0.00120 -0.00149 0.00112
Si4 -0.00411 0.00304 -0.00478
Si5 0.00274 -0.00721 0.00459
Si6 0.00074 0.00039 -0.00174
Si7 -0.00031 0.00049 -0.00179
Si8 -0.15250 0.03179 -0.00944
Si9 -0.00216 -0.00370 0.00175
Si10 0.00921 0.00617 0.00646
Si11 -0.00069 0.00325 -0.00234
Si12 0.70224 0.01510 0.03027
Ge1 0.00081 0.00132 -0.00106
Ge2 -0.00357 0.00178 -0.00176
Ge3 -0.00197 0.00086 -0.00014
Ge4 0.00190 0.00589 0.00830
Sn1 0.00479 0.00079 0.00102
Sn2 0.00201 0.00080 -0.00099
Sn3 -0.00339 0.00119 0.00190
Sn4 -0.00204 -0.01151 -0.00937

Si12 moved by -0.00073 0.01498 0.00001
O1 0.00003 -0.00087 -0.00151
O2 -0.00154 -0.00361 -0.00243
O3 -0.00090 0.00390 -0.00092
O4 -0.00294 0.00086 -0.00480
O5 0.00118 0.00672 0.00586
O6 -0.00166 -0.00850 -0.01423
O7 -0.00217 0.00191 -0.00159
O8 0.00274 0.00356 -0.00057
O9 0.00225 -0.00632 -0.00319
O10 0.00446 -0.00022 0.00407
O11 -0.00330 -0.00450 0.00482
O12 0.00349 0.00632 -0.00615
O13 0.00323 -0.01351 -0.00069
O14 -0.00401 0.01846 -0.00083
O15 0.00092 -0.00115 0.00055
O16 0.00033 -0.00331 -0.00285
O17 0.00238 0.00399 -0.00610
O18 0.00185 0.00157 0.00018
O19 -0.00413 0.00241 -0.01323
O20 -0.02100 -0.02975 0.01055
O21 -0.00098 -0.02015 -0.00547
O22 -0.00125 -0.00310 -0.00305
O23 -0.00167 -0.00130 0.01322
O24 0.01283 0.11649 0.13161
O25 0.01060 -0.03154 0.00104
O26 0.01011 0.01299 -0.00343
O27 0.00281 -0.00780 -0.00819
O28 -0.04309 0.06608 -0.01005
O29 0.08996 0.10911 -0.09012
O30 0.00030 0.00127 -0.00325
O31 0.00375 -0.00599 0.00496
O32 -0.07608 0.35008 -0.04014
O33 -0.00951 -0.02336 -0.02359
O34 -0.00156 0.00145 -0.00383
O35 0.00055 0.00059 -0.00493
O36 -0.00745 -0.01236 0.01360
Si1 0.00071 0.00155 0.00125
Si2 -0.00078 0.00099 -0.00081
Si3 0.00138 -0.00148 0.00489
Si4 -0.00301 0.00342 -0.00236
Si5 0.00291 -0.00651 0.00862
Si6 0.00053 0.00010 0.00240
Si7 -0.00100 0.00162 0.00274
Si8 0.01788 0.02801 -0.02348
Si9 -0.00123 0.00291 0.00778
Si10 0.02361 0.12140 0.01277
Si11 -0.00083 0.00471 -0.00861
Si12 0.00253 -0.72566 0.01079
Ge1 -0.00271 -0.00529 0.00364
Ge2 0.00119 -0.00845 -0.00037
Ge3 0.00131 0.04326 -0.00558
Ge4 -0.01444 -0.00441 0.03477
Sn1 -0.00292 0.01777 0.00154
Sn2 0.00221 0.00054 0.00175
Sn3 -0.00345 0.00021 0.00365
Sn4 0.00556 -0.00512 0.00928

Si12 moved by 0.00073 -0.01498 -0.00001
O1 0.00074 -0.00002 0.00092
O2 -0.00250 -0.00415 0.00015
O3 -0.00107 0.00480 0.00189
O4 -0.00108 -0.00134 -0.00275
O5 0.00089 0.00712 0.01047
O6 -0.00221 -0.00764 -0.00876
O7 -0.00112 0.00132 0.00107
O8 0.00191 0.00352 0.00200
O9 0.00143 -0.00503 0.00118
O10 0.00523 0.00003 0.00625
O11 -0.00376 -0.00487 0.00692
O12 0.00174 0.00224 -0.00462
O13 0.00374 -0.01256 0.00070
O14 -0.00404 0.01922 0.00117
O15 0.00239 -0.00161 0.00394
O16 -0.00356 0.00533 0.00198
O17 -0.00430 -0.00673 0.00338
O18 0.00061 0.00039 0.00265
O19 0.00624 -0.00587 0.01190
O20 0.01947 0.02628 -0.01099
O21 0.00048 0.02510 0.00671
O22 -0.00396 0.00147 -0.00490
O23 0.00140 0.01066 0.00107
O24 -0.01379 -0.12413 -0.13598
O25 -0.01223 0.03215 -0.00104
O26 -0.00821 -0.00881 0.00574
O27 -0.00198 0.00463 0.00791
O28 0.04910 -0.06387 0.01791
O29 -0.08635 -0.11233 0.09221
O30 0.00347 0.00484 -0.00450
O31 0.00030 -0.01332 -0.00260
O32 0.08328 -0.37391 0.04419
O33 0.01072 0.02346 0.02483
O34 0.00070 -0.00131 0.00043
O35 -0.00037 0.00145 -0.00130
O36 0.00744 0.01030 -0.00675
Si1 0.00105 0.00171 -0.00344
Si2 -0.00178 -0.00049 -0.00503
Si3 0.00112 -0.00147 -0.00077
Si4 -0.00374 0.00346 -0.00582
Si5 0.00264 -0.00758 0.00266
Si6 0.00088 0.00053 -0.00387
Si7 -0.00014 0.00017 -0.00394
Si8 -0.01452 -0.02674 0.01679
Si9 -0.00243 -0.00929 -0.00123
Si10 -0.02180 -0.12310 -0.01011
Si11 -0.00052 0.00100 0.00425
Si12 -0.02055 0.76132 -0.01768
Ge1 0.00030 0.00314 -0.00339
Ge2 -0.00308 0.01349 -0.00077
Ge3 0.00034 -0.04649 0.00446
Ge4 0.01407 0.00539 -0.03220
Sn1 -0.00068 -0.01812 0.00021
Sn2 0.00165 0.00053 -0.00262
Sn3 -0.00358 0.00227 0.00106
Sn4 0.00002 0.00350 -0.01196

Si12 moved by -0.00082 -0.00140 0.01491
O1 -0.00173 0.00042 -0.00659
O2 0.00073 -0.00245 -0.00838
O3 -0.00037 0.00155 -0.00750
O4 -0.00412 0.00074 -0.00954
O5 0.00210 0.00534 -0.00627
O6 -0.00059 -0.01002 -0.02556
O7 -0.00449 0.00304 -0.00757
O8 0.00470 0.00439 -0.00572
O9 0.00279 -0.00952 -0.00981
O10 0.00276 -0.00028 -0.00063
O11 -0.00219 -0.00341 0.00001
O12 0.00425 0.00552 -0.01214
O13 0.00322 -0.01350 -0.00482
O14 -0.00404 0.01716 -0.00515
O15 -0.00105 -0.00201 -0.00750
O16 -0.00312 -0.00050 -0.00845
O17 -0.00342 -0.00407 -0.01110
O18 0.00449 0.00420 -0.00608
O19 -0.00389 0.00019 -0.01627
O20 -0.00175 0.00230 0.01107
O21 0.00580 0.02577 0.04018
O22 -0.00216 -0.00204 -0.00560
O23 -0.00367 0.00380 0.02062
O24 0.01798 0.12874 0.29841
O25 0.00064 0.00458 0.01146
O26 0.01418 0.01072 -0.01322
O27 0.00520 -0.01434 -0.01333
O28 0.12272 -0.01419 0.10670
O29 -0.14805 -0.10653 0.20132
O30 0.00059 0.00255 -0.00533
O31 0.00256 -0.00069 -0.00081
O32 0.01299 -0.06123 0.06407
O33 0.00829 0.00405 0.02202
O34 -0.00325 0.00097 -0.01396
O35 0.00220 0.00216 -0.00973
O36 0.00792 0.01435 -0.00142
Si1 -0.00002 0.00066 0.01255
Si2 -0.00063 -0.00010 0.01017
Si3 0.00207 -0.00161 0.01742
Si4 -0.00269 0.00409 0.01216
Si5 0.00334 -0.00487 0.02135
Si6 -0.00056 -0.00010 0.01712
Si7 -0.00270 0.00265 0.01621
Si8 -0.03224 -0.05393 -0.03225
Si9 -0.00123 0.00314 0.01594
Si10 -0.00598 -0.01489 -0.02732
Si11 0.00011 -0.00425 -0.00671
Si12 0.01971 0.06896 -0.71121
Ge1 -0.00222 -0.00226 0.01794
Ge2 -0.00016 -0.00915 0.01937
Ge3 0.00725 -0.00505 -0.03236
Ge4 -0.02128 0.01848 0.07441
Sn1 -0.00076 -0.01304 0.00174
Sn2 0.00166 0.00127 0.00892
Sn3 -0.00355 -0.00114 0.01096
Sn4 0.00162 0.01342 0.00018

Si12 moved by 0.00082 0.00140 -0.01491
O1 0.00248 -0.00129 0.00598
O2 -0.00478 -0.00532 0.00610
O3 -0.00161 0.00715 0.00847
O4 0.00011 -0.00126 0.00200
O5 -0.00004 0.00849 0.02260
O6 -0.00329 -0.00610 0.00256
O7 0.00120 0.00019 0.00704
O8 -0.00004 0.00270 0.00713
O9 0.00088 -0.00181 0.00783
O10 0.00693 0.00009 0.01095
O11 -0.00487 -0.00595 0.01172
O12 0.00096 0.00303 0.00140
O13 0.00374 -0.01259 0.00481
O14 -0.00400 0.02052 0.00548
O15 0.00435 -0.00075 0.01198
O16 -0.00014 0.00256 0.00753
O17 0.00163 0.00148 0.00853
O18 -0.00203 -0.00223 0.00890
O19 0.00599 -0.00368 0.01483
O20 0.00007 -0.00597 -0.01141
O21 -0.00637 -0.02095 -0.03893
O22 -0.00303 0.00042 -0.00230
O23 0.00338 0.00562 -0.00613
O24 -0.01707 -0.12278 -0.28755
O25 -0.00229 -0.00380 -0.01145
O26 -0.01215 -0.00650 0.01540
O27 -0.00440 0.01111 0.01311
O28 -0.12163 0.01756 -0.09870
O29 0.16097 0.11259 -0.20449
O30 0.00317 0.00356 -0.00237
O31 0.00148 -0.01850 0.00319
O32 -0.01524 0.07808 -0.06635
O33 -0.00724 -0.00414 -0.02113
O34 0.00239 -0.00081 0.01050
O35 -0.00203 -0.00015 0.00353
O36 -0.00788 -0.01654 0.00811
Si1 0.00178 0.00259 -0.01474
Si2 -0.00192 0.00060 -0.01595
Si3 0.00043 -0.00133 -0.01329
Si4 -0.00406 0.00284 -0.02035
Si5 0.00221 -0.00921 -0.01006
Si6 0.00197 0.00073 -0.01858
Si7 0.00157 -0.00090 -0.01740
Si8 0.03587 0.05602 0.02619
Si9 -0.00244 -0.00948 -0.00944
Si10 0.00758 0.01462 0.02989
Si11 -0.00145 0.00983 0.00217
Si12 -0.03431 -0.10054 0.69951
Ge1 -0.00017 0.00017 -0.01783
Ge2 -0.00176 0.01405 -0.02038
Ge3 -0.00558 0.00177 0.03103
Ge4 0.02080 -0.01663 -0.07114
Sn1 -0.00285 0.01277 0.00019
Sn2 0.00221 -0.00017 -0.00977
Sn3 -0.00346 0.00360 -0.00624
Sn4 0.00395 -0.01530 -0.00270

Ge1 moved by 0.01500 0.00002 0.00003
O1 0.00138 0.00100 0.00158
O2 -0.00359 -0.00490 -0.00035
O3 -0.00143 0.00538 0.00184
O4 0.06960 -0.10407 0.02158
O5 -0.01486 0.00407 0.02205
O6 -0.00085 -0.01046 -0.01433
O7 -0.00095 0.00134 0.00093
O8 0.00044 0.00335 -0.00014
O9 0.02791 0.00735 0.02303
O10 0.00472 0.00005 0.00518
O11 -0.00337 -0.00455 0.00585
O12 0.26904 0.09414 0.02462
O13 -0.00866 -0.02817 0.00410
O14 -0.00397 0.01813 0.00014
O15 0.00186 -0.00144 0.00277
O16 -0.00369 -0.00228 -0.00162
O17 0.04587 0.05032 -0.08278
O18 0.00110 0.00095 0.00182
O19 0.00112 -0.00176 -0.00048
O20 -0.00098 -0.00189 0.00036
O21 -0.00048 0.00246 0.00095
O22 -0.00250 -0.00080 -0.00371
O23 -0.00020 0.00476 0.00774
O24 -0.00064 -0.00410 -0.00510
O25 -0.00063 0.00050 0.00022
O26 0.00089 0.00210 0.00143
O27 0.00044 -0.00156 0.00013
O28 0.00089 0.00247 0.00457
O29 0.00072 -0.00130 0.00131
O30 0.00180 0.00301 -0.00361
O31 0.00203 -0.00955 0.00142
O32 -0.00062 0.00756 -0.00009
O33 -0.00199 -0.00048 0.00169
O34 -0.00032 0.00008 -0.00130
O35 -0.00005 0.00086 -0.00279
O36 -0.00288 -0.00157 0.00419
Si1 0.00081 0.00105 -0.00190
Si2 0.00714 0.00347 0.00263
Si3 0.00065 -0.00076 0.00136
Si4 0.12909 0.02960 -0.02633
Si5 0.00288 -0.00680 0.00630
Si6 0.00263 0.00009 -0.00437
Si7 -0.00552 -0.00012 -0.00610
Si8 0.00456 0.00157 -0.00252
Si9 -0.00179 -0.00311 0.00271
Si10 0.00014 0.00019 0.00008
Si11 -0.00070 0.00271 -0.00290
Si12 -0.00240 -0.00401 -0.00001
Ge1 -0.53588 -0.06081 0.02252
Ge2 -0.00097 0.00246 -0.00118
Ge3 0.00107 -0.00147 -0.00134
Ge4 -0.00019 0.00056 0.00062
Sn1 -0.00400 -0.00305 -0.00336
Sn2 0.00197 0.00063 -0.00082
Sn3 -0.00350 0.00123 0.00193
Sn4 0.02685 0.00558 -0.01057

Ge1 moved by -0.01500 -0.00002 -0.00003
O1 -0.00051 -0.00188 -0.00212
O2 -0.00049 -0.00289 -0.00194
O3 -0.00056 0.00335 -0.00087
O4 -0.07541 0.10982 -0.03078
O5 0.01677 0.00968 -0.00548
O6 -0.00297 -0.00573 -0.00877
O7 -0.00232 0.00189 -0.00143
O8 0.00415 0.00364 0.00156
O9 -0.02356 -0.01719 -0.02302
O10 0.00497 -0.00023 0.00512
O11 -0.00368 -0.00481 0.00587
O12 -0.23824 -0.07510 -0.03354
O13 0.01540 0.00199 -0.00412
O14 -0.00408 0.01953 0.00019
O15 0.00144 -0.00132 0.00170
O16 0.00039 0.00432 0.00077
O17 -0.04589 -0.05270 0.07964
O18 0.00137 0.00102 0.00100
O19 0.00093 -0.00167 -0.00101
O20 -0.00065 -0.00174 -0.00076
O21 -0.00010 0.00239 0.00020
O22 -0.00269 -0.00084 -0.00423
O23 -0.00007 0.00462 0.00664
O24 -0.00108 -0.00441 -0.00560
O25 -0.00104 0.00040 -0.00018
O26 0.00104 0.00215 0.00087
O27 0.00045 -0.00169 -0.00047
O28 0.00197 0.00103 0.00207
O29 -0.00066 -0.00206 0.00435
O30 0.00196 0.00309 -0.00413
O31 0.00202 -0.00970 0.00096
O32 -0.00151 0.00719 -0.00104
O33 0.00307 0.00044 -0.00058
O34 -0.00055 0.00007 -0.00215
O35 0.00023 0.00117 -0.00344
O36 0.00275 -0.00074 0.00271
Si1 0.00094 0.00219 -0.00027
Si2 -0.00960 -0.00301 -0.00846
Si3 0.00184 -0.00217 0.00279
Si4 -0.13496 -0.02132 0.01790
Si5 0.00267 -0.00726 0.00505
Si6 -0.00115 0.00052 0.00276
Si7 0.00418 0.00206 0.00505
Si8 -0.00114 0.00039 -0.00385
Si9 -0.00187 -0.00323 0.00386
Si10 0.00143 -0.00061 0.00245
Si11 -0.00065 0.00296 -0.00156
Si12 0.00162 -0.00081 0.00250
Ge1 0.50658 0.03921 -0.02420
Ge2 -0.00089 0.00249 0.00008
Ge3 0.00064 -0.00181 0.00008
Ge4 -0.00025 0.00051 0.00190
Sn1 0.00041 0.00271 0.00511
Sn2 0.00191 0.00045 -0.00003
Sn3 -0.00353 0.00124 0.00279
Sn4 -0.02106 -0.00758 0.00803

Ge1 moved by -0.00073 0.01498 0.00001
O1 0.01400 -0.02122 0.00026
O2 -0.00430 -0.00448 0.00442
O3 -0.00300 0.00968 0.00156
O4 -0.11958 0.21295 -0.04984
O5 0.00626 0.01824 0.03834
O6 0.00124 -0.01534 -0.02535
O7 -0.00025 0.00150 0.00444
O8 -0.00442 -0.01474 0.00071
O9 0.01294 0.09786 0.11976
O10 0.00390 -0.00038 0.00343
O11 -0.00263 -0.00438 0.00412
O12 0.09345 0.07043 -0.00571
O13 0.00857 -0.04762 0.00381
O14 -0.00405 0.01355 -0.00020
O15 0.00190 -0.00167 0.00455
O16 0.00158 -0.01570 0.00019
O17 0.04199 0.12385 -0.15693
O18 0.00156 0.00171 0.00101
O19 0.00110 -0.00171 -0.00049
O20 -0.00116 -0.00229 0.00021
O21 -0.00006 0.00241 -0.00157
O22 -0.00249 -0.00084 -0.00377
O23 -0.00010 0.00458 0.00751
O24 -0.00050 -0.00373 -0.00503
O25 -0.00028 -0.00153 0.00047
O26 0.00091 0.00217 0.00143
O27 0.00041 -0.00155 0.00000
O28 0.00041 0.00661 0.00512
O29 0.00165 0.00169 0.00070
O30 0.00180 0.00298 -0.00370
O31 0.00205 -0.00960 0.00141
O32 -0.00164 0.00783 0.00079
O33 0.00854 -0.01171 -0.00173
O34 -0.00033 0.00016 -0.00132
O35 -0.00016 0.00068 -0.00283
O36 -0.00053 -0.00224 -0.00336
Si1 0.00046 -0.00060 -0.00005
Si2 0.00092 0.04579 -0.00442
Si3 0.00244 0.00264 -0.00323
Si4 -0.04238 0.02186 -0.04745
Si5 0.00276 -0.00126 0.01416
Si6 0.00558 -0.00882 -0.01803
Si7 -0.01075 0.05967 0.03736
Si8 0.00217 -0.00632 0.00531
Si9 -0.00179 -0.00303 0.00288
Si10 0.00197 0.00195 -0.00102
Si11 -0.00070 0.00285 -0.00266
Si12 -0.00267 -0.00666 -0.00044
Ge1 -0.01738 -0.57319 0.07813
Ge2 -0.00095 0.00242 -0.00116
Ge3 0.00053 0.00027 -0.00075
Ge4 -0.00013 0.00033 0.00071
Sn1 -0.00824 0.02547 0.01254
Sn2 0.00180 0.00116 -0.00107
Sn3 -0.00368 0.00039 0.00184
Sn4 0.01123 0.01694 -0.01512

Ge1 moved by 0.00073 -0.01498 -0.00001
O1 -0.01333 0.02040 -0.00073
O2 0.00027 -0.00327 -0.00673
O3 0.00102 -0.00100 -0.00064
O4 0.10344 -0.19855 0.03765
O5 -0.00411 -0.00435 -0.02206
O6 -0.00506 -0.00089 0.00230
O7 -0.00305 0.00174 -0.00499
O8 0.00903 0.02176 0.00080
O9 -0.01009 -0.11134 -0.12851
O10 0.00579 0.00019 0.00687
O11 -0.00442 -0.00499 0.00760
O12 -0.08782 -0.06323 -0.00490
O13 -0.00185 0.02177 -0.00385
O14 -0.00399 0.02413 0.00053
O15 0.00139 -0.00109 -0.00009
O16 -0.00475 0.01778 -0.00111
O17 -0.04626 -0.12756 0.16110
O18 0.00092 0.00025 0.00179
O19 0.00094 -0.00171 -0.00100
O20 -0.00047 -0.00134 -0.00063
O21 -0.00052 0.00244 0.00271
O22 -0.00270 -0.00080 -0.00417
O23 -0.00016 0.00480 0.00686
O24 -0.00122 -0.00478 -0.00569
O25 -0.00141 0.00241 -0.00043
O26 0.00103 0.00208 0.00086
O27 0.00048 -0.00170 -0.00035
O28 0.00245 -0.00309 0.00151
O29 -0.00159 -0.00502 0.00497
O30 0.00197 0.00313 -0.00404
O31 0.00201 -0.00965 0.00096
O32 -0.00050 0.00690 -0.00192
O33 -0.00736 0.01158 0.00276
O34 -0.00055 0.00000 -0.00213
O35 0.00035 0.00135 -0.00342
O36 0.00046 0.00002 0.01022
Si1 0.00130 0.00387 -0.00209
Si2 -0.00342 -0.04547 -0.00147
Si3 0.00006 -0.00560 0.00738
Si4 0.03568 -0.01515 0.03917
Si5 0.00280 -0.01281 -0.00284
Si6 -0.00416 0.00941 0.01663
Si7 0.00953 -0.05783 -0.03936
Si8 0.00123 0.00820 -0.01166
Si9 -0.00187 -0.00331 0.00370
Si10 -0.00035 -0.00236 0.00359
Si11 -0.00065 0.00283 -0.00178
Si12 0.00190 0.00184 0.00292
Ge1 0.03016 0.56070 -0.07282
Ge2 -0.00091 0.00254 0.00008
Ge3 0.00118 -0.00355 -0.00048
Ge4 -0.00031 0.00073 0.00182
Sn1 0.00456 -0.02580 -0.01066
Sn2 0.00207 -0.00009 0.00024
Sn3 -0.00334 0.00208 0.00289
Sn4 -0.00578 -0.01855 0.01260

Ge1 moved by -0.00082 -0.00140 0.01491
O1 0.01885 -0.01718 0.01860
O2 0.00006 -0.00063 -0.00829
O3 -0.00119 0.00148 -0.00834
O4 0.03370 -0.05239 0.04990
O5 0.00200 0.01528 0.01077
O6 0.00147 -0.01709 -0.02394
O7 -0.00410 0.00370 -0.00679
O8 -0.00766 -0.01705 0.01077
O9 0.02073 0.09913 0.21520
O10 0.00326 -0.00082 0.00030
O11 -0.00271 -0.00409 0.00057
O12 -0.00470 -0.00697 0.04021
O13 0.00317 -0.00747 0.01024
O14 -0.00374 0.01746 -0.00386
O15 -0.00044 -0.00197 -0.00660
O16 0.00463 0.01607 0.03105
O17 -0.08466 -0.18300 0.32593
O18 0.00414 0.00349 -0.00580
O19 -0.00115 -0.00064 -0.00658
O20 0.00127 -0.00064 -0.00589
O21 -0.00045 -0.00050 -0.00450
O22 -0.00444 -0.00122 -0.00898
O23 0.00079 0.00305 -0.00320
O24 -0.00009 -0.00650 -0.01727
O25 -0.00294 0.00333 -0.00493
O26 0.00308 0.00325 -0.00460
O27 0.00083 -0.00351 -0.00674
O28 0.00119 -0.00193 -0.00344
O29 -0.00184 -0.00504 -0.00315
O30 0.00330 0.00373 -0.00889
O31 0.00197 -0.01073 -0.00314
O32 -0.00056 0.00758 -0.00610
O33 -0.00655 0.01067 -0.00523
O34 -0.00257 -0.00014 -0.01022
O35 0.00258 0.00372 -0.00965
O36 -0.00070 -0.00584 0.00610
Si1 -0.00001 0.00255 0.01260
Si2 -0.00549 0.00248 -0.04834
Si3 0.00145 -0.00384 0.01591
Si4 -0.00209 -0.01943 -0.02927
Si5 0.00348 -0.00395 0.01853
Si6 0.00222 -0.00380 0.01722
Si7 -0.01938 0.06284 0.01098
Si8 0.00251 0.01047 0.00210
Si9 -0.00261 -0.00393 0.01491
Si10 0.00059 -0.00354 0.01369
Si11 -0.00011 0.00509 0.01031
Si12 0.00108 0.00160 0.01982
Ge1 0.06280 0.14674 -0.65343
Ge2 -0.00002 0.00210 0.01193
Ge3 -0.00039 -0.00292 0.01240
Ge4 -0.00176 0.00004 0.01521
Sn1 -0.00236 -0.00456 -0.01257
Sn2 0.00124 0.00000 0.00729
Sn3 -0.00402 0.00042 0.01013
Sn4 -0.01371 -0.03489 0.00703

Ge1 moved by 0.00082 0.00140 -0.01491
O1 -0.01815 0.01635 -0.01923
O2 -0.00410 -0.00717 0.00603
O3 -0.00078 0.00725 0.00932
O4 -0.03732 0.05169 -0.05640
O5 0.00004 -0.00153 0.00532
O6 -0.00529 0.00093 0.00079
O7 0.00081 -0.00047 0.00628
O8 0.01232 0.02412 -0.00937
O9 -0.01886 -0.12181 -0.23047
O10 0.00642 0.00064 0.00999
O11 -0.00434 -0.00527 0.01114
O12 0.00727 0.01445 -0.05098
O13 0.00373 -0.01846 -0.01036
O14 -0.00431 0.02019 0.00418
O15 0.00373 -0.00079 0.01108
O16 -0.00786 -0.01399 -0.03184
O17 0.07406 0.16349 -0.30666
O18 -0.00167 -0.00152 0.00862
O19 0.00320 -0.00278 0.00510
O20 -0.00290 -0.00299 0.00551
O21 -0.00014 0.00530 0.00564
O22 -0.00075 -0.00042 0.00105
O23 -0.00106 0.00633 0.01760
O24 -0.00163 -0.00200 0.00654
O25 0.00127 -0.00245 0.00502
O26 -0.00115 0.00099 0.00690
O27 0.00005 0.00026 0.00640
O28 0.00170 0.00541 0.01004
O29 0.00183 0.00164 0.00875
O30 0.00046 0.00237 0.00116
O31 0.00208 -0.00852 0.00552
O32 -0.00157 0.00723 0.00498
O33 0.00768 -0.01073 0.00641
O34 0.00169 0.00030 0.00679
O35 -0.00240 -0.00169 0.00342
O36 0.00057 0.00346 0.00086
Si1 0.00177 0.00067 -0.01479
Si2 0.00292 -0.00204 0.04250
Si3 0.00107 0.00094 -0.01180
Si4 -0.00465 0.02639 0.02181
Si5 0.00207 -0.01011 -0.00715
Si6 -0.00085 0.00443 -0.01875
Si7 0.01813 -0.06132 -0.01223
Si8 0.00094 -0.00840 -0.00851
Si9 -0.00105 -0.00241 -0.00835
Si10 0.00097 0.00306 -0.01124
Si11 -0.00124 0.00058 -0.01477
Si12 -0.00185 -0.00646 -0.01721
Ge1 -0.05211 -0.11890 0.64369
Ge2 -0.00185 0.00285 -0.01303
Ge3 0.00209 -0.00033 -0.01369
Ge4 0.00131 0.00103 -0.01269
Sn1 -0.00118 0.00426 0.01424
Sn2 0.00263 0.00109 -0.00814
Sn3 -0.00300 0.00205 -0.00541
Sn4 0.01921 0.03282 -0.00964

Ge2 moved by 0.01500 0.00002 0.00003
O1 0.00018 -0.00035 -0.00083
O2 -0.00176 -0.00368 -0.00177
O3 -0.00088 0.00418 0.00008
O4 -0.00217 -0.00028 -0.00420
O5 0.00112 0.00681 0.00714
O6 -0.00191 -0.00826 -0.01254
O7 -0.00193 0.00189 -0.00069
O8 0.00252 0.00362 0.00019
O9 0.00189 -0.00591 -0.00156
O10 0.00443 -0.00057 0.00447
O11 -0.00354 -0.00513 0.00591
O12 0.00270 0.00438 -0.00581
O13 0.00348 -0.01314 -0.00039
O14 -0.00393 0.01850 -0.00039
O15 0.00099 -0.00160 0.00078
O16 -0.00184 0.00101 -0.00114
O17 -0.00072 -0.00112 -0.00182
O18 -0.00035 0.00250 0.00119
O19 0.15476 -0.13421 -0.00271
O20 -0.00015 0.00012 -0.00091
O21 0.00052 0.00054 -0.00065
O22 0.00589 -0.00417 0.00009
O23 0.00217 -0.00250 -0.00031
O24 -0.01214 -0.00665 -0.01535
O25 -0.00141 0.00082 -0.00174
O26 0.14555 0.02694 -0.14491
O27 -0.01204 -0.01080 -0.00462
O28 0.00027 0.00067 0.00354
O29 0.00071 -0.00181 0.00209
O30 -0.00388 -0.00328 -0.00009
O31 0.07940 0.10283 0.02981
O32 -0.00194 0.00786 -0.00150
O33 0.00011 0.00001 -0.00036
O34 0.06894 0.00599 0.10199
O35 -0.00453 -0.00456 0.00104
O36 0.00019 -0.00117 0.00304
Si1 0.00020 0.00246 -0.00118
Si2 -0.00123 0.00025 -0.00179
Si3 0.00127 -0.00192 0.00316
Si4 -0.00330 0.00359 -0.00295
Si5 0.00321 -0.00639 0.00661
Si6 0.00053 0.00008 0.00054
Si7 -0.00070 0.00094 0.00068
Si8 0.00093 0.00217 -0.00295
Si9 0.00704 0.00135 0.00023
Si10 0.00286 -0.00131 0.00283
Si11 -0.01224 0.02293 -0.00763
Si12 0.00221 -0.00016 0.00244
Ge1 -0.00125 -0.00111 0.00107
Ge2 -0.54401 -0.02720 -0.00255
Ge3 -0.00370 -0.00153 0.00728
Ge4 0.11767 0.02138 0.02123
Sn1 -0.00172 -0.00009 0.00167
Sn2 -0.00572 0.01419 0.00197
Sn3 0.01449 -0.00793 0.01309
Sn4 0.00277 -0.00115 -0.00081

Ge2 moved by -0.01500 -0.00002 -0.00003
O1 0.00057 -0.00053 0.00022
O2 -0.00228 -0.00409 -0.00053
O3 -0.00109 0.00451 0.00086
O4 -0.00186 -0.00021 -0.00335
O5 0.00096 0.00702 0.00915
O6 -0.00196 -0.00788 -0.01050
O7 -0.00136 0.00133 0.00015
O8 0.00214 0.00347 0.00122
O9 0.00179 -0.00544 -0.00047
O10 0.00526 0.00040 0.00583
O11 -0.00351 -0.00422 0.00580
O12 0.00253 0.00419 -0.00496
O13 0.00349 -0.01295 0.00038
O14 -0.00412 0.01918 0.00072
O15 0.00237 -0.00121 0.00375
O16 -0.00141 0.00103 0.00024
O17 -0.00117 -0.00156 -0.00091
O18 0.00288 -0.00053 0.00162
O19 -0.16298 0.14275 0.00101
O20 -0.00147 -0.00373 0.00051
O21 -0.00109 0.00430 0.00178
O22 -0.01101 0.00255 -0.00799
O23 -0.00241 0.01182 0.01466
O24 0.01055 -0.00180 0.00457
O25 -0.00027 0.00008 0.00179
O26 -0.13587 -0.02022 0.13644
O27 0.01275 0.00766 0.00428
O28 0.00260 0.00283 0.00308
O29 -0.00066 -0.00154 0.00356
O30 0.00761 0.00934 -0.00758
O31 -0.07467 -0.12514 -0.02813
O32 -0.00020 0.00689 0.00037
O33 0.00102 -0.00006 0.00144
O34 -0.07060 -0.00551 -0.10275
O35 0.00472 0.00659 -0.00724
O36 -0.00029 -0.00112 0.00385
Si1 0.00158 0.00077 -0.00095
Si2 -0.00133 0.00025 -0.00400
Si3 0.00123 -0.00102 0.00100
Si4 -0.00344 0.00331 -0.00520
Si5 0.00233 -0.00770 0.00472
Si6 0.00088 0.00056 -0.00195
Si7 -0.00044 0.00085 -0.00184
Si8 0.00247 -0.00022 -0.00341
Si9 -0.01067 -0.00774 0.00628
Si10 -0.00126 0.00089 -0.00031
Si11 0.01083 -0.01711 0.00313
Si12 -0.00297 -0.00465 0.00008
Ge1 -0.00117 -0.00105 -0.00081
Ge2 0.54475 0.01924 0.01121
Ge3 0.00538 -0.00176 -0.00851
Ge4 -0.11808 -0.01919 -0.01949
Sn1 -0.00188 -0.00020 0.00018
Sn2 0.00960 -0.01318 -0.00295
Sn3 -0.02169 0.01042 -0.00821
Sn4 0.00288 -0.00064 -0.00186

Ge2 moved by -0.00073 0.01498 0.00001
O1 0.00043 -0.00048 -0.00016
O2 -0.00203 -0.00375 -0.00107
O3 -0.00118 0.00468 0.00150
O4 -0.00201 -0.00026 -0.00367
O5 0.00097 0.00705 0.00846
O6 -0.00204 -0.00815 -0.01111
O7 -0.00187 0.00213 -0.00055
O8 0.00226 0.00349 0.00085
O9 0.00183 -0.00557 -0.00079
O10 0.00499 -0.00130 0.00526
O11 -0.00408 -0.00551 0.00660
O12 0.00260 0.00431 -0.00522
O13 0.00349 -0.01305 0.00010
O14 -0.00375 0.01852 0.00005
O15 -0.00272 0.00395 0.00384
O16 -0.00169 0.00108 -0.00026
O17 -0.00082 -0.00110 -0.00118
O18 0.00119 0.00158 0.00358
O19 -0.15448 0.16256 0.00069
O20 0.00081 -0.00244 -0.00559
O21 0.00082 -0.00337 -0.00068
O22 0.01588 -0.02974 0.00365
O23 0.00227 -0.01816 -0.00713
O24 0.00347 -0.00352 0.01510
O25 -0.00129 -0.00027 -0.00319
O26 0.03617 0.04407 -0.01857
O27 0.00211 -0.02748 -0.00741
O28 0.00302 0.00247 0.00636
O29 -0.00176 -0.00178 0.00588
O30 -0.00882 -0.02303 0.00237
O31 0.10868 0.24920 0.05060
O32 -0.00167 0.01481 -0.00117
O33 0.00034 0.00035 -0.00195
O34 0.00018 0.04417 0.01626
O35 -0.00074 -0.00901 -0.00420
O36 -0.00066 -0.00243 0.00443
Si1 0.00104 0.00373 -0.00415
Si2 -0.00130 0.00031 -0.00318
Si3 0.00074 -0.00164 0.00253
Si4 -0.00337 0.00343 -0.00447
Si5 0.00310 -0.00603 0.00518
Si6 0.00100 -0.00055 -0.00109
Si7 -0.00051 0.00090 -0.00100
Si8 0.00254 0.00464 -0.00489
Si9 -0.00021 0.04165 0.01437
Si10 -0.00016 -0.00435 0.00823
Si11 -0.00482 0.11090 -0.00409
Si12 0.00023 -0.01345 -0.01141
Ge1 -0.00122 -0.00114 -0.00029
Ge2 0.01632 -0.56962 -0.03713
Ge3 -0.00320 0.01061 0.01244
Ge4 -0.01981 0.02639 -0.04513
Sn1 -0.00150 0.00099 0.00117
Sn2 0.00802 0.00236 0.01703
Sn3 0.00007 -0.01118 -0.00465
Sn4 0.00313 -0.00195 -0.00118

Ge2 moved by 0.00073 -0.01498 -0.00001
O1 0.00033 -0.00041 -0.00044
O2 -0.00202 -0.00402 -0.00123
O3 -0.00079 0.00402 -0.00054
O4 -0.00202 -0.00023 -0.00389
O5 0.00110 0.00679 0.00785
O6 -0.00183 -0.00799 -0.01191
O7 -0.00142 0.00110 0.00002
O8 0.00239 0.00359 0.00056
O9 0.00185 -0.00578 -0.00123
O10 0.00471 0.00111 0.00505
O11 -0.00298 -0.00387 0.00513
O12 0.00262 0.00426 -0.00555
O13 0.00348 -0.01303 -0.00009
O14 -0.00429 0.01917 0.00028
O15 0.00602 -0.00666 0.00068
O16 -0.00156 0.00096 -0.00063
O17 -0.00107 -0.00158 -0.00154
O18 0.00125 0.00034 -0.00076
O19 0.14477 -0.15859 -0.00233
O20 -0.00247 -0.00121 0.00523
O21 -0.00140 0.00822 0.00185
O22 -0.02123 0.02836 -0.01164
O23 -0.00248 0.02746 0.02155
O24 -0.00512 -0.00488 -0.02584
O25 -0.00037 0.00114 0.00327
O26 -0.03587 -0.04104 0.02229
O27 -0.00150 0.02447 0.00714
O28 -0.00015 0.00104 0.00025
O29 0.00182 -0.00156 -0.00023
O30 0.01261 0.02907 -0.01004
O31 -0.11611 -0.29026 -0.05331
O32 -0.00047 -0.00008 0.00003
O33 0.00080 -0.00040 0.00305
O34 -0.00205 -0.04469 -0.02210
O35 0.00092 0.01111 -0.00212
O36 0.00056 0.00015 0.00247
Si1 0.00071 -0.00046 0.00198
Si2 -0.00125 0.00019 -0.00263
Si3 0.00176 -0.00131 0.00162
Si4 -0.00337 0.00347 -0.00371
Si5 0.00245 -0.00804 0.00614
Si6 0.00041 0.00117 -0.00035
Si7 -0.00063 0.00089 -0.00017
Si8 0.00087 -0.00273 -0.00150
Si9 -0.00328 -0.04811 -0.00776
Si10 0.00176 0.00398 -0.00573
Si11 0.00278 -0.10612 -0.00069
Si12 -0.00100 0.00861 0.01395
Ge1 -0.00120 -0.00102 0.00053
Ge2 0.00845 0.59181 0.04244
Ge3 0.00492 -0.01390 -0.01381
Ge4 0.01938 -0.02570 0.04769
Sn1 -0.00210 -0.00128 0.00066
Sn2 -0.00418 -0.00145 -0.01774
Sn3 -0.00704 0.01379 0.00927
Sn4 0.00252 0.00017 -0.00150

Ge2 moved by -0.00082 -0.00140 0.01491
O1 -0.00201 0.00061 -0.00667
O2 0.00045 -0.00277 -0.00777
O3 -0.00026 0.00180 -0.00733
O4 -0.00395 -0.00051 -0.00909
O5 0.00196 0.00528 -0.00488
O6 -0.00074 -0.00962 -0.02441
O7 -0.00417 0.00233 -0.00680
O8 0.00469 0.00458 -0.00561
O9 0.00248 -0.00859 -0.00810
O10 0.00220 0.00067 -0.00018
O11 -0.00180 -0.00208 0.00039
O12 0.00370 0.00555 -0.01080
O13 0.00334 -0.01428 -0.00470
O14 -0.00404 0.01716 -0.00451
O15 0.00027 -0.00458 -0.00693
O16 -0.00347 0.00005 -0.00915
O17 0.00169 0.00092 -0.00765
O18 0.00612 0.00872 -0.00835
O19 0.02281 -0.00477 0.04900
O20 -0.00134 -0.00545 -0.00206
O21 -0.00085 0.00533 -0.00217
O22 0.00175 0.00201 0.01141
O23 -0.00138 0.00965 0.01957
O24 0.00141 0.00231 -0.01365
O25 -0.00135 -0.00044 -0.00183
O26 -0.14181 -0.02539 0.19033
O27 0.00294 0.02296 0.02421
O28 -0.00101 0.00287 -0.00370
O29 0.00225 0.00034 -0.00349
O30 -0.00151 -0.00096 0.01137
O31 0.01524 0.00635 0.03788
O32 -0.00253 0.00230 -0.00749
O33 -0.00149 -0.00137 -0.00727
O34 0.10967 0.02037 0.29372
O35 -0.01058 -0.01380 0.01670
O36 0.00249 0.00230 -0.00288
Si1 -0.00043 -0.00188 0.01242
Si2 -0.00050 0.00018 0.01047
Si3 0.00203 -0.00095 0.01488
Si4 -0.00256 0.00533 0.01016
Si5 0.00318 -0.00572 0.01919
Si6 -0.00052 0.00045 0.01572
Si7 -0.00216 0.00128 0.01502
Si8 0.00067 -0.00453 0.00842
Si9 0.00396 -0.00641 -0.03981
Si10 0.00240 0.00743 0.01179
Si11 -0.00591 0.00263 -0.02885
Si12 0.00060 -0.00123 0.02234
Ge1 -0.00186 -0.00173 0.01249
Ge2 0.01120 0.01522 -0.59353
Ge3 0.00490 -0.00166 -0.00540
Ge4 -0.02750 -0.05643 -0.01592
Sn1 -0.00254 -0.00088 0.00828
Sn2 0.00108 0.03464 0.01703
Sn3 0.01083 -0.01488 0.02177
Sn4 0.00191 -0.00065 0.00640

Ge2 moved by 0.00082 0.00140 -0.01491
O1 0.00276 -0.00149 0.00606
O2 -0.00450 -0.00500 0.00549
O3 -0.00172 0.00689 0.00827
O4 -0.00008 0.00003 0.00154
O5 0.00011 0.00855 0.02119
O6 -0.00314 -0.00652 0.00139
O7 0.00089 0.00089 0.00628
O8 -0.00004 0.00251 0.00703
O9 0.00120 -0.00276 0.00607
O10 0.00748 -0.00085 0.01048
O11 -0.00525 -0.00728 0.01134
O12 0.00152 0.00302 0.00003
O13 0.00362 -0.01180 0.00470
O14 -0.00400 0.02053 0.00484
O15 0.00307 0.00184 0.01154
O16 0.00022 0.00200 0.00826
O17 -0.00358 -0.00361 0.00493
O18 -0.00366 -0.00671 0.01111
O19 -0.01861 -0.00048 -0.05001
O20 -0.00029 0.00186 0.00162
O21 0.00028 -0.00053 0.00329
O22 -0.00685 -0.00371 -0.01925
O23 0.00114 -0.00035 -0.00532
O24 -0.00295 -0.01079 0.00269
O25 -0.00033 0.00135 0.00186
O26 0.15651 0.03232 -0.19750
O27 -0.00215 -0.02612 -0.02461
O28 0.00388 0.00061 0.01033
O29 -0.00219 -0.00371 0.00913
O30 0.00524 0.00699 -0.01900
O31 -0.01027 -0.02302 -0.03465
O32 0.00044 0.01248 0.00639
O33 0.00263 0.00134 0.00835
O34 -0.09929 -0.01700 -0.27545
O35 0.01070 0.01575 -0.02279
O36 -0.00259 -0.00459 0.00977
Si1 0.00217 0.00511 -0.01455
Si2 -0.00206 0.00031 -0.01627
Si3 0.00046 -0.00200 -0.01076
Si4 -0.00418 0.00157 -0.01833
Si5 0.00238 -0.00838 -0.00787
Si6 0.00193 0.00019 -0.01715
Si7 0.00102 0.00051 -0.01619
Si8 0.00273 0.00652 -0.01480
Si9 -0.00760 0.00009 0.04624
Si10 -0.00082 -0.00792 -0.00925
Si11 0.00460 0.00328 0.02437
Si12 -0.00137 -0.00351 -0.01982
Ge1 -0.00056 -0.00043 -0.01225
Ge2 -0.04069 -0.01735 0.57839
Ge3 -0.00323 -0.00164 0.00427
Ge4 0.02711 0.05742 0.01871
Sn1 -0.00105 0.00059 -0.00644
Sn2 0.00291 -0.03327 -0.01771
Sn3 -0.01768 0.01739 -0.01694
Sn4 0.00374 -0.00113 -0.00907

Ge3 moved by 0.01500 0.00002 0.00003
O1 0.00052 -0.00053 0.00006
O2 -0.00224 -0.00399 -0.00056
O3 -0.00104 0.00460 0.00116
O4 -0.00198 -0.00033 -0.00314
O5 0.00096 0.00707 0.00935
O6 -0.00206 -0.00792 -0.01040
O7 -0.00143 0.00152 0.00031
O8 0.00210 0.00345 0.00127
O9 0.00176 -0.00531 -0.00031
O10 0.00501 -0.00015 0.00560
O11 -0.00365 -0.00480 0.00639
O12 0.00263 0.00445 -0.00488
O13 0.00357 -0.01306 0.00046
O14 -0.00401 0.01894 0.00058
O15 0.00169 -0.00112 0.00305
O16 -0.00229 0.00174 0.00073
O17 -0.00023 -0.00116 -0.00065
O18 0.00107 0.00086 0.00207
O19 -0.00011 -0.00140 -0.00166
O20 0.16467 0.14537 0.01369
O21 0.06648 -0.10424 -0.03593
O22 0.00463 0.00102 0.00116
O23 0.07407 0.01745 -0.11163
O24 -0.00306 -0.00774 -0.00860
O25 0.14732 -0.04439 0.12000
O26 0.00195 0.00201 -0.00180
O27 -0.00156 -0.00228 -0.00652
O28 -0.00368 0.00625 0.00459
O29 0.00748 0.00205 0.00645
O30 -0.00329 0.00179 0.00023
O31 0.00177 0.00025 0.00424
O32 -0.01620 0.01556 0.00202
O33 -0.01526 0.00209 0.01220
O34 -0.00001 0.00085 -0.00235
O35 -0.00019 -0.00032 -0.00350
O36 -0.00271 -0.00272 0.01367
Si1 0.00092 0.00175 -0.00233
Si2 -0.00144 0.00053 -0.00395
Si3 0.00117 -0.00147 0.00086
Si4 -0.00353 0.00329 -0.00569
Si5 0.00277 -0.00713 0.00438
Si6 0.00082 0.00029 -0.00218
Si7 -0.00031 0.00072 -0.00189
Si8 -0.00105 -0.01254 -0.02647
Si9 -0.00002 0.00329 0.00761
Si10 0.13257 -0.01443 -0.02791
Si11 -0.00072 -0.01077 -0.02461
Si12 0.00235 -0.00178 0.00778
Ge1 -0.00099 -0.00139 -0.00111
Ge2 -0.00546 -0.00178 0.00289
Ge3 -0.56130 0.00323 0.05210
Ge4 0.00826 0.00124 0.00416
Sn1 0.00572 0.00102 0.00139
Sn2 0.00188 0.00093 -0.00078
Sn3 -0.00310 0.00048 0.00177
Sn4 -0.00117 -0.00134 -0.00338

Ge3 moved by -0.01500 -0.00002 -0.00003
O1 0.00024 -0.00036 -0.00067
O2 -0.00180 -0.00377 -0.00174
O3 -0.00093 0.00410 -0.00021
O4 -0.00205 -0.00015 -0.00442
O5 0.00111 0.00677 0.00695
O6 -0.00181 -0.00822 -0.01263
O7 -0.00187 0.00171 -0.00085
O8 0.00256 0.00363 0.00014
O9 0.00193 -0.00605 -0.00172
O10 0.00468 -0.00004 0.00470
O11 -0.00341 -0.00456 0.00534
O12 0.00260 0.00411 -0.00589
O13 0.00340 -0.01303 -0.00046
O14 -0.00403 0.01874 -0.00025
O15 0.00160 -0.00164 0.00142
O16 -0.00096 0.00030 -0.00162
O17 -0.00166 -0.00153 -0.00208
O18 0.00140 0.00111 0.00074
O19 0.00213 -0.00200 0.00016
O20 -0.15561 -0.13679 -0.01408
O21 -0.06814 0.10689 0.03632
O22 -0.00977 -0.00267 -0.00908
O23 -0.07357 -0.00839 0.12918
O24 0.00132 -0.00064 -0.00207
O25 -0.15966 0.05019 -0.13094
O26 0.00000 0.00226 0.00410
O27 0.00247 -0.00092 0.00607
O28 0.00663 -0.00282 0.00202
O29 -0.00749 -0.00541 -0.00078
O30 0.00697 0.00430 -0.00789
O31 0.00226 -0.01944 -0.00184
O32 0.01419 -0.00073 -0.00317
O33 0.01623 -0.00210 -0.01109
O34 -0.00086 -0.00069 -0.00110
O35 0.00038 0.00234 -0.00276
O36 0.00265 0.00044 -0.00683
Si1 0.00084 0.00151 0.00016
Si2 -0.00111 -0.00003 -0.00185
Si3 0.00133 -0.00148 0.00330
Si4 -0.00321 0.00362 -0.00247
Si5 0.00278 -0.00695 0.00694
Si6 0.00059 0.00033 0.00076
Si7 -0.00083 0.00106 0.00072
Si8 0.00440 0.01455 0.02013
Si9 -0.00363 -0.00956 -0.00095
Si10 -0.13093 0.01506 0.02964
Si11 -0.00056 0.01641 0.02010
Si12 -0.00312 -0.00312 -0.00542
Ge1 -0.00143 -0.00077 0.00136
Ge2 0.00359 0.00670 -0.00398
Ge3 0.56329 -0.02230 -0.04391
Ge4 -0.00870 -0.00029 -0.00159
Sn1 -0.00931 -0.00133 0.00045
Sn2 0.00199 0.00014 -0.00006
Sn3 -0.00391 0.00198 0.00296
Sn4 0.00679 -0.00044 0.00071

Ge3 moved by -0.00073 0.01498 0.00001
O1 0.00057 -0.00018 0.00020
O2 -0.00214 -0.00396 -0.00084
O3 -0.00099 0.00443 0.00076
O4 -0.00132 -0.00069 -0.00377
O5 0.00099 0.00693 0.00864
O6 -0.00199 -0.00796 -0.01076
O7 -0.00151 0.00150 0.00007
O8 0.00222 0.00354 0.00110
O9 0.00175 -0.00567 -0.00052
O10 0.00492 0.00005 0.00546
O11 -0.00355 -0.00464 0.00610
O12 0.00206 0.00302 -0.00513
O13 0.00352 -0.01266 0.00008
O14 -0.00404 0.01896 0.00044
O15 0.00206 -0.00182 0.00257
O16 -0.00184 0.00333 0.00061
O17 -0.00338 -0.00464 -0.00004
O18 0.00116 0.00091 0.00152
O19 0.00317 -0.00559 0.00314
O20 0.13970 0.15132 0.01047
O21 -0.10340 0.27610 0.07997
O22 -0.00337 0.00327 -0.00510
O23 0.00995 0.03781 -0.02031
O24 -0.00373 -0.01926 -0.00099
O25 -0.07502 0.05833 -0.04059
O26 -0.00260 -0.00715 0.00389
O27 0.00268 0.00089 0.01006
O28 0.00953 -0.02074 -0.00151
O29 -0.01186 -0.01965 -0.00611
O30 0.00431 0.00501 -0.00374
O31 0.00167 -0.01041 -0.00392
O32 -0.00115 -0.02641 0.00593
O33 0.00191 0.00064 0.02913
O34 -0.00022 -0.00147 -0.00128
O35 -0.00071 0.00164 -0.00080
O36 0.00971 0.00564 -0.02505
Si1 0.00091 0.00145 -0.00147
Si2 -0.00147 -0.00041 -0.00348
Si3 0.00124 -0.00145 0.00134
Si4 -0.00324 0.00370 -0.00374
Si5 0.00270 -0.00728 0.00483
Si6 0.00073 0.00045 -0.00143
Si7 -0.00056 0.00080 -0.00156
Si8 -0.00285 0.05543 0.06523
Si9 -0.00158 -0.01263 -0.00309
Si10 0.01201 0.03688 -0.05127
Si11 -0.00542 -0.00327 0.01462
Si12 -0.00303 0.04227 0.00144
Ge1 -0.00106 0.00086 -0.00092
Ge2 -0.00062 0.01492 0.00049
Ge3 0.03109 -0.56991 -0.03452
Ge4 0.00031 0.01488 -0.01776
Sn1 -0.00825 -0.01670 -0.00081
Sn2 0.00198 0.00117 -0.00141
Sn3 -0.00372 0.00198 0.00244
Sn4 0.00176 0.00645 -0.00862

Ge3 moved by 0.00073 -0.01498 -0.00001
O1 0.00019 -0.00070 -0.00080
O2 -0.00190 -0.00381 -0.00146
O3 -0.00098 0.00426 0.00019
O4 -0.00272 0.00019 -0.00378
O5 0.00108 0.00691 0.00766
O6 -0.00188 -0.00817 -0.01227
O7 -0.00179 0.00174 -0.00060
O8 0.00243 0.00355 0.00031
O9 0.00194 -0.00568 -0.00151
O10 0.00477 -0.00023 0.00485
O11 -0.00351 -0.00473 0.00563
O12 0.00317 0.00555 -0.00563
O13 0.00344 -0.01342 -0.00008
O14 -0.00400 0.01872 -0.00011
O15 0.00123 -0.00094 0.00189
O16 -0.00143 -0.00127 -0.00151
O17 0.00150 0.00196 -0.00268
O18 0.00132 0.00106 0.00130
O19 -0.00113 0.00218 -0.00467
O20 -0.13188 -0.14958 -0.01079
O21 0.11382 -0.29307 -0.08908
O22 -0.00176 -0.00489 -0.00274
O23 -0.00917 -0.02781 0.03191
O24 0.00214 0.01088 -0.00973
O25 0.07303 -0.05877 0.04017
O26 0.00453 0.01139 -0.00168
O27 -0.00182 -0.00429 -0.01051
O28 -0.00656 0.02403 0.00812
O29 0.01193 0.01635 0.01186
O30 -0.00061 0.00107 -0.00389
O31 0.00239 -0.00868 0.00626
O32 -0.00083 0.04137 -0.00701
O33 -0.00088 -0.00056 -0.02814
O34 -0.00066 0.00163 -0.00220
O35 0.00088 0.00035 -0.00543
O36 -0.00987 -0.00796 0.03203
Si1 0.00084 0.00180 -0.00069
Si2 -0.00109 0.00091 -0.00231
Si3 0.00125 -0.00150 0.00281
Si4 -0.00350 0.00321 -0.00443
Si5 0.00284 -0.00679 0.00649
Si6 0.00068 0.00018 0.00000
Si7 -0.00058 0.00098 0.00039
Si8 0.00671 -0.05389 -0.07204
Si9 -0.00208 0.00644 0.00965
Si10 -0.01050 -0.03776 0.05379
Si11 0.00415 0.00868 -0.01930
Si12 0.00216 -0.04717 0.00086
Ge1 -0.00137 -0.00301 0.00116
Ge2 -0.00127 -0.01003 -0.00146
Ge3 -0.05112 0.58458 0.04714
Ge4 -0.00076 -0.01376 0.02049
Sn1 0.00470 0.01647 0.00272
Sn2 0.00190 -0.00007 0.00058
Sn3 -0.00330 0.00046 0.00228
Sn4 0.00391 -0.00829 0.00596

Ge3 moved by -0.00082 -0.00140 0.01491
O1 -0.00254 0.00096 -0.00789
O2 0.00084 -0.00246 -0.00876
O3 -0.00031 0.00133 -0.00811
O4 -0.00430 -0.00103 -0.01001
O5 0.00203 0.00502 -0.00679
O6 -0.00054 -0.00991 -0.02667
O7 -0.00457 0.00303 -0.00789
O8 0.00513 0.00481 -0.00674
O9 0.00255 -0.00892 -0.00891
O10 0.00268 -0.00005 -0.00107
O11 -0.00206 -0.00336 -0.00060
O12 0.00377 0.00567 -0.01134
O13 0.00342 -0.01466 -0.00552
O14 -0.00410 0.01719 -0.00549
O15 -0.00042 -0.00269 -0.00809
O16 -0.00514 0.00154 -0.01038
O17 0.00313 0.00243 -0.00788
O18 0.00404 0.00346 -0.00673
O19 0.00100 0.00060 0.00300
O20 -0.03826 -0.02186 0.05140
O21 -0.03201 0.07314 0.06607
O22 -0.01329 -0.00341 -0.02124
O23 -0.13188 -0.02993 0.33730
O24 -0.00170 0.00497 0.02751
O25 0.11820 -0.03966 0.13699
O26 -0.00372 0.00125 0.01078
O27 -0.00333 0.01453 0.00228
O28 0.00659 -0.00107 0.00931
O29 -0.00564 -0.00752 0.00887
O30 0.00927 0.00589 -0.01899
O31 0.00393 -0.03729 -0.00606
O32 -0.00518 0.02635 0.00897
O33 -0.00106 0.00899 -0.00747
O34 -0.00263 -0.00164 -0.00528
O35 0.00426 0.00803 -0.01246
O36 0.00303 -0.00682 -0.00037
Si1 0.00000 0.00054 0.01398
Si2 -0.00047 0.00021 0.01303
Si3 0.00217 -0.00158 0.01826
Si4 -0.00227 0.00603 0.01214
Si5 0.00326 -0.00498 0.02277
Si6 -0.00067 0.00011 0.01804
Si7 -0.00235 0.00103 0.01763
Si8 -0.00469 0.03626 0.00796
Si9 -0.00349 -0.01730 0.01902
Si10 0.01353 -0.04513 -0.01075
Si11 -0.01110 0.03695 0.07442
Si12 -0.00069 -0.01161 -0.03135
Ge1 -0.00197 -0.00142 0.01329
Ge2 0.00717 0.01504 -0.00403
Ge3 0.09143 0.01480 -0.63540
Ge4 0.00300 -0.01980 -0.03158
Sn1 -0.00154 0.00160 0.01417
Sn2 0.00033 -0.00283 0.00775
Sn3 -0.00500 0.00346 0.01082
Sn4 0.00215 -0.00826 0.00807

Ge3 moved by 0.00082 0.00140 -0.01491
O1 0.00330 -0.00184 0.00729
O2 -0.00488 -0.00530 0.00646
O3 -0.00166 0.00737 0.00906
O4 0.00028 0.00056 0.00246
O5 0.00004 0.00882 0.02310
O6 -0.00333 -0.00623 0.00365
O7 0.00128 0.00020 0.00735
O8 -0.00048 0.00227 0.00815
O9 0.00114 -0.00243 0.00688
O10 0.00701 -0.00013 0.01137
O11 -0.00499 -0.00601 0.01233
O12 0.00145 0.00290 0.00058
O13 0.00355 -0.01142 0.00553
O14 -0.00394 0.02049 0.00582
O15 0.00372 -0.00007 0.01256
O16 0.00190 0.00049 0.00949
O17 -0.00503 -0.00512 0.00515
O18 -0.00157 -0.00150 0.00954
O19 0.00105 -0.00400 -0.00443
O20 0.03469 0.01660 -0.05105
O21 0.03136 -0.06826 -0.06337
O22 0.00806 0.00178 0.01318
O23 0.11829 0.03713 -0.29636
O24 -0.00002 -0.01347 -0.03810
O25 -0.12792 0.04304 -0.14066
O26 0.00562 0.00298 -0.00842
O27 0.00409 -0.01764 -0.00261
O28 -0.00369 0.00448 -0.00280
O29 0.00566 0.00416 -0.00333
O30 -0.00559 0.00021 0.01143
O31 0.00015 0.01789 0.00839
O32 0.00309 -0.01148 -0.01018
O33 0.00195 -0.00907 0.00834
O34 0.00175 0.00179 0.00187
O35 -0.00408 -0.00599 0.00621
O36 -0.00316 0.00466 0.00718
Si1 0.00175 0.00271 -0.01615
Si2 -0.00209 0.00028 -0.01883
Si3 0.00033 -0.00137 -0.01411
Si4 -0.00448 0.00087 -0.02030
Si5 0.00229 -0.00911 -0.01146
Si6 0.00208 0.00052 -0.01947
Si7 0.00120 0.00076 -0.01880
Si8 0.00811 -0.03463 -0.01395
Si9 -0.00003 0.01092 -0.01236
Si10 -0.01176 0.04464 0.01373
Si11 0.00913 -0.03127 -0.07804
Si12 -0.00009 0.00679 0.03387
Ge1 -0.00045 -0.00074 -0.01304
Ge2 -0.00898 -0.01002 0.00285
Ge3 -0.06568 -0.01650 0.60790
Ge4 -0.00341 0.02076 0.03385
Sn1 -0.00203 -0.00190 -0.01234
Sn2 0.00353 0.00390 -0.00859
Sn3 -0.00202 -0.00098 -0.00610
Sn4 0.00349 0.00655 -0.01074

Ge4 moved by 0.01500 0.00002 0.00003
O1 0.00064 -0.00054 0.00040
O2 -0.00231 -0.00402 -0.00042
O3 -0.00108 0.00474 0.00136
O4 -0.00181 -0.00027 -0.00322
O5 0.00092 0.00710 0.00957
O6 -0.00206 -0.00788 -0.01000
O7 -0.00142 0.00149 0.00031
O8 0.00206 0.00343 0.00142
O9 0.00177 -0.00532 -0.00019
O10 0.00495 -0.00013 0.00594
O11 -0.00359 -0.00460 0.00650
O12 0.00248 0.00414 -0.00474
O13 0.00350 -0.01294 0.00051
O14 -0.00395 0.01888 0.00075
O15 0.00109 -0.00065 0.00360
O16 -0.00153 0.00127 0.00054
O17 -0.00112 -0.00144 -0.00061
O18 0.00182 0.00100 0.00222
O19 0.15196 -0.03702 0.13185
O20 0.00028 -0.00182 -0.00367
O21 -0.00294 0.00136 -0.00563
O22 -0.00829 0.00442 -0.00228
O23 -0.00310 0.00068 0.00364
O24 0.07470 0.00267 -0.12867
O25 -0.00193 0.00105 -0.00103
O26 0.13871 0.13466 0.01624
O27 0.07893 -0.11394 -0.03887
O28 0.00878 0.00342 0.00832
O29 -0.00527 -0.00304 0.00757
O30 0.01036 0.00680 -0.00013
O31 -0.00947 -0.00136 0.00220
O32 -0.00047 0.01788 0.00260
O33 0.00107 0.00089 -0.00025
O34 -0.01219 0.00217 0.00688
O35 -0.00254 -0.00094 0.00819
O36 -0.00041 -0.00258 0.00325
Si1 0.00113 0.00140 -0.00261
Si2 -0.00137 0.00026 -0.00437
Si3 0.00110 -0.00123 0.00064
Si4 -0.00342 0.00332 -0.00566
Si5 0.00261 -0.00723 0.00370
Si6 0.00092 0.00022 -0.00246
Si7 -0.00037 0.00080 -0.00236
Si8 0.00397 0.00785 0.00063
Si9 -0.00556 -0.01825 -0.02366
Si10 -0.00379 -0.00528 0.00502
Si11 0.00285 0.00365 0.00566
Si12 -0.00236 -0.01668 -0.02117
Ge1 -0.00118 -0.00099 -0.00139
Ge2 0.11707 -0.01198 -0.02253
Ge3 0.00933 -0.00065 0.00302
Ge4 -0.54305 0.02409 0.04428
Sn1 -0.00188 0.00037 0.00046
Sn2 0.00896 0.00195 0.00005
Sn3 -0.00675 0.00061 0.00058
Sn4 0.00325 -0.00176 -0.00199

Ge4 moved by -0.01500 -0.00002 -0.00003
O1 0.00013 -0.00034 -0.00100
O2 -0.00173 -0.00375 -0.00187
O3 -0.00089 0.00396 -0.00040
O4 -0.00222 -0.00021 -0.00432
O5 0.00115 0.00674 0.00676
O6 -0.00181 -0.00826 -0.01300
O7 -0.00187 0.00174 -0.00083
O8 0.00259 0.00366 0.00001
O9 0.00192 -0.00602 -0.00182
O10 0.00474 -0.00005 0.00438
O11 -0.00346 -0.00477 0.00524
O12 0.00274 0.00443 -0.00602
O13 0.00346 -0.01314 -0.00050
O14 -0.00410 0.01880 -0.00041
O15 0.00221 -0.00212 0.00089
O16 -0.00171 0.00077 -0.00142
O17 -0.00078 -0.00125 -0.00211
O18 0.00065 0.00096 0.00061
O19 -0.14069 0.03022 -0.12243
O20 -0.00194 -0.00182 0.00327
O21 0.00235 0.00343 0.00690
O22 0.00303 -0.00599 -0.00563
O23 0.00284 0.00856 0.01072
O24 -0.07713 -0.01101 0.11461
O25 0.00029 -0.00018 0.00110
O26 -0.14481 -0.14147 -0.01448
O27 -0.07751 0.11414 0.03981
O28 -0.00596 0.00008 -0.00170
O29 0.00539 -0.00030 -0.00198
O30 -0.00655 -0.00071 -0.00761
O31 0.01340 -0.01802 0.00018
O32 -0.00165 -0.00318 -0.00375
O33 0.00007 -0.00095 0.00135
O34 0.01148 -0.00206 -0.01023
O35 0.00270 0.00296 -0.01439
O36 0.00030 0.00030 0.00369
Si1 0.00062 0.00185 0.00043
Si2 -0.00119 0.00023 -0.00145
Si3 0.00140 -0.00172 0.00349
Si4 -0.00332 0.00358 -0.00253
Si5 0.00294 -0.00685 0.00759
Si6 0.00049 0.00041 0.00100
Si7 -0.00076 0.00098 0.00117
Si8 -0.00058 -0.00597 -0.00713
Si9 0.00194 0.01188 0.03018
Si10 0.00538 0.00489 -0.00251
Si11 -0.00419 0.00214 -0.00998
Si12 0.00156 0.01190 0.02373
Ge1 -0.00124 -0.00117 0.00162
Ge2 -0.11895 0.01585 0.02232
Ge3 -0.00762 -0.00249 -0.00434
Ge4 0.54157 -0.01094 -0.05107
Sn1 -0.00172 -0.00066 0.00136
Sn2 -0.00510 -0.00088 -0.00091
Sn3 -0.00026 0.00187 0.00413
Sn4 0.00239 -0.00002 -0.00069

Ge4 moved by -0.00073 0.01498 0.00001
O1 0.00053 -0.00056 0.00007
O2 -0.00216 -0.00392 -0.00069
O3 -0.00106 0.00433 0.00104
O4 -0.00192 -0.00008 -0.00342
O5 0.00099 0.00703 0.00898
O6 -0.00202 -0.00803 -0.01092
O7 -0.00142 0.00178 0.00024
O8 0.00220 0.00347 0.00105
O9 0.00183 -0.00556 -0.00070
O10 0.00541 -0.00054 0.00517
O11 -0.00398 -0.00563 0.00613
O12 0.00260 0.00432 -0.00512
O13 0.00346 -0.01293 0.00030
O14 -0.00402 0.01928 0.00032
O15 0.00188 0.00049 0.00351
O16 -0.00118 0.00057 -0.00004
O17 -0.00107 -0.00146 -0.00127
O18 -0.00090 -0.00184 0.00311
O19 -0.05844 0.05003 -0.03313
O20 -0.00446 -0.01078 0.00326
O21 0.00206 0.00577 0.01101
O22 0.00505 -0.02227 -0.00892
O23 -0.00296 -0.01117 0.01091
O24 0.00162 0.02625 -0.01715
O25 0.00172 -0.00411 0.00394
O26 0.12926 0.16578 0.01796
O27 -0.12367 0.27758 0.08165
O28 0.00019 0.00562 0.00144
O29 0.00274 0.00022 0.00236
O30 -0.01002 -0.01460 -0.01309
O31 0.00265 -0.04203 0.00767
O32 -0.00141 0.00561 -0.00506
O33 0.00086 -0.00179 0.00140
O34 -0.00133 0.00198 0.02230
O35 0.00895 0.00827 -0.03126
O36 -0.00085 -0.00036 0.00569
Si1 0.00104 0.00340 -0.00237
Si2 -0.00129 0.00028 -0.00371
Si3 0.00104 -0.00203 0.00127
Si4 -0.00346 0.00320 -0.00498
Si5 0.00297 -0.00690 0.00580
Si6 0.00073 0.00029 -0.00182
Si7 -0.00052 0.00099 -0.00139
Si8 0.00201 -0.00913 -0.00962
Si9 -0.00692 0.04938 0.07248
Si10 0.00126 0.01262 0.00124
Si11 -0.00454 0.04796 -0.00077
Si12 -0.00570 -0.00671 0.01937
Ge1 -0.00119 -0.00128 -0.00031
Ge2 0.01376 0.03038 -0.05304
Ge3 0.00123 0.01265 -0.01995
Ge4 0.05684 -0.56901 -0.06450
Sn1 -0.00176 0.00032 -0.00020
Sn2 -0.00406 -0.01508 -0.00140
Sn3 -0.00522 0.00790 -0.00357
Sn4 0.00263 0.00007 -0.00130

Ge4 moved by 0.00073 -0.01498 -0.00001
O1 0.00023 -0.00032 -0.00067
O2 -0.00188 -0.00385 -0.00160
O3 -0.00091 0.00437 -0.00008
O4 -0.00210 -0.00041 -0.00412
O5 0.00108 0.00681 0.00734
O6 -0.00186 -0.00810 -0.01209
O7 -0.00187 0.00145 -0.00077
O8 0.00246 0.00361 0.00037
O9 0.00185 -0.00579 -0.00132
O10 0.00428 0.00036 0.00514
O11 -0.00308 -0.00374 0.00560
O12 0.00262 0.00424 -0.00564
O13 0.00350 -0.01315 -0.00030
O14 -0.00402 0.01840 0.00002
O15 0.00143 -0.00327 0.00097
O16 -0.00207 0.00147 -0.00085
O17 -0.00083 -0.00124 -0.00145
O18 0.00337 0.00380 -0.00029
O19 0.05985 -0.05207 0.03131
O20 0.00281 0.00715 -0.00356
O21 -0.00261 -0.00078 -0.00974
O22 -0.01032 0.02084 0.00100
O23 0.00255 0.02042 0.00349
O24 -0.00448 -0.03507 0.00936
O25 -0.00338 0.00499 -0.00383
O26 -0.13765 -0.16874 -0.01615
O27 0.11287 -0.26097 -0.07251
O28 0.00262 -0.00215 0.00509
O29 -0.00263 -0.00356 0.00319
O30 0.01375 0.02063 0.00526
O31 0.00121 0.02255 -0.00534
O32 -0.00073 0.00899 0.00397
O33 0.00029 0.00174 -0.00025
O34 0.00055 -0.00192 -0.02562
O35 -0.00871 -0.00621 0.02496
O36 0.00076 -0.00190 0.00121
Si1 0.00072 -0.00014 0.00020
Si2 -0.00127 0.00022 -0.00210
Si3 0.00146 -0.00092 0.00287
Si4 -0.00328 0.00370 -0.00320
Si5 0.00258 -0.00718 0.00551
Si6 0.00067 0.00034 0.00037
Si7 -0.00062 0.00079 0.00021
Si8 0.00139 0.01093 0.00323
Si9 0.00277 -0.05534 -0.06547
Si10 0.00035 -0.01298 0.00115
Si11 0.00330 -0.04218 -0.00350
Si12 0.00487 0.00218 -0.01668
Ge1 -0.00123 -0.00087 0.00054
Ge2 -0.01550 -0.02504 0.05191
Ge3 0.00048 -0.01598 0.01845
Ge4 -0.03288 0.55564 0.05502
Sn1 -0.00184 -0.00063 0.00202
Sn2 0.00789 0.01612 0.00048
Sn3 -0.00182 -0.00539 0.00828
Sn4 0.00301 -0.00182 -0.00139

Ge4 moved by -0.00082 -0.00140 0.01491
O1 -0.00225 0.00072 -0.00736
O2 0.00078 -0.00244 -0.00857
O3 -0.00038 0.00159 -0.00750
O4 -0.00410 -0.00049 -0.00969
O5 0.00204 0.00518 -0.00635
O6 -0.00061 -0.00993 -0.02596
O7 -0.00461 0.00314 -0.00779
O8 0.00496 0.00467 -0.00633
O9 0.00256 -0.00897 -0.00893
O10 0.00272 -0.00045 -0.00081
O11 -0.00220 -0.00341 -0.00003
O12 0.00380 0.00558 -0.01149
O13 0.00332 -0.01433 -0.00524
O14 -0.00400 0.01701 -0.00533
O15 -0.00173 -0.00108 -0.00753
O16 -0.00354 -0.00005 -0.01010
O17 0.00157 0.00051 -0.00840
O18 0.00514 0.00474 -0.00606
O19 0.13168 -0.03359 0.15515
O20 -0.00516 -0.00207 0.00957
O21 -0.00351 0.01829 0.00304
O22 0.00212 -0.00319 0.00187
O23 -0.00094 0.01384 0.03911
O24 -0.12163 -0.02561 0.29708
O25 -0.00037 0.00171 0.00425
O26 -0.02822 -0.01180 0.05047
O27 -0.03519 0.06497 0.06255
O28 -0.00945 -0.00101 -0.01329
O29 0.00702 0.00141 -0.01245
O30 -0.00352 -0.00295 0.00151
O31 -0.00261 0.00731 0.01057
O32 -0.00108 -0.02013 -0.00810
O33 -0.00150 -0.00198 -0.00225
O34 -0.00297 0.00869 -0.00961
O35 0.00361 -0.00419 -0.00745
O36 0.00395 0.00539 -0.00515
Si1 -0.00003 0.00075 0.01241
Si2 -0.00041 0.00012 0.01199
Si3 0.00205 -0.00150 0.01799
Si4 -0.00251 0.00544 0.01192
Si5 0.00341 -0.00461 0.02175
Si6 -0.00054 -0.00024 0.01742
Si7 -0.00239 0.00145 0.01681
Si8 -0.00043 -0.01271 0.01212
Si9 -0.01019 0.03181 0.01426
Si10 0.00872 0.01373 -0.00276
Si11 0.00074 -0.00515 -0.03274
Si12 -0.00669 0.03171 0.07595
Ge1 -0.00187 -0.00166 0.01410
Ge2 0.01098 -0.04445 -0.01496
Ge3 0.00326 -0.02183 -0.03326
Ge4 0.06398 -0.00467 -0.61499
Sn1 -0.00305 -0.00353 0.00839
Sn2 0.00175 0.00155 0.01247
Sn3 -0.00375 -0.00497 0.01137
Sn4 0.00124 0.00167 0.00634

Ge4 moved by 0.00082 0.00140 -0.01491
O1 0.00301 -0.00161 0.00677
O2 -0.00483 -0.00533 0.00629
O3 -0.00159 0.00712 0.00847
O4 0.00008 0.00000 0.00214
O5 0.00003 0.00866 0.02268
O6 -0.00326 -0.00621 0.00296
O7 0.00132 0.00009 0.00727
O8 -0.00031 0.00241 0.00776
O9 0.00112 -0.00237 0.00692
O10 0.00698 0.00026 0.01112
O11 -0.00486 -0.00597 0.01176
O12 0.00143 0.00299 0.00074
O13 0.00365 -0.01175 0.00525
O14 -0.00404 0.02068 0.00567
O15 0.00503 -0.00166 0.01201
O16 0.00029 0.00209 0.00923
O17 -0.00346 -0.00320 0.00569
O18 -0.00267 -0.00278 0.00889
O19 -0.12059 0.02800 -0.15144
O20 0.00356 -0.00156 -0.01004
O21 0.00304 -0.01360 -0.00190
O22 -0.00734 0.00163 -0.00970
O23 0.00067 -0.00446 -0.02486
O24 0.13326 0.01788 -0.33403
O25 -0.00131 -0.00084 -0.00425
O26 0.03212 0.01789 -0.04879
O27 0.03614 -0.06830 -0.06437
O28 0.01238 0.00451 0.02005
O29 -0.00691 -0.00475 0.01795
O30 0.00731 0.00906 -0.00913
O31 0.00660 -0.02669 -0.00814
O32 -0.00107 0.03503 0.00701
O33 0.00264 0.00194 0.00331
O34 0.00234 -0.00852 0.00640
O35 -0.00339 0.00610 0.00130
O36 -0.00405 -0.00770 0.01207
Si1 0.00179 0.00251 -0.01461
Si2 -0.00215 0.00037 -0.01781
Si3 0.00044 -0.00145 -0.01386
Si4 -0.00423 0.00146 -0.02011
Si5 0.00214 -0.00947 -0.01046
Si6 0.00195 0.00086 -0.01888
Si7 0.00125 0.00034 -0.01801
Si8 0.00370 0.01470 -0.01861
Si9 0.00649 -0.03779 -0.00806
Si10 -0.00718 -0.01423 0.00536
Si11 -0.00208 0.01083 0.02828
Si12 0.00652 -0.03664 -0.07431
Ge1 -0.00055 -0.00049 -0.01388
Ge2 -0.01307 0.04948 0.01350
Ge3 -0.00157 0.01868 0.03226
Ge4 -0.08945 0.00515 0.64171
Sn1 -0.00053 0.00325 -0.00656
Sn2 0.00210 -0.00049 -0.01333
Sn3 -0.00328 0.00740 -0.00666
Sn4 0.00440 -0.00346 -0.00903

Sn1 moved by 0.01500 0.00002 0.00003
O1 -0.00584 -0.00102 -0.00036
O2 -0.00224 -0.00405 -0.00066
O3 -0.00107 0.00469 0.00092
O4 0.00404 0.00330 -0.00111
O5 0.00138 0.00702 0.01002
O6 -0.00143 -0.00773 -0.01123
O7 -0.00146 0.00151 0.00024
O8 0.00506 0.00344 -0.00493
O9 0.00226 -0.00422 -0.00062
O10 0.00491 -0.00004 0.00529
O11 -0.00354 -0.00469 0.00601
O12 0.00122 0.00583 -0.00440
O13 -0.00224 -0.01710 -0.00214
O14 -0.00402 0.01871 0.00033
O15 0.00176 -0.00138 0.00269
O16 0.04386 -0.01907 0.01586
O17 0.00035 0.00038 -0.00155
O18 0.00112 0.00090 0.00169
O19 0.00115 -0.00180 -0.00037
O20 -0.00110 -0.00140 0.00038
O21 -0.00372 0.00442 0.00940
O22 -0.00262 -0.00080 -0.00388
O23 -0.00080 0.00553 0.00656
O24 -0.00030 -0.00401 -0.00468
O25 -0.00209 -0.00215 -0.00597
O26 0.00082 0.00194 0.00161
O27 0.00047 -0.00136 0.00036
O28 0.00471 -0.00506 0.00888
O29 -0.00606 -0.00041 0.00101
O30 0.00195 0.00306 -0.00375
O31 0.00201 -0.00979 0.00129
O32 0.00127 0.00718 0.00118
O33 0.02450 -0.01580 -0.01351
O34 -0.00034 0.00006 -0.00128
O35 -0.00002 0.00094 -0.00282
O36 0.10703 0.06429 -0.04534
Si1 0.00091 0.00147 -0.00160
Si2 0.01790 0.00459 0.01735
Si3 0.00123 -0.00121 0.00133
Si4 -0.00252 0.00682 -0.00307
Si5 0.00270 -0.00701 0.00543
Si6 0.00100 0.00015 -0.00223
Si7 -0.00445 -0.00028 -0.00214
Si8 0.02240 0.01375 -0.02001
Si9 -0.00182 -0.00340 0.00269
Si10 -0.00774 0.00561 -0.00023
Si11 -0.00075 0.00309 -0.00220
Si12 -0.00695 -0.00385 0.00180
Ge1 -0.00349 -0.00749 -0.00124
Ge2 -0.00085 0.00278 -0.00125
Ge3 0.00841 -0.00776 -0.00049
Ge4 -0.00030 0.00057 0.00000
Sn1 -0.21253 -0.01949 0.04652
Sn2 0.00196 0.00057 -0.00079
Sn3 -0.00351 0.00128 0.00202
Sn4 0.01739 -0.02149 -0.00707

Sn1 moved by -0.01500 -0.00002 -0.00003
O1 0.00657 0.00012 -0.00027
O2 -0.00180 -0.00372 -0.00164
O3 -0.00090 0.00400 0.00003
O4 -0.00812 -0.00393 -0.00657
O5 0.00066 0.00684 0.00628
O6 -0.00244 -0.00841 -0.01179
O7 -0.00184 0.00173 -0.00078
O8 -0.00044 0.00365 0.00638
O9 0.00144 -0.00716 -0.00141
O10 0.00479 -0.00014 0.00501
O11 -0.00352 -0.00468 0.00571
O12 0.00400 0.00277 -0.00632
O13 0.00915 -0.00895 0.00224
O14 -0.00402 0.01897 0.00000
O15 0.00153 -0.00138 0.00178
O16 -0.04987 0.02321 -0.01871
O17 -0.00231 -0.00308 -0.00114
O18 0.00135 0.00106 0.00113
O19 0.00090 -0.00162 -0.00111
O20 -0.00055 -0.00226 -0.00069
O21 0.00314 0.00040 -0.00831
O22 -0.00257 -0.00085 -0.00406
O23 0.00052 0.00385 0.00782
O24 -0.00143 -0.00449 -0.00604
O25 0.00052 0.00296 0.00596
O26 0.00111 0.00231 0.00069
O27 0.00041 -0.00190 -0.00070
O28 -0.00187 0.00862 -0.00231
O29 0.00608 -0.00295 0.00464
O30 0.00182 0.00304 -0.00398
O31 0.00205 -0.00946 0.00109
O32 -0.00335 0.00763 -0.00227
O33 -0.02346 0.01624 0.01496
O34 -0.00053 0.00010 -0.00216
O35 0.00020 0.00109 -0.00342
O36 -0.11319 -0.07193 0.05595
Si1 0.00085 0.00179 -0.00057
Si2 -0.02039 -0.00388 -0.02336
Si3 0.00127 -0.00174 0.00282
Si4 -0.00401 -0.00006 -0.00515
Si5 0.00285 -0.00707 0.00588
Si6 0.00041 0.00048 0.00080
Si7 0.00328 0.00207 0.00098
Si8 -0.01907 -0.01201 0.01382
Si9 -0.00184 -0.00293 0.00387
Si10 0.00910 -0.00606 0.00244
Si11 -0.00060 0.00258 -0.00225
Si12 0.00617 -0.00103 0.00072
Ge1 0.00092 0.00543 0.00146
Ge2 -0.00101 0.00217 0.00015
Ge3 -0.00664 0.00453 -0.00071
Ge4 -0.00015 0.00050 0.00252
Sn1 0.21795 0.02196 -0.04652
Sn2 0.00192 0.00051 -0.00006
Sn3 -0.00351 0.00119 0.00271
Sn4 -0.01154 0.01992 0.00445

Sn1 moved by -0.00073 0.01498 0.00001
O1 0.00552 -0.00114 0.00546
O2 -0.00168 -0.00354 -0.00178
O3 -0.00081 0.00352 0.00021
O4 -0.00287 -0.00910 -0.00990
O5 -0.00029 0.00635 0.00420
O6 -0.00215 -0.00864 -0.00867
O7 -0.00183 0.00175 -0.00084
O8 0.00054 0.00360 0.00735
O9 0.00245 -0.01247 -0.00163
O10 0.00512 -0.00016 0.00574
O11 -0.00380 -0.00488 0.00638
O12 -0.00019 -0.00200 -0.00583
O13 0.00471 -0.00146 0.00103
O14 -0.00400 0.01975 0.00052
O15 0.00172 -0.00129 0.00223
O16 -0.02588 0.03070 -0.01123
O17 -0.00582 -0.01744 0.00470
O18 0.00109 0.00071 0.00166
O19 0.00136 -0.00203 0.00012
O20 0.00214 0.00193 -0.01045
O21 -0.00231 0.00991 0.01561
O22 -0.00271 -0.00058 -0.00411
O23 -0.00026 0.00638 0.00638
O24 -0.00121 -0.00554 -0.00099
O25 -0.00923 0.00899 -0.00486
O26 0.00039 0.00121 0.00193
O27 0.00038 -0.00088 0.00092
O28 0.00485 -0.01172 0.00973
O29 -0.00434 -0.01225 0.01114
O30 0.00208 0.00322 -0.00388
O31 0.00194 -0.01011 0.00098
O32 -0.00390 -0.00664 -0.00508
O33 -0.01516 0.02849 0.01364
O34 -0.00034 -0.00004 -0.00128
O35 0.00002 0.00109 -0.00282
O36 0.06008 0.04986 -0.02010
Si1 0.00096 0.00239 -0.00152
Si2 -0.01017 -0.01470 -0.02404
Si3 0.00107 -0.00246 0.00226
Si4 0.00746 0.00120 0.00749
Si5 0.00287 -0.00789 0.00343
Si6 0.00006 0.00112 0.00184
Si7 -0.00081 0.00710 -0.00654
Si8 0.01178 0.02541 -0.04059
Si9 -0.00184 -0.00401 0.00262
Si10 0.01618 0.00486 0.03891
Si11 -0.00091 0.00292 -0.00145
Si12 -0.00100 0.01556 -0.01007
Ge1 -0.00396 0.02466 -0.00210
Ge2 -0.00088 0.00360 -0.00114
Ge3 0.00167 -0.01787 -0.00038
Ge4 0.00030 0.00104 -0.00201
Sn1 -0.00870 -0.14718 0.02833
Sn2 0.00197 0.00040 -0.00072
Sn3 -0.00351 0.00150 0.00217
Sn4 -0.01815 0.03681 -0.00300

Sn1 moved by 0.00073 -0.01498 -0.00001
O1 -0.00480 0.00033 -0.00618
O2 -0.00237 -0.00423 -0.00051
O3 -0.00117 0.00519 0.00076
O4 -0.00111 0.00860 0.00245
O5 0.00238 0.00749 0.01217
O6 -0.00173 -0.00748 -0.01436
O7 -0.00146 0.00148 0.00032
O8 0.00412 0.00351 -0.00596
O9 0.00121 0.00120 -0.00033
O10 0.00457 -0.00002 0.00457
O11 -0.00326 -0.00449 0.00535
O12 0.00542 0.01056 -0.00491
O13 0.00227 -0.02472 -0.00104
O14 -0.00404 0.01793 -0.00019
O15 0.00158 -0.00147 0.00225
O16 0.02111 -0.02785 0.00932
O17 0.00402 0.01478 -0.00740
O18 0.00138 0.00125 0.00116
O19 0.00069 -0.00139 -0.00160
O20 -0.00376 -0.00555 0.01002
O21 0.00172 -0.00510 -0.01443
O22 -0.00248 -0.00107 -0.00381
O23 -0.00001 0.00301 0.00803
O24 -0.00052 -0.00297 -0.00972
O25 0.00752 -0.00805 0.00494
O26 0.00154 0.00304 0.00037
O27 0.00050 -0.00238 -0.00125
O28 -0.00195 0.01519 -0.00312
O29 0.00429 0.00882 -0.00547
O30 0.00168 0.00288 -0.00384
O31 0.00212 -0.00913 0.00140
O32 0.00177 0.02141 0.00394
O33 0.01516 -0.02634 -0.01044
O34 -0.00053 0.00020 -0.00216
O35 0.00015 0.00094 -0.00341
O36 -0.06315 -0.05339 0.02857
Si1 0.00080 0.00086 -0.00066
Si2 0.00760 0.01522 0.01842
Si3 0.00143 -0.00047 0.00187
Si4 -0.01437 0.00583 -0.01577
Si5 0.00267 -0.00619 0.00789
Si6 0.00136 -0.00050 -0.00332
Si7 -0.00028 -0.00543 0.00538
Si8 -0.00849 -0.02331 0.03424
Si9 -0.00182 -0.00233 0.00392
Si10 -0.01457 -0.00532 -0.03620
Si11 -0.00044 0.00274 -0.00302
Si12 0.00023 -0.02040 0.01265
Ge1 0.00165 -0.02698 0.00218
Ge2 -0.00098 0.00135 0.00003
Ge3 0.00001 0.01459 -0.00094
Ge4 -0.00075 0.00004 0.00452
Sn1 0.01136 0.14490 -0.02949
Sn2 0.00191 0.00068 -0.00013
Sn3 -0.00351 0.00097 0.00255
Sn4 0.02326 -0.03836 0.00038

Sn1 moved by -0.00082 -0.00140 0.01491
O1 -0.00323 0.00373 -0.00448
O2 -0.00073 -0.00350 -0.00511
O3 -0.00065 0.00301 -0.00376
O4 -0.00122 -0.00897 -0.00202
O5 0.00077 0.00495 0.00201
O6 -0.00109 -0.00814 -0.01987
O7 -0.00311 0.00223 -0.00415
O8 0.00435 0.00717 -0.00629
O9 0.00210 -0.00375 -0.00010
O10 0.00360 -0.00001 0.00168
O11 -0.00266 -0.00384 0.00237
O12 0.00202 -0.00016 -0.00041
O13 0.00142 -0.01908 -0.00272
O14 -0.00408 0.01777 -0.00306
O15 0.00031 -0.00199 -0.00335
O16 0.01661 -0.00177 0.03232
O17 -0.00416 -0.00297 0.00910
O18 0.00297 0.00271 -0.00292
O19 -0.00028 -0.00102 -0.00412
O20 0.00016 -0.00307 -0.00431
O21 0.00166 0.00443 -0.00427
O22 -0.00391 -0.00110 -0.00739
O23 0.00050 0.00345 -0.00109
O24 -0.00016 -0.00416 -0.01014
O25 -0.00568 -0.00081 -0.00257
O26 0.00209 0.00275 -0.00203
O27 0.00054 -0.00235 -0.00428
O28 0.00124 0.00927 0.00336
O29 0.00238 0.00189 0.00380
O30 0.00294 0.00351 -0.00733
O31 0.00200 -0.01090 -0.00159
O32 -0.00358 0.00220 -0.00208
O33 -0.00525 0.00904 0.03944
O34 -0.00174 -0.00016 -0.00698
O35 0.00173 0.00285 -0.00740
O36 -0.06403 -0.04504 0.04870
Si1 0.00039 0.00065 0.00679
Si2 0.01078 -0.00432 0.01962
Si3 0.00169 -0.00106 0.01092
Si4 0.00298 0.01524 -0.00144
Si5 0.00298 -0.00596 0.01524
Si6 0.00020 0.00046 0.00832
Si7 -0.00262 -0.00773 0.01036
Si8 -0.01146 -0.02010 0.00866
Si9 -0.00241 -0.00397 0.01086
Si10 0.00327 0.01721 0.01930
Si11 -0.00035 0.00507 0.00681
Si12 -0.00002 -0.00335 0.00305
Ge1 -0.00500 0.00820 -0.01208
Ge2 -0.00022 0.00264 0.00696
Ge3 0.00078 -0.00151 0.01247
Ge4 -0.00072 -0.00065 0.00896
Sn1 0.06051 0.04536 -0.12987
Sn2 0.00143 0.00022 0.00454
Sn3 -0.00384 0.00085 0.00722
Sn4 -0.00225 -0.00540 -0.03565

Sn1 moved by 0.00082 0.00140 -0.01491
O1 0.00393 -0.00461 0.00378
O2 -0.00332 -0.00427 0.00283
O3 -0.00133 0.00569 0.00473
O4 -0.00282 0.00857 -0.00561
O5 0.00131 0.00890 0.01431
O6 -0.00279 -0.00800 -0.00312
O7 -0.00018 0.00100 0.00364
O8 0.00032 -0.00014 0.00772
O9 0.00158 -0.00762 -0.00196
O10 0.00610 -0.00018 0.00864
O11 -0.00440 -0.00553 0.00937
O12 0.00322 0.00877 -0.01042
O13 0.00558 -0.00699 0.00268
O14 -0.00397 0.01992 0.00340
O15 0.00299 -0.00077 0.00785
O16 -0.02107 0.00463 -0.03392
O17 0.00232 0.00032 -0.01190
O18 -0.00051 -0.00075 0.00576
O19 0.00233 -0.00241 0.00266
O20 -0.00180 -0.00060 0.00393
O21 -0.00220 0.00047 0.00549
O22 -0.00128 -0.00054 -0.00054
O23 -0.00077 0.00594 0.01549
O24 -0.00157 -0.00432 -0.00050
O25 0.00395 0.00175 0.00277
O26 -0.00017 0.00149 0.00436
O27 0.00034 -0.00090 0.00396
O28 0.00166 -0.00579 0.00332
O29 -0.00237 -0.00538 0.00201
O30 0.00082 0.00259 -0.00039
O31 0.00205 -0.00835 0.00398
O32 0.00147 0.01252 0.00100
O33 0.00574 -0.00761 -0.03734
O34 0.00087 0.00032 0.00357
O35 -0.00155 -0.00083 0.00119
O36 0.06172 0.04123 -0.04176
Si1 0.00137 0.00261 -0.00899
Si2 -0.01358 0.00504 -0.02542
Si3 0.00081 -0.00189 -0.00682
Si4 -0.00980 -0.00845 -0.00670
Si5 0.00256 -0.00812 -0.00397
Si6 0.00120 0.00016 -0.00980
Si7 0.00153 0.00962 -0.01159
Si8 0.01464 0.02192 -0.01534
Si9 -0.00125 -0.00237 -0.00434
Si10 -0.00174 -0.01723 -0.01665
Si11 -0.00100 0.00060 -0.01129
Si12 -0.00072 -0.00147 -0.00067
Ge1 0.00262 -0.01046 0.01250
Ge2 -0.00164 0.00232 -0.00810
Ge3 0.00094 -0.00177 -0.01370
Ge4 0.00028 0.00172 -0.00649
Sn1 -0.05962 -0.04667 0.13119
Sn2 0.00244 0.00086 -0.00541
Sn3 -0.00318 0.00162 -0.00252
Sn4 0.00793 0.00347 0.03305

Sn2 moved by 0.01500 0.00002 0.00003
O1 0.00059 -0.00054 0.00028
O2 0.00080 -0.00416 -0.00664
O3 -0.00043 0.00574 0.00096
O4 -0.00192 -0.00019 -0.00355
O5 0.00154 0.00726 0.00858
O6 -0.00187 -0.00804 -0.00959
O7 -0.00796 0.00100 -0.00043
O8 0.00209 0.00339 0.00129
O9 0.00175 -0.00528 -0.00049
O10 0.00961 0.00305 0.00681
O11 -0.00468 -0.00273 0.00726
O12 0.00259 0.00424 -0.00515
O13 0.00349 -0.01316 0.00025
O14 -0.00999 0.01458 -0.00204
O15 0.04982 -0.02256 0.01740
O16 -0.00149 0.00103 0.00014
O17 -0.00110 -0.00146 -0.00101
O18 0.00271 0.00323 0.00075
O19 -0.00102 -0.00334 -0.00648
O20 -0.00100 -0.00200 0.00041
O21 -0.00027 0.00276 0.00125
O22 0.00065 -0.00749 0.00140
O23 0.00036 0.00499 0.00818
O24 -0.00153 -0.00350 -0.00601
O25 -0.00065 0.00031 0.00053
O26 0.00056 0.00236 0.00154
O27 -0.00269 0.00030 0.00827
O28 0.00143 0.00179 0.00350
O29 0.00008 -0.00168 0.00302
O30 -0.00373 0.00384 -0.00535
O31 0.00403 -0.00978 0.00272
O32 -0.00109 0.00720 -0.00035
O33 0.00072 -0.00005 0.00118
O34 0.02299 -0.01784 -0.01668
O35 0.10863 0.07250 -0.06430
O36 -0.00020 -0.00126 0.00385
Si1 -0.00183 -0.00437 -0.00171
Si2 -0.00130 0.00048 -0.00386
Si3 0.02043 0.00344 0.02279
Si4 -0.00347 0.00348 -0.00453
Si5 0.00453 -0.00426 0.00549
Si6 -0.00307 -0.00062 -0.00264
Si7 -0.00026 0.00067 -0.00223
Si8 0.00171 0.00073 -0.00401
Si9 0.01659 0.00897 -0.01322
Si10 0.00084 0.00012 0.00029
Si11 -0.00653 0.00149 -0.00219
Si12 -0.00046 -0.00213 0.00102
Ge1 -0.00118 -0.00121 -0.00057
Ge2 -0.00847 0.00826 -0.00114
Ge3 0.00080 -0.00160 -0.00223
Ge4 0.00678 -0.00515 0.00094
Sn1 -0.00178 -0.00011 0.00043
Sn2 -0.20886 -0.02310 0.06074
Sn3 0.00985 -0.01873 -0.00304
Sn4 0.00285 -0.00084 -0.00181

Sn2 moved by -0.01500 -0.00002 -0.00003
O1 0.00017 -0.00034 -0.00088
O2 -0.00480 -0.00361 0.00430
O3 -0.00157 0.00299 0.00001
O4 -0.00211 -0.00029 -0.00400
O5 0.00054 0.00658 0.00773
O6 -0.00198 -0.00811 -0.01343
O7 0.00468 0.00226 -0.00008
O8 0.00257 0.00369 0.00013
O9 0.00194 -0.00607 -0.00154
O10 0.00015 -0.00310 0.00361
O11 -0.00239 -0.00668 0.00444
O12 0.00263 0.00432 -0.00562
O13 0.00347 -0.01292 -0.00025
O14 0.00201 0.02306 0.00228
O15 -0.04360 0.01772 -0.01105
O16 -0.00177 0.00101 -0.00104
O17 -0.00079 -0.00123 -0.00172
O18 -0.00019 -0.00124 0.00204
O19 0.00300 -0.00003 0.00508
O20 -0.00063 -0.00163 -0.00081
O21 -0.00031 0.00208 -0.00010
O22 -0.00582 0.00580 -0.00929
O23 -0.00063 0.00439 0.00621
O24 -0.00019 -0.00500 -0.00468
O25 -0.00103 0.00057 -0.00047
O26 0.00139 0.00192 0.00069
O27 0.00357 -0.00354 -0.00858
O28 0.00145 0.00171 0.00313
O29 -0.00003 -0.00168 0.00264
O30 0.00752 0.00226 -0.00237
O31 -0.00003 -0.00953 -0.00037
O32 -0.00104 0.00756 -0.00078
O33 0.00042 0.00000 -0.00009
O34 -0.02384 0.01757 0.01297
O35 -0.10324 -0.06545 0.05408
O36 0.00010 -0.00103 0.00305
Si1 0.00373 0.00753 -0.00046
Si2 -0.00125 0.00002 -0.00194
Si3 -0.01800 -0.00658 -0.01840
Si4 -0.00327 0.00343 -0.00363
Si5 0.00083 -0.00967 0.00586
Si6 0.00451 0.00124 0.00119
Si7 -0.00088 0.00112 0.00106
Si8 0.00169 0.00122 -0.00237
Si9 -0.02021 -0.01514 0.01960
Si10 0.00075 -0.00054 0.00224
Si11 0.00519 0.00424 -0.00230
Si12 -0.00031 -0.00269 0.00148
Ge1 -0.00124 -0.00095 0.00081
Ge2 0.00681 -0.00329 0.00029
Ge3 0.00090 -0.00167 0.00096
Ge4 -0.00730 0.00618 0.00153
Sn1 -0.00182 -0.00017 0.00142
Sn2 0.20446 0.02173 -0.05942
Sn3 -0.01704 0.02097 0.00769
Sn4 0.00280 -0.00094 -0.00086

Sn2 moved by -0.00073 0.01498 0.00001
O1 0.00022 -0.00033 -0.00085
O2 -0.00364 -0.00368 0.00509
O3 -0.00037 -0.00229 -0.00023
O4 -0.00176 -0.00025 -0.00321
O5 0.00085 0.00643 0.01093
O6 -0.00295 -0.00844 -0.01536
O7 0.00327 0.00112 0.00524
O8 0.00266 0.00385 0.00011
O9 0.00202 -0.00647 -0.00125
O10 0.00399 -0.00869 -0.00046
O11 -0.00546 -0.01039 0.00484
O12 0.00237 0.00411 -0.00486
O13 0.00350 -0.01220 0.00033
O14 -0.00284 0.03043 0.00088
O15 -0.01870 0.02505 -0.00579
O16 -0.00156 0.00110 -0.00046
O17 -0.00108 -0.00156 -0.00116
O18 -0.00322 -0.01484 0.00835
O19 -0.00612 0.00683 -0.00483
O20 -0.00140 -0.00271 0.00061
O21 -0.00033 0.00319 0.00169
O22 0.00110 -0.01449 0.00279
O23 -0.00040 0.00328 0.01145
O24 -0.00084 -0.00261 -0.00593
O25 -0.00044 0.00002 0.00086
O26 0.00415 0.00618 -0.00741
O27 -0.00199 0.00581 0.01505
O28 0.00132 0.00202 0.00316
O29 0.00021 -0.00150 0.00282
O30 -0.00277 -0.00764 0.00513
O31 -0.00002 -0.02288 -0.00244
O32 -0.00115 0.00690 -0.00075
O33 0.00068 -0.00016 0.00101
O34 -0.01781 0.03356 0.01280
O35 0.06340 0.05461 -0.03403
O36 -0.00012 -0.00107 0.00375
Si1 -0.00147 0.02628 -0.00362
Si2 -0.00144 -0.00067 -0.00271
Si3 -0.00730 -0.01665 -0.01827
Si4 -0.00331 0.00260 -0.00622
Si5 0.01187 -0.00943 0.01740
Si6 0.00052 0.00626 -0.00634
Si7 -0.00125 0.00168 0.00185
Si8 0.00171 0.00011 -0.00388
Si9 0.00844 0.02184 -0.03586
Si10 0.00082 0.00097 0.00068
Si11 -0.00204 0.02056 -0.01414
Si12 -0.00064 -0.00243 0.00199
Ge1 -0.00112 -0.00044 -0.00032
Ge2 0.01303 0.00477 0.03451
Ge3 0.00126 -0.00100 -0.00384
Ge4 0.00088 -0.01472 0.00095
Sn1 -0.00177 -0.00029 0.00062
Sn2 -0.01330 -0.14732 0.03037
Sn3 -0.02252 0.03627 0.00048
Sn4 0.00284 -0.00064 -0.00151

Sn2 moved by 0.00073 -0.01498 -0.00001
O1 0.00054 -0.00055 0.00024
O2 -0.00041 -0.00411 -0.00736
O3 -0.00158 0.01091 0.00112
O4 -0.00226 -0.00024 -0.00434
O5 0.00123 0.00740 0.00539
O6 -0.00094 -0.00769 -0.00772
O7 -0.00653 0.00204 -0.00565
O8 0.00200 0.00324 0.00130
O9 0.00166 -0.00489 -0.00078
O10 0.00566 0.00851 0.01067
O11 -0.00159 0.00104 0.00687
O12 0.00285 0.00446 -0.00590
O13 0.00347 -0.01388 -0.00033
O14 -0.00522 0.00736 -0.00054
O15 0.02335 -0.02851 0.01114
O16 -0.00169 0.00094 -0.00044
O17 -0.00081 -0.00112 -0.00156
O18 0.00559 0.01678 -0.00554
O19 0.00819 -0.01029 0.00332
O20 -0.00024 -0.00092 -0.00101
O21 -0.00025 0.00165 -0.00054
O22 -0.00631 0.01287 -0.01071
O23 0.00013 0.00611 0.00295
O24 -0.00089 -0.00590 -0.00480
O25 -0.00124 0.00087 -0.00081
O26 -0.00223 -0.00194 0.00973
O27 0.00288 -0.00904 -0.01542
O28 0.00155 0.00147 0.00346
O29 -0.00016 -0.00186 0.00284
O30 0.00663 0.01380 -0.01286
O31 0.00406 0.00361 0.00483
O32 -0.00098 0.00785 -0.00037
O33 0.00046 0.00011 0.00008
O34 0.01822 -0.03593 -0.01857
O35 -0.06024 -0.05129 0.02592
O36 0.00002 -0.00122 0.00315
Si1 0.00313 -0.02287 0.00160
Si2 -0.00112 0.00115 -0.00309
Si3 0.00981 0.01369 0.02222
Si4 -0.00343 0.00430 -0.00196
Si5 -0.00618 -0.00480 -0.00598
Si6 0.00084 -0.00551 0.00489
Si7 0.00010 0.00011 -0.00298
Si8 0.00170 0.00184 -0.00250
Si9 -0.01198 -0.02831 0.04236
Si10 0.00077 -0.00139 0.00184
Si11 0.00069 -0.01487 0.00961
Si12 -0.00013 -0.00238 0.00053
Ge1 -0.00130 -0.00171 0.00057
Ge2 -0.01491 0.00022 -0.03579
Ge3 0.00045 -0.00228 0.00258
Ge4 -0.00130 0.01580 0.00160
Sn1 -0.00183 0.00000 0.00123
Sn2 0.01095 0.15057 -0.02750
Sn3 0.01601 -0.03402 0.00418
Sn4 0.00281 -0.00114 -0.00116

Sn2 moved by -0.00082 -0.00140 0.01491
O1 -0.00101 0.00007 -0.00407
O2 0.00002 -0.00013 -0.00828
O3 -0.00092 0.00658 0.00165
O4 -0.00332 -0.00035 -0.00734
O5 0.00176 0.00679 -0.00051
O6 -0.00180 -0.01000 -0.01766
O7 -0.00519 0.00583 -0.00477
O8 0.00357 0.00380 -0.00314
O9 0.00220 -0.00720 -0.00514
O10 0.00526 -0.00770 0.00674
O11 -0.00386 -0.00905 0.01003
O12 0.00338 0.00518 -0.00892
O13 0.00336 -0.01401 -0.00318
O14 -0.00636 0.01245 -0.00253
O15 0.01862 -0.00253 0.03203
O16 -0.00290 0.00047 -0.00596
O17 0.00076 0.00019 -0.00527
O18 -0.00165 -0.00041 0.01207
O19 -0.00255 -0.00357 -0.00354
O20 0.00032 -0.00123 -0.00381
O21 -0.00013 0.00144 -0.00383
O22 -0.00318 0.00692 -0.00486
O23 0.00063 0.00473 0.00189
O24 -0.00038 -0.00571 -0.01368
O25 -0.00228 0.00121 -0.00360
O26 0.00150 0.00095 -0.00185
O27 0.00227 -0.00037 -0.00605
O28 0.00010 0.00139 -0.00027
O29 0.00104 -0.00119 -0.00083
O30 0.00462 0.00738 -0.00398
O31 0.00001 -0.01323 0.00025
O32 -0.00115 0.00622 -0.00354
O33 -0.00088 -0.00025 -0.00509
O34 -0.00792 0.01229 0.03896
O35 -0.06908 -0.04869 0.05183
O36 0.00160 0.00064 -0.00079
Si1 -0.00200 0.00981 -0.01224
Si2 -0.00083 0.00071 0.00568
Si3 0.01289 -0.00592 0.02495
Si4 -0.00291 0.00462 0.00556
Si5 0.00748 0.00505 0.00822
Si6 -0.00106 -0.00880 0.01076
Si7 -0.00127 0.00138 0.00810
Si8 0.00109 0.00028 0.00473
Si9 -0.01462 -0.02424 0.01845
Si10 0.00165 -0.00007 0.00922
Si11 -0.00023 0.00138 0.00088
Si12 0.00018 -0.00023 0.01079
Ge1 -0.00163 -0.00181 0.00785
Ge2 0.00061 0.01914 0.01528
Ge3 0.00044 -0.00271 0.00784
Ge4 -0.00029 0.00136 0.01413
Sn1 -0.00217 -0.00045 0.00591
Sn2 0.07268 0.04777 -0.14186
Sn3 -0.00884 -0.00493 -0.03075
Sn4 0.00234 -0.00119 0.00351

Sn2 moved by 0.00082 0.00140 -0.01491
O1 0.00176 -0.00095 0.00345
O2 -0.00407 -0.00758 0.00597
O3 -0.00106 0.00215 -0.00065
O4 -0.00072 -0.00014 -0.00023
O5 0.00032 0.00705 0.01679
O6 -0.00207 -0.00615 -0.00538
O7 0.00196 -0.00259 0.00432
O8 0.00109 0.00328 0.00454
O9 0.00148 -0.00416 0.00310
O10 0.00444 0.00743 0.00362
O11 -0.00321 -0.00037 0.00176
O12 0.00184 0.00339 -0.00186
O13 0.00360 -0.01208 0.00317
O14 -0.00173 0.02521 0.00291
O15 -0.01430 -0.00089 -0.02694
O16 -0.00035 0.00156 0.00504
O17 -0.00265 -0.00287 0.00253
O18 0.00407 0.00234 -0.00916
O19 0.00462 0.00012 0.00192
O20 -0.00195 -0.00239 0.00339
O21 -0.00045 0.00339 0.00496
O22 -0.00203 -0.00856 -0.00313
O23 -0.00089 0.00464 0.01244
O24 -0.00134 -0.00279 0.00294
O25 0.00060 -0.00032 0.00363
O26 0.00045 0.00333 0.00412
O27 -0.00142 -0.00294 0.00567
O28 0.00277 0.00211 0.00688
O29 -0.00099 -0.00216 0.00647
O30 -0.00082 -0.00118 -0.00389
O31 0.00403 -0.00600 0.00209
O32 -0.00098 0.00854 0.00240
O33 0.00201 0.00020 0.00615
O34 0.00775 -0.01368 -0.04333
O35 0.07218 0.05286 -0.05855
O36 -0.00169 -0.00292 0.00767
Si1 0.00372 -0.00647 0.00989
Si2 -0.00172 -0.00021 -0.01145
Si3 -0.01018 0.00275 -0.02081
Si4 -0.00383 0.00229 -0.01368
Si5 -0.00188 -0.01900 0.00305
Si6 0.00243 0.00931 -0.01213
Si7 0.00013 0.00041 -0.00924
Si8 0.00231 0.00167 -0.01108
Si9 0.01120 0.01808 -0.01169
Si10 -0.00006 -0.00036 -0.00666
Si11 -0.00115 0.00431 -0.00524
Si12 -0.00095 -0.00458 -0.00826
Ge1 -0.00080 -0.00035 -0.00758
Ge2 -0.00244 -0.01457 -0.01652
Ge3 0.00126 -0.00056 -0.00905
Ge4 -0.00016 -0.00030 -0.01165
Sn1 -0.00143 0.00016 -0.00405
Sn2 -0.07384 -0.04640 0.14208
Sn3 0.00180 0.00752 0.03537
Sn4 0.00331 -0.00059 -0.00616

Sn3 moved by 0.01500 0.00002 0.00003
O1 0.00049 -0.00055 0.00002
O2 -0.00190 -0.00272 -0.00149
O3 -0.00504 0.00662 0.00919
O4 -0.00200 -0.00021 -0.00366
O5 0.00039 0.00786 0.00810
O6 -0.00111 -0.00799 -0.01127
O7 -0.00318 0.00010 -0.00455
O8 0.00223 0.00341 0.00106
O9 0.00186 -0.00545 -0.00059
O10 0.00836 -0.00763 0.01084
O11 -0.01068 -0.00285 0.00284
O12 0.00264 0.00428 -0.00524
O13 0.00346 -0.01308 0.00013
O14 -0.00238 0.01909 0.00108
O15 0.02246 -0.01800 -0.01018
O16 -0.00154 0.00101 -0.00008
O17 -0.00106 -0.00142 -0.00112
O18 0.11629 0.05425 -0.05414
O19 -0.00393 -0.00177 -0.00053
O20 -0.00106 -0.00203 0.00029
O21 -0.00039 0.00280 0.00102
O22 0.00306 0.00074 -0.00225
O23 -0.00036 0.00497 0.00930
O24 -0.00050 -0.00392 -0.00519
O25 -0.00064 0.00032 0.00052
O26 0.00267 0.00217 -0.00349
O27 0.00111 0.00010 0.00057
O28 0.00148 0.00184 0.00339
O29 0.00003 -0.00166 0.00294
O30 0.00043 0.00580 -0.00089
O31 -0.00374 -0.01348 0.00116
O32 -0.00106 0.00715 -0.00044
O33 0.00069 -0.00006 0.00098
O34 0.04274 -0.02597 0.01661
O35 0.00133 0.00324 -0.00289
O36 -0.00014 -0.00119 0.00368
Si1 0.02494 0.01495 -0.01850
Si2 -0.00124 0.00047 -0.00350
Si3 -0.00384 0.00236 0.00337
Si4 -0.00343 0.00351 -0.00428
Si5 -0.00524 -0.00851 0.00732
Si6 0.00675 -0.00609 -0.00097
Si7 -0.00059 0.00098 -0.00151
Si8 0.00172 0.00075 -0.00364
Si9 -0.00744 -0.00943 0.00082
Si10 0.00074 0.00016 0.00058
Si11 0.00410 0.00531 -0.00379
Si12 -0.00050 -0.00234 0.00122
Ge1 -0.00120 -0.00124 -0.00039
Ge2 0.01717 0.00697 0.01513
Ge3 0.00126 -0.00183 -0.00210
Ge4 -0.00348 -0.00134 0.00069
Sn1 -0.00180 -0.00014 0.00060
Sn2 0.01548 -0.01795 -0.00685
Sn3 -0.21727 -0.00148 0.05170
Sn4 0.00284 -0.00083 -0.00164

Sn3 moved by -0.01500 -0.00002 -0.00003
O1 0.00026 -0.00033 -0.00063
O2 -0.00218 -0.00509 -0.00072
O3 0.00309 0.00204 -0.00832
O4 -0.00203 -0.00027 -0.00389
O5 0.00168 0.00597 0.00820
O6 -0.00276 -0.00814 -0.01177
O7 -0.00001 0.00307 0.00400
O8 0.00243 0.00368 0.00035
O9 0.00182 -0.00591 -0.00143
O10 0.00129 0.00756 -0.00061
O11 0.00362 -0.00648 0.00884
O12 0.00259 0.00429 -0.00552
O13 0.00350 -0.01300 -0.00013
O14 -0.00562 0.01870 -0.00070
O15 -0.01914 0.01550 0.01485
O16 -0.00171 0.00103 -0.00082
O17 -0.00083 -0.00126 -0.00161
O18 -0.12134 -0.05718 0.06159
O19 0.00592 -0.00163 -0.00100
O20 -0.00057 -0.00160 -0.00070
O21 -0.00019 0.00204 0.00013
O22 -0.00837 -0.00253 -0.00582
O23 0.00006 0.00442 0.00508
O24 -0.00123 -0.00458 -0.00553
O25 -0.00103 0.00057 -0.00047
O26 -0.00076 0.00206 0.00579
O27 -0.00021 -0.00335 -0.00090
O28 0.00140 0.00166 0.00323
O29 0.00002 -0.00170 0.00272
O30 0.00336 0.00035 -0.00678
O31 0.00775 -0.00578 0.00129
O32 -0.00107 0.00761 -0.00069
O33 0.00045 0.00002 0.00010
O34 -0.04588 0.02824 -0.02185
O35 -0.00120 -0.00124 -0.00330
O36 0.00004 -0.00109 0.00321
Si1 -0.02332 -0.01195 0.01665
Si2 -0.00132 0.00002 -0.00230
Si3 0.00615 -0.00535 0.00046
Si4 -0.00331 0.00339 -0.00388
Si5 0.01079 -0.00566 0.00404
Si6 -0.00530 0.00682 -0.00041
Si7 -0.00055 0.00081 0.00036
Si8 0.00168 0.00120 -0.00273
Si9 0.00362 0.00318 0.00573
Si10 0.00085 -0.00058 0.00195
Si11 -0.00526 0.00025 -0.00075
Si12 -0.00026 -0.00247 0.00129
Ge1 -0.00123 -0.00091 0.00064
Ge2 -0.01895 -0.00181 -0.01638
Ge3 0.00045 -0.00145 0.00085
Ge4 0.00302 0.00239 0.00185
Sn1 -0.00180 -0.00015 0.00125
Sn2 -0.01141 0.01921 0.00601
Sn3 0.22022 0.00643 -0.04978
Sn4 0.00281 -0.00096 -0.00103

Sn3 moved by -0.00073 0.01498 0.00001
O1 0.00083 -0.00084 0.00081
O2 0.00225 0.00035 -0.01161
O3 -0.00300 0.01346 0.01413
O4 -0.00209 -0.00005 -0.00388
O5 0.00104 0.00905 0.00730
O6 -0.00238 -0.00979 -0.00643
O7 -0.01035 0.00938 -0.00679
O8 0.00167 0.00273 0.00173
O9 0.00171 -0.00468 0.00020
O10 0.00838 -0.01251 0.01157
O11 -0.00647 -0.01449 0.01469
O12 0.00279 0.00444 -0.00536
O13 0.00341 -0.01353 -0.00006
O14 -0.00639 0.00232 -0.00543
O15 -0.01263 0.03632 0.01853
O16 -0.00150 0.00095 0.00023
O17 -0.00108 -0.00132 -0.00094
O18 0.05075 0.03769 -0.01817
O19 0.00626 -0.00371 0.00509
O20 -0.00045 -0.00136 -0.00078
O21 -0.00012 0.00162 0.00040
O22 -0.00520 -0.00905 -0.01136
O23 -0.00129 0.00393 0.00273
O24 -0.00106 -0.00473 -0.00251
O25 -0.00099 0.00061 -0.00042
O26 -0.00063 0.00173 0.00715
O27 0.00121 -0.00896 -0.00211
O28 0.00177 0.00168 0.00402
O29 -0.00033 -0.00185 0.00350
O30 0.00005 -0.00186 -0.00613
O31 0.00422 0.00196 0.00090
O32 -0.00100 0.00837 -0.00011
O33 0.00066 0.00010 0.00069
O34 -0.02867 0.03677 -0.01630
O35 -0.00505 -0.01631 0.00402
O36 -0.00025 -0.00149 0.00383
Si1 0.00822 0.02032 -0.03611
Si2 -0.00128 0.00142 -0.00391
Si3 0.01421 0.00577 0.04185
Si4 -0.00357 0.00357 -0.00338
Si5 0.00231 0.01351 -0.00672
Si6 0.00154 -0.01727 -0.00039
Si7 0.00012 0.00107 -0.00450
Si8 0.00185 0.00179 -0.00382
Si9 -0.00403 0.02414 0.00439
Si10 0.00057 -0.00133 0.00119
Si11 0.00876 -0.00135 0.01151
Si12 -0.00033 -0.00343 -0.00121
Ge1 -0.00121 -0.00191 -0.00075
Ge2 -0.01093 -0.01065 -0.01914
Ge3 0.00008 -0.00091 0.00168
Ge4 -0.00067 0.00719 -0.00432
Sn1 -0.00176 0.00012 0.00058
Sn2 -0.01885 0.03575 -0.00426
Sn3 0.00596 -0.14364 0.02594
Sn4 0.00290 -0.00108 -0.00180

Sn3 moved by 0.00073 -0.01498 -0.00001
O1 -0.00007 -0.00005 -0.00141
O2 -0.00627 -0.00810 0.00927
O3 0.00101 -0.00478 -0.01310
O4 -0.00193 -0.00044 -0.00367
O5 0.00103 0.00480 0.00903
O6 -0.00149 -0.00635 -0.01660
O7 0.00701 -0.00608 0.00626
O8 0.00299 0.00436 -0.00031
O9 0.00198 -0.00667 -0.00221
O10 0.00135 0.01227 -0.00126
O11 -0.00071 0.00504 -0.00297
O12 0.00244 0.00412 -0.00540
O13 0.00355 -0.01255 0.00007
O14 -0.00164 0.03536 0.00575
O15 0.01482 -0.03607 -0.01158
O16 -0.00175 0.00109 -0.00112
O17 -0.00082 -0.00137 -0.00178
O18 -0.04995 -0.03596 0.02195
O19 -0.00427 0.00038 -0.00666
O20 -0.00119 -0.00227 0.00038
O21 -0.00046 0.00322 0.00076
O22 0.00008 0.00739 0.00353
O23 0.00103 0.00546 0.01171
O24 -0.00067 -0.00377 -0.00821
O25 -0.00068 0.00027 0.00048
O26 0.00256 0.00252 -0.00487
O27 -0.00035 0.00578 0.00184
O28 0.00110 0.00181 0.00261
O29 0.00038 -0.00151 0.00216
O30 0.00370 0.00793 -0.00157
O31 -0.00014 -0.02130 0.00148
O32 -0.00113 0.00638 -0.00102
O33 0.00048 -0.00015 0.00041
O34 0.02604 -0.03550 0.01157
O35 0.00533 0.01841 -0.01024
O36 0.00015 -0.00080 0.00307
Si1 -0.00648 -0.01680 0.03389
Si2 -0.00128 -0.00092 -0.00190
Si3 -0.01169 -0.00872 -0.03748
Si4 -0.00317 0.00332 -0.00480
Si5 0.00321 -0.02761 0.01812
Si6 -0.00015 0.01785 -0.00110
Si7 -0.00126 0.00072 0.00333
Si8 0.00156 0.00015 -0.00258
Si9 0.00044 -0.03066 0.00197
Si10 0.00101 0.00091 0.00132
Si11 -0.01022 0.00717 -0.01608
Si12 -0.00044 -0.00138 0.00371
Ge1 -0.00121 -0.00024 0.00098
Ge2 0.00903 0.01561 0.01820
Ge3 0.00163 -0.00237 -0.00299
Ge4 0.00027 -0.00621 0.00685
Sn1 -0.00184 -0.00041 0.00125
Sn2 0.02219 -0.03443 0.00345
Sn3 -0.00787 0.14184 -0.02362
Sn4 0.00275 -0.00070 -0.00088

Sn3 moved by -0.00082 -0.00140 0.01491
O1 -0.00108 0.00026 -0.00411
O2 -0.00083 -0.00566 -0.00487
O3 0.00100 0.00453 -0.00557
O4 -0.00329 -0.00050 -0.00724
O5 0.00156 0.00560 -0.00102
O6 -0.00113 -0.00808 -0.01810
O7 -0.00536 -0.00070 -0.00380
O8 0.00372 0.00423 -0.00299
O9 0.00216 -0.00720 -0.00542
O10 0.00374 0.00795 0.00350
O11 -0.00091 -0.00170 0.00629
O12 0.00334 0.00507 -0.00889
O13 0.00342 -0.01414 -0.00296
O14 -0.00593 0.01542 -0.00146
O15 -0.00220 0.01179 0.03932
O16 -0.00289 0.00052 -0.00579
O17 0.00077 0.00018 -0.00528
O18 -0.06916 -0.03687 0.05214
O19 -0.00183 0.00279 -0.00377
O20 0.00020 -0.00161 -0.00398
O21 -0.00005 0.00134 -0.00347
O22 -0.00258 -0.00882 -0.00251
O23 -0.00019 0.00289 0.00155
O24 -0.00024 -0.00487 -0.01234
O25 -0.00219 0.00105 -0.00356
O26 0.00258 0.00484 -0.00433
O27 0.00054 -0.00064 0.00089
O28 0.00019 0.00154 -0.00014
O29 0.00097 -0.00114 -0.00061
O30 0.00122 -0.00065 0.00003
O31 0.00034 -0.01376 -0.00057
O32 -0.00117 0.00655 -0.00362
O33 -0.00086 -0.00025 -0.00511
O34 0.01992 -0.00896 0.03211
O35 -0.00314 -0.00190 0.00815
O36 0.00151 0.00056 -0.00061
Si1 -0.01231 -0.01703 0.01410
Si2 -0.00073 0.00038 0.00522
Si3 0.00278 0.01541 0.01679
Si4 -0.00285 0.00510 0.00542
Si5 0.00313 -0.01049 0.01065
Si6 0.00031 0.00250 0.01251
Si7 -0.00135 0.00054 0.00850
Si8 0.00118 0.00020 0.00437
Si9 -0.00493 0.00802 -0.00804
Si10 0.00151 0.00004 0.00947
Si11 0.00488 0.01264 0.00059
Si12 0.00006 -0.00102 0.01021
Ge1 -0.00165 -0.00154 0.00791
Ge2 0.00941 -0.00287 0.01957
Ge3 0.00030 -0.00166 0.00765
Ge4 -0.00175 -0.00594 0.01015
Sn1 -0.00215 -0.00038 0.00579
Sn2 -0.00219 -0.00378 -0.03317
Sn3 0.06184 0.04153 -0.13302
Sn4 0.00235 -0.00126 0.00345

Sn3 moved by 0.00082 0.00140 -0.01491
O1 0.00185 -0.00115 0.00353
O2 -0.00323 -0.00215 0.00261
O3 -0.00294 0.00421 0.00658
O4 -0.00073 0.00001 -0.00029
O5 0.00051 0.00824 0.01736
O6 -0.00276 -0.00804 -0.00485
O7 0.00204 0.00395 0.00336
O8 0.00093 0.00286 0.00443
O9 0.00152 -0.00413 0.00342
O10 0.00598 -0.00814 0.00685
O11 -0.00616 -0.00784 0.00561
O12 0.00188 0.00349 -0.00186
O13 0.00354 -0.01194 0.00297
O14 -0.00210 0.02224 0.00184
O15 0.00500 -0.01315 -0.03414
O16 -0.00036 0.00152 0.00492
O17 -0.00267 -0.00287 0.00257
O18 0.06886 0.03738 -0.04904
O19 0.00382 -0.00622 0.00223
O20 -0.00184 -0.00202 0.00360
O21 -0.00053 0.00351 0.00464
O22 -0.00261 0.00726 -0.00548
O23 -0.00007 0.00651 0.01286
O24 -0.00149 -0.00363 0.00165
O25 0.00052 -0.00016 0.00363
O26 -0.00064 -0.00065 0.00664
O27 0.00034 -0.00261 -0.00126
O28 0.00269 0.00195 0.00678
O29 -0.00093 -0.00222 0.00629
O30 0.00255 0.00681 -0.00781
O31 0.00374 -0.00551 0.00290
O32 -0.00096 0.00821 0.00252
O33 0.00200 0.00021 0.00623
O34 -0.02210 0.01013 -0.03633
O35 0.00337 0.00399 -0.01449
O36 -0.00162 -0.00285 0.00753
Si1 0.01377 0.02014 -0.01647
Si2 -0.00183 0.00012 -0.01107
Si3 -0.00032 -0.01800 -0.01262
Si4 -0.00389 0.00180 -0.01362
Si5 0.00247 -0.00361 0.00057
Si6 0.00110 -0.00186 -0.01396
Si7 0.00022 0.00124 -0.00974
Si8 0.00223 0.00176 -0.01079
Si9 0.00130 -0.01450 0.01476
Si10 0.00007 -0.00046 -0.00700
Si11 -0.00630 -0.00707 -0.00505
Si12 -0.00083 -0.00380 -0.00775
Ge1 -0.00077 -0.00061 -0.00770
Ge2 -0.01145 0.00805 -0.02072
Ge3 0.00141 -0.00163 -0.00895
Ge4 0.00133 0.00708 -0.00767
Sn1 -0.00144 0.00009 -0.00397
Sn2 0.00610 0.00473 0.03245
Sn3 -0.06393 -0.04013 0.13741
Sn4 0.00330 -0.00052 -0.00615

Sn4 moved by 0.01500 0.00002 0.00003
O1 -0.00111 -0.00212 -0.00488
O2 -0.00215 -0.00404 -0.00066
O3 -0.00096 0.00460 0.00106
O4 0.00147 -0.00709 0.00148
O5 0.00189 0.00705 0.00841
O6 -0.00271 -0.00697 -0.01138
O7 -0.00148 0.00148 0.00019
O8 0.00236 0.00466 0.00049
O9 -0.00167 -0.00240 0.00700
O10 0.00489 -0.00006 0.00537
O11 -0.00353 -0.00471 0.00612
O12 -0.00336 0.00733 -0.00870
O13 0.00538 -0.01268 0.00098
O14 -0.00404 0.01884 0.00040
O15 0.00178 -0.00136 0.00279
O16 0.02045 -0.01712 -0.01370
O17 0.11793 0.05826 -0.04965
O18 0.00106 0.00085 0.00183
O19 0.00122 -0.00182 -0.00018
O20 0.00071 -0.00196 -0.00589
O21 0.00052 0.00390 0.00110
O22 -0.00250 -0.00074 -0.00377
O23 0.00020 0.00498 0.00766
O24 -0.00100 -0.00403 -0.00315
O25 -0.00646 -0.00014 0.00065
O26 0.00070 0.00190 0.00170
O27 0.00035 -0.00128 0.00034
O28 0.00772 0.00408 0.00531
O29 -0.00177 0.00113 0.00522
O30 0.00184 0.00304 -0.00365
O31 0.00203 -0.00978 0.00140
O32 -0.00765 0.00335 -0.00200
O33 0.04337 -0.02470 0.02030
O34 -0.00030 0.00006 -0.00115
O35 -0.00005 0.00090 -0.00275
O36 0.00114 0.00093 0.00317
Si1 0.00092 0.00147 -0.00189
Si2 -0.00684 0.00463 -0.00192
Si3 0.00128 -0.00125 0.00116
Si4 -0.01171 0.00179 -0.00321
Si5 0.00270 -0.00701 0.00516
Si6 0.00066 0.00044 -0.00196
Si7 0.00587 -0.00585 -0.00034
Si8 -0.00351 -0.00573 -0.00497
Si9 -0.00179 -0.00333 0.00263
Si10 0.02114 0.00335 0.01984
Si11 -0.00079 0.00281 -0.00259
Si12 0.00442 0.00069 0.00070
Ge1 0.02284 0.00874 -0.01439
Ge2 -0.00099 0.00278 -0.00143
Ge3 -0.00312 -0.00290 -0.00165
Ge4 0.00021 0.00037 -0.00030
Sn1 0.01255 -0.02020 -0.00537
Sn2 0.00196 0.00056 -0.00090
Sn3 -0.00349 0.00131 0.00190
Sn4 -0.21859 -0.00702 0.03806

Sn4 moved by -0.01500 -0.00002 -0.00003
O1 0.00177 0.00129 0.00429
O2 -0.00189 -0.00373 -0.00164
O3 -0.00102 0.00410 -0.00010
O4 -0.00545 0.00651 -0.00896
O5 0.00019 0.00678 0.00792
O6 -0.00116 -0.00915 -0.01163
O7 -0.00181 0.00175 -0.00071
O8 0.00233 0.00246 0.00083
O9 0.00533 -0.00891 -0.00896
O10 0.00481 -0.00012 0.00494
O11 -0.00353 -0.00466 0.00561
O12 0.00862 0.00123 -0.00204
O13 0.00154 -0.01349 -0.00103
O14 -0.00400 0.01884 -0.00007
O15 0.00151 -0.00140 0.00168
O16 -0.02367 0.01878 0.01255
O17 -0.11208 -0.05589 0.04309
O18 0.00140 0.00111 0.00099
O19 0.00083 -0.00161 -0.00130
O20 -0.00231 -0.00166 0.00547
O21 -0.00113 0.00094 0.00005
O22 -0.00269 -0.00090 -0.00416
O23 -0.00047 0.00441 0.00674
O24 -0.00071 -0.00449 -0.00755
O25 0.00483 0.00104 -0.00056
O26 0.00123 0.00234 0.00061
O27 0.00053 -0.00198 -0.00068
O28 -0.00474 -0.00042 0.00145
O29 0.00180 -0.00455 0.00038
O30 0.00192 0.00306 -0.00408
O31 0.00203 -0.00947 0.00098
O32 0.00558 0.01141 0.00079
O33 -0.04001 0.02265 -0.01736
O34 -0.00058 0.00010 -0.00229
O35 0.00023 0.00113 -0.00348
O36 -0.00118 -0.00320 0.00369
Si1 0.00084 0.00178 -0.00028
Si2 0.00448 -0.00409 -0.00357
Si3 0.00122 -0.00170 0.00298
Si4 0.00494 0.00518 -0.00500
Si5 0.00285 -0.00708 0.00615
Si6 0.00075 0.00020 0.00051
Si7 -0.00705 0.00754 -0.00088
Si8 0.00709 0.00759 -0.00141
Si9 -0.00187 -0.00301 0.00393
Si10 -0.01966 -0.00403 -0.01718
Si11 -0.00056 0.00285 -0.00187
Si12 -0.00539 -0.00536 0.00189
Ge1 -0.02508 -0.01064 0.01435
Ge2 -0.00087 0.00218 0.00033
Ge3 0.00485 -0.00035 0.00036
Ge4 -0.00065 0.00070 0.00282
Sn1 -0.01638 0.01975 0.00718
Sn2 0.00191 0.00052 0.00005
Sn3 -0.00353 0.00116 0.00282
Sn4 0.21401 0.00254 -0.03865

Sn4 moved by -0.00073 0.01498 0.00001
O1 -0.00835 0.00724 -0.00689
O2 -0.00264 -0.00471 -0.00023
O3 -0.00107 0.00522 0.00162
O4 0.00124 -0.01216 0.00096
O5 0.00054 0.00521 0.01291
O6 -0.00204 -0.00583 -0.01242
O7 -0.00122 0.00121 0.00072
O8 0.00660 0.00777 -0.00995
O9 0.00014 0.00398 0.01077
O10 0.00473 0.00014 0.00502
O11 -0.00334 -0.00450 0.00586
O12 0.00039 -0.00542 0.00328
O13 0.00157 -0.02911 -0.00536
O14 -0.00408 0.01837 0.00006
O15 0.00174 -0.00145 0.00278
O16 -0.01575 0.03308 0.01148
O17 0.05025 0.03541 -0.01892
O18 0.00113 0.00105 0.00176
O19 0.00087 -0.00162 -0.00132
O20 -0.00225 -0.00185 0.00712
O21 0.00039 -0.00554 -0.00126
O22 -0.00228 -0.00088 -0.00332
O23 -0.00032 0.00412 0.01015
O24 -0.00211 -0.00519 -0.01031
O25 0.00498 -0.00091 0.00637
O26 0.00140 0.00263 0.00041
O27 0.00064 -0.00250 -0.00043
O28 -0.00118 -0.00760 -0.00397
O29 -0.00192 -0.00757 0.00094
O30 0.00152 0.00290 -0.00327
O31 0.00207 -0.00859 0.00158
O32 0.00137 0.02057 -0.00009
O33 -0.02232 0.03270 -0.01105
O34 -0.00037 0.00018 -0.00171
O35 -0.00008 0.00068 -0.00280
O36 -0.00564 -0.01971 0.01093
Si1 0.00090 0.00074 -0.00187
Si2 0.01198 0.00731 0.03698
Si3 0.00126 -0.00033 0.00127
Si4 -0.00345 0.02286 -0.01601
Si5 0.00256 -0.00695 0.00643
Si6 0.00122 0.00062 -0.00432
Si7 0.00055 -0.01673 0.00092
Si8 -0.00100 0.03136 -0.00337
Si9 -0.00169 -0.00234 0.00280
Si10 -0.01069 -0.01546 -0.02086
Si11 -0.00054 0.00171 -0.00460
Si12 0.01003 -0.00644 0.01600
Ge1 0.00423 0.01642 -0.03112
Ge2 -0.00118 0.00138 -0.00037
Ge3 0.00057 0.00583 -0.00735
Ge4 -0.00112 0.00144 0.00397
Sn1 -0.02296 0.03729 -0.00100
Sn2 0.00199 0.00079 -0.00067
Sn3 -0.00345 0.00105 0.00201
Sn4 0.00617 -0.13789 0.01969

Sn4 moved by 0.00073 -0.01498 -0.00001
O1 0.00915 -0.00819 0.00629
O2 -0.00140 -0.00306 -0.00207
O3 -0.00091 0.00348 -0.00067
O4 -0.00530 0.01172 -0.00852
O5 0.00153 0.00863 0.00342
O6 -0.00183 -0.01032 -0.01062
O7 -0.00208 0.00203 -0.00126
O8 -0.00196 -0.00070 0.01140
O9 0.00356 -0.01532 -0.01286
O10 0.00496 -0.00032 0.00529
O11 -0.00371 -0.00487 0.00586
O12 0.00497 0.01406 -0.01405
O13 0.00538 0.00301 0.00537
O14 -0.00396 0.01930 0.00027
O15 0.00155 -0.00131 0.00169
O16 0.01365 -0.03374 -0.01475
O17 -0.05037 -0.03774 0.01536
O18 0.00134 0.00092 0.00105
O19 0.00117 -0.00180 -0.00018
O20 0.00061 -0.00179 -0.00750
O21 -0.00094 0.01029 0.00234
O22 -0.00291 -0.00076 -0.00461
O23 0.00006 0.00526 0.00425
O24 0.00037 -0.00332 -0.00046
O25 -0.00661 0.00170 -0.00621
O26 0.00053 0.00162 0.00188
O27 0.00024 -0.00076 0.00008
O28 0.00398 0.01112 0.01048
O29 0.00198 0.00424 0.00470
O30 0.00224 0.00320 -0.00446
O31 0.00199 -0.01065 0.00080
O32 -0.00353 -0.00571 -0.00102
O33 0.02518 -0.03385 0.01344
O34 -0.00051 -0.00003 -0.00174
O35 0.00027 0.00134 -0.00344
O36 0.00542 0.01734 -0.00403
Si1 0.00085 0.00251 -0.00030
Si2 -0.01455 -0.00680 -0.04299
Si3 0.00124 -0.00262 0.00288
Si4 -0.00324 -0.01592 0.00776
Si5 0.00299 -0.00712 0.00489
Si6 0.00019 0.00000 0.00287
Si7 -0.00167 0.01856 -0.00205
Si8 0.00432 -0.02918 -0.00282
Si9 -0.00197 -0.00399 0.00377
Si10 0.01229 0.01502 0.02320
Si11 -0.00081 0.00396 0.00013
Si12 -0.01066 0.00145 -0.01337
Ge1 -0.00664 -0.01880 0.03139
Ge2 -0.00068 0.00356 -0.00072
Ge3 0.00109 -0.00899 0.00608
Ge4 0.00067 -0.00037 -0.00141
Sn1 0.01991 -0.03782 0.00277
Sn2 0.00188 0.00028 -0.00018
Sn3 -0.00357 0.00142 0.00272
Sn4 -0.00576 0.13987 -0.02019

Sn4 moved by -0.00082 -0.00140 0.01491
O1 -0.00379 -0.00211 -0.00417
O2 -0.00062 -0.00315 -0.00491
O3 -0.00072 0.00312 -0.00397
O4 -0.00237 0.00613 -0.00373
O5 0.00187 0.00685 0.00202
O6 -0.00125 -0.00918 -0.02069
O7 -0.00316 0.00238 -0.00410
O8 0.00374 0.00231 -0.00358
O9 0.00338 -0.00485 -0.00540
O10 0.00358 -0.00014 0.00169
O11 -0.00267 -0.00392 0.00234
O12 0.00365 0.00637 -0.00432
O13 0.00157 -0.01724 -0.00211
O14 -0.00404 0.01754 -0.00289
O15 0.00033 -0.00196 -0.00318
O16 -0.00566 0.01240 0.03580
O17 -0.05584 -0.03260 0.03710
O18 0.00300 0.00272 -0.00295
O19 -0.00020 -0.00118 -0.00408
O20 0.00085 0.00124 -0.00682
O21 0.00004 0.00379 0.00224
O22 -0.00382 -0.00094 -0.00725
O23 0.00054 0.00424 0.00033
O24 -0.00109 -0.00612 -0.01050
O25 -0.00433 0.00523 -0.00285
O26 0.00198 0.00237 -0.00228
O27 0.00062 -0.00250 -0.00393
O28 0.00162 -0.00662 0.00586
O29 -0.00041 -0.00553 0.00769
O30 0.00287 0.00358 -0.00711
O31 0.00195 -0.01054 -0.00170
O32 -0.00392 0.00209 -0.00266
O33 0.02197 -0.00898 0.03728
O34 -0.00172 -0.00017 -0.00704
O35 0.00165 0.00276 -0.00722
O36 -0.00323 -0.00414 0.01490
Si1 0.00035 0.00082 0.00688
Si2 0.00084 0.01622 0.01427
Si3 0.00180 -0.00124 0.01044
Si4 -0.00449 0.00156 0.00068
Si5 0.00304 -0.00542 0.01538
Si6 0.00023 -0.00041 0.00836
Si7 -0.00080 0.00180 0.01220
Si8 -0.00219 0.01208 -0.01613
Si9 -0.00234 -0.00404 0.01053
Si10 0.01308 -0.00549 0.02278
Si11 -0.00040 0.00424 0.00617
Si12 0.00634 0.00879 0.00280
Ge1 -0.01225 -0.01749 0.01049
Ge2 -0.00039 0.00274 0.00728
Ge3 -0.00095 -0.00967 0.00868
Ge4 -0.00082 0.00047 0.00876
Sn1 -0.00632 -0.00433 -0.03344
Sn2 0.00145 0.00031 0.00443
Sn3 -0.00383 0.00077 0.00718
Sn4 0.05128 0.03506 -0.12561

Sn4 moved by 0.00082 0.00140 -0.01491
O1 0.00459 0.00120 0.00348
O2 -0.00341 -0.00461 0.00258
O3 -0.00125 0.00557 0.00490
O4 -0.00168 -0.00658 -0.00387
O5 0.00021 0.00697 0.01422
O6 -0.00262 -0.00696 -0.00235
O7 -0.00014 0.00086 0.00354
O8 0.00093 0.00482 0.00497
O9 0.00028 -0.00656 0.00331
O10 0.00611 -0.00004 0.00860
O11 -0.00439 -0.00545 0.00938
O12 0.00161 0.00237 -0.00661
O13 0.00537 -0.00881 0.00207
O14 -0.00400 0.02014 0.00321
O15 0.00296 -0.00081 0.00762
O16 0.00294 -0.01182 -0.03752
O17 0.05573 0.03082 -0.03964
O18 -0.00052 -0.00074 0.00574
O19 0.00225 -0.00224 0.00259
O20 -0.00249 -0.00481 0.00639
O21 -0.00062 0.00106 -0.00105
O22 -0.00137 -0.00070 -0.00070
O23 -0.00080 0.00514 0.01404
O24 -0.00065 -0.00240 -0.00022
O25 0.00271 -0.00434 0.00298
O26 -0.00005 0.00187 0.00456
O27 0.00026 -0.00076 0.00358
O28 0.00127 0.01005 0.00085
O29 0.00045 0.00213 -0.00197
O30 0.00089 0.00253 -0.00063
O31 0.00210 -0.00871 0.00407
O32 0.00174 0.01266 0.00158
O33 -0.01944 0.00788 -0.03531
O34 0.00084 0.00032 0.00357
O35 -0.00146 -0.00073 0.00097
O36 0.00309 0.00181 -0.00791
Si1 0.00140 0.00243 -0.00902
Si2 -0.00336 -0.01610 -0.02015
Si3 0.00070 -0.00171 -0.00625
Si4 -0.00227 0.00536 -0.00877
Si5 0.00251 -0.00866 -0.00403
Si6 0.00117 0.00104 -0.00973
Si7 -0.00035 0.00000 -0.01338
Si8 0.00556 -0.01002 0.00956
Si9 -0.00132 -0.00231 -0.00394
Si10 -0.01130 0.00483 -0.02023
Si11 -0.00095 0.00143 -0.01059
Si12 -0.00704 -0.01350 -0.00034
Ge1 0.01006 0.01544 -0.01003
Ge2 -0.00147 0.00221 -0.00835
Ge3 0.00262 0.00630 -0.00990
Ge4 0.00038 0.00061 -0.00622
Sn1 0.00268 0.00417 0.03517
Sn2 0.00242 0.00077 -0.00526
Sn3 -0.00319 0.00170 -0.00243
Sn4 -0.04971 -0.03511 0.12284
```

### The modes' shifts

Each relaxed mode's eigenvector was applied to the two cells' dynamical matrices, which gives its frequency in each to first order and keeps the modes paired. The bulk modulus from the two cells is 0.5869/0.02400 = 24.5 GPa. For the highest mode the slope is (1195.56 − 1200.55)/0.5869 = -8.50 cm⁻¹ per GPa, and its Grüneisen parameter, the modulus times the slope over the frequency, is 24.5 × -8.50/1199.0 = -0.17. An error bar is half the difference between the slopes from squeezing and from stretching, so it holds both the noise and the curvature.

| cm⁻¹ | Symmetry | Squeezed | Stretched | Slope (cm⁻¹ per GPa) | Grüneisen parameter | Kinetic energy and motion |
| --- | --- | --- | --- | --- | --- | --- |
| 31.70 | A | 32.29 | 31.61 | 1.15 ± 0.93 | 0.89 | O 36%, Sn 30%, Ge 20% |
| 38.08 | A | 39.42 | 36.98 | 4.16 ± 0.68 | 2.67 | O 37%, Si 23%, Sn 22% |
| 42.95 | A | 44.06 | 42.71 | 2.30 ± 1.63 | 1.31 | Sn 55%, O 26% |
| 43.43 | A | 44.19 | 43.13 | 1.81 ± 0.91 | 1.02 | O 45%, Ge 25%, Si 21% |
| 47.28 | A | 48.08 | 47.10 | 1.68 ± 1.15 | 0.87 | O 45%, Si 21%, Sn 19% |
| 52.09 | A | 54.21 | 51.16 | 5.19 ± 2.35 | 2.43 | O 53%, Si 27% |
| 56.45 | A | 57.83 | 55.75 | 3.55 ± 1.37 | 1.54 | O 45%, Ge 27% |
| 61.52 | A | 62.75 | 61.01 | 2.96 ± 1.40 | 1.18 | O 61%, Si 25% |
| 66.28 | A | 66.98 | 66.06 | 1.56 ± 0.91 | 0.57 | O 57%, Si 18%, Sn 16% |
| 68.37 | A | 69.18 | 68.02 | 1.98 ± 0.91 | 0.71 | O 51%, Si 18%, Sn 18% |
| 72.50 | A | 73.77 | 71.94 | 3.12 ± 1.39 | 1.05 | Sn 47%, O 36% |
| 73.97 | A | 75.51 | 72.80 | 4.61 ± 0.93 | 1.53 | Sn 38%, O 37%, Si 20% |
| 75.64 | A | 77.07 | 74.72 | 4.00 ± 1.11 | 1.29 | O 38%, Sn 31%, Ge 16% |
| 83.79 | A | 85.27 | 82.97 | 3.92 ± 1.37 | 1.14 | Sn 48%, O 43% |
| 88.52 | A | 90.24 | 87.40 | 4.85 ± 1.33 | 1.34 | Sn 57%, O 30% |
| 90.60 | A | 91.93 | 89.74 | 3.74 ± 1.01 | 1.01 | O 41%, Sn 35%, Ge 15% |
| 94.89 | A | 96.39 | 93.89 | 4.26 ± 1.08 | 1.10 | O 42%, Sn 42% |
| 103.22 | A | 105.73 | 101.70 | 6.87 ± 2.10 | 1.63 | O 73% |
| 106.58 | A | 108.86 | 105.03 | 6.54 ± 1.63 | 1.50 | O 64%, Sn 17% |
| 109.76 | A | 111.09 | 108.97 | 3.61 ± 1.14 | 0.80 | O 47%, Sn 34% |
| 114.71 | A | 116.97 | 112.97 | 6.81 ± 1.31 | 1.45 | O 49%, Sn 24%, Ge 16% |
| 121.48 | A | 122.24 | 121.00 | 2.10 ± 0.60 | 0.42 | O 38%, Sn 35% |
| 122.26 | A | 124.32 | 120.77 | 6.04 ± 1.34 | 1.21 | O 52%, Sn 28% |
| 126.70 | A | 128.19 | 125.64 | 4.35 ± 0.99 | 0.84 | O 51%, Sn 26% |
| 134.02 | A | 135.81 | 132.50 | 5.64 ± 0.79 | 1.03 | O 49%, Sn 31% |
| 138.32 | A | 139.86 | 137.29 | 4.38 ± 1.12 | 0.77 | O 64%, Sn 19% |
| 140.68 | A | 141.78 | 139.87 | 3.25 ± 0.69 | 0.57 | O 53%, Sn 33% |
| 144.40 | A | 146.16 | 142.98 | 5.43 ± 0.91 | 0.92 | O 55%, Sn 27% |
| 149.22 | A | 150.65 | 148.01 | 4.51 ± 0.63 | 0.74 | O 54%, Sn 17% |
| 150.83 | A | 152.55 | 149.57 | 5.08 ± 1.08 | 0.82 | O 70% |
| 153.14 | A | 154.12 | 152.68 | 2.46 ± 1.03 | 0.39 | O 68%, Ge 15% |
| 164.01 | A | 165.11 | 163.28 | 3.12 ± 0.83 | 0.46 | Sn 43%, O 43% |
| 165.17 | A | 168.67 | 162.29 | 10.87 ± 1.71 | 1.61 | O 70% |
| 166.38 | A | 167.01 | 166.42 | 1.02 ± 1.20 | 0.15 | O 60%, Sn 18% |
| 170.04 | A | 170.39 | 170.00 | 0.67 ± 0.57 | 0.10 | O 54%, Sn 23% |
| 173.35 | A | 174.86 | 172.24 | 4.47 ± 0.96 | 0.63 | O 55%, Sn 31% |
| 174.34 | A | 175.68 | 173.68 | 3.41 ± 1.38 | 0.48 | O 73% |
| 181.29 | A | 182.65 | 180.28 | 4.03 ± 0.83 | 0.54 | O 65%, Si 16% |
| 189.94 | A | 190.82 | 189.60 | 2.09 ± 1.04 | 0.27 | O 62% |
| 196.15 | A | 197.96 | 194.68 | 5.59 ± 0.91 | 0.70 | O 68% |
| 214.51 | A | 215.69 | 213.77 | 3.27 ± 0.97 | 0.37 | O 68% |
| 216.31 | A | 217.10 | 215.70 | 2.38 ± 0.48 | 0.27 | O 65%, Ge 18% |
| 217.97 | A | 218.34 | 217.78 | 0.95 ± 0.37 | 0.11 | O 46%, Ge 41% |
| 228.77 | A | 229.34 | 228.44 | 1.53 ± 0.47 | 0.16 | O 63%, Ge 22% |
| 232.26 | A | 232.98 | 231.78 | 2.05 ± 0.54 | 0.22 | O 58%, Ge 25% |
| 236.90 | A | 239.59 | 234.76 | 8.23 ± 1.42 | 0.85 | O 81% |
| 240.08 | A | 241.16 | 239.26 | 3.25 ± 0.62 | 0.33 | O 72%, Si 16% |
| 242.49 | A | 244.85 | 240.46 | 7.48 ± 1.01 | 0.75 | O 78% |
| 251.49 | A | 252.23 | 251.01 | 2.08 ± 0.58 | 0.20 | O 79% |
| 254.51 | A | 255.21 | 254.06 | 1.96 ± 0.54 | 0.19 | O 68%, Si 16% |
| 258.29 | A | 258.59 | 258.21 | 0.64 ± 0.42 | 0.06 | O 67%, Ge 20% |
| 263.89 | A | 265.17 | 262.80 | 4.05 ± 0.55 | 0.38 | O 63%, Ge 24% |
| 267.30 | A | 267.90 | 266.92 | 1.67 ± 0.48 | 0.15 | O 72% |
| 271.58 | A | 271.57 | 271.76 | -0.32 ± 0.26 | -0.03 | O 65%, Ge 17% |
| 278.55 | A | 279.47 | 277.92 | 2.63 ± 0.63 | 0.23 | O 77%, Si 16% |
| 283.87 | A | 284.00 | 284.02 | -0.04 ± 0.47 | 0.00 | O 75%, Si 17% |
| 288.98 | A | 289.84 | 288.34 | 2.55 ± 0.51 | 0.22 | O 73% |
| 292.04 | A | 292.57 | 291.71 | 1.46 ± 0.44 | 0.12 | O 75%, Si 15% |
| 293.41 | A | 294.14 | 292.88 | 2.15 ± 0.47 | 0.18 | O 77% |
| 304.27 | A | 305.10 | 303.70 | 2.38 ± 0.58 | 0.19 | O 74%, Ge 17% |
| 305.91 | A | 306.71 | 305.32 | 2.37 ± 0.51 | 0.19 | O 77% |
| 311.22 | A | 313.18 | 309.47 | 6.32 ± 0.71 | 0.50 | O 84% |
| 316.38 | A | 317.36 | 315.55 | 3.10 ± 0.45 | 0.24 | O 77% |
| 322.27 | A | 322.77 | 321.96 | 1.38 ± 0.41 | 0.10 | O 80%, Si 16% |
| 328.54 | A | 328.82 | 328.40 | 0.72 ± 0.30 | 0.05 | O 74% |
| 333.11 | A | 333.34 | 333.05 | 0.49 ± 0.33 | 0.04 | O 76%, Si 17% |
| 337.13 | A | 338.09 | 336.43 | 2.83 ± 0.60 | 0.21 | O 89% |
| 339.12 | A | 340.06 | 338.45 | 2.73 ± 0.64 | 0.20 | O 85% |
| 343.41 | A | 343.95 | 343.02 | 1.59 ± 0.37 | 0.11 | O 83% |
| 350.10 | A | 351.21 | 349.11 | 3.59 ± 0.43 | 0.25 | O 84% |
| 354.40 | A | 355.77 | 353.18 | 4.42 ± 0.51 | 0.30 | O 82% |
| 361.76 | A | 362.97 | 360.72 | 3.84 ± 0.53 | 0.26 | O 86% |
| 365.13 | A | 366.04 | 364.37 | 2.86 ± 0.42 | 0.19 | O 87% |
| 371.78 | A | 372.75 | 370.95 | 3.07 ± 0.44 | 0.20 | O 89% |
| 377.73 | A | 378.96 | 376.72 | 3.82 ± 0.59 | 0.25 | O 78%, Si 17% |
| 382.36 | A | 383.20 | 381.55 | 2.81 ± 0.21 | 0.18 | O 84% |
| 385.86 | A | 387.53 | 384.22 | 5.65 ± 0.37 | 0.36 | O 74%, Si 15% |
| 391.77 | A | 393.56 | 390.12 | 5.86 ± 0.59 | 0.37 | O 82% |
| 394.94 | A | 396.86 | 393.14 | 6.34 ± 0.56 | 0.39 | O 79% |
| 398.00 | A | 399.49 | 396.87 | 4.47 ± 0.88 | 0.27 | O 75%, Si 23% |
| 401.21 | A | 401.98 | 400.43 | 2.64 ± 0.16 | 0.16 | O 69%, Si 16% |
| 402.55 | A | 403.92 | 401.25 | 4.55 ± 0.38 | 0.28 | O 79%, Si 18% |
| 408.85 | A | 409.93 | 407.84 | 3.55 ± 0.33 | 0.21 | O 74%, Si 21% |
| 414.86 | A | 415.61 | 414.31 | 2.21 ± 0.49 | 0.13 | O 72%, Si 23% |
| 419.38 | A | 421.13 | 417.82 | 5.65 ± 0.68 | 0.33 | O 71%, Si 23% |
| 421.52 | A | 422.92 | 420.19 | 4.64 ± 0.40 | 0.27 | O 73%, Si 23% |
| 425.22 | A | 426.64 | 423.94 | 4.59 ± 0.51 | 0.26 | O 75%, Si 22% |
| 426.61 | A | 428.86 | 424.51 | 7.40 ± 0.69 | 0.42 | O 85% |
| 428.32 | A | 429.09 | 427.52 | 2.67 ± 0.09 | 0.15 | O 76%, Si 19% |
| 434.09 | A | 435.26 | 433.05 | 3.76 ± 0.43 | 0.21 | O 79%, Si 16% |
| 439.50 | A | 441.00 | 438.12 | 4.91 ± 0.49 | 0.27 | O 82% |
| 443.61 | A | 444.71 | 442.60 | 3.60 ± 0.37 | 0.20 | O 77%, Si 19% |
| 448.15 | A | 449.42 | 447.01 | 4.11 ± 0.47 | 0.22 | O 72%, Si 23% |
| 451.81 | A | 453.21 | 450.50 | 4.62 ± 0.42 | 0.25 | O 73%, Si 21% |
| 453.73 | A | 455.71 | 451.87 | 6.54 ± 0.60 | 0.35 | O 67%, Si 30% |
| 460.74 | A | 462.34 | 459.17 | 5.40 ± 0.36 | 0.29 | O 74%, Si 20% |
| 465.58 | A | 467.27 | 463.89 | 5.77 ± 0.35 | 0.30 | O 77%, Si 16% |
| 469.01 | A | 469.93 | 468.16 | 3.00 ± 0.31 | 0.16 | O 70%, Si 28% |
| 477.30 | A | 479.51 | 475.33 | 7.12 ± 0.83 | 0.36 | O 66%, Si 33% |
| 482.84 | A | 485.15 | 480.55 | 7.84 ± 0.51 | 0.40 | O 69%, Si 27% |
| 494.53 | A | 496.21 | 492.83 | 5.75 ± 0.33 | 0.28 | O 67%, Si 27% |
| 502.56 | A | 504.65 | 500.38 | 7.28 ± 0.30 | 0.35 | O 72%, Si 19% |
| 523.59 | A | 525.51 | 521.58 | 6.69 ± 0.25 | 0.31 | O 69%, Si 26% |
| 540.79 | A | 542.71 | 538.77 | 6.72 ± 0.25 | 0.30 | O 65%, Si 31% |
| 545.55 | A | 547.70 | 543.30 | 7.49 ± 0.28 | 0.34 | O 65%, Si 30% |
| 550.65 | A | 553.57 | 547.65 | 10.08 ± 0.45 | 0.45 | O 62%, Si 31% |
| 557.15 | A | 559.81 | 554.28 | 9.41 ± 0.19 | 0.41 | O 62%, Si 34% |
| 568.32 | A | 570.99 | 565.53 | 9.31 ± 0.34 | 0.40 | O 62%, Si 26% |
| 597.08 | A | 600.16 | 593.79 | 10.85 ± 0.27 | 0.44 | O 65%, Ge 31% |
| 601.69 | A | 602.83 | 600.45 | 4.06 ± 0.07 | 0.16 | O 57%, Si 31% |
| 615.06 | A | 617.82 | 612.07 | 9.79 ± 0.19 | 0.39 | O 54%, Si 42% |
| 630.61 | A | 632.48 | 628.60 | 6.61 ± 0.17 | 0.26 | O 48%, Si 33%, Ge 19% |
| 649.43 | A | 650.22 | 648.54 | 2.87 ± 0.02 | 0.11 | O 51%, Si 43% |
| 662.21 | A | 665.27 | 659.04 | 10.62 ± 0.43 | 0.39 | O 47%, Si 38% |
| 664.99 | A | 666.90 | 663.05 | 6.56 ± 0.35 | 0.24 | O 57%, Si 27%, Ge 16% |
| 680.84 | A | 683.47 | 678.07 | 9.19 ± 0.30 | 0.33 | O 51%, Si 32%, Ge 17% |
| 697.25 | A | 698.62 | 695.60 | 5.15 ± 0.18 | 0.18 | Si 52%, O 44% |
| 727.54 | A | 729.95 | 724.95 | 8.53 ± 0.19 | 0.29 | O 50%, Si 45% |
| 740.01 | A | 742.46 | 737.33 | 8.74 ± 0.12 | 0.29 | Si 53%, O 40% |
| 743.64 | A | 746.05 | 740.91 | 8.76 ± 0.05 | 0.29 | Si 56%, O 39% |
| 750.29 | A | 752.84 | 747.51 | 9.07 ± 0.14 | 0.30 | Si 61%, O 37% |
| 757.41 | A | 760.59 | 753.56 | 11.97 ± 0.43 | 0.39 | Si 72%, O 27% |
| 777.10 | A | 778.92 | 774.92 | 6.82 ± 0.22 | 0.21 | Si 77%, O 23%; stretches Si–O |
| 787.77 | A | 790.36 | 784.81 | 9.46 ± 0.10 | 0.29 | Si 53%, O 42% |
| 792.13 | A | 794.96 | 788.85 | 10.41 ± 0.14 | 0.32 | Si 57%, O 39% |
| 797.92 | A | 800.13 | 795.45 | 7.98 ± 0.01 | 0.24 | Si 66%, O 33%; stretches Si–O |
| 800.46 | A | 803.08 | 797.64 | 9.28 ± 0.22 | 0.28 | Si 74%, O 26%; stretches Si–O |
| 804.32 | A | 807.06 | 801.34 | 9.75 ± 0.17 | 0.30 | Si 61%, O 36%; stretches Si–O |
| 810.91 | A | 813.54 | 808.06 | 9.33 ± 0.17 | 0.28 | Si 74%, O 26%; stretches Si–O |
| 816.17 | A | 818.73 | 813.08 | 9.63 ± 0.35 | 0.29 | Si 77%, O 23%; stretches Si–O |
| 844.08 | A | 843.53 | 844.12 | -1.01 ± 0.93 | -0.03 | O 89% |
| 868.67 | A | 871.65 | 865.49 | 10.50 ± 0.28 | 0.30 | O 83% |
| 889.78 | A | 889.34 | 889.65 | -0.53 ± 1.00 | -0.01 | O 92% |
| 920.23 | A | 922.79 | 917.28 | 9.39 ± 0.10 | 0.25 | O 65%, Si 34%; stretches Si–O |
| 941.26 | A | 943.82 | 938.25 | 9.48 ± 0.21 | 0.25 | O 67%, Si 33%; stretches Si–O |
| 942.95 | A | 941.38 | 943.94 | -4.36 ± 1.25 | -0.11 | O 69%, Si 30%; stretches Si–O |
| 949.52 | A | 949.39 | 949.30 | 0.15 ± 0.57 | 0.00 | O 74%, Si 25%; stretches Si–O |
| 956.21 | A | 958.02 | 954.04 | 6.79 ± 0.22 | 0.17 | O 71%, Si 28%; stretches Si–O |
| 967.72 | A | 968.22 | 966.72 | 2.57 ± 0.70 | 0.06 | O 82%; stretches Si–O |
| 981.12 | A | 981.67 | 980.23 | 2.45 ± 0.45 | 0.06 | O 78%, Si 20%; stretches Si–O |
| 992.99 | A | 993.52 | 991.66 | 3.16 ± 1.17 | 0.08 | O 76%, Si 23%; stretches Si–O |
| 999.87 | A | 997.19 | 1001.95 | -8.11 ± 1.52 | -0.20 | O 79%, Si 21%; stretches Si–O |
| 1006.33 | A | 1006.34 | 1005.69 | 1.10 ± 1.04 | 0.03 | O 86%; stretches Si–O |
| 1014.43 | A | 1012.72 | 1015.57 | -4.85 ± 1.25 | -0.12 | O 76%, Si 24%; stretches Si–O |
| 1017.68 | A | 1014.34 | 1020.25 | -10.07 ± 1.92 | -0.24 | O 75%, Si 25%; stretches Si–O |
| 1033.18 | A | 1034.26 | 1031.50 | 4.70 ± 0.75 | 0.11 | O 73%, Si 26%; stretches Si–O |
| 1038.48 | A | 1039.00 | 1037.27 | 2.94 ± 1.02 | 0.07 | O 80%, Si 19%; stretches Si–O |
| 1041.80 | A | 1041.36 | 1041.60 | -0.42 ± 1.13 | -0.01 | O 79%, Si 21%; stretches Si–O |
| 1043.40 | A | 1042.65 | 1043.52 | -1.49 ± 1.18 | -0.03 | O 77%, Si 23%; stretches Si–O |
| 1052.63 | A | 1052.09 | 1052.40 | -0.53 ± 1.36 | -0.01 | O 76%, Si 24%; stretches Si–O |
| 1056.17 | A | 1057.17 | 1054.40 | 4.71 ± 1.04 | 0.11 | O 74%, Si 25%; stretches Si–O |
| 1058.06 | A | 1058.17 | 1057.24 | 1.58 ± 1.11 | 0.04 | O 76%, Si 23%; stretches Si–O |
| 1068.24 | A | 1067.75 | 1067.88 | -0.24 ± 1.49 | -0.01 | O 75%, Si 24%; stretches Si–O |
| 1070.16 | A | 1068.81 | 1070.25 | -2.46 ± 2.30 | -0.06 | O 77%, Si 22%; stretches Si–O |
| 1079.92 | A | 1079.55 | 1079.55 | 0.00 ± 1.29 | 0.00 | O 75%, Si 24%; stretches Si–O |
| 1087.42 | A | 1085.63 | 1088.54 | -4.95 ± 1.44 | -0.11 | O 79%, Si 20%; stretches Si–O |
| 1091.12 | A | 1089.50 | 1092.20 | -4.59 ± 1.21 | -0.10 | O 78%, Si 21%; stretches Si–O |
| 1108.85 | A | 1108.66 | 1108.54 | 0.20 ± 0.86 | 0.00 | O 71%, Si 29%; stretches Si–O |
| 1119.44 | A | 1117.24 | 1120.81 | -6.08 ± 1.78 | -0.13 | O 84%, Si 16%; stretches Si–O |
| 1123.03 | A | 1122.45 | 1122.88 | -0.74 ± 1.29 | -0.02 | O 75%, Si 25%; stretches Si–O |
| 1130.22 | A | 1128.86 | 1130.82 | -3.34 ± 1.48 | -0.07 | O 78%, Si 21%; stretches Si–O |
| 1145.54 | A | 1143.65 | 1146.05 | -4.09 ± 2.61 | -0.09 | O 78%, Si 22%; stretches Si–O |
| 1156.05 | A | 1153.83 | 1156.74 | -4.96 ± 2.92 | -0.10 | O 80%, Si 20%; stretches Si–O |
| 1171.08 | A | 1167.45 | 1172.97 | -9.40 ± 3.53 | -0.20 | O 79%, Si 21%; stretches Si–O |
| 1198.98 | A | 1195.56 | 1200.55 | -8.50 ± 3.68 | -0.17 | O 73%, Si 26%; stretches Si–O |

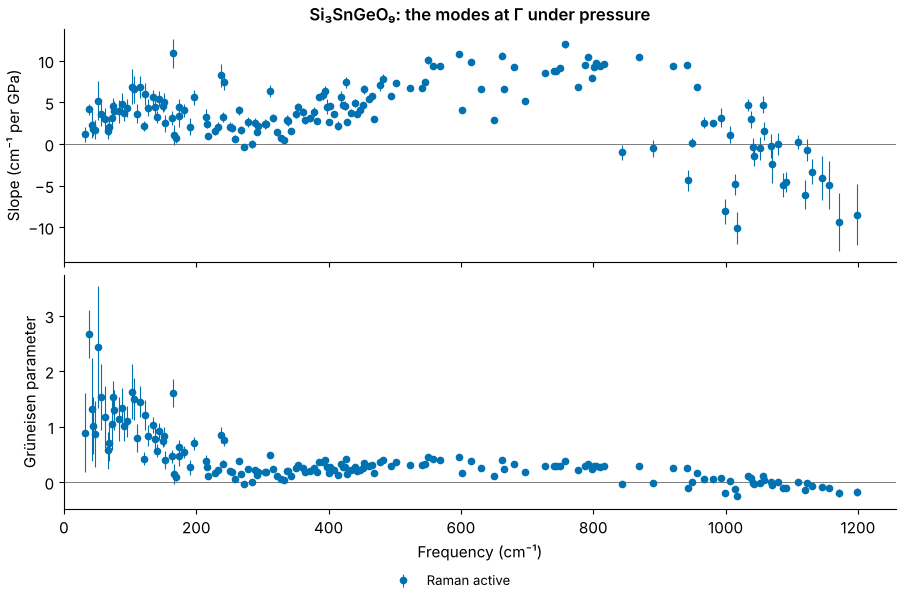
The slope with pressure (top) and the Grüneisen parameter (bottom) of each mode at Γ of ordering F1-28 (P1). An error bar is half the difference between the slopes from squeezing and from stretching.

The error bars are numerical, and rounded up. They leave out the functional's own error, which is usually the larger, and all effects of temperature.

```
Our DFT code, r²SCAN+rVV10, the forces in the squeezed cell: 56 atoms (P1 at rest), 5×3×2 k-points, 500 eV, 4 s (median of 337 runs) on one NVIDIA H100 GPU
Our DFT code, r²SCAN+rVV10, the forces in the stretched cell: 56 atoms (P1 at rest), 5×3×2 k-points, 500 eV, 4 s (median of 337 runs) on one NVIDIA H100 GPU
```
